# Simulated properties of KRbTlV3Cl9, polymorph F1 (part 2 of 7)

The nominal charges in KRbTlV3Cl9 are K +1, Rb +1, Tl +1, V +2 and Cl -1. A structure search gave the polymorphs and their orderings their names. “The learned potential” is the interatomic potential of that search. Our DFT code, like VASP, is a plane-wave DFT code. These logs supplement a report on the compound, whose other calculations supply the inputs that aren't derived here.

F1-1996, an ordering of polymorph F1, as relaxed in r²SCAN+rVV10 with no U, in fractional coordinates:
P1; a 9.261, b 13.255, c 14.188, α 65.6, β 77.0, γ 71.6
Rb 0.225 0.089 0.975
K 0.281 0.415 0.031
Rb 0.380 0.591 0.631
K 0.111 0.917 0.360
Rb 0.052 0.587 0.301
K 0.778 0.916 0.027
Rb 0.621 0.411 0.369
K 0.720 0.586 0.970
Tl 0.442 0.913 0.694
Tl 0.892 0.086 0.642
Tl 0.946 0.415 0.698
Tl 0.559 0.088 0.307
V 0.055 0.751 0.808
V 0.610 0.253 0.859
V 0.225 0.749 0.974
V 0.442 0.249 0.694
V 0.724 0.754 0.473
V 0.276 0.248 0.527
V 0.888 0.753 0.641
V 0.113 0.247 0.359
V 0.393 0.749 0.141
V 0.945 0.249 0.193
V 0.560 0.752 0.306
V 0.777 0.251 0.026
Cl 0.328 0.666 0.838
Cl 0.781 0.835 0.778
Cl 0.336 0.336 0.829
Cl 0.005 0.666 0.000
Cl 0.024 0.587 0.780
Cl 0.638 0.418 0.889
Cl 0.083 0.916 0.837
Cl 0.104 0.838 0.615
Cl 0.883 0.168 0.890
Cl 0.584 0.085 0.834
Cl 0.559 0.169 0.052
Cl 0.660 0.334 0.666
Cl 0.998 0.671 0.504
Cl 0.450 0.838 0.440
Cl 0.002 0.331 0.496
Cl 0.672 0.669 0.665
Cl 0.699 0.588 0.446
Cl 0.302 0.413 0.555
Cl 0.751 0.919 0.501
Cl 0.774 0.838 0.279
Cl 0.550 0.164 0.560
Cl 0.250 0.082 0.499
Cl 0.225 0.165 0.720
Cl 0.329 0.331 0.335
Cl 0.667 0.667 0.170
Cl 0.118 0.833 0.110
Cl 0.672 0.334 0.163
Cl 0.341 0.669 0.333
Cl 0.365 0.583 0.111
Cl 0.976 0.413 0.220
Cl 0.421 0.915 0.167
Cl 0.444 0.831 0.948
Cl 0.219 0.165 0.222
Cl 0.917 0.084 0.166
Cl 0.897 0.163 0.386
Cl 0.994 0.336 0.001
K has 9 Cl at 3.22–3.50 Å; Rb has 9 Cl at 3.23–3.50 Å; Tl has 9 Cl at 3.22–3.49 Å; V has 6 Cl at 2.46–2.50 Å.
By those neighbours, the K polyhedra share corners and edges with one another and form sheets; the Rb polyhedra share corners and edges with one another and form sheets; the Tl polyhedra share corners and edges with one another and form sheets; the V polyhedra share faces with one another and form chains. All the bonds between cations and anions together form a three-dimensional network.

F1-975, an ordering of polymorph F1, as relaxed in r²SCAN+rVV10 with no U, in fractional coordinates:
P1; a 9.264, b 13.301, c 14.183, α 65.3, β 77.0, γ 71.3
Rb 0.226 0.090 0.975
Rb 0.381 0.590 0.631
K 0.891 0.085 0.640
K 0.946 0.416 0.696
Rb 0.053 0.587 0.301
K 0.556 0.086 0.305
K 0.780 0.916 0.027
Rb 0.618 0.413 0.368
Tl 0.443 0.912 0.694
Tl 0.283 0.416 0.032
Tl 0.109 0.914 0.360
Tl 0.718 0.587 0.968
V 0.055 0.751 0.808
V 0.611 0.250 0.859
V 0.224 0.752 0.974
V 0.444 0.248 0.694
V 0.725 0.753 0.473
V 0.278 0.246 0.527
V 0.889 0.753 0.641
V 0.112 0.247 0.360
V 0.393 0.752 0.140
V 0.943 0.249 0.194
V 0.559 0.753 0.307
V 0.776 0.251 0.026
Cl 0.329 0.667 0.839
Cl 0.781 0.837 0.776
Cl 0.337 0.335 0.828
Cl 0.006 0.668 0.001
Cl 0.026 0.586 0.780
Cl 0.639 0.417 0.886
Cl 0.081 0.917 0.834
Cl 0.105 0.837 0.615
Cl 0.884 0.168 0.890
Cl 0.587 0.084 0.834
Cl 0.560 0.167 0.053
Cl 0.663 0.331 0.666
Cl 0.998 0.668 0.506
Cl 0.451 0.839 0.441
Cl 0.003 0.330 0.497
Cl 0.673 0.669 0.666
Cl 0.698 0.588 0.446
Cl 0.303 0.413 0.554
Cl 0.750 0.919 0.499
Cl 0.775 0.838 0.280
Cl 0.552 0.162 0.560
Cl 0.251 0.082 0.500
Cl 0.227 0.166 0.720
Cl 0.330 0.329 0.334
Cl 0.667 0.669 0.170
Cl 0.118 0.836 0.109
Cl 0.669 0.333 0.163
Cl 0.342 0.669 0.333
Cl 0.365 0.586 0.113
Cl 0.973 0.413 0.220
Cl 0.422 0.917 0.166
Cl 0.442 0.834 0.947
Cl 0.218 0.164 0.224
Cl 0.914 0.085 0.167
Cl 0.895 0.164 0.387
Cl 0.993 0.336 0.001
K has 9 Cl at 3.19–3.48 Å; Rb has 9 Cl at 3.20–3.50 Å; Tl has 9 Cl at 3.20–3.52 Å; V has 6 Cl at 2.46–2.49 Å.
By those neighbours, the K polyhedra share corners and edges with one another and form chains; the Rb polyhedra share corners and edges with one another and form sheets; the Tl polyhedra share corners and edges with one another and form sheets; the V polyhedra share faces with one another and form chains. All the bonds between cations and anions together form a three-dimensional network.

F1-355, an ordering of polymorph F1, as relaxed in r²SCAN+rVV10 with no U, in fractional coordinates:
P1; a 9.271, b 13.143, c 14.176, α 66.3, β 77.0, γ 72.1
Rb 0.225 0.088 0.976
Rb 0.445 0.915 0.690
K 0.391 0.585 0.638
Rb 0.894 0.090 0.642
K 0.111 0.916 0.361
K 0.051 0.589 0.301
K 0.613 0.415 0.363
Rb 0.717 0.589 0.966
Tl 0.282 0.412 0.033
Tl 0.950 0.414 0.698
Tl 0.558 0.087 0.308
Tl 0.774 0.912 0.026
V 0.061 0.749 0.806
V 0.609 0.249 0.860
V 0.225 0.749 0.975
V 0.443 0.253 0.692
V 0.725 0.748 0.474
V 0.277 0.257 0.523
V 0.896 0.748 0.639
V 0.110 0.255 0.358
V 0.388 0.750 0.142
V 0.942 0.252 0.193
V 0.555 0.749 0.309
V 0.775 0.247 0.029
Cl 0.333 0.664 0.837
Cl 0.790 0.833 0.776
Cl 0.338 0.336 0.830
Cl 0.007 0.665 0.998
Cl 0.034 0.584 0.775
Cl 0.639 0.412 0.892
Cl 0.089 0.914 0.837
Cl 0.114 0.831 0.614
Cl 0.881 0.164 0.891
Cl 0.580 0.085 0.829
Cl 0.558 0.163 0.053
Cl 0.661 0.337 0.669
Cl 0.997 0.666 0.500
Cl 0.451 0.833 0.447
Cl 0.005 0.341 0.494
Cl 0.677 0.664 0.666
Cl 0.691 0.583 0.445
Cl 0.309 0.420 0.556
Cl 0.758 0.914 0.501
Cl 0.774 0.832 0.282
Cl 0.550 0.173 0.552
Cl 0.249 0.090 0.494
Cl 0.224 0.171 0.715
Cl 0.328 0.340 0.332
Cl 0.660 0.665 0.172
Cl 0.115 0.831 0.112
Cl 0.669 0.333 0.166
Cl 0.336 0.666 0.333
Cl 0.359 0.584 0.112
Cl 0.971 0.419 0.222
Cl 0.416 0.915 0.173
Cl 0.442 0.833 0.951
Cl 0.216 0.169 0.222
Cl 0.914 0.084 0.168
Cl 0.893 0.170 0.385
Cl 0.992 0.334 0.002
K has 9 Cl at 3.17–3.50 Å; Rb has 9 Cl at 3.21–3.53 Å; Tl has 9 Cl at 3.19–3.50 Å; V has 6 Cl at 2.46–2.49 Å.
By those neighbours, the K polyhedra share corners and edges with one another and form sheets; the Rb polyhedra share corners and edges with one another and form sheets; the Tl polyhedra share corners and edges with one another and form chains; the V polyhedra share faces with one another and form chains. All the bonds between cations and anions together form a three-dimensional network.

A calculation below may use another cell or other axes, or relax the structure again.

## Vibrations at the zone centre, in DFT: polymorph F1 of KRbTlV3Cl9

Polymorph F1 of KRbTlV3Cl9 has several orderings, and each that is calculated stands for those nearest to it. At 300 K, ordering F1-1996 (P1) stands for 44%, ordering F1-975 (P1) stands for 29% and ordering F1-355 (P1) stands for 21% of the polymorph. Orderings that stand for the other 6% weren't taken further.

### Ordering F1-1996 (P1)

#### The relaxed cell

A calculation with spin can converge on a state that isn't the lowest. With a U, here 3.74 eV on V, several fillings of a partly filled shell can each be self-consistent too. So a single point in r²SCAN+rVV10+U came before the relaxation, on a coarse k-mesh and with scf.lower_state_search set to standard. At that setting our DFT code can try other magnetic orders of the same cell and keep a lower one. It doesn't always try any, and no setting proves that a state is the lowest.

That run ended at an energy of -139168.0590 eV, with a net moment of 0.00 μB in its cell. The relaxed cell has a net moment of 0.00 μB, with opposed moments (6 V up, 6 V down).

Frequencies are curvatures of the energy at its minimum, and a low one moves a lot with a small error in the structure. So the cell and the atoms were relaxed again with the settings that give the forces: r²SCAN+rVV10 with a Hubbard U of 3.74 eV on V in our DFT code, with projector-augmented waves up to 500 eV and a mesh of 3×2×2 k-points through Γ. All the runs here are without spin–orbit coupling. Our DFT code's steps follow, between which the energy can also shift slightly as the basis follows the cell. The aim was forces under 0.004 eV/Å and stresses under 0.01 GPa.

| Step | Energy above the lowest (meV/atom) | Largest force component (eV/Å) | Pressure (GPa) |
| --- | --- | --- | --- |
| 1 | 5.692 | 0.3848 | 1.547 |
| 2 | 0.372 | 0.0632 | 0.066 |
| 3 | 0.040 | 0.0067 | 0.055 |
| 4 | 0.001 | 0.0026 | -0.002 |
| 5 | 0.000 | 0.0009 | 0.000 |

The volume went from 24.933 to 25.554 Å³ per atom. The total energy at rest is -2319.4733 eV per atom, which compares only with runs of the same build and settings and the same U. The space group is P1 and the point group 1. The gap on this mesh is 4.66 eV. The primitive cell that it returned, averaged over that symmetry, has these vectors, as rows in Å. They fix the Cartesian axes x, y and z of every tensor below:

```
 9.3409  -0.0106  -0.0238
 4.2114  12.6666  -0.0097
 3.1722   5.1491  12.9462
```

| Atom | Fractional coordinates in the primitive cell | Moment (μB) |
| --- | --- | --- |
| Cl1 | 0.32895 0.66429 0.83616 | 0.00 |
| Cl2 | 0.77793 0.83715 0.77632 | 0.00 |
| Cl3 | 0.33590 0.33745 0.83058 | 0.00 |
| Cl4 | 0.00199 0.66597 -0.00042 | 0.00 |
| Cl5 | 0.02326 0.58454 0.77898 | 0.00 |
| Cl6 | 0.64027 0.42012 0.88869 | 0.00 |
| Cl7 | 0.08152 0.91809 0.83412 | 0.00 |
| Cl8 | 0.10475 0.83851 0.61202 | 0.00 |
| Cl9 | 0.88601 0.16655 0.89096 | 0.00 |
| Cl10 | 0.58590 0.08308 0.83644 | 0.00 |
| Cl11 | 0.55846 0.16829 0.05432 | 0.00 |
| Cl12 | 0.66276 0.33545 0.66641 | 0.00 |
| Cl13 | 0.99865 0.66979 0.50204 | 0.00 |
| Cl14 | 0.44659 0.83920 0.43920 | 0.00 |
| Cl15 | 0.00196 0.33233 0.49793 | 0.00 |
| Cl16 | 0.66924 0.66826 0.66463 | 0.00 |
| Cl17 | 0.69750 0.58559 0.44511 | 0.00 |
| Cl18 | 0.30289 0.41550 0.55551 | 0.00 |
| Cl19 | 0.74864 0.92096 0.49852 | 0.00 |
| Cl20 | 0.77467 0.83848 0.27695 | 0.00 |
| Cl21 | 0.55365 0.16204 0.56091 | 0.00 |
| Cl22 | 0.25212 0.07995 0.50197 | 0.00 |
| Cl23 | 0.22561 0.16397 0.72208 | 0.00 |
| Cl24 | 0.33228 0.33135 0.33539 | 0.00 |
| Cl25 | 0.66724 0.66537 0.16852 | 0.00 |
| Cl26 | 0.11503 0.83478 0.10841 | 0.00 |
| Cl27 | 0.67119 0.33579 0.16429 | 0.00 |
| Cl28 | 0.33838 0.66768 0.33301 | 0.00 |
| Cl29 | 0.36315 0.58080 0.11118 | 0.00 |
| Cl30 | 0.97698 0.41530 0.22118 | 0.00 |
| Cl31 | 0.41999 0.91714 0.16401 | 0.00 |
| Cl32 | 0.44430 0.83141 0.94513 | 0.00 |
| Cl33 | 0.22257 0.16273 0.22419 | 0.00 |
| Cl34 | 0.91873 0.08202 0.16805 | 0.00 |
| Cl35 | 0.89615 0.16171 0.38842 | 0.00 |
| Cl36 | 0.99738 0.33680 0.00122 | 0.00 |
| Rb1 | 0.22523 0.08946 0.97432 | 0.00 |
| Rb2 | 0.38002 0.59120 0.63063 | 0.00 |
| Rb3 | 0.05193 0.58767 0.30100 | 0.00 |
| Rb4 | 0.62061 0.40977 0.36953 | 0.00 |
| Tl1 | 0.44287 0.91290 0.69409 | 0.00 |
| Tl2 | 0.89126 0.08672 0.64156 | 0.00 |
| Tl3 | 0.94630 0.41488 0.69715 | 0.00 |
| Tl4 | 0.55842 0.08812 0.30607 | 0.00 |
| V1 | 0.05417 0.75151 0.80633 | -2.53 |
| V2 | 0.61119 0.25282 0.86022 | 2.53 |
| V3 | 0.22324 0.74920 0.97280 | 2.53 |
| V4 | 0.44368 0.24903 0.69554 | -2.53 |
| V5 | 0.72264 0.75402 0.47143 | -2.52 |
| V6 | 0.27762 0.24744 0.52857 | 2.52 |
| V7 | 0.88692 0.75332 0.63942 | 2.53 |
| V8 | 0.11366 0.24707 0.36104 | -2.53 |
| V9 | 0.39146 0.74886 0.13918 | -2.53 |
| V10 | 0.94610 0.24918 0.19419 | 2.52 |
| V11 | 0.55817 0.75191 0.30476 | 2.52 |
| V12 | 0.77874 0.25117 0.02753 | -2.53 |
| K1 | 0.28104 0.41446 0.03039 | 0.00 |
| K2 | 0.11116 0.91575 0.36066 | 0.00 |
| K3 | 0.77846 0.91538 0.02708 | 0.00 |
| K4 | 0.72079 0.58628 0.96999 | 0.00 |

The spins are collinear and not all parallel, with 0.0 μB in the cell: opposed moments (6 V up, 6 V down); the magnetic calculations found this polymorph's lowest order in another arrangement of its atoms, so it isn't used here.

The U is the same as in the magnetic calculations, where it is calculated by linear response. A U belongs to its program's projectors, so this one is our DFT code's alone.

The tensors are averaged over the crystal's symmetry without its spins, which this order may break slightly.

#### Displaced cells and force constants

Each atom that symmetry doesn't relate to an earlier one was moved by 0.015 Å, in as many directions as its site's symmetry needs, and in both senses unless symmetry turns one into the other. That takes 360 cells, where there would be 360 without symmetry. Our DFT code returned these energies in eV (at zero smearing) and forces along x, y and z in eV/Å, with the shifts in Å:

```
at rest; energy -139168.397995
Cl1 0.00036 0.00001 0.00038
Cl2 0.00003 0.00013 0.00035
Cl3 0.00024 -0.00001 0.00043
Cl4 0.00034 0.00031 0.00003
Cl5 0.00018 0.00018 0.00032
Cl6 0.00010 -0.00004 0.00038
Cl7 0.00044 -0.00018 0.00079
Cl8 0.00007 -0.00007 0.00031
Cl9 -0.00001 -0.00005 0.00059
Cl10 0.00024 -0.00003 0.00061
Cl11 0.00011 0.00015 0.00005
Cl12 0.00010 0.00027 0.00033
Cl13 -0.00029 -0.00022 -0.00004
Cl14 -0.00012 -0.00029 -0.00033
Cl15 0.00010 0.00015 -0.00018
Cl16 -0.00023 -0.00043 0.00034
Cl17 -0.00021 0.00020 -0.00034
Cl18 0.00014 -0.00007 0.00011
Cl19 -0.00014 -0.00049 0.00008
Cl20 -0.00009 -0.00017 -0.00058
Cl21 0.00002 0.00009 0.00023
Cl22 0.00005 0.00007 -0.00021
Cl23 0.00009 -0.00024 0.00060
Cl24 0.00010 0.00005 -0.00042
Cl25 -0.00030 0.00017 -0.00036
Cl26 0.00010 -0.00007 -0.00015
Cl27 -0.00030 -0.00013 -0.00040
Cl28 0.00003 -0.00001 -0.00077
Cl29 0.00001 0.00021 -0.00019
Cl30 -0.00002 0.00003 -0.00029
Cl31 -0.00009 -0.00028 -0.00036
Cl32 -0.00019 -0.00004 0.00027
Cl33 0.00011 -0.00008 -0.00050
Cl34 -0.00015 -0.00015 -0.00046
Cl35 0.00008 -0.00004 -0.00068
Cl36 -0.00042 -0.00015 0.00009
Rb1 -0.00031 -0.00008 -0.00036
Rb2 0.00006 -0.00004 0.00011
Rb3 0.00017 -0.00017 0.00057
Rb4 -0.00023 0.00001 -0.00010
Tl1 0.00018 0.00040 -0.00016
Tl2 -0.00031 -0.00010 -0.00052
Tl3 -0.00026 0.00028 -0.00072
Tl4 -0.00022 0.00004 0.00036
V1 -0.00031 -0.00033 -0.00058
V2 -0.00016 -0.00023 -0.00076
V3 0.00005 -0.00001 -0.00035
V4 -0.00020 -0.00016 -0.00091
V5 0.00040 0.00039 0.00046
V6 -0.00015 0.00010 0.00000
V7 -0.00012 0.00022 -0.00069
V8 -0.00010 -0.00029 0.00084
V9 0.00038 0.00002 0.00071
V10 0.00016 0.00026 0.00067
V11 0.00010 0.00009 0.00093
V12 0.00007 0.00005 0.00005
K1 -0.00020 0.00020 -0.00036
K2 0.00022 0.00034 0.00050
K3 0.00016 0.00049 -0.00001
K4 0.00006 -0.00031 0.00028

Cl1 moved by 0.01500 -0.00002 -0.00004; energy -139168.397455
Cl1 -0.07179 0.02829 0.00162
Cl2 0.00426 -0.00154 0.00196
Cl3 0.00002 0.00020 0.00045
Cl4 0.00604 -0.00368 -0.00704
Cl5 0.00554 0.00272 0.00221
Cl6 0.00231 -0.00437 0.00139
Cl7 -0.00030 -0.00431 0.00019
Cl8 0.00108 -0.00064 0.00376
Cl9 0.00016 -0.00054 0.00050
Cl10 0.00034 -0.00014 0.00055
Cl11 0.00003 0.00003 0.00016
Cl12 0.00022 0.00017 0.00022
Cl13 0.00021 -0.00004 0.00014
Cl14 -0.00032 -0.00025 -0.00031
Cl15 -0.00002 0.00018 -0.00009
Cl16 0.00405 -0.00142 -0.00350
Cl17 -0.00023 0.00014 -0.00041
Cl18 0.00012 0.00003 0.00013
Cl19 0.00052 -0.00067 0.00017
Cl20 -0.00010 -0.00018 -0.00066
Cl21 0.00048 0.00070 -0.00008
Cl22 -0.00047 0.00027 -0.00065
Cl23 -0.00015 0.00019 0.00064
Cl24 0.00001 0.00001 -0.00038
Cl25 0.00026 0.00000 -0.00051
Cl26 -0.00161 0.00015 -0.00006
Cl27 -0.00015 -0.00016 -0.00027
Cl28 0.00006 0.00006 -0.00059
Cl29 -0.00043 0.00111 0.00203
Cl30 -0.00001 0.00023 -0.00049
Cl31 -0.00002 -0.00017 -0.00017
Cl32 0.00085 0.00351 0.00286
Cl33 0.00008 -0.00003 -0.00052
Cl34 -0.00004 -0.00017 -0.00033
Cl35 0.00011 -0.00007 -0.00057
Cl36 -0.00010 0.00003 -0.00002
Rb1 -0.00016 -0.00028 -0.00034
Rb2 0.00098 0.00053 0.00115
Rb3 0.00039 -0.00018 0.00070
Rb4 -0.00035 0.00000 -0.00010
Tl1 0.00014 -0.00081 0.00095
Tl2 -0.00059 0.00078 -0.00106
Tl3 -0.00100 -0.00017 -0.00077
Tl4 -0.00023 0.00010 0.00033
V1 0.04272 -0.01602 0.00296
V2 0.00039 0.00039 -0.00057
V3 0.01028 -0.00510 -0.00450
V4 -0.00024 -0.00041 -0.00106
V5 0.00037 0.00023 0.00118
V6 0.00002 -0.00014 0.00012
V7 -0.00240 -0.00031 -0.00238
V8 0.00013 -0.00044 0.00098
V9 0.00028 -0.00021 -0.00013
V10 -0.00004 0.00016 0.00066
V11 0.00003 0.00019 0.00097
V12 -0.00039 0.00040 -0.00061
K1 0.00121 0.00052 -0.00094
K2 0.00021 0.00029 0.00010
K3 -0.00016 0.00111 0.00026
K4 -0.00262 -0.00036 -0.00021

Cl1 moved by -0.01500 0.00002 0.00004; energy -139168.397427
Cl1 0.07579 -0.02963 -0.00013
Cl2 -0.00426 0.00184 -0.00128
Cl3 0.00047 -0.00021 0.00040
Cl4 -0.00546 0.00437 0.00722
Cl5 -0.00526 -0.00241 -0.00159
Cl6 -0.00208 0.00421 -0.00061
Cl7 0.00124 0.00389 0.00139
Cl8 -0.00092 0.00049 -0.00314
Cl9 -0.00018 0.00043 0.00068
Cl10 0.00014 0.00008 0.00067
Cl11 0.00020 0.00027 -0.00005
Cl12 -0.00003 0.00037 0.00044
Cl13 -0.00078 -0.00039 -0.00022
Cl14 0.00008 -0.00033 -0.00034
Cl15 0.00022 0.00012 -0.00028
Cl16 -0.00442 0.00051 0.00406
Cl17 -0.00019 0.00025 -0.00028
Cl18 0.00016 -0.00016 0.00009
Cl19 -0.00080 -0.00031 -0.00001
Cl20 -0.00007 -0.00015 -0.00050
Cl21 -0.00042 -0.00052 0.00054
Cl22 0.00057 -0.00014 0.00023
Cl23 0.00033 -0.00067 0.00055
Cl24 0.00019 0.00010 -0.00047
Cl25 -0.00085 0.00034 -0.00022
Cl26 0.00180 -0.00030 -0.00026
Cl27 -0.00045 -0.00010 -0.00053
Cl28 0.00000 -0.00007 -0.00094
Cl29 0.00042 -0.00069 -0.00242
Cl30 -0.00003 -0.00017 -0.00010
Cl31 -0.00016 -0.00038 -0.00055
Cl32 -0.00122 -0.00351 -0.00228
Cl33 0.00015 -0.00013 -0.00048
Cl34 -0.00026 -0.00014 -0.00058
Cl35 0.00006 -0.00002 -0.00079
Cl36 -0.00074 -0.00033 0.00020
Rb1 -0.00046 0.00011 -0.00037
Rb2 -0.00083 -0.00060 -0.00094
Rb3 -0.00006 -0.00017 0.00045
Rb4 -0.00011 0.00002 -0.00009
Tl1 0.00024 0.00161 -0.00127
Tl2 -0.00005 -0.00099 0.00002
Tl3 0.00048 0.00073 -0.00067
Tl4 -0.00021 -0.00002 0.00039
V1 -0.04668 0.01692 -0.00470
V2 -0.00070 -0.00084 -0.00095
V3 -0.01006 0.00491 0.00362
V4 -0.00017 0.00009 -0.00076
V5 0.00044 0.00054 -0.00024
V6 -0.00032 0.00034 -0.00011
V7 0.00215 0.00075 0.00102
V8 -0.00032 -0.00015 0.00071
V9 0.00049 0.00025 0.00155
V10 0.00036 0.00037 0.00068
V11 0.00017 0.00000 0.00091
V12 0.00053 -0.00029 0.00070
K1 -0.00159 -0.00015 0.00023
K2 0.00023 0.00038 0.00090
K3 0.00046 -0.00012 -0.00028
K4 0.00273 -0.00026 0.00076

Cl1 moved by 0.00473 0.01423 -0.00001; energy -139168.397616
Cl1 0.00445 -0.05495 -0.02631
Cl2 0.00053 -0.00193 0.00031
Cl3 0.00029 0.00140 0.00084
Cl4 0.00012 -0.00267 -0.00119
Cl5 0.00500 -0.00015 0.00166
Cl6 -0.00271 0.00330 -0.00078
Cl7 -0.00567 0.00801 0.00036
Cl8 -0.00020 -0.00098 0.00037
Cl9 -0.00029 0.00082 0.00063
Cl10 0.00028 0.00068 0.00049
Cl11 0.00006 0.00054 -0.00022
Cl12 0.00013 0.00083 0.00049
Cl13 -0.00023 -0.00027 0.00034
Cl14 -0.00017 -0.00043 0.00001
Cl15 0.00006 0.00045 -0.00008
Cl16 -0.00075 -0.00126 0.00076
Cl17 -0.00029 0.00019 0.00003
Cl18 0.00034 0.00060 0.00030
Cl19 0.00026 -0.00103 -0.00010
Cl20 -0.00017 -0.00013 -0.00025
Cl21 0.00032 0.00117 -0.00017
Cl22 -0.00041 0.00048 -0.00094
Cl23 0.00014 0.00070 0.00053
Cl24 0.00008 0.00005 -0.00048
Cl25 0.00003 0.00007 -0.00009
Cl26 -0.00017 0.00099 0.00264
Cl27 -0.00028 -0.00025 -0.00067
Cl28 0.00013 -0.00002 -0.00019
Cl29 0.00034 -0.00170 0.00065
Cl30 0.00001 -0.00006 -0.00049
Cl31 0.00014 0.00000 0.00000
Cl32 0.00261 0.00319 0.00284
Cl33 0.00014 0.00004 -0.00079
Cl34 -0.00023 0.00017 -0.00069
Cl35 0.00008 -0.00005 -0.00098
Cl36 -0.00026 0.00006 -0.00029
Rb1 -0.00045 -0.00105 -0.00027
Rb2 0.00082 0.00186 0.00231
Rb3 0.00034 -0.00003 0.00019
Rb4 -0.00030 -0.00005 -0.00019
Tl1 0.00047 0.00210 0.00038
Tl2 0.00007 -0.00044 0.00021
Tl3 -0.00030 -0.00067 -0.00119
Tl4 -0.00020 0.00001 0.00066
V1 -0.00298 0.01174 -0.00048
V2 0.00016 -0.00172 -0.00075
V3 -0.00152 0.02884 0.01951
V4 -0.00040 -0.00144 -0.00145
V5 0.00042 0.00070 -0.00016
V6 -0.00004 -0.00062 0.00024
V7 -0.00032 0.00163 -0.00141
V8 0.00003 -0.00049 0.00120
V9 -0.00034 0.00020 -0.00095
V10 0.00009 0.00016 0.00116
V11 -0.00006 0.00010 0.00040
V12 0.00024 -0.00066 0.00092
K1 0.00004 0.00079 0.00043
K2 0.00017 0.00028 0.00025
K3 0.00045 0.00017 -0.00028
K4 -0.00011 0.00065 0.00071

Cl1 moved by -0.00473 -0.01423 0.00001; energy -139168.397618
Cl1 -0.00368 0.05393 0.02590
Cl2 -0.00045 0.00218 0.00040
Cl3 0.00020 -0.00145 0.00001
Cl4 0.00064 0.00326 0.00117
Cl5 -0.00472 0.00051 -0.00104
Cl6 0.00298 -0.00343 0.00157
Cl7 0.00642 -0.00819 0.00123
Cl8 0.00035 0.00083 0.00029
Cl9 0.00027 -0.00092 0.00055
Cl10 0.00020 -0.00075 0.00073
Cl11 0.00016 -0.00024 0.00033
Cl12 0.00007 -0.00028 0.00018
Cl13 -0.00035 -0.00016 -0.00041
Cl14 -0.00007 -0.00015 -0.00066
Cl15 0.00014 -0.00014 -0.00028
Cl16 0.00026 0.00042 -0.00005
Cl17 -0.00012 0.00020 -0.00072
Cl18 -0.00006 -0.00073 -0.00008
Cl19 -0.00054 0.00005 0.00026
Cl20 0.00000 -0.00021 -0.00091
Cl21 -0.00026 -0.00098 0.00062
Cl22 0.00051 -0.00035 0.00052
Cl23 0.00004 -0.00119 0.00067
Cl24 0.00012 0.00006 -0.00038
Cl25 -0.00061 0.00026 -0.00065
Cl26 0.00034 -0.00112 -0.00292
Cl27 -0.00032 0.00000 -0.00013
Cl28 -0.00006 0.00001 -0.00134
Cl29 -0.00034 0.00210 -0.00108
Cl30 -0.00005 0.00013 -0.00009
Cl31 -0.00032 -0.00055 -0.00072
Cl32 -0.00293 -0.00319 -0.00225
Cl33 0.00009 -0.00020 -0.00020
Cl34 -0.00007 -0.00048 -0.00022
Cl35 0.00009 -0.00004 -0.00038
Cl36 -0.00059 -0.00037 0.00047
Rb1 -0.00017 0.00089 -0.00044
Rb2 -0.00071 -0.00204 -0.00226
Rb3 -0.00001 -0.00032 0.00096
Rb4 -0.00016 0.00007 -0.00001
Tl1 -0.00003 -0.00117 -0.00081
Tl2 -0.00070 0.00025 -0.00126
Tl3 -0.00022 0.00122 -0.00024
Tl4 -0.00025 0.00007 0.00005
V1 0.00255 -0.01258 -0.00068
V2 -0.00049 0.00128 -0.00078
V3 0.00140 -0.02779 -0.01892
V4 0.00000 0.00113 -0.00037
V5 0.00038 0.00008 0.00108
V6 -0.00025 0.00082 -0.00022
V7 0.00007 -0.00120 0.00004
V8 -0.00022 -0.00010 0.00048
V9 0.00111 -0.00016 0.00237
V10 0.00024 0.00036 0.00017
V11 0.00026 0.00009 0.00148
V12 -0.00010 0.00077 -0.00083
K1 -0.00046 -0.00047 -0.00108
K2 0.00027 0.00039 0.00073
K3 -0.00014 0.00082 0.00026
K4 0.00024 -0.00129 -0.00014

Cl1 moved by 0.00333 0.00541 0.01359; energy -139168.397454
Cl1 -0.00476 -0.04398 -0.06180
Cl2 0.00145 -0.00127 -0.00107
Cl3 0.00020 0.00071 0.00015
Cl4 -0.00691 0.00169 0.00127
Cl5 0.00399 0.00092 0.00047
Cl6 -0.00010 -0.00038 -0.00060
Cl7 -0.00237 0.00181 -0.00238
Cl8 0.00375 -0.00208 0.00318
Cl9 -0.00012 0.00022 0.00030
Cl10 0.00022 0.00034 0.00017
Cl11 0.00013 0.00021 -0.00014
Cl12 0.00008 0.00062 0.00016
Cl13 -0.00025 0.00012 0.00065
Cl14 -0.00020 -0.00021 0.00046
Cl15 0.00011 0.00026 0.00017
Cl16 -0.00313 -0.00009 0.00226
Cl17 -0.00021 0.00037 0.00035
Cl18 0.00039 0.00052 0.00034
Cl19 0.00019 -0.00075 0.00068
Cl20 -0.00016 0.00000 0.00019
Cl21 -0.00012 -0.00013 0.00047
Cl22 0.00006 -0.00017 0.00009
Cl23 0.00024 -0.00025 0.00043
Cl24 0.00000 -0.00018 0.00012
Cl25 0.00002 0.00044 0.00037
Cl26 -0.00003 0.00313 0.00251
Cl27 -0.00016 -0.00048 -0.00040
Cl28 0.00025 0.00028 0.00035
Cl29 0.00183 0.00110 0.00595
Cl30 -0.00007 -0.00029 0.00002
Cl31 0.00032 0.00023 0.00014
Cl32 0.00311 0.00318 0.00090
Cl33 0.00016 -0.00013 -0.00029
Cl34 -0.00022 0.00011 -0.00043
Cl35 0.00005 -0.00019 -0.00040
Cl36 -0.00045 -0.00017 -0.00022
Rb1 -0.00043 -0.00092 0.00010
Rb2 0.00127 0.00280 0.00465
Rb3 0.00056 -0.00021 -0.00058
Rb4 -0.00035 0.00011 -0.00076
Tl1 0.00046 0.00165 0.00117
Tl2 -0.00011 0.00035 -0.00007
Tl3 -0.00049 -0.00065 -0.00069
Tl4 -0.00023 0.00026 -0.00020
V1 0.00753 0.00152 0.00981
V2 0.00031 -0.00072 -0.00023
V3 -0.00331 0.02971 0.03338
V4 -0.00020 -0.00063 -0.00076
V5 0.00026 0.00029 -0.00088
V6 -0.00030 -0.00001 -0.00040
V7 -0.00083 0.00066 -0.00108
V8 -0.00008 -0.00007 0.00022
V9 -0.00120 -0.00117 -0.00098
V10 0.00003 0.00043 0.00058
V11 -0.00026 -0.00035 -0.00035
V12 0.00015 -0.00007 0.00056
K1 -0.00002 0.00092 0.00130
K2 0.00020 0.00016 -0.00051
K3 0.00048 -0.00017 0.00016
K4 -0.00075 0.00056 0.00113

Cl1 moved by -0.00333 -0.00541 -0.01359; energy -139168.397453
Cl1 0.00593 0.04188 0.06062
Cl2 -0.00138 0.00154 0.00179
Cl3 0.00029 -0.00073 0.00071
Cl4 0.00757 -0.00109 -0.00125
Cl5 -0.00366 -0.00057 0.00018
Cl6 0.00028 0.00033 0.00136
Cl7 0.00329 -0.00227 0.00392
Cl8 -0.00371 0.00199 -0.00260
Cl9 0.00010 -0.00033 0.00088
Cl10 0.00027 -0.00040 0.00105
Cl11 0.00010 0.00009 0.00025
Cl12 0.00011 -0.00008 0.00051
Cl13 -0.00033 -0.00055 -0.00072
Cl14 -0.00004 -0.00036 -0.00112
Cl15 0.00009 0.00004 -0.00053
Cl16 0.00272 -0.00077 -0.00158
Cl17 -0.00020 0.00002 -0.00104
Cl18 -0.00012 -0.00067 -0.00012
Cl19 -0.00048 -0.00022 -0.00051
Cl20 -0.00001 -0.00034 -0.00135
Cl21 0.00017 0.00030 -0.00001
Cl22 0.00006 0.00029 -0.00049
Cl23 -0.00005 -0.00024 0.00077
Cl24 0.00020 0.00029 -0.00097
Cl25 -0.00060 -0.00010 -0.00111
Cl26 0.00021 -0.00320 -0.00278
Cl27 -0.00044 0.00023 -0.00040
Cl28 -0.00018 -0.00029 -0.00189
Cl29 -0.00179 -0.00065 -0.00618
Cl30 0.00003 0.00035 -0.00060
Cl31 -0.00049 -0.00078 -0.00087
Cl32 -0.00345 -0.00321 -0.00037
Cl33 0.00007 -0.00003 -0.00070
Cl34 -0.00009 -0.00041 -0.00048
Cl35 0.00011 0.00010 -0.00096
Cl36 -0.00039 -0.00014 0.00039
Rb1 -0.00019 0.00076 -0.00081
Rb2 -0.00122 -0.00319 -0.00485
Rb3 -0.00022 -0.00013 0.00172
Rb4 -0.00011 -0.00009 0.00056
Tl1 -0.00010 -0.00086 -0.00150
Tl2 -0.00053 -0.00055 -0.00098
Tl3 -0.00003 0.00121 -0.00074
Tl4 -0.00022 -0.00018 0.00092
V1 -0.00809 -0.00222 -0.01096
V2 -0.00063 0.00027 -0.00130
V3 0.00304 -0.02730 -0.03184
V4 -0.00021 0.00033 -0.00106
V5 0.00054 0.00048 0.00180
V6 0.00001 0.00022 0.00041
V7 0.00059 -0.00023 -0.00031
V8 -0.00011 -0.00052 0.00147
V9 0.00195 0.00120 0.00241
V10 0.00029 0.00009 0.00076
V11 0.00046 0.00054 0.00223
V12 -0.00001 0.00017 -0.00046
K1 -0.00038 -0.00055 -0.00200
K2 0.00024 0.00051 0.00151
K3 -0.00017 0.00116 -0.00018
K4 0.00088 -0.00119 -0.00056

Cl2 moved by 0.01500 -0.00002 -0.00004; energy -139168.397428
Cl1 0.00464 -0.00091 0.00128
Cl2 -0.07597 0.02838 0.00285
Cl3 0.00036 -0.00036 0.00038
Cl4 0.00164 -0.00015 0.00356
Cl5 -0.00075 -0.00484 -0.00072
Cl6 0.00017 -0.00008 0.00039
Cl7 0.00651 0.00210 0.00149
Cl8 0.00609 -0.00372 -0.00745
Cl9 -0.00010 0.00008 0.00065
Cl10 -0.00030 -0.00150 0.00029
Cl11 0.00006 0.00009 0.00010
Cl12 -0.00020 0.00049 0.00044
Cl13 -0.00196 -0.00003 0.00000
Cl14 0.00037 -0.00027 -0.00028
Cl15 0.00057 0.00030 -0.00057
Cl16 0.00059 0.00281 0.00285
Cl17 -0.00015 0.00038 -0.00020
Cl18 0.00013 -0.00029 0.00010
Cl19 -0.00048 0.00023 0.00185
Cl20 -0.00009 -0.00009 -0.00039
Cl21 -0.00014 -0.00042 0.00041
Cl22 0.00148 -0.00120 0.00167
Cl23 0.00036 -0.00097 0.00047
Cl24 0.00014 -0.00009 -0.00030
Cl25 -0.00052 0.00026 -0.00035
Cl26 0.00065 0.00010 -0.00004
Cl27 -0.00035 -0.00009 -0.00039
Cl28 0.00005 0.00003 -0.00084
Cl29 0.00048 0.00035 0.00004
Cl30 -0.00002 -0.00017 -0.00006
Cl31 -0.00010 -0.00032 -0.00045
Cl32 0.00484 -0.00133 -0.00443
Cl33 0.00025 -0.00012 -0.00036
Cl34 -0.00020 -0.00018 -0.00040
Cl35 0.00009 -0.00009 -0.00097
Cl36 -0.00054 -0.00024 0.00022
Rb1 -0.00056 0.00009 -0.00031
Rb2 -0.00061 0.00042 0.00044
Rb3 0.00012 -0.00024 0.00035
Rb4 -0.00014 0.00002 -0.00015
Tl1 0.00082 0.00123 0.00053
Tl2 0.00131 -0.00036 -0.00024
Tl3 0.00014 0.00045 -0.00048
Tl4 -0.00028 0.00012 -0.00004
V1 0.04132 -0.01648 0.00310
V2 0.00011 0.00011 -0.00087
V3 -0.00239 -0.00090 -0.00163
V4 -0.00009 0.00050 -0.00088
V5 0.00052 0.00011 -0.00032
V6 -0.00041 0.00072 -0.00020
V7 0.01066 -0.00467 -0.00448
V8 -0.00058 0.00021 0.00050
V9 0.00032 -0.00029 0.00164
V10 0.00016 0.00034 0.00064
V11 0.00007 0.00003 0.00089
V12 0.00023 0.00001 -0.00008
K1 -0.00038 0.00065 -0.00064
K2 0.00036 0.00033 0.00094
K3 0.00066 0.00012 -0.00022
K4 0.00099 -0.00070 0.00069

Cl2 moved by -0.01500 0.00002 0.00004; energy -139168.397442
Cl1 -0.00388 0.00088 -0.00048
Cl2 0.07310 -0.02688 -0.00272
Cl3 0.00013 0.00035 0.00047
Cl4 -0.00100 0.00077 -0.00351
Cl5 0.00105 0.00526 0.00137
Cl6 0.00004 0.00000 0.00038
Cl7 -0.00557 -0.00244 0.00013
Cl8 -0.00587 0.00350 0.00794
Cl9 0.00007 -0.00019 0.00053
Cl10 0.00080 0.00143 0.00092
Cl11 0.00016 0.00021 0.00001
Cl12 0.00040 0.00006 0.00023
Cl13 0.00139 -0.00038 -0.00005
Cl14 -0.00060 -0.00031 -0.00038
Cl15 -0.00037 0.00001 0.00021
Cl16 -0.00104 -0.00373 -0.00221
Cl17 -0.00026 0.00001 -0.00048
Cl18 0.00014 0.00017 0.00012
Cl19 0.00023 -0.00122 -0.00166
Cl20 -0.00008 -0.00024 -0.00076
Cl21 0.00020 0.00060 0.00004
Cl22 -0.00140 0.00136 -0.00214
Cl23 -0.00018 0.00051 0.00073
Cl24 0.00007 0.00019 -0.00055
Cl25 -0.00006 0.00008 -0.00038
Cl26 -0.00047 -0.00022 -0.00026
Cl27 -0.00025 -0.00016 -0.00041
Cl28 0.00002 -0.00004 -0.00069
Cl29 -0.00047 0.00007 -0.00041
Cl30 -0.00003 0.00024 -0.00053
Cl31 -0.00007 -0.00023 -0.00026
Cl32 -0.00532 0.00131 0.00511
Cl33 -0.00003 -0.00004 -0.00064
Cl34 -0.00010 -0.00013 -0.00051
Cl35 0.00007 0.00000 -0.00039
Cl36 -0.00031 -0.00007 -0.00005
Rb1 -0.00006 -0.00026 -0.00040
Rb2 0.00074 -0.00049 -0.00023
Rb3 0.00022 -0.00010 0.00079
Rb4 -0.00032 0.00000 -0.00004
Tl1 -0.00074 -0.00042 -0.00094
Tl2 -0.00190 0.00022 -0.00085
Tl3 -0.00067 0.00009 -0.00095
Tl4 -0.00018 -0.00004 0.00076
V1 -0.03864 0.01436 -0.00372
V2 -0.00043 -0.00056 -0.00066
V3 0.00251 0.00087 0.00090
V4 -0.00033 -0.00082 -0.00094
V5 0.00026 0.00066 0.00124
V6 0.00011 -0.00054 0.00021
V7 -0.01101 0.00526 0.00322
V8 0.00040 -0.00081 0.00120
V9 0.00044 0.00033 -0.00023
V10 0.00016 0.00018 0.00070
V11 0.00012 0.00017 0.00098
V12 -0.00008 0.00009 0.00018
K1 0.00000 -0.00025 -0.00009
K2 0.00008 0.00035 0.00005
K3 -0.00035 0.00088 0.00021
K4 -0.00088 0.00006 -0.00011

Cl2 moved by 0.00473 0.01423 -0.00001; energy -139168.397634
Cl1 0.00008 -0.00179 0.00018
Cl2 0.00249 -0.05157 -0.02359
Cl3 -0.00021 0.00088 0.00045
Cl4 -0.00015 -0.00055 -0.00011
Cl5 -0.00554 0.00929 0.00090
Cl6 0.00039 0.00057 0.00030
Cl7 0.00505 -0.00083 0.00187
Cl8 -0.00024 -0.00285 -0.00075
Cl9 0.00015 0.00038 0.00069
Cl10 -0.00074 0.00623 0.00167
Cl11 0.00021 0.00038 0.00030
Cl12 0.00010 0.00131 0.00039
Cl13 -0.00054 0.00097 0.00274
Cl14 0.00021 -0.00045 -0.00005
Cl15 0.00086 0.00123 -0.00093
Cl16 0.00266 0.00271 0.00317
Cl17 0.00001 0.00062 -0.00003
Cl18 0.00006 0.00048 0.00002
Cl19 0.00057 -0.00218 0.00127
Cl20 0.00002 -0.00022 -0.00004
Cl21 -0.00052 0.00022 -0.00003
Cl22 0.00069 -0.00030 -0.00051
Cl23 0.00014 -0.00008 0.00052
Cl24 0.00019 0.00004 -0.00063
Cl25 -0.00029 0.00010 -0.00024
Cl26 0.00016 -0.00011 0.00011
Cl27 -0.00030 -0.00001 -0.00056
Cl28 -0.00004 0.00007 -0.00053
Cl29 0.00010 0.00003 -0.00011
Cl30 -0.00006 0.00010 -0.00045
Cl31 -0.00005 -0.00035 -0.00011
Cl32 -0.00039 -0.00101 0.00028
Cl33 0.00017 -0.00017 -0.00060
Cl34 -0.00016 -0.00016 -0.00044
Cl35 -0.00001 -0.00022 -0.00159
Cl36 -0.00036 0.00012 -0.00022
Rb1 -0.00018 -0.00032 -0.00063
Rb2 0.00019 -0.00041 -0.00006
Rb3 0.00014 -0.00055 0.00038
Rb4 -0.00019 -0.00027 0.00010
Tl1 0.00105 0.00161 0.00047
Tl2 -0.00049 -0.00024 0.00097
Tl3 -0.00078 -0.00168 -0.00085
Tl4 -0.00046 0.00043 0.00012
V1 -0.00184 0.01012 -0.00048
V2 -0.00070 -0.00148 -0.00106
V3 -0.00006 0.00100 -0.00090
V4 0.00030 -0.00107 -0.00036
V5 -0.00035 0.00053 -0.00121
V6 -0.00030 -0.00016 0.00017
V7 -0.00154 0.02804 0.01725
V8 -0.00026 -0.00023 0.00142
V9 0.00028 0.00009 0.00034
V10 0.00018 0.00022 0.00121
V11 -0.00006 0.00009 0.00057
V12 -0.00007 -0.00040 0.00003
K1 -0.00009 0.00013 -0.00013
K2 0.00041 0.00067 0.00021
K3 -0.00014 0.00003 -0.00140
K4 0.00023 0.00090 0.00047

Cl2 moved by -0.00473 -0.01423 0.00001; energy -139168.397626
Cl1 0.00061 0.00182 0.00057
Cl2 -0.00266 0.05273 0.02557
Cl3 0.00070 -0.00089 0.00041
Cl4 0.00081 0.00117 0.00013
Cl5 0.00606 -0.00914 -0.00029
Cl6 -0.00019 -0.00063 0.00046
Cl7 -0.00408 0.00045 -0.00027
Cl8 0.00030 0.00273 0.00145
Cl9 -0.00017 -0.00048 0.00049
Cl10 0.00117 -0.00608 -0.00040
Cl11 0.00002 -0.00008 -0.00019
Cl12 0.00009 -0.00075 0.00027
Cl13 -0.00002 -0.00140 -0.00284
Cl14 -0.00044 -0.00012 -0.00060
Cl15 -0.00064 -0.00091 0.00055
Cl16 -0.00316 -0.00364 -0.00255
Cl17 -0.00043 -0.00022 -0.00066
Cl18 0.00022 -0.00061 0.00020
Cl19 -0.00084 0.00122 -0.00106
Cl20 -0.00019 -0.00011 -0.00111
Cl21 0.00057 -0.00005 0.00048
Cl22 -0.00057 0.00042 0.00010
Cl23 0.00005 -0.00040 0.00067
Cl24 0.00001 0.00006 -0.00022
Cl25 -0.00030 0.00023 -0.00049
Cl26 0.00003 -0.00003 -0.00042
Cl27 -0.00030 -0.00025 -0.00024
Cl28 0.00011 -0.00008 -0.00101
Cl29 -0.00009 0.00039 -0.00027
Cl30 0.00002 -0.00003 -0.00014
Cl31 -0.00012 -0.00021 -0.00061
Cl32 0.00006 0.00092 0.00023
Cl33 0.00006 0.00001 -0.00039
Cl34 -0.00014 -0.00015 -0.00047
Cl35 0.00017 0.00012 0.00022
Cl36 -0.00048 -0.00042 0.00039
Rb1 -0.00044 0.00015 -0.00009
Rb2 -0.00006 0.00032 0.00026
Rb3 0.00019 0.00020 0.00077
Rb4 -0.00027 0.00029 -0.00030
Tl1 -0.00067 -0.00078 -0.00078
Tl2 -0.00008 0.00012 -0.00206
Tl3 0.00025 0.00223 -0.00059
Tl4 0.00001 -0.00034 0.00059
V1 0.00104 -0.01063 -0.00071
V2 0.00037 0.00102 -0.00047
V3 0.00017 -0.00101 0.00019
V4 -0.00070 0.00075 -0.00145
V5 0.00115 0.00023 0.00213
V6 0.00000 0.00036 -0.00017
V7 0.00156 -0.02866 -0.01991
V8 0.00006 -0.00035 0.00028
V9 0.00049 -0.00006 0.00109
V10 0.00014 0.00031 0.00013
V11 0.00026 0.00010 0.00130
V12 0.00021 0.00050 0.00007
K1 -0.00030 0.00026 -0.00060
K2 0.00003 0.00001 0.00077
K3 0.00045 0.00096 0.00137
K4 -0.00014 -0.00161 0.00020

Cl2 moved by 0.00333 0.00541 0.01359; energy -139168.397507
Cl1 0.00215 -0.00131 -0.00119
Cl2 -0.00437 -0.03998 -0.05462
Cl3 0.00003 0.00038 0.00021
Cl4 0.00458 -0.00166 0.00309
Cl5 -0.00218 0.00154 -0.00249
Cl6 0.00021 -0.00006 0.00017
Cl7 0.00465 0.00063 0.00031
Cl8 -0.00604 0.00097 0.00143
Cl9 0.00011 0.00026 0.00048
Cl10 -0.00056 0.00445 0.00037
Cl11 0.00016 0.00029 0.00044
Cl12 0.00029 0.00046 -0.00001
Cl13 -0.00040 0.00285 0.00243
Cl14 0.00015 -0.00011 0.00028
Cl15 0.00014 0.00020 -0.00012
Cl16 0.00281 0.00235 0.00135
Cl17 0.00017 0.00068 0.00012
Cl18 0.00001 0.00016 -0.00009
Cl19 0.00179 -0.00017 0.00549
Cl20 0.00009 0.00007 0.00040
Cl21 -0.00003 -0.00021 0.00000
Cl22 0.00032 -0.00048 0.00030
Cl23 0.00005 -0.00036 0.00020
Cl24 0.00009 -0.00012 -0.00026
Cl25 -0.00032 0.00048 0.00041
Cl26 0.00009 0.00025 0.00050
Cl27 -0.00033 -0.00037 -0.00014
Cl28 -0.00004 0.00015 -0.00011
Cl29 0.00024 0.00003 0.00028
Cl30 -0.00002 -0.00027 0.00011
Cl31 0.00004 -0.00009 0.00016
Cl32 -0.00397 0.00065 0.00229
Cl33 0.00030 -0.00018 -0.00024
Cl34 -0.00017 -0.00019 -0.00016
Cl35 -0.00003 -0.00028 -0.00062
Cl36 -0.00042 -0.00026 0.00011
Rb1 -0.00020 -0.00054 -0.00047
Rb2 0.00001 -0.00043 0.00050
Rb3 0.00016 -0.00050 -0.00034
Rb4 -0.00023 0.00003 -0.00039
Tl1 0.00211 0.00102 0.00242
Tl2 -0.00064 -0.00035 0.00170
Tl3 -0.00033 -0.00066 -0.00012
Tl4 -0.00062 0.00060 -0.00074
V1 0.00527 0.00142 0.00831
V2 -0.00059 -0.00095 -0.00067
V3 -0.00070 0.00025 -0.00053
V4 0.00016 -0.00044 0.00024
V5 -0.00092 -0.00051 -0.00103
V6 -0.00013 0.00028 0.00011
V7 -0.00352 0.02899 0.03232
V8 -0.00024 0.00002 0.00037
V9 0.00021 -0.00024 -0.00058
V10 0.00008 0.00051 0.00035
V11 -0.00022 -0.00040 -0.00016
V12 0.00005 0.00004 -0.00016
K1 -0.00028 0.00077 -0.00043
K2 0.00056 0.00042 -0.00035
K3 -0.00029 -0.00107 -0.00184
K4 0.00065 0.00091 0.00058

Cl2 moved by -0.00333 -0.00541 -0.01359; energy -139168.397482
Cl1 -0.00145 0.00132 0.00193
Cl2 0.00412 0.04265 0.05765
Cl3 0.00045 -0.00039 0.00065
Cl4 -0.00380 0.00221 -0.00298
Cl5 0.00251 -0.00109 0.00316
Cl6 -0.00001 -0.00001 0.00060
Cl7 -0.00371 -0.00100 0.00125
Cl8 0.00619 -0.00110 -0.00078
Cl9 -0.00013 -0.00036 0.00070
Cl10 0.00101 -0.00444 0.00083
Cl11 0.00006 0.00001 -0.00033
Cl12 -0.00009 0.00008 0.00067
Cl13 -0.00016 -0.00334 -0.00253
Cl14 -0.00039 -0.00047 -0.00093
Cl15 0.00005 0.00010 -0.00024
Cl16 -0.00329 -0.00325 -0.00067
Cl17 -0.00058 -0.00029 -0.00080
Cl18 0.00027 -0.00029 0.00031
Cl19 -0.00210 -0.00083 -0.00545
Cl20 -0.00026 -0.00040 -0.00155
Cl21 0.00008 0.00038 0.00045
Cl22 -0.00022 0.00061 -0.00071
Cl23 0.00013 -0.00013 0.00099
Cl24 0.00011 0.00022 -0.00059
Cl25 -0.00027 -0.00014 -0.00113
Cl26 0.00010 -0.00038 -0.00080
Cl27 -0.00027 0.00011 -0.00066
Cl28 0.00010 -0.00016 -0.00142
Cl29 -0.00023 0.00039 -0.00066
Cl30 -0.00003 0.00034 -0.00069
Cl31 -0.00022 -0.00046 -0.00088
Cl32 0.00354 -0.00072 -0.00176
Cl33 -0.00008 0.00002 -0.00076
Cl34 -0.00014 -0.00011 -0.00075
Cl35 0.00019 0.00019 -0.00074
Cl36 -0.00043 -0.00005 0.00006
Rb1 -0.00042 0.00037 -0.00024
Rb2 0.00011 0.00035 -0.00029
Rb3 0.00018 0.00016 0.00147
Rb4 -0.00023 -0.00001 0.00019
Tl1 -0.00182 -0.00019 -0.00273
Tl2 0.00001 0.00016 -0.00273
Tl3 -0.00019 0.00122 -0.00132
Tl4 0.00018 -0.00052 0.00146
V1 -0.00594 -0.00206 -0.00948
V2 0.00026 0.00049 -0.00085
V3 0.00080 -0.00027 -0.00017
V4 -0.00056 0.00012 -0.00206
V5 0.00174 0.00128 0.00195
V6 -0.00017 -0.00008 -0.00010
V7 0.00372 -0.03099 -0.03597
V8 0.00005 -0.00060 0.00131
V9 0.00055 0.00027 0.00200
V10 0.00024 0.00002 0.00098
V11 0.00042 0.00059 0.00202
V12 0.00009 0.00006 0.00027
K1 -0.00012 -0.00036 -0.00030
K2 -0.00012 0.00025 0.00134
K3 0.00060 0.00204 0.00180
K4 -0.00053 -0.00155 0.00001

Cl3 moved by 0.01500 -0.00002 -0.00004; energy -139168.397430
Cl1 0.00013 0.00013 0.00034
Cl2 0.00014 -0.00038 0.00030
Cl3 -0.07602 0.02830 0.00285
Cl4 0.00028 0.00018 -0.00007
Cl5 0.00220 -0.00351 0.00137
Cl6 0.00524 0.00229 0.00197
Cl7 0.00051 -0.00033 0.00074
Cl8 -0.00001 -0.00029 0.00041
Cl9 0.00404 -0.00145 0.00193
Cl10 -0.00052 -0.00413 -0.00020
Cl11 0.00118 -0.00029 0.00374
Cl12 0.00621 -0.00357 -0.00684
Cl13 -0.00017 -0.00027 0.00010
Cl14 -0.00013 -0.00028 -0.00030
Cl15 0.00059 0.00013 -0.00017
Cl16 0.00004 -0.00043 0.00029
Cl17 -0.00017 0.00033 -0.00044
Cl18 -0.00002 0.00079 0.00223
Cl19 0.00000 -0.00057 0.00031
Cl20 -0.00006 -0.00020 -0.00048
Cl21 -0.00160 0.00039 0.00042
Cl22 0.00013 0.00022 -0.00005
Cl23 0.00107 0.00291 0.00302
Cl24 0.00011 0.00017 -0.00023
Cl25 -0.00032 0.00015 -0.00035
Cl26 0.00022 0.00004 -0.00020
Cl27 0.00020 0.00003 -0.00024
Cl28 -0.00005 -0.00006 -0.00067
Cl29 -0.00004 0.00026 -0.00015
Cl30 -0.00003 -0.00001 -0.00039
Cl31 -0.00030 -0.00028 -0.00043
Cl32 -0.00030 0.00002 0.00026
Cl33 -0.00009 0.00000 -0.00050
Cl34 0.00030 -0.00014 -0.00023
Cl35 0.00008 -0.00001 -0.00081
Cl36 0.00418 -0.00125 -0.00398
Rb1 0.00054 0.00045 -0.00066
Rb2 0.00140 0.00075 -0.00102
Rb3 0.00009 -0.00014 0.00050
Rb4 -0.00003 0.00001 0.00000
Tl1 0.00035 0.00009 -0.00010
Tl2 -0.00075 0.00068 -0.00017
Tl3 -0.00370 0.00007 -0.00110
Tl4 -0.00022 -0.00002 -0.00029
V1 0.00024 0.00031 -0.00047
V2 0.04671 -0.01721 0.00369
V3 0.00014 -0.00005 -0.00040
V4 0.00969 -0.00541 -0.00513
V5 0.00022 0.00036 0.00035
V6 -0.00025 -0.00019 -0.00077
V7 -0.00046 0.00061 -0.00135
V8 -0.00015 -0.00030 0.00085
V9 0.00042 -0.00004 0.00070
V10 0.00007 -0.00002 0.00150
V11 0.00024 0.00009 0.00096
V12 -0.00223 -0.00064 -0.00155
K1 0.00084 0.00072 0.00054
K2 0.00021 0.00037 0.00044
K3 0.00005 0.00107 -0.00031
K4 -0.00043 -0.00049 0.00026

Cl3 moved by -0.01500 0.00002 0.00004; energy -139168.397439
Cl1 0.00058 -0.00011 0.00042
Cl2 -0.00009 0.00066 0.00040
Cl3 0.07321 -0.02696 -0.00276
Cl4 0.00040 0.00043 0.00012
Cl5 -0.00185 0.00392 -0.00075
Cl6 -0.00496 -0.00233 -0.00118
Cl7 0.00037 -0.00003 0.00083
Cl8 0.00014 0.00015 0.00021
Cl9 -0.00401 0.00131 -0.00073
Cl10 0.00094 0.00412 0.00142
Cl11 -0.00098 0.00059 -0.00362
Cl12 -0.00593 0.00404 0.00738
Cl13 -0.00040 -0.00016 -0.00018
Cl14 -0.00010 -0.00030 -0.00035
Cl15 -0.00039 0.00017 -0.00020
Cl16 -0.00051 -0.00042 0.00039
Cl17 -0.00025 0.00006 -0.00024
Cl18 0.00032 -0.00092 -0.00200
Cl19 -0.00028 -0.00040 -0.00014
Cl20 -0.00011 -0.00013 -0.00068
Cl21 0.00165 -0.00020 0.00005
Cl22 -0.00002 -0.00009 -0.00036
Cl23 -0.00088 -0.00345 -0.00187
Cl24 0.00010 -0.00006 -0.00062
Cl25 -0.00027 0.00019 -0.00038
Cl26 -0.00002 -0.00017 -0.00010
Cl27 -0.00081 -0.00029 -0.00055
Cl28 0.00011 0.00005 -0.00086
Cl29 0.00005 0.00016 -0.00023
Cl30 0.00000 0.00008 -0.00020
Cl31 0.00013 -0.00027 -0.00029
Cl32 -0.00006 -0.00009 0.00026
Cl33 0.00032 -0.00016 -0.00049
Cl34 -0.00061 -0.00017 -0.00068
Cl35 0.00008 -0.00008 -0.00054
Cl36 -0.00512 0.00099 0.00428
Rb1 -0.00120 -0.00066 -0.00001
Rb2 -0.00129 -0.00080 0.00121
Rb3 0.00024 -0.00020 0.00064
Rb4 -0.00042 0.00002 -0.00020
Tl1 0.00000 0.00070 -0.00022
Tl2 0.00013 -0.00089 -0.00088
Tl3 0.00321 0.00048 -0.00031
Tl4 -0.00023 0.00010 0.00100
V1 -0.00085 -0.00098 -0.00069
V2 -0.04362 0.01523 -0.00464
V3 -0.00004 0.00003 -0.00031
V4 -0.01021 0.00526 0.00346
V5 0.00059 0.00041 0.00058
V6 -0.00006 0.00038 0.00078
V7 0.00023 -0.00017 -0.00002
V8 -0.00004 -0.00029 0.00083
V9 0.00034 0.00007 0.00072
V10 0.00024 0.00055 -0.00018
V11 -0.00004 0.00010 0.00091
V12 0.00239 0.00074 0.00164
K1 -0.00125 -0.00032 -0.00127
K2 0.00022 0.00031 0.00055
K3 0.00027 -0.00008 0.00029
K4 0.00057 -0.00015 0.00031

Cl3 moved by 0.00473 0.01423 -0.00001; energy -139168.397620
Cl1 0.00049 0.00142 0.00054
Cl2 -0.00028 0.00097 0.00042
Cl3 0.00281 -0.05345 -0.01920
Cl4 0.00030 0.00074 0.00010
Cl5 -0.00239 0.00304 -0.00095
Cl6 0.00484 -0.00053 0.00144
Cl7 0.00042 0.00049 0.00056
Cl8 -0.00001 0.00039 0.00014
Cl9 0.00000 -0.00199 0.00039
Cl10 -0.00618 0.00808 0.00027
Cl11 -0.00017 -0.00081 0.00010
Cl12 -0.00055 -0.00246 -0.00068
Cl13 -0.00030 -0.00036 -0.00020
Cl14 -0.00001 -0.00010 -0.00061
Cl15 0.00041 -0.00002 0.00005
Cl16 -0.00009 -0.00022 0.00008
Cl17 -0.00014 0.00005 -0.00047
Cl18 0.00074 -0.00176 0.00130
Cl19 -0.00020 -0.00018 -0.00004
Cl20 -0.00009 -0.00016 -0.00069
Cl21 -0.00025 0.00141 0.00294
Cl22 0.00020 0.00039 0.00018
Cl23 0.00286 0.00293 0.00322
Cl24 0.00018 0.00008 0.00013
Cl25 -0.00033 0.00029 -0.00034
Cl26 0.00018 0.00030 -0.00021
Cl27 -0.00029 -0.00014 -0.00001
Cl28 0.00000 -0.00005 -0.00077
Cl29 0.00021 0.00070 -0.00002
Cl30 -0.00006 0.00004 0.00007
Cl31 -0.00021 -0.00010 -0.00067
Cl32 0.00004 0.00043 0.00012
Cl33 0.00012 -0.00017 -0.00016
Cl34 -0.00003 -0.00046 -0.00033
Cl35 0.00002 0.00001 -0.00026
Cl36 -0.00108 -0.00101 0.00050
Rb1 0.00116 0.00334 -0.00152
Rb2 0.00064 0.00158 -0.00053
Rb3 0.00010 -0.00013 0.00040
Rb4 -0.00004 0.00017 -0.00052
Tl1 0.00004 -0.00098 0.00008
Tl2 0.00022 -0.00060 -0.00093
Tl3 -0.00059 0.00174 -0.00012
Tl4 -0.00023 -0.00010 0.00000
V1 0.00007 -0.00169 -0.00051
V2 -0.00188 0.01168 -0.00042
V3 -0.00011 -0.00099 -0.00066
V4 -0.00142 0.02608 0.01531
V5 0.00028 0.00030 0.00076
V6 -0.00091 0.00016 -0.00166
V7 0.00008 -0.00044 0.00004
V8 -0.00027 -0.00031 0.00029
V9 0.00030 -0.00042 0.00086
V10 0.00012 0.00042 0.00000
V11 0.00018 0.00004 0.00116
V12 0.00001 0.00132 -0.00056
K1 0.00033 0.00129 0.00044
K2 0.00023 0.00028 0.00059
K3 0.00049 0.00029 0.00054
K4 0.00003 -0.00085 0.00003

Cl3 moved by -0.00473 -0.01423 0.00001; energy -139168.397613
Cl1 0.00023 -0.00138 0.00023
Cl2 0.00033 -0.00070 0.00028
Cl3 -0.00232 0.05453 0.02120
Cl4 0.00038 -0.00013 -0.00004
Cl5 0.00271 -0.00265 0.00156
Cl6 -0.00455 0.00045 -0.00065
Cl7 0.00046 -0.00085 0.00101
Cl8 0.00014 -0.00053 0.00049
Cl9 -0.00005 0.00189 0.00078
Cl10 0.00681 -0.00832 0.00094
Cl11 0.00037 0.00111 -0.00003
Cl12 0.00067 0.00303 0.00141
Cl13 -0.00028 -0.00008 0.00012
Cl14 -0.00022 -0.00047 -0.00005
Cl15 -0.00021 0.00033 -0.00041
Cl16 -0.00037 -0.00064 0.00060
Cl17 -0.00027 0.00033 -0.00022
Cl18 -0.00045 0.00165 -0.00103
Cl19 -0.00008 -0.00079 0.00020
Cl20 -0.00008 -0.00017 -0.00047
Cl21 0.00031 -0.00123 -0.00251
Cl22 -0.00008 -0.00026 -0.00059
Cl23 -0.00272 -0.00348 -0.00208
Cl24 0.00002 0.00003 -0.00098
Cl25 -0.00026 0.00005 -0.00039
Cl26 0.00001 -0.00043 -0.00009
Cl27 -0.00031 -0.00012 -0.00079
Cl28 0.00006 0.00004 -0.00076
Cl29 -0.00019 -0.00028 -0.00036
Cl30 0.00002 0.00003 -0.00065
Cl31 0.00004 -0.00045 -0.00005
Cl32 -0.00040 -0.00050 0.00041
Cl33 0.00011 0.00001 -0.00083
Cl34 -0.00028 0.00015 -0.00058
Cl35 0.00014 -0.00009 -0.00111
Cl36 0.00026 0.00069 -0.00035
Rb1 -0.00192 -0.00370 0.00098
Rb2 -0.00049 -0.00156 0.00063
Rb3 0.00023 -0.00021 0.00074
Rb4 -0.00042 -0.00015 0.00032
Tl1 0.00032 0.00178 -0.00040
Tl2 -0.00085 0.00038 -0.00011
Tl3 0.00008 -0.00116 -0.00131
Tl4 -0.00021 0.00018 0.00072
V1 -0.00067 0.00101 -0.00065
V2 0.00135 -0.01196 -0.00112
V3 0.00021 0.00095 -0.00005
V4 0.00123 -0.02749 -0.01838
V5 0.00052 0.00047 0.00017
V6 0.00061 0.00003 0.00167
V7 -0.00031 0.00088 -0.00141
V8 0.00008 -0.00028 0.00139
V9 0.00046 0.00045 0.00056
V10 0.00021 0.00011 0.00133
V11 0.00001 0.00015 0.00071
V12 0.00015 -0.00119 0.00067
K1 -0.00070 -0.00081 -0.00105
K2 0.00021 0.00039 0.00040
K3 -0.00017 0.00069 -0.00056
K4 0.00010 0.00023 0.00053

Cl3 moved by 0.00333 0.00541 0.01359; energy -139168.397512
Cl1 0.00041 0.00094 0.00000
Cl2 -0.00012 0.00043 0.00015
Cl3 -0.00422 -0.03681 -0.05543
Cl4 0.00028 0.00070 -0.00017
Cl5 -0.00017 -0.00011 -0.00066
Cl6 0.00401 0.00055 0.00027
Cl7 0.00038 0.00025 0.00030
Cl8 0.00009 0.00008 0.00011
Cl9 0.00163 -0.00153 -0.00095
Cl10 -0.00263 0.00172 -0.00240
Cl11 0.00433 -0.00192 0.00357
Cl12 -0.00714 0.00165 0.00175
Cl13 -0.00013 -0.00048 -0.00005
Cl14 -0.00016 -0.00042 -0.00006
Cl15 0.00043 0.00036 0.00041
Cl16 -0.00027 -0.00045 0.00012
Cl17 -0.00024 -0.00008 -0.00006
Cl18 0.00205 0.00075 0.00585
Cl19 -0.00006 -0.00038 0.00031
Cl20 -0.00013 -0.00031 -0.00025
Cl21 -0.00016 0.00334 0.00267
Cl22 0.00029 0.00059 0.00036
Cl23 0.00319 0.00271 0.00160
Cl24 0.00027 0.00043 0.00059
Cl25 -0.00029 0.00023 -0.00014
Cl26 0.00010 -0.00015 -0.00006
Cl27 -0.00037 0.00018 0.00038
Cl28 -0.00008 -0.00021 -0.00026
Cl29 0.00021 0.00078 0.00000
Cl30 0.00002 0.00027 0.00037
Cl31 -0.00008 -0.00061 -0.00009
Cl32 -0.00005 0.00010 0.00000
Cl33 0.00013 0.00006 0.00033
Cl34 0.00008 -0.00041 0.00010
Cl35 0.00002 0.00010 0.00012
Cl36 -0.00397 0.00033 0.00224
Rb1 -0.00040 0.00051 0.00106
Rb2 0.00001 0.00011 0.00224
Rb3 0.00002 -0.00011 -0.00003
Rb4 0.00014 -0.00008 -0.00116
Tl1 0.00006 -0.00077 0.00040
Tl2 0.00018 -0.00096 -0.00037
Tl3 -0.00130 0.00151 0.00056
Tl4 -0.00022 -0.00007 -0.00119
V1 0.00016 -0.00094 -0.00005
V2 0.00756 0.00192 0.00956
V3 0.00002 -0.00058 -0.00018
V4 -0.00299 0.02524 0.02768
V5 0.00029 0.00057 0.00029
V6 -0.00160 -0.00108 -0.00167
V7 -0.00006 0.00007 -0.00028
V8 -0.00045 -0.00077 -0.00039
V9 0.00025 -0.00007 0.00047
V10 0.00006 0.00013 -0.00079
V11 0.00013 0.00034 0.00035
V12 -0.00056 0.00056 -0.00027
K1 0.00055 0.00134 0.00200
K2 0.00021 0.00050 0.00009
K3 0.00027 0.00090 0.00030
K4 -0.00003 -0.00102 0.00035

Cl3 moved by -0.00333 -0.00541 -0.01359; energy -139168.397487
Cl1 0.00031 -0.00092 0.00076
Cl2 0.00017 -0.00016 0.00055
Cl3 0.00427 0.03886 0.05818
Cl4 0.00040 -0.00008 0.00022
Cl5 0.00055 0.00044 0.00130
Cl6 -0.00376 -0.00063 0.00048
Cl7 0.00050 -0.00061 0.00127
Cl8 0.00004 -0.00023 0.00052
Cl9 -0.00167 0.00141 0.00211
Cl10 0.00308 -0.00167 0.00365
Cl11 -0.00401 0.00217 -0.00341
Cl12 0.00736 -0.00109 -0.00106
Cl13 -0.00045 0.00005 -0.00003
Cl14 -0.00007 -0.00016 -0.00059
Cl15 -0.00023 -0.00006 -0.00077
Cl16 -0.00019 -0.00041 0.00056
Cl17 -0.00018 0.00047 -0.00062
Cl18 -0.00180 -0.00091 -0.00577
Cl19 -0.00022 -0.00060 -0.00014
Cl20 -0.00004 -0.00003 -0.00090
Cl21 0.00023 -0.00323 -0.00224
Cl22 -0.00018 -0.00046 -0.00077
Cl23 -0.00304 -0.00323 -0.00040
Cl24 -0.00007 -0.00033 -0.00144
Cl25 -0.00030 0.00011 -0.00059
Cl26 0.00009 0.00002 -0.00024
Cl27 -0.00023 -0.00044 -0.00118
Cl28 0.00014 0.00020 -0.00127
Cl29 -0.00019 -0.00035 -0.00038
Cl30 -0.00006 -0.00020 -0.00095
Cl31 -0.00009 0.00006 -0.00063
Cl32 -0.00031 -0.00016 0.00053
Cl33 0.00009 -0.00022 -0.00132
Cl34 -0.00038 0.00010 -0.00101
Cl35 0.00014 -0.00019 -0.00148
Cl36 0.00307 -0.00063 -0.00206
Rb1 -0.00023 -0.00067 -0.00177
Rb2 0.00013 -0.00014 -0.00206
Rb3 0.00031 -0.00024 0.00117
Rb4 -0.00060 0.00010 0.00096
Tl1 0.00030 0.00157 -0.00073
Tl2 -0.00081 0.00074 -0.00068
Tl3 0.00078 -0.00095 -0.00199
Tl4 -0.00022 0.00015 0.00190
V1 -0.00077 0.00027 -0.00111
V2 -0.00792 -0.00233 -0.01109
V3 0.00009 0.00054 -0.00053
V4 0.00295 -0.02788 -0.03158
V5 0.00051 0.00020 0.00063
V6 0.00132 0.00128 0.00167
V7 -0.00018 0.00038 -0.00110
V8 0.00026 0.00018 0.00206
V9 0.00051 0.00009 0.00096
V10 0.00026 0.00040 0.00213
V11 0.00007 -0.00015 0.00152
V12 0.00070 -0.00045 0.00039
K1 -0.00089 -0.00070 -0.00243
K2 0.00023 0.00018 0.00089
K3 0.00004 0.00008 -0.00032
K4 0.00016 0.00039 0.00022

Cl4 moved by 0.01500 -0.00002 -0.00004; energy -139168.397431
Cl1 0.00616 -0.00220 -0.00823
Cl2 0.00134 -0.00080 0.00498
Cl3 0.00019 -0.00003 0.00039
Cl4 -0.07595 -0.01853 0.02139
Cl5 -0.00015 0.00118 0.00268
Cl6 0.00047 0.00012 0.00050
Cl7 -0.00041 0.00275 -0.00343
Cl8 -0.00156 -0.00018 0.00062
Cl9 -0.00007 0.00011 0.00065
Cl10 0.00039 -0.00004 0.00064
Cl11 0.00022 0.00004 0.00007
Cl12 0.00018 0.00032 0.00032
Cl13 -0.00026 -0.00012 0.00016
Cl14 -0.00011 -0.00038 -0.00039
Cl15 0.00001 0.00017 -0.00025
Cl16 0.00032 -0.00042 0.00019
Cl17 -0.00023 0.00015 -0.00049
Cl18 0.00013 -0.00003 0.00011
Cl19 0.00002 -0.00054 0.00026
Cl20 -0.00029 -0.00024 -0.00057
Cl21 0.00006 0.00017 0.00015
Cl22 -0.00008 0.00011 -0.00036
Cl23 0.00017 -0.00006 0.00047
Cl24 -0.00005 -0.00007 -0.00030
Cl25 0.00488 -0.00218 -0.00500
Cl26 0.00128 0.00274 0.00208
Cl27 0.00002 -0.00007 -0.00052
Cl28 0.00062 -0.00003 -0.00055
Cl29 0.00537 -0.00025 0.00254
Cl30 -0.00057 0.00098 -0.00163
Cl31 0.00043 -0.00021 -0.00011
Cl32 0.00390 0.00173 0.00021
Cl33 0.00000 0.00003 -0.00049
Cl34 -0.00014 0.00017 -0.00049
Cl35 0.00011 0.00005 -0.00088
Cl36 -0.00023 0.00055 -0.00007
Rb1 -0.00043 -0.00070 -0.00029
Rb2 0.00030 0.00025 0.00044
Rb3 0.00088 -0.00004 0.00020
Rb4 -0.00054 -0.00008 0.00003
Tl1 -0.00088 0.00012 0.00073
Tl2 0.00021 -0.00001 -0.00025
Tl3 -0.00046 -0.00008 -0.00081
Tl4 -0.00027 0.00008 0.00034
V1 0.01103 0.00070 -0.00757
V2 -0.00013 -0.00024 -0.00078
V3 0.04237 0.01322 -0.00838
V4 -0.00034 -0.00020 -0.00091
V5 0.00035 0.00040 0.00053
V6 -0.00008 0.00004 0.00007
V7 -0.00022 -0.00013 -0.00157
V8 0.00034 -0.00058 0.00118
V9 -0.00230 -0.00053 -0.00098
V10 -0.00008 -0.00030 0.00100
V11 0.00000 0.00105 0.00146
V12 -0.00027 -0.00020 0.00005
K1 0.00144 0.00013 -0.00042
K2 0.00020 0.00021 0.00031
K3 0.00106 0.00131 0.00008
K4 0.00163 0.00055 0.00092

Cl4 moved by -0.01500 0.00002 0.00004; energy -139168.397435
Cl1 -0.00534 0.00217 0.00885
Cl2 -0.00130 0.00108 -0.00436
Cl3 0.00030 0.00002 0.00047
Cl4 0.07378 0.01794 -0.02093
Cl5 0.00055 -0.00082 -0.00203
Cl6 -0.00028 -0.00019 0.00026
Cl7 0.00123 -0.00316 0.00504
Cl8 0.00170 0.00004 0.00003
Cl9 0.00005 -0.00022 0.00053
Cl10 0.00010 -0.00001 0.00057
Cl11 0.00001 0.00026 0.00004
Cl12 0.00002 0.00023 0.00034
Cl13 -0.00032 -0.00031 -0.00023
Cl14 -0.00012 -0.00019 -0.00026
Cl15 0.00019 0.00013 -0.00012
Cl16 -0.00077 -0.00044 0.00049
Cl17 -0.00018 0.00024 -0.00019
Cl18 0.00015 -0.00010 0.00012
Cl19 -0.00030 -0.00044 -0.00009
Cl20 0.00012 -0.00010 -0.00058
Cl21 -0.00001 0.00000 0.00031
Cl22 0.00019 0.00002 -0.00005
Cl23 0.00001 -0.00043 0.00073
Cl24 0.00024 0.00018 -0.00055
Cl25 -0.00558 0.00258 0.00442
Cl26 -0.00112 -0.00286 -0.00237
Cl27 -0.00062 -0.00019 -0.00028
Cl28 -0.00056 0.00003 -0.00097
Cl29 -0.00528 0.00066 -0.00288
Cl30 0.00054 -0.00092 0.00103
Cl31 -0.00060 -0.00034 -0.00061
Cl32 -0.00422 -0.00176 0.00030
Cl33 0.00023 -0.00018 -0.00050
Cl34 -0.00017 -0.00048 -0.00042
Cl35 0.00005 -0.00014 -0.00048
Cl36 -0.00061 -0.00086 0.00025
Rb1 -0.00019 0.00053 -0.00042
Rb2 -0.00018 -0.00033 -0.00023
Rb3 -0.00055 -0.00030 0.00095
Rb4 0.00009 0.00010 -0.00023
Tl1 0.00125 0.00068 -0.00105
Tl2 -0.00085 -0.00019 -0.00079
Tl3 -0.00006 0.00063 -0.00062
Tl4 -0.00017 0.00000 0.00037
V1 -0.01176 -0.00140 0.00662
V2 -0.00019 -0.00021 -0.00074
V3 -0.03902 -0.01186 0.00709
V4 -0.00006 -0.00011 -0.00091
V5 0.00045 0.00037 0.00039
V6 -0.00021 0.00017 -0.00006
V7 -0.00003 0.00058 0.00020
V8 -0.00053 0.00000 0.00050
V9 0.00308 0.00056 0.00239
V10 0.00040 0.00083 0.00034
V11 0.00019 -0.00087 0.00039
V12 0.00041 0.00031 0.00005
K1 -0.00180 0.00021 -0.00029
K2 0.00024 0.00046 0.00067
K3 -0.00077 -0.00031 -0.00010
K4 -0.00184 -0.00131 -0.00040

Cl4 moved by 0.00473 0.01423 -0.00001; energy -139168.397647
Cl1 -0.00169 -0.00236 0.00078
Cl2 0.00002 -0.00089 0.00020
Cl3 0.00011 0.00046 0.00066
Cl4 -0.04128 -0.03568 0.01434
Cl5 0.00087 0.00138 0.00527
Cl6 0.00025 0.00039 0.00054
Cl7 0.00434 0.00521 -0.00853
Cl8 -0.00052 -0.00159 0.00055
Cl9 -0.00004 0.00057 0.00062
Cl10 0.00016 0.00041 0.00034
Cl11 0.00007 0.00066 0.00005
Cl12 0.00020 0.00049 0.00036
Cl13 -0.00022 -0.00023 0.00032
Cl14 -0.00010 -0.00026 -0.00023
Cl15 0.00004 0.00021 -0.00038
Cl16 -0.00005 -0.00057 0.00055
Cl17 -0.00018 0.00010 -0.00024
Cl18 0.00012 0.00005 0.00011
Cl19 0.00000 -0.00059 0.00014
Cl20 -0.00020 -0.00012 -0.00014
Cl21 -0.00009 0.00020 0.00010
Cl22 -0.00010 0.00019 -0.00053
Cl23 0.00033 0.00012 0.00033
Cl24 -0.00007 -0.00001 -0.00053
Cl25 -0.00003 -0.00114 -0.00063
Cl26 0.00411 0.00309 0.00212
Cl27 -0.00003 0.00004 -0.00057
Cl28 0.00026 -0.00010 -0.00040
Cl29 0.00036 -0.00169 0.00085
Cl30 0.00027 0.00216 -0.00408
Cl31 0.00022 -0.00013 -0.00006
Cl32 0.00294 -0.00035 0.00016
Cl33 -0.00001 0.00024 -0.00069
Cl34 -0.00009 0.00047 -0.00056
Cl35 0.00019 0.00017 -0.00116
Cl36 0.00030 0.00090 -0.00016
Rb1 -0.00048 -0.00104 -0.00026
Rb2 0.00028 -0.00003 -0.00015
Rb3 0.00053 0.00052 0.00020
Rb4 -0.00046 0.00018 0.00005
Tl1 -0.00043 0.00079 0.00057
Tl2 0.00025 -0.00041 0.00043
Tl3 -0.00057 -0.00041 -0.00097
Tl4 -0.00018 -0.00026 0.00047
V1 0.00412 0.00930 -0.00541
V2 -0.00001 -0.00091 -0.00082
V3 0.02575 0.01740 -0.00578
V4 -0.00029 -0.00062 -0.00089
V5 0.00032 0.00044 0.00005
V6 -0.00006 -0.00002 0.00033
V7 -0.00051 0.00114 -0.00139
V8 0.00051 -0.00079 0.00157
V9 -0.00130 0.00066 -0.00036
V10 -0.00029 -0.00071 0.00128
V11 0.00006 0.00044 0.00075
V12 -0.00049 -0.00068 0.00010
K1 0.00073 0.00035 -0.00016
K2 0.00020 0.00004 0.00026
K3 0.00068 0.00164 -0.00015
K4 0.00114 0.00110 0.00075

Cl4 moved by -0.00473 -0.01423 0.00001; energy -139168.397640
Cl1 0.00232 0.00241 0.00005
Cl2 0.00007 0.00114 0.00052
Cl3 0.00038 -0.00048 0.00019
Cl4 0.04057 0.03581 -0.01419
Cl5 -0.00051 -0.00105 -0.00473
Cl6 -0.00005 -0.00046 0.00022
Cl7 -0.00335 -0.00546 0.00990
Cl8 0.00067 0.00144 0.00010
Cl9 0.00002 -0.00068 0.00055
Cl10 0.00032 -0.00047 0.00087
Cl11 0.00015 -0.00036 0.00006
Cl12 0.00000 0.00005 0.00030
Cl13 -0.00036 -0.00020 -0.00040
Cl14 -0.00014 -0.00032 -0.00042
Cl15 0.00016 0.00009 0.00002
Cl16 -0.00041 -0.00028 0.00014
Cl17 -0.00024 0.00029 -0.00044
Cl18 0.00015 -0.00018 0.00011
Cl19 -0.00028 -0.00039 0.00003
Cl20 0.00003 -0.00022 -0.00102
Cl21 0.00014 -0.00003 0.00036
Cl22 0.00022 -0.00007 0.00013
Cl23 -0.00014 -0.00061 0.00087
Cl24 0.00027 0.00012 -0.00032
Cl25 -0.00054 0.00148 -0.00013
Cl26 -0.00383 -0.00316 -0.00239
Cl27 -0.00057 -0.00030 -0.00023
Cl28 -0.00019 0.00008 -0.00113
Cl29 -0.00040 0.00211 -0.00124
Cl30 -0.00031 -0.00213 0.00358
Cl31 -0.00039 -0.00042 -0.00066
Cl32 -0.00328 0.00027 0.00036
Cl33 0.00024 -0.00040 -0.00030
Cl34 -0.00022 -0.00078 -0.00034
Cl35 -0.00003 -0.00026 -0.00019
Cl36 -0.00116 -0.00123 0.00034
Rb1 -0.00014 0.00088 -0.00045
Rb2 -0.00016 -0.00006 0.00036
Rb3 -0.00020 -0.00087 0.00094
Rb4 0.00001 -0.00017 -0.00025
Tl1 0.00079 0.00001 -0.00090
Tl2 -0.00088 0.00021 -0.00148
Tl3 0.00005 0.00096 -0.00046
Tl4 -0.00027 0.00034 0.00024
V1 -0.00481 -0.01005 0.00449
V2 -0.00032 0.00046 -0.00070
V3 -0.02416 -0.01701 0.00483
V4 -0.00012 0.00031 -0.00093
V5 0.00049 0.00033 0.00087
V6 -0.00024 0.00023 -0.00032
V7 0.00026 -0.00072 0.00001
V8 -0.00071 0.00021 0.00010
V9 0.00206 -0.00062 0.00178
V10 0.00062 0.00125 0.00005
V11 0.00013 -0.00025 0.00112
V12 0.00064 0.00079 0.00000
K1 -0.00108 -0.00004 -0.00056
K2 0.00024 0.00063 0.00072
K3 -0.00042 -0.00048 0.00015
K4 -0.00116 -0.00177 -0.00020

Cl4 moved by 0.00333 0.00541 0.01359; energy -139168.397505
Cl1 -0.00626 -0.00009 0.00210
Cl2 0.00335 -0.00152 0.00347
Cl3 0.00010 0.00026 0.00030
Cl4 -0.00400 -0.00796 -0.06768
Cl5 0.00216 0.00398 0.00521
Cl6 0.00012 0.00028 0.00007
Cl7 -0.00194 -0.00299 -0.00044
Cl8 -0.00004 -0.00068 0.00432
Cl9 -0.00002 0.00009 0.00022
Cl10 0.00022 0.00004 0.00026
Cl11 0.00014 0.00034 -0.00020
Cl12 0.00025 0.00032 0.00033
Cl13 -0.00008 0.00028 0.00094
Cl14 -0.00019 -0.00001 0.00029
Cl15 0.00009 0.00016 0.00043
Cl16 0.00009 -0.00022 0.00094
Cl17 -0.00008 0.00039 0.00024
Cl18 0.00014 0.00004 0.00039
Cl19 0.00031 -0.00063 0.00092
Cl20 -0.00011 0.00016 0.00022
Cl21 0.00011 -0.00009 0.00046
Cl22 0.00010 -0.00029 0.00033
Cl23 0.00000 -0.00033 0.00066
Cl24 0.00014 -0.00016 0.00001
Cl25 -0.00402 0.00119 0.00183
Cl26 0.00433 0.00341 0.00068
Cl27 -0.00028 -0.00039 -0.00061
Cl28 0.00005 0.00023 -0.00001
Cl29 0.00385 -0.00020 0.00023
Cl30 -0.00084 -0.00311 0.00253
Cl31 0.00016 0.00017 -0.00019
Cl32 0.00152 0.00007 -0.00205
Cl33 0.00021 -0.00022 -0.00042
Cl34 -0.00024 0.00012 -0.00059
Cl35 -0.00004 -0.00037 -0.00015
Cl36 -0.00028 0.00013 -0.00047
Rb1 -0.00039 -0.00060 0.00026
Rb2 0.00047 -0.00067 -0.00057
Rb3 -0.00019 -0.00031 -0.00194
Rb4 -0.00014 0.00028 -0.00072
Tl1 -0.00009 0.00110 -0.00025
Tl2 -0.00027 0.00090 -0.00104
Tl3 -0.00077 -0.00076 -0.00106
Tl4 -0.00027 0.00007 -0.00009
V1 -0.00323 0.00143 0.04228
V2 -0.00002 -0.00048 -0.00043
V3 0.00605 0.00477 0.00782
V4 -0.00020 -0.00026 -0.00096
V5 0.00004 0.00004 -0.00074
V6 -0.00027 0.00022 -0.00052
V7 -0.00155 -0.00005 -0.00266
V8 -0.00052 0.00025 -0.00017
V9 -0.00040 -0.00052 0.00079
V10 0.00035 0.00086 0.00114
V11 -0.00007 -0.00063 -0.00025
V12 0.00000 -0.00012 0.00072
K1 -0.00018 0.00126 0.00093
K2 0.00023 0.00008 -0.00047
K3 0.00073 -0.00011 0.00121
K4 0.00163 0.00081 0.00212

Cl4 moved by -0.00333 -0.00541 -0.01359; energy -139168.397484
Cl1 0.00699 0.00012 -0.00130
Cl2 -0.00333 0.00181 -0.00280
Cl3 0.00039 -0.00028 0.00056
Cl4 0.00439 0.00841 0.07106
Cl5 -0.00182 -0.00371 -0.00469
Cl6 0.00008 -0.00035 0.00070
Cl7 0.00279 0.00257 0.00210
Cl8 0.00019 0.00055 -0.00375
Cl9 -0.00001 -0.00020 0.00096
Cl10 0.00026 -0.00009 0.00096
Cl11 0.00008 -0.00004 0.00030
Cl12 -0.00006 0.00023 0.00033
Cl13 -0.00050 -0.00072 -0.00101
Cl14 -0.00004 -0.00057 -0.00094
Cl15 0.00011 0.00014 -0.00079
Cl16 -0.00055 -0.00064 -0.00025
Cl17 -0.00033 0.00000 -0.00092
Cl18 0.00014 -0.00017 -0.00016
Cl19 -0.00060 -0.00034 -0.00075
Cl20 -0.00006 -0.00049 -0.00137
Cl21 -0.00006 0.00026 0.00000
Cl22 0.00001 0.00042 -0.00073
Cl23 0.00018 -0.00016 0.00054
Cl24 0.00006 0.00026 -0.00086
Cl25 0.00337 -0.00085 -0.00255
Cl26 -0.00404 -0.00345 -0.00098
Cl27 -0.00032 0.00014 -0.00019
Cl28 0.00002 -0.00024 -0.00152
Cl29 -0.00379 0.00061 -0.00063
Cl30 0.00078 0.00312 -0.00309
Cl31 -0.00033 -0.00072 -0.00053
Cl32 -0.00190 -0.00015 0.00255
Cl33 0.00002 0.00006 -0.00057
Cl34 -0.00006 -0.00042 -0.00033
Cl35 0.00020 0.00028 -0.00121
Cl36 -0.00057 -0.00044 0.00064
Rb1 -0.00023 0.00043 -0.00096
Rb2 -0.00035 0.00059 0.00078
Rb3 0.00052 -0.00003 0.00307
Rb4 -0.00032 -0.00026 0.00052
Tl1 0.00045 -0.00030 -0.00008
Tl2 -0.00036 -0.00110 -0.00001
Tl3 0.00025 0.00132 -0.00038
Tl4 -0.00018 0.00001 0.00081
V1 0.00306 -0.00185 -0.04674
V2 -0.00030 0.00003 -0.00109
V3 -0.00601 -0.00482 -0.00851
V4 -0.00021 -0.00005 -0.00087
V5 0.00077 0.00073 0.00165
V6 -0.00003 -0.00002 0.00052
V7 0.00133 0.00049 0.00128
V8 0.00033 -0.00084 0.00185
V9 0.00116 0.00056 0.00065
V10 -0.00002 -0.00033 0.00020
V11 0.00027 0.00082 0.00212
V12 0.00014 0.00023 -0.00062
K1 -0.00020 -0.00087 -0.00165
K2 0.00021 0.00059 0.00146
K3 -0.00043 0.00112 -0.00122
K4 -0.00158 -0.00146 -0.00154

Cl5 moved by 0.01500 -0.00002 -0.00004; energy -139168.397675
Cl1 0.00582 0.00339 0.00198
Cl2 -0.00085 -0.00570 0.00030
Cl3 0.00228 -0.00340 0.00088
Cl4 -0.00002 0.00113 0.00195
Cl5 -0.04287 -0.00665 -0.01845
Cl6 0.00065 0.00028 0.00019
Cl7 0.00043 0.00247 0.00120
Cl8 -0.00063 0.00446 -0.00442
Cl9 0.00017 0.00035 0.00018
Cl10 0.00035 -0.00025 0.00051
Cl11 0.00026 0.00018 0.00010
Cl12 0.00123 0.00060 0.00021
Cl13 -0.00083 0.00027 0.00129
Cl14 0.00036 -0.00031 -0.00023
Cl15 0.00006 0.00102 0.00067
Cl16 0.00494 -0.00173 0.00388
Cl17 0.00017 0.00028 -0.00021
Cl18 -0.00023 -0.00021 0.00010
Cl19 -0.00025 -0.00182 0.00201
Cl20 -0.00002 -0.00011 -0.00023
Cl21 -0.00001 0.00011 0.00013
Cl22 0.00013 0.00032 -0.00030
Cl23 -0.00025 0.00022 0.00046
Cl24 0.00005 0.00004 -0.00036
Cl25 -0.00032 0.00015 -0.00025
Cl26 0.00019 0.00019 0.00020
Cl27 -0.00030 -0.00012 -0.00045
Cl28 0.00003 0.00002 -0.00064
Cl29 0.00034 0.00018 0.00017
Cl30 -0.00006 -0.00008 -0.00009
Cl31 0.00000 -0.00022 -0.00025
Cl32 0.00028 0.00016 0.00033
Cl33 0.00014 -0.00007 -0.00043
Cl34 -0.00020 -0.00011 -0.00044
Cl35 0.00003 -0.00003 -0.00072
Cl36 -0.00103 0.00027 -0.00080
Rb1 -0.00024 -0.00019 -0.00037
Rb2 0.00104 0.00021 -0.00018
Rb3 0.00022 -0.00025 0.00012
Rb4 -0.00030 0.00004 -0.00018
Tl1 -0.00085 0.00045 0.00050
Tl2 0.00017 -0.00074 -0.00029
Tl3 0.00149 0.00167 0.00029
Tl4 -0.00045 0.00016 0.00014
V1 0.01364 0.01338 0.00085
V2 -0.00101 -0.00040 -0.00066
V3 -0.00058 -0.00090 -0.00167
V4 -0.00034 0.00014 -0.00035
V5 0.00002 0.00018 -0.00083
V6 0.00016 -0.00013 -0.00012
V7 0.01567 -0.00976 0.01184
V8 -0.00002 -0.00060 0.00059
V9 0.00012 -0.00008 0.00049
V10 0.00015 0.00035 0.00073
V11 -0.00012 0.00010 0.00075
V12 0.00012 -0.00012 0.00032
K1 -0.00063 0.00081 -0.00137
K2 0.00046 0.00041 0.00066
K3 0.00036 0.00018 -0.00013
K4 0.00087 -0.00020 0.00038

Cl5 moved by -0.01500 0.00002 0.00004; energy -139168.397670
Cl1 -0.00497 -0.00326 -0.00117
Cl2 0.00094 0.00595 0.00039
Cl3 -0.00177 0.00331 -0.00002
Cl4 0.00068 -0.00053 -0.00192
Cl5 0.04310 0.00614 0.01958
Cl6 -0.00046 -0.00035 0.00058
Cl7 0.00044 -0.00282 0.00037
Cl8 0.00073 -0.00459 0.00505
Cl9 -0.00019 -0.00046 0.00100
Cl10 0.00014 0.00019 0.00071
Cl11 -0.00003 0.00012 0.00001
Cl12 -0.00104 -0.00006 0.00046
Cl13 0.00027 -0.00070 -0.00133
Cl14 -0.00059 -0.00026 -0.00042
Cl15 0.00014 -0.00073 -0.00105
Cl16 -0.00553 0.00093 -0.00331
Cl17 -0.00058 0.00011 -0.00048
Cl18 0.00050 0.00008 0.00012
Cl19 -0.00001 0.00085 -0.00185
Cl20 -0.00015 -0.00022 -0.00093
Cl21 0.00006 0.00006 0.00032
Cl22 -0.00002 -0.00020 -0.00010
Cl23 0.00044 -0.00071 0.00073
Cl24 0.00015 0.00007 -0.00050
Cl25 -0.00027 0.00019 -0.00047
Cl26 0.00000 -0.00032 -0.00051
Cl27 -0.00030 -0.00014 -0.00035
Cl28 0.00003 -0.00003 -0.00089
Cl29 -0.00032 0.00025 -0.00054
Cl30 0.00002 0.00014 -0.00049
Cl31 -0.00017 -0.00033 -0.00047
Cl32 -0.00064 -0.00023 0.00019
Cl33 0.00009 -0.00009 -0.00056
Cl34 -0.00011 -0.00019 -0.00046
Cl35 0.00013 -0.00006 -0.00065
Cl36 0.00020 -0.00056 0.00095
Rb1 -0.00038 0.00002 -0.00034
Rb2 -0.00075 -0.00032 0.00028
Rb3 0.00012 -0.00010 0.00101
Rb4 -0.00016 -0.00001 -0.00001
Tl1 0.00120 0.00035 -0.00082
Tl2 -0.00079 0.00054 -0.00075
Tl3 -0.00204 -0.00120 -0.00175
Tl4 0.00000 -0.00008 0.00058
V1 -0.01409 -0.01349 -0.00191
V2 0.00069 -0.00005 -0.00087
V3 0.00070 0.00087 0.00096
V4 -0.00007 -0.00045 -0.00147
V5 0.00076 0.00059 0.00176
V6 -0.00046 0.00033 0.00013
V7 -0.01601 0.01051 -0.01363
V8 -0.00017 0.00002 0.00110
V9 0.00064 0.00012 0.00093
V10 0.00017 0.00019 0.00061
V11 0.00032 0.00009 0.00112
V12 0.00002 0.00023 -0.00023
K1 0.00024 -0.00041 0.00063
K2 -0.00002 0.00026 0.00033
K3 -0.00005 0.00081 0.00011
K4 -0.00081 -0.00040 0.00026

Cl5 moved by 0.00473 0.01423 -0.00001; energy -139168.397282
Cl1 0.00449 -0.00010 0.00152
Cl2 -0.00509 0.00916 -0.00142
Cl3 -0.00261 0.00292 -0.00044
Cl4 0.00118 0.00145 0.00407
Cl5 -0.02017 -0.09439 0.01405
Cl6 0.00064 -0.00026 -0.00008
Cl7 0.00272 0.00352 0.00193
Cl8 0.00211 0.00570 -0.00691
Cl9 0.00016 0.00087 -0.00033
Cl10 0.00006 0.00124 0.00041
Cl11 0.00020 0.00033 -0.00048
Cl12 0.00227 0.00157 0.00033
Cl13 0.00024 -0.00231 0.00158
Cl14 0.00016 -0.00055 -0.00041
Cl15 0.00016 0.00222 0.00163
Cl16 0.00074 -0.00272 0.00172
Cl17 -0.00008 -0.00021 0.00003
Cl18 -0.00011 0.00041 0.00054
Cl19 -0.00160 -0.00131 -0.00153
Cl20 -0.00005 -0.00021 -0.00046
Cl21 -0.00024 0.00085 0.00028
Cl22 0.00014 0.00096 -0.00067
Cl23 -0.00030 0.00119 0.00048
Cl24 0.00002 0.00022 -0.00021
Cl25 -0.00037 0.00022 -0.00001
Cl26 0.00028 0.00037 0.00040
Cl27 -0.00013 -0.00030 -0.00070
Cl28 0.00002 -0.00008 -0.00042
Cl29 0.00034 -0.00007 0.00035
Cl30 -0.00010 -0.00029 -0.00011
Cl31 -0.00001 -0.00005 -0.00030
Cl32 0.00010 0.00024 0.00068
Cl33 -0.00007 0.00008 -0.00071
Cl34 -0.00013 0.00022 -0.00092
Cl35 0.00014 0.00017 -0.00112
Cl36 0.00019 0.00172 -0.00426
Rb1 -0.00031 -0.00103 -0.00005
Rb2 0.00070 0.00169 -0.00020
Rb3 0.00021 -0.00002 -0.00018
Rb4 -0.00025 0.00001 -0.00045
Tl1 0.00034 -0.00036 0.00077
Tl2 -0.00014 -0.00274 0.00053
Tl3 0.00066 0.00162 0.00000
Tl4 -0.00013 -0.00030 0.00095
V1 0.01815 0.04584 0.00267
V2 0.00011 -0.00096 -0.00005
V3 -0.00143 -0.00051 -0.00197
V4 -0.00041 -0.00164 -0.00104
V5 0.00046 0.00138 0.00036
V6 0.00023 -0.00115 -0.00043
V7 -0.00419 0.02323 -0.01477
V8 0.00000 -0.00111 0.00055
V9 0.00014 -0.00017 0.00006
V10 0.00014 0.00051 0.00189
V11 -0.00002 0.00028 0.00061
V12 -0.00046 -0.00023 0.00079
K1 0.00014 0.00126 -0.00004
K2 0.00032 0.00042 0.00122
K3 0.00037 -0.00049 -0.00037
K4 0.00004 0.00164 0.00062

Cl5 moved by -0.00473 -0.01423 0.00001; energy -139168.397295
Cl1 -0.00379 0.00008 -0.00075
Cl2 0.00505 -0.00877 0.00210
Cl3 0.00317 -0.00299 0.00132
Cl4 -0.00051 -0.00087 -0.00402
Cl5 0.01924 0.09098 -0.01343
Cl6 -0.00045 0.00020 0.00086
Cl7 -0.00180 -0.00384 -0.00034
Cl8 -0.00195 -0.00578 0.00742
Cl9 -0.00018 -0.00098 0.00153
Cl10 0.00043 -0.00131 0.00081
Cl11 0.00002 -0.00003 0.00059
Cl12 -0.00213 -0.00105 0.00034
Cl13 -0.00080 0.00190 -0.00162
Cl14 -0.00039 -0.00003 -0.00023
Cl15 0.00004 -0.00196 -0.00204
Cl16 -0.00116 0.00189 -0.00102
Cl17 -0.00033 0.00061 -0.00072
Cl18 0.00040 -0.00054 -0.00033
Cl19 0.00133 0.00031 0.00171
Cl20 -0.00012 -0.00012 -0.00069
Cl21 0.00029 -0.00069 0.00017
Cl22 -0.00003 -0.00084 0.00027
Cl23 0.00050 -0.00169 0.00072
Cl24 0.00018 -0.00012 -0.00065
Cl25 -0.00022 0.00012 -0.00073
Cl26 -0.00009 -0.00051 -0.00071
Cl27 -0.00047 0.00005 -0.00010
Cl28 0.00005 0.00007 -0.00111
Cl29 -0.00033 0.00049 -0.00073
Cl30 0.00006 0.00036 -0.00049
Cl31 -0.00016 -0.00051 -0.00042
Cl32 -0.00047 -0.00032 -0.00016
Cl33 0.00030 -0.00024 -0.00029
Cl34 -0.00018 -0.00053 0.00002
Cl35 0.00001 -0.00026 -0.00024
Cl36 -0.00104 -0.00205 0.00452
Rb1 -0.00031 0.00087 -0.00067
Rb2 -0.00057 -0.00179 0.00040
Rb3 0.00013 -0.00033 0.00132
Rb4 -0.00021 0.00001 0.00026
Tl1 0.00001 0.00118 -0.00109
Tl2 -0.00049 0.00256 -0.00157
Tl3 -0.00135 -0.00131 -0.00155
Tl4 -0.00032 0.00039 -0.00024
V1 -0.01696 -0.04274 -0.00325
V2 -0.00042 0.00051 -0.00150
V3 0.00153 0.00050 0.00126
V4 0.00001 0.00133 -0.00078
V5 0.00034 -0.00062 0.00055
V6 -0.00054 0.00137 0.00045
V7 0.00362 -0.02261 0.01291
V8 -0.00019 0.00054 0.00115
V9 0.00062 0.00020 0.00137
V10 0.00019 0.00002 -0.00057
V11 0.00022 -0.00009 0.00126
V12 0.00060 0.00033 -0.00070
K1 -0.00052 -0.00088 -0.00068
K2 0.00012 0.00026 -0.00024
K3 -0.00005 0.00149 0.00034
K4 0.00006 -0.00228 -0.00003

Cl5 moved by 0.00333 0.00541 0.01359; energy -139168.397581
Cl1 0.00421 0.00103 0.00040
Cl2 -0.00294 0.00379 -0.00328
Cl3 0.00030 -0.00073 -0.00048
Cl4 0.00281 0.00497 0.00463
Cl5 -0.02893 -0.01765 -0.04719
Cl6 0.00022 -0.00050 -0.00017
Cl7 0.00187 0.00282 -0.00013
Cl8 -0.00213 -0.00355 -0.00079
Cl9 0.00014 0.00037 -0.00024
Cl10 0.00023 0.00033 0.00029
Cl11 0.00009 0.00008 0.00006
Cl12 0.00153 0.00098 -0.00005
Cl13 0.00181 -0.00055 0.00574
Cl14 0.00023 -0.00041 0.00004
Cl15 0.00014 0.00131 0.00091
Cl16 0.00312 -0.00127 0.00104
Cl17 0.00013 0.00035 0.00019
Cl18 -0.00002 0.00047 0.00012
Cl19 0.00130 -0.00291 0.00143
Cl20 0.00011 -0.00017 0.00019
Cl21 -0.00010 0.00032 0.00008
Cl22 0.00000 0.00019 -0.00028
Cl23 -0.00019 0.00052 0.00027
Cl24 0.00007 0.00007 -0.00010
Cl25 -0.00042 0.00056 0.00033
Cl26 0.00036 0.00042 0.00043
Cl27 -0.00044 -0.00034 -0.00014
Cl28 -0.00009 0.00011 -0.00011
Cl29 0.00031 0.00029 0.00040
Cl30 0.00005 -0.00013 0.00026
Cl31 0.00007 -0.00015 -0.00001
Cl32 0.00015 0.00035 0.00033
Cl33 0.00032 -0.00015 -0.00017
Cl34 -0.00030 -0.00038 -0.00015
Cl35 0.00005 -0.00010 -0.00041
Cl36 -0.00155 -0.00280 0.00294
Rb1 -0.00037 -0.00021 -0.00020
Rb2 -0.00068 0.00062 0.00174
Rb3 0.00013 -0.00057 -0.00060
Rb4 -0.00022 -0.00013 -0.00058
Tl1 -0.00012 0.00035 0.00119
Tl2 -0.00028 -0.00083 0.00041
Tl3 0.00139 0.00238 0.00154
Tl4 -0.00038 0.00038 -0.00029
V1 0.00904 0.02012 0.00906
V2 -0.00045 -0.00023 -0.00012
V3 -0.00164 -0.00092 -0.00109
V4 -0.00026 -0.00063 -0.00004
V5 -0.00100 0.00061 -0.00051
V6 0.00003 -0.00052 -0.00019
V7 0.01107 -0.00960 0.02441
V8 -0.00019 -0.00058 0.00010
V9 0.00014 -0.00039 -0.00014
V10 0.00011 0.00035 -0.00019
V11 -0.00014 -0.00012 -0.00001
V12 0.00071 0.00046 0.00025
K1 -0.00107 0.00121 -0.00137
K2 0.00049 0.00067 -0.00004
K3 0.00040 -0.00031 -0.00032
K4 0.00077 0.00030 0.00061

Cl5 moved by -0.00333 -0.00541 -0.01359; energy -139168.397568
Cl1 -0.00348 -0.00101 0.00034
Cl2 0.00300 -0.00360 0.00396
Cl3 0.00017 0.00074 0.00132
Cl4 -0.00206 -0.00421 -0.00446
Cl5 0.02950 0.01631 0.04859
Cl6 -0.00002 0.00043 0.00094
Cl7 -0.00098 -0.00317 0.00168
Cl8 0.00224 0.00335 0.00147
Cl9 -0.00017 -0.00048 0.00143
Cl10 0.00025 -0.00039 0.00093
Cl11 0.00014 0.00022 0.00005
Cl12 -0.00136 -0.00045 0.00071
Cl13 -0.00245 0.00015 -0.00600
Cl14 -0.00046 -0.00016 -0.00068
Cl15 0.00006 -0.00103 -0.00129
Cl16 -0.00359 0.00043 -0.00034
Cl17 -0.00055 0.00004 -0.00087
Cl18 0.00030 -0.00060 0.00010
Cl19 -0.00158 0.00196 -0.00126
Cl20 -0.00029 -0.00016 -0.00134
Cl21 0.00015 -0.00015 0.00037
Cl22 0.00011 -0.00007 -0.00013
Cl23 0.00038 -0.00101 0.00093
Cl24 0.00013 0.00003 -0.00075
Cl25 -0.00017 -0.00022 -0.00106
Cl26 -0.00016 -0.00055 -0.00073
Cl27 -0.00016 0.00008 -0.00066
Cl28 0.00016 -0.00012 -0.00141
Cl29 -0.00029 0.00013 -0.00078
Cl30 -0.00009 0.00019 -0.00085
Cl31 -0.00024 -0.00040 -0.00071
Cl32 -0.00051 -0.00042 0.00019
Cl33 -0.00009 -0.00001 -0.00083
Cl34 0.00000 0.00007 -0.00075
Cl35 0.00011 0.00001 -0.00095
Cl36 0.00068 0.00245 -0.00274
Rb1 -0.00025 0.00005 -0.00051
Rb2 0.00085 -0.00071 -0.00155
Rb3 0.00021 0.00022 0.00174
Rb4 -0.00024 0.00016 0.00039
Tl1 0.00047 0.00045 -0.00151
Tl2 -0.00035 0.00065 -0.00145
Tl3 -0.00203 -0.00200 -0.00301
Tl4 -0.00006 -0.00030 0.00100
V1 -0.00917 -0.01978 -0.01019
V2 0.00014 -0.00022 -0.00141
V3 0.00173 0.00089 0.00040
V4 -0.00014 0.00031 -0.00178
V5 0.00181 0.00015 0.00142
V6 -0.00033 0.00073 0.00020
V7 -0.01180 0.01081 -0.02653
V8 0.00000 0.00000 0.00158
V9 0.00062 0.00043 0.00156
V10 0.00022 0.00018 0.00152
V11 0.00034 0.00030 0.00187
V12 -0.00056 -0.00037 -0.00015
K1 0.00067 -0.00080 0.00064
K2 -0.00006 0.00000 0.00102
K3 -0.00009 0.00129 0.00030
K4 -0.00069 -0.00091 0.00003

Cl6 moved by 0.01500 -0.00002 -0.00004; energy -139168.397684
Cl1 0.00254 -0.00368 0.00112
Cl2 0.00009 0.00042 0.00034
Cl3 0.00529 0.00319 0.00215
Cl4 0.00071 0.00034 -0.00006
Cl5 0.00075 0.00056 0.00016
Cl6 -0.04150 -0.00577 -0.01918
Cl7 0.00056 -0.00049 0.00073
Cl8 0.00021 0.00002 0.00039
Cl9 -0.00102 -0.00551 0.00038
Cl10 0.00015 0.00245 0.00129
Cl11 -0.00054 0.00505 -0.00510
Cl12 -0.00034 0.00104 0.00226
Cl13 -0.00023 0.00016 -0.00029
Cl14 -0.00018 -0.00031 -0.00030
Cl15 0.00003 -0.00043 -0.00062
Cl16 -0.00076 -0.00007 -0.00046
Cl17 -0.00031 0.00015 -0.00027
Cl18 0.00099 -0.00030 0.00021
Cl19 -0.00023 -0.00038 0.00010
Cl20 -0.00020 -0.00019 -0.00064
Cl21 0.00014 0.00026 0.00057
Cl22 0.00013 0.00001 -0.00005
Cl23 0.00074 -0.00040 0.00081
Cl24 0.00013 0.00005 -0.00037
Cl25 -0.00035 0.00038 -0.00026
Cl26 0.00015 -0.00019 -0.00027
Cl27 -0.00081 0.00034 0.00124
Cl28 0.00004 0.00000 -0.00081
Cl29 -0.00023 0.00003 -0.00033
Cl30 0.00026 0.00022 -0.00021
Cl31 0.00003 -0.00010 -0.00050
Cl32 -0.00025 0.00008 0.00018
Cl33 0.00057 -0.00017 -0.00040
Cl34 -0.00039 -0.00145 0.00151
Cl35 0.00012 -0.00003 -0.00028
Cl36 0.00505 -0.00156 0.00361
Rb1 -0.00112 0.00007 0.00002
Rb2 -0.00041 0.00044 -0.00093
Rb3 0.00011 -0.00019 0.00067
Rb4 -0.00020 -0.00012 -0.00041
Tl1 0.00026 0.00040 -0.00034
Tl2 0.00004 -0.00036 -0.00082
Tl3 0.00029 0.00081 0.00001
Tl4 0.00013 0.00021 0.00065
V1 -0.00110 -0.00058 -0.00066
V2 0.01346 0.01233 0.00041
V3 -0.00003 0.00039 0.00015
V4 -0.00095 -0.00091 -0.00243
V5 0.00052 0.00036 0.00056
V6 -0.00051 0.00030 -0.00010
V7 -0.00010 -0.00019 -0.00057
V8 -0.00033 -0.00012 0.00083
V9 0.00048 -0.00003 0.00077
V10 -0.00023 0.00003 -0.00070
V11 0.00019 -0.00003 0.00095
V12 0.01614 -0.00995 0.01276
K1 -0.00092 0.00068 0.00043
K2 0.00004 0.00042 0.00036
K3 0.00052 0.00024 0.00013
K4 0.00235 0.00201 0.00163

Cl6 moved by -0.01500 0.00002 0.00004; energy -139168.397681
Cl1 -0.00185 0.00378 -0.00036
Cl2 -0.00004 -0.00015 0.00036
Cl3 -0.00492 -0.00331 -0.00134
Cl4 -0.00003 0.00027 0.00011
Cl5 -0.00037 -0.00021 0.00048
Cl6 0.04175 0.00651 0.01949
Cl7 0.00032 0.00013 0.00084
Cl8 -0.00007 -0.00016 0.00023
Cl9 0.00096 0.00541 0.00081
Cl10 0.00035 -0.00252 -0.00007
Cl11 0.00080 -0.00476 0.00521
Cl12 0.00055 -0.00048 -0.00158
Cl13 -0.00035 -0.00059 0.00021
Cl14 -0.00005 -0.00026 -0.00036
Cl15 0.00017 0.00072 0.00025
Cl16 0.00029 -0.00081 0.00117
Cl17 -0.00011 0.00024 -0.00041
Cl18 -0.00070 0.00017 0.00001
Cl19 -0.00006 -0.00059 0.00006
Cl20 0.00003 -0.00014 -0.00051
Cl21 -0.00009 -0.00009 -0.00011
Cl22 -0.00002 0.00012 -0.00036
Cl23 -0.00055 -0.00009 0.00039
Cl24 0.00007 0.00006 -0.00048
Cl25 -0.00024 -0.00004 -0.00047
Cl26 0.00004 0.00007 -0.00004
Cl27 0.00020 -0.00060 -0.00208
Cl28 0.00002 -0.00001 -0.00072
Cl29 0.00025 0.00038 -0.00005
Cl30 -0.00030 -0.00015 -0.00037
Cl31 -0.00020 -0.00045 -0.00022
Cl32 -0.00011 -0.00014 0.00035
Cl33 -0.00035 0.00001 -0.00059
Cl34 0.00007 0.00113 -0.00241
Cl35 0.00004 -0.00006 -0.00108
Cl36 -0.00577 0.00120 -0.00333
Rb1 0.00050 -0.00024 -0.00074
Rb2 0.00054 -0.00052 0.00115
Rb3 0.00023 -0.00016 0.00047
Rb4 -0.00025 0.00015 0.00021
Tl1 0.00009 0.00040 0.00002
Tl2 -0.00067 0.00015 -0.00022
Tl3 -0.00076 -0.00028 -0.00150
Tl4 -0.00058 -0.00013 0.00008
V1 0.00049 -0.00009 -0.00050
V2 -0.01393 -0.01330 -0.00204
V3 0.00013 -0.00042 -0.00086
V4 0.00053 0.00061 0.00062
V5 0.00029 0.00041 0.00036
V6 0.00021 -0.00010 0.00011
V7 -0.00013 0.00063 -0.00080
V8 0.00014 -0.00046 0.00086
V9 0.00028 0.00006 0.00066
V10 0.00058 0.00050 0.00203
V11 0.00001 0.00022 0.00092
V12 -0.01588 0.00973 -0.01223
K1 0.00042 -0.00026 -0.00110
K2 0.00040 0.00025 0.00063
K3 -0.00021 0.00074 -0.00015
K4 -0.00217 -0.00251 -0.00102

Cl6 moved by 0.00473 0.01423 -0.00001; energy -139168.397295
Cl1 -0.00306 0.00357 -0.00064
Cl2 0.00001 0.00084 0.00008
Cl3 0.00405 -0.00018 0.00154
Cl4 0.00061 0.00070 0.00014
Cl5 0.00066 -0.00004 -0.00016
Cl6 -0.01833 -0.09156 0.01434
Cl7 0.00021 0.00097 0.00064
Cl8 0.00008 0.00029 -0.00005
Cl9 -0.00466 0.00781 -0.00064
Cl10 0.00237 0.00328 0.00208
Cl11 0.00231 0.00582 -0.00750
Cl12 0.00041 0.00122 0.00391
Cl13 -0.00016 -0.00042 -0.00024
Cl14 -0.00025 -0.00017 -0.00058
Cl15 0.00004 0.00003 -0.00011
Cl16 0.00053 0.00138 -0.00403
Cl17 -0.00031 -0.00010 -0.00032
Cl18 0.00050 -0.00032 0.00053
Cl19 -0.00017 -0.00001 -0.00046
Cl20 -0.00008 -0.00004 -0.00097
Cl21 0.00022 0.00053 0.00063
Cl22 0.00005 0.00025 -0.00024
Cl23 0.00045 -0.00002 0.00105
Cl24 0.00008 -0.00006 -0.00015
Cl25 -0.00027 0.00071 0.00008
Cl26 -0.00007 0.00050 -0.00008
Cl27 0.00039 -0.00215 0.00170
Cl28 0.00007 0.00012 -0.00065
Cl29 -0.00020 0.00106 0.00037
Cl30 0.00004 -0.00018 -0.00006
Cl31 0.00010 0.00039 -0.00066
Cl32 -0.00013 0.00074 0.00023
Cl33 0.00036 -0.00036 -0.00057
Cl34 -0.00144 -0.00112 -0.00178
Cl35 0.00013 -0.00013 -0.00048
Cl36 0.00089 -0.00235 0.00162
Rb1 -0.00039 -0.00042 0.00013
Rb2 0.00048 0.00089 0.00054
Rb3 0.00022 -0.00018 0.00033
Rb4 -0.00025 0.00005 -0.00068
Tl1 0.00017 -0.00090 0.00026
Tl2 0.00009 -0.00122 -0.00097
Tl3 -0.00059 0.00318 0.00016
Tl4 -0.00004 0.00020 0.00138
V1 0.00045 -0.00120 -0.00028
V2 0.01633 0.04248 0.00170
V3 0.00026 -0.00147 -0.00067
V4 -0.00155 -0.00055 -0.00254
V5 0.00036 0.00061 0.00177
V6 -0.00038 0.00001 -0.00048
V7 -0.00075 -0.00031 -0.00004
V8 -0.00016 -0.00010 0.00069
V9 0.00026 -0.00100 0.00041
V10 0.00005 0.00116 0.00037
V11 0.00013 -0.00027 0.00101
V12 -0.00401 0.02371 -0.01404
K1 0.00081 0.00175 -0.00078
K2 0.00025 0.00016 0.00081
K3 0.00026 -0.00088 0.00052
K4 0.00254 0.00328 0.00182

Cl6 moved by -0.00473 -0.01423 0.00001; energy -139168.397276
Cl1 0.00370 -0.00351 0.00139
Cl2 0.00004 -0.00057 0.00061
Cl3 -0.00356 0.00020 -0.00068
Cl4 0.00008 -0.00008 -0.00009
Cl5 -0.00028 0.00038 0.00080
Cl6 0.01974 0.09503 -0.01359
Cl7 0.00068 -0.00133 0.00092
Cl8 0.00005 -0.00043 0.00067
Cl9 0.00473 -0.00805 0.00184
Cl10 -0.00193 -0.00339 -0.00089
Cl11 -0.00213 -0.00561 0.00774
Cl12 -0.00020 -0.00065 -0.00325
Cl13 -0.00042 -0.00002 0.00017
Cl14 0.00001 -0.00040 -0.00007
Cl15 0.00016 0.00027 -0.00025
Cl16 -0.00098 -0.00221 0.00462
Cl17 -0.00011 0.00048 -0.00036
Cl18 -0.00023 0.00020 -0.00031
Cl19 -0.00011 -0.00096 0.00062
Cl20 -0.00009 -0.00029 -0.00019
Cl21 -0.00017 -0.00035 -0.00018
Cl22 0.00006 -0.00012 -0.00017
Cl23 -0.00027 -0.00046 0.00015
Cl24 0.00012 0.00017 -0.00071
Cl25 -0.00032 -0.00036 -0.00080
Cl26 0.00026 -0.00063 -0.00022
Cl27 -0.00100 0.00187 -0.00253
Cl28 0.00000 -0.00013 -0.00087
Cl29 0.00020 -0.00063 -0.00074
Cl30 -0.00008 0.00024 -0.00053
Cl31 -0.00027 -0.00093 -0.00006
Cl32 -0.00024 -0.00081 0.00030
Cl33 -0.00014 0.00020 -0.00043
Cl34 0.00113 0.00083 0.00086
Cl35 0.00003 0.00005 -0.00089
Cl36 -0.00177 0.00203 -0.00146
Rb1 -0.00023 0.00024 -0.00084
Rb2 -0.00036 -0.00095 -0.00034
Rb3 0.00012 -0.00016 0.00081
Rb4 -0.00021 -0.00002 0.00048
Tl1 0.00019 0.00169 -0.00057
Tl2 -0.00072 0.00100 -0.00006
Tl3 0.00008 -0.00260 -0.00160
Tl4 -0.00041 -0.00012 -0.00065
V1 -0.00105 0.00052 -0.00087
V2 -0.01835 -0.04656 -0.00381
V3 -0.00016 0.00143 -0.00005
V4 0.00115 0.00022 0.00073
V5 0.00044 0.00017 -0.00083
V6 0.00009 0.00018 0.00048
V7 0.00050 0.00075 -0.00132
V8 -0.00003 -0.00049 0.00100
V9 0.00050 0.00103 0.00100
V10 0.00028 -0.00062 0.00097
V11 0.00007 0.00046 0.00086
V12 0.00447 -0.02376 0.01458
K1 -0.00120 -0.00132 0.00006
K2 0.00019 0.00050 0.00019
K3 0.00005 0.00186 -0.00055
K4 -0.00215 -0.00355 -0.00109

Cl6 moved by 0.00333 0.00541 0.01359; energy -139168.397592
Cl1 0.00022 -0.00047 -0.00056
Cl2 0.00003 0.00035 0.00006
Cl3 0.00362 0.00077 0.00037
Cl4 0.00059 0.00058 -0.00033
Cl5 0.00024 -0.00026 -0.00024
Cl6 -0.02913 -0.01611 -0.04609
Cl7 0.00036 0.00015 0.00046
Cl8 0.00000 -0.00002 0.00026
Cl9 -0.00275 0.00299 -0.00282
Cl10 0.00146 0.00261 -0.00011
Cl11 -0.00228 -0.00379 -0.00078
Cl12 0.00165 0.00414 0.00406
Cl13 -0.00036 -0.00065 0.00039
Cl14 -0.00006 -0.00047 0.00002
Cl15 0.00005 0.00088 0.00080
Cl16 -0.00114 -0.00264 0.00277
Cl17 -0.00013 0.00003 0.00013
Cl18 -0.00010 0.00024 0.00089
Cl19 -0.00014 -0.00078 0.00052
Cl20 -0.00014 -0.00033 -0.00022
Cl21 0.00018 0.00058 0.00073
Cl22 0.00010 0.00023 0.00028
Cl23 0.00023 0.00042 0.00076
Cl24 -0.00005 0.00019 0.00028
Cl25 -0.00025 0.00056 -0.00002
Cl26 0.00001 0.00002 -0.00031
Cl27 0.00198 -0.00068 0.00638
Cl28 0.00002 0.00002 -0.00041
Cl29 -0.00020 0.00114 -0.00005
Cl30 0.00035 0.00034 0.00023
Cl31 -0.00006 -0.00036 -0.00030
Cl32 -0.00015 0.00035 -0.00011
Cl33 0.00051 -0.00012 -0.00004
Cl34 0.00116 -0.00254 0.00099
Cl35 0.00032 -0.00001 0.00032
Cl36 0.00332 -0.00093 0.00091
Rb1 -0.00061 0.00012 0.00063
Rb2 -0.00056 0.00089 -0.00074
Rb3 0.00021 -0.00032 0.00004
Rb4 -0.00028 -0.00049 -0.00128
Tl1 0.00008 0.00015 0.00000
Tl2 0.00005 -0.00106 -0.00095
Tl3 0.00083 0.00086 -0.00064
Tl4 0.00023 0.00062 -0.00068
V1 -0.00021 -0.00047 -0.00015
V2 0.00914 0.02003 0.00889
V3 0.00028 -0.00058 0.00050
V4 -0.00142 -0.00099 -0.00157
V5 0.00022 0.00054 -0.00029
V6 -0.00029 -0.00050 -0.00096
V7 0.00024 0.00050 -0.00054
V8 -0.00029 -0.00065 -0.00026
V9 0.00026 -0.00052 0.00062
V10 -0.00147 0.00038 -0.00060
V11 0.00002 0.00010 0.00032
V12 0.01123 -0.00913 0.02456
K1 0.00016 0.00053 0.00070
K2 0.00012 0.00061 -0.00003
K3 0.00022 0.00032 0.00059
K4 0.00236 0.00254 0.00257

Cl6 moved by -0.00333 -0.00541 -0.01359; energy -139168.397582
Cl1 0.00053 0.00046 0.00133
Cl2 0.00002 -0.00009 0.00063
Cl3 -0.00315 -0.00080 0.00050
Cl4 0.00010 0.00004 0.00038
Cl5 0.00012 0.00060 0.00088
Cl6 0.02909 0.01765 0.04609
Cl7 0.00052 -0.00051 0.00111
Cl8 0.00014 -0.00012 0.00037
Cl9 0.00271 -0.00302 0.00402
Cl10 -0.00098 -0.00269 0.00135
Cl11 0.00253 0.00415 0.00083
Cl12 -0.00150 -0.00372 -0.00349
Cl13 -0.00022 0.00022 -0.00047
Cl14 -0.00017 -0.00011 -0.00068
Cl15 0.00015 -0.00058 -0.00117
Cl16 0.00071 0.00183 -0.00211
Cl17 -0.00028 0.00037 -0.00082
Cl18 0.00038 -0.00037 -0.00067
Cl19 -0.00015 -0.00019 -0.00036
Cl20 -0.00003 0.00000 -0.00094
Cl21 -0.00013 -0.00041 -0.00028
Cl22 0.00002 -0.00010 -0.00069
Cl23 -0.00004 -0.00091 0.00045
Cl24 0.00025 -0.00008 -0.00114
Cl25 -0.00034 -0.00022 -0.00071
Cl26 0.00018 -0.00015 0.00000
Cl27 -0.00251 0.00039 -0.00699
Cl28 0.00005 -0.00003 -0.00112
Cl29 0.00021 -0.00072 -0.00032
Cl30 -0.00039 -0.00028 -0.00082
Cl31 -0.00011 -0.00019 -0.00042
Cl32 -0.00022 -0.00042 0.00064
Cl33 -0.00028 -0.00004 -0.00096
Cl34 -0.00146 0.00221 -0.00190
Cl35 -0.00016 -0.00008 -0.00168
Cl36 -0.00415 0.00061 -0.00074
Rb1 -0.00001 -0.00029 -0.00134
Rb2 0.00069 -0.00097 0.00094
Rb3 0.00012 -0.00002 0.00110
Rb4 -0.00018 0.00051 0.00108
Tl1 0.00028 0.00065 -0.00032
Tl2 -0.00069 0.00086 -0.00009
Tl3 -0.00131 -0.00033 -0.00085
Tl4 -0.00067 -0.00054 0.00140
V1 -0.00041 -0.00020 -0.00102
V2 -0.00992 -0.02148 -0.01046
V3 -0.00017 0.00055 -0.00121
V4 0.00102 0.00067 -0.00026
V5 0.00059 0.00023 0.00121
V6 -0.00001 0.00070 0.00097
V7 -0.00048 -0.00006 -0.00084
V8 0.00010 0.00007 0.00194
V9 0.00050 0.00054 0.00081
V10 0.00178 0.00015 0.00195
V11 0.00018 0.00008 0.00155
V12 -0.01061 0.00849 -0.02374
K1 -0.00058 -0.00011 -0.00141
K2 0.00032 0.00006 0.00102
K3 0.00009 0.00066 -0.00061
K4 -0.00208 -0.00294 -0.00194

Cl7 moved by 0.01500 -0.00002 -0.00004; energy -139168.397688
Cl1 -0.00043 -0.00611 -0.00010
Cl2 0.00601 0.00288 0.00235
Cl3 0.00031 -0.00005 0.00037
Cl4 -0.00046 0.00465 -0.00411
Cl5 0.00019 0.00254 0.00096
Cl6 0.00022 -0.00032 0.00038
Cl7 -0.04134 -0.00817 -0.01891
Cl8 -0.00023 0.00058 0.00181
Cl9 -0.00053 -0.00107 0.00019
Cl10 0.00079 -0.00037 0.00069
Cl11 0.00013 0.00005 -0.00002
Cl12 0.00038 -0.00023 0.00015
Cl13 -0.00017 -0.00008 0.00024
Cl14 -0.00016 -0.00026 -0.00028
Cl15 -0.00046 -0.00021 0.00015
Cl16 0.00040 -0.00087 0.00032
Cl17 -0.00015 0.00012 -0.00023
Cl18 0.00022 0.00002 0.00004
Cl19 0.00065 -0.00074 -0.00020
Cl20 -0.00012 -0.00011 -0.00059
Cl21 0.00147 0.00029 0.00013
Cl22 -0.00047 0.00028 -0.00037
Cl23 0.00218 0.00267 -0.00138
Cl24 -0.00004 -0.00006 -0.00026
Cl25 0.00018 0.00011 -0.00014
Cl26 -0.00033 0.00062 0.00178
Cl27 -0.00014 -0.00025 -0.00036
Cl28 0.00013 0.00005 -0.00037
Cl29 -0.00010 -0.00120 0.00191
Cl30 -0.00006 0.00003 -0.00035
Cl31 0.00023 -0.00002 -0.00018
Cl32 0.00472 -0.00135 0.00315
Cl33 0.00001 0.00000 -0.00041
Cl34 -0.00016 0.00004 -0.00040
Cl35 0.00004 0.00002 0.00066
Cl36 -0.00040 -0.00008 0.00006
Rb1 -0.00070 -0.00114 -0.00061
Rb2 0.00033 0.00003 0.00021
Rb3 0.00045 0.00000 0.00028
Rb4 -0.00043 0.00025 -0.00034
Tl1 -0.00109 0.00053 0.00102
Tl2 0.00158 -0.00073 0.00160
Tl3 -0.00029 0.00009 -0.00075
Tl4 -0.00025 -0.00004 0.00039
V1 0.01548 0.01558 0.00174
V2 -0.00012 0.00023 -0.00053
V3 0.01377 -0.00939 0.01050
V4 -0.00111 -0.00003 -0.00104
V5 0.00024 0.00049 0.00051
V6 -0.00010 0.00015 0.00042
V7 -0.00091 -0.00030 -0.00181
V8 0.00041 -0.00035 0.00061
V9 -0.00025 -0.00035 -0.00075
V10 0.00010 0.00023 0.00024
V11 -0.00015 0.00006 0.00074
V12 -0.00003 0.00018 0.00019
K1 0.00021 0.00042 -0.00044
K2 0.00022 0.00010 0.00015
K3 0.00077 0.00058 0.00037
K4 -0.00071 -0.00007 0.00059

Cl7 moved by -0.01500 0.00002 0.00004; energy -139168.397675
Cl1 0.00111 0.00613 0.00088
Cl2 -0.00607 -0.00272 -0.00169
Cl3 0.00018 0.00004 0.00049
Cl4 0.00118 -0.00403 0.00415
Cl5 0.00020 -0.00220 -0.00031
Cl6 -0.00002 0.00025 0.00039
Cl7 0.04220 0.00878 0.02027
Cl8 0.00039 -0.00071 -0.00115
Cl9 0.00051 0.00093 0.00099
Cl10 -0.00031 0.00032 0.00053
Cl11 0.00009 0.00025 0.00013
Cl12 -0.00018 0.00078 0.00052
Cl13 -0.00040 -0.00035 -0.00031
Cl14 -0.00007 -0.00032 -0.00037
Cl15 0.00066 0.00052 -0.00052
Cl16 -0.00085 0.00000 0.00036
Cl17 -0.00027 0.00027 -0.00046
Cl18 0.00006 -0.00015 0.00018
Cl19 -0.00092 -0.00024 0.00036
Cl20 -0.00005 -0.00022 -0.00057
Cl21 -0.00143 -0.00010 0.00032
Cl22 0.00058 -0.00015 -0.00004
Cl23 -0.00198 -0.00310 0.00253
Cl24 0.00024 0.00016 -0.00059
Cl25 -0.00077 0.00022 -0.00059
Cl26 0.00049 -0.00076 -0.00211
Cl27 -0.00046 -0.00001 -0.00045
Cl28 -0.00007 -0.00006 -0.00117
Cl29 0.00009 0.00162 -0.00229
Cl30 0.00002 0.00004 -0.00024
Cl31 -0.00040 -0.00053 -0.00053
Cl32 -0.00497 0.00123 -0.00252
Cl33 0.00022 -0.00016 -0.00059
Cl34 -0.00015 -0.00035 -0.00051
Cl35 0.00012 -0.00011 -0.00204
Cl36 -0.00044 -0.00023 0.00011
Rb1 0.00008 0.00097 -0.00011
Rb2 -0.00020 -0.00011 -0.00001
Rb3 -0.00011 -0.00034 0.00086
Rb4 -0.00002 -0.00023 0.00014
Tl1 0.00154 0.00024 -0.00140
Tl2 -0.00225 0.00058 -0.00275
Tl3 -0.00023 0.00047 -0.00069
Tl4 -0.00019 0.00011 0.00033
V1 -0.01624 -0.01683 -0.00302
V2 -0.00021 -0.00069 -0.00100
V3 -0.01352 0.00903 -0.01078
V4 0.00070 -0.00029 -0.00079
V5 0.00057 0.00029 0.00042
V6 -0.00019 0.00005 -0.00041
V7 0.00065 0.00075 0.00044
V8 -0.00061 -0.00024 0.00108
V9 0.00103 0.00038 0.00217
V10 0.00022 0.00030 0.00110
V11 0.00034 0.00013 0.00113
V12 0.00017 -0.00007 -0.00009
K1 -0.00060 -0.00003 -0.00028
K2 0.00022 0.00058 0.00084
K3 -0.00053 0.00044 -0.00031
K4 0.00084 -0.00055 -0.00003

Cl7 moved by 0.00473 0.01423 -0.00001; energy -139168.397275
Cl1 -0.00373 0.00741 -0.00041
Cl2 0.00408 -0.00033 0.00186
Cl3 0.00012 0.00070 0.00061
Cl4 0.00286 0.00603 -0.00656
Cl5 0.00268 0.00374 0.00190
Cl6 -0.00016 0.00113 0.00031
Cl7 -0.02011 -0.09361 0.01318
Cl8 0.00088 0.00050 0.00413
Cl9 -0.00154 0.00643 0.00223
Cl10 0.00008 -0.00002 0.00070
Cl11 -0.00006 0.00037 0.00031
Cl12 0.00028 0.00082 0.00033
Cl13 -0.00009 0.00015 0.00034
Cl14 -0.00022 -0.00036 -0.00015
Cl15 0.00016 0.00049 -0.00046
Cl16 0.00005 -0.00044 0.00066
Cl17 -0.00018 0.00037 -0.00033
Cl18 0.00029 0.00059 -0.00023
Cl19 0.00027 -0.00092 0.00045
Cl20 -0.00012 -0.00025 -0.00037
Cl21 -0.00077 0.00018 -0.00012
Cl22 0.00010 -0.00026 -0.00044
Cl23 0.00422 0.00404 -0.00249
Cl24 0.00011 0.00010 -0.00082
Cl25 -0.00011 -0.00013 -0.00055
Cl26 0.00080 -0.00188 0.00163
Cl27 -0.00032 0.00017 -0.00034
Cl28 0.00007 -0.00006 -0.00078
Cl29 -0.00139 -0.00068 -0.00157
Cl30 0.00005 0.00051 -0.00079
Cl31 -0.00006 -0.00052 -0.00015
Cl32 0.00068 -0.00188 0.00147
Cl33 0.00015 -0.00004 -0.00059
Cl34 -0.00008 -0.00011 -0.00027
Cl35 0.00015 -0.00010 -0.00179
Cl36 -0.00013 0.00038 -0.00003
Rb1 -0.00141 -0.00108 -0.00140
Rb2 0.00033 -0.00096 -0.00047
Rb3 0.00022 -0.00016 0.00094
Rb4 -0.00023 -0.00026 0.00027
Tl1 -0.00134 0.00285 0.00001
Tl2 0.00048 0.00032 0.00059
Tl3 -0.00064 -0.00151 -0.00065
Tl4 -0.00025 0.00025 0.00025
V1 0.01862 0.04836 0.00280
V2 0.00075 -0.00109 -0.00078
V3 -0.00423 0.02086 -0.01353
V4 -0.00115 -0.00081 -0.00102
V5 0.00027 0.00042 0.00007
V6 0.00003 0.00005 0.00125
V7 -0.00149 0.00011 -0.00222
V8 -0.00011 -0.00047 0.00140
V9 0.00039 0.00082 0.00074
V10 0.00001 -0.00014 0.00104
V11 0.00010 0.00026 0.00089
V12 0.00000 -0.00098 -0.00089
K1 -0.00004 -0.00087 0.00013
K2 0.00016 0.00053 -0.00001
K3 0.00102 0.00154 -0.00099
K4 -0.00050 -0.00062 0.00068

Cl7 moved by -0.00473 -0.01423 0.00001; energy -139168.397255
Cl1 0.00453 -0.00752 0.00120
Cl2 -0.00404 0.00062 -0.00116
Cl3 0.00037 -0.00071 0.00025
Cl4 -0.00222 -0.00551 0.00674
Cl5 -0.00235 -0.00345 -0.00128
Cl6 0.00036 -0.00119 0.00046
Cl7 0.02249 0.09724 -0.01143
Cl8 -0.00074 -0.00062 -0.00350
Cl9 0.00146 -0.00633 -0.00099
Cl10 0.00040 -0.00004 0.00052
Cl11 0.00028 -0.00007 -0.00020
Cl12 -0.00008 -0.00027 0.00034
Cl13 -0.00048 -0.00058 -0.00041
Cl14 -0.00001 -0.00022 -0.00051
Cl15 0.00004 -0.00019 0.00010
Cl16 -0.00051 -0.00041 0.00002
Cl17 -0.00023 0.00002 -0.00036
Cl18 -0.00001 -0.00071 0.00044
Cl19 -0.00056 -0.00006 -0.00028
Cl20 -0.00005 -0.00008 -0.00079
Cl21 0.00081 -0.00002 0.00057
Cl22 0.00002 0.00038 0.00003
Cl23 -0.00389 -0.00439 0.00357
Cl24 0.00009 0.00001 -0.00004
Cl25 -0.00048 0.00047 -0.00018
Cl26 -0.00062 0.00173 -0.00197
Cl27 -0.00028 -0.00042 -0.00046
Cl28 0.00000 0.00005 -0.00076
Cl29 0.00141 0.00112 0.00119
Cl30 -0.00009 -0.00044 0.00020
Cl31 -0.00011 -0.00003 -0.00057
Cl32 -0.00107 0.00180 -0.00095
Cl33 0.00008 -0.00012 -0.00041
Cl34 -0.00022 -0.00020 -0.00064
Cl35 0.00001 0.00001 0.00042
Cl36 -0.00071 -0.00068 0.00021
Rb1 0.00078 0.00091 0.00068
Rb2 -0.00020 0.00088 0.00068
Rb3 0.00011 -0.00018 0.00020
Rb4 -0.00022 0.00028 -0.00047
Tl1 0.00169 -0.00203 -0.00034
Tl2 -0.00107 -0.00053 -0.00158
Tl3 0.00012 0.00206 -0.00078
Tl4 -0.00020 -0.00017 0.00047
V1 -0.02107 -0.05299 -0.00459
V2 -0.00106 0.00063 -0.00075
V3 0.00461 -0.02103 0.01320
V4 0.00073 0.00050 -0.00081
V5 0.00054 0.00035 0.00085
V6 -0.00032 0.00016 -0.00122
V7 0.00126 0.00032 0.00086
V8 -0.00008 -0.00011 0.00029
V9 0.00038 -0.00078 0.00069
V10 0.00031 0.00066 0.00029
V11 0.00010 -0.00007 0.00098
V12 0.00014 0.00108 0.00097
K1 -0.00036 0.00126 -0.00086
K2 0.00028 0.00015 0.00100
K3 -0.00071 -0.00054 0.00096
K4 0.00063 -0.00002 -0.00012

Cl7 moved by 0.00333 0.00541 0.01359; energy -139168.397585
Cl1 -0.00186 0.00202 -0.00289
Cl2 0.00279 0.00105 0.00019
Cl3 0.00016 0.00006 0.00009
Cl4 -0.00261 -0.00456 -0.00029
Cl5 0.00152 0.00273 -0.00038
Cl6 -0.00004 0.00026 0.00009
Cl7 -0.02964 -0.01875 -0.04641
Cl8 0.00209 0.00381 0.00422
Cl9 -0.00105 0.00370 0.00060
Cl10 0.00030 0.00002 -0.00020
Cl11 0.00002 0.00034 0.00007
Cl12 0.00034 -0.00040 -0.00021
Cl13 -0.00006 0.00027 0.00049
Cl14 -0.00022 0.00001 0.00022
Cl15 -0.00038 -0.00037 0.00034
Cl16 0.00006 0.00000 0.00052
Cl17 -0.00005 0.00022 0.00010
Cl18 0.00016 -0.00017 0.00010
Cl19 0.00017 -0.00029 0.00077
Cl20 -0.00021 0.00006 0.00024
Cl21 0.00152 -0.00067 0.00052
Cl22 -0.00017 -0.00017 0.00025
Cl23 0.00026 -0.00013 -0.00064
Cl24 -0.00005 -0.00017 0.00006
Cl25 0.00006 0.00010 0.00016
Cl26 0.00264 -0.00034 0.00669
Cl27 -0.00012 -0.00028 -0.00015
Cl28 0.00030 0.00002 0.00010
Cl29 0.00143 -0.00229 0.00127
Cl30 -0.00002 -0.00034 0.00015
Cl31 0.00023 0.00007 0.00013
Cl32 0.00347 -0.00064 0.00051
Cl33 0.00010 0.00003 -0.00013
Cl34 -0.00012 0.00025 -0.00016
Cl35 0.00001 -0.00006 0.00112
Cl36 -0.00034 -0.00003 0.00007
Rb1 -0.00121 -0.00154 -0.00031
Rb2 0.00032 -0.00048 -0.00003
Rb3 0.00048 0.00023 -0.00043
Rb4 -0.00038 0.00045 -0.00072
Tl1 -0.00001 0.00084 0.00158
Tl2 0.00220 -0.00077 0.00343
Tl3 -0.00045 -0.00023 -0.00037
Tl4 -0.00019 -0.00009 -0.00042
V1 0.01155 0.02422 0.01116
V2 0.00052 -0.00038 -0.00002
V3 0.00895 -0.00848 0.02059
V4 -0.00060 0.00012 -0.00025
V5 0.00015 -0.00002 -0.00040
V6 -0.00028 0.00073 0.00001
V7 -0.00138 -0.00058 -0.00122
V8 0.00015 0.00001 -0.00014
V9 -0.00138 0.00000 -0.00047
V10 -0.00001 0.00027 -0.00015
V11 -0.00017 -0.00017 -0.00010
V12 0.00008 -0.00038 -0.00022
K1 -0.00009 0.00067 -0.00008
K2 0.00021 -0.00013 -0.00064
K3 0.00100 0.00015 0.00052
K4 -0.00019 0.00012 0.00107

Cl7 moved by -0.00333 -0.00541 -0.01359; energy -139168.397561
Cl1 0.00255 -0.00193 0.00367
Cl2 -0.00275 -0.00080 0.00053
Cl3 0.00033 -0.00007 0.00077
Cl4 0.00331 0.00522 0.00028
Cl5 -0.00115 -0.00240 0.00105
Cl6 0.00023 -0.00032 0.00068
Cl7 0.03081 0.02012 0.04743
Cl8 -0.00202 -0.00409 -0.00370
Cl9 0.00101 -0.00376 0.00056
Cl10 0.00018 -0.00008 0.00142
Cl11 0.00021 -0.00004 0.00003
Cl12 -0.00014 0.00096 0.00088
Cl13 -0.00052 -0.00071 -0.00056
Cl14 -0.00001 -0.00059 -0.00087
Cl15 0.00059 0.00068 -0.00071
Cl16 -0.00052 -0.00086 0.00017
Cl17 -0.00036 0.00018 -0.00078
Cl18 0.00011 0.00004 0.00013
Cl19 -0.00045 -0.00069 -0.00060
Cl20 0.00004 -0.00039 -0.00140
Cl21 -0.00150 0.00085 -0.00006
Cl22 0.00029 0.00029 -0.00067
Cl23 -0.00010 -0.00038 0.00185
Cl24 0.00025 0.00027 -0.00092
Cl25 -0.00064 0.00023 -0.00090
Cl26 -0.00238 0.00019 -0.00680
Cl27 -0.00048 0.00003 -0.00065
Cl28 -0.00023 -0.00003 -0.00163
Cl29 -0.00142 0.00268 -0.00165
Cl30 -0.00002 0.00040 -0.00074
Cl31 -0.00041 -0.00062 -0.00085
Cl32 -0.00382 0.00055 0.00001
Cl33 0.00013 -0.00019 -0.00086
Cl34 -0.00018 -0.00055 -0.00075
Cl35 0.00015 -0.00003 -0.00251
Cl36 -0.00050 -0.00028 0.00010
Rb1 0.00059 0.00136 -0.00040
Rb2 -0.00020 0.00040 0.00024
Rb3 -0.00015 -0.00057 0.00157
Rb4 -0.00008 -0.00044 0.00053
Tl1 0.00040 -0.00004 -0.00194
Tl2 -0.00297 0.00069 -0.00465
Tl3 -0.00008 0.00078 -0.00107
Tl4 -0.00026 0.00017 0.00114
V1 -0.01267 -0.02598 -0.01235
V2 -0.00084 -0.00008 -0.00151
V3 -0.00840 0.00776 -0.02061
V4 0.00020 -0.00044 -0.00158
V5 0.00066 0.00079 0.00132
V6 -0.00001 -0.00053 -0.00001
V7 0.00115 0.00102 -0.00017
V8 -0.00035 -0.00060 0.00184
V9 0.00213 0.00004 0.00190
V10 0.00033 0.00026 0.00149
V11 0.00037 0.00037 0.00197
V12 0.00006 0.00048 0.00032
K1 -0.00030 -0.00028 -0.00064
K2 0.00023 0.00080 0.00163
K3 -0.00073 0.00086 -0.00048
K4 0.00031 -0.00075 -0.00050

Cl8 moved by 0.01500 -0.00002 -0.00004; energy -139168.397442
Cl1 0.00136 -0.00062 0.00453
Cl2 0.00596 -0.00213 -0.00690
Cl3 0.00017 -0.00006 0.00050
Cl4 -0.00129 0.00022 0.00031
Cl5 -0.00047 0.00257 -0.00287
Cl6 0.00024 -0.00007 0.00028
Cl7 0.00012 0.00076 0.00274
Cl8 -0.07316 -0.01793 0.02072
Cl9 -0.00003 0.00007 0.00050
Cl10 0.00031 -0.00020 0.00060
Cl11 0.00014 0.00015 0.00008
Cl12 0.00038 -0.00003 0.00036
Cl13 0.00079 0.00255 0.00212
Cl14 0.00413 -0.00201 -0.00375
Cl15 -0.00015 0.00034 0.00006
Cl16 0.00363 0.00150 0.00039
Cl17 0.00025 0.00033 -0.00017
Cl18 0.00002 0.00000 0.00015
Cl19 0.00519 -0.00119 0.00307
Cl20 0.00039 -0.00021 -0.00036
Cl21 0.00029 0.00014 0.00016
Cl22 0.00250 0.00413 -0.00223
Cl23 0.00009 -0.00003 0.00070
Cl24 0.00021 0.00026 -0.00064
Cl25 -0.00030 0.00010 -0.00040
Cl26 0.00011 0.00002 0.00002
Cl27 -0.00028 -0.00016 -0.00045
Cl28 -0.00014 -0.00006 -0.00073
Cl29 0.00008 0.00025 0.00002
Cl30 -0.00011 0.00006 -0.00034
Cl31 -0.00009 -0.00028 -0.00047
Cl32 0.00032 0.00001 0.00025
Cl33 0.00014 -0.00010 -0.00062
Cl34 -0.00017 -0.00014 -0.00048
Cl35 -0.00015 -0.00011 -0.00065
Cl36 -0.00040 -0.00006 -0.00011
Rb1 -0.00035 -0.00018 -0.00035
Rb2 0.00095 -0.00075 0.00020
Rb3 0.00020 -0.00041 0.00027
Rb4 -0.00030 0.00002 -0.00013
Tl1 -0.00318 0.00019 -0.00068
Tl2 0.00134 -0.00125 -0.00090
Tl3 -0.00038 -0.00061 -0.00058
Tl4 -0.00100 0.00027 0.00011
V1 0.00973 0.00046 -0.00779
V2 -0.00013 -0.00014 -0.00073
V3 -0.00001 -0.00044 -0.00105
V4 -0.00040 -0.00012 -0.00100
V5 -0.00178 -0.00014 -0.00110
V6 -0.00040 -0.00069 -0.00041
V7 0.04321 0.01421 -0.00856
V8 0.00052 -0.00069 0.00129
V9 0.00031 -0.00003 0.00074
V10 0.00024 0.00029 0.00077
V11 0.00000 0.00081 0.00132
V12 0.00003 0.00003 0.00008
K1 -0.00003 0.00040 -0.00043
K2 0.00120 0.00057 0.00166
K3 0.00034 0.00051 0.00005
K4 -0.00023 -0.00044 0.00081

Cl8 moved by -0.01500 0.00002 0.00004; energy -139168.397424
Cl1 -0.00065 0.00062 -0.00369
Cl2 -0.00600 0.00242 0.00773
Cl3 0.00032 0.00005 0.00036
Cl4 0.00197 0.00039 -0.00028
Cl5 0.00089 -0.00219 0.00349
Cl6 -0.00004 -0.00001 0.00049
Cl7 0.00074 -0.00113 -0.00117
Cl8 0.07658 0.01928 -0.02048
Cl9 0.00001 -0.00018 0.00067
Cl10 0.00017 0.00015 0.00062
Cl11 0.00009 0.00015 0.00002
Cl12 -0.00018 0.00057 0.00030
Cl13 -0.00134 -0.00299 -0.00220
Cl14 -0.00428 0.00138 0.00299
Cl15 0.00034 -0.00004 -0.00042
Cl16 -0.00413 -0.00240 0.00030
Cl17 -0.00066 0.00006 -0.00052
Cl18 0.00025 -0.00012 0.00008
Cl19 -0.00556 0.00021 -0.00295
Cl20 -0.00055 -0.00013 -0.00080
Cl21 -0.00023 0.00003 0.00029
Cl22 -0.00236 -0.00391 0.00177
Cl23 0.00009 -0.00045 0.00050
Cl24 -0.00001 -0.00015 -0.00022
Cl25 -0.00029 0.00024 -0.00033
Cl26 0.00007 -0.00015 -0.00032
Cl27 -0.00032 -0.00010 -0.00035
Cl28 0.00020 0.00005 -0.00080
Cl29 -0.00007 0.00017 -0.00040
Cl30 0.00007 0.00001 -0.00025
Cl31 -0.00009 -0.00027 -0.00025
Cl32 -0.00069 -0.00008 0.00029
Cl33 0.00009 -0.00006 -0.00038
Cl34 -0.00014 -0.00017 -0.00043
Cl35 0.00031 0.00002 -0.00070
Cl36 -0.00044 -0.00024 0.00028
Rb1 -0.00027 0.00001 -0.00036
Rb2 -0.00079 0.00062 0.00001
Rb3 0.00014 0.00007 0.00087
Rb4 -0.00016 0.00000 -0.00007
Tl1 0.00351 0.00058 0.00034
Tl2 -0.00196 0.00108 -0.00014
Tl3 -0.00015 0.00117 -0.00086
Tl4 0.00055 -0.00019 0.00061
V1 -0.01022 -0.00112 0.00640
V2 -0.00019 -0.00031 -0.00079
V3 0.00012 0.00041 0.00034
V4 0.00000 -0.00019 -0.00083
V5 0.00257 0.00092 0.00203
V6 0.00010 0.00089 0.00042
V7 -0.04683 -0.01527 0.00782
V8 -0.00070 0.00010 0.00040
V9 0.00045 0.00006 0.00068
V10 0.00008 0.00024 0.00057
V11 0.00020 -0.00061 0.00056
V12 0.00011 0.00007 0.00002
K1 -0.00035 0.00000 -0.00030
K2 -0.00074 0.00011 -0.00067
K3 -0.00003 0.00048 -0.00007
K4 0.00035 -0.00019 -0.00024

Cl8 moved by 0.00473 0.01423 -0.00001; energy -139168.397605
Cl1 0.00012 -0.00091 -0.00005
Cl2 -0.00146 -0.00225 0.00060
Cl3 0.00001 0.00051 0.00045
Cl4 -0.00028 -0.00120 0.00008
Cl5 0.00420 0.00519 -0.00698
Cl6 0.00023 0.00029 0.00025
Cl7 0.00097 0.00048 0.00529
Cl8 -0.04048 -0.04110 0.01299
Cl9 0.00002 0.00039 0.00069
Cl10 -0.00024 0.00034 0.00113
Cl11 0.00013 0.00023 0.00011
Cl12 -0.00032 0.00204 0.00056
Cl13 0.00377 0.00342 0.00240
Cl14 0.00009 -0.00117 -0.00030
Cl15 0.00049 0.00108 -0.00053
Cl16 0.00283 -0.00060 0.00031
Cl17 0.00008 0.00053 -0.00004
Cl18 0.00020 0.00081 0.00014
Cl19 0.00058 -0.00228 0.00140
Cl20 0.00011 -0.00029 -0.00012
Cl21 -0.00063 0.00039 0.00007
Cl22 0.00391 0.00480 -0.00293
Cl23 0.00019 0.00012 0.00073
Cl24 0.00031 0.00034 -0.00080
Cl25 -0.00027 0.00022 -0.00024
Cl26 0.00016 -0.00012 0.00017
Cl27 -0.00033 -0.00012 -0.00054
Cl28 -0.00008 0.00005 -0.00042
Cl29 0.00007 0.00016 -0.00011
Cl30 -0.00008 0.00018 -0.00050
Cl31 -0.00003 -0.00036 -0.00018
Cl32 -0.00009 -0.00013 0.00057
Cl33 0.00015 -0.00021 -0.00074
Cl34 -0.00016 -0.00022 -0.00050
Cl35 -0.00008 -0.00002 -0.00141
Cl36 -0.00031 0.00010 -0.00042
Rb1 -0.00036 -0.00027 -0.00052
Rb2 -0.00098 0.00309 -0.00025
Rb3 0.00015 -0.00072 0.00021
Rb4 -0.00018 -0.00042 0.00004
Tl1 -0.00163 0.00114 -0.00055
Tl2 0.00077 -0.00032 -0.00021
Tl3 -0.00092 -0.00163 -0.00068
Tl4 -0.00064 0.00060 0.00037
V1 0.00348 0.00843 -0.00493
V2 0.00000 -0.00087 -0.00109
V3 -0.00021 0.00086 -0.00086
V4 0.00014 -0.00100 -0.00099
V5 -0.00112 0.00090 -0.00071
V6 -0.00044 -0.00116 -0.00035
V7 0.02679 0.01900 -0.00610
V8 0.00015 -0.00070 0.00174
V9 0.00028 0.00004 0.00028
V10 0.00020 0.00033 0.00136
V11 0.00005 0.00027 0.00063
V12 -0.00002 -0.00024 0.00010
K1 -0.00007 0.00017 -0.00007
K2 0.00065 0.00125 0.00105
K3 0.00029 0.00055 -0.00041
K4 -0.00021 -0.00005 0.00078

Cl8 moved by -0.00473 -0.01423 0.00001; energy -139168.397602
Cl1 0.00057 0.00093 0.00078
Cl2 0.00160 0.00248 0.00005
Cl3 0.00047 -0.00052 0.00041
Cl4 0.00096 0.00181 -0.00005
Cl5 -0.00393 -0.00494 0.00779
Cl6 -0.00003 -0.00036 0.00051
Cl7 -0.00008 -0.00083 -0.00362
Cl8 0.04211 0.04133 -0.01252
Cl9 -0.00004 -0.00049 0.00049
Cl10 0.00072 -0.00039 0.00010
Cl11 0.00009 0.00007 0.00000
Cl12 0.00051 -0.00147 0.00011
Cl13 -0.00444 -0.00392 -0.00252
Cl14 -0.00035 0.00060 -0.00032
Cl15 -0.00028 -0.00077 0.00015
Cl16 -0.00331 -0.00024 0.00038
Cl17 -0.00050 -0.00013 -0.00064
Cl18 0.00008 -0.00093 0.00009
Cl19 -0.00081 0.00130 -0.00122
Cl20 -0.00028 -0.00005 -0.00103
Cl21 0.00067 -0.00021 0.00039
Cl22 -0.00366 -0.00452 0.00241
Cl23 0.00000 -0.00060 0.00047
Cl24 -0.00011 -0.00023 -0.00006
Cl25 -0.00032 0.00012 -0.00049
Cl26 0.00003 -0.00002 -0.00047
Cl27 -0.00027 -0.00013 -0.00026
Cl28 0.00014 -0.00006 -0.00111
Cl29 -0.00006 0.00026 -0.00027
Cl30 0.00004 -0.00011 -0.00009
Cl31 -0.00014 -0.00019 -0.00054
Cl32 -0.00028 0.00006 -0.00004
Cl33 0.00008 0.00004 -0.00025
Cl34 -0.00015 -0.00010 -0.00041
Cl35 0.00024 -0.00007 0.00004
Cl36 -0.00053 -0.00040 0.00059
Rb1 -0.00026 0.00011 -0.00020
Rb2 0.00124 -0.00336 0.00048
Rb3 0.00019 0.00037 0.00093
Rb4 -0.00028 0.00043 -0.00023
Tl1 0.00196 -0.00033 0.00021
Tl2 -0.00142 0.00025 -0.00081
Tl3 0.00040 0.00217 -0.00076
Tl4 0.00019 -0.00052 0.00034
V1 -0.00404 -0.00902 0.00355
V2 -0.00032 0.00041 -0.00044
V3 0.00032 -0.00087 0.00016
V4 -0.00054 0.00068 -0.00084
V5 0.00192 -0.00015 0.00163
V6 0.00015 0.00135 0.00035
V7 -0.02867 -0.01902 0.00501
V8 -0.00033 0.00012 -0.00004
V9 0.00048 -0.00001 0.00115
V10 0.00013 0.00020 -0.00002
V11 0.00014 -0.00009 0.00124
V12 0.00017 0.00034 0.00000
K1 -0.00032 0.00023 -0.00066
K2 -0.00020 -0.00055 -0.00006
K3 0.00002 0.00044 0.00038
K4 0.00034 -0.00059 -0.00021

Cl8 moved by 0.00333 0.00541 0.01359; energy -139168.397492
Cl1 0.00352 -0.00142 0.00318
Cl2 -0.00693 0.00027 0.00200
Cl3 0.00024 -0.00002 0.00029
Cl4 0.00021 -0.00016 0.00403
Cl5 -0.00261 -0.00305 -0.00078
Cl6 0.00024 -0.00029 0.00039
Cl7 0.00197 0.00340 0.00510
Cl8 -0.00453 -0.01154 -0.06894
Cl9 -0.00003 0.00034 0.00071
Cl10 0.00010 0.00031 0.00059
Cl11 0.00010 0.00014 0.00050
Cl12 -0.00008 0.00087 0.00022
Cl13 0.00410 0.00374 0.00081
Cl14 -0.00331 0.00064 0.00148
Cl15 0.00029 0.00033 -0.00056
Cl16 0.00144 -0.00031 -0.00177
Cl17 0.00007 0.00074 -0.00019
Cl18 0.00010 0.00030 -0.00017
Cl19 0.00404 -0.00107 0.00070
Cl20 -0.00011 0.00003 0.00022
Cl21 -0.00034 0.00017 -0.00022
Cl22 -0.00026 -0.00027 -0.00128
Cl23 0.00022 0.00001 0.00025
Cl24 0.00010 -0.00010 -0.00044
Cl25 -0.00037 0.00056 0.00032
Cl26 0.00033 0.00039 0.00078
Cl27 -0.00028 -0.00033 -0.00008
Cl28 -0.00002 0.00043 -0.00003
Cl29 0.00041 0.00021 0.00057
Cl30 -0.00010 -0.00030 0.00008
Cl31 -0.00002 -0.00005 0.00028
Cl32 0.00010 0.00024 0.00079
Cl33 0.00015 -0.00046 -0.00020
Cl34 0.00005 -0.00047 0.00020
Cl35 0.00006 -0.00081 -0.00048
Cl36 -0.00050 -0.00032 0.00042
Rb1 -0.00045 -0.00040 -0.00073
Rb2 0.00004 0.00034 0.00157
Rb3 0.00013 -0.00069 -0.00028
Rb4 -0.00025 -0.00010 -0.00017
Tl1 -0.00067 0.00030 0.00164
Tl2 -0.00006 0.00054 0.00189
Tl3 -0.00027 -0.00013 0.00020
Tl4 -0.00038 0.00080 -0.00048
V1 -0.00367 0.00046 0.04142
V2 -0.00010 -0.00038 -0.00090
V3 -0.00145 -0.00044 -0.00223
V4 -0.00006 -0.00045 -0.00039
V5 -0.00029 -0.00014 0.00055
V6 -0.00009 0.00016 0.00039
V7 0.00740 0.00589 0.00831
V8 0.00015 0.00031 0.00076
V9 -0.00002 -0.00046 -0.00053
V10 0.00010 0.00066 0.00004
V11 0.00002 -0.00074 -0.00021
V12 0.00003 0.00018 -0.00061
K1 -0.00022 0.00092 -0.00087
K2 0.00088 0.00113 0.00281
K3 0.00051 -0.00011 -0.00083
K4 0.00035 0.00015 -0.00009

Cl8 moved by -0.00333 -0.00541 -0.01359; energy -139168.397496
Cl1 -0.00278 0.00141 -0.00239
Cl2 0.00695 -0.00001 -0.00133
Cl3 0.00025 0.00000 0.00056
Cl4 0.00046 0.00075 -0.00392
Cl5 0.00302 0.00345 0.00133
Cl6 -0.00004 0.00022 0.00037
Cl7 -0.00107 -0.00369 -0.00341
Cl8 0.00515 0.01160 0.06677
Cl9 0.00001 -0.00044 0.00046
Cl10 0.00039 -0.00037 0.00062
Cl11 0.00013 0.00016 -0.00039
Cl12 0.00028 -0.00032 0.00045
Cl13 -0.00478 -0.00426 -0.00089
Cl14 0.00313 -0.00122 -0.00213
Cl15 -0.00009 -0.00003 0.00020
Cl16 -0.00188 -0.00055 0.00247
Cl17 -0.00048 -0.00035 -0.00049
Cl18 0.00018 -0.00043 0.00040
Cl19 -0.00437 0.00010 -0.00051
Cl20 -0.00006 -0.00036 -0.00137
Cl21 0.00039 0.00000 0.00068
Cl22 0.00035 0.00038 0.00088
Cl23 -0.00003 -0.00049 0.00094
Cl24 0.00010 0.00020 -0.00041
Cl25 -0.00022 -0.00022 -0.00105
Cl26 -0.00014 -0.00052 -0.00108
Cl27 -0.00032 0.00007 -0.00072
Cl28 0.00009 -0.00044 -0.00150
Cl29 -0.00040 0.00020 -0.00095
Cl30 0.00005 0.00036 -0.00066
Cl31 -0.00015 -0.00050 -0.00100
Cl32 -0.00046 -0.00031 -0.00027
Cl33 0.00008 0.00031 -0.00079
Cl34 -0.00036 0.00017 -0.00112
Cl35 0.00010 0.00073 -0.00088
Cl36 -0.00035 0.00002 -0.00025
Rb1 -0.00017 0.00023 0.00002
Rb2 0.00008 -0.00041 -0.00137
Rb3 0.00020 0.00035 0.00142
Rb4 -0.00020 0.00012 -0.00003
Tl1 0.00103 0.00050 -0.00197
Tl2 -0.00058 -0.00069 -0.00294
Tl3 -0.00025 0.00068 -0.00164
Tl4 -0.00007 -0.00072 0.00120
V1 0.00267 -0.00136 -0.03947
V2 -0.00022 -0.00007 -0.00062
V3 0.00154 0.00042 0.00153
V4 -0.00035 0.00013 -0.00143
V5 0.00110 0.00091 0.00035
V6 -0.00021 0.00004 -0.00038
V7 -0.00760 -0.00542 -0.00970
V8 -0.00035 -0.00090 0.00092
V9 0.00078 0.00049 0.00196
V10 0.00022 -0.00013 0.00130
V11 0.00017 0.00093 0.00208
V12 0.00011 -0.00008 0.00072
K1 -0.00017 -0.00051 0.00014
K2 -0.00049 -0.00050 -0.00221
K3 -0.00020 0.00110 0.00081
K4 -0.00022 -0.00077 0.00066

Cl9 moved by 0.01500 -0.00002 -0.00004; energy -139168.397400
Cl1 0.00053 -0.00035 0.00036
Cl2 -0.00006 0.00033 0.00042
Cl3 0.00424 -0.00130 0.00178
Cl4 0.00028 0.00030 0.00004
Cl5 0.00036 0.00029 0.00040
Cl6 -0.00086 -0.00469 -0.00054
Cl7 -0.00008 -0.00160 0.00034
Cl8 0.00005 -0.00003 0.00028
Cl9 -0.07881 0.02851 0.00097
Cl10 0.00591 0.00231 0.00242
Cl11 0.00576 -0.00394 -0.00772
Cl12 0.00087 -0.00009 0.00380
Cl13 -0.00020 0.00022 -0.00034
Cl14 -0.00010 -0.00027 -0.00030
Cl15 -0.00010 -0.00004 -0.00031
Cl16 -0.00046 -0.00017 0.00043
Cl17 -0.00031 0.00007 -0.00023
Cl18 0.00077 -0.00007 0.00032
Cl19 -0.00025 -0.00036 -0.00001
Cl20 -0.00019 -0.00015 -0.00065
Cl21 0.00053 0.00027 0.00038
Cl22 0.00004 -0.00003 -0.00027
Cl23 0.00458 -0.00145 -0.00354
Cl24 0.00013 0.00003 -0.00050
Cl25 -0.00021 0.00018 -0.00041
Cl26 0.00025 -0.00056 0.00006
Cl27 -0.00196 0.00010 -0.00030
Cl28 0.00011 -0.00004 -0.00071
Cl29 0.00005 0.00001 -0.00024
Cl30 0.00005 0.00014 -0.00013
Cl31 0.00035 -0.00038 -0.00007
Cl32 0.00009 -0.00017 0.00015
Cl33 0.00064 -0.00019 -0.00061
Cl34 -0.00058 0.00067 0.00159
Cl35 0.00010 0.00000 -0.00045
Cl36 0.00062 0.00319 0.00259
Rb1 0.00504 -0.00092 0.00211
Rb2 -0.00009 0.00042 -0.00022
Rb3 0.00020 -0.00011 0.00054
Rb4 -0.00025 -0.00002 -0.00033
Tl1 -0.00016 0.00058 -0.00015
Tl2 0.00052 -0.00063 -0.00080
Tl3 0.00065 -0.00060 0.00003
Tl4 0.00011 -0.00003 0.00114
V1 -0.00008 -0.00006 -0.00052
V2 0.04169 -0.01577 0.00262
V3 -0.00014 0.00058 -0.00029
V4 -0.00255 -0.00087 -0.00262
V5 0.00057 0.00031 0.00052
V6 -0.00025 -0.00008 0.00080
V7 -0.00006 -0.00006 -0.00083
V8 -0.00018 -0.00018 0.00088
V9 0.00005 0.00022 0.00064
V10 0.00015 0.00000 -0.00017
V11 -0.00001 0.00014 0.00086
V12 0.01128 -0.00518 -0.00391
K1 -0.00091 0.00082 -0.00004
K2 0.00008 0.00034 0.00033
K3 0.00173 0.00051 -0.00008
K4 0.00041 -0.00025 0.00045

Cl9 moved by -0.01500 0.00002 0.00004; energy -139168.397386
Cl1 0.00019 0.00036 0.00041
Cl2 0.00011 -0.00006 0.00027
Cl3 -0.00381 0.00132 -0.00094
Cl4 0.00040 0.00032 0.00001
Cl5 0.00000 0.00005 0.00024
Cl6 0.00112 0.00456 0.00131
Cl7 0.00096 0.00124 0.00124
Cl8 0.00009 -0.00011 0.00035
Cl9 0.08163 -0.02984 0.00074
Cl10 -0.00553 -0.00241 -0.00124
Cl11 -0.00563 0.00432 0.00796
Cl12 -0.00065 0.00064 -0.00314
Cl13 -0.00038 -0.00066 0.00026
Cl14 -0.00013 -0.00030 -0.00035
Cl15 0.00030 0.00034 -0.00006
Cl16 0.00000 -0.00069 0.00026
Cl17 -0.00011 0.00032 -0.00045
Cl18 -0.00050 -0.00005 -0.00011
Cl19 -0.00004 -0.00061 0.00017
Cl20 0.00002 -0.00019 -0.00051
Cl21 -0.00048 -0.00010 0.00007
Cl22 0.00007 0.00015 -0.00014
Cl23 -0.00430 0.00091 0.00462
Cl24 0.00007 0.00007 -0.00035
Cl25 -0.00038 0.00016 -0.00032
Cl26 -0.00006 0.00043 -0.00036
Cl27 0.00136 -0.00037 -0.00052
Cl28 -0.00005 0.00003 -0.00082
Cl29 -0.00003 0.00041 -0.00014
Cl30 -0.00009 -0.00008 -0.00046
Cl31 -0.00052 -0.00017 -0.00064
Cl32 -0.00046 0.00009 0.00037
Cl33 -0.00041 0.00003 -0.00038
Cl34 0.00025 -0.00097 -0.00252
Cl35 0.00006 -0.00009 -0.00091
Cl36 -0.00146 -0.00344 -0.00237
Rb1 -0.00518 0.00066 -0.00265
Rb2 0.00022 -0.00049 0.00043
Rb3 0.00014 -0.00023 0.00060
Rb4 -0.00021 0.00004 0.00014
Tl1 0.00051 0.00022 -0.00017
Tl2 -0.00114 0.00042 -0.00025
Tl3 -0.00115 0.00115 -0.00147
Tl4 -0.00056 0.00011 -0.00041
V1 -0.00053 -0.00061 -0.00065
V2 -0.04535 0.01683 -0.00474
V3 0.00024 -0.00061 -0.00042
V4 0.00213 0.00056 0.00082
V5 0.00023 0.00046 0.00040
V6 -0.00004 0.00028 -0.00077
V7 -0.00018 0.00050 -0.00054
V8 -0.00001 -0.00041 0.00081
V9 0.00071 -0.00018 0.00078
V10 0.00019 0.00053 0.00150
V11 0.00020 0.00005 0.00101
V12 -0.01102 0.00512 0.00386
K1 0.00051 -0.00042 -0.00069
K2 0.00036 0.00034 0.00066
K3 -0.00145 0.00042 0.00009
K4 -0.00028 -0.00037 0.00012

Cl9 moved by 0.00473 0.01423 -0.00001; energy -139168.397617
Cl1 -0.00005 0.00092 0.00036
Cl2 0.00013 0.00058 0.00051
Cl3 0.00021 -0.00193 0.00024
Cl4 0.00048 0.00087 -0.00008
Cl5 0.00062 0.00100 0.00038
Cl6 -0.00545 0.00825 0.00068
Cl7 -0.00063 0.00596 0.00209
Cl8 0.00018 0.00035 0.00052
Cl9 0.00233 -0.05394 -0.02452
Cl10 0.00547 -0.00052 0.00226
Cl11 0.00006 -0.00283 -0.00129
Cl12 -0.00024 -0.00062 0.00053
Cl13 -0.00012 0.00049 -0.00058
Cl14 -0.00019 -0.00031 -0.00037
Cl15 0.00006 -0.00037 -0.00028
Cl16 -0.00036 0.00024 0.00013
Cl17 -0.00030 0.00025 -0.00048
Cl18 0.00063 -0.00054 0.00012
Cl19 -0.00016 -0.00033 0.00018
Cl20 -0.00012 -0.00025 -0.00100
Cl21 0.00024 -0.00001 0.00063
Cl22 0.00003 0.00000 0.00015
Cl23 -0.00041 -0.00094 0.00115
Cl24 0.00005 0.00005 -0.00018
Cl25 -0.00024 0.00044 -0.00057
Cl26 -0.00043 0.00029 -0.00057
Cl27 -0.00061 0.00083 0.00243
Cl28 0.00004 0.00004 -0.00097
Cl29 -0.00011 0.00073 -0.00033
Cl30 0.00019 0.00031 0.00002
Cl31 -0.00002 -0.00035 -0.00061
Cl32 -0.00023 0.00022 0.00013
Cl33 0.00043 -0.00021 -0.00028
Cl34 0.00027 -0.00182 0.00044
Cl35 0.00014 -0.00011 0.00012
Cl36 0.00236 0.00298 0.00273
Rb1 0.00095 0.00045 0.00054
Rb2 0.00012 -0.00007 0.00023
Rb3 0.00013 -0.00034 0.00081
Rb4 -0.00023 -0.00018 -0.00038
Tl1 0.00044 -0.00011 -0.00059
Tl2 -0.00063 -0.00070 -0.00259
Tl3 -0.00009 0.00216 -0.00100
Tl4 0.00001 0.00037 0.00006
V1 -0.00094 -0.00177 -0.00075
V2 -0.00272 0.01096 -0.00095
V3 0.00048 -0.00108 0.00029
V4 -0.00037 0.00110 -0.00176
V5 0.00059 0.00018 0.00090
V6 -0.00036 0.00042 -0.00058
V7 -0.00033 -0.00056 -0.00085
V8 -0.00023 -0.00015 0.00050
V9 0.00064 -0.00030 0.00104
V10 -0.00049 0.00055 -0.00098
V11 0.00012 0.00000 0.00126
V12 -0.00124 0.02979 0.02014
K1 -0.00019 -0.00002 -0.00049
K2 0.00010 0.00042 0.00042
K3 0.00010 0.00050 0.00073
K4 -0.00014 -0.00141 0.00029

Cl9 moved by -0.00473 -0.01423 0.00001; energy -139168.397623
Cl1 0.00077 -0.00091 0.00040
Cl2 -0.00008 -0.00032 0.00018
Cl3 0.00030 0.00191 0.00062
Cl4 0.00020 -0.00026 0.00014
Cl5 -0.00026 -0.00066 0.00026
Cl6 0.00552 -0.00813 0.00012
Cl7 0.00157 -0.00653 -0.00057
Cl8 -0.00004 -0.00049 0.00010
Cl9 -0.00216 0.05293 0.02442
Cl10 -0.00510 0.00048 -0.00107
Cl11 0.00024 0.00310 0.00132
Cl12 0.00046 0.00116 0.00017
Cl13 -0.00045 -0.00092 0.00050
Cl14 -0.00005 -0.00026 -0.00028
Cl15 0.00014 0.00067 -0.00009
Cl16 -0.00010 -0.00110 0.00056
Cl17 -0.00011 0.00014 -0.00020
Cl18 -0.00034 0.00041 0.00010
Cl19 -0.00013 -0.00064 -0.00002
Cl20 -0.00005 -0.00008 -0.00015
Cl21 -0.00020 0.00018 -0.00017
Cl22 0.00008 0.00013 -0.00056
Cl23 0.00056 0.00047 0.00007
Cl24 0.00015 0.00005 -0.00067
Cl25 -0.00036 -0.00010 -0.00015
Cl26 0.00063 -0.00042 0.00027
Cl27 0.00000 -0.00109 -0.00321
Cl28 0.00003 -0.00005 -0.00056
Cl29 0.00012 -0.00032 -0.00004
Cl30 -0.00023 -0.00025 -0.00060
Cl31 -0.00015 -0.00020 -0.00011
Cl32 -0.00014 -0.00029 0.00040
Cl33 -0.00020 0.00005 -0.00072
Cl34 -0.00059 0.00150 -0.00139
Cl35 0.00002 0.00002 -0.00149
Cl36 -0.00317 -0.00322 -0.00250
Rb1 -0.00160 -0.00065 -0.00126
Rb2 0.00000 0.00000 -0.00002
Rb3 0.00021 0.00000 0.00033
Rb4 -0.00023 0.00020 0.00017
Tl1 -0.00009 0.00090 0.00027
Tl2 0.00001 0.00049 0.00157
Tl3 -0.00039 -0.00151 -0.00055
Tl4 -0.00046 -0.00029 0.00067
V1 0.00034 0.00112 -0.00041
V2 0.00260 -0.01159 -0.00055
V3 -0.00038 0.00106 -0.00101
V4 -0.00005 -0.00143 -0.00006
V5 0.00022 0.00059 0.00003
V6 0.00006 -0.00022 0.00059
V7 0.00010 0.00101 -0.00052
V8 0.00004 -0.00044 0.00119
V9 0.00011 0.00033 0.00038
V10 0.00081 -0.00001 0.00232
V11 0.00008 0.00019 0.00060
V12 0.00114 -0.02861 -0.01875
K1 -0.00021 0.00043 -0.00024
K2 0.00034 0.00024 0.00057
K3 0.00014 0.00037 -0.00068
K4 0.00027 0.00079 0.00028

Cl9 moved by 0.00333 0.00541 0.01359; energy -139168.397491
Cl1 0.00014 0.00038 0.00008
Cl2 0.00011 0.00040 0.00027
Cl3 0.00185 -0.00146 -0.00109
Cl4 0.00044 0.00054 -0.00040
Cl5 0.00000 -0.00026 -0.00008
Cl6 -0.00227 0.00144 -0.00254
Cl7 -0.00038 0.00368 0.00070
Cl8 0.00003 0.00021 0.00048
Cl9 -0.00725 -0.04199 -0.05683
Cl10 0.00420 0.00068 0.00072
Cl11 -0.00649 0.00149 0.00140
Cl12 0.00355 -0.00136 0.00308
Cl13 -0.00032 -0.00073 0.00055
Cl14 -0.00010 -0.00046 0.00001
Cl15 0.00009 0.00049 0.00053
Cl16 -0.00006 -0.00075 0.00044
Cl17 -0.00016 -0.00006 0.00009
Cl18 0.00016 -0.00006 0.00063
Cl19 -0.00001 -0.00066 0.00062
Cl20 -0.00023 -0.00044 -0.00018
Cl21 0.00018 0.00034 0.00086
Cl22 0.00002 0.00023 0.00048
Cl23 -0.00291 0.00042 0.00252
Cl24 0.00001 0.00026 0.00025
Cl25 -0.00028 0.00025 -0.00031
Cl26 0.00021 -0.00050 -0.00036
Cl27 -0.00048 0.00299 0.00242
Cl28 -0.00001 -0.00009 -0.00053
Cl29 -0.00012 0.00050 -0.00042
Cl30 0.00039 0.00057 0.00023
Cl31 -0.00001 -0.00066 -0.00020
Cl32 -0.00013 0.00003 -0.00019
Cl33 0.00042 0.00015 0.00018
Cl34 0.00159 0.00049 0.00560
Cl35 0.00026 0.00022 0.00079
Cl36 0.00284 0.00292 0.00110
Rb1 0.00260 0.00009 0.00202
Rb2 0.00007 0.00040 0.00005
Rb3 0.00015 -0.00020 0.00018
Rb4 -0.00023 -0.00037 -0.00106
Tl1 0.00027 -0.00008 -0.00032
Tl2 -0.00057 -0.00168 -0.00261
Tl3 0.00049 0.00192 -0.00028
Tl4 0.00035 0.00026 -0.00113
V1 -0.00051 -0.00082 -0.00034
V2 0.00733 0.00111 0.00841
V3 0.00030 -0.00020 0.00083
V4 -0.00086 0.00013 -0.00113
V5 0.00019 0.00070 -0.00013
V6 -0.00038 -0.00019 -0.00120
V7 -0.00021 0.00037 -0.00094
V8 -0.00036 -0.00075 -0.00038
V9 0.00028 0.00015 0.00087
V10 -0.00130 -0.00082 -0.00114
V11 0.00010 0.00037 0.00042
V12 -0.00294 0.03046 0.03484
K1 -0.00029 -0.00028 0.00008
K2 -0.00004 0.00073 -0.00035
K3 0.00021 0.00061 0.00153
K4 0.00002 -0.00112 0.00084

Cl9 moved by -0.00333 -0.00541 -0.01359; energy -139168.397490
Cl1 0.00058 -0.00037 0.00069
Cl2 -0.00006 -0.00013 0.00043
Cl3 -0.00135 0.00145 0.00197
Cl4 0.00024 0.00008 0.00046
Cl5 0.00037 0.00061 0.00073
Cl6 0.00251 -0.00161 0.00328
Cl7 0.00128 -0.00409 0.00089
Cl8 0.00011 -0.00036 0.00014
Cl9 0.00748 0.03947 0.05563
Cl10 -0.00377 -0.00073 0.00052
Cl11 0.00670 -0.00121 -0.00133
Cl12 -0.00345 0.00196 -0.00248
Cl13 -0.00026 0.00030 -0.00063
Cl14 -0.00013 -0.00012 -0.00066
Cl15 0.00011 -0.00018 -0.00089
Cl16 -0.00040 -0.00011 0.00024
Cl17 -0.00025 0.00045 -0.00077
Cl18 0.00011 -0.00006 -0.00041
Cl19 -0.00027 -0.00031 -0.00046
Cl20 0.00006 0.00011 -0.00098
Cl21 -0.00013 -0.00017 -0.00040
Cl22 0.00010 -0.00011 -0.00089
Cl23 0.00315 -0.00091 -0.00133
Cl24 0.00019 -0.00016 -0.00110
Cl25 -0.00031 0.00009 -0.00042
Cl26 -0.00002 0.00038 0.00006
Cl27 -0.00014 -0.00320 -0.00319
Cl28 0.00007 0.00008 -0.00101
Cl29 0.00013 -0.00007 0.00004
Cl30 -0.00043 -0.00051 -0.00081
Cl31 -0.00016 0.00011 -0.00053
Cl32 -0.00023 -0.00010 0.00071
Cl33 -0.00019 -0.00031 -0.00118
Cl34 -0.00187 -0.00077 -0.00638
Cl35 -0.00010 -0.00030 -0.00216
Cl36 -0.00366 -0.00320 -0.00093
Rb1 -0.00312 -0.00029 -0.00273
Rb2 0.00005 -0.00047 0.00016
Rb3 0.00019 -0.00014 0.00096
Rb4 -0.00022 0.00039 0.00086
Tl1 0.00009 0.00088 -0.00001
Tl2 -0.00005 0.00149 0.00158
Tl3 -0.00102 -0.00136 -0.00118
Tl4 -0.00079 -0.00018 0.00185
V1 -0.00010 0.00015 -0.00082
V2 -0.00759 -0.00158 -0.00992
V3 -0.00020 0.00017 -0.00154
V4 0.00046 -0.00045 -0.00070
V5 0.00061 0.00007 0.00105
V6 0.00008 0.00039 0.00120
V7 -0.00003 0.00007 -0.00043
V8 0.00016 0.00016 0.00207
V9 0.00049 -0.00012 0.00056
V10 0.00161 0.00135 0.00248
V11 0.00010 -0.00018 0.00145
V12 0.00267 -0.02789 -0.03246
K1 -0.00011 0.00069 -0.00081
K2 0.00048 -0.00006 0.00134
K3 0.00010 0.00035 -0.00156
K4 0.00011 0.00050 -0.00027

Cl10 moved by 0.01500 -0.00002 -0.00004; energy -139168.397670
Cl1 0.00046 0.00002 0.00033
Cl2 -0.00053 -0.00069 -0.00005
Cl3 -0.00047 -0.00661 0.00009
Cl4 0.00049 0.00017 0.00002
Cl5 0.00029 -0.00006 0.00037
Cl6 -0.00001 0.00226 0.00084
Cl7 0.00100 -0.00054 0.00086
Cl8 0.00014 -0.00060 0.00035
Cl9 0.00578 0.00367 0.00215
Cl10 -0.04358 -0.00801 -0.01741
Cl11 -0.00036 0.00094 0.00167
Cl12 -0.00073 0.00402 -0.00360
Cl13 -0.00019 -0.00031 -0.00007
Cl14 -0.00016 -0.00031 -0.00030
Cl15 0.00077 0.00040 -0.00019
Cl16 -0.00028 -0.00034 0.00031
Cl17 -0.00024 0.00026 -0.00045
Cl18 0.00026 -0.00139 0.00224
Cl19 -0.00020 -0.00044 0.00018
Cl20 -0.00013 -0.00019 -0.00033
Cl21 -0.00034 0.00098 0.00212
Cl22 0.00083 0.00023 -0.00020
Cl23 0.00498 -0.00122 0.00383
Cl24 0.00023 0.00020 -0.00007
Cl25 -0.00049 0.00014 -0.00032
Cl26 0.00048 -0.00008 -0.00017
Cl27 -0.00027 0.00007 -0.00015
Cl28 -0.00005 -0.00010 -0.00068
Cl29 0.00012 0.00038 -0.00026
Cl30 0.00006 0.00011 -0.00025
Cl31 -0.00037 -0.00022 -0.00052
Cl32 0.00157 0.00249 -0.00124
Cl33 0.00013 -0.00008 -0.00047
Cl34 0.00017 -0.00029 -0.00034
Cl35 0.00004 0.00002 -0.00140
Cl36 0.00007 -0.00007 0.00008
Rb1 0.00107 -0.00054 -0.00069
Rb2 0.00039 0.00023 0.00001
Rb3 0.00002 -0.00011 0.00046
Rb4 0.00007 0.00001 -0.00031
Tl1 -0.00031 -0.00086 -0.00058
Tl2 0.00018 0.00008 0.00036
Tl3 -0.00132 0.00047 -0.00016
Tl4 -0.00020 -0.00006 -0.00008
V1 -0.00025 0.00014 -0.00061
V2 0.01589 0.01555 0.00151
V3 -0.00074 0.00009 -0.00054
V4 0.01361 -0.00896 0.00921
V5 0.00036 0.00038 0.00033
V6 -0.00091 -0.00041 -0.00148
V7 -0.00006 0.00042 -0.00064
V8 -0.00048 -0.00044 0.00090
V9 0.00038 0.00001 0.00114
V10 -0.00005 0.00021 0.00083
V11 0.00039 0.00007 0.00094
V12 -0.00037 -0.00067 -0.00111
K1 0.00002 0.00021 -0.00015
K2 0.00016 0.00045 0.00053
K3 0.00259 -0.00053 0.00290
K4 0.00006 -0.00057 0.00026

Cl10 moved by -0.01500 0.00002 0.00004; energy -139168.397662
Cl1 0.00026 0.00000 0.00044
Cl2 0.00057 0.00098 0.00076
Cl3 0.00099 0.00660 0.00076
Cl4 0.00019 0.00044 0.00003
Cl5 0.00008 0.00040 0.00027
Cl6 0.00019 -0.00232 -0.00008
Cl7 -0.00011 0.00017 0.00071
Cl8 0.00000 0.00046 0.00028
Cl9 -0.00566 -0.00366 -0.00093
Cl10 0.04417 0.00698 0.01881
Cl11 0.00057 -0.00066 -0.00159
Cl12 0.00090 -0.00347 0.00428
Cl13 -0.00038 -0.00012 -0.00001
Cl14 -0.00008 -0.00026 -0.00035
Cl15 -0.00057 -0.00009 -0.00018
Cl16 -0.00018 -0.00052 0.00037
Cl17 -0.00017 0.00013 -0.00023
Cl18 0.00003 0.00127 -0.00202
Cl19 -0.00009 -0.00054 -0.00001
Cl20 -0.00004 -0.00015 -0.00082
Cl21 0.00041 -0.00080 -0.00164
Cl22 -0.00071 -0.00010 -0.00022
Cl23 -0.00492 0.00078 -0.00273
Cl24 -0.00003 -0.00010 -0.00078
Cl25 -0.00011 0.00020 -0.00041
Cl26 -0.00029 -0.00005 -0.00013
Cl27 -0.00034 -0.00033 -0.00065
Cl28 0.00011 0.00009 -0.00085
Cl29 -0.00011 0.00004 -0.00011
Cl30 -0.00010 -0.00004 -0.00034
Cl31 0.00020 -0.00032 -0.00021
Cl32 -0.00196 -0.00261 0.00180
Cl33 0.00010 -0.00008 -0.00052
Cl34 -0.00048 -0.00002 -0.00056
Cl35 0.00012 -0.00010 0.00002
Cl36 -0.00091 -0.00023 0.00009
Rb1 -0.00188 0.00043 0.00010
Rb2 -0.00026 -0.00030 0.00020
Rb3 0.00032 -0.00023 0.00067
Rb4 -0.00052 0.00001 0.00011
Tl1 0.00066 0.00167 0.00027
Tl2 -0.00075 -0.00032 -0.00145
Tl3 0.00080 0.00009 -0.00127
Tl4 -0.00025 0.00014 0.00081
V1 -0.00036 -0.00081 -0.00055
V2 -0.01609 -0.01546 -0.00296
V3 0.00085 -0.00011 -0.00017
V4 -0.01417 0.00897 -0.01149
V5 0.00045 0.00040 0.00059
V6 0.00060 0.00061 0.00150
V7 -0.00018 0.00003 -0.00074
V8 0.00028 -0.00014 0.00079
V9 0.00038 0.00002 0.00028
V10 0.00037 0.00032 0.00050
V11 -0.00019 0.00012 0.00093
V12 0.00054 0.00077 0.00121
K1 -0.00042 0.00019 -0.00058
K2 0.00027 0.00022 0.00046
K3 -0.00223 0.00145 -0.00279
K4 0.00007 -0.00006 0.00031

Cl10 moved by 0.00473 0.01423 -0.00001; energy -139168.397264
Cl1 0.00029 0.00076 0.00048
Cl2 -0.00150 0.00638 0.00255
Cl3 -0.00393 0.00747 -0.00073
Cl4 0.00037 0.00071 -0.00008
Cl5 0.00001 0.00144 0.00023
Cl6 0.00245 0.00326 0.00173
Cl7 0.00029 -0.00017 0.00089
Cl8 -0.00007 0.00018 0.00055
Cl9 0.00404 -0.00016 0.00176
Cl10 -0.02155 -0.09629 0.01320
Cl11 0.00088 0.00117 0.00418
Cl12 0.00262 0.00538 -0.00635
Cl13 -0.00026 0.00013 0.00001
Cl14 -0.00018 -0.00026 -0.00037
Cl15 0.00012 -0.00037 -0.00018
Cl16 -0.00003 0.00020 0.00030
Cl17 -0.00018 0.00058 -0.00077
Cl18 -0.00110 -0.00112 -0.00115
Cl19 -0.00001 -0.00048 0.00048
Cl20 -0.00010 -0.00024 -0.00083
Cl21 0.00072 -0.00154 0.00204
Cl22 0.00000 -0.00020 0.00033
Cl23 0.00112 -0.00210 0.00192
Cl24 0.00010 0.00000 -0.00037
Cl25 -0.00037 0.00031 -0.00074
Cl26 0.00017 -0.00019 -0.00043
Cl27 -0.00017 0.00017 0.00012
Cl28 0.00004 0.00005 -0.00114
Cl29 0.00018 0.00084 -0.00054
Cl30 0.00005 0.00021 -0.00021
Cl31 -0.00011 -0.00046 -0.00088
Cl32 0.00351 0.00379 -0.00221
Cl33 0.00007 -0.00009 -0.00024
Cl34 0.00017 -0.00045 0.00000
Cl35 0.00009 -0.00007 -0.00017
Cl36 -0.00017 -0.00003 0.00049
Rb1 -0.00122 0.00166 -0.00016
Rb2 0.00020 -0.00105 0.00061
Rb3 0.00014 -0.00031 0.00085
Rb4 -0.00018 0.00006 0.00019
Tl1 -0.00110 -0.00071 -0.00158
Tl2 0.00096 0.00117 -0.00230
Tl3 -0.00112 -0.00008 -0.00004
Tl4 -0.00025 0.00024 -0.00057
V1 0.00062 -0.00128 -0.00060
V2 0.02023 0.05246 0.00259
V3 -0.00099 -0.00055 -0.00024
V4 -0.00470 0.02015 -0.01399
V5 0.00032 0.00005 0.00053
V6 -0.00008 0.00091 -0.00007
V7 -0.00018 -0.00086 -0.00173
V8 -0.00011 -0.00015 0.00057
V9 0.00027 -0.00006 0.00206
V10 -0.00002 0.00021 0.00007
V11 0.00033 -0.00004 0.00147
V12 -0.00118 -0.00011 -0.00149
K1 0.00005 -0.00074 -0.00094
K2 0.00016 0.00044 0.00040
K3 0.00039 0.00127 0.00010
K4 -0.00012 -0.00155 0.00037

Cl10 moved by -0.00473 -0.01423 0.00001; energy -139168.397284
Cl1 0.00043 -0.00074 0.00029
Cl2 0.00161 -0.00633 -0.00192
Cl3 0.00434 -0.00736 0.00157
Cl4 0.00031 -0.00009 0.00013
Cl5 0.00036 -0.00111 0.00041
Cl6 -0.00222 -0.00328 -0.00093
Cl7 0.00059 -0.00018 0.00067
Cl8 0.00021 -0.00032 0.00007
Cl9 -0.00405 0.00003 -0.00058
Cl10 0.02052 0.09228 -0.01214
Cl11 -0.00067 -0.00089 -0.00406
Cl12 -0.00239 -0.00475 0.00690
Cl13 -0.00031 -0.00057 -0.00009
Cl14 -0.00006 -0.00032 -0.00028
Cl15 0.00008 0.00068 -0.00018
Cl16 -0.00043 -0.00107 0.00039
Cl17 -0.00024 -0.00020 0.00009
Cl18 0.00138 0.00097 0.00137
Cl19 -0.00027 -0.00049 -0.00033
Cl20 -0.00007 -0.00009 -0.00032
Cl21 -0.00067 0.00173 -0.00156
Cl22 0.00011 0.00033 -0.00074
Cl23 -0.00092 0.00162 -0.00071
Cl24 0.00010 0.00011 -0.00048
Cl25 -0.00022 0.00003 0.00002
Cl26 0.00002 0.00006 0.00013
Cl27 -0.00043 -0.00043 -0.00091
Cl28 0.00002 -0.00007 -0.00039
Cl29 -0.00017 -0.00043 0.00017
Cl30 -0.00009 -0.00015 -0.00037
Cl31 -0.00006 -0.00008 0.00016
Cl32 -0.00400 -0.00398 0.00282
Cl33 0.00016 -0.00007 -0.00076
Cl34 -0.00048 0.00014 -0.00091
Cl35 0.00007 -0.00002 -0.00119
Cl36 -0.00067 -0.00028 -0.00032
Rb1 0.00060 -0.00184 -0.00056
Rb2 -0.00007 0.00098 -0.00039
Rb3 0.00020 -0.00003 0.00028
Rb4 -0.00028 -0.00003 -0.00040
Tl1 0.00148 0.00151 0.00128
Tl2 -0.00160 -0.00140 0.00127
Tl3 0.00060 0.00065 -0.00139
Tl4 -0.00020 -0.00016 0.00129
V1 -0.00124 0.00061 -0.00057
V2 -0.01875 -0.04890 -0.00360
V3 0.00111 0.00052 -0.00047
V4 0.00405 -0.02037 0.01185
V5 0.00049 0.00072 0.00040
V6 -0.00023 -0.00071 0.00006
V7 -0.00006 0.00131 0.00038
V8 -0.00008 -0.00044 0.00111
V9 0.00049 0.00009 -0.00066
V10 0.00034 0.00032 0.00126
V11 -0.00013 0.00023 0.00040
V12 0.00132 0.00023 0.00157
K1 -0.00044 0.00115 0.00020
K2 0.00028 0.00023 0.00060
K3 -0.00009 -0.00029 -0.00013
K4 0.00025 0.00092 0.00019

Cl10 moved by 0.00333 0.00541 0.01359; energy -139168.397581
Cl1 0.00028 0.00020 0.00003
Cl2 -0.00089 0.00351 0.00058
Cl3 -0.00213 0.00201 -0.00286
Cl4 0.00040 0.00018 -0.00026
Cl5 0.00004 0.00047 0.00006
Cl6 0.00159 0.00266 -0.00044
Cl7 0.00051 -0.00015 -0.00002
Cl8 0.00001 0.00047 0.00020
Cl9 0.00377 0.00133 0.00046
Cl10 -0.02885 -0.01986 -0.04652
Cl11 0.00248 0.00513 0.00510
Cl12 -0.00276 -0.00420 0.00014
Cl13 -0.00013 -0.00026 0.00008
Cl14 -0.00013 -0.00023 0.00001
Cl15 0.00022 -0.00024 0.00032
Cl16 -0.00018 -0.00023 0.00029
Cl17 -0.00015 -0.00007 -0.00001
Cl18 0.00157 -0.00235 0.00140
Cl19 0.00004 -0.00033 0.00045
Cl20 -0.00008 -0.00021 0.00009
Cl21 0.00189 0.00017 0.00585
Cl22 -0.00022 0.00043 0.00057
Cl23 0.00340 -0.00069 0.00114
Cl24 0.00022 0.00018 0.00033
Cl25 -0.00037 -0.00005 -0.00011
Cl26 0.00034 -0.00040 -0.00013
Cl27 -0.00005 0.00032 0.00023
Cl28 -0.00011 -0.00025 -0.00035
Cl29 -0.00003 0.00021 -0.00018
Cl30 0.00012 0.00011 0.00011
Cl31 -0.00029 -0.00080 0.00047
Cl32 -0.00021 -0.00002 -0.00075
Cl33 0.00000 0.00024 0.00011
Cl34 0.00012 -0.00005 0.00018
Cl35 0.00003 0.00009 0.00050
Cl36 -0.00004 0.00018 0.00030
Rb1 -0.00100 0.00057 0.00117
Rb2 0.00018 0.00022 0.00041
Rb3 0.00010 0.00009 0.00013
Rb4 -0.00001 0.00031 -0.00090
Tl1 -0.00055 -0.00112 0.00016
Tl2 0.00074 -0.00053 -0.00001
Tl3 -0.00070 0.00074 0.00048
Tl4 -0.00024 -0.00030 -0.00141
V1 0.00016 -0.00044 0.00005
V2 0.01094 0.02287 0.01042
V3 0.00005 0.00008 0.00001
V4 0.00951 -0.00880 0.02066
V5 0.00024 0.00036 0.00001
V6 -0.00141 0.00010 -0.00104
V7 -0.00026 -0.00010 -0.00086
V8 -0.00021 -0.00051 -0.00024
V9 0.00055 0.00066 0.00064
V10 -0.00006 -0.00008 -0.00029
V11 -0.00001 0.00047 0.00008
V12 -0.00150 -0.00081 -0.00069
K1 0.00013 -0.00042 -0.00049
K2 0.00027 0.00022 -0.00004
K3 0.00273 -0.00044 0.00392
K4 -0.00010 -0.00068 0.00044

Cl10 moved by -0.00333 -0.00541 -0.01359; energy -139168.397564
Cl1 0.00043 -0.00018 0.00074
Cl2 0.00097 -0.00330 0.00013
Cl3 0.00264 -0.00212 0.00371
Cl4 0.00028 0.00043 0.00031
Cl5 0.00033 -0.00013 0.00059
Cl6 -0.00139 -0.00272 0.00118
Cl7 0.00037 -0.00021 0.00159
Cl8 0.00013 -0.00061 0.00043
Cl9 -0.00378 -0.00142 0.00070
Cl10 0.02914 0.01814 0.04833
Cl11 -0.00219 -0.00468 -0.00487
Cl12 0.00294 0.00471 0.00059
Cl13 -0.00045 -0.00017 -0.00016
Cl14 -0.00011 -0.00035 -0.00066
Cl15 -0.00002 0.00055 -0.00069
Cl16 -0.00027 -0.00063 0.00040
Cl17 -0.00026 0.00046 -0.00067
Cl18 -0.00130 0.00225 -0.00118
Cl19 -0.00033 -0.00064 -0.00029
Cl20 -0.00010 -0.00013 -0.00124
Cl21 -0.00190 0.00002 -0.00557
Cl22 0.00034 -0.00030 -0.00098
Cl23 -0.00323 0.00023 0.00007
Cl24 -0.00002 -0.00007 -0.00118
Cl25 -0.00022 0.00039 -0.00062
Cl26 -0.00015 0.00027 -0.00018
Cl27 -0.00055 -0.00057 -0.00104
Cl28 0.00017 0.00024 -0.00118
Cl29 0.00004 0.00021 -0.00020
Cl30 -0.00016 -0.00005 -0.00070
Cl31 0.00011 0.00025 -0.00118
Cl32 -0.00014 -0.00002 0.00127
Cl33 0.00023 -0.00040 -0.00110
Cl34 -0.00043 -0.00026 -0.00109
Cl35 0.00014 -0.00018 -0.00186
Cl36 -0.00080 -0.00049 -0.00014
Rb1 0.00033 -0.00074 -0.00186
Rb2 -0.00005 -0.00029 -0.00020
Rb3 0.00024 -0.00043 0.00101
Rb4 -0.00045 -0.00029 0.00070
Tl1 0.00091 0.00192 -0.00049
Tl2 -0.00133 0.00030 -0.00108
Tl3 0.00018 -0.00018 -0.00192
Tl4 -0.00021 0.00038 0.00212
V1 -0.00077 -0.00023 -0.00122
V2 -0.01080 -0.02232 -0.01195
V3 0.00004 -0.00011 -0.00071
V4 -0.01040 0.00921 -0.02322
V5 0.00056 0.00042 0.00091
V6 0.00112 0.00009 0.00103
V7 0.00002 0.00054 -0.00052
V8 0.00002 -0.00008 0.00193
V9 0.00021 -0.00063 0.00079
V10 0.00039 0.00061 0.00163
V11 0.00021 -0.00028 0.00179
V12 0.00163 0.00092 0.00080
K1 -0.00052 0.00082 -0.00023
K2 0.00017 0.00045 0.00103
K3 -0.00226 0.00129 -0.00374
K4 0.00023 0.00005 0.00012

Cl11 moved by 0.01500 -0.00002 -0.00004; energy -139168.397436
Cl1 0.00027 -0.00002 0.00043
Cl2 -0.00002 0.00025 0.00037
Cl3 0.00132 -0.00064 0.00497
Cl4 0.00044 0.00023 0.00007
Cl5 0.00033 0.00022 0.00023
Cl6 -0.00060 0.00252 -0.00311
Cl7 0.00046 -0.00037 0.00075
Cl8 0.00009 -0.00006 0.00029
Cl9 0.00573 -0.00206 -0.00737
Cl10 -0.00021 0.00094 0.00291
Cl11 -0.07513 -0.02001 0.02083
Cl12 -0.00154 0.00019 0.00065
Cl13 -0.00025 -0.00017 -0.00012
Cl14 -0.00025 -0.00036 -0.00043
Cl15 0.00008 0.00001 -0.00027
Cl16 -0.00022 -0.00029 0.00016
Cl17 -0.00031 0.00023 -0.00041
Cl18 0.00029 -0.00005 0.00030
Cl19 -0.00022 -0.00040 0.00001
Cl20 -0.00036 -0.00026 -0.00050
Cl21 0.00003 0.00018 0.00038
Cl22 -0.00001 0.00007 -0.00028
Cl23 0.00060 -0.00021 0.00047
Cl24 -0.00008 0.00002 -0.00039
Cl25 -0.00042 0.00046 -0.00032
Cl26 0.00041 -0.00020 -0.00013
Cl27 0.00066 0.00243 0.00194
Cl28 0.00015 0.00023 -0.00097
Cl29 -0.00006 0.00030 -0.00017
Cl30 0.00044 0.00017 -0.00010
Cl31 0.00176 0.00323 -0.00217
Cl32 -0.00007 0.00012 0.00038
Cl33 0.00489 -0.00196 -0.00478
Cl34 0.00464 -0.00069 0.00257
Cl35 0.00058 -0.00008 -0.00045
Cl36 0.00363 0.00182 0.00019
Rb1 -0.00311 -0.00044 -0.00078
Rb2 0.00022 0.00015 0.00004
Rb3 0.00012 -0.00016 0.00055
Rb4 -0.00021 -0.00024 -0.00039
Tl1 0.00012 0.00029 -0.00018
Tl2 -0.00003 -0.00008 -0.00050
Tl3 -0.00074 0.00002 0.00011
Tl4 0.00117 0.00028 0.00209
V1 -0.00023 -0.00030 -0.00057
V2 0.01005 0.00047 -0.00794
V3 -0.00014 0.00006 -0.00039
V4 -0.00030 -0.00062 -0.00175
V5 0.00052 0.00038 0.00054
V6 -0.00023 0.00008 0.00006
V7 -0.00016 0.00011 -0.00068
V8 -0.00015 0.00050 0.00130
V9 -0.00005 -0.00077 0.00037
V10 -0.00215 -0.00027 -0.00100
V11 0.00074 -0.00027 0.00147
V12 0.04630 0.01464 -0.00845
K1 -0.00003 0.00099 -0.00038
K2 -0.00030 0.00044 0.00036
K3 0.00151 -0.00012 -0.00018
K4 -0.00001 -0.00099 0.00039

Cl11 moved by -0.01500 0.00002 0.00004; energy -139168.397449
Cl1 0.00044 0.00003 0.00033
Cl2 0.00007 0.00002 0.00033
Cl3 -0.00084 0.00064 -0.00420
Cl4 0.00024 0.00039 -0.00002
Cl5 0.00004 0.00012 0.00040
Cl6 0.00074 -0.00263 0.00391
Cl7 0.00042 0.00001 0.00082
Cl8 0.00004 -0.00008 0.00034
Cl9 -0.00566 0.00191 0.00841
Cl10 0.00072 -0.00098 -0.00168
Cl11 0.07209 0.01888 -0.02035
Cl12 0.00174 0.00036 0.00004
Cl13 -0.00033 -0.00027 0.00005
Cl14 0.00002 -0.00022 -0.00022
Cl15 0.00012 0.00029 -0.00009
Cl16 -0.00024 -0.00057 0.00053
Cl17 -0.00010 0.00016 -0.00027
Cl18 -0.00001 -0.00008 -0.00008
Cl19 -0.00006 -0.00058 0.00016
Cl20 0.00020 -0.00007 -0.00065
Cl21 0.00002 -0.00001 0.00008
Cl22 0.00012 0.00006 -0.00013
Cl23 -0.00041 -0.00027 0.00073
Cl24 0.00028 0.00008 -0.00046
Cl25 -0.00017 -0.00012 -0.00041
Cl26 -0.00022 0.00007 -0.00017
Cl27 -0.00129 -0.00268 -0.00273
Cl28 -0.00009 -0.00024 -0.00056
Cl29 0.00007 0.00012 -0.00021
Cl30 -0.00048 -0.00010 -0.00048
Cl31 -0.00194 -0.00384 0.00148
Cl32 -0.00030 -0.00019 0.00014
Cl33 -0.00477 0.00186 0.00393
Cl34 -0.00486 0.00037 -0.00344
Cl35 -0.00043 -0.00001 -0.00091
Cl36 -0.00442 -0.00209 -0.00002
Rb1 0.00249 0.00029 0.00008
Rb2 -0.00009 -0.00022 0.00017
Rb3 0.00022 -0.00019 0.00058
Rb4 -0.00025 0.00026 0.00019
Tl1 0.00024 0.00050 -0.00014
Tl2 -0.00059 -0.00014 -0.00055
Tl3 0.00023 0.00054 -0.00154
Tl4 -0.00165 -0.00020 -0.00139
V1 -0.00038 -0.00037 -0.00059
V2 -0.01049 -0.00092 0.00665
V3 0.00024 -0.00008 -0.00032
V4 -0.00012 0.00031 -0.00007
V5 0.00028 0.00039 0.00039
V6 -0.00007 0.00012 -0.00006
V7 -0.00007 0.00033 -0.00069
V8 -0.00004 -0.00110 0.00038
V9 0.00082 0.00081 0.00106
V10 0.00249 0.00079 0.00232
V11 -0.00055 0.00046 0.00040
V12 -0.04276 -0.01308 0.00794
K1 -0.00039 -0.00055 -0.00035
K2 0.00074 0.00024 0.00062
K3 -0.00120 0.00107 0.00016
K4 0.00014 0.00037 0.00018

Cl11 moved by 0.00473 0.01423 -0.00001; energy -139168.397633
Cl1 0.00022 0.00042 0.00032
Cl2 -0.00005 0.00042 0.00042
Cl3 0.00018 -0.00104 0.00018
Cl4 0.00027 0.00082 0.00005
Cl5 0.00026 0.00036 0.00014
Cl6 0.00459 0.00500 -0.00778
Cl7 0.00036 0.00001 0.00090
Cl8 0.00008 0.00002 0.00026
Cl9 -0.00217 -0.00233 0.00116
Cl10 0.00086 0.00105 0.00592
Cl11 -0.04231 -0.03699 0.01216
Cl12 -0.00053 -0.00121 0.00061
Cl13 -0.00030 -0.00020 -0.00022
Cl14 -0.00021 -0.00048 -0.00053
Cl15 0.00010 0.00009 -0.00012
Cl16 -0.00014 -0.00022 -0.00015
Cl17 -0.00028 0.00033 -0.00053
Cl18 0.00028 -0.00016 0.00018
Cl19 -0.00015 -0.00053 0.00007
Cl20 -0.00025 -0.00018 -0.00130
Cl21 0.00010 0.00007 0.00053
Cl22 0.00008 0.00000 -0.00006
Cl23 0.00026 -0.00032 0.00083
Cl24 0.00006 -0.00007 -0.00017
Cl25 -0.00031 0.00072 -0.00037
Cl26 0.00008 0.00020 -0.00011
Cl27 0.00339 0.00281 0.00210
Cl28 0.00022 0.00037 -0.00106
Cl29 0.00012 0.00100 -0.00010
Cl30 0.00028 0.00022 0.00002
Cl31 0.00313 0.00413 -0.00286
Cl32 0.00000 0.00029 0.00043
Cl33 0.00049 -0.00121 -0.00071
Cl34 0.00010 -0.00180 0.00073
Cl35 0.00027 -0.00013 -0.00022
Cl36 0.00255 -0.00037 0.00016
Rb1 -0.00196 0.00022 -0.00067
Rb2 0.00017 0.00000 0.00039
Rb3 0.00018 -0.00050 0.00057
Rb4 -0.00022 -0.00041 -0.00049
Tl1 0.00008 0.00012 -0.00029
Tl2 -0.00003 -0.00017 -0.00101
Tl3 -0.00065 0.00078 -0.00007
Tl4 0.00034 0.00120 0.00161
V1 -0.00014 -0.00074 -0.00056
V2 0.00363 0.00857 -0.00541
V3 -0.00001 -0.00067 -0.00042
V4 -0.00062 0.00073 -0.00158
V5 0.00045 0.00050 0.00111
V6 -0.00026 0.00016 -0.00032
V7 -0.00019 0.00001 -0.00058
V8 -0.00016 0.00000 0.00062
V9 -0.00004 -0.00139 0.00032
V10 -0.00129 0.00090 -0.00051
V11 0.00044 -0.00052 0.00182
V12 0.02845 0.01887 -0.00579
K1 -0.00038 0.00189 -0.00060
K2 -0.00004 0.00062 0.00061
K3 0.00085 0.00003 0.00001
K4 -0.00023 -0.00137 0.00033

Cl11 moved by -0.00473 -0.01423 0.00001; energy -139168.397632
Cl1 0.00050 -0.00041 0.00044
Cl2 0.00010 -0.00015 0.00028
Cl3 0.00034 0.00101 0.00071
Cl4 0.00041 -0.00021 0.00000
Cl5 0.00011 -0.00002 0.00050
Cl6 -0.00428 -0.00496 0.00836
Cl7 0.00053 -0.00037 0.00067
Cl8 0.00006 -0.00016 0.00036
Cl9 0.00207 0.00225 0.00007
Cl10 -0.00039 -0.00112 -0.00481
Cl11 0.04106 0.03697 -0.01188
Cl12 0.00073 0.00175 0.00007
Cl13 -0.00027 -0.00024 0.00014
Cl14 -0.00002 -0.00010 -0.00012
Cl15 0.00010 0.00022 -0.00024
Cl16 -0.00032 -0.00064 0.00083
Cl17 -0.00013 0.00005 -0.00015
Cl18 0.00000 0.00003 0.00004
Cl19 -0.00014 -0.00044 0.00009
Cl20 0.00008 -0.00015 0.00015
Cl21 -0.00005 0.00011 -0.00008
Cl22 0.00003 0.00012 -0.00035
Cl23 -0.00008 -0.00016 0.00037
Cl24 0.00014 0.00018 -0.00069
Cl25 -0.00028 -0.00039 -0.00036
Cl26 0.00011 -0.00033 -0.00020
Cl27 -0.00390 -0.00301 -0.00286
Cl28 -0.00015 -0.00039 -0.00046
Cl29 -0.00011 -0.00058 -0.00028
Cl30 -0.00032 -0.00016 -0.00061
Cl31 -0.00342 -0.00482 0.00224
Cl32 -0.00037 -0.00036 0.00009
Cl33 -0.00024 0.00105 -0.00031
Cl34 -0.00045 0.00149 -0.00165
Cl35 -0.00011 0.00004 -0.00114
Cl36 -0.00337 0.00005 0.00001
Rb1 0.00135 -0.00040 -0.00003
Rb2 -0.00004 -0.00007 -0.00018
Rb3 0.00016 0.00016 0.00057
Rb4 -0.00023 0.00043 0.00029
Tl1 0.00028 0.00068 -0.00003
Tl2 -0.00060 -0.00005 -0.00003
Tl3 0.00013 -0.00021 -0.00137
Tl4 -0.00080 -0.00115 -0.00092
V1 -0.00048 0.00007 -0.00060
V2 -0.00401 -0.00910 0.00413
V3 0.00012 0.00065 -0.00028
V4 0.00021 -0.00106 -0.00024
V5 0.00036 0.00027 -0.00019
V6 -0.00003 0.00004 0.00033
V7 -0.00005 0.00043 -0.00079
V8 -0.00003 -0.00058 0.00106
V9 0.00080 0.00144 0.00111
V10 0.00162 -0.00037 0.00185
V11 -0.00025 0.00072 0.00004
V12 -0.02676 -0.01836 0.00563
K1 -0.00009 -0.00136 -0.00014
K2 0.00048 0.00004 0.00038
K3 -0.00051 0.00082 -0.00004
K4 0.00036 0.00074 0.00023

Cl11 moved by 0.00333 0.00541 0.01359; energy -139168.397497
Cl1 0.00039 -0.00013 0.00027
Cl2 0.00004 0.00047 0.00067
Cl3 0.00365 -0.00149 0.00387
Cl4 0.00034 0.00049 -0.00021
Cl5 0.00027 -0.00028 0.00045
Cl6 -0.00298 -0.00364 -0.00037
Cl7 0.00034 0.00014 0.00076
Cl8 0.00010 0.00000 0.00071
Cl9 -0.00732 -0.00001 0.00267
Cl10 0.00191 0.00388 0.00608
Cl11 -0.00500 -0.01067 -0.06749
Cl12 -0.00023 0.00007 0.00464
Cl13 -0.00016 -0.00060 0.00033
Cl14 -0.00046 -0.00121 0.00011
Cl15 -0.00005 0.00063 0.00059
Cl16 -0.00034 -0.00076 0.00086
Cl17 -0.00029 -0.00023 0.00004
Cl18 0.00054 0.00002 0.00100
Cl19 0.00111 -0.00203 0.00243
Cl20 -0.00014 -0.00086 -0.00039
Cl21 0.00026 0.00081 0.00142
Cl22 -0.00061 0.00065 0.00111
Cl23 0.00043 0.00018 0.00141
Cl24 -0.00021 0.00093 0.00021
Cl25 -0.00032 0.00025 -0.00055
Cl26 0.00004 -0.00009 -0.00050
Cl27 0.00355 0.00296 0.00027
Cl28 -0.00003 -0.00007 -0.00078
Cl29 -0.00005 0.00052 -0.00050
Cl30 0.00020 0.00048 -0.00023
Cl31 -0.00017 -0.00033 -0.00137
Cl32 0.00000 0.00021 -0.00002
Cl33 -0.00330 0.00079 0.00133
Cl34 0.00305 -0.00047 -0.00018
Cl35 0.00020 0.00024 0.00017
Cl36 0.00109 -0.00007 -0.00206
Rb1 -0.00128 -0.00028 0.00090
Rb2 0.00007 0.00077 -0.00056
Rb3 0.00013 -0.00028 0.00044
Rb4 -0.00031 -0.00055 -0.00095
Tl1 0.00008 0.00003 -0.00101
Tl2 0.00035 -0.00108 -0.00191
Tl3 0.00027 0.00102 -0.00151
Tl4 0.00065 0.00159 0.00228
V1 -0.00029 -0.00038 -0.00065
V2 -0.00305 0.00134 0.03709
V3 0.00006 -0.00020 0.00025
V4 -0.00177 -0.00080 -0.00336
V5 0.00034 0.00135 -0.00024
V6 -0.00046 -0.00074 -0.00150
V7 -0.00040 0.00078 -0.00188
V8 0.00003 -0.00115 -0.00007
V9 0.00042 -0.00006 0.00107
V10 -0.00041 -0.00018 0.00103
V11 0.00044 0.00064 0.00102
V12 0.00862 0.00586 0.00875
K1 -0.00013 0.00066 0.00126
K2 0.00010 0.00081 0.00015
K3 0.00048 0.00042 0.00166
K4 0.00016 -0.00043 0.00097

Cl11 moved by -0.00333 -0.00541 -0.01359; energy -139168.397481
Cl1 0.00033 0.00014 0.00050
Cl2 0.00001 -0.00021 0.00003
Cl3 -0.00319 0.00151 -0.00304
Cl4 0.00035 0.00013 0.00026
Cl5 0.00010 0.00062 0.00019
Cl6 0.00313 0.00350 0.00124
Cl7 0.00054 -0.00050 0.00082
Cl8 0.00003 -0.00015 -0.00008
Cl9 0.00732 -0.00009 -0.00146
Cl10 -0.00145 -0.00402 -0.00498
Cl11 0.00475 0.01081 0.07052
Cl12 0.00045 0.00050 -0.00402
Cl13 -0.00042 0.00016 -0.00040
Cl14 0.00022 0.00061 -0.00076
Cl15 0.00025 -0.00032 -0.00095
Cl16 -0.00012 -0.00010 -0.00016
Cl17 -0.00013 0.00061 -0.00073
Cl18 -0.00026 -0.00015 -0.00078
Cl19 -0.00136 0.00102 -0.00222
Cl20 -0.00002 0.00051 -0.00077
Cl21 -0.00021 -0.00063 -0.00096
Cl22 0.00070 -0.00051 -0.00150
Cl23 -0.00025 -0.00066 -0.00021
Cl24 0.00041 -0.00081 -0.00106
Cl25 -0.00027 0.00009 -0.00019
Cl26 0.00015 -0.00004 0.00020
Cl27 -0.00406 -0.00314 -0.00108
Cl28 0.00009 0.00006 -0.00076
Cl29 0.00006 -0.00010 0.00012
Cl30 -0.00024 -0.00042 -0.00036
Cl31 0.00001 -0.00019 0.00064
Cl32 -0.00037 -0.00028 0.00055
Cl33 0.00347 -0.00095 -0.00233
Cl34 -0.00332 0.00016 -0.00075
Cl35 -0.00003 -0.00033 -0.00154
Cl36 -0.00196 -0.00025 0.00221
Rb1 0.00065 0.00011 -0.00161
Rb2 0.00005 -0.00085 0.00077
Rb3 0.00021 -0.00007 0.00070
Rb4 -0.00015 0.00056 0.00075
Tl1 0.00028 0.00077 0.00067
Tl2 -0.00099 0.00088 0.00086
Tl3 -0.00079 -0.00046 0.00006
Tl4 -0.00105 -0.00146 -0.00124
V1 -0.00033 -0.00029 -0.00052
V2 0.00314 -0.00159 -0.04183
V3 0.00004 0.00018 -0.00096
V4 0.00137 0.00048 0.00153
V5 0.00047 -0.00056 0.00116
V6 0.00017 0.00093 0.00149
V7 0.00016 -0.00033 0.00049
V8 -0.00021 0.00056 0.00177
V9 0.00034 0.00008 0.00035
V10 0.00074 0.00072 0.00034
V11 -0.00024 -0.00045 0.00086
V12 -0.00849 -0.00578 -0.00864
K1 -0.00027 -0.00024 -0.00198
K2 0.00034 -0.00014 0.00085
K3 -0.00016 0.00051 -0.00168
K4 -0.00003 -0.00019 -0.00040

Cl12 moved by 0.01500 -0.00002 -0.00004; energy -139168.397464
Cl1 0.00049 -0.00001 0.00034
Cl2 -0.00028 0.00024 0.00059
Cl3 0.00627 -0.00265 -0.00793
Cl4 0.00043 0.00039 0.00015
Cl5 0.00134 0.00214 0.00087
Cl6 -0.00036 0.00041 0.00203
Cl7 0.00072 -0.00009 0.00095
Cl8 0.00035 -0.00060 0.00025
Cl9 0.00074 -0.00068 0.00454
Cl10 -0.00054 0.00291 -0.00351
Cl11 -0.00153 0.00003 0.00010
Cl12 -0.07028 -0.01544 0.02011
Cl13 -0.00007 0.00016 -0.00060
Cl14 -0.00024 -0.00023 -0.00032
Cl15 0.00452 -0.00206 -0.00390
Cl16 -0.00036 0.00009 0.00021
Cl17 -0.00073 0.00100 -0.00165
Cl18 0.00656 -0.00106 0.00233
Cl19 -0.00026 -0.00014 -0.00001
Cl20 -0.00012 -0.00007 -0.00073
Cl21 0.00124 0.00320 0.00235
Cl22 0.00061 0.00022 -0.00005
Cl23 0.00426 0.00120 0.00065
Cl24 0.00060 0.00007 -0.00019
Cl25 -0.00037 0.00018 -0.00043
Cl26 0.00018 -0.00006 -0.00016
Cl27 -0.00031 -0.00006 -0.00025
Cl28 -0.00005 -0.00012 -0.00066
Cl29 0.00002 0.00023 -0.00017
Cl30 -0.00003 0.00001 -0.00039
Cl31 -0.00015 -0.00022 -0.00053
Cl32 -0.00004 0.00015 0.00015
Cl33 0.00015 -0.00015 -0.00055
Cl34 -0.00011 -0.00016 -0.00029
Cl35 -0.00009 -0.00002 -0.00085
Cl36 0.00008 -0.00017 0.00009
Rb1 -0.00108 -0.00023 0.00027
Rb2 0.00153 -0.00048 0.00014
Rb3 -0.00009 -0.00016 0.00065
Rb4 0.00036 0.00012 -0.00063
Tl1 0.00005 -0.00053 0.00000
Tl2 0.00074 0.00041 -0.00066
Tl3 0.00033 0.00051 0.00039
Tl4 -0.00020 -0.00014 0.00024
V1 -0.00064 -0.00081 -0.00081
V2 0.01061 0.00073 -0.00610
V3 -0.00017 -0.00003 -0.00037
V4 0.03613 0.01144 -0.00856
V5 0.00045 -0.00002 0.00075
V6 -0.00242 -0.00039 -0.00156
V7 -0.00004 -0.00029 -0.00045
V8 -0.00021 0.00039 0.00123
V9 0.00036 -0.00005 0.00077
V10 0.00012 0.00027 0.00070
V11 0.00050 -0.00010 0.00120
V12 0.00023 -0.00025 -0.00060
K1 -0.00006 0.00059 -0.00002
K2 0.00014 0.00033 0.00059
K3 0.00055 0.00046 0.00021
K4 0.00009 -0.00051 0.00010

Cl12 moved by -0.01500 0.00002 0.00004; energy -139168.397447
Cl1 0.00023 0.00002 0.00043
Cl2 0.00033 0.00003 0.00011
Cl3 -0.00586 0.00267 0.00894
Cl4 0.00026 0.00023 -0.00009
Cl5 -0.00094 -0.00174 -0.00022
Cl6 0.00053 -0.00050 -0.00127
Cl7 0.00016 -0.00027 0.00062
Cl8 -0.00021 0.00046 0.00037
Cl9 -0.00077 0.00056 -0.00329
Cl10 0.00109 -0.00293 0.00469
Cl11 0.00175 0.00027 -0.00002
Cl12 0.07335 0.01722 -0.01990
Cl13 -0.00051 -0.00058 0.00050
Cl14 0.00001 -0.00035 -0.00033
Cl15 -0.00422 0.00230 0.00341
Cl16 -0.00011 -0.00094 0.00047
Cl17 0.00030 -0.00062 0.00098
Cl18 -0.00635 0.00093 -0.00216
Cl19 -0.00003 -0.00083 0.00017
Cl20 -0.00006 -0.00026 -0.00043
Cl21 -0.00116 -0.00303 -0.00190
Cl22 -0.00050 -0.00010 -0.00036
Cl23 -0.00412 -0.00174 0.00055
Cl24 -0.00040 0.00003 -0.00067
Cl25 -0.00022 0.00016 -0.00029
Cl26 0.00001 -0.00007 -0.00014
Cl27 -0.00029 -0.00020 -0.00055
Cl28 0.00012 0.00011 -0.00088
Cl29 -0.00001 0.00019 -0.00021
Cl30 -0.00002 0.00005 -0.00020
Cl31 -0.00002 -0.00033 -0.00020
Cl32 -0.00032 -0.00022 0.00037
Cl33 0.00008 -0.00001 -0.00044
Cl34 -0.00020 -0.00015 -0.00061
Cl35 0.00025 -0.00007 -0.00051
Cl36 -0.00093 -0.00014 0.00009
Rb1 0.00044 0.00006 -0.00098
Rb2 -0.00144 0.00048 0.00006
Rb3 0.00043 -0.00018 0.00049
Rb4 -0.00082 -0.00010 0.00042
Tl1 0.00030 0.00133 -0.00032
Tl2 -0.00135 -0.00064 -0.00039
Tl3 -0.00060 0.00011 -0.00178
Tl4 -0.00024 0.00022 0.00049
V1 0.00002 0.00012 -0.00035
V2 -0.01083 -0.00116 0.00440
V3 0.00027 0.00000 -0.00034
V4 -0.03973 -0.01314 0.00735
V5 0.00036 0.00079 0.00018
V6 0.00211 0.00061 0.00159
V7 -0.00020 0.00072 -0.00091
V8 0.00002 -0.00097 0.00046
V9 0.00040 0.00008 0.00065
V10 0.00021 0.00026 0.00064
V11 -0.00031 0.00029 0.00067
V12 -0.00007 0.00035 0.00070
K1 -0.00034 -0.00019 -0.00071
K2 0.00030 0.00034 0.00041
K3 -0.00024 0.00052 -0.00023
K4 0.00005 -0.00012 0.00046

Cl12 moved by 0.00473 0.01423 -0.00001; energy -139168.397648
Cl1 0.00030 0.00059 0.00053
Cl2 0.00013 0.00113 0.00019
Cl3 -0.00141 -0.00241 0.00067
Cl4 0.00041 0.00054 0.00002
Cl5 0.00086 0.00200 0.00069
Cl6 0.00070 0.00081 0.00461
Cl7 0.00005 0.00055 -0.00003
Cl8 -0.00012 0.00160 0.00025
Cl9 -0.00014 -0.00102 0.00047
Cl10 0.00348 0.00473 -0.00767
Cl11 -0.00049 -0.00134 0.00043
Cl12 -0.03732 -0.03644 0.01412
Cl13 -0.00011 0.00026 -0.00038
Cl14 -0.00021 0.00008 -0.00049
Cl15 0.00034 -0.00106 -0.00049
Cl16 0.00025 0.00048 0.00018
Cl17 0.00013 0.00229 -0.00397
Cl18 0.00147 -0.00221 0.00080
Cl19 -0.00006 0.00018 0.00006
Cl20 -0.00002 0.00010 -0.00089
Cl21 0.00362 0.00332 0.00216
Cl22 -0.00017 0.00017 0.00036
Cl23 0.00336 -0.00088 0.00056
Cl24 0.00023 -0.00005 -0.00010
Cl25 -0.00038 0.00014 -0.00060
Cl26 0.00008 -0.00004 -0.00031
Cl27 -0.00023 -0.00014 0.00000
Cl28 -0.00009 -0.00007 -0.00093
Cl29 -0.00002 0.00035 -0.00023
Cl30 0.00001 -0.00007 -0.00017
Cl31 -0.00020 -0.00017 -0.00066
Cl32 0.00004 0.00027 -0.00005
Cl33 0.00014 -0.00007 -0.00033
Cl34 -0.00005 -0.00023 -0.00027
Cl35 0.00001 -0.00012 0.00015
Cl36 -0.00028 -0.00022 0.00049
Rb1 -0.00076 0.00030 0.00006
Rb2 -0.00017 0.00132 0.00008
Rb3 -0.00003 0.00002 0.00074
Rb4 0.00008 0.00071 -0.00037
Tl1 0.00005 -0.00081 0.00009
Tl2 0.00056 0.00089 -0.00058
Tl3 -0.00037 0.00104 0.00011
Tl4 -0.00019 -0.00032 -0.00002
V1 -0.00031 -0.00164 -0.00039
V2 0.00394 0.00915 -0.00490
V3 0.00002 -0.00056 -0.00014
V4 0.02336 0.01670 -0.00641
V5 0.00012 -0.00061 0.00089
V6 -0.00155 0.00099 -0.00089
V7 -0.00060 -0.00103 -0.00055
V8 -0.00008 0.00019 0.00056
V9 0.00042 -0.00008 0.00112
V10 0.00009 0.00031 0.00001
V11 0.00066 -0.00037 0.00159
V12 -0.00019 0.00089 -0.00070
K1 -0.00003 0.00017 -0.00062
K2 0.00021 0.00005 0.00046
K3 0.00050 0.00041 0.00060
K4 -0.00007 -0.00083 0.00011

Cl12 moved by -0.00473 -0.01423 0.00001; energy -139168.397634
Cl1 0.00041 -0.00057 0.00024
Cl2 -0.00009 -0.00087 0.00051
Cl3 0.00199 0.00236 0.00012
Cl4 0.00027 0.00008 0.00004
Cl5 -0.00049 -0.00164 -0.00004
Cl6 -0.00049 -0.00087 -0.00376
Cl7 0.00083 -0.00092 0.00161
Cl8 0.00026 -0.00176 0.00038
Cl9 0.00008 0.00092 0.00069
Cl10 -0.00309 -0.00488 0.00907
Cl11 0.00071 0.00164 -0.00036
Cl12 0.03900 0.03754 -0.01357
Cl13 -0.00046 -0.00070 0.00030
Cl14 -0.00003 -0.00066 -0.00017
Cl15 -0.00016 0.00138 0.00015
Cl16 -0.00070 -0.00132 0.00050
Cl17 -0.00054 -0.00187 0.00321
Cl18 -0.00112 0.00208 -0.00057
Cl19 -0.00022 -0.00115 0.00010
Cl20 -0.00015 -0.00043 -0.00027
Cl21 -0.00366 -0.00321 -0.00173
Cl22 0.00029 -0.00004 -0.00077
Cl23 -0.00319 0.00040 0.00064
Cl24 -0.00003 0.00015 -0.00075
Cl25 -0.00021 0.00019 -0.00013
Cl26 0.00011 -0.00009 0.00001
Cl27 -0.00037 -0.00012 -0.00080
Cl28 0.00015 0.00006 -0.00060
Cl29 0.00003 0.00006 -0.00015
Cl30 -0.00005 0.00013 -0.00042
Cl31 0.00003 -0.00037 -0.00006
Cl32 -0.00041 -0.00034 0.00058
Cl33 0.00009 -0.00009 -0.00067
Cl34 -0.00026 -0.00008 -0.00065
Cl35 0.00015 0.00003 -0.00152
Cl36 -0.00057 -0.00009 -0.00032
Rb1 0.00014 -0.00048 -0.00077
Rb2 0.00022 -0.00127 0.00011
Rb3 0.00037 -0.00036 0.00039
Rb4 -0.00053 -0.00068 0.00016
Tl1 0.00031 0.00160 -0.00041
Tl2 -0.00113 -0.00129 -0.00048
Tl3 -0.00007 -0.00046 -0.00153
Tl4 -0.00026 0.00040 0.00074
V1 -0.00030 0.00097 -0.00078
V2 -0.00419 -0.00953 0.00316
V3 0.00008 0.00053 -0.00057
V4 -0.02530 -0.01748 0.00486
V5 0.00069 0.00138 0.00004
V6 0.00126 -0.00080 0.00090
V7 0.00037 0.00147 -0.00082
V8 -0.00012 -0.00078 0.00113
V9 0.00034 0.00011 0.00030
V10 0.00024 0.00022 0.00133
V11 -0.00046 0.00056 0.00029
V12 0.00035 -0.00076 0.00080
K1 -0.00037 0.00024 -0.00010
K2 0.00023 0.00062 0.00054
K3 -0.00019 0.00057 -0.00062
K4 0.00020 0.00020 0.00045

Cl12 moved by 0.00333 0.00541 0.01359; energy -139168.397508
Cl1 0.00025 0.00041 0.00021
Cl2 0.00013 0.00055 -0.00006
Cl3 -0.00623 -0.00005 0.00218
Cl4 0.00037 0.00043 0.00002
Cl5 0.00045 0.00110 0.00015
Cl6 0.00204 0.00320 0.00441
Cl7 0.00015 0.00016 -0.00004
Cl8 0.00005 0.00072 0.00008
Cl9 0.00319 -0.00137 0.00332
Cl10 -0.00215 -0.00302 -0.00034
Cl11 0.00000 -0.00027 0.00443
Cl12 -0.00363 -0.00818 -0.06855
Cl13 -0.00024 -0.00014 -0.00043
Cl14 -0.00010 -0.00045 -0.00025
Cl15 -0.00309 0.00109 0.00144
Cl16 -0.00017 -0.00013 -0.00012
Cl17 -0.00107 -0.00273 0.00222
Cl18 0.00443 -0.00063 0.00030
Cl19 -0.00008 -0.00034 0.00013
Cl20 -0.00023 -0.00048 -0.00017
Cl21 0.00375 0.00359 0.00079
Cl22 -0.00005 0.00048 0.00011
Cl23 0.00178 -0.00033 -0.00142
Cl24 0.00007 0.00034 0.00021
Cl25 -0.00025 0.00013 0.00000
Cl26 0.00017 -0.00023 -0.00003
Cl27 -0.00013 0.00035 0.00060
Cl28 0.00010 -0.00019 -0.00042
Cl29 0.00000 0.00039 0.00002
Cl30 0.00008 0.00026 0.00021
Cl31 -0.00004 -0.00063 0.00003
Cl32 -0.00026 -0.00011 0.00021
Cl33 0.00009 0.00018 0.00009
Cl34 0.00018 -0.00026 0.00034
Cl35 0.00007 0.00018 0.00006
Cl36 -0.00012 0.00009 0.00074
Rb1 -0.00038 0.00048 -0.00045
Rb2 -0.00017 0.00099 0.00122
Rb3 0.00027 0.00004 0.00010
Rb4 -0.00057 -0.00023 -0.00240
Tl1 0.00009 -0.00028 0.00059
Tl2 0.00050 -0.00122 0.00106
Tl3 0.00109 0.00130 0.00168
Tl4 -0.00017 -0.00014 -0.00102
V1 -0.00024 -0.00097 -0.00018
V2 -0.00354 0.00170 0.04450
V3 0.00014 -0.00025 -0.00026
V4 0.00536 0.00446 0.00695
V5 0.00067 0.00094 0.00093
V6 -0.00079 -0.00027 0.00010
V7 -0.00028 -0.00026 -0.00016
V8 -0.00026 -0.00089 -0.00017
V9 0.00023 0.00013 0.00034
V10 -0.00017 -0.00009 -0.00050
V11 -0.00032 0.00063 0.00011
V12 -0.00129 -0.00027 -0.00189
K1 0.00018 -0.00049 -0.00098
K2 0.00016 0.00033 0.00018
K3 0.00017 0.00125 -0.00032
K4 -0.00022 -0.00103 0.00007

Cl12 moved by -0.00333 -0.00541 -0.01359; energy -139168.397509
Cl1 0.00047 -0.00039 0.00056
Cl2 -0.00008 -0.00028 0.00076
Cl3 0.00670 0.00002 -0.00136
Cl4 0.00031 0.00018 0.00003
Cl5 -0.00007 -0.00075 0.00049
Cl6 -0.00182 -0.00321 -0.00354
Cl7 0.00073 -0.00052 0.00161
Cl8 0.00009 -0.00087 0.00055
Cl9 -0.00319 0.00124 -0.00211
Cl10 0.00266 0.00302 0.00147
Cl11 0.00021 0.00055 -0.00427
Cl12 0.00411 0.00885 0.06590
Cl13 -0.00034 -0.00029 0.00036
Cl14 -0.00013 -0.00012 -0.00040
Cl15 0.00334 -0.00079 -0.00181
Cl16 -0.00029 -0.00073 0.00080
Cl17 0.00068 0.00316 -0.00292
Cl18 -0.00420 0.00050 -0.00006
Cl19 -0.00020 -0.00064 0.00004
Cl20 0.00006 0.00015 -0.00099
Cl21 -0.00380 -0.00350 -0.00033
Cl22 0.00016 -0.00035 -0.00052
Cl23 -0.00158 -0.00014 0.00264
Cl24 0.00013 -0.00024 -0.00106
Cl25 -0.00035 0.00020 -0.00073
Cl26 0.00002 0.00010 -0.00028
Cl27 -0.00047 -0.00061 -0.00140
Cl28 -0.00004 0.00018 -0.00111
Cl29 0.00001 0.00004 -0.00040
Cl30 -0.00012 -0.00019 -0.00080
Cl31 -0.00013 0.00008 -0.00076
Cl32 -0.00010 0.00005 0.00031
Cl33 0.00014 -0.00034 -0.00108
Cl34 -0.00049 -0.00005 -0.00125
Cl35 0.00009 -0.00027 -0.00142
Cl36 -0.00072 -0.00040 -0.00057
Rb1 -0.00025 -0.00065 -0.00025
Rb2 0.00029 -0.00106 -0.00103
Rb3 0.00006 -0.00038 0.00104
Rb4 0.00011 0.00025 0.00220
Tl1 0.00027 0.00108 -0.00092
Tl2 -0.00113 0.00101 -0.00212
Tl3 -0.00155 -0.00073 -0.00314
Tl4 -0.00028 0.00023 0.00173
V1 -0.00037 0.00030 -0.00098
V2 0.00282 -0.00233 -0.04271
V3 -0.00004 0.00022 -0.00044
V4 -0.00570 -0.00476 -0.00880
V5 0.00014 -0.00017 -0.00001
V6 0.00050 0.00047 -0.00010
V7 0.00004 0.00070 -0.00122
V8 0.00007 0.00030 0.00186
V9 0.00054 -0.00010 0.00109
V10 0.00049 0.00062 0.00184
V11 0.00052 -0.00044 0.00176
V12 0.00142 0.00038 0.00199
K1 -0.00056 0.00089 0.00025
K2 0.00028 0.00034 0.00082
K3 0.00014 -0.00026 0.00030
K4 0.00035 0.00040 0.00049

Cl13 moved by 0.01500 -0.00002 -0.00004; energy -139168.397457
Cl1 0.00085 -0.00009 0.00034
Cl2 -0.00165 0.00040 0.00050
Cl3 0.00036 -0.00006 0.00060
Cl4 0.00037 0.00037 0.00022
Cl5 -0.00037 0.00090 0.00249
Cl6 0.00016 0.00008 0.00025
Cl7 0.00056 -0.00002 0.00094
Cl8 0.00113 0.00392 0.00339
Cl9 0.00008 0.00009 0.00047
Cl10 0.00034 -0.00004 0.00077
Cl11 0.00016 0.00012 0.00020
Cl12 0.00032 0.00038 0.00029
Cl13 -0.07085 0.02678 0.00248
Cl14 0.00380 -0.00166 0.00109
Cl15 -0.00012 0.00022 -0.00024
Cl16 0.00539 -0.00405 -0.00650
Cl17 0.00489 0.00253 0.00136
Cl18 0.00172 -0.00390 0.00116
Cl19 -0.00069 -0.00494 -0.00062
Cl20 0.00095 -0.00062 0.00280
Cl21 0.00014 -0.00043 0.00018
Cl22 0.00014 -0.00007 -0.00029
Cl23 -0.00009 -0.00031 0.00075
Cl24 0.00009 -0.00016 -0.00056
Cl25 0.00023 0.00034 -0.00023
Cl26 -0.00011 0.00003 -0.00018
Cl27 -0.00036 -0.00020 -0.00036
Cl28 0.00484 -0.00142 -0.00519
Cl29 -0.00002 0.00013 -0.00028
Cl30 -0.00007 0.00002 -0.00027
Cl31 0.00038 -0.00020 -0.00017
Cl32 -0.00019 -0.00001 0.00010
Cl33 0.00027 -0.00004 -0.00053
Cl34 -0.00036 -0.00016 -0.00053
Cl35 -0.00005 0.00001 -0.00071
Cl36 -0.00052 -0.00024 0.00016
Rb1 -0.00029 -0.00010 -0.00039
Rb2 -0.00275 0.00001 -0.00051
Rb3 0.00121 0.00060 0.00173
Rb4 -0.00071 -0.00009 -0.00010
Tl1 -0.00027 0.00117 0.00019
Tl2 -0.00011 -0.00053 -0.00046
Tl3 0.00141 0.00063 -0.00145
Tl4 -0.00043 0.00085 -0.00007
V1 -0.00037 -0.00056 -0.00152
V2 -0.00041 -0.00029 -0.00089
V3 -0.00003 0.00001 -0.00033
V4 -0.00057 0.00024 -0.00160
V5 0.04168 -0.01392 0.00406
V6 0.00042 0.00080 0.00010
V7 0.01048 -0.00579 -0.00592
V8 -0.00003 -0.00029 0.00085
V9 0.00030 -0.00025 0.00167
V10 0.00020 0.00026 0.00068
V11 -0.00228 -0.00060 -0.00058
V12 0.00022 0.00006 0.00011
K1 -0.00028 0.00027 -0.00043
K2 0.00043 -0.00030 0.00107
K3 0.00016 0.00039 -0.00040
K4 0.00027 -0.00029 0.00033

Cl13 moved by -0.01500 0.00002 0.00004; energy -139168.397450
Cl1 -0.00014 0.00011 0.00042
Cl2 0.00170 -0.00015 0.00018
Cl3 0.00013 0.00004 0.00026
Cl4 0.00031 0.00024 -0.00017
Cl5 0.00072 -0.00055 -0.00187
Cl6 0.00004 -0.00015 0.00052
Cl7 0.00033 -0.00035 0.00063
Cl8 -0.00100 -0.00399 -0.00271
Cl9 -0.00010 -0.00020 0.00070
Cl10 0.00015 -0.00002 0.00045
Cl11 0.00007 0.00018 -0.00009
Cl12 -0.00012 0.00016 0.00038
Cl13 0.07345 -0.02850 -0.00183
Cl14 -0.00408 0.00112 -0.00177
Cl15 0.00032 0.00009 -0.00012
Cl16 -0.00595 0.00326 0.00732
Cl17 -0.00539 -0.00217 -0.00207
Cl18 -0.00143 0.00370 -0.00093
Cl19 0.00047 0.00391 0.00079
Cl20 -0.00109 0.00029 -0.00396
Cl21 -0.00009 0.00060 0.00028
Cl22 -0.00003 0.00020 -0.00012
Cl23 0.00027 -0.00018 0.00045
Cl24 0.00011 0.00026 -0.00029
Cl25 -0.00081 0.00000 -0.00050
Cl26 0.00030 -0.00016 -0.00012
Cl27 -0.00024 -0.00006 -0.00044
Cl28 -0.00468 0.00136 0.00353
Cl29 0.00003 0.00029 -0.00010
Cl30 0.00003 0.00005 -0.00032
Cl31 -0.00055 -0.00035 -0.00055
Cl32 -0.00017 -0.00006 0.00042
Cl33 -0.00004 -0.00012 -0.00047
Cl34 0.00005 -0.00015 -0.00038
Cl35 0.00021 -0.00009 -0.00065
Cl36 -0.00033 -0.00007 0.00001
Rb1 -0.00033 -0.00007 -0.00032
Rb2 0.00287 -0.00008 0.00071
Rb3 -0.00085 -0.00094 -0.00058
Rb4 0.00025 0.00012 -0.00010
Tl1 0.00062 -0.00037 -0.00051
Tl2 -0.00052 0.00032 -0.00059
Tl3 -0.00194 -0.00010 0.00004
Tl4 -0.00003 -0.00078 0.00079
V1 -0.00023 -0.00010 0.00035
V2 0.00009 -0.00016 -0.00063
V3 0.00013 -0.00004 -0.00037
V4 0.00016 -0.00055 -0.00022
V5 -0.04418 0.01614 -0.00370
V6 -0.00071 -0.00059 -0.00009
V7 -0.01059 0.00608 0.00439
V8 -0.00016 -0.00030 0.00083
V9 0.00046 0.00028 -0.00023
V10 0.00013 0.00027 0.00065
V11 0.00246 0.00079 0.00247
V12 -0.00007 0.00005 -0.00001
K1 -0.00011 0.00013 -0.00029
K2 0.00004 0.00100 -0.00010
K3 0.00015 0.00060 0.00038
K4 -0.00015 -0.00033 0.00024

Cl13 moved by 0.00473 0.01423 -0.00001; energy -139168.397621
Cl1 0.00068 -0.00014 0.00072
Cl2 -0.00034 0.00135 0.00316
Cl3 0.00023 -0.00015 0.00027
Cl4 0.00044 0.00028 0.00061
Cl5 0.00047 -0.00186 0.00141
Cl6 0.00047 -0.00031 -0.00007
Cl7 0.00061 0.00019 0.00118
Cl8 0.00307 0.00401 0.00375
Cl9 0.00043 0.00056 -0.00031
Cl10 0.00018 0.00035 0.00048
Cl11 0.00017 0.00015 -0.00031
Cl12 0.00051 0.00067 0.00017
Cl13 0.00309 -0.05344 -0.02651
Cl14 -0.00003 -0.00209 -0.00053
Cl15 0.00019 0.00106 -0.00007
Cl16 -0.00053 -0.00319 -0.00073
Cl17 0.00440 -0.00030 0.00084
Cl18 -0.00207 0.00288 -0.00107
Cl19 -0.00729 0.00862 -0.00021
Cl20 -0.00048 -0.00102 -0.00068
Cl21 -0.00028 0.00097 0.00037
Cl22 0.00009 0.00071 -0.00042
Cl23 -0.00020 0.00057 0.00055
Cl24 0.00007 0.00052 -0.00034
Cl25 -0.00025 0.00015 -0.00006
Cl26 0.00005 -0.00013 0.00015
Cl27 -0.00029 -0.00001 -0.00049
Cl28 -0.00039 -0.00089 -0.00052
Cl29 -0.00006 0.00018 0.00015
Cl30 0.00017 0.00053 -0.00019
Cl31 0.00000 -0.00051 -0.00029
Cl32 -0.00027 0.00002 0.00068
Cl33 0.00005 0.00025 -0.00062
Cl34 -0.00028 0.00002 -0.00084
Cl35 0.00028 0.00044 -0.00088
Cl36 -0.00049 -0.00023 -0.00006
Rb1 -0.00022 -0.00022 -0.00016
Rb2 -0.00026 0.00107 0.00035
Rb3 0.00098 0.00206 0.00309
Rb4 -0.00027 -0.00047 -0.00032
Tl1 0.00072 -0.00018 -0.00062
Tl2 -0.00041 -0.00164 -0.00039
Tl3 -0.00067 0.00040 0.00074
Tl4 0.00030 -0.00039 0.00136
V1 -0.00100 -0.00015 -0.00241
V2 -0.00057 -0.00038 -0.00039
V3 -0.00010 -0.00004 -0.00091
V4 0.00000 -0.00081 -0.00030
V5 -0.00027 0.01160 0.00082
V6 0.00007 -0.00114 -0.00013
V7 -0.00177 0.02737 0.01726
V8 -0.00025 -0.00118 0.00070
V9 0.00037 0.00013 0.00020
V10 0.00012 -0.00016 0.00096
V11 0.00000 0.00128 0.00039
V12 0.00012 0.00007 0.00061
K1 -0.00027 0.00029 -0.00047
K2 0.00060 0.00197 0.00062
K3 0.00010 0.00029 -0.00019
K4 0.00026 -0.00007 -0.00010

Cl13 moved by -0.00473 -0.01423 0.00001; energy -139168.397634
Cl1 0.00004 0.00015 0.00004
Cl2 0.00037 -0.00109 -0.00244
Cl3 0.00026 0.00013 0.00059
Cl4 0.00024 0.00034 -0.00056
Cl5 -0.00010 0.00219 -0.00082
Cl6 -0.00028 0.00025 0.00085
Cl7 0.00027 -0.00056 0.00039
Cl8 -0.00288 -0.00407 -0.00305
Cl9 -0.00046 -0.00067 0.00150
Cl10 0.00030 -0.00041 0.00074
Cl11 0.00005 0.00015 0.00042
Cl12 -0.00032 -0.00013 0.00049
Cl13 -0.00358 0.05198 0.02535
Cl14 -0.00018 0.00151 -0.00011
Cl15 0.00001 -0.00078 -0.00029
Cl16 0.00015 0.00230 0.00135
Cl17 -0.00490 0.00070 -0.00155
Cl18 0.00241 -0.00307 0.00131
Cl19 0.00685 -0.00940 0.00039
Cl20 0.00033 0.00068 -0.00043
Cl21 0.00033 -0.00080 0.00009
Cl22 0.00003 -0.00059 0.00001
Cl23 0.00039 -0.00107 0.00065
Cl24 0.00014 -0.00042 -0.00051
Cl25 -0.00034 0.00019 -0.00067
Cl26 0.00014 0.00000 -0.00045
Cl27 -0.00031 -0.00024 -0.00031
Cl28 0.00042 0.00090 -0.00099
Cl29 0.00008 0.00024 -0.00053
Cl30 -0.00022 -0.00047 -0.00040
Cl31 -0.00017 -0.00004 -0.00043
Cl32 -0.00010 -0.00009 -0.00016
Cl33 0.00018 -0.00041 -0.00037
Cl34 -0.00002 -0.00034 -0.00007
Cl35 -0.00012 -0.00053 -0.00048
Cl36 -0.00036 -0.00007 0.00023
Rb1 -0.00040 0.00005 -0.00056
Rb2 0.00038 -0.00116 -0.00014
Rb3 -0.00067 -0.00252 -0.00212
Rb4 -0.00019 0.00049 0.00013
Tl1 -0.00037 0.00099 0.00030
Tl2 -0.00022 0.00144 -0.00065
Tl3 0.00013 0.00010 -0.00213
Tl4 -0.00075 0.00049 -0.00065
V1 0.00039 -0.00051 0.00125
V2 0.00025 -0.00007 -0.00114
V3 0.00021 0.00001 0.00021
V4 -0.00041 0.00050 -0.00153
V5 0.00126 -0.01098 0.00012
V6 -0.00037 0.00135 0.00014
V7 0.00128 -0.02591 -0.01741
V8 0.00005 0.00060 0.00099
V9 0.00039 -0.00010 0.00122
V10 0.00021 0.00069 0.00037
V11 0.00018 -0.00110 0.00147
V12 0.00003 0.00003 -0.00052
K1 -0.00012 0.00011 -0.00026
K2 -0.00006 -0.00116 0.00025
K3 0.00022 0.00070 0.00016
K4 -0.00013 -0.00056 0.00067

Cl13 moved by 0.00333 0.00541 0.01359; energy -139168.397454
Cl1 0.00070 0.00025 0.00103
Cl2 -0.00026 0.00331 0.00286
Cl3 0.00038 -0.00026 0.00042
Cl4 0.00056 0.00059 0.00109
Cl5 0.00145 0.00062 0.00616
Cl6 0.00003 -0.00025 0.00073
Cl7 0.00077 0.00025 0.00130
Cl8 0.00329 0.00359 0.00161
Cl9 -0.00011 -0.00022 0.00105
Cl10 0.00020 0.00018 0.00068
Cl11 0.00007 0.00000 0.00037
Cl12 -0.00022 0.00027 0.00006
Cl13 -0.00431 -0.04387 -0.06131
Cl14 0.00155 -0.00181 -0.00163
Cl15 0.00013 0.00069 -0.00077
Cl16 -0.00684 0.00060 0.00136
Cl17 0.00358 0.00093 -0.00025
Cl18 -0.00015 -0.00007 -0.00089
Cl19 -0.00301 0.00126 -0.00312
Cl20 0.00378 -0.00208 0.00246
Cl21 -0.00011 0.00035 -0.00003
Cl22 0.00006 0.00043 -0.00074
Cl23 0.00023 -0.00025 0.00038
Cl24 0.00010 0.00040 -0.00067
Cl25 -0.00029 0.00054 0.00040
Cl26 0.00005 0.00009 0.00071
Cl27 -0.00031 -0.00005 -0.00013
Cl28 -0.00331 0.00066 0.00137
Cl29 0.00003 0.00045 0.00051
Cl30 0.00023 0.00070 -0.00012
Cl31 0.00020 -0.00055 0.00021
Cl32 -0.00028 0.00009 0.00112
Cl33 0.00008 -0.00014 -0.00044
Cl34 -0.00012 -0.00052 -0.00013
Cl35 0.00016 0.00007 -0.00097
Cl36 -0.00052 -0.00036 0.00062
Rb1 -0.00034 0.00010 -0.00082
Rb2 -0.00073 0.00075 0.00111
Rb3 0.00126 0.00231 0.00469
Rb4 -0.00033 -0.00071 0.00003
Tl1 0.00062 -0.00035 0.00005
Tl2 -0.00039 -0.00123 0.00007
Tl3 0.00014 0.00140 0.00110
Tl4 -0.00010 0.00066 0.00077
V1 -0.00174 -0.00135 -0.00232
V2 -0.00019 -0.00010 -0.00096
V3 -0.00031 -0.00046 -0.00167
V4 -0.00009 -0.00033 -0.00042
V5 0.00766 0.00258 0.01065
V6 0.00017 -0.00044 0.00060
V7 -0.00388 0.02957 0.03242
V8 -0.00015 -0.00078 0.00115
V9 0.00028 -0.00016 -0.00080
V10 0.00006 0.00016 0.00041
V11 -0.00057 0.00057 0.00053
V12 0.00008 0.00024 -0.00066
K1 -0.00033 0.00024 -0.00097
K2 0.00051 0.00139 0.00164
K3 0.00014 0.00039 -0.00111
K4 0.00043 -0.00042 -0.00076

Cl13 moved by -0.00333 -0.00541 -0.01359; energy -139168.397471
Cl1 0.00002 -0.00023 -0.00027
Cl2 0.00030 -0.00299 -0.00213
Cl3 0.00011 0.00024 0.00043
Cl4 0.00012 0.00003 -0.00104
Cl5 -0.00106 -0.00025 -0.00538
Cl6 0.00018 0.00018 0.00004
Cl7 0.00012 -0.00062 0.00026
Cl8 -0.00312 -0.00369 -0.00098
Cl9 0.00008 0.00012 0.00012
Cl10 0.00028 -0.00023 0.00054
Cl11 0.00016 0.00030 -0.00026
Cl12 0.00042 0.00027 0.00061
Cl13 0.00427 0.04138 0.05931
Cl14 -0.00178 0.00124 0.00100
Cl15 0.00007 -0.00039 0.00041
Cl16 0.00637 -0.00148 -0.00070
Cl17 -0.00403 -0.00053 -0.00042
Cl18 0.00041 -0.00004 0.00110
Cl19 0.00277 -0.00234 0.00325
Cl20 -0.00404 0.00179 -0.00366
Cl21 0.00016 -0.00018 0.00049
Cl22 0.00005 -0.00031 0.00033
Cl23 -0.00005 -0.00024 0.00081
Cl24 0.00010 -0.00030 -0.00018
Cl25 -0.00030 -0.00020 -0.00112
Cl26 0.00014 -0.00022 -0.00101
Cl27 -0.00029 -0.00021 -0.00067
Cl28 0.00342 -0.00068 -0.00290
Cl29 -0.00001 -0.00003 -0.00089
Cl30 -0.00028 -0.00065 -0.00046
Cl31 -0.00037 0.00001 -0.00092
Cl32 -0.00009 -0.00016 -0.00060
Cl33 0.00015 -0.00002 -0.00055
Cl34 -0.00019 0.00021 -0.00078
Cl35 -0.00001 -0.00017 -0.00039
Cl36 -0.00032 0.00005 -0.00045
Rb1 -0.00028 -0.00027 0.00011
Rb2 0.00086 -0.00083 -0.00089
Rb3 -0.00099 -0.00296 -0.00393
Rb4 -0.00013 0.00073 -0.00023
Tl1 -0.00027 0.00115 -0.00036
Tl2 -0.00024 0.00102 -0.00111
Tl3 -0.00067 -0.00087 -0.00251
Tl4 -0.00035 -0.00057 -0.00006
V1 0.00112 0.00068 0.00116
V2 -0.00014 -0.00035 -0.00057
V3 0.00042 0.00043 0.00097
V4 -0.00031 0.00002 -0.00140
V5 -0.00683 -0.00184 -0.00972
V6 -0.00047 0.00065 -0.00060
V7 0.00319 -0.02678 -0.03159
V8 -0.00004 0.00020 0.00053
V9 0.00048 0.00019 0.00223
V10 0.00026 0.00037 0.00092
V11 0.00077 -0.00039 0.00132
V12 0.00006 -0.00013 0.00076
K1 -0.00006 0.00017 0.00024
K2 -0.00007 -0.00072 -0.00066
K3 0.00018 0.00059 0.00109
K4 -0.00030 -0.00021 0.00133

Cl14 moved by 0.01500 -0.00002 -0.00004; energy -139168.397426
Cl1 0.00016 0.00002 0.00034
Cl2 0.00050 0.00032 0.00045
Cl3 0.00023 0.00011 0.00034
Cl4 0.00035 0.00033 -0.00006
Cl5 0.00066 0.00031 0.00053
Cl6 0.00004 -0.00015 0.00051
Cl7 0.00040 -0.00028 0.00072
Cl8 0.00423 -0.00122 -0.00376
Cl9 0.00001 -0.00013 0.00063
Cl10 0.00020 -0.00008 0.00063
Cl11 -0.00002 0.00010 -0.00027
Cl12 -0.00003 0.00022 0.00040
Cl13 0.00367 -0.00146 0.00134
Cl14 -0.07618 0.02647 0.00210
Cl15 0.00025 -0.00022 -0.00020
Cl16 0.00076 -0.00081 0.00372
Cl17 -0.00099 -0.00445 -0.00130
Cl18 0.00025 -0.00004 0.00006
Cl19 0.00469 0.00183 0.00155
Cl20 0.00566 -0.00406 -0.00825
Cl21 -0.00007 0.00024 0.00031
Cl22 -0.00053 -0.00177 -0.00069
Cl23 0.00008 -0.00032 0.00054
Cl24 -0.00015 0.00033 -0.00028
Cl25 -0.00199 0.00047 -0.00021
Cl26 0.00070 -0.00022 -0.00020
Cl27 0.00007 0.00016 -0.00068
Cl28 0.00125 0.00402 0.00218
Cl29 0.00011 0.00042 -0.00002
Cl30 0.00005 -0.00012 -0.00031
Cl31 -0.00056 0.00068 0.00196
Cl32 -0.00014 0.00003 0.00052
Cl33 0.00012 -0.00073 -0.00016
Cl34 0.00038 -0.00025 -0.00030
Cl35 0.00042 -0.00021 -0.00072
Cl36 -0.00029 -0.00018 0.00014
Rb1 -0.00047 0.00003 -0.00058
Rb2 0.00109 0.00002 -0.00004
Rb3 -0.00055 0.00035 0.00088
Rb4 0.00006 -0.00008 0.00003
Tl1 0.00103 -0.00004 -0.00030
Tl2 -0.00070 0.00024 -0.00050
Tl3 -0.00046 0.00088 -0.00101
Tl4 0.00212 0.00013 0.00026
V1 -0.00040 -0.00062 0.00036
V2 -0.00005 -0.00017 -0.00069
V3 -0.00002 0.00005 -0.00034
V4 -0.00010 -0.00026 -0.00100
V5 0.04247 -0.01527 0.00427
V6 0.00017 0.00051 -0.00003
V7 -0.00248 -0.00056 -0.00217
V8 -0.00023 0.00043 0.00080
V9 0.00029 -0.00034 -0.00033
V10 -0.00037 0.00042 0.00052
V11 0.01179 -0.00576 -0.00355
V12 -0.00009 0.00015 0.00010
K1 -0.00013 0.00019 -0.00042
K2 0.00225 0.00018 0.00162
K3 0.00043 0.00055 0.00044
K4 0.00002 -0.00044 0.00011

Cl14 moved by -0.01500 0.00002 0.00004; energy -139168.397443
Cl1 0.00056 0.00000 0.00043
Cl2 -0.00046 -0.00005 0.00025
Cl3 0.00026 -0.00013 0.00052
Cl4 0.00034 0.00029 0.00012
Cl5 -0.00029 0.00004 0.00011
Cl6 0.00016 0.00008 0.00026
Cl7 0.00049 -0.00009 0.00085
Cl8 -0.00418 0.00112 0.00450
Cl9 -0.00003 0.00003 0.00055
Cl10 0.00028 0.00002 0.00059
Cl11 0.00025 0.00020 0.00038
Cl12 0.00022 0.00033 0.00026
Cl13 -0.00420 0.00099 -0.00139
Cl14 0.07315 -0.02587 -0.00329
Cl15 -0.00005 0.00053 -0.00016
Cl16 -0.00125 -0.00005 -0.00303
Cl17 0.00051 0.00489 0.00061
Cl18 0.00003 -0.00009 0.00016
Cl19 -0.00489 -0.00278 -0.00136
Cl20 -0.00572 0.00364 0.00695
Cl21 0.00011 -0.00006 0.00014
Cl22 0.00065 0.00189 0.00027
Cl23 0.00010 -0.00017 0.00065
Cl24 0.00035 -0.00022 -0.00057
Cl25 0.00140 -0.00012 -0.00050
Cl26 -0.00051 0.00009 -0.00010
Cl27 -0.00067 -0.00041 -0.00011
Cl28 -0.00119 -0.00410 -0.00376
Cl29 -0.00010 0.00000 -0.00036
Cl30 -0.00009 0.00019 -0.00028
Cl31 0.00042 -0.00124 -0.00266
Cl32 -0.00023 -0.00010 0.00001
Cl33 0.00011 0.00058 -0.00084
Cl34 -0.00069 -0.00005 -0.00062
Cl35 -0.00026 0.00013 -0.00064
Cl36 -0.00055 -0.00013 0.00003
Rb1 -0.00015 -0.00019 -0.00013
Rb2 -0.00098 -0.00010 0.00027
Rb3 0.00089 -0.00069 0.00026
Rb4 -0.00052 0.00009 -0.00023
Tl1 -0.00068 0.00084 -0.00002
Tl2 0.00008 -0.00046 -0.00054
Tl3 -0.00006 -0.00032 -0.00042
Tl4 -0.00254 0.00001 0.00041
V1 -0.00022 -0.00005 -0.00154
V2 -0.00027 -0.00029 -0.00084
V3 0.00012 -0.00008 -0.00037
V4 -0.00031 -0.00006 -0.00082
V5 -0.03847 0.01465 -0.00277
V6 -0.00047 -0.00031 0.00004
V7 0.00226 0.00100 0.00078
V8 0.00003 -0.00102 0.00089
V9 0.00046 0.00037 0.00176
V10 0.00069 0.00010 0.00082
V11 -0.01172 0.00611 0.00555
V12 0.00024 -0.00005 0.00000
K1 -0.00026 0.00021 -0.00031
K2 -0.00219 0.00056 -0.00076
K3 -0.00011 0.00043 -0.00046
K4 0.00011 -0.00019 0.00045

Cl14 moved by 0.00473 0.01423 -0.00001; energy -139168.397602
Cl1 0.00033 -0.00014 0.00050
Cl2 0.00020 0.00002 0.00063
Cl3 0.00025 0.00021 0.00019
Cl4 0.00025 0.00038 0.00029
Cl5 0.00031 -0.00003 0.00036
Cl6 0.00006 0.00005 0.00019
Cl7 0.00045 -0.00029 0.00110
Cl8 -0.00020 -0.00080 0.00051
Cl9 0.00001 -0.00011 0.00043
Cl10 0.00021 -0.00001 0.00067
Cl11 0.00000 -0.00004 -0.00093
Cl12 0.00012 0.00061 0.00003
Cl13 -0.00038 -0.00196 -0.00035
Cl14 0.00095 -0.05500 -0.02229
Cl15 -0.00035 0.00107 -0.00016
Cl16 -0.00069 -0.00123 0.00017
Cl17 -0.00599 0.00831 -0.00021
Cl18 0.00045 0.00061 0.00001
Cl19 0.00416 -0.00116 0.00134
Cl20 -0.00045 -0.00301 -0.00163
Cl21 0.00013 0.00045 0.00041
Cl22 -0.00101 0.00669 0.00135
Cl23 0.00016 0.00009 0.00079
Cl24 -0.00009 0.00112 -0.00031
Cl25 -0.00057 0.00145 0.00254
Cl26 0.00047 -0.00019 0.00019
Cl27 0.00042 0.00084 -0.00126
Cl28 0.00321 0.00384 0.00241
Cl29 0.00025 0.00069 0.00016
Cl30 -0.00007 0.00064 -0.00040
Cl31 0.00054 -0.00193 0.00105
Cl32 -0.00008 -0.00005 0.00115
Cl33 -0.00035 0.00014 -0.00083
Cl34 0.00041 -0.00048 -0.00092
Cl35 0.00018 0.00021 -0.00069
Cl36 -0.00033 -0.00010 -0.00015
Rb1 -0.00045 0.00020 -0.00049
Rb2 0.00089 0.00261 -0.00143
Rb3 0.00025 -0.00065 0.00040
Rb4 -0.00050 -0.00144 -0.00013
Tl1 -0.00014 0.00009 -0.00192
Tl2 -0.00013 -0.00039 -0.00094
Tl3 -0.00017 0.00012 -0.00038
Tl4 -0.00017 0.00018 0.00162
V1 -0.00044 -0.00017 -0.00097
V2 -0.00011 -0.00030 -0.00019
V3 -0.00008 0.00000 -0.00079
V4 -0.00034 -0.00071 -0.00094
V5 -0.00056 0.01085 0.00057
V6 -0.00067 -0.00114 -0.00033
V7 -0.00023 0.00131 -0.00118
V8 0.00036 -0.00122 0.00132
V9 -0.00041 0.00005 -0.00126
V10 -0.00002 -0.00006 0.00091
V11 -0.00109 0.02827 0.01856
V12 -0.00007 0.00009 0.00071
K1 -0.00018 -0.00010 -0.00015
K2 0.00084 0.00134 0.00097
K3 0.00038 0.00085 -0.00037
K4 0.00003 -0.00074 0.00007

Cl14 moved by -0.00473 -0.01423 0.00001; energy -139168.397607
Cl1 0.00038 0.00016 0.00026
Cl2 -0.00015 0.00024 0.00006
Cl3 0.00024 -0.00023 0.00067
Cl4 0.00043 0.00024 -0.00024
Cl5 0.00006 0.00038 0.00028
Cl6 0.00014 -0.00012 0.00057
Cl7 0.00043 -0.00008 0.00047
Cl8 0.00036 0.00064 0.00010
Cl9 -0.00003 0.00000 0.00074
Cl10 0.00028 -0.00005 0.00055
Cl11 0.00022 0.00033 0.00102
Cl12 0.00008 -0.00006 0.00063
Cl13 -0.00022 0.00153 0.00026
Cl14 -0.00136 0.05539 0.02287
Cl15 0.00055 -0.00076 -0.00020
Cl16 0.00021 0.00038 0.00048
Cl17 0.00571 -0.00810 -0.00049
Cl18 -0.00017 -0.00073 0.00022
Cl19 -0.00435 0.00017 -0.00114
Cl20 0.00021 0.00270 0.00055
Cl21 -0.00008 -0.00028 0.00005
Cl22 0.00106 -0.00634 -0.00170
Cl23 0.00003 -0.00057 0.00041
Cl24 0.00028 -0.00101 -0.00053
Cl25 -0.00001 -0.00111 -0.00330
Cl26 -0.00028 0.00006 -0.00049
Cl27 -0.00100 -0.00108 0.00044
Cl28 -0.00320 -0.00393 -0.00401
Cl29 -0.00024 -0.00027 -0.00054
Cl30 0.00003 -0.00057 -0.00019
Cl31 -0.00070 0.00140 -0.00172
Cl32 -0.00029 -0.00001 -0.00061
Cl33 0.00057 -0.00029 -0.00017
Cl34 -0.00071 0.00016 0.00000
Cl35 -0.00001 -0.00030 -0.00067
Cl36 -0.00051 -0.00020 0.00032
Rb1 -0.00017 -0.00037 -0.00022
Rb2 -0.00082 -0.00281 0.00182
Rb3 0.00009 0.00029 0.00074
Rb4 0.00005 0.00145 -0.00007
Tl1 0.00049 0.00072 0.00158
Tl2 -0.00050 0.00018 -0.00011
Tl3 -0.00036 0.00043 -0.00105
Tl4 -0.00021 -0.00001 -0.00096
V1 -0.00017 -0.00050 -0.00018
V2 -0.00021 -0.00015 -0.00132
V3 0.00019 -0.00003 0.00008
V4 -0.00006 0.00039 -0.00088
V5 0.00118 -0.00993 0.00033
V6 0.00036 0.00133 0.00033
V7 0.00000 -0.00085 -0.00019
V8 -0.00055 0.00063 0.00037
V9 0.00117 -0.00003 0.00268
V10 0.00033 0.00059 0.00043
V11 0.00156 -0.02920 -0.01800
V12 0.00021 0.00002 -0.00060
K1 -0.00021 0.00050 -0.00057
K2 -0.00039 -0.00064 0.00002
K3 -0.00007 0.00014 0.00034
K4 0.00010 0.00010 0.00050

Cl14 moved by 0.00333 0.00541 0.01359; energy -139168.397495
Cl1 0.00034 0.00027 0.00109
Cl2 0.00019 0.00036 0.00096
Cl3 0.00027 -0.00019 0.00070
Cl4 0.00025 0.00045 0.00070
Cl5 0.00037 -0.00001 0.00074
Cl6 0.00010 -0.00027 0.00077
Cl7 0.00048 -0.00007 0.00138
Cl8 -0.00268 0.00056 0.00212
Cl9 0.00002 -0.00014 0.00089
Cl10 0.00025 -0.00007 0.00098
Cl11 -0.00004 -0.00009 0.00018
Cl12 0.00009 0.00024 0.00036
Cl13 0.00137 -0.00164 -0.00141
Cl14 -0.00515 -0.03977 -0.05552
Cl15 -0.00009 0.00054 -0.00050
Cl16 0.00359 -0.00219 0.00325
Cl17 -0.00260 0.00132 -0.00321
Cl18 0.00022 -0.00004 -0.00016
Cl19 0.00337 0.00035 0.00001
Cl20 -0.00643 0.00084 0.00053
Cl21 0.00011 0.00039 0.00011
Cl22 -0.00080 0.00469 -0.00017
Cl23 0.00012 0.00003 0.00076
Cl24 0.00028 0.00020 -0.00083
Cl25 -0.00043 0.00325 0.00219
Cl26 0.00043 0.00016 0.00050
Cl27 -0.00030 -0.00003 -0.00031
Cl28 0.00330 0.00336 0.00043
Cl29 0.00043 0.00073 0.00032
Cl30 -0.00012 0.00031 -0.00052
Cl31 0.00158 0.00058 0.00563
Cl32 0.00001 0.00021 0.00175
Cl33 0.00011 -0.00049 -0.00070
Cl34 -0.00005 -0.00051 -0.00033
Cl35 0.00010 0.00005 -0.00112
Cl36 -0.00043 -0.00024 0.00029
Rb1 -0.00059 0.00029 -0.00114
Rb2 0.00015 0.00011 0.00143
Rb3 0.00008 -0.00062 0.00099
Rb4 -0.00023 -0.00077 0.00043
Tl1 -0.00016 -0.00119 -0.00229
Tl2 -0.00017 -0.00065 -0.00067
Tl3 -0.00031 0.00097 -0.00075
Tl4 -0.00033 -0.00006 0.00246
V1 -0.00050 -0.00050 -0.00179
V2 -0.00023 -0.00003 -0.00114
V3 -0.00024 -0.00042 -0.00154
V4 -0.00030 -0.00023 -0.00111
V5 0.00695 0.00190 0.00951
V6 -0.00052 -0.00055 0.00026
V7 -0.00080 0.00050 -0.00096
V8 0.00012 -0.00052 0.00205
V9 -0.00107 -0.00110 -0.00109
V10 0.00009 0.00035 0.00084
V11 -0.00273 0.02828 0.03286
V12 0.00002 0.00023 -0.00043
K1 -0.00021 0.00017 -0.00070
K2 0.00206 0.00069 0.00254
K3 0.00057 0.00062 -0.00099
K4 0.00006 -0.00068 -0.00063

Cl14 moved by -0.00333 -0.00541 -0.01359; energy -139168.397493
Cl1 0.00037 -0.00025 -0.00032
Cl2 -0.00013 -0.00009 -0.00027
Cl3 0.00022 0.00017 0.00015
Cl4 0.00043 0.00017 -0.00065
Cl5 0.00000 0.00035 -0.00010
Cl6 0.00010 0.00020 0.00000
Cl7 0.00040 -0.00029 0.00020
Cl8 0.00277 -0.00070 -0.00149
Cl9 -0.00004 0.00003 0.00029
Cl10 0.00024 0.00002 0.00024
Cl11 0.00026 0.00039 -0.00006
Cl12 0.00010 0.00031 0.00030
Cl13 -0.00195 0.00120 0.00131
Cl14 0.00461 0.04160 0.05712
Cl15 0.00029 -0.00023 0.00013
Cl16 -0.00395 0.00127 -0.00251
Cl17 0.00215 -0.00083 0.00255
Cl18 0.00006 -0.00008 0.00038
Cl19 -0.00360 -0.00133 0.00014
Cl20 0.00628 -0.00116 -0.00165
Cl21 -0.00006 -0.00022 0.00034
Cl22 0.00089 -0.00450 -0.00026
Cl23 0.00006 -0.00051 0.00043
Cl24 -0.00007 -0.00010 -0.00002
Cl25 -0.00015 -0.00296 -0.00294
Cl26 -0.00024 -0.00029 -0.00080
Cl27 -0.00031 -0.00024 -0.00048
Cl28 -0.00326 -0.00341 -0.00197
Cl29 -0.00041 -0.00031 -0.00069
Cl30 0.00008 -0.00025 -0.00006
Cl31 -0.00178 -0.00117 -0.00649
Cl32 -0.00038 -0.00028 -0.00122
Cl33 0.00012 0.00033 -0.00029
Cl34 -0.00026 0.00020 -0.00058
Cl35 0.00006 -0.00014 -0.00024
Cl36 -0.00041 -0.00007 -0.00011
Rb1 -0.00003 -0.00046 0.00043
Rb2 -0.00004 -0.00020 -0.00120
Rb3 0.00025 0.00027 0.00014
Rb4 -0.00023 0.00079 -0.00063
Tl1 0.00051 0.00197 0.00195
Tl2 -0.00045 0.00044 -0.00037
Tl3 -0.00021 -0.00041 -0.00067
Tl4 -0.00011 0.00015 -0.00173
V1 -0.00011 -0.00017 0.00062
V2 -0.00009 -0.00042 -0.00039
V3 0.00034 0.00039 0.00083
V4 -0.00011 -0.00009 -0.00071
V5 -0.00618 -0.00111 -0.00859
V6 0.00022 0.00075 -0.00025
V7 0.00056 -0.00006 -0.00040
V8 -0.00031 -0.00007 -0.00035
V9 0.00184 0.00113 0.00251
V10 0.00023 0.00018 0.00050
V11 0.00338 -0.03051 -0.03316
V12 0.00012 -0.00012 0.00053
K1 -0.00018 0.00023 -0.00004
K2 -0.00171 0.00001 -0.00154
K3 -0.00026 0.00036 0.00096
K4 0.00007 0.00005 0.00119

Cl15 moved by 0.01500 -0.00002 -0.00004; energy -139168.397450
Cl1 0.00024 0.00001 0.00043
Cl2 0.00049 0.00076 0.00003
Cl3 0.00073 0.00016 0.00061
Cl4 0.00025 0.00027 0.00005
Cl5 0.00014 0.00024 0.00034
Cl6 0.00004 -0.00008 0.00036
Cl7 -0.00012 0.00006 0.00029
Cl8 -0.00018 0.00041 0.00039
Cl9 -0.00021 -0.00003 0.00061
Cl10 0.00091 -0.00023 0.00066
Cl11 0.00010 0.00015 -0.00011
Cl12 0.00442 -0.00089 -0.00375
Cl13 -0.00051 -0.00005 -0.00002
Cl14 0.00003 -0.00081 -0.00036
Cl15 -0.07329 0.02791 0.00160
Cl16 -0.00022 -0.00050 0.00023
Cl17 0.00145 -0.00354 0.00059
Cl18 0.00528 0.00233 0.00208
Cl19 0.00000 -0.00062 0.00008
Cl20 -0.00015 -0.00038 -0.00047
Cl21 0.00426 -0.00152 0.00183
Cl22 -0.00043 -0.00440 -0.00081
Cl23 0.00110 -0.00060 0.00404
Cl24 0.00589 -0.00394 -0.00736
Cl25 -0.00016 0.00012 -0.00024
Cl26 0.00008 -0.00003 -0.00021
Cl27 0.00018 -0.00024 -0.00049
Cl28 0.00031 0.00011 -0.00087
Cl29 0.00002 0.00040 -0.00037
Cl30 -0.00053 0.00090 0.00176
Cl31 0.00002 -0.00031 -0.00024
Cl32 -0.00016 -0.00006 0.00036
Cl33 -0.00151 0.00011 -0.00041
Cl34 -0.00003 -0.00005 -0.00030
Cl35 0.00091 0.00340 0.00181
Cl36 -0.00038 -0.00008 0.00024
Rb1 -0.00032 -0.00012 -0.00071
Rb2 -0.00037 -0.00026 0.00008
Rb3 0.00156 0.00047 -0.00039
Rb4 -0.00291 -0.00003 -0.00057
Tl1 -0.00010 0.00127 -0.00074
Tl2 -0.00012 -0.00109 0.00041
Tl3 0.00104 0.00092 0.00033
Tl4 -0.00073 0.00095 0.00070
V1 -0.00014 -0.00059 -0.00046
V2 -0.00014 -0.00036 0.00000
V3 0.00027 -0.00015 -0.00018
V4 -0.00249 -0.00070 -0.00257
V5 0.00091 0.00099 0.00059
V6 0.04423 -0.01583 0.00394
V7 -0.00017 -0.00003 -0.00086
V8 0.01003 -0.00555 -0.00345
V9 0.00019 -0.00005 0.00070
V10 0.00009 0.00004 -0.00013
V11 -0.00032 0.00046 0.00033
V12 -0.00002 0.00011 0.00008
K1 0.00002 0.00017 -0.00026
K2 0.00037 0.00014 0.00049
K3 0.00015 0.00055 0.00002
K4 -0.00005 -0.00035 0.00028

Cl15 moved by -0.01500 0.00002 0.00004; energy -139168.397462
Cl1 0.00047 0.00001 0.00034
Cl2 -0.00045 -0.00050 0.00067
Cl3 -0.00025 -0.00017 0.00026
Cl4 0.00043 0.00034 0.00000
Cl5 0.00023 0.00010 0.00030
Cl6 0.00017 0.00001 0.00041
Cl7 0.00101 -0.00043 0.00129
Cl8 0.00031 -0.00056 0.00023
Cl9 0.00019 -0.00008 0.00057
Cl10 -0.00043 0.00017 0.00057
Cl11 0.00013 0.00015 0.00022
Cl12 -0.00432 0.00149 0.00455
Cl13 -0.00006 -0.00039 -0.00006
Cl14 -0.00027 0.00024 -0.00029
Cl15 0.07030 -0.02632 -0.00269
Cl16 -0.00024 -0.00037 0.00045
Cl17 -0.00187 0.00400 -0.00129
Cl18 -0.00491 -0.00243 -0.00183
Cl19 -0.00028 -0.00036 0.00008
Cl20 -0.00002 0.00005 -0.00068
Cl21 -0.00416 0.00166 -0.00135
Cl22 0.00048 0.00457 0.00039
Cl23 -0.00095 0.00012 -0.00284
Cl24 -0.00560 0.00397 0.00638
Cl25 -0.00043 0.00021 -0.00049
Cl26 0.00011 -0.00010 -0.00009
Cl27 -0.00078 -0.00002 -0.00031
Cl28 -0.00025 -0.00012 -0.00066
Cl29 -0.00001 0.00002 0.00000
Cl30 0.00052 -0.00084 -0.00233
Cl31 -0.00019 -0.00023 -0.00047
Cl32 -0.00021 -0.00001 0.00017
Cl33 0.00174 -0.00025 -0.00056
Cl34 -0.00028 -0.00026 -0.00061
Cl35 -0.00075 -0.00355 -0.00323
Cl36 -0.00046 -0.00023 -0.00006
Rb1 -0.00030 -0.00005 0.00000
Rb2 0.00049 0.00018 0.00013
Rb3 -0.00123 -0.00078 0.00151
Rb4 0.00245 0.00005 0.00038
Tl1 0.00047 -0.00047 0.00042
Tl2 -0.00054 0.00088 -0.00145
Tl3 -0.00159 -0.00037 -0.00178
Tl4 0.00030 -0.00088 0.00002
V1 -0.00047 -0.00007 -0.00071
V2 -0.00019 -0.00009 -0.00154
V3 -0.00017 0.00013 -0.00053
V4 0.00210 0.00038 0.00074
V5 -0.00011 -0.00022 0.00033
V6 -0.04121 0.01456 -0.00335
V7 -0.00006 0.00048 -0.00051
V8 -0.01035 0.00511 0.00529
V9 0.00057 0.00008 0.00072
V10 0.00021 0.00048 0.00146
V11 0.00052 -0.00027 0.00154
V12 0.00016 0.00000 0.00001
K1 -0.00041 0.00023 -0.00047
K2 0.00006 0.00053 0.00050
K3 0.00016 0.00044 -0.00004
K4 0.00018 -0.00028 0.00028

Cl15 moved by 0.00473 0.01423 -0.00001; energy -139168.397638
Cl1 0.00035 0.00030 0.00039
Cl2 0.00031 0.00135 -0.00013
Cl3 0.00038 -0.00013 0.00077
Cl4 0.00033 0.00035 0.00002
Cl5 0.00101 0.00202 0.00063
Cl6 -0.00047 0.00001 0.00126
Cl7 -0.00008 0.00035 -0.00002
Cl8 0.00018 0.00095 0.00013
Cl9 -0.00025 -0.00051 0.00118
Cl10 0.00068 -0.00069 0.00039
Cl11 -0.00002 0.00013 0.00055
Cl12 -0.00057 -0.00065 0.00072
Cl13 -0.00030 0.00074 0.00016
Cl14 -0.00043 0.00058 -0.00026
Cl15 0.00302 -0.05111 -0.02042
Cl16 -0.00038 0.00042 0.00028
Cl17 -0.00267 0.00342 -0.00159
Cl18 0.00483 -0.00061 0.00142
Cl19 -0.00007 0.00024 -0.00012
Cl20 -0.00015 0.00028 -0.00076
Cl21 0.00052 -0.00195 0.00016
Cl22 -0.00625 0.00836 -0.00077
Cl23 -0.00018 -0.00120 0.00050
Cl24 -0.00035 -0.00261 -0.00148
Cl25 -0.00030 0.00004 -0.00057
Cl26 0.00019 0.00009 -0.00051
Cl27 0.00000 -0.00021 0.00000
Cl28 0.00020 0.00017 -0.00109
Cl29 0.00005 0.00012 -0.00035
Cl30 0.00040 -0.00166 0.00088
Cl31 -0.00015 0.00003 -0.00054
Cl32 -0.00018 -0.00003 -0.00005
Cl33 -0.00024 0.00101 0.00228
Cl34 0.00008 0.00010 0.00005
Cl35 0.00283 0.00342 0.00199
Cl36 -0.00030 -0.00017 0.00089
Rb1 -0.00042 -0.00007 -0.00068
Rb2 0.00001 -0.00062 -0.00005
Rb3 0.00074 0.00140 -0.00002
Rb4 -0.00043 0.00108 0.00030
Tl1 0.00060 -0.00002 0.00065
Tl2 0.00012 0.00173 -0.00003
Tl3 0.00039 0.00017 -0.00078
Tl4 0.00026 -0.00043 -0.00007
V1 -0.00034 -0.00145 -0.00031
V2 0.00002 0.00031 -0.00133
V3 0.00014 -0.00024 0.00003
V4 -0.00038 0.00136 -0.00150
V5 0.00063 -0.00097 0.00058
V6 -0.00176 0.01156 0.00029
V7 -0.00032 -0.00123 -0.00083
V8 -0.00149 0.02486 0.01705
V9 0.00025 -0.00006 0.00116
V10 -0.00059 0.00039 -0.00122
V11 0.00028 -0.00056 0.00171
V12 -0.00007 0.00015 -0.00084
K1 0.00000 0.00030 -0.00086
K2 0.00009 -0.00066 0.00053
K3 0.00020 0.00051 0.00017
K4 0.00000 -0.00048 0.00009

Cl15 moved by -0.00473 -0.01423 0.00001; energy -139168.397628
Cl1 0.00037 -0.00028 0.00038
Cl2 -0.00027 -0.00109 0.00084
Cl3 0.00011 0.00011 0.00008
Cl4 0.00035 0.00027 0.00004
Cl5 -0.00063 -0.00165 0.00001
Cl6 0.00066 -0.00008 -0.00048
Cl7 0.00097 -0.00072 0.00159
Cl8 -0.00004 -0.00109 0.00049
Cl9 0.00022 0.00040 0.00000
Cl10 -0.00021 0.00064 0.00083
Cl11 0.00025 0.00017 -0.00043
Cl12 0.00080 0.00117 -0.00008
Cl13 -0.00028 -0.00116 -0.00024
Cl14 0.00019 -0.00116 -0.00040
Cl15 -0.00290 0.05247 0.02121
Cl16 -0.00008 -0.00128 0.00040
Cl17 0.00219 -0.00298 0.00088
Cl18 -0.00446 0.00046 -0.00118
Cl19 -0.00022 -0.00121 0.00028
Cl20 -0.00002 -0.00061 -0.00040
Cl21 -0.00050 0.00213 0.00028
Cl22 0.00650 -0.00842 0.00034
Cl23 0.00034 0.00071 0.00065
Cl24 0.00047 0.00275 0.00070
Cl25 -0.00029 0.00030 -0.00015
Cl26 0.00000 -0.00022 0.00020
Cl27 -0.00061 -0.00004 -0.00079
Cl28 -0.00014 -0.00018 -0.00044
Cl29 -0.00004 0.00030 -0.00002
Cl30 -0.00043 0.00174 -0.00141
Cl31 -0.00002 -0.00058 -0.00018
Cl32 -0.00019 -0.00004 0.00058
Cl33 0.00048 -0.00117 -0.00330
Cl34 -0.00038 -0.00041 -0.00095
Cl35 -0.00271 -0.00358 -0.00342
Cl36 -0.00054 -0.00013 -0.00071
Rb1 -0.00020 -0.00010 -0.00003
Rb2 0.00012 0.00054 0.00026
Rb3 -0.00036 -0.00164 0.00103
Rb4 -0.00003 -0.00104 -0.00050
Tl1 -0.00024 0.00080 -0.00096
Tl2 -0.00085 -0.00209 -0.00088
Tl3 -0.00090 0.00044 -0.00058
Tl4 -0.00070 0.00049 0.00079
V1 -0.00028 0.00078 -0.00086
V2 -0.00033 -0.00075 -0.00019
V3 -0.00004 0.00022 -0.00074
V4 -0.00001 -0.00166 -0.00031
V5 0.00018 0.00173 0.00035
V6 0.00129 -0.01120 -0.00028
V7 0.00009 0.00166 -0.00053
V8 0.00153 -0.02649 -0.01657
V9 0.00051 0.00010 0.00027
V10 0.00091 0.00012 0.00255
V11 -0.00008 0.00075 0.00017
V12 0.00022 -0.00005 0.00093
K1 -0.00039 0.00010 0.00012
K2 0.00035 0.00133 0.00046
K3 0.00011 0.00048 -0.00020
K4 0.00013 -0.00014 0.00046

Cl15 moved by 0.00333 0.00541 0.01359; energy -139168.397512
Cl1 0.00043 0.00018 0.00069
Cl2 -0.00017 0.00008 0.00051
Cl3 0.00036 0.00018 0.00107
Cl4 0.00027 0.00015 0.00072
Cl5 0.00129 0.00239 0.00076
Cl6 -0.00052 0.00018 0.00172
Cl7 0.00049 -0.00032 0.00102
Cl8 0.00030 -0.00003 -0.00003
Cl9 -0.00024 -0.00028 0.00158
Cl10 0.00048 -0.00030 0.00103
Cl11 -0.00002 0.00023 0.00098
Cl12 -0.00305 0.00060 0.00218
Cl13 -0.00037 0.00029 -0.00059
Cl14 -0.00024 0.00001 -0.00062
Cl15 -0.00454 -0.03624 -0.05503
Cl16 -0.00054 0.00040 -0.00016
Cl17 -0.00049 -0.00014 -0.00129
Cl18 0.00359 0.00037 0.00013
Cl19 -0.00024 0.00001 -0.00061
Cl20 -0.00009 -0.00003 -0.00083
Cl21 0.00134 -0.00126 -0.00124
Cl22 -0.00291 0.00234 -0.00346
Cl23 0.00375 -0.00207 0.00318
Cl24 -0.00691 0.00140 0.00080
Cl25 -0.00011 -0.00013 -0.00032
Cl26 0.00010 -0.00013 0.00014
Cl27 0.00007 0.00018 0.00043
Cl28 0.00002 -0.00006 -0.00103
Cl29 -0.00003 -0.00007 0.00019
Cl30 0.00161 0.00091 0.00597
Cl31 -0.00010 -0.00006 -0.00026
Cl32 -0.00022 -0.00014 0.00056
Cl33 -0.00018 0.00309 0.00223
Cl34 0.00026 0.00029 0.00024
Cl35 0.00338 0.00349 0.00023
Cl36 -0.00016 0.00012 0.00150
Rb1 -0.00039 -0.00015 -0.00145
Rb2 -0.00011 -0.00056 0.00037
Rb3 0.00027 0.00035 0.00228
Rb4 -0.00122 0.00090 0.00075
Tl1 0.00046 0.00064 0.00043
Tl2 -0.00035 0.00070 0.00120
Tl3 0.00064 0.00022 0.00103
Tl4 0.00035 -0.00097 0.00050
V1 -0.00066 -0.00096 -0.00101
V2 -0.00014 -0.00007 -0.00196
V3 0.00002 0.00013 -0.00107
V4 -0.00078 0.00040 -0.00102
V5 0.00090 -0.00002 0.00127
V6 0.00845 0.00164 0.01019
V7 -0.00007 -0.00059 -0.00004
V8 -0.00306 0.02380 0.02901
V9 0.00022 0.00017 0.00054
V10 -0.00145 -0.00095 -0.00137
V11 0.00012 0.00001 0.00135
V12 -0.00030 -0.00023 -0.00167
K1 0.00023 0.00011 -0.00165
K2 0.00009 -0.00055 0.00093
K3 0.00017 0.00065 -0.00047
K4 -0.00005 -0.00038 -0.00055

Cl15 moved by -0.00333 -0.00541 -0.01359; energy -139168.397502
Cl1 0.00029 -0.00016 0.00007
Cl2 0.00022 0.00020 0.00018
Cl3 0.00013 -0.00020 -0.00022
Cl4 0.00041 0.00047 -0.00066
Cl5 -0.00089 -0.00199 -0.00011
Cl6 0.00070 -0.00025 -0.00094
Cl7 0.00039 -0.00004 0.00054
Cl8 -0.00016 -0.00011 0.00065
Cl9 0.00021 0.00016 -0.00039
Cl10 0.00001 0.00024 0.00018
Cl11 0.00025 0.00007 -0.00087
Cl12 0.00319 -0.00006 -0.00152
Cl13 -0.00021 -0.00072 0.00050
Cl14 0.00001 -0.00059 -0.00003
Cl15 0.00425 0.03865 0.05666
Cl16 0.00007 -0.00124 0.00084
Cl17 0.00009 0.00050 0.00061
Cl18 -0.00327 -0.00051 0.00007
Cl19 -0.00005 -0.00098 0.00077
Cl20 -0.00008 -0.00030 -0.00033
Cl21 -0.00131 0.00142 0.00168
Cl22 0.00298 -0.00210 0.00308
Cl23 -0.00347 0.00153 -0.00194
Cl24 0.00712 -0.00127 -0.00161
Cl25 -0.00048 0.00046 -0.00040
Cl26 0.00009 0.00000 -0.00045
Cl27 -0.00067 -0.00043 -0.00122
Cl28 0.00005 0.00005 -0.00050
Cl29 0.00004 0.00049 -0.00056
Cl30 -0.00167 -0.00088 -0.00670
Cl31 -0.00007 -0.00050 -0.00045
Cl32 -0.00015 0.00007 -0.00004
Cl33 0.00042 -0.00330 -0.00325
Cl34 -0.00056 -0.00061 -0.00114
Cl35 -0.00325 -0.00362 -0.00160
Cl36 -0.00068 -0.00043 -0.00132
Rb1 -0.00024 -0.00001 0.00073
Rb2 0.00024 0.00049 -0.00016
Rb3 0.00008 -0.00065 -0.00118
Rb4 0.00076 -0.00088 -0.00096
Tl1 -0.00010 0.00015 -0.00074
Tl2 -0.00029 -0.00091 -0.00222
Tl3 -0.00112 0.00050 -0.00223
Tl4 -0.00080 0.00104 0.00020
V1 0.00004 0.00027 -0.00015
V2 -0.00017 -0.00037 0.00044
V3 0.00008 -0.00016 0.00036
V4 0.00037 -0.00071 -0.00078
V5 -0.00009 0.00080 -0.00033
V6 -0.00875 -0.00142 -0.01019
V7 -0.00017 0.00101 -0.00132
V8 0.00329 -0.02670 -0.02946
V9 0.00054 -0.00013 0.00088
V10 0.00179 0.00148 0.00269
V11 0.00007 0.00018 0.00051
V12 0.00045 0.00034 0.00175
K1 -0.00062 0.00029 0.00091
K2 0.00034 0.00122 0.00006
K3 0.00014 0.00034 0.00045
K4 0.00018 -0.00026 0.00111

Cl16 moved by 0.01500 -0.00002 -0.00004; energy -139168.397397
Cl1 0.00455 -0.00191 -0.00306
Cl2 0.00082 0.00292 0.00240
Cl3 0.00052 0.00005 0.00030
Cl4 0.00088 0.00032 0.00024
Cl5 0.00546 -0.00056 0.00305
Cl6 -0.00042 0.00095 -0.00091
Cl7 0.00107 -0.00009 0.00092
Cl8 0.00397 0.00190 0.00042
Cl9 -0.00024 -0.00011 0.00086
Cl10 0.00019 0.00020 0.00058
Cl11 0.00012 0.00025 -0.00011
Cl12 -0.00002 0.00082 0.00021
Cl13 0.00544 -0.00248 -0.00791
Cl14 0.00089 -0.00108 0.00386
Cl15 0.00011 -0.00001 -0.00046
Cl16 -0.07997 -0.02130 0.02038
Cl17 -0.00063 0.00108 0.00183
Cl18 0.00062 0.00013 0.00018
Cl19 -0.00105 0.00234 -0.00390
Cl20 -0.00171 -0.00028 -0.00032
Cl21 -0.00022 -0.00008 0.00049
Cl22 0.00035 -0.00003 0.00003
Cl23 0.00055 -0.00128 0.00062
Cl24 0.00016 0.00007 -0.00042
Cl25 -0.00028 0.00026 -0.00020
Cl26 0.00013 -0.00015 -0.00021
Cl27 -0.00039 -0.00011 -0.00047
Cl28 0.00058 0.00002 -0.00092
Cl29 0.00001 0.00019 -0.00033
Cl30 -0.00003 0.00006 -0.00030
Cl31 -0.00001 -0.00029 -0.00016
Cl32 -0.00036 -0.00004 -0.00003
Cl33 0.00012 -0.00010 -0.00052
Cl34 -0.00025 -0.00013 -0.00055
Cl35 0.00019 0.00010 -0.00080
Cl36 -0.00056 -0.00026 0.00025
Rb1 -0.00039 0.00001 -0.00037
Rb2 0.00387 0.00164 0.00113
Rb3 0.00039 0.00010 0.00090
Rb4 -0.00031 -0.00021 -0.00017
Tl1 0.00104 0.00165 -0.00023
Tl2 -0.00039 -0.00090 -0.00041
Tl3 0.00172 0.00051 -0.00075
Tl4 0.00032 0.00012 0.00061
V1 -0.00260 -0.00091 -0.00223
V2 -0.00026 -0.00074 -0.00054
V3 -0.00011 0.00069 0.00009
V4 -0.00039 -0.00023 -0.00088
V5 0.01159 0.00154 -0.00653
V6 -0.00027 0.00025 -0.00010
V7 0.04454 0.01508 -0.00900
V8 -0.00027 -0.00020 0.00087
V9 0.00030 0.00002 0.00085
V10 0.00019 0.00022 0.00070
V11 0.00005 -0.00025 0.00014
V12 0.00052 -0.00028 0.00028
K1 -0.00049 0.00013 -0.00028
K2 -0.00048 0.00016 0.00108
K3 0.00016 0.00041 -0.00018
K4 0.00066 -0.00023 -0.00003

Cl16 moved by -0.01500 0.00002 0.00004; energy -139168.397418
Cl1 -0.00392 0.00198 0.00394
Cl2 -0.00080 -0.00266 -0.00170
Cl3 -0.00003 -0.00007 0.00056
Cl4 -0.00021 0.00030 -0.00018
Cl5 -0.00501 0.00091 -0.00237
Cl6 0.00063 -0.00101 0.00166
Cl7 -0.00019 -0.00026 0.00065
Cl8 -0.00379 -0.00199 0.00019
Cl9 0.00022 0.00001 0.00032
Cl10 0.00030 -0.00026 0.00064
Cl11 0.00011 0.00005 0.00022
Cl12 0.00022 -0.00027 0.00045
Cl13 -0.00591 0.00201 0.00768
Cl14 -0.00113 0.00052 -0.00459
Cl15 0.00009 0.00031 0.00009
Cl16 0.07664 0.01919 -0.01926
Cl17 0.00025 -0.00067 -0.00251
Cl18 -0.00035 -0.00026 0.00004
Cl19 0.00071 -0.00335 0.00410
Cl20 0.00154 -0.00006 -0.00081
Cl21 0.00026 0.00025 -0.00004
Cl22 -0.00024 0.00015 -0.00044
Cl23 -0.00037 0.00080 0.00058
Cl24 0.00004 0.00003 -0.00043
Cl25 -0.00031 0.00008 -0.00053
Cl26 0.00006 0.00002 -0.00009
Cl27 -0.00021 -0.00015 -0.00033
Cl28 -0.00051 -0.00003 -0.00061
Cl29 0.00000 0.00023 -0.00005
Cl30 -0.00001 0.00001 -0.00029
Cl31 -0.00016 -0.00026 -0.00056
Cl32 0.00000 -0.00003 0.00055
Cl33 0.00011 -0.00006 -0.00047
Cl34 -0.00006 -0.00018 -0.00035
Cl35 -0.00003 -0.00019 -0.00056
Cl36 -0.00029 -0.00005 -0.00007
Rb1 -0.00023 -0.00018 -0.00034
Rb2 -0.00417 -0.00187 -0.00098
Rb3 -0.00005 -0.00045 0.00024
Rb4 -0.00015 0.00023 -0.00003
Tl1 -0.00070 -0.00086 -0.00009
Tl2 -0.00024 0.00069 -0.00063
Tl3 -0.00221 -0.00002 -0.00067
Tl4 -0.00077 -0.00003 0.00010
V1 0.00201 0.00023 0.00105
V2 -0.00006 0.00029 -0.00099
V3 0.00021 -0.00074 -0.00081
V4 -0.00001 -0.00008 -0.00094
V5 -0.01090 -0.00079 0.00766
V6 -0.00003 -0.00005 0.00010
V7 -0.04146 -0.01316 0.00707
V8 0.00009 -0.00039 0.00082
V9 0.00046 0.00001 0.00057
V10 0.00013 0.00031 0.00063
V11 0.00013 0.00045 0.00173
V12 -0.00037 0.00038 -0.00018
K1 0.00010 0.00028 -0.00045
K2 0.00092 0.00051 -0.00009
K3 0.00015 0.00057 0.00016
K4 -0.00053 -0.00040 0.00060

Cl16 moved by 0.00473 0.01423 -0.00001; energy -139168.397609
Cl1 0.00079 -0.00114 0.00006
Cl2 0.00343 0.00319 0.00233
Cl3 0.00032 0.00023 0.00028
Cl4 0.00052 0.00016 0.00037
Cl5 0.00055 -0.00194 0.00134
Cl6 0.00028 0.00194 -0.00308
Cl7 0.00022 -0.00004 0.00134
Cl8 0.00316 -0.00026 0.00033
Cl9 0.00016 0.00051 0.00005
Cl10 0.00031 0.00065 0.00055
Cl11 0.00025 0.00035 -0.00044
Cl12 0.00054 0.00117 0.00020
Cl13 -0.00201 -0.00250 0.00011
Cl14 -0.00015 -0.00123 -0.00043
Cl15 0.00004 0.00097 0.00025
Cl16 -0.04487 -0.03896 0.01432
Cl17 0.00035 0.00134 0.00467
Cl18 -0.00010 0.00071 0.00051
Cl19 0.00326 0.00469 -0.00857
Cl20 -0.00068 -0.00169 -0.00026
Cl21 0.00013 0.00109 0.00007
Cl22 -0.00031 0.00080 -0.00106
Cl23 -0.00062 0.00214 0.00062
Cl24 0.00014 0.00029 -0.00041
Cl25 -0.00020 0.00017 0.00004
Cl26 0.00010 -0.00002 0.00001
Cl27 -0.00035 -0.00013 -0.00068
Cl28 0.00018 -0.00007 -0.00047
Cl29 0.00003 0.00009 -0.00007
Cl30 -0.00005 0.00017 -0.00032
Cl31 0.00003 -0.00034 -0.00019
Cl32 -0.00027 -0.00011 0.00116
Cl33 -0.00002 -0.00001 -0.00068
Cl34 -0.00028 -0.00007 -0.00078
Cl35 0.00033 0.00032 -0.00101
Cl36 -0.00058 -0.00025 -0.00012
Rb1 -0.00024 -0.00040 -0.00029
Rb2 0.00272 0.00167 0.00085
Rb3 0.00039 -0.00019 0.00028
Rb4 -0.00039 -0.00049 -0.00027
Tl1 0.00087 0.00190 -0.00011
Tl2 -0.00047 -0.00145 -0.00030
Tl3 0.00111 -0.00064 -0.00071
Tl4 0.00030 -0.00017 0.00134
V1 -0.00172 0.00049 -0.00162
V2 -0.00063 -0.00117 -0.00029
V3 0.00008 0.00046 -0.00066
V4 -0.00052 -0.00123 -0.00089
V5 0.00491 0.01001 -0.00455
V6 0.00009 -0.00107 -0.00004
V7 0.02812 0.01863 -0.00647
V8 -0.00008 -0.00094 0.00098
V9 0.00031 0.00002 0.00009
V10 0.00025 0.00015 0.00111
V11 -0.00027 0.00096 0.00017
V12 0.00057 -0.00031 0.00082
K1 -0.00040 0.00040 -0.00020
K2 -0.00018 0.00066 0.00097
K3 0.00013 0.00016 -0.00028
K4 0.00037 0.00031 0.00002

Cl16 moved by -0.00473 -0.01423 0.00001; energy -139168.397628
Cl1 -0.00005 0.00115 0.00068
Cl2 -0.00330 -0.00287 -0.00160
Cl3 0.00016 -0.00024 0.00058
Cl4 0.00016 0.00045 -0.00032
Cl5 -0.00023 0.00229 -0.00071
Cl6 -0.00008 -0.00203 0.00392
Cl7 0.00065 -0.00033 0.00024
Cl8 -0.00299 0.00010 0.00028
Cl9 -0.00019 -0.00062 0.00114
Cl10 0.00018 -0.00071 0.00067
Cl11 -0.00002 -0.00005 0.00056
Cl12 -0.00035 -0.00064 0.00047
Cl13 0.00134 0.00210 -0.00012
Cl14 -0.00005 0.00064 -0.00019
Cl15 0.00015 -0.00067 -0.00062
Cl16 0.04297 0.03751 -0.01349
Cl17 -0.00077 -0.00096 -0.00546
Cl18 0.00038 -0.00083 -0.00030
Cl19 -0.00344 -0.00556 0.00854
Cl20 0.00051 0.00136 -0.00087
Cl21 -0.00008 -0.00092 0.00038
Cl22 0.00042 -0.00067 0.00064
Cl23 0.00081 -0.00263 0.00057
Cl24 0.00006 -0.00019 -0.00044
Cl25 -0.00039 0.00017 -0.00077
Cl26 0.00009 -0.00011 -0.00031
Cl27 -0.00025 -0.00013 -0.00011
Cl28 -0.00012 0.00006 -0.00106
Cl29 -0.00002 0.00034 -0.00031
Cl30 0.00001 -0.00010 -0.00027
Cl31 -0.00020 -0.00021 -0.00052
Cl32 -0.00010 0.00004 -0.00062
Cl33 0.00025 -0.00015 -0.00031
Cl34 -0.00002 -0.00025 -0.00012
Cl35 -0.00017 -0.00041 -0.00036
Cl36 -0.00026 -0.00005 0.00030
Rb1 -0.00038 0.00024 -0.00043
Rb2 -0.00278 -0.00179 -0.00066
Rb3 -0.00005 -0.00016 0.00085
Rb4 -0.00006 0.00051 0.00007
Tl1 -0.00059 -0.00089 -0.00018
Tl2 -0.00016 0.00126 -0.00074
Tl3 -0.00161 0.00112 -0.00071
Tl4 -0.00075 0.00027 -0.00063
V1 0.00111 -0.00114 0.00045
V2 0.00031 0.00072 -0.00124
V3 0.00002 -0.00048 -0.00005
V4 0.00011 0.00092 -0.00093
V5 -0.00417 -0.00932 0.00569
V6 -0.00039 0.00127 0.00006
V7 -0.02673 -0.01771 0.00485
V8 -0.00011 0.00035 0.00071
V9 0.00045 0.00001 0.00133
V10 0.00008 0.00038 0.00022
V11 0.00046 -0.00079 0.00169
V12 -0.00043 0.00042 -0.00073
K1 0.00001 0.00000 -0.00053
K2 0.00061 0.00002 0.00001
K3 0.00018 0.00083 0.00025
K4 -0.00024 -0.00094 0.00055

Cl16 moved by 0.00333 0.00541 0.01359; energy -139168.397505
Cl1 -0.00249 0.00090 0.00206
Cl2 0.00373 0.00357 0.00097
Cl3 0.00025 -0.00015 0.00024
Cl4 0.00033 0.00049 0.00071
Cl5 0.00416 -0.00049 0.00078
Cl6 -0.00063 -0.00309 0.00310
Cl7 0.00041 0.00019 0.00106
Cl8 0.00166 0.00001 -0.00179
Cl9 0.00011 -0.00008 0.00058
Cl10 0.00023 0.00022 0.00055
Cl11 0.00000 -0.00017 0.00056
Cl12 0.00014 0.00056 -0.00012
Cl13 -0.00660 -0.00023 0.00135
Cl14 0.00302 -0.00188 0.00264
Cl15 -0.00002 0.00042 -0.00051
Cl16 -0.00727 -0.00977 -0.06597
Cl17 0.00153 0.00390 0.00462
Cl18 0.00021 0.00039 -0.00018
Cl19 -0.00246 -0.00343 -0.00099
Cl20 -0.00020 -0.00077 0.00347
Cl21 0.00016 0.00048 -0.00024
Cl22 -0.00024 0.00038 -0.00112
Cl23 -0.00002 0.00064 0.00040
Cl24 0.00018 0.00007 -0.00052
Cl25 -0.00007 0.00067 0.00060
Cl26 0.00003 0.00022 0.00045
Cl27 -0.00031 -0.00019 0.00002
Cl28 0.00036 0.00027 -0.00015
Cl29 0.00014 0.00041 0.00034
Cl30 -0.00004 0.00019 -0.00012
Cl31 0.00033 -0.00038 0.00043
Cl32 -0.00019 0.00016 0.00108
Cl33 0.00022 -0.00026 -0.00039
Cl34 -0.00014 -0.00050 -0.00007
Cl35 -0.00003 -0.00013 -0.00077
Cl36 -0.00039 -0.00033 0.00043
Rb1 -0.00034 -0.00009 -0.00072
Rb2 0.00252 0.00121 0.00199
Rb3 0.00059 -0.00089 -0.00004
Rb4 -0.00052 -0.00070 -0.00021
Tl1 0.00094 -0.00050 0.00148
Tl2 -0.00041 -0.00079 0.00026
Tl3 -0.00025 0.00132 0.00085
Tl4 -0.00024 0.00117 -0.00011
V1 -0.00098 -0.00074 -0.00058
V2 -0.00002 0.00027 -0.00038
V3 -0.00010 -0.00058 -0.00146
V4 -0.00035 -0.00053 -0.00040
V5 -0.00255 0.00224 0.04268
V6 -0.00003 -0.00038 0.00046
V7 0.00743 0.00555 0.00703
V8 -0.00003 -0.00047 0.00104
V9 0.00001 -0.00036 -0.00050
V10 0.00005 0.00039 0.00033
V11 -0.00134 -0.00019 -0.00103
V12 -0.00035 0.00056 -0.00080
K1 -0.00012 0.00041 -0.00088
K2 0.00010 0.00089 0.00047
K3 0.00017 0.00028 -0.00100
K4 -0.00031 -0.00045 -0.00199

Cl16 moved by -0.00333 -0.00541 -0.01359; energy -139168.397487
Cl1 0.00316 -0.00088 -0.00129
Cl2 -0.00358 -0.00323 -0.00027
Cl3 0.00023 0.00013 0.00061
Cl4 0.00035 0.00012 -0.00066
Cl5 -0.00373 0.00082 -0.00016
Cl6 0.00081 0.00297 -0.00231
Cl7 0.00048 -0.00056 0.00051
Cl8 -0.00154 -0.00016 0.00240
Cl9 -0.00013 -0.00003 0.00059
Cl10 0.00025 -0.00028 0.00067
Cl11 0.00023 0.00047 -0.00045
Cl12 0.00006 -0.00001 0.00078
Cl13 0.00603 -0.00020 -0.00140
Cl14 -0.00328 0.00133 -0.00332
Cl15 0.00022 -0.00012 0.00015
Cl16 0.00650 0.00877 0.06998
Cl17 -0.00197 -0.00359 -0.00544
Cl18 0.00007 -0.00052 0.00040
Cl19 0.00214 0.00240 0.00125
Cl20 0.00005 0.00045 -0.00468
Cl21 -0.00011 -0.00031 0.00069
Cl22 0.00034 -0.00025 0.00070
Cl23 0.00020 -0.00112 0.00080
Cl24 0.00002 0.00004 -0.00033
Cl25 -0.00052 -0.00033 -0.00132
Cl26 0.00016 -0.00035 -0.00076
Cl27 -0.00029 -0.00006 -0.00082
Cl28 -0.00030 -0.00028 -0.00138
Cl29 -0.00013 0.00001 -0.00071
Cl30 -0.00001 -0.00013 -0.00046
Cl31 -0.00050 -0.00017 -0.00114
Cl32 -0.00017 -0.00023 -0.00055
Cl33 0.00001 0.00010 -0.00060
Cl34 -0.00016 0.00019 -0.00084
Cl35 0.00019 0.00004 -0.00059
Cl36 -0.00045 0.00002 -0.00025
Rb1 -0.00028 -0.00008 0.00001
Rb2 -0.00249 -0.00131 -0.00175
Rb3 -0.00026 0.00054 0.00117
Rb4 0.00006 0.00072 0.00001
Tl1 -0.00058 0.00130 -0.00178
Tl2 -0.00022 0.00058 -0.00129
Tl3 -0.00027 -0.00077 -0.00227
Tl4 -0.00021 -0.00109 0.00082
V1 0.00037 0.00007 -0.00057
V2 -0.00030 -0.00072 -0.00114
V3 0.00021 0.00055 0.00075
V4 -0.00005 0.00021 -0.00141
V5 0.00380 -0.00123 -0.04502
V6 -0.00027 0.00057 -0.00045
V7 -0.00771 -0.00513 -0.00840
V8 -0.00016 -0.00012 0.00064
V9 0.00075 0.00039 0.00192
V10 0.00028 0.00014 0.00100
V11 0.00155 0.00038 0.00290
V12 0.00049 -0.00045 0.00090
K1 -0.00027 -0.00001 0.00015
K2 0.00034 -0.00022 0.00051
K3 0.00015 0.00071 0.00098
K4 0.00043 -0.00018 0.00253

Cl17 moved by 0.01500 -0.00002 -0.00004; energy -139168.397648
Cl1 0.00034 -0.00007 0.00041
Cl2 0.00008 0.00034 0.00066
Cl3 0.00028 0.00005 0.00036
Cl4 0.00031 0.00035 0.00015
Cl5 0.00056 0.00018 0.00060
Cl6 0.00000 -0.00011 0.00052
Cl7 0.00050 -0.00017 0.00093
Cl8 0.00052 0.00009 0.00044
Cl9 -0.00011 -0.00012 0.00069
Cl10 0.00021 0.00001 0.00066
Cl11 0.00001 0.00011 0.00001
Cl12 -0.00041 0.00081 -0.00073
Cl13 0.00492 0.00303 0.00166
Cl14 -0.00085 -0.00622 -0.00041
Cl15 0.00177 -0.00299 0.00034
Cl16 -0.00068 0.00029 0.00206
Cl17 -0.04601 -0.00961 -0.01788
Cl18 0.00066 0.00026 -0.00008
Cl19 -0.00042 0.00206 0.00060
Cl20 -0.00099 0.00428 -0.00532
Cl21 0.00010 0.00037 0.00015
Cl22 0.00014 -0.00023 -0.00028
Cl23 0.00026 -0.00024 0.00062
Cl24 0.00046 0.00009 -0.00048
Cl25 -0.00068 0.00081 0.00134
Cl26 0.00061 -0.00008 -0.00001
Cl27 -0.00034 0.00013 -0.00019
Cl28 0.00532 -0.00119 0.00268
Cl29 0.00040 0.00042 -0.00013
Cl30 -0.00026 -0.00005 -0.00036
Cl31 -0.00021 -0.00162 0.00179
Cl32 -0.00008 0.00003 0.00073
Cl33 0.00010 -0.00020 -0.00059
Cl34 -0.00006 -0.00001 -0.00052
Cl35 -0.00001 0.00010 -0.00077
Cl36 -0.00043 -0.00016 0.00013
Rb1 -0.00049 0.00005 -0.00056
Rb2 0.00146 -0.00032 -0.00053
Rb3 0.00198 -0.00027 -0.00027
Rb4 0.00281 0.00391 0.00177
Tl1 0.00047 0.00011 -0.00037
Tl2 -0.00021 -0.00020 -0.00064
Tl3 -0.00062 0.00098 -0.00186
Tl4 0.00032 -0.00025 0.00051
V1 -0.00055 -0.00038 -0.00078
V2 -0.00011 -0.00014 -0.00060
V3 -0.00016 -0.00002 -0.00051
V4 -0.00029 -0.00045 -0.00072
V5 0.01487 0.01548 0.00197
V6 -0.00077 -0.00011 -0.00003
V7 -0.00060 -0.00053 -0.00196
V8 -0.00014 0.00003 0.00129
V9 -0.00022 -0.00034 -0.00079
V10 0.00026 0.00019 0.00065
V11 0.01608 -0.00928 0.01322
V12 0.00015 -0.00007 -0.00007
K1 -0.00024 0.00020 -0.00038
K2 -0.00056 0.00051 0.00090
K3 0.00046 0.00062 0.00005
K4 0.00009 -0.00049 -0.00009

Cl17 moved by -0.01500 0.00002 0.00004; energy -139168.397655
Cl1 0.00038 0.00009 0.00035
Cl2 -0.00003 -0.00008 0.00003
Cl3 0.00021 -0.00006 0.00050
Cl4 0.00037 0.00027 -0.00010
Cl5 -0.00019 0.00017 0.00004
Cl6 0.00020 0.00004 0.00024
Cl7 0.00038 -0.00019 0.00064
Cl8 -0.00038 -0.00022 0.00018
Cl9 0.00009 0.00002 0.00049
Cl10 0.00028 -0.00007 0.00056
Cl11 0.00022 0.00019 0.00010
Cl12 0.00061 -0.00025 0.00138
Cl13 -0.00536 -0.00335 -0.00169
Cl14 0.00065 0.00564 -0.00026
Cl15 -0.00156 0.00323 -0.00069
Cl16 0.00020 -0.00116 -0.00140
Cl17 0.04555 0.00921 0.01774
Cl18 -0.00039 -0.00039 0.00030
Cl19 0.00012 -0.00302 -0.00044
Cl20 0.00079 -0.00460 0.00417
Cl21 -0.00005 -0.00020 0.00031
Cl22 -0.00003 0.00035 -0.00013
Cl23 -0.00007 -0.00025 0.00058
Cl24 -0.00026 0.00001 -0.00037
Cl25 0.00011 -0.00047 -0.00203
Cl26 -0.00042 -0.00004 -0.00030
Cl27 -0.00026 -0.00039 -0.00061
Cl28 -0.00538 0.00123 -0.00432
Cl29 -0.00038 0.00000 -0.00026
Cl30 0.00022 0.00012 -0.00022
Cl31 0.00006 0.00108 -0.00251
Cl32 -0.00028 -0.00010 -0.00020
Cl33 0.00013 0.00004 -0.00040
Cl34 -0.00025 -0.00030 -0.00039
Cl35 0.00017 -0.00019 -0.00059
Cl36 -0.00042 -0.00015 0.00004
Rb1 -0.00013 -0.00022 -0.00016
Rb2 -0.00143 0.00029 0.00085
Rb3 -0.00145 -0.00012 0.00128
Rb4 -0.00332 -0.00405 -0.00203
Tl1 -0.00011 0.00069 0.00005
Tl2 -0.00041 -0.00001 -0.00041
Tl3 0.00010 -0.00042 0.00042
Tl4 -0.00076 0.00034 0.00021
V1 -0.00006 -0.00029 -0.00038
V2 -0.00021 -0.00031 -0.00093
V3 0.00027 -0.00001 -0.00020
V4 -0.00012 0.00014 -0.00110
V5 -0.01396 -0.01419 -0.00096
V6 0.00048 0.00032 0.00003
V7 0.00037 0.00096 0.00058
V8 -0.00004 -0.00061 0.00040
V9 0.00096 0.00037 0.00222
V10 0.00006 0.00034 0.00069
V11 -0.01601 0.00980 -0.01181
V12 -0.00001 0.00017 0.00017
K1 -0.00015 0.00020 -0.00035
K2 0.00099 0.00016 0.00010
K3 -0.00014 0.00036 -0.00008
K4 0.00004 -0.00014 0.00065

Cl17 moved by 0.00473 0.01423 -0.00001; energy -139168.397219
Cl1 0.00030 0.00000 0.00058
Cl2 0.00022 0.00056 0.00077
Cl3 0.00038 -0.00017 0.00016
Cl4 0.00029 0.00024 0.00031
Cl5 0.00038 -0.00026 0.00073
Cl6 0.00003 -0.00033 0.00037
Cl7 0.00039 0.00002 0.00079
Cl8 0.00034 0.00026 0.00077
Cl9 -0.00016 0.00002 0.00035
Cl10 0.00029 0.00035 0.00019
Cl11 0.00011 0.00027 -0.00046
Cl12 0.00069 0.00225 -0.00395
Cl13 0.00356 -0.00047 0.00120
Cl14 -0.00482 0.00758 -0.00200
Cl15 -0.00292 0.00353 -0.00121
Cl16 0.00047 0.00066 0.00427
Cl17 -0.02427 -0.10176 0.01153
Cl18 0.00064 -0.00009 -0.00021
Cl19 0.00194 0.00308 0.00144
Cl20 0.00186 0.00557 -0.00791
Cl21 0.00005 0.00081 -0.00005
Cl22 -0.00019 0.00119 -0.00029
Cl23 0.00015 0.00006 0.00028
Cl24 0.00040 0.00069 -0.00026
Cl25 0.00046 -0.00163 0.00164
Cl26 0.00036 -0.00037 -0.00017
Cl27 -0.00019 0.00057 0.00000
Cl28 0.00123 -0.00207 0.00074
Cl29 0.00007 0.00002 0.00005
Cl30 -0.00019 0.00072 0.00013
Cl31 -0.00142 -0.00134 -0.00162
Cl32 -0.00012 -0.00011 0.00049
Cl33 -0.00015 0.00047 -0.00047
Cl34 0.00004 0.00048 -0.00075
Cl35 0.00012 0.00076 -0.00071
Cl36 -0.00039 -0.00004 0.00015
Rb1 -0.00030 -0.00024 -0.00005
Rb2 -0.00032 0.00190 0.00068
Rb3 0.00128 0.00120 -0.00001
Rb4 0.00425 0.00664 0.00253
Tl1 0.00055 -0.00068 -0.00062
Tl2 -0.00032 -0.00139 -0.00017
Tl3 0.00038 0.00165 -0.00006
Tl4 0.00003 -0.00199 0.00125
V1 -0.00048 -0.00041 -0.00110
V2 -0.00015 0.00004 0.00058
V3 0.00001 0.00014 -0.00054
V4 -0.00086 -0.00067 -0.00038
V5 0.02013 0.05156 0.00397
V6 0.00050 -0.00072 0.00027
V7 -0.00144 -0.00011 -0.00230
V8 0.00008 -0.00166 0.00051
V9 0.00025 0.00089 0.00041
V10 0.00011 -0.00070 0.00042
V11 -0.00418 0.02275 -0.01326
V12 0.00008 -0.00031 0.00018
K1 -0.00014 0.00019 -0.00055
K2 0.00020 0.00004 0.00095
K3 0.00027 0.00065 0.00064
K4 0.00004 -0.00029 -0.00024

Cl17 moved by -0.00473 -0.01423 0.00001; energy -139168.397234
Cl1 0.00042 0.00002 0.00018
Cl2 -0.00017 -0.00030 -0.00007
Cl3 0.00010 0.00016 0.00070
Cl4 0.00039 0.00038 -0.00025
Cl5 -0.00002 0.00061 -0.00009
Cl6 0.00017 0.00027 0.00040
Cl7 0.00049 -0.00038 0.00078
Cl8 -0.00020 -0.00041 -0.00015
Cl9 0.00014 -0.00013 0.00083
Cl10 0.00019 -0.00041 0.00104
Cl11 0.00012 0.00003 0.00057
Cl12 -0.00051 -0.00173 0.00471
Cl13 -0.00414 0.00001 -0.00128
Cl14 0.00450 -0.00804 0.00132
Cl15 0.00319 -0.00328 0.00087
Cl16 -0.00093 -0.00154 -0.00357
Cl17 0.02266 0.09852 -0.01224
Cl18 -0.00037 -0.00003 0.00044
Cl19 -0.00219 -0.00400 -0.00125
Cl20 -0.00200 -0.00582 0.00663
Cl21 0.00000 -0.00064 0.00051
Cl22 0.00030 -0.00107 -0.00012
Cl23 0.00003 -0.00055 0.00092
Cl24 -0.00021 -0.00059 -0.00059
Cl25 -0.00104 0.00199 -0.00234
Cl26 -0.00017 0.00024 -0.00013
Cl27 -0.00041 -0.00084 -0.00081
Cl28 -0.00114 0.00207 -0.00226
Cl29 -0.00006 0.00041 -0.00043
Cl30 0.00015 -0.00066 -0.00072
Cl31 0.00125 0.00077 0.00091
Cl32 -0.00025 0.00004 0.00004
Cl33 0.00038 -0.00064 -0.00053
Cl34 -0.00035 -0.00079 -0.00016
Cl35 0.00005 -0.00085 -0.00065
Cl36 -0.00045 -0.00027 0.00002
Rb1 -0.00032 0.00008 -0.00067
Rb2 0.00044 -0.00200 -0.00046
Rb3 -0.00095 -0.00157 0.00115
Rb4 -0.00506 -0.00713 -0.00295
Tl1 -0.00019 0.00149 0.00029
Tl2 -0.00032 0.00120 -0.00088
Tl3 -0.00090 -0.00111 -0.00137
Tl4 -0.00047 0.00208 -0.00053
V1 -0.00013 -0.00026 -0.00006
V2 -0.00018 -0.00049 -0.00212
V3 0.00009 -0.00017 -0.00017
V4 0.00046 0.00036 -0.00145
V5 -0.01754 -0.04683 -0.00245
V6 -0.00080 0.00092 -0.00026
V7 0.00119 0.00057 0.00092
V8 -0.00028 0.00108 0.00118
V9 0.00050 -0.00087 0.00101
V10 0.00021 0.00124 0.00093
V11 0.00409 -0.02246 0.01474
V12 0.00007 0.00042 -0.00008
K1 -0.00025 0.00021 -0.00018
K2 0.00023 0.00065 0.00004
K3 0.00004 0.00034 -0.00067
K4 0.00009 -0.00034 0.00080

Cl17 moved by 0.00333 0.00541 0.01359; energy -139168.397546
Cl1 0.00028 0.00037 0.00102
Cl2 0.00023 0.00058 0.00086
Cl3 0.00021 -0.00015 0.00066
Cl4 0.00018 0.00043 0.00071
Cl5 0.00042 0.00033 0.00088
Cl6 0.00013 -0.00016 0.00085
Cl7 0.00054 -0.00012 0.00122
Cl8 0.00038 0.00031 0.00051
Cl9 0.00002 -0.00020 0.00098
Cl10 0.00016 -0.00026 0.00095
Cl11 0.00004 0.00003 0.00032
Cl12 -0.00093 -0.00197 0.00266
Cl13 0.00327 0.00064 0.00005
Cl14 -0.00283 0.00246 -0.00380
Cl15 -0.00005 -0.00033 -0.00111
Cl16 0.00200 0.00432 0.00495
Cl17 -0.02989 -0.02288 -0.04926
Cl18 0.00029 -0.00030 -0.00036
Cl19 0.00105 0.00241 -0.00077
Cl20 -0.00250 -0.00424 -0.00130
Cl21 0.00004 0.00031 -0.00010
Cl22 0.00002 0.00033 -0.00053
Cl23 0.00010 -0.00031 0.00054
Cl24 0.00040 0.00036 -0.00076
Cl25 0.00192 0.00004 0.00569
Cl26 0.00048 -0.00013 0.00030
Cl27 -0.00024 0.00033 -0.00006
Cl28 0.00347 -0.00068 -0.00011
Cl29 0.00035 0.00053 0.00031
Cl30 -0.00017 0.00074 -0.00029
Cl31 0.00134 -0.00268 0.00113
Cl32 0.00006 -0.00002 0.00127
Cl33 -0.00001 -0.00001 -0.00066
Cl34 -0.00010 -0.00028 -0.00038
Cl35 0.00010 0.00034 -0.00104
Cl36 -0.00041 -0.00012 0.00041
Rb1 -0.00044 0.00021 -0.00088
Rb2 -0.00030 0.00093 0.00145
Rb3 -0.00067 0.00035 0.00228
Rb4 0.00348 0.00510 0.00275
Tl1 0.00058 -0.00053 -0.00062
Tl2 -0.00042 -0.00025 -0.00038
Tl3 -0.00114 0.00151 -0.00176
Tl4 -0.00013 -0.00025 0.00121
V1 -0.00052 -0.00071 -0.00145
V2 -0.00021 -0.00015 -0.00146
V3 -0.00018 -0.00024 -0.00135
V4 0.00020 0.00005 -0.00079
V5 0.01056 0.02352 0.01039
V6 -0.00014 -0.00001 0.00049
V7 -0.00154 -0.00055 -0.00137
V8 0.00003 -0.00076 0.00166
V9 -0.00121 0.00008 -0.00051
V10 0.00010 -0.00020 0.00060
V11 0.01135 -0.00878 0.02551
V12 -0.00003 0.00000 -0.00058
K1 -0.00016 0.00002 -0.00080
K2 -0.00006 0.00053 0.00139
K3 0.00047 0.00089 -0.00071
K4 0.00001 -0.00083 -0.00082

Cl17 moved by -0.00333 -0.00541 -0.01359; energy -139168.397553
Cl1 0.00044 -0.00036 -0.00026
Cl2 -0.00018 -0.00031 -0.00016
Cl3 0.00028 0.00014 0.00020
Cl4 0.00050 0.00019 -0.00065
Cl5 -0.00005 0.00002 -0.00024
Cl6 0.00007 0.00009 -0.00009
Cl7 0.00035 -0.00024 0.00035
Cl8 -0.00024 -0.00045 0.00011
Cl9 -0.00004 0.00009 0.00020
Cl10 0.00032 0.00020 0.00027
Cl11 0.00019 0.00027 -0.00020
Cl12 0.00110 0.00247 -0.00198
Cl13 -0.00382 -0.00107 -0.00015
Cl14 0.00262 -0.00311 0.00314
Cl15 0.00023 0.00065 0.00073
Cl16 -0.00240 -0.00503 -0.00414
Cl17 0.02979 0.02163 0.04937
Cl18 -0.00001 0.00017 0.00058
Cl19 -0.00133 -0.00336 0.00091
Cl20 0.00230 0.00385 0.00021
Cl21 0.00001 -0.00014 0.00056
Cl22 0.00009 -0.00020 0.00012
Cl23 0.00008 -0.00018 0.00066
Cl24 -0.00021 -0.00026 -0.00009
Cl25 -0.00257 0.00032 -0.00659
Cl26 -0.00030 0.00000 -0.00060
Cl27 -0.00036 -0.00059 -0.00074
Cl28 -0.00342 0.00069 -0.00141
Cl29 -0.00034 -0.00011 -0.00069
Cl30 0.00013 -0.00068 -0.00030
Cl31 -0.00152 0.00216 -0.00185
Cl32 -0.00043 -0.00004 -0.00074
Cl33 0.00024 -0.00015 -0.00033
Cl34 -0.00021 -0.00004 -0.00053
Cl35 0.00006 -0.00043 -0.00032
Cl36 -0.00043 -0.00019 -0.00024
Rb1 -0.00018 -0.00037 0.00017
Rb2 0.00035 -0.00098 -0.00117
Rb3 0.00105 -0.00071 -0.00116
Rb4 -0.00412 -0.00536 -0.00300
Tl1 -0.00022 0.00132 0.00031
Tl2 -0.00021 0.00004 -0.00066
Tl3 0.00061 -0.00095 0.00032
Tl4 -0.00031 0.00034 -0.00050
V1 -0.00009 0.00004 0.00029
V2 -0.00011 -0.00030 -0.00007
V3 0.00028 0.00021 0.00063
V4 -0.00060 -0.00036 -0.00102
V5 -0.00930 -0.02173 -0.00946
V6 -0.00015 0.00021 -0.00048
V7 0.00130 0.00099 0.00001
V8 -0.00022 0.00017 0.00002
V9 0.00198 -0.00005 0.00192
V10 0.00023 0.00073 0.00074
V11 -0.01166 0.00975 -0.02442
V12 0.00018 0.00011 0.00068
K1 -0.00023 0.00038 0.00007
K2 0.00049 0.00014 -0.00040
K3 -0.00016 0.00009 0.00068
K4 0.00012 0.00021 0.00139

Cl18 moved by 0.01500 -0.00002 -0.00004; energy -139168.397667
Cl1 0.00034 0.00023 0.00059
Cl2 0.00002 0.00005 0.00024
Cl3 0.00006 0.00067 0.00229
Cl4 0.00033 0.00030 0.00003
Cl5 -0.00018 0.00002 0.00030
Cl6 0.00094 0.00007 -0.00012
Cl7 0.00052 -0.00004 0.00074
Cl8 -0.00005 0.00003 0.00026
Cl9 0.00062 0.00024 0.00035
Cl10 0.00035 -0.00137 0.00270
Cl11 0.00026 0.00024 0.00042
Cl12 0.00662 -0.00053 0.00387
Cl13 0.00128 -0.00307 0.00042
Cl14 -0.00001 0.00001 -0.00038
Cl15 0.00513 0.00329 0.00107
Cl16 0.00026 -0.00084 0.00047
Cl17 0.00032 0.00056 -0.00045
Cl18 -0.04387 -0.01038 -0.01847
Cl19 -0.00006 -0.00080 0.00004
Cl20 0.00004 -0.00008 -0.00054
Cl21 -0.00050 -0.00600 0.00025
Cl22 -0.00013 0.00247 0.00026
Cl23 -0.00063 0.00420 -0.00405
Cl24 -0.00038 0.00078 0.00119
Cl25 -0.00026 0.00022 -0.00046
Cl26 0.00002 -0.00007 -0.00016
Cl27 -0.00034 -0.00025 -0.00047
Cl28 -0.00039 0.00052 -0.00183
Cl29 -0.00007 0.00010 -0.00012
Cl30 0.00031 -0.00004 -0.00008
Cl31 -0.00010 -0.00021 -0.00036
Cl32 -0.00028 -0.00008 0.00018
Cl33 0.00016 0.00011 -0.00023
Cl34 -0.00013 -0.00012 -0.00039
Cl35 0.00050 0.00006 -0.00065
Cl36 -0.00050 -0.00013 0.00010
Rb1 0.00003 0.00000 -0.00031
Rb2 0.00301 0.00404 0.00196
Rb3 -0.00015 0.00031 -0.00028
Rb4 0.00112 -0.00024 -0.00070
Tl1 0.00066 0.00024 -0.00006
Tl2 -0.00139 0.00009 -0.00001
Tl3 -0.00122 0.00065 0.00007
Tl4 0.00004 -0.00024 0.00022
V1 -0.00021 -0.00037 -0.00060
V2 -0.00109 -0.00071 -0.00210
V3 0.00013 -0.00010 -0.00040
V4 0.01515 -0.00947 0.01115
V5 -0.00017 0.00014 0.00026
V6 0.01415 0.01516 0.00163
V7 -0.00004 0.00054 -0.00036
V8 -0.00058 -0.00099 -0.00031
V9 0.00042 0.00010 0.00095
V10 -0.00004 0.00026 0.00060
V11 -0.00003 -0.00022 0.00114
V12 -0.00008 0.00001 0.00019
K1 -0.00023 0.00005 -0.00068
K2 0.00028 0.00023 0.00044
K3 -0.00005 0.00056 -0.00015
K4 0.00005 -0.00022 0.00034

Cl18 moved by -0.01500 0.00002 0.00004; energy -139168.397663
Cl1 0.00038 -0.00020 0.00018
Cl2 0.00003 0.00022 0.00046
Cl3 0.00040 -0.00069 -0.00147
Cl4 0.00035 0.00032 0.00002
Cl5 0.00055 0.00033 0.00034
Cl6 -0.00075 -0.00013 0.00091
Cl7 0.00036 -0.00032 0.00083
Cl8 0.00018 -0.00017 0.00037
Cl9 -0.00065 -0.00036 0.00084
Cl10 0.00012 0.00131 -0.00148
Cl11 -0.00004 0.00005 -0.00031
Cl12 -0.00631 0.00103 -0.00311
Cl13 -0.00187 0.00269 -0.00050
Cl14 -0.00023 -0.00058 -0.00028
Cl15 -0.00506 -0.00310 -0.00147
Cl16 -0.00072 0.00000 0.00021
Cl17 -0.00073 -0.00017 -0.00024
Cl18 0.04411 0.01107 0.01819
Cl19 -0.00022 -0.00017 0.00012
Cl20 -0.00021 -0.00026 -0.00061
Cl21 0.00051 0.00618 0.00021
Cl22 0.00026 -0.00235 -0.00066
Cl23 0.00084 -0.00469 0.00524
Cl24 0.00060 -0.00066 -0.00202
Cl25 -0.00034 0.00012 -0.00027
Cl26 0.00017 -0.00006 -0.00015
Cl27 -0.00026 -0.00001 -0.00033
Cl28 0.00045 -0.00055 0.00032
Cl29 0.00008 0.00032 -0.00026
Cl30 -0.00035 0.00010 -0.00051
Cl31 -0.00007 -0.00034 -0.00036
Cl32 -0.00009 0.00001 0.00034
Cl33 0.00007 -0.00027 -0.00076
Cl34 -0.00017 -0.00019 -0.00051
Cl35 -0.00034 -0.00015 -0.00072
Cl36 -0.00034 -0.00017 0.00007
Rb1 -0.00066 -0.00017 -0.00039
Rb2 -0.00282 -0.00394 -0.00169
Rb3 0.00048 -0.00065 0.00142
Rb4 -0.00148 0.00022 0.00039
Tl1 -0.00030 0.00055 -0.00026
Tl2 0.00077 -0.00029 -0.00104
Tl3 0.00059 -0.00007 -0.00144
Tl4 -0.00048 0.00032 0.00049
V1 -0.00040 -0.00030 -0.00057
V2 0.00079 0.00027 0.00057
V3 -0.00003 0.00007 -0.00031
V4 -0.01540 0.00881 -0.01249
V5 0.00098 0.00063 0.00067
V6 -0.01456 -0.01547 -0.00171
V7 -0.00020 -0.00010 -0.00101
V8 0.00037 0.00041 0.00200
V9 0.00034 -0.00007 0.00047
V10 0.00036 0.00027 0.00073
V11 0.00023 0.00041 0.00073
V12 0.00022 0.00010 -0.00010
K1 -0.00016 0.00035 -0.00005
K2 0.00016 0.00045 0.00056
K3 0.00036 0.00043 0.00013
K4 0.00007 -0.00041 0.00022

Cl18 moved by 0.00473 0.01423 -0.00001; energy -139168.397236
Cl1 0.00045 0.00072 0.00080
Cl2 -0.00020 0.00073 0.00036
Cl3 0.00100 -0.00178 0.00246
Cl4 0.00037 0.00041 0.00009
Cl5 -0.00007 0.00065 0.00070
Cl6 0.00014 -0.00019 0.00067
Cl7 0.00055 0.00049 0.00039
Cl8 0.00009 0.00082 0.00032
Cl9 0.00018 -0.00043 0.00070
Cl10 -0.00099 -0.00107 -0.00059
Cl11 0.00017 0.00008 0.00029
Cl12 0.00118 -0.00181 0.00179
Cl13 -0.00343 0.00308 -0.00070
Cl14 -0.00006 0.00047 -0.00060
Cl15 0.00397 -0.00011 0.00064
Cl16 0.00012 0.00014 0.00054
Cl17 0.00027 0.00018 -0.00065
Cl18 -0.02341 -0.09816 0.01152
Cl19 -0.00036 0.00066 0.00000
Cl20 -0.00005 0.00019 -0.00091
Cl21 -0.00470 0.00788 -0.00145
Cl22 0.00212 0.00350 0.00106
Cl23 0.00234 0.00552 -0.00675
Cl24 0.00069 0.00129 0.00333
Cl25 -0.00014 -0.00001 -0.00065
Cl26 -0.00006 0.00000 -0.00044
Cl27 -0.00034 -0.00013 -0.00019
Cl28 0.00083 0.00180 -0.00496
Cl29 -0.00010 -0.00010 -0.00020
Cl30 0.00026 -0.00025 0.00013
Cl31 -0.00003 0.00013 -0.00081
Cl32 -0.00019 0.00006 -0.00026
Cl33 0.00025 0.00027 -0.00004
Cl34 -0.00013 0.00002 -0.00036
Cl35 0.00038 0.00014 -0.00031
Cl36 -0.00046 -0.00022 0.00039
Rb1 -0.00021 0.00005 0.00024
Rb2 0.00508 0.00733 0.00300
Rb3 0.00067 0.00075 0.00111
Rb4 -0.00060 0.00199 0.00048
Tl1 0.00042 -0.00156 0.00070
Tl2 -0.00026 -0.00052 0.00021
Tl3 0.00130 0.00222 -0.00150
Tl4 0.00016 -0.00109 -0.00007
V1 -0.00032 -0.00128 -0.00084
V2 -0.00025 0.00065 -0.00110
V3 0.00009 -0.00038 -0.00020
V4 -0.00407 0.02202 -0.01423
V5 0.00107 -0.00047 0.00068
V6 0.01770 0.04718 0.00314
V7 0.00004 -0.00116 -0.00113
V8 -0.00141 -0.00060 -0.00062
V9 0.00038 0.00030 0.00213
V10 -0.00005 0.00018 0.00013
V11 -0.00062 -0.00044 0.00151
V12 0.00001 0.00019 -0.00020
K1 -0.00020 0.00022 -0.00090
K2 0.00017 -0.00061 0.00069
K3 0.00017 0.00035 0.00032
K4 0.00010 -0.00032 0.00011

Cl18 moved by -0.00473 -0.01423 0.00001; energy -139168.397217
Cl1 0.00027 -0.00069 -0.00002
Cl2 0.00025 -0.00046 0.00034
Cl3 -0.00052 0.00174 -0.00163
Cl4 0.00031 0.00020 -0.00003
Cl5 0.00043 -0.00030 -0.00005
Cl6 0.00006 0.00012 0.00009
Cl7 0.00034 -0.00085 0.00118
Cl8 0.00004 -0.00095 0.00030
Cl9 -0.00020 0.00032 0.00047
Cl10 0.00147 0.00103 0.00180
Cl11 0.00005 0.00022 -0.00019
Cl12 -0.00101 0.00234 -0.00114
Cl13 0.00278 -0.00346 0.00060
Cl14 -0.00017 -0.00104 -0.00007
Cl15 -0.00377 0.00044 -0.00100
Cl16 -0.00056 -0.00101 0.00015
Cl17 -0.00068 0.00021 -0.00004
Cl18 0.02489 0.10165 -0.01129
Cl19 0.00007 -0.00163 0.00017
Cl20 -0.00012 -0.00052 -0.00025
Cl21 0.00484 -0.00782 0.00193
Cl22 -0.00204 -0.00343 -0.00149
Cl23 -0.00220 -0.00609 0.00807
Cl24 -0.00048 -0.00116 -0.00420
Cl25 -0.00045 0.00035 -0.00008
Cl26 0.00025 -0.00013 0.00014
Cl27 -0.00025 -0.00013 -0.00061
Cl28 -0.00075 -0.00178 0.00334
Cl29 0.00012 0.00052 -0.00018
Cl30 -0.00030 0.00031 -0.00072
Cl31 -0.00014 -0.00067 0.00009
Cl32 -0.00017 -0.00013 0.00078
Cl33 -0.00002 -0.00042 -0.00096
Cl34 -0.00017 -0.00033 -0.00055
Cl35 -0.00022 -0.00022 -0.00105
Cl36 -0.00038 -0.00009 -0.00021
Rb1 -0.00042 -0.00022 -0.00095
Rb2 -0.00460 -0.00688 -0.00257
Rb3 -0.00033 -0.00107 0.00002
Rb4 0.00015 -0.00195 -0.00068
Tl1 -0.00007 0.00235 -0.00103
Tl2 -0.00036 0.00030 -0.00125
Tl3 -0.00182 -0.00163 0.00007
Tl4 -0.00060 0.00116 0.00079
V1 -0.00029 0.00060 -0.00034
V2 -0.00007 -0.00109 -0.00041
V3 0.00002 0.00035 -0.00051
V4 0.00395 -0.02244 0.01279
V5 -0.00026 0.00123 0.00024
V6 -0.01978 -0.05089 -0.00373
V7 -0.00028 0.00159 -0.00025
V8 0.00123 0.00000 0.00232
V9 0.00038 -0.00027 -0.00069
V10 0.00037 0.00034 0.00121
V11 0.00081 0.00063 0.00037
V12 0.00014 -0.00008 0.00030
K1 -0.00019 0.00019 0.00017
K2 0.00027 0.00127 0.00031
K3 0.00014 0.00063 -0.00034
K4 0.00003 -0.00030 0.00046

Cl18 moved by 0.00333 0.00541 0.01359; energy -139168.397558
Cl1 0.00040 0.00048 0.00072
Cl2 -0.00007 0.00027 0.00017
Cl3 0.00248 -0.00014 0.00664
Cl4 0.00035 0.00035 0.00032
Cl5 0.00004 0.00076 0.00030
Cl6 0.00029 0.00029 0.00105
Cl7 0.00042 -0.00021 0.00075
Cl8 0.00009 0.00029 0.00001
Cl9 0.00032 -0.00022 0.00110
Cl10 0.00172 -0.00242 0.00192
Cl11 0.00033 0.00014 0.00103
Cl12 0.00321 -0.00062 0.00093
Cl13 -0.00035 -0.00073 -0.00088
Cl14 -0.00013 -0.00006 -0.00066
Cl15 0.00385 0.00102 -0.00040
Cl16 0.00002 0.00011 -0.00003
Cl17 -0.00014 -0.00003 -0.00079
Cl18 -0.03041 -0.02186 -0.04830
Cl19 -0.00018 -0.00020 -0.00023
Cl20 -0.00015 -0.00012 -0.00063
Cl21 -0.00280 0.00302 -0.00321
Cl22 0.00136 0.00294 -0.00108
Cl23 -0.00232 -0.00429 -0.00013
Cl24 0.00216 0.00474 0.00390
Cl25 -0.00035 0.00003 -0.00014
Cl26 0.00019 -0.00016 0.00014
Cl27 -0.00039 0.00025 0.00025
Cl28 -0.00096 -0.00211 0.00143
Cl29 0.00006 0.00008 0.00027
Cl30 0.00021 0.00016 0.00026
Cl31 -0.00018 -0.00050 -0.00002
Cl32 -0.00025 -0.00014 0.00050
Cl33 0.00032 0.00035 0.00003
Cl34 -0.00006 -0.00008 -0.00002
Cl35 0.00039 0.00031 -0.00064
Cl36 -0.00055 -0.00005 0.00073
Rb1 -0.00002 0.00030 -0.00105
Rb2 0.00419 0.00561 0.00305
Rb3 -0.00064 0.00075 -0.00038
Rb4 -0.00037 0.00090 0.00109
Tl1 0.00027 0.00003 0.00067
Tl2 -0.00070 0.00009 0.00076
Tl3 -0.00014 0.00078 0.00072
Tl4 0.00020 -0.00094 -0.00010
V1 -0.00033 -0.00081 -0.00067
V2 -0.00160 -0.00004 -0.00193
V3 -0.00006 -0.00008 -0.00091
V4 0.01141 -0.00942 0.02379
V5 0.00038 0.00026 0.00097
V6 0.00944 0.02196 0.01001
V7 -0.00005 -0.00027 0.00008
V8 -0.00162 -0.00109 0.00020
V9 0.00032 0.00011 -0.00001
V10 -0.00006 -0.00011 -0.00015
V11 0.00057 0.00030 0.00105
V12 -0.00017 -0.00016 -0.00098
K1 -0.00023 -0.00030 -0.00146
K2 0.00013 0.00022 0.00058
K3 0.00004 0.00077 -0.00050
K4 0.00009 -0.00052 -0.00015

Cl18 moved by -0.00333 -0.00541 -0.01359; energy -139168.397555
Cl1 0.00031 -0.00046 0.00005
Cl2 0.00012 0.00000 0.00052
Cl3 -0.00192 0.00010 -0.00561
Cl4 0.00034 0.00027 -0.00027
Cl5 0.00032 -0.00041 0.00034
Cl6 -0.00009 -0.00036 -0.00028
Cl7 0.00046 -0.00015 0.00082
Cl8 0.00004 -0.00043 0.00061
Cl9 -0.00034 0.00011 0.00008
Cl10 -0.00123 0.00234 -0.00070
Cl11 -0.00010 0.00016 -0.00092
Cl12 -0.00300 0.00115 -0.00028
Cl13 -0.00020 0.00027 0.00082
Cl14 -0.00011 -0.00052 0.00000
Cl15 -0.00367 -0.00073 0.00005
Cl16 -0.00047 -0.00097 0.00071
Cl17 -0.00027 0.00042 0.00011
Cl18 0.03037 0.02335 0.04774
Cl19 -0.00011 -0.00077 0.00040
Cl20 -0.00002 -0.00021 -0.00052
Cl21 0.00283 -0.00277 0.00368
Cl22 -0.00126 -0.00284 0.00069
Cl23 0.00253 0.00385 0.00127
Cl24 -0.00202 -0.00479 -0.00487
Cl25 -0.00024 0.00031 -0.00059
Cl26 0.00000 0.00003 -0.00044
Cl27 -0.00021 -0.00051 -0.00105
Cl28 0.00105 0.00214 -0.00298
Cl29 -0.00004 0.00034 -0.00065
Cl30 -0.00025 -0.00010 -0.00084
Cl31 0.00001 -0.00005 -0.00070
Cl32 -0.00012 0.00007 0.00002
Cl33 -0.00010 -0.00051 -0.00102
Cl34 -0.00024 -0.00023 -0.00089
Cl35 -0.00023 -0.00040 -0.00072
Cl36 -0.00030 -0.00026 -0.00056
Rb1 -0.00060 -0.00046 0.00034
Rb2 -0.00388 -0.00539 -0.00279
Rb3 0.00097 -0.00109 0.00151
Rb4 -0.00002 -0.00090 -0.00135
Tl1 0.00008 0.00076 -0.00099
Tl2 0.00008 -0.00031 -0.00180
Tl3 -0.00041 -0.00021 -0.00214
Tl4 -0.00065 0.00103 0.00081
V1 -0.00028 0.00014 -0.00050
V2 0.00127 -0.00041 0.00041
V3 0.00016 0.00005 0.00021
V4 -0.01132 0.00835 -0.02485
V5 0.00041 0.00051 -0.00005
V6 -0.01020 -0.02279 -0.01001
V7 -0.00018 0.00070 -0.00145
V8 0.00144 0.00050 0.00147
V9 0.00044 -0.00008 0.00143
V10 0.00039 0.00064 0.00148
V11 -0.00037 -0.00011 0.00082
V12 0.00031 0.00027 0.00108
K1 -0.00016 0.00070 0.00073
K2 0.00031 0.00046 0.00041
K3 0.00027 0.00022 0.00047
K4 0.00004 -0.00011 0.00072

Cl19 moved by 0.01500 -0.00002 -0.00004; energy -139168.397675
Cl1 0.00101 0.00021 0.00051
Cl2 -0.00034 0.00099 0.00221
Cl3 0.00038 -0.00012 0.00052
Cl4 0.00050 0.00041 0.00045
Cl5 0.00005 -0.00133 0.00254
Cl6 0.00002 -0.00003 0.00041
Cl7 0.00122 -0.00001 0.00087
Cl8 0.00552 -0.00115 0.00411
Cl9 -0.00012 -0.00004 0.00075
Cl10 0.00019 0.00012 0.00077
Cl11 0.00004 0.00017 0.00141
Cl12 -0.00002 0.00040 0.00038
Cl13 -0.00089 -0.00749 -0.00018
Cl14 0.00461 0.00255 0.00118
Cl15 0.00024 0.00018 -0.00033
Cl16 -0.00109 0.00340 -0.00351
Cl17 -0.00046 0.00245 0.00014
Cl18 0.00022 -0.00032 0.00015
Cl19 -0.04253 -0.00929 -0.01996
Cl20 -0.00058 0.00032 0.00068
Cl21 -0.00058 -0.00078 -0.00019
Cl22 0.00053 -0.00018 -0.00023
Cl23 0.00016 -0.00069 0.00065
Cl24 0.00039 -0.00042 -0.00069
Cl25 -0.00028 0.00037 -0.00015
Cl26 0.00013 -0.00002 -0.00009
Cl27 -0.00081 -0.00044 -0.00015
Cl28 0.00049 0.00010 -0.00082
Cl29 0.00011 0.00023 -0.00010
Cl30 0.00010 0.00013 -0.00044
Cl31 0.00019 -0.00025 -0.00022
Cl32 -0.00024 0.00005 -0.00036
Cl33 0.00134 -0.00038 -0.00046
Cl34 -0.00054 -0.00002 -0.00066
Cl35 0.00266 0.00354 -0.00301
Cl36 -0.00054 -0.00028 0.00025
Rb1 -0.00040 -0.00003 -0.00041
Rb2 -0.00073 0.00019 0.00042
Rb3 0.00037 -0.00010 0.00079
Rb4 -0.00018 -0.00023 -0.00002
Tl1 0.00080 0.00052 0.00053
Tl2 -0.00085 -0.00152 -0.00099
Tl3 0.00029 0.00073 -0.00094
Tl4 0.00214 -0.00076 0.00320
V1 -0.00104 -0.00078 -0.00225
V2 -0.00018 -0.00024 -0.00130
V3 -0.00037 -0.00016 -0.00044
V4 -0.00017 -0.00006 -0.00096
V5 0.01688 0.01766 0.00307
V6 -0.00004 0.00047 0.00015
V7 0.01322 -0.00865 0.00940
V8 -0.00117 -0.00010 0.00097
V9 0.00015 -0.00010 0.00083
V10 0.00008 0.00039 0.00127
V11 -0.00025 -0.00058 0.00000
V12 0.00062 0.00003 -0.00021
K1 -0.00039 0.00040 -0.00059
K2 -0.00047 0.00042 0.00146
K3 0.00020 0.00029 -0.00036
K4 0.00037 -0.00024 -0.00005

Cl19 moved by -0.01500 0.00002 0.00004; energy -139168.397680
Cl1 -0.00030 -0.00020 0.00026
Cl2 0.00037 -0.00073 -0.00154
Cl3 0.00011 0.00010 0.00033
Cl4 0.00018 0.00021 -0.00040
Cl5 0.00030 0.00167 -0.00189
Cl6 0.00019 -0.00003 0.00035
Cl7 -0.00034 -0.00036 0.00071
Cl8 -0.00524 0.00096 -0.00337
Cl9 0.00009 -0.00007 0.00043
Cl10 0.00030 -0.00018 0.00045
Cl11 0.00019 0.00013 -0.00132
Cl12 0.00021 0.00015 0.00029
Cl13 0.00028 0.00705 0.00012
Cl14 -0.00497 -0.00323 -0.00187
Cl15 -0.00004 0.00012 -0.00003
Cl16 0.00067 -0.00427 0.00418
Cl17 0.00007 -0.00207 -0.00082
Cl18 0.00006 0.00019 0.00007
Cl19 0.04219 0.00925 0.01992
Cl20 0.00043 -0.00064 -0.00180
Cl21 0.00063 0.00092 0.00064
Cl22 -0.00042 0.00031 -0.00018
Cl23 0.00002 0.00021 0.00055
Cl24 -0.00019 0.00053 -0.00016
Cl25 -0.00031 -0.00003 -0.00058
Cl26 0.00006 -0.00011 -0.00022
Cl27 0.00022 0.00019 -0.00066
Cl28 -0.00043 -0.00012 -0.00071
Cl29 -0.00010 0.00019 -0.00028
Cl30 -0.00014 -0.00007 -0.00015
Cl31 -0.00036 -0.00031 -0.00050
Cl32 -0.00013 -0.00012 0.00090
Cl33 -0.00112 0.00022 -0.00054
Cl34 0.00024 -0.00029 -0.00025
Cl35 -0.00247 -0.00355 0.00160
Cl36 -0.00031 -0.00003 -0.00008
Rb1 -0.00022 -0.00014 -0.00030
Rb2 0.00085 -0.00026 -0.00021
Rb3 -0.00003 -0.00025 0.00035
Rb4 -0.00028 0.00024 -0.00018
Tl1 -0.00051 0.00031 -0.00079
Tl2 0.00023 0.00131 -0.00006
Tl3 -0.00081 -0.00019 -0.00048
Tl4 -0.00262 0.00090 -0.00259
V1 0.00045 0.00011 0.00108
V2 -0.00015 -0.00021 -0.00022
V3 0.00047 0.00014 -0.00027
V4 -0.00023 -0.00026 -0.00085
V5 -0.01620 -0.01746 -0.00225
V6 -0.00026 -0.00028 -0.00015
V7 -0.01333 0.00879 -0.01036
V8 0.00097 -0.00049 0.00072
V9 0.00061 0.00013 0.00059
V10 0.00025 0.00014 0.00007
V11 0.00043 0.00077 0.00187
V12 -0.00048 0.00008 0.00031
K1 0.00000 0.00000 -0.00014
K2 0.00102 0.00022 -0.00053
K3 0.00011 0.00070 0.00033
K4 -0.00024 -0.00038 0.00062

Cl19 moved by 0.00473 0.01423 -0.00001; energy -139168.397245
Cl1 0.00039 -0.00041 0.00038
Cl2 0.00060 -0.00153 0.00187
Cl3 0.00020 0.00029 0.00046
Cl4 0.00034 0.00026 0.00005
Cl5 -0.00112 -0.00068 -0.00107
Cl6 0.00017 0.00041 -0.00012
Cl7 0.00045 -0.00048 0.00122
Cl8 0.00109 -0.00198 0.00166
Cl9 0.00008 0.00007 0.00038
Cl10 0.00027 0.00001 0.00081
Cl11 0.00017 0.00009 -0.00110
Cl12 0.00039 0.00087 0.00020
Cl13 -0.00462 0.00783 -0.00130
Cl14 0.00358 -0.00076 0.00105
Cl15 0.00003 0.00093 0.00001
Cl16 0.00217 0.00496 -0.00620
Cl17 0.00211 0.00362 0.00113
Cl18 -0.00013 0.00110 0.00000
Cl19 -0.02164 -0.09688 0.01307
Cl20 0.00068 0.00039 0.00321
Cl21 -0.00173 0.00692 0.00259
Cl22 0.00000 -0.00002 -0.00001
Cl23 -0.00013 0.00007 0.00082
Cl24 0.00018 0.00056 -0.00039
Cl25 -0.00013 0.00053 0.00014
Cl26 0.00002 -0.00006 0.00010
Cl27 -0.00028 0.00013 -0.00076
Cl28 0.00025 0.00019 -0.00032
Cl29 0.00006 0.00043 -0.00011
Cl30 0.00016 0.00073 -0.00063
Cl31 0.00022 -0.00065 0.00014
Cl32 -0.00018 -0.00006 0.00072
Cl33 -0.00060 0.00004 -0.00088
Cl34 -0.00021 -0.00042 -0.00082
Cl35 0.00478 0.00483 -0.00390
Cl36 -0.00042 -0.00008 -0.00034
Rb1 -0.00032 0.00008 -0.00040
Rb2 -0.00043 -0.00030 0.00064
Rb3 0.00043 -0.00117 -0.00001
Rb4 -0.00040 -0.00122 -0.00002
Tl1 0.00129 0.00174 -0.00171
Tl2 -0.00157 -0.00113 -0.00187
Tl3 -0.00016 -0.00130 -0.00005
Tl4 0.00063 0.00048 0.00136
V1 -0.00013 0.00045 -0.00058
V2 -0.00033 -0.00060 -0.00037
V3 0.00004 0.00011 -0.00059
V4 -0.00023 -0.00117 -0.00184
V5 0.01998 0.05105 0.00412
V6 0.00073 -0.00070 -0.00008
V7 -0.00446 0.02093 -0.01405
V8 -0.00112 -0.00094 0.00066
V9 0.00022 -0.00004 0.00010
V10 0.00032 0.00015 0.00199
V11 -0.00116 -0.00004 -0.00067
V12 0.00007 -0.00012 0.00066
K1 -0.00020 -0.00005 -0.00003
K2 -0.00066 0.00214 0.00067
K3 0.00012 0.00068 -0.00058
K4 0.00010 -0.00034 0.00058

Cl19 moved by -0.00473 -0.01423 0.00001; energy -139168.397238
Cl1 0.00032 0.00043 0.00039
Cl2 -0.00056 0.00178 -0.00119
Cl3 0.00028 -0.00030 0.00040
Cl4 0.00034 0.00036 0.00000
Cl5 0.00149 0.00105 0.00170
Cl6 0.00003 -0.00047 0.00088
Cl7 0.00043 0.00011 0.00035
Cl8 -0.00098 0.00182 -0.00105
Cl9 -0.00010 -0.00017 0.00080
Cl10 0.00021 -0.00007 0.00041
Cl11 0.00006 0.00021 0.00121
Cl12 -0.00019 -0.00032 0.00046
Cl13 0.00413 -0.00839 0.00124
Cl14 -0.00382 0.00020 -0.00170
Cl15 0.00018 -0.00062 -0.00037
Cl16 -0.00266 -0.00591 0.00701
Cl17 -0.00256 -0.00329 -0.00184
Cl18 0.00041 -0.00122 0.00022
Cl19 0.02285 0.09998 -0.01269
Cl20 -0.00084 -0.00070 -0.00436
Cl21 0.00171 -0.00652 -0.00206
Cl22 0.00012 0.00014 -0.00040
Cl23 0.00031 -0.00056 0.00038
Cl24 0.00002 -0.00046 -0.00047
Cl25 -0.00046 -0.00019 -0.00087
Cl26 0.00017 -0.00007 -0.00041
Cl27 -0.00033 -0.00039 -0.00004
Cl28 -0.00019 -0.00019 -0.00121
Cl29 -0.00005 -0.00001 -0.00027
Cl30 -0.00020 -0.00065 0.00003
Cl31 -0.00039 0.00009 -0.00086
Cl32 -0.00019 -0.00001 -0.00020
Cl33 0.00083 -0.00020 -0.00012
Cl34 -0.00010 0.00011 -0.00009
Cl35 -0.00446 -0.00476 0.00242
Cl36 -0.00043 -0.00023 0.00050
Rb1 -0.00031 -0.00024 -0.00031
Rb2 0.00055 0.00021 -0.00043
Rb3 -0.00010 0.00082 0.00115
Rb4 -0.00005 0.00124 -0.00017
Tl1 -0.00093 -0.00092 0.00138
Tl2 0.00092 0.00092 0.00080
Tl3 -0.00036 0.00184 -0.00138
Tl4 -0.00104 -0.00041 -0.00059
V1 -0.00047 -0.00111 -0.00058
V2 0.00000 0.00014 -0.00115
V3 0.00006 -0.00014 -0.00011
V4 -0.00018 0.00085 0.00000
V5 -0.02105 -0.05438 -0.00383
V6 -0.00101 0.00090 0.00009
V7 0.00448 -0.02061 0.01305
V8 0.00091 0.00036 0.00102
V9 0.00055 0.00008 0.00133
V10 0.00001 0.00038 -0.00063
V11 0.00137 0.00021 0.00255
V12 0.00008 0.00022 -0.00056
K1 -0.00019 0.00045 -0.00070
K2 0.00110 -0.00145 0.00031
K3 0.00019 0.00031 0.00056
K4 0.00003 -0.00029 -0.00001

Cl19 moved by 0.00333 0.00541 0.01359; energy -139168.397568
Cl1 0.00052 -0.00033 0.00104
Cl2 0.00184 0.00016 0.00606
Cl3 0.00045 -0.00009 0.00070
Cl4 0.00052 0.00029 0.00088
Cl5 0.00143 -0.00245 0.00178
Cl6 0.00014 -0.00038 0.00083
Cl7 0.00027 0.00016 0.00153
Cl8 0.00374 -0.00056 0.00101
Cl9 -0.00007 0.00012 0.00104
Cl10 0.00034 0.00036 0.00091
Cl11 0.00007 0.00014 0.00208
Cl12 0.00012 0.00052 0.00035
Cl13 -0.00267 0.00210 -0.00353
Cl14 0.00309 0.00056 -0.00032
Cl15 0.00009 0.00026 -0.00073
Cl16 -0.00302 -0.00491 -0.00006
Cl17 0.00112 0.00286 -0.00112
Cl18 0.00000 0.00029 -0.00021
Cl19 -0.03096 -0.01960 -0.04717
Cl20 0.00203 0.00375 0.00333
Cl21 -0.00113 0.00411 0.00056
Cl22 0.00012 0.00018 -0.00131
Cl23 0.00001 0.00032 0.00048
Cl24 0.00039 -0.00072 -0.00109
Cl25 -0.00004 0.00063 0.00024
Cl26 -0.00003 0.00030 0.00047
Cl27 -0.00076 -0.00066 0.00011
Cl28 0.00041 0.00029 -0.00058
Cl29 0.00017 0.00019 0.00029
Cl30 -0.00004 -0.00008 -0.00032
Cl31 0.00031 -0.00004 0.00018
Cl32 -0.00026 0.00010 0.00161
Cl33 0.00173 -0.00077 -0.00030
Cl34 -0.00030 -0.00055 0.00017
Cl35 0.00014 -0.00011 -0.00207
Cl36 -0.00059 -0.00041 0.00061
Rb1 -0.00031 -0.00029 -0.00099
Rb2 -0.00025 0.00037 0.00096
Rb3 0.00046 -0.00067 0.00043
Rb4 -0.00033 -0.00029 0.00021
Tl1 0.00146 -0.00017 0.00004
Tl2 -0.00117 -0.00184 -0.00019
Tl3 -0.00009 0.00078 -0.00031
Tl4 0.00200 -0.00041 0.00412
V1 -0.00163 -0.00026 -0.00177
V2 -0.00031 -0.00029 -0.00170
V3 -0.00012 -0.00019 -0.00161
V4 -0.00032 -0.00061 -0.00117
V5 0.01220 0.02537 0.01222
V6 0.00041 -0.00005 0.00094
V7 0.00963 -0.00927 0.02125
V8 -0.00042 -0.00002 0.00163
V9 0.00014 -0.00039 -0.00032
V10 0.00010 0.00098 0.00070
V11 -0.00135 -0.00073 0.00035
V12 0.00030 0.00038 -0.00107
K1 -0.00033 0.00066 -0.00100
K2 0.00026 0.00074 0.00174
K3 0.00015 0.00001 -0.00124
K4 0.00032 0.00011 -0.00065

Cl19 moved by -0.00333 -0.00541 -0.01359; energy -139168.397571
Cl1 0.00020 0.00034 -0.00028
Cl2 -0.00174 0.00008 -0.00519
Cl3 0.00004 0.00007 0.00016
Cl4 0.00016 0.00032 -0.00082
Cl5 -0.00106 0.00277 -0.00115
Cl6 0.00006 0.00032 -0.00007
Cl7 0.00061 -0.00052 0.00004
Cl8 -0.00359 0.00040 -0.00039
Cl9 0.00005 -0.00022 0.00014
Cl10 0.00015 -0.00042 0.00031
Cl11 0.00016 0.00016 -0.00199
Cl12 0.00008 0.00003 0.00031
Cl13 0.00207 -0.00243 0.00346
Cl14 -0.00334 -0.00115 -0.00031
Cl15 0.00011 0.00005 0.00037
Cl16 0.00258 0.00410 0.00067
Cl17 -0.00154 -0.00248 0.00046
Cl18 0.00027 -0.00041 0.00043
Cl19 0.03095 0.02040 0.04674
Cl20 -0.00226 -0.00422 -0.00458
Cl21 0.00115 -0.00387 -0.00012
Cl22 -0.00001 -0.00006 0.00091
Cl23 0.00018 -0.00080 0.00071
Cl24 -0.00019 0.00083 0.00024
Cl25 -0.00055 -0.00029 -0.00097
Cl26 0.00023 -0.00043 -0.00077
Cl27 0.00017 0.00041 -0.00091
Cl28 -0.00035 -0.00030 -0.00095
Cl29 -0.00016 0.00023 -0.00066
Cl30 0.00000 0.00015 -0.00026
Cl31 -0.00048 -0.00051 -0.00089
Cl32 -0.00010 -0.00017 -0.00108
Cl33 -0.00153 0.00062 -0.00070
Cl34 -0.00001 0.00024 -0.00108
Cl35 -0.00001 -0.00002 0.00072
Cl36 -0.00025 0.00011 -0.00044
Rb1 -0.00031 0.00012 0.00028
Rb2 0.00037 -0.00045 -0.00075
Rb3 -0.00013 0.00032 0.00070
Rb4 -0.00013 0.00030 -0.00041
Tl1 -0.00114 0.00099 -0.00031
Tl2 0.00053 0.00163 -0.00085
Tl3 -0.00044 -0.00024 -0.00111
Tl4 -0.00258 0.00061 -0.00358
V1 0.00101 -0.00040 0.00062
V2 -0.00001 -0.00016 0.00019
V3 0.00022 0.00016 0.00090
V4 -0.00008 0.00029 -0.00064
V5 -0.01191 -0.02572 -0.01131
V6 -0.00070 0.00026 -0.00094
V7 -0.00940 0.00897 -0.02186
V8 0.00024 -0.00057 0.00005
V9 0.00063 0.00042 0.00173
V10 0.00023 -0.00046 0.00063
V11 0.00155 0.00091 0.00150
V12 -0.00016 -0.00028 0.00117
K1 -0.00006 -0.00026 0.00027
K2 0.00022 -0.00006 -0.00078
K3 0.00016 0.00097 0.00122
K4 -0.00019 -0.00073 0.00121

Cl20 moved by 0.01500 -0.00002 -0.00004; energy -139168.397437
Cl1 0.00034 -0.00008 0.00033
Cl2 0.00002 0.00024 0.00050
Cl3 0.00027 -0.00003 0.00038
Cl4 0.00013 0.00025 0.00007
Cl5 0.00025 0.00019 0.00052
Cl6 -0.00001 0.00001 0.00034
Cl7 0.00041 -0.00020 0.00066
Cl8 0.00054 -0.00002 0.00015
Cl9 -0.00011 -0.00006 0.00045
Cl10 0.00020 -0.00003 0.00063
Cl11 -0.00017 0.00007 0.00009
Cl12 0.00007 0.00036 0.00014
Cl13 0.00073 -0.00099 0.00436
Cl14 0.00552 -0.00251 -0.00778
Cl15 0.00003 0.00010 -0.00015
Cl16 -0.00185 -0.00052 0.00062
Cl17 -0.00107 0.00255 -0.00371
Cl18 0.00027 -0.00007 0.00001
Cl19 -0.00066 0.00046 0.00217
Cl20 -0.07372 -0.01821 0.02071
Cl21 -0.00002 0.00018 0.00020
Cl22 0.00010 -0.00014 -0.00026
Cl23 0.00013 -0.00025 0.00056
Cl24 0.00034 -0.00028 -0.00042
Cl25 0.00064 0.00276 0.00180
Cl26 0.00485 -0.00221 -0.00401
Cl27 -0.00054 0.00008 -0.00019
Cl28 0.00397 0.00199 -0.00071
Cl29 0.00048 0.00035 -0.00001
Cl30 -0.00009 0.00011 -0.00026
Cl31 0.00519 -0.00067 0.00255
Cl32 0.00034 -0.00005 0.00051
Cl33 0.00036 -0.00019 -0.00047
Cl34 0.00205 0.00413 -0.00265
Cl35 0.00016 0.00011 -0.00055
Cl36 -0.00030 0.00011 -0.00010
Rb1 -0.00085 0.00006 -0.00047
Rb2 -0.00029 -0.00019 0.00069
Rb3 0.00091 -0.00049 0.00065
Rb4 -0.00028 -0.00064 0.00004
Tl1 0.00043 0.00041 -0.00012
Tl2 -0.00036 -0.00020 -0.00051
Tl3 -0.00003 0.00056 -0.00080
Tl4 0.00154 -0.00100 -0.00002
V1 -0.00036 -0.00036 -0.00052
V2 -0.00001 -0.00019 -0.00068
V3 -0.00003 0.00078 0.00008
V4 -0.00025 -0.00019 -0.00090
V5 0.01062 0.00125 -0.00682
V6 -0.00009 0.00019 0.00007
V7 -0.00017 -0.00021 -0.00145
V8 -0.00032 -0.00021 0.00078
V9 -0.00200 -0.00061 -0.00094
V10 -0.00021 -0.00060 0.00024
V11 0.04357 0.01415 -0.00710
V12 0.00076 -0.00042 0.00053
K1 -0.00026 0.00020 -0.00041
K2 -0.00253 -0.00006 0.00002
K3 0.00123 0.00076 0.00117
K4 0.00009 -0.00059 -0.00005

Cl20 moved by -0.01500 0.00002 0.00004; energy -139168.397423
Cl1 0.00037 0.00010 0.00043
Cl2 0.00003 0.00003 0.00020
Cl3 0.00022 0.00001 0.00048
Cl4 0.00055 0.00037 -0.00002
Cl5 0.00012 0.00016 0.00012
Cl6 0.00021 -0.00008 0.00043
Cl7 0.00047 -0.00016 0.00090
Cl8 -0.00040 -0.00012 0.00048
Cl9 0.00009 -0.00005 0.00072
Cl10 0.00029 -0.00003 0.00059
Cl11 0.00039 0.00023 0.00002
Cl12 0.00013 0.00019 0.00052
Cl13 -0.00131 0.00054 -0.00436
Cl14 -0.00586 0.00196 0.00727
Cl15 0.00017 0.00020 -0.00021
Cl16 0.00139 -0.00035 0.00005
Cl17 0.00071 -0.00212 0.00299
Cl18 0.00001 -0.00006 0.00021
Cl19 0.00035 -0.00145 -0.00201
Cl20 0.07680 0.01938 -0.02225
Cl21 0.00007 -0.00001 0.00026
Cl22 0.00002 0.00026 -0.00015
Cl23 0.00005 -0.00023 0.00063
Cl24 -0.00014 0.00037 -0.00043
Cl25 -0.00121 -0.00242 -0.00253
Cl26 -0.00456 0.00203 0.00358
Cl27 -0.00006 -0.00033 -0.00060
Cl28 -0.00395 -0.00204 -0.00082
Cl29 -0.00047 0.00007 -0.00037
Cl30 0.00005 -0.00004 -0.00032
Cl31 -0.00546 0.00012 -0.00331
Cl32 -0.00070 -0.00002 0.00001
Cl33 -0.00013 0.00003 -0.00053
Cl34 -0.00233 -0.00436 0.00170
Cl35 0.00000 -0.00019 -0.00081
Cl36 -0.00055 -0.00042 0.00028
Rb1 0.00023 -0.00023 -0.00024
Rb2 0.00040 0.00012 -0.00048
Rb3 -0.00054 0.00010 0.00049
Rb4 -0.00018 0.00066 -0.00024
Tl1 -0.00008 0.00039 -0.00019
Tl2 -0.00027 -0.00001 -0.00053
Tl3 -0.00049 0.00000 -0.00063
Tl4 -0.00198 0.00111 0.00073
V1 -0.00025 -0.00030 -0.00064
V2 -0.00031 -0.00026 -0.00084
V3 0.00014 -0.00080 -0.00078
V4 -0.00015 -0.00013 -0.00092
V5 -0.00970 -0.00047 0.00752
V6 -0.00021 0.00001 -0.00006
V7 -0.00005 0.00065 0.00007
V8 0.00013 -0.00038 0.00090
V9 0.00274 0.00065 0.00237
V10 0.00052 0.00112 0.00109
V11 -0.04672 -0.01547 0.00961
V12 -0.00061 0.00052 -0.00042
K1 -0.00013 0.00020 -0.00032
K2 0.00294 0.00072 0.00096
K3 -0.00089 0.00022 -0.00119
K4 0.00004 -0.00003 0.00061

Cl20 moved by 0.00473 0.01423 -0.00001; energy -139168.397608
Cl1 0.00034 0.00002 0.00053
Cl2 0.00009 0.00008 0.00066
Cl3 0.00022 0.00000 0.00027
Cl4 0.00021 0.00036 0.00037
Cl5 0.00026 0.00011 0.00039
Cl6 0.00004 0.00012 0.00015
Cl7 0.00049 -0.00030 0.00101
Cl8 0.00018 -0.00017 0.00051
Cl9 -0.00002 -0.00015 0.00028
Cl10 0.00021 -0.00010 0.00061
Cl11 -0.00007 0.00014 -0.00064
Cl12 0.00018 0.00054 -0.00017
Cl13 -0.00042 -0.00117 -0.00032
Cl14 -0.00193 -0.00265 -0.00013
Cl15 -0.00013 0.00065 -0.00018
Cl16 -0.00085 -0.00195 0.00040
Cl17 0.00366 0.00518 -0.00829
Cl18 0.00027 0.00027 -0.00002
Cl19 0.00017 0.00021 0.00469
Cl20 -0.04091 -0.04040 0.01239
Cl21 0.00001 0.00041 0.00044
Cl22 -0.00036 0.00031 0.00036
Cl23 0.00010 -0.00015 0.00065
Cl24 -0.00051 0.00183 -0.00013
Cl25 0.00336 0.00348 0.00200
Cl26 0.00026 -0.00100 -0.00011
Cl27 0.00004 0.00071 -0.00081
Cl28 0.00311 -0.00010 -0.00076
Cl29 0.00032 0.00059 0.00012
Cl30 0.00006 0.00094 -0.00027
Cl31 0.00061 -0.00202 0.00104
Cl32 0.00003 -0.00009 0.00086
Cl33 -0.00048 0.00018 -0.00063
Cl34 0.00348 0.00480 -0.00328
Cl35 0.00025 0.00026 -0.00047
Cl36 -0.00021 0.00021 -0.00028
Rb1 -0.00059 0.00033 -0.00030
Rb2 -0.00024 0.00021 0.00066
Rb3 -0.00057 0.00238 0.00022
Rb4 -0.00065 -0.00134 -0.00002
Tl1 0.00037 0.00051 -0.00078
Tl2 -0.00037 -0.00032 -0.00077
Tl3 -0.00012 0.00023 -0.00032
Tl4 0.00105 -0.00041 0.00058
V1 -0.00039 -0.00029 -0.00099
V2 -0.00010 -0.00015 -0.00008
V3 0.00001 0.00016 -0.00069
V4 -0.00029 -0.00044 -0.00087
V5 0.00436 0.00932 -0.00342
V6 0.00005 -0.00047 -0.00037
V7 -0.00042 0.00105 -0.00124
V8 0.00024 -0.00106 0.00072
V9 -0.00122 0.00041 -0.00056
V10 -0.00021 -0.00108 0.00032
V11 0.02738 0.01908 -0.00475
V12 0.00038 -0.00040 0.00101
K1 -0.00016 -0.00023 -0.00025
K2 -0.00129 0.00075 0.00019
K3 0.00065 0.00141 0.00056
K4 0.00004 -0.00091 -0.00011

Cl20 moved by -0.00473 -0.01423 0.00001; energy -139168.397609
Cl1 0.00037 -0.00001 0.00024
Cl2 -0.00004 0.00018 0.00004
Cl3 0.00027 -0.00002 0.00059
Cl4 0.00047 0.00025 -0.00032
Cl5 0.00011 0.00023 0.00025
Cl6 0.00016 -0.00018 0.00061
Cl7 0.00040 -0.00007 0.00056
Cl8 -0.00004 0.00002 0.00011
Cl9 0.00000 0.00004 0.00089
Cl10 0.00027 0.00004 0.00061
Cl11 0.00030 0.00016 0.00074
Cl12 0.00002 0.00001 0.00084
Cl13 -0.00019 0.00074 0.00021
Cl14 0.00178 0.00204 -0.00058
Cl15 0.00033 -0.00034 -0.00018
Cl16 0.00039 0.00108 0.00026
Cl17 -0.00418 -0.00489 0.00778
Cl18 0.00001 -0.00039 0.00024
Cl19 -0.00045 -0.00118 -0.00443
Cl20 0.04228 0.04046 -0.01374
Cl21 0.00004 -0.00024 0.00002
Cl22 0.00046 -0.00019 -0.00076
Cl23 0.00008 -0.00034 0.00055
Cl24 0.00070 -0.00170 -0.00071
Cl25 -0.00404 -0.00320 -0.00276
Cl26 -0.00010 0.00088 -0.00017
Cl27 -0.00063 -0.00096 0.00000
Cl28 -0.00307 0.00010 -0.00077
Cl29 -0.00030 -0.00016 -0.00050
Cl30 -0.00011 -0.00086 -0.00032
Cl31 -0.00073 0.00147 -0.00174
Cl32 -0.00040 0.00002 -0.00033
Cl33 0.00069 -0.00034 -0.00037
Cl34 -0.00365 -0.00495 0.00226
Cl35 -0.00009 -0.00035 -0.00089
Cl36 -0.00063 -0.00051 0.00045
Rb1 -0.00003 -0.00049 -0.00041
Rb2 0.00036 -0.00030 -0.00044
Rb3 0.00102 -0.00290 0.00094
Rb4 0.00019 0.00136 -0.00018
Tl1 -0.00002 0.00030 0.00045
Tl2 -0.00026 0.00011 -0.00027
Tl3 -0.00040 0.00031 -0.00111
Tl4 -0.00151 0.00061 0.00015
V1 -0.00022 -0.00038 -0.00017
V2 -0.00022 -0.00030 -0.00144
V3 0.00010 -0.00019 -0.00002
V4 -0.00011 0.00012 -0.00095
V5 -0.00350 -0.00848 0.00413
V6 -0.00034 0.00067 0.00037
V7 0.00019 -0.00059 -0.00013
V8 -0.00042 0.00047 0.00096
V9 0.00198 -0.00039 0.00199
V10 0.00053 0.00159 0.00101
V11 -0.02885 -0.01937 0.00692
V12 -0.00023 0.00051 -0.00090
K1 -0.00023 0.00062 -0.00048
K2 0.00171 -0.00007 0.00079
K3 -0.00033 -0.00041 -0.00058
K4 0.00009 0.00027 0.00067

Cl20 moved by 0.00333 0.00541 0.01359; energy -139168.397480
Cl1 0.00028 0.00035 0.00109
Cl2 0.00022 0.00058 0.00123
Cl3 0.00033 -0.00014 0.00072
Cl4 0.00028 0.00074 0.00079
Cl5 0.00054 0.00016 0.00105
Cl6 0.00001 -0.00033 0.00080
Cl7 0.00045 -0.00002 0.00160
Cl8 0.00036 0.00027 0.00097
Cl9 -0.00009 -0.00048 0.00103
Cl10 0.00045 -0.00037 0.00134
Cl11 0.00008 -0.00057 0.00025
Cl12 -0.00001 0.00013 0.00066
Cl13 0.00286 -0.00181 0.00308
Cl14 -0.00713 -0.00016 0.00125
Cl15 0.00010 0.00013 -0.00037
Cl16 -0.00041 -0.00081 0.00437
Cl17 -0.00309 -0.00314 -0.00129
Cl18 0.00023 -0.00026 0.00011
Cl19 0.00107 0.00315 0.00448
Cl20 -0.00404 -0.01135 -0.07003
Cl21 0.00000 0.00039 0.00039
Cl22 -0.00006 0.00034 -0.00023
Cl23 0.00012 -0.00023 0.00088
Cl24 -0.00008 0.00064 -0.00057
Cl25 0.00362 0.00367 0.00045
Cl26 -0.00342 0.00115 0.00180
Cl27 -0.00013 0.00012 -0.00068
Cl28 0.00166 0.00014 -0.00296
Cl29 0.00031 0.00079 0.00000
Cl30 -0.00009 0.00040 -0.00058
Cl31 0.00404 -0.00058 0.00021
Cl32 -0.00020 0.00020 0.00136
Cl33 -0.00028 -0.00012 -0.00091
Cl34 -0.00032 -0.00058 -0.00136
Cl35 0.00024 0.00017 -0.00103
Cl36 -0.00045 -0.00022 0.00016
Rb1 -0.00041 0.00044 -0.00097
Rb2 0.00030 0.00039 -0.00023
Rb3 0.00022 0.00004 0.00210
Rb4 -0.00022 -0.00033 0.00058
Tl1 0.00073 -0.00034 -0.00132
Tl2 -0.00045 -0.00044 -0.00099
Tl3 -0.00020 0.00126 -0.00137
Tl4 0.00011 0.00054 0.00277
V1 -0.00066 -0.00075 -0.00186
V2 -0.00021 0.00014 -0.00143
V3 -0.00002 -0.00084 -0.00167
V4 -0.00030 -0.00004 -0.00154
V5 -0.00294 0.00154 0.04220
V6 -0.00007 -0.00003 0.00000
V7 -0.00150 -0.00022 -0.00263
V8 0.00003 -0.00053 0.00144
V9 -0.00031 -0.00070 0.00070
V10 0.00022 0.00035 0.00100
V11 0.00771 0.00567 0.01011
V12 0.00031 0.00061 -0.00020
K1 -0.00023 0.00006 -0.00051
K2 -0.00055 0.00029 0.00171
K3 0.00095 0.00135 0.00262
K4 0.00003 -0.00085 -0.00059

Cl20 moved by -0.00333 -0.00541 -0.01359; energy -139168.397510
Cl1 0.00044 -0.00033 -0.00032
Cl2 -0.00017 -0.00031 -0.00054
Cl3 0.00016 0.00013 0.00014
Cl4 0.00041 -0.00013 -0.00074
Cl5 -0.00017 0.00019 -0.00042
Cl6 0.00020 0.00026 -0.00004
Cl7 0.00044 -0.00034 -0.00003
Cl8 -0.00022 -0.00041 -0.00035
Cl9 0.00007 0.00037 0.00015
Cl10 0.00003 0.00032 -0.00013
Cl11 0.00014 0.00088 -0.00014
Cl12 0.00021 0.00042 -0.00001
Cl13 -0.00340 0.00135 -0.00313
Cl14 0.00687 -0.00043 -0.00193
Cl15 0.00010 0.00017 0.00001
Cl16 -0.00007 -0.00007 -0.00362
Cl17 0.00272 0.00358 0.00051
Cl18 0.00005 0.00014 0.00011
Cl19 -0.00133 -0.00406 -0.00420
Cl20 0.00435 0.01117 0.06610
Cl21 0.00004 -0.00022 0.00006
Cl22 0.00018 -0.00021 -0.00018
Cl23 0.00007 -0.00026 0.00032
Cl24 0.00028 -0.00054 -0.00028
Cl25 -0.00430 -0.00340 -0.00117
Cl26 0.00367 -0.00128 -0.00211
Cl27 -0.00047 -0.00038 -0.00011
Cl28 -0.00158 -0.00014 0.00145
Cl29 -0.00029 -0.00037 -0.00038
Cl30 0.00005 -0.00033 -0.00001
Cl31 -0.00427 0.00004 -0.00091
Cl32 -0.00017 -0.00027 -0.00083
Cl33 0.00051 -0.00004 -0.00008
Cl34 -0.00001 0.00025 0.00046
Cl35 -0.00008 -0.00026 -0.00033
Cl36 -0.00039 -0.00008 0.00002
Rb1 -0.00021 -0.00061 0.00026
Rb2 -0.00018 -0.00046 0.00045
Rb3 0.00012 -0.00038 -0.00097
Rb4 -0.00024 0.00035 -0.00078
Tl1 -0.00037 0.00114 0.00100
Tl2 -0.00018 0.00023 -0.00004
Tl3 -0.00032 -0.00070 -0.00006
Tl4 -0.00056 -0.00042 -0.00206
V1 0.00005 0.00008 0.00070
V2 -0.00011 -0.00060 -0.00009
V3 0.00012 0.00082 0.00096
V4 -0.00010 -0.00028 -0.00028
V5 0.00336 -0.00096 -0.03814
V6 -0.00022 0.00023 0.00001
V7 0.00125 0.00067 0.00126
V8 -0.00023 -0.00005 0.00025
V9 0.00107 0.00073 0.00070
V10 0.00010 0.00018 0.00033
V11 -0.00748 -0.00544 -0.00826
V12 -0.00017 -0.00051 0.00029
K1 -0.00016 0.00034 -0.00023
K2 0.00099 0.00039 -0.00072
K3 -0.00069 -0.00040 -0.00306
K4 0.00010 0.00022 0.00115

Cl21 moved by 0.01500 -0.00002 -0.00004; energy -139168.397455
Cl1 0.00081 0.00016 0.00005
Cl2 -0.00015 -0.00039 0.00053
Cl3 -0.00138 0.00022 0.00049
Cl4 0.00038 0.00017 0.00017
Cl5 0.00015 -0.00010 0.00029
Cl6 0.00022 0.00013 0.00046
Cl7 0.00191 -0.00151 0.00265
Cl8 0.00032 -0.00085 0.00015
Cl9 0.00049 0.00001 0.00061
Cl10 -0.00015 0.00083 0.00242
Cl11 0.00012 0.00023 0.00028
Cl12 0.00130 0.00373 0.00286
Cl13 -0.00017 -0.00058 -0.00007
Cl14 -0.00021 -0.00015 -0.00027
Cl15 0.00429 -0.00069 0.00059
Cl16 -0.00047 -0.00024 0.00047
Cl17 -0.00013 0.00020 -0.00035
Cl18 -0.00033 -0.00496 -0.00093
Cl19 -0.00075 -0.00210 -0.00039
Cl20 -0.00013 -0.00017 -0.00059
Cl21 -0.07147 0.02509 0.00316
Cl22 0.00584 0.00235 0.00054
Cl23 0.00655 -0.00421 -0.00713
Cl24 0.00129 -0.00017 0.00305
Cl25 -0.00031 0.00027 -0.00040
Cl26 0.00019 -0.00009 0.00000
Cl27 -0.00050 -0.00009 -0.00040
Cl28 -0.00009 -0.00004 -0.00064
Cl29 0.00001 0.00002 0.00003
Cl30 0.00042 0.00012 -0.00008
Cl31 -0.00013 -0.00028 -0.00032
Cl32 -0.00019 -0.00007 -0.00005
Cl33 0.00057 0.00009 -0.00040
Cl34 -0.00021 -0.00020 -0.00051
Cl35 0.00404 -0.00106 -0.00439
Cl36 -0.00041 -0.00013 0.00003
Rb1 -0.00015 -0.00010 0.00005
Rb2 0.00031 0.00003 0.00025
Rb3 -0.00002 0.00025 0.00029
Rb4 0.00087 0.00038 -0.00063
Tl1 0.00189 0.00026 0.00008
Tl2 0.00040 0.00077 0.00031
Tl3 -0.00131 0.00092 -0.00027
Tl4 0.00049 -0.00050 0.00016
V1 -0.00054 0.00032 -0.00079
V2 -0.00008 -0.00057 -0.00155
V3 -0.00044 0.00048 -0.00071
V4 0.01075 -0.00531 -0.00470
V5 0.00068 0.00071 0.00039
V6 0.03699 -0.01398 0.00328
V7 0.00003 0.00089 -0.00065
V8 -0.00236 -0.00110 -0.00034
V9 0.00040 0.00006 0.00069
V10 0.00008 -0.00002 0.00148
V11 0.00022 0.00001 0.00082
V12 0.00005 0.00000 0.00000
K1 -0.00025 0.00015 -0.00055
K2 -0.00001 0.00050 0.00055
K3 0.00012 0.00052 -0.00030
K4 0.00014 -0.00028 0.00022

Cl21 moved by -0.01500 0.00002 0.00004; energy -139168.397440
Cl1 -0.00009 -0.00015 0.00071
Cl2 0.00019 0.00065 0.00017
Cl3 0.00187 -0.00025 0.00034
Cl4 0.00030 0.00044 -0.00011
Cl5 0.00022 0.00044 0.00035
Cl6 -0.00002 -0.00020 0.00031
Cl7 -0.00100 0.00111 -0.00102
Cl8 -0.00019 0.00069 0.00047
Cl9 -0.00052 -0.00011 0.00057
Cl10 0.00060 -0.00088 -0.00123
Cl11 0.00010 0.00007 -0.00017
Cl12 -0.00111 -0.00312 -0.00215
Cl13 -0.00040 0.00014 0.00000
Cl14 -0.00003 -0.00043 -0.00038
Cl15 -0.00413 0.00104 -0.00098
Cl16 0.00001 -0.00062 0.00021
Cl17 -0.00028 0.00019 -0.00034
Cl18 0.00068 0.00477 0.00115
Cl19 0.00046 0.00114 0.00056
Cl20 -0.00004 -0.00017 -0.00057
Cl21 0.07444 -0.02612 -0.00215
Cl22 -0.00579 -0.00225 -0.00099
Cl23 -0.00646 0.00381 0.00847
Cl24 -0.00105 0.00027 -0.00390
Cl25 -0.00028 0.00007 -0.00032
Cl26 0.00000 -0.00004 -0.00029
Cl27 -0.00010 -0.00016 -0.00040
Cl28 0.00015 0.00003 -0.00089
Cl29 0.00000 0.00040 -0.00041
Cl30 -0.00046 -0.00005 -0.00051
Cl31 -0.00004 -0.00027 -0.00040
Cl32 -0.00018 0.00001 0.00058
Cl33 -0.00034 -0.00025 -0.00060
Cl34 -0.00010 -0.00011 -0.00040
Cl35 -0.00380 0.00093 0.00291
Cl36 -0.00044 -0.00018 0.00014
Rb1 -0.00048 -0.00007 -0.00076
Rb2 -0.00018 -0.00009 -0.00004
Rb3 0.00035 -0.00059 0.00085
Rb4 -0.00131 -0.00034 0.00040
Tl1 -0.00157 0.00046 -0.00035
Tl2 -0.00076 -0.00099 -0.00127
Tl3 0.00078 -0.00037 -0.00117
Tl4 -0.00093 0.00057 0.00055
V1 -0.00007 -0.00097 -0.00037
V2 -0.00022 0.00012 0.00003
V3 0.00053 -0.00050 -0.00001
V4 -0.01105 0.00485 0.00278
V5 0.00012 0.00006 0.00053
V6 -0.04052 0.01558 -0.00385
V7 -0.00026 -0.00045 -0.00072
V8 0.00216 0.00051 0.00205
V9 0.00036 -0.00003 0.00073
V10 0.00025 0.00054 -0.00013
V11 -0.00002 0.00018 0.00105
V12 0.00010 0.00011 0.00010
K1 -0.00014 0.00026 -0.00017
K2 0.00045 0.00018 0.00045
K3 0.00019 0.00046 0.00027
K4 -0.00001 -0.00035 0.00034

Cl21 moved by 0.00473 0.01423 -0.00001; energy -139168.397606
Cl1 0.00107 0.00093 -0.00043
Cl2 -0.00051 0.00026 0.00010
Cl3 0.00001 0.00129 0.00335
Cl4 0.00043 0.00035 -0.00017
Cl5 0.00019 0.00085 0.00025
Cl6 0.00030 0.00040 0.00073
Cl7 0.00108 -0.00055 0.00051
Cl8 0.00020 -0.00003 0.00023
Cl9 0.00033 -0.00019 0.00088
Cl10 0.00096 -0.00169 0.00180
Cl11 0.00021 0.00012 0.00087
Cl12 0.00347 0.00368 0.00323
Cl13 -0.00074 0.00071 -0.00007
Cl14 0.00000 0.00008 -0.00015
Cl15 -0.00007 -0.00166 -0.00036
Cl16 -0.00046 0.00068 0.00041
Cl17 0.00009 0.00083 -0.00043
Cl18 -0.00586 0.00826 0.00036
Cl19 -0.00110 0.00588 0.00150
Cl20 -0.00001 0.00013 -0.00040
Cl21 0.00127 -0.05523 -0.02320
Cl22 0.00439 -0.00051 0.00095
Cl23 -0.00019 -0.00309 -0.00052
Cl24 -0.00030 -0.00075 -0.00053
Cl25 -0.00028 0.00037 -0.00059
Cl26 0.00009 -0.00015 -0.00027
Cl27 -0.00033 -0.00027 -0.00028
Cl28 0.00009 0.00027 -0.00107
Cl29 -0.00004 0.00029 -0.00036
Cl30 0.00011 -0.00017 -0.00024
Cl31 -0.00009 -0.00027 -0.00033
Cl32 -0.00028 -0.00020 -0.00072
Cl33 0.00029 -0.00017 -0.00021
Cl34 -0.00017 -0.00023 -0.00017
Cl35 -0.00023 -0.00072 -0.00048
Cl36 -0.00050 -0.00010 0.00034
Rb1 -0.00009 0.00026 -0.00071
Rb2 -0.00023 -0.00138 0.00007
Rb3 0.00027 -0.00026 0.00084
Rb4 0.00066 0.00285 -0.00194
Tl1 0.00021 0.00041 0.00118
Tl2 0.00048 0.00113 0.00007
Tl3 -0.00022 -0.00038 -0.00096
Tl4 -0.00052 -0.00030 -0.00135
V1 -0.00050 -0.00063 -0.00040
V2 -0.00096 -0.00012 -0.00252
V3 -0.00011 0.00005 0.00024
V4 -0.00185 0.02934 0.01845
V5 -0.00009 -0.00082 0.00018
V6 -0.00117 0.01026 0.00010
V7 0.00036 -0.00068 -0.00017
V8 -0.00021 0.00071 0.00033
V9 0.00043 -0.00003 0.00129
V10 0.00002 0.00042 0.00027
V11 -0.00007 -0.00042 0.00091
V12 -0.00005 0.00008 -0.00036
K1 -0.00023 -0.00020 -0.00059
K2 0.00033 0.00011 0.00024
K3 0.00001 0.00074 -0.00016
K4 0.00009 -0.00060 0.00046

Cl21 moved by -0.00473 -0.01423 0.00001; energy -139168.397608
Cl1 -0.00037 -0.00093 0.00122
Cl2 0.00056 0.00000 0.00060
Cl3 0.00046 -0.00131 -0.00247
Cl4 0.00025 0.00026 0.00022
Cl5 0.00017 -0.00051 0.00039
Cl6 -0.00010 -0.00047 0.00004
Cl7 -0.00021 0.00020 0.00107
Cl8 -0.00007 -0.00011 0.00040
Cl9 -0.00035 0.00008 0.00030
Cl10 -0.00049 0.00161 -0.00062
Cl11 0.00002 0.00018 -0.00077
Cl12 -0.00323 -0.00305 -0.00250
Cl13 0.00017 -0.00115 -0.00001
Cl14 -0.00023 -0.00065 -0.00051
Cl15 0.00030 0.00195 0.00000
Cl16 0.00001 -0.00156 0.00027
Cl17 -0.00050 -0.00045 -0.00026
Cl18 0.00600 -0.00821 -0.00011
Cl19 0.00087 -0.00708 -0.00139
Cl20 -0.00016 -0.00047 -0.00076
Cl21 -0.00104 0.05444 0.02242
Cl22 -0.00437 0.00066 -0.00139
Cl23 0.00045 0.00258 0.00164
Cl24 0.00053 0.00086 -0.00028
Cl25 -0.00031 -0.00004 -0.00013
Cl26 0.00010 0.00002 -0.00003
Cl27 -0.00027 0.00002 -0.00052
Cl28 -0.00003 -0.00029 -0.00046
Cl29 0.00006 0.00013 -0.00002
Cl30 -0.00015 0.00023 -0.00034
Cl31 -0.00009 -0.00028 -0.00039
Cl32 -0.00008 0.00014 0.00126
Cl33 -0.00006 0.00001 -0.00078
Cl34 -0.00014 -0.00008 -0.00074
Cl35 0.00036 0.00065 -0.00086
Cl36 -0.00034 -0.00021 -0.00017
Rb1 -0.00053 -0.00043 0.00001
Rb2 0.00036 0.00132 0.00014
Rb3 0.00006 -0.00007 0.00030
Rb4 -0.00106 -0.00271 0.00156
Tl1 0.00008 0.00029 -0.00144
Tl2 -0.00113 -0.00137 -0.00111
Tl3 -0.00031 0.00096 -0.00047
Tl4 0.00008 0.00037 0.00208
V1 -0.00010 -0.00004 -0.00076
V2 0.00064 -0.00032 0.00100
V3 0.00022 -0.00008 -0.00096
V4 0.00118 -0.02852 -0.01895
V5 0.00091 0.00160 0.00075
V6 0.00106 -0.01021 -0.00007
V7 -0.00061 0.00112 -0.00121
V8 0.00001 -0.00131 0.00135
V9 0.00034 0.00006 0.00013
V10 0.00030 0.00011 0.00106
V11 0.00027 0.00062 0.00096
V12 0.00019 0.00003 0.00046
K1 -0.00016 0.00060 -0.00014
K2 0.00011 0.00056 0.00076
K3 0.00030 0.00024 0.00014
K4 0.00003 -0.00002 0.00010

Cl21 moved by 0.00333 0.00541 0.01359; energy -139168.397490
Cl1 0.00040 0.00010 0.00046
Cl2 -0.00003 -0.00017 0.00012
Cl3 0.00016 0.00308 0.00296
Cl4 0.00031 0.00021 0.00025
Cl5 0.00010 0.00048 0.00013
Cl6 0.00050 0.00043 0.00084
Cl7 0.00075 -0.00076 0.00130
Cl8 0.00008 -0.00027 -0.00012
Cl9 0.00031 0.00024 0.00116
Cl10 0.00221 0.00060 0.00616
Cl11 0.00029 0.00039 0.00144
Cl12 0.00344 0.00314 0.00128
Cl13 -0.00050 0.00025 -0.00036
Cl14 -0.00001 0.00001 -0.00044
Cl15 0.00190 -0.00116 -0.00176
Cl16 -0.00011 -0.00021 -0.00005
Cl17 -0.00016 0.00019 -0.00059
Cl18 -0.00213 0.00089 -0.00273
Cl19 -0.00094 0.00411 0.00009
Cl20 -0.00009 0.00015 -0.00042
Cl21 -0.00455 -0.04194 -0.05721
Cl22 0.00397 0.00092 -0.00052
Cl23 -0.00629 0.00094 0.00168
Cl24 0.00391 -0.00148 0.00251
Cl25 -0.00027 -0.00002 -0.00010
Cl26 0.00015 -0.00012 0.00011
Cl27 -0.00032 0.00014 0.00029
Cl28 0.00008 -0.00010 -0.00074
Cl29 0.00003 -0.00006 0.00020
Cl30 0.00019 -0.00010 0.00013
Cl31 -0.00004 -0.00033 -0.00003
Cl32 -0.00029 -0.00025 0.00035
Cl33 0.00026 0.00014 0.00012
Cl34 -0.00013 -0.00002 0.00012
Cl35 -0.00264 0.00052 0.00088
Cl36 -0.00051 -0.00003 0.00072
Rb1 0.00007 0.00001 -0.00132
Rb2 0.00003 -0.00072 0.00061
Rb3 0.00013 0.00029 0.00054
Rb4 -0.00010 0.00024 0.00110
Tl1 -0.00014 0.00013 0.00199
Tl2 0.00150 0.00055 0.00194
Tl3 -0.00050 -0.00035 -0.00019
Tl4 -0.00057 -0.00160 -0.00171
V1 -0.00030 -0.00018 -0.00049
V2 -0.00156 -0.00121 -0.00233
V3 -0.00009 0.00026 -0.00089
V4 -0.00383 0.03115 0.03378
V5 0.00005 -0.00031 0.00071
V6 0.00577 0.00162 0.00891
V7 0.00020 -0.00008 0.00047
V8 -0.00082 -0.00007 0.00073
V9 0.00028 0.00023 0.00037
V10 -0.00004 0.00009 -0.00049
V11 -0.00001 0.00004 0.00075
V12 -0.00019 -0.00036 -0.00109
K1 -0.00021 -0.00013 -0.00128
K2 0.00029 -0.00007 0.00042
K3 -0.00009 0.00081 -0.00077
K4 0.00006 -0.00033 -0.00005

Cl21 moved by -0.00333 -0.00541 -0.01359; energy -139168.397497
Cl1 0.00032 -0.00008 0.00030
Cl2 0.00007 0.00044 0.00058
Cl3 0.00032 -0.00305 -0.00208
Cl4 0.00038 0.00041 -0.00020
Cl5 0.00027 -0.00014 0.00050
Cl6 -0.00030 -0.00050 -0.00007
Cl7 0.00014 0.00039 0.00028
Cl8 0.00005 0.00012 0.00074
Cl9 -0.00033 -0.00034 0.00001
Cl10 -0.00170 -0.00063 -0.00481
Cl11 -0.00007 -0.00009 -0.00135
Cl12 -0.00321 -0.00255 -0.00062
Cl13 -0.00008 -0.00069 0.00029
Cl14 -0.00023 -0.00059 -0.00021
Cl15 -0.00169 0.00147 0.00141
Cl16 -0.00035 -0.00065 0.00074
Cl17 -0.00025 0.00020 -0.00010
Cl18 0.00245 -0.00112 0.00292
Cl19 0.00068 -0.00516 0.00009
Cl20 -0.00008 -0.00049 -0.00073
Cl21 0.00492 0.03968 0.05541
Cl22 -0.00391 -0.00079 0.00012
Cl23 0.00646 -0.00144 -0.00051
Cl24 -0.00380 0.00164 -0.00342
Cl25 -0.00032 0.00035 -0.00063
Cl26 0.00004 -0.00001 -0.00041
Cl27 -0.00028 -0.00039 -0.00109
Cl28 -0.00002 0.00009 -0.00079
Cl29 -0.00002 0.00048 -0.00058
Cl30 -0.00023 0.00017 -0.00072
Cl31 -0.00013 -0.00022 -0.00069
Cl32 -0.00008 0.00018 0.00017
Cl33 -0.00004 -0.00030 -0.00111
Cl34 -0.00017 -0.00029 -0.00103
Cl35 0.00285 -0.00061 -0.00224
Cl36 -0.00033 -0.00028 -0.00055
Rb1 -0.00069 -0.00017 0.00061
Rb2 0.00010 0.00065 -0.00040
Rb3 0.00020 -0.00064 0.00059
Rb4 -0.00034 -0.00020 -0.00133
Tl1 0.00049 0.00065 -0.00231
Tl2 -0.00207 -0.00078 -0.00299
Tl3 -0.00003 0.00092 -0.00124
Tl4 0.00013 0.00169 0.00244
V1 -0.00031 -0.00049 -0.00067
V2 0.00122 0.00076 0.00081
V3 0.00019 -0.00028 0.00018
V4 0.00299 -0.02901 -0.03340
V5 0.00075 0.00108 0.00021
V6 -0.00603 -0.00144 -0.00891
V7 -0.00044 0.00052 -0.00185
V8 0.00064 -0.00053 0.00094
V9 0.00048 -0.00019 0.00106
V10 0.00036 0.00044 0.00182
V11 0.00021 0.00015 0.00112
V12 0.00033 0.00047 0.00119
K1 -0.00018 0.00052 0.00055
K2 0.00015 0.00074 0.00057
K3 0.00040 0.00018 0.00075
K4 0.00007 -0.00030 0.00061

Cl22 moved by 0.01500 -0.00002 -0.00004; energy -139168.397679
Cl1 -0.00016 -0.00031 0.00063
Cl2 0.00146 0.00031 0.00022
Cl3 0.00031 0.00011 0.00062
Cl4 0.00020 0.00019 0.00016
Cl5 0.00026 0.00024 0.00021
Cl6 0.00018 -0.00007 0.00042
Cl7 -0.00008 0.00004 0.00057
Cl8 0.00248 0.00307 -0.00186
Cl9 -0.00003 -0.00007 0.00056
Cl10 0.00100 -0.00034 0.00024
Cl11 0.00004 0.00020 -0.00068
Cl12 0.00065 -0.00015 0.00025
Cl13 -0.00021 -0.00021 -0.00005
Cl14 -0.00071 -0.00118 -0.00076
Cl15 -0.00034 -0.00642 -0.00070
Cl16 0.00006 -0.00092 0.00014
Cl17 -0.00012 -0.00009 -0.00028
Cl18 -0.00007 0.00219 0.00071
Cl19 0.00033 -0.00071 0.00013
Cl20 -0.00004 -0.00062 -0.00054
Cl21 0.00590 0.00282 0.00210
Cl22 -0.04222 -0.00915 -0.01991
Cl23 -0.00025 0.00038 0.00193
Cl24 -0.00065 0.00400 -0.00441
Cl25 -0.00014 0.00005 -0.00030
Cl26 0.00000 -0.00003 -0.00009
Cl27 0.00036 0.00008 -0.00034
Cl28 0.00004 0.00003 -0.00075
Cl29 -0.00006 0.00020 -0.00023
Cl30 -0.00009 -0.00132 0.00188
Cl31 -0.00010 -0.00012 -0.00028
Cl32 -0.00022 0.00002 0.00165
Cl33 -0.00030 0.00069 0.00139
Cl34 0.00061 0.00007 -0.00051
Cl35 0.00521 -0.00126 0.00252
Cl36 -0.00027 -0.00006 0.00044
Rb1 -0.00032 -0.00030 -0.00062
Rb2 0.00008 -0.00018 0.00012
Rb3 0.00054 0.00012 0.00046
Rb4 -0.00100 0.00025 0.00013
Tl1 0.00220 -0.00045 0.00252
Tl2 -0.00172 0.00009 0.00081
Tl3 0.00007 0.00047 -0.00045
Tl4 0.00028 0.00018 0.00113
V1 -0.00026 -0.00027 -0.00006
V2 -0.00032 -0.00010 -0.00045
V3 0.00059 -0.00004 -0.00052
V4 -0.00091 -0.00061 -0.00190
V5 0.00051 0.00077 0.00055
V6 0.01562 0.01733 0.00243
V7 -0.00108 0.00031 -0.00077
V8 0.01333 -0.00919 0.01141
V9 0.00034 0.00000 0.00026
V10 -0.00062 -0.00020 -0.00088
V11 0.00009 0.00022 0.00092
V12 -0.00030 -0.00006 0.00011
K1 0.00011 0.00030 -0.00064
K2 -0.00025 -0.00075 0.00012
K3 0.00012 0.00051 0.00008
K4 -0.00015 -0.00013 0.00012

Cl22 moved by -0.01500 0.00002 0.00004; energy -139168.397677
Cl1 0.00087 0.00032 0.00014
Cl2 -0.00141 -0.00006 0.00048
Cl3 0.00017 -0.00013 0.00024
Cl4 0.00048 0.00043 -0.00010
Cl5 0.00011 0.00010 0.00043
Cl6 0.00003 0.00000 0.00035
Cl7 0.00097 -0.00040 0.00100
Cl8 -0.00237 -0.00329 0.00253
Cl9 0.00001 -0.00003 0.00062
Cl10 -0.00053 0.00029 0.00099
Cl11 0.00018 0.00010 0.00078
Cl12 -0.00046 0.00071 0.00042
Cl13 -0.00037 -0.00022 -0.00003
Cl14 0.00047 0.00063 0.00011
Cl15 0.00057 0.00673 0.00033
Cl16 -0.00052 0.00005 0.00054
Cl17 -0.00029 0.00048 -0.00040
Cl18 0.00033 -0.00231 -0.00049
Cl19 -0.00061 -0.00027 0.00003
Cl20 -0.00013 0.00028 -0.00061
Cl21 -0.00574 -0.00254 -0.00161
Cl22 0.04239 0.00832 0.01971
Cl23 0.00042 -0.00088 -0.00077
Cl24 0.00082 -0.00389 0.00357
Cl25 -0.00045 0.00029 -0.00042
Cl26 0.00019 -0.00010 -0.00021
Cl27 -0.00095 -0.00033 -0.00046
Cl28 0.00003 -0.00004 -0.00078
Cl29 0.00007 0.00022 -0.00014
Cl30 0.00008 0.00139 -0.00247
Cl31 -0.00007 -0.00042 -0.00043
Cl32 -0.00015 -0.00009 -0.00111
Cl33 0.00054 -0.00084 -0.00235
Cl34 -0.00091 -0.00038 -0.00040
Cl35 -0.00518 0.00122 -0.00400
Cl36 -0.00057 -0.00024 -0.00027
Rb1 -0.00030 0.00013 -0.00009
Rb2 0.00004 0.00011 0.00009
Rb3 -0.00020 -0.00046 0.00067
Rb4 0.00055 -0.00024 -0.00033
Tl1 -0.00180 0.00119 -0.00273
Tl2 0.00099 -0.00027 -0.00180
Tl3 -0.00059 0.00010 -0.00097
Tl4 -0.00066 -0.00013 -0.00047
V1 -0.00036 -0.00040 -0.00110
V2 0.00000 -0.00036 -0.00107
V3 -0.00048 0.00002 -0.00019
V4 0.00054 0.00028 0.00009
V5 0.00031 0.00000 0.00037
V6 -0.01578 -0.01656 -0.00232
V7 0.00084 0.00014 -0.00059
V8 -0.01366 0.00892 -0.01016
V9 0.00042 0.00003 0.00115
V10 0.00092 0.00073 0.00222
V11 0.00011 -0.00003 0.00094
V12 0.00044 0.00016 -0.00001
K1 -0.00050 0.00010 -0.00009
K2 0.00069 0.00142 0.00088
K3 0.00019 0.00048 -0.00010
K4 0.00028 -0.00050 0.00044

Cl22 moved by 0.00473 0.01423 -0.00001; energy -139168.397239
Cl1 0.00039 0.00026 0.00004
Cl2 -0.00074 0.00024 0.00002
Cl3 0.00042 0.00031 0.00089
Cl4 0.00034 0.00038 -0.00035
Cl5 0.00046 0.00100 0.00004
Cl6 0.00007 0.00016 0.00050
Cl7 0.00048 -0.00050 0.00058
Cl8 0.00457 0.00425 -0.00294
Cl9 -0.00010 -0.00010 0.00079
Cl10 0.00064 -0.00044 0.00096
Cl11 0.00010 0.00011 0.00046
Cl12 0.00043 0.00019 0.00068
Cl13 -0.00039 0.00047 0.00010
Cl14 -0.00199 0.00640 0.00192
Cl15 -0.00433 0.00794 -0.00089
Cl16 -0.00022 0.00018 0.00033
Cl17 -0.00045 0.00132 -0.00046
Cl18 0.00239 0.00338 0.00170
Cl19 -0.00023 -0.00055 0.00027
Cl20 -0.00026 0.00001 -0.00036
Cl21 0.00405 -0.00039 0.00169
Cl22 -0.02241 -0.09955 0.01275
Cl23 0.00083 0.00049 0.00433
Cl24 0.00269 0.00544 -0.00720
Cl25 -0.00032 0.00046 -0.00032
Cl26 0.00012 -0.00003 -0.00027
Cl27 -0.00026 -0.00054 -0.00040
Cl28 0.00032 0.00049 -0.00089
Cl29 0.00007 0.00066 -0.00066
Cl30 -0.00137 -0.00089 -0.00167
Cl31 0.00000 -0.00026 -0.00018
Cl32 -0.00012 -0.00008 -0.00089
Cl33 0.00069 -0.00173 0.00112
Cl34 -0.00025 -0.00034 -0.00018
Cl35 0.00116 -0.00194 0.00067
Cl36 -0.00041 -0.00021 0.00011
Rb1 -0.00036 0.00010 -0.00086
Rb2 -0.00013 -0.00120 0.00019
Rb3 0.00032 -0.00118 0.00108
Rb4 -0.00074 -0.00023 0.00036
Tl1 0.00092 0.00079 0.00076
Tl2 -0.00180 0.00237 -0.00031
Tl3 0.00011 -0.00110 -0.00152
Tl4 0.00087 0.00142 -0.00115
V1 -0.00017 -0.00045 0.00066
V2 -0.00029 -0.00019 -0.00123
V3 0.00002 -0.00017 0.00019
V4 -0.00158 -0.00022 -0.00246
V5 0.00133 -0.00039 0.00045
V6 0.02094 0.05424 0.00388
V7 -0.00110 -0.00043 -0.00081
V8 -0.00462 0.02039 -0.01303
V9 0.00022 -0.00032 0.00110
V10 0.00029 0.00103 0.00062
V11 0.00005 -0.00090 -0.00001
V12 0.00009 0.00019 -0.00014
K1 -0.00016 0.00019 -0.00007
K2 -0.00085 -0.00064 -0.00053
K3 0.00015 0.00064 -0.00006
K4 0.00006 -0.00057 0.00059

Cl22 moved by -0.00473 -0.01423 0.00001; energy -139168.397258
Cl1 0.00033 -0.00025 0.00073
Cl2 0.00079 0.00003 0.00068
Cl3 0.00007 -0.00033 -0.00003
Cl4 0.00034 0.00023 0.00041
Cl5 -0.00009 -0.00067 0.00061
Cl6 0.00013 -0.00023 0.00027
Cl7 0.00040 0.00014 0.00099
Cl8 -0.00459 -0.00454 0.00369
Cl9 0.00008 -0.00001 0.00038
Cl10 -0.00016 0.00039 0.00026
Cl11 0.00013 0.00020 -0.00035
Cl12 -0.00023 0.00035 -0.00002
Cl13 -0.00019 -0.00091 -0.00018
Cl14 0.00183 -0.00721 -0.00264
Cl15 0.00445 -0.00751 0.00050
Cl16 -0.00024 -0.00104 0.00036
Cl17 0.00005 -0.00094 -0.00022
Cl18 -0.00208 -0.00345 -0.00145
Cl19 -0.00006 -0.00042 -0.00012
Cl20 0.00009 -0.00034 -0.00080
Cl21 -0.00400 0.00054 -0.00124
Cl22 0.02103 0.09563 -0.01334
Cl23 -0.00065 -0.00099 -0.00313
Cl24 -0.00245 -0.00524 0.00622
Cl25 -0.00027 -0.00013 -0.00041
Cl26 0.00007 -0.00010 -0.00004
Cl27 -0.00033 0.00029 -0.00040
Cl28 -0.00026 -0.00050 -0.00065
Cl29 -0.00006 -0.00024 0.00028
Cl30 0.00132 0.00093 0.00109
Cl31 -0.00017 -0.00028 -0.00055
Cl32 -0.00025 0.00001 0.00142
Cl33 -0.00045 0.00159 -0.00209
Cl34 -0.00006 0.00003 -0.00073
Cl35 -0.00097 0.00187 -0.00203
Cl36 -0.00043 -0.00009 0.00007
Rb1 -0.00026 -0.00027 0.00015
Rb2 0.00025 0.00113 0.00001
Rb3 0.00001 0.00085 0.00006
Rb4 0.00028 0.00026 -0.00056
Tl1 -0.00061 0.00001 -0.00113
Tl2 0.00117 -0.00260 -0.00072
Tl3 -0.00063 0.00167 0.00009
Tl4 -0.00132 -0.00136 0.00187
V1 -0.00045 -0.00023 -0.00184
V2 -0.00003 -0.00026 -0.00030
V3 0.00009 0.00014 -0.00090
V4 0.00117 -0.00008 0.00063
V5 -0.00054 0.00116 0.00047
V6 -0.01939 -0.04998 -0.00326
V7 0.00088 0.00087 -0.00056
V8 0.00417 -0.02086 0.01435
V9 0.00054 0.00036 0.00032
V10 0.00002 -0.00050 0.00071
V11 0.00014 0.00110 0.00191
V12 0.00005 -0.00009 0.00024
K1 -0.00023 0.00022 -0.00067
K2 0.00130 0.00132 0.00154
K3 0.00016 0.00034 0.00004
K4 0.00007 -0.00005 -0.00003

Cl22 moved by 0.00333 0.00541 0.01359; energy -139168.397566
Cl1 -0.00009 -0.00049 0.00089
Cl2 0.00162 -0.00068 0.00064
Cl3 0.00046 0.00044 0.00103
Cl4 0.00019 0.00005 0.00057
Cl5 0.00020 0.00008 0.00031
Cl6 0.00024 -0.00005 0.00091
Cl7 0.00026 -0.00045 0.00125
Cl8 0.00025 0.00000 -0.00104
Cl9 -0.00010 0.00029 0.00122
Cl10 0.00048 0.00029 0.00127
Cl11 0.00004 0.00030 0.00139
Cl12 0.00042 0.00069 0.00054
Cl13 -0.00040 -0.00013 -0.00044
Cl14 -0.00132 0.00378 0.00001
Cl15 -0.00215 0.00202 -0.00350
Cl16 0.00002 -0.00113 -0.00030
Cl17 -0.00036 0.00053 -0.00066
Cl18 0.00138 0.00255 -0.00066
Cl19 -0.00015 -0.00034 -0.00102
Cl20 -0.00020 0.00040 -0.00072
Cl21 0.00284 0.00107 0.00012
Cl22 -0.03070 -0.02033 -0.04734
Cl23 0.00211 0.00397 0.00452
Cl24 -0.00284 -0.00456 -0.00068
Cl25 -0.00007 0.00008 -0.00010
Cl26 0.00003 0.00010 0.00025
Cl27 -0.00013 -0.00046 0.00028
Cl28 0.00016 0.00014 -0.00078
Cl29 0.00003 -0.00017 0.00027
Cl30 0.00135 -0.00243 0.00124
Cl31 0.00003 0.00012 -0.00006
Cl32 -0.00025 -0.00003 0.00231
Cl33 0.00179 -0.00014 0.00522
Cl34 -0.00030 0.00019 0.00034
Cl35 0.00387 -0.00068 -0.00028
Cl36 -0.00024 -0.00016 0.00095
Rb1 -0.00031 -0.00059 -0.00157
Rb2 -0.00004 -0.00033 0.00040
Rb3 0.00032 0.00024 0.00086
Rb4 -0.00053 0.00045 0.00078
Tl1 0.00276 -0.00039 0.00387
Tl2 -0.00041 0.00032 0.00117
Tl3 0.00011 -0.00029 -0.00085
Tl4 0.00122 -0.00062 0.00049
V1 -0.00046 0.00034 -0.00058
V2 -0.00041 -0.00065 -0.00182
V3 0.00031 0.00030 -0.00143
V4 -0.00147 -0.00101 -0.00148
V5 0.00108 0.00020 0.00142
V6 0.01215 0.02598 0.01159
V7 -0.00047 0.00048 0.00006
V8 0.00926 -0.00908 0.02223
V9 0.00021 -0.00004 -0.00019
V10 -0.00124 0.00031 -0.00054
V11 -0.00004 -0.00039 0.00067
V12 -0.00012 -0.00012 -0.00125
K1 0.00007 0.00062 -0.00134
K2 -0.00058 -0.00109 0.00059
K3 0.00015 0.00029 -0.00064
K4 -0.00008 0.00016 -0.00038

Cl22 moved by -0.00333 -0.00541 -0.01359; energy -139168.397571
Cl1 0.00080 0.00050 -0.00012
Cl2 -0.00155 0.00094 0.00006
Cl3 0.00003 -0.00046 -0.00017
Cl4 0.00049 0.00056 -0.00051
Cl5 0.00016 0.00027 0.00032
Cl6 -0.00004 -0.00002 -0.00015
Cl7 0.00062 0.00009 0.00032
Cl8 -0.00009 -0.00010 0.00165
Cl9 0.00008 -0.00039 -0.00004
Cl10 0.00000 -0.00034 -0.00006
Cl11 0.00019 0.00000 -0.00129
Cl12 -0.00022 -0.00015 0.00012
Cl13 -0.00018 -0.00031 0.00036
Cl14 0.00112 -0.00442 -0.00065
Cl15 0.00238 -0.00181 0.00313
Cl16 -0.00047 0.00026 0.00098
Cl17 -0.00005 -0.00015 -0.00002
Cl18 -0.00110 -0.00267 0.00085
Cl19 -0.00013 -0.00063 0.00118
Cl20 0.00003 -0.00074 -0.00043
Cl21 -0.00278 -0.00089 0.00032
Cl22 0.03056 0.01869 0.04754
Cl23 -0.00187 -0.00431 -0.00322
Cl24 0.00302 0.00462 -0.00010
Cl25 -0.00052 0.00026 -0.00062
Cl26 0.00016 -0.00023 -0.00055
Cl27 -0.00047 0.00020 -0.00108
Cl28 -0.00009 -0.00015 -0.00075
Cl29 -0.00001 0.00058 -0.00064
Cl30 -0.00139 0.00253 -0.00182
Cl31 -0.00020 -0.00067 -0.00066
Cl32 -0.00012 -0.00003 -0.00176
Cl33 -0.00162 0.00001 -0.00638
Cl34 0.00000 -0.00050 -0.00125
Cl35 -0.00373 0.00062 -0.00108
Cl36 -0.00061 -0.00014 -0.00078
Rb1 -0.00031 0.00042 0.00086
Rb2 0.00016 0.00026 -0.00019
Rb3 0.00002 -0.00058 0.00028
Rb4 0.00008 -0.00042 -0.00098
Tl1 -0.00226 0.00107 -0.00401
Tl2 -0.00026 -0.00053 -0.00218
Tl3 -0.00063 0.00085 -0.00057
Tl4 -0.00163 0.00068 0.00018
V1 -0.00016 -0.00101 -0.00058
V2 0.00009 0.00020 0.00030
V3 -0.00021 -0.00032 0.00071
V4 0.00106 0.00070 -0.00032
V5 -0.00027 0.00057 -0.00049
V6 -0.01194 -0.02467 -0.01157
V7 0.00022 -0.00003 -0.00143
V8 -0.00994 0.00924 -0.02131
V9 0.00055 0.00008 0.00160
V10 0.00157 0.00021 0.00187
V11 0.00024 0.00058 0.00119
V12 0.00026 0.00022 0.00135
K1 -0.00046 -0.00022 0.00061
K2 0.00102 0.00177 0.00040
K3 0.00016 0.00070 0.00062
K4 0.00020 -0.00078 0.00094

Cl23 moved by 0.01500 -0.00002 -0.00004; energy -139168.397443
Cl1 0.00012 0.00014 0.00055
Cl2 0.00029 0.00009 0.00026
Cl3 0.00120 0.00260 0.00259
Cl4 0.00042 0.00052 -0.00018
Cl5 -0.00016 -0.00013 0.00022
Cl6 0.00074 0.00013 0.00031
Cl7 0.00251 0.00336 -0.00092
Cl8 0.00007 0.00003 0.00041
Cl9 0.00438 -0.00202 -0.00300
Cl10 0.00523 -0.00060 0.00330
Cl11 0.00061 0.00017 0.00030
Cl12 0.00431 0.00235 0.00034
Cl13 -0.00046 -0.00047 0.00026
Cl14 -0.00013 -0.00021 -0.00032
Cl15 0.00112 -0.00045 0.00375
Cl16 0.00023 -0.00133 0.00047
Cl17 -0.00004 0.00020 -0.00037
Cl18 -0.00062 0.00256 -0.00341
Cl19 -0.00007 -0.00074 0.00007
Cl20 -0.00004 -0.00017 -0.00056
Cl21 0.00658 -0.00243 -0.00749
Cl22 -0.00027 0.00095 0.00170
Cl23 -0.07415 -0.02048 0.02221
Cl24 -0.00154 -0.00003 -0.00020
Cl25 -0.00026 0.00015 -0.00039
Cl26 -0.00001 -0.00008 -0.00027
Cl27 -0.00032 -0.00020 -0.00045
Cl28 0.00005 0.00009 -0.00093
Cl29 -0.00009 0.00023 -0.00023
Cl30 0.00004 0.00008 -0.00011
Cl31 -0.00012 -0.00028 -0.00032
Cl32 -0.00042 -0.00014 0.00031
Cl33 0.00010 0.00001 -0.00035
Cl34 -0.00019 -0.00016 -0.00053
Cl35 0.00052 -0.00001 -0.00071
Cl36 -0.00062 -0.00017 0.00014
Rb1 0.00060 0.00025 0.00097
Rb2 -0.00004 -0.00072 0.00023
Rb3 0.00034 -0.00005 0.00052
Rb4 -0.00059 -0.00015 0.00047
Tl1 0.00171 -0.00026 -0.00047
Tl2 -0.00360 -0.00022 -0.00096
Tl3 -0.00042 0.00200 -0.00075
Tl4 -0.00001 0.00009 0.00039
V1 -0.00052 -0.00090 -0.00093
V2 -0.00245 -0.00093 -0.00233
V3 0.00068 -0.00035 0.00003
V4 0.04514 0.01471 -0.00915
V5 0.00040 0.00053 0.00034
V6 0.00969 0.00102 -0.00696
V7 -0.00022 0.00048 -0.00079
V8 -0.00011 -0.00069 0.00022
V9 0.00049 0.00006 0.00076
V10 0.00011 0.00023 0.00069
V11 0.00000 0.00008 0.00089
V12 0.00005 0.00067 0.00045
K1 -0.00019 -0.00008 -0.00067
K2 0.00020 0.00029 0.00046
K3 -0.00035 0.00065 -0.00018
K4 0.00000 -0.00028 0.00031

Cl23 moved by -0.01500 0.00002 0.00004; energy -139168.397457
Cl1 0.00060 -0.00012 0.00021
Cl2 -0.00025 0.00017 0.00044
Cl3 -0.00074 -0.00261 -0.00173
Cl4 0.00026 0.00009 0.00023
Cl5 0.00054 0.00048 0.00042
Cl6 -0.00055 -0.00020 0.00046
Cl7 -0.00165 -0.00380 0.00254
Cl8 0.00007 -0.00017 0.00021
Cl9 -0.00450 0.00197 0.00430
Cl10 -0.00467 0.00054 -0.00204
Cl11 -0.00039 0.00014 -0.00019
Cl12 -0.00406 -0.00177 0.00032
Cl13 -0.00011 0.00004 -0.00034
Cl14 -0.00011 -0.00036 -0.00033
Cl15 -0.00093 0.00077 -0.00419
Cl16 -0.00069 0.00048 0.00021
Cl17 -0.00037 0.00019 -0.00031
Cl18 0.00084 -0.00273 0.00367
Cl19 -0.00021 -0.00023 0.00009
Cl20 -0.00013 -0.00016 -0.00060
Cl21 -0.00643 0.00257 0.00779
Cl22 0.00040 -0.00081 -0.00211
Cl23 0.07109 0.01857 -0.02064
Cl24 0.00174 0.00014 -0.00063
Cl25 -0.00033 0.00019 -0.00034
Cl26 0.00020 -0.00005 -0.00004
Cl27 -0.00028 -0.00005 -0.00034
Cl28 0.00001 -0.00011 -0.00060
Cl29 0.00010 0.00019 -0.00014
Cl30 -0.00008 -0.00001 -0.00048
Cl31 -0.00006 -0.00027 -0.00040
Cl32 0.00006 0.00007 0.00021
Cl33 0.00013 -0.00017 -0.00064
Cl34 -0.00012 -0.00015 -0.00038
Cl35 -0.00035 -0.00007 -0.00066
Cl36 -0.00022 -0.00013 0.00004
Rb1 -0.00125 -0.00041 -0.00169
Rb2 0.00016 0.00064 -0.00002
Rb3 -0.00001 -0.00029 0.00062
Rb4 0.00014 0.00017 -0.00067
Tl1 -0.00135 0.00102 0.00015
Tl2 0.00299 0.00003 -0.00007
Tl3 -0.00013 -0.00144 -0.00068
Tl4 -0.00043 -0.00001 0.00032
V1 -0.00009 0.00024 -0.00023
V2 0.00214 0.00048 0.00079
V3 -0.00059 0.00033 -0.00074
V4 -0.04220 -0.01354 0.00671
V5 0.00041 0.00024 0.00059
V6 -0.01010 -0.00082 0.00720
V7 -0.00001 -0.00004 -0.00058
V8 -0.00010 0.00011 0.00146
V9 0.00027 -0.00003 0.00066
V10 0.00021 0.00030 0.00065
V11 0.00020 0.00011 0.00098
V12 0.00009 -0.00057 -0.00036
K1 -0.00020 0.00048 -0.00006
K2 0.00024 0.00039 0.00054
K3 0.00066 0.00034 0.00015
K4 0.00013 -0.00035 0.00025

Cl23 moved by 0.00473 0.01423 -0.00001; energy -139168.397622
Cl1 0.00069 0.00085 0.00002
Cl2 -0.00059 0.00051 0.00022
Cl3 0.00362 0.00304 0.00261
Cl4 0.00054 0.00068 -0.00029
Cl5 0.00052 0.00137 0.00046
Cl6 0.00015 0.00028 0.00099
Cl7 0.00377 0.00418 -0.00156
Cl8 0.00027 0.00025 0.00044
Cl9 0.00029 -0.00102 0.00052
Cl10 0.00083 -0.00175 0.00181
Cl11 0.00030 0.00006 0.00060
Cl12 0.00283 -0.00019 0.00033
Cl13 -0.00040 0.00054 -0.00027
Cl14 -0.00019 0.00008 -0.00017
Cl15 0.00009 -0.00089 -0.00038
Cl16 -0.00106 0.00199 0.00046
Cl17 -0.00015 0.00049 -0.00054
Cl18 0.00417 0.00523 -0.00815
Cl19 -0.00054 -0.00011 0.00058
Cl20 -0.00008 -0.00007 -0.00059
Cl21 -0.00177 -0.00226 0.00065
Cl22 0.00056 0.00088 0.00432
Cl23 -0.04213 -0.03827 0.01328
Cl24 -0.00052 -0.00149 -0.00021
Cl25 -0.00032 0.00017 -0.00054
Cl26 0.00006 -0.00018 -0.00043
Cl27 -0.00030 -0.00012 -0.00023
Cl28 0.00016 0.00021 -0.00129
Cl29 -0.00007 0.00035 -0.00039
Cl30 0.00006 -0.00003 -0.00020
Cl31 -0.00011 -0.00033 -0.00040
Cl32 -0.00034 -0.00003 -0.00043
Cl33 0.00017 -0.00011 -0.00017
Cl34 -0.00012 -0.00022 -0.00026
Cl35 0.00019 -0.00013 -0.00035
Cl36 -0.00051 -0.00015 0.00041
Rb1 0.00023 0.00061 0.00085
Rb2 -0.00028 -0.00128 0.00017
Rb3 0.00029 -0.00013 0.00093
Rb4 -0.00050 0.00035 0.00039
Tl1 0.00156 -0.00067 0.00003
Tl2 -0.00220 0.00053 -0.00089
Tl3 0.00003 0.00097 -0.00104
Tl4 -0.00002 0.00007 -0.00023
V1 -0.00067 -0.00174 -0.00095
V2 -0.00159 0.00037 -0.00198
V3 0.00031 -0.00048 0.00051
V4 0.02823 0.01894 -0.00663
V5 0.00067 -0.00030 0.00034
V6 0.00372 0.00882 -0.00422
V7 0.00007 -0.00083 -0.00078
V8 -0.00040 0.00051 0.00027
V9 0.00045 0.00011 0.00143
V10 0.00006 0.00030 0.00022
V11 0.00002 -0.00020 0.00103
V12 -0.00003 0.00033 -0.00031
K1 -0.00019 -0.00033 -0.00077
K2 0.00014 0.00009 0.00036
K3 -0.00011 0.00085 0.00007
K4 0.00009 -0.00076 0.00032

Cl23 moved by -0.00473 -0.01423 0.00001; energy -139168.397632
Cl1 0.00002 -0.00084 0.00076
Cl2 0.00065 -0.00025 0.00048
Cl3 -0.00305 -0.00300 -0.00173
Cl4 0.00014 -0.00007 0.00035
Cl5 -0.00015 -0.00103 0.00017
Cl6 0.00004 -0.00036 -0.00022
Cl7 -0.00302 -0.00469 0.00324
Cl8 -0.00014 -0.00039 0.00018
Cl9 -0.00028 0.00091 0.00062
Cl10 -0.00040 0.00169 -0.00060
Cl11 -0.00007 0.00024 -0.00050
Cl12 -0.00261 0.00072 0.00033
Cl13 -0.00017 -0.00098 0.00019
Cl14 -0.00005 -0.00066 -0.00049
Cl15 0.00014 0.00118 0.00004
Cl16 0.00061 -0.00287 0.00022
Cl17 -0.00027 -0.00011 -0.00014
Cl18 -0.00378 -0.00525 0.00818
Cl19 0.00027 -0.00087 -0.00043
Cl20 -0.00009 -0.00026 -0.00056
Cl21 0.00172 0.00246 -0.00013
Cl22 -0.00045 -0.00076 -0.00483
Cl23 0.04078 0.03743 -0.01190
Cl24 0.00072 0.00159 -0.00062
Cl25 -0.00028 0.00017 -0.00018
Cl26 0.00013 0.00005 0.00013
Cl27 -0.00030 -0.00014 -0.00057
Cl28 -0.00009 -0.00023 -0.00024
Cl29 0.00008 0.00007 0.00001
Cl30 -0.00010 0.00009 -0.00039
Cl31 -0.00006 -0.00021 -0.00032
Cl32 -0.00003 -0.00004 0.00097
Cl33 0.00005 -0.00005 -0.00082
Cl34 -0.00019 -0.00008 -0.00065
Cl35 -0.00003 0.00005 -0.00101
Cl36 -0.00033 -0.00016 -0.00024
Rb1 -0.00086 -0.00081 -0.00157
Rb2 0.00041 0.00121 0.00004
Rb3 0.00004 -0.00020 0.00021
Rb4 0.00005 -0.00032 -0.00059
Tl1 -0.00119 0.00134 -0.00037
Tl2 0.00159 -0.00076 -0.00014
Tl3 -0.00062 -0.00028 -0.00041
Tl4 -0.00043 0.00000 0.00095
V1 0.00006 0.00109 -0.00021
V2 0.00127 -0.00080 0.00046
V3 -0.00021 0.00045 -0.00124
V4 -0.02701 -0.01878 0.00453
V5 0.00014 0.00108 0.00059
V6 -0.00407 -0.00869 0.00446
V7 -0.00032 0.00128 -0.00059
V8 0.00021 -0.00112 0.00140
V9 0.00031 -0.00007 -0.00001
V10 0.00026 0.00023 0.00111
V11 0.00017 0.00039 0.00084
V12 0.00017 -0.00022 0.00041
K1 -0.00020 0.00074 0.00004
K2 0.00030 0.00058 0.00064
K3 0.00042 0.00013 -0.00009
K4 0.00004 0.00014 0.00024

Cl23 moved by 0.00333 0.00541 0.01359; energy -139168.397463
Cl1 0.00050 0.00027 0.00011
Cl2 -0.00030 0.00024 -0.00007
Cl3 0.00387 0.00323 0.00122
Cl4 0.00031 0.00026 0.00006
Cl5 0.00015 0.00052 0.00009
Cl6 0.00038 0.00047 0.00056
Cl7 0.00018 -0.00043 -0.00020
Cl8 0.00024 0.00016 -0.00004
Cl9 -0.00317 0.00113 0.00234
Cl10 0.00397 -0.00047 0.00103
Cl11 0.00012 0.00038 0.00102
Cl12 0.00159 0.00025 -0.00170
Cl13 -0.00022 -0.00005 -0.00031
Cl14 -0.00019 0.00005 -0.00016
Cl15 0.00330 -0.00140 0.00237
Cl16 -0.00048 0.00042 0.00019
Cl17 -0.00015 0.00000 -0.00036
Cl18 -0.00266 -0.00351 -0.00071
Cl19 -0.00024 -0.00018 0.00007
Cl20 -0.00011 -0.00008 -0.00031
Cl21 -0.00703 0.00026 0.00192
Cl22 0.00144 0.00359 0.00398
Cl23 -0.00410 -0.01113 -0.07297
Cl24 -0.00009 -0.00014 0.00359
Cl25 -0.00021 0.00001 -0.00012
Cl26 0.00004 -0.00046 0.00011
Cl27 -0.00039 0.00021 0.00026
Cl28 -0.00003 -0.00018 -0.00044
Cl29 -0.00007 -0.00010 0.00016
Cl30 0.00035 0.00005 0.00042
Cl31 0.00024 -0.00073 0.00040
Cl32 -0.00023 -0.00066 0.00034
Cl33 0.00031 0.00039 0.00041
Cl34 -0.00027 0.00011 0.00026
Cl35 0.00037 0.00022 -0.00017
Cl36 -0.00050 0.00027 0.00073
Rb1 0.00115 0.00123 0.00660
Rb2 0.00010 -0.00035 0.00072
Rb3 0.00015 0.00050 0.00013
Rb4 0.00003 0.00045 -0.00043
Tl1 0.00057 0.00067 0.00212
Tl2 -0.00122 -0.00020 0.00119
Tl3 0.00008 -0.00009 0.00120
Tl4 0.00033 -0.00075 -0.00075
V1 -0.00024 -0.00035 -0.00024
V2 -0.00087 -0.00078 -0.00075
V3 0.00029 0.00049 -0.00045
V4 0.00735 0.00538 0.00797
V5 0.00052 0.00018 0.00049
V6 -0.00367 0.00149 0.04179
V7 -0.00007 -0.00016 -0.00022
V8 -0.00154 -0.00073 -0.00097
V9 0.00031 0.00046 0.00016
V10 -0.00017 -0.00021 -0.00051
V11 0.00000 0.00022 0.00030
V12 0.00000 -0.00072 -0.00105
K1 -0.00023 -0.00030 -0.00118
K2 0.00008 0.00002 0.00013
K3 0.00005 0.00096 -0.00050
K4 0.00002 -0.00045 0.00016

Cl23 moved by -0.00333 -0.00541 -0.01359; energy -139168.397437
Cl1 0.00022 -0.00025 0.00065
Cl2 0.00035 0.00002 0.00076
Cl3 -0.00330 -0.00318 -0.00036
Cl4 0.00037 0.00036 -0.00001
Cl5 0.00021 -0.00018 0.00054
Cl6 -0.00018 -0.00054 0.00020
Cl7 0.00072 0.00008 0.00177
Cl8 -0.00010 -0.00030 0.00066
Cl9 0.00309 -0.00123 -0.00115
Cl10 -0.00345 0.00041 0.00017
Cl11 0.00011 -0.00008 -0.00092
Cl12 -0.00141 0.00028 0.00234
Cl13 -0.00036 -0.00039 0.00023
Cl14 -0.00004 -0.00063 -0.00049
Cl15 -0.00313 0.00173 -0.00276
Cl16 0.00003 -0.00128 0.00049
Cl17 -0.00027 0.00039 -0.00032
Cl18 0.00290 0.00332 0.00103
Cl19 -0.00004 -0.00080 0.00010
Cl20 -0.00006 -0.00026 -0.00084
Cl21 0.00710 -0.00008 -0.00143
Cl22 -0.00135 -0.00353 -0.00451
Cl23 0.00377 0.01046 0.07694
Cl24 0.00031 0.00026 -0.00450
Cl25 -0.00039 0.00032 -0.00060
Cl26 0.00015 0.00032 -0.00042
Cl27 -0.00021 -0.00046 -0.00106
Cl28 0.00009 0.00016 -0.00108
Cl29 0.00008 0.00053 -0.00054
Cl30 -0.00039 0.00002 -0.00100
Cl31 -0.00040 0.00017 -0.00111
Cl32 -0.00014 0.00059 0.00018
Cl33 -0.00009 -0.00055 -0.00140
Cl34 -0.00004 -0.00041 -0.00116
Cl35 -0.00021 -0.00031 -0.00119
Cl36 -0.00035 -0.00057 -0.00055
Rb1 -0.00169 -0.00135 -0.00673
Rb2 0.00003 0.00028 -0.00051
Rb3 0.00018 -0.00085 0.00100
Rb4 -0.00049 -0.00043 0.00022
Tl1 -0.00021 0.00008 -0.00244
Tl2 0.00059 -0.00001 -0.00223
Tl3 -0.00060 0.00065 -0.00262
Tl4 -0.00078 0.00084 0.00146
V1 -0.00037 -0.00032 -0.00092
V2 0.00055 0.00034 -0.00075
V3 -0.00018 -0.00051 -0.00025
V4 -0.00778 -0.00572 -0.00977
V5 0.00028 0.00059 0.00043
V6 0.00379 -0.00109 -0.04507
V7 -0.00016 0.00060 -0.00116
V8 0.00136 0.00014 0.00265
V9 0.00045 -0.00042 0.00126
V10 0.00050 0.00073 0.00184
V11 0.00020 -0.00003 0.00156
V12 0.00015 0.00082 0.00115
K1 -0.00016 0.00070 0.00046
K2 0.00036 0.00065 0.00085
K3 0.00026 0.00003 0.00048
K4 0.00011 -0.00018 0.00040

Cl24 moved by 0.01500 -0.00002 -0.00004; energy -139168.397415
Cl1 0.00026 0.00002 0.00029
Cl2 0.00006 0.00022 0.00029
Cl3 0.00025 0.00008 0.00058
Cl4 0.00020 0.00018 0.00015
Cl5 0.00014 0.00011 0.00032
Cl6 0.00013 -0.00006 0.00021
Cl7 0.00030 -0.00013 0.00062
Cl8 0.00018 0.00012 0.00021
Cl9 0.00002 -0.00012 0.00051
Cl10 0.00037 -0.00008 0.00073
Cl11 -0.00007 0.00016 -0.00025
Cl12 0.00059 0.00025 0.00018
Cl13 -0.00030 -0.00025 -0.00003
Cl14 -0.00037 -0.00040 -0.00002
Cl15 0.00579 -0.00217 -0.00833
Cl16 -0.00017 -0.00041 0.00041
Cl17 0.00016 0.00040 -0.00017
Cl18 -0.00037 0.00070 0.00220
Cl19 0.00015 -0.00050 0.00034
Cl20 0.00015 -0.00089 -0.00054
Cl21 0.00120 -0.00074 0.00455
Cl22 -0.00065 0.00305 -0.00444
Cl23 -0.00155 -0.00035 0.00080
Cl24 -0.07684 -0.01856 0.01939
Cl25 -0.00003 0.00018 -0.00053
Cl26 -0.00002 -0.00001 -0.00016
Cl27 0.00412 -0.00215 -0.00409
Cl28 0.00011 0.00049 -0.00090
Cl29 -0.00050 0.00108 -0.00151
Cl30 0.00539 -0.00050 0.00251
Cl31 -0.00014 -0.00002 -0.00043
Cl32 -0.00016 0.00005 0.00003
Cl33 0.00094 0.00272 0.00165
Cl34 0.00052 0.00000 -0.00032
Cl35 0.00403 0.00179 -0.00070
Cl36 0.00015 -0.00013 0.00030
Rb1 -0.00032 -0.00023 -0.00051
Rb2 0.00000 -0.00023 -0.00002
Rb3 0.00203 -0.00089 0.00063
Rb4 0.00387 0.00191 0.00095
Tl1 0.00072 0.00042 0.00012
Tl2 -0.00133 -0.00038 0.00039
Tl3 0.00003 0.00079 -0.00025
Tl4 0.00070 0.00104 0.00028
V1 -0.00024 -0.00038 -0.00053
V2 -0.00022 -0.00021 -0.00061
V3 0.00050 -0.00027 -0.00002
V4 -0.00022 -0.00048 -0.00166
V5 0.00034 0.00044 0.00021
V6 0.01100 0.00123 -0.00710
V7 -0.00030 0.00022 -0.00078
V8 0.04113 0.01276 -0.00678
V9 0.00021 -0.00045 0.00104
V10 -0.00225 -0.00040 -0.00099
V11 -0.00003 0.00001 0.00098
V12 -0.00009 0.00075 0.00053
K1 0.00042 0.00030 -0.00074
K2 0.00011 -0.00031 0.00054
K3 0.00011 0.00055 0.00007
K4 -0.00024 -0.00036 0.00038

Cl24 moved by -0.01500 0.00002 0.00004; energy -139168.397398
Cl1 0.00045 0.00000 0.00047
Cl2 -0.00001 0.00005 0.00041
Cl3 0.00024 -0.00009 0.00028
Cl4 0.00049 0.00044 -0.00010
Cl5 0.00023 0.00024 0.00031
Cl6 0.00007 -0.00001 0.00055
Cl7 0.00058 -0.00024 0.00094
Cl8 -0.00004 -0.00026 0.00042
Cl9 -0.00004 0.00001 0.00067
Cl10 0.00011 0.00002 0.00049
Cl11 0.00029 0.00013 0.00036
Cl12 -0.00040 0.00030 0.00048
Cl13 -0.00028 -0.00018 -0.00005
Cl14 0.00013 -0.00017 -0.00063
Cl15 -0.00569 0.00251 0.00812
Cl16 -0.00029 -0.00045 0.00027
Cl17 -0.00056 0.00000 -0.00051
Cl18 0.00062 -0.00084 -0.00200
Cl19 -0.00044 -0.00047 -0.00017
Cl20 -0.00032 0.00056 -0.00061
Cl21 -0.00115 0.00090 -0.00402
Cl22 0.00082 -0.00288 0.00400
Cl23 0.00173 -0.00013 0.00037
Cl24 0.07995 0.01990 -0.02067
Cl25 -0.00057 0.00016 -0.00020
Cl26 0.00021 -0.00012 -0.00015
Cl27 -0.00462 0.00185 0.00316
Cl28 -0.00005 -0.00049 -0.00063
Cl29 0.00050 -0.00067 0.00114
Cl30 -0.00552 0.00057 -0.00315
Cl31 -0.00004 -0.00053 -0.00029
Cl32 -0.00021 -0.00012 0.00049
Cl33 -0.00068 -0.00288 -0.00265
Cl34 -0.00082 -0.00031 -0.00059
Cl35 -0.00392 -0.00192 -0.00065
Cl36 -0.00099 -0.00018 -0.00014
Rb1 -0.00030 0.00006 -0.00020
Rb2 0.00013 0.00016 0.00023
Rb3 -0.00172 0.00062 0.00050
Rb4 -0.00392 -0.00173 -0.00108
Tl1 -0.00035 0.00037 -0.00044
Tl2 0.00069 0.00017 -0.00143
Tl3 -0.00056 -0.00023 -0.00118
Tl4 -0.00113 -0.00096 0.00043
V1 -0.00037 -0.00029 -0.00064
V2 -0.00010 -0.00024 -0.00091
V3 -0.00039 0.00024 -0.00069
V4 -0.00017 0.00016 -0.00015
V5 0.00046 0.00033 0.00072
V6 -0.01117 -0.00101 0.00690
V7 0.00006 0.00022 -0.00059
V8 -0.04466 -0.01482 0.00904
V9 0.00056 0.00048 0.00039
V10 0.00256 0.00094 0.00234
V11 0.00023 0.00018 0.00089
V12 0.00024 -0.00063 -0.00042
K1 -0.00081 0.00010 0.00001
K2 0.00033 0.00099 0.00045
K3 0.00020 0.00044 -0.00009
K4 0.00037 -0.00027 0.00019

Cl24 moved by 0.00473 0.01423 -0.00001; energy -139168.397612
Cl1 0.00029 0.00002 0.00011
Cl2 -0.00010 0.00020 0.00017
Cl3 0.00035 0.00001 0.00085
Cl4 0.00018 0.00024 -0.00012
Cl5 0.00016 0.00033 0.00028
Cl6 0.00011 -0.00016 0.00052
Cl7 0.00029 -0.00008 0.00050
Cl8 0.00030 0.00020 -0.00001
Cl9 -0.00002 -0.00007 0.00078
Cl10 0.00042 -0.00014 0.00078
Cl11 0.00003 0.00004 0.00092
Cl12 0.00028 0.00016 0.00062
Cl13 -0.00049 0.00031 0.00018
Cl14 0.00007 0.00065 -0.00052
Cl15 -0.00180 -0.00204 0.00008
Cl16 -0.00019 -0.00019 0.00029
Cl17 -0.00005 0.00088 -0.00022
Cl18 0.00069 0.00118 0.00524
Cl19 -0.00050 0.00017 -0.00079
Cl20 -0.00032 0.00146 -0.00061
Cl21 0.00016 -0.00090 0.00028
Cl22 0.00350 0.00504 -0.00880
Cl23 -0.00051 -0.00179 0.00106
Cl24 -0.04216 -0.03965 0.01373
Cl25 -0.00006 0.00044 -0.00047
Cl26 -0.00001 0.00031 -0.00032
Cl27 0.00020 -0.00137 -0.00081
Cl28 0.00068 0.00091 -0.00098
Cl29 0.00028 0.00229 -0.00380
Cl30 0.00034 -0.00186 0.00069
Cl31 0.00005 0.00038 -0.00041
Cl32 -0.00006 0.00021 -0.00021
Cl33 0.00334 0.00275 0.00147
Cl34 -0.00034 -0.00012 0.00018
Cl35 0.00312 -0.00042 -0.00080
Cl36 -0.00023 -0.00031 0.00041
Rb1 -0.00032 -0.00036 -0.00070
Rb2 -0.00014 -0.00056 -0.00004
Rb3 0.00025 0.00102 0.00056
Rb4 0.00222 0.00162 0.00064
Tl1 0.00066 0.00027 0.00074
Tl2 -0.00088 0.00040 0.00008
Tl3 0.00012 0.00018 -0.00109
Tl4 0.00034 0.00209 0.00047
V1 -0.00021 -0.00044 -0.00020
V2 -0.00023 -0.00017 -0.00137
V3 0.00063 -0.00054 0.00036
V4 -0.00067 0.00071 -0.00178
V5 0.00060 -0.00061 0.00071
V6 0.00439 0.00973 -0.00556
V7 -0.00009 -0.00034 -0.00050
V8 0.02696 0.01776 -0.00470
V9 -0.00009 -0.00106 0.00125
V10 -0.00131 0.00114 -0.00033
V11 -0.00060 -0.00095 0.00097
V12 0.00009 0.00063 -0.00025
K1 0.00015 0.00084 -0.00053
K2 0.00011 -0.00053 0.00061
K3 0.00017 0.00023 -0.00008
K4 -0.00017 -0.00016 0.00045

Cl24 moved by -0.00473 -0.01423 0.00001; energy -139168.397605
Cl1 0.00043 -0.00001 0.00065
Cl2 0.00015 0.00007 0.00053
Cl3 0.00013 -0.00003 0.00000
Cl4 0.00050 0.00037 0.00017
Cl5 0.00021 0.00002 0.00036
Cl6 0.00010 0.00009 0.00025
Cl7 0.00059 -0.00028 0.00107
Cl8 -0.00016 -0.00034 0.00063
Cl9 0.00000 -0.00004 0.00039
Cl10 0.00006 0.00009 0.00044
Cl11 0.00020 0.00026 -0.00082
Cl12 -0.00008 0.00039 0.00004
Cl13 -0.00008 -0.00074 -0.00025
Cl14 -0.00030 -0.00123 -0.00012
Cl15 0.00208 0.00231 -0.00051
Cl16 -0.00027 -0.00067 0.00040
Cl17 -0.00036 -0.00049 -0.00046
Cl18 -0.00040 -0.00129 -0.00493
Cl19 0.00022 -0.00114 0.00097
Cl20 0.00015 -0.00181 -0.00054
Cl21 -0.00015 0.00108 0.00015
Cl22 -0.00350 -0.00502 0.00858
Cl23 0.00069 0.00130 0.00010
Cl24 0.04382 0.04030 -0.01469
Cl25 -0.00053 -0.00010 -0.00026
Cl26 0.00020 -0.00044 0.00001
Cl27 -0.00082 0.00112 0.00003
Cl28 -0.00060 -0.00091 -0.00056
Cl29 -0.00027 -0.00185 0.00335
Cl30 -0.00033 0.00192 -0.00126
Cl31 -0.00022 -0.00093 -0.00031
Cl32 -0.00030 -0.00027 0.00073
Cl33 -0.00320 -0.00296 -0.00250
Cl34 0.00004 -0.00018 -0.00109
Cl35 -0.00298 0.00034 -0.00056
Cl36 -0.00061 0.00001 -0.00024
Rb1 -0.00030 0.00019 0.00000
Rb2 0.00027 0.00048 0.00024
Rb3 0.00001 -0.00123 0.00056
Rb4 -0.00250 -0.00155 -0.00081
Tl1 -0.00031 0.00051 -0.00106
Tl2 0.00025 -0.00061 -0.00111
Tl3 -0.00064 0.00039 -0.00034
Tl4 -0.00071 -0.00223 0.00022
V1 -0.00040 -0.00023 -0.00097
V2 -0.00009 -0.00028 -0.00015
V3 -0.00052 0.00051 -0.00106
V4 0.00027 -0.00100 -0.00003
V5 0.00020 0.00138 0.00021
V6 -0.00462 -0.00945 0.00533
V7 -0.00014 0.00078 -0.00087
V8 -0.02875 -0.01880 0.00664
V9 0.00085 0.00109 0.00018
V10 0.00163 -0.00063 0.00166
V11 0.00079 0.00114 0.00090
V12 0.00006 -0.00053 0.00035
K1 -0.00054 -0.00043 -0.00020
K2 0.00033 0.00120 0.00038
K3 0.00014 0.00076 0.00006
K4 0.00030 -0.00047 0.00011

Cl24 moved by 0.00333 0.00541 0.01359; energy -139168.397482
Cl1 0.00036 -0.00005 0.00083
Cl2 0.00009 -0.00007 0.00051
Cl3 0.00046 0.00048 0.00139
Cl4 0.00038 0.00013 0.00045
Cl5 0.00023 0.00041 0.00054
Cl6 0.00016 0.00017 0.00101
Cl7 0.00052 -0.00057 0.00128
Cl8 -0.00002 -0.00023 0.00032
Cl9 -0.00008 0.00019 0.00124
Cl10 0.00065 -0.00013 0.00138
Cl11 0.00010 0.00035 0.00089
Cl12 0.00044 0.00047 0.00092
Cl13 -0.00049 0.00010 -0.00022
Cl14 0.00006 0.00012 -0.00083
Cl15 -0.00627 0.00011 0.00139
Cl16 -0.00020 -0.00033 0.00022
Cl17 -0.00016 0.00065 -0.00067
Cl18 0.00177 0.00363 0.00511
Cl19 -0.00049 -0.00012 -0.00088
Cl20 -0.00014 0.00065 -0.00085
Cl21 0.00338 -0.00155 0.00337
Cl22 -0.00229 -0.00290 -0.00132
Cl23 -0.00011 -0.00072 0.00478
Cl24 -0.00610 -0.00949 -0.07030
Cl25 -0.00024 0.00002 -0.00055
Cl26 0.00014 -0.00015 -0.00006
Cl27 -0.00320 0.00080 0.00134
Cl28 0.00019 0.00026 -0.00128
Cl29 -0.00078 -0.00270 0.00243
Cl30 0.00398 -0.00039 0.00020
Cl31 -0.00010 -0.00001 -0.00041
Cl32 -0.00030 -0.00034 0.00080
Cl33 0.00369 0.00321 0.00018
Cl34 -0.00013 0.00017 -0.00006
Cl35 0.00171 0.00002 -0.00291
Cl36 -0.00043 0.00003 0.00082
Rb1 -0.00031 -0.00030 -0.00138
Rb2 -0.00024 -0.00071 -0.00001
Rb3 0.00011 0.00081 0.00171
Rb4 0.00219 0.00130 0.00177
Tl1 0.00016 0.00148 -0.00064
Tl2 -0.00056 0.00068 -0.00063
Tl3 0.00036 -0.00069 -0.00154
Tl4 0.00053 -0.00077 0.00203
V1 -0.00044 -0.00022 -0.00103
V2 -0.00050 -0.00056 -0.00196
V3 -0.00037 0.00049 -0.00130
V4 -0.00168 -0.00044 -0.00287
V5 0.00059 -0.00012 0.00102
V6 -0.00367 0.00196 0.04577
V7 0.00000 -0.00001 -0.00052
V8 0.00740 0.00492 0.00869
V9 0.00053 0.00051 0.00113
V10 -0.00057 -0.00016 0.00067
V11 -0.00013 -0.00029 0.00151
V12 -0.00011 -0.00049 -0.00115
K1 -0.00055 0.00006 -0.00271
K2 0.00017 -0.00012 0.00106
K3 0.00012 0.00048 -0.00041
K4 0.00014 -0.00010 -0.00028

Cl24 moved by -0.00333 -0.00541 -0.01359; energy -139168.397507
Cl1 0.00035 0.00007 -0.00007
Cl2 -0.00005 0.00033 0.00019
Cl3 0.00002 -0.00049 -0.00053
Cl4 0.00030 0.00049 -0.00040
Cl5 0.00013 -0.00007 0.00010
Cl6 0.00004 -0.00024 -0.00025
Cl7 0.00036 0.00020 0.00028
Cl8 0.00016 0.00009 0.00030
Cl9 0.00005 -0.00030 -0.00006
Cl10 -0.00016 0.00008 -0.00017
Cl11 0.00013 -0.00005 -0.00077
Cl12 -0.00024 0.00008 -0.00025
Cl13 -0.00009 -0.00054 0.00015
Cl14 -0.00029 -0.00070 0.00018
Cl15 0.00646 0.00018 -0.00179
Cl16 -0.00025 -0.00053 0.00046
Cl17 -0.00025 -0.00026 -0.00002
Cl18 -0.00147 -0.00369 -0.00477
Cl19 0.00021 -0.00085 0.00105
Cl20 -0.00003 -0.00099 -0.00031
Cl21 -0.00330 0.00170 -0.00288
Cl22 0.00243 0.00308 0.00081
Cl23 0.00028 0.00022 -0.00353
Cl24 0.00661 0.00972 0.06608
Cl25 -0.00035 0.00032 -0.00017
Cl26 0.00005 0.00002 -0.00025
Cl27 0.00265 -0.00105 -0.00214
Cl28 -0.00013 -0.00027 -0.00025
Cl29 0.00082 0.00316 -0.00283
Cl30 -0.00408 0.00046 -0.00077
Cl31 -0.00007 -0.00054 -0.00031
Cl32 -0.00006 0.00027 -0.00028
Cl33 -0.00356 -0.00345 -0.00118
Cl34 -0.00018 -0.00048 -0.00084
Cl35 -0.00154 -0.00010 0.00156
Cl36 -0.00042 -0.00034 -0.00064
Rb1 -0.00032 0.00014 0.00066
Rb2 0.00037 0.00063 0.00022
Rb3 0.00023 -0.00115 -0.00058
Rb4 -0.00256 -0.00126 -0.00199
Tl1 0.00020 -0.00068 0.00032
Tl2 -0.00008 -0.00088 -0.00040
Tl3 -0.00088 0.00124 0.00012
Tl4 -0.00098 0.00084 -0.00133
V1 -0.00017 -0.00045 -0.00013
V2 0.00018 0.00011 0.00044
V3 0.00048 -0.00052 0.00059
V4 0.00126 0.00013 0.00105
V5 0.00022 0.00089 -0.00009
V6 0.00291 -0.00197 -0.04246
V7 -0.00024 0.00045 -0.00085
V8 -0.00754 -0.00549 -0.00700
V9 0.00023 -0.00048 0.00029
V10 0.00089 0.00068 0.00065
V11 0.00033 0.00048 0.00035
V12 0.00025 0.00059 0.00126
K1 0.00016 0.00034 0.00200
K2 0.00027 0.00080 -0.00008
K3 0.00019 0.00050 0.00039
K4 -0.00001 -0.00052 0.00085

Cl25 moved by 0.01500 -0.00002 -0.00004; energy -139168.397446
Cl1 0.00092 0.00016 0.00052
Cl2 -0.00021 0.00021 0.00034
Cl3 0.00022 -0.00004 0.00045
Cl4 0.00562 -0.00119 -0.00483
Cl5 0.00015 0.00011 0.00021
Cl6 0.00005 0.00001 0.00043
Cl7 0.00092 -0.00014 0.00104
Cl8 0.00007 -0.00005 0.00021
Cl9 0.00008 -0.00002 0.00057
Cl10 0.00005 -0.00005 0.00058
Cl11 -0.00001 0.00018 0.00004
Cl12 0.00002 0.00021 0.00043
Cl13 0.00023 -0.00034 -0.00011
Cl14 -0.00181 -0.00003 -0.00019
Cl15 0.00024 0.00010 0.00001
Cl16 -0.00022 -0.00034 0.00054
Cl17 -0.00061 0.00111 0.00184
Cl18 0.00018 0.00008 -0.00002
Cl19 -0.00013 -0.00032 0.00030
Cl20 0.00084 0.00345 0.00216
Cl21 0.00001 0.00011 0.00025
Cl22 0.00021 -0.00001 0.00003
Cl23 0.00013 -0.00028 0.00070
Cl24 0.00037 0.00021 -0.00049
Cl25 -0.07226 0.02860 0.00220
Cl26 0.00416 -0.00142 0.00126
Cl27 -0.00056 0.00001 -0.00045
Cl28 0.00521 -0.00380 -0.00755
Cl29 0.00494 0.00256 0.00155
Cl30 0.00182 -0.00391 0.00071
Cl31 -0.00091 -0.00472 -0.00110
Cl32 0.00096 -0.00045 0.00405
Cl33 0.00026 -0.00060 -0.00057
Cl34 -0.00011 -0.00029 -0.00056
Cl35 -0.00001 -0.00017 -0.00054
Cl36 -0.00049 -0.00030 -0.00003
Rb1 -0.00043 0.00052 -0.00067
Rb2 0.00027 -0.00003 0.00022
Rb3 -0.00272 -0.00021 0.00001
Rb4 0.00120 0.00065 -0.00107
Tl1 0.00019 0.00033 -0.00083
Tl2 -0.00032 -0.00007 -0.00065
Tl3 -0.00035 0.00033 -0.00080
Tl4 -0.00001 -0.00033 0.00043
V1 -0.00038 -0.00064 0.00037
V2 -0.00014 -0.00025 -0.00079
V3 -0.00242 -0.00072 -0.00198
V4 -0.00006 -0.00017 -0.00088
V5 0.00031 0.00010 -0.00043
V6 -0.00035 0.00004 -0.00008
V7 -0.00017 0.00026 -0.00066
V8 -0.00054 0.00011 0.00012
V9 0.04336 -0.01503 0.00427
V10 0.00077 0.00096 0.00081
V11 0.01061 -0.00545 -0.00363
V12 0.00020 0.00002 0.00003
K1 -0.00074 0.00005 -0.00039
K2 -0.00008 0.00091 0.00077
K3 0.00024 -0.00031 0.00068
K4 0.00120 0.00022 0.00117

Cl25 moved by -0.01500 0.00002 0.00004; energy -139168.397439
Cl1 -0.00019 -0.00014 0.00024
Cl2 0.00025 0.00005 0.00036
Cl3 0.00026 0.00002 0.00041
Cl4 -0.00483 0.00175 0.00474
Cl5 0.00021 0.00024 0.00043
Cl6 0.00015 -0.00008 0.00034
Cl7 -0.00003 -0.00022 0.00053
Cl8 0.00007 -0.00009 0.00041
Cl9 -0.00010 -0.00008 0.00061
Cl10 0.00043 -0.00001 0.00064
Cl11 0.00024 0.00012 0.00007
Cl12 0.00018 0.00034 0.00023
Cl13 -0.00081 -0.00010 0.00004
Cl14 0.00157 -0.00056 -0.00047
Cl15 -0.00004 0.00020 -0.00037
Cl16 -0.00024 -0.00053 0.00014
Cl17 0.00017 -0.00072 -0.00254
Cl18 0.00010 -0.00021 0.00024
Cl19 -0.00016 -0.00065 -0.00013
Cl20 -0.00101 -0.00372 -0.00327
Cl21 0.00004 0.00006 0.00020
Cl22 -0.00010 0.00014 -0.00044
Cl23 0.00005 -0.00021 0.00050
Cl24 -0.00017 -0.00010 -0.00036
Cl25 0.07492 -0.02956 -0.00218
Cl26 -0.00401 0.00133 -0.00159
Cl27 -0.00004 -0.00026 -0.00034
Cl28 -0.00524 0.00386 0.00614
Cl29 -0.00500 -0.00217 -0.00196
Cl30 -0.00185 0.00391 -0.00128
Cl31 0.00080 0.00412 0.00039
Cl32 -0.00130 0.00037 -0.00353
Cl33 -0.00003 0.00043 -0.00042
Cl34 -0.00019 -0.00002 -0.00035
Cl35 0.00017 0.00008 -0.00082
Cl36 -0.00035 0.00000 0.00020
Rb1 -0.00020 -0.00069 -0.00004
Rb2 -0.00015 -0.00005 -0.00001
Rb3 0.00304 -0.00013 0.00111
Rb4 -0.00165 -0.00065 0.00089
Tl1 0.00017 0.00046 0.00051
Tl2 -0.00031 -0.00014 -0.00039
Tl3 -0.00017 0.00023 -0.00063
Tl4 -0.00043 0.00041 0.00028
V1 -0.00023 -0.00003 -0.00151
V2 -0.00018 -0.00020 -0.00074
V3 0.00251 0.00069 0.00129
V4 -0.00034 -0.00015 -0.00093
V5 0.00051 0.00068 0.00135
V6 0.00006 0.00016 0.00009
V7 -0.00007 0.00018 -0.00071
V8 0.00034 -0.00070 0.00156
V9 -0.04600 0.01656 -0.00342
V10 -0.00044 -0.00043 0.00053
V11 -0.01029 0.00548 0.00535
V12 -0.00005 0.00008 0.00006
K1 0.00035 0.00036 -0.00034
K2 0.00051 -0.00024 0.00023
K3 0.00011 0.00132 -0.00072
K4 -0.00104 -0.00085 -0.00061

Cl25 moved by 0.00473 0.01423 -0.00001; energy -139168.397633
Cl1 0.00037 0.00001 0.00077
Cl2 0.00004 0.00007 0.00069
Cl3 0.00022 0.00010 0.00045
Cl4 -0.00028 -0.00071 0.00037
Cl5 0.00016 0.00021 0.00068
Cl6 0.00028 0.00044 0.00057
Cl7 0.00054 -0.00045 0.00092
Cl8 0.00000 0.00001 0.00068
Cl9 0.00003 0.00022 0.00056
Cl10 0.00015 0.00011 0.00032
Cl11 0.00035 0.00062 -0.00011
Cl12 0.00008 0.00023 0.00034
Cl13 0.00004 -0.00033 0.00031
Cl14 -0.00037 0.00099 0.00244
Cl15 0.00010 0.00002 -0.00037
Cl16 -0.00014 -0.00043 0.00091
Cl17 0.00027 -0.00154 0.00083
Cl18 0.00020 -0.00021 -0.00002
Cl19 0.00005 -0.00014 0.00047
Cl20 0.00270 0.00352 0.00241
Cl21 0.00011 0.00027 -0.00005
Cl22 -0.00001 0.00037 -0.00032
Cl23 0.00009 -0.00025 0.00047
Cl24 0.00019 0.00037 -0.00071
Cl25 0.00400 -0.05242 -0.02355
Cl26 0.00021 -0.00199 -0.00039
Cl27 -0.00017 0.00120 -0.00026
Cl28 -0.00048 -0.00280 -0.00189
Cl29 0.00452 -0.00024 0.00096
Cl30 -0.00243 0.00308 -0.00150
Cl31 -0.00709 0.00878 -0.00049
Cl32 -0.00044 -0.00101 0.00041
Cl33 -0.00021 0.00080 -0.00041
Cl34 -0.00015 0.00053 -0.00067
Cl35 0.00003 0.00034 -0.00088
Cl36 -0.00046 0.00028 0.00017
Rb1 0.00004 -0.00032 0.00021
Rb2 0.00025 0.00013 -0.00033
Rb3 -0.00012 0.00090 0.00095
Rb4 0.00023 0.00130 -0.00027
Tl1 0.00017 0.00025 -0.00054
Tl2 -0.00030 -0.00017 -0.00040
Tl3 -0.00033 0.00036 -0.00093
Tl4 -0.00036 -0.00144 0.00059
V1 -0.00037 -0.00023 -0.00121
V2 -0.00026 -0.00062 -0.00061
V3 -0.00005 0.00123 -0.00098
V4 -0.00012 -0.00020 -0.00070
V5 -0.00036 0.00044 -0.00133
V6 -0.00026 0.00002 0.00032
V7 -0.00030 0.00016 -0.00125
V8 0.00011 -0.00098 0.00159
V9 -0.00082 0.01172 0.00116
V10 0.00049 -0.00113 0.00072
V11 -0.00133 0.02712 0.01821
V12 -0.00011 -0.00088 -0.00022
K1 -0.00023 -0.00035 -0.00063
K2 0.00056 -0.00004 0.00018
K3 0.00028 0.00190 0.00038
K4 0.00061 0.00072 0.00098

Cl25 moved by -0.00473 -0.01423 0.00001; energy -139168.397636
Cl1 0.00034 0.00001 0.00000
Cl2 0.00001 0.00020 0.00001
Cl3 0.00027 -0.00012 0.00040
Cl4 0.00093 0.00134 -0.00030
Cl5 0.00021 0.00014 -0.00004
Cl6 -0.00008 -0.00052 0.00020
Cl7 0.00035 0.00009 0.00065
Cl8 0.00013 -0.00015 -0.00005
Cl9 -0.00005 -0.00033 0.00062
Cl10 0.00033 -0.00017 0.00090
Cl11 -0.00012 -0.00033 0.00022
Cl12 0.00012 0.00032 0.00033
Cl13 -0.00061 -0.00011 -0.00039
Cl14 0.00012 -0.00156 -0.00307
Cl15 0.00010 0.00028 0.00001
Cl16 -0.00032 -0.00044 -0.00023
Cl17 -0.00070 0.00191 -0.00156
Cl18 0.00008 0.00009 0.00024
Cl19 -0.00034 -0.00084 -0.00030
Cl20 -0.00282 -0.00378 -0.00349
Cl21 -0.00007 -0.00010 0.00051
Cl22 0.00012 -0.00025 -0.00008
Cl23 0.00010 -0.00024 0.00072
Cl24 0.00001 -0.00026 -0.00014
Cl25 -0.00452 0.05173 0.02164
Cl26 0.00001 0.00185 0.00009
Cl27 -0.00044 -0.00149 -0.00055
Cl28 0.00062 0.00276 0.00029
Cl29 -0.00460 0.00068 -0.00136
Cl30 0.00244 -0.00306 0.00094
Cl31 0.00676 -0.00912 -0.00021
Cl32 0.00009 0.00094 0.00015
Cl33 0.00044 -0.00096 -0.00058
Cl34 -0.00016 -0.00085 -0.00024
Cl35 0.00014 -0.00043 -0.00048
Cl36 -0.00039 -0.00059 0.00001
Rb1 -0.00066 0.00016 -0.00092
Rb2 -0.00013 -0.00020 0.00055
Rb3 0.00046 -0.00126 0.00018
Rb4 -0.00071 -0.00137 0.00018
Tl1 0.00018 0.00055 0.00021
Tl2 -0.00033 -0.00004 -0.00064
Tl3 -0.00019 0.00020 -0.00050
Tl4 -0.00009 0.00152 0.00013
V1 -0.00024 -0.00044 0.00004
V2 -0.00006 0.00017 -0.00091
V3 0.00014 -0.00127 0.00027
V4 -0.00028 -0.00012 -0.00112
V5 0.00117 0.00034 0.00225
V6 -0.00004 0.00018 -0.00032
V7 0.00007 0.00028 -0.00012
V8 -0.00031 0.00040 0.00009
V9 0.00179 -0.01185 0.00028
V10 -0.00017 0.00167 0.00062
V11 0.00130 -0.02587 -0.01512
V12 0.00025 0.00100 0.00033
K1 -0.00016 0.00075 -0.00010
K2 -0.00012 0.00072 0.00081
K3 0.00011 -0.00079 -0.00050
K4 -0.00050 -0.00143 -0.00053

Cl25 moved by 0.00333 0.00541 0.01359; energy -139168.397486
Cl1 0.00029 0.00034 0.00119
Cl2 0.00002 0.00023 0.00120
Cl3 0.00025 0.00005 0.00065
Cl4 -0.00359 0.00095 0.00243
Cl5 0.00027 0.00049 0.00099
Cl6 0.00026 0.00054 0.00062
Cl7 0.00073 -0.00052 0.00144
Cl8 0.00001 0.00009 0.00108
Cl9 -0.00003 -0.00014 0.00072
Cl10 0.00023 -0.00036 0.00089
Cl11 0.00023 0.00031 -0.00019
Cl12 0.00002 0.00004 0.00081
Cl13 0.00001 -0.00002 0.00072
Cl14 -0.00025 0.00299 0.00219
Cl15 0.00023 -0.00014 -0.00013
Cl16 -0.00004 -0.00008 0.00137
Cl17 0.00149 0.00104 0.00562
Cl18 0.00008 -0.00035 0.00039
Cl19 0.00013 0.00008 0.00064
Cl20 0.00304 0.00323 0.00050
Cl21 0.00002 -0.00005 0.00048
Cl22 0.00010 0.00020 0.00001
Cl23 0.00007 -0.00041 0.00087
Cl24 0.00001 0.00014 -0.00068
Cl25 -0.00412 -0.03993 -0.05798
Cl26 0.00174 -0.00159 -0.00157
Cl27 -0.00024 0.00076 -0.00076
Cl28 -0.00684 0.00119 0.00032
Cl29 0.00363 0.00083 -0.00011
Cl30 -0.00029 -0.00009 -0.00125
Cl31 -0.00298 0.00154 -0.00351
Cl32 0.00400 -0.00199 0.00380
Cl33 -0.00007 0.00019 -0.00066
Cl34 -0.00012 0.00025 -0.00084
Cl35 0.00013 0.00003 -0.00082
Cl36 -0.00046 0.00024 -0.00007
Rb1 -0.00021 0.00033 -0.00009
Rb2 0.00045 -0.00012 -0.00098
Rb3 -0.00074 0.00072 0.00151
Rb4 -0.00020 0.00035 0.00186
Tl1 0.00017 0.00028 -0.00171
Tl2 -0.00033 0.00017 -0.00108
Tl3 -0.00041 0.00038 -0.00148
Tl4 -0.00033 -0.00123 0.00091
V1 -0.00044 -0.00048 -0.00210
V2 -0.00026 -0.00031 -0.00099
V3 -0.00059 0.00056 -0.00076
V4 -0.00019 0.00009 -0.00145
V5 -0.00112 -0.00086 -0.00132
V6 -0.00025 0.00029 -0.00010
V7 -0.00047 -0.00029 -0.00191
V8 -0.00001 -0.00046 0.00126
V9 0.00802 0.00230 0.01109
V10 0.00058 -0.00035 0.00112
V11 -0.00314 0.02769 0.03199
V12 0.00000 -0.00051 0.00017
K1 -0.00029 -0.00054 -0.00033
K2 0.00053 -0.00027 0.00058
K3 0.00042 0.00154 0.00120
K4 0.00079 0.00057 0.00228

Cl25 moved by -0.00333 -0.00541 -0.01359; energy -139168.397508
Cl1 0.00042 -0.00032 -0.00043
Cl2 0.00003 0.00004 -0.00050
Cl3 0.00024 -0.00007 0.00020
Cl4 0.00433 -0.00033 -0.00238
Cl5 0.00010 -0.00014 -0.00035
Cl6 -0.00006 -0.00062 0.00014
Cl7 0.00015 0.00016 0.00013
Cl8 0.00013 -0.00024 -0.00045
Cl9 0.00000 0.00003 0.00046
Cl10 0.00025 0.00030 0.00033
Cl11 -0.00001 -0.00001 0.00030
Cl12 0.00017 0.00050 -0.00014
Cl13 -0.00058 -0.00042 -0.00080
Cl14 0.00000 -0.00352 -0.00281
Cl15 -0.00002 0.00044 -0.00024
Cl16 -0.00041 -0.00078 -0.00068
Cl17 -0.00188 -0.00062 -0.00617
Cl18 0.00020 0.00022 -0.00017
Cl19 -0.00041 -0.00105 -0.00048
Cl20 -0.00318 -0.00353 -0.00166
Cl21 0.00003 0.00022 -0.00002
Cl22 0.00001 -0.00007 -0.00042
Cl23 0.00012 -0.00007 0.00032
Cl24 0.00019 -0.00003 -0.00018
Cl25 0.00397 0.03820 0.05536
Cl26 -0.00153 0.00147 0.00129
Cl27 -0.00036 -0.00102 -0.00003
Cl28 0.00688 -0.00122 -0.00188
Cl29 -0.00366 -0.00040 -0.00025
Cl30 0.00023 0.00017 0.00065
Cl31 0.00285 -0.00220 0.00276
Cl32 -0.00446 0.00198 -0.00333
Cl33 0.00030 -0.00036 -0.00033
Cl34 -0.00018 -0.00056 -0.00006
Cl35 0.00003 -0.00012 -0.00054
Cl36 -0.00038 -0.00055 0.00025
Rb1 -0.00041 -0.00049 -0.00063
Rb2 -0.00032 0.00005 0.00119
Rb3 0.00108 -0.00107 -0.00036
Rb4 -0.00027 -0.00037 -0.00203
Tl1 0.00018 0.00051 0.00140
Tl2 -0.00030 -0.00038 0.00004
Tl3 -0.00012 0.00018 0.00004
Tl4 -0.00011 0.00131 -0.00019
V1 -0.00018 -0.00019 0.00094
V2 -0.00006 -0.00013 -0.00054
V3 0.00069 -0.00060 0.00004
V4 -0.00021 -0.00041 -0.00037
V5 0.00191 0.00163 0.00224
V6 -0.00005 -0.00010 0.00011
V7 0.00023 0.00073 0.00054
V8 -0.00018 -0.00013 0.00044
V9 -0.00722 -0.00230 -0.00965
V10 -0.00027 0.00088 0.00021
V11 0.00296 -0.02519 -0.02802
V12 0.00015 0.00062 -0.00007
K1 -0.00010 0.00094 -0.00040
K2 -0.00009 0.00095 0.00042
K3 -0.00010 -0.00055 -0.00123
K4 -0.00072 -0.00144 -0.00202

Cl26 moved by 0.01500 -0.00002 -0.00004; energy -139168.397432
Cl1 -0.00135 0.00031 0.00055
Cl2 0.00059 0.00002 0.00025
Cl3 0.00036 0.00004 0.00038
Cl4 0.00154 0.00406 0.00281
Cl5 0.00028 0.00034 0.00052
Cl6 0.00015 -0.00023 0.00035
Cl7 0.00005 0.00070 0.00329
Cl8 0.00009 -0.00001 0.00054
Cl9 0.00014 -0.00066 0.00092
Cl10 0.00063 -0.00008 0.00080
Cl11 0.00043 0.00003 -0.00004
Cl12 0.00019 0.00023 0.00041
Cl13 -0.00049 -0.00019 -0.00005
Cl14 0.00049 -0.00009 -0.00018
Cl15 0.00008 0.00026 -0.00022
Cl16 -0.00020 -0.00044 0.00027
Cl17 0.00031 0.00030 -0.00008
Cl18 0.00006 -0.00020 0.00029
Cl19 -0.00010 -0.00058 -0.00004
Cl20 0.00457 -0.00152 -0.00503
Cl21 0.00012 0.00005 0.00027
Cl22 -0.00004 0.00013 -0.00028
Cl23 -0.00002 -0.00025 0.00057
Cl24 -0.00002 -0.00002 -0.00032
Cl25 0.00381 -0.00110 0.00095
Cl26 -0.07552 0.02625 0.00257
Cl27 -0.00012 -0.00052 -0.00044
Cl28 0.00119 -0.00037 0.00279
Cl29 -0.00099 -0.00442 -0.00127
Cl30 0.00005 0.00001 -0.00033
Cl31 0.00529 0.00199 0.00123
Cl32 0.00522 -0.00413 -0.00749
Cl33 0.00000 0.00009 -0.00044
Cl34 -0.00061 -0.00176 -0.00085
Cl35 0.00004 -0.00011 -0.00069
Cl36 -0.00050 -0.00016 0.00011
Rb1 0.00181 0.00072 -0.00096
Rb2 0.00004 -0.00011 -0.00017
Rb3 0.00129 0.00005 0.00023
Rb4 -0.00041 0.00050 -0.00040
Tl1 0.00053 0.00036 0.00059
Tl2 -0.00055 0.00002 -0.00083
Tl3 -0.00021 0.00032 -0.00087
Tl4 -0.00064 0.00034 0.00040
V1 -0.00036 -0.00064 -0.00154
V2 -0.00055 -0.00006 -0.00086
V3 0.01141 -0.00547 -0.00446
V4 -0.00032 -0.00009 -0.00099
V5 0.00027 0.00010 0.00140
V6 -0.00007 0.00014 -0.00004
V7 -0.00020 0.00028 -0.00069
V8 0.00006 -0.00040 0.00075
V9 0.04232 -0.01561 0.00443
V10 0.00046 0.00067 0.00071
V11 -0.00247 -0.00070 -0.00066
V12 -0.00015 0.00073 0.00006
K1 0.00017 0.00022 -0.00018
K2 0.00083 -0.00002 0.00032
K3 0.00166 0.00032 0.00102
K4 -0.00068 0.00029 0.00061

Cl26 moved by -0.01500 0.00002 0.00004; energy -139168.397444
Cl1 0.00207 -0.00028 0.00024
Cl2 -0.00054 0.00025 0.00045
Cl3 0.00012 -0.00006 0.00047
Cl4 -0.00086 -0.00351 -0.00281
Cl5 0.00009 0.00001 0.00012
Cl6 0.00005 0.00016 0.00041
Cl7 0.00087 -0.00107 -0.00171
Cl8 0.00005 -0.00013 0.00009
Cl9 -0.00016 0.00056 0.00025
Cl10 -0.00015 0.00003 0.00041
Cl11 -0.00020 0.00028 0.00014
Cl12 0.00001 0.00031 0.00026
Cl13 -0.00008 -0.00024 -0.00002
Cl14 -0.00073 -0.00048 -0.00047
Cl15 0.00012 0.00004 -0.00014
Cl16 -0.00026 -0.00042 0.00042
Cl17 -0.00073 0.00009 -0.00060
Cl18 0.00021 0.00007 -0.00007
Cl19 -0.00018 -0.00040 0.00020
Cl20 -0.00483 0.00124 0.00401
Cl21 -0.00007 0.00012 0.00018
Cl22 0.00015 0.00000 -0.00013
Cl23 0.00020 -0.00024 0.00063
Cl24 0.00022 0.00012 -0.00053
Cl25 -0.00436 0.00140 -0.00166
Cl26 0.07289 -0.02521 -0.00344
Cl27 -0.00048 0.00027 -0.00036
Cl28 -0.00115 0.00037 -0.00431
Cl29 0.00094 0.00489 0.00089
Cl30 -0.00009 0.00005 -0.00026
Cl31 -0.00538 -0.00251 -0.00192
Cl32 -0.00550 0.00399 0.00788
Cl33 0.00022 -0.00025 -0.00055
Cl34 0.00031 0.00145 -0.00006
Cl35 0.00013 0.00002 -0.00067
Cl36 -0.00034 -0.00015 0.00006
Rb1 -0.00240 -0.00082 0.00020
Rb2 0.00009 0.00003 0.00038
Rb3 -0.00097 -0.00040 0.00093
Rb4 -0.00005 -0.00047 0.00020
Tl1 -0.00017 0.00044 -0.00091
Tl2 -0.00009 -0.00023 -0.00021
Tl3 -0.00032 0.00023 -0.00057
Tl4 0.00020 -0.00027 0.00032
V1 -0.00027 -0.00003 0.00038
V2 0.00023 -0.00040 -0.00066
V3 -0.01142 0.00561 0.00390
V4 -0.00009 -0.00023 -0.00083
V5 0.00053 0.00067 -0.00049
V6 -0.00022 0.00007 0.00005
V7 -0.00004 0.00016 -0.00069
V8 -0.00025 -0.00019 0.00093
V9 -0.03836 0.01421 -0.00245
V10 -0.00013 -0.00014 0.00063
V11 0.00269 0.00089 0.00251
V12 0.00030 -0.00064 0.00003
K1 -0.00056 0.00018 -0.00055
K2 -0.00040 0.00070 0.00067
K3 -0.00170 0.00073 -0.00116
K4 0.00082 -0.00091 -0.00004

Cl26 moved by 0.00473 0.01423 -0.00001; energy -139168.397598
Cl1 0.00005 0.00109 0.00329
Cl2 0.00035 0.00001 0.00065
Cl3 0.00038 0.00034 0.00017
Cl4 0.00336 0.00371 0.00293
Cl5 0.00046 0.00058 0.00068
Cl6 -0.00001 0.00051 0.00025
Cl7 0.00097 -0.00192 0.00196
Cl8 0.00016 -0.00013 0.00087
Cl9 -0.00044 0.00027 0.00014
Cl10 0.00035 -0.00017 0.00037
Cl11 0.00009 0.00042 -0.00009
Cl12 0.00013 0.00028 0.00017
Cl13 -0.00027 -0.00030 0.00014
Cl14 -0.00007 -0.00031 0.00002
Cl15 0.00013 0.00033 -0.00032
Cl16 -0.00030 -0.00036 0.00061
Cl17 -0.00006 -0.00007 -0.00021
Cl18 0.00011 -0.00004 0.00004
Cl19 -0.00009 -0.00053 0.00043
Cl20 -0.00060 -0.00088 -0.00014
Cl21 0.00003 0.00000 0.00022
Cl22 0.00006 0.00010 -0.00007
Cl23 0.00005 -0.00035 0.00022
Cl24 0.00012 0.00038 -0.00064
Cl25 -0.00033 -0.00171 -0.00065
Cl26 0.00087 -0.05587 -0.02191
Cl27 -0.00072 0.00079 -0.00044
Cl28 -0.00023 -0.00092 -0.00072
Cl29 -0.00556 0.00823 0.00014
Cl30 0.00029 0.00064 -0.00039
Cl31 0.00470 -0.00089 0.00088
Cl32 -0.00053 -0.00280 -0.00088
Cl33 0.00022 0.00032 -0.00032
Cl34 -0.00132 0.00608 0.00060
Cl35 0.00018 0.00022 -0.00040
Cl36 -0.00031 0.00044 -0.00004
Rb1 0.00072 0.00145 -0.00062
Rb2 0.00006 -0.00031 -0.00021
Rb3 0.00110 0.00288 -0.00140
Rb4 -0.00014 -0.00001 0.00008
Tl1 0.00042 0.00077 -0.00058
Tl2 -0.00050 0.00019 -0.00077
Tl3 -0.00034 -0.00003 -0.00056
Tl4 0.00002 -0.00039 -0.00008
V1 -0.00102 -0.00012 -0.00232
V2 0.00001 -0.00052 -0.00045
V3 -0.00104 0.02900 0.01851
V4 -0.00023 -0.00018 -0.00062
V5 0.00028 0.00049 -0.00012
V6 -0.00012 0.00006 0.00031
V7 -0.00030 0.00020 -0.00113
V8 -0.00023 -0.00081 0.00074
V9 -0.00157 0.01117 0.00070
V10 -0.00041 -0.00112 0.00048
V11 -0.00004 0.00124 0.00027
V12 0.00050 -0.00101 0.00075
K1 -0.00043 -0.00100 -0.00033
K2 -0.00009 -0.00026 -0.00107
K3 0.00099 0.00138 0.00067
K4 0.00009 -0.00063 0.00015

Cl26 moved by -0.00473 -0.01423 0.00001; energy -139168.397595
Cl1 0.00068 -0.00107 -0.00255
Cl2 -0.00031 0.00026 0.00005
Cl3 0.00011 -0.00036 0.00068
Cl4 -0.00273 -0.00317 -0.00294
Cl5 -0.00009 -0.00023 -0.00005
Cl6 0.00021 -0.00058 0.00052
Cl7 -0.00008 0.00157 -0.00035
Cl8 -0.00002 -0.00001 -0.00024
Cl9 0.00041 -0.00037 0.00103
Cl10 0.00013 0.00011 0.00085
Cl11 0.00014 -0.00011 0.00020
Cl12 0.00007 0.00026 0.00049
Cl13 -0.00031 -0.00014 -0.00021
Cl14 -0.00016 -0.00027 -0.00068
Cl15 0.00007 -0.00002 -0.00004
Cl16 -0.00016 -0.00049 0.00007
Cl17 -0.00035 0.00046 -0.00048
Cl18 0.00017 -0.00009 0.00018
Cl19 -0.00019 -0.00045 -0.00026
Cl20 0.00045 0.00053 -0.00103
Cl21 0.00001 0.00017 0.00024
Cl22 0.00005 0.00002 -0.00034
Cl23 0.00014 -0.00013 0.00097
Cl24 0.00008 -0.00028 -0.00022
Cl25 -0.00028 0.00205 -0.00009
Cl26 -0.00089 0.05666 0.02290
Cl27 0.00012 -0.00104 -0.00036
Cl28 0.00028 0.00091 -0.00084
Cl29 0.00570 -0.00799 -0.00055
Cl30 -0.00032 -0.00057 -0.00019
Cl31 -0.00478 0.00033 -0.00158
Cl32 0.00010 0.00276 0.00148
Cl33 0.00002 -0.00048 -0.00067
Cl34 0.00096 -0.00619 -0.00147
Cl35 -0.00002 -0.00030 -0.00096
Cl36 -0.00054 -0.00074 0.00021
Rb1 -0.00123 -0.00146 -0.00020
Rb2 0.00006 0.00024 0.00042
Rb3 -0.00083 -0.00334 0.00272
Rb4 -0.00031 0.00002 -0.00028
Tl1 -0.00006 0.00003 0.00025
Tl2 -0.00013 -0.00040 -0.00027
Tl3 -0.00019 0.00059 -0.00087
Tl4 -0.00047 0.00047 0.00079
V1 0.00040 -0.00056 0.00115
V2 -0.00033 0.00007 -0.00107
V3 0.00140 -0.03013 -0.02053
V4 -0.00017 -0.00014 -0.00120
V5 0.00053 0.00028 0.00104
V6 -0.00018 0.00014 -0.00030
V7 0.00006 0.00024 -0.00025
V8 0.00004 0.00022 0.00095
V9 0.00213 -0.01097 0.00069
V10 0.00072 0.00163 0.00085
V11 0.00025 -0.00103 0.00160
V12 -0.00035 0.00111 -0.00064
K1 0.00004 0.00139 -0.00040
K2 0.00053 0.00094 0.00204
K3 -0.00066 -0.00038 -0.00068
K4 0.00004 -0.00001 0.00041

Cl26 moved by 0.00333 0.00541 0.01359; energy -139168.397489
Cl1 0.00017 0.00304 0.00307
Cl2 0.00031 0.00030 0.00099
Cl3 0.00026 0.00009 0.00044
Cl4 0.00363 0.00347 0.00117
Cl5 0.00062 0.00077 0.00081
Cl6 -0.00004 0.00026 0.00016
Cl7 0.00236 0.00037 0.00727
Cl8 0.00026 0.00017 0.00134
Cl9 0.00003 -0.00046 0.00038
Cl10 0.00031 -0.00035 0.00067
Cl11 0.00015 0.00028 -0.00038
Cl12 0.00011 0.00012 0.00047
Cl13 -0.00033 0.00005 0.00078
Cl14 -0.00008 0.00007 0.00035
Cl15 0.00006 -0.00009 0.00020
Cl16 -0.00031 -0.00023 0.00099
Cl17 0.00004 0.00004 0.00017
Cl18 0.00011 -0.00035 0.00051
Cl19 -0.00006 -0.00029 0.00071
Cl20 -0.00327 0.00060 0.00146
Cl21 0.00017 -0.00011 0.00052
Cl22 0.00010 -0.00004 0.00028
Cl23 -0.00004 -0.00052 0.00084
Cl24 0.00009 0.00001 -0.00034
Cl25 0.00140 -0.00133 -0.00183
Cl26 -0.00470 -0.03988 -0.05666
Cl27 -0.00048 0.00030 -0.00064
Cl28 0.00412 -0.00190 0.00235
Cl29 -0.00247 0.00144 -0.00304
Cl30 0.00005 0.00002 -0.00050
Cl31 0.00379 0.00035 -0.00036
Cl32 -0.00646 0.00116 0.00137
Cl33 0.00016 0.00023 -0.00046
Cl34 -0.00108 0.00405 -0.00062
Cl35 0.00012 0.00010 -0.00025
Cl36 -0.00029 0.00012 -0.00028
Rb1 -0.00049 -0.00037 0.00135
Rb2 0.00005 -0.00040 -0.00085
Rb3 0.00030 0.00004 0.00193
Rb4 -0.00029 0.00056 -0.00021
Tl1 0.00072 0.00059 -0.00148
Tl2 -0.00078 0.00054 -0.00169
Tl3 -0.00026 0.00026 -0.00114
Tl4 -0.00008 -0.00059 0.00010
V1 -0.00172 -0.00135 -0.00223
V2 -0.00023 -0.00014 -0.00052
V3 -0.00256 0.02899 0.03273
V4 -0.00023 0.00010 -0.00127
V5 0.00022 0.00009 -0.00088
V6 -0.00024 0.00038 -0.00042
V7 -0.00044 -0.00028 -0.00179
V8 -0.00010 -0.00032 0.00050
V9 0.00658 0.00193 0.00991
V10 -0.00018 -0.00046 0.00071
V11 -0.00073 0.00043 0.00053
V12 0.00031 -0.00024 0.00125
K1 -0.00020 -0.00059 0.00013
K2 -0.00015 -0.00121 -0.00138
K3 0.00170 0.00089 0.00205
K4 -0.00006 -0.00075 0.00072

Cl26 moved by -0.00333 -0.00541 -0.01359; energy -139168.397479
Cl1 0.00056 -0.00308 -0.00234
Cl2 -0.00026 -0.00003 -0.00029
Cl3 0.00022 -0.00010 0.00042
Cl4 -0.00297 -0.00289 -0.00112
Cl5 -0.00026 -0.00042 -0.00017
Cl6 0.00024 -0.00032 0.00061
Cl7 -0.00151 -0.00076 -0.00585
Cl8 -0.00012 -0.00031 -0.00071
Cl9 -0.00005 0.00035 0.00080
Cl10 0.00018 0.00029 0.00055
Cl11 0.00007 0.00002 0.00049
Cl12 0.00009 0.00042 0.00020
Cl13 -0.00025 -0.00049 -0.00085
Cl14 -0.00015 -0.00064 -0.00100
Cl15 0.00014 0.00039 -0.00056
Cl16 -0.00015 -0.00063 -0.00030
Cl17 -0.00045 0.00035 -0.00086
Cl18 0.00016 0.00022 -0.00028
Cl19 -0.00023 -0.00069 -0.00055
Cl20 0.00304 -0.00093 -0.00262
Cl21 -0.00012 0.00028 -0.00007
Cl22 0.00001 0.00017 -0.00069
Cl23 0.00022 0.00003 0.00036
Cl24 0.00011 0.00009 -0.00052
Cl25 -0.00200 0.00166 0.00108
Cl26 0.00462 0.04223 0.05871
Cl27 -0.00012 -0.00055 -0.00016
Cl28 -0.00396 0.00183 -0.00382
Cl29 0.00246 -0.00093 0.00269
Cl30 -0.00009 0.00005 -0.00009
Cl31 -0.00391 -0.00090 -0.00038
Cl32 0.00611 -0.00122 -0.00081
Cl33 0.00007 -0.00039 -0.00054
Cl34 0.00075 -0.00430 -0.00031
Cl35 0.00004 -0.00019 -0.00111
Cl36 -0.00056 -0.00043 0.00045
Rb1 -0.00014 0.00021 -0.00205
Rb2 0.00007 0.00033 0.00105
Rb3 0.00002 -0.00040 -0.00076
Rb4 -0.00017 -0.00054 0.00002
Tl1 -0.00037 0.00021 0.00115
Tl2 0.00016 -0.00075 0.00064
Tl3 -0.00026 0.00030 -0.00029
Tl4 -0.00037 0.00066 0.00062
V1 0.00113 0.00067 0.00106
V2 -0.00009 -0.00031 -0.00100
V3 0.00308 -0.03151 -0.03570
V4 -0.00017 -0.00042 -0.00055
V5 0.00059 0.00068 0.00180
V6 -0.00006 -0.00017 0.00043
V7 0.00020 0.00072 0.00041
V8 -0.00009 -0.00027 0.00119
V9 -0.00588 -0.00188 -0.00848
V10 0.00050 0.00098 0.00063
V11 0.00093 -0.00023 0.00135
V12 -0.00017 0.00034 -0.00115
K1 -0.00019 0.00099 -0.00087
K2 0.00058 0.00186 0.00235
K3 -0.00146 0.00013 -0.00207
K4 0.00019 0.00011 -0.00016

Cl27 moved by 0.01500 -0.00002 -0.00004; energy -139168.397426
Cl1 0.00051 -0.00002 0.00051
Cl2 -0.00002 0.00015 0.00032
Cl3 0.00075 -0.00017 0.00029
Cl4 0.00066 0.00049 -0.00010
Cl5 0.00018 0.00035 0.00009
Cl6 -0.00039 0.00086 0.00262
Cl7 0.00061 -0.00026 0.00097
Cl8 0.00009 -0.00011 0.00035
Cl9 -0.00167 0.00018 0.00072
Cl10 0.00028 0.00009 0.00083
Cl11 0.00109 0.00362 0.00259
Cl12 0.00009 0.00035 0.00049
Cl13 -0.00035 -0.00019 -0.00004
Cl14 0.00025 0.00034 -0.00066
Cl15 0.00058 0.00031 0.00005
Cl16 -0.00032 -0.00046 0.00036
Cl17 -0.00024 0.00032 -0.00032
Cl18 0.00010 -0.00010 0.00004
Cl19 -0.00065 -0.00029 -0.00038
Cl20 -0.00032 0.00026 -0.00050
Cl21 -0.00017 0.00012 0.00024
Cl22 0.00071 -0.00012 -0.00010
Cl23 0.00007 -0.00024 0.00050
Cl24 0.00442 -0.00084 -0.00430
Cl25 -0.00055 0.00039 -0.00033
Cl26 0.00027 -0.00057 -0.00019
Cl27 -0.07602 0.02970 0.00074
Cl28 0.00002 -0.00007 -0.00084
Cl29 0.00215 -0.00412 0.00091
Cl30 0.00533 0.00232 0.00156
Cl31 0.00001 -0.00039 -0.00039
Cl32 -0.00027 -0.00017 0.00039
Cl33 0.00442 -0.00172 0.00110
Cl34 -0.00099 -0.00429 -0.00112
Cl35 0.00105 -0.00051 0.00294
Cl36 0.00566 -0.00416 -0.00726
Rb1 -0.00066 0.00056 -0.00007
Rb2 -0.00004 -0.00007 0.00013
Rb3 -0.00031 -0.00043 0.00054
Rb4 0.00071 0.00053 0.00090
Tl1 0.00016 0.00047 -0.00017
Tl2 -0.00033 -0.00012 -0.00113
Tl3 0.00002 0.00023 -0.00064
Tl4 -0.00020 -0.00113 0.00139
V1 -0.00050 -0.00041 -0.00055
V2 -0.00025 -0.00045 -0.00159
V3 -0.00045 0.00035 -0.00105
V4 -0.00025 -0.00008 -0.00085
V5 0.00056 0.00013 0.00059
V6 -0.00018 -0.00006 0.00073
V7 0.00008 0.00010 -0.00049
V8 -0.00242 -0.00080 -0.00096
V9 0.00096 0.00064 0.00083
V10 0.04642 -0.01675 0.00469
V11 0.00012 -0.00017 0.00076
V12 0.01026 -0.00502 -0.00411
K1 -0.00290 0.00014 -0.00085
K2 0.00006 0.00097 0.00013
K3 0.00031 0.00030 -0.00002
K4 0.00146 -0.00003 -0.00026

Cl27 moved by -0.01500 0.00002 0.00004; energy -139168.397452
Cl1 0.00021 0.00004 0.00025
Cl2 0.00007 0.00012 0.00038
Cl3 -0.00026 0.00015 0.00056
Cl4 0.00002 0.00013 0.00015
Cl5 0.00018 0.00000 0.00055
Cl6 0.00062 -0.00093 -0.00184
Cl7 0.00028 -0.00010 0.00060
Cl8 0.00005 -0.00004 0.00028
Cl9 0.00165 -0.00027 0.00048
Cl10 0.00021 -0.00015 0.00039
Cl11 -0.00086 -0.00339 -0.00253
Cl12 0.00011 0.00020 0.00018
Cl13 -0.00023 -0.00025 -0.00003
Cl14 -0.00049 -0.00092 0.00001
Cl15 -0.00039 -0.00001 -0.00040
Cl16 -0.00014 -0.00041 0.00032
Cl17 -0.00017 0.00006 -0.00037
Cl18 0.00018 -0.00003 0.00019
Cl19 0.00038 -0.00069 0.00056
Cl20 0.00015 -0.00060 -0.00065
Cl21 0.00022 0.00005 0.00022
Cl22 -0.00060 0.00024 -0.00030
Cl23 0.00011 -0.00025 0.00070
Cl24 -0.00432 0.00099 0.00358
Cl25 -0.00004 -0.00006 -0.00040
Cl26 -0.00009 0.00045 -0.00011
Cl27 0.07214 -0.02861 -0.00226
Cl28 0.00004 0.00006 -0.00069
Cl29 -0.00216 0.00463 -0.00131
Cl30 -0.00529 -0.00223 -0.00212
Cl31 -0.00018 -0.00016 -0.00033
Cl32 -0.00010 0.00010 0.00013
Cl33 -0.00414 0.00153 -0.00207
Cl34 0.00063 0.00404 0.00020
Cl35 -0.00091 0.00042 -0.00430
Cl36 -0.00640 0.00378 0.00729
Rb1 0.00005 -0.00073 -0.00064
Rb2 0.00016 -0.00001 0.00008
Rb3 0.00065 0.00008 0.00060
Rb4 -0.00119 -0.00051 -0.00110
Tl1 0.00019 0.00033 -0.00015
Tl2 -0.00030 -0.00008 0.00009
Tl3 -0.00054 0.00033 -0.00080
Tl4 -0.00027 0.00121 -0.00067
V1 -0.00011 -0.00026 -0.00061
V2 -0.00009 -0.00001 0.00007
V3 0.00055 -0.00038 0.00035
V4 -0.00016 -0.00024 -0.00097
V5 0.00024 0.00064 0.00033
V6 -0.00012 0.00027 -0.00074
V7 -0.00032 0.00034 -0.00089
V8 0.00225 0.00021 0.00263
V9 -0.00020 -0.00060 0.00059
V10 -0.04274 0.01572 -0.00278
V11 0.00007 0.00037 0.00112
V12 -0.01024 0.00528 0.00438
K1 0.00253 0.00025 0.00014
K2 0.00039 -0.00029 0.00086
K3 0.00000 0.00069 0.00000
K4 -0.00133 -0.00057 0.00080

Cl27 moved by 0.00473 0.01423 -0.00001; energy -139168.397616
Cl1 0.00038 -0.00012 0.00011
Cl2 0.00004 0.00025 0.00004
Cl3 0.00055 -0.00011 0.00070
Cl4 0.00050 0.00051 -0.00037
Cl5 0.00019 0.00004 0.00010
Cl6 0.00039 -0.00191 0.00131
Cl7 0.00038 0.00013 0.00057
Cl8 0.00005 -0.00007 0.00011
Cl9 -0.00030 0.00091 0.00345
Cl10 0.00044 0.00025 0.00100
Cl11 0.00283 0.00333 0.00259
Cl12 0.00017 0.00027 0.00088
Cl13 -0.00037 -0.00007 0.00001
Cl14 0.00027 0.00077 -0.00073
Cl15 0.00015 0.00015 0.00025
Cl16 -0.00024 -0.00045 0.00028
Cl17 0.00003 0.00086 -0.00016
Cl18 0.00001 -0.00004 0.00050
Cl19 -0.00060 -0.00007 -0.00069
Cl20 0.00004 0.00074 -0.00065
Cl21 0.00000 -0.00006 0.00056
Cl22 0.00045 -0.00047 -0.00038
Cl23 0.00002 -0.00021 0.00092
Cl24 -0.00040 -0.00086 0.00000
Cl25 -0.00024 0.00155 0.00004
Cl26 -0.00022 0.00082 -0.00005
Cl27 0.00383 -0.05405 -0.02535
Cl28 0.00004 0.00051 -0.00061
Cl29 -0.00292 0.00377 -0.00152
Cl30 0.00484 -0.00058 0.00102
Cl31 -0.00003 0.00046 -0.00047
Cl32 -0.00023 0.00036 -0.00001
Cl33 0.00057 -0.00217 -0.00054
Cl34 -0.00614 0.00780 -0.00081
Cl35 -0.00019 -0.00093 -0.00058
Cl36 -0.00060 -0.00318 -0.00112
Rb1 -0.00002 -0.00040 -0.00065
Rb2 -0.00001 -0.00008 0.00003
Rb3 0.00015 -0.00079 0.00024
Rb4 0.00054 0.00196 0.00217
Tl1 0.00019 0.00037 0.00016
Tl2 -0.00037 -0.00018 -0.00083
Tl3 0.00001 0.00047 -0.00122
Tl4 0.00005 0.00179 0.00091
V1 -0.00036 -0.00041 -0.00009
V2 -0.00085 -0.00002 -0.00243
V3 0.00023 -0.00077 0.00054
V4 -0.00035 -0.00016 -0.00143
V5 0.00046 -0.00032 0.00073
V6 -0.00013 0.00038 -0.00063
V7 0.00003 0.00006 -0.00030
V8 -0.00029 0.00115 0.00005
V9 0.00068 -0.00154 0.00070
V10 -0.00251 0.01266 0.00078
V11 -0.00015 -0.00118 0.00041
V12 -0.00143 0.02769 0.01831
K1 -0.00037 0.00119 0.00007
K2 0.00047 0.00016 0.00095
K3 0.00002 -0.00048 0.00003
K4 0.00028 0.00027 0.00110

Cl27 moved by -0.00473 -0.01423 0.00001; energy -139168.397618
Cl1 0.00034 0.00014 0.00066
Cl2 0.00001 0.00002 0.00066
Cl3 -0.00007 0.00010 0.00016
Cl4 0.00018 0.00010 0.00042
Cl5 0.00018 0.00030 0.00054
Cl6 -0.00018 0.00185 -0.00049
Cl7 0.00050 -0.00049 0.00099
Cl8 0.00009 -0.00007 0.00051
Cl9 0.00029 -0.00101 -0.00229
Cl10 0.00004 -0.00031 0.00021
Cl11 -0.00265 -0.00310 -0.00255
Cl12 0.00003 0.00028 -0.00021
Cl13 -0.00020 -0.00036 -0.00008
Cl14 -0.00051 -0.00136 0.00009
Cl15 0.00005 0.00015 -0.00061
Cl16 -0.00022 -0.00042 0.00041
Cl17 -0.00044 -0.00047 -0.00052
Cl18 0.00026 -0.00009 -0.00027
Cl19 0.00033 -0.00091 0.00086
Cl20 -0.00020 -0.00107 -0.00051
Cl21 0.00005 0.00023 -0.00011
Cl22 -0.00035 0.00060 -0.00003
Cl23 0.00017 -0.00028 0.00028
Cl24 0.00063 0.00095 -0.00087
Cl25 -0.00034 -0.00119 -0.00076
Cl26 0.00041 -0.00094 -0.00026
Cl27 -0.00449 0.05484 0.02570
Cl28 0.00003 -0.00051 -0.00092
Cl29 0.00286 -0.00329 0.00112
Cl30 -0.00479 0.00063 -0.00158
Cl31 -0.00014 -0.00100 -0.00026
Cl32 -0.00014 -0.00043 0.00054
Cl33 -0.00038 0.00202 -0.00047
Cl34 0.00598 -0.00830 -0.00012
Cl35 0.00033 0.00084 -0.00082
Cl36 -0.00033 0.00290 0.00137
Rb1 -0.00060 0.00022 -0.00006
Rb2 0.00013 0.00001 0.00018
Rb3 0.00019 0.00045 0.00090
Rb4 -0.00098 -0.00184 -0.00222
Tl1 0.00017 0.00042 -0.00048
Tl2 -0.00026 -0.00003 -0.00021
Tl3 -0.00053 0.00009 -0.00022
Tl4 -0.00059 -0.00185 -0.00008
V1 -0.00025 -0.00026 -0.00107
V2 0.00052 -0.00044 0.00090
V3 -0.00013 0.00074 -0.00124
V4 -0.00006 -0.00016 -0.00039
V5 0.00034 0.00109 0.00018
V6 -0.00017 -0.00018 0.00064
V7 -0.00027 0.00038 -0.00108
V8 0.00011 -0.00172 0.00164
V9 0.00008 0.00156 0.00072
V10 0.00264 -0.01196 0.00055
V11 0.00034 0.00137 0.00146
V12 0.00181 -0.02865 -0.01950
K1 -0.00002 -0.00077 -0.00080
K2 -0.00003 0.00051 0.00005
K3 0.00029 0.00146 -0.00005
K4 -0.00013 -0.00082 -0.00061

Cl27 moved by 0.00333 0.00541 0.01359; energy -139168.397458
Cl1 0.00050 -0.00034 0.00038
Cl2 0.00004 0.00002 0.00055
Cl3 0.00056 0.00026 0.00114
Cl4 0.00032 0.00028 -0.00027
Cl5 0.00014 -0.00013 0.00060
Cl6 0.00167 0.00085 0.00659
Cl7 0.00048 -0.00003 0.00095
Cl8 0.00002 -0.00019 0.00062
Cl9 -0.00018 0.00297 0.00340
Cl10 0.00055 0.00051 0.00120
Cl11 0.00336 0.00337 0.00078
Cl12 0.00026 0.00061 0.00139
Cl13 -0.00029 -0.00026 0.00028
Cl14 -0.00019 -0.00054 -0.00008
Cl15 0.00009 0.00057 0.00069
Cl16 -0.00031 -0.00069 0.00085
Cl17 0.00007 0.00079 -0.00011
Cl18 0.00002 0.00017 0.00083
Cl19 -0.00014 -0.00072 0.00036
Cl20 0.00012 -0.00023 -0.00075
Cl21 0.00000 0.00015 0.00100
Cl22 0.00033 -0.00018 0.00042
Cl23 0.00002 -0.00005 0.00131
Cl24 -0.00295 0.00030 0.00161
Cl25 -0.00035 0.00087 -0.00063
Cl26 -0.00004 0.00019 -0.00033
Cl27 -0.00532 -0.04163 -0.06022
Cl28 -0.00006 0.00036 -0.00094
Cl29 -0.00020 -0.00014 -0.00116
Cl30 0.00378 0.00055 -0.00020
Cl31 -0.00013 0.00011 -0.00077
Cl32 -0.00017 0.00004 0.00010
Cl33 0.00150 -0.00147 -0.00195
Cl34 -0.00293 0.00179 -0.00351
Cl35 0.00378 -0.00195 0.00247
Cl36 -0.00775 0.00115 0.00145
Rb1 0.00001 -0.00073 -0.00022
Rb2 -0.00004 0.00006 -0.00052
Rb3 0.00003 -0.00078 0.00059
Rb4 0.00104 0.00307 0.00469
Tl1 0.00016 0.00062 -0.00069
Tl2 -0.00031 -0.00028 -0.00194
Tl3 0.00035 0.00017 -0.00221
Tl4 0.00001 0.00134 0.00170
V1 -0.00042 -0.00012 -0.00066
V2 -0.00166 -0.00138 -0.00248
V3 0.00010 -0.00014 0.00007
V4 -0.00052 -0.00062 -0.00212
V5 0.00017 0.00032 0.00009
V6 -0.00026 -0.00004 -0.00134
V7 -0.00009 0.00051 -0.00122
V8 -0.00075 0.00016 0.00035
V9 0.00087 -0.00051 0.00120
V10 0.00805 0.00227 0.01093
V11 0.00010 -0.00037 0.00109
V12 -0.00316 0.02718 0.03119
K1 -0.00101 0.00107 0.00046
K2 0.00038 0.00070 0.00078
K3 0.00004 -0.00034 0.00037
K4 0.00026 0.00046 0.00185

Cl27 moved by -0.00333 -0.00541 -0.01359; energy -139168.397460
Cl1 0.00022 0.00036 0.00039
Cl2 0.00001 0.00024 0.00015
Cl3 -0.00007 -0.00027 -0.00028
Cl4 0.00036 0.00033 0.00032
Cl5 0.00022 0.00048 0.00005
Cl6 -0.00149 -0.00095 -0.00597
Cl7 0.00041 -0.00034 0.00062
Cl8 0.00012 0.00005 0.00001
Cl9 0.00017 -0.00313 -0.00225
Cl10 -0.00006 -0.00057 0.00002
Cl11 -0.00316 -0.00311 -0.00068
Cl12 -0.00006 -0.00007 -0.00072
Cl13 -0.00029 -0.00017 -0.00035
Cl14 -0.00004 -0.00003 -0.00058
Cl15 0.00011 -0.00027 -0.00105
Cl16 -0.00015 -0.00017 -0.00017
Cl17 -0.00048 -0.00039 -0.00057
Cl18 0.00025 -0.00029 -0.00060
Cl19 -0.00014 -0.00025 -0.00020
Cl20 -0.00029 -0.00010 -0.00041
Cl21 0.00005 0.00002 -0.00054
Cl22 -0.00022 0.00030 -0.00083
Cl23 0.00017 -0.00044 -0.00011
Cl24 0.00310 -0.00020 -0.00245
Cl25 -0.00024 -0.00053 -0.00011
Cl26 0.00023 -0.00032 0.00003
Cl27 0.00423 0.04347 0.06137
Cl28 0.00012 -0.00036 -0.00060
Cl29 0.00023 0.00054 0.00079
Cl30 -0.00377 -0.00050 -0.00041
Cl31 -0.00004 -0.00065 0.00005
Cl32 -0.00020 -0.00011 0.00043
Cl33 -0.00129 0.00131 0.00093
Cl34 0.00259 -0.00200 0.00263
Cl35 -0.00354 0.00182 -0.00378
Cl36 0.00693 -0.00144 -0.00125
Rb1 -0.00063 0.00055 -0.00050
Rb2 0.00017 -0.00014 0.00073
Rb3 0.00030 0.00044 0.00055
Rb4 -0.00143 -0.00274 -0.00449
Tl1 0.00019 0.00018 0.00037
Tl2 -0.00032 0.00007 0.00089
Tl3 -0.00088 0.00038 0.00078
Tl4 -0.00045 -0.00125 -0.00097
V1 -0.00019 -0.00055 -0.00050
V2 0.00135 0.00093 0.00096
V3 0.00000 0.00011 -0.00079
V4 0.00012 0.00031 0.00029
V5 0.00063 0.00045 0.00084
V6 -0.00003 0.00025 0.00135
V7 -0.00015 -0.00007 -0.00015
V8 0.00056 -0.00074 0.00135
V9 -0.00011 0.00054 0.00023
V10 -0.00778 -0.00171 -0.00961
V11 0.00009 0.00055 0.00079
V12 0.00370 -0.02949 -0.03332
K1 0.00062 -0.00066 -0.00119
K2 0.00006 -0.00003 0.00022
K3 0.00027 0.00133 -0.00040
K4 -0.00012 -0.00105 -0.00131

Cl28 moved by 0.01500 -0.00002 -0.00004; energy -139168.397397
Cl1 0.00039 0.00010 0.00057
Cl2 0.00004 0.00005 0.00030
Cl3 0.00016 -0.00001 0.00033
Cl4 0.00093 0.00035 -0.00012
Cl5 0.00018 0.00016 0.00019
Cl6 0.00011 0.00000 0.00035
Cl7 0.00054 -0.00018 0.00105
Cl8 -0.00010 -0.00013 0.00032
Cl9 0.00007 -0.00008 0.00053
Cl10 0.00016 0.00001 0.00046
Cl11 0.00023 0.00030 -0.00010
Cl12 0.00001 0.00018 0.00047
Cl13 0.00442 -0.00221 -0.00406
Cl14 0.00108 0.00267 0.00182
Cl15 0.00038 0.00024 -0.00030
Cl16 0.00031 -0.00045 0.00058
Cl17 0.00518 -0.00034 0.00239
Cl18 -0.00027 0.00092 -0.00129
Cl19 0.00032 -0.00041 0.00035
Cl20 0.00390 0.00180 -0.00053
Cl21 -0.00009 0.00019 0.00028
Cl22 0.00006 0.00037 -0.00019
Cl23 0.00011 -0.00012 0.00048
Cl24 0.00018 0.00070 -0.00053
Cl25 0.00497 -0.00216 -0.00837
Cl26 0.00127 -0.00071 0.00424
Cl27 -0.00031 -0.00012 -0.00050
Cl28 -0.08020 -0.02021 0.01985
Cl29 -0.00035 0.00099 0.00176
Cl30 0.00037 0.00034 -0.00015
Cl31 -0.00095 0.00247 -0.00441
Cl32 -0.00182 -0.00013 0.00058
Cl33 0.00001 0.00008 -0.00042
Cl34 0.00002 -0.00016 -0.00046
Cl35 0.00021 -0.00019 -0.00067
Cl36 -0.00039 -0.00013 0.00006
Rb1 0.00004 0.00001 -0.00020
Rb2 0.00078 0.00009 -0.00018
Rb3 0.00419 0.00156 0.00161
Rb4 0.00162 -0.00074 -0.00006
Tl1 0.00018 0.00026 -0.00040
Tl2 -0.00038 -0.00006 -0.00057
Tl3 -0.00069 0.00016 -0.00055
Tl4 -0.00034 -0.00084 0.00049
V1 -0.00038 -0.00036 -0.00052
V2 -0.00017 -0.00027 -0.00068
V3 0.00000 -0.00045 -0.00123
V4 0.00025 -0.00044 -0.00059
V5 -0.00208 -0.00018 -0.00123
V6 -0.00036 -0.00046 0.00021
V7 -0.00023 0.00107 -0.00022
V8 -0.00034 -0.00058 0.00085
V9 0.01166 0.00090 -0.00597
V10 0.00016 0.00021 0.00065
V11 0.04448 0.01440 -0.00777
V12 -0.00007 0.00006 0.00012
K1 -0.00030 -0.00003 -0.00042
K2 0.00109 0.00115 0.00057
K3 -0.00059 0.00033 0.00060
K4 0.00030 -0.00001 0.00064

Cl28 moved by -0.01500 0.00002 0.00004; energy -139168.397410
Cl1 0.00033 -0.00008 0.00019
Cl2 0.00001 0.00022 0.00040
Cl3 0.00032 -0.00001 0.00053
Cl4 -0.00025 0.00027 0.00018
Cl5 0.00019 0.00019 0.00045
Cl6 0.00009 -0.00007 0.00042
Cl7 0.00034 -0.00019 0.00052
Cl8 0.00024 -0.00001 0.00031
Cl9 -0.00009 -0.00003 0.00064
Cl10 0.00032 -0.00007 0.00076
Cl11 -0.00001 -0.00001 0.00021
Cl12 0.00018 0.00037 0.00020
Cl13 -0.00509 0.00182 0.00411
Cl14 -0.00135 -0.00325 -0.00246
Cl15 -0.00018 0.00006 -0.00006
Cl16 -0.00077 -0.00041 0.00011
Cl17 -0.00551 0.00072 -0.00303
Cl18 0.00056 -0.00104 0.00151
Cl19 -0.00061 -0.00057 -0.00019
Cl20 -0.00402 -0.00209 -0.00063
Cl21 0.00014 -0.00002 0.00018
Cl22 0.00005 -0.00024 -0.00022
Cl23 0.00007 -0.00037 0.00072
Cl24 0.00002 -0.00060 -0.00033
Cl25 -0.00548 0.00246 0.00750
Cl26 -0.00108 0.00059 -0.00461
Cl27 -0.00029 -0.00013 -0.00030
Cl28 0.07743 0.01898 -0.02091
Cl29 0.00038 -0.00055 -0.00213
Cl30 -0.00042 -0.00029 -0.00044
Cl31 0.00071 -0.00306 0.00373
Cl32 0.00146 0.00006 -0.00003
Cl33 0.00022 -0.00025 -0.00058
Cl34 -0.00032 -0.00014 -0.00046
Cl35 -0.00005 0.00010 -0.00069
Cl36 -0.00046 -0.00017 0.00011
Rb1 -0.00067 -0.00017 -0.00051
Rb2 -0.00066 -0.00017 0.00039
Rb3 -0.00429 -0.00207 -0.00053
Rb4 -0.00205 0.00069 -0.00012
Tl1 0.00018 0.00054 0.00007
Tl2 -0.00025 -0.00014 -0.00047
Tl3 0.00017 0.00040 -0.00089
Tl4 -0.00010 0.00091 0.00023
V1 -0.00024 -0.00031 -0.00064
V2 -0.00015 -0.00018 -0.00085
V3 0.00008 0.00043 0.00052
V4 -0.00066 0.00012 -0.00123
V5 0.00290 0.00094 0.00213
V6 0.00006 0.00066 -0.00021
V7 -0.00001 -0.00064 -0.00117
V8 0.00015 0.00000 0.00084
V9 -0.01101 -0.00089 0.00760
V10 0.00016 0.00033 0.00069
V11 -0.04096 -0.01277 0.00902
V12 0.00022 0.00005 -0.00002
K1 -0.00009 0.00043 -0.00031
K2 -0.00067 -0.00046 0.00043
K3 0.00091 0.00065 -0.00061
K4 -0.00016 -0.00062 -0.00008

Cl28 moved by 0.00473 0.01423 -0.00001; energy -139168.397620
Cl1 0.00043 0.00000 0.00074
Cl2 0.00006 0.00017 0.00047
Cl3 0.00016 -0.00003 0.00021
Cl4 0.00050 0.00024 0.00027
Cl5 0.00021 0.00009 0.00042
Cl6 0.00011 0.00009 0.00035
Cl7 0.00053 -0.00026 0.00092
Cl8 -0.00004 -0.00002 0.00075
Cl9 -0.00002 -0.00001 0.00047
Cl10 0.00012 0.00007 0.00030
Cl11 0.00038 0.00051 -0.00024
Cl12 -0.00004 0.00021 0.00022
Cl13 -0.00009 -0.00131 -0.00013
Cl14 0.00417 0.00329 0.00193
Cl15 0.00029 0.00032 -0.00036
Cl16 -0.00003 -0.00051 0.00073
Cl17 0.00030 -0.00166 0.00074
Cl18 0.00051 0.00185 -0.00329
Cl19 0.00011 -0.00031 0.00039
Cl20 0.00309 -0.00030 -0.00059
Cl21 -0.00005 0.00041 0.00003
Cl22 0.00009 0.00064 -0.00025
Cl23 0.00019 -0.00002 0.00029
Cl24 0.00059 0.00100 -0.00059
Cl25 -0.00232 -0.00212 -0.00006
Cl26 0.00013 -0.00107 -0.00029
Cl27 -0.00036 0.00040 -0.00025
Cl28 -0.04415 -0.03816 0.01286
Cl29 0.00055 0.00114 0.00413
Cl30 0.00012 0.00057 -0.00014
Cl31 0.00391 0.00465 -0.00943
Cl32 -0.00078 -0.00152 0.00069
Cl33 0.00003 0.00053 -0.00042
Cl34 -0.00024 0.00028 -0.00072
Cl35 -0.00001 0.00056 -0.00067
Cl36 -0.00039 0.00001 0.00009
Rb1 0.00005 -0.00023 0.00025
Rb2 0.00040 0.00064 -0.00025
Rb3 0.00303 0.00170 0.00137
Rb4 -0.00008 0.00114 -0.00008
Tl1 0.00019 0.00005 -0.00048
Tl2 -0.00028 -0.00038 -0.00044
Tl3 -0.00057 0.00055 -0.00054
Tl4 -0.00043 -0.00129 0.00057
V1 -0.00041 -0.00030 -0.00102
V2 -0.00014 -0.00034 -0.00040
V3 -0.00031 0.00084 -0.00107
V4 0.00037 -0.00059 -0.00025
V5 -0.00119 0.00097 -0.00065
V6 -0.00055 -0.00080 0.00045
V7 -0.00015 0.00049 -0.00091
V8 -0.00048 -0.00105 0.00087
V9 0.00466 0.00951 -0.00311
V10 0.00031 -0.00047 0.00059
V11 0.02721 0.01835 -0.00502
V12 -0.00003 -0.00037 0.00015
K1 -0.00037 -0.00026 -0.00052
K2 0.00069 0.00156 0.00035
K3 -0.00031 0.00081 0.00051
K4 0.00028 -0.00033 0.00006

Cl28 moved by -0.00473 -0.01423 0.00001; energy -139168.397624
Cl1 0.00029 0.00002 0.00002
Cl2 -0.00001 0.00010 0.00023
Cl3 0.00033 0.00002 0.00065
Cl4 0.00018 0.00038 -0.00021
Cl5 0.00016 0.00026 0.00022
Cl6 0.00009 -0.00016 0.00041
Cl7 0.00036 -0.00011 0.00066
Cl8 0.00017 -0.00012 -0.00012
Cl9 0.00000 -0.00010 0.00071
Cl10 0.00036 -0.00013 0.00093
Cl11 -0.00015 -0.00021 0.00034
Cl12 0.00023 0.00033 0.00045
Cl13 -0.00046 0.00087 0.00003
Cl14 -0.00431 -0.00379 -0.00255
Cl15 -0.00009 -0.00001 0.00000
Cl16 -0.00042 -0.00035 -0.00004
Cl17 -0.00077 0.00205 -0.00143
Cl18 -0.00024 -0.00201 0.00358
Cl19 -0.00039 -0.00067 -0.00022
Cl20 -0.00323 -0.00005 -0.00057
Cl21 0.00009 -0.00024 0.00043
Cl22 0.00002 -0.00052 -0.00016
Cl23 -0.00001 -0.00047 0.00092
Cl24 -0.00039 -0.00091 -0.00026
Cl25 0.00165 0.00249 -0.00061
Cl26 0.00010 0.00094 0.00002
Cl27 -0.00024 -0.00066 -0.00055
Cl28 0.04278 0.03766 -0.01428
Cl29 -0.00055 -0.00073 -0.00459
Cl30 -0.00016 -0.00051 -0.00045
Cl31 -0.00397 -0.00510 0.00852
Cl32 0.00042 0.00145 -0.00014
Cl33 0.00019 -0.00069 -0.00058
Cl34 -0.00007 -0.00059 -0.00019
Cl35 0.00017 -0.00066 -0.00070
Cl36 -0.00045 -0.00032 0.00008
Rb1 -0.00067 0.00007 -0.00096
Rb2 -0.00028 -0.00072 0.00046
Rb3 -0.00288 -0.00209 -0.00025
Rb4 -0.00031 -0.00123 -0.00009
Tl1 0.00017 0.00076 0.00016
Tl2 -0.00035 0.00017 -0.00060
Tl3 0.00005 0.00000 -0.00089
Tl4 -0.00002 0.00137 0.00015
V1 -0.00021 -0.00037 -0.00014
V2 -0.00018 -0.00011 -0.00112
V3 0.00041 -0.00088 0.00036
V4 -0.00078 0.00028 -0.00158
V5 0.00200 -0.00019 0.00157
V6 0.00026 0.00101 -0.00046
V7 -0.00009 -0.00005 -0.00047
V8 0.00029 0.00047 0.00081
V9 -0.00397 -0.00954 0.00478
V10 0.00001 0.00100 0.00075
V11 -0.02547 -0.01773 0.00662
V12 0.00018 0.00048 -0.00005
K1 -0.00002 0.00066 -0.00021
K2 -0.00031 -0.00071 0.00067
K3 0.00062 0.00018 -0.00053
K4 -0.00015 -0.00031 0.00050

Cl28 moved by 0.00333 0.00541 0.01359; energy -139168.397495
Cl1 0.00055 0.00051 0.00142
Cl2 -0.00003 0.00039 0.00096
Cl3 0.00029 -0.00005 0.00083
Cl4 0.00065 0.00058 0.00070
Cl5 0.00031 0.00043 0.00085
Cl6 0.00007 0.00014 0.00069
Cl7 0.00085 -0.00034 0.00169
Cl8 0.00004 0.00026 0.00108
Cl9 0.00004 -0.00025 0.00085
Cl10 0.00027 -0.00037 0.00103
Cl11 0.00004 0.00007 0.00006
Cl12 0.00014 0.00005 0.00070
Cl13 -0.00371 0.00070 0.00201
Cl14 0.00436 0.00357 0.00042
Cl15 0.00010 -0.00005 -0.00039
Cl16 -0.00024 -0.00013 0.00103
Cl17 0.00374 -0.00019 0.00006
Cl18 -0.00074 -0.00289 0.00256
Cl19 -0.00004 0.00003 0.00025
Cl20 0.00156 -0.00003 -0.00280
Cl21 0.00010 -0.00011 0.00028
Cl22 0.00008 0.00020 -0.00019
Cl23 -0.00002 -0.00060 0.00100
Cl24 0.00017 0.00033 -0.00092
Cl25 -0.00670 0.00008 0.00116
Cl26 0.00343 -0.00151 0.00292
Cl27 -0.00039 0.00024 -0.00057
Cl28 -0.00636 -0.00963 -0.06679
Cl29 0.00176 0.00354 0.00400
Cl30 0.00003 0.00042 -0.00058
Cl31 -0.00277 -0.00340 -0.00126
Cl32 -0.00031 -0.00039 0.00470
Cl33 0.00005 0.00004 -0.00077
Cl34 -0.00012 -0.00013 -0.00076
Cl35 0.00012 0.00017 -0.00089
Cl36 -0.00041 -0.00008 0.00013
Rb1 -0.00028 0.00069 -0.00076
Rb2 -0.00028 -0.00024 -0.00235
Rb3 0.00276 0.00124 0.00256
Rb4 -0.00036 0.00112 0.00108
Tl1 0.00021 0.00020 -0.00155
Tl2 -0.00038 -0.00003 -0.00093
Tl3 -0.00006 0.00061 -0.00145
Tl4 -0.00037 -0.00073 0.00118
V1 -0.00067 -0.00069 -0.00179
V2 -0.00031 -0.00011 -0.00120
V3 -0.00137 -0.00034 -0.00247
V4 -0.00061 0.00040 -0.00173
V5 -0.00034 -0.00019 0.00051
V6 0.00003 0.00072 0.00050
V7 -0.00024 -0.00053 -0.00177
V8 -0.00016 -0.00050 0.00141
V9 -0.00218 0.00243 0.04266
V10 0.00029 -0.00003 0.00090
V11 0.00651 0.00508 0.00917
V12 0.00008 -0.00007 -0.00005
K1 -0.00051 -0.00050 -0.00061
K2 0.00079 -0.00022 0.00169
K3 0.00003 0.00104 -0.00010
K4 0.00047 -0.00101 -0.00036

Cl28 moved by -0.00333 -0.00541 -0.01359; energy -139168.397501
Cl1 0.00017 -0.00049 -0.00066
Cl2 0.00008 -0.00012 -0.00026
Cl3 0.00020 0.00004 0.00003
Cl4 0.00002 0.00004 -0.00064
Cl5 0.00006 -0.00008 -0.00021
Cl6 0.00013 -0.00021 0.00008
Cl7 0.00003 -0.00002 -0.00012
Cl8 0.00009 -0.00040 -0.00045
Cl9 -0.00007 0.00014 0.00033
Cl10 0.00022 0.00031 0.00020
Cl11 0.00018 0.00022 0.00005
Cl12 0.00006 0.00049 -0.00004
Cl13 0.00307 -0.00113 -0.00208
Cl14 -0.00450 -0.00406 -0.00107
Cl15 0.00010 0.00036 0.00003
Cl16 -0.00022 -0.00073 -0.00035
Cl17 -0.00410 0.00057 -0.00076
Cl18 0.00100 0.00272 -0.00233
Cl19 -0.00024 -0.00101 -0.00009
Cl20 -0.00174 -0.00031 0.00162
Cl21 -0.00005 0.00028 0.00017
Cl22 0.00003 -0.00007 -0.00022
Cl23 0.00020 0.00011 0.00020
Cl24 0.00003 -0.00022 0.00007
Cl25 0.00613 0.00027 -0.00186
Cl26 -0.00327 0.00141 -0.00326
Cl27 -0.00021 -0.00050 -0.00023
Cl28 0.00616 0.00951 0.06859
Cl29 -0.00177 -0.00319 -0.00447
Cl30 -0.00007 -0.00036 -0.00001
Cl31 0.00256 0.00281 0.00063
Cl32 -0.00004 0.00033 -0.00423
Cl33 0.00017 -0.00021 -0.00022
Cl34 -0.00018 -0.00018 -0.00015
Cl35 0.00004 -0.00026 -0.00048
Cl36 -0.00044 -0.00022 0.00004
Rb1 -0.00034 -0.00086 0.00005
Rb2 0.00041 0.00017 0.00257
Rb3 -0.00252 -0.00161 -0.00140
Rb4 -0.00010 -0.00110 -0.00126
Tl1 0.00015 0.00060 0.00123
Tl2 -0.00026 -0.00018 -0.00011
Tl3 -0.00046 -0.00005 0.00002
Tl4 -0.00007 0.00080 -0.00046
V1 0.00005 0.00002 0.00062
V2 -0.00001 -0.00034 -0.00033
V3 0.00148 0.00031 0.00176
V4 0.00021 -0.00072 -0.00009
V5 0.00114 0.00097 0.00043
V6 -0.00033 -0.00052 -0.00048
V7 0.00001 0.00097 0.00039
V8 -0.00004 -0.00009 0.00028
V9 0.00336 -0.00223 -0.04457
V10 0.00003 0.00056 0.00043
V11 -0.00638 -0.00492 -0.00728
V12 0.00007 0.00017 0.00014
K1 0.00012 0.00091 -0.00013
K2 -0.00036 0.00092 -0.00068
K3 0.00029 -0.00005 0.00007
K4 -0.00035 0.00038 0.00092

Cl29 moved by 0.01500 -0.00002 -0.00004; energy -139168.397677
Cl1 -0.00006 0.00052 0.00228
Cl2 0.00050 0.00008 0.00051
Cl3 0.00020 0.00021 0.00057
Cl4 0.00560 -0.00103 0.00343
Cl5 0.00052 0.00041 0.00047
Cl6 -0.00014 -0.00017 0.00027
Cl7 0.00036 -0.00162 0.00295
Cl8 0.00014 -0.00003 0.00072
Cl9 0.00003 -0.00019 0.00050
Cl10 0.00036 0.00012 0.00048
Cl11 0.00005 0.00029 -0.00004
Cl12 0.00011 0.00024 0.00033
Cl13 -0.00031 -0.00028 0.00002
Cl14 -0.00001 -0.00007 0.00002
Cl15 0.00011 0.00020 -0.00024
Cl16 -0.00022 -0.00040 0.00048
Cl17 0.00018 0.00013 -0.00003
Cl18 0.00007 -0.00016 0.00022
Cl19 -0.00004 -0.00046 0.00023
Cl20 0.00039 0.00000 -0.00043
Cl21 0.00003 0.00003 0.00027
Cl22 -0.00001 0.00016 -0.00020
Cl23 0.00000 -0.00029 0.00056
Cl24 -0.00040 0.00052 -0.00138
Cl25 0.00473 0.00337 0.00121
Cl26 -0.00085 -0.00569 -0.00040
Cl27 0.00186 -0.00393 0.00034
Cl28 -0.00034 0.00068 0.00097
Cl29 -0.04245 -0.00540 -0.01803
Cl30 0.00061 0.00046 -0.00053
Cl31 -0.00018 0.00216 0.00021
Cl32 -0.00095 0.00490 -0.00501
Cl33 0.00017 0.00023 -0.00053
Cl34 -0.00003 -0.00045 -0.00051
Cl35 0.00022 0.00001 -0.00058
Cl36 -0.00004 -0.00010 0.00001
Rb1 0.00005 -0.00032 -0.00021
Rb2 0.00009 -0.00020 -0.00030
Rb3 0.00160 -0.00040 -0.00007
Rb4 -0.00063 0.00057 -0.00108
Tl1 0.00056 0.00057 0.00005
Tl2 -0.00058 0.00009 -0.00080
Tl3 -0.00034 0.00026 -0.00074
Tl4 -0.00013 -0.00008 0.00021
V1 -0.00083 -0.00059 -0.00208
V2 -0.00007 -0.00029 -0.00074
V3 0.01614 -0.00963 0.01184
V4 -0.00014 -0.00024 -0.00095
V5 0.00013 0.00034 0.00024
V6 -0.00015 0.00017 0.00015
V7 -0.00034 0.00021 -0.00087
V8 -0.00011 -0.00065 0.00108
V9 0.01418 0.01301 0.00200
V10 -0.00058 -0.00002 0.00057
V11 -0.00050 -0.00069 -0.00042
V12 -0.00001 0.00041 0.00056
K1 0.00192 0.00209 0.00080
K2 0.00043 0.00011 0.00034
K3 -0.00063 0.00067 0.00041
K4 -0.00033 0.00010 0.00087

Cl29 moved by -0.01500 0.00002 0.00004; energy -139168.397677
Cl1 0.00080 -0.00049 -0.00148
Cl2 -0.00045 0.00019 0.00018
Cl3 0.00029 -0.00023 0.00028
Cl4 -0.00505 0.00170 -0.00348
Cl5 -0.00015 -0.00007 0.00017
Cl6 0.00034 0.00010 0.00050
Cl7 0.00054 0.00126 -0.00138
Cl8 -0.00001 -0.00011 -0.00009
Cl9 -0.00005 0.00008 0.00068
Cl10 0.00013 -0.00018 0.00074
Cl11 0.00018 0.00001 0.00015
Cl12 0.00008 0.00030 0.00033
Cl13 -0.00027 -0.00015 -0.00009
Cl14 -0.00022 -0.00051 -0.00067
Cl15 0.00009 0.00011 -0.00012
Cl16 -0.00024 -0.00046 0.00021
Cl17 -0.00060 0.00026 -0.00065
Cl18 0.00021 0.00003 0.00000
Cl19 -0.00025 -0.00051 -0.00006
Cl20 -0.00056 -0.00033 -0.00072
Cl21 0.00002 0.00014 0.00018
Cl22 0.00012 -0.00003 -0.00020
Cl23 0.00019 -0.00020 0.00064
Cl24 0.00061 -0.00041 0.00051
Cl25 -0.00520 -0.00293 -0.00190
Cl26 0.00107 0.00556 0.00009
Cl27 -0.00244 0.00360 -0.00113
Cl28 0.00039 -0.00070 -0.00252
Cl29 0.04244 0.00500 0.01811
Cl30 -0.00066 -0.00040 -0.00005
Cl31 -0.00001 -0.00270 -0.00093
Cl32 0.00055 -0.00496 0.00554
Cl33 0.00006 -0.00039 -0.00046
Cl34 -0.00027 0.00013 -0.00040
Cl35 -0.00006 -0.00010 -0.00078
Cl36 -0.00080 -0.00021 0.00016
Rb1 -0.00067 0.00016 -0.00050
Rb2 0.00003 0.00012 0.00051
Rb3 -0.00135 0.00010 0.00132
Rb4 0.00018 -0.00055 0.00087
Tl1 -0.00020 0.00023 -0.00038
Tl2 -0.00005 -0.00030 -0.00024
Tl3 -0.00019 0.00029 -0.00070
Tl4 -0.00032 0.00016 0.00050
V1 0.00020 -0.00008 0.00093
V2 -0.00025 -0.00016 -0.00079
V3 -0.01616 0.00994 -0.01300
V4 -0.00027 -0.00007 -0.00087
V5 0.00068 0.00043 0.00068
V6 -0.00015 0.00004 -0.00014
V7 0.00010 0.00023 -0.00050
V8 -0.00009 0.00007 0.00060
V9 -0.01328 -0.01248 -0.00049
V10 0.00091 0.00055 0.00076
V11 0.00071 0.00087 0.00228
V12 0.00016 -0.00030 -0.00045
K1 -0.00237 -0.00182 -0.00158
K2 0.00000 0.00056 0.00065
K3 0.00094 0.00031 -0.00043
K4 0.00057 -0.00075 -0.00037

Cl29 moved by 0.00473 0.01423 -0.00001; energy -139168.397287
Cl1 0.00109 -0.00200 0.00257
Cl2 0.00031 -0.00010 0.00027
Cl3 0.00028 0.00053 0.00086
Cl4 0.00160 -0.00187 0.00150
Cl5 0.00026 -0.00001 0.00057
Cl6 -0.00014 0.00082 0.00100
Cl7 -0.00093 -0.00110 -0.00062
Cl8 0.00013 -0.00012 0.00046
Cl9 -0.00018 0.00049 0.00067
Cl10 0.00044 0.00060 0.00030
Cl11 0.00018 0.00095 0.00003
Cl12 0.00012 0.00040 0.00045
Cl13 -0.00037 -0.00024 0.00025
Cl14 0.00012 0.00019 0.00012
Cl15 0.00028 0.00002 -0.00048
Cl16 -0.00024 -0.00054 0.00065
Cl17 0.00011 -0.00008 0.00014
Cl18 0.00001 -0.00037 0.00014
Cl19 -0.00008 -0.00027 0.00001
Cl20 0.00020 0.00022 -0.00009
Cl21 -0.00016 0.00021 -0.00005
Cl22 0.00003 0.00055 -0.00077
Cl23 0.00008 -0.00012 0.00020
Cl24 0.00076 0.00198 -0.00466
Cl25 0.00352 -0.00006 0.00070
Cl26 -0.00466 0.00780 -0.00173
Cl27 -0.00373 0.00357 -0.00145
Cl28 0.00065 0.00089 0.00286
Cl29 -0.01899 -0.09399 0.01465
Cl30 0.00059 0.00006 -0.00072
Cl31 0.00218 0.00302 0.00101
Cl32 0.00212 0.00588 -0.00778
Cl33 0.00006 0.00061 -0.00071
Cl34 -0.00036 0.00102 -0.00055
Cl35 0.00013 0.00019 -0.00114
Cl36 -0.00016 0.00026 0.00023
Rb1 -0.00020 -0.00151 0.00021
Rb2 0.00005 -0.00001 -0.00051
Rb3 -0.00014 0.00192 0.00119
Rb4 0.00019 0.00099 0.00037
Tl1 0.00038 0.00054 0.00088
Tl2 -0.00026 -0.00037 0.00000
Tl3 -0.00015 0.00029 -0.00105
Tl4 -0.00023 -0.00137 0.00078
V1 -0.00046 0.00052 -0.00086
V2 -0.00027 -0.00121 -0.00106
V3 -0.00448 0.02384 -0.01488
V4 -0.00017 -0.00051 -0.00084
V5 0.00018 0.00024 -0.00011
V6 -0.00017 0.00033 0.00136
V7 -0.00019 0.00034 -0.00089
V8 -0.00073 -0.00087 0.00155
V9 0.01796 0.04563 0.00373
V10 0.00089 -0.00065 0.00093
V11 -0.00132 -0.00028 -0.00069
V12 0.00026 -0.00141 -0.00031
K1 0.00191 0.00324 0.00085
K2 0.00044 -0.00051 0.00012
K3 0.00013 0.00016 0.00053
K4 0.00111 0.00123 -0.00017

Cl29 moved by -0.00473 -0.01423 0.00001; energy -139168.397299
Cl1 -0.00036 0.00204 -0.00177
Cl2 -0.00026 0.00037 0.00043
Cl3 0.00021 -0.00056 -0.00001
Cl4 -0.00089 0.00250 -0.00143
Cl5 0.00011 0.00037 0.00008
Cl6 0.00034 -0.00090 -0.00024
Cl7 0.00182 0.00071 0.00221
Cl8 0.00001 -0.00003 0.00017
Cl9 0.00016 -0.00060 0.00051
Cl10 0.00005 -0.00066 0.00092
Cl11 0.00005 -0.00066 0.00008
Cl12 0.00007 0.00014 0.00021
Cl13 -0.00021 -0.00019 -0.00033
Cl14 -0.00035 -0.00077 -0.00077
Cl15 -0.00008 0.00029 0.00012
Cl16 -0.00021 -0.00032 0.00003
Cl17 -0.00053 0.00047 -0.00083
Cl18 0.00026 0.00024 0.00008
Cl19 -0.00020 -0.00071 0.00015
Cl20 -0.00037 -0.00056 -0.00106
Cl21 0.00021 -0.00004 0.00051
Cl22 0.00008 -0.00042 0.00037
Cl23 0.00010 -0.00036 0.00100
Cl24 -0.00057 -0.00190 0.00390
Cl25 -0.00411 0.00037 -0.00143
Cl26 0.00476 -0.00780 0.00140
Cl27 0.00321 -0.00388 0.00067
Cl28 -0.00060 -0.00093 -0.00438
Cl29 0.01781 0.09090 -0.01500
Cl30 -0.00064 0.00001 0.00014
Cl31 -0.00232 -0.00352 -0.00171
Cl32 -0.00244 -0.00586 0.00818
Cl33 0.00017 -0.00077 -0.00027
Cl34 0.00005 -0.00134 -0.00036
Cl35 0.00003 -0.00028 -0.00022
Cl36 -0.00069 -0.00057 -0.00006
Rb1 -0.00042 0.00135 -0.00091
Rb2 0.00008 -0.00007 0.00072
Rb3 0.00047 -0.00229 -0.00004
Rb4 -0.00064 -0.00099 -0.00056
Tl1 -0.00002 0.00026 -0.00121
Tl2 -0.00037 0.00017 -0.00105
Tl3 -0.00037 0.00027 -0.00038
Tl4 -0.00022 0.00146 -0.00007
V1 -0.00016 -0.00119 -0.00032
V2 -0.00005 0.00076 -0.00046
V3 0.00426 -0.02372 0.01374
V4 -0.00024 0.00020 -0.00097
V5 0.00063 0.00054 0.00103
V6 -0.00012 -0.00013 -0.00136
V7 -0.00004 0.00010 -0.00049
V8 0.00054 0.00029 0.00013
V9 -0.01553 -0.04200 -0.00175
V10 -0.00058 0.00118 0.00040
V11 0.00151 0.00048 0.00256
V12 -0.00012 0.00152 0.00042
K1 -0.00256 -0.00319 -0.00174
K2 0.00000 0.00119 0.00087
K3 0.00017 0.00084 -0.00055
K4 -0.00097 -0.00188 0.00073

Cl29 moved by 0.00333 0.00541 0.01359; energy -139168.397585
Cl1 0.00259 -0.00054 0.00682
Cl2 0.00038 0.00004 0.00076
Cl3 0.00029 0.00037 0.00073
Cl4 0.00381 -0.00047 0.00069
Cl5 0.00057 0.00053 0.00078
Cl6 -0.00014 0.00085 0.00055
Cl7 0.00181 -0.00261 0.00224
Cl8 0.00029 -0.00007 0.00112
Cl9 -0.00012 0.00002 0.00044
Cl10 0.00026 -0.00009 0.00064
Cl11 0.00015 0.00054 -0.00031
Cl12 0.00013 0.00027 0.00060
Cl13 -0.00040 0.00012 0.00066
Cl14 0.00014 0.00020 0.00023
Cl15 0.00000 0.00000 0.00016
Cl16 -0.00036 -0.00031 0.00097
Cl17 0.00002 0.00029 0.00028
Cl18 0.00015 -0.00022 0.00059
Cl19 -0.00003 -0.00036 0.00051
Cl20 0.00024 0.00024 -0.00033
Cl21 0.00015 -0.00010 0.00056
Cl22 0.00000 -0.00018 0.00022
Cl23 0.00004 -0.00038 0.00087
Cl24 -0.00090 -0.00220 0.00198
Cl25 0.00326 0.00099 -0.00036
Cl26 -0.00277 0.00294 -0.00366
Cl27 -0.00041 -0.00068 -0.00132
Cl28 0.00203 0.00405 0.00321
Cl29 -0.02766 -0.01661 -0.04677
Cl30 0.00012 -0.00021 -0.00071
Cl31 0.00130 0.00242 -0.00109
Cl32 -0.00262 -0.00411 -0.00053
Cl33 0.00008 0.00014 -0.00071
Cl34 -0.00019 0.00017 -0.00070
Cl35 0.00004 -0.00008 -0.00058
Cl36 -0.00016 0.00011 -0.00022
Rb1 -0.00024 -0.00033 0.00027
Rb2 0.00000 -0.00050 -0.00103
Rb3 -0.00006 0.00091 0.00186
Rb4 -0.00101 0.00099 -0.00108
Tl1 0.00059 0.00094 -0.00107
Tl2 -0.00049 0.00029 -0.00122
Tl3 -0.00016 0.00005 -0.00131
Tl4 -0.00035 -0.00017 0.00045
V1 -0.00189 -0.00018 -0.00170
V2 -0.00025 -0.00072 -0.00079
V3 0.01108 -0.00875 0.02387
V4 -0.00031 -0.00016 -0.00142
V5 0.00016 -0.00003 -0.00043
V6 -0.00021 0.00021 -0.00074
V7 -0.00033 -0.00005 -0.00158
V8 0.00039 -0.00009 0.00086
V9 0.00939 0.02031 0.01046
V10 0.00017 0.00011 0.00098
V11 -0.00145 -0.00070 0.00011
V12 0.00026 -0.00047 0.00088
K1 0.00196 0.00284 0.00183
K2 0.00048 -0.00036 0.00012
K3 -0.00010 0.00065 0.00092
K4 0.00027 0.00007 0.00145

Cl29 moved by -0.00333 -0.00541 -0.01359; energy -139168.397587
Cl1 -0.00194 0.00059 -0.00623
Cl2 -0.00034 0.00022 -0.00006
Cl3 0.00020 -0.00039 0.00012
Cl4 -0.00314 0.00110 -0.00063
Cl5 -0.00020 -0.00019 -0.00014
Cl6 0.00035 -0.00092 0.00022
Cl7 -0.00094 0.00227 -0.00067
Cl8 -0.00016 -0.00007 -0.00049
Cl9 0.00009 -0.00012 0.00074
Cl10 0.00022 0.00003 0.00059
Cl11 0.00008 -0.00025 0.00042
Cl12 0.00007 0.00027 0.00006
Cl13 -0.00017 -0.00055 -0.00073
Cl14 -0.00037 -0.00077 -0.00089
Cl15 0.00020 0.00030 -0.00052
Cl16 -0.00010 -0.00055 -0.00028
Cl17 -0.00043 0.00010 -0.00096
Cl18 0.00013 0.00009 -0.00037
Cl19 -0.00026 -0.00062 -0.00034
Cl20 -0.00041 -0.00057 -0.00083
Cl21 -0.00011 0.00027 -0.00011
Cl22 0.00011 0.00030 -0.00063
Cl23 0.00015 -0.00011 0.00033
Cl24 0.00108 0.00226 -0.00281
Cl25 -0.00383 -0.00065 -0.00038
Cl26 0.00298 -0.00315 0.00335
Cl27 -0.00021 0.00045 0.00051
Cl28 -0.00192 -0.00394 -0.00465
Cl29 0.02796 0.01543 0.04713
Cl30 -0.00016 0.00028 0.00012
Cl31 -0.00146 -0.00295 0.00034
Cl32 0.00223 0.00398 0.00112
Cl33 0.00015 -0.00030 -0.00028
Cl34 -0.00011 -0.00048 -0.00021
Cl35 0.00012 -0.00001 -0.00078
Cl36 -0.00068 -0.00042 0.00040
Rb1 -0.00038 0.00017 -0.00098
Rb2 0.00013 0.00043 0.00124
Rb3 0.00032 -0.00122 -0.00064
Rb4 0.00055 -0.00096 0.00088
Tl1 -0.00024 -0.00015 0.00074
Tl2 -0.00014 -0.00050 0.00018
Tl3 -0.00036 0.00051 -0.00013
Tl4 -0.00010 0.00024 0.00026
V1 0.00129 -0.00050 0.00052
V2 -0.00007 0.00028 -0.00074
V3 -0.01145 0.00947 -0.02529
V4 -0.00010 -0.00015 -0.00040
V5 0.00064 0.00080 0.00136
V6 -0.00009 -0.00001 0.00075
V7 0.00010 0.00049 0.00020
V8 -0.00058 -0.00050 0.00083
V9 -0.00818 -0.01931 -0.00900
V10 0.00015 0.00042 0.00036
V11 0.00163 0.00089 0.00177
V12 -0.00012 0.00057 -0.00078
K1 -0.00250 -0.00266 -0.00261
K2 -0.00004 0.00103 0.00087
K3 0.00041 0.00034 -0.00094
K4 -0.00011 -0.00071 -0.00090

Cl30 moved by 0.01500 -0.00002 -0.00004; energy -139168.397657
Cl1 0.00037 0.00004 0.00031
Cl2 0.00003 0.00009 0.00037
Cl3 0.00023 -0.00005 0.00049
Cl4 -0.00022 0.00080 -0.00093
Cl5 0.00014 0.00010 0.00043
Cl6 0.00038 -0.00007 0.00074
Cl7 0.00040 -0.00010 0.00076
Cl8 -0.00002 -0.00011 0.00026
Cl9 0.00006 0.00014 0.00095
Cl10 0.00032 0.00002 0.00072
Cl11 0.00057 0.00031 0.00012
Cl12 0.00010 0.00031 0.00043
Cl13 -0.00034 0.00001 0.00017
Cl14 -0.00005 -0.00036 -0.00042
Cl15 -0.00043 0.00076 0.00148
Cl16 -0.00023 -0.00046 0.00034
Cl17 -0.00045 0.00009 -0.00040
Cl18 0.00047 0.00012 0.00021
Cl19 -0.00002 -0.00034 -0.00003
Cl20 -0.00016 -0.00005 -0.00068
Cl21 0.00047 0.00008 0.00035
Cl22 -0.00004 -0.00132 0.00188
Cl23 0.00015 -0.00017 0.00096
Cl24 0.00563 -0.00144 0.00332
Cl25 0.00152 -0.00297 0.00016
Cl26 0.00017 0.00023 -0.00022
Cl27 0.00494 0.00313 0.00113
Cl28 0.00042 0.00001 -0.00081
Cl29 0.00064 0.00066 -0.00037
Cl30 -0.04507 -0.01036 -0.02061
Cl31 0.00004 -0.00056 -0.00043
Cl32 -0.00005 0.00003 0.00034
Cl33 -0.00069 -0.00617 -0.00052
Cl34 -0.00015 0.00234 0.00007
Cl35 -0.00068 0.00429 -0.00541
Cl36 -0.00087 0.00061 0.00198
Rb1 -0.00009 -0.00031 -0.00048
Rb2 0.00001 -0.00001 0.00010
Rb3 0.00335 0.00413 0.00262
Rb4 0.00076 0.00013 -0.00041
Tl1 -0.00007 0.00055 -0.00039
Tl2 0.00003 0.00002 -0.00032
Tl3 -0.00020 0.00007 -0.00119
Tl4 -0.00135 0.00030 0.00096
V1 -0.00032 -0.00026 -0.00042
V2 -0.00040 -0.00029 -0.00094
V3 0.00003 -0.00035 -0.00010
V4 -0.00041 -0.00019 -0.00105
V5 0.00050 0.00031 0.00046
V6 -0.00055 -0.00019 -0.00144
V7 -0.00006 0.00014 -0.00072
V8 0.01576 -0.01011 0.01336
V9 -0.00032 -0.00025 0.00061
V10 0.01522 0.01579 0.00231
V11 0.00002 0.00043 0.00137
V12 -0.00053 -0.00072 -0.00127
K1 0.00049 0.00037 -0.00008
K2 0.00058 0.00011 0.00061
K3 0.00020 0.00038 -0.00009
K4 -0.00031 0.00024 -0.00064

Cl30 moved by -0.01500 0.00002 0.00004; energy -139168.397657
Cl1 0.00034 -0.00002 0.00045
Cl2 0.00002 0.00017 0.00033
Cl3 0.00026 0.00003 0.00037
Cl4 0.00090 -0.00020 0.00100
Cl5 0.00022 0.00024 0.00021
Cl6 -0.00018 0.00000 0.00003
Cl7 0.00048 -0.00027 0.00081
Cl8 0.00015 -0.00003 0.00036
Cl9 -0.00008 -0.00025 0.00023
Cl10 0.00016 -0.00007 0.00050
Cl11 -0.00035 -0.00001 -0.00001
Cl12 0.00010 0.00024 0.00023
Cl13 -0.00024 -0.00044 -0.00024
Cl14 -0.00019 -0.00021 -0.00023
Cl15 0.00062 -0.00046 -0.00187
Cl16 -0.00022 -0.00040 0.00035
Cl17 0.00004 0.00030 -0.00028
Cl18 -0.00020 -0.00025 0.00002
Cl19 -0.00026 -0.00064 0.00019
Cl20 -0.00001 -0.00028 -0.00048
Cl21 -0.00042 0.00009 0.00011
Cl22 0.00013 0.00144 -0.00228
Cl23 0.00003 -0.00031 0.00024
Cl24 -0.00530 0.00149 -0.00406
Cl25 -0.00214 0.00338 -0.00090
Cl26 0.00002 -0.00036 -0.00009
Cl27 -0.00568 -0.00349 -0.00197
Cl28 -0.00036 -0.00002 -0.00072
Cl29 -0.00062 -0.00023 -0.00001
Cl30 0.04513 0.01125 0.01951
Cl31 -0.00022 0.00002 -0.00029
Cl32 -0.00032 -0.00010 0.00018
Cl33 0.00088 0.00602 -0.00046
Cl34 -0.00014 -0.00266 -0.00097
Cl35 0.00087 -0.00439 0.00404
Cl36 0.00004 -0.00090 -0.00179
Rb1 -0.00053 0.00014 -0.00024
Rb2 0.00011 -0.00006 0.00011
Rb3 -0.00296 -0.00431 -0.00142
Rb4 -0.00138 -0.00007 0.00032
Tl1 0.00043 0.00024 0.00007
Tl2 -0.00066 -0.00023 -0.00071
Tl3 -0.00032 0.00049 -0.00024
Tl4 0.00091 -0.00021 -0.00025
V1 -0.00030 -0.00041 -0.00074
V2 0.00008 -0.00016 -0.00059
V3 0.00008 0.00032 -0.00060
V4 0.00000 -0.00012 -0.00077
V5 0.00031 0.00046 0.00046
V6 0.00028 0.00040 0.00144
V7 -0.00018 0.00030 -0.00065
V8 -0.01585 0.00921 -0.01125
V9 0.00108 0.00028 0.00081
V10 -0.01504 -0.01584 -0.00108
V11 0.00017 -0.00024 0.00049
V12 0.00066 0.00083 0.00138
K1 -0.00082 0.00000 -0.00072
K2 -0.00014 0.00055 0.00039
K3 0.00012 0.00061 0.00007
K4 0.00044 -0.00087 0.00121

Cl30 moved by 0.00473 0.01423 -0.00001; energy -139168.397220
Cl1 0.00055 -0.00014 0.00004
Cl2 -0.00017 0.00025 0.00003
Cl3 0.00020 0.00000 0.00070
Cl4 0.00106 0.00233 -0.00454
Cl5 0.00007 -0.00014 0.00033
Cl6 0.00037 -0.00032 0.00089
Cl7 0.00043 0.00032 0.00020
Cl8 0.00007 0.00006 -0.00011
Cl9 0.00012 0.00025 0.00114
Cl10 0.00034 0.00015 0.00064
Cl11 0.00038 0.00035 0.00046
Cl12 0.00008 0.00019 0.00064
Cl13 -0.00032 0.00036 0.00055
Cl14 -0.00024 0.00035 -0.00029
Cl15 0.00076 -0.00164 0.00185
Cl16 -0.00021 -0.00031 0.00045
Cl17 -0.00036 0.00088 0.00012
Cl18 0.00018 -0.00027 0.00039
Cl19 -0.00001 0.00022 -0.00036
Cl20 -0.00004 0.00075 -0.00059
Cl21 0.00024 -0.00014 0.00019
Cl22 -0.00127 -0.00085 -0.00165
Cl23 0.00015 -0.00030 0.00074
Cl24 0.00130 -0.00213 0.00110
Cl25 -0.00347 0.00350 -0.00115
Cl26 0.00010 0.00064 -0.00043
Cl27 0.00353 -0.00039 0.00064
Cl28 0.00046 0.00044 -0.00062
Cl29 0.00062 0.00024 -0.00056
Cl30 -0.02397 -0.10023 0.01127
Cl31 -0.00026 0.00093 -0.00046
Cl32 -0.00014 0.00021 -0.00023
Cl33 -0.00476 0.00819 -0.00204
Cl34 0.00221 0.00316 0.00090
Cl35 0.00203 0.00515 -0.00779
Cl36 0.00033 0.00085 0.00402
Rb1 -0.00009 -0.00095 -0.00077
Rb2 0.00009 -0.00003 -0.00013
Rb3 0.00523 0.00730 0.00369
Rb4 0.00081 0.00151 -0.00067
Tl1 0.00024 0.00013 0.00041
Tl2 -0.00014 0.00002 0.00045
Tl3 -0.00020 0.00035 -0.00145
Tl4 -0.00016 -0.00042 0.00119
V1 -0.00032 -0.00009 0.00087
V2 -0.00037 -0.00032 -0.00135
V3 -0.00064 -0.00058 0.00037
V4 -0.00029 -0.00004 -0.00116
V5 0.00037 -0.00063 0.00018
V6 -0.00021 0.00094 -0.00026
V7 -0.00004 -0.00016 -0.00060
V8 -0.00427 0.02309 -0.01365
V9 0.00104 -0.00088 0.00101
V10 0.01916 0.04806 0.00401
V11 0.00019 -0.00138 0.00053
V12 -0.00129 -0.00022 -0.00154
K1 -0.00048 0.00228 0.00029
K2 0.00032 -0.00109 0.00104
K3 0.00010 -0.00050 0.00021
K4 0.00054 0.00065 0.00083

Cl30 moved by -0.00473 -0.01423 0.00001; energy -139168.397200
Cl1 0.00017 0.00016 0.00072
Cl2 0.00022 0.00002 0.00066
Cl3 0.00029 -0.00002 0.00016
Cl4 -0.00037 -0.00168 0.00450
Cl5 0.00030 0.00049 0.00031
Cl6 -0.00016 0.00025 -0.00012
Cl7 0.00046 -0.00068 0.00137
Cl8 0.00007 -0.00020 0.00074
Cl9 -0.00014 -0.00035 0.00003
Cl10 0.00015 -0.00020 0.00057
Cl11 -0.00016 -0.00005 -0.00035
Cl12 0.00012 0.00036 0.00002
Cl13 -0.00026 -0.00079 -0.00061
Cl14 0.00001 -0.00092 -0.00036
Cl15 -0.00057 0.00192 -0.00225
Cl16 -0.00025 -0.00055 0.00024
Cl17 -0.00005 -0.00049 -0.00080
Cl18 0.00010 0.00013 -0.00017
Cl19 -0.00027 -0.00119 0.00052
Cl20 -0.00014 -0.00107 -0.00056
Cl21 -0.00020 0.00031 0.00026
Cl22 0.00137 0.00100 0.00122
Cl23 0.00003 -0.00019 0.00045
Cl24 -0.00113 0.00223 -0.00196
Cl25 0.00280 -0.00310 0.00040
Cl26 0.00009 -0.00077 0.00012
Cl27 -0.00413 0.00017 -0.00143
Cl28 -0.00039 -0.00045 -0.00091
Cl29 -0.00060 0.00018 0.00018
Cl30 0.02518 0.10396 -0.01187
Cl31 0.00009 -0.00147 -0.00026
Cl32 -0.00023 -0.00028 0.00075
Cl33 0.00508 -0.00848 0.00107
Cl34 -0.00256 -0.00352 -0.00183
Cl35 -0.00190 -0.00531 0.00654
Cl36 -0.00117 -0.00113 -0.00385
Rb1 -0.00054 0.00077 0.00006
Rb2 0.00003 -0.00005 0.00033
Rb3 -0.00453 -0.00713 -0.00231
Rb4 -0.00127 -0.00146 0.00047
Tl1 0.00012 0.00066 -0.00072
Tl2 -0.00049 -0.00024 -0.00148
Tl3 -0.00032 0.00022 0.00001
Tl4 -0.00027 0.00048 -0.00047
V1 -0.00029 -0.00057 -0.00202
V2 0.00005 -0.00014 -0.00018
V3 0.00074 0.00055 -0.00107
V4 -0.00011 -0.00028 -0.00066
V5 0.00043 0.00139 0.00073
V6 -0.00008 -0.00073 0.00028
V7 -0.00019 0.00060 -0.00078
V8 0.00439 -0.02383 0.01577
V9 -0.00027 0.00091 0.00042
V10 -0.02072 -0.05145 -0.00330
V11 0.00001 0.00156 0.00133
V12 0.00144 0.00031 0.00164
K1 0.00010 -0.00187 -0.00104
K2 0.00012 0.00175 -0.00005
K3 0.00021 0.00148 -0.00022
K4 -0.00041 -0.00127 -0.00026

Cl30 moved by 0.00333 0.00541 0.01359; energy -139168.397540
Cl1 0.00025 -0.00018 0.00065
Cl2 0.00017 -0.00004 0.00066
Cl3 0.00014 0.00036 0.00107
Cl4 -0.00063 -0.00211 0.00260
Cl5 0.00032 0.00017 0.00080
Cl6 0.00030 0.00005 0.00104
Cl7 0.00038 -0.00044 0.00120
Cl8 0.00002 -0.00021 0.00060
Cl9 0.00020 0.00033 0.00122
Cl10 0.00033 0.00010 0.00100
Cl11 0.00043 0.00049 0.00014
Cl12 0.00001 0.00039 0.00093
Cl13 -0.00028 0.00012 0.00033
Cl14 -0.00017 -0.00015 -0.00051
Cl15 0.00220 0.00000 0.00655
Cl16 -0.00023 -0.00041 0.00056
Cl17 -0.00035 0.00087 -0.00032
Cl18 0.00039 0.00022 0.00059
Cl19 -0.00021 -0.00047 0.00001
Cl20 -0.00005 0.00021 -0.00089
Cl21 0.00035 -0.00002 0.00061
Cl22 0.00152 -0.00241 0.00129
Cl23 0.00029 -0.00022 0.00135
Cl24 0.00369 -0.00086 0.00035
Cl25 -0.00039 -0.00038 -0.00119
Cl26 0.00007 0.00015 -0.00043
Cl27 0.00335 0.00079 -0.00041
Cl28 0.00036 0.00027 -0.00107
Cl29 0.00009 -0.00007 -0.00057
Cl30 -0.03238 -0.02192 -0.05003
Cl31 -0.00014 0.00004 -0.00059
Cl32 -0.00024 -0.00006 0.00036
Cl33 -0.00276 0.00328 -0.00403
Cl34 0.00135 0.00257 -0.00125
Cl35 -0.00220 -0.00372 -0.00155
Cl36 0.00209 0.00457 0.00479
Rb1 -0.00004 -0.00079 -0.00073
Rb2 0.00010 -0.00017 -0.00028
Rb3 0.00433 0.00570 0.00371
Rb4 -0.00079 0.00052 0.00142
Tl1 0.00000 0.00077 -0.00082
Tl2 0.00008 0.00043 -0.00138
Tl3 -0.00028 -0.00047 -0.00216
Tl4 -0.00059 0.00021 0.00165
V1 -0.00039 -0.00025 -0.00137
V2 -0.00037 -0.00059 -0.00157
V3 0.00057 0.00023 -0.00033
V4 -0.00042 -0.00042 -0.00176
V5 0.00035 -0.00009 0.00043
V6 -0.00159 0.00022 -0.00109
V7 -0.00020 0.00019 -0.00114
V8 0.01146 -0.01038 0.02619
V9 0.00036 -0.00009 0.00106
V10 0.01039 0.02279 0.01083
V11 0.00023 -0.00037 0.00170
V12 -0.00158 -0.00072 -0.00074
K1 0.00044 0.00081 0.00002
K2 0.00027 0.00010 0.00109
K3 0.00006 0.00036 0.00004
K4 -0.00072 0.00062 -0.00066

Cl30 moved by -0.00333 -0.00541 -0.01359; energy -139168.397548
Cl1 0.00046 0.00019 0.00012
Cl2 -0.00012 0.00031 0.00003
Cl3 0.00035 -0.00038 -0.00021
Cl4 0.00134 0.00277 -0.00257
Cl5 0.00005 0.00018 -0.00016
Cl6 -0.00010 -0.00012 -0.00027
Cl7 0.00050 0.00007 0.00037
Cl8 0.00012 0.00007 0.00003
Cl9 -0.00022 -0.00044 -0.00004
Cl10 0.00015 -0.00016 0.00022
Cl11 -0.00021 -0.00019 -0.00003
Cl12 0.00019 0.00015 -0.00026
Cl13 -0.00029 -0.00055 -0.00040
Cl14 -0.00006 -0.00042 -0.00014
Cl15 -0.00194 0.00028 -0.00673
Cl16 -0.00023 -0.00045 0.00012
Cl17 -0.00006 -0.00048 -0.00036
Cl18 -0.00011 -0.00035 -0.00037
Cl19 -0.00007 -0.00050 0.00015
Cl20 -0.00012 -0.00054 -0.00026
Cl21 -0.00030 0.00019 -0.00016
Cl22 -0.00141 0.00251 -0.00170
Cl23 -0.00010 -0.00027 -0.00015
Cl24 -0.00348 0.00094 -0.00121
Cl25 -0.00018 0.00069 0.00047
Cl26 0.00012 -0.00028 0.00012
Cl27 -0.00397 -0.00105 -0.00037
Cl28 -0.00030 -0.00028 -0.00046
Cl29 -0.00007 0.00049 0.00020
Cl30 0.03209 0.02361 0.04865
Cl31 -0.00003 -0.00058 -0.00013
Cl32 -0.00013 -0.00001 0.00017
Cl33 0.00296 -0.00336 0.00305
Cl34 -0.00167 -0.00291 0.00036
Cl35 0.00239 0.00369 0.00012
Cl36 -0.00301 -0.00504 -0.00475
Rb1 -0.00058 0.00063 0.00002
Rb2 0.00003 0.00009 0.00049
Rb3 -0.00380 -0.00574 -0.00250
Rb4 0.00029 -0.00049 -0.00160
Tl1 0.00036 0.00003 0.00050
Tl2 -0.00070 -0.00063 0.00034
Tl3 -0.00024 0.00102 0.00072
Tl4 0.00015 -0.00013 -0.00094
V1 -0.00022 -0.00042 0.00020
V2 0.00004 0.00014 0.00004
V3 -0.00047 -0.00026 -0.00038
V4 0.00001 0.00011 -0.00005
V5 0.00045 0.00086 0.00049
V6 0.00128 -0.00002 0.00111
V7 -0.00004 0.00024 -0.00023
V8 -0.01117 0.00901 -0.02376
V9 0.00039 0.00012 0.00036
V10 -0.01055 -0.02330 -0.00950
V11 -0.00003 0.00056 0.00018
V12 0.00174 0.00082 0.00083
K1 -0.00078 -0.00044 -0.00081
K2 0.00016 0.00056 -0.00010
K3 0.00025 0.00063 -0.00006
K4 0.00086 -0.00125 0.00122

Cl31 moved by 0.01500 -0.00002 -0.00004; energy -139168.397660
Cl1 0.00043 0.00023 0.00072
Cl2 0.00001 0.00017 0.00048
Cl3 0.00002 -0.00007 0.00051
Cl4 0.00085 0.00045 0.00011
Cl5 0.00027 0.00022 0.00044
Cl6 0.00022 0.00012 0.00032
Cl7 0.00076 -0.00026 0.00109
Cl8 0.00007 -0.00001 0.00036
Cl9 0.00042 -0.00013 0.00060
Cl10 -0.00004 0.00004 0.00043
Cl11 0.00197 0.00302 -0.00164
Cl12 0.00003 0.00017 0.00044
Cl13 0.00018 -0.00028 0.00019
Cl14 -0.00062 0.00052 0.00129
Cl15 0.00021 0.00005 -0.00019
Cl16 -0.00016 -0.00034 0.00074
Cl17 -0.00035 -0.00117 0.00181
Cl18 0.00012 0.00000 -0.00002
Cl19 0.00013 -0.00025 0.00036
Cl20 0.00531 -0.00125 0.00318
Cl21 -0.00002 0.00010 0.00028
Cl22 0.00004 0.00016 -0.00011
Cl23 0.00006 -0.00026 0.00096
Cl24 0.00005 0.00021 -0.00049
Cl25 -0.00117 -0.00686 -0.00057
Cl26 0.00537 0.00310 0.00149
Cl27 -0.00021 -0.00010 -0.00048
Cl28 -0.00078 0.00444 -0.00527
Cl29 -0.00007 0.00260 0.00040
Cl30 0.00011 -0.00020 -0.00029
Cl31 -0.04459 -0.00496 -0.02469
Cl32 -0.00060 0.00071 0.00207
Cl33 -0.00044 -0.00122 -0.00094
Cl34 0.00048 -0.00059 -0.00036
Cl35 0.00012 -0.00015 -0.00074
Cl36 -0.00025 -0.00032 0.00006
Rb1 0.00352 -0.00230 0.00490
Rb2 0.00032 0.00003 -0.00010
Rb3 -0.00070 -0.00003 0.00100
Rb4 0.00015 0.00018 -0.00015
Tl1 0.00024 0.00025 -0.00074
Tl2 -0.00040 -0.00003 -0.00060
Tl3 -0.00044 0.00044 -0.00090
Tl4 -0.00057 -0.00128 0.00005
V1 -0.00052 -0.00042 -0.00073
V2 -0.00018 -0.00021 -0.00033
V3 -0.00047 -0.00081 -0.00167
V4 0.00012 -0.00020 -0.00097
V5 -0.00009 -0.00001 -0.00107
V6 -0.00020 0.00005 -0.00014
V7 -0.00036 0.00015 -0.00091
V8 -0.00017 -0.00014 0.00102
V9 0.01653 0.01513 0.00274
V10 0.00016 0.00075 0.00078
V11 0.01535 -0.01044 0.01348
V12 -0.00075 0.00017 -0.00014
K1 -0.00021 -0.00007 -0.00041
K2 0.00041 0.00064 0.00135
K3 -0.00003 0.00052 0.00054
K4 0.00031 -0.00033 0.00044

Cl31 moved by -0.01500 0.00002 0.00004; energy -139168.397663
Cl1 0.00029 -0.00021 0.00004
Cl2 0.00003 0.00009 0.00022
Cl3 0.00046 0.00005 0.00034
Cl4 -0.00017 0.00016 -0.00006
Cl5 0.00010 0.00013 0.00019
Cl6 -0.00002 -0.00019 0.00044
Cl7 0.00013 -0.00011 0.00048
Cl8 0.00007 -0.00013 0.00026
Cl9 -0.00044 0.00002 0.00058
Cl10 0.00052 -0.00010 0.00079
Cl11 -0.00173 -0.00266 0.00171
Cl12 0.00017 0.00037 0.00023
Cl13 -0.00076 -0.00015 -0.00026
Cl14 0.00036 -0.00111 -0.00197
Cl15 -0.00001 0.00025 -0.00018
Cl16 -0.00030 -0.00052 -0.00005
Cl17 -0.00008 0.00154 -0.00249
Cl18 0.00015 -0.00013 0.00023
Cl19 -0.00041 -0.00072 -0.00019
Cl20 -0.00534 0.00087 -0.00422
Cl21 0.00007 0.00007 0.00018
Cl22 0.00007 -0.00003 -0.00029
Cl23 0.00012 -0.00023 0.00023
Cl24 0.00015 -0.00011 -0.00036
Cl25 0.00054 0.00718 -0.00015
Cl26 -0.00530 -0.00333 -0.00183
Cl27 -0.00039 -0.00015 -0.00032
Cl28 0.00088 -0.00446 0.00373
Cl29 0.00010 -0.00219 -0.00078
Cl30 -0.00015 0.00026 -0.00030
Cl31 0.04440 0.00536 0.02380
Cl32 0.00025 -0.00077 -0.00152
Cl33 0.00068 0.00103 -0.00006
Cl34 -0.00079 0.00029 -0.00055
Cl35 0.00004 0.00006 -0.00063
Cl36 -0.00059 0.00002 0.00011
Rb1 -0.00421 0.00223 -0.00580
Rb2 -0.00020 -0.00010 0.00031
Rb3 0.00103 -0.00031 0.00013
Rb4 -0.00061 -0.00017 -0.00004
Tl1 0.00011 0.00055 0.00041
Tl2 -0.00023 -0.00017 -0.00044
Tl3 -0.00009 0.00012 -0.00054
Tl4 0.00012 0.00135 0.00065
V1 -0.00009 -0.00024 -0.00043
V2 -0.00014 -0.00024 -0.00119
V3 0.00055 0.00079 0.00097
V4 -0.00052 -0.00011 -0.00085
V5 0.00091 0.00078 0.00198
V6 -0.00009 0.00015 0.00015
V7 0.00012 0.00029 -0.00046
V8 -0.00002 -0.00045 0.00067
V9 -0.01591 -0.01567 -0.00141
V10 0.00016 -0.00023 0.00055
V11 -0.01503 0.01031 -0.01116
V12 0.00090 -0.00007 0.00024
K1 -0.00018 0.00047 -0.00032
K2 -0.00002 0.00005 -0.00031
K3 0.00047 0.00044 -0.00063
K4 -0.00018 -0.00030 0.00012

Cl31 moved by 0.00473 0.01423 -0.00001; energy -139168.397268
Cl1 0.00048 0.00032 0.00090
Cl2 -0.00002 0.00009 0.00062
Cl3 0.00017 0.00015 0.00003
Cl4 0.00057 0.00048 0.00046
Cl5 0.00027 0.00040 0.00039
Cl6 0.00031 0.00062 -0.00001
Cl7 0.00078 -0.00053 0.00131
Cl8 0.00006 -0.00014 0.00060
Cl9 0.00002 -0.00012 0.00023
Cl10 0.00020 -0.00022 0.00007
Cl11 0.00412 0.00447 -0.00276
Cl12 0.00013 0.00032 -0.00005
Cl13 -0.00007 -0.00049 -0.00018
Cl14 0.00064 -0.00201 0.00165
Cl15 0.00010 0.00044 -0.00007
Cl16 -0.00022 -0.00046 0.00038
Cl17 -0.00153 -0.00085 -0.00164
Cl18 0.00020 0.00034 -0.00034
Cl19 -0.00003 -0.00080 0.00056
Cl20 0.00121 -0.00213 0.00100
Cl21 0.00000 0.00010 0.00019
Cl22 0.00019 0.00005 0.00022
Cl23 0.00008 -0.00031 0.00027
Cl24 0.00033 0.00068 -0.00046
Cl25 -0.00471 0.00823 -0.00155
Cl26 0.00391 -0.00036 0.00103
Cl27 -0.00038 0.00064 -0.00031
Cl28 0.00236 0.00536 -0.00761
Cl29 0.00228 0.00344 0.00123
Cl30 -0.00026 0.00126 -0.00041
Cl31 -0.01834 -0.09497 0.01592
Cl32 0.00054 0.00091 0.00426
Cl33 -0.00146 0.00651 0.00161
Cl34 -0.00035 -0.00013 -0.00042
Cl35 -0.00009 0.00021 -0.00037
Cl36 -0.00038 0.00027 -0.00004
Rb1 -0.00112 0.00099 -0.00157
Rb2 0.00013 -0.00002 0.00043
Rb3 -0.00038 -0.00045 0.00109
Rb4 -0.00007 -0.00105 0.00041
Tl1 0.00013 0.00063 -0.00110
Tl2 -0.00041 0.00012 -0.00071
Tl3 -0.00037 0.00002 -0.00034
Tl4 -0.00159 -0.00112 -0.00115
V1 -0.00050 -0.00039 -0.00115
V2 -0.00024 -0.00031 0.00066
V3 -0.00119 -0.00017 -0.00192
V4 0.00000 -0.00030 -0.00035
V5 0.00040 0.00118 0.00033
V6 -0.00027 -0.00024 0.00006
V7 -0.00018 0.00035 -0.00086
V8 -0.00015 -0.00140 -0.00026
V9 0.01929 0.04825 0.00352
V10 0.00115 -0.00069 0.00067
V11 -0.00487 0.02192 -0.01386
V12 -0.00102 -0.00053 0.00017
K1 -0.00039 -0.00108 -0.00025
K2 0.00115 0.00133 -0.00061
K3 -0.00097 0.00236 0.00034
K4 0.00031 -0.00130 -0.00029

Cl31 moved by -0.00473 -0.01423 0.00001; energy -139168.397255
Cl1 0.00024 -0.00030 -0.00013
Cl2 0.00007 0.00018 0.00008
Cl3 0.00032 -0.00017 0.00082
Cl4 0.00012 0.00014 -0.00040
Cl5 0.00010 -0.00005 0.00025
Cl6 -0.00010 -0.00069 0.00077
Cl7 0.00010 0.00017 0.00026
Cl8 0.00007 -0.00001 0.00002
Cl9 -0.00005 0.00001 0.00095
Cl10 0.00029 0.00015 0.00115
Cl11 -0.00376 -0.00404 0.00276
Cl12 0.00007 0.00022 0.00071
Cl13 -0.00051 0.00006 0.00010
Cl14 -0.00088 0.00141 -0.00233
Cl15 0.00010 -0.00013 -0.00029
Cl16 -0.00024 -0.00040 0.00030
Cl17 0.00112 0.00126 0.00095
Cl18 0.00008 -0.00046 0.00055
Cl19 -0.00025 -0.00019 -0.00039
Cl20 -0.00140 0.00178 -0.00216
Cl21 0.00005 0.00007 0.00027
Cl22 -0.00008 0.00007 -0.00063
Cl23 0.00011 -0.00018 0.00093
Cl24 -0.00012 -0.00057 -0.00039
Cl25 0.00421 -0.00803 0.00084
Cl26 -0.00372 0.00025 -0.00133
Cl27 -0.00022 -0.00090 -0.00049
Cl28 -0.00234 -0.00545 0.00620
Cl29 -0.00230 -0.00307 -0.00164
Cl30 0.00021 -0.00118 -0.00017
Cl31 0.01967 0.09837 -0.01651
Cl32 -0.00090 -0.00096 -0.00374
Cl33 0.00162 -0.00647 -0.00254
Cl34 0.00004 -0.00019 -0.00049
Cl35 0.00025 -0.00030 -0.00099
Cl36 -0.00046 -0.00057 0.00021
Rb1 0.00050 -0.00116 0.00087
Rb2 -0.00001 -0.00006 -0.00021
Rb3 0.00072 0.00009 0.00005
Rb4 -0.00038 0.00106 -0.00061
Tl1 0.00022 0.00017 0.00078
Tl2 -0.00022 -0.00033 -0.00034
Tl3 -0.00016 0.00054 -0.00109
Tl4 0.00112 0.00119 0.00184
V1 -0.00011 -0.00028 -0.00002
V2 -0.00007 -0.00014 -0.00217
V3 0.00130 0.00012 0.00122
V4 -0.00041 -0.00002 -0.00147
V5 0.00041 -0.00040 0.00060
V6 -0.00003 0.00043 -0.00006
V7 -0.00006 0.00009 -0.00051
V8 -0.00004 0.00081 0.00193
V9 -0.02037 -0.05216 -0.00264
V10 -0.00082 0.00121 0.00067
V11 0.00534 -0.02183 0.01610
V12 0.00115 0.00063 -0.00008
K1 0.00000 0.00148 -0.00048
K2 -0.00071 -0.00064 0.00161
K3 0.00128 -0.00136 -0.00037
K4 -0.00019 0.00066 0.00085

Cl31 moved by 0.00333 0.00541 0.01359; energy -139168.397538
Cl1 0.00058 0.00043 0.00096
Cl2 -0.00008 0.00039 0.00090
Cl3 0.00013 -0.00023 0.00068
Cl4 0.00070 0.00060 0.00023
Cl5 0.00032 0.00029 0.00068
Cl6 0.00006 -0.00001 0.00042
Cl7 0.00076 -0.00017 0.00141
Cl8 -0.00003 0.00011 0.00101
Cl9 0.00030 -0.00041 0.00069
Cl10 0.00006 -0.00054 0.00142
Cl11 0.00013 0.00016 -0.00101
Cl12 -0.00004 0.00004 0.00072
Cl13 0.00002 -0.00032 0.00045
Cl14 0.00226 -0.00024 0.00599
Cl15 0.00021 0.00004 0.00001
Cl16 -0.00003 -0.00034 0.00110
Cl17 0.00123 -0.00222 0.00114
Cl18 0.00016 -0.00033 0.00044
Cl19 0.00006 -0.00014 0.00062
Cl20 0.00363 -0.00059 0.00013
Cl21 0.00005 0.00011 0.00053
Cl22 0.00018 0.00023 0.00019
Cl23 0.00013 -0.00032 0.00127
Cl24 0.00011 0.00028 -0.00047
Cl25 -0.00277 0.00267 -0.00385
Cl26 0.00351 0.00085 -0.00014
Cl27 -0.00035 0.00008 -0.00074
Cl28 -0.00284 -0.00482 -0.00100
Cl29 0.00138 0.00281 -0.00086
Cl30 -0.00016 0.00040 -0.00053
Cl31 -0.03383 -0.01387 -0.05287
Cl32 0.00202 0.00433 0.00480
Cl33 -0.00090 0.00356 -0.00027
Cl34 -0.00004 -0.00016 -0.00103
Cl35 0.00004 0.00013 -0.00064
Cl36 -0.00035 -0.00031 -0.00020
Rb1 0.00446 -0.00280 0.00653
Rb2 0.00033 0.00023 -0.00074
Rb3 -0.00013 0.00017 0.00140
Rb4 -0.00014 0.00036 0.00020
Tl1 0.00013 0.00008 -0.00182
Tl2 -0.00023 -0.00014 -0.00120
Tl3 -0.00034 0.00062 -0.00127
Tl4 -0.00112 -0.00158 0.00056
V1 -0.00053 -0.00065 -0.00137
V2 0.00000 0.00037 -0.00080
V3 -0.00146 -0.00075 -0.00109
V4 -0.00028 0.00021 -0.00171
V5 -0.00118 0.00026 -0.00071
V6 -0.00031 0.00011 -0.00043
V7 -0.00032 -0.00006 -0.00157
V8 -0.00010 -0.00063 0.00057
V9 0.01127 0.02246 0.01204
V10 0.00071 0.00013 0.00116
V11 0.01118 -0.01104 0.02577
V12 -0.00002 0.00015 0.00039
K1 -0.00035 -0.00019 -0.00020
K2 0.00111 0.00002 0.00082
K3 0.00027 0.00101 0.00112
K4 0.00037 -0.00091 0.00015

Cl31 moved by -0.00333 -0.00541 -0.01359; energy -139168.397551
Cl1 0.00013 -0.00042 -0.00020
Cl2 0.00013 -0.00012 -0.00020
Cl3 0.00036 0.00021 0.00017
Cl4 -0.00002 0.00002 -0.00017
Cl5 0.00004 0.00006 -0.00004
Cl6 0.00014 -0.00006 0.00035
Cl7 0.00012 -0.00019 0.00017
Cl8 0.00017 -0.00026 -0.00039
Cl9 -0.00033 0.00031 0.00049
Cl10 0.00043 0.00048 -0.00021
Cl11 0.00007 0.00012 0.00112
Cl12 0.00024 0.00050 -0.00006
Cl13 -0.00059 -0.00012 -0.00053
Cl14 -0.00243 -0.00036 -0.00645
Cl15 -0.00001 0.00026 -0.00038
Cl16 -0.00043 -0.00052 -0.00041
Cl17 -0.00163 0.00257 -0.00182
Cl18 0.00011 0.00021 -0.00022
Cl19 -0.00034 -0.00083 -0.00046
Cl20 -0.00377 0.00023 -0.00129
Cl21 0.00000 0.00006 -0.00008
Cl22 -0.00007 -0.00010 -0.00060
Cl23 0.00006 -0.00017 -0.00008
Cl24 0.00009 -0.00018 -0.00038
Cl25 0.00216 -0.00225 0.00313
Cl26 -0.00333 -0.00098 -0.00015
Cl27 -0.00025 -0.00033 -0.00006
Cl28 0.00292 0.00486 -0.00059
Cl29 -0.00137 -0.00240 0.00051
Cl30 0.00011 -0.00033 -0.00006
Cl31 0.03389 0.01500 0.05156
Cl32 -0.00245 -0.00454 -0.00438
Cl33 0.00110 -0.00366 -0.00074
Cl34 -0.00027 -0.00015 0.00012
Cl35 0.00013 -0.00022 -0.00073
Cl36 -0.00049 0.00000 0.00037
Rb1 -0.00530 0.00284 -0.00752
Rb2 -0.00020 -0.00031 0.00095
Rb3 0.00046 -0.00051 -0.00026
Rb4 -0.00032 -0.00034 -0.00040
Tl1 0.00023 0.00071 0.00150
Tl2 -0.00040 -0.00007 0.00016
Tl3 -0.00019 -0.00006 -0.00016
Tl4 0.00066 0.00165 0.00016
V1 -0.00008 -0.00002 0.00020
V2 -0.00032 -0.00083 -0.00073
V3 0.00157 0.00072 0.00037
V4 -0.00012 -0.00053 -0.00011
V5 0.00197 0.00052 0.00164
V6 0.00001 0.00009 0.00044
V7 0.00008 0.00050 0.00020
V8 -0.00009 0.00004 0.00112
V9 -0.01099 -0.02345 -0.01062
V10 -0.00039 0.00040 0.00017
V11 -0.01048 0.01043 -0.02310
V12 0.00017 -0.00004 -0.00030
K1 -0.00004 0.00059 -0.00053
K2 -0.00071 0.00067 0.00022
K3 0.00007 -0.00003 -0.00116
K4 -0.00025 0.00028 0.00041

Cl32 moved by 0.01500 -0.00002 -0.00004; energy -139168.397444
Cl1 0.00141 0.00257 0.00272
Cl2 0.00516 -0.00183 -0.00436
Cl3 0.00012 0.00027 0.00049
Cl4 0.00438 0.00221 0.00016
Cl5 0.00065 0.00031 0.00051
Cl6 0.00003 0.00005 0.00041
Cl7 0.00524 -0.00087 0.00388
Cl8 0.00057 -0.00014 0.00052
Cl9 0.00027 -0.00019 0.00063
Cl10 0.00201 0.00337 -0.00122
Cl11 0.00023 0.00030 0.00017
Cl12 0.00024 0.00047 0.00013
Cl13 -0.00030 -0.00031 -0.00011
Cl14 -0.00007 -0.00019 -0.00016
Cl15 0.00013 0.00015 -0.00023
Cl16 -0.00041 -0.00046 0.00038
Cl17 -0.00011 0.00023 -0.00012
Cl18 0.00005 -0.00004 0.00005
Cl19 -0.00020 -0.00047 -0.00001
Cl20 0.00043 -0.00011 -0.00075
Cl21 0.00002 -0.00002 0.00015
Cl22 0.00001 0.00015 -0.00031
Cl23 -0.00015 -0.00032 0.00064
Cl24 0.00013 0.00017 -0.00062
Cl25 0.00084 -0.00049 0.00432
Cl26 0.00541 -0.00216 -0.00750
Cl27 -0.00039 -0.00015 -0.00035
Cl28 -0.00161 -0.00009 -0.00050
Cl29 -0.00071 0.00289 -0.00375
Cl30 0.00011 0.00004 -0.00039
Cl31 -0.00053 0.00061 0.00184
Cl32 -0.07262 -0.01791 0.02102
Cl33 0.00006 0.00004 -0.00049
Cl34 -0.00012 -0.00037 -0.00045
Cl35 0.00009 -0.00004 -0.00064
Cl36 -0.00031 -0.00025 0.00013
Rb1 0.00105 -0.00108 -0.00061
Rb2 0.00008 -0.00027 -0.00020
Rb3 -0.00020 -0.00033 0.00117
Rb4 -0.00006 0.00021 -0.00017
Tl1 0.00156 0.00064 0.00168
Tl2 -0.00111 0.00009 -0.00077
Tl3 -0.00034 0.00028 -0.00076
Tl4 -0.00030 -0.00007 0.00035
V1 -0.00263 -0.00081 -0.00228
V2 -0.00056 -0.00100 -0.00109
V3 0.04332 0.01320 -0.00864
V4 0.00039 -0.00050 -0.00038
V5 0.00031 0.00033 0.00053
V6 -0.00009 0.00011 0.00008
V7 -0.00014 0.00101 -0.00022
V8 -0.00012 -0.00037 0.00086
V9 0.01067 0.00072 -0.00670
V10 0.00026 0.00033 0.00066
V11 0.00002 -0.00037 0.00012
V12 -0.00011 0.00013 -0.00001
K1 -0.00028 -0.00048 -0.00026
K2 0.00043 0.00038 0.00056
K3 -0.00257 0.00008 -0.00045
K4 0.00033 0.00030 0.00028

Cl32 moved by -0.01500 0.00002 0.00004; energy -139168.397433
Cl1 -0.00066 -0.00256 -0.00196
Cl2 -0.00500 0.00204 0.00491
Cl3 0.00036 -0.00028 0.00037
Cl4 -0.00374 -0.00163 -0.00010
Cl5 -0.00028 0.00003 0.00013
Cl6 0.00017 -0.00012 0.00036
Cl7 -0.00444 0.00051 -0.00235
Cl8 -0.00043 0.00000 0.00010
Cl9 -0.00029 0.00009 0.00054
Cl10 -0.00152 -0.00337 0.00240
Cl11 0.00000 0.00000 -0.00006
Cl12 -0.00004 0.00008 0.00053
Cl13 -0.00028 -0.00013 0.00003
Cl14 -0.00016 -0.00038 -0.00049
Cl15 0.00008 0.00015 -0.00014
Cl16 -0.00005 -0.00040 0.00030
Cl17 -0.00030 0.00016 -0.00057
Cl18 0.00023 -0.00009 0.00017
Cl19 -0.00009 -0.00051 0.00017
Cl20 -0.00060 -0.00022 -0.00041
Cl21 0.00003 0.00019 0.00030
Cl22 0.00010 -0.00002 -0.00010
Cl23 0.00033 -0.00016 0.00056
Cl24 0.00008 -0.00006 -0.00024
Cl25 -0.00143 0.00081 -0.00496
Cl26 -0.00531 0.00207 0.00733
Cl27 -0.00021 -0.00011 -0.00045
Cl28 0.00167 0.00008 -0.00105
Cl29 0.00079 -0.00243 0.00334
Cl30 -0.00015 0.00003 -0.00019
Cl31 0.00033 -0.00117 -0.00256
Cl32 0.07555 0.01929 -0.02088
Cl33 0.00017 -0.00021 -0.00050
Cl34 -0.00018 0.00006 -0.00045
Cl35 0.00007 -0.00005 -0.00072
Cl36 -0.00053 -0.00006 0.00004
Rb1 -0.00166 0.00094 -0.00010
Rb2 0.00004 0.00020 0.00041
Rb3 0.00052 -0.00001 -0.00003
Rb4 -0.00039 -0.00019 -0.00003
Tl1 -0.00116 0.00016 -0.00198
Tl2 0.00048 -0.00030 -0.00027
Tl3 -0.00019 0.00028 -0.00067
Tl4 -0.00014 0.00015 0.00037
V1 0.00200 0.00014 0.00113
V2 0.00024 0.00054 -0.00044
V3 -0.04665 -0.01468 0.00857
V4 -0.00079 0.00019 -0.00143
V5 0.00050 0.00044 0.00040
V6 -0.00020 0.00009 -0.00007
V7 -0.00010 -0.00056 -0.00114
V8 -0.00007 -0.00021 0.00083
V9 -0.00979 -0.00068 0.00788
V10 0.00006 0.00020 0.00067
V11 0.00020 0.00055 0.00176
V12 0.00026 -0.00002 0.00010
K1 -0.00011 0.00088 -0.00048
K2 0.00001 0.00030 0.00044
K3 0.00285 0.00088 0.00042
K4 -0.00016 -0.00097 0.00028

Cl32 moved by 0.00473 0.01423 -0.00001; energy -139168.397627
Cl1 0.00398 0.00287 0.00281
Cl2 0.00036 -0.00102 0.00014
Cl3 0.00026 0.00053 0.00039
Cl4 0.00327 0.00006 0.00012
Cl5 0.00052 0.00044 0.00065
Cl6 0.00018 0.00073 0.00048
Cl7 0.00076 -0.00183 0.00202
Cl8 0.00027 -0.00020 0.00070
Cl9 -0.00004 0.00020 0.00058
Cl10 0.00328 0.00418 -0.00182
Cl11 0.00030 0.00048 0.00020
Cl12 0.00032 0.00058 0.00004
Cl13 -0.00026 -0.00020 0.00004
Cl14 -0.00004 -0.00030 -0.00002
Cl15 0.00008 0.00016 -0.00031
Cl16 -0.00029 -0.00051 0.00059
Cl17 -0.00012 0.00011 -0.00024
Cl18 0.00007 0.00005 -0.00005
Cl19 -0.00008 -0.00054 0.00020
Cl20 0.00007 -0.00020 -0.00036
Cl21 -0.00002 -0.00011 0.00005
Cl22 0.00009 0.00003 -0.00022
Cl23 -0.00008 -0.00023 -0.00004
Cl24 0.00019 0.00030 -0.00091
Cl25 -0.00035 -0.00088 -0.00056
Cl26 -0.00202 -0.00224 0.00027
Cl27 -0.00045 0.00030 -0.00045
Cl28 -0.00058 -0.00149 -0.00046
Cl29 0.00438 0.00531 -0.00831
Cl30 0.00008 0.00026 -0.00045
Cl31 0.00050 0.00072 0.00457
Cl32 -0.04047 -0.03794 0.01219
Cl33 0.00005 0.00024 -0.00041
Cl34 -0.00028 0.00006 -0.00034
Cl35 0.00009 0.00003 -0.00072
Cl36 -0.00054 0.00046 0.00013
Rb1 0.00000 0.00088 -0.00007
Rb2 0.00006 -0.00044 -0.00029
Rb3 -0.00010 0.00016 0.00106
Rb4 -0.00011 0.00006 0.00018
Tl1 0.00074 0.00150 0.00114
Tl2 -0.00072 0.00031 -0.00040
Tl3 -0.00027 -0.00018 -0.00073
Tl4 -0.00032 -0.00027 0.00022
V1 -0.00178 0.00027 -0.00176
V2 -0.00056 -0.00156 -0.00109
V3 0.02698 0.01841 -0.00616
V4 0.00010 -0.00072 -0.00005
V5 0.00029 0.00042 0.00013
V6 -0.00013 0.00020 0.00061
V7 -0.00018 0.00048 -0.00089
V8 -0.00017 -0.00053 0.00093
V9 0.00423 0.00884 -0.00381
V10 0.00035 -0.00017 0.00064
V11 -0.00030 0.00095 0.00027
V12 0.00005 -0.00060 -0.00001
K1 -0.00052 -0.00088 -0.00032
K2 0.00040 0.00029 0.00018
K3 -0.00143 0.00069 -0.00030
K4 -0.00012 0.00143 0.00002

Cl32 moved by -0.00473 -0.01423 0.00001; energy -139168.397626
Cl1 -0.00336 -0.00292 -0.00207
Cl2 -0.00034 0.00129 0.00058
Cl3 0.00022 -0.00054 0.00046
Cl4 -0.00261 0.00057 -0.00006
Cl5 -0.00015 -0.00009 -0.00001
Cl6 0.00002 -0.00080 0.00029
Cl7 0.00016 0.00147 -0.00043
Cl8 -0.00013 0.00006 -0.00007
Cl9 0.00002 -0.00031 0.00059
Cl10 -0.00269 -0.00410 0.00296
Cl11 -0.00007 -0.00018 -0.00009
Cl12 -0.00012 -0.00003 0.00062
Cl13 -0.00031 -0.00024 -0.00012
Cl14 -0.00020 -0.00028 -0.00063
Cl15 0.00012 0.00014 -0.00006
Cl16 -0.00017 -0.00035 0.00009
Cl17 -0.00030 0.00028 -0.00045
Cl18 0.00021 -0.00018 0.00027
Cl19 -0.00020 -0.00044 -0.00004
Cl20 -0.00023 -0.00014 -0.00079
Cl21 0.00006 0.00028 0.00040
Cl22 0.00002 0.00010 -0.00019
Cl23 0.00027 -0.00025 0.00123
Cl24 0.00001 -0.00020 0.00006
Cl25 -0.00027 0.00123 -0.00020
Cl26 0.00229 0.00209 -0.00063
Cl27 -0.00015 -0.00055 -0.00035
Cl28 0.00064 0.00148 -0.00109
Cl29 -0.00448 -0.00500 0.00812
Cl30 -0.00013 -0.00019 -0.00013
Cl31 -0.00066 -0.00125 -0.00519
Cl32 0.04160 0.03815 -0.01185
Cl33 0.00017 -0.00040 -0.00058
Cl34 -0.00003 -0.00037 -0.00056
Cl35 0.00007 -0.00012 -0.00064
Cl36 -0.00031 -0.00076 0.00005
Rb1 -0.00066 -0.00087 -0.00062
Rb2 0.00006 0.00036 0.00051
Rb3 0.00043 -0.00051 0.00009
Rb4 -0.00035 -0.00005 -0.00037
Tl1 -0.00037 -0.00068 -0.00142
Tl2 0.00008 -0.00051 -0.00064
Tl3 -0.00025 0.00074 -0.00070
Tl4 -0.00012 0.00035 0.00049
V1 0.00117 -0.00095 0.00059
V2 0.00023 0.00109 -0.00045
V3 -0.02841 -0.01884 0.00571
V4 -0.00050 0.00040 -0.00176
V5 0.00052 0.00036 0.00079
V6 -0.00017 0.00000 -0.00059
V7 -0.00006 -0.00004 -0.00048
V8 -0.00002 -0.00006 0.00075
V9 -0.00341 -0.00874 0.00498
V10 -0.00002 0.00069 0.00069
V11 0.00050 -0.00074 0.00160
V12 0.00010 0.00070 0.00010
K1 0.00013 0.00127 -0.00041
K2 0.00004 0.00039 0.00081
K3 0.00172 0.00030 0.00027
K4 0.00034 -0.00219 0.00056

Cl32 moved by 0.00333 0.00541 0.01359; energy -139168.397481
Cl1 0.00414 0.00299 0.00096
Cl2 -0.00361 0.00096 0.00230
Cl3 0.00024 0.00008 0.00021
Cl4 0.00183 0.00033 -0.00217
Cl5 0.00042 0.00067 0.00037
Cl6 0.00005 0.00026 0.00007
Cl7 0.00360 -0.00057 0.00108
Cl8 0.00018 0.00017 0.00090
Cl9 -0.00010 -0.00007 0.00021
Cl10 0.00016 -0.00007 -0.00038
Cl11 0.00030 0.00041 -0.00024
Cl12 0.00010 0.00014 0.00028
Cl13 -0.00042 0.00023 0.00070
Cl14 0.00015 0.00048 0.00093
Cl15 0.00018 -0.00018 0.00018
Cl16 -0.00053 0.00046 0.00095
Cl17 0.00027 0.00024 0.00059
Cl18 0.00003 -0.00049 0.00049
Cl19 -0.00068 0.00011 0.00134
Cl20 0.00026 0.00032 0.00033
Cl21 -0.00027 -0.00084 0.00065
Cl22 0.00130 -0.00144 0.00208
Cl23 0.00005 -0.00093 0.00071
Cl24 -0.00007 -0.00021 0.00011
Cl25 0.00326 -0.00133 0.00318
Cl26 -0.00715 0.00008 0.00157
Cl27 -0.00025 -0.00027 -0.00049
Cl28 -0.00009 -0.00028 0.00369
Cl29 -0.00314 -0.00356 -0.00098
Cl30 0.00011 -0.00037 -0.00009
Cl31 0.00174 0.00351 0.00466
Cl32 -0.00430 -0.01115 -0.07079
Cl33 0.00012 0.00030 -0.00014
Cl34 -0.00028 0.00023 -0.00050
Cl35 0.00014 -0.00009 -0.00014
Cl36 -0.00044 0.00007 -0.00012
Rb1 -0.00014 0.00030 0.00139
Rb2 -0.00002 -0.00058 -0.00075
Rb3 0.00051 0.00038 -0.00004
Rb4 -0.00025 0.00089 -0.00081
Tl1 0.00102 0.00192 0.00164
Tl2 -0.00052 0.00062 -0.00103
Tl3 -0.00031 0.00011 -0.00085
Tl4 -0.00034 -0.00037 -0.00053
V1 -0.00087 -0.00075 -0.00012
V2 -0.00013 -0.00028 -0.00036
V3 0.00856 0.00584 0.00841
V4 0.00009 0.00040 -0.00077
V5 0.00003 -0.00048 -0.00109
V6 -0.00017 0.00103 -0.00065
V7 -0.00004 -0.00066 -0.00149
V8 -0.00032 0.00022 -0.00042
V9 -0.00302 0.00159 0.04252
V10 0.00017 0.00019 0.00049
V11 -0.00157 -0.00056 -0.00159
V12 0.00008 -0.00014 0.00066
K1 -0.00009 0.00010 0.00031
K2 0.00063 -0.00044 -0.00052
K3 -0.00075 0.00023 0.00119
K4 0.00010 0.00021 0.00191

Cl32 moved by -0.00333 -0.00541 -0.01359; energy -139168.397488
Cl1 -0.00352 -0.00304 -0.00019
Cl2 0.00372 -0.00069 -0.00160
Cl3 0.00025 -0.00010 0.00065
Cl4 -0.00113 0.00030 0.00224
Cl5 -0.00005 -0.00032 0.00028
Cl6 0.00015 -0.00033 0.00070
Cl7 -0.00275 0.00021 0.00052
Cl8 -0.00005 -0.00031 -0.00027
Cl9 0.00007 -0.00004 0.00097
Cl10 0.00030 -0.00001 0.00161
Cl11 -0.00008 -0.00011 0.00035
Cl12 0.00010 0.00041 0.00039
Cl13 -0.00015 -0.00067 -0.00078
Cl14 -0.00039 -0.00106 -0.00159
Cl15 0.00001 0.00048 -0.00054
Cl16 0.00008 -0.00134 -0.00026
Cl17 -0.00068 0.00015 -0.00128
Cl18 0.00025 0.00036 -0.00027
Cl19 0.00042 -0.00110 -0.00120
Cl20 -0.00043 -0.00065 -0.00149
Cl21 0.00033 0.00103 -0.00019
Cl22 -0.00122 0.00161 -0.00254
Cl23 0.00014 0.00045 0.00050
Cl24 0.00027 0.00033 -0.00097
Cl25 -0.00382 0.00164 -0.00389
Cl26 0.00732 -0.00022 -0.00191
Cl27 -0.00035 0.00002 -0.00031
Cl28 0.00014 0.00026 -0.00516
Cl29 0.00320 0.00404 0.00050
Cl30 -0.00015 0.00044 -0.00050
Cl31 -0.00189 -0.00398 -0.00527
Cl32 0.00439 0.01121 0.06835
Cl33 0.00011 -0.00046 -0.00086
Cl34 -0.00003 -0.00054 -0.00042
Cl35 0.00002 0.00001 -0.00122
Cl36 -0.00040 -0.00037 0.00029
Rb1 -0.00050 -0.00041 -0.00210
Rb2 0.00014 0.00051 0.00096
Rb3 -0.00017 -0.00072 0.00119
Rb4 -0.00021 -0.00087 0.00062
Tl1 -0.00072 -0.00117 -0.00230
Tl2 -0.00010 -0.00083 -0.00002
Tl3 -0.00021 0.00045 -0.00059
Tl4 -0.00011 0.00045 0.00126
V1 0.00025 0.00007 -0.00107
V2 -0.00019 -0.00016 -0.00117
V3 -0.00844 -0.00584 -0.00914
V4 -0.00050 -0.00072 -0.00106
V5 0.00078 0.00126 0.00202
V6 -0.00013 -0.00085 0.00066
V7 -0.00021 0.00110 0.00011
V8 0.00014 -0.00082 0.00213
V9 0.00338 -0.00173 -0.03782
V10 0.00016 0.00034 0.00085
V11 0.00176 0.00076 0.00348
V12 0.00006 0.00025 -0.00057
K1 -0.00030 0.00029 -0.00104
K2 -0.00019 0.00111 0.00151
K3 0.00106 0.00077 -0.00122
K4 0.00004 -0.00085 -0.00135

Cl33 moved by 0.01500 -0.00002 -0.00004; energy -139168.397449
Cl1 0.00032 0.00005 0.00042
Cl2 0.00017 0.00015 0.00052
Cl3 0.00004 0.00007 0.00047
Cl4 0.00023 0.00022 0.00020
Cl5 0.00021 -0.00003 0.00062
Cl6 0.00056 0.00008 0.00066
Cl7 0.00034 -0.00011 0.00077
Cl8 0.00010 -0.00004 0.00033
Cl9 0.00052 0.00010 0.00073
Cl10 0.00026 -0.00008 0.00050
Cl11 0.00499 -0.00110 -0.00445
Cl12 0.00013 0.00028 0.00028
Cl13 -0.00013 -0.00035 -0.00006
Cl14 -0.00012 -0.00078 -0.00013
Cl15 -0.00153 0.00029 -0.00020
Cl16 -0.00023 -0.00058 0.00052
Cl17 -0.00022 -0.00009 -0.00037
Cl18 0.00018 0.00006 0.00028
Cl19 0.00111 -0.00167 0.00207
Cl20 0.00016 -0.00087 -0.00079
Cl21 0.00048 0.00012 0.00027
Cl22 -0.00038 0.00081 0.00146
Cl23 0.00007 -0.00018 0.00079
Cl24 0.00091 0.00325 0.00213
Cl25 -0.00015 -0.00023 -0.00045
Cl26 -0.00001 0.00008 -0.00014
Cl27 0.00396 -0.00102 0.00045
Cl28 -0.00007 -0.00006 -0.00079
Cl29 0.00006 0.00013 -0.00021
Cl30 -0.00077 -0.00493 -0.00129
Cl31 -0.00066 -0.00171 -0.00075
Cl32 -0.00024 -0.00008 0.00030
Cl33 -0.07238 0.02659 0.00217
Cl34 0.00650 0.00205 0.00054
Cl35 0.00624 -0.00400 -0.00875
Cl36 0.00088 -0.00068 0.00364
Rb1 0.00028 -0.00052 -0.00063
Rb2 0.00011 0.00003 -0.00002
Rb3 0.00046 -0.00001 0.00077
Rb4 -0.00095 0.00054 0.00026
Tl1 0.00017 0.00041 -0.00057
Tl2 -0.00012 -0.00020 0.00021
Tl3 -0.00029 0.00029 -0.00102
Tl4 0.00065 0.00078 0.00131
V1 -0.00031 -0.00029 -0.00074
V2 -0.00024 -0.00053 0.00010
V3 0.00022 -0.00007 -0.00047
V4 -0.00024 -0.00020 -0.00100
V5 0.00028 0.00103 0.00026
V6 0.00003 -0.00012 -0.00077
V7 -0.00054 0.00065 -0.00124
V8 0.01082 -0.00506 -0.00274
V9 0.00064 0.00034 0.00076
V10 0.03760 -0.01387 0.00357
V11 0.00013 0.00074 0.00106
V12 -0.00239 -0.00076 -0.00133
K1 0.00076 -0.00014 -0.00001
K2 0.00158 0.00034 0.00046
K3 -0.00010 0.00063 0.00005
K4 -0.00013 0.00017 -0.00002

Cl33 moved by -0.01500 0.00002 0.00004; energy -139168.397431
Cl1 0.00039 -0.00003 0.00034
Cl2 -0.00012 0.00012 0.00018
Cl3 0.00045 -0.00008 0.00039
Cl4 0.00045 0.00040 -0.00014
Cl5 0.00016 0.00038 0.00002
Cl6 -0.00036 -0.00014 0.00011
Cl7 0.00055 -0.00025 0.00080
Cl8 0.00004 -0.00010 0.00029
Cl9 -0.00054 -0.00021 0.00044
Cl10 0.00022 0.00002 0.00072
Cl11 -0.00467 0.00135 0.00442
Cl12 0.00006 0.00026 0.00038
Cl13 -0.00045 -0.00010 -0.00002
Cl14 -0.00013 0.00019 -0.00052
Cl15 0.00172 -0.00001 -0.00019
Cl16 -0.00023 -0.00029 0.00017
Cl17 -0.00019 0.00047 -0.00032
Cl18 0.00009 -0.00019 -0.00006
Cl19 -0.00136 0.00066 -0.00184
Cl20 -0.00033 0.00052 -0.00036
Cl21 -0.00043 0.00006 0.00019
Cl22 0.00046 -0.00067 -0.00189
Cl23 0.00011 -0.00031 0.00040
Cl24 -0.00071 -0.00309 -0.00294
Cl25 -0.00044 0.00056 -0.00028
Cl26 0.00021 -0.00021 -0.00017
Cl27 -0.00460 0.00081 -0.00128
Cl28 0.00013 0.00005 -0.00074
Cl29 -0.00005 0.00029 -0.00017
Cl30 0.00080 0.00493 0.00070
Cl31 0.00047 0.00118 0.00004
Cl32 -0.00013 0.00001 0.00023
Cl33 0.07549 -0.02798 -0.00261
Cl34 -0.00688 -0.00240 -0.00149
Cl35 -0.00616 0.00398 0.00752
Cl36 -0.00168 0.00037 -0.00347
Rb1 -0.00091 0.00034 -0.00009
Rb2 0.00001 -0.00010 0.00023
Rb3 -0.00012 -0.00033 0.00037
Rb4 0.00048 -0.00052 -0.00046
Tl1 0.00020 0.00038 0.00025
Tl2 -0.00052 -0.00001 -0.00125
Tl3 -0.00024 0.00027 -0.00041
Tl4 -0.00082 -0.00072 -0.00051
V1 -0.00030 -0.00038 -0.00042
V2 -0.00008 0.00007 -0.00161
V3 -0.00012 0.00004 -0.00024
V4 -0.00016 -0.00011 -0.00082
V5 0.00053 -0.00024 0.00066
V6 -0.00030 0.00032 0.00078
V7 0.00029 -0.00020 -0.00015
V8 -0.01090 0.00433 0.00432
V9 0.00012 -0.00031 0.00067
V10 -0.04052 0.01584 -0.00277
V11 0.00007 -0.00055 0.00082
V12 0.00252 0.00086 0.00145
K1 -0.00113 0.00056 -0.00074
K2 -0.00119 0.00027 0.00058
K3 0.00041 0.00036 -0.00007
K4 0.00026 -0.00080 0.00059

Cl33 moved by 0.00473 0.01423 -0.00001; energy -139168.397624
Cl1 0.00039 0.00012 0.00029
Cl2 0.00003 0.00006 0.00034
Cl3 0.00025 -0.00010 0.00061
Cl4 0.00040 0.00056 -0.00020
Cl5 0.00020 0.00026 0.00028
Cl6 0.00016 -0.00025 0.00056
Cl7 0.00048 -0.00015 0.00087
Cl8 0.00006 -0.00018 -0.00003
Cl9 0.00005 -0.00010 0.00094
Cl10 0.00025 -0.00006 0.00091
Cl11 -0.00019 -0.00076 0.00023
Cl12 0.00004 0.00031 0.00059
Cl13 -0.00020 0.00006 -0.00024
Cl14 -0.00073 -0.00002 -0.00071
Cl15 -0.00024 0.00123 0.00272
Cl16 -0.00025 -0.00040 0.00019
Cl17 -0.00033 0.00070 -0.00048
Cl18 0.00034 0.00026 0.00045
Cl19 -0.00004 -0.00064 -0.00004
Cl20 -0.00011 -0.00009 -0.00078
Cl21 0.00033 -0.00005 0.00048
Cl22 0.00064 -0.00161 0.00081
Cl23 0.00017 -0.00028 0.00115
Cl24 0.00304 0.00306 0.00247
Cl25 -0.00074 0.00108 -0.00039
Cl26 0.00022 0.00032 0.00000
Cl27 -0.00049 -0.00200 -0.00057
Cl28 0.00016 0.00054 -0.00090
Cl29 0.00031 0.00078 -0.00027
Cl30 -0.00611 0.00884 0.00022
Cl31 -0.00129 0.00601 0.00081
Cl32 -0.00008 0.00023 0.00053
Cl33 0.00267 -0.05308 -0.02540
Cl34 0.00494 -0.00080 0.00090
Cl35 0.00002 -0.00302 -0.00201
Cl36 -0.00089 -0.00102 0.00006
Rb1 -0.00059 -0.00056 -0.00197
Rb2 0.00003 -0.00023 0.00024
Rb3 -0.00007 -0.00132 0.00059
Rb4 -0.00014 -0.00025 -0.00025
Tl1 0.00002 0.00065 -0.00040
Tl2 -0.00008 0.00024 -0.00086
Tl3 -0.00024 -0.00013 -0.00113
Tl4 0.00099 0.00114 0.00123
V1 -0.00031 -0.00038 -0.00028
V2 -0.00028 -0.00013 -0.00125
V3 -0.00012 -0.00048 -0.00044
V4 -0.00036 -0.00014 -0.00132
V5 0.00066 0.00015 0.00073
V6 -0.00077 0.00032 -0.00163
V7 -0.00015 0.00020 -0.00045
V8 -0.00164 0.02870 0.01992
V9 -0.00021 -0.00136 0.00054
V10 -0.00168 0.01127 0.00058
V11 0.00059 -0.00094 0.00163
V12 -0.00004 0.00115 -0.00065
K1 0.00002 0.00160 -0.00035
K2 0.00040 0.00073 0.00100
K3 0.00031 0.00020 -0.00030
K4 0.00018 -0.00033 0.00045

Cl33 moved by -0.00473 -0.01423 0.00001; energy -139168.397629
Cl1 0.00032 -0.00011 0.00048
Cl2 0.00002 0.00020 0.00036
Cl3 0.00023 0.00008 0.00025
Cl4 0.00028 0.00005 0.00026
Cl5 0.00017 0.00008 0.00036
Cl6 0.00004 0.00019 0.00021
Cl7 0.00040 -0.00022 0.00069
Cl8 0.00008 0.00004 0.00066
Cl9 -0.00008 0.00000 0.00024
Cl10 0.00024 0.00000 0.00031
Cl11 0.00038 0.00108 -0.00010
Cl12 0.00015 0.00023 0.00008
Cl13 -0.00037 -0.00050 0.00017
Cl14 0.00051 -0.00056 0.00007
Cl15 0.00043 -0.00093 -0.00306
Cl16 -0.00021 -0.00046 0.00050
Cl17 -0.00008 -0.00031 -0.00020
Cl18 -0.00006 -0.00039 -0.00023
Cl19 -0.00024 -0.00034 0.00021
Cl20 -0.00006 -0.00024 -0.00037
Cl21 -0.00028 0.00022 -0.00003
Cl22 -0.00054 0.00172 -0.00126
Cl23 0.00002 -0.00021 0.00004
Cl24 -0.00280 -0.00288 -0.00325
Cl25 0.00015 -0.00075 -0.00033
Cl26 -0.00004 -0.00046 -0.00030
Cl27 -0.00009 0.00174 -0.00022
Cl28 -0.00009 -0.00055 -0.00063
Cl29 -0.00030 -0.00036 -0.00011
Cl30 0.00593 -0.00857 -0.00078
Cl31 0.00118 -0.00676 -0.00158
Cl32 -0.00029 -0.00030 -0.00001
Cl33 -0.00221 0.05206 0.02313
Cl34 -0.00534 0.00051 -0.00183
Cl35 0.00021 0.00290 0.00057
Cl36 0.00007 0.00071 0.00014
Rb1 -0.00002 0.00039 0.00127
Rb2 0.00010 0.00016 -0.00003
Rb3 0.00041 0.00098 0.00055
Rb4 -0.00032 0.00028 0.00005
Tl1 0.00034 0.00014 0.00009
Tl2 -0.00055 -0.00045 -0.00017
Tl3 -0.00028 0.00069 -0.00031
Tl4 -0.00147 -0.00109 -0.00053
V1 -0.00030 -0.00029 -0.00089
V2 -0.00005 -0.00032 -0.00027
V3 0.00023 0.00045 -0.00026
V4 -0.00005 -0.00017 -0.00050
V5 0.00014 0.00062 0.00019
V6 0.00048 -0.00011 0.00164
V7 -0.00009 0.00024 -0.00093
V8 0.00120 -0.02824 -0.01698
V9 0.00098 0.00140 0.00089
V10 0.00221 -0.01090 0.00078
V11 -0.00040 0.00114 0.00023
V12 0.00018 -0.00106 0.00075
K1 -0.00038 -0.00112 -0.00048
K2 -0.00004 -0.00019 0.00008
K3 0.00000 0.00079 0.00029
K4 -0.00005 -0.00029 0.00011

Cl33 moved by 0.00333 0.00541 0.01359; energy -139168.397487
Cl1 0.00035 -0.00022 0.00068
Cl2 0.00017 -0.00003 0.00065
Cl3 0.00022 0.00029 0.00120
Cl4 0.00036 0.00021 0.00011
Cl5 0.00025 -0.00003 0.00074
Cl6 0.00026 -0.00020 0.00096
Cl7 0.00053 -0.00027 0.00121
Cl8 -0.00004 -0.00031 0.00058
Cl9 -0.00003 0.00019 0.00135
Cl10 0.00027 0.00019 0.00122
Cl11 -0.00341 0.00080 0.00201
Cl12 0.00003 0.00047 0.00095
Cl13 -0.00027 -0.00024 -0.00001
Cl14 -0.00005 -0.00065 -0.00057
Cl15 -0.00012 0.00324 0.00260
Cl16 -0.00026 -0.00060 0.00048
Cl17 -0.00034 0.00042 -0.00057
Cl18 0.00046 0.00043 0.00058
Cl19 0.00006 -0.00104 0.00057
Cl20 -0.00005 -0.00034 -0.00104
Cl21 0.00029 0.00028 0.00083
Cl22 0.00196 0.00049 0.00542
Cl23 0.00026 0.00002 0.00159
Cl24 0.00326 0.00277 0.00062
Cl25 -0.00051 0.00058 -0.00057
Cl26 0.00018 0.00025 -0.00012
Cl27 0.00150 -0.00144 -0.00196
Cl28 0.00014 0.00025 -0.00113
Cl29 0.00009 0.00022 -0.00035
Cl30 -0.00241 0.00130 -0.00317
Cl31 -0.00100 0.00409 -0.00044
Cl32 -0.00015 0.00014 0.00070
Cl33 -0.00433 -0.04235 -0.05690
Cl34 0.00436 0.00048 -0.00065
Cl35 -0.00624 0.00124 0.00060
Cl36 0.00363 -0.00208 0.00305
Rb1 -0.00070 -0.00160 -0.00230
Rb2 0.00006 0.00001 -0.00016
Rb3 0.00014 -0.00087 0.00102
Rb4 -0.00029 -0.00041 0.00029
Tl1 -0.00022 0.00093 -0.00128
Tl2 0.00017 0.00002 -0.00175
Tl3 -0.00021 -0.00022 -0.00189
Tl4 0.00162 0.00071 0.00298
V1 -0.00041 -0.00009 -0.00099
V2 -0.00031 -0.00046 -0.00206
V3 0.00000 -0.00006 -0.00068
V4 -0.00049 -0.00066 -0.00197
V5 0.00038 0.00062 0.00065
V6 -0.00141 -0.00084 -0.00152
V7 -0.00021 0.00058 -0.00111
V8 -0.00371 0.03018 0.03531
V9 0.00000 -0.00077 0.00075
V10 0.00567 0.00220 0.00959
V11 0.00046 -0.00018 0.00215
V12 -0.00070 0.00038 -0.00029
K1 0.00042 0.00149 -0.00017
K2 0.00002 0.00021 0.00225
K3 0.00025 0.00004 -0.00019
K4 -0.00001 0.00023 0.00018

Cl33 moved by -0.00333 -0.00541 -0.01359; energy -139168.397514
Cl1 0.00037 0.00024 0.00009
Cl2 -0.00012 0.00030 0.00005
Cl3 0.00027 -0.00031 -0.00035
Cl4 0.00032 0.00040 -0.00005
Cl5 0.00012 0.00038 -0.00010
Cl6 -0.00006 0.00013 -0.00019
Cl7 0.00036 -0.00009 0.00036
Cl8 0.00018 0.00016 0.00004
Cl9 0.00001 -0.00029 -0.00017
Cl10 0.00021 -0.00025 0.00000
Cl11 0.00370 -0.00050 -0.00191
Cl12 0.00016 0.00008 -0.00029
Cl13 -0.00031 -0.00020 -0.00007
Cl14 -0.00019 0.00007 -0.00008
Cl15 0.00031 -0.00289 -0.00293
Cl16 -0.00020 -0.00026 0.00020
Cl17 -0.00008 -0.00003 -0.00011
Cl18 -0.00018 -0.00056 -0.00036
Cl19 -0.00034 0.00006 -0.00041
Cl20 -0.00012 0.00001 -0.00011
Cl21 -0.00023 -0.00011 -0.00037
Cl22 -0.00183 -0.00033 -0.00570
Cl23 -0.00007 -0.00050 -0.00040
Cl24 -0.00303 -0.00263 -0.00147
Cl25 -0.00007 -0.00025 -0.00015
Cl26 0.00001 -0.00038 -0.00018
Cl27 -0.00209 0.00119 0.00118
Cl28 -0.00008 -0.00026 -0.00040
Cl29 -0.00008 0.00020 -0.00003
Cl30 0.00240 -0.00134 0.00255
Cl31 0.00085 -0.00469 -0.00026
Cl32 -0.00022 -0.00021 -0.00017
Cl33 0.00485 0.03982 0.05361
Cl34 -0.00472 -0.00078 -0.00024
Cl35 0.00639 -0.00134 -0.00200
Cl36 -0.00457 0.00183 -0.00293
Rb1 0.00008 0.00144 0.00159
Rb2 0.00007 -0.00008 0.00038
Rb3 0.00020 0.00053 0.00012
Rb4 -0.00017 0.00044 -0.00049
Tl1 0.00058 -0.00013 0.00096
Tl2 -0.00080 -0.00022 0.00072
Tl3 -0.00031 0.00078 0.00046
Tl4 -0.00200 -0.00066 -0.00228
V1 -0.00020 -0.00058 -0.00017
V2 -0.00001 0.00001 0.00054
V3 0.00011 0.00003 -0.00003
V4 0.00009 0.00035 0.00016
V5 0.00042 0.00015 0.00027
V6 0.00110 0.00104 0.00153
V7 -0.00003 -0.00014 -0.00026
V8 0.00310 -0.02834 -0.03138
V9 0.00076 0.00081 0.00067
V10 -0.00529 -0.00171 -0.00826
V11 -0.00026 0.00037 -0.00028
V12 0.00085 -0.00028 0.00038
K1 -0.00081 -0.00108 -0.00059
K2 0.00041 0.00045 -0.00127
K3 0.00006 0.00095 0.00016
K4 0.00013 -0.00086 0.00038

Cl34 moved by 0.01500 -0.00002 -0.00004; energy -139168.397668
Cl1 0.00047 -0.00011 0.00033
Cl2 -0.00002 0.00014 0.00034
Cl3 0.00070 -0.00002 0.00057
Cl4 0.00035 0.00037 -0.00010
Cl5 0.00014 0.00021 0.00015
Cl6 -0.00012 -0.00130 0.00239
Cl7 0.00044 -0.00011 0.00079
Cl8 0.00005 -0.00007 0.00054
Cl9 -0.00042 0.00054 0.00236
Cl10 0.00057 0.00020 0.00074
Cl11 0.00480 -0.00112 0.00287
Cl12 0.00015 0.00037 0.00065
Cl13 -0.00050 -0.00029 0.00008
Cl14 0.00042 0.00012 -0.00050
Cl15 0.00022 0.00035 0.00016
Cl16 -0.00032 -0.00054 0.00042
Cl17 -0.00011 0.00037 -0.00038
Cl18 0.00016 -0.00005 0.00020
Cl19 -0.00053 -0.00042 -0.00001
Cl20 0.00209 0.00282 -0.00246
Cl21 -0.00003 0.00009 0.00026
Cl22 0.00080 -0.00028 -0.00041
Cl23 0.00006 -0.00020 0.00046
Cl24 0.00077 -0.00037 -0.00040
Cl25 -0.00026 0.00016 -0.00034
Cl26 -0.00037 -0.00111 -0.00063
Cl27 -0.00110 -0.00625 -0.00081
Cl28 0.00020 -0.00015 -0.00072
Cl29 0.00013 -0.00005 -0.00016
Cl30 -0.00004 0.00255 0.00038
Cl31 0.00055 -0.00069 -0.00022
Cl32 -0.00016 -0.00018 0.00017
Cl33 0.00687 0.00317 0.00162
Cl34 -0.04347 -0.01002 -0.01753
Cl35 -0.00017 0.00085 0.00128
Cl36 -0.00122 0.00381 -0.00385
Rb1 0.00117 -0.00038 -0.00107
Rb2 -0.00007 0.00004 0.00002
Rb3 0.00014 -0.00036 0.00046
Rb4 0.00007 -0.00003 -0.00004
Tl1 0.00016 0.00044 -0.00005
Tl2 -0.00033 -0.00024 -0.00100
Tl3 0.00009 0.00037 -0.00102
Tl4 -0.00124 0.00029 0.00117
V1 -0.00036 -0.00036 -0.00060
V2 -0.00071 -0.00058 -0.00209
V3 -0.00005 0.00020 -0.00013
V4 -0.00042 -0.00022 -0.00097
V5 0.00054 0.00038 0.00081
V6 -0.00031 0.00020 0.00007
V7 0.00013 0.00020 -0.00068
V8 -0.00098 -0.00090 -0.00054
V9 0.00036 0.00055 0.00078
V10 0.01623 0.01673 0.00317
V11 -0.00066 0.00012 0.00051
V12 0.01360 -0.00867 0.01020
K1 -0.00097 0.00035 0.00000
K2 0.00221 -0.00037 0.00273
K3 -0.00019 -0.00046 -0.00026
K4 0.00045 -0.00016 0.00027

Cl34 moved by -0.01500 0.00002 0.00004; energy -139168.397672
Cl1 0.00025 0.00013 0.00044
Cl2 0.00007 0.00012 0.00036
Cl3 -0.00021 0.00001 0.00028
Cl4 0.00033 0.00025 0.00015
Cl5 0.00023 0.00013 0.00049
Cl6 0.00034 0.00124 -0.00162
Cl7 0.00044 -0.00026 0.00078
Cl8 0.00008 -0.00007 0.00009
Cl9 0.00042 -0.00065 -0.00116
Cl10 -0.00008 -0.00026 0.00048
Cl11 -0.00470 0.00147 -0.00286
Cl12 0.00005 0.00018 0.00001
Cl13 -0.00008 -0.00015 -0.00015
Cl14 -0.00066 -0.00071 -0.00015
Cl15 -0.00002 -0.00005 -0.00052
Cl16 -0.00014 -0.00032 0.00027
Cl17 -0.00030 0.00002 -0.00031
Cl18 0.00012 -0.00008 0.00002
Cl19 0.00025 -0.00056 0.00018
Cl20 -0.00229 -0.00323 0.00135
Cl21 0.00008 0.00009 0.00020
Cl22 -0.00071 0.00042 0.00001
Cl23 0.00013 -0.00029 0.00074
Cl24 -0.00057 0.00049 -0.00045
Cl25 -0.00034 0.00017 -0.00039
Cl26 0.00055 0.00101 0.00033
Cl27 0.00053 0.00599 0.00000
Cl28 -0.00014 0.00014 -0.00082
Cl29 -0.00012 0.00047 -0.00022
Cl30 -0.00003 -0.00247 -0.00097
Cl31 -0.00072 0.00014 -0.00050
Cl32 -0.00021 0.00011 0.00035
Cl33 -0.00652 -0.00321 -0.00258
Cl34 0.04316 0.00877 0.01683
Cl35 0.00031 -0.00096 -0.00267
Cl36 0.00035 -0.00412 0.00403
Rb1 -0.00170 0.00017 0.00025
Rb2 0.00019 -0.00011 0.00019
Rb3 0.00020 0.00002 0.00068
Rb4 -0.00053 0.00006 -0.00015
Tl1 0.00020 0.00036 -0.00028
Tl2 -0.00029 0.00003 -0.00004
Tl3 -0.00061 0.00019 -0.00042
Tl4 0.00069 -0.00018 -0.00039
V1 -0.00025 -0.00031 -0.00057
V2 0.00037 0.00013 0.00058
V3 0.00015 -0.00023 -0.00059
V4 0.00001 -0.00010 -0.00085
V5 0.00026 0.00039 0.00011
V6 0.00002 -0.00001 -0.00007
V7 -0.00036 0.00024 -0.00070
V8 0.00082 0.00030 0.00222
V9 0.00040 -0.00051 0.00065
V10 -0.01577 -0.01561 -0.00172
V11 0.00085 0.00007 0.00136
V12 -0.01359 0.00908 -0.01050
K1 0.00058 0.00005 -0.00072
K2 -0.00171 0.00098 -0.00161
K3 0.00050 0.00144 0.00025
K4 -0.00032 -0.00046 0.00029

Cl34 moved by 0.00473 0.01423 -0.00001; energy -139168.397233
Cl1 0.00038 0.00030 0.00051
Cl2 -0.00002 0.00014 0.00031
Cl3 0.00040 -0.00032 0.00032
Cl4 0.00065 0.00085 -0.00002
Cl5 0.00021 0.00054 -0.00012
Cl6 -0.00120 -0.00101 -0.00094
Cl7 0.00063 -0.00017 0.00116
Cl8 0.00008 -0.00014 0.00007
Cl9 0.00064 -0.00178 0.00239
Cl10 0.00022 -0.00020 0.00089
Cl11 0.00112 -0.00173 0.00134
Cl12 0.00011 0.00022 0.00036
Cl13 -0.00036 -0.00006 -0.00046
Cl14 -0.00005 -0.00044 -0.00061
Cl15 0.00024 0.00044 0.00028
Cl16 -0.00023 -0.00038 -0.00003
Cl17 -0.00004 0.00083 -0.00074
Cl18 0.00018 0.00010 0.00014
Cl19 -0.00014 -0.00077 -0.00027
Cl20 0.00455 0.00425 -0.00394
Cl21 -0.00003 0.00002 0.00042
Cl22 0.00051 -0.00030 0.00014
Cl23 0.00008 -0.00030 0.00086
Cl24 0.00046 -0.00010 -0.00011
Cl25 -0.00041 0.00090 -0.00019
Cl26 -0.00153 0.00614 0.00177
Cl27 -0.00454 0.00737 -0.00131
Cl28 0.00008 0.00039 -0.00089
Cl29 -0.00023 0.00139 -0.00028
Cl30 0.00238 0.00340 0.00120
Cl31 -0.00030 -0.00023 -0.00029
Cl32 -0.00037 0.00020 0.00058
Cl33 0.00434 -0.00045 0.00085
Cl34 -0.02359 -0.09977 0.01098
Cl35 0.00082 0.00083 0.00336
Cl36 0.00181 0.00508 -0.00611
Rb1 0.00051 0.00097 -0.00136
Rb2 0.00002 -0.00019 0.00040
Rb3 -0.00003 -0.00140 0.00070
Rb4 0.00005 -0.00090 -0.00067
Tl1 0.00011 0.00057 -0.00031
Tl2 -0.00038 0.00009 -0.00134
Tl3 -0.00021 0.00031 -0.00040
Tl4 -0.00206 0.00261 0.00077
V1 -0.00045 -0.00066 -0.00050
V2 -0.00017 0.00051 -0.00086
V3 -0.00003 -0.00114 -0.00146
V4 -0.00021 -0.00002 -0.00101
V5 0.00035 0.00040 0.00191
V6 -0.00032 0.00010 -0.00042
V7 0.00007 0.00013 -0.00018
V8 -0.00147 -0.00036 -0.00072
V9 0.00141 -0.00096 0.00068
V10 0.02204 0.05513 0.00484
V11 -0.00103 -0.00048 0.00105
V12 -0.00405 0.02082 -0.01312
K1 -0.00077 -0.00003 0.00006
K2 0.00050 0.00114 0.00076
K3 -0.00102 -0.00059 -0.00118
K4 0.00025 -0.00132 0.00075

Cl34 moved by -0.00473 -0.01423 0.00001; energy -139168.397260
Cl1 0.00034 -0.00029 0.00025
Cl2 0.00007 0.00013 0.00039
Cl3 0.00009 0.00030 0.00054
Cl4 0.00003 -0.00024 0.00006
Cl5 0.00016 -0.00020 0.00076
Cl6 0.00140 0.00092 0.00172
Cl7 0.00025 -0.00019 0.00040
Cl8 0.00006 -0.00001 0.00056
Cl9 -0.00066 0.00169 -0.00119
Cl10 0.00027 0.00015 0.00033
Cl11 -0.00087 0.00205 -0.00123
Cl12 0.00009 0.00032 0.00031
Cl13 -0.00022 -0.00038 0.00039
Cl14 -0.00019 -0.00012 -0.00004
Cl15 -0.00004 -0.00014 -0.00065
Cl16 -0.00023 -0.00048 0.00072
Cl17 -0.00038 -0.00045 0.00006
Cl18 0.00010 -0.00023 0.00008
Cl19 -0.00015 -0.00020 0.00044
Cl20 -0.00488 -0.00474 0.00291
Cl21 0.00008 0.00015 0.00004
Cl22 -0.00040 0.00043 -0.00055
Cl23 0.00011 -0.00019 0.00034
Cl24 -0.00026 0.00020 -0.00075
Cl25 -0.00018 -0.00056 -0.00054
Cl26 0.00178 -0.00647 -0.00213
Cl27 0.00387 -0.00750 0.00049
Cl28 -0.00001 -0.00040 -0.00064
Cl29 0.00024 -0.00099 -0.00010
Cl30 -0.00238 -0.00329 -0.00176
Cl31 0.00013 -0.00031 -0.00044
Cl32 0.00001 -0.00027 -0.00006
Cl33 -0.00411 0.00026 -0.00184
Cl34 0.02174 0.09540 -0.01212
Cl35 -0.00067 -0.00094 -0.00472
Cl36 -0.00262 -0.00530 0.00618
Rb1 -0.00114 -0.00115 0.00066
Rb2 0.00010 0.00012 -0.00020
Rb3 0.00036 0.00107 0.00043
Rb4 -0.00051 0.00093 0.00047
Tl1 0.00024 0.00022 -0.00001
Tl2 -0.00025 -0.00030 0.00030
Tl3 -0.00031 0.00025 -0.00104
Tl4 0.00162 -0.00256 -0.00005
V1 -0.00016 -0.00001 -0.00066
V2 -0.00016 -0.00097 -0.00068
V3 0.00014 0.00112 0.00077
V4 -0.00020 -0.00030 -0.00081
V5 0.00046 0.00036 -0.00101
V6 0.00002 0.00010 0.00042
V7 -0.00030 0.00031 -0.00120
V8 0.00127 -0.00021 0.00239
V9 -0.00066 0.00099 0.00075
V10 -0.01983 -0.05052 -0.00289
V11 0.00125 0.00066 0.00082
V12 0.00393 -0.02058 0.01285
K1 0.00038 0.00044 -0.00079
K2 -0.00007 -0.00047 0.00022
K3 0.00134 0.00158 0.00118
K4 -0.00011 0.00071 -0.00018

Cl34 moved by 0.00333 0.00541 0.01359; energy -139168.397564
Cl1 0.00049 -0.00015 0.00053
Cl2 0.00005 0.00013 0.00062
Cl3 0.00055 -0.00007 0.00089
Cl4 0.00043 0.00042 -0.00009
Cl5 0.00020 -0.00013 0.00061
Cl6 0.00136 -0.00236 0.00183
Cl7 0.00056 -0.00001 0.00115
Cl8 0.00005 -0.00013 0.00092
Cl9 0.00204 -0.00038 0.00679
Cl10 0.00036 0.00033 0.00118
Cl11 0.00368 -0.00046 0.00036
Cl12 0.00025 0.00040 0.00108
Cl13 -0.00040 -0.00051 0.00029
Cl14 0.00011 -0.00079 -0.00017
Cl15 0.00031 0.00071 0.00051
Cl16 -0.00033 -0.00071 0.00073
Cl17 -0.00019 0.00019 -0.00031
Cl18 0.00021 0.00007 0.00052
Cl19 -0.00037 -0.00088 0.00072
Cl20 -0.00003 -0.00012 -0.00171
Cl21 -0.00006 0.00035 0.00077
Cl22 0.00026 0.00017 0.00060
Cl23 0.00002 -0.00005 0.00133
Cl24 0.00043 0.00051 -0.00017
Cl25 -0.00043 0.00027 -0.00059
Cl26 -0.00093 0.00331 0.00004
Cl27 -0.00257 0.00190 -0.00366
Cl28 0.00007 -0.00012 -0.00101
Cl29 -0.00012 0.00056 -0.00043
Cl30 0.00135 0.00271 -0.00105
Cl31 -0.00002 -0.00030 -0.00092
Cl32 -0.00025 0.00014 0.00029
Cl33 0.00333 0.00111 -0.00061
Cl34 -0.02903 -0.02281 -0.04670
Cl35 0.00233 0.00470 0.00429
Cl36 -0.00324 -0.00460 -0.00039
Rb1 -0.00050 0.00002 0.00128
Rb2 -0.00001 0.00022 -0.00032
Rb3 0.00002 -0.00056 0.00071
Rb4 0.00007 -0.00058 -0.00028
Tl1 0.00023 0.00038 -0.00086
Tl2 -0.00032 -0.00046 -0.00217
Tl3 0.00017 0.00068 -0.00189
Tl4 -0.00012 0.00057 0.00180
V1 -0.00047 -0.00029 -0.00095
V2 -0.00167 -0.00028 -0.00187
V3 0.00002 -0.00034 -0.00058
V4 -0.00040 -0.00046 -0.00182
V5 0.00046 0.00101 0.00036
V6 -0.00038 -0.00031 -0.00086
V7 -0.00016 0.00062 -0.00142
V8 -0.00148 -0.00117 0.00003
V9 0.00099 -0.00010 0.00120
V10 0.01266 0.02560 0.01237
V11 0.00001 0.00023 0.00122
V12 0.00850 -0.00758 0.02039
K1 -0.00047 0.00054 0.00047
K2 0.00282 -0.00045 0.00431
K3 -0.00066 -0.00082 0.00000
K4 0.00017 0.00005 0.00062

Cl34 moved by -0.00333 -0.00541 -0.01359; energy -139168.397580
Cl1 0.00023 0.00017 0.00023
Cl2 0.00000 0.00013 0.00008
Cl3 -0.00007 0.00006 -0.00003
Cl4 0.00025 0.00019 0.00014
Cl5 0.00017 0.00048 0.00003
Cl6 -0.00116 0.00233 -0.00106
Cl7 0.00032 -0.00035 0.00042
Cl8 0.00008 -0.00001 -0.00029
Cl9 -0.00213 0.00031 -0.00580
Cl10 0.00012 -0.00039 0.00004
Cl11 -0.00348 0.00078 -0.00025
Cl12 -0.00006 0.00015 -0.00042
Cl13 -0.00018 0.00008 -0.00037
Cl14 -0.00034 0.00022 -0.00048
Cl15 -0.00010 -0.00041 -0.00088
Cl16 -0.00013 -0.00015 -0.00004
Cl17 -0.00022 0.00020 -0.00038
Cl18 0.00006 -0.00020 -0.00030
Cl19 0.00008 -0.00010 -0.00055
Cl20 -0.00011 -0.00018 0.00055
Cl21 0.00010 -0.00018 -0.00032
Cl22 -0.00015 -0.00004 -0.00101
Cl23 0.00017 -0.00043 -0.00013
Cl24 -0.00023 -0.00041 -0.00069
Cl25 -0.00016 0.00006 -0.00013
Cl26 0.00114 -0.00349 -0.00033
Cl27 0.00200 -0.00224 0.00285
Cl28 0.00000 0.00011 -0.00052
Cl29 0.00014 -0.00014 0.00005
Cl30 -0.00139 -0.00263 0.00044
Cl31 -0.00016 -0.00025 0.00020
Cl32 -0.00011 -0.00021 0.00023
Cl33 -0.00309 -0.00126 -0.00041
Cl34 0.02839 0.02079 0.04636
Cl35 -0.00210 -0.00464 -0.00553
Cl36 0.00238 0.00425 0.00062
Rb1 -0.00005 -0.00021 -0.00207
Rb2 0.00013 -0.00029 0.00053
Rb3 0.00032 0.00022 0.00043
Rb4 -0.00053 0.00060 0.00009
Tl1 0.00013 0.00042 0.00054
Tl2 -0.00031 0.00026 0.00112
Tl3 -0.00070 -0.00013 0.00046
Tl4 -0.00035 -0.00050 -0.00106
V1 -0.00014 -0.00037 -0.00021
V2 0.00136 -0.00018 0.00034
V3 0.00008 0.00032 -0.00013
V4 -0.00001 0.00014 0.00000
V5 0.00035 -0.00023 0.00056
V6 0.00009 0.00051 0.00088
V7 -0.00008 -0.00018 0.00005
V8 0.00128 0.00058 0.00167
V9 -0.00023 0.00013 0.00023
V10 -0.01184 -0.02399 -0.01103
V11 0.00019 -0.00004 0.00065
V12 -0.00880 0.00836 -0.02097
K1 0.00008 -0.00013 -0.00121
K2 -0.00223 0.00099 -0.00312
K3 0.00098 0.00181 -0.00002
K4 -0.00004 -0.00068 -0.00006

Cl35 moved by 0.01500 -0.00002 -0.00004; energy -139168.397426
Cl1 0.00038 0.00000 0.00035
Cl2 0.00003 0.00004 0.00026
Cl3 0.00024 -0.00008 0.00039
Cl4 0.00037 0.00042 -0.00015
Cl5 0.00013 0.00026 0.00027
Cl6 0.00014 0.00001 0.00062
Cl7 0.00039 -0.00009 0.00068
Cl8 -0.00016 -0.00016 0.00038
Cl9 0.00001 0.00000 0.00076
Cl10 0.00021 -0.00001 0.00055
Cl11 0.00062 0.00018 0.00004
Cl12 -0.00007 0.00025 0.00037
Cl13 -0.00042 0.00003 -0.00001
Cl14 0.00022 -0.00031 -0.00038
Cl15 0.00092 0.00279 0.00222
Cl16 -0.00012 -0.00020 0.00010
Cl17 -0.00029 0.00026 -0.00033
Cl18 0.00056 0.00011 0.00028
Cl19 0.00242 0.00348 -0.00203
Cl20 0.00000 -0.00002 -0.00048
Cl21 0.00390 -0.00151 -0.00307
Cl22 0.00530 -0.00054 0.00298
Cl23 0.00053 -0.00027 0.00083
Cl24 0.00410 0.00196 -0.00035
Cl25 -0.00039 0.00014 -0.00028
Cl26 0.00005 0.00006 -0.00014
Cl27 0.00068 -0.00072 0.00359
Cl28 0.00016 -0.00014 -0.00070
Cl29 0.00014 0.00022 -0.00027
Cl30 -0.00082 0.00235 -0.00354
Cl31 -0.00004 -0.00047 -0.00034
Cl32 -0.00017 -0.00003 0.00033
Cl33 0.00636 -0.00226 -0.00820
Cl34 -0.00038 0.00071 0.00170
Cl35 -0.07638 -0.01999 0.01982
Cl36 -0.00207 -0.00026 0.00037
Rb1 -0.00011 -0.00002 -0.00028
Rb2 0.00001 -0.00003 0.00011
Rb3 0.00009 -0.00085 0.00066
Rb4 0.00059 -0.00064 0.00000
Tl1 -0.00058 0.00065 -0.00042
Tl2 0.00093 0.00016 0.00108
Tl3 -0.00021 -0.00013 -0.00114
Tl4 -0.00359 -0.00007 -0.00015
V1 -0.00026 -0.00034 -0.00051
V2 -0.00024 -0.00026 -0.00074
V3 0.00002 -0.00009 -0.00035
V4 -0.00025 0.00049 -0.00055
V5 0.00005 -0.00036 0.00011
V6 -0.00218 -0.00050 -0.00162
V7 0.00048 -0.00010 -0.00014
V8 0.04685 0.01518 -0.00796
V9 0.00046 0.00007 0.00066
V10 0.01002 0.00112 -0.00618
V11 -0.00007 0.00015 0.00085
V12 0.00000 -0.00031 -0.00067
K1 -0.00050 0.00005 0.00019
K2 0.00160 -0.00068 0.00025
K3 0.00009 0.00041 -0.00004
K4 0.00023 -0.00014 0.00022

Cl35 moved by -0.01500 0.00002 0.00004; energy -139168.397440
Cl1 0.00033 0.00002 0.00042
Cl2 0.00002 0.00023 0.00043
Cl3 0.00024 0.00006 0.00047
Cl4 0.00031 0.00020 0.00021
Cl5 0.00024 0.00008 0.00037
Cl6 0.00006 -0.00008 0.00015
Cl7 0.00049 -0.00027 0.00089
Cl8 0.00030 0.00002 0.00024
Cl9 -0.00003 -0.00010 0.00042
Cl10 0.00028 -0.00005 0.00067
Cl11 -0.00039 0.00012 0.00006
Cl12 0.00027 0.00030 0.00030
Cl13 -0.00016 -0.00047 -0.00007
Cl14 -0.00046 -0.00027 -0.00027
Cl15 -0.00075 -0.00248 -0.00258
Cl16 -0.00034 -0.00066 0.00059
Cl17 -0.00012 0.00013 -0.00036
Cl18 -0.00028 -0.00023 -0.00006
Cl19 -0.00272 -0.00454 0.00225
Cl20 -0.00017 -0.00032 -0.00068
Cl21 -0.00393 0.00172 0.00363
Cl22 -0.00510 0.00067 -0.00334
Cl23 -0.00035 -0.00021 0.00037
Cl24 -0.00385 -0.00182 -0.00051
Cl25 -0.00020 0.00020 -0.00045
Cl26 0.00014 -0.00019 -0.00016
Cl27 -0.00128 0.00048 -0.00447
Cl28 -0.00010 0.00014 -0.00083
Cl29 -0.00013 0.00020 -0.00011
Cl30 0.00072 -0.00232 0.00298
Cl31 -0.00013 -0.00008 -0.00038
Cl32 -0.00020 -0.00004 0.00020
Cl33 -0.00605 0.00207 0.00707
Cl34 0.00010 -0.00100 -0.00260
Cl35 0.07324 0.01841 -0.02080
Cl36 0.00123 -0.00005 -0.00017
Rb1 -0.00051 -0.00015 -0.00044
Rb2 0.00012 -0.00004 0.00010
Rb3 0.00025 0.00051 0.00048
Rb4 -0.00108 0.00072 -0.00020
Tl1 0.00094 0.00016 0.00010
Tl2 -0.00159 -0.00037 -0.00214
Tl3 -0.00031 0.00069 -0.00030
Tl4 0.00318 0.00017 0.00088
V1 -0.00035 -0.00033 -0.00066
V2 -0.00008 -0.00019 -0.00079
V3 0.00008 0.00006 -0.00036
V4 -0.00016 -0.00082 -0.00128
V5 0.00076 0.00113 0.00082
V6 0.00190 0.00069 0.00161
V7 -0.00073 0.00054 -0.00124
V8 -0.04365 -0.01425 0.00901
V9 0.00030 -0.00004 0.00076
V10 -0.00981 -0.00060 0.00774
V11 0.00027 0.00004 0.00102
V12 0.00013 0.00042 0.00077
K1 0.00011 0.00035 -0.00092
K2 -0.00117 0.00131 0.00074
K3 0.00022 0.00058 0.00002
K4 -0.00010 -0.00048 0.00035

Cl35 moved by 0.00473 0.01423 -0.00001; energy -139168.397598
Cl1 0.00034 0.00001 0.00022
Cl2 -0.00001 -0.00005 0.00015
Cl3 0.00028 0.00001 0.00054
Cl4 0.00044 0.00053 -0.00047
Cl5 0.00018 0.00041 0.00016
Cl6 0.00013 -0.00012 0.00053
Cl7 0.00049 -0.00023 0.00075
Cl8 -0.00007 -0.00006 -0.00047
Cl9 0.00004 -0.00011 0.00093
Cl10 0.00029 -0.00006 0.00074
Cl11 0.00024 0.00009 0.00039
Cl12 0.00007 0.00018 0.00060
Cl13 -0.00028 0.00033 -0.00010
Cl14 -0.00017 0.00001 -0.00033
Cl15 0.00371 0.00342 0.00255
Cl16 -0.00006 -0.00004 0.00002
Cl17 -0.00009 0.00097 -0.00027
Cl18 0.00037 0.00014 0.00045
Cl19 0.00396 0.00438 -0.00287
Cl20 0.00008 0.00014 -0.00046
Cl21 0.00033 -0.00080 0.00013
Cl22 0.00049 -0.00164 0.00099
Cl23 0.00026 -0.00035 0.00098
Cl24 0.00313 -0.00032 -0.00039
Cl25 -0.00044 0.00058 -0.00040
Cl26 0.00002 0.00026 -0.00010
Cl27 -0.00042 -0.00106 -0.00069
Cl28 -0.00006 0.00060 -0.00075
Cl29 0.00010 0.00043 -0.00035
Cl30 0.00389 0.00468 -0.00783
Cl31 -0.00017 -0.00004 -0.00027
Cl32 -0.00018 0.00004 0.00020
Cl33 -0.00175 -0.00245 0.00007
Cl34 0.00063 0.00070 0.00462
Cl35 -0.04251 -0.04177 0.01232
Cl36 -0.00105 -0.00168 0.00024
Rb1 -0.00013 -0.00012 -0.00068
Rb2 0.00007 -0.00037 0.00012
Rb3 -0.00012 -0.00122 0.00062
Rb4 -0.00149 0.00360 -0.00057
Tl1 -0.00022 0.00082 0.00000
Tl2 0.00021 0.00109 0.00075
Tl3 -0.00024 -0.00041 -0.00130
Tl4 -0.00216 0.00060 -0.00003
V1 -0.00031 -0.00026 0.00009
V2 -0.00027 -0.00018 -0.00114
V3 -0.00003 -0.00024 -0.00024
V4 -0.00028 0.00009 -0.00114
V5 0.00005 -0.00097 0.00010
V6 -0.00150 0.00070 -0.00115
V7 0.00017 -0.00038 0.00021
V8 0.02937 0.01936 -0.00531
V9 0.00055 -0.00042 0.00073
V10 0.00395 0.00929 -0.00442
V11 0.00002 -0.00061 0.00086
V12 -0.00025 0.00096 -0.00058
K1 -0.00045 0.00054 0.00007
K2 0.00053 0.00100 0.00071
K3 0.00006 0.00025 -0.00012
K4 0.00019 -0.00027 0.00055

Cl35 moved by -0.00473 -0.01423 0.00001; energy -139168.397602
Cl1 0.00037 0.00001 0.00055
Cl2 0.00006 0.00032 0.00055
Cl3 0.00021 -0.00003 0.00031
Cl4 0.00024 0.00009 0.00052
Cl5 0.00018 -0.00007 0.00048
Cl6 0.00008 0.00005 0.00024
Cl7 0.00039 -0.00013 0.00082
Cl8 0.00020 -0.00009 0.00110
Cl9 -0.00006 0.00001 0.00024
Cl10 0.00020 0.00001 0.00048
Cl11 -0.00001 0.00022 -0.00028
Cl12 0.00013 0.00036 0.00006
Cl13 -0.00030 -0.00077 0.00003
Cl14 -0.00007 -0.00059 -0.00032
Cl15 -0.00342 -0.00305 -0.00288
Cl16 -0.00040 -0.00082 0.00068
Cl17 -0.00032 -0.00059 -0.00042
Cl18 -0.00010 -0.00027 -0.00023
Cl19 -0.00439 -0.00551 0.00315
Cl20 -0.00026 -0.00047 -0.00069
Cl21 -0.00026 0.00097 0.00031
Cl22 -0.00043 0.00177 -0.00142
Cl23 -0.00007 -0.00014 0.00022
Cl24 -0.00290 0.00041 -0.00047
Cl25 -0.00015 -0.00025 -0.00033
Cl26 0.00017 -0.00039 -0.00021
Cl27 -0.00015 0.00080 -0.00009
Cl28 0.00013 -0.00062 -0.00078
Cl29 -0.00009 -0.00001 -0.00003
Cl30 -0.00383 -0.00451 0.00707
Cl31 0.00000 -0.00050 -0.00046
Cl32 -0.00019 -0.00011 0.00033
Cl33 0.00190 0.00232 -0.00102
Cl34 -0.00095 -0.00103 -0.00563
Cl35 0.04117 0.04136 -0.01352
Cl36 0.00021 0.00137 -0.00005
Rb1 -0.00049 -0.00005 -0.00003
Rb2 0.00005 0.00030 0.00009
Rb3 0.00046 0.00089 0.00052
Rb4 0.00091 -0.00339 0.00035
Tl1 0.00058 -0.00003 -0.00032
Tl2 -0.00085 -0.00132 -0.00181
Tl3 -0.00028 0.00097 -0.00014
Tl4 0.00174 -0.00053 0.00076
V1 -0.00030 -0.00041 -0.00126
V2 -0.00006 -0.00027 -0.00038
V3 0.00013 0.00021 -0.00047
V4 -0.00013 -0.00040 -0.00068
V5 0.00076 0.00176 0.00083
V6 0.00121 -0.00049 0.00115
V7 -0.00041 0.00082 -0.00160
V8 -0.02793 -0.01949 0.00672
V9 0.00021 0.00046 0.00069
V10 -0.00368 -0.00884 0.00599
V11 0.00017 0.00081 0.00102
V12 0.00039 -0.00087 0.00067
K1 0.00006 -0.00013 -0.00080
K2 -0.00003 -0.00052 0.00025
K3 0.00025 0.00073 0.00010
K4 -0.00006 -0.00035 0.00001

Cl35 moved by 0.00333 0.00541 0.01359; energy -139168.397494
Cl1 0.00045 -0.00031 0.00070
Cl2 -0.00026 -0.00073 0.00070
Cl3 0.00014 0.00044 0.00112
Cl4 0.00020 0.00000 0.00056
Cl5 0.00015 -0.00014 0.00069
Cl6 0.00048 0.00001 0.00134
Cl7 0.00170 -0.00167 0.00288
Cl8 0.00002 -0.00078 0.00049
Cl9 0.00022 0.00063 0.00189
Cl10 -0.00039 0.00067 0.00172
Cl11 0.00042 0.00050 0.00085
Cl12 -0.00009 0.00110 0.00087
Cl13 -0.00032 -0.00017 -0.00027
Cl14 -0.00014 -0.00018 -0.00077
Cl15 0.00387 0.00351 0.00072
Cl16 -0.00026 -0.00053 0.00023
Cl17 -0.00026 0.00049 -0.00065
Cl18 0.00030 0.00037 0.00015
Cl19 -0.00038 -0.00051 -0.00125
Cl20 0.00011 0.00013 -0.00097
Cl21 -0.00279 0.00087 0.00171
Cl22 0.00374 -0.00034 0.00012
Cl23 0.00018 0.00004 0.00115
Cl24 0.00161 0.00000 -0.00260
Cl25 -0.00024 0.00009 -0.00044
Cl26 0.00005 0.00034 0.00020
Cl27 0.00303 -0.00150 0.00260
Cl28 0.00002 0.00022 -0.00096
Cl29 0.00015 -0.00018 0.00001
Cl30 -0.00294 -0.00343 -0.00104
Cl31 -0.00016 0.00011 -0.00039
Cl32 -0.00014 -0.00006 0.00080
Cl33 -0.00730 0.00002 0.00157
Cl34 0.00191 0.00349 0.00483
Cl35 -0.00546 -0.01166 -0.06657
Cl36 -0.00054 -0.00064 0.00437
Rb1 0.00010 -0.00084 -0.00140
Rb2 0.00002 -0.00011 0.00007
Rb3 0.00025 -0.00030 0.00118
Rb4 -0.00049 0.00089 0.00131
Tl1 -0.00006 0.00108 -0.00061
Tl2 0.00045 0.00138 0.00101
Tl3 -0.00030 -0.00051 -0.00175
Tl4 -0.00125 -0.00027 0.00212
V1 -0.00032 0.00056 -0.00122
V2 -0.00051 -0.00106 -0.00222
V3 -0.00020 0.00048 -0.00158
V4 -0.00012 -0.00102 -0.00160
V5 0.00046 0.00031 0.00095
V6 -0.00069 -0.00028 0.00043
V7 0.00024 0.00075 -0.00047
V8 0.00865 0.00577 0.00943
V9 0.00039 -0.00011 0.00053
V10 -0.00282 0.00153 0.03815
V11 0.00006 -0.00017 0.00149
V12 -0.00157 -0.00046 -0.00242
K1 0.00015 0.00074 -0.00097
K2 0.00036 0.00076 0.00228
K3 0.00003 0.00014 -0.00069
K4 0.00004 0.00052 -0.00039

Cl35 moved by -0.00333 -0.00541 -0.01359; energy -139168.397500
Cl1 0.00026 0.00033 0.00007
Cl2 0.00030 0.00098 0.00000
Cl3 0.00035 -0.00045 -0.00026
Cl4 0.00047 0.00061 -0.00049
Cl5 0.00022 0.00048 -0.00005
Cl6 -0.00028 -0.00008 -0.00057
Cl7 -0.00078 0.00127 -0.00127
Cl8 0.00012 0.00063 0.00012
Cl9 -0.00024 -0.00073 -0.00070
Cl10 0.00086 -0.00071 -0.00048
Cl11 -0.00020 -0.00020 -0.00073
Cl12 0.00028 -0.00054 -0.00021
Cl13 -0.00025 -0.00026 0.00019
Cl14 -0.00010 -0.00040 0.00011
Cl15 -0.00358 -0.00313 -0.00109
Cl16 -0.00020 -0.00033 0.00044
Cl17 -0.00016 -0.00011 -0.00004
Cl18 -0.00003 -0.00050 0.00006
Cl19 0.00012 -0.00044 0.00140
Cl20 -0.00028 -0.00046 -0.00018
Cl21 0.00279 -0.00070 -0.00125
Cl22 -0.00358 0.00047 -0.00055
Cl23 0.00000 -0.00052 0.00004
Cl24 -0.00143 0.00010 0.00173
Cl25 -0.00035 0.00024 -0.00028
Cl26 0.00014 -0.00047 -0.00050
Cl27 -0.00365 0.00127 -0.00342
Cl28 0.00004 -0.00024 -0.00057
Cl29 -0.00014 0.00059 -0.00038
Cl30 0.00285 0.00344 0.00055
Cl31 -0.00001 -0.00066 -0.00033
Cl32 -0.00023 -0.00001 -0.00027
Cl33 0.00755 -0.00017 -0.00252
Cl34 -0.00224 -0.00387 -0.00586
Cl35 0.00514 0.01137 0.06811
Cl36 -0.00029 0.00035 -0.00425
Rb1 -0.00072 0.00067 0.00068
Rb2 0.00011 0.00004 0.00014
Rb3 0.00009 -0.00004 -0.00003
Rb4 0.00002 -0.00086 -0.00150
Tl1 0.00041 -0.00028 0.00030
Tl2 -0.00104 -0.00153 -0.00175
Tl3 -0.00022 0.00106 0.00032
Tl4 0.00080 0.00034 -0.00141
V1 -0.00029 -0.00121 0.00006
V2 0.00019 0.00060 0.00068
V3 0.00030 -0.00050 0.00085
V4 -0.00027 0.00070 -0.00021
V5 0.00035 0.00046 -0.00002
V6 0.00039 0.00049 -0.00039
V7 -0.00048 -0.00031 -0.00089
V8 -0.00885 -0.00638 -0.00773
V9 0.00037 0.00014 0.00089
V10 0.00352 -0.00076 -0.03998
V11 0.00014 0.00036 0.00038
V12 0.00173 0.00056 0.00250
K1 -0.00054 -0.00034 0.00022
K2 0.00009 -0.00015 -0.00128
K3 0.00028 0.00085 0.00065
K4 0.00009 -0.00115 0.00095

Cl36 moved by 0.01500 -0.00002 -0.00004; energy -139168.397436
Cl1 0.00068 0.00008 0.00025
Cl2 -0.00009 0.00023 0.00034
Cl3 0.00494 -0.00229 -0.00377
Cl4 0.00053 0.00102 -0.00014
Cl5 -0.00044 0.00104 -0.00110
Cl6 0.00546 -0.00043 0.00331
Cl7 0.00046 0.00012 0.00075
Cl8 0.00008 0.00004 0.00018
Cl9 0.00104 0.00250 0.00290
Cl10 0.00074 0.00006 0.00087
Cl11 0.00411 0.00191 0.00006
Cl12 0.00061 0.00025 0.00054
Cl13 -0.00038 -0.00025 -0.00011
Cl14 0.00001 -0.00023 -0.00039
Cl15 0.00014 0.00026 0.00005
Cl16 -0.00036 -0.00055 0.00046
Cl17 -0.00021 0.00023 -0.00035
Cl18 0.00006 -0.00008 -0.00001
Cl19 -0.00026 -0.00044 -0.00010
Cl20 0.00004 0.00001 -0.00071
Cl21 0.00004 -0.00001 0.00016
Cl22 0.00021 0.00002 -0.00002
Cl23 -0.00011 -0.00027 0.00057
Cl24 0.00067 0.00006 -0.00058
Cl25 -0.00036 0.00015 -0.00038
Cl26 0.00001 0.00009 -0.00004
Cl27 0.00567 -0.00225 -0.00905
Cl28 0.00007 0.00002 -0.00076
Cl29 0.00039 0.00036 -0.00005
Cl30 -0.00049 0.00096 0.00224
Cl31 0.00008 -0.00029 -0.00032
Cl32 -0.00007 -0.00019 0.00028
Cl33 0.00140 -0.00102 0.00412
Cl34 -0.00091 0.00247 -0.00441
Cl35 -0.00157 -0.00016 -0.00039
Cl36 -0.07361 -0.01661 0.02037
Rb1 0.00081 -0.00046 -0.00047
Rb2 -0.00023 -0.00011 0.00023
Rb3 0.00004 -0.00042 0.00047
Rb4 0.00003 0.00030 0.00023
Tl1 0.00012 0.00043 -0.00015
Tl2 -0.00032 -0.00026 -0.00072
Tl3 0.00063 0.00050 -0.00125
Tl4 -0.00133 -0.00025 0.00126
V1 -0.00052 -0.00087 -0.00024
V2 -0.00271 -0.00077 -0.00243
V3 -0.00029 -0.00026 -0.00037
V4 -0.00028 0.00074 -0.00039
V5 0.00041 0.00033 0.00055
V6 -0.00021 0.00009 0.00007
V7 0.00033 -0.00005 -0.00032
V8 -0.00020 -0.00063 -0.00009
V9 0.00042 0.00000 0.00065
V10 0.01171 0.00155 -0.00650
V11 -0.00006 0.00006 0.00093
V12 0.03891 0.01228 -0.00746
K1 0.00168 0.00116 0.00032
K2 0.00059 0.00044 0.00065
K3 0.00004 -0.00013 0.00003
K4 0.00180 -0.00055 0.00024

Cl36 moved by -0.01500 0.00002 0.00004; energy -139168.397434
Cl1 0.00004 -0.00006 0.00052
Cl2 0.00014 0.00003 0.00036
Cl3 -0.00435 0.00222 0.00450
Cl4 0.00015 -0.00039 0.00019
Cl5 0.00079 -0.00069 0.00176
Cl6 -0.00535 0.00036 -0.00259
Cl7 0.00042 -0.00048 0.00082
Cl8 0.00005 -0.00018 0.00044
Cl9 -0.00104 -0.00261 -0.00172
Cl10 -0.00025 -0.00013 0.00035
Cl11 -0.00393 -0.00165 0.00006
Cl12 -0.00041 0.00029 0.00011
Cl13 -0.00019 -0.00018 0.00004
Cl14 -0.00024 -0.00034 -0.00026
Cl15 0.00006 0.00004 -0.00041
Cl16 -0.00009 -0.00031 0.00023
Cl17 -0.00020 0.00016 -0.00034
Cl18 0.00022 -0.00005 0.00022
Cl19 -0.00002 -0.00053 0.00026
Cl20 -0.00021 -0.00035 -0.00044
Cl21 0.00001 0.00017 0.00029
Cl22 -0.00010 0.00011 -0.00039
Cl23 0.00029 -0.00022 0.00062
Cl24 -0.00047 0.00004 -0.00028
Cl25 -0.00022 0.00018 -0.00035
Cl26 0.00018 -0.00021 -0.00026
Cl27 -0.00638 0.00204 0.00841
Cl28 0.00000 -0.00003 -0.00077
Cl29 -0.00037 0.00007 -0.00032
Cl30 0.00042 -0.00091 -0.00283
Cl31 -0.00026 -0.00026 -0.00040
Cl32 -0.00029 0.00013 0.00025
Cl33 -0.00117 0.00084 -0.00503
Cl34 0.00066 -0.00274 0.00347
Cl35 0.00173 0.00007 -0.00100
Cl36 0.07561 0.01754 -0.02060
Rb1 -0.00142 0.00027 -0.00025
Rb2 0.00036 0.00003 -0.00002
Rb3 0.00029 0.00008 0.00067
Rb4 -0.00049 -0.00028 -0.00042
Tl1 0.00024 0.00036 -0.00017
Tl2 -0.00031 0.00006 -0.00031
Tl3 -0.00115 0.00006 -0.00019
Tl4 0.00088 0.00033 -0.00055
V1 -0.00009 0.00020 -0.00092
V2 0.00237 0.00033 0.00091
V3 0.00039 0.00023 -0.00034
V4 -0.00012 -0.00104 -0.00142
V5 0.00039 0.00044 0.00038
V6 -0.00009 0.00011 -0.00006
V7 -0.00056 0.00049 -0.00105
V8 0.00003 0.00003 0.00177
V9 0.00034 0.00003 0.00078
V10 -0.01127 -0.00100 0.00761
V11 0.00025 0.00013 0.00094
V12 -0.04197 -0.01359 0.00813
K1 -0.00173 -0.00063 -0.00100
K2 -0.00014 0.00023 0.00034
K3 0.00027 0.00112 -0.00006
K4 -0.00170 0.00000 0.00031

Cl36 moved by 0.00473 0.01423 -0.00001; energy -139168.397620
Cl1 0.00063 0.00019 0.00022
Cl2 -0.00009 0.00046 0.00014
Cl3 0.00063 -0.00122 0.00010
Cl4 0.00107 0.00139 -0.00023
Cl5 0.00038 0.00222 -0.00372
Cl6 0.00052 -0.00191 0.00153
Cl7 0.00052 0.00042 0.00068
Cl8 0.00016 0.00019 -0.00002
Cl9 0.00344 0.00277 0.00292
Cl10 0.00047 0.00010 0.00098
Cl11 0.00322 -0.00011 0.00002
Cl12 0.00024 0.00020 0.00069
Cl13 -0.00040 -0.00028 -0.00024
Cl14 -0.00010 -0.00021 -0.00045
Cl15 0.00018 0.00014 0.00018
Cl16 -0.00037 -0.00054 0.00025
Cl17 -0.00021 0.00032 -0.00035
Cl18 0.00013 -0.00014 0.00021
Cl19 -0.00030 -0.00036 -0.00026
Cl20 0.00021 0.00017 -0.00086
Cl21 0.00005 0.00010 0.00032
Cl22 0.00019 -0.00004 -0.00015
Cl23 0.00001 -0.00024 0.00103
Cl24 0.00031 -0.00011 -0.00022
Cl25 -0.00046 0.00065 -0.00011
Cl26 0.00007 0.00057 -0.00006
Cl27 -0.00212 -0.00261 -0.00019
Cl28 0.00006 0.00016 -0.00076
Cl29 0.00018 0.00066 -0.00004
Cl30 0.00057 0.00108 0.00511
Cl31 -0.00020 0.00020 -0.00066
Cl32 -0.00024 0.00056 0.00027
Cl33 0.00000 -0.00106 -0.00072
Cl34 0.00330 0.00455 -0.00873
Cl35 -0.00054 -0.00157 -0.00050
Cl36 -0.03948 -0.03901 0.01413
Rb1 -0.00060 0.00377 -0.00026
Rb2 -0.00017 0.00013 0.00026
Rb3 -0.00003 -0.00063 0.00037
Rb4 0.00001 0.00003 -0.00035
Tl1 0.00021 0.00012 -0.00006
Tl2 -0.00029 -0.00048 -0.00078
Tl3 0.00028 0.00120 -0.00115
Tl4 -0.00086 0.00044 0.00111
V1 -0.00074 -0.00129 0.00003
V2 -0.00177 0.00040 -0.00190
V3 -0.00054 -0.00079 -0.00033
V4 -0.00022 0.00023 -0.00108
V5 0.00044 0.00028 0.00080
V6 -0.00024 0.00015 -0.00039
V7 0.00051 -0.00025 0.00004
V8 -0.00048 0.00072 0.00012
V9 0.00056 -0.00072 0.00066
V10 0.00488 0.01026 -0.00490
V11 0.00001 -0.00037 0.00099
V12 0.02467 0.01748 -0.00538
K1 0.00095 0.00160 0.00010
K2 0.00058 0.00019 0.00110
K3 -0.00001 -0.00045 0.00005
K4 0.00077 0.00022 0.00044

Cl36 moved by -0.00473 -0.01423 0.00001; energy -139168.397624
Cl1 0.00009 -0.00017 0.00055
Cl2 0.00014 -0.00019 0.00056
Cl3 -0.00017 0.00120 0.00079
Cl4 -0.00038 -0.00075 0.00028
Cl5 -0.00001 -0.00184 0.00428
Cl6 -0.00027 0.00185 -0.00075
Cl7 0.00036 -0.00078 0.00088
Cl8 -0.00002 -0.00033 0.00064
Cl9 -0.00354 -0.00294 -0.00177
Cl10 0.00001 -0.00016 0.00024
Cl11 -0.00303 0.00042 0.00009
Cl12 -0.00005 0.00034 -0.00002
Cl13 -0.00018 -0.00015 0.00016
Cl14 -0.00013 -0.00036 -0.00020
Cl15 0.00002 0.00016 -0.00054
Cl16 -0.00009 -0.00032 0.00044
Cl17 -0.00020 0.00007 -0.00033
Cl18 0.00015 0.00001 0.00001
Cl19 0.00001 -0.00061 0.00042
Cl20 -0.00038 -0.00050 -0.00029
Cl21 0.00000 0.00007 0.00014
Cl22 -0.00008 0.00016 -0.00027
Cl23 0.00017 -0.00025 0.00017
Cl24 -0.00010 0.00021 -0.00063
Cl25 -0.00013 -0.00031 -0.00061
Cl26 0.00013 -0.00070 -0.00024
Cl27 0.00160 0.00232 -0.00067
Cl28 0.00000 -0.00017 -0.00077
Cl29 -0.00016 -0.00024 -0.00034
Cl30 -0.00061 -0.00100 -0.00559
Cl31 0.00002 -0.00074 -0.00006
Cl32 -0.00013 -0.00063 0.00026
Cl33 0.00020 0.00091 -0.00030
Cl34 -0.00371 -0.00497 0.00800
Cl35 0.00070 0.00148 -0.00089
Cl36 0.04001 0.03930 -0.01404
Rb1 0.00008 -0.00422 -0.00048
Rb2 0.00029 -0.00020 -0.00005
Rb3 0.00036 0.00028 0.00076
Rb4 -0.00047 0.00000 0.00015
Tl1 0.00015 0.00068 -0.00026
Tl2 -0.00033 0.00027 -0.00026
Tl3 -0.00079 -0.00063 -0.00028
Tl4 0.00042 -0.00037 -0.00039
V1 0.00012 0.00061 -0.00118
V2 0.00144 -0.00086 0.00038
V3 0.00064 0.00076 -0.00038
V4 -0.00019 -0.00054 -0.00073
V5 0.00037 0.00049 0.00012
V6 -0.00005 0.00005 0.00040
V7 -0.00074 0.00069 -0.00140
V8 0.00030 -0.00128 0.00158
V9 0.00020 0.00075 0.00076
V10 -0.00449 -0.00964 0.00600
V11 0.00019 0.00056 0.00088
V12 -0.02607 -0.01783 0.00572
K1 -0.00120 -0.00116 -0.00081
K2 -0.00014 0.00047 -0.00011
K3 0.00032 0.00143 -0.00008
K4 -0.00069 -0.00075 0.00011

Cl36 moved by 0.00333 0.00541 0.01359; energy -139168.397479
Cl1 0.00039 -0.00025 0.00016
Cl2 0.00009 -0.00006 0.00040
Cl3 -0.00284 0.00095 0.00228
Cl4 0.00049 0.00059 -0.00053
Cl5 -0.00058 -0.00287 0.00324
Cl6 0.00392 -0.00036 0.00101
Cl7 0.00045 -0.00003 0.00078
Cl8 -0.00007 -0.00039 0.00072
Cl9 0.00362 0.00301 0.00148
Cl10 0.00037 0.00042 0.00085
Cl11 0.00181 0.00027 -0.00213
Cl12 0.00021 0.00063 0.00099
Cl13 -0.00027 -0.00040 0.00046
Cl14 -0.00005 -0.00049 -0.00010
Cl15 0.00028 0.00087 0.00107
Cl16 -0.00015 -0.00073 0.00072
Cl17 -0.00017 0.00030 -0.00005
Cl18 0.00014 0.00019 0.00067
Cl19 -0.00006 -0.00089 0.00060
Cl20 -0.00013 -0.00031 -0.00047
Cl21 -0.00002 0.00034 0.00080
Cl22 0.00045 -0.00007 0.00066
Cl23 0.00009 0.00005 0.00127
Cl24 0.00044 0.00024 0.00022
Cl25 -0.00047 0.00046 -0.00045
Cl26 0.00010 0.00007 -0.00042
Cl27 -0.00698 -0.00029 0.00135
Cl28 0.00003 0.00007 -0.00072
Cl29 0.00004 0.00056 -0.00048
Cl30 0.00189 0.00375 0.00515
Cl31 -0.00014 -0.00020 -0.00070
Cl32 -0.00015 0.00020 0.00004
Cl33 0.00345 -0.00167 0.00254
Cl34 -0.00246 -0.00274 -0.00184
Cl35 -0.00007 -0.00059 0.00368
Cl36 -0.00460 -0.00938 -0.07144
Rb1 -0.00019 0.00071 0.00085
Rb2 0.00016 0.00020 -0.00043
Rb3 -0.00014 -0.00083 0.00030
Rb4 0.00020 -0.00065 -0.00080
Tl1 0.00011 0.00047 -0.00057
Tl2 -0.00027 -0.00037 -0.00183
Tl3 -0.00059 0.00000 -0.00350
Tl4 -0.00050 0.00079 0.00020
V1 -0.00012 0.00027 -0.00005
V2 -0.00085 -0.00078 -0.00071
V3 -0.00006 -0.00020 0.00023
V4 -0.00038 -0.00086 -0.00192
V5 0.00019 0.00058 -0.00005
V6 -0.00045 -0.00030 -0.00114
V7 -0.00055 0.00084 -0.00151
V8 -0.00153 -0.00056 -0.00133
V9 0.00055 -0.00028 0.00096
V10 -0.00312 0.00156 0.04717
V11 0.00015 0.00000 0.00083
V12 0.00647 0.00498 0.00789
K1 0.00143 0.00127 0.00142
K2 0.00028 0.00108 0.00013
K3 0.00008 0.00002 0.00052
K4 0.00005 0.00075 0.00151

Cl36 moved by -0.00333 -0.00541 -0.01359; energy -139168.397496
Cl1 0.00032 0.00026 0.00061
Cl2 -0.00004 0.00033 0.00030
Cl3 0.00338 -0.00097 -0.00143
Cl4 0.00019 0.00002 0.00058
Cl5 0.00097 0.00327 -0.00263
Cl6 -0.00377 0.00030 -0.00023
Cl7 0.00043 -0.00033 0.00080
Cl8 0.00021 0.00025 -0.00010
Cl9 -0.00374 -0.00319 -0.00031
Cl10 0.00011 -0.00047 0.00037
Cl11 -0.00157 0.00004 0.00225
Cl12 -0.00001 -0.00009 -0.00033
Cl13 -0.00030 -0.00003 -0.00054
Cl14 -0.00019 -0.00008 -0.00056
Cl15 -0.00008 -0.00058 -0.00144
Cl16 -0.00031 -0.00012 -0.00004
Cl17 -0.00024 0.00009 -0.00063
Cl18 0.00014 -0.00032 -0.00045
Cl19 -0.00022 -0.00009 -0.00044
Cl20 -0.00004 -0.00002 -0.00068
Cl21 0.00006 -0.00017 -0.00035
Cl22 -0.00034 0.00019 -0.00107
Cl23 0.00010 -0.00054 -0.00007
Cl24 -0.00023 -0.00013 -0.00107
Cl25 -0.00012 -0.00013 -0.00028
Cl26 0.00009 -0.00020 0.00012
Cl27 0.00637 0.00002 -0.00218
Cl28 0.00004 -0.00008 -0.00082
Cl29 -0.00003 -0.00014 0.00010
Cl30 -0.00190 -0.00361 -0.00560
Cl31 -0.00004 -0.00034 -0.00001
Cl32 -0.00021 -0.00027 0.00048
Cl33 -0.00319 0.00149 -0.00351
Cl34 0.00218 0.00248 0.00085
Cl35 0.00022 0.00048 -0.00499
Cl36 0.00405 0.00927 0.06826
Rb1 -0.00042 -0.00092 -0.00157
Rb2 -0.00003 -0.00028 0.00064
Rb3 0.00047 0.00049 0.00084
Rb4 -0.00065 0.00067 0.00061
Tl1 0.00024 0.00033 0.00025
Tl2 -0.00036 0.00016 0.00079
Tl3 0.00008 0.00055 0.00210
Tl4 0.00004 -0.00071 0.00052
V1 -0.00049 -0.00094 -0.00112
V2 0.00053 0.00032 -0.00083
V3 0.00016 0.00017 -0.00095
V4 -0.00003 0.00055 0.00010
V5 0.00062 0.00019 0.00098
V6 0.00015 0.00050 0.00115
V7 0.00031 -0.00040 0.00013
V8 0.00133 -0.00002 0.00303
V9 0.00021 0.00032 0.00046
V10 0.00300 -0.00131 -0.04254
V11 0.00005 0.00019 0.00104
V12 -0.00628 -0.00486 -0.00781
K1 -0.00174 -0.00085 -0.00217
K2 0.00016 -0.00041 0.00087
K3 0.00023 0.00096 -0.00055
K4 0.00008 -0.00137 -0.00096

Rb1 moved by 0.01500 -0.00002 -0.00004; energy -139168.397823
Cl1 0.00050 -0.00019 0.00030
Cl2 -0.00022 0.00035 0.00044
Cl3 0.00113 0.00135 -0.00044
Cl4 0.00022 0.00017 0.00002
Cl5 0.00025 0.00015 0.00025
Cl6 -0.00071 0.00014 0.00018
Cl7 0.00005 -0.00120 0.00030
Cl8 0.00002 -0.00011 0.00019
Cl9 0.00485 -0.00036 0.00255
Cl10 0.00182 -0.00151 0.00002
Cl11 -0.00269 -0.00066 -0.00001
Cl12 -0.00066 0.00005 0.00054
Cl13 -0.00027 -0.00013 -0.00011
Cl14 -0.00028 -0.00039 -0.00055
Cl15 0.00009 0.00004 -0.00022
Cl16 -0.00030 -0.00033 0.00029
Cl17 -0.00039 0.00026 -0.00047
Cl18 0.00049 -0.00007 0.00035
Cl19 -0.00023 -0.00047 0.00010
Cl20 -0.00062 -0.00028 -0.00051
Cl21 0.00019 0.00026 0.00054
Cl22 0.00005 0.00001 -0.00018
Cl23 0.00102 0.00003 0.00182
Cl24 0.00009 0.00004 -0.00041
Cl25 -0.00041 0.00057 -0.00039
Cl26 0.00218 0.00023 -0.00097
Cl27 -0.00066 0.00029 -0.00013
Cl28 0.00039 0.00026 -0.00093
Cl29 0.00037 0.00020 -0.00020
Cl30 0.00020 0.00019 -0.00011
Cl31 0.00381 -0.00246 0.00501
Cl32 0.00117 -0.00014 0.00017
Cl33 0.00071 -0.00057 -0.00087
Cl34 0.00123 0.00026 -0.00118
Cl35 0.00028 0.00008 -0.00032
Cl36 0.00068 -0.00088 0.00023
Rb1 -0.02253 0.00620 -0.00264
Rb2 0.00011 0.00020 -0.00001
Rb3 0.00021 -0.00004 0.00033
Rb4 -0.00018 -0.00015 -0.00022
Tl1 -0.00026 0.00035 -0.00037
Tl2 0.00049 -0.00030 -0.00062
Tl3 -0.00040 -0.00043 0.00026
Tl4 0.00061 0.00010 0.00050
V1 0.00011 0.00022 -0.00041
V2 0.00455 0.00077 -0.00133
V3 -0.00101 0.00125 0.00007
V4 -0.00080 0.00017 -0.00379
V5 0.00061 0.00041 0.00047
V6 -0.00027 0.00003 0.00026
V7 -0.00005 0.00010 -0.00077
V8 -0.00031 0.00002 0.00099
V9 -0.00164 -0.00126 0.00103
V10 -0.00086 -0.00088 -0.00032
V11 0.00094 -0.00055 0.00186
V12 0.00405 -0.00268 -0.00107
K1 -0.00032 0.00101 -0.00018
K2 -0.00041 0.00053 0.00026
K3 0.00271 0.00039 0.00002
K4 0.00023 -0.00074 0.00034

Rb1 moved by -0.01500 0.00002 0.00004; energy -139168.397831
Cl1 0.00021 0.00021 0.00047
Cl2 0.00028 -0.00009 0.00026
Cl3 -0.00060 -0.00132 0.00125
Cl4 0.00046 0.00045 0.00003
Cl5 0.00012 0.00020 0.00039
Cl6 0.00091 -0.00023 0.00059
Cl7 0.00083 0.00084 0.00128
Cl8 0.00011 -0.00004 0.00044
Cl9 -0.00537 0.00036 -0.00154
Cl10 -0.00114 0.00140 0.00108
Cl11 0.00291 0.00095 0.00011
Cl12 0.00086 0.00050 0.00013
Cl13 -0.00031 -0.00031 0.00004
Cl14 0.00005 -0.00019 -0.00010
Cl15 0.00011 0.00026 -0.00015
Cl16 -0.00015 -0.00053 0.00039
Cl17 -0.00002 0.00013 -0.00022
Cl18 -0.00021 -0.00006 -0.00013
Cl19 -0.00005 -0.00051 0.00007
Cl20 0.00045 -0.00005 -0.00064
Cl21 -0.00014 -0.00009 -0.00008
Cl22 0.00006 0.00012 -0.00024
Cl23 -0.00082 -0.00051 -0.00061
Cl24 0.00011 0.00006 -0.00044
Cl25 -0.00018 -0.00024 -0.00034
Cl26 -0.00202 -0.00042 0.00071
Cl27 0.00006 -0.00056 -0.00068
Cl28 -0.00032 -0.00027 -0.00060
Cl29 -0.00036 0.00022 -0.00018
Cl30 -0.00024 -0.00014 -0.00047
Cl31 -0.00391 0.00180 -0.00553
Cl32 -0.00154 0.00006 0.00036
Cl33 -0.00048 0.00042 -0.00012
Cl34 -0.00163 -0.00053 0.00035
Cl35 -0.00012 -0.00017 -0.00104
Cl36 -0.00155 0.00058 -0.00005
Rb1 0.02222 -0.00642 0.00195
Rb2 0.00001 -0.00027 0.00022
Rb3 0.00012 -0.00030 0.00080
Rb4 -0.00028 0.00017 0.00002
Tl1 0.00062 0.00046 0.00005
Tl2 -0.00112 0.00009 -0.00042
Tl3 -0.00011 0.00098 -0.00170
Tl4 -0.00106 -0.00002 0.00023
V1 -0.00073 -0.00090 -0.00075
V2 -0.00486 -0.00121 -0.00023
V3 0.00112 -0.00127 -0.00077
V4 0.00037 -0.00048 0.00196
V5 0.00020 0.00036 0.00045
V6 -0.00003 0.00017 -0.00025
V7 -0.00019 0.00034 -0.00060
V8 0.00012 -0.00061 0.00069
V9 0.00240 0.00131 0.00038
V10 0.00119 0.00141 0.00165
V11 -0.00075 0.00074 0.00000
V12 -0.00392 0.00284 0.00118
K1 -0.00008 -0.00061 -0.00055
K2 0.00085 0.00014 0.00073
K3 -0.00239 0.00058 -0.00004
K4 -0.00011 0.00012 0.00022

Rb1 moved by 0.00473 0.01423 -0.00001; energy -139168.397868
Cl1 0.00021 -0.00096 -0.00011
Cl2 0.00011 -0.00009 -0.00002
Cl3 0.00111 0.00386 -0.00076
Cl4 -0.00028 -0.00050 -0.00007
Cl5 0.00011 -0.00075 0.00055
Cl6 -0.00001 -0.00035 0.00065
Cl7 -0.00068 -0.00116 -0.00037
Cl8 -0.00004 -0.00024 0.00003
Cl9 0.00086 0.00065 0.00130
Cl10 0.00025 0.00142 0.00049
Cl11 -0.00112 0.00033 -0.00025
Cl12 -0.00028 0.00064 0.00085
Cl13 -0.00030 -0.00032 0.00019
Cl14 -0.00006 -0.00007 -0.00013
Cl15 0.00007 0.00014 -0.00027
Cl16 -0.00017 -0.00075 0.00043
Cl17 -0.00013 0.00002 -0.00003
Cl18 0.00033 0.00004 0.00052
Cl19 -0.00012 -0.00034 -0.00020
Cl20 -0.00011 0.00016 -0.00018
Cl21 0.00006 0.00049 0.00029
Cl22 -0.00015 0.00030 -0.00078
Cl23 0.00071 0.00046 0.00202
Cl24 -0.00004 -0.00018 -0.00053
Cl25 0.00024 -0.00014 0.00009
Cl26 0.00144 0.00116 -0.00133
Cl27 0.00020 -0.00051 -0.00093
Cl28 0.00023 -0.00011 0.00004
Cl29 -0.00011 -0.00115 0.00014
Cl30 -0.00017 -0.00071 -0.00061
Cl31 -0.00103 0.00085 -0.00184
Cl32 -0.00069 0.00104 0.00036
Cl33 -0.00012 -0.00057 -0.00197
Cl34 0.00004 0.00112 -0.00097
Cl35 0.00021 -0.00006 -0.00136
Cl36 -0.00046 0.00387 -0.00055
Rb1 -0.00139 -0.01712 0.00554
Rb2 0.00021 0.00058 -0.00042
Rb3 0.00045 0.00046 -0.00007
Rb4 -0.00030 0.00045 -0.00022
Tl1 -0.00005 0.00057 0.00146
Tl2 0.00010 -0.00074 0.00018
Tl3 -0.00061 0.00038 -0.00159
Tl4 0.00004 -0.00052 0.00118
V1 0.00027 0.00109 -0.00012
V2 0.00247 -0.00122 -0.00159
V3 0.00144 0.00318 0.00027
V4 -0.00018 -0.00210 -0.00294
V5 0.00032 0.00036 0.00015
V6 -0.00018 0.00003 0.00035
V7 -0.00014 0.00064 -0.00071
V8 0.00002 0.00036 0.00169
V9 -0.00134 0.00242 -0.00219
V10 -0.00091 0.00084 0.00317
V11 -0.00027 0.00021 0.00021
V12 -0.00149 -0.00054 0.00022
K1 0.00075 0.00242 0.00003
K2 0.00022 -0.00039 0.00037
K3 0.00086 -0.00025 0.00009
K4 -0.00043 0.00123 0.00025

Rb1 moved by -0.00473 -0.01423 0.00001; energy -139168.397874
Cl1 0.00050 0.00099 0.00089
Cl2 -0.00006 0.00035 0.00072
Cl3 -0.00049 -0.00368 0.00146
Cl4 0.00096 0.00112 0.00012
Cl5 0.00026 0.00110 0.00009
Cl6 0.00021 0.00029 0.00012
Cl7 0.00157 0.00080 0.00196
Cl8 0.00017 0.00010 0.00060
Cl9 -0.00087 -0.00073 -0.00011
Cl10 0.00023 -0.00147 0.00074
Cl11 0.00134 -0.00002 0.00036
Cl12 0.00047 -0.00009 -0.00018
Cl13 -0.00028 -0.00011 -0.00026
Cl14 -0.00017 -0.00051 -0.00052
Cl15 0.00014 0.00016 -0.00010
Cl16 -0.00029 -0.00011 0.00025
Cl17 -0.00028 0.00037 -0.00066
Cl18 -0.00005 -0.00017 -0.00030
Cl19 -0.00017 -0.00064 0.00036
Cl20 -0.00006 -0.00049 -0.00097
Cl21 -0.00001 -0.00032 0.00017
Cl22 0.00026 -0.00018 0.00036
Cl23 -0.00051 -0.00092 -0.00082
Cl24 0.00024 0.00029 -0.00033
Cl25 -0.00084 0.00047 -0.00082
Cl26 -0.00135 -0.00147 0.00115
Cl27 -0.00079 0.00025 0.00013
Cl28 -0.00017 0.00009 -0.00158
Cl29 0.00012 0.00157 -0.00052
Cl30 0.00012 0.00077 0.00003
Cl31 0.00084 -0.00139 0.00110
Cl32 0.00037 -0.00130 0.00016
Cl33 0.00034 0.00042 0.00098
Cl34 -0.00034 -0.00142 0.00005
Cl35 -0.00004 -0.00003 -0.00001
Cl36 -0.00047 -0.00390 0.00075
Rb1 0.00076 0.01683 -0.00626
Rb2 -0.00008 -0.00066 0.00063
Rb3 -0.00012 -0.00081 0.00121
Rb4 -0.00016 -0.00043 0.00002
Tl1 0.00042 0.00023 -0.00180
Tl2 -0.00074 0.00054 -0.00122
Tl3 0.00009 0.00016 0.00015
Tl4 -0.00048 0.00059 -0.00047
V1 -0.00088 -0.00177 -0.00105
V2 -0.00276 0.00075 0.00006
V3 -0.00134 -0.00324 -0.00098
V4 -0.00024 0.00177 0.00113
V5 0.00048 0.00041 0.00077
V6 -0.00011 0.00017 -0.00034
V7 -0.00010 -0.00020 -0.00066
V8 -0.00021 -0.00095 0.00000
V9 0.00212 -0.00240 0.00365
V10 0.00122 -0.00031 -0.00182
V11 0.00046 -0.00001 0.00166
V12 0.00164 0.00062 -0.00012
K1 -0.00113 -0.00200 -0.00075
K2 0.00022 0.00106 0.00062
K3 -0.00056 0.00124 -0.00011
K4 0.00056 -0.00186 0.00032

Rb1 moved by 0.00333 0.00541 0.01359; energy -139168.397817
Cl1 0.00033 -0.00030 0.00060
Cl2 0.00007 -0.00020 0.00020
Cl3 0.00034 0.00045 0.00184
Cl4 0.00016 0.00006 0.00055
Cl5 0.00015 0.00013 0.00044
Cl6 0.00032 0.00021 0.00123
Cl7 -0.00025 -0.00157 0.00076
Cl8 0.00003 -0.00029 -0.00013
Cl9 0.00295 0.00033 0.00285
Cl10 0.00005 0.00068 0.00198
Cl11 -0.00102 -0.00004 0.00135
Cl12 0.00044 0.00060 0.00023
Cl13 -0.00032 -0.00004 -0.00050
Cl14 -0.00032 -0.00028 -0.00099
Cl15 -0.00024 -0.00006 -0.00115
Cl16 -0.00023 -0.00047 -0.00002
Cl17 -0.00038 0.00049 -0.00086
Cl18 0.00028 0.00053 -0.00063
Cl19 -0.00020 -0.00045 -0.00063
Cl20 -0.00025 0.00003 -0.00105
Cl21 0.00042 -0.00020 -0.00059
Cl22 -0.00027 -0.00025 -0.00142
Cl23 0.00160 0.00078 0.00703
Cl24 -0.00010 -0.00033 -0.00133
Cl25 -0.00038 0.00073 -0.00011
Cl26 0.00033 0.00044 0.00113
Cl27 0.00011 -0.00060 -0.00034
Cl28 0.00029 0.00051 -0.00112
Cl29 0.00014 0.00018 0.00034
Cl30 -0.00016 -0.00060 -0.00060
Cl31 0.00493 -0.00295 0.00670
Cl32 -0.00047 0.00071 0.00196
Cl33 -0.00016 -0.00179 -0.00239
Cl34 -0.00057 -0.00038 0.00144
Cl35 0.00022 -0.00037 -0.00183
Cl36 -0.00041 0.00141 0.00104
Rb1 -0.00515 0.00052 -0.02449
Rb2 -0.00002 -0.00028 0.00044
Rb3 0.00023 -0.00030 0.00082
Rb4 -0.00038 0.00002 0.00048
Tl1 -0.00021 0.00189 0.00085
Tl2 -0.00013 0.00018 0.00060
Tl3 0.00026 -0.00124 -0.00026
Tl4 -0.00006 0.00031 0.00158
V1 -0.00005 0.00065 -0.00061
V2 0.00021 -0.00137 -0.00236
V3 0.00051 0.00099 -0.00204
V4 -0.00281 -0.00165 0.00137
V5 0.00071 0.00030 0.00129
V6 0.00003 0.00030 0.00292
V7 -0.00008 0.00033 -0.00016
V8 0.00009 0.00100 0.00283
V9 -0.00027 -0.00235 -0.00072
V10 -0.00089 0.00267 0.00199
V11 0.00074 -0.00094 0.00247
V12 -0.00096 0.00008 -0.00260
K1 0.00028 0.00121 -0.00106
K2 -0.00009 0.00005 0.00225
K3 0.00071 0.00026 -0.00138
K4 -0.00014 0.00022 -0.00020

Rb1 moved by -0.00333 -0.00541 -0.01359; energy -139168.397829
Cl1 0.00038 0.00033 0.00016
Cl2 -0.00002 0.00046 0.00049
Cl3 0.00014 -0.00049 -0.00098
Cl4 0.00053 0.00056 -0.00050
Cl5 0.00022 0.00023 0.00020
Cl6 -0.00012 -0.00028 -0.00046
Cl7 0.00114 0.00122 0.00081
Cl8 0.00010 0.00015 0.00075
Cl9 -0.00307 -0.00040 -0.00168
Cl10 0.00045 -0.00074 -0.00079
Cl11 0.00125 0.00035 -0.00124
Cl12 -0.00025 -0.00005 0.00043
Cl13 -0.00026 -0.00039 0.00042
Cl14 0.00009 -0.00030 0.00033
Cl15 0.00044 0.00036 0.00079
Cl16 -0.00023 -0.00039 0.00070
Cl17 -0.00003 -0.00010 0.00017
Cl18 -0.00001 -0.00066 0.00086
Cl19 -0.00009 -0.00052 0.00080
Cl20 0.00008 -0.00037 -0.00010
Cl21 -0.00037 0.00038 0.00105
Cl22 0.00038 0.00038 0.00100
Cl23 -0.00149 -0.00131 -0.00643
Cl24 0.00029 0.00043 0.00048
Cl25 -0.00021 -0.00039 -0.00062
Cl26 -0.00012 -0.00057 -0.00144
Cl27 -0.00071 0.00034 -0.00045
Cl28 -0.00022 -0.00052 -0.00041
Cl29 -0.00012 0.00024 -0.00071
Cl30 0.00012 0.00065 0.00002
Cl31 -0.00488 0.00219 -0.00714
Cl32 0.00011 -0.00083 -0.00143
Cl33 0.00039 0.00162 0.00140
Cl34 0.00018 0.00011 -0.00227
Cl35 -0.00005 0.00028 0.00047
Cl36 -0.00045 -0.00167 -0.00085
Rb1 0.00452 -0.00053 0.02407
Rb2 0.00015 0.00021 -0.00022
Rb3 0.00011 -0.00004 0.00031
Rb4 -0.00008 0.00001 -0.00069
Tl1 0.00058 -0.00111 -0.00117
Tl2 -0.00051 -0.00039 -0.00163
Tl3 -0.00078 0.00180 -0.00117
Tl4 -0.00038 -0.00023 -0.00086
V1 -0.00056 -0.00133 -0.00055
V2 -0.00055 0.00091 0.00083
V3 -0.00040 -0.00101 0.00135
V4 0.00245 0.00136 -0.00320
V5 0.00009 0.00047 -0.00037
V6 -0.00033 -0.00010 -0.00292
V7 -0.00015 0.00010 -0.00121
V8 -0.00028 -0.00157 -0.00114
V9 0.00102 0.00240 0.00212
V10 0.00119 -0.00212 -0.00066
V11 -0.00055 0.00114 -0.00061
V12 0.00112 0.00002 0.00268
K1 -0.00068 -0.00081 0.00032
K2 0.00052 0.00062 -0.00125
K3 -0.00040 0.00073 0.00136
K4 0.00026 -0.00085 0.00076

Rb2 moved by 0.01500 -0.00002 -0.00004; energy -139168.397848
Cl1 0.00126 0.00050 0.00132
Cl2 -0.00065 0.00048 0.00032
Cl3 0.00159 0.00013 -0.00003
Cl4 0.00058 0.00046 0.00036
Cl5 0.00100 0.00056 -0.00085
Cl6 -0.00037 0.00056 -0.00043
Cl7 0.00071 0.00001 0.00093
Cl8 0.00091 -0.00150 0.00065
Cl9 -0.00017 0.00007 0.00059
Cl10 0.00057 0.00001 0.00064
Cl11 0.00027 0.00021 0.00000
Cl12 0.00160 -0.00046 0.00000
Cl13 -0.00311 0.00038 -0.00046
Cl14 0.00093 0.00027 -0.00071
Cl15 -0.00033 0.00024 -0.00030
Cl16 0.00401 0.00122 0.00152
Cl17 0.00129 -0.00071 -0.00075
Cl18 0.00302 0.00396 0.00217
Cl19 -0.00093 -0.00075 0.00004
Cl20 -0.00043 -0.00037 -0.00014
Cl21 0.00026 -0.00030 0.00028
Cl22 0.00008 -0.00014 -0.00024
Cl23 -0.00001 -0.00057 0.00079
Cl24 0.00003 -0.00014 -0.00067
Cl25 -0.00008 0.00030 -0.00004
Cl26 0.00007 -0.00005 -0.00016
Cl27 -0.00040 -0.00017 -0.00048
Cl28 0.00075 0.00011 -0.00137
Cl29 0.00004 0.00019 -0.00025
Cl30 -0.00007 0.00008 -0.00026
Cl31 0.00017 -0.00029 -0.00012
Cl32 -0.00017 -0.00004 0.00018
Cl33 0.00016 -0.00013 -0.00049
Cl34 -0.00029 -0.00015 -0.00050
Cl35 0.00003 -0.00001 -0.00073
Cl36 -0.00072 -0.00030 0.00032
Rb1 -0.00026 0.00005 -0.00052
Rb2 -0.01971 -0.00483 0.00304
Rb3 0.00074 -0.00015 0.00072
Rb4 -0.00081 -0.00033 -0.00016
Tl1 0.00003 0.00166 0.00000
Tl2 -0.00007 -0.00096 -0.00054
Tl3 0.00285 0.00047 -0.00090
Tl4 -0.00015 0.00044 0.00025
V1 -0.00088 -0.00234 -0.00228
V2 -0.00115 -0.00089 0.00019
V3 -0.00009 0.00020 -0.00023
V4 -0.00191 0.00102 -0.00142
V5 0.00437 0.00162 -0.00196
V6 0.00060 0.00120 0.00017
V7 0.00441 -0.00097 -0.00054
V8 0.00001 -0.00028 0.00089
V9 0.00017 -0.00006 0.00106
V10 0.00023 0.00027 0.00058
V11 -0.00094 0.00028 -0.00059
V12 0.00053 -0.00029 0.00043
K1 -0.00054 0.00016 -0.00057
K2 0.00010 -0.00012 0.00120
K3 0.00020 0.00042 -0.00017
K4 0.00060 -0.00029 0.00020

Rb2 moved by -0.01500 0.00002 0.00004; energy -139168.397847
Cl1 -0.00056 -0.00049 -0.00056
Cl2 0.00070 -0.00023 0.00038
Cl3 -0.00110 -0.00016 0.00089
Cl4 0.00010 0.00015 -0.00031
Cl5 -0.00079 -0.00018 0.00159
Cl6 0.00058 -0.00063 0.00119
Cl7 0.00017 -0.00038 0.00064
Cl8 -0.00082 0.00142 -0.00003
Cl9 0.00014 -0.00017 0.00059
Cl10 -0.00008 -0.00006 0.00058
Cl11 -0.00004 0.00009 0.00010
Cl12 -0.00137 0.00094 0.00068
Cl13 0.00252 -0.00081 0.00039
Cl14 -0.00114 -0.00084 0.00004
Cl15 0.00053 0.00007 -0.00006
Cl16 -0.00403 -0.00191 -0.00079
Cl17 -0.00160 0.00107 -0.00003
Cl18 -0.00281 -0.00427 -0.00200
Cl19 0.00065 -0.00024 0.00013
Cl20 0.00026 0.00003 -0.00100
Cl21 -0.00022 0.00048 0.00017
Cl22 0.00003 0.00027 -0.00017
Cl23 0.00019 0.00009 0.00040
Cl24 0.00017 0.00025 -0.00018
Cl25 -0.00051 0.00004 -0.00068
Cl26 0.00012 -0.00008 -0.00015
Cl27 -0.00020 -0.00009 -0.00033
Cl28 -0.00069 -0.00012 -0.00017
Cl29 -0.00002 0.00024 -0.00012
Cl30 0.00003 -0.00002 -0.00033
Cl31 -0.00035 -0.00027 -0.00059
Cl32 -0.00020 -0.00003 0.00035
Cl33 0.00006 -0.00002 -0.00050
Cl34 -0.00002 -0.00016 -0.00041
Cl35 0.00014 -0.00008 -0.00064
Cl36 -0.00013 -0.00001 -0.00015
Rb1 -0.00036 -0.00022 -0.00020
Rb2 0.01953 0.00469 -0.00280
Rb3 -0.00040 -0.00020 0.00041
Rb4 0.00036 0.00036 -0.00003
Tl1 0.00032 -0.00086 -0.00031
Tl2 -0.00056 0.00076 -0.00050
Tl3 -0.00337 0.00006 -0.00052
Tl4 -0.00030 -0.00036 0.00047
V1 0.00029 0.00168 0.00111
V2 0.00082 0.00044 -0.00172
V3 0.00020 -0.00024 -0.00049
V4 0.00151 -0.00132 -0.00040
V5 -0.00356 -0.00082 0.00284
V6 -0.00089 -0.00099 -0.00017
V7 -0.00465 0.00145 -0.00082
V8 -0.00020 -0.00031 0.00079
V9 0.00059 0.00009 0.00037
V10 0.00009 0.00026 0.00076
V11 0.00112 -0.00009 0.00246
V12 -0.00038 0.00039 -0.00032
K1 0.00015 0.00025 -0.00017
K2 0.00034 0.00079 -0.00021
K3 0.00011 0.00057 0.00015
K4 -0.00047 -0.00033 0.00037

Rb2 moved by 0.00473 0.01423 -0.00001; energy -139168.397763
Cl1 0.00119 0.00199 0.00306
Cl2 0.00024 -0.00026 0.00002
Cl3 0.00139 0.00131 -0.00024
Cl4 0.00069 0.00028 -0.00057
Cl5 0.00072 0.00195 -0.00009
Cl6 0.00041 0.00092 0.00069
Cl7 0.00059 -0.00106 0.00073
Cl8 -0.00036 0.00300 -0.00040
Cl9 0.00037 -0.00020 0.00101
Cl10 0.00059 -0.00111 0.00126
Cl11 0.00034 0.00015 0.00085
Cl12 0.00014 0.00144 0.00084
Cl13 -0.00114 0.00107 0.00021
Cl14 0.00030 0.00264 -0.00144
Cl15 -0.00024 -0.00033 -0.00052
Cl16 0.00280 0.00126 0.00116
Cl17 -0.00004 0.00197 -0.00020
Cl18 0.00468 0.00681 0.00318
Cl19 -0.00018 -0.00089 0.00057
Cl20 -0.00034 0.00008 -0.00008
Cl21 0.00016 -0.00140 0.00006
Cl22 -0.00008 -0.00111 -0.00005
Cl23 -0.00058 -0.00137 0.00090
Cl24 -0.00011 -0.00047 -0.00097
Cl25 -0.00022 0.00037 -0.00042
Cl26 0.00002 -0.00031 -0.00042
Cl27 -0.00036 -0.00018 -0.00029
Cl28 0.00038 0.00067 -0.00146
Cl29 -0.00014 0.00028 -0.00069
Cl30 -0.00001 0.00005 -0.00042
Cl31 0.00006 -0.00028 -0.00002
Cl32 -0.00041 -0.00036 -0.00015
Cl33 0.00019 -0.00031 -0.00038
Cl34 -0.00012 -0.00033 -0.00015
Cl35 0.00007 -0.00037 -0.00064
Cl36 -0.00058 -0.00001 0.00035
Rb1 -0.00007 0.00051 -0.00093
Rb2 -0.01060 -0.02896 -0.00176
Rb3 0.00042 -0.00049 0.00108
Rb4 -0.00073 0.00055 0.00115
Tl1 0.00087 0.00303 -0.00019
Tl2 -0.00096 0.00209 -0.00061
Tl3 0.00074 -0.00119 -0.00120
Tl4 -0.00005 0.00103 -0.00042
V1 -0.00247 0.00055 0.00153
V2 -0.00169 0.00029 -0.00286
V3 0.00014 0.00116 0.00083
V4 0.00016 0.00484 -0.00228
V5 0.00307 -0.00069 -0.00151
V6 0.00101 0.00276 0.00061
V7 -0.00027 -0.00053 -0.00062
V8 0.00006 0.00033 0.00098
V9 0.00036 0.00008 0.00136
V10 0.00012 0.00039 0.00044
V11 -0.00009 -0.00167 0.00000
V12 -0.00002 -0.00007 -0.00030
K1 -0.00035 -0.00070 -0.00048
K2 -0.00036 0.00053 -0.00052
K3 0.00003 0.00093 -0.00021
K4 0.00021 -0.00068 0.00065

Rb2 moved by -0.00473 -0.01423 0.00001; energy -139168.397761
Cl1 -0.00047 -0.00187 -0.00213
Cl2 -0.00019 0.00053 0.00067
Cl3 -0.00094 -0.00143 0.00120
Cl4 0.00000 0.00033 0.00061
Cl5 -0.00035 -0.00160 0.00073
Cl6 -0.00020 -0.00100 0.00009
Cl7 0.00029 0.00070 0.00084
Cl8 0.00039 -0.00296 0.00101
Cl9 -0.00040 0.00009 0.00016
Cl10 -0.00012 0.00106 -0.00005
Cl11 -0.00011 0.00016 -0.00075
Cl12 0.00011 -0.00101 -0.00016
Cl13 0.00055 -0.00150 -0.00029
Cl14 -0.00047 -0.00310 0.00064
Cl15 0.00045 0.00063 0.00015
Cl16 -0.00307 -0.00208 -0.00046
Cl17 -0.00038 -0.00157 -0.00049
Cl18 -0.00476 -0.00748 -0.00316
Cl19 -0.00011 -0.00008 -0.00041
Cl20 0.00017 -0.00041 -0.00107
Cl21 -0.00011 0.00158 0.00040
Cl22 0.00019 0.00124 -0.00036
Cl23 0.00077 0.00089 0.00029
Cl24 0.00030 0.00057 0.00013
Cl25 -0.00037 -0.00003 -0.00031
Cl26 0.00017 0.00018 0.00011
Cl27 -0.00024 -0.00008 -0.00051
Cl28 -0.00032 -0.00068 -0.00008
Cl29 0.00015 0.00014 0.00031
Cl30 -0.00003 0.00001 -0.00016
Cl31 -0.00023 -0.00027 -0.00070
Cl32 0.00004 0.00029 0.00068
Cl33 0.00004 0.00015 -0.00062
Cl34 -0.00018 0.00003 -0.00076
Cl35 0.00009 0.00028 -0.00072
Cl36 -0.00027 -0.00029 -0.00018
Rb1 -0.00055 -0.00067 0.00023
Rb2 0.01090 0.02928 0.00201
Rb3 -0.00008 0.00014 0.00005
Rb4 0.00028 -0.00053 -0.00136
Tl1 -0.00050 -0.00222 -0.00012
Tl2 0.00033 -0.00230 -0.00043
Tl3 -0.00127 0.00176 -0.00023
Tl4 -0.00040 -0.00095 0.00113
V1 0.00185 -0.00123 -0.00268
V2 0.00138 -0.00073 0.00135
V3 -0.00003 -0.00119 -0.00154
V4 -0.00057 -0.00524 0.00049
V5 -0.00225 0.00145 0.00243
V6 -0.00131 -0.00255 -0.00061
V7 0.00004 0.00095 -0.00075
V8 -0.00026 -0.00092 0.00071
V9 0.00040 -0.00005 0.00007
V10 0.00020 0.00014 0.00090
V11 0.00028 0.00185 0.00189
V12 0.00016 0.00018 0.00040
K1 -0.00005 0.00111 -0.00026
K2 0.00080 0.00014 0.00151
K3 0.00028 0.00006 0.00019
K4 -0.00008 0.00005 -0.00009

Rb2 moved by 0.00333 0.00541 0.01359; energy -139168.397842
Cl1 0.00176 0.00283 0.00545
Cl2 0.00035 -0.00024 0.00064
Cl3 -0.00019 0.00029 0.00261
Cl4 0.00080 -0.00003 -0.00078
Cl5 0.00027 0.00068 0.00183
Cl6 -0.00078 0.00113 -0.00049
Cl7 0.00062 -0.00109 0.00086
Cl8 0.00011 0.00053 0.00168
Cl9 -0.00018 0.00013 0.00068
Cl10 0.00032 0.00007 0.00099
Cl11 0.00016 0.00045 -0.00042
Cl12 0.00029 0.00064 0.00161
Cl13 -0.00145 0.00075 0.00098
Cl14 0.00001 -0.00064 0.00117
Cl15 -0.00010 -0.00016 0.00000
Cl16 0.00230 0.00078 0.00224
Cl17 -0.00058 0.00151 0.00080
Cl18 0.00380 0.00503 0.00317
Cl19 0.00005 -0.00025 0.00088
Cl20 0.00031 0.00025 -0.00095
Cl21 0.00023 -0.00059 0.00067
Cl22 0.00002 -0.00032 0.00011
Cl23 -0.00006 -0.00068 0.00131
Cl24 -0.00010 -0.00026 -0.00071
Cl25 -0.00015 -0.00019 -0.00128
Cl26 -0.00018 -0.00038 -0.00105
Cl27 -0.00031 -0.00023 -0.00096
Cl28 -0.00003 0.00001 -0.00339
Cl29 -0.00041 -0.00023 -0.00124
Cl30 -0.00003 -0.00018 -0.00064
Cl31 -0.00020 0.00009 -0.00115
Cl32 -0.00055 -0.00045 -0.00057
Cl33 0.00003 -0.00001 -0.00076
Cl34 -0.00023 0.00009 -0.00088
Cl35 0.00007 -0.00015 -0.00072
Cl36 -0.00040 -0.00001 -0.00039
Rb1 -0.00031 -0.00032 -0.00005
Rb2 -0.00342 -0.01430 -0.01609
Rb3 0.00034 0.00020 0.00136
Rb4 -0.00055 0.00146 0.00083
Tl1 0.00070 0.00204 -0.00118
Tl2 -0.00042 0.00055 -0.00112
Tl3 0.00048 -0.00071 -0.00235
Tl4 -0.00047 -0.00036 0.00078
V1 -0.00292 0.00227 -0.00009
V2 0.00037 -0.00191 -0.00100
V3 0.00023 0.00184 0.00187
V4 -0.00072 0.00066 -0.00365
V5 -0.00047 -0.00130 -0.00135
V6 0.00039 0.00179 -0.00002
V7 0.00020 0.00002 -0.00275
V8 0.00011 0.00001 0.00101
V9 0.00065 0.00033 0.00313
V10 0.00031 0.00030 0.00121
V11 -0.00102 -0.00082 0.00352
V12 0.00034 -0.00064 0.00111
K1 -0.00043 -0.00014 0.00114
K2 0.00072 -0.00076 0.00080
K3 -0.00001 0.00057 0.00051
K4 0.00026 -0.00002 0.00105

Rb2 moved by -0.00333 -0.00541 -0.01359; energy -139168.397841
Cl1 -0.00098 -0.00248 -0.00427
Cl2 -0.00030 0.00050 0.00006
Cl3 0.00066 -0.00035 -0.00172
Cl4 -0.00011 0.00065 0.00083
Cl5 0.00008 -0.00031 -0.00117
Cl6 0.00097 -0.00119 0.00125
Cl7 0.00026 0.00071 0.00072
Cl8 0.00003 -0.00068 -0.00104
Cl9 0.00015 -0.00023 0.00050
Cl10 0.00016 -0.00013 0.00023
Cl11 0.00007 -0.00014 0.00052
Cl12 -0.00011 -0.00009 -0.00094
Cl13 0.00087 -0.00119 -0.00106
Cl14 -0.00022 0.00008 -0.00186
Cl15 0.00030 0.00046 -0.00037
Cl16 -0.00267 -0.00161 -0.00156
Cl17 0.00024 -0.00115 -0.00156
Cl18 -0.00371 -0.00546 -0.00301
Cl19 -0.00033 -0.00072 -0.00072
Cl20 -0.00048 -0.00059 -0.00020
Cl21 -0.00018 0.00077 -0.00022
Cl22 0.00009 0.00045 -0.00052
Cl23 0.00024 0.00019 -0.00011
Cl24 0.00030 0.00037 -0.00014
Cl25 -0.00045 0.00054 0.00056
Cl26 0.00038 0.00025 0.00075
Cl27 -0.00029 -0.00002 0.00016
Cl28 0.00009 -0.00003 0.00185
Cl29 0.00043 0.00066 0.00086
Cl30 -0.00001 0.00024 0.00005
Cl31 0.00002 -0.00064 0.00043
Cl32 0.00017 0.00038 0.00111
Cl33 0.00019 -0.00015 -0.00023
Cl34 -0.00007 -0.00040 -0.00004
Cl35 0.00009 0.00006 -0.00065
Cl36 -0.00045 -0.00030 0.00057
Rb1 -0.00031 0.00015 -0.00066
Rb2 0.00355 0.01416 0.01602
Rb3 -0.00001 -0.00055 -0.00022
Rb4 0.00010 -0.00146 -0.00103
Tl1 -0.00034 -0.00123 0.00085
Tl2 -0.00021 -0.00075 0.00008
Tl3 -0.00100 0.00127 0.00091
Tl4 0.00003 0.00044 -0.00006
V1 0.00227 -0.00292 -0.00108
V2 -0.00071 0.00145 -0.00054
V3 -0.00013 -0.00187 -0.00258
V4 0.00032 -0.00096 0.00183
V5 0.00125 0.00207 0.00229
V6 -0.00068 -0.00158 0.00003
V7 -0.00043 0.00041 0.00138
V8 -0.00030 -0.00059 0.00068
V9 0.00011 -0.00029 -0.00172
V10 0.00001 0.00023 0.00013
V11 0.00125 0.00102 -0.00166
V12 -0.00020 0.00074 -0.00101
K1 0.00003 0.00053 -0.00186
K2 -0.00029 0.00144 0.00020
K3 0.00032 0.00041 -0.00054
K4 -0.00013 -0.00061 -0.00049

Rb3 moved by 0.01500 -0.00002 -0.00004; energy -139168.397839
Cl1 0.00058 0.00012 0.00072
Cl2 -0.00003 0.00012 0.00036
Cl3 0.00017 -0.00005 0.00030
Cl4 0.00105 0.00045 -0.00059
Cl5 0.00023 0.00020 0.00026
Cl6 0.00004 0.00004 0.00042
Cl7 0.00072 -0.00022 0.00108
Cl8 0.00010 -0.00010 0.00028
Cl9 0.00001 -0.00010 0.00059
Cl10 0.00009 -0.00001 0.00056
Cl11 0.00006 0.00018 0.00001
Cl12 -0.00016 0.00015 0.00056
Cl13 0.00073 0.00030 0.00072
Cl14 -0.00084 0.00003 -0.00038
Cl15 0.00150 0.00026 -0.00046
Cl16 -0.00001 -0.00027 0.00070
Cl17 0.00141 0.00082 -0.00190
Cl18 -0.00018 0.00056 -0.00095
Cl19 0.00006 -0.00028 0.00027
Cl20 0.00062 -0.00122 -0.00027
Cl21 -0.00016 0.00026 0.00017
Cl22 0.00042 0.00010 -0.00015
Cl23 0.00027 -0.00017 0.00051
Cl24 0.00199 -0.00048 -0.00075
Cl25 -0.00318 0.00082 -0.00092
Cl26 0.00123 0.00058 -0.00054
Cl27 -0.00078 0.00001 -0.00048
Cl28 0.00450 0.00179 0.00045
Cl29 0.00152 -0.00062 -0.00048
Cl30 0.00311 0.00402 0.00175
Cl31 -0.00095 -0.00057 -0.00036
Cl32 -0.00054 -0.00020 0.00080
Cl33 0.00041 -0.00043 -0.00047
Cl34 -0.00019 -0.00035 -0.00053
Cl35 0.00001 -0.00032 -0.00046
Cl36 -0.00055 -0.00032 -0.00015
Rb1 -0.00027 0.00020 -0.00041
Rb2 0.00064 0.00003 0.00013
Rb3 -0.02092 -0.00573 0.00404
Rb4 0.00239 0.00012 -0.00019
Tl1 0.00025 0.00030 -0.00040
Tl2 -0.00021 0.00012 -0.00082
Tl3 -0.00075 0.00019 -0.00095
Tl4 0.00004 -0.00085 0.00033
V1 -0.00054 -0.00043 -0.00027
V2 -0.00010 -0.00024 -0.00083
V3 -0.00103 0.00019 -0.00189
V4 0.00030 -0.00053 -0.00043
V5 -0.00024 -0.00176 -0.00118
V6 -0.00125 -0.00064 0.00098
V7 -0.00024 0.00046 -0.00054
V8 -0.00195 0.00088 0.00028
V9 0.00447 0.00125 -0.00203
V10 0.00098 0.00136 0.00088
V11 0.00485 -0.00108 0.00119
V12 0.00022 0.00003 0.00010
K1 -0.00083 -0.00012 -0.00038
K2 0.00015 0.00131 0.00066
K3 0.00005 0.00008 0.00064
K4 0.00066 -0.00031 0.00043

Rb3 moved by -0.01500 0.00002 0.00004; energy -139168.397836
Cl1 0.00013 -0.00010 0.00005
Cl2 0.00008 0.00014 0.00034
Cl3 0.00032 0.00003 0.00055
Cl4 -0.00037 0.00016 0.00064
Cl5 0.00014 0.00015 0.00038
Cl6 0.00016 -0.00011 0.00035
Cl7 0.00016 -0.00015 0.00049
Cl8 0.00003 -0.00004 0.00034
Cl9 -0.00004 0.00000 0.00059
Cl10 0.00039 -0.00004 0.00066
Cl11 0.00017 0.00012 0.00010
Cl12 0.00035 0.00040 0.00010
Cl13 -0.00133 -0.00073 -0.00081
Cl14 0.00060 -0.00062 -0.00028
Cl15 -0.00130 0.00003 0.00011
Cl16 -0.00045 -0.00059 -0.00002
Cl17 -0.00202 -0.00038 0.00134
Cl18 0.00046 -0.00069 0.00117
Cl19 -0.00035 -0.00070 -0.00011
Cl20 -0.00083 0.00095 -0.00088
Cl21 0.00021 -0.00008 0.00029
Cl22 -0.00031 0.00003 -0.00027
Cl23 -0.00008 -0.00032 0.00068
Cl24 -0.00176 0.00052 -0.00009
Cl25 0.00258 -0.00048 0.00020
Cl26 -0.00102 -0.00071 0.00022
Cl27 0.00018 -0.00026 -0.00032
Cl28 -0.00398 -0.00162 -0.00193
Cl29 -0.00142 0.00101 0.00002
Cl30 -0.00321 -0.00413 -0.00240
Cl31 0.00078 0.00001 -0.00035
Cl32 0.00018 0.00013 -0.00026
Cl33 -0.00018 0.00027 -0.00053
Cl34 -0.00012 0.00004 -0.00038
Cl35 0.00016 0.00024 -0.00090
Cl36 -0.00030 0.00001 0.00033
Rb1 -0.00036 -0.00037 -0.00030
Rb2 -0.00051 -0.00011 0.00009
Rb3 0.02097 0.00531 -0.00289
Rb4 -0.00285 -0.00012 0.00000
Tl1 0.00011 0.00050 0.00008
Tl2 -0.00041 -0.00033 -0.00023
Tl3 0.00023 0.00037 -0.00049
Tl4 -0.00048 0.00093 0.00039
V1 -0.00007 -0.00024 -0.00090
V2 -0.00022 -0.00021 -0.00069
V3 0.00112 -0.00021 0.00119
V4 -0.00071 0.00022 -0.00139
V5 0.00107 0.00254 0.00211
V6 0.00094 0.00084 -0.00098
V7 0.00000 -0.00003 -0.00084
V8 0.00176 -0.00145 0.00140
V9 -0.00370 -0.00119 0.00340
V10 -0.00065 -0.00082 0.00046
V11 -0.00466 0.00131 0.00068
V12 -0.00008 0.00007 0.00000
K1 0.00044 0.00052 -0.00035
K2 0.00028 -0.00064 0.00033
K3 0.00027 0.00091 -0.00067
K4 -0.00053 -0.00032 0.00013

Rb3 moved by 0.00473 0.01423 -0.00001; energy -139168.397758
Cl1 0.00042 0.00019 0.00039
Cl2 -0.00006 -0.00023 0.00016
Cl3 0.00025 0.00000 0.00044
Cl4 0.00069 0.00101 -0.00061
Cl5 0.00013 0.00036 -0.00017
Cl6 0.00007 -0.00002 0.00025
Cl7 0.00069 -0.00024 0.00128
Cl8 -0.00015 -0.00055 0.00000
Cl9 0.00005 -0.00025 0.00061
Cl10 0.00025 -0.00018 0.00092
Cl11 0.00011 -0.00018 0.00006
Cl12 0.00003 0.00042 0.00055
Cl13 0.00078 0.00205 0.00205
Cl14 0.00015 -0.00082 -0.00067
Cl15 0.00112 0.00146 -0.00037
Cl16 0.00010 -0.00048 -0.00032
Cl17 0.00027 0.00180 -0.00085
Cl18 0.00050 0.00088 0.00033
Cl19 0.00000 -0.00144 0.00001
Cl20 -0.00018 0.00231 -0.00128
Cl21 0.00036 -0.00008 0.00069
Cl22 0.00045 -0.00103 0.00061
Cl23 0.00027 -0.00023 0.00125
Cl24 0.00001 0.00119 0.00014
Cl25 -0.00124 0.00147 -0.00003
Cl26 0.00069 0.00324 -0.00138
Cl27 -0.00069 -0.00062 -0.00079
Cl28 0.00319 0.00188 0.00016
Cl29 0.00023 0.00214 0.00003
Cl30 0.00482 0.00694 0.00292
Cl31 -0.00023 -0.00068 0.00009
Cl32 -0.00045 0.00030 0.00089
Cl33 0.00035 -0.00138 -0.00078
Cl34 -0.00034 -0.00139 -0.00038
Cl35 -0.00059 -0.00097 -0.00026
Cl36 -0.00070 -0.00058 -0.00047
Rb1 -0.00018 0.00060 -0.00078
Rb2 0.00026 -0.00034 0.00063
Rb3 -0.01164 -0.02922 -0.00131
Rb4 0.00075 -0.00094 -0.00046
Tl1 -0.00005 0.00101 -0.00053
Tl2 -0.00001 0.00077 -0.00147
Tl3 -0.00052 -0.00108 -0.00078
Tl4 -0.00089 0.00230 0.00024
V1 -0.00036 -0.00029 -0.00005
V2 -0.00023 -0.00012 -0.00091
V3 -0.00016 -0.00188 -0.00142
V4 -0.00028 -0.00029 -0.00116
V5 -0.00182 0.00146 0.00264
V6 -0.00159 0.00058 -0.00218
V7 -0.00005 0.00151 0.00064
V8 0.00026 0.00459 -0.00073
V9 0.00315 -0.00122 -0.00158
V10 0.00142 0.00290 0.00133
V11 0.00015 -0.00053 0.00099
V12 0.00028 0.00069 0.00022
K1 -0.00070 0.00060 0.00085
K2 0.00091 0.00252 0.00067
K3 -0.00040 0.00068 -0.00105
K4 0.00031 -0.00067 0.00074

Rb3 moved by -0.00473 -0.01423 0.00001; energy -139168.397759
Cl1 0.00029 -0.00017 0.00037
Cl2 0.00011 0.00049 0.00053
Cl3 0.00024 -0.00002 0.00042
Cl4 -0.00001 -0.00040 0.00066
Cl5 0.00024 -0.00001 0.00081
Cl6 0.00013 -0.00006 0.00052
Cl7 0.00019 -0.00013 0.00029
Cl8 0.00028 0.00041 0.00062
Cl9 -0.00008 0.00015 0.00057
Cl10 0.00023 0.00013 0.00030
Cl11 0.00012 0.00048 0.00005
Cl12 0.00017 0.00012 0.00012
Cl13 -0.00135 -0.00237 -0.00196
Cl14 -0.00038 0.00025 0.00002
Cl15 -0.00095 -0.00126 0.00010
Cl16 -0.00055 -0.00038 0.00100
Cl17 -0.00067 -0.00140 0.00015
Cl18 -0.00022 -0.00102 -0.00010
Cl19 -0.00028 0.00046 0.00015
Cl20 -0.00008 -0.00248 0.00012
Cl21 -0.00032 0.00026 -0.00023
Cl22 -0.00034 0.00116 -0.00103
Cl23 -0.00008 -0.00026 -0.00006
Cl24 0.00025 -0.00121 -0.00097
Cl25 0.00064 -0.00113 -0.00069
Cl26 -0.00044 -0.00325 0.00093
Cl27 0.00010 0.00037 -0.00001
Cl28 -0.00293 -0.00183 -0.00168
Cl29 -0.00022 -0.00171 -0.00041
Cl30 -0.00521 -0.00741 -0.00373
Cl31 0.00006 0.00013 -0.00081
Cl32 0.00008 -0.00037 -0.00037
Cl33 -0.00013 0.00124 -0.00021
Cl34 0.00004 0.00108 -0.00053
Cl35 0.00076 0.00089 -0.00111
Cl36 -0.00014 0.00028 0.00065
Rb1 -0.00045 -0.00077 0.00007
Rb2 -0.00014 0.00026 -0.00042
Rb3 0.01213 0.02926 0.00251
Rb4 -0.00121 0.00097 0.00026
Tl1 0.00041 -0.00022 0.00022
Tl2 -0.00062 -0.00097 0.00044
Tl3 0.00000 0.00164 -0.00066
Tl4 0.00045 -0.00223 0.00048
V1 -0.00025 -0.00038 -0.00111
V2 -0.00010 -0.00034 -0.00061
V3 0.00026 0.00184 0.00072
V4 -0.00013 -0.00002 -0.00066
V5 0.00261 -0.00070 -0.00170
V6 0.00130 -0.00037 0.00219
V7 -0.00018 -0.00107 -0.00202
V8 -0.00046 -0.00525 0.00244
V9 -0.00237 0.00123 0.00300
V10 -0.00110 -0.00237 0.00000
V11 0.00005 0.00070 0.00089
V12 -0.00014 -0.00059 -0.00013
K1 0.00032 -0.00020 -0.00159
K2 -0.00046 -0.00184 0.00032
K3 0.00071 0.00030 0.00103
K4 -0.00018 0.00004 -0.00017

Rb3 moved by 0.00333 0.00541 0.01359; energy -139168.397849
Cl1 0.00051 -0.00031 -0.00059
Cl2 -0.00021 -0.00013 -0.00053
Cl3 0.00017 -0.00015 -0.00011
Cl4 0.00020 0.00035 -0.00260
Cl5 -0.00024 -0.00033 -0.00071
Cl6 0.00017 -0.00028 -0.00012
Cl7 0.00030 0.00023 -0.00011
Cl8 -0.00029 -0.00051 -0.00049
Cl9 -0.00001 0.00011 0.00012
Cl10 0.00013 0.00022 0.00019
Cl11 0.00009 0.00004 -0.00008
Cl12 0.00011 0.00046 -0.00011
Cl13 0.00131 0.00298 0.00420
Cl14 0.00019 -0.00071 -0.00001
Cl15 -0.00022 0.00045 0.00174
Cl16 0.00022 -0.00081 -0.00040
Cl17 -0.00056 0.00055 0.00133
Cl18 -0.00053 0.00114 -0.00098
Cl19 0.00013 -0.00146 0.00015
Cl20 0.00005 0.00026 0.00086
Cl21 -0.00012 0.00038 0.00030
Cl22 0.00015 0.00017 0.00022
Cl23 0.00013 0.00013 0.00027
Cl24 0.00030 0.00044 0.00089
Cl25 -0.00145 0.00126 0.00055
Cl26 0.00012 -0.00062 0.00152
Cl27 -0.00053 -0.00061 -0.00041
Cl28 0.00265 0.00134 0.00126
Cl29 -0.00035 0.00164 0.00091
Cl30 0.00395 0.00527 0.00291
Cl31 0.00017 -0.00009 0.00039
Cl32 0.00022 0.00035 -0.00030
Cl33 0.00042 -0.00065 -0.00018
Cl34 -0.00032 -0.00048 -0.00034
Cl35 -0.00010 -0.00041 0.00008
Cl36 -0.00063 -0.00049 -0.00034
Rb1 -0.00047 -0.00033 0.00000
Rb2 0.00035 0.00030 0.00088
Rb3 -0.00338 -0.01474 -0.01535
Rb4 0.00034 -0.00065 -0.00133
Tl1 -0.00007 0.00047 0.00055
Tl2 -0.00031 -0.00048 -0.00017
Tl3 -0.00077 -0.00020 0.00119
Tl4 -0.00034 0.00073 -0.00025
V1 -0.00004 -0.00010 0.00175
V2 -0.00003 -0.00019 -0.00017
V3 -0.00095 -0.00095 0.00243
V4 0.00014 -0.00091 0.00015
V5 -0.00216 0.00302 0.00085
V6 0.00020 -0.00166 -0.00041
V7 -0.00004 0.00205 0.00146
V8 -0.00063 0.00067 -0.00196
V9 -0.00062 -0.00174 -0.00112
V10 0.00076 0.00200 0.00078
V11 0.00052 -0.00006 -0.00122
V12 0.00032 0.00040 0.00048
K1 -0.00048 0.00154 0.00068
K2 0.00064 0.00155 -0.00018
K3 0.00064 -0.00055 0.00034
K4 0.00020 0.00004 0.00112

Rb3 moved by -0.00333 -0.00541 -0.01359; energy -139168.397835
Cl1 0.00020 0.00033 0.00136
Cl2 0.00027 0.00039 0.00123
Cl3 0.00031 0.00013 0.00096
Cl4 0.00048 0.00026 0.00266
Cl5 0.00061 0.00068 0.00135
Cl6 0.00003 0.00021 0.00088
Cl7 0.00058 -0.00060 0.00168
Cl8 0.00042 0.00036 0.00112
Cl9 -0.00001 -0.00021 0.00105
Cl10 0.00035 -0.00027 0.00103
Cl11 0.00014 0.00027 0.00018
Cl12 0.00008 0.00009 0.00078
Cl13 -0.00183 -0.00309 -0.00389
Cl14 -0.00042 0.00013 -0.00064
Cl15 0.00042 -0.00018 -0.00208
Cl16 -0.00067 -0.00006 0.00109
Cl17 0.00012 -0.00015 -0.00200
Cl18 0.00081 -0.00126 0.00120
Cl19 -0.00041 0.00047 0.00002
Cl20 -0.00022 -0.00060 -0.00200
Cl21 0.00016 -0.00020 0.00016
Cl22 -0.00004 -0.00004 -0.00063
Cl23 0.00006 -0.00061 0.00093
Cl24 -0.00011 -0.00033 -0.00174
Cl25 0.00085 -0.00093 -0.00128
Cl26 0.00009 0.00051 -0.00186
Cl27 -0.00007 0.00035 -0.00039
Cl28 -0.00249 -0.00132 -0.00280
Cl29 0.00043 -0.00125 -0.00138
Cl30 -0.00419 -0.00552 -0.00356
Cl31 -0.00034 -0.00046 -0.00111
Cl32 -0.00059 -0.00043 0.00083
Cl33 -0.00019 0.00050 -0.00081
Cl34 0.00002 0.00018 -0.00058
Cl35 0.00026 0.00032 -0.00144
Cl36 -0.00021 0.00018 0.00051
Rb1 -0.00016 0.00016 -0.00071
Rb2 -0.00022 -0.00037 -0.00067
Rb3 0.00373 0.01435 0.01625
Rb4 -0.00079 0.00067 0.00112
Tl1 0.00042 0.00033 -0.00087
Tl2 -0.00032 0.00028 -0.00088
Tl3 0.00024 0.00075 -0.00261
Tl4 -0.00010 -0.00066 0.00097
V1 -0.00057 -0.00057 -0.00293
V2 -0.00029 -0.00026 -0.00135
V3 0.00108 0.00094 -0.00315
V4 -0.00055 0.00059 -0.00197
V5 0.00293 -0.00223 0.00007
V6 -0.00051 0.00185 0.00040
V7 -0.00019 -0.00161 -0.00283
V8 0.00045 -0.00124 0.00365
V9 0.00136 0.00178 0.00256
V10 -0.00043 -0.00147 0.00056
V11 -0.00032 0.00025 0.00309
V12 -0.00017 -0.00029 -0.00037
K1 0.00009 -0.00116 -0.00141
K2 -0.00020 -0.00087 0.00116
K3 -0.00032 0.00155 -0.00035
K4 -0.00008 -0.00067 -0.00056

Rb4 moved by 0.01500 -0.00002 -0.00004; energy -139168.397845
Cl1 0.00024 -0.00002 0.00029
Cl2 0.00011 0.00014 0.00033
Cl3 0.00044 0.00012 0.00074
Cl4 0.00003 0.00016 0.00026
Cl5 0.00012 0.00018 0.00035
Cl6 0.00012 -0.00006 0.00034
Cl7 0.00024 -0.00012 0.00065
Cl8 0.00000 0.00000 0.00027
Cl9 -0.00003 -0.00005 0.00059
Cl10 0.00054 -0.00007 0.00080
Cl11 0.00014 0.00015 -0.00004
Cl12 0.00069 0.00040 -0.00022
Cl13 -0.00077 -0.00010 -0.00007
Cl14 0.00018 -0.00067 -0.00025
Cl15 -0.00258 0.00083 -0.00090
Cl16 -0.00031 -0.00058 0.00010
Cl17 0.00289 0.00415 0.00157
Cl18 0.00139 -0.00088 -0.00003
Cl19 -0.00009 -0.00069 0.00004
Cl20 -0.00013 -0.00059 -0.00039
Cl21 0.00111 0.00063 -0.00012
Cl22 -0.00072 -0.00020 -0.00025
Cl23 -0.00028 -0.00041 0.00104
Cl24 0.00378 0.00116 0.00074
Cl25 0.00113 0.00020 -0.00069
Cl26 -0.00008 0.00008 -0.00023
Cl27 0.00066 0.00035 0.00053
Cl28 0.00185 -0.00046 -0.00118
Cl29 -0.00040 0.00078 -0.00117
Cl30 0.00113 0.00075 -0.00150
Cl31 0.00030 -0.00024 -0.00037
Cl32 -0.00002 0.00004 0.00017
Cl33 -0.00060 0.00026 -0.00052
Cl34 0.00015 0.00004 -0.00027
Cl35 0.00094 -0.00162 -0.00056
Cl36 -0.00016 0.00002 0.00043
Rb1 -0.00026 -0.00018 -0.00050
Rb2 -0.00052 -0.00038 0.00002
Rb3 0.00279 0.00000 0.00048
Rb4 -0.01968 -0.00485 0.00294
Tl1 0.00025 0.00078 -0.00027
Tl2 -0.00055 -0.00065 0.00041
Tl3 0.00055 0.00035 -0.00056
Tl4 -0.00039 0.00135 0.00052
V1 -0.00021 -0.00035 -0.00066
V2 -0.00034 -0.00028 -0.00044
V3 0.00057 -0.00039 0.00010
V4 -0.00121 0.00004 -0.00244
V5 0.00117 0.00150 0.00066
V6 0.00376 0.00130 -0.00247
V7 -0.00004 0.00018 -0.00068
V8 0.00455 -0.00150 0.00107
V9 -0.00069 -0.00067 0.00178
V10 -0.00052 -0.00184 -0.00101
V11 -0.00179 0.00126 0.00043
V12 -0.00010 0.00029 0.00018
K1 0.00038 0.00024 -0.00045
K2 0.00037 -0.00023 0.00046
K3 0.00021 0.00063 -0.00016
K4 -0.00031 -0.00036 0.00009

Rb4 moved by -0.01500 0.00002 0.00004; energy -139168.397850
Cl1 0.00047 0.00004 0.00048
Cl2 -0.00006 0.00012 0.00037
Cl3 0.00005 -0.00014 0.00011
Cl4 0.00066 0.00045 -0.00021
Cl5 0.00025 0.00017 0.00029
Cl6 0.00008 -0.00001 0.00043
Cl7 0.00064 -0.00025 0.00093
Cl8 0.00013 -0.00015 0.00035
Cl9 0.00001 -0.00006 0.00059
Cl10 -0.00005 0.00002 0.00042
Cl11 0.00009 0.00015 0.00014
Cl12 -0.00049 0.00015 0.00090
Cl13 0.00019 -0.00033 0.00000
Cl14 -0.00041 0.00010 -0.00041
Cl15 0.00279 -0.00053 0.00052
Cl16 -0.00015 -0.00028 0.00059
Cl17 -0.00324 -0.00359 -0.00220
Cl18 -0.00121 0.00078 0.00034
Cl19 -0.00019 -0.00029 0.00013
Cl20 -0.00004 0.00026 -0.00076
Cl21 -0.00108 -0.00046 0.00059
Cl22 0.00083 0.00035 -0.00017
Cl23 0.00046 -0.00008 0.00015
Cl24 -0.00401 -0.00122 -0.00164
Cl25 -0.00173 0.00015 -0.00004
Cl26 0.00027 -0.00022 -0.00007
Cl27 -0.00124 -0.00060 -0.00132
Cl28 -0.00182 0.00051 -0.00037
Cl29 0.00041 -0.00036 0.00080
Cl30 -0.00101 -0.00073 0.00081
Cl31 -0.00047 -0.00031 -0.00035
Cl32 -0.00035 -0.00011 0.00036
Cl33 0.00083 -0.00041 -0.00047
Cl34 -0.00046 -0.00035 -0.00064
Cl35 -0.00074 0.00146 -0.00080
Cl36 -0.00068 -0.00032 -0.00026
Rb1 -0.00036 0.00001 -0.00021
Rb2 0.00065 0.00030 0.00018
Rb3 -0.00245 -0.00032 0.00065
Rb4 0.01951 0.00494 -0.00316
Tl1 0.00011 0.00002 -0.00005
Tl2 -0.00009 0.00044 -0.00144
Tl3 -0.00108 0.00022 -0.00087
Tl4 -0.00004 -0.00128 0.00020
V1 -0.00040 -0.00032 -0.00050
V2 0.00002 -0.00017 -0.00109
V3 -0.00046 0.00036 -0.00082
V4 0.00082 -0.00036 0.00062
V5 -0.00037 -0.00074 0.00027
V6 -0.00407 -0.00112 0.00252
V7 -0.00020 0.00026 -0.00069
V8 -0.00473 0.00088 0.00060
V9 0.00146 0.00070 -0.00036
V10 0.00082 0.00236 0.00235
V11 0.00198 -0.00110 0.00144
V12 0.00024 -0.00018 -0.00007
K1 -0.00077 0.00016 -0.00029
K2 0.00007 0.00090 0.00053
K3 0.00010 0.00035 0.00013
K4 0.00044 -0.00027 0.00048

Rb4 moved by 0.00473 0.01423 -0.00001; energy -139168.397765
Cl1 0.00031 -0.00005 0.00048
Cl2 0.00007 -0.00015 0.00047
Cl3 0.00030 0.00020 0.00036
Cl4 0.00016 0.00047 0.00032
Cl5 0.00019 0.00017 0.00017
Cl6 -0.00002 0.00003 -0.00015
Cl7 0.00061 -0.00051 0.00129
Cl8 0.00005 -0.00048 0.00035
Cl9 -0.00005 -0.00023 0.00027
Cl10 0.00033 0.00000 0.00097
Cl11 -0.00012 -0.00019 -0.00036
Cl12 0.00039 0.00097 -0.00038
Cl13 -0.00054 -0.00062 -0.00060
Cl14 -0.00011 -0.00183 -0.00054
Cl15 -0.00078 0.00143 0.00011
Cl16 -0.00046 -0.00091 -0.00026
Cl17 0.00473 0.00731 0.00267
Cl18 0.00033 0.00171 0.00024
Cl19 -0.00035 -0.00171 0.00027
Cl20 -0.00072 -0.00145 -0.00026
Cl21 0.00068 0.00287 -0.00073
Cl22 0.00004 -0.00035 0.00031
Cl23 -0.00017 0.00009 0.00109
Cl24 0.00297 0.00141 0.00046
Cl25 0.00079 0.00135 -0.00073
Cl26 0.00050 -0.00019 0.00035
Cl27 0.00050 0.00170 0.00203
Cl28 -0.00009 0.00131 -0.00013
Cl29 0.00041 0.00121 0.00007
Cl30 0.00041 0.00171 -0.00073
Cl31 0.00020 -0.00138 0.00041
Cl32 0.00006 -0.00002 0.00111
Cl33 0.00039 -0.00041 -0.00090
Cl34 -0.00010 -0.00099 -0.00065
Cl35 -0.00024 0.00309 -0.00104
Cl36 -0.00007 -0.00017 -0.00054
Rb1 -0.00045 0.00037 -0.00056
Rb2 -0.00045 0.00050 0.00144
Rb3 0.00111 -0.00112 0.00022
Rb4 -0.01119 -0.02853 -0.00224
Tl1 0.00032 0.00138 -0.00093
Tl2 -0.00109 0.00015 -0.00195
Tl3 -0.00002 -0.00021 -0.00008
Tl4 0.00045 0.00280 0.00030
V1 -0.00033 -0.00015 -0.00082
V2 -0.00017 -0.00020 -0.00011
V3 -0.00006 -0.00012 -0.00077
V4 -0.00038 -0.00192 -0.00181
V5 0.00160 0.00314 0.00116
V6 0.00242 -0.00098 -0.00207
V7 0.00005 0.00091 -0.00049
V8 -0.00022 -0.00101 0.00084
V9 -0.00118 0.00044 -0.00159
V10 -0.00195 0.00117 0.00280
V11 0.00059 0.00517 -0.00053
V12 0.00017 0.00121 0.00129
K1 -0.00005 -0.00016 0.00005
K2 -0.00014 0.00185 0.00050
K3 0.00041 0.00110 -0.00064
K4 -0.00009 -0.00123 0.00017

Rb4 moved by -0.00473 -0.01423 0.00001; energy -139168.397769
Cl1 0.00041 0.00007 0.00028
Cl2 -0.00002 0.00041 0.00023
Cl3 0.00019 -0.00022 0.00049
Cl4 0.00052 0.00015 -0.00027
Cl5 0.00018 0.00018 0.00046
Cl6 0.00022 -0.00011 0.00092
Cl7 0.00028 0.00014 0.00028
Cl8 0.00008 0.00033 0.00028
Cl9 0.00002 0.00013 0.00091
Cl10 0.00015 -0.00006 0.00025
Cl11 0.00034 0.00049 0.00047
Cl12 -0.00019 -0.00042 0.00106
Cl13 -0.00004 0.00019 0.00053
Cl14 -0.00012 0.00124 -0.00012
Cl15 0.00099 -0.00113 -0.00047
Cl16 0.00000 0.00005 0.00094
Cl17 -0.00479 -0.00639 -0.00315
Cl18 -0.00006 -0.00185 -0.00001
Cl19 0.00007 0.00073 -0.00011
Cl20 0.00054 0.00111 -0.00088
Cl21 -0.00070 -0.00281 0.00133
Cl22 0.00007 0.00048 -0.00072
Cl23 0.00036 -0.00057 0.00011
Cl24 -0.00295 -0.00135 -0.00133
Cl25 -0.00134 -0.00092 -0.00008
Cl26 -0.00031 0.00006 -0.00065
Cl27 -0.00111 -0.00207 -0.00300
Cl28 0.00011 -0.00121 -0.00142
Cl29 -0.00040 -0.00078 -0.00045
Cl30 -0.00046 -0.00166 0.00015
Cl31 -0.00037 0.00082 -0.00112
Cl32 -0.00043 -0.00005 -0.00058
Cl33 -0.00016 0.00025 -0.00009
Cl34 -0.00021 0.00068 -0.00026
Cl35 0.00051 -0.00336 -0.00031
Cl36 -0.00078 -0.00013 0.00071
Rb1 -0.00018 -0.00054 -0.00016
Rb2 0.00057 -0.00058 -0.00122
Rb3 -0.00076 0.00076 0.00092
Rb4 0.01055 0.02819 0.00200
Tl1 0.00003 -0.00058 0.00060
Tl2 0.00046 -0.00035 0.00091
Tl3 -0.00049 0.00076 -0.00135
Tl4 -0.00090 -0.00273 0.00041
V1 -0.00028 -0.00052 -0.00034
V2 -0.00015 -0.00025 -0.00142
V3 0.00016 0.00009 0.00006
V4 -0.00002 0.00162 -0.00002
V5 -0.00079 -0.00237 -0.00023
V6 -0.00273 0.00120 0.00208
V7 -0.00028 -0.00047 -0.00087
V8 0.00003 0.00044 0.00084
V9 0.00193 -0.00041 0.00300
V10 0.00228 -0.00063 -0.00147
V11 -0.00039 -0.00491 0.00238
V12 -0.00003 -0.00109 -0.00119
K1 -0.00034 0.00056 -0.00077
K2 0.00058 -0.00117 0.00049
K3 -0.00010 -0.00011 0.00061
K4 0.00021 0.00060 0.00039

Rb4 moved by 0.00333 0.00541 0.01359; energy -139168.397843
Cl1 0.00032 -0.00010 -0.00021
Cl2 0.00000 0.00023 0.00003
Cl3 0.00037 -0.00035 -0.00047
Cl4 0.00036 0.00045 -0.00053
Cl5 0.00010 -0.00014 -0.00007
Cl6 -0.00023 -0.00047 -0.00076
Cl7 0.00027 0.00012 0.00022
Cl8 0.00003 -0.00008 0.00021
Cl9 -0.00024 -0.00031 -0.00036
Cl10 0.00011 0.00033 -0.00013
Cl11 -0.00024 -0.00027 -0.00079
Cl12 -0.00021 0.00046 -0.00214
Cl13 -0.00043 -0.00058 -0.00004
Cl14 0.00004 -0.00098 0.00013
Cl15 -0.00093 0.00123 0.00061
Cl16 -0.00039 -0.00077 0.00006
Cl17 0.00373 0.00538 0.00262
Cl18 -0.00018 0.00126 0.00123
Cl19 -0.00014 -0.00093 0.00042
Cl20 -0.00020 -0.00066 0.00020
Cl21 -0.00008 -0.00031 0.00175
Cl22 0.00018 0.00025 0.00067
Cl23 0.00047 0.00017 0.00026
Cl24 0.00250 0.00107 0.00154
Cl25 -0.00062 0.00070 0.00159
Cl26 -0.00004 0.00016 -0.00012
Cl27 0.00099 0.00227 0.00410
Cl28 0.00022 0.00042 0.00060
Cl29 -0.00076 0.00138 -0.00125
Cl30 -0.00006 0.00030 0.00117
Cl31 0.00001 -0.00019 0.00004
Cl32 -0.00014 0.00026 -0.00023
Cl33 0.00047 -0.00042 -0.00024
Cl34 -0.00005 -0.00101 -0.00049
Cl35 0.00012 0.00056 0.00076
Cl36 0.00003 -0.00048 -0.00076
Rb1 -0.00046 0.00000 0.00020
Rb2 -0.00025 0.00136 0.00106
Rb3 0.00070 -0.00083 -0.00065
Rb4 -0.00364 -0.01417 -0.01555
Tl1 -0.00006 0.00006 0.00025
Tl2 0.00035 -0.00149 -0.00023
Tl3 -0.00011 0.00080 0.00032
Tl4 0.00029 0.00177 -0.00069
V1 -0.00013 -0.00030 0.00007
V2 0.00008 0.00002 0.00157
V3 0.00038 -0.00076 0.00082
V4 -0.00124 -0.00108 0.00164
V5 0.00091 0.00213 0.00042
V6 -0.00095 -0.00157 -0.00186
V7 0.00002 0.00056 -0.00049
V8 0.00023 -0.00042 -0.00130
V9 0.00086 -0.00172 0.00045
V10 -0.00235 0.00290 0.00119
V11 -0.00041 0.00092 -0.00187
V12 0.00025 0.00188 0.00237
K1 0.00000 0.00051 0.00047
K2 0.00017 0.00079 0.00006
K3 0.00014 0.00027 0.00030
K4 -0.00018 -0.00064 0.00182

Rb4 moved by -0.00333 -0.00541 -0.01359; energy -139168.397846
Cl1 0.00039 0.00012 0.00098
Cl2 0.00005 0.00003 0.00067
Cl3 0.00012 0.00033 0.00133
Cl4 0.00033 0.00016 0.00058
Cl5 0.00027 0.00049 0.00071
Cl6 0.00042 0.00040 0.00153
Cl7 0.00062 -0.00049 0.00135
Cl8 0.00011 -0.00006 0.00042
Cl9 0.00021 0.00021 0.00154
Cl10 0.00037 -0.00038 0.00135
Cl11 0.00047 0.00057 0.00089
Cl12 0.00041 0.00010 0.00281
Cl13 -0.00015 0.00014 -0.00003
Cl14 -0.00027 0.00040 -0.00078
Cl15 0.00114 -0.00093 -0.00097
Cl16 -0.00007 -0.00009 0.00063
Cl17 -0.00396 -0.00470 -0.00326
Cl18 0.00039 -0.00136 -0.00093
Cl19 -0.00014 -0.00005 -0.00026
Cl20 0.00003 0.00033 -0.00135
Cl21 0.00010 0.00046 -0.00126
Cl22 -0.00007 -0.00012 -0.00108
Cl23 -0.00028 -0.00065 0.00094
Cl24 -0.00239 -0.00100 -0.00238
Cl25 0.00004 -0.00033 -0.00235
Cl26 0.00023 -0.00030 -0.00018
Cl27 -0.00165 -0.00285 -0.00531
Cl28 -0.00015 -0.00043 -0.00214
Cl29 0.00078 -0.00097 0.00087
Cl30 0.00005 -0.00026 -0.00178
Cl31 -0.00019 -0.00036 -0.00076
Cl32 -0.00023 -0.00033 0.00076
Cl33 -0.00025 0.00026 -0.00075
Cl34 -0.00026 0.00071 -0.00042
Cl35 0.00004 -0.00064 -0.00213
Cl36 -0.00088 0.00017 0.00094
Rb1 -0.00016 -0.00017 -0.00091
Rb2 0.00037 -0.00142 -0.00085
Rb3 -0.00037 0.00048 0.00179
Rb4 0.00318 0.01426 0.01564
Tl1 0.00042 0.00075 -0.00058
Tl2 -0.00098 0.00127 -0.00082
Tl3 -0.00039 -0.00024 -0.00176
Tl4 -0.00074 -0.00170 0.00142
V1 -0.00049 -0.00037 -0.00124
V2 -0.00041 -0.00048 -0.00307
V3 -0.00027 0.00074 -0.00153
V4 0.00081 0.00075 -0.00345
V5 -0.00010 -0.00136 0.00050
V6 0.00067 0.00177 0.00185
V7 -0.00026 -0.00012 -0.00089
V8 -0.00043 -0.00016 0.00298
V9 -0.00009 0.00176 0.00098
V10 0.00271 -0.00239 0.00015
V11 0.00060 -0.00075 0.00374
V12 -0.00011 -0.00178 -0.00227
K1 -0.00039 -0.00011 -0.00119
K2 0.00027 -0.00011 0.00093
K3 0.00017 0.00072 -0.00032
K4 0.00032 0.00002 -0.00127

Tl1 moved by 0.01500 -0.00002 -0.00004; energy -139168.397893
Cl1 0.00027 0.00026 0.00062
Cl2 0.00098 0.00075 0.00213
Cl3 0.00042 -0.00021 0.00033
Cl4 -0.00073 0.00002 0.00010
Cl5 -0.00084 0.00070 0.00004
Cl6 0.00018 -0.00008 0.00027
Cl7 -0.00094 -0.00133 0.00136
Cl8 -0.00327 -0.00085 0.00051
Cl9 -0.00035 0.00034 0.00061
Cl10 -0.00024 -0.00122 0.00040
Cl11 0.00005 0.00007 -0.00001
Cl12 -0.00003 0.00017 0.00030
Cl13 -0.00073 0.00052 0.00028
Cl14 0.00074 -0.00090 -0.00066
Cl15 -0.00019 0.00068 -0.00002
Cl16 0.00066 0.00004 0.00077
Cl17 0.00009 0.00050 -0.00009
Cl18 0.00062 0.00004 0.00005
Cl19 0.00055 0.00045 0.00096
Cl20 0.00017 -0.00005 -0.00007
Cl21 0.00178 -0.00039 -0.00037
Cl22 0.00201 0.00025 0.00193
Cl23 0.00162 0.00072 0.00027
Cl24 0.00063 0.00038 -0.00071
Cl25 -0.00028 0.00016 -0.00036
Cl26 0.00044 0.00007 0.00031
Cl27 -0.00031 -0.00012 -0.00042
Cl28 0.00004 0.00000 -0.00073
Cl29 0.00038 0.00030 0.00014
Cl30 -0.00027 0.00017 -0.00048
Cl31 -0.00002 -0.00034 -0.00040
Cl32 0.00116 0.00009 0.00086
Cl33 0.00010 -0.00024 -0.00087
Cl34 -0.00017 -0.00021 -0.00037
Cl35 -0.00068 -0.00021 -0.00069
Cl36 -0.00048 -0.00010 0.00001
Rb1 -0.00075 -0.00019 -0.00065
Rb2 -0.00008 0.00073 0.00041
Rb3 0.00024 -0.00044 0.00038
Rb4 -0.00016 0.00014 -0.00043
Tl1 -0.01381 0.00401 -0.00311
Tl2 0.00370 -0.00018 -0.00054
Tl3 0.00008 -0.00087 -0.00057
Tl4 -0.00153 0.00068 -0.00008
V1 0.00668 0.00042 -0.00071
V2 0.00034 0.00040 -0.00061
V3 -0.00076 0.00037 -0.00366
V4 -0.00175 0.00124 -0.00024
V5 -0.00090 -0.00109 -0.00090
V6 -0.00273 -0.00180 0.00063
V7 0.00452 -0.00333 -0.00233
V8 0.00127 -0.00162 0.00248
V9 0.00016 -0.00014 0.00114
V10 0.00038 0.00035 0.00070
V11 -0.00020 0.00040 0.00104
V12 0.00018 -0.00005 -0.00008
K1 -0.00009 0.00053 -0.00056
K2 0.00098 0.00052 0.00049
K3 0.00092 0.00045 -0.00011
K4 -0.00010 -0.00102 0.00130

Tl1 moved by -0.01500 0.00002 0.00004; energy -139168.397889
Cl1 0.00037 -0.00029 0.00020
Cl2 -0.00059 -0.00053 -0.00130
Cl3 0.00007 0.00019 0.00052
Cl4 0.00140 0.00060 -0.00006
Cl5 0.00121 -0.00033 0.00060
Cl6 0.00002 0.00000 0.00050
Cl7 0.00170 0.00099 0.00026
Cl8 0.00341 0.00072 0.00013
Cl9 0.00032 -0.00044 0.00057
Cl10 0.00073 0.00116 0.00082
Cl11 0.00018 0.00024 0.00011
Cl12 0.00023 0.00037 0.00037
Cl13 0.00016 -0.00094 -0.00034
Cl14 -0.00097 0.00032 0.00000
Cl15 0.00038 -0.00038 -0.00034
Cl16 -0.00108 -0.00092 -0.00010
Cl17 -0.00050 -0.00010 -0.00059
Cl18 -0.00034 -0.00016 0.00017
Cl19 -0.00075 -0.00145 -0.00084
Cl20 -0.00034 -0.00029 -0.00108
Cl21 -0.00168 0.00063 0.00078
Cl22 -0.00198 -0.00003 -0.00250
Cl23 -0.00145 -0.00116 0.00092
Cl24 -0.00043 -0.00028 -0.00014
Cl25 -0.00030 0.00018 -0.00036
Cl26 -0.00026 -0.00021 -0.00062
Cl27 -0.00028 -0.00014 -0.00038
Cl28 0.00003 -0.00001 -0.00080
Cl29 -0.00037 0.00012 -0.00052
Cl30 0.00023 -0.00011 -0.00010
Cl31 -0.00015 -0.00021 -0.00032
Cl32 -0.00155 -0.00017 -0.00028
Cl33 0.00013 0.00008 -0.00013
Cl34 -0.00013 -0.00009 -0.00054
Cl35 0.00084 0.00012 -0.00067
Cl36 -0.00036 -0.00020 0.00016
Rb1 0.00013 0.00002 -0.00007
Rb2 0.00021 -0.00081 -0.00020
Rb3 0.00010 0.00009 0.00075
Rb4 -0.00029 -0.00012 0.00023
Tl1 0.01389 -0.00317 0.00277
Tl2 -0.00433 0.00001 -0.00053
Tl3 -0.00060 0.00142 -0.00087
Tl4 0.00108 -0.00060 0.00080
V1 -0.00726 -0.00114 -0.00042
V2 -0.00066 -0.00084 -0.00091
V3 0.00091 -0.00041 0.00296
V4 0.00132 -0.00157 -0.00158
V5 0.00168 0.00186 0.00184
V6 0.00244 0.00198 -0.00060
V7 -0.00475 0.00369 0.00092
V8 -0.00146 0.00102 -0.00078
V9 0.00061 0.00017 0.00025
V10 -0.00006 0.00018 0.00063
V11 0.00039 -0.00021 0.00083
V12 -0.00004 0.00016 0.00018
K1 -0.00029 -0.00013 -0.00017
K2 -0.00054 0.00015 0.00050
K3 -0.00062 0.00054 0.00010
K4 0.00021 0.00038 -0.00073

Tl1 moved by 0.00473 0.01423 -0.00001; energy -139168.397917
Cl1 -0.00083 0.00204 0.00128
Cl2 0.00108 0.00125 0.00096
Cl3 0.00000 -0.00136 -0.00025
Cl4 -0.00025 0.00069 0.00065
Cl5 -0.00009 -0.00045 0.00048
Cl6 0.00012 -0.00134 0.00060
Cl7 0.00015 0.00184 0.00044
Cl8 -0.00117 0.00047 0.00000
Cl9 0.00005 -0.00049 0.00028
Cl10 -0.00112 -0.00112 -0.00048
Cl11 -0.00001 -0.00012 -0.00023
Cl12 -0.00083 -0.00067 0.00019
Cl13 0.00030 -0.00082 -0.00057
Cl14 -0.00027 -0.00066 -0.00191
Cl15 0.00084 -0.00036 0.00020
Cl16 0.00126 0.00062 -0.00115
Cl17 -0.00039 -0.00070 -0.00076
Cl18 0.00015 -0.00194 0.00051
Cl19 0.00017 0.00110 -0.00079
Cl20 0.00000 -0.00003 -0.00123
Cl21 0.00052 0.00009 -0.00029
Cl22 -0.00009 0.00077 -0.00034
Cl23 -0.00005 -0.00066 0.00128
Cl24 0.00030 0.00004 0.00066
Cl25 -0.00035 0.00004 -0.00041
Cl26 0.00016 0.00036 0.00005
Cl27 -0.00023 -0.00017 -0.00018
Cl28 -0.00010 -0.00031 -0.00081
Cl29 0.00029 0.00032 0.00041
Cl30 0.00005 -0.00024 0.00012
Cl31 -0.00020 -0.00002 -0.00077
Cl32 0.00047 0.00101 0.00162
Cl33 0.00012 0.00012 -0.00017
Cl34 -0.00013 -0.00001 -0.00052
Cl35 0.00007 0.00025 -0.00017
Cl36 -0.00041 -0.00043 0.00024
Rb1 -0.00050 0.00006 0.00107
Rb2 0.00121 0.00243 0.00073
Rb3 0.00009 0.00039 0.00035
Rb4 0.00016 0.00091 -0.00100
Tl1 -0.00080 -0.01107 0.00284
Tl2 0.00095 -0.00163 0.00002
Tl3 -0.00126 0.00363 -0.00068
Tl4 -0.00004 -0.00120 0.00023
V1 0.00305 -0.00166 -0.00117
V2 0.00055 0.00152 -0.00024
V3 0.00024 -0.00247 -0.00289
V4 0.00183 0.00407 0.00008
V5 -0.00066 0.00085 0.00371
V6 -0.00240 0.00311 -0.00393
V7 -0.00240 -0.00062 -0.00031
V8 -0.00056 0.00007 -0.00016
V9 0.00026 0.00001 0.00091
V10 0.00005 0.00026 0.00020
V11 0.00021 0.00075 0.00174
V12 0.00003 0.00061 -0.00007
K1 0.00004 0.00114 -0.00115
K2 0.00031 -0.00016 0.00102
K3 0.00047 -0.00004 0.00047
K4 -0.00043 -0.00010 -0.00069

Tl1 moved by -0.00473 -0.01423 0.00001; energy -139168.397904
Cl1 0.00149 -0.00217 -0.00043
Cl2 -0.00099 -0.00102 -0.00026
Cl3 0.00048 0.00134 0.00110
Cl4 0.00094 -0.00008 -0.00060
Cl5 0.00046 0.00079 0.00016
Cl6 0.00007 0.00127 0.00016
Cl7 0.00071 -0.00222 0.00114
Cl8 0.00131 -0.00063 0.00063
Cl9 -0.00008 0.00039 0.00090
Cl10 0.00159 0.00106 0.00168
Cl11 0.00023 0.00043 0.00033
Cl12 0.00101 0.00121 0.00048
Cl13 -0.00088 0.00038 0.00050
Cl14 0.00004 0.00008 0.00127
Cl15 -0.00063 0.00067 -0.00055
Cl16 -0.00167 -0.00168 0.00183
Cl17 -0.00002 0.00109 0.00008
Cl18 0.00013 0.00181 -0.00028
Cl19 -0.00044 -0.00210 0.00094
Cl20 -0.00017 -0.00031 0.00008
Cl21 -0.00038 0.00023 0.00065
Cl22 0.00020 -0.00061 -0.00008
Cl23 0.00019 0.00035 -0.00007
Cl24 -0.00009 0.00008 -0.00150
Cl25 -0.00024 0.00030 -0.00031
Cl26 0.00002 -0.00049 -0.00035
Cl27 -0.00036 -0.00008 -0.00063
Cl28 0.00016 0.00030 -0.00072
Cl29 -0.00028 0.00009 -0.00079
Cl30 -0.00009 0.00030 -0.00071
Cl31 0.00003 -0.00053 0.00006
Cl32 -0.00085 -0.00110 -0.00105
Cl33 0.00010 -0.00028 -0.00083
Cl34 -0.00018 -0.00030 -0.00039
Cl35 0.00008 -0.00034 -0.00120
Cl36 -0.00044 0.00012 -0.00007
Rb1 -0.00012 -0.00024 -0.00177
Rb2 -0.00110 -0.00252 -0.00052
Rb3 0.00024 -0.00074 0.00079
Rb4 -0.00061 -0.00089 0.00079
Tl1 0.00114 0.01184 -0.00312
Tl2 -0.00155 0.00140 -0.00106
Tl3 0.00074 -0.00307 -0.00075
Tl4 -0.00041 0.00128 0.00050
V1 -0.00371 0.00104 0.00000
V2 -0.00087 -0.00197 -0.00128
V3 -0.00012 0.00249 0.00218
V4 -0.00222 -0.00434 -0.00190
V5 0.00148 -0.00006 -0.00281
V6 0.00206 -0.00291 0.00388
V7 0.00217 0.00111 -0.00106
V8 0.00037 -0.00068 0.00186
V9 0.00050 0.00003 0.00048
V10 0.00028 0.00026 0.00115
V11 -0.00002 -0.00056 0.00012
V12 0.00011 -0.00050 0.00018
K1 -0.00043 -0.00074 0.00043
K2 0.00012 0.00083 -0.00003
K3 -0.00015 0.00102 -0.00049
K4 0.00056 -0.00051 0.00125

Tl1 moved by 0.00333 0.00541 0.01359; energy -139168.397876
Cl1 0.00091 0.00107 0.00174
Cl2 0.00122 0.00099 0.00303
Cl3 0.00023 -0.00033 0.00063
Cl4 0.00082 0.00086 -0.00018
Cl5 0.00057 0.00068 0.00128
Cl6 -0.00004 -0.00009 0.00048
Cl7 0.00129 0.00028 0.00230
Cl8 -0.00120 -0.00015 0.00221
Cl9 -0.00001 -0.00059 0.00048
Cl10 -0.00071 -0.00181 0.00110
Cl11 0.00004 -0.00008 -0.00085
Cl12 -0.00012 0.00009 0.00092
Cl13 0.00020 -0.00091 0.00013
Cl14 -0.00022 -0.00211 -0.00240
Cl15 -0.00017 0.00095 0.00032
Cl16 0.00037 0.00007 0.00143
Cl17 -0.00044 -0.00049 -0.00075
Cl18 0.00028 0.00003 0.00074
Cl19 0.00066 -0.00147 0.00051
Cl20 0.00000 -0.00070 -0.00171
Cl21 0.00057 0.00121 0.00162
Cl22 0.00251 0.00052 0.00317
Cl23 -0.00008 -0.00002 0.00306
Cl24 0.00048 0.00086 -0.00090
Cl25 -0.00093 -0.00004 -0.00173
Cl26 0.00084 -0.00051 -0.00126
Cl27 -0.00029 0.00016 -0.00096
Cl28 -0.00023 -0.00035 -0.00203
Cl29 0.00035 0.00121 -0.00125
Cl30 -0.00023 0.00055 -0.00100
Cl31 -0.00065 -0.00091 -0.00176
Cl32 0.00191 0.00107 0.00232
Cl33 -0.00026 -0.00013 -0.00139
Cl34 -0.00004 -0.00028 -0.00113
Cl35 -0.00023 0.00028 -0.00098
Cl36 -0.00042 -0.00016 -0.00031
Rb1 -0.00062 0.00159 0.00056
Rb2 0.00063 0.00090 -0.00064
Rb3 -0.00007 -0.00027 0.00134
Rb4 -0.00018 -0.00033 0.00025
Tl1 -0.00430 0.00010 -0.01648
Tl2 0.00057 -0.00012 -0.00327
Tl3 -0.00064 0.00126 -0.00145
Tl4 -0.00065 -0.00039 0.00311
V1 0.00048 -0.00199 -0.00246
V2 0.00014 0.00095 -0.00070
V3 -0.00362 -0.00194 0.00210
V4 0.00048 0.00092 -0.00307
V5 -0.00045 0.00323 0.00200
V6 -0.00088 -0.00331 -0.00188
V7 -0.00158 0.00009 -0.00417
V8 0.00110 -0.00229 0.00342
V9 0.00040 0.00027 0.00570
V10 0.00053 0.00013 0.00156
V11 0.00054 0.00160 0.00321
V12 0.00011 0.00022 0.00075
K1 -0.00034 -0.00033 0.00008
K2 0.00025 0.00086 0.00147
K3 0.00043 0.00105 0.00094
K4 0.00066 -0.00197 0.00076

Tl1 moved by -0.00333 -0.00541 -0.01359; energy -139168.397876
Cl1 -0.00021 -0.00106 -0.00094
Cl2 -0.00107 -0.00076 -0.00231
Cl3 0.00026 0.00031 0.00023
Cl4 -0.00013 -0.00024 0.00024
Cl5 -0.00021 -0.00034 -0.00064
Cl6 0.00025 0.00001 0.00029
Cl7 -0.00043 -0.00064 -0.00068
Cl8 0.00133 0.00001 -0.00159
Cl9 -0.00002 0.00049 0.00070
Cl10 0.00119 0.00174 0.00013
Cl11 0.00018 0.00038 0.00096
Cl12 0.00031 0.00045 -0.00025
Cl13 -0.00078 0.00048 -0.00021
Cl14 -0.00002 0.00155 0.00176
Cl15 0.00038 -0.00065 -0.00069
Cl16 -0.00080 -0.00100 -0.00077
Cl17 0.00002 0.00088 0.00006
Cl18 0.00000 -0.00016 -0.00052
Cl19 -0.00090 0.00047 -0.00041
Cl20 -0.00018 0.00036 0.00055
Cl21 -0.00052 -0.00101 -0.00117
Cl22 -0.00257 -0.00025 -0.00381
Cl23 0.00025 -0.00040 -0.00186
Cl24 -0.00028 -0.00075 0.00004
Cl25 0.00033 0.00038 0.00100
Cl26 -0.00063 0.00038 0.00095
Cl27 -0.00031 -0.00042 0.00016
Cl28 0.00030 0.00035 0.00049
Cl29 -0.00033 -0.00077 0.00087
Cl30 0.00019 -0.00049 0.00042
Cl31 0.00048 0.00036 0.00104
Cl32 -0.00220 -0.00110 -0.00140
Cl33 0.00049 -0.00003 0.00039
Cl34 -0.00026 -0.00003 0.00022
Cl35 0.00040 -0.00037 -0.00039
Cl36 -0.00043 -0.00015 0.00048
Rb1 -0.00001 -0.00174 -0.00128
Rb2 -0.00050 -0.00097 0.00086
Rb3 0.00040 -0.00008 -0.00020
Rb4 -0.00028 0.00035 -0.00044
Tl1 0.00467 0.00060 0.01595
Tl2 -0.00121 -0.00009 0.00224
Tl3 0.00012 -0.00070 0.00002
Tl4 0.00021 0.00048 -0.00241
V1 -0.00108 0.00133 0.00130
V2 -0.00046 -0.00139 -0.00083
V3 0.00366 0.00188 -0.00282
V4 -0.00090 -0.00125 0.00123
V5 0.00128 -0.00249 -0.00106
V6 0.00061 0.00350 0.00192
V7 0.00132 0.00036 0.00282
V8 -0.00129 0.00170 -0.00174
V9 0.00035 -0.00024 -0.00422
V10 -0.00021 0.00040 -0.00022
V11 -0.00034 -0.00143 -0.00134
V12 0.00003 -0.00011 -0.00066
K1 -0.00005 0.00073 -0.00082
K2 0.00018 -0.00018 -0.00048
K3 -0.00011 -0.00007 -0.00097
K4 -0.00052 0.00133 -0.00020

Tl2 moved by 0.01500 -0.00002 -0.00004; energy -139168.397889
Cl1 0.00009 0.00050 0.00048
Cl2 0.00160 -0.00065 -0.00009
Cl3 -0.00020 0.00070 0.00079
Cl4 0.00087 0.00073 -0.00022
Cl5 0.00066 0.00020 0.00023
Cl6 0.00045 0.00027 0.00059
Cl7 0.00240 -0.00005 0.00317
Cl8 0.00172 0.00051 -0.00005
Cl9 0.00082 -0.00065 0.00035
Cl10 0.00067 0.00118 0.00118
Cl11 0.00040 0.00036 0.00064
Cl12 0.00112 0.00083 0.00076
Cl13 -0.00009 -0.00039 -0.00011
Cl14 -0.00050 0.00004 -0.00021
Cl15 0.00034 0.00062 -0.00047
Cl16 -0.00030 -0.00056 0.00031
Cl17 -0.00011 0.00016 -0.00048
Cl18 -0.00094 0.00033 -0.00022
Cl19 -0.00068 -0.00161 -0.00027
Cl20 -0.00014 -0.00021 -0.00070
Cl21 0.00044 0.00076 0.00172
Cl22 -0.00124 -0.00107 0.00045
Cl23 -0.00320 -0.00115 0.00075
Cl24 -0.00091 -0.00021 -0.00033
Cl25 -0.00030 0.00019 -0.00039
Cl26 -0.00013 -0.00018 -0.00056
Cl27 -0.00031 -0.00018 -0.00036
Cl28 -0.00004 0.00006 -0.00084
Cl29 -0.00026 0.00035 -0.00037
Cl30 0.00033 0.00010 0.00003
Cl31 -0.00017 -0.00035 -0.00021
Cl32 -0.00097 -0.00019 0.00029
Cl33 0.00032 0.00010 -0.00008
Cl34 -0.00017 -0.00021 -0.00043
Cl35 0.00134 0.00010 -0.00025
Cl36 -0.00043 -0.00013 0.00014
Rb1 0.00049 0.00009 -0.00041
Rb2 0.00031 -0.00080 0.00024
Rb3 0.00027 0.00012 0.00043
Rb4 -0.00045 -0.00072 0.00098
Tl1 0.00419 0.00036 -0.00013
Tl2 -0.01368 0.00339 -0.00294
Tl3 -0.00065 0.00116 -0.00031
Tl4 0.00080 -0.00011 0.00011
V1 -0.00296 -0.00212 0.00001
V2 -0.00151 -0.00184 -0.00214
V3 0.00149 -0.00135 0.00117
V4 0.00438 -0.00361 -0.00228
V5 0.00091 0.00099 0.00064
V6 0.00673 0.00099 -0.00015
V7 -0.00165 0.00167 0.00003
V8 -0.00084 0.00007 -0.00240
V9 0.00068 0.00011 0.00073
V10 0.00001 0.00010 0.00106
V11 0.00017 -0.00002 0.00078
V12 -0.00023 0.00032 0.00011
K1 -0.00013 -0.00009 -0.00055
K2 -0.00019 0.00024 0.00017
K3 -0.00076 0.00089 -0.00035
K4 0.00010 -0.00016 -0.00008

Tl2 moved by -0.01500 0.00002 0.00004; energy -139168.397898
Cl1 0.00063 -0.00048 0.00028
Cl2 -0.00160 0.00086 0.00082
Cl3 0.00068 -0.00073 0.00005
Cl4 -0.00019 -0.00011 0.00027
Cl5 -0.00030 0.00015 0.00041
Cl6 -0.00026 -0.00034 0.00018
Cl7 -0.00143 -0.00041 -0.00143
Cl8 -0.00158 -0.00070 0.00068
Cl9 -0.00084 0.00056 0.00084
Cl10 -0.00026 -0.00122 0.00009
Cl11 -0.00017 -0.00006 -0.00054
Cl12 -0.00097 -0.00026 -0.00009
Cl13 -0.00050 -0.00005 0.00003
Cl14 0.00028 -0.00061 -0.00045
Cl15 -0.00007 -0.00026 0.00006
Cl16 -0.00015 -0.00029 0.00037
Cl17 -0.00031 0.00023 -0.00021
Cl18 0.00122 -0.00049 0.00044
Cl19 0.00039 0.00064 0.00044
Cl20 -0.00004 -0.00012 -0.00045
Cl21 -0.00072 -0.00054 -0.00140
Cl22 0.00147 0.00116 -0.00091
Cl23 0.00339 0.00065 0.00043
Cl24 0.00112 0.00031 -0.00050
Cl25 -0.00029 0.00015 -0.00034
Cl26 0.00033 0.00005 0.00026
Cl27 -0.00029 -0.00008 -0.00044
Cl28 0.00010 -0.00007 -0.00069
Cl29 0.00027 0.00007 0.00000
Cl30 -0.00036 -0.00003 -0.00061
Cl31 0.00000 -0.00020 -0.00051
Cl32 0.00061 0.00012 0.00024
Cl33 -0.00008 -0.00026 -0.00091
Cl34 -0.00013 -0.00010 -0.00049
Cl35 -0.00116 -0.00018 -0.00116
Cl36 -0.00042 -0.00018 0.00003
Rb1 -0.00112 -0.00026 -0.00029
Rb2 -0.00018 0.00073 -0.00002
Rb3 0.00007 -0.00046 0.00070
Rb4 0.00001 0.00075 -0.00119
Tl1 -0.00383 0.00040 -0.00016
Tl2 0.01330 -0.00365 0.00192
Tl3 0.00011 -0.00060 -0.00112
Tl4 -0.00124 0.00018 0.00059
V1 0.00234 0.00148 -0.00121
V2 0.00121 0.00140 0.00060
V3 -0.00139 0.00133 -0.00189
V4 -0.00479 0.00338 0.00050
V5 -0.00011 -0.00022 0.00029
V6 -0.00706 -0.00074 0.00012
V7 0.00144 -0.00122 -0.00140
V8 0.00060 -0.00064 0.00408
V9 0.00008 -0.00008 0.00069
V10 0.00030 0.00043 0.00031
V11 0.00003 0.00021 0.00109
V12 0.00038 -0.00022 -0.00002
K1 -0.00026 0.00049 -0.00018
K2 0.00062 0.00044 0.00082
K3 0.00108 0.00010 0.00032
K4 0.00003 -0.00047 0.00064

Tl2 moved by 0.00473 0.01423 -0.00001; energy -139168.397904
Cl1 0.00111 -0.00046 0.00093
Cl2 0.00022 -0.00026 0.00008
Cl3 0.00085 -0.00052 -0.00024
Cl4 0.00059 0.00010 0.00110
Cl5 -0.00028 -0.00227 0.00064
Cl6 -0.00004 -0.00096 -0.00009
Cl7 0.00043 0.00049 0.00066
Cl8 -0.00049 0.00010 0.00107
Cl9 -0.00025 -0.00067 -0.00085
Cl10 0.00057 0.00159 -0.00018
Cl11 0.00023 0.00015 -0.00077
Cl12 0.00090 0.00146 -0.00119
Cl13 -0.00063 -0.00168 -0.00058
Cl14 0.00009 -0.00058 -0.00079
Cl15 -0.00073 0.00259 -0.00013
Cl16 -0.00100 -0.00158 0.00023
Cl17 -0.00027 -0.00108 -0.00001
Cl18 -0.00002 -0.00040 0.00036
Cl19 -0.00165 -0.00143 -0.00127
Cl20 -0.00019 -0.00037 -0.00087
Cl21 0.00103 0.00128 0.00083
Cl22 -0.00019 0.00214 -0.00055
Cl23 -0.00107 0.00016 0.00031
Cl24 -0.00048 0.00057 0.00025
Cl25 -0.00026 0.00010 -0.00006
Cl26 0.00014 0.00015 0.00027
Cl27 -0.00032 -0.00021 -0.00054
Cl28 0.00005 -0.00027 -0.00061
Cl29 0.00011 -0.00008 0.00025
Cl30 0.00021 0.00015 0.00030
Cl31 -0.00005 -0.00010 -0.00044
Cl32 -0.00024 0.00026 0.00085
Cl33 0.00009 0.00035 -0.00037
Cl34 -0.00029 0.00006 -0.00089
Cl35 0.00074 0.00113 0.00046
Cl36 -0.00058 -0.00047 -0.00001
Rb1 -0.00024 -0.00061 0.00020
Rb2 -0.00067 0.00219 0.00005
Rb3 0.00041 0.00072 -0.00025
Rb4 -0.00082 0.00019 -0.00124
Tl1 0.00134 -0.00107 0.00043
Tl2 -0.00124 -0.01206 0.00290
Tl3 0.00137 0.00379 0.00010
Tl4 0.00026 -0.00078 0.00121
V1 -0.00233 0.00293 -0.00460
V2 -0.00119 0.00033 0.00247
V3 -0.00046 0.00039 -0.00145
V4 -0.00237 -0.00106 -0.00058
V5 0.00108 0.00211 0.00099
V6 0.00324 -0.00137 -0.00065
V7 0.00218 0.00454 0.00027
V8 0.00006 -0.00284 -0.00159
V9 0.00025 -0.00003 0.00016
V10 0.00007 0.00024 0.00106
V11 0.00002 0.00063 0.00080
V12 0.00020 0.00077 0.00096
K1 -0.00027 0.00082 -0.00053
K2 0.00007 0.00048 0.00196
K3 0.00023 -0.00046 -0.00024
K4 0.00044 0.00065 -0.00060

Tl2 moved by -0.00473 -0.01423 0.00001; energy -139168.397910
Cl1 -0.00041 0.00047 -0.00017
Cl2 -0.00025 0.00040 0.00070
Cl3 -0.00036 0.00051 0.00108
Cl4 0.00008 0.00051 -0.00106
Cl5 0.00064 0.00262 -0.00001
Cl6 0.00024 0.00089 0.00085
Cl7 0.00046 -0.00089 0.00093
Cl8 0.00068 -0.00045 -0.00047
Cl9 0.00023 0.00057 0.00203
Cl10 -0.00010 -0.00161 0.00141
Cl11 0.00000 0.00016 0.00087
Cl12 -0.00075 -0.00073 0.00185
Cl13 0.00005 0.00125 0.00051
Cl14 -0.00032 0.00000 0.00014
Cl15 0.00100 -0.00213 -0.00034
Cl16 0.00055 0.00072 0.00045
Cl17 -0.00014 0.00147 -0.00067
Cl18 0.00030 0.00028 -0.00014
Cl19 0.00138 0.00045 0.00146
Cl20 0.00002 0.00003 -0.00027
Cl21 -0.00102 -0.00107 -0.00037
Cl22 0.00032 -0.00201 0.00013
Cl23 0.00125 -0.00064 0.00089
Cl24 0.00068 -0.00045 -0.00110
Cl25 -0.00033 0.00024 -0.00067
Cl26 0.00005 -0.00029 -0.00057
Cl27 -0.00028 -0.00005 -0.00026
Cl28 0.00002 0.00027 -0.00092
Cl29 -0.00009 0.00050 -0.00063
Cl30 -0.00025 -0.00008 -0.00088
Cl31 -0.00013 -0.00045 -0.00027
Cl32 -0.00012 -0.00034 -0.00032
Cl33 0.00014 -0.00051 -0.00063
Cl34 -0.00002 -0.00037 -0.00003
Cl35 -0.00056 -0.00120 -0.00186
Cl36 -0.00027 0.00016 0.00018
Rb1 -0.00038 0.00043 -0.00091
Rb2 0.00080 -0.00226 0.00016
Rb3 -0.00007 -0.00106 0.00138
Rb4 0.00036 -0.00019 0.00104
Tl1 -0.00101 0.00190 -0.00076
Tl2 0.00060 0.01190 -0.00394
Tl3 -0.00187 -0.00322 -0.00152
Tl4 -0.00071 0.00087 -0.00049
V1 0.00176 -0.00360 0.00349
V2 0.00086 -0.00081 -0.00396
V3 0.00055 -0.00039 0.00072
V4 0.00196 0.00069 -0.00124
V5 -0.00028 -0.00134 -0.00007
V6 -0.00348 0.00152 0.00065
V7 -0.00244 -0.00415 -0.00165
V8 -0.00026 0.00221 0.00328
V9 0.00050 0.00006 0.00125
V10 0.00025 0.00028 0.00031
V11 0.00017 -0.00044 0.00106
V12 -0.00006 -0.00066 -0.00086
K1 -0.00012 -0.00042 -0.00019
K2 0.00037 0.00020 -0.00099
K3 0.00008 0.00144 0.00021
K4 -0.00031 -0.00128 0.00117

Tl2 moved by 0.00333 0.00541 0.01359; energy -139168.397874
Cl1 0.00013 0.00075 0.00083
Cl2 0.00056 0.00128 0.00180
Cl3 0.00075 -0.00064 0.00049
Cl4 0.00074 0.00110 -0.00049
Cl5 0.00027 0.00018 0.00094
Cl6 -0.00019 -0.00071 0.00000
Cl7 0.00270 0.00041 0.00449
Cl8 -0.00032 0.00047 0.00290
Cl9 -0.00027 -0.00226 -0.00126
Cl10 0.00121 -0.00126 0.00152
Cl11 0.00021 -0.00030 -0.00140
Cl12 0.00038 0.00077 0.00143
Cl13 -0.00034 -0.00069 0.00028
Cl14 -0.00005 -0.00077 -0.00048
Cl15 0.00065 0.00122 0.00127
Cl16 -0.00043 -0.00070 0.00097
Cl17 -0.00032 0.00008 -0.00022
Cl18 0.00044 0.00039 0.00112
Cl19 -0.00119 -0.00209 0.00041
Cl20 -0.00012 -0.00049 -0.00108
Cl21 0.00114 0.00094 0.00277
Cl22 0.00102 0.00054 0.00118
Cl23 -0.00108 -0.00041 0.00241
Cl24 0.00060 0.00051 -0.00060
Cl25 -0.00040 0.00030 -0.00085
Cl26 -0.00020 -0.00014 -0.00107
Cl27 -0.00086 -0.00028 -0.00168
Cl28 -0.00002 -0.00001 -0.00115
Cl29 -0.00023 0.00070 -0.00091
Cl30 0.00027 0.00093 -0.00128
Cl31 -0.00015 -0.00037 -0.00098
Cl32 -0.00052 0.00026 -0.00004
Cl33 0.00077 -0.00045 -0.00158
Cl34 -0.00064 -0.00072 -0.00190
Cl35 0.00189 0.00113 0.00036
Cl36 -0.00067 -0.00046 -0.00113
Rb1 -0.00028 0.00043 0.00071
Rb2 -0.00021 0.00064 -0.00046
Rb3 0.00000 -0.00063 0.00100
Rb4 0.00036 -0.00163 0.00033
Tl1 0.00103 0.00035 -0.00290
Tl2 -0.00429 -0.00024 -0.01597
Tl3 0.00050 0.00139 -0.00187
Tl4 0.00001 0.00056 0.00165
V1 -0.00108 -0.00372 -0.00263
V2 -0.00096 0.00273 0.00078
V3 0.00131 -0.00203 0.00228
V4 -0.00163 -0.00020 -0.00439
V5 0.00064 0.00159 0.00035
V6 0.00049 -0.00152 -0.00185
V7 0.00072 0.00139 -0.00287
V8 -0.00354 -0.00218 0.00323
V9 0.00081 -0.00006 0.00163
V10 0.00021 0.00030 0.00537
V11 0.00023 0.00033 0.00155
V12 0.00045 0.00151 0.00241
K1 -0.00041 0.00009 0.00040
K2 -0.00006 0.00195 0.00138
K3 -0.00018 0.00029 0.00210
K4 0.00012 -0.00063 0.00067

Tl2 moved by -0.00333 -0.00541 -0.01359; energy -139168.397890
Cl1 0.00058 -0.00073 -0.00006
Cl2 -0.00051 -0.00104 -0.00109
Cl3 -0.00026 0.00062 0.00037
Cl4 -0.00005 -0.00049 0.00055
Cl5 0.00010 0.00017 -0.00030
Cl6 0.00039 0.00063 0.00077
Cl7 -0.00165 -0.00091 -0.00269
Cl8 0.00047 -0.00067 -0.00228
Cl9 0.00025 0.00214 0.00244
Cl10 -0.00077 0.00123 -0.00023
Cl11 0.00003 0.00060 0.00150
Cl12 -0.00021 -0.00016 -0.00074
Cl13 -0.00024 0.00025 -0.00036
Cl14 -0.00017 0.00019 -0.00018
Cl15 -0.00043 -0.00091 -0.00167
Cl16 -0.00003 -0.00016 -0.00029
Cl17 -0.00009 0.00032 -0.00047
Cl18 -0.00016 -0.00052 -0.00090
Cl19 0.00092 0.00112 -0.00026
Cl20 -0.00005 0.00016 -0.00007
Cl21 -0.00119 -0.00074 -0.00233
Cl22 -0.00088 -0.00042 -0.00164
Cl23 0.00127 -0.00008 -0.00120
Cl24 -0.00040 -0.00041 -0.00026
Cl25 -0.00019 0.00004 0.00012
Cl26 0.00039 0.00001 0.00077
Cl27 0.00027 0.00002 0.00089
Cl28 0.00008 0.00000 -0.00038
Cl29 0.00025 -0.00028 0.00053
Cl30 -0.00032 -0.00088 0.00070
Cl31 -0.00002 -0.00018 0.00026
Cl32 0.00015 -0.00032 0.00057
Cl33 -0.00056 0.00029 0.00059
Cl34 0.00034 0.00041 0.00099
Cl35 -0.00179 -0.00126 -0.00207
Cl36 -0.00018 0.00015 0.00131
Rb1 -0.00033 -0.00060 -0.00142
Rb2 0.00033 -0.00072 0.00067
Rb3 0.00033 0.00028 0.00015
Rb4 -0.00082 0.00166 -0.00052
Tl1 -0.00066 0.00045 0.00257
Tl2 0.00364 0.00015 0.01509
Tl3 -0.00102 -0.00084 0.00042
Tl4 -0.00047 -0.00048 -0.00093
V1 0.00044 0.00306 0.00143
V2 0.00061 -0.00316 -0.00232
V3 -0.00120 0.00200 -0.00298
V4 0.00126 -0.00013 0.00255
V5 0.00016 -0.00083 0.00058
V6 -0.00080 0.00171 0.00185
V7 -0.00095 -0.00094 0.00152
V8 0.00342 0.00163 -0.00153
V9 -0.00005 0.00010 -0.00021
V10 0.00012 0.00023 -0.00408
V11 -0.00004 -0.00014 0.00032
V12 -0.00031 -0.00139 -0.00231
K1 0.00002 0.00031 -0.00113
K2 0.00051 -0.00130 -0.00039
K3 0.00049 0.00068 -0.00211
K4 0.00001 0.00000 -0.00012

Tl3 moved by 0.01500 -0.00002 -0.00004; energy -139168.397895
Cl1 -0.00038 0.00021 0.00023
Cl2 0.00043 -0.00055 0.00044
Cl3 -0.00321 0.00079 -0.00020
Cl4 0.00014 0.00005 -0.00038
Cl5 0.00199 0.00072 0.00160
Cl6 0.00058 -0.00056 0.00167
Cl7 0.00041 -0.00057 0.00074
Cl8 -0.00005 -0.00072 0.00059
Cl9 0.00087 -0.00020 0.00127
Cl10 -0.00082 -0.00057 0.00060
Cl11 -0.00037 -0.00010 0.00085
Cl12 0.00041 -0.00010 0.00177
Cl13 0.00139 -0.00118 0.00037
Cl14 -0.00032 -0.00013 -0.00040
Cl15 0.00142 0.00038 0.00036
Cl16 0.00171 0.00038 -0.00045
Cl17 -0.00057 0.00098 -0.00153
Cl18 -0.00070 0.00188 -0.00033
Cl19 0.00041 -0.00057 0.00017
Cl20 0.00014 -0.00010 -0.00059
Cl21 -0.00102 0.00050 0.00006
Cl22 0.00039 0.00035 0.00001
Cl23 -0.00002 0.00012 0.00084
Cl24 0.00039 0.00036 0.00007
Cl25 -0.00039 0.00013 -0.00048
Cl26 0.00015 -0.00016 -0.00013
Cl27 -0.00002 0.00006 0.00013
Cl28 -0.00040 -0.00019 -0.00036
Cl29 -0.00007 0.00035 -0.00011
Cl30 0.00004 0.00008 -0.00035
Cl31 -0.00026 -0.00033 -0.00038
Cl32 -0.00026 -0.00002 0.00023
Cl33 0.00009 -0.00005 -0.00044
Cl34 0.00020 -0.00021 -0.00003
Cl35 0.00013 -0.00003 -0.00074
Cl36 0.00047 0.00011 -0.00060
Rb1 -0.00047 -0.00040 0.00038
Rb2 0.00317 0.00001 0.00015
Rb3 -0.00032 -0.00028 0.00018
Rb4 0.00059 -0.00001 -0.00015
Tl1 0.00052 -0.00078 -0.00020
Tl2 -0.00069 0.00171 -0.00031
Tl3 -0.01302 -0.00347 0.00026
Tl4 -0.00013 -0.00005 -0.00006
V1 0.00114 0.00182 -0.00029
V2 0.00461 0.00136 -0.00416
V3 0.00028 -0.00001 -0.00029
V4 0.00667 -0.00107 -0.00031
V5 -0.00126 -0.00028 0.00172
V6 -0.00106 -0.00277 -0.00203
V7 -0.00271 0.00204 -0.00136
V8 -0.00030 0.00000 0.00100
V9 0.00045 0.00002 0.00052
V10 -0.00017 0.00011 0.00094
V11 0.00074 -0.00028 0.00143
V12 -0.00133 0.00031 -0.00206
K1 0.00063 0.00006 -0.00026
K2 0.00034 0.00064 0.00017
K3 0.00023 0.00098 -0.00016
K4 -0.00085 -0.00080 0.00035

Tl3 moved by -0.01500 0.00002 0.00004; energy -139168.397901
Cl1 0.00110 -0.00020 0.00053
Cl2 -0.00038 0.00081 0.00026
Cl3 0.00369 -0.00080 0.00104
Cl4 0.00054 0.00057 0.00043
Cl5 -0.00155 -0.00022 -0.00091
Cl6 -0.00047 0.00050 -0.00085
Cl7 0.00047 0.00020 0.00083
Cl8 0.00019 0.00058 0.00004
Cl9 -0.00093 0.00008 -0.00006
Cl10 0.00131 0.00054 0.00061
Cl11 0.00059 0.00041 -0.00076
Cl12 -0.00053 0.00053 -0.00116
Cl13 -0.00196 0.00078 -0.00047
Cl14 0.00008 -0.00046 -0.00025
Cl15 -0.00120 -0.00011 -0.00075
Cl16 -0.00221 -0.00118 0.00112
Cl17 0.00015 -0.00060 0.00085
Cl18 0.00111 -0.00201 0.00049
Cl19 -0.00070 -0.00041 0.00000
Cl20 -0.00032 -0.00024 -0.00056
Cl21 0.00107 -0.00030 0.00040
Cl22 -0.00027 -0.00022 -0.00042
Cl23 0.00027 -0.00066 0.00035
Cl24 -0.00019 -0.00025 -0.00092
Cl25 -0.00020 0.00021 -0.00025
Cl26 0.00004 0.00003 -0.00018
Cl27 -0.00058 -0.00032 -0.00094
Cl28 0.00047 0.00018 -0.00117
Cl29 0.00008 0.00007 -0.00026
Cl30 -0.00008 -0.00002 -0.00024
Cl31 0.00009 -0.00022 -0.00034
Cl32 -0.00011 -0.00005 0.00031
Cl33 0.00014 -0.00011 -0.00055
Cl34 -0.00050 -0.00009 -0.00088
Cl35 0.00003 -0.00006 -0.00062
Cl36 -0.00131 -0.00042 0.00078
Rb1 -0.00017 0.00024 -0.00109
Rb2 -0.00305 -0.00005 0.00006
Rb3 0.00066 -0.00006 0.00097
Rb4 -0.00104 0.00003 -0.00007
Tl1 -0.00016 0.00157 -0.00012
Tl2 0.00007 -0.00194 -0.00073
Tl3 0.01274 0.00408 -0.00171
Tl4 -0.00032 0.00013 0.00078
V1 -0.00175 -0.00250 -0.00088
V2 -0.00493 -0.00185 0.00272
V3 -0.00018 -0.00002 -0.00042
V4 -0.00711 0.00070 -0.00150
V5 0.00209 0.00104 -0.00079
V6 0.00072 0.00295 0.00203
V7 0.00246 -0.00163 -0.00002
V8 0.00010 -0.00057 0.00070
V9 0.00031 0.00002 0.00090
V10 0.00050 0.00042 0.00039
V11 -0.00054 0.00048 0.00043
V12 0.00149 -0.00021 0.00215
K1 -0.00102 0.00035 -0.00047
K2 0.00009 0.00003 0.00082
K3 0.00008 0.00001 0.00014
K4 0.00098 0.00017 0.00021

Tl3 moved by 0.00473 0.01423 -0.00001; energy -139168.397858
Cl1 -0.00031 -0.00073 -0.00021
Cl2 0.00032 -0.00210 0.00015
Cl3 -0.00103 0.00176 0.00096
Cl4 -0.00007 -0.00035 -0.00089
Cl5 0.00222 0.00149 0.00235
Cl6 0.00077 0.00252 0.00022
Cl7 0.00025 -0.00203 0.00097
Cl8 -0.00082 -0.00190 0.00084
Cl9 -0.00057 0.00196 0.00193
Cl10 0.00009 -0.00063 0.00121
Cl11 -0.00028 0.00065 0.00091
Cl12 0.00035 0.00083 0.00153
Cl13 0.00060 -0.00045 0.00116
Cl14 0.00040 -0.00058 0.00037
Cl15 0.00112 -0.00016 -0.00024
Cl16 0.00063 -0.00109 0.00151
Cl17 0.00035 0.00161 -0.00006
Cl18 0.00022 0.00235 -0.00031
Cl19 0.00048 -0.00223 0.00122
Cl20 0.00026 -0.00027 0.00043
Cl21 0.00030 -0.00066 -0.00029
Cl22 0.00033 -0.00129 -0.00020
Cl23 0.00170 -0.00011 -0.00013
Cl24 0.00067 -0.00012 -0.00129
Cl25 -0.00028 0.00022 -0.00034
Cl26 0.00016 -0.00042 -0.00005
Cl27 -0.00026 0.00014 -0.00041
Cl28 -0.00022 0.00025 -0.00039
Cl29 -0.00003 0.00027 -0.00041
Cl30 -0.00020 0.00018 -0.00109
Cl31 0.00001 -0.00060 0.00008
Cl32 -0.00021 -0.00049 0.00026
Cl33 0.00011 -0.00048 -0.00084
Cl34 0.00005 -0.00017 0.00008
Cl35 -0.00030 -0.00060 -0.00120
Cl36 0.00007 0.00078 -0.00080
Rb1 -0.00103 0.00015 -0.00169
Rb2 0.00124 -0.00158 -0.00035
Rb3 -0.00007 -0.00155 0.00050
Rb4 0.00009 -0.00050 0.00062
Tl1 -0.00080 0.00374 -0.00036
Tl2 0.00040 0.00370 -0.00078
Tl3 -0.00796 -0.01686 -0.00277
Tl4 -0.00057 0.00103 -0.00025
V1 0.00180 0.00448 0.00034
V2 0.00328 -0.00204 -0.00374
V3 0.00038 0.00093 -0.00006
V4 0.00041 -0.00077 -0.00098
V5 -0.00185 0.00108 -0.00270
V6 -0.00306 0.00132 0.00266
V7 0.00029 0.00697 -0.00269
V8 -0.00018 0.00189 0.00291
V9 0.00032 0.00020 0.00044
V10 0.00015 0.00029 0.00147
V11 -0.00002 -0.00007 0.00051
V12 -0.00015 -0.00257 -0.00131
K1 0.00011 -0.00038 0.00035
K2 0.00061 0.00130 -0.00042
K3 0.00037 0.00155 -0.00070
K4 -0.00066 0.00009 0.00194

Tl3 moved by -0.00473 -0.01423 0.00001; energy -139168.397853
Cl1 0.00101 0.00075 0.00098
Cl2 -0.00026 0.00235 0.00054
Cl3 0.00153 -0.00177 -0.00011
Cl4 0.00075 0.00096 0.00093
Cl5 -0.00163 -0.00084 -0.00156
Cl6 -0.00060 -0.00259 0.00059
Cl7 0.00063 0.00166 0.00060
Cl8 0.00095 0.00175 -0.00020
Cl9 0.00050 -0.00217 -0.00065
Cl10 0.00040 0.00057 0.00001
Cl11 0.00051 -0.00035 -0.00081
Cl12 -0.00032 -0.00035 -0.00088
Cl13 -0.00114 0.00010 -0.00129
Cl14 -0.00063 0.00000 -0.00102
Cl15 -0.00093 0.00036 -0.00026
Cl16 -0.00112 0.00034 -0.00083
Cl17 -0.00076 -0.00120 -0.00064
Cl18 0.00010 -0.00250 0.00052
Cl19 -0.00075 0.00124 -0.00104
Cl20 -0.00043 -0.00006 -0.00158
Cl21 -0.00025 0.00083 0.00075
Cl22 -0.00023 0.00141 -0.00021
Cl23 -0.00147 -0.00052 0.00134
Cl24 -0.00048 0.00022 0.00044
Cl25 -0.00032 0.00012 -0.00039
Cl26 0.00004 0.00029 -0.00026
Cl27 -0.00034 -0.00039 -0.00039
Cl28 0.00028 -0.00026 -0.00114
Cl29 0.00005 0.00015 0.00003
Cl30 0.00016 -0.00011 0.00051
Cl31 -0.00018 0.00005 -0.00080
Cl32 -0.00016 0.00042 0.00027
Cl33 0.00012 0.00032 -0.00015
Cl34 -0.00035 -0.00014 -0.00099
Cl35 0.00046 0.00051 -0.00016
Cl36 -0.00091 -0.00108 0.00098
Rb1 0.00041 -0.00031 0.00097
Rb2 -0.00110 0.00149 0.00055
Rb3 0.00041 0.00120 0.00064
Rb4 -0.00055 0.00052 -0.00081
Tl1 0.00116 -0.00294 0.00004
Tl2 -0.00104 -0.00391 -0.00027
Tl3 0.00738 0.01717 0.00133
Tl4 0.00013 -0.00095 0.00096
V1 -0.00239 -0.00511 -0.00150
V2 -0.00361 0.00162 0.00222
V3 -0.00027 -0.00096 -0.00064
V4 -0.00082 0.00049 -0.00086
V5 0.00264 -0.00031 0.00360
V6 0.00278 -0.00109 -0.00267
V7 -0.00054 -0.00644 0.00127
V8 -0.00001 -0.00247 -0.00122
V9 0.00044 -0.00017 0.00099
V10 0.00017 0.00024 -0.00014
V11 0.00022 0.00025 0.00137
V12 0.00029 0.00270 0.00139
K1 -0.00049 0.00078 -0.00108
K2 -0.00017 -0.00063 0.00140
K3 -0.00006 -0.00056 0.00068
K4 0.00078 -0.00072 -0.00136

Tl3 moved by 0.00333 0.00541 0.01359; energy -139168.397884
Cl1 -0.00002 -0.00069 0.00036
Cl2 0.00040 -0.00098 0.00091
Cl3 -0.00095 0.00143 0.00166
Cl4 0.00008 -0.00018 -0.00059
Cl5 0.00210 0.00120 0.00310
Cl6 0.00107 0.00151 0.00017
Cl7 0.00034 -0.00085 0.00118
Cl8 -0.00015 -0.00084 0.00143
Cl9 0.00054 0.00027 0.00164
Cl10 0.00058 0.00017 0.00173
Cl11 0.00066 0.00069 -0.00065
Cl12 0.00122 0.00090 0.00293
Cl13 -0.00045 0.00119 0.00178
Cl14 -0.00021 0.00003 -0.00021
Cl15 0.00156 -0.00044 0.00131
Cl16 0.00027 -0.00060 0.00226
Cl17 -0.00107 0.00177 -0.00153
Cl18 0.00077 0.00007 0.00154
Cl19 -0.00006 -0.00045 0.00069
Cl20 -0.00001 0.00020 -0.00099
Cl21 0.00043 -0.00053 0.00058
Cl22 0.00043 -0.00126 -0.00005
Cl23 0.00066 -0.00042 0.00236
Cl24 0.00076 -0.00047 -0.00144
Cl25 -0.00037 0.00001 -0.00103
Cl26 -0.00001 -0.00001 -0.00058
Cl27 -0.00018 -0.00051 -0.00166
Cl28 0.00005 0.00019 -0.00140
Cl29 -0.00004 -0.00007 -0.00073
Cl30 -0.00052 -0.00047 -0.00171
Cl31 -0.00023 0.00001 -0.00087
Cl32 -0.00024 -0.00021 0.00014
Cl33 -0.00017 -0.00053 -0.00161
Cl34 -0.00032 0.00023 -0.00147
Cl35 -0.00043 -0.00068 -0.00166
Cl36 -0.00063 -0.00002 -0.00291
Rb1 0.00029 -0.00116 -0.00010
Rb2 0.00065 -0.00103 -0.00149
Rb3 -0.00017 -0.00069 0.00244
Rb4 0.00011 0.00038 0.00095
Tl1 -0.00002 0.00153 -0.00100
Tl2 0.00028 0.00218 -0.00208
Tl3 -0.00363 -0.00879 -0.01124
Tl4 -0.00057 0.00022 0.00125
V1 0.00076 0.00295 -0.00042
V2 -0.00169 -0.00261 -0.00329
V3 0.00038 0.00053 0.00010
V4 0.00048 -0.00006 -0.00362
V5 0.00094 -0.00164 -0.00027
V6 -0.00336 0.00329 0.00037
V7 -0.00076 0.00170 -0.00457
V8 -0.00016 0.00269 0.00414
V9 0.00064 0.00010 0.00148
V10 0.00057 0.00058 0.00342
V11 0.00046 -0.00081 0.00224
V12 -0.00074 -0.00113 0.00347
K1 -0.00019 0.00052 0.00076
K2 0.00021 0.00008 0.00077
K3 -0.00011 0.00018 0.00039
K4 -0.00024 0.00126 0.00159

Tl3 moved by -0.00333 -0.00541 -0.01359; energy -139168.397901
Cl1 0.00073 0.00071 0.00041
Cl2 -0.00034 0.00124 -0.00021
Cl3 0.00144 -0.00144 -0.00080
Cl4 0.00060 0.00079 0.00065
Cl5 -0.00159 -0.00064 -0.00239
Cl6 -0.00092 -0.00154 0.00066
Cl7 0.00054 0.00048 0.00039
Cl8 0.00029 0.00070 -0.00081
Cl9 -0.00059 -0.00040 -0.00040
Cl10 -0.00009 -0.00023 -0.00051
Cl11 -0.00043 -0.00038 0.00076
Cl12 -0.00112 -0.00039 -0.00226
Cl13 -0.00011 -0.00159 -0.00190
Cl14 -0.00002 -0.00061 -0.00045
Cl15 -0.00142 0.00054 -0.00193
Cl16 -0.00073 -0.00024 -0.00159
Cl17 0.00066 -0.00140 0.00084
Cl18 -0.00046 -0.00022 -0.00136
Cl19 -0.00022 -0.00052 -0.00053
Cl20 -0.00016 -0.00054 -0.00017
Cl21 -0.00039 0.00070 -0.00013
Cl22 -0.00033 0.00140 -0.00037
Cl23 -0.00046 -0.00009 -0.00119
Cl24 -0.00057 0.00058 0.00059
Cl25 -0.00022 0.00033 0.00031
Cl26 0.00020 -0.00012 0.00027
Cl27 -0.00041 0.00026 0.00086
Cl28 0.00002 -0.00020 -0.00013
Cl29 0.00005 0.00048 0.00035
Cl30 0.00048 0.00053 0.00113
Cl31 0.00006 -0.00056 0.00015
Cl32 -0.00013 0.00014 0.00039
Cl33 0.00039 0.00038 0.00062
Cl34 0.00001 -0.00053 0.00056
Cl35 0.00060 0.00060 0.00029
Cl36 -0.00021 -0.00027 0.00306
Rb1 -0.00091 0.00099 -0.00062
Rb2 -0.00052 0.00095 0.00170
Rb3 0.00052 0.00036 -0.00132
Rb4 -0.00058 -0.00035 -0.00115
Tl1 0.00038 -0.00074 0.00068
Tl2 -0.00092 -0.00240 0.00107
Tl3 0.00311 0.00940 0.00997
Tl4 0.00013 -0.00015 -0.00053
V1 -0.00137 -0.00361 -0.00074
V2 0.00139 0.00215 0.00174
V3 -0.00027 -0.00055 -0.00081
V4 -0.00091 -0.00025 0.00180
V5 -0.00012 0.00242 0.00122
V6 0.00313 -0.00311 -0.00033
V7 0.00050 -0.00129 0.00318
V8 -0.00002 -0.00331 -0.00249
V9 0.00012 -0.00007 -0.00006
V10 -0.00026 -0.00006 -0.00207
V11 -0.00026 0.00100 -0.00038
V12 0.00086 0.00120 -0.00337
K1 -0.00019 -0.00012 -0.00149
K2 0.00023 0.00058 0.00022
K3 0.00042 0.00081 -0.00042
K4 0.00036 -0.00188 -0.00102

Tl4 moved by 0.01500 -0.00002 -0.00004; energy -139168.397884
Cl1 0.00034 0.00004 0.00037
Cl2 -0.00002 -0.00010 0.00001
Cl3 0.00025 -0.00002 0.00043
Cl4 0.00029 0.00037 -0.00004
Cl5 -0.00004 0.00035 0.00013
Cl6 0.00046 0.00003 0.00077
Cl7 0.00041 -0.00020 0.00084
Cl8 -0.00071 -0.00025 0.00040
Cl9 0.00033 0.00008 0.00109
Cl10 0.00027 -0.00006 0.00061
Cl11 0.00153 0.00028 0.00057
Cl12 0.00012 0.00031 0.00038
Cl13 -0.00049 0.00040 -0.00010
Cl14 0.00218 -0.00108 -0.00070
Cl15 -0.00042 0.00082 0.00030
Cl16 0.00031 -0.00006 0.00005
Cl17 0.00033 0.00028 -0.00041
Cl18 0.00040 0.00025 0.00039
Cl19 0.00227 -0.00044 0.00207
Cl20 0.00168 0.00058 -0.00095
Cl21 0.00073 -0.00046 -0.00010
Cl22 0.00049 0.00107 0.00087
Cl23 0.00030 -0.00010 0.00110
Cl24 0.00100 0.00031 0.00009
Cl25 -0.00009 -0.00004 -0.00045
Cl26 -0.00032 0.00034 -0.00005
Cl27 -0.00023 0.00022 -0.00031
Cl28 -0.00009 -0.00018 -0.00083
Cl29 0.00010 0.00017 -0.00033
Cl30 -0.00115 0.00045 -0.00059
Cl31 -0.00044 -0.00158 -0.00073
Cl32 -0.00027 -0.00011 0.00020
Cl33 0.00068 0.00099 0.00084
Cl34 -0.00105 -0.00180 0.00052
Cl35 -0.00330 -0.00099 -0.00062
Cl36 -0.00153 -0.00046 0.00019
Rb1 0.00052 -0.00010 -0.00039
Rb2 0.00014 0.00012 -0.00025
Rb3 0.00043 -0.00097 0.00069
Rb4 -0.00041 0.00078 0.00020
Tl1 -0.00112 0.00103 -0.00058
Tl2 0.00070 0.00007 -0.00057
Tl3 -0.00017 -0.00012 -0.00097
Tl4 -0.01442 0.00374 -0.00231
V1 -0.00011 -0.00026 -0.00059
V2 -0.00041 -0.00040 -0.00033
V3 0.00018 -0.00017 -0.00050
V4 -0.00046 0.00011 -0.00083
V5 -0.00248 -0.00147 0.00113
V6 -0.00132 -0.00138 -0.00148
V7 0.00126 -0.00107 0.00105
V8 0.00466 -0.00376 -0.00089
V9 0.00096 0.00066 0.00091
V10 0.00729 0.00123 0.00053
V11 -0.00161 0.00159 0.00167
V12 -0.00086 0.00059 -0.00345
K1 -0.00035 -0.00051 0.00068
K2 0.00333 0.00041 0.00054
K3 -0.00033 0.00037 -0.00035
K4 0.00017 0.00003 0.00008

Tl4 moved by -0.01500 0.00002 0.00004; energy -139168.397890
Cl1 0.00037 -0.00002 0.00040
Cl2 0.00008 0.00036 0.00068
Cl3 0.00023 0.00001 0.00042
Cl4 0.00039 0.00024 0.00009
Cl5 0.00041 0.00000 0.00051
Cl6 -0.00026 -0.00010 0.00000
Cl7 0.00047 -0.00017 0.00073
Cl8 0.00084 0.00011 0.00022
Cl9 -0.00035 -0.00019 0.00009
Cl10 0.00022 0.00000 0.00061
Cl11 -0.00129 0.00003 -0.00051
Cl12 0.00008 0.00024 0.00028
Cl13 -0.00009 -0.00083 0.00002
Cl14 -0.00247 0.00044 0.00009
Cl15 0.00061 -0.00053 -0.00068
Cl16 -0.00077 -0.00080 0.00064
Cl17 -0.00075 0.00011 -0.00027
Cl18 -0.00012 -0.00038 -0.00017
Cl19 -0.00248 -0.00062 -0.00174
Cl20 -0.00184 -0.00095 -0.00020
Cl21 -0.00069 0.00064 0.00056
Cl22 -0.00046 -0.00092 -0.00124
Cl23 -0.00012 -0.00039 0.00009
Cl24 -0.00084 -0.00018 -0.00093
Cl25 -0.00050 0.00038 -0.00027
Cl26 0.00052 -0.00046 -0.00026
Cl27 -0.00030 -0.00043 -0.00054
Cl28 0.00015 0.00017 -0.00070
Cl29 -0.00009 0.00025 -0.00005
Cl30 0.00111 -0.00041 0.00001
Cl31 0.00026 0.00104 0.00002
Cl32 -0.00010 0.00004 0.00033
Cl33 -0.00079 -0.00111 -0.00196
Cl34 0.00088 0.00145 -0.00148
Cl35 0.00347 0.00088 -0.00076
Cl36 0.00069 0.00015 0.00000
Rb1 -0.00114 -0.00008 -0.00033
Rb2 -0.00001 -0.00020 0.00046
Rb3 -0.00009 0.00063 0.00045
Rb4 -0.00006 -0.00075 -0.00040
Tl1 0.00148 -0.00023 0.00025
Tl2 -0.00134 -0.00027 -0.00046
Tl3 -0.00035 0.00068 -0.00046
Tl4 0.01423 -0.00371 0.00305
V1 -0.00050 -0.00041 -0.00058
V2 0.00007 -0.00006 -0.00117
V3 -0.00008 0.00014 -0.00021
V4 0.00006 -0.00043 -0.00099
V5 0.00328 0.00226 -0.00023
V6 0.00105 0.00158 0.00147
V7 -0.00150 0.00152 -0.00244
V8 -0.00485 0.00326 0.00261
V9 -0.00020 -0.00063 0.00052
V10 -0.00700 -0.00065 0.00077
V11 0.00182 -0.00139 0.00021
V12 0.00095 -0.00047 0.00353
K1 -0.00003 0.00091 -0.00142
K2 -0.00289 0.00023 0.00048
K3 0.00064 0.00062 0.00033
K4 -0.00004 -0.00065 0.00048

Tl4 moved by 0.00473 0.01423 -0.00001; energy -139168.397904
Cl1 0.00041 -0.00004 0.00062
Cl2 0.00009 0.00042 0.00067
Cl3 0.00019 -0.00014 0.00037
Cl4 0.00037 0.00002 0.00015
Cl5 0.00023 -0.00016 0.00075
Cl6 0.00038 0.00010 0.00103
Cl7 0.00036 0.00005 0.00059
Cl8 0.00005 0.00036 0.00089
Cl9 0.00003 0.00034 0.00085
Cl10 0.00015 0.00019 0.00018
Cl11 0.00080 0.00129 0.00131
Cl12 -0.00007 -0.00002 0.00031
Cl13 0.00042 -0.00072 0.00067
Cl14 0.00063 -0.00052 -0.00056
Cl15 0.00081 -0.00038 -0.00100
Cl16 0.00001 -0.00056 0.00151
Cl17 -0.00032 -0.00172 0.00016
Cl18 -0.00005 -0.00100 -0.00036
Cl19 -0.00018 0.00023 0.00007
Cl20 -0.00051 -0.00020 0.00011
Cl21 -0.00027 -0.00025 -0.00141
Cl22 0.00034 0.00173 -0.00111
Cl23 0.00021 -0.00018 -0.00010
Cl24 0.00131 0.00208 -0.00207
Cl25 -0.00058 -0.00126 -0.00109
Cl26 0.00025 -0.00047 -0.00063
Cl27 -0.00136 0.00224 0.00035
Cl28 -0.00083 -0.00111 -0.00097
Cl29 -0.00007 -0.00118 0.00013
Cl30 -0.00014 -0.00036 -0.00006
Cl31 -0.00144 -0.00143 -0.00156
Cl32 -0.00032 -0.00033 -0.00005
Cl33 0.00104 0.00115 0.00014
Cl34 -0.00022 0.00185 -0.00064
Cl35 -0.00110 0.00027 -0.00119
Cl36 -0.00105 0.00025 0.00077
Rb1 0.00001 -0.00066 0.00013
Rb2 0.00046 0.00087 -0.00086
Rb3 -0.00059 0.00212 0.00053
Rb4 0.00098 0.00261 0.00058
Tl1 0.00038 -0.00084 -0.00033
Tl2 -0.00012 -0.00083 0.00035
Tl3 -0.00031 0.00117 -0.00098
Tl4 -0.00120 -0.01228 0.00343
V1 -0.00042 -0.00037 -0.00105
V2 -0.00029 -0.00024 -0.00054
V3 0.00001 0.00059 -0.00042
V4 -0.00006 0.00052 -0.00011
V5 -0.00191 0.00344 -0.00369
V6 -0.00121 0.00054 0.00351
V7 -0.00060 0.00055 -0.00183
V8 -0.00249 -0.00129 0.00134
V9 0.00115 0.00189 0.00136
V10 0.00360 -0.00119 0.00005
V11 0.00220 0.00436 0.00193
V12 0.00020 -0.00251 -0.00259
K1 -0.00069 0.00039 -0.00141
K2 0.00104 -0.00074 0.00076
K3 -0.00004 0.00062 0.00152
K4 0.00031 0.00066 -0.00052

Tl4 moved by -0.00473 -0.01423 0.00001; energy -139168.397905
Cl1 0.00030 0.00005 0.00015
Cl2 -0.00003 -0.00016 0.00003
Cl3 0.00029 0.00012 0.00047
Cl4 0.00032 0.00060 -0.00010
Cl5 0.00014 0.00050 -0.00011
Cl6 -0.00017 -0.00016 -0.00026
Cl7 0.00052 -0.00041 0.00099
Cl8 0.00009 -0.00051 -0.00026
Cl9 -0.00005 -0.00045 0.00033
Cl10 0.00033 -0.00025 0.00103
Cl11 -0.00055 -0.00097 -0.00124
Cl12 0.00026 0.00057 0.00034
Cl13 -0.00100 0.00028 -0.00075
Cl14 -0.00095 -0.00020 0.00000
Cl15 -0.00060 0.00069 0.00063
Cl16 -0.00048 -0.00031 -0.00083
Cl17 -0.00010 0.00212 -0.00086
Cl18 0.00033 0.00087 0.00057
Cl19 -0.00010 -0.00124 0.00012
Cl20 0.00039 -0.00032 -0.00129
Cl21 0.00031 0.00043 0.00186
Cl22 -0.00024 -0.00158 0.00071
Cl23 -0.00002 -0.00030 0.00128
Cl24 -0.00116 -0.00176 0.00123
Cl25 -0.00001 0.00160 0.00037
Cl26 -0.00006 0.00033 0.00034
Cl27 0.00083 -0.00234 -0.00124
Cl28 0.00091 0.00110 -0.00057
Cl29 0.00009 0.00160 -0.00050
Cl30 0.00009 0.00043 -0.00053
Cl31 0.00128 0.00088 0.00086
Cl32 -0.00005 0.00026 0.00059
Cl33 -0.00085 -0.00127 -0.00113
Cl34 -0.00007 -0.00215 -0.00029
Cl35 0.00126 -0.00034 -0.00017
Cl36 0.00019 -0.00054 -0.00060
Rb1 -0.00063 0.00050 -0.00084
Rb2 -0.00034 -0.00095 0.00108
Rb3 0.00093 -0.00247 0.00061
Rb4 -0.00142 -0.00257 -0.00076
Tl1 -0.00002 0.00165 -0.00001
Tl2 -0.00050 0.00062 -0.00139
Tl3 -0.00021 -0.00061 -0.00045
Tl4 0.00077 0.01238 -0.00275
V1 -0.00020 -0.00030 -0.00012
V2 -0.00004 -0.00022 -0.00095
V3 0.00009 -0.00062 -0.00029
V4 -0.00034 -0.00083 -0.00170
V5 0.00276 -0.00267 0.00467
V6 0.00090 -0.00036 -0.00347
V7 0.00035 -0.00009 0.00044
V8 0.00229 0.00066 0.00035
V9 -0.00039 -0.00186 0.00006
V10 -0.00323 0.00166 0.00129
V11 -0.00203 -0.00422 -0.00007
V12 -0.00007 0.00256 0.00270
K1 0.00030 0.00000 0.00068
K2 -0.00062 0.00143 0.00023
K3 0.00035 0.00037 -0.00156
K4 -0.00018 -0.00128 0.00108

Tl4 moved by 0.00333 0.00541 0.01359; energy -139168.397881
Cl1 0.00035 0.00030 -0.00020
Cl2 -0.00032 0.00011 -0.00054
Cl3 -0.00036 -0.00021 -0.00093
Cl4 0.00033 0.00032 -0.00043
Cl5 -0.00002 0.00070 -0.00039
Cl6 0.00049 0.00090 -0.00079
Cl7 0.00043 -0.00021 -0.00002
Cl8 -0.00025 0.00016 -0.00028
Cl9 0.00073 -0.00041 -0.00071
Cl10 -0.00020 -0.00070 -0.00092
Cl11 0.00206 0.00126 0.00151
Cl12 -0.00008 -0.00016 -0.00088
Cl13 -0.00043 0.00074 0.00031
Cl14 0.00036 0.00081 0.00115
Cl15 0.00062 -0.00050 -0.00016
Cl16 0.00015 0.00042 -0.00011
Cl17 -0.00005 0.00028 0.00034
Cl18 -0.00003 -0.00076 -0.00031
Cl19 0.00281 -0.00021 0.00357
Cl20 -0.00040 0.00023 0.00202
Cl21 -0.00019 -0.00168 -0.00184
Cl22 0.00092 -0.00088 0.00024
Cl23 0.00019 -0.00078 -0.00050
Cl24 0.00058 0.00098 0.00066
Cl25 -0.00032 -0.00019 -0.00019
Cl26 0.00015 -0.00060 -0.00042
Cl27 0.00023 0.00094 0.00094
Cl28 -0.00019 -0.00028 -0.00013
Cl29 -0.00015 0.00013 -0.00014
Cl30 0.00037 0.00053 0.00068
Cl31 -0.00091 -0.00218 -0.00006
Cl32 -0.00025 -0.00028 -0.00071
Cl33 0.00132 0.00107 0.00208
Cl34 0.00044 0.00059 0.00075
Cl35 -0.00118 -0.00025 0.00111
Cl36 0.00005 0.00041 -0.00019
Rb1 0.00002 0.00044 0.00072
Rb2 0.00013 -0.00038 0.00042
Rb3 -0.00013 0.00051 0.00000
Rb4 0.00035 0.00097 -0.00087
Tl1 -0.00027 -0.00001 0.00260
Tl2 -0.00034 0.00052 0.00080
Tl3 -0.00065 0.00013 0.00032
Tl4 -0.00455 -0.00045 -0.01571
V1 0.00006 -0.00051 0.00039
V2 -0.00019 -0.00003 0.00417
V3 0.00013 0.00017 0.00048
V4 0.00019 0.00135 0.00131
V5 -0.00042 -0.00307 -0.00161
V6 -0.00102 0.00289 0.00156
V7 0.00102 -0.00181 0.00195
V8 -0.00158 -0.00054 -0.00265
V9 0.00070 0.00130 0.00084
V10 0.00092 -0.00153 -0.00117
V11 0.00083 0.00125 -0.00132
V12 -0.00345 -0.00193 0.00274
K1 0.00037 -0.00143 0.00016
K2 0.00083 0.00019 -0.00142
K3 -0.00016 0.00213 0.00101
K4 -0.00008 -0.00083 0.00077

Tl4 moved by -0.00333 -0.00541 -0.01359; energy -139168.397871
Cl1 0.00037 -0.00028 0.00097
Cl2 0.00037 0.00015 0.00123
Cl3 0.00086 0.00019 0.00179
Cl4 0.00035 0.00030 0.00047
Cl5 0.00039 -0.00035 0.00103
Cl6 -0.00030 -0.00099 0.00156
Cl7 0.00045 -0.00016 0.00159
Cl8 0.00038 -0.00030 0.00091
Cl9 -0.00077 0.00031 0.00190
Cl10 0.00068 0.00065 0.00214
Cl11 -0.00191 -0.00099 -0.00178
Cl12 0.00027 0.00071 0.00155
Cl13 -0.00015 -0.00117 -0.00038
Cl14 -0.00059 -0.00142 -0.00179
Cl15 -0.00042 0.00080 -0.00020
Cl16 -0.00060 -0.00128 0.00080
Cl17 -0.00036 0.00011 -0.00103
Cl18 0.00031 0.00062 0.00054
Cl19 -0.00292 -0.00091 -0.00317
Cl20 0.00024 -0.00062 -0.00318
Cl21 0.00024 0.00184 0.00229
Cl22 -0.00085 0.00103 -0.00058
Cl23 0.00000 0.00029 0.00169
Cl24 -0.00042 -0.00081 -0.00148
Cl25 -0.00028 0.00054 -0.00054
Cl26 0.00005 0.00047 0.00012
Cl27 -0.00082 -0.00120 -0.00177
Cl28 0.00025 0.00027 -0.00141
Cl29 0.00016 0.00030 -0.00025
Cl30 -0.00041 -0.00047 -0.00127
Cl31 0.00074 0.00164 -0.00067
Cl32 -0.00012 0.00021 0.00124
Cl33 -0.00120 -0.00120 -0.00309
Cl34 -0.00072 -0.00091 -0.00171
Cl35 0.00134 0.00016 -0.00246
Cl36 -0.00090 -0.00072 0.00035
Rb1 -0.00065 -0.00061 -0.00143
Rb2 0.00000 0.00031 -0.00022
Rb3 0.00046 -0.00086 0.00113
Rb4 -0.00081 -0.00095 0.00066
Tl1 0.00062 0.00080 -0.00290
Tl2 -0.00027 -0.00073 -0.00184
Tl3 0.00013 0.00043 -0.00176
Tl4 0.00408 0.00063 0.01663
V1 -0.00067 -0.00016 -0.00156
V2 -0.00012 -0.00042 -0.00574
V3 -0.00002 -0.00020 -0.00118
V4 -0.00060 -0.00165 -0.00313
V5 0.00120 0.00386 0.00250
V6 0.00070 -0.00266 -0.00157
V7 -0.00125 0.00225 -0.00332
V8 0.00142 -0.00006 0.00432
V9 0.00006 -0.00128 0.00058
V10 -0.00061 0.00205 0.00251
V11 -0.00062 -0.00105 0.00321
V12 0.00366 0.00207 -0.00263
K1 -0.00076 0.00185 -0.00088
K2 -0.00039 0.00048 0.00241
K3 0.00048 -0.00117 -0.00103
K4 0.00021 0.00020 -0.00020

V1 moved by 0.01500 -0.00002 -0.00004; energy -139168.396878
Cl1 0.04680 -0.01856 0.00545
Cl2 0.03832 -0.01397 0.00228
Cl3 0.00079 0.00021 0.00072
Cl4 0.01178 0.00122 -0.00686
Cl5 0.01398 0.01373 0.00138
Cl6 -0.00069 0.00102 0.00027
Cl7 0.01636 0.01563 0.00407
Cl8 0.01000 0.00057 -0.00587
Cl9 0.00021 -0.00080 0.00061
Cl10 0.00029 0.00093 0.00073
Cl11 0.00019 0.00030 -0.00001
Cl12 -0.00023 0.00037 0.00044
Cl13 -0.00036 -0.00092 -0.00131
Cl14 -0.00021 -0.00040 -0.00047
Cl15 0.00026 0.00007 -0.00057
Cl16 -0.00253 -0.00116 0.00045
Cl17 -0.00045 0.00010 -0.00048
Cl18 0.00024 -0.00011 0.00007
Cl19 -0.00088 -0.00007 -0.00135
Cl20 -0.00014 -0.00023 -0.00093
Cl21 -0.00021 -0.00005 0.00034
Cl22 0.00010 0.00019 -0.00043
Cl23 -0.00012 -0.00056 0.00085
Cl24 0.00017 0.00013 -0.00062
Cl25 -0.00037 0.00013 -0.00047
Cl26 0.00005 -0.00080 -0.00142
Cl27 -0.00049 -0.00012 -0.00049
Cl28 -0.00004 -0.00009 -0.00111
Cl29 -0.00051 0.00022 -0.00182
Cl30 -0.00003 0.00002 -0.00037
Cl31 -0.00030 -0.00041 -0.00050
Cl32 -0.00250 -0.00082 0.00053
Cl33 0.00011 -0.00008 -0.00061
Cl34 -0.00021 -0.00028 -0.00057
Cl35 0.00012 -0.00006 -0.00070
Cl36 -0.00064 -0.00053 0.00049
Rb1 0.00011 0.00038 -0.00037
Rb2 -0.00052 -0.00213 -0.00180
Rb3 -0.00007 -0.00016 0.00090
Rb4 -0.00013 -0.00004 0.00010
Tl1 0.00716 0.00165 -0.00150
Tl2 -0.00296 -0.00137 -0.00019
Tl3 0.00119 0.00200 -0.00058
Tl4 -0.00003 -0.00014 0.00078
V1 -0.14868 -0.00716 -0.01825
V2 -0.00105 -0.00100 -0.00113
V3 0.00559 0.00599 0.01349
V4 0.00019 -0.00030 -0.00081
V5 0.00122 0.00072 0.00095
V6 -0.00016 0.00023 -0.00008
V7 0.00540 0.00557 0.01318
V8 -0.00019 -0.00019 0.00109
V9 0.00135 0.00051 0.00117
V10 0.00029 0.00030 0.00054
V11 0.00037 0.00010 0.00119
V12 0.00049 0.00007 0.00065
K1 -0.00131 -0.00107 0.00094
K2 0.00015 0.00032 0.00061
K3 -0.00085 -0.00014 -0.00043
K4 0.00354 0.00104 -0.00218

V1 moved by -0.01500 0.00002 0.00004; energy -139168.396888
Cl1 -0.04260 0.01703 -0.00399
Cl2 -0.04164 0.01568 -0.00226
Cl3 -0.00030 -0.00022 0.00013
Cl4 -0.01102 -0.00060 0.00663
Cl5 -0.01374 -0.01389 -0.00084
Cl6 0.00089 -0.00109 0.00050
Cl7 -0.01537 -0.01547 -0.00239
Cl8 -0.00995 -0.00071 0.00675
Cl9 -0.00024 0.00069 0.00057
Cl10 0.00019 -0.00100 0.00050
Cl11 0.00003 0.00000 0.00011
Cl12 0.00042 0.00017 0.00022
Cl13 -0.00022 0.00049 0.00124
Cl14 -0.00003 -0.00018 -0.00018
Cl15 -0.00006 0.00023 0.00021
Cl16 0.00208 0.00030 0.00023
Cl17 0.00004 0.00030 -0.00021
Cl18 0.00004 -0.00002 0.00015
Cl19 0.00061 -0.00091 0.00152
Cl20 -0.00003 -0.00010 -0.00023
Cl21 0.00026 0.00022 0.00011
Cl22 0.00001 -0.00006 0.00002
Cl23 0.00031 0.00007 0.00034
Cl24 0.00004 -0.00003 -0.00023
Cl25 -0.00022 0.00021 -0.00027
Cl26 0.00014 0.00066 0.00111
Cl27 -0.00011 -0.00013 -0.00031
Cl28 0.00010 0.00007 -0.00042
Cl29 0.00051 0.00021 0.00143
Cl30 -0.00001 0.00004 -0.00021
Cl31 0.00013 -0.00014 -0.00021
Cl32 0.00213 0.00075 0.00000
Cl33 0.00012 -0.00008 -0.00038
Cl34 -0.00010 -0.00002 -0.00033
Cl35 0.00004 -0.00003 -0.00066
Cl36 -0.00021 0.00023 -0.00032
Rb1 -0.00073 -0.00055 -0.00035
Rb2 0.00065 0.00204 0.00199
Rb3 0.00040 -0.00019 0.00023
Rb4 -0.00032 0.00006 -0.00029
Tl1 -0.00676 -0.00085 0.00118
Tl2 0.00234 0.00116 -0.00085
Tl3 -0.00170 -0.00143 -0.00084
Tl4 -0.00042 0.00022 -0.00006
V1 0.14796 0.00666 0.01706
V2 0.00073 0.00055 -0.00040
V3 -0.00537 -0.00595 -0.01404
V4 -0.00060 -0.00002 -0.00101
V5 -0.00042 0.00005 -0.00003
V6 -0.00014 -0.00003 0.00009
V7 -0.00576 -0.00521 -0.01472
V8 0.00000 -0.00039 0.00059
V9 -0.00059 -0.00047 0.00026
V10 0.00003 0.00023 0.00079
V11 -0.00018 0.00009 0.00068
V12 -0.00034 0.00003 -0.00055
K1 0.00091 0.00147 -0.00166
K2 0.00030 0.00035 0.00038
K3 0.00117 0.00113 0.00041
K4 -0.00345 -0.00169 0.00277

V1 moved by 0.00473 0.01423 -0.00001; energy -139168.396924
Cl1 -0.00127 0.01183 0.00073
Cl2 -0.00186 0.01061 0.00043
Cl3 0.00103 -0.00149 0.00036
Cl4 0.00496 0.00997 -0.00448
Cl5 0.01641 0.04266 0.00217
Cl6 -0.00038 -0.00049 0.00057
Cl7 0.02193 0.05236 0.00661
Cl8 0.00395 0.00857 -0.00414
Cl9 0.00031 -0.00182 0.00063
Cl10 0.00071 -0.00082 0.00086
Cl11 0.00017 -0.00022 0.00015
Cl12 -0.00045 -0.00085 0.00027
Cl13 -0.00053 -0.00018 -0.00155
Cl14 -0.00041 -0.00007 -0.00058
Cl15 -0.00010 -0.00091 -0.00048
Cl16 -0.00149 0.00034 -0.00031
Cl17 -0.00032 0.00010 -0.00074
Cl18 0.00013 -0.00101 -0.00002
Cl19 -0.00080 0.00056 -0.00055
Cl20 -0.00013 -0.00013 -0.00114
Cl21 0.00057 -0.00045 0.00048
Cl22 0.00013 -0.00003 0.00047
Cl23 -0.00051 -0.00158 0.00128
Cl24 0.00008 -0.00001 -0.00032
Cl25 -0.00061 0.00036 -0.00056
Cl26 -0.00021 0.00001 -0.00166
Cl27 -0.00043 -0.00018 -0.00017
Cl28 -0.00001 0.00001 -0.00125
Cl29 -0.00040 0.00115 -0.00085
Cl30 0.00004 0.00024 -0.00033
Cl31 -0.00024 -0.00035 -0.00070
Cl32 -0.00137 0.00048 -0.00027
Cl33 0.00016 -0.00014 -0.00026
Cl34 -0.00019 -0.00051 -0.00032
Cl35 0.00009 0.00003 0.00021
Cl36 -0.00100 -0.00105 0.00128
Rb1 0.00035 0.00131 0.00005
Rb2 -0.00201 0.00083 0.00208
Rb3 0.00001 -0.00010 0.00091
Rb4 -0.00022 0.00019 -0.00007
Tl1 0.00312 -0.00081 -0.00187
Tl2 -0.00287 0.00335 -0.00508
Tl3 0.00226 0.00494 0.00063
Tl4 -0.00009 -0.00008 0.00031
V1 -0.05392 -0.13212 -0.01267
V2 -0.00106 0.00103 -0.00097
V3 0.00673 -0.00491 0.00922
V4 0.00016 0.00138 -0.00077
V5 0.00106 0.00007 0.00152
V6 -0.00016 0.00093 -0.00051
V7 0.00652 -0.00487 0.00919
V8 -0.00013 0.00003 0.00051
V9 0.00114 -0.00016 0.00173
V10 0.00024 0.00035 -0.00044
V11 0.00031 -0.00006 0.00143
V12 0.00058 0.00106 0.00009
K1 -0.00120 0.00047 -0.00186
K2 0.00012 0.00031 0.00062
K3 -0.00115 0.00122 0.00208
K4 0.00225 -0.00137 -0.00191

V1 moved by -0.00473 -0.01423 0.00001; energy -139168.396938
Cl1 0.00174 -0.01166 -0.00001
Cl2 0.00213 -0.01051 0.00031
Cl3 -0.00054 0.00149 0.00050
Cl4 -0.00424 -0.00929 0.00425
Cl5 -0.01798 -0.04615 -0.00224
Cl6 0.00058 0.00041 0.00020
Cl7 -0.01902 -0.04858 -0.00426
Cl8 -0.00385 -0.00878 0.00503
Cl9 -0.00034 0.00172 0.00055
Cl10 -0.00022 0.00076 0.00036
Cl11 0.00005 0.00052 -0.00004
Cl12 0.00064 0.00140 0.00040
Cl13 -0.00004 -0.00025 0.00148
Cl14 0.00018 -0.00051 -0.00007
Cl15 0.00030 0.00121 0.00011
Cl16 0.00104 -0.00119 0.00100
Cl17 -0.00009 0.00029 0.00006
Cl18 0.00015 0.00088 0.00024
Cl19 0.00051 -0.00154 0.00072
Cl20 -0.00004 -0.00020 -0.00002
Cl21 -0.00052 0.00062 -0.00002
Cl22 -0.00002 0.00015 -0.00088
Cl23 0.00070 0.00109 -0.00009
Cl24 0.00012 0.00012 -0.00053
Cl25 0.00001 -0.00002 -0.00017
Cl26 0.00040 -0.00015 0.00136
Cl27 -0.00017 -0.00008 -0.00063
Cl28 0.00008 -0.00002 -0.00027
Cl29 0.00041 -0.00072 0.00047
Cl30 -0.00009 -0.00018 -0.00025
Cl31 0.00007 -0.00020 -0.00002
Cl32 0.00099 -0.00055 0.00080
Cl33 0.00007 -0.00002 -0.00073
Cl34 -0.00011 0.00021 -0.00059
Cl35 0.00007 -0.00012 -0.00156
Cl36 0.00016 0.00075 -0.00111
Rb1 -0.00098 -0.00148 -0.00076
Rb2 0.00216 -0.00091 -0.00189
Rb3 0.00033 -0.00025 0.00022
Rb4 -0.00024 -0.00017 -0.00013
Tl1 -0.00274 0.00160 0.00155
Tl2 0.00224 -0.00352 0.00402
Tl3 -0.00277 -0.00437 -0.00205
Tl4 -0.00036 0.00016 0.00040
V1 0.05327 0.13121 0.01147
V2 0.00074 -0.00148 -0.00055
V3 -0.00658 0.00488 -0.00987
V4 -0.00057 -0.00170 -0.00105
V5 -0.00026 0.00071 -0.00059
V6 -0.00014 -0.00073 0.00052
V7 -0.00681 0.00532 -0.01063
V8 -0.00006 -0.00062 0.00117
V9 -0.00038 0.00019 -0.00030
V10 0.00008 0.00018 0.00178
V11 -0.00011 0.00025 0.00044
V12 -0.00043 -0.00095 0.00001
K1 0.00082 -0.00007 0.00114
K2 0.00033 0.00036 0.00038
K3 0.00146 -0.00023 -0.00209
K4 -0.00215 0.00074 0.00248

V1 moved by 0.00333 0.00541 0.01359; energy -139168.396783
Cl1 0.00775 0.00162 0.01093
Cl2 0.00652 0.00169 0.00914
Cl3 0.00070 -0.00051 0.00092
Cl4 -0.00324 0.00135 0.04648
Cl5 0.00917 0.02038 0.00962
Cl6 -0.00023 0.00021 0.00077
Cl7 0.01226 0.02388 0.01329
Cl8 -0.00362 0.00148 0.03913
Cl9 0.00019 -0.00098 0.00090
Cl10 0.00040 -0.00024 0.00136
Cl11 0.00016 0.00004 0.00001
Cl12 -0.00035 0.00011 0.00067
Cl13 -0.00124 -0.00174 -0.00168
Cl14 0.00062 -0.00088 -0.00159
Cl15 0.00016 -0.00004 -0.00088
Cl16 -0.00243 -0.00071 0.00066
Cl17 -0.00046 -0.00029 -0.00116
Cl18 0.00013 -0.00066 0.00007
Cl19 -0.00197 0.00045 -0.00132
Cl20 -0.00006 -0.00057 -0.00195
Cl21 0.00002 0.00010 0.00038
Cl22 0.00056 0.00108 -0.00050
Cl23 -0.00048 -0.00103 0.00140
Cl24 0.00015 0.00039 -0.00100
Cl25 0.00042 -0.00065 -0.00182
Cl26 -0.00090 -0.00148 -0.00175
Cl27 -0.00034 0.00031 -0.00059
Cl28 0.00006 -0.00044 -0.00204
Cl29 -0.00156 0.00077 -0.00147
Cl30 0.00015 0.00144 -0.00167
Cl31 -0.00031 -0.00081 -0.00106
Cl32 -0.00241 -0.00053 0.00118
Cl33 -0.00001 0.00024 -0.00093
Cl34 -0.00019 -0.00023 -0.00081
Cl35 0.00016 0.00060 -0.00125
Cl36 -0.00035 -0.00005 0.00085
Rb1 0.00014 0.00088 -0.00043
Rb2 -0.00231 0.00259 0.00052
Rb3 0.00037 0.00027 0.00284
Rb4 -0.00028 -0.00013 0.00069
Tl1 0.00187 -0.00045 -0.00259
Tl2 -0.00101 -0.00297 -0.00277
Tl3 0.00111 0.00302 -0.00041
Tl4 -0.00016 -0.00047 0.00154
V1 -0.05209 -0.05723 -0.14209
V2 -0.00086 0.00004 -0.00147
V3 0.01645 0.00420 0.00938
V4 0.00023 0.00041 -0.00135
V5 0.00120 0.00107 0.00189
V6 -0.00025 -0.00010 -0.00021
V7 0.01575 0.00402 0.00933
V8 0.00023 -0.00111 0.00227
V9 0.00122 0.00100 0.00204
V10 0.00009 -0.00060 0.00089
V11 0.00036 0.00133 0.00302
V12 0.00016 0.00021 0.00013
K1 0.00034 -0.00237 -0.00044
K2 0.00041 0.00061 0.00343
K3 -0.00125 0.00338 0.00111
K4 -0.00118 -0.00193 -0.00160

V1 moved by -0.00333 -0.00541 -0.01359; energy -139168.396805
Cl1 -0.00721 -0.00155 -0.01023
Cl2 -0.00632 -0.00147 -0.00838
Cl3 -0.00021 0.00050 -0.00007
Cl4 0.00358 -0.00095 -0.04308
Cl5 -0.00927 -0.02097 -0.00900
Cl6 0.00043 -0.00028 0.00000
Cl7 -0.01089 -0.02323 -0.01170
Cl8 0.00405 -0.00140 -0.04167
Cl9 -0.00022 0.00088 0.00028
Cl10 0.00009 0.00018 -0.00014
Cl11 0.00007 0.00026 0.00010
Cl12 0.00054 0.00043 -0.00001
Cl13 0.00067 0.00131 0.00162
Cl14 -0.00085 0.00030 0.00093
Cl15 0.00004 0.00034 0.00052
Cl16 0.00198 -0.00015 0.00002
Cl17 0.00005 0.00068 0.00048
Cl18 0.00014 0.00053 0.00015
Cl19 0.00170 -0.00143 0.00150
Cl20 -0.00011 0.00024 0.00080
Cl21 0.00003 0.00007 0.00008
Cl22 -0.00045 -0.00096 0.00009
Cl23 0.00066 0.00054 -0.00020
Cl24 0.00005 -0.00028 0.00015
Cl25 -0.00102 0.00098 0.00109
Cl26 0.00109 0.00134 0.00143
Cl27 -0.00026 -0.00057 -0.00021
Cl28 0.00001 0.00043 0.00050
Cl29 0.00157 -0.00034 0.00108
Cl30 -0.00019 -0.00138 0.00108
Cl31 0.00013 0.00026 0.00034
Cl32 0.00204 0.00046 -0.00066
Cl33 0.00024 -0.00040 -0.00007
Cl34 -0.00012 -0.00008 -0.00010
Cl35 0.00001 -0.00069 -0.00011
Cl36 -0.00049 -0.00025 -0.00068
Rb1 -0.00076 -0.00105 -0.00029
Rb2 0.00246 -0.00269 -0.00033
Rb3 -0.00004 -0.00062 -0.00171
Rb4 -0.00017 0.00015 -0.00088
Tl1 -0.00151 0.00124 0.00227
Tl2 0.00038 0.00277 0.00174
Tl3 -0.00162 -0.00245 -0.00101
Tl4 -0.00029 0.00055 -0.00082
V1 0.05154 0.05652 0.14077
V2 0.00054 -0.00049 -0.00006
V3 -0.01607 -0.00412 -0.00984
V4 -0.00063 -0.00072 -0.00047
V5 -0.00040 -0.00030 -0.00097
V6 -0.00005 0.00030 0.00022
V7 -0.01627 -0.00368 -0.01097
V8 -0.00042 0.00053 -0.00058
V9 -0.00046 -0.00096 -0.00061
V10 0.00023 0.00113 0.00045
V11 -0.00017 -0.00114 -0.00115
V12 -0.00002 -0.00011 -0.00003
K1 -0.00073 0.00276 -0.00029
K2 0.00003 0.00007 -0.00243
K3 0.00155 -0.00237 -0.00112
K4 0.00130 0.00130 0.00216

V2 moved by 0.01500 -0.00002 -0.00004; energy -139168.396864
Cl1 0.00091 0.00017 0.00070
Cl2 0.00029 -0.00052 0.00007
Cl3 0.04363 -0.01600 0.00420
Cl4 0.00037 0.00046 0.00011
Cl5 -0.00067 0.00073 -0.00003
Cl6 0.01385 0.01386 0.00212
Cl7 0.00049 0.00076 0.00115
Cl8 0.00010 0.00009 0.00031
Cl9 0.04524 -0.01810 0.00538
Cl10 0.01619 0.01487 0.00256
Cl11 0.01043 0.00076 -0.00635
Cl12 0.01077 0.00099 -0.00607
Cl13 -0.00054 -0.00057 0.00013
Cl14 -0.00001 -0.00027 -0.00044
Cl15 0.00012 0.00033 -0.00024
Cl16 -0.00033 -0.00090 0.00070
Cl17 -0.00015 0.00019 -0.00041
Cl18 -0.00080 0.00015 -0.00132
Cl19 -0.00015 -0.00066 -0.00001
Cl20 0.00006 -0.00015 -0.00067
Cl21 0.00009 -0.00077 -0.00097
Cl22 -0.00011 -0.00002 -0.00040
Cl23 -0.00220 -0.00098 0.00067
Cl24 0.00004 0.00000 -0.00076
Cl25 -0.00027 0.00006 -0.00043
Cl26 -0.00029 0.00024 -0.00026
Cl27 -0.00038 -0.00082 -0.00176
Cl28 0.00002 0.00002 -0.00093
Cl29 0.00010 0.00006 -0.00026
Cl30 -0.00026 -0.00010 -0.00040
Cl31 -0.00011 -0.00036 -0.00015
Cl32 -0.00058 -0.00032 0.00050
Cl33 0.00003 -0.00017 -0.00060
Cl34 -0.00070 0.00002 -0.00207
Cl35 0.00000 -0.00013 -0.00101
Cl36 -0.00296 -0.00100 0.00028
Rb1 0.00438 0.00110 -0.00156
Rb2 -0.00092 -0.00132 0.00145
Rb3 0.00023 -0.00026 0.00073
Rb4 -0.00041 0.00006 0.00019
Tl1 0.00068 0.00098 -0.00018
Tl2 -0.00168 -0.00074 -0.00081
Tl3 0.00453 0.00234 -0.00440
Tl4 -0.00047 -0.00001 0.00038
V1 -0.00120 -0.00099 -0.00087
V2 -0.15069 -0.00530 -0.01851
V3 0.00040 -0.00027 -0.00038
V4 0.00540 0.00611 0.01302
V5 0.00035 0.00048 0.00034
V6 0.00070 0.00045 0.00044
V7 0.00025 0.00043 -0.00003
V8 0.00021 -0.00033 0.00107
V9 0.00073 0.00019 0.00061
V10 0.00110 0.00072 0.00111
V11 -0.00009 0.00021 0.00100
V12 0.00554 0.00579 0.01400
K1 -0.00080 -0.00193 -0.00232
K2 0.00043 0.00024 0.00076
K3 -0.00182 -0.00060 0.00021
K4 0.00091 0.00069 0.00034

V2 moved by -0.01500 0.00002 0.00004; energy -139168.396868
Cl1 -0.00019 -0.00016 0.00007
Cl2 -0.00024 0.00079 0.00062
Cl3 -0.04669 0.01748 -0.00403
Cl4 0.00031 0.00015 -0.00006
Cl5 0.00104 -0.00039 0.00066
Cl6 -0.01353 -0.01343 -0.00124
Cl7 0.00039 -0.00111 0.00042
Cl8 0.00004 -0.00023 0.00031
Cl9 -0.04180 0.01648 -0.00349
Cl10 -0.01579 -0.01540 -0.00143
Cl11 -0.01012 -0.00046 0.00621
Cl12 -0.01066 -0.00044 0.00700
Cl13 -0.00004 0.00013 -0.00021
Cl14 -0.00023 -0.00030 -0.00022
Cl15 0.00008 -0.00003 -0.00012
Cl16 -0.00013 0.00003 -0.00002
Cl17 -0.00026 0.00020 -0.00028
Cl18 0.00108 -0.00028 0.00155
Cl19 -0.00013 -0.00032 0.00017
Cl20 -0.00023 -0.00018 -0.00048
Cl21 -0.00004 0.00095 0.00143
Cl22 0.00022 0.00015 -0.00001
Cl23 0.00239 0.00050 0.00053
Cl24 0.00016 0.00011 -0.00009
Cl25 -0.00032 0.00028 -0.00029
Cl26 0.00048 -0.00037 -0.00005
Cl27 -0.00022 0.00056 0.00096
Cl28 0.00005 -0.00003 -0.00060
Cl29 -0.00009 0.00036 -0.00012
Cl30 0.00022 0.00017 -0.00018
Cl31 -0.00006 -0.00019 -0.00057
Cl32 0.00021 0.00025 0.00003
Cl33 0.00020 0.00001 -0.00040
Cl34 0.00038 -0.00033 0.00115
Cl35 0.00016 0.00004 -0.00036
Cl36 0.00211 0.00069 -0.00011
Rb1 -0.00503 -0.00128 0.00085
Rb2 0.00105 0.00125 -0.00125
Rb3 0.00011 -0.00008 0.00040
Rb4 -0.00004 -0.00004 -0.00039
Tl1 -0.00032 -0.00018 -0.00013
Tl2 0.00104 0.00053 -0.00023
Tl3 -0.00501 -0.00176 0.00295
Tl4 0.00002 0.00009 0.00033
V1 0.00058 0.00032 -0.00029
V2 0.15047 0.00488 0.01695
V3 -0.00030 0.00024 -0.00033
V4 -0.00592 -0.00650 -0.01499
V5 0.00045 0.00030 0.00058
V6 -0.00099 -0.00025 -0.00044
V7 -0.00049 0.00001 -0.00134
V8 -0.00040 -0.00026 0.00061
V9 0.00003 -0.00016 0.00081
V10 -0.00077 -0.00019 0.00023
V11 0.00029 -0.00002 0.00087
V12 -0.00527 -0.00561 -0.01375
K1 0.00041 0.00234 0.00160
K2 0.00001 0.00043 0.00023
K3 0.00212 0.00159 -0.00023
K4 -0.00079 -0.00132 0.00022

V2 moved by 0.00473 0.01423 -0.00001; energy -139168.396943
Cl1 0.00111 -0.00163 0.00049
Cl2 0.00043 -0.00143 -0.00004
Cl3 -0.00076 0.01157 0.00100
Cl4 0.00033 -0.00032 0.00006
Cl5 -0.00025 -0.00033 0.00051
Cl6 0.01760 0.04664 0.00395
Cl7 0.00089 -0.00089 0.00104
Cl8 0.00015 -0.00069 0.00040
Cl9 -0.00186 0.01099 0.00063
Cl10 0.01911 0.04846 0.00278
Cl11 0.00404 0.00898 -0.00411
Cl12 0.00436 0.00951 -0.00329
Cl13 -0.00043 -0.00046 0.00022
Cl14 -0.00002 -0.00038 -0.00014
Cl15 -0.00001 0.00078 -0.00024
Cl16 -0.00075 -0.00136 0.00141
Cl17 -0.00011 0.00043 -0.00040
Cl18 -0.00062 0.00103 -0.00044
Cl19 -0.00016 -0.00091 0.00014
Cl20 -0.00001 -0.00010 -0.00025
Cl21 -0.00028 0.00002 -0.00118
Cl22 0.00013 0.00003 -0.00074
Cl23 -0.00130 0.00034 -0.00012
Cl24 0.00009 0.00009 -0.00090
Cl25 -0.00031 -0.00025 -0.00032
Cl26 0.00014 -0.00031 0.00000
Cl27 -0.00054 -0.00007 -0.00210
Cl28 -0.00002 -0.00009 -0.00065
Cl29 -0.00002 -0.00080 -0.00033
Cl30 -0.00016 -0.00008 -0.00067
Cl31 -0.00007 -0.00039 0.00036
Cl32 -0.00104 -0.00121 0.00089
Cl33 -0.00020 0.00008 -0.00078
Cl34 -0.00066 0.00076 -0.00127
Cl35 0.00002 -0.00001 -0.00167
Cl36 -0.00175 0.00038 -0.00062
Rb1 0.00210 -0.00100 -0.00164
Rb2 -0.00089 0.00028 -0.00137
Rb3 0.00017 -0.00008 0.00062
Rb4 -0.00033 0.00007 0.00025
Tl1 0.00093 0.00213 0.00030
Tl2 -0.00227 0.00077 0.00242
Tl3 0.00277 -0.00142 -0.00381
Tl4 -0.00046 0.00007 0.00059
V1 -0.00133 0.00096 -0.00081
V2 -0.05263 -0.12997 -0.01293
V3 0.00041 0.00137 -0.00035
V4 0.00696 -0.00494 0.00913
V5 0.00040 0.00050 -0.00039
V6 0.00052 -0.00024 0.00095
V7 0.00038 0.00138 -0.00051
V8 0.00007 -0.00053 0.00141
V9 0.00065 0.00076 0.00009
V10 0.00089 0.00004 0.00194
V11 -0.00005 0.00031 0.00061
V12 0.00681 -0.00517 0.00995
K1 -0.00232 0.00106 0.00147
K2 0.00034 0.00031 0.00054
K3 -0.00166 0.00264 -0.00307
K4 0.00148 0.00236 0.00100

V2 moved by -0.00473 -0.01423 0.00001; energy -139168.396948
Cl1 -0.00040 0.00164 0.00028
Cl2 -0.00038 0.00169 0.00073
Cl3 0.00150 -0.01175 -0.00010
Cl4 0.00035 0.00094 -0.00001
Cl5 0.00062 0.00068 0.00012
Cl6 -0.01552 -0.04292 -0.00246
Cl7 -0.00001 0.00053 0.00054
Cl8 -0.00002 0.00055 0.00023
Cl9 0.00158 -0.01094 0.00051
Cl10 -0.02058 -0.05267 -0.00221
Cl11 -0.00377 -0.00863 0.00394
Cl12 -0.00421 -0.00902 0.00423
Cl13 -0.00015 0.00002 -0.00029
Cl14 -0.00021 -0.00020 -0.00052
Cl15 0.00022 -0.00048 -0.00013
Cl16 0.00029 0.00049 -0.00072
Cl17 -0.00030 -0.00004 -0.00029
Cl18 0.00090 -0.00116 0.00066
Cl19 -0.00012 -0.00007 0.00003
Cl20 -0.00016 -0.00023 -0.00090
Cl21 0.00033 0.00015 0.00164
Cl22 -0.00002 0.00009 0.00033
Cl23 0.00149 -0.00082 0.00132
Cl24 0.00011 0.00002 0.00005
Cl25 -0.00028 0.00059 -0.00041
Cl26 0.00005 0.00018 -0.00030
Cl27 -0.00007 -0.00019 0.00130
Cl28 0.00008 0.00008 -0.00088
Cl29 0.00004 0.00122 -0.00004
Cl30 0.00012 0.00015 0.00008
Cl31 -0.00009 -0.00016 -0.00109
Cl32 0.00067 0.00114 -0.00036
Cl33 0.00042 -0.00024 -0.00021
Cl34 0.00036 -0.00106 0.00036
Cl35 0.00014 -0.00007 0.00030
Cl36 0.00089 -0.00069 0.00079
Rb1 -0.00274 0.00083 0.00093
Rb2 0.00100 -0.00035 0.00156
Rb3 0.00016 -0.00026 0.00052
Rb4 -0.00012 -0.00004 -0.00045
Tl1 -0.00057 -0.00132 -0.00062
Tl2 0.00164 -0.00099 -0.00347
Tl3 -0.00327 0.00196 0.00237
Tl4 0.00001 0.00001 0.00011
V1 0.00071 -0.00163 -0.00035
V2 0.05248 0.13007 0.01134
V3 -0.00031 -0.00140 -0.00035
V4 -0.00742 0.00463 -0.01102
V5 0.00041 0.00027 0.00131
V6 -0.00082 0.00045 -0.00095
V7 -0.00061 -0.00093 -0.00086
V8 -0.00026 -0.00006 0.00027
V9 0.00011 -0.00073 0.00133
V10 -0.00056 0.00049 -0.00060
V11 0.00025 -0.00012 0.00127
V12 -0.00661 0.00527 -0.00979
K1 0.00191 -0.00065 -0.00218
K2 0.00010 0.00036 0.00045
K3 0.00198 -0.00168 0.00307
K4 -0.00135 -0.00299 -0.00044

V2 moved by 0.00333 0.00541 0.01359; energy -139168.396793
Cl1 0.00087 -0.00064 0.00097
Cl2 0.00011 -0.00078 0.00038
Cl3 0.00830 0.00177 0.01086
Cl4 0.00032 0.00004 0.00040
Cl5 0.00003 0.00070 0.00072
Cl6 0.00915 0.02108 0.01030
Cl7 0.00083 -0.00044 0.00164
Cl8 0.00013 -0.00061 0.00032
Cl9 0.00705 0.00107 0.00989
Cl10 0.01125 0.02253 0.01155
Cl11 -0.00403 0.00110 0.04152
Cl12 -0.00168 0.00167 0.04223
Cl13 -0.00048 0.00005 -0.00025
Cl14 0.00000 0.00020 -0.00086
Cl15 0.00076 -0.00037 -0.00127
Cl16 -0.00023 -0.00044 0.00096
Cl17 -0.00002 0.00152 -0.00159
Cl18 -0.00145 0.00044 -0.00114
Cl19 -0.00064 -0.00013 -0.00094
Cl20 0.00003 0.00048 -0.00140
Cl21 -0.00080 -0.00147 -0.00125
Cl22 0.00034 -0.00049 -0.00134
Cl23 -0.00208 -0.00079 0.00095
Cl24 0.00023 -0.00057 -0.00162
Cl25 -0.00032 0.00015 -0.00063
Cl26 -0.00002 0.00020 0.00003
Cl27 -0.00116 -0.00152 -0.00219
Cl28 0.00009 0.00028 -0.00132
Cl29 0.00003 -0.00048 -0.00016
Cl30 -0.00026 -0.00053 -0.00101
Cl31 0.00031 0.00090 -0.00068
Cl32 -0.00084 -0.00072 0.00109
Cl33 0.00076 -0.00075 -0.00182
Cl34 -0.00162 0.00053 -0.00187
Cl35 0.00007 -0.00041 -0.00239
Cl36 -0.00270 -0.00062 0.00050
Rb1 0.00058 -0.00093 -0.00220
Rb2 0.00046 -0.00234 0.00016
Rb3 0.00011 -0.00027 0.00126
Rb4 0.00002 0.00056 0.00211
Tl1 0.00065 0.00156 -0.00013
Tl2 -0.00243 0.00364 0.00103
Tl3 -0.00175 -0.00196 -0.00330
Tl4 0.00005 0.00012 0.00527
V1 -0.00112 0.00000 -0.00129
V2 -0.05188 -0.05631 -0.14091
V3 0.00029 0.00053 -0.00099
V4 0.01537 0.00421 0.00882
V5 0.00035 -0.00053 0.00083
V6 0.00061 0.00105 0.00145
V7 0.00028 0.00041 -0.00024
V8 0.00005 0.00084 0.00287
V9 0.00044 -0.00028 0.00036
V10 0.00095 0.00111 0.00212
V11 0.00034 -0.00083 0.00221
V12 0.01608 0.00391 0.01013
K1 -0.00261 0.00279 -0.00026
K2 0.00029 0.00001 0.00137
K3 -0.00042 -0.00169 -0.00157
K4 0.00092 0.00142 0.00033

V2 moved by -0.00333 -0.00541 -0.01359; energy -139168.396816
Cl1 -0.00016 0.00066 -0.00020
Cl2 -0.00006 0.00104 0.00031
Cl3 -0.00765 -0.00183 -0.00993
Cl4 0.00036 0.00058 -0.00035
Cl5 0.00034 -0.00035 -0.00008
Cl6 -0.00849 -0.02022 -0.00949
Cl7 0.00005 0.00008 -0.00007
Cl8 0.00000 0.00047 0.00030
Cl9 -0.00723 -0.00113 -0.00878
Cl10 -0.01119 -0.02350 -0.01031
Cl11 0.00393 -0.00099 -0.03818
Cl12 0.00219 -0.00097 -0.04492
Cl13 -0.00009 -0.00049 0.00017
Cl14 -0.00023 -0.00077 0.00021
Cl15 -0.00055 0.00067 0.00090
Cl16 -0.00023 -0.00042 -0.00027
Cl17 -0.00039 -0.00113 0.00091
Cl18 0.00174 -0.00057 0.00137
Cl19 0.00036 -0.00085 0.00111
Cl20 -0.00020 -0.00082 0.00024
Cl21 0.00085 0.00164 0.00172
Cl22 -0.00024 0.00062 0.00093
Cl23 0.00228 0.00031 0.00024
Cl24 -0.00003 0.00068 0.00077
Cl25 -0.00027 0.00019 -0.00010
Cl26 0.00021 -0.00033 -0.00033
Cl27 0.00056 0.00126 0.00138
Cl28 -0.00002 -0.00029 -0.00021
Cl29 -0.00002 0.00090 -0.00021
Cl30 0.00022 0.00059 0.00042
Cl31 -0.00048 -0.00144 -0.00004
Cl32 0.00048 0.00065 -0.00056
Cl33 -0.00053 0.00059 0.00082
Cl34 0.00131 -0.00083 0.00095
Cl35 0.00010 0.00032 0.00103
Cl36 0.00185 0.00031 -0.00033
Rb1 -0.00121 0.00076 0.00148
Rb2 -0.00034 0.00228 0.00005
Rb3 0.00022 -0.00008 -0.00012
Rb4 -0.00047 -0.00054 -0.00230
Tl1 -0.00029 -0.00076 -0.00018
Tl2 0.00181 -0.00386 -0.00209
Tl3 0.00123 0.00252 0.00187
Tl4 -0.00050 -0.00004 -0.00458
V1 0.00050 -0.00067 0.00012
V2 0.05157 0.05591 0.13948
V3 -0.00019 -0.00056 0.00029
V4 -0.01605 -0.00463 -0.01088
V5 0.00045 0.00130 0.00009
V6 -0.00092 -0.00085 -0.00145
V7 -0.00052 0.00003 -0.00114
V8 -0.00024 -0.00143 -0.00118
V9 0.00032 0.00031 0.00106
V10 -0.00063 -0.00058 -0.00078
V11 -0.00014 0.00102 -0.00034
V12 -0.01566 -0.00370 -0.00978
K1 0.00220 -0.00236 -0.00046
K2 0.00015 0.00066 -0.00037
K3 0.00073 0.00266 0.00154
K4 -0.00079 -0.00205 0.00023

V3 moved by 0.01500 -0.00002 -0.00004; energy -139168.396888
Cl1 0.01049 -0.00490 -0.00364
Cl2 -0.00242 0.00082 -0.00015
Cl3 0.00033 -0.00021 0.00045
Cl4 0.03935 0.01236 -0.00815
Cl5 -0.00046 -0.00116 -0.00084
Cl6 0.00002 0.00022 0.00055
Cl7 0.01403 -0.00922 0.01042
Cl8 0.00000 -0.00033 -0.00121
Cl9 -0.00020 0.00046 0.00070
Cl10 -0.00055 -0.00087 0.00115
Cl11 -0.00008 0.00014 0.00011
Cl12 -0.00012 0.00032 0.00047
Cl13 -0.00037 -0.00035 -0.00036
Cl14 -0.00019 -0.00040 -0.00058
Cl15 0.00032 0.00017 -0.00028
Cl16 -0.00039 -0.00034 0.00018
Cl17 -0.00042 0.00023 -0.00055
Cl18 0.00021 -0.00005 -0.00003
Cl19 -0.00056 -0.00036 -0.00005
Cl20 -0.00017 -0.00019 -0.00063
Cl21 -0.00047 0.00007 0.00020
Cl22 0.00059 -0.00015 0.00004
Cl23 0.00072 -0.00019 0.00068
Cl24 0.00054 0.00051 -0.00118
Cl25 -0.00276 0.00088 -0.00075
Cl26 0.01155 -0.00534 -0.00424
Cl27 -0.00080 0.00023 -0.00036
Cl28 -0.00001 -0.00037 -0.00218
Cl29 0.01620 -0.00989 0.01239
Cl30 -0.00004 -0.00069 0.00057
Cl31 -0.00060 -0.00142 -0.00145
Cl32 0.04659 0.01496 -0.00734
Cl33 0.00029 -0.00032 -0.00050
Cl34 -0.00026 -0.00020 -0.00044
Cl35 0.00005 -0.00012 -0.00092
Cl36 -0.00076 -0.00066 0.00025
Rb1 -0.00138 0.00174 -0.00031
Rb2 -0.00008 0.00010 0.00028
Rb3 -0.00091 -0.00003 -0.00035
Rb4 0.00028 -0.00028 0.00024
Tl1 -0.00066 0.00088 -0.00417
Tl2 0.00113 -0.00112 0.00092
Tl3 -0.00003 0.00055 -0.00052
Tl4 -0.00009 -0.00004 0.00044
V1 0.00511 0.00482 0.01385
V2 0.00019 0.00004 -0.00069
V3 -0.14765 -0.00484 -0.01842
V4 -0.00041 0.00010 -0.00120
V5 0.00071 0.00044 0.00061
V6 -0.00026 0.00014 0.00040
V7 0.00083 0.00017 0.00007
V8 -0.00090 -0.00003 0.00060
V9 0.00596 0.00550 0.01488
V10 0.00060 0.00069 0.00064
V11 0.00103 0.00001 0.00155
V12 0.00050 -0.00025 -0.00031
K1 -0.00224 0.00133 -0.00096
K2 0.00000 0.00052 0.00074
K3 0.00359 -0.00229 -0.00092
K4 0.00496 -0.00181 0.00029

V3 moved by -0.01500 0.00002 0.00004; energy -139168.396888
Cl1 -0.00986 0.00512 0.00461
Cl2 0.00247 -0.00056 0.00085
Cl3 0.00015 0.00019 0.00041
Cl4 -0.04204 -0.01319 0.00868
Cl5 0.00083 0.00152 0.00149
Cl6 0.00019 -0.00028 0.00021
Cl7 -0.01326 0.00914 -0.00925
Cl8 0.00014 0.00019 0.00185
Cl9 0.00018 -0.00057 0.00048
Cl10 0.00103 0.00081 0.00008
Cl11 0.00030 0.00016 0.00000
Cl12 0.00032 0.00023 0.00020
Cl13 -0.00021 -0.00008 0.00029
Cl14 -0.00004 -0.00017 -0.00007
Cl15 -0.00012 0.00013 -0.00009
Cl16 -0.00007 -0.00051 0.00051
Cl17 0.00001 0.00016 -0.00014
Cl18 0.00006 -0.00008 0.00025
Cl19 0.00028 -0.00061 0.00022
Cl20 0.00000 -0.00015 -0.00053
Cl21 0.00051 0.00010 0.00026
Cl22 -0.00048 0.00028 -0.00045
Cl23 -0.00054 -0.00031 0.00052
Cl24 -0.00034 -0.00040 0.00033
Cl25 0.00216 -0.00054 0.00002
Cl26 -0.01128 0.00500 0.00372
Cl27 0.00020 -0.00049 -0.00044
Cl28 0.00007 0.00036 0.00064
Cl29 -0.01610 0.01002 -0.01236
Cl30 0.00000 0.00076 -0.00116
Cl31 0.00042 0.00086 0.00073
Cl32 -0.04339 -0.01352 0.00733
Cl33 -0.00006 0.00016 -0.00049
Cl34 -0.00005 -0.00010 -0.00047
Cl35 0.00011 0.00003 -0.00045
Cl36 -0.00008 0.00036 -0.00007
Rb1 0.00076 -0.00190 -0.00040
Rb2 0.00020 -0.00017 -0.00006
Rb3 0.00125 -0.00031 0.00149
Rb4 -0.00074 0.00030 -0.00045
Tl1 0.00102 -0.00007 0.00384
Tl2 -0.00175 0.00090 -0.00194
Tl3 -0.00049 0.00001 -0.00091
Tl4 -0.00035 0.00012 0.00028
V1 -0.00585 -0.00554 -0.01518
V2 -0.00051 -0.00049 -0.00084
V3 0.14756 0.00473 0.01776
V4 0.00001 -0.00041 -0.00062
V5 0.00009 0.00033 0.00032
V6 -0.00003 0.00006 -0.00039
V7 -0.00107 0.00027 -0.00145
V8 0.00071 -0.00055 0.00109
V9 -0.00508 -0.00542 -0.01330
V10 -0.00028 -0.00017 0.00070
V11 -0.00083 0.00018 0.00033
V12 -0.00035 0.00036 0.00042
K1 0.00185 -0.00094 0.00022
K2 0.00044 0.00016 0.00025
K3 -0.00331 0.00331 0.00090
K4 -0.00480 0.00117 0.00028

V3 moved by 0.00473 0.01423 -0.00001; energy -139168.396934
Cl1 -0.00101 0.02778 0.01752
Cl2 -0.00158 0.00164 0.00016
Cl3 0.00023 -0.00103 0.00024
Cl4 0.02431 0.01738 -0.00569
Cl5 -0.00086 -0.00047 -0.00070
Cl6 0.00046 -0.00153 0.00038
Cl7 -0.00416 0.02086 -0.01217
Cl8 -0.00036 0.00085 -0.00092
Cl9 0.00050 -0.00115 0.00079
Cl10 0.00009 -0.00085 0.00108
Cl11 0.00012 -0.00053 0.00013
Cl12 0.00002 -0.00026 0.00035
Cl13 -0.00029 -0.00029 -0.00060
Cl14 -0.00008 -0.00033 -0.00084
Cl15 0.00004 -0.00003 0.00005
Cl16 0.00040 -0.00015 -0.00057
Cl17 -0.00028 0.00036 -0.00071
Cl18 0.00008 -0.00039 0.00015
Cl19 -0.00042 -0.00027 -0.00018
Cl20 0.00063 -0.00025 -0.00162
Cl21 0.00033 -0.00001 0.00042
Cl22 0.00020 -0.00015 0.00026
Cl23 -0.00003 -0.00058 0.00137
Cl24 0.00000 -0.00025 0.00011
Cl25 -0.00174 0.00187 -0.00030
Cl26 -0.00159 0.03018 0.01978
Cl27 -0.00011 -0.00088 -0.00026
Cl28 -0.00040 0.00088 -0.00185
Cl29 -0.00404 0.02385 -0.01402
Cl30 -0.00034 -0.00065 0.00050
Cl31 -0.00101 -0.00053 -0.00133
Cl32 0.02803 0.01889 -0.00494
Cl33 0.00012 -0.00060 -0.00036
Cl34 0.00001 -0.00136 -0.00037
Cl35 0.00000 -0.00027 -0.00015
Cl36 -0.00076 -0.00101 0.00028
Rb1 0.00056 0.00331 -0.00070
Rb2 0.00023 0.00111 0.00161
Rb3 0.00001 -0.00205 0.00001
Rb4 -0.00042 -0.00007 -0.00069
Tl1 0.00028 -0.00206 -0.00248
Tl2 -0.00114 0.00039 -0.00218
Tl3 -0.00018 0.00131 -0.00047
Tl4 -0.00033 0.00067 0.00035
V1 0.00707 -0.00549 0.00963
V2 -0.00029 0.00132 -0.00069
V3 -0.05121 -0.13205 -0.01325
V4 -0.00010 0.00068 -0.00117
V5 0.00050 0.00024 0.00175
V6 -0.00013 0.00029 -0.00080
V7 0.00027 -0.00047 0.00015
V8 -0.00016 0.00026 0.00017
V9 0.00773 -0.00540 0.01051
V10 0.00036 0.00152 0.00036
V11 0.00038 -0.00066 0.00166
V12 -0.00010 0.00155 -0.00029
K1 0.00032 0.00510 -0.00168
K2 0.00043 0.00094 0.00151
K3 -0.00130 -0.00013 0.00011
K4 0.00070 -0.00108 0.00058

V3 moved by -0.00473 -0.01423 0.00001; energy -139168.396934
Cl1 0.00191 -0.02885 -0.01810
Cl2 0.00164 -0.00137 0.00054
Cl3 0.00026 0.00101 0.00062
Cl4 -0.02516 -0.01718 0.00594
Cl5 0.00123 0.00082 0.00134
Cl6 -0.00026 0.00147 0.00039
Cl7 0.00474 -0.02105 0.01331
Cl8 0.00049 -0.00099 0.00155
Cl9 -0.00051 0.00104 0.00039
Cl10 0.00040 0.00080 0.00014
Cl11 0.00011 0.00083 -0.00002
Cl12 0.00018 0.00080 0.00032
Cl13 -0.00029 -0.00014 0.00052
Cl14 -0.00015 -0.00025 0.00019
Cl15 0.00016 0.00033 -0.00041
Cl16 -0.00085 -0.00071 0.00125
Cl17 -0.00014 0.00003 0.00002
Cl18 0.00020 0.00027 0.00007
Cl19 0.00013 -0.00070 0.00035
Cl20 -0.00080 -0.00009 0.00046
Cl21 -0.00029 0.00018 0.00003
Cl22 -0.00009 0.00027 -0.00067
Cl23 0.00021 0.00009 -0.00017
Cl24 0.00020 0.00035 -0.00095
Cl25 0.00115 -0.00153 -0.00043
Cl26 0.00156 -0.02918 -0.01871
Cl27 -0.00048 0.00062 -0.00054
Cl28 0.00047 -0.00089 0.00031
Cl29 0.00437 -0.02361 0.01408
Cl30 0.00031 0.00072 -0.00109
Cl31 0.00084 -0.00002 0.00061
Cl32 -0.02680 -0.01854 0.00524
Cl33 0.00011 0.00044 -0.00064
Cl34 -0.00032 0.00106 -0.00054
Cl35 0.00016 0.00018 -0.00122
Cl36 -0.00008 0.00070 -0.00011
Rb1 -0.00117 -0.00345 0.00000
Rb2 -0.00011 -0.00119 -0.00140
Rb3 0.00032 0.00170 0.00113
Rb4 -0.00004 0.00009 0.00049
Tl1 0.00008 0.00285 0.00215
Tl2 0.00052 -0.00060 0.00115
Tl3 -0.00034 -0.00075 -0.00097
Tl4 -0.00012 -0.00059 0.00036
V1 -0.00773 0.00480 -0.01085
V2 -0.00004 -0.00177 -0.00083
V3 0.05126 0.13203 0.01248
V4 -0.00030 -0.00100 -0.00065
V5 0.00031 0.00053 -0.00082
V6 -0.00016 -0.00009 0.00080
V7 -0.00051 0.00091 -0.00152
V8 -0.00003 -0.00084 0.00152
V9 -0.00692 0.00544 -0.00903
V10 -0.00004 -0.00099 0.00097
V11 -0.00018 0.00085 0.00021
V12 0.00024 -0.00144 0.00040
K1 -0.00072 -0.00477 0.00097
K2 0.00001 -0.00027 -0.00053
K3 0.00160 0.00111 -0.00013
K4 -0.00056 0.00045 -0.00002

V3 moved by 0.00333 0.00541 0.01359; energy -139168.396765
Cl1 -0.00262 0.02861 0.03130
Cl2 -0.00198 0.00063 0.00039
Cl3 0.00021 -0.00069 0.00065
Cl4 0.00698 0.00547 0.00793
Cl5 -0.00147 -0.00135 -0.00018
Cl6 0.00069 -0.00103 0.00132
Cl7 0.00962 -0.00881 0.02123
Cl8 -0.00073 -0.00003 -0.00192
Cl9 0.00022 0.00018 0.00161
Cl10 -0.00007 -0.00026 0.00118
Cl11 0.00006 -0.00016 0.00072
Cl12 0.00003 0.00029 0.00036
Cl13 -0.00028 -0.00080 -0.00139
Cl14 -0.00010 -0.00074 -0.00157
Cl15 0.00026 0.00040 -0.00098
Cl16 0.00040 -0.00074 -0.00106
Cl17 -0.00040 0.00013 -0.00141
Cl18 0.00008 -0.00003 -0.00050
Cl19 -0.00036 -0.00060 -0.00119
Cl20 0.00056 -0.00065 -0.00220
Cl21 -0.00023 0.00073 -0.00043
Cl22 0.00001 0.00053 -0.00126
Cl23 0.00046 0.00035 0.00043
Cl24 0.00040 0.00056 -0.00155
Cl25 -0.00258 0.00079 -0.00038
Cl26 -0.00320 0.03185 0.03514
Cl27 -0.00091 0.00068 -0.00018
Cl28 -0.00094 -0.00013 -0.00308
Cl29 0.01160 -0.00955 0.02481
Cl30 0.00008 0.00031 -0.00018
Cl31 -0.00169 -0.00160 -0.00084
Cl32 0.00697 0.00541 0.00949
Cl33 0.00002 -0.00035 -0.00073
Cl34 0.00011 -0.00175 -0.00024
Cl35 0.00005 -0.00003 -0.00176
Cl36 -0.00060 -0.00050 0.00076
Rb1 0.00028 0.00186 -0.00246
Rb2 0.00023 0.00150 0.00246
Rb3 -0.00139 -0.00143 0.00363
Rb4 0.00017 -0.00058 0.00100
Tl1 -0.00285 -0.00190 0.00230
Tl2 0.00092 -0.00152 0.00188
Tl3 -0.00015 0.00095 -0.00026
Tl4 -0.00038 0.00025 0.00123
V1 0.01542 0.00316 0.00924
V2 -0.00020 0.00040 -0.00137
V3 -0.05121 -0.05751 -0.14528
V4 -0.00037 -0.00019 -0.00084
V5 0.00074 0.00086 0.00292
V6 0.00005 -0.00028 0.00127
V7 0.00061 0.00058 0.00098
V8 -0.00043 -0.00064 0.00191
V9 0.01673 0.00388 0.01074
V10 0.00088 0.00072 0.00081
V11 0.00096 0.00036 0.00274
V12 -0.00029 0.00043 -0.00208
K1 -0.00073 0.00092 -0.00326
K2 0.00038 0.00136 0.00244
K3 -0.00115 0.00050 -0.00259
K4 0.00108 -0.00086 -0.00172

V3 moved by -0.00333 -0.00541 -0.01359; energy -139168.396774
Cl1 0.00361 -0.03105 -0.03283
Cl2 0.00204 -0.00037 0.00032
Cl3 0.00028 0.00067 0.00020
Cl4 -0.00614 -0.00479 -0.00787
Cl5 0.00184 0.00171 0.00083
Cl6 -0.00049 0.00096 -0.00055
Cl7 -0.00918 0.00910 -0.02028
Cl8 0.00087 -0.00012 0.00256
Cl9 -0.00025 -0.00029 -0.00043
Cl10 0.00055 0.00021 0.00004
Cl11 0.00016 0.00047 -0.00062
Cl12 0.00016 0.00026 0.00030
Cl13 -0.00029 0.00037 0.00132
Cl14 -0.00013 0.00016 0.00091
Cl15 -0.00005 -0.00009 0.00062
Cl16 -0.00085 -0.00012 0.00174
Cl17 -0.00001 0.00026 0.00072
Cl18 0.00020 -0.00010 0.00073
Cl19 0.00008 -0.00038 0.00135
Cl20 -0.00074 0.00031 0.00105
Cl21 0.00027 -0.00055 0.00089
Cl22 0.00010 -0.00040 0.00085
Cl23 -0.00027 -0.00084 0.00077
Cl24 -0.00021 -0.00046 0.00070
Cl25 0.00198 -0.00045 -0.00035
Cl26 0.00306 -0.02948 -0.03312
Cl27 0.00031 -0.00094 -0.00062
Cl28 0.00100 0.00011 0.00153
Cl29 -0.01113 0.00928 -0.02454
Cl30 -0.00012 -0.00025 -0.00041
Cl31 0.00151 0.00103 0.00012
Cl32 -0.00750 -0.00556 -0.00897
Cl33 0.00020 0.00020 -0.00027
Cl34 -0.00041 0.00145 -0.00067
Cl35 0.00011 -0.00006 0.00039
Cl36 -0.00025 0.00020 -0.00059
Rb1 -0.00090 -0.00202 0.00175
Rb2 -0.00011 -0.00158 -0.00225
Rb3 0.00172 0.00109 -0.00247
Rb4 -0.00063 0.00061 -0.00120
Tl1 0.00323 0.00271 -0.00264
Tl2 -0.00154 0.00130 -0.00291
Tl3 -0.00037 -0.00040 -0.00117
Tl4 -0.00006 -0.00017 -0.00052
V1 -0.01632 -0.00392 -0.01066
V2 -0.00012 -0.00085 -0.00016
V3 0.05136 0.05748 0.14451
V4 -0.00004 -0.00013 -0.00098
V5 0.00007 -0.00008 -0.00200
V6 -0.00034 0.00048 -0.00127
V7 -0.00085 -0.00014 -0.00236
V8 0.00024 0.00005 -0.00023
V9 -0.01570 -0.00375 -0.00907
V10 -0.00056 -0.00019 0.00053
V11 -0.00076 -0.00017 -0.00086
V12 0.00043 -0.00032 0.00219
K1 0.00034 -0.00052 0.00254
K2 0.00005 -0.00069 -0.00146
K3 0.00145 0.00048 0.00257
K4 -0.00094 0.00024 0.00229

V4 moved by 0.01500 -0.00002 -0.00004; energy -139168.396906
Cl1 0.00032 -0.00019 0.00047
Cl2 0.00014 0.00062 0.00052
Cl3 0.01024 -0.00488 -0.00358
Cl4 0.00020 0.00026 0.00008
Cl5 0.00005 0.00000 0.00036
Cl6 -0.00064 -0.00121 -0.00031
Cl7 -0.00047 -0.00087 0.00083
Cl8 -0.00013 0.00036 0.00035
Cl9 -0.00235 0.00056 0.00019
Cl10 0.01419 -0.00939 0.01202
Cl11 0.00002 -0.00026 -0.00149
Cl12 0.03967 0.01404 -0.00832
Cl13 -0.00065 0.00012 0.00004
Cl14 -0.00001 -0.00047 -0.00038
Cl15 -0.00218 0.00072 -0.00048
Cl16 -0.00042 -0.00070 0.00033
Cl17 -0.00029 -0.00048 0.00039
Cl18 0.01535 -0.00920 0.01233
Cl19 -0.00011 -0.00052 -0.00004
Cl20 -0.00014 -0.00024 -0.00065
Cl21 0.01088 -0.00512 -0.00413
Cl22 -0.00067 -0.00113 -0.00094
Cl23 0.04203 0.01357 -0.00733
Cl24 0.00007 -0.00043 -0.00184
Cl25 -0.00015 0.00020 -0.00040
Cl26 -0.00002 -0.00006 -0.00016
Cl27 -0.00034 -0.00027 -0.00068
Cl28 0.00049 0.00044 -0.00151
Cl29 0.00007 0.00023 -0.00033
Cl30 -0.00022 0.00000 -0.00047
Cl31 0.00023 -0.00017 -0.00057
Cl32 0.00041 0.00008 0.00040
Cl33 0.00007 -0.00023 -0.00074
Cl34 -0.00037 -0.00009 -0.00064
Cl35 0.00003 -0.00010 -0.00056
Cl36 -0.00050 -0.00014 -0.00009
Rb1 -0.00089 0.00015 -0.00320
Rb2 -0.00165 0.00091 -0.00042
Rb3 0.00067 -0.00041 0.00092
Rb4 -0.00124 0.00016 -0.00106
Tl1 -0.00136 0.00303 -0.00006
Tl2 0.00429 -0.00392 -0.00172
Tl3 0.00660 -0.00136 -0.00098
Tl4 -0.00048 0.00027 0.00077
V1 0.00009 -0.00009 -0.00030
V2 0.00556 0.00549 0.01298
V3 -0.00016 0.00016 -0.00055
V4 -0.14503 -0.00641 -0.01836
V5 0.00078 0.00076 0.00061
V6 0.00514 0.00554 0.01366
V7 -0.00014 -0.00012 -0.00106
V8 0.00080 -0.00020 0.00134
V9 0.00019 -0.00006 0.00109
V10 0.00042 0.00037 0.00078
V11 -0.00053 0.00021 0.00083
V12 0.00090 0.00008 0.00066
K1 -0.00027 0.00032 -0.00032
K2 0.00028 0.00026 0.00055
K3 0.00102 -0.00007 0.00077
K4 0.00016 -0.00017 0.00039

V4 moved by -0.01500 0.00002 0.00004; energy -139168.396911
Cl1 0.00039 0.00021 0.00029
Cl2 -0.00010 -0.00035 0.00017
Cl3 -0.00966 0.00469 0.00426
Cl4 0.00048 0.00035 -0.00003
Cl5 0.00032 0.00035 0.00028
Cl6 0.00083 0.00114 0.00108
Cl7 0.00135 0.00051 0.00073
Cl8 0.00027 -0.00050 0.00028
Cl9 0.00232 -0.00066 0.00099
Cl10 -0.01359 0.00904 -0.01037
Cl11 0.00021 0.00056 0.00159
Cl12 -0.03619 -0.01202 0.00846
Cl13 0.00007 -0.00055 -0.00011
Cl14 -0.00022 -0.00011 -0.00027
Cl15 0.00239 -0.00042 0.00012
Cl16 -0.00004 -0.00016 0.00036
Cl17 -0.00013 0.00086 -0.00107
Cl18 -0.01519 0.00937 -0.01255
Cl19 -0.00017 -0.00046 0.00021
Cl20 -0.00003 -0.00009 -0.00051
Cl21 -0.01092 0.00549 0.00477
Cl22 0.00078 0.00127 0.00054
Cl23 -0.04532 -0.01561 0.00902
Cl24 0.00013 0.00053 0.00099
Cl25 -0.00044 0.00013 -0.00033
Cl26 0.00021 -0.00007 -0.00014
Cl27 -0.00026 0.00001 -0.00012
Cl28 -0.00042 -0.00046 -0.00002
Cl29 -0.00006 0.00019 -0.00005
Cl30 0.00018 0.00006 -0.00012
Cl31 -0.00041 -0.00038 -0.00015
Cl32 -0.00077 -0.00015 0.00012
Cl33 0.00015 0.00007 -0.00025
Cl34 0.00006 -0.00022 -0.00027
Cl35 0.00013 0.00002 -0.00080
Cl36 -0.00034 -0.00017 0.00026
Rb1 0.00027 -0.00032 0.00251
Rb2 0.00177 -0.00098 0.00063
Rb3 -0.00033 0.00007 0.00022
Rb4 0.00078 -0.00014 0.00085
Tl1 0.00172 -0.00224 -0.00026
Tl2 -0.00488 0.00369 0.00067
Tl3 -0.00717 0.00192 -0.00046
Tl4 0.00004 -0.00019 -0.00004
V1 -0.00070 -0.00058 -0.00086
V2 -0.00576 -0.00589 -0.01434
V3 0.00026 -0.00019 -0.00015
V4 0.14481 0.00618 0.01654
V5 0.00003 0.00001 0.00031
V6 -0.00554 -0.00539 -0.01381
V7 -0.00010 0.00056 -0.00031
V8 -0.00099 -0.00039 0.00034
V9 0.00057 0.00010 0.00033
V10 -0.00010 0.00016 0.00056
V11 0.00073 -0.00002 0.00104
V12 -0.00075 0.00003 -0.00056
K1 -0.00013 0.00007 -0.00041
K2 0.00016 0.00041 0.00045
K3 -0.00071 0.00106 -0.00079
K4 -0.00003 -0.00045 0.00018

V4 moved by 0.00473 0.01423 -0.00001; energy -139168.396948
Cl1 0.00011 -0.00126 0.00045
Cl2 0.00069 -0.00083 0.00040
Cl3 -0.00170 0.02750 0.01756
Cl4 0.00025 -0.00016 0.00012
Cl5 0.00042 -0.00146 0.00040
Cl6 -0.00086 -0.00055 -0.00047
Cl7 0.00028 -0.00110 0.00134
Cl8 0.00004 -0.00079 0.00035
Cl9 -0.00143 0.00163 0.00034
Cl10 -0.00377 0.02009 -0.01220
Cl11 -0.00036 0.00106 -0.00141
Cl12 0.02451 0.01782 -0.00571
Cl13 -0.00003 -0.00089 0.00002
Cl14 -0.00018 -0.00086 -0.00019
Cl15 -0.00113 0.00202 -0.00024
Cl16 -0.00036 -0.00156 0.00039
Cl17 -0.00051 -0.00044 0.00034
Cl18 -0.00387 0.02219 -0.01332
Cl19 -0.00004 -0.00155 -0.00004
Cl20 -0.00013 -0.00046 -0.00036
Cl21 -0.00117 0.02838 0.01866
Cl22 -0.00060 -0.00024 -0.00126
Cl23 0.02644 0.01853 -0.00507
Cl24 -0.00021 0.00085 -0.00147
Cl25 -0.00026 0.00014 -0.00010
Cl26 0.00013 -0.00010 0.00012
Cl27 -0.00024 -0.00019 -0.00099
Cl28 -0.00009 -0.00020 -0.00021
Cl29 -0.00005 -0.00011 -0.00009
Cl30 -0.00012 0.00015 -0.00067
Cl31 -0.00003 -0.00037 0.00002
Cl32 -0.00032 -0.00045 0.00115
Cl33 0.00006 -0.00010 -0.00110
Cl34 -0.00028 0.00003 -0.00087
Cl35 0.00068 -0.00002 -0.00171
Cl36 0.00040 -0.00005 -0.00096
Rb1 -0.00019 -0.00205 -0.00210
Rb2 0.00064 0.00497 -0.00135
Rb3 -0.00003 -0.00026 -0.00001
Rb4 -0.00036 -0.00178 -0.00068
Tl1 0.00102 0.00498 -0.00082
Tl2 -0.00218 -0.00108 -0.00021
Tl3 0.00106 -0.00059 -0.00036
Tl4 -0.00004 0.00070 0.00177
V1 -0.00031 0.00133 -0.00050
V2 0.00765 -0.00520 0.00944
V3 0.00023 0.00080 -0.00081
V4 -0.05198 -0.12950 -0.01291
V5 0.00056 0.00157 0.00040
V6 0.00680 -0.00489 0.00989
V7 -0.00043 0.00170 -0.00098
V8 0.00018 -0.00097 0.00163
V9 0.00042 0.00014 -0.00024
V10 0.00027 0.00013 0.00209
V11 0.00003 0.00058 0.00036
V12 0.00030 -0.00065 0.00088
K1 0.00005 0.00155 0.00120
K2 0.00018 0.00075 0.00056
K3 -0.00024 0.00063 -0.00090
K4 0.00004 0.00043 0.00039

V4 moved by -0.00473 -0.01423 0.00001; energy -139168.396955
Cl1 0.00061 0.00128 0.00031
Cl2 -0.00064 0.00110 0.00030
Cl3 0.00201 -0.02641 -0.01540
Cl4 0.00043 0.00077 -0.00007
Cl5 -0.00005 0.00181 0.00024
Cl6 0.00106 0.00048 0.00124
Cl7 0.00061 0.00073 0.00023
Cl8 0.00010 0.00064 0.00027
Cl9 0.00140 -0.00174 0.00083
Cl10 0.00452 -0.02027 0.01379
Cl11 0.00058 -0.00077 0.00151
Cl12 -0.02274 -0.01682 0.00614
Cl13 -0.00055 0.00046 -0.00010
Cl14 -0.00006 0.00028 -0.00046
Cl15 0.00133 -0.00171 -0.00012
Cl16 -0.00010 0.00071 0.00030
Cl17 0.00009 0.00083 -0.00102
Cl18 0.00387 -0.02217 0.01315
Cl19 -0.00025 0.00056 0.00020
Cl20 -0.00004 0.00013 -0.00079
Cl21 0.00144 -0.02934 -0.01957
Cl22 0.00071 0.00037 0.00085
Cl23 -0.02792 -0.01948 0.00648
Cl24 0.00041 -0.00075 0.00063
Cl25 -0.00033 0.00020 -0.00063
Cl26 0.00006 -0.00003 -0.00042
Cl27 -0.00036 -0.00006 0.00019
Cl28 0.00015 0.00020 -0.00132
Cl29 0.00007 0.00053 -0.00029
Cl30 0.00008 -0.00009 0.00008
Cl31 -0.00015 -0.00018 -0.00074
Cl32 -0.00004 0.00038 -0.00063
Cl33 0.00017 -0.00006 0.00011
Cl34 -0.00003 -0.00034 -0.00004
Cl35 -0.00052 -0.00006 0.00035
Cl36 -0.00124 -0.00026 0.00113
Rb1 -0.00043 0.00188 0.00139
Rb2 -0.00051 -0.00497 0.00154
Rb3 0.00037 -0.00008 0.00115
Rb4 -0.00010 0.00180 0.00047
Tl1 -0.00068 -0.00421 0.00050
Tl2 0.00156 0.00087 -0.00083
Tl3 -0.00160 0.00114 -0.00108
Tl4 -0.00040 -0.00062 -0.00104
V1 -0.00030 -0.00200 -0.00066
V2 -0.00792 0.00476 -0.01090
V3 -0.00013 -0.00083 0.00011
V4 0.05166 0.12916 0.01121
V5 0.00025 -0.00080 0.00052
V6 -0.00715 0.00509 -0.00994
V7 0.00020 -0.00126 -0.00040
V8 -0.00037 0.00038 0.00005
V9 0.00034 -0.00011 0.00167
V10 0.00006 0.00039 -0.00075
V11 0.00016 -0.00039 0.00151
V12 -0.00015 0.00076 -0.00078
K1 -0.00044 -0.00115 -0.00194
K2 0.00025 -0.00008 0.00043
K3 0.00055 0.00035 0.00088
K4 0.00009 -0.00106 0.00017

V4 moved by 0.00333 0.00541 0.01359; energy -139168.396786
Cl1 0.00013 -0.00097 0.00079
Cl2 0.00032 0.00033 0.00133
Cl3 -0.00340 0.02831 0.03102
Cl4 0.00029 0.00015 0.00002
Cl5 0.00077 -0.00076 0.00122
Cl6 -0.00172 -0.00146 0.00011
Cl7 0.00017 -0.00066 0.00172
Cl8 -0.00004 -0.00035 0.00089
Cl9 -0.00235 0.00036 0.00073
Cl10 0.00976 -0.00910 0.02295
Cl11 -0.00084 0.00007 -0.00277
Cl12 0.00568 0.00516 0.00806
Cl13 -0.00085 0.00035 0.00032
Cl14 -0.00021 -0.00052 -0.00046
Cl15 -0.00210 0.00084 0.00005
Cl16 -0.00027 -0.00088 0.00086
Cl17 -0.00016 0.00034 -0.00012
Cl18 0.01075 -0.00870 0.02425
Cl19 -0.00015 -0.00175 0.00011
Cl20 -0.00010 -0.00026 -0.00115
Cl21 -0.00249 0.02827 0.03278
Cl22 -0.00117 -0.00134 -0.00057
Cl23 0.00779 0.00556 0.00938
Cl24 -0.00071 -0.00030 -0.00251
Cl25 -0.00025 0.00036 -0.00089
Cl26 0.00002 0.00022 -0.00051
Cl27 -0.00023 -0.00068 -0.00166
Cl28 0.00032 0.00051 -0.00174
Cl29 -0.00004 0.00017 -0.00070
Cl30 -0.00021 -0.00012 -0.00120
Cl31 -0.00009 0.00025 -0.00124
Cl32 0.00030 0.00048 0.00038
Cl33 0.00000 -0.00047 -0.00166
Cl34 -0.00028 -0.00016 -0.00150
Cl35 0.00063 -0.00037 -0.00171
Cl36 0.00034 -0.00043 -0.00132
Rb1 -0.00293 -0.00189 0.00206
Rb2 -0.00036 0.00078 -0.00266
Rb3 0.00058 -0.00061 0.00149
Rb4 -0.00176 -0.00104 0.00262
Tl1 0.00095 0.00316 -0.00300
Tl2 -0.00182 -0.00013 -0.00398
Tl3 0.00148 -0.00046 -0.00336
Tl4 -0.00010 0.00105 0.00285
V1 -0.00018 0.00042 -0.00103
V2 0.01623 0.00391 0.00922
V3 -0.00016 0.00015 -0.00035
V4 -0.05089 -0.05613 -0.14210
V5 0.00104 0.00082 0.00050
V6 0.01512 0.00426 0.00974
V7 -0.00049 0.00059 -0.00257
V8 0.00076 0.00003 0.00231
V9 0.00046 -0.00031 0.00172
V10 0.00044 0.00064 0.00286
V11 -0.00010 -0.00022 0.00172
V12 0.00078 0.00032 0.00169
K1 0.00004 0.00197 0.00200
K2 0.00014 0.00044 0.00100
K3 0.00099 -0.00041 0.00142
K4 0.00010 0.00019 0.00057

V4 moved by -0.00333 -0.00541 -0.01359; energy -139168.396813
Cl1 0.00059 0.00098 -0.00002
Cl2 -0.00027 -0.00006 -0.00063
Cl3 0.00361 -0.02599 -0.02804
Cl4 0.00039 0.00047 0.00004
Cl5 -0.00040 0.00111 -0.00058
Cl6 0.00192 0.00138 0.00065
Cl7 0.00071 0.00030 -0.00014
Cl8 0.00018 0.00020 -0.00027
Cl9 0.00232 -0.00046 0.00044
Cl10 -0.00879 0.00837 -0.02104
Cl11 0.00107 0.00023 0.00287
Cl12 -0.00564 -0.00468 -0.00739
Cl13 0.00027 -0.00079 -0.00040
Cl14 -0.00003 -0.00005 -0.00019
Cl15 0.00231 -0.00054 -0.00040
Cl16 -0.00019 0.00002 -0.00017
Cl17 -0.00026 0.00005 -0.00057
Cl18 -0.01096 0.00927 -0.02473
Cl19 -0.00014 0.00078 0.00005
Cl20 -0.00007 -0.00008 -0.00001
Cl21 0.00288 -0.03057 -0.03457
Cl22 0.00128 0.00148 0.00017
Cl23 -0.00745 -0.00597 -0.00817
Cl24 0.00091 0.00041 0.00167
Cl25 -0.00034 -0.00002 0.00017
Cl26 0.00017 -0.00035 0.00021
Cl27 -0.00037 0.00043 0.00086
Cl28 -0.00025 -0.00052 0.00021
Cl29 0.00006 0.00025 0.00032
Cl30 0.00017 0.00018 0.00061
Cl31 -0.00009 -0.00080 0.00052
Cl32 -0.00067 -0.00055 0.00015
Cl33 0.00022 0.00031 0.00066
Cl34 -0.00003 -0.00015 0.00059
Cl35 -0.00047 0.00028 0.00035
Cl36 -0.00119 0.00012 0.00149
Rb1 0.00229 0.00171 -0.00274
Rb2 0.00049 -0.00085 0.00286
Rb3 -0.00024 0.00027 -0.00035
Rb4 0.00131 0.00107 -0.00283
Tl1 -0.00059 -0.00236 0.00268
Tl2 0.00119 -0.00008 0.00295
Tl3 -0.00201 0.00101 0.00192
Tl4 -0.00034 -0.00097 -0.00212
V1 -0.00044 -0.00109 -0.00014
V2 -0.01627 -0.00426 -0.01049
V3 0.00027 -0.00018 -0.00036
V4 0.05041 0.05592 0.14037
V5 -0.00024 -0.00004 0.00042
V6 -0.01568 -0.00416 -0.00997
V7 0.00025 -0.00015 0.00120
V8 -0.00096 -0.00062 -0.00063
V9 0.00030 0.00035 -0.00030
V10 -0.00012 -0.00011 -0.00153
V11 0.00030 0.00041 0.00015
V12 -0.00063 -0.00021 -0.00158
K1 -0.00043 -0.00157 -0.00274
K2 0.00030 0.00023 -0.00001
K3 -0.00068 0.00140 -0.00145
K4 0.00003 -0.00082 0.00000

V5 moved by 0.01500 -0.00002 -0.00004; energy -139168.396910
Cl1 0.00032 0.00004 0.00023
Cl2 0.00015 -0.00070 -0.00081
Cl3 0.00006 -0.00007 0.00038
Cl4 0.00029 0.00023 -0.00033
Cl5 -0.00019 0.00036 -0.00122
Cl6 0.00021 -0.00012 0.00019
Cl7 0.00028 -0.00027 0.00058
Cl8 -0.00210 -0.00095 0.00043
Cl9 0.00016 0.00009 0.00026
Cl10 0.00020 -0.00010 0.00047
Cl11 0.00023 0.00016 -0.00005
Cl12 0.00014 -0.00004 0.00074
Cl13 0.04436 -0.01603 0.00377
Cl14 0.03870 -0.01399 0.00236
Cl15 0.00061 0.00022 0.00021
Cl16 0.01106 0.00061 -0.00658
Cl17 0.01417 0.01493 0.00103
Cl18 -0.00044 0.00083 -0.00012
Cl19 0.01644 0.01579 0.00295
Cl20 0.01003 0.00059 -0.00683
Cl21 0.00030 -0.00053 0.00002
Cl22 0.00016 0.00101 0.00013
Cl23 0.00009 0.00004 0.00062
Cl24 0.00004 0.00029 -0.00030
Cl25 -0.00040 -0.00060 -0.00169
Cl26 -0.00004 -0.00015 -0.00028
Cl27 -0.00014 -0.00012 -0.00069
Cl28 -0.00245 -0.00086 -0.00064
Cl29 -0.00027 0.00007 -0.00033
Cl30 0.00008 -0.00003 -0.00035
Cl31 -0.00058 -0.00012 -0.00203
Cl32 -0.00028 -0.00012 -0.00009
Cl33 -0.00002 0.00023 -0.00061
Cl34 -0.00002 -0.00026 -0.00038
Cl35 -0.00027 -0.00030 -0.00044
Cl36 -0.00041 -0.00012 -0.00016
Rb1 -0.00010 -0.00023 -0.00001
Rb2 0.00401 0.00144 -0.00239
Rb3 -0.00048 -0.00231 -0.00124
Rb4 0.00054 0.00101 -0.00013
Tl1 -0.00111 -0.00031 -0.00053
Tl2 0.00019 0.00044 -0.00060
Tl3 -0.00194 -0.00152 0.00100
Tl4 -0.00309 -0.00145 0.00077
V1 0.00051 0.00009 -0.00007
V2 -0.00021 -0.00021 -0.00081
V3 0.00036 -0.00002 -0.00006
V4 0.00017 -0.00011 -0.00031
V5 -0.14516 -0.01074 -0.01687
V6 -0.00110 -0.00065 -0.00039
V7 0.00500 0.00620 0.01329
V8 0.00027 -0.00056 0.00087
V9 0.00135 0.00050 0.00124
V10 0.00038 0.00041 0.00064
V11 0.00533 0.00594 0.01470
V12 -0.00011 0.00021 0.00035
K1 -0.00013 0.00014 -0.00013
K2 0.00499 0.00147 -0.00055
K3 -0.00001 0.00043 0.00017
K4 -0.00014 -0.00022 0.00062

V5 moved by -0.01500 0.00002 0.00004; energy -139168.396898
Cl1 0.00039 -0.00002 0.00054
Cl2 -0.00010 0.00096 0.00151
Cl3 0.00043 0.00006 0.00048
Cl4 0.00039 0.00038 0.00038
Cl5 0.00055 -0.00001 0.00185
Cl6 -0.00001 0.00005 0.00058
Cl7 0.00061 -0.00010 0.00099
Cl8 0.00223 0.00080 0.00020
Cl9 -0.00018 -0.00019 0.00092
Cl10 0.00029 0.00005 0.00075
Cl11 -0.00001 0.00015 0.00016
Cl12 0.00005 0.00059 -0.00007
Cl13 -0.04150 0.01417 -0.00315
Cl14 -0.04224 0.01479 -0.00372
Cl15 -0.00042 0.00008 -0.00057
Cl16 -0.01143 -0.00147 0.00700
Cl17 -0.01466 -0.01501 -0.00181
Cl18 0.00071 -0.00095 0.00034
Cl19 -0.01664 -0.01626 -0.00268
Cl20 -0.01029 -0.00092 0.00592
Cl21 -0.00026 0.00070 0.00044
Cl22 -0.00005 -0.00089 -0.00054
Cl23 0.00010 -0.00053 0.00057
Cl24 0.00016 -0.00018 -0.00055
Cl25 -0.00019 0.00094 0.00097
Cl26 0.00023 0.00002 -0.00002
Cl27 -0.00046 -0.00014 -0.00011
Cl28 0.00252 0.00085 -0.00089
Cl29 0.00028 0.00036 -0.00005
Cl30 -0.00012 0.00010 -0.00024
Cl31 0.00042 -0.00043 0.00132
Cl32 -0.00009 0.00005 0.00061
Cl33 0.00024 -0.00039 -0.00038
Cl34 -0.00029 -0.00005 -0.00052
Cl35 0.00044 0.00021 -0.00093
Cl36 -0.00043 -0.00019 0.00034
Rb1 -0.00052 0.00007 -0.00070
Rb2 -0.00393 -0.00154 0.00262
Rb3 0.00082 0.00195 0.00237
Rb4 -0.00099 -0.00099 -0.00007
Tl1 0.00147 0.00111 0.00021
Tl2 -0.00082 -0.00065 -0.00045
Tl3 0.00141 0.00208 -0.00243
Tl4 0.00266 0.00153 -0.00005
V1 -0.00112 -0.00076 -0.00109
V2 -0.00011 -0.00024 -0.00072
V3 -0.00026 -0.00001 -0.00065
V4 -0.00058 -0.00020 -0.00151
V5 0.14587 0.01156 0.01780
V6 0.00081 0.00086 0.00040
V7 -0.00512 -0.00569 -0.01451
V8 -0.00046 -0.00002 0.00082
V9 -0.00059 -0.00047 0.00018
V10 -0.00006 0.00012 0.00070
V11 -0.00524 -0.00582 -0.01298
V12 0.00025 -0.00011 -0.00025
K1 -0.00026 0.00026 -0.00060
K2 -0.00453 -0.00079 0.00154
K3 0.00032 0.00055 -0.00019
K4 0.00027 -0.00041 -0.00006

V5 moved by 0.00473 0.01423 -0.00001; energy -139168.396890
Cl1 0.00020 0.00038 0.00013
Cl2 -0.00020 0.00010 -0.00098
Cl3 0.00016 -0.00011 0.00065
Cl4 0.00034 0.00034 -0.00047
Cl5 -0.00013 0.00130 -0.00030
Cl6 0.00011 0.00016 0.00040
Cl7 0.00049 -0.00021 0.00027
Cl8 -0.00112 0.00034 -0.00035
Cl9 -0.00002 -0.00019 0.00090
Cl10 0.00022 -0.00039 0.00067
Cl11 0.00015 0.00027 0.00098
Cl12 -0.00027 -0.00069 0.00148
Cl13 -0.00111 0.01113 0.00046
Cl14 -0.00142 0.01021 -0.00031
Cl15 0.00084 -0.00136 -0.00002
Cl16 0.00445 0.00922 -0.00408
Cl17 0.01753 0.04739 0.00230
Cl18 -0.00028 -0.00056 0.00027
Cl19 0.02285 0.05387 0.00529
Cl20 0.00392 0.00867 -0.00477
Cl21 0.00041 -0.00142 -0.00012
Cl22 0.00045 -0.00053 -0.00002
Cl23 0.00023 -0.00089 0.00065
Cl24 0.00013 -0.00089 -0.00052
Cl25 -0.00061 0.00007 -0.00207
Cl26 -0.00022 0.00010 -0.00051
Cl27 -0.00049 -0.00075 -0.00025
Cl28 -0.00128 0.00048 -0.00150
Cl29 -0.00012 0.00003 -0.00060
Cl30 -0.00006 -0.00098 -0.00040
Cl31 -0.00062 0.00069 -0.00129
Cl32 -0.00027 -0.00002 -0.00076
Cl33 0.00067 -0.00041 -0.00026
Cl34 -0.00012 -0.00016 0.00021
Cl35 -0.00073 -0.00125 -0.00006
Cl36 -0.00047 -0.00023 0.00026
Rb1 -0.00022 -0.00017 -0.00033
Rb2 0.00246 -0.00102 -0.00215
Rb3 -0.00206 0.00091 0.00254
Rb4 0.00108 0.00273 0.00050
Tl1 -0.00162 0.00110 0.00270
Tl2 0.00041 0.00161 -0.00003
Tl3 -0.00141 0.00061 -0.00250
Tl4 -0.00291 0.00323 -0.00417
V1 0.00027 -0.00063 0.00039
V2 -0.00009 -0.00013 -0.00179
V3 0.00020 -0.00018 0.00028
V4 0.00027 0.00092 -0.00078
V5 -0.05636 -0.13707 -0.01274
V6 -0.00110 0.00130 -0.00010
V7 0.00648 -0.00444 0.00924
V8 0.00021 0.00109 0.00095
V9 0.00112 -0.00012 0.00206
V10 0.00032 0.00101 0.00003
V11 0.00700 -0.00483 0.01123
V12 0.00006 0.00024 -0.00041
K1 -0.00020 0.00036 -0.00036
K2 0.00248 -0.00057 -0.00065
K3 0.00002 0.00047 0.00025
K4 -0.00005 -0.00019 0.00059

V5 moved by -0.00473 -0.01423 0.00001; energy -139168.396876
Cl1 0.00052 -0.00036 0.00064
Cl2 0.00025 0.00016 0.00168
Cl3 0.00032 0.00009 0.00021
Cl4 0.00034 0.00028 0.00052
Cl5 0.00050 -0.00095 0.00094
Cl6 0.00009 -0.00024 0.00037
Cl7 0.00040 -0.00016 0.00130
Cl8 0.00125 -0.00049 0.00098
Cl9 0.00000 0.00009 0.00027
Cl10 0.00026 0.00033 0.00055
Cl11 0.00007 0.00004 -0.00086
Cl12 0.00047 0.00124 -0.00082
Cl13 0.00030 -0.01141 -0.00058
Cl14 0.00141 -0.01094 -0.00030
Cl15 -0.00063 0.00167 -0.00035
Cl16 -0.00487 -0.01003 0.00449
Cl17 -0.01988 -0.05108 -0.00371
Cl18 0.00055 0.00043 -0.00005
Cl19 -0.02110 -0.05061 -0.00434
Cl20 -0.00413 -0.00906 0.00388
Cl21 -0.00037 0.00160 0.00057
Cl22 -0.00034 0.00065 -0.00039
Cl23 -0.00004 0.00040 0.00055
Cl24 0.00007 0.00099 -0.00033
Cl25 0.00002 0.00027 0.00135
Cl26 0.00041 -0.00024 0.00020
Cl27 -0.00011 0.00049 -0.00055
Cl28 0.00135 -0.00049 -0.00003
Cl29 0.00013 0.00039 0.00023
Cl30 0.00002 0.00104 -0.00019
Cl31 0.00045 -0.00124 0.00058
Cl32 -0.00010 -0.00005 0.00129
Cl33 -0.00044 0.00025 -0.00073
Cl34 -0.00020 -0.00015 -0.00111
Cl35 0.00090 0.00117 -0.00130
Cl36 -0.00037 -0.00007 -0.00008
Rb1 -0.00040 0.00000 -0.00038
Rb2 -0.00236 0.00095 0.00237
Rb3 0.00242 -0.00126 -0.00142
Rb4 -0.00154 -0.00270 -0.00070
Tl1 0.00198 -0.00029 -0.00301
Tl2 -0.00105 -0.00182 -0.00101
Tl3 0.00090 -0.00006 0.00108
Tl4 0.00246 -0.00312 0.00486
V1 -0.00088 -0.00004 -0.00155
V2 -0.00023 -0.00032 0.00027
V3 -0.00010 0.00015 -0.00099
V4 -0.00068 -0.00124 -0.00104
V5 0.05709 0.13767 0.01363
V6 0.00081 -0.00110 0.00011
V7 -0.00667 0.00487 -0.01055
V8 -0.00040 -0.00168 0.00074
V9 -0.00037 0.00016 -0.00064
V10 0.00000 -0.00048 0.00131
V11 -0.00686 0.00503 -0.00943
V12 0.00008 -0.00014 0.00050
K1 -0.00019 0.00004 -0.00037
K2 -0.00203 0.00124 0.00164
K3 0.00029 0.00052 -0.00026
K4 0.00018 -0.00044 -0.00003

V5 moved by 0.00333 0.00541 0.01359; energy -139168.396795
Cl1 0.00093 -0.00065 -0.00091
Cl2 -0.00076 -0.00132 -0.00106
Cl3 0.00009 0.00026 0.00024
Cl4 0.00039 -0.00010 -0.00124
Cl5 -0.00115 0.00092 -0.00088
Cl6 0.00020 0.00125 -0.00089
Cl7 0.00048 -0.00059 -0.00015
Cl8 -0.00203 -0.00065 0.00077
Cl9 0.00005 0.00031 -0.00009
Cl10 0.00011 -0.00007 0.00016
Cl11 0.00021 0.00079 -0.00056
Cl12 0.00022 0.00020 0.00109
Cl13 0.00729 0.00171 0.01013
Cl14 0.00674 0.00130 0.00865
Cl15 0.00055 -0.00034 0.00066
Cl16 -0.00381 0.00046 0.04620
Cl17 0.00950 0.02256 0.00950
Cl18 -0.00026 0.00011 0.00060
Cl19 0.01257 0.02447 0.01218
Cl20 -0.00377 0.00191 0.03788
Cl21 0.00013 -0.00080 0.00044
Cl22 0.00030 -0.00010 0.00085
Cl23 0.00003 -0.00054 0.00071
Cl24 -0.00013 0.00003 0.00004
Cl25 -0.00124 -0.00139 -0.00215
Cl26 0.00082 -0.00085 -0.00151
Cl27 -0.00024 -0.00014 -0.00087
Cl28 -0.00224 -0.00046 -0.00040
Cl29 -0.00027 -0.00035 -0.00102
Cl30 -0.00002 -0.00062 -0.00026
Cl31 -0.00172 0.00043 -0.00185
Cl32 -0.00017 -0.00037 -0.00160
Cl33 0.00013 0.00014 -0.00031
Cl34 0.00019 0.00112 -0.00089
Cl35 -0.00059 -0.00077 0.00024
Cl36 -0.00037 0.00012 -0.00053
Rb1 -0.00024 -0.00043 0.00064
Rb2 -0.00080 -0.00142 -0.00184
Rb3 -0.00223 0.00258 0.00087
Rb4 0.00052 0.00175 -0.00020
Tl1 -0.00188 0.00412 0.00132
Tl2 0.00017 0.00106 -0.00068
Tl3 0.00026 -0.00316 -0.00090
Tl4 -0.00093 -0.00310 -0.00185
V1 0.00045 0.00046 0.00082
V2 -0.00024 -0.00096 -0.00046
V3 0.00028 0.00110 0.00188
V4 0.00015 0.00015 -0.00075
V5 -0.05199 -0.06025 -0.14055
V6 -0.00086 0.00038 -0.00098
V7 0.01560 0.00460 0.00946
V8 0.00032 0.00020 0.00017
V9 0.00120 0.00093 0.00238
V10 0.00012 -0.00005 0.00034
V11 0.01594 0.00429 0.01091
V12 0.00040 -0.00075 0.00156
K1 -0.00024 0.00011 0.00040
K2 0.00121 -0.00049 -0.00125
K3 0.00032 0.00070 0.00314
K4 0.00026 0.00014 0.00236

V5 moved by -0.00333 -0.00541 -0.01359; energy -139168.396776
Cl1 -0.00022 0.00067 0.00167
Cl2 0.00081 0.00158 0.00174
Cl3 0.00040 -0.00028 0.00062
Cl4 0.00029 0.00072 0.00130
Cl5 0.00152 -0.00057 0.00150
Cl6 0.00000 -0.00132 0.00165
Cl7 0.00040 0.00022 0.00172
Cl8 0.00216 0.00050 -0.00015
Cl9 -0.00008 -0.00041 0.00126
Cl10 0.00037 0.00001 0.00106
Cl11 0.00002 -0.00049 0.00067
Cl12 -0.00003 0.00035 -0.00043
Cl13 -0.00800 -0.00211 -0.01027
Cl14 -0.00686 -0.00191 -0.00925
Cl15 -0.00035 0.00065 -0.00102
Cl16 0.00300 -0.00154 -0.04220
Cl17 -0.01035 -0.02312 -0.01018
Cl18 0.00054 -0.00024 -0.00037
Cl19 -0.01237 -0.02443 -0.01201
Cl20 0.00389 -0.00207 -0.04221
Cl21 -0.00009 0.00097 0.00002
Cl22 -0.00019 0.00022 -0.00126
Cl23 0.00016 0.00005 0.00049
Cl24 0.00032 0.00007 -0.00089
Cl25 0.00065 0.00173 0.00143
Cl26 -0.00062 0.00072 0.00121
Cl27 -0.00036 -0.00012 0.00007
Cl28 0.00231 0.00046 -0.00113
Cl29 0.00029 0.00077 0.00064
Cl30 -0.00002 0.00069 -0.00033
Cl31 0.00155 -0.00099 0.00115
Cl32 -0.00020 0.00030 0.00212
Cl33 0.00010 -0.00030 -0.00068
Cl34 -0.00050 -0.00143 -0.00002
Cl35 0.00075 0.00068 -0.00160
Cl36 -0.00048 -0.00043 0.00070
Rb1 -0.00038 0.00026 -0.00135
Rb2 0.00092 0.00134 0.00204
Rb3 0.00258 -0.00295 0.00026
Rb4 -0.00098 -0.00173 0.00000
Tl1 0.00223 -0.00331 -0.00163
Tl2 -0.00081 -0.00127 -0.00036
Tl3 -0.00078 0.00372 -0.00053
Tl4 0.00048 0.00318 0.00257
V1 -0.00105 -0.00113 -0.00198
V2 -0.00008 0.00051 -0.00107
V3 -0.00018 -0.00113 -0.00258
V4 -0.00056 -0.00047 -0.00107
V5 0.05285 0.06102 0.14134
V6 0.00057 -0.00018 0.00098
V7 -0.01557 -0.00405 -0.01057
V8 -0.00051 -0.00079 0.00151
V9 -0.00045 -0.00090 -0.00096
V10 0.00020 0.00058 0.00100
V11 -0.01602 -0.00421 -0.00930
V12 -0.00025 0.00086 -0.00146
K1 -0.00015 0.00029 -0.00113
K2 -0.00077 0.00116 0.00224
K3 -0.00001 0.00028 -0.00316
K4 -0.00013 -0.00077 -0.00180

V6 moved by 0.01500 -0.00002 -0.00004; energy -139168.396909
Cl1 0.00053 0.00006 0.00015
Cl2 -0.00023 0.00006 0.00046
Cl3 0.00014 -0.00078 -0.00085
Cl4 0.00041 0.00038 -0.00015
Cl5 0.00050 0.00047 0.00032
Cl6 -0.00026 -0.00016 0.00037
Cl7 0.00049 -0.00002 0.00056
Cl8 -0.00018 -0.00030 0.00053
Cl9 -0.00012 -0.00024 0.00044
Cl10 -0.00052 0.00030 -0.00074
Cl11 0.00003 0.00006 -0.00023
Cl12 -0.00217 -0.00046 0.00046
Cl13 0.00027 -0.00017 0.00015
Cl14 0.00020 -0.00093 -0.00056
Cl15 0.04111 -0.01496 0.00477
Cl16 -0.00035 -0.00014 0.00039
Cl17 -0.00083 0.00109 -0.00054
Cl18 0.01454 0.01506 0.00150
Cl19 -0.00003 0.00040 0.00032
Cl20 -0.00002 0.00002 -0.00058
Cl21 0.04043 -0.01468 0.00318
Cl22 0.01571 0.01575 0.00279
Cl23 0.01004 0.00057 -0.00651
Cl24 0.01114 0.00111 -0.00718
Cl25 -0.00050 0.00012 -0.00040
Cl26 0.00017 -0.00006 -0.00027
Cl27 -0.00033 -0.00009 -0.00052
Cl28 -0.00017 -0.00036 -0.00038
Cl29 0.00001 0.00018 -0.00025
Cl30 -0.00043 0.00010 -0.00180
Cl31 -0.00014 -0.00038 -0.00048
Cl32 -0.00013 -0.00003 0.00023
Cl33 0.00028 -0.00079 -0.00163
Cl34 -0.00032 -0.00028 -0.00062
Cl35 -0.00195 -0.00079 -0.00048
Cl36 -0.00048 -0.00023 -0.00019
Rb1 -0.00043 -0.00008 -0.00013
Rb2 0.00081 0.00093 0.00012
Rb3 -0.00093 -0.00132 0.00169
Rb4 0.00371 0.00144 -0.00252
Tl1 -0.00241 -0.00109 0.00025
Tl2 0.00656 0.00115 -0.00199
Tl3 -0.00115 -0.00251 -0.00297
Tl4 -0.00141 -0.00069 -0.00003
V1 -0.00032 -0.00034 -0.00069
V2 0.00068 0.00020 -0.00030
V3 -0.00006 0.00004 -0.00014
V4 0.00519 0.00544 0.01261
V5 -0.00055 -0.00031 0.00018
V6 -0.14469 -0.01038 -0.01671
V7 0.00021 0.00004 -0.00046
V8 0.00497 0.00547 0.01422
V9 0.00045 0.00005 0.00059
V10 0.00098 0.00070 0.00110
V11 0.00051 0.00016 0.00153
V12 0.00037 0.00011 0.00026
K1 -0.00041 0.00026 -0.00009
K2 0.00061 0.00079 0.00051
K3 0.00030 0.00038 0.00026
K4 0.00016 -0.00039 0.00043

V6 moved by -0.01500 0.00002 0.00004; energy -139168.396912
Cl1 0.00019 -0.00004 0.00062
Cl2 0.00028 0.00021 0.00024
Cl3 0.00034 0.00075 0.00170
Cl4 0.00028 0.00023 0.00020
Cl5 -0.00013 -0.00013 0.00031
Cl6 0.00046 0.00009 0.00039
Cl7 0.00040 -0.00035 0.00101
Cl8 0.00031 0.00015 0.00010
Cl9 0.00010 0.00013 0.00074
Cl10 0.00100 -0.00036 0.00195
Cl11 0.00019 0.00024 0.00034
Cl12 0.00235 0.00100 0.00021
Cl13 -0.00085 -0.00027 -0.00023
Cl14 -0.00043 0.00036 -0.00010
Cl15 -0.04434 0.01670 -0.00583
Cl16 -0.00011 -0.00072 0.00030
Cl17 0.00042 -0.00070 -0.00014
Cl18 -0.01417 -0.01472 -0.00118
Cl19 -0.00025 -0.00137 -0.00015
Cl20 -0.00014 -0.00035 -0.00057
Cl21 -0.03707 0.01347 -0.00202
Cl22 -0.01569 -0.01613 -0.00330
Cl23 -0.00976 -0.00106 0.00744
Cl24 -0.01103 -0.00101 0.00660
Cl25 -0.00009 0.00022 -0.00032
Cl26 0.00002 -0.00007 -0.00003
Cl27 -0.00026 -0.00016 -0.00027
Cl28 0.00024 0.00035 -0.00115
Cl29 0.00001 0.00024 -0.00014
Cl30 0.00040 -0.00004 0.00122
Cl31 -0.00003 -0.00017 -0.00024
Cl32 -0.00024 -0.00004 0.00030
Cl33 -0.00005 0.00064 0.00064
Cl34 0.00001 -0.00003 -0.00029
Cl35 0.00212 0.00070 -0.00088
Cl36 -0.00036 -0.00007 0.00037
Rb1 -0.00019 -0.00009 -0.00058
Rb2 -0.00068 -0.00101 0.00009
Rb3 0.00126 0.00098 -0.00056
Rb4 -0.00412 -0.00140 0.00230
Tl1 0.00276 0.00189 -0.00057
Tl2 -0.00723 -0.00135 0.00095
Tl3 0.00063 0.00307 0.00154
Tl4 0.00096 0.00076 0.00074
V1 -0.00029 -0.00033 -0.00047
V2 -0.00100 -0.00065 -0.00123
V3 0.00017 -0.00007 -0.00057
V4 -0.00549 -0.00568 -0.01428
V5 0.00136 0.00108 0.00074
V6 0.14453 0.01052 0.01674
V7 -0.00045 0.00040 -0.00091
V8 -0.00527 -0.00613 -0.01269
V9 0.00031 -0.00002 0.00083
V10 -0.00066 -0.00017 0.00023
V11 -0.00031 0.00003 0.00034
V12 -0.00022 -0.00001 -0.00016
K1 0.00002 0.00015 -0.00064
K2 -0.00017 -0.00011 0.00048
K3 0.00001 0.00061 -0.00028
K4 -0.00003 -0.00024 0.00014

V6 moved by 0.00473 0.01423 -0.00001; energy -139168.396896
Cl1 0.00019 -0.00062 0.00051
Cl2 0.00054 -0.00035 0.00061
Cl3 -0.00007 -0.00010 -0.00120
Cl4 0.00030 0.00023 0.00015
Cl5 0.00006 -0.00092 0.00019
Cl6 0.00018 -0.00022 -0.00024
Cl7 0.00051 -0.00020 0.00139
Cl8 -0.00076 -0.00115 0.00103
Cl9 -0.00022 0.00027 0.00013
Cl10 -0.00048 0.00105 -0.00008
Cl11 0.00007 0.00019 -0.00093
Cl12 -0.00109 0.00109 -0.00032
Cl13 0.00054 -0.00167 -0.00013
Cl14 0.00038 -0.00186 -0.00064
Cl15 -0.00071 0.01126 0.00020
Cl16 -0.00013 -0.00155 0.00031
Cl17 -0.00061 -0.00027 -0.00017
Cl18 0.02025 0.05087 0.00321
Cl19 0.00025 -0.00113 0.00027
Cl20 0.00002 -0.00071 -0.00049
Cl21 -0.00187 0.01062 0.00014
Cl22 0.02017 0.04974 0.00438
Cl23 0.00411 0.00851 -0.00397
Cl24 0.00464 0.00960 -0.00432
Cl25 -0.00041 0.00009 -0.00014
Cl26 0.00015 -0.00011 0.00011
Cl27 -0.00047 0.00021 -0.00069
Cl28 -0.00056 -0.00085 0.00043
Cl29 0.00007 0.00041 -0.00019
Cl30 -0.00043 0.00098 -0.00094
Cl31 -0.00015 -0.00063 -0.00025
Cl32 -0.00015 0.00006 0.00119
Cl33 -0.00004 -0.00002 -0.00190
Cl34 -0.00011 -0.00023 -0.00095
Cl35 -0.00112 0.00051 -0.00120
Cl36 -0.00045 -0.00013 -0.00044
Rb1 -0.00041 -0.00014 -0.00004
Rb2 0.00134 0.00258 0.00070
Rb3 -0.00089 0.00017 -0.00103
Rb4 0.00216 -0.00101 -0.00231
Tl1 -0.00243 0.00352 -0.00458
Tl2 0.00267 -0.00143 -0.00220
Tl3 -0.00326 0.00151 0.00175
Tl4 -0.00199 0.00072 0.00312
V1 -0.00019 0.00045 -0.00117
V2 0.00044 -0.00055 0.00048
V3 0.00005 0.00018 -0.00076
V4 0.00670 -0.00512 0.00917
V5 -0.00062 0.00161 0.00027
V6 -0.05590 -0.13590 -0.01284
V7 0.00020 0.00171 -0.00052
V8 0.00647 -0.00479 0.01054
V9 0.00045 0.00007 -0.00041
V10 0.00079 0.00002 0.00168
V11 0.00065 0.00117 0.00104
V12 0.00023 -0.00013 0.00076
K1 -0.00033 0.00032 -0.00001
K2 0.00090 0.00171 0.00094
K3 0.00024 0.00040 0.00000
K4 0.00008 -0.00012 0.00032

V6 moved by -0.00473 -0.01423 0.00001; energy -139168.396893
Cl1 0.00053 0.00064 0.00026
Cl2 -0.00050 0.00062 0.00009
Cl3 0.00055 0.00008 0.00205
Cl4 0.00038 0.00039 -0.00010
Cl5 0.00030 0.00126 0.00045
Cl6 0.00002 0.00015 0.00100
Cl7 0.00038 -0.00016 0.00018
Cl8 0.00089 0.00100 -0.00040
Cl9 0.00019 -0.00037 0.00105
Cl10 0.00096 -0.00110 0.00130
Cl11 0.00016 0.00011 0.00104
Cl12 0.00128 -0.00055 0.00098
Cl13 -0.00112 0.00122 0.00005
Cl14 -0.00061 0.00127 -0.00002
Cl15 0.00115 -0.01111 -0.00053
Cl16 -0.00033 0.00070 0.00038
Cl17 0.00020 0.00066 -0.00052
Cl18 -0.01803 -0.04692 -0.00225
Cl19 -0.00053 0.00016 -0.00011
Cl20 -0.00019 0.00037 -0.00066
Cl21 0.00170 -0.01030 0.00027
Cl22 -0.02209 -0.05385 -0.00554
Cl23 -0.00388 -0.00893 0.00488
Cl24 -0.00449 -0.00955 0.00376
Cl25 -0.00018 0.00025 -0.00059
Cl26 0.00004 -0.00002 -0.00041
Cl27 -0.00013 -0.00047 -0.00011
Cl28 0.00062 0.00083 -0.00196
Cl29 -0.00006 0.00002 -0.00019
Cl30 0.00039 -0.00092 0.00036
Cl31 -0.00002 0.00008 -0.00047
Cl32 -0.00022 -0.00013 -0.00067
Cl33 0.00027 -0.00014 0.00091
Cl34 -0.00020 -0.00008 0.00004
Cl35 0.00129 -0.00059 -0.00016
Cl36 -0.00039 -0.00018 0.00061
Rb1 -0.00021 -0.00003 -0.00068
Rb2 -0.00122 -0.00265 -0.00049
Rb3 0.00121 -0.00051 0.00215
Rb4 -0.00259 0.00103 0.00210
Tl1 0.00280 -0.00275 0.00428
Tl2 -0.00332 0.00122 0.00115
Tl3 0.00272 -0.00095 -0.00317
Tl4 0.00155 -0.00065 -0.00241
V1 -0.00042 -0.00113 0.00000
V2 -0.00076 0.00010 -0.00200
V3 0.00005 -0.00021 0.00005
V4 -0.00706 0.00480 -0.01093
V5 0.00142 -0.00084 0.00065
V6 0.05568 0.13627 0.01287
V7 -0.00043 -0.00127 -0.00085
V8 -0.00671 0.00421 -0.00892
V9 0.00031 -0.00004 0.00183
V10 -0.00047 0.00051 -0.00034
V11 -0.00045 -0.00098 0.00084
V12 -0.00009 0.00023 -0.00066
K1 -0.00006 0.00008 -0.00072
K2 -0.00046 -0.00103 0.00005
K3 0.00008 0.00059 -0.00003
K4 0.00005 -0.00051 0.00024

V6 moved by 0.00333 0.00541 0.01359; energy -139168.396769
Cl1 0.00041 -0.00004 -0.00010
Cl2 0.00001 0.00016 0.00052
Cl3 -0.00059 -0.00148 -0.00128
Cl4 0.00039 0.00058 -0.00059
Cl5 0.00006 -0.00059 0.00025
Cl6 0.00000 -0.00055 -0.00062
Cl7 0.00085 0.00088 0.00049
Cl8 -0.00065 -0.00071 0.00117
Cl9 0.00060 -0.00074 -0.00066
Cl10 -0.00147 0.00080 -0.00065
Cl11 0.00014 -0.00017 -0.00173
Cl12 -0.00202 0.00013 0.00070
Cl13 0.00017 -0.00092 0.00059
Cl14 0.00008 -0.00126 -0.00009
Cl15 0.00750 0.00194 0.01024
Cl16 -0.00029 -0.00085 0.00082
Cl17 -0.00045 0.00037 0.00009
Cl18 0.01064 0.02327 0.00982
Cl19 0.00015 -0.00077 0.00114
Cl20 0.00002 -0.00072 -0.00042
Cl21 0.00649 0.00165 0.00896
Cl22 0.01162 0.02354 0.01196
Cl23 -0.00385 0.00104 0.04568
Cl24 -0.00309 0.00079 0.04256
Cl25 -0.00044 0.00047 -0.00050
Cl26 0.00009 0.00022 -0.00060
Cl27 0.00030 -0.00082 -0.00170
Cl28 -0.00002 0.00001 0.00003
Cl29 0.00016 0.00154 -0.00147
Cl30 -0.00153 0.00058 -0.00153
Cl31 -0.00025 -0.00032 -0.00078
Cl32 -0.00010 0.00055 -0.00028
Cl33 -0.00064 -0.00145 -0.00197
Cl34 -0.00009 -0.00061 -0.00138
Cl35 -0.00204 -0.00052 0.00015
Cl36 -0.00038 -0.00054 -0.00115
Rb1 -0.00012 0.00015 0.00255
Rb2 0.00078 0.00159 0.00006
Rb3 0.00055 -0.00254 0.00040
Rb4 -0.00118 -0.00146 -0.00200
Tl1 -0.00053 -0.00247 -0.00229
Tl2 0.00139 -0.00106 -0.00290
Tl3 -0.00333 0.00363 -0.00046
Tl4 -0.00234 0.00399 0.00175
V1 -0.00034 -0.00050 -0.00083
V2 0.00056 0.00047 0.00080
V3 0.00040 -0.00082 0.00105
V4 0.01556 0.00391 0.00909
V5 -0.00044 0.00080 -0.00054
V6 -0.05160 -0.05983 -0.14394
V7 0.00031 0.00093 -0.00119
V8 0.01563 0.00411 0.01047
V9 0.00034 -0.00079 0.00090
V10 0.00096 0.00113 0.00198
V11 0.00041 0.00043 0.00103
V12 0.00032 0.00111 0.00226
K1 -0.00001 0.00063 0.00178
K2 0.00066 0.00127 0.00043
K3 0.00020 0.00021 0.00086
K4 0.00002 -0.00039 0.00108

V6 moved by -0.00333 -0.00541 -0.01359; energy -139168.396769
Cl1 0.00031 0.00006 0.00087
Cl2 0.00004 0.00010 0.00018
Cl3 0.00108 0.00145 0.00213
Cl4 0.00029 0.00004 0.00065
Cl5 0.00031 0.00094 0.00038
Cl6 0.00021 0.00048 0.00139
Cl7 0.00004 -0.00125 0.00108
Cl8 0.00078 0.00057 -0.00054
Cl9 -0.00063 0.00064 0.00184
Cl10 0.00194 -0.00085 0.00186
Cl11 0.00009 0.00047 0.00183
Cl12 0.00220 0.00041 -0.00003
Cl13 -0.00075 0.00049 -0.00066
Cl14 -0.00031 0.00067 -0.00057
Cl15 -0.00716 -0.00167 -0.01054
Cl16 -0.00016 -0.00002 -0.00013
Cl17 0.00003 0.00002 -0.00078
Cl18 -0.00990 -0.02244 -0.00959
Cl19 -0.00044 -0.00021 -0.00097
Cl20 -0.00019 0.00039 -0.00074
Cl21 -0.00656 -0.00145 -0.00855
Cl22 -0.01199 -0.02442 -0.01238
Cl23 0.00371 -0.00171 -0.04114
Cl24 0.00366 -0.00050 -0.04676
Cl25 -0.00015 -0.00013 -0.00023
Cl26 0.00011 -0.00035 0.00030
Cl27 -0.00089 0.00057 0.00090
Cl28 0.00009 -0.00002 -0.00155
Cl29 -0.00014 -0.00112 0.00110
Cl30 0.00149 -0.00052 0.00096
Cl31 0.00008 -0.00023 0.00006
Cl32 -0.00027 -0.00062 0.00081
Cl33 0.00086 0.00130 0.00099
Cl34 -0.00021 0.00031 0.00047
Cl35 0.00221 0.00044 -0.00152
Cl36 -0.00046 0.00024 0.00132
Rb1 -0.00050 -0.00032 -0.00326
Rb2 -0.00065 -0.00166 0.00015
Rb3 -0.00021 0.00220 0.00074
Rb4 0.00074 0.00148 0.00180
Tl1 0.00088 0.00327 0.00196
Tl2 -0.00203 0.00085 0.00185
Tl3 0.00280 -0.00305 -0.00097
Tl4 0.00190 -0.00393 -0.00105
V1 -0.00027 -0.00016 -0.00034
V2 -0.00088 -0.00092 -0.00232
V3 -0.00030 0.00079 -0.00175
V4 -0.01570 -0.00412 -0.01066
V5 0.00124 -0.00003 0.00146
V6 0.05126 0.06006 0.14395
V7 -0.00054 -0.00049 -0.00018
V8 -0.01610 -0.00480 -0.00904
V9 0.00042 0.00082 0.00052
V10 -0.00064 -0.00060 -0.00065
V11 -0.00021 -0.00024 0.00084
V12 -0.00017 -0.00101 -0.00217
K1 -0.00038 -0.00023 -0.00250
K2 -0.00022 -0.00060 0.00057
K3 0.00012 0.00078 -0.00088
K4 0.00011 -0.00024 -0.00051

V7 moved by 0.01500 -0.00002 -0.00004; energy -139168.396874
Cl1 -0.00192 0.00056 -0.00006
Cl2 0.01091 -0.00528 -0.00441
Cl3 -0.00010 0.00031 0.00045
Cl4 0.00025 -0.00007 -0.00139
Cl5 0.01606 -0.00933 0.01292
Cl6 0.00012 -0.00070 0.00104
Cl7 -0.00034 -0.00137 0.00005
Cl8 0.04685 0.01498 -0.00840
Cl9 0.00005 -0.00030 0.00057
Cl10 0.00030 -0.00011 0.00047
Cl11 0.00007 0.00009 -0.00022
Cl12 0.00018 -0.00026 0.00035
Cl13 0.01021 -0.00532 -0.00448
Cl14 -0.00248 0.00037 -0.00076
Cl15 0.00005 -0.00005 -0.00004
Cl16 0.04106 0.01340 -0.00744
Cl17 -0.00069 -0.00102 -0.00130
Cl18 0.00022 0.00008 0.00010
Cl19 0.01309 -0.00946 0.01070
Cl20 -0.00015 -0.00047 -0.00195
Cl21 0.00016 0.00055 0.00036
Cl22 -0.00091 -0.00066 -0.00007
Cl23 -0.00001 0.00000 0.00058
Cl24 -0.00008 0.00014 -0.00029
Cl25 -0.00034 -0.00001 -0.00066
Cl26 0.00001 -0.00023 -0.00042
Cl27 -0.00010 -0.00004 -0.00045
Cl28 -0.00008 0.00000 -0.00087
Cl29 -0.00022 0.00021 -0.00037
Cl30 0.00004 0.00009 -0.00042
Cl31 -0.00033 -0.00026 -0.00052
Cl32 -0.00021 -0.00009 0.00039
Cl33 -0.00030 0.00003 -0.00054
Cl34 0.00009 -0.00004 -0.00060
Cl35 0.00068 0.00006 -0.00047
Cl36 0.00002 0.00036 -0.00070
Rb1 -0.00024 -0.00013 -0.00031
Rb2 0.00461 -0.00171 0.00002
Rb3 0.00005 -0.00007 0.00063
Rb4 -0.00015 0.00015 -0.00002
Tl1 0.00479 -0.00354 -0.00131
Tl2 -0.00186 0.00284 -0.00039
Tl3 -0.00284 0.00158 -0.00129
Tl4 0.00116 -0.00092 0.00165
V1 0.00533 0.00485 0.01372
V2 0.00021 0.00017 -0.00057
V3 0.00100 0.00008 0.00018
V4 -0.00022 -0.00048 -0.00118
V5 0.00540 0.00559 0.01422
V6 0.00018 0.00032 0.00030
V7 -0.14945 -0.00632 -0.01813
V8 -0.00024 -0.00018 0.00053
V9 0.00067 0.00016 0.00079
V10 0.00006 0.00014 0.00100
V11 0.00096 0.00011 0.00155
V12 -0.00063 0.00015 -0.00005
K1 0.00028 -0.00009 -0.00004
K2 -0.00026 0.00055 -0.00231
K3 -0.00004 0.00067 0.00023
K4 -0.00098 -0.00013 -0.00039

V7 moved by -0.01500 0.00002 0.00004; energy -139168.396877
Cl1 0.00263 -0.00054 0.00083
Cl2 -0.01076 0.00535 0.00491
Cl3 0.00059 -0.00033 0.00041
Cl4 0.00043 0.00068 0.00143
Cl5 -0.01562 0.00940 -0.01189
Cl6 0.00008 0.00063 -0.00028
Cl7 0.00122 0.00100 0.00152
Cl8 -0.04319 -0.01355 0.00850
Cl9 -0.00007 0.00019 0.00060
Cl10 0.00018 0.00006 0.00075
Cl11 0.00016 0.00021 0.00032
Cl12 0.00002 0.00081 0.00031
Cl13 -0.01087 0.00506 0.00460
Cl14 0.00225 -0.00095 0.00011
Cl15 0.00015 0.00035 -0.00032
Cl16 -0.04495 -0.01582 0.00859
Cl17 0.00028 0.00142 0.00062
Cl18 0.00006 -0.00021 0.00012
Cl19 -0.01346 0.00875 -0.01094
Cl20 -0.00002 0.00013 0.00080
Cl21 -0.00012 -0.00038 0.00010
Cl22 0.00102 0.00078 -0.00034
Cl23 0.00019 -0.00049 0.00062
Cl24 0.00028 -0.00003 -0.00056
Cl25 -0.00025 0.00035 -0.00007
Cl26 0.00018 0.00010 0.00011
Cl27 -0.00050 -0.00022 -0.00035
Cl28 0.00014 -0.00001 -0.00066
Cl29 0.00023 0.00022 -0.00001
Cl30 -0.00008 -0.00003 -0.00017
Cl31 0.00015 -0.00029 -0.00019
Cl32 -0.00016 0.00002 0.00013
Cl33 0.00052 -0.00019 -0.00046
Cl34 -0.00040 -0.00027 -0.00031
Cl35 -0.00053 -0.00015 -0.00089
Cl36 -0.00087 -0.00066 0.00087
Rb1 -0.00038 -0.00003 -0.00040
Rb2 -0.00445 0.00163 0.00020
Rb3 0.00029 -0.00027 0.00051
Rb4 -0.00031 -0.00013 -0.00018
Tl1 -0.00448 0.00437 0.00099
Tl2 0.00123 -0.00304 -0.00065
Tl3 0.00233 -0.00102 -0.00015
Tl4 -0.00160 0.00100 -0.00092
V1 -0.00583 -0.00546 -0.01472
V2 -0.00053 -0.00062 -0.00096
V3 -0.00090 -0.00011 -0.00088
V4 -0.00019 0.00017 -0.00064
V5 -0.00471 -0.00488 -0.01346
V6 -0.00048 -0.00012 -0.00030
V7 0.14915 0.00674 0.01686
V8 0.00005 -0.00041 0.00116
V9 0.00009 -0.00013 0.00064
V10 0.00027 0.00039 0.00033
V11 -0.00076 0.00008 0.00032
V12 0.00077 -0.00004 0.00015
K1 -0.00067 0.00049 -0.00070
K2 0.00070 0.00012 0.00329
K3 0.00035 0.00031 -0.00025
K4 0.00111 -0.00050 0.00096

V7 moved by 0.00473 0.01423 -0.00001; energy -139168.396933
Cl1 -0.00086 0.00176 0.00020
Cl2 -0.00129 0.02891 0.02020
Cl3 0.00050 -0.00069 0.00049
Cl4 -0.00003 0.00123 -0.00103
Cl5 -0.00430 0.02324 -0.01424
Cl6 -0.00028 -0.00065 0.00114
Cl7 -0.00030 -0.00049 -0.00019
Cl8 0.02910 0.01902 -0.00568
Cl9 -0.00026 -0.00083 0.00108
Cl10 0.00044 -0.00120 0.00064
Cl11 0.00000 -0.00004 0.00064
Cl12 -0.00035 -0.00099 0.00038
Cl13 -0.00241 0.02615 0.01741
Cl14 -0.00160 0.00125 -0.00051
Cl15 -0.00016 -0.00128 -0.00036
Cl16 0.02590 0.01766 -0.00522
Cl17 -0.00107 -0.00029 -0.00124
Cl18 0.00046 -0.00149 0.00011
Cl19 -0.00439 0.02024 -0.01359
Cl20 -0.00051 0.00070 -0.00175
Cl21 0.00071 -0.00088 0.00025
Cl22 -0.00016 -0.00084 0.00035
Cl23 0.00031 -0.00130 0.00058
Cl24 0.00004 -0.00048 -0.00040
Cl25 -0.00027 0.00004 -0.00097
Cl26 0.00013 -0.00016 -0.00076
Cl27 -0.00035 -0.00022 -0.00004
Cl28 0.00080 0.00000 -0.00178
Cl29 -0.00008 0.00033 -0.00057
Cl30 -0.00008 -0.00031 -0.00020
Cl31 -0.00023 -0.00011 -0.00075
Cl32 0.00055 -0.00004 -0.00080
Cl33 0.00039 -0.00020 -0.00017
Cl34 -0.00009 -0.00021 -0.00004
Cl35 -0.00003 -0.00051 0.00022
Cl36 -0.00054 -0.00038 0.00070
Rb1 -0.00040 0.00036 -0.00038
Rb2 0.00035 -0.00092 0.00029
Rb3 0.00037 0.00107 0.00197
Rb4 -0.00024 0.00075 0.00001
Tl1 -0.00169 -0.00061 0.00005
Tl2 0.00058 0.00473 -0.00114
Tl3 0.00067 0.00678 -0.00219
Tl4 -0.00101 0.00046 -0.00135
V1 0.00660 -0.00550 0.00941
V2 0.00015 0.00099 -0.00098
V3 0.00030 -0.00065 0.00047
V4 -0.00053 0.00133 -0.00116
V5 0.00763 -0.00450 0.01054
V6 -0.00021 0.00172 0.00027
V7 -0.05357 -0.13153 -0.01179
V8 0.00004 0.00060 0.00046
V9 0.00045 -0.00002 0.00215
V10 0.00014 0.00042 -0.00035
V11 0.00037 -0.00057 0.00174
V12 0.00007 0.00047 -0.00071
K1 -0.00040 0.00008 -0.00096
K2 0.00027 -0.00154 -0.00123
K3 0.00037 0.00112 0.00101
K4 -0.00002 -0.00206 -0.00024

V7 moved by -0.00473 -0.01423 0.00001; energy -139168.396928
Cl1 0.00157 -0.00175 0.00056
Cl2 0.00113 -0.02757 -0.01815
Cl3 -0.00001 0.00067 0.00036
Cl4 0.00071 -0.00062 0.00108
Cl5 0.00499 -0.02308 0.01535
Cl6 0.00049 0.00058 -0.00038
Cl7 0.00118 0.00013 0.00175
Cl8 -0.02728 -0.01870 0.00608
Cl9 0.00024 0.00072 0.00009
Cl10 0.00004 0.00115 0.00057
Cl11 0.00023 0.00034 -0.00054
Cl12 0.00056 0.00153 0.00028
Cl13 0.00205 -0.02760 -0.01878
Cl14 0.00137 -0.00182 -0.00013
Cl15 0.00036 0.00158 0.00001
Cl16 -0.02803 -0.01899 0.00611
Cl17 0.00066 0.00069 0.00056
Cl18 -0.00019 0.00137 0.00011
Cl19 0.00382 -0.02106 0.01333
Cl20 0.00034 -0.00103 0.00061
Cl21 -0.00065 0.00105 0.00021
Cl22 0.00028 0.00097 -0.00076
Cl23 -0.00013 0.00082 0.00061
Cl24 0.00016 0.00059 -0.00045
Cl25 -0.00032 0.00029 0.00024
Cl26 0.00006 0.00003 0.00046
Cl27 -0.00025 -0.00003 -0.00076
Cl28 -0.00074 -0.00001 0.00025
Cl29 0.00009 0.00009 0.00019
Cl30 0.00004 0.00037 -0.00039
Cl31 0.00006 -0.00043 0.00003
Cl32 -0.00092 -0.00003 0.00133
Cl33 -0.00016 0.00004 -0.00082
Cl34 -0.00021 -0.00010 -0.00087
Cl35 0.00019 0.00042 -0.00157
Cl36 -0.00031 0.00007 -0.00052
Rb1 -0.00022 -0.00053 -0.00033
Rb2 -0.00022 0.00085 -0.00008
Rb3 -0.00003 -0.00141 -0.00083
Rb4 -0.00022 -0.00073 -0.00022
Tl1 0.00204 0.00140 -0.00037
Tl2 -0.00119 -0.00490 0.00010
Tl3 -0.00120 -0.00629 0.00077
Tl4 0.00058 -0.00039 0.00207
V1 -0.00716 0.00484 -0.01052
V2 -0.00048 -0.00144 -0.00054
V3 -0.00020 0.00062 -0.00118
V4 0.00012 -0.00164 -0.00065
V5 -0.00687 0.00526 -0.00968
V6 -0.00009 -0.00152 -0.00026
V7 0.05327 0.13198 0.01033
V8 -0.00022 -0.00119 0.00122
V9 0.00031 0.00005 -0.00073
V10 0.00018 0.00011 0.00168
V11 -0.00018 0.00076 0.00013
V12 0.00007 -0.00037 0.00081
K1 0.00000 0.00032 0.00023
K2 0.00017 0.00221 0.00221
K3 -0.00007 -0.00014 -0.00103
K4 0.00015 0.00143 0.00080

V7 moved by 0.00333 0.00541 0.01359; energy -139168.396763
Cl1 -0.00188 0.00055 0.00033
Cl2 -0.00290 0.03046 0.03580
Cl3 -0.00030 0.00066 0.00065
Cl4 -0.00062 0.00022 -0.00214
Cl5 0.01186 -0.00940 0.02573
Cl6 0.00006 0.00024 0.00064
Cl7 -0.00095 -0.00156 0.00051
Cl8 0.00790 0.00567 0.00915
Cl9 -0.00023 -0.00049 0.00060
Cl10 0.00037 -0.00151 0.00084
Cl11 0.00007 0.00017 -0.00097
Cl12 0.00014 -0.00020 0.00081
Cl13 -0.00447 0.02639 0.03119
Cl14 -0.00226 0.00033 -0.00038
Cl15 -0.00016 -0.00050 0.00047
Cl16 0.00721 0.00507 0.00807
Cl17 -0.00173 -0.00126 -0.00073
Cl18 0.00057 -0.00110 0.00101
Cl19 0.00843 -0.00915 0.02142
Cl20 -0.00095 -0.00017 -0.00282
Cl21 0.00033 0.00025 0.00121
Cl22 -0.00020 -0.00045 0.00082
Cl23 0.00007 -0.00068 0.00111
Cl24 -0.00003 0.00007 -0.00030
Cl25 -0.00028 -0.00044 -0.00164
Cl26 0.00009 -0.00053 -0.00134
Cl27 -0.00012 0.00016 -0.00097
Cl28 0.00074 -0.00035 -0.00220
Cl29 -0.00022 0.00012 -0.00115
Cl30 -0.00007 0.00001 -0.00076
Cl31 -0.00037 -0.00031 -0.00132
Cl32 0.00050 -0.00038 -0.00090
Cl33 -0.00032 0.00028 -0.00084
Cl34 -0.00009 0.00032 -0.00124
Cl35 0.00059 0.00049 -0.00051
Cl36 -0.00009 0.00039 -0.00089
Rb1 -0.00041 0.00008 0.00019
Rb2 0.00076 -0.00052 -0.00194
Rb3 0.00038 0.00154 0.00274
Rb4 -0.00022 0.00049 0.00008
Tl1 -0.00154 0.00046 -0.00367
Tl2 0.00050 0.00273 -0.00338
Tl3 -0.00079 0.00121 -0.00439
Tl4 0.00121 -0.00151 0.00273
V1 0.01568 0.00354 0.00975
V2 0.00059 0.00024 -0.00051
V3 0.00094 0.00032 0.00129
V4 -0.00067 0.00021 -0.00277
V5 0.01615 0.00428 0.01042
V6 0.00006 0.00083 -0.00046
V7 -0.05186 -0.05582 -0.14571
V8 -0.00024 -0.00026 0.00059
V9 0.00067 0.00046 0.00304
V10 0.00025 -0.00009 0.00161
V11 0.00085 0.00041 0.00251
V12 -0.00025 -0.00030 0.00087
K1 0.00024 -0.00034 0.00058
K2 -0.00207 -0.00139 0.00224
K3 0.00036 0.00147 0.00186
K4 -0.00133 -0.00145 0.00307

V7 moved by -0.00333 -0.00541 -0.01359; energy -139168.396780
Cl1 0.00259 -0.00053 0.00043
Cl2 0.00261 -0.02774 -0.03277
Cl3 0.00078 -0.00067 0.00020
Cl4 0.00130 0.00040 0.00218
Cl5 -0.01105 0.00903 -0.02441
Cl6 0.00014 -0.00031 0.00013
Cl7 0.00182 0.00118 0.00105
Cl8 -0.00792 -0.00589 -0.00855
Cl9 0.00021 0.00038 0.00058
Cl10 0.00011 0.00145 0.00038
Cl11 0.00016 0.00013 0.00108
Cl12 0.00005 0.00074 -0.00015
Cl13 0.00426 -0.02921 -0.03352
Cl14 0.00203 -0.00091 -0.00027
Cl15 0.00036 0.00080 -0.00084
Cl16 -0.00753 -0.00586 -0.00736
Cl17 0.00133 0.00167 0.00005
Cl18 -0.00029 0.00098 -0.00079
Cl19 -0.00918 0.00887 -0.02195
Cl20 0.00078 -0.00016 0.00168
Cl21 -0.00028 -0.00008 -0.00075
Cl22 0.00032 0.00058 -0.00123
Cl23 0.00011 0.00020 0.00009
Cl24 0.00023 0.00004 -0.00055
Cl25 -0.00031 0.00078 0.00091
Cl26 0.00009 0.00040 0.00104
Cl27 -0.00048 -0.00041 0.00017
Cl28 -0.00068 0.00035 0.00068
Cl29 0.00023 0.00030 0.00077
Cl30 0.00003 0.00006 0.00018
Cl31 0.00020 -0.00024 0.00061
Cl32 -0.00087 0.00030 0.00143
Cl33 0.00054 -0.00044 -0.00015
Cl34 -0.00021 -0.00063 0.00033
Cl35 -0.00043 -0.00058 -0.00085
Cl36 -0.00075 -0.00070 0.00107
Rb1 -0.00021 -0.00025 -0.00090
Rb2 -0.00063 0.00045 0.00215
Rb3 -0.00004 -0.00188 -0.00159
Rb4 -0.00024 -0.00047 -0.00028
Tl1 0.00189 0.00034 0.00335
Tl2 -0.00113 -0.00294 0.00233
Tl3 0.00027 -0.00065 0.00296
Tl4 -0.00164 0.00158 -0.00201
V1 -0.01602 -0.00411 -0.01065
V2 -0.00091 -0.00069 -0.00102
V3 -0.00083 -0.00035 -0.00200
V4 0.00027 -0.00052 0.00096
V5 -0.01563 -0.00361 -0.00976
V6 -0.00036 -0.00063 0.00046
V7 0.05163 0.05623 0.14431
V8 0.00005 -0.00032 0.00109
V9 0.00009 -0.00043 -0.00161
V10 0.00008 0.00062 -0.00028
V11 -0.00066 -0.00022 -0.00065
V12 0.00040 0.00041 -0.00077
K1 -0.00063 0.00074 -0.00131
K2 0.00252 0.00207 -0.00128
K3 -0.00005 -0.00049 -0.00189
K4 0.00145 0.00081 -0.00248

V8 moved by 0.01500 -0.00002 -0.00004; energy -139168.396869
Cl1 0.00058 0.00006 0.00033
Cl2 -0.00046 0.00013 0.00031
Cl3 0.00019 -0.00017 0.00012
Cl4 0.00078 0.00080 -0.00074
Cl5 0.00026 0.00025 0.00017
Cl6 -0.00014 -0.00002 0.00022
Cl7 0.00095 -0.00037 0.00102
Cl8 0.00068 -0.00002 0.00042
Cl9 -0.00009 -0.00016 0.00037
Cl10 -0.00014 0.00008 0.00053
Cl11 0.00006 0.00010 0.00023
Cl12 -0.00002 0.00033 0.00016
Cl13 -0.00023 -0.00039 -0.00005
Cl14 -0.00024 0.00024 -0.00027
Cl15 0.01034 -0.00498 -0.00437
Cl16 -0.00041 -0.00036 0.00043
Cl17 -0.00026 0.00040 -0.00028
Cl18 -0.00034 -0.00130 -0.00097
Cl19 -0.00121 -0.00120 0.00026
Cl20 -0.00031 0.00026 -0.00055
Cl21 -0.00224 0.00072 -0.00028
Cl22 0.01360 -0.00917 0.01086
Cl23 0.00009 -0.00056 -0.00087
Cl24 0.04473 0.01593 -0.00895
Cl25 -0.00074 0.00054 -0.00030
Cl26 0.00025 -0.00026 -0.00012
Cl27 -0.00263 0.00043 -0.00078
Cl28 -0.00022 -0.00033 -0.00064
Cl29 0.00000 -0.00046 0.00061
Cl30 0.01575 -0.00963 0.01196
Cl31 -0.00016 -0.00031 -0.00033
Cl32 -0.00021 -0.00011 0.00005
Cl33 0.01092 -0.00518 -0.00488
Cl34 -0.00105 -0.00130 -0.00130
Cl35 0.04357 0.01432 -0.00790
Cl36 -0.00053 -0.00053 -0.00130
Rb1 -0.00052 0.00010 -0.00018
Rb2 0.00016 0.00010 0.00025
Rb3 -0.00169 0.00082 0.00004
Rb4 0.00440 -0.00166 -0.00020
Tl1 0.00154 -0.00054 0.00119
Tl2 -0.00104 0.00031 -0.00434
Tl3 -0.00046 0.00024 -0.00075
Tl4 0.00456 -0.00408 -0.00083
V1 -0.00040 -0.00034 -0.00020
V2 0.00015 -0.00016 -0.00071
V3 -0.00076 0.00019 -0.00061
V4 0.00070 -0.00017 -0.00017
V5 0.00077 0.00058 0.00075
V6 0.00503 0.00536 0.01423
V7 -0.00026 0.00040 -0.00089
V8 -0.15002 -0.00722 -0.01738
V9 0.00078 0.00038 0.00070
V10 0.00583 0.00551 0.01469
V11 0.00033 -0.00029 0.00061
V12 0.00106 0.00009 0.00053
K1 -0.00128 0.00038 -0.00109
K2 -0.00084 0.00232 0.00062
K3 0.00025 0.00044 -0.00003
K4 0.00058 -0.00060 0.00060

V8 moved by -0.01500 0.00002 0.00004; energy -139168.396872
Cl1 0.00014 -0.00005 0.00044
Cl2 0.00052 0.00014 0.00039
Cl3 0.00030 0.00015 0.00073
Cl4 -0.00010 -0.00018 0.00079
Cl5 0.00011 0.00010 0.00047
Cl6 0.00033 -0.00005 0.00055
Cl7 -0.00007 0.00001 0.00055
Cl8 -0.00054 -0.00012 0.00021
Cl9 0.00007 0.00006 0.00081
Cl10 0.00062 -0.00014 0.00069
Cl11 0.00017 0.00021 -0.00011
Cl12 0.00021 0.00021 0.00050
Cl13 -0.00035 -0.00004 -0.00003
Cl14 0.00001 -0.00081 -0.00038
Cl15 -0.01005 0.00513 0.00383
Cl16 -0.00005 -0.00050 0.00025
Cl17 -0.00016 -0.00001 -0.00041
Cl18 0.00061 0.00116 0.00119
Cl19 0.00093 0.00023 -0.00010
Cl20 0.00014 -0.00059 -0.00060
Cl21 0.00228 -0.00055 0.00073
Cl22 -0.01339 0.00903 -0.01086
Cl23 0.00010 0.00008 0.00206
Cl24 -0.04106 -0.01427 0.00763
Cl25 0.00014 -0.00019 -0.00042
Cl26 -0.00006 0.00013 -0.00018
Cl27 0.00203 -0.00069 -0.00002
Cl28 0.00028 0.00032 -0.00089
Cl29 0.00001 0.00087 -0.00099
Cl30 -0.01586 0.00996 -0.01294
Cl31 -0.00001 -0.00024 -0.00039
Cl32 -0.00016 0.00004 0.00048
Cl33 -0.01079 0.00521 0.00407
Cl34 0.00075 0.00099 0.00039
Cl35 -0.04694 -0.01599 0.00707
Cl36 -0.00031 0.00022 0.00149
Rb1 -0.00009 -0.00027 -0.00053
Rb2 -0.00004 -0.00017 -0.00004
Rb3 0.00202 -0.00116 0.00110
Rb4 -0.00488 0.00169 0.00000
Tl1 -0.00119 0.00134 -0.00152
Tl2 0.00041 -0.00052 0.00332
Tl3 -0.00006 0.00031 -0.00069
Tl4 -0.00496 0.00413 0.00154
V1 -0.00021 -0.00033 -0.00096
V2 -0.00047 -0.00029 -0.00082
V3 0.00086 -0.00022 -0.00010
V4 -0.00110 -0.00014 -0.00164
V5 0.00004 0.00019 0.00017
V6 -0.00521 -0.00510 -0.01406
V7 0.00002 0.00003 -0.00048
V8 0.14989 0.00667 0.01899
V9 -0.00001 -0.00035 0.00072
V10 -0.00563 -0.00503 -0.01351
V11 -0.00013 0.00048 0.00126
V12 -0.00091 0.00001 -0.00044
K1 0.00088 0.00001 0.00035
K2 0.00128 -0.00165 0.00037
K3 0.00006 0.00055 0.00001
K4 -0.00045 -0.00002 -0.00003

V8 moved by 0.00473 0.01423 -0.00001; energy -139168.396933
Cl1 0.00029 -0.00013 0.00070
Cl2 0.00035 0.00003 0.00058
Cl3 0.00022 -0.00007 -0.00016
Cl4 0.00021 0.00005 0.00058
Cl5 -0.00008 -0.00053 0.00033
Cl6 0.00018 0.00011 -0.00014
Cl7 0.00055 -0.00041 0.00126
Cl8 -0.00012 -0.00034 0.00118
Cl9 0.00007 0.00002 -0.00003
Cl10 -0.00002 0.00020 0.00032
Cl11 0.00085 0.00017 -0.00098
Cl12 0.00071 0.00056 -0.00061
Cl13 -0.00027 -0.00117 -0.00020
Cl14 0.00053 -0.00127 -0.00026
Cl15 -0.00178 0.02642 0.01594
Cl16 -0.00019 -0.00108 0.00043
Cl17 0.00008 -0.00121 -0.00030
Cl18 -0.00068 -0.00053 -0.00087
Cl19 -0.00030 -0.00143 0.00067
Cl20 -0.00007 -0.00083 -0.00052
Cl21 -0.00146 0.00155 -0.00001
Cl22 -0.00416 0.02060 -0.01339
Cl23 -0.00029 0.00059 -0.00061
Cl24 0.02753 0.01897 -0.00643
Cl25 -0.00005 -0.00053 -0.00029
Cl26 0.00004 -0.00060 0.00004
Cl27 -0.00151 0.00164 -0.00056
Cl28 -0.00033 -0.00078 -0.00060
Cl29 -0.00034 -0.00047 0.00055
Cl30 -0.00437 0.02354 -0.01503
Cl31 0.00004 -0.00144 -0.00028
Cl32 -0.00027 -0.00027 0.00084
Cl33 -0.00074 0.02770 0.01723
Cl34 -0.00101 -0.00040 -0.00154
Cl35 0.02747 0.01928 -0.00586
Cl36 -0.00077 0.00084 -0.00099
Rb1 -0.00007 0.00053 0.00076
Rb2 0.00011 0.00062 0.00021
Rb3 0.00070 0.00473 -0.00069
Rb4 0.00011 -0.00087 0.00015
Tl1 -0.00065 0.00089 -0.00183
Tl2 -0.00021 -0.00261 -0.00276
Tl3 -0.00005 0.00235 0.00151
Tl4 -0.00205 -0.00112 0.00050
V1 -0.00024 -0.00005 -0.00146
V2 -0.00010 -0.00043 0.00055
V3 0.00004 0.00052 -0.00104
V4 0.00017 -0.00086 -0.00008
V5 0.00026 0.00192 0.00055
V6 0.00701 -0.00458 0.01033
V7 -0.00006 0.00114 -0.00109
V8 -0.05408 -0.13089 -0.00836
V9 0.00061 0.00123 0.00041
V10 0.00715 -0.00516 0.01067
V11 -0.00009 0.00155 0.00066
V12 0.00030 -0.00071 0.00094
K1 -0.00029 -0.00156 -0.00086
K2 0.00111 0.00393 0.00019
K3 0.00010 0.00094 0.00001
K4 -0.00015 -0.00039 -0.00026

V8 moved by -0.00473 -0.01423 0.00001; energy -139168.396942
Cl1 0.00043 0.00014 0.00007
Cl2 -0.00030 0.00023 0.00012
Cl3 0.00027 0.00006 0.00101
Cl4 0.00048 0.00057 -0.00054
Cl5 0.00045 0.00088 0.00031
Cl6 0.00001 -0.00018 0.00091
Cl7 0.00033 0.00004 0.00031
Cl8 0.00025 0.00020 -0.00057
Cl9 -0.00009 -0.00013 0.00121
Cl10 0.00051 -0.00026 0.00090
Cl11 -0.00063 0.00013 0.00109
Cl12 -0.00051 -0.00002 0.00128
Cl13 -0.00031 0.00073 0.00012
Cl14 -0.00077 0.00070 -0.00040
Cl15 0.00177 -0.02509 -0.01505
Cl16 -0.00026 0.00022 0.00025
Cl17 -0.00049 0.00160 -0.00039
Cl18 0.00096 0.00040 0.00109
Cl19 0.00001 0.00044 -0.00050
Cl20 -0.00010 0.00049 -0.00063
Cl21 0.00150 -0.00138 0.00046
Cl22 0.00455 -0.02062 0.01339
Cl23 0.00047 -0.00108 0.00179
Cl24 -0.02570 -0.01841 0.00538
Cl25 -0.00054 0.00087 -0.00044
Cl26 0.00014 0.00047 -0.00034
Cl27 0.00091 -0.00190 -0.00023
Cl28 0.00039 0.00077 -0.00092
Cl29 0.00035 0.00088 -0.00092
Cl30 0.00403 -0.02330 0.01400
Cl31 -0.00021 0.00088 -0.00044
Cl32 -0.00010 0.00020 -0.00031
Cl33 0.00117 -0.02892 -0.01955
Cl34 0.00070 0.00010 0.00063
Cl35 -0.02900 -0.01984 0.00473
Cl36 -0.00007 -0.00114 0.00118
Rb1 -0.00054 -0.00070 -0.00146
Rb2 0.00002 -0.00070 0.00000
Rb3 -0.00035 -0.00500 0.00181
Rb4 -0.00057 0.00089 -0.00035
Tl1 0.00100 -0.00010 0.00150
Tl2 -0.00042 0.00240 0.00172
Tl3 -0.00048 -0.00180 -0.00296
Tl4 0.00161 0.00120 0.00022
V1 -0.00037 -0.00062 0.00030
V2 -0.00023 -0.00002 -0.00207
V3 0.00006 -0.00055 0.00033
V4 -0.00057 0.00055 -0.00173
V5 0.00054 -0.00115 0.00038
V6 -0.00725 0.00479 -0.01027
V7 -0.00019 -0.00070 -0.00028
V8 0.05397 0.13030 0.01016
V9 0.00016 -0.00119 0.00101
V10 -0.00688 0.00568 -0.00939
V11 0.00028 -0.00136 0.00120
V12 -0.00016 0.00081 -0.00084
K1 -0.00010 0.00196 0.00012
K2 -0.00069 -0.00329 0.00080
K3 0.00021 0.00005 -0.00003
K4 0.00028 -0.00023 0.00083

V8 moved by 0.00333 0.00541 0.01359; energy -139168.396802
Cl1 0.00048 0.00026 -0.00028
Cl2 -0.00022 0.00075 -0.00022
Cl3 0.00023 -0.00058 -0.00084
Cl4 0.00064 0.00086 -0.00116
Cl5 -0.00015 -0.00029 -0.00029
Cl6 0.00009 -0.00013 -0.00087
Cl7 0.00032 0.00031 -0.00019
Cl8 0.00046 0.00055 0.00019
Cl9 0.00004 -0.00038 -0.00076
Cl10 0.00015 -0.00020 -0.00050
Cl11 0.00080 -0.00020 -0.00120
Cl12 0.00066 0.00000 -0.00099
Cl13 -0.00026 -0.00074 0.00027
Cl14 0.00007 -0.00014 0.00073
Cl15 -0.00359 0.02795 0.02967
Cl16 -0.00021 -0.00055 0.00053
Cl17 0.00031 -0.00077 0.00058
Cl18 -0.00127 -0.00143 -0.00033
Cl19 -0.00020 -0.00112 0.00116
Cl20 -0.00015 -0.00047 0.00009
Cl21 -0.00185 0.00058 0.00030
Cl22 0.00984 -0.00971 0.02203
Cl23 -0.00062 -0.00031 -0.00155
Cl24 0.00737 0.00562 0.00728
Cl25 -0.00090 0.00087 -0.00013
Cl26 0.00001 -0.00036 -0.00037
Cl27 -0.00262 0.00038 -0.00052
Cl28 -0.00012 -0.00030 -0.00014
Cl29 0.00009 0.00049 -0.00011
Cl30 0.01098 -0.00947 0.02443
Cl31 0.00011 -0.00182 -0.00020
Cl32 -0.00021 -0.00005 -0.00085
Cl33 -0.00209 0.02763 0.03158
Cl34 -0.00182 -0.00143 -0.00104
Cl35 0.00784 0.00578 0.00828
Cl36 -0.00141 -0.00023 -0.00227
Rb1 -0.00010 0.00093 0.00173
Rb2 0.00013 0.00034 0.00028
Rb3 -0.00034 0.00043 -0.00211
Rb4 0.00058 -0.00057 -0.00218
Tl1 0.00148 -0.00096 0.00214
Tl2 -0.00329 -0.00237 0.00188
Tl3 -0.00006 0.00298 0.00264
Tl4 -0.00202 0.00018 -0.00320
V1 -0.00006 -0.00062 0.00065
V2 0.00011 0.00018 0.00153
V3 -0.00025 -0.00036 0.00071
V4 0.00049 0.00018 0.00060
V5 0.00041 0.00108 -0.00019
V6 0.01545 0.00415 0.01018
V7 -0.00040 0.00032 -0.00093
V8 -0.05277 -0.05393 -0.14180
V9 0.00111 0.00049 0.00090
V10 0.01616 0.00416 0.01085
V11 -0.00025 0.00046 -0.00107
V12 0.00103 0.00032 0.00201
K1 -0.00166 -0.00094 0.00259
K2 0.00083 0.00233 -0.00158
K3 0.00007 0.00066 0.00064
K4 0.00050 -0.00086 0.00142

V8 moved by -0.00333 -0.00541 -0.01359; energy -139168.396782
Cl1 0.00024 -0.00025 0.00105
Cl2 0.00027 -0.00048 0.00091
Cl3 0.00025 0.00056 0.00170
Cl4 0.00004 -0.00024 0.00121
Cl5 0.00052 0.00064 0.00093
Cl6 0.00011 0.00006 0.00164
Cl7 0.00056 -0.00067 0.00176
Cl8 -0.00033 -0.00068 0.00043
Cl9 -0.00006 0.00027 0.00194
Cl10 0.00034 0.00014 0.00172
Cl11 -0.00057 0.00050 0.00131
Cl12 -0.00047 0.00055 0.00165
Cl13 -0.00031 0.00030 -0.00035
Cl14 -0.00031 -0.00043 -0.00138
Cl15 0.00345 -0.02535 -0.02787
Cl16 -0.00025 -0.00031 0.00015
Cl17 -0.00072 0.00116 -0.00127
Cl18 0.00154 0.00128 0.00055
Cl19 -0.00009 0.00014 -0.00100
Cl20 -0.00002 0.00014 -0.00124
Cl21 0.00189 -0.00041 0.00015
Cl22 -0.00926 0.00914 -0.02174
Cl23 0.00080 -0.00018 0.00273
Cl24 -0.00731 -0.00559 -0.00815
Cl25 0.00031 -0.00054 -0.00060
Cl26 0.00018 0.00023 0.00007
Cl27 0.00203 -0.00065 -0.00027
Cl28 0.00019 0.00029 -0.00139
Cl29 -0.00008 -0.00007 -0.00027
Cl30 -0.01148 0.01025 -0.02570
Cl31 -0.00028 0.00127 -0.00052
Cl32 -0.00016 -0.00002 0.00138
Cl33 0.00265 -0.03022 -0.03487
Cl34 0.00152 0.00113 0.00014
Cl35 -0.00752 -0.00579 -0.00963
Cl36 0.00057 -0.00007 0.00246
Rb1 -0.00052 -0.00110 -0.00244
Rb2 -0.00001 -0.00041 -0.00007
Rb3 0.00067 -0.00077 0.00324
Rb4 -0.00104 0.00059 0.00198
Tl1 -0.00114 0.00176 -0.00247
Tl2 0.00264 0.00215 -0.00290
Tl3 -0.00047 -0.00244 -0.00409
Tl4 0.00158 -0.00010 0.00392
V1 -0.00055 -0.00006 -0.00181
V2 -0.00043 -0.00063 -0.00305
V3 0.00035 0.00034 -0.00142
V4 -0.00089 -0.00049 -0.00242
V5 0.00040 -0.00031 0.00111
V6 -0.01545 -0.00384 -0.00990
V7 0.00016 0.00012 -0.00044
V8 0.05257 0.05343 0.14364
V9 -0.00035 -0.00045 0.00052
V10 -0.01612 -0.00373 -0.00978
V11 0.00045 -0.00027 0.00294
V12 -0.00089 -0.00021 -0.00192
K1 0.00127 0.00135 -0.00334
K2 -0.00039 -0.00166 0.00257
K3 0.00024 0.00033 -0.00066
K4 -0.00036 0.00023 -0.00085

V9 moved by 0.01500 -0.00002 -0.00004; energy -139168.396896
Cl1 0.00025 -0.00071 -0.00103
Cl2 -0.00004 0.00004 0.00022
Cl3 0.00028 -0.00010 0.00032
Cl4 -0.00234 -0.00057 0.00018
Cl5 -0.00007 0.00001 0.00019
Cl6 0.00020 -0.00019 0.00029
Cl7 -0.00020 0.00003 -0.00108
Cl8 -0.00001 -0.00015 -0.00007
Cl9 -0.00034 0.00033 0.00040
Cl10 0.00024 -0.00014 0.00085
Cl11 -0.00032 -0.00015 0.00031
Cl12 0.00008 0.00032 0.00015
Cl13 -0.00037 -0.00020 -0.00013
Cl14 -0.00020 -0.00109 -0.00159
Cl15 -0.00009 0.00008 -0.00028
Cl16 -0.00031 -0.00048 -0.00003
Cl17 -0.00080 0.00026 -0.00199
Cl18 0.00018 -0.00009 0.00005
Cl19 -0.00037 -0.00058 -0.00009
Cl20 -0.00245 -0.00106 -0.00040
Cl21 0.00004 0.00013 0.00009
Cl22 0.00001 -0.00009 -0.00032
Cl23 0.00021 -0.00021 0.00049
Cl24 -0.00007 -0.00038 -0.00004
Cl25 0.04616 -0.01681 0.00388
Cl26 0.03878 -0.01474 0.00260
Cl27 0.00028 0.00000 -0.00005
Cl28 0.01141 0.00076 -0.00716
Cl29 0.01368 0.01298 0.00086
Cl30 -0.00072 0.00095 -0.00051
Cl31 0.01619 0.01540 0.00181
Cl32 0.01001 0.00059 -0.00600
Cl33 0.00037 -0.00079 -0.00070
Cl34 -0.00017 0.00094 -0.00022
Cl35 0.00016 0.00011 -0.00075
Cl36 -0.00038 0.00003 0.00019
Rb1 -0.00233 -0.00123 -0.00011
Rb2 -0.00015 0.00001 0.00042
Rb3 0.00423 0.00137 -0.00213
Rb4 -0.00131 -0.00127 0.00121
Tl1 -0.00004 0.00035 -0.00007
Tl2 -0.00002 -0.00033 -0.00003
Tl3 -0.00019 0.00019 -0.00042
Tl4 0.00036 0.00065 0.00032
V1 0.00067 0.00014 -0.00009
V2 0.00019 -0.00006 -0.00084
V3 0.00551 0.00583 0.01374
V4 -0.00039 -0.00005 -0.00083
V5 0.00137 0.00085 0.00095
V6 -0.00007 0.00016 -0.00008
V7 0.00017 0.00020 -0.00044
V8 0.00030 -0.00019 0.00151
V9 -0.14702 -0.00677 -0.01609
V10 -0.00087 -0.00053 0.00036
V11 0.00551 0.00629 0.01505
V12 0.00045 -0.00024 0.00007
K1 0.00070 0.00126 -0.00032
K2 -0.00082 -0.00032 0.00009
K3 0.00503 0.00161 -0.00104
K4 -0.00061 -0.00246 -0.00167

V9 moved by -0.01500 0.00002 0.00004; energy -139168.396885
Cl1 0.00047 0.00074 0.00180
Cl2 0.00009 0.00022 0.00049
Cl3 0.00021 0.00009 0.00054
Cl4 0.00303 0.00119 -0.00013
Cl5 0.00044 0.00034 0.00045
Cl6 0.00000 0.00012 0.00048
Cl7 0.00109 -0.00040 0.00266
Cl8 0.00014 0.00000 0.00070
Cl9 0.00032 -0.00044 0.00078
Cl10 0.00025 0.00009 0.00037
Cl11 0.00055 0.00045 -0.00021
Cl12 0.00012 0.00022 0.00052
Cl13 -0.00021 -0.00023 0.00005
Cl14 -0.00003 0.00051 0.00093
Cl15 0.00029 0.00023 -0.00008
Cl16 -0.00015 -0.00038 0.00071
Cl17 0.00038 0.00013 0.00130
Cl18 0.00010 -0.00004 0.00018
Cl19 0.00009 -0.00039 0.00025
Cl20 0.00228 0.00072 -0.00075
Cl21 0.00001 0.00005 0.00036
Cl22 0.00010 0.00022 -0.00009
Cl23 -0.00002 -0.00027 0.00071
Cl24 0.00027 0.00049 -0.00081
Cl25 -0.04321 0.01569 -0.00392
Cl26 -0.04190 0.01602 -0.00358
Cl27 -0.00088 -0.00025 -0.00075
Cl28 -0.01127 -0.00078 0.00536
Cl29 -0.01378 -0.01303 -0.00134
Cl30 0.00068 -0.00089 -0.00008
Cl31 -0.01625 -0.01544 -0.00243
Cl32 -0.01046 -0.00065 0.00678
Cl33 -0.00014 0.00063 -0.00030
Cl34 -0.00013 -0.00126 -0.00069
Cl35 0.00000 -0.00020 -0.00061
Cl36 -0.00046 -0.00033 -0.00002
Rb1 0.00171 0.00106 -0.00060
Rb2 0.00027 -0.00009 -0.00022
Rb3 -0.00394 -0.00174 0.00329
Rb4 0.00085 0.00128 -0.00140
Tl1 0.00040 0.00045 -0.00024
Tl2 -0.00062 0.00013 -0.00101
Tl3 -0.00033 0.00036 -0.00102
Tl4 -0.00081 -0.00058 0.00039
V1 -0.00128 -0.00081 -0.00108
V2 -0.00051 -0.00040 -0.00068
V3 -0.00553 -0.00593 -0.01461
V4 -0.00002 -0.00027 -0.00099
V5 -0.00057 -0.00007 -0.00002
V6 -0.00022 0.00004 0.00009
V7 -0.00041 0.00024 -0.00094
V8 -0.00049 -0.00040 0.00018
V9 0.14756 0.00680 0.01749
V10 0.00120 0.00106 0.00098
V11 -0.00520 -0.00603 -0.01303
V12 -0.00031 0.00034 0.00002
K1 -0.00109 -0.00086 -0.00041
K2 0.00126 0.00099 0.00091
K3 -0.00469 -0.00062 0.00102
K4 0.00074 0.00182 0.00222

V9 moved by 0.00473 0.01423 -0.00001; energy -139168.396952
Cl1 0.00011 0.00004 -0.00135
Cl2 -0.00029 0.00028 0.00004
Cl3 0.00020 -0.00046 0.00049
Cl4 -0.00102 0.00084 -0.00068
Cl5 0.00001 -0.00003 -0.00007
Cl6 0.00009 -0.00109 0.00021
Cl7 -0.00011 0.00080 -0.00010
Cl8 0.00000 -0.00006 -0.00031
Cl9 0.00007 -0.00030 0.00077
Cl10 0.00023 -0.00014 0.00139
Cl11 -0.00077 -0.00111 0.00071
Cl12 0.00003 0.00021 0.00044
Cl13 -0.00057 -0.00001 -0.00027
Cl14 -0.00049 -0.00039 -0.00187
Cl15 -0.00002 0.00007 -0.00002
Cl16 -0.00026 -0.00044 -0.00017
Cl17 -0.00073 0.00121 -0.00111
Cl18 0.00024 0.00018 0.00006
Cl19 -0.00032 -0.00054 -0.00036
Cl20 -0.00144 0.00015 -0.00136
Cl21 0.00007 0.00004 0.00042
Cl22 0.00003 -0.00032 -0.00017
Cl23 0.00017 -0.00016 0.00099
Cl24 -0.00039 -0.00101 0.00069
Cl25 -0.00129 0.01189 0.00025
Cl26 -0.00119 0.01078 0.00003
Cl27 0.00047 -0.00183 -0.00029
Cl28 0.00448 0.00950 -0.00432
Cl29 0.01558 0.04223 0.00178
Cl30 -0.00049 -0.00049 -0.00009
Cl31 0.02073 0.05199 0.00309
Cl32 0.00369 0.00870 -0.00343
Cl33 0.00050 -0.00178 -0.00087
Cl34 0.00035 -0.00095 -0.00017
Cl35 0.00016 -0.00045 -0.00066
Cl36 -0.00042 -0.00083 0.00010
Rb1 -0.00218 0.00239 -0.00360
Rb2 -0.00008 0.00007 0.00051
Rb3 0.00259 -0.00129 -0.00176
Rb4 -0.00122 0.00025 -0.00160
Tl1 -0.00003 0.00042 0.00016
Tl2 -0.00013 -0.00025 -0.00044
Tl3 -0.00024 0.00044 -0.00061
Tl4 0.00058 0.00190 0.00088
V1 0.00047 -0.00052 0.00062
V2 0.00012 0.00052 -0.00141
V3 0.00696 -0.00530 0.00965
V4 -0.00034 0.00003 -0.00127
V5 0.00117 0.00024 0.00158
V6 -0.00009 0.00016 -0.00089
V7 0.00011 0.00013 -0.00014
V8 0.00038 0.00084 0.00102
V9 -0.05284 -0.12921 -0.01199
V10 -0.00091 0.00160 0.00052
V11 0.00717 -0.00480 0.01114
V12 0.00045 0.00149 0.00006
K1 0.00128 0.00298 0.00038
K2 -0.00111 0.00107 0.00261
K3 0.00255 -0.00039 -0.00135
K4 -0.00213 0.00060 0.00213

V9 moved by -0.00473 -0.01423 0.00001; energy -139168.396951
Cl1 0.00061 -0.00001 0.00213
Cl2 0.00034 -0.00001 0.00065
Cl3 0.00028 0.00044 0.00037
Cl4 0.00171 -0.00022 0.00074
Cl5 0.00036 0.00038 0.00071
Cl6 0.00011 0.00102 0.00056
Cl7 0.00099 -0.00117 0.00168
Cl8 0.00013 -0.00009 0.00094
Cl9 -0.00009 0.00020 0.00041
Cl10 0.00025 0.00008 -0.00017
Cl11 0.00100 0.00141 -0.00060
Cl12 0.00017 0.00033 0.00022
Cl13 -0.00001 -0.00042 0.00019
Cl14 0.00025 -0.00019 0.00122
Cl15 0.00022 0.00023 -0.00035
Cl16 -0.00020 -0.00042 0.00086
Cl17 0.00032 -0.00082 0.00042
Cl18 0.00004 -0.00032 0.00016
Cl19 0.00004 -0.00043 0.00053
Cl20 0.00126 -0.00049 0.00021
Cl21 -0.00002 0.00014 0.00004
Cl22 0.00008 0.00045 -0.00025
Cl23 0.00001 -0.00033 0.00021
Cl24 0.00059 0.00112 -0.00155
Cl25 0.00045 -0.01139 -0.00102
Cl26 0.00162 -0.01106 -0.00029
Cl27 -0.00107 0.00158 -0.00051
Cl28 -0.00438 -0.00946 0.00250
Cl29 -0.01742 -0.04557 -0.00286
Cl30 0.00045 0.00055 -0.00050
Cl31 -0.01890 -0.04845 -0.00313
Cl32 -0.00410 -0.00882 0.00425
Cl33 -0.00028 0.00163 -0.00012
Cl34 -0.00065 0.00064 -0.00074
Cl35 0.00001 0.00036 -0.00070
Cl36 -0.00042 0.00053 0.00007
Rb1 0.00155 -0.00252 0.00286
Rb2 0.00020 -0.00015 -0.00031
Rb3 -0.00228 0.00095 0.00291
Rb4 0.00077 -0.00023 0.00141
Tl1 0.00039 0.00038 -0.00047
Tl2 -0.00050 0.00004 -0.00060
Tl3 -0.00028 0.00012 -0.00083
Tl4 -0.00102 -0.00183 -0.00017
V1 -0.00108 -0.00015 -0.00178
V2 -0.00044 -0.00096 -0.00012
V3 -0.00691 0.00528 -0.01042
V4 -0.00007 -0.00034 -0.00055
V5 -0.00036 0.00053 -0.00066
V6 -0.00020 0.00004 0.00090
V7 -0.00035 0.00031 -0.00123
V8 -0.00057 -0.00142 0.00066
V9 0.05340 0.12875 0.01344
V10 0.00124 -0.00107 0.00082
V11 -0.00692 0.00498 -0.00921
V12 -0.00031 -0.00139 0.00004
K1 -0.00166 -0.00258 -0.00111
K2 0.00154 -0.00040 -0.00161
K3 -0.00222 0.00138 0.00133
K4 0.00228 -0.00123 -0.00158

V9 moved by 0.00333 0.00541 0.01359; energy -139168.396807
Cl1 -0.00051 -0.00139 -0.00140
Cl2 0.00074 -0.00046 -0.00102
Cl3 0.00022 -0.00004 0.00014
Cl4 -0.00198 -0.00009 0.00042
Cl5 -0.00011 -0.00048 -0.00042
Cl6 0.00016 -0.00075 0.00032
Cl7 -0.00116 0.00068 -0.00078
Cl8 0.00006 -0.00050 -0.00105
Cl9 -0.00007 0.00023 0.00067
Cl10 0.00063 0.00108 0.00029
Cl11 -0.00058 -0.00063 0.00087
Cl12 0.00012 0.00063 -0.00018
Cl13 0.00045 -0.00091 -0.00155
Cl14 -0.00122 -0.00198 -0.00199
Cl15 0.00002 0.00054 -0.00047
Cl16 -0.00012 -0.00107 -0.00088
Cl17 -0.00183 0.00075 -0.00176
Cl18 0.00040 0.00130 -0.00120
Cl19 -0.00013 -0.00114 -0.00091
Cl20 -0.00234 -0.00086 -0.00021
Cl21 0.00003 0.00063 -0.00027
Cl22 -0.00036 0.00041 -0.00120
Cl23 0.00018 0.00046 -0.00009
Cl24 0.00019 0.00002 0.00022
Cl25 0.00736 0.00222 0.01005
Cl26 0.00688 0.00146 0.00909
Cl27 0.00016 -0.00081 0.00015
Cl28 -0.00333 0.00188 0.04480
Cl29 0.00860 0.01998 0.00935
Cl30 -0.00036 0.00024 0.00001
Cl31 0.01122 0.02313 0.01099
Cl32 -0.00401 0.00143 0.03909
Cl33 0.00033 -0.00098 -0.00056
Cl34 0.00009 -0.00040 0.00017
Cl35 0.00007 -0.00015 -0.00086
Cl36 -0.00047 -0.00042 0.00038
Rb1 -0.00093 -0.00216 -0.00190
Rb2 0.00031 0.00052 0.00244
Rb3 -0.00096 -0.00181 -0.00129
Rb4 0.00025 -0.00255 -0.00004
Tl1 0.00049 0.00047 0.00481
Tl2 -0.00020 -0.00071 0.00068
Tl3 -0.00042 0.00013 0.00025
Tl4 0.00031 0.00137 0.00042
V1 0.00050 0.00048 0.00081
V2 -0.00011 -0.00049 -0.00112
V3 0.01590 0.00361 0.00953
V4 0.00007 -0.00110 0.00030
V5 0.00128 0.00151 0.00204
V6 -0.00023 -0.00090 0.00028
V7 0.00007 0.00154 0.00132
V8 0.00012 -0.00014 0.00128
V9 -0.05038 -0.05675 -0.14071
V10 -0.00061 0.00063 0.00018
V11 0.01642 0.00456 0.01087
V12 0.00041 0.00061 -0.00047
K1 0.00064 0.00197 -0.00025
K2 -0.00121 0.00318 0.00173
K3 0.00125 -0.00032 -0.00183
K4 -0.00238 0.00226 0.00042

V9 moved by -0.00333 -0.00541 -0.01359; energy -139168.396785
Cl1 0.00123 0.00141 0.00217
Cl2 -0.00069 0.00073 0.00172
Cl3 0.00027 0.00003 0.00072
Cl4 0.00267 0.00071 -0.00037
Cl5 0.00048 0.00083 0.00106
Cl6 0.00005 0.00068 0.00045
Cl7 0.00205 -0.00104 0.00237
Cl8 0.00008 0.00036 0.00167
Cl9 0.00005 -0.00033 0.00050
Cl10 -0.00015 -0.00115 0.00093
Cl11 0.00081 0.00093 -0.00077
Cl12 0.00007 -0.00008 0.00084
Cl13 -0.00103 0.00048 0.00148
Cl14 0.00099 0.00139 0.00133
Cl15 0.00018 -0.00024 0.00011
Cl16 -0.00034 0.00021 0.00157
Cl17 0.00142 -0.00036 0.00106
Cl18 -0.00012 -0.00143 0.00142
Cl19 -0.00015 0.00016 0.00107
Cl20 0.00217 0.00052 -0.00095
Cl21 0.00002 -0.00046 0.00073
Cl22 0.00047 -0.00028 0.00079
Cl23 0.00001 -0.00095 0.00129
Cl24 0.00001 0.00009 -0.00108
Cl25 -0.00811 -0.00184 -0.01085
Cl26 -0.00655 -0.00163 -0.00934
Cl27 -0.00076 0.00055 -0.00095
Cl28 0.00307 -0.00202 -0.04295
Cl29 -0.00903 -0.02047 -0.00976
Cl30 0.00032 -0.00018 -0.00060
Cl31 -0.01094 -0.02275 -0.01171
Cl32 0.00396 -0.00134 -0.04186
Cl33 -0.00010 0.00082 -0.00043
Cl34 -0.00040 0.00009 -0.00108
Cl35 0.00009 0.00006 -0.00050
Cl36 -0.00037 0.00011 -0.00021
Rb1 0.00031 0.00200 0.00119
Rb2 -0.00018 -0.00059 -0.00223
Rb3 0.00129 0.00146 0.00243
Rb4 -0.00071 0.00256 -0.00016
Tl1 -0.00013 0.00033 -0.00511
Tl2 -0.00043 0.00050 -0.00173
Tl3 -0.00010 0.00043 -0.00169
Tl4 -0.00077 -0.00130 0.00030
V1 -0.00112 -0.00115 -0.00198
V2 -0.00021 0.00004 -0.00040
V3 -0.01608 -0.00374 -0.01049
V4 -0.00048 0.00079 -0.00212
V5 -0.00047 -0.00073 -0.00111
V6 -0.00007 0.00110 -0.00027
V7 -0.00031 -0.00110 -0.00269
V8 -0.00031 -0.00045 0.00040
V9 0.05114 0.05672 0.14208
V10 0.00093 -0.00010 0.00115
V11 -0.01596 -0.00426 -0.00876
V12 -0.00027 -0.00050 0.00057
K1 -0.00103 -0.00156 -0.00048
K2 0.00165 -0.00249 -0.00073
K3 -0.00094 0.00131 0.00181
K4 0.00253 -0.00291 0.00014

V10 moved by 0.01500 -0.00002 -0.00004; energy -139168.396882
Cl1 0.00016 -0.00001 0.00029
Cl2 0.00003 0.00015 0.00025
Cl3 0.00016 -0.00002 0.00035
Cl4 0.00010 -0.00009 0.00045
Cl5 0.00017 0.00015 0.00027
Cl6 -0.00030 -0.00003 -0.00131
Cl7 0.00038 -0.00033 0.00067
Cl8 0.00015 -0.00006 0.00022
Cl9 -0.00003 -0.00072 -0.00073
Cl10 0.00003 -0.00015 0.00047
Cl11 -0.00220 -0.00061 0.00029
Cl12 0.00005 0.00021 0.00001
Cl13 -0.00025 -0.00028 -0.00013
Cl14 -0.00065 -0.00029 -0.00027
Cl15 0.00004 -0.00062 -0.00165
Cl16 -0.00020 -0.00035 0.00018
Cl17 -0.00010 0.00011 -0.00040
Cl18 -0.00006 -0.00022 -0.00003
Cl19 -0.00023 -0.00030 -0.00004
Cl20 -0.00045 -0.00044 -0.00031
Cl21 -0.00006 -0.00003 0.00007
Cl22 -0.00072 0.00046 -0.00173
Cl23 0.00004 -0.00033 0.00028
Cl24 -0.00230 -0.00070 -0.00034
Cl25 0.00031 0.00032 -0.00010
Cl26 0.00039 -0.00075 -0.00032
Cl27 0.04254 -0.01692 0.00402
Cl28 0.00004 0.00015 -0.00068
Cl29 -0.00074 0.00123 -0.00040
Cl30 0.01517 0.01620 0.00123
Cl31 -0.00009 0.00077 -0.00017
Cl32 -0.00008 0.00013 0.00018
Cl33 0.04084 -0.01585 0.00229
Cl34 0.01580 0.01623 0.00240
Cl35 0.01004 0.00068 -0.00713
Cl36 0.01103 0.00096 -0.00653
Rb1 -0.00134 -0.00088 -0.00094
Rb2 0.00013 -0.00010 0.00028
Rb3 0.00098 0.00088 0.00061
Rb4 -0.00090 -0.00200 -0.00193
Tl1 0.00040 0.00020 0.00027
Tl2 -0.00046 -0.00016 -0.00044
Tl3 -0.00059 0.00038 -0.00022
Tl4 0.00689 0.00127 -0.00103
V1 -0.00018 -0.00029 -0.00070
V2 0.00077 0.00022 -0.00031
V3 0.00049 0.00005 0.00030
V4 0.00006 -0.00014 -0.00068
V5 0.00062 0.00048 0.00032
V6 0.00068 0.00049 0.00052
V7 -0.00022 0.00023 -0.00057
V8 0.00570 0.00522 0.01512
V9 -0.00066 -0.00078 0.00043
V10 -0.14860 -0.00979 -0.01720
V11 0.00048 -0.00009 0.00106
V12 0.00554 0.00587 0.01400
K1 0.00334 0.00159 -0.00288
K2 -0.00169 -0.00082 0.00080
K3 0.00061 0.00096 0.00002
K4 -0.00107 -0.00152 0.00152

V10 moved by -0.01500 0.00002 0.00004; energy -139168.396876
Cl1 0.00056 0.00002 0.00047
Cl2 0.00002 0.00012 0.00045
Cl3 0.00033 0.00001 0.00051
Cl4 0.00058 0.00071 -0.00040
Cl5 0.00020 0.00020 0.00036
Cl6 0.00051 -0.00004 0.00208
Cl7 0.00050 -0.00004 0.00090
Cl8 -0.00001 -0.00008 0.00040
Cl9 0.00001 0.00063 0.00192
Cl10 0.00045 0.00009 0.00075
Cl11 0.00243 0.00091 -0.00019
Cl12 0.00014 0.00034 0.00066
Cl13 -0.00032 -0.00016 0.00006
Cl14 0.00041 -0.00028 -0.00038
Cl15 0.00016 0.00091 0.00128
Cl16 -0.00026 -0.00051 0.00051
Cl17 -0.00031 0.00028 -0.00028
Cl18 0.00034 0.00009 0.00024
Cl19 -0.00005 -0.00068 0.00021
Cl20 0.00027 0.00010 -0.00084
Cl21 0.00011 0.00020 0.00038
Cl22 0.00082 -0.00033 0.00131
Cl23 0.00014 -0.00016 0.00092
Cl24 0.00250 0.00080 -0.00051
Cl25 -0.00090 0.00002 -0.00062
Cl26 -0.00020 0.00063 0.00002
Cl27 -0.04663 0.01819 -0.00552
Cl28 0.00003 -0.00016 -0.00085
Cl29 0.00075 -0.00081 0.00002
Cl30 -0.01509 -0.01560 -0.00171
Cl31 -0.00009 -0.00131 -0.00055
Cl32 -0.00028 -0.00019 0.00035
Cl33 -0.03728 0.01426 -0.00262
Cl34 -0.01620 -0.01707 -0.00342
Cl35 -0.00979 -0.00076 0.00551
Cl36 -0.01195 -0.00127 0.00699
Rb1 0.00071 0.00070 0.00023
Rb2 -0.00001 0.00002 -0.00007
Rb3 -0.00065 -0.00122 0.00053
Rb4 0.00044 0.00203 0.00174
Tl1 -0.00004 0.00059 -0.00059
Tl2 -0.00017 -0.00005 -0.00062
Tl3 0.00007 0.00018 -0.00121
Tl4 -0.00739 -0.00119 0.00174
V1 -0.00043 -0.00038 -0.00046
V2 -0.00110 -0.00068 -0.00122
V3 -0.00039 -0.00008 -0.00101
V4 -0.00046 -0.00018 -0.00114
V5 0.00019 0.00029 0.00060
V6 -0.00097 -0.00029 -0.00051
V7 -0.00001 0.00021 -0.00080
V8 -0.00576 -0.00573 -0.01327
V9 0.00141 0.00081 0.00099
V10 0.14908 0.01020 0.01856
V11 -0.00028 0.00028 0.00081
V12 -0.00552 -0.00584 -0.01406
K1 -0.00369 -0.00117 0.00213
K2 0.00212 0.00149 0.00020
K3 -0.00030 0.00003 -0.00004
K4 0.00120 0.00090 -0.00096

V10 moved by 0.00473 0.01423 -0.00001; energy -139168.396882
Cl1 0.00020 -0.00006 0.00058
Cl2 0.00010 0.00007 0.00059
Cl3 -0.00005 0.00023 0.00023
Cl4 -0.00028 -0.00063 0.00124
Cl5 0.00026 0.00039 0.00029
Cl6 -0.00025 0.00093 -0.00036
Cl7 0.00039 -0.00062 0.00092
Cl8 0.00012 -0.00001 0.00067
Cl9 -0.00027 0.00010 -0.00105
Cl10 0.00012 -0.00011 0.00023
Cl11 -0.00111 0.00071 -0.00054
Cl12 0.00008 0.00030 -0.00016
Cl13 -0.00028 -0.00065 -0.00001
Cl14 -0.00013 -0.00067 -0.00011
Cl15 -0.00014 0.00011 -0.00195
Cl16 -0.00026 -0.00050 0.00047
Cl17 -0.00025 -0.00078 -0.00045
Cl18 0.00007 -0.00019 -0.00029
Cl19 -0.00005 -0.00058 0.00083
Cl20 -0.00102 -0.00132 0.00022
Cl21 -0.00027 0.00030 -0.00004
Cl22 -0.00063 0.00110 -0.00089
Cl23 0.00004 -0.00022 0.00000
Cl24 -0.00129 0.00091 -0.00112
Cl25 0.00055 -0.00141 -0.00045
Cl26 0.00057 -0.00178 -0.00046
Cl27 -0.00150 0.01169 0.00005
Cl28 -0.00002 -0.00067 -0.00075
Cl29 -0.00050 -0.00029 -0.00002
Cl30 0.02088 0.05185 0.00322
Cl31 0.00038 -0.00105 -0.00012
Cl32 -0.00009 -0.00044 0.00032
Cl33 -0.00176 0.01102 -0.00052
Cl34 0.01930 0.05071 0.00333
Cl35 0.00405 0.00901 -0.00530
Cl36 0.00440 0.00971 -0.00449
Rb1 -0.00171 0.00060 0.00186
Rb2 0.00009 0.00007 0.00014
Rb3 0.00146 0.00245 0.00123
Rb4 -0.00243 0.00094 0.00197
Tl1 0.00033 0.00031 -0.00018
Tl2 -0.00052 -0.00009 -0.00044
Tl3 -0.00051 0.00038 -0.00022
Tl4 0.00290 -0.00129 -0.00148
V1 -0.00023 -0.00025 -0.00156
V2 0.00057 -0.00045 0.00030
V3 0.00060 0.00113 -0.00022
V4 -0.00002 -0.00032 -0.00040
V5 0.00060 0.00112 -0.00023
V6 0.00053 -0.00016 0.00112
V7 -0.00027 0.00042 -0.00107
V8 0.00675 -0.00565 0.01108
V9 -0.00071 0.00135 0.00056
V10 -0.05649 -0.13783 -0.01161
V11 0.00053 0.00157 0.00102
V12 0.00677 -0.00511 0.01007
K1 0.00208 -0.00090 -0.00261
K2 -0.00159 0.00260 -0.00267
K3 0.00088 0.00194 0.00049
K4 -0.00100 -0.00002 -0.00126

V10 moved by -0.00473 -0.01423 0.00001; energy -139168.396872
Cl1 0.00052 0.00008 0.00018
Cl2 -0.00005 0.00019 0.00011
Cl3 0.00054 -0.00025 0.00063
Cl4 0.00095 0.00123 -0.00118
Cl5 0.00011 -0.00004 0.00035
Cl6 0.00045 -0.00100 0.00113
Cl7 0.00049 0.00025 0.00066
Cl8 0.00001 -0.00013 -0.00005
Cl9 0.00025 -0.00020 0.00223
Cl10 0.00036 0.00005 0.00099
Cl11 0.00135 -0.00041 0.00065
Cl12 0.00011 0.00025 0.00082
Cl13 -0.00029 0.00022 -0.00007
Cl14 -0.00010 0.00009 -0.00054
Cl15 0.00033 0.00018 0.00158
Cl16 -0.00020 -0.00036 0.00022
Cl17 -0.00016 0.00117 -0.00023
Cl18 0.00021 0.00006 0.00051
Cl19 -0.00023 -0.00039 -0.00067
Cl20 0.00084 0.00098 -0.00137
Cl21 0.00031 -0.00012 0.00049
Cl22 0.00074 -0.00097 0.00048
Cl23 0.00014 -0.00026 0.00120
Cl24 0.00149 -0.00081 0.00027
Cl25 -0.00114 0.00174 -0.00028
Cl26 -0.00038 0.00165 0.00015
Cl27 0.00114 -0.01211 -0.00080
Cl28 0.00009 0.00066 -0.00078
Cl29 0.00051 0.00072 -0.00036
Cl30 -0.01887 -0.04772 -0.00305
Cl31 -0.00055 0.00051 -0.00060
Cl32 -0.00028 0.00037 0.00020
Cl33 0.00176 -0.01103 -0.00051
Cl34 -0.02166 -0.05525 -0.00499
Cl35 -0.00385 -0.00904 0.00367
Cl36 -0.00528 -0.01009 0.00494
Rb1 0.00110 -0.00078 -0.00258
Rb2 0.00004 -0.00014 0.00006
Rb3 -0.00113 -0.00279 -0.00010
Rb4 0.00196 -0.00091 -0.00215
Tl1 0.00003 0.00049 -0.00015
Tl2 -0.00012 -0.00012 -0.00061
Tl3 -0.00001 0.00018 -0.00121
Tl4 -0.00337 0.00137 0.00220
V1 -0.00038 -0.00042 0.00040
V2 -0.00089 0.00000 -0.00183
V3 -0.00050 -0.00115 -0.00049
V4 -0.00039 0.00000 -0.00142
V5 0.00020 -0.00035 0.00115
V6 -0.00082 0.00036 -0.00111
V7 0.00003 0.00002 -0.00030
V8 -0.00689 0.00506 -0.00933
V9 0.00146 -0.00132 0.00086
V10 0.05684 0.13866 0.01292
V11 -0.00033 -0.00138 0.00085
V12 -0.00667 0.00522 -0.01003
K1 -0.00245 0.00130 0.00187
K2 0.00204 -0.00197 0.00369
K3 -0.00057 -0.00095 -0.00051
K4 0.00112 -0.00061 0.00181

V10 moved by 0.00333 0.00541 0.01359; energy -139168.396787
Cl1 0.00027 0.00046 0.00017
Cl2 0.00002 0.00063 -0.00008
Cl3 0.00088 -0.00081 -0.00095
Cl4 0.00038 0.00040 0.00073
Cl5 0.00027 0.00141 -0.00102
Cl6 -0.00131 0.00045 -0.00108
Cl7 0.00003 0.00012 -0.00009
Cl8 0.00018 0.00058 -0.00046
Cl9 -0.00087 -0.00139 -0.00126
Cl10 0.00032 -0.00069 -0.00030
Cl11 -0.00209 -0.00033 0.00081
Cl12 0.00011 -0.00036 -0.00081
Cl13 -0.00027 -0.00011 -0.00041
Cl14 -0.00031 -0.00016 -0.00015
Cl15 -0.00072 -0.00151 -0.00224
Cl16 -0.00021 -0.00004 -0.00013
Cl17 -0.00023 -0.00042 -0.00037
Cl18 0.00003 -0.00063 -0.00066
Cl19 0.00043 0.00056 -0.00017
Cl20 -0.00086 -0.00083 0.00027
Cl21 0.00062 -0.00046 -0.00098
Cl22 -0.00169 0.00093 -0.00166
Cl23 0.00008 -0.00068 -0.00067
Cl24 -0.00219 -0.00015 -0.00012
Cl25 0.00022 -0.00041 0.00005
Cl26 0.00035 -0.00098 -0.00018
Cl27 0.00724 0.00156 0.01013
Cl28 0.00000 -0.00031 -0.00049
Cl29 -0.00035 0.00040 0.00007
Cl30 0.01087 0.02401 0.00965
Cl31 0.00020 -0.00050 0.00024
Cl32 -0.00015 -0.00019 0.00011
Cl33 0.00625 0.00155 0.00836
Cl34 0.01126 0.02411 0.01140
Cl35 -0.00377 0.00046 0.04031
Cl36 -0.00352 0.00076 0.04358
Rb1 -0.00184 0.00277 0.00090
Rb2 0.00000 -0.00019 0.00078
Rb3 0.00093 0.00150 0.00066
Rb4 -0.00265 0.00272 0.00038
Tl1 0.00029 -0.00012 0.00095
Tl2 -0.00006 0.00014 0.00406
Tl3 -0.00013 0.00101 0.00194
Tl4 0.00158 -0.00089 -0.00208
V1 -0.00038 -0.00132 -0.00031
V2 0.00061 0.00081 0.00061
V3 0.00028 0.00014 0.00003
V4 0.00000 0.00110 0.00095
V5 0.00047 0.00007 0.00010
V6 0.00059 0.00088 0.00136
V7 0.00012 -0.00078 0.00048
V8 0.01602 0.00362 0.01137
V9 -0.00042 0.00039 0.00023
V10 -0.05311 -0.05956 -0.14184
V11 0.00045 0.00064 0.00050
V12 0.01626 0.00423 0.01017
K1 -0.00136 -0.00137 -0.00222
K2 -0.00033 -0.00191 -0.00101
K3 0.00060 0.00144 0.00012
K4 0.00056 -0.00284 0.00025

V10 moved by -0.00333 -0.00541 -0.01359; energy -139168.396764
Cl1 0.00045 -0.00044 0.00059
Cl2 0.00003 -0.00037 0.00078
Cl3 -0.00039 0.00079 0.00180
Cl4 0.00030 0.00021 -0.00068
Cl5 0.00010 -0.00106 0.00166
Cl6 0.00152 -0.00053 0.00187
Cl7 0.00086 -0.00049 0.00167
Cl8 -0.00005 -0.00072 0.00109
Cl9 0.00085 0.00129 0.00245
Cl10 0.00016 0.00063 0.00152
Cl11 0.00233 0.00064 -0.00071
Cl12 0.00008 0.00091 0.00148
Cl13 -0.00031 -0.00032 0.00033
Cl14 0.00008 -0.00042 -0.00051
Cl15 0.00092 0.00180 0.00186
Cl16 -0.00025 -0.00082 0.00082
Cl17 -0.00018 0.00081 -0.00032
Cl18 0.00025 0.00050 0.00088
Cl19 -0.00071 -0.00154 0.00034
Cl20 0.00069 0.00050 -0.00142
Cl21 -0.00058 0.00064 0.00143
Cl22 0.00179 -0.00079 0.00123
Cl23 0.00010 0.00019 0.00186
Cl24 0.00238 0.00025 -0.00073
Cl25 -0.00081 0.00075 -0.00078
Cl26 -0.00015 0.00085 -0.00013
Cl27 -0.00766 -0.00187 -0.01086
Cl28 0.00007 0.00030 -0.00104
Cl29 0.00036 0.00002 -0.00045
Cl30 -0.01043 -0.02297 -0.01023
Cl31 -0.00037 -0.00005 -0.00096
Cl32 -0.00022 0.00012 0.00042
Cl33 -0.00617 -0.00166 -0.00941
Cl34 -0.01205 -0.02541 -0.01231
Cl35 0.00363 -0.00078 -0.03850
Cl36 0.00302 -0.00081 -0.04675
Rb1 0.00122 -0.00295 -0.00162
Rb2 0.00012 0.00012 -0.00057
Rb3 -0.00060 -0.00184 0.00047
Rb4 0.00218 -0.00266 -0.00056
Tl1 0.00007 0.00092 -0.00127
Tl2 -0.00058 -0.00035 -0.00511
Tl3 -0.00039 -0.00045 -0.00336
Tl4 -0.00203 0.00098 0.00279
V1 -0.00023 0.00065 -0.00086
V2 -0.00094 -0.00127 -0.00214
V3 -0.00018 -0.00017 -0.00073
V4 -0.00040 -0.00142 -0.00277
V5 0.00033 0.00070 0.00082
V6 -0.00088 -0.00067 -0.00135
V7 -0.00036 0.00122 -0.00185
V8 -0.01593 -0.00410 -0.00942
V9 0.00118 -0.00036 0.00119
V10 0.05337 0.06007 0.14333
V11 -0.00025 -0.00045 0.00137
V12 -0.01640 -0.00423 -0.01033
K1 0.00098 0.00177 0.00149
K2 0.00077 0.00257 0.00200
K3 -0.00029 -0.00045 -0.00013
K4 -0.00044 0.00222 0.00031

V11 moved by 0.01500 -0.00002 -0.00004; energy -139168.396864
Cl1 0.00028 -0.00013 0.00006
Cl2 0.00000 -0.00002 0.00006
Cl3 0.00038 0.00004 0.00041
Cl4 0.00025 0.00030 -0.00013
Cl5 -0.00004 0.00012 0.00013
Cl6 0.00019 -0.00003 0.00028
Cl7 0.00020 -0.00010 0.00052
Cl8 -0.00003 -0.00009 0.00026
Cl9 -0.00011 0.00000 0.00059
Cl10 0.00053 0.00011 0.00036
Cl11 0.00076 0.00029 0.00022
Cl12 0.00050 0.00073 -0.00041
Cl13 -0.00265 0.00048 -0.00048
Cl14 0.01168 -0.00577 -0.00466
Cl15 -0.00031 0.00047 -0.00018
Cl16 -0.00027 -0.00080 -0.00109
Cl17 0.01589 -0.00962 0.01242
Cl18 0.00001 -0.00077 0.00094
Cl19 -0.00049 -0.00170 -0.00095
Cl20 0.04681 0.01525 -0.00936
Cl21 0.00014 -0.00013 0.00016
Cl22 0.00004 0.00003 -0.00034
Cl23 0.00000 -0.00029 0.00053
Cl24 -0.00003 -0.00064 -0.00038
Cl25 0.01012 -0.00468 -0.00435
Cl26 -0.00248 0.00064 -0.00072
Cl27 -0.00027 -0.00039 -0.00030
Cl28 0.04102 0.01281 -0.00927
Cl29 -0.00060 -0.00108 -0.00122
Cl30 -0.00009 0.00015 -0.00018
Cl31 0.01506 -0.01054 0.01174
Cl32 -0.00027 -0.00043 -0.00138
Cl33 0.00014 0.00043 -0.00031
Cl34 -0.00091 -0.00110 0.00001
Cl35 -0.00009 -0.00006 -0.00068
Cl36 -0.00057 -0.00020 0.00020
Rb1 0.00053 -0.00075 0.00041
Rb2 -0.00096 0.00011 -0.00096
Rb3 0.00494 -0.00170 0.00048
Rb4 -0.00211 0.00115 -0.00064
Tl1 -0.00012 0.00061 0.00030
Tl2 -0.00024 -0.00021 -0.00035
Tl3 0.00038 -0.00006 -0.00035
Tl4 -0.00194 0.00283 0.00048
V1 -0.00003 -0.00021 -0.00041
V2 -0.00035 -0.00032 -0.00042
V3 0.00098 -0.00003 0.00037
V4 -0.00083 -0.00001 -0.00104
V5 0.00574 0.00595 0.01465
V6 0.00026 0.00055 0.00007
V7 0.00074 0.00022 -0.00007
V8 0.00013 -0.00057 0.00052
V9 0.00567 0.00562 0.01491
V10 0.00054 0.00059 0.00083
V11 -0.15095 -0.00587 -0.01793
V12 -0.00023 0.00032 -0.00027
K1 -0.00005 0.00039 -0.00026
K2 0.00366 -0.00248 -0.00041
K3 -0.00051 0.00069 -0.00277
K4 -0.00007 -0.00016 0.00033

V11 moved by -0.01500 0.00002 0.00004; energy -139168.396861
Cl1 0.00043 0.00015 0.00071
Cl2 0.00005 0.00029 0.00063
Cl3 0.00011 -0.00005 0.00045
Cl4 0.00044 0.00031 0.00019
Cl5 0.00041 0.00023 0.00051
Cl6 0.00001 -0.00004 0.00049
Cl7 0.00069 -0.00026 0.00105
Cl8 0.00017 -0.00006 0.00036
Cl9 0.00009 -0.00010 0.00059
Cl10 -0.00005 -0.00017 0.00086
Cl11 -0.00054 0.00000 -0.00011
Cl12 -0.00031 -0.00018 0.00107
Cl13 0.00207 -0.00091 0.00040
Cl14 -0.01183 0.00500 0.00381
Cl15 0.00052 -0.00017 -0.00018
Cl16 -0.00019 -0.00006 0.00177
Cl17 -0.01620 0.00972 -0.01268
Cl18 0.00027 0.00065 -0.00072
Cl19 0.00020 0.00072 0.00111
Cl20 -0.04349 -0.01399 0.00768
Cl21 -0.00009 0.00030 0.00029
Cl22 0.00007 0.00010 -0.00007
Cl23 0.00019 -0.00020 0.00066
Cl24 0.00023 0.00074 -0.00048
Cl25 -0.01079 0.00519 0.00380
Cl26 0.00267 -0.00077 0.00042
Cl27 -0.00033 0.00014 -0.00050
Cl28 -0.04441 -0.01432 0.00827
Cl29 0.00062 0.00150 0.00085
Cl30 0.00005 -0.00009 -0.00041
Cl31 -0.01532 0.01028 -0.01289
Cl32 -0.00009 0.00036 0.00192
Cl33 0.00008 -0.00059 -0.00068
Cl34 0.00060 0.00079 -0.00092
Cl35 0.00025 -0.00003 -0.00069
Cl36 -0.00027 -0.00011 -0.00002
Rb1 -0.00115 0.00058 -0.00112
Rb2 0.00109 -0.00019 0.00118
Rb3 -0.00457 0.00135 0.00066
Rb4 0.00166 -0.00113 0.00045
Tl1 0.00047 0.00019 -0.00063
Tl2 -0.00039 0.00000 -0.00069
Tl3 -0.00090 0.00061 -0.00109
Tl4 0.00149 -0.00275 0.00024
V1 -0.00058 -0.00046 -0.00075
V2 0.00003 -0.00013 -0.00111
V3 -0.00088 0.00000 -0.00108
V4 0.00043 -0.00030 -0.00078
V5 -0.00482 -0.00512 -0.01357
V6 -0.00056 -0.00035 -0.00006
V7 -0.00098 0.00022 -0.00130
V8 -0.00033 -0.00002 0.00117
V9 -0.00503 -0.00565 -0.01365
V10 -0.00022 -0.00006 0.00050
V11 0.15110 0.00598 0.01980
V12 0.00038 -0.00021 0.00037
K1 -0.00034 0.00001 -0.00047
K2 -0.00326 0.00318 0.00141
K3 0.00083 0.00030 0.00273
K4 0.00020 -0.00047 0.00023

V11 moved by 0.00473 0.01423 -0.00001; energy -139168.396931
Cl1 0.00042 -0.00006 -0.00020
Cl2 -0.00005 0.00010 -0.00025
Cl3 0.00028 -0.00005 0.00070
Cl4 0.00122 0.00035 -0.00103
Cl5 0.00012 0.00034 -0.00003
Cl6 0.00001 -0.00036 0.00052
Cl7 0.00033 0.00002 0.00036
Cl8 0.00071 -0.00012 -0.00073
Cl9 0.00000 -0.00015 0.00091
Cl10 0.00031 -0.00011 0.00098
Cl11 -0.00003 -0.00031 0.00097
Cl12 0.00004 0.00002 0.00086
Cl13 -0.00170 0.00141 -0.00008
Cl14 -0.00208 0.02918 0.01900
Cl15 0.00032 -0.00052 -0.00005
Cl16 -0.00057 0.00044 -0.00072
Cl17 -0.00407 0.02269 -0.01385
Cl18 -0.00020 -0.00072 0.00083
Cl19 -0.00090 -0.00078 -0.00098
Cl20 0.02906 0.01924 -0.00679
Cl21 -0.00002 -0.00047 0.00036
Cl22 0.00017 -0.00098 -0.00037
Cl23 0.00005 -0.00055 0.00083
Cl24 -0.00002 -0.00119 -0.00038
Cl25 -0.00202 0.02630 0.01543
Cl26 -0.00147 0.00155 -0.00035
Cl27 -0.00055 -0.00140 -0.00031
Cl28 0.02560 0.01781 -0.00680
Cl29 -0.00092 -0.00033 -0.00111
Cl30 0.00027 -0.00150 -0.00019
Cl31 -0.00531 0.02165 -0.01550
Cl32 -0.00065 0.00083 -0.00123
Cl33 0.00074 -0.00117 -0.00038
Cl34 -0.00037 -0.00103 0.00005
Cl35 0.00008 -0.00078 -0.00068
Cl36 -0.00051 -0.00062 0.00021
Rb1 -0.00066 0.00002 -0.00117
Rb2 -0.00009 -0.00181 -0.00052
Rb3 0.00053 -0.00089 0.00075
Rb4 0.00030 0.00501 -0.00152
Tl1 0.00038 0.00103 0.00127
Tl2 -0.00040 0.00044 -0.00042
Tl3 -0.00042 0.00013 -0.00144
Tl4 0.00066 0.00476 -0.00026
V1 -0.00021 -0.00046 0.00083
V2 -0.00012 -0.00007 -0.00172
V3 0.00027 -0.00074 0.00046
V4 -0.00030 0.00034 -0.00149
V5 0.00768 -0.00464 0.01072
V6 0.00004 0.00129 -0.00006
V7 0.00017 -0.00045 0.00010
V8 -0.00039 0.00119 0.00059
V9 0.00790 -0.00505 0.01109
V10 0.00010 0.00190 0.00073
V11 -0.05333 -0.13186 -0.00793
V12 0.00028 0.00087 -0.00044
K1 -0.00021 0.00098 -0.00029
K2 -0.00111 -0.00038 0.00073
K3 0.00027 -0.00143 -0.00181
K4 0.00031 0.00106 0.00181

V11 moved by -0.00473 -0.01423 0.00001; energy -139168.396928
Cl1 0.00029 0.00008 0.00097
Cl2 0.00010 0.00016 0.00094
Cl3 0.00020 0.00004 0.00015
Cl4 -0.00054 0.00027 0.00108
Cl5 0.00025 0.00001 0.00067
Cl6 0.00019 0.00029 0.00025
Cl7 0.00055 -0.00039 0.00122
Cl8 -0.00057 -0.00002 0.00135
Cl9 -0.00002 0.00004 0.00027
Cl10 0.00017 0.00006 0.00024
Cl11 0.00025 0.00061 -0.00085
Cl12 0.00016 0.00053 -0.00019
Cl13 0.00111 -0.00185 0.00000
Cl14 0.00162 -0.02863 -0.01829
Cl15 -0.00011 0.00082 -0.00031
Cl16 0.00012 -0.00130 0.00140
Cl17 0.00394 -0.02244 0.01356
Cl18 0.00048 0.00059 -0.00061
Cl19 0.00061 -0.00020 0.00114
Cl20 -0.02752 -0.01908 0.00540
Cl21 0.00007 0.00065 0.00009
Cl22 -0.00006 0.00112 -0.00004
Cl23 0.00014 0.00006 0.00037
Cl24 0.00023 0.00129 -0.00047
Cl25 0.00162 -0.02703 -0.01744
Cl26 0.00166 -0.00167 0.00005
Cl27 -0.00005 0.00115 -0.00048
Cl28 -0.02713 -0.01825 0.00550
Cl29 0.00094 0.00075 0.00073
Cl30 -0.00031 0.00157 -0.00039
Cl31 0.00485 -0.02208 0.01438
Cl32 0.00028 -0.00090 0.00177
Cl33 -0.00051 0.00100 -0.00061
Cl34 0.00006 0.00073 -0.00096
Cl35 0.00008 0.00069 -0.00068
Cl36 -0.00034 0.00032 -0.00004
Rb1 0.00004 -0.00018 0.00046
Rb2 0.00021 0.00173 0.00073
Rb3 -0.00019 0.00055 0.00039
Rb4 -0.00076 -0.00505 0.00134
Tl1 -0.00002 -0.00023 -0.00160
Tl2 -0.00023 -0.00064 -0.00062
Tl3 -0.00010 0.00042 0.00001
Tl4 -0.00109 -0.00465 0.00098
V1 -0.00040 -0.00021 -0.00199
V2 -0.00021 -0.00038 0.00019
V3 -0.00016 0.00072 -0.00117
V4 -0.00011 -0.00066 -0.00033
V5 -0.00683 0.00543 -0.00974
V6 -0.00034 -0.00109 0.00007
V7 -0.00041 0.00089 -0.00147
V8 0.00020 -0.00178 0.00110
V9 -0.00719 0.00507 -0.00972
V10 0.00022 -0.00138 0.00061
V11 0.05345 0.13200 0.00972
V12 -0.00013 -0.00077 0.00054
K1 -0.00019 -0.00058 -0.00045
K2 0.00154 0.00105 0.00026
K3 0.00004 0.00241 0.00178
K4 -0.00018 -0.00168 -0.00124

V11 moved by 0.00333 0.00541 0.01359; energy -139168.396792
Cl1 0.00040 -0.00056 -0.00096
Cl2 -0.00005 -0.00023 -0.00086
Cl3 0.00030 0.00019 -0.00014
Cl4 0.00115 -0.00002 -0.00156
Cl5 -0.00003 -0.00002 -0.00063
Cl6 0.00009 -0.00009 -0.00022
Cl7 0.00020 -0.00009 -0.00040
Cl8 0.00064 -0.00050 -0.00116
Cl9 -0.00009 0.00026 0.00008
Cl10 0.00030 0.00046 -0.00033
Cl11 0.00061 0.00068 0.00010
Cl12 0.00035 0.00076 -0.00064
Cl13 -0.00245 0.00042 -0.00014
Cl14 -0.00384 0.03020 0.03397
Cl15 -0.00041 0.00085 0.00005
Cl16 -0.00109 -0.00062 -0.00181
Cl17 0.01156 -0.00973 0.02509
Cl18 0.00018 0.00010 0.00035
Cl19 -0.00131 -0.00199 -0.00029
Cl20 0.00764 0.00550 0.00848
Cl21 -0.00009 -0.00014 0.00011
Cl22 0.00009 -0.00125 -0.00018
Cl23 0.00003 -0.00026 0.00002
Cl24 0.00008 -0.00047 0.00016
Cl25 -0.00377 0.02591 0.02852
Cl26 -0.00219 0.00046 -0.00028
Cl27 -0.00055 -0.00109 0.00001
Cl28 0.00691 0.00524 0.00730
Cl29 -0.00163 -0.00126 -0.00072
Cl30 0.00048 -0.00106 0.00062
Cl31 0.01050 -0.01068 0.02372
Cl32 -0.00112 -0.00014 -0.00267
Cl33 0.00047 0.00019 0.00050
Cl34 -0.00070 -0.00034 0.00007
Cl35 -0.00001 -0.00038 -0.00009
Cl36 -0.00048 -0.00028 0.00002
Rb1 0.00049 -0.00108 0.00113
Rb2 -0.00148 -0.00114 0.00288
Rb3 0.00102 -0.00063 -0.00157
Rb4 -0.00068 0.00080 -0.00290
Tl1 0.00032 0.00140 0.00239
Tl2 -0.00048 0.00001 0.00022
Tl3 0.00020 -0.00037 0.00046
Tl4 0.00059 0.00285 -0.00258
V1 -0.00001 0.00003 0.00184
V2 -0.00010 -0.00051 0.00030
V3 0.00078 0.00021 0.00149
V4 -0.00040 -0.00047 -0.00013
V5 0.01640 0.00478 0.01068
V6 0.00051 0.00052 -0.00002
V7 0.00064 0.00055 0.00089
V8 -0.00048 0.00008 -0.00115
V9 0.01640 0.00411 0.01052
V10 0.00029 0.00096 0.00022
V11 -0.05303 -0.05345 -0.14380
V12 -0.00008 0.00016 0.00023
K1 -0.00016 0.00074 -0.00003
K2 -0.00095 0.00018 -0.00198
K3 -0.00230 -0.00131 0.00203
K4 0.00029 0.00150 0.00271

V11 moved by -0.00333 -0.00541 -0.01359; energy -139168.396765
Cl1 0.00032 0.00058 0.00173
Cl2 0.00010 0.00049 0.00155
Cl3 0.00019 -0.00021 0.00100
Cl4 -0.00046 0.00063 0.00161
Cl5 0.00040 0.00037 0.00127
Cl6 0.00011 0.00002 0.00098
Cl7 0.00069 -0.00028 0.00197
Cl8 -0.00051 0.00035 0.00178
Cl9 0.00006 -0.00036 0.00110
Cl10 0.00018 -0.00052 0.00155
Cl11 -0.00038 -0.00038 0.00001
Cl12 -0.00016 -0.00022 0.00131
Cl13 0.00187 -0.00085 0.00005
Cl14 0.00325 -0.02834 -0.03240
Cl15 0.00061 -0.00054 -0.00042
Cl16 0.00063 -0.00024 0.00248
Cl17 -0.01148 0.00940 -0.02507
Cl18 0.00009 -0.00023 -0.00013
Cl19 0.00103 0.00100 0.00045
Cl20 -0.00798 -0.00592 -0.00965
Cl21 0.00013 0.00031 0.00034
Cl22 0.00002 0.00138 -0.00023
Cl23 0.00016 -0.00023 0.00118
Cl24 0.00012 0.00057 -0.00101
Cl25 0.00347 -0.02790 -0.03140
Cl26 0.00239 -0.00060 -0.00002
Cl27 -0.00004 0.00083 -0.00081
Cl28 -0.00667 -0.00517 -0.00882
Cl29 0.00165 0.00170 0.00035
Cl30 -0.00053 0.00112 -0.00121
Cl31 -0.01118 0.01089 -0.02518
Cl32 0.00075 0.00007 0.00321
Cl33 -0.00024 -0.00036 -0.00149
Cl34 0.00039 0.00004 -0.00098
Cl35 0.00017 0.00029 -0.00127
Cl36 -0.00037 -0.00002 0.00015
Rb1 -0.00111 0.00092 -0.00185
Rb2 0.00160 0.00106 -0.00265
Rb3 -0.00068 0.00029 0.00271
Rb4 0.00022 -0.00078 0.00271
Tl1 0.00003 -0.00060 -0.00272
Tl2 -0.00016 -0.00022 -0.00125
Tl3 -0.00072 0.00093 -0.00190
Tl4 -0.00103 -0.00277 0.00330
V1 -0.00061 -0.00069 -0.00301
V2 -0.00022 0.00006 -0.00183
V3 -0.00069 -0.00024 -0.00220
V4 -0.00001 0.00015 -0.00169
V5 -0.01533 -0.00391 -0.00950
V6 -0.00080 -0.00032 0.00002
V7 -0.00087 -0.00011 -0.00226
V8 0.00029 -0.00067 0.00284
V9 -0.01591 -0.00418 -0.00934
V10 0.00003 -0.00044 0.00111
V11 0.05329 0.05348 0.14562
V12 0.00022 -0.00006 -0.00013
K1 -0.00023 -0.00035 -0.00070
K2 0.00137 0.00049 0.00296
K3 0.00263 0.00231 -0.00208
K4 -0.00015 -0.00212 -0.00214

V12 moved by 0.01500 -0.00002 -0.00004; energy -139168.396897
Cl1 -0.00011 0.00035 0.00045
Cl2 0.00018 -0.00007 0.00037
Cl3 -0.00206 0.00068 0.00002
Cl4 0.00000 -0.00017 0.00022
Cl5 0.00023 -0.00041 0.00124
Cl6 0.01607 -0.00967 0.01215
Cl7 0.00034 -0.00022 0.00083
Cl8 0.00002 -0.00016 0.00032
Cl9 0.01110 -0.00500 -0.00325
Cl10 -0.00021 -0.00118 -0.00054
Cl11 0.04288 0.01368 -0.00686
Cl12 0.00025 -0.00006 -0.00105
Cl13 -0.00014 -0.00022 -0.00006
Cl14 -0.00028 -0.00038 -0.00030
Cl15 0.00001 0.00003 -0.00052
Cl16 0.00022 -0.00005 -0.00038
Cl17 -0.00013 0.00018 -0.00047
Cl18 -0.00002 -0.00008 -0.00011
Cl19 0.00040 -0.00067 0.00028
Cl20 0.00060 -0.00007 -0.00052
Cl21 0.00000 -0.00003 0.00000
Cl22 -0.00032 0.00021 -0.00038
Cl23 0.00007 -0.00034 0.00057
Cl24 -0.00007 0.00012 -0.00061
Cl25 -0.00017 -0.00006 -0.00038
Cl26 -0.00013 0.00046 -0.00004
Cl27 0.01000 -0.00542 -0.00485
Cl28 -0.00011 -0.00007 -0.00070
Cl29 -0.00008 0.00044 -0.00005
Cl30 -0.00062 -0.00121 -0.00149
Cl31 -0.00091 -0.00114 0.00008
Cl32 -0.00037 0.00000 0.00031
Cl33 -0.00234 0.00062 -0.00103
Cl34 0.01349 -0.00899 0.00936
Cl35 0.00001 -0.00036 -0.00236
Cl36 0.04168 0.01389 -0.00833
Rb1 0.00369 -0.00308 -0.00129
Rb2 0.00052 -0.00028 0.00039
Rb3 0.00032 0.00000 0.00073
Rb4 -0.00040 0.00017 0.00007
Tl1 0.00028 0.00032 -0.00011
Tl2 -0.00062 0.00013 -0.00012
Tl3 -0.00167 0.00052 -0.00136
Tl4 -0.00113 0.00049 -0.00352
V1 0.00011 0.00006 -0.00074
V2 0.00519 0.00501 0.01323
V3 0.00048 -0.00033 -0.00073
V4 0.00062 -0.00020 -0.00032
V5 0.00023 0.00043 0.00084
V6 0.00015 0.00017 0.00017
V7 -0.00082 0.00045 -0.00097
V8 0.00089 -0.00038 0.00169
V9 0.00076 0.00029 0.00089
V10 0.00575 0.00553 0.01530
V11 -0.00021 0.00041 0.00072
V12 -0.14642 -0.00609 -0.01745
K1 0.00462 -0.00129 -0.00037
K2 0.00106 -0.00023 0.00129
K3 -0.00095 0.00235 0.00006
K4 -0.00197 0.00087 -0.00032

V12 moved by -0.01500 0.00002 0.00004; energy -139168.396894
Cl1 0.00082 -0.00032 0.00032
Cl2 -0.00013 0.00033 0.00033
Cl3 0.00255 -0.00070 0.00084
Cl4 0.00068 0.00079 -0.00017
Cl5 0.00013 0.00075 -0.00060
Cl6 -0.01595 0.00988 -0.01178
Cl7 0.00054 -0.00015 0.00074
Cl8 0.00011 0.00002 0.00031
Cl9 -0.01120 0.00510 0.00464
Cl10 0.00070 0.00113 0.00176
Cl11 -0.04619 -0.01490 0.00749
Cl12 -0.00005 0.00061 0.00173
Cl13 -0.00043 -0.00022 -0.00001
Cl14 0.00005 -0.00020 -0.00035
Cl15 0.00019 0.00027 0.00015
Cl16 -0.00067 -0.00081 0.00107
Cl17 -0.00028 0.00021 -0.00021
Cl18 0.00029 -0.00005 0.00033
Cl19 -0.00069 -0.00030 -0.00012
Cl20 -0.00077 -0.00026 -0.00064
Cl21 0.00005 0.00020 0.00046
Cl22 0.00043 -0.00008 -0.00003
Cl23 0.00011 -0.00014 0.00063
Cl24 0.00027 -0.00002 -0.00024
Cl25 -0.00042 0.00040 -0.00035
Cl26 0.00032 -0.00059 -0.00026
Cl27 -0.01051 0.00498 0.00385
Cl28 0.00018 0.00006 -0.00083
Cl29 0.00009 -0.00002 -0.00032
Cl30 0.00057 0.00127 0.00090
Cl31 0.00074 0.00059 -0.00080
Cl32 0.00000 -0.00007 0.00022
Cl33 0.00256 -0.00078 0.00003
Cl34 -0.01370 0.00842 -0.00989
Cl35 0.00015 0.00028 0.00099
Cl36 -0.03920 -0.01270 0.00803
Rb1 -0.00427 0.00287 0.00057
Rb2 -0.00039 0.00021 -0.00018
Rb3 0.00002 -0.00034 0.00040
Rb4 -0.00006 -0.00015 -0.00027
Tl1 0.00007 0.00048 -0.00021
Tl2 -0.00001 -0.00034 -0.00091
Tl3 0.00114 0.00004 -0.00007
Tl4 0.00068 -0.00042 0.00425
V1 -0.00071 -0.00073 -0.00042
V2 -0.00563 -0.00552 -0.01491
V3 -0.00037 0.00031 0.00002
V4 -0.00103 -0.00012 -0.00150
V5 0.00058 0.00034 0.00008
V6 -0.00044 0.00003 -0.00016
V7 0.00058 -0.00001 -0.00041
V8 -0.00108 -0.00021 0.00000
V9 0.00000 -0.00026 0.00053
V10 -0.00531 -0.00494 -0.01380
V11 0.00040 -0.00022 0.00115
V12 0.14675 0.00620 0.01751
K1 -0.00504 0.00170 -0.00036
K2 -0.00062 0.00090 -0.00030
K3 0.00126 -0.00137 -0.00009
K4 0.00209 -0.00149 0.00088

V12 moved by 0.00473 0.01423 -0.00001; energy -139168.396938
Cl1 0.00054 -0.00071 0.00053
Cl2 0.00004 -0.00037 0.00053
Cl3 -0.00113 0.00168 0.00040
Cl4 -0.00001 -0.00050 0.00023
Cl5 0.00003 -0.00023 0.00118
Cl6 -0.00435 0.02382 -0.01367
Cl7 0.00053 -0.00127 0.00075
Cl8 0.00003 -0.00038 0.00057
Cl9 -0.00120 0.02863 0.01814
Cl10 -0.00059 -0.00034 -0.00051
Cl11 0.02650 0.01869 -0.00489
Cl12 -0.00014 0.00109 -0.00074
Cl13 -0.00024 -0.00020 0.00014
Cl14 -0.00007 -0.00031 -0.00016
Cl15 0.00012 0.00019 -0.00063
Cl16 -0.00040 -0.00057 0.00082
Cl17 -0.00029 -0.00014 -0.00028
Cl18 0.00005 0.00008 -0.00023
Cl19 0.00001 -0.00071 0.00056
Cl20 -0.00031 -0.00045 0.00026
Cl21 -0.00004 0.00009 -0.00028
Cl22 -0.00017 0.00028 -0.00048
Cl23 0.00067 -0.00020 -0.00039
Cl24 0.00070 0.00044 -0.00136
Cl25 -0.00028 -0.00083 -0.00059
Cl26 0.00067 -0.00117 -0.00008
Cl27 -0.00197 0.02856 0.01790
Cl28 -0.00001 -0.00045 -0.00070
Cl29 0.00032 -0.00130 -0.00015
Cl30 -0.00094 -0.00039 -0.00129
Cl31 -0.00023 -0.00117 0.00010
Cl32 -0.00017 -0.00070 0.00032
Cl33 -0.00143 0.00150 -0.00067
Cl34 -0.00416 0.02051 -0.01283
Cl35 -0.00029 0.00089 -0.00207
Cl36 0.02540 0.01784 -0.00585
Rb1 -0.00167 -0.00073 -0.00009
Rb2 -0.00012 -0.00013 -0.00044
Rb3 0.00020 0.00053 0.00073
Rb4 -0.00005 0.00114 0.00139
Tl1 0.00011 0.00096 -0.00019
Tl2 -0.00015 0.00060 0.00081
Tl3 -0.00046 -0.00237 -0.00111
Tl4 -0.00001 -0.00252 -0.00201
V1 -0.00015 0.00079 -0.00087
V2 0.00694 -0.00559 0.00910
V3 -0.00010 0.00148 -0.00064
V4 0.00008 -0.00089 -0.00017
V5 0.00050 0.00054 -0.00035
V6 0.00000 -0.00008 0.00123
V7 -0.00025 0.00068 -0.00132
V8 0.00025 -0.00109 0.00169
V9 0.00023 0.00164 0.00081
V10 0.00750 -0.00509 0.01114
V11 0.00025 0.00093 0.00063
V12 -0.05211 -0.13122 -0.01306
K1 0.00048 -0.00062 -0.00011
K2 -0.00023 0.00052 -0.00041
K3 0.00102 0.00394 -0.00027
K4 0.00056 0.00458 -0.00107

V12 moved by -0.00473 -0.01423 0.00001; energy -139168.396936
Cl1 0.00018 0.00073 0.00024
Cl2 0.00001 0.00064 0.00017
Cl3 0.00163 -0.00170 0.00045
Cl4 0.00069 0.00112 -0.00017
Cl5 0.00033 0.00058 -0.00053
Cl6 0.00425 -0.02369 0.01399
Cl7 0.00036 0.00089 0.00082
Cl8 0.00010 0.00024 0.00005
Cl9 0.00138 -0.02983 -0.01832
Cl10 0.00108 0.00028 0.00174
Cl11 -0.02789 -0.01882 0.00521
Cl12 0.00034 -0.00054 0.00141
Cl13 -0.00034 -0.00023 -0.00022
Cl14 -0.00016 -0.00026 -0.00049
Cl15 0.00008 0.00011 0.00026
Cl16 -0.00006 -0.00029 -0.00014
Cl17 -0.00012 0.00053 -0.00040
Cl18 0.00023 -0.00021 0.00045
Cl19 -0.00029 -0.00027 -0.00040
Cl20 0.00014 0.00012 -0.00142
Cl21 0.00008 0.00008 0.00074
Cl22 0.00028 -0.00015 0.00007
Cl23 -0.00049 -0.00029 0.00159
Cl24 -0.00050 -0.00033 0.00050
Cl25 -0.00031 0.00117 -0.00015
Cl26 -0.00049 0.00105 -0.00023
Cl27 0.00118 -0.02775 -0.01737
Cl28 0.00007 0.00044 -0.00083
Cl29 -0.00030 0.00172 -0.00024
Cl30 0.00090 0.00045 0.00070
Cl31 0.00006 0.00061 -0.00081
Cl32 -0.00020 0.00063 0.00020
Cl33 0.00165 -0.00166 -0.00033
Cl34 0.00414 -0.02099 0.01233
Cl35 0.00045 -0.00098 0.00070
Cl36 -0.02466 -0.01769 0.00582
Rb1 0.00106 0.00056 -0.00062
Rb2 0.00025 0.00005 0.00065
Rb3 0.00014 -0.00087 0.00041
Rb4 -0.00040 -0.00111 -0.00159
Tl1 0.00024 -0.00016 -0.00014
Tl2 -0.00048 -0.00081 -0.00184
Tl3 -0.00006 0.00292 -0.00031
Tl4 -0.00043 0.00260 0.00273
V1 -0.00045 -0.00146 -0.00030
V2 -0.00731 0.00513 -0.01068
V3 0.00020 -0.00151 -0.00007
V4 -0.00049 0.00057 -0.00166
V5 0.00031 0.00023 0.00128
V6 -0.00030 0.00028 -0.00122
V7 0.00001 -0.00024 -0.00005
V8 -0.00044 0.00051 0.00000
V9 0.00054 -0.00160 0.00062
V10 -0.00712 0.00563 -0.00975
V11 -0.00006 -0.00074 0.00124
V12 0.05230 0.13122 0.01324
K1 -0.00088 0.00102 -0.00063
K2 0.00067 0.00015 0.00140
K3 -0.00072 -0.00299 0.00024
K4 -0.00042 -0.00515 0.00162

V12 moved by 0.00333 0.00541 0.01359; energy -139168.396779
Cl1 -0.00022 0.00081 0.00069
Cl2 -0.00008 -0.00006 0.00023
Cl3 -0.00196 0.00059 0.00044
Cl4 0.00018 -0.00001 0.00077
Cl5 0.00038 0.00059 0.00063
Cl6 0.01126 -0.00910 0.02433
Cl7 0.00059 -0.00153 0.00085
Cl8 0.00008 -0.00016 -0.00028
Cl9 -0.00264 0.02905 0.03261
Cl10 -0.00117 -0.00137 0.00002
Cl11 0.00766 0.00578 0.00911
Cl12 -0.00057 0.00003 -0.00180
Cl13 -0.00020 0.00031 -0.00090
Cl14 -0.00007 0.00031 -0.00100
Cl15 0.00013 -0.00070 -0.00176
Cl16 -0.00004 0.00023 -0.00072
Cl17 -0.00034 0.00022 -0.00100
Cl18 0.00022 -0.00030 -0.00099
Cl19 -0.00027 0.00007 -0.00104
Cl20 0.00033 0.00051 -0.00091
Cl21 -0.00005 -0.00030 -0.00097
Cl22 -0.00001 -0.00004 -0.00156
Cl23 0.00068 -0.00070 -0.00079
Cl24 0.00074 -0.00023 -0.00194
Cl25 -0.00029 -0.00050 -0.00022
Cl26 0.00031 0.00023 0.00082
Cl27 -0.00377 0.03060 0.03251
Cl28 0.00007 -0.00011 -0.00087
Cl29 0.00058 -0.00084 0.00076
Cl30 -0.00163 -0.00138 -0.00084
Cl31 -0.00040 -0.00053 0.00018
Cl32 -0.00025 -0.00032 0.00093
Cl33 -0.00198 0.00035 -0.00054
Cl34 0.00930 -0.00901 0.02062
Cl35 -0.00073 -0.00010 -0.00354
Cl36 0.00610 0.00497 0.00778
Rb1 -0.00144 -0.00013 -0.00294
Rb2 0.00038 -0.00055 0.00108
Rb3 0.00024 0.00027 0.00100
Rb4 -0.00006 0.00160 0.00232
Tl1 0.00005 0.00053 0.00060
Tl2 -0.00022 0.00104 0.00204
Tl3 -0.00237 -0.00136 0.00321
Tl4 -0.00340 -0.00236 0.00311
V1 0.00034 -0.00001 -0.00070
V2 0.01556 0.00348 0.00909
V3 -0.00030 0.00030 -0.00247
V4 0.00055 0.00017 0.00069
V5 0.00069 -0.00007 0.00185
V6 0.00014 0.00066 0.00241
V7 -0.00033 -0.00027 0.00017
V8 0.00058 0.00010 0.00283
V9 0.00038 0.00066 0.00024
V10 0.01639 0.00418 0.01126
V11 -0.00016 0.00007 0.00120
V12 -0.05094 -0.05774 -0.14352
K1 0.00078 -0.00030 -0.00237
K2 0.00091 -0.00053 0.00201
K3 0.00071 0.00235 -0.00205
K4 -0.00044 0.00048 -0.00265

V12 moved by -0.00333 -0.00541 -0.01359; energy -139168.396777
Cl1 0.00093 -0.00079 0.00008
Cl2 0.00012 0.00033 0.00047
Cl3 0.00245 -0.00062 0.00042
Cl4 0.00050 0.00062 -0.00072
Cl5 -0.00001 -0.00025 0.00001
Cl6 -0.01150 0.00972 -0.02422
Cl7 0.00029 0.00116 0.00072
Cl8 0.00005 0.00002 0.00090
Cl9 0.00293 -0.03163 -0.03377
Cl10 0.00166 0.00132 0.00121
Cl11 -0.00728 -0.00541 -0.00899
Cl12 0.00077 0.00052 0.00248
Cl13 -0.00037 -0.00074 0.00083
Cl14 -0.00016 -0.00088 0.00034
Cl15 0.00007 0.00100 0.00140
Cl16 -0.00042 -0.00109 0.00140
Cl17 -0.00007 0.00017 0.00031
Cl18 0.00006 0.00017 0.00121
Cl19 -0.00001 -0.00104 0.00120
Cl20 -0.00050 -0.00084 -0.00024
Cl21 0.00010 0.00048 0.00142
Cl22 0.00013 0.00016 0.00115
Cl23 -0.00049 0.00021 0.00199
Cl24 -0.00054 0.00033 0.00109
Cl25 -0.00030 0.00083 -0.00051
Cl26 -0.00012 -0.00035 -0.00113
Cl27 0.00286 -0.02842 -0.03101
Cl28 0.00000 0.00010 -0.00066
Cl29 -0.00056 0.00126 -0.00114
Cl30 0.00159 0.00143 0.00025
Cl31 0.00022 -0.00003 -0.00089
Cl32 -0.00012 0.00025 -0.00041
Cl33 0.00220 -0.00050 -0.00045
Cl34 -0.00918 0.00806 -0.02090
Cl35 0.00089 0.00001 0.00216
Cl36 -0.00708 -0.00534 -0.00762
Rb1 0.00083 -0.00004 0.00223
Rb2 -0.00026 0.00047 -0.00087
Rb3 0.00010 -0.00061 0.00014
Rb4 -0.00040 -0.00158 -0.00252
Tl1 0.00031 0.00027 -0.00092
Tl2 -0.00041 -0.00124 -0.00307
Tl3 0.00186 0.00191 -0.00465
Tl4 0.00294 0.00243 -0.00238
V1 -0.00095 -0.00066 -0.00046
V2 -0.01615 -0.00402 -0.01087
V3 0.00040 -0.00033 0.00176
V4 -0.00096 -0.00049 -0.00251
V5 0.00011 0.00084 -0.00092
V6 -0.00043 -0.00045 -0.00240
V7 0.00009 0.00071 -0.00154
V8 -0.00077 -0.00068 -0.00114
V9 0.00038 -0.00063 0.00118
V10 -0.01578 -0.00356 -0.00965
V11 0.00036 0.00011 0.00067
V12 0.05106 0.05780 0.14367
K1 -0.00118 0.00070 0.00164
K2 -0.00048 0.00120 -0.00102
K3 -0.00040 -0.00137 0.00203
K4 0.00058 -0.00110 0.00321

K1 moved by 0.01500 -0.00002 -0.00004; energy -139168.397898
Cl1 0.00176 -0.00019 0.00031
Cl2 -0.00016 0.00030 0.00024
Cl3 0.00129 0.00018 0.00089
Cl4 0.00194 0.00074 -0.00053
Cl5 -0.00025 0.00066 -0.00073
Cl6 -0.00052 0.00124 0.00042
Cl7 0.00085 -0.00015 0.00079
Cl8 0.00022 0.00000 0.00022
Cl9 -0.00072 0.00020 0.00057
Cl10 0.00046 0.00016 0.00084
Cl11 0.00031 -0.00008 0.00016
Cl12 0.00024 0.00041 0.00066
Cl13 -0.00037 -0.00027 -0.00014
Cl14 -0.00005 -0.00029 -0.00036
Cl15 0.00031 0.00029 0.00018
Cl16 -0.00052 -0.00055 0.00054
Cl17 -0.00025 0.00027 -0.00032
Cl18 0.00011 -0.00006 0.00008
Cl19 -0.00034 -0.00043 -0.00004
Cl20 -0.00015 -0.00011 -0.00062
Cl21 -0.00003 0.00007 0.00024
Cl22 0.00036 0.00000 0.00004
Cl23 0.00010 -0.00024 0.00056
Cl24 0.00071 0.00021 -0.00102
Cl25 -0.00084 0.00031 -0.00039
Cl26 0.00046 -0.00043 -0.00010
Cl27 -0.00302 0.00059 -0.00093
Cl28 -0.00007 -0.00016 -0.00102
Cl29 0.00218 0.00191 0.00112
Cl30 0.00060 -0.00049 0.00046
Cl31 -0.00010 -0.00047 -0.00045
Cl32 -0.00027 -0.00035 0.00053
Cl33 0.00105 -0.00019 0.00000
Cl34 -0.00093 -0.00050 -0.00044
Cl35 -0.00023 -0.00021 -0.00016
Cl36 0.00110 0.00034 0.00118
Rb1 -0.00043 0.00094 -0.00020
Rb2 -0.00028 -0.00008 -0.00005
Rb3 -0.00046 -0.00050 0.00053
Rb4 0.00034 -0.00003 -0.00001
Tl1 0.00028 0.00062 -0.00043
Tl2 -0.00025 -0.00021 -0.00073
Tl3 0.00057 0.00032 -0.00094
Tl4 -0.00039 -0.00043 0.00121
V1 -0.00141 -0.00102 0.00056
V2 -0.00078 -0.00226 -0.00247
V3 -0.00199 0.00120 -0.00092
V4 -0.00028 0.00012 -0.00075
V5 0.00047 0.00036 0.00041
V6 -0.00036 0.00003 0.00028
V7 0.00036 -0.00014 -0.00018
V8 -0.00117 -0.00003 -0.00062
V9 0.00128 0.00126 0.00092
V10 0.00367 0.00148 -0.00194
V11 0.00024 0.00003 0.00096
V12 0.00490 -0.00085 0.00030
K1 -0.01267 -0.00376 0.00067
K2 0.00026 0.00062 0.00043
K3 0.00032 -0.00010 -0.00006
K4 0.00252 -0.00033 0.00028

K1 moved by -0.01500 0.00002 0.00004; energy -139168.397902
Cl1 -0.00104 0.00023 0.00045
Cl2 0.00021 -0.00004 0.00046
Cl3 -0.00079 -0.00020 -0.00003
Cl4 -0.00129 -0.00008 0.00058
Cl5 0.00062 -0.00032 0.00137
Cl6 0.00083 -0.00132 0.00029
Cl7 0.00003 -0.00022 0.00078
Cl8 -0.00009 -0.00015 0.00041
Cl9 0.00070 -0.00029 0.00062
Cl10 0.00002 -0.00021 0.00038
Cl11 -0.00005 0.00034 -0.00005
Cl12 -0.00004 0.00014 0.00001
Cl13 -0.00021 -0.00016 0.00007
Cl14 -0.00018 -0.00029 -0.00030
Cl15 -0.00011 0.00001 -0.00055
Cl16 0.00007 -0.00031 0.00014
Cl17 -0.00016 0.00013 -0.00037
Cl18 0.00017 -0.00008 0.00015
Cl19 0.00006 -0.00055 0.00021
Cl20 -0.00002 -0.00022 -0.00053
Cl21 0.00008 0.00011 0.00022
Cl22 -0.00025 0.00013 -0.00046
Cl23 0.00008 -0.00025 0.00064
Cl24 -0.00051 -0.00011 0.00018
Cl25 0.00025 0.00003 -0.00034
Cl26 -0.00027 0.00030 -0.00020
Cl27 0.00241 -0.00084 0.00011
Cl28 0.00014 0.00015 -0.00051
Cl29 -0.00211 -0.00135 -0.00144
Cl30 -0.00071 0.00057 -0.00099
Cl31 -0.00007 -0.00008 -0.00027
Cl32 -0.00010 0.00027 0.00000
Cl33 -0.00084 0.00003 -0.00098
Cl34 0.00063 0.00020 -0.00048
Cl35 0.00039 0.00013 -0.00121
Cl36 -0.00231 -0.00078 -0.00104
Rb1 -0.00019 -0.00111 -0.00051
Rb2 0.00040 0.00001 0.00027
Rb3 0.00080 0.00016 0.00060
Rb4 -0.00080 0.00005 -0.00019
Tl1 0.00008 0.00018 0.00011
Tl2 -0.00038 0.00000 -0.00031
Tl3 -0.00108 0.00023 -0.00050
Tl4 -0.00006 0.00050 -0.00049
V1 0.00081 0.00035 -0.00172
V2 0.00043 0.00180 0.00094
V3 0.00209 -0.00125 0.00021
V4 -0.00013 -0.00043 -0.00106
V5 0.00034 0.00041 0.00052
V6 0.00007 0.00017 -0.00028
V7 -0.00059 0.00059 -0.00119
V8 0.00100 -0.00056 0.00230
V9 -0.00052 -0.00123 0.00050
V10 -0.00335 -0.00097 0.00332
V11 -0.00005 0.00015 0.00091
V12 -0.00476 0.00092 -0.00021
K1 0.01256 0.00421 -0.00143
K2 0.00018 0.00005 0.00056
K3 -0.00001 0.00108 0.00004
K4 -0.00239 -0.00028 0.00028

K1 moved by 0.00473 0.01423 -0.00001; energy -139168.397846
Cl1 0.00113 0.00051 0.00081
Cl2 0.00040 -0.00002 0.00088
Cl3 0.00106 0.00089 0.00110
Cl4 0.00080 0.00069 0.00089
Cl5 0.00063 0.00121 0.00055
Cl6 0.00034 0.00175 0.00008
Cl7 0.00079 -0.00131 0.00169
Cl8 0.00031 -0.00014 0.00102
Cl9 0.00035 -0.00039 0.00009
Cl10 0.00032 -0.00092 0.00041
Cl11 0.00093 0.00141 -0.00016
Cl12 0.00051 0.00015 -0.00032
Cl13 -0.00025 -0.00017 -0.00008
Cl14 -0.00011 -0.00059 -0.00024
Cl15 0.00014 0.00030 -0.00019
Cl16 -0.00039 -0.00024 0.00056
Cl17 -0.00022 0.00021 -0.00052
Cl18 -0.00001 0.00000 -0.00042
Cl19 -0.00001 -0.00079 0.00061
Cl20 -0.00010 -0.00058 -0.00057
Cl21 -0.00004 -0.00030 0.00005
Cl22 0.00024 0.00000 0.00031
Cl23 -0.00017 -0.00069 0.00030
Cl24 0.00039 0.00071 -0.00102
Cl25 -0.00062 -0.00029 -0.00091
Cl26 0.00023 -0.00139 -0.00049
Cl27 -0.00120 0.00110 -0.00004
Cl28 -0.00022 -0.00044 -0.00138
Cl29 0.00267 0.00350 0.00168
Cl30 0.00036 0.00188 -0.00025
Cl31 -0.00035 -0.00153 -0.00026
Cl32 -0.00086 -0.00100 0.00075
Cl33 0.00007 0.00132 0.00054
Cl34 -0.00026 -0.00055 -0.00002
Cl35 -0.00015 0.00028 -0.00007
Cl36 0.00089 0.00110 0.00090
Rb1 0.00042 0.00219 -0.00022
Rb2 -0.00009 -0.00094 0.00007
Rb3 -0.00033 0.00022 0.00185
Rb4 -0.00001 -0.00038 0.00039
Tl1 0.00052 0.00130 -0.00121
Tl2 -0.00057 0.00058 -0.00092
Tl3 -0.00014 -0.00024 -0.00020
Tl4 -0.00095 0.00031 -0.00109
V1 -0.00187 0.00012 -0.00288
V2 -0.00236 0.00066 0.00128
V3 0.00049 0.00498 -0.00188
V4 -0.00010 0.00124 0.00044
V5 0.00037 0.00055 0.00030
V6 -0.00016 0.00018 0.00048
V7 -0.00024 0.00007 -0.00102
V8 -0.00027 -0.00202 -0.00014
V9 0.00167 0.00286 0.00141
V10 0.00257 -0.00087 -0.00151
V11 0.00032 0.00079 0.00119
V12 0.00018 -0.00057 0.00009
K1 -0.00805 -0.01841 -0.00271
K2 0.00035 0.00103 0.00005
K3 -0.00020 0.00202 -0.00002
K4 0.00085 -0.00144 -0.00004

K1 moved by -0.00473 -0.01423 0.00001; energy -139168.397844
Cl1 -0.00039 -0.00041 -0.00011
Cl2 -0.00034 0.00028 -0.00018
Cl3 -0.00059 -0.00100 -0.00037
Cl4 -0.00015 0.00001 -0.00084
Cl5 -0.00026 -0.00085 0.00008
Cl6 -0.00013 -0.00183 0.00069
Cl7 0.00010 0.00094 -0.00011
Cl8 -0.00017 0.00000 -0.00040
Cl9 -0.00037 0.00029 0.00109
Cl10 0.00016 0.00087 0.00081
Cl11 -0.00065 -0.00122 0.00028
Cl12 -0.00032 0.00039 0.00098
Cl13 -0.00033 -0.00027 0.00000
Cl14 -0.00012 0.00001 -0.00041
Cl15 0.00007 0.00000 -0.00017
Cl16 -0.00006 -0.00062 0.00013
Cl17 -0.00019 0.00019 -0.00017
Cl18 0.00029 -0.00013 0.00064
Cl19 -0.00027 -0.00019 -0.00044
Cl20 -0.00007 0.00024 -0.00058
Cl21 0.00009 0.00047 0.00040
Cl22 -0.00013 0.00013 -0.00072
Cl23 0.00036 0.00020 0.00090
Cl24 -0.00019 -0.00060 0.00018
Cl25 0.00002 0.00063 0.00018
Cl26 -0.00004 0.00125 0.00019
Cl27 0.00061 -0.00135 -0.00076
Cl28 0.00029 0.00042 -0.00016
Cl29 -0.00241 -0.00272 -0.00191
Cl30 -0.00041 -0.00182 -0.00033
Cl31 0.00018 0.00098 -0.00046
Cl32 0.00048 0.00092 -0.00022
Cl33 0.00013 -0.00155 -0.00146
Cl34 -0.00005 0.00024 -0.00089
Cl35 0.00032 -0.00038 -0.00129
Cl36 -0.00189 -0.00145 -0.00074
Rb1 -0.00105 -0.00237 -0.00050
Rb2 0.00021 0.00087 0.00014
Rb3 0.00066 -0.00057 -0.00071
Rb4 -0.00044 0.00040 -0.00059
Tl1 -0.00016 -0.00050 0.00089
Tl2 -0.00006 -0.00078 -0.00013
Tl3 -0.00038 0.00080 -0.00123
Tl4 0.00051 -0.00023 0.00181
V1 0.00125 -0.00079 0.00171
V2 0.00205 -0.00111 -0.00281
V3 -0.00038 -0.00494 0.00114
V4 -0.00030 -0.00156 -0.00226
V5 0.00044 0.00022 0.00063
V6 -0.00013 0.00002 -0.00048
V7 0.00001 0.00036 -0.00035
V8 0.00007 0.00145 0.00182
V9 -0.00091 -0.00282 0.00002
V10 -0.00226 0.00142 0.00286
V11 -0.00013 -0.00061 0.00069
V12 -0.00003 0.00069 0.00000
K1 0.00754 0.01852 0.00199
K2 0.00009 -0.00036 0.00094
K3 0.00051 -0.00104 0.00000
K4 -0.00071 0.00080 0.00060

K1 moved by 0.00333 0.00541 0.01359; energy -139168.397890
Cl1 0.00027 0.00108 0.00196
Cl2 -0.00011 0.00040 0.00041
Cl3 0.00147 0.00069 0.00244
Cl4 0.00064 0.00069 0.00152
Cl5 -0.00060 0.00122 -0.00072
Cl6 0.00083 0.00013 0.00140
Cl7 0.00054 -0.00011 0.00122
Cl8 0.00011 0.00021 -0.00004
Cl9 0.00035 -0.00037 0.00085
Cl10 0.00048 -0.00095 0.00062
Cl11 0.00042 0.00042 0.00168
Cl12 0.00057 -0.00011 -0.00043
Cl13 -0.00035 -0.00028 -0.00062
Cl14 -0.00016 -0.00019 -0.00070
Cl15 0.00023 -0.00028 -0.00125
Cl16 -0.00025 -0.00024 -0.00014
Cl17 -0.00023 0.00003 -0.00077
Cl18 -0.00021 -0.00046 -0.00095
Cl19 -0.00032 -0.00021 -0.00047
Cl20 -0.00014 -0.00019 -0.00075
Cl21 -0.00018 -0.00022 -0.00064
Cl22 -0.00009 0.00041 -0.00104
Cl23 -0.00028 -0.00071 -0.00015
Cl24 -0.00007 0.00028 -0.00298
Cl25 -0.00049 -0.00024 -0.00043
Cl26 0.00036 -0.00063 0.00019
Cl27 -0.00137 0.00098 0.00040
Cl28 -0.00013 -0.00032 -0.00120
Cl29 0.00235 0.00255 0.00226
Cl30 0.00046 0.00123 -0.00004
Cl31 -0.00023 -0.00065 -0.00020
Cl32 -0.00035 -0.00042 0.00112
Cl33 0.00052 0.00040 0.00010
Cl34 0.00006 -0.00004 0.00035
Cl35 0.00046 0.00032 -0.00121
Cl36 0.00084 0.00061 0.00207
Rb1 0.00012 0.00120 -0.00114
Rb2 -0.00021 -0.00043 0.00163
Rb3 -0.00010 0.00112 0.00164
Rb4 -0.00016 0.00028 0.00078
Tl1 0.00015 0.00006 0.00019
Tl2 -0.00057 0.00003 0.00016
Tl3 -0.00004 0.00074 0.00030
Tl4 0.00044 -0.00122 0.00069
V1 0.00017 -0.00205 -0.00097
V2 -0.00282 0.00223 -0.00054
V3 -0.00054 0.00090 -0.00333
V4 -0.00012 0.00189 0.00139
V5 0.00062 0.00038 0.00113
V6 0.00008 0.00038 0.00220
V7 0.00018 -0.00054 0.00037
V8 -0.00093 -0.00119 0.00355
V9 0.00100 0.00192 0.00082
V10 -0.00083 -0.00143 -0.00118
V11 0.00029 0.00040 0.00132
V12 0.00059 -0.00003 -0.00202
K1 -0.00352 -0.00976 -0.01029
K2 0.00004 0.00011 0.00083
K3 0.00010 0.00094 -0.00046
K4 0.00061 -0.00102 -0.00092

K1 moved by -0.00333 -0.00541 -0.01359; energy -139168.397898
Cl1 0.00045 -0.00103 -0.00122
Cl2 0.00016 -0.00014 0.00028
Cl3 -0.00103 -0.00095 -0.00189
Cl4 0.00005 -0.00007 -0.00147
Cl5 0.00097 -0.00088 0.00136
Cl6 -0.00061 -0.00022 -0.00065
Cl7 0.00034 -0.00026 0.00035
Cl8 0.00002 -0.00036 0.00066
Cl9 -0.00037 0.00027 0.00032
Cl10 -0.00001 0.00091 0.00060
Cl11 -0.00019 -0.00011 -0.00159
Cl12 -0.00039 0.00066 0.00110
Cl13 -0.00023 -0.00015 0.00055
Cl14 -0.00007 -0.00040 0.00005
Cl15 -0.00002 0.00058 0.00089
Cl16 -0.00021 -0.00062 0.00082
Cl17 -0.00018 0.00036 0.00009
Cl18 0.00049 0.00033 0.00118
Cl19 0.00004 -0.00077 0.00064
Cl20 -0.00003 -0.00014 -0.00039
Cl21 0.00023 0.00040 0.00110
Cl22 0.00020 -0.00027 0.00063
Cl23 0.00047 0.00022 0.00135
Cl24 0.00027 -0.00017 0.00211
Cl25 -0.00010 0.00058 -0.00029
Cl26 -0.00016 0.00050 -0.00050
Cl27 0.00077 -0.00123 -0.00119
Cl28 0.00020 0.00031 -0.00033
Cl29 -0.00219 -0.00190 -0.00258
Cl30 -0.00055 -0.00114 -0.00048
Cl31 0.00006 0.00010 -0.00051
Cl32 -0.00002 0.00035 -0.00059
Cl33 -0.00031 -0.00057 -0.00106
Cl34 -0.00036 -0.00027 -0.00126
Cl35 -0.00029 -0.00040 -0.00015
Cl36 -0.00176 -0.00094 -0.00189
Rb1 -0.00075 -0.00137 0.00043
Rb2 0.00034 0.00036 -0.00143
Rb3 0.00043 -0.00145 -0.00050
Rb4 -0.00029 -0.00025 -0.00098
Tl1 0.00021 0.00073 -0.00050
Tl2 -0.00006 -0.00024 -0.00119
Tl3 -0.00049 -0.00018 -0.00173
Tl4 -0.00088 0.00129 0.00001
V1 -0.00077 0.00139 -0.00018
V2 0.00253 -0.00269 -0.00097
V3 0.00063 -0.00094 0.00261
V4 -0.00028 -0.00221 -0.00321
V5 0.00019 0.00039 -0.00021
V6 -0.00038 -0.00018 -0.00218
V7 -0.00042 0.00098 -0.00175
V8 0.00071 0.00058 -0.00185
V9 -0.00024 -0.00189 0.00060
V10 0.00117 0.00196 0.00251
V11 -0.00010 -0.00021 0.00054
V12 -0.00046 0.00013 0.00211
K1 0.00312 0.01020 0.00977
K2 0.00040 0.00056 0.00016
K3 0.00022 0.00004 0.00043
K4 -0.00048 0.00039 0.00148

K2 moved by 0.01500 -0.00002 -0.00004; energy -139168.397901
Cl1 0.00035 -0.00004 0.00039
Cl2 0.00017 0.00029 0.00063
Cl3 0.00024 0.00001 0.00041
Cl4 0.00032 0.00030 0.00005
Cl5 0.00043 0.00020 0.00056
Cl6 -0.00008 0.00005 0.00028
Cl7 0.00045 -0.00025 0.00080
Cl8 0.00103 0.00005 0.00077
Cl9 -0.00015 -0.00013 0.00037
Cl10 0.00019 -0.00007 0.00069
Cl11 -0.00040 0.00005 0.00008
Cl12 0.00002 0.00029 0.00028
Cl13 -0.00011 0.00005 0.00014
Cl14 0.00230 -0.00043 0.00131
Cl15 0.00026 -0.00004 -0.00028
Cl16 -0.00093 -0.00061 0.00045
Cl17 -0.00098 0.00045 -0.00056
Cl18 0.00020 -0.00014 0.00002
Cl19 -0.00095 -0.00115 0.00058
Cl20 -0.00281 -0.00083 -0.00049
Cl21 -0.00021 0.00028 0.00029
Cl22 -0.00041 -0.00091 -0.00058
Cl23 0.00007 -0.00032 0.00048
Cl24 -0.00001 -0.00003 -0.00042
Cl25 -0.00059 0.00063 -0.00013
Cl26 0.00071 -0.00059 -0.00049
Cl27 -0.00046 0.00019 -0.00031
Cl28 0.00092 0.00023 -0.00045
Cl29 0.00022 0.00038 -0.00002
Cl30 0.00034 0.00002 -0.00031
Cl31 0.00015 0.00063 0.00022
Cl32 0.00003 0.00009 0.00062
Cl33 0.00152 -0.00028 -0.00098
Cl34 0.00178 -0.00047 0.00191
Cl35 0.00147 -0.00020 -0.00081
Cl36 -0.00006 0.00010 -0.00004
Rb1 -0.00094 0.00013 -0.00063
Rb2 -0.00006 -0.00061 0.00092
Rb3 0.00011 0.00057 0.00075
Rb4 -0.00008 -0.00042 -0.00002
Tl1 0.00094 0.00025 -0.00024
Tl2 -0.00072 -0.00013 -0.00073
Tl3 -0.00013 0.00065 -0.00090
Tl4 0.00289 -0.00011 0.00033
V1 -0.00038 -0.00042 -0.00033
V2 0.00005 -0.00017 -0.00076
V3 -0.00017 0.00028 -0.00024
V4 -0.00015 -0.00021 -0.00099
V5 0.00516 0.00117 0.00009
V6 0.00025 0.00068 0.00016
V7 -0.00059 0.00043 -0.00318
V8 -0.00116 0.00100 0.00126
V9 -0.00067 -0.00104 -0.00019
V10 -0.00175 -0.00101 0.00105
V11 0.00356 -0.00248 -0.00018
V12 0.00092 -0.00070 0.00091
K1 -0.00016 0.00032 -0.00062
K2 -0.01279 0.00390 -0.00208
K3 0.00073 0.00060 0.00004
K4 0.00011 -0.00049 0.00015

K2 moved by -0.01500 0.00002 0.00004; energy -139168.397896
Cl1 0.00036 0.00006 0.00038
Cl2 -0.00012 -0.00003 0.00007
Cl3 0.00025 -0.00003 0.00044
Cl4 0.00036 0.00032 0.00000
Cl5 -0.00006 0.00015 0.00008
Cl6 0.00028 -0.00012 0.00049
Cl7 0.00044 -0.00012 0.00077
Cl8 -0.00091 -0.00020 -0.00015
Cl9 0.00013 0.00003 0.00081
Cl10 0.00030 0.00002 0.00053
Cl11 0.00063 0.00025 0.00002
Cl12 0.00018 0.00025 0.00039
Cl13 -0.00051 -0.00051 -0.00018
Cl14 -0.00214 -0.00024 -0.00183
Cl15 -0.00005 0.00034 -0.00008
Cl16 0.00047 -0.00024 0.00023
Cl17 0.00057 -0.00004 -0.00013
Cl18 0.00008 0.00001 0.00020
Cl19 0.00055 0.00020 -0.00036
Cl20 0.00265 0.00051 -0.00066
Cl21 0.00026 -0.00010 0.00017
Cl22 0.00053 0.00104 0.00017
Cl23 0.00011 -0.00017 0.00072
Cl24 0.00021 0.00013 -0.00042
Cl25 0.00000 -0.00029 -0.00059
Cl26 -0.00052 0.00046 0.00018
Cl27 -0.00014 -0.00044 -0.00049
Cl28 -0.00084 -0.00024 -0.00109
Cl29 -0.00021 0.00005 -0.00036
Cl30 -0.00038 0.00004 -0.00027
Cl31 -0.00027 -0.00119 -0.00097
Cl32 -0.00040 -0.00016 -0.00009
Cl33 -0.00125 0.00018 -0.00005
Cl34 -0.00215 0.00023 -0.00296
Cl35 -0.00131 0.00013 -0.00055
Cl36 -0.00079 -0.00041 0.00021
Rb1 0.00032 -0.00030 -0.00008
Rb2 0.00018 0.00053 -0.00070
Rb3 0.00024 -0.00092 0.00038
Rb4 -0.00038 0.00044 -0.00018
Tl1 -0.00058 0.00055 -0.00007
Tl2 0.00009 -0.00008 -0.00031
Tl3 -0.00039 -0.00009 -0.00053
Tl4 -0.00333 0.00021 0.00037
V1 -0.00023 -0.00025 -0.00085
V2 -0.00037 -0.00028 -0.00076
V3 0.00027 -0.00030 -0.00047
V4 -0.00026 -0.00010 -0.00083
V5 -0.00436 -0.00042 0.00086
V6 -0.00054 -0.00048 -0.00015
V7 0.00037 0.00000 0.00182
V8 0.00096 -0.00159 0.00042
V9 0.00141 0.00107 0.00163
V10 0.00207 0.00153 0.00031
V11 -0.00336 0.00262 0.00203
V12 -0.00077 0.00080 -0.00081
K1 -0.00023 0.00008 -0.00011
K2 0.01293 -0.00318 0.00304
K3 -0.00042 0.00038 -0.00007
K4 0.00002 -0.00014 0.00041

K2 moved by 0.00473 0.01423 -0.00001; energy -139168.397918
Cl1 0.00031 -0.00005 0.00023
Cl2 0.00006 0.00052 0.00040
Cl3 0.00027 -0.00007 0.00061
Cl4 0.00022 0.00005 -0.00010
Cl5 0.00033 0.00024 0.00071
Cl6 0.00012 -0.00020 0.00070
Cl7 0.00021 0.00006 0.00025
Cl8 0.00059 0.00079 0.00093
Cl9 -0.00006 0.00001 0.00090
Cl10 0.00034 0.00003 0.00046
Cl11 0.00004 0.00038 0.00044
Cl12 0.00007 -0.00001 0.00042
Cl13 -0.00088 0.00157 0.00062
Cl14 0.00040 0.00072 0.00015
Cl15 -0.00004 -0.00084 -0.00073
Cl16 -0.00061 -0.00012 0.00085
Cl17 -0.00028 -0.00009 -0.00010
Cl18 0.00005 -0.00099 0.00034
Cl19 -0.00029 0.00106 -0.00007
Cl20 -0.00131 0.00015 -0.00072
Cl21 0.00010 -0.00013 -0.00010
Cl22 -0.00113 -0.00088 -0.00132
Cl23 0.00004 -0.00049 0.00033
Cl24 -0.00055 -0.00063 -0.00049
Cl25 0.00015 -0.00025 -0.00084
Cl26 -0.00005 -0.00072 -0.00158
Cl27 0.00025 -0.00040 0.00002
Cl28 0.00109 0.00087 -0.00180
Cl29 -0.00014 -0.00052 -0.00050
Cl30 -0.00012 -0.00133 0.00005
Cl31 0.00026 0.00090 -0.00093
Cl32 -0.00008 -0.00006 -0.00042
Cl33 0.00063 0.00036 -0.00100
Cl34 -0.00017 0.00076 -0.00068
Cl35 -0.00045 0.00108 -0.00043
Cl36 -0.00021 -0.00024 0.00087
Rb1 -0.00033 -0.00080 -0.00047
Rb2 -0.00041 0.00013 -0.00082
Rb3 0.00107 0.00193 0.00092
Rb4 -0.00071 0.00156 -0.00015
Tl1 0.00060 -0.00021 0.00053
Tl2 -0.00054 0.00006 0.00107
Tl3 0.00007 0.00127 -0.00145
Tl4 0.00085 -0.00113 0.00062
V1 -0.00034 -0.00038 -0.00022
V2 -0.00018 -0.00020 -0.00109
V3 0.00016 0.00063 0.00050
V4 -0.00025 0.00027 -0.00098
V5 0.00296 -0.00061 -0.00029
V6 0.00041 0.00151 0.00044
V7 -0.00007 -0.00164 -0.00257
V8 0.00147 0.00312 0.00141
V9 -0.00056 0.00063 0.00316
V10 -0.00155 0.00252 -0.00237
V11 -0.00149 -0.00052 0.00101
V12 -0.00020 0.00017 -0.00059
K1 0.00009 0.00084 -0.00099
K2 -0.00047 -0.01098 0.00415
K3 0.00027 0.00015 0.00050
K4 -0.00001 0.00012 0.00019

K2 moved by -0.00473 -0.01423 0.00001; energy -139168.397907
Cl1 0.00040 0.00007 0.00054
Cl2 -0.00001 -0.00025 0.00030
Cl3 0.00022 0.00005 0.00024
Cl4 0.00047 0.00057 0.00016
Cl5 0.00003 0.00011 -0.00007
Cl6 0.00008 0.00013 0.00007
Cl7 0.00067 -0.00043 0.00132
Cl8 -0.00047 -0.00094 -0.00030
Cl9 0.00003 -0.00012 0.00028
Cl10 0.00015 -0.00009 0.00076
Cl11 0.00018 -0.00008 -0.00033
Cl12 0.00012 0.00055 0.00024
Cl13 0.00022 -0.00214 -0.00060
Cl14 -0.00064 -0.00132 -0.00081
Cl15 0.00024 0.00114 0.00036
Cl16 0.00016 -0.00075 -0.00016
Cl17 -0.00013 0.00048 -0.00058
Cl18 0.00022 0.00086 -0.00012
Cl19 0.00000 -0.00204 0.00024
Cl20 0.00115 -0.00049 -0.00043
Cl21 -0.00005 0.00031 0.00056
Cl22 0.00123 0.00101 0.00090
Cl23 0.00015 0.00001 0.00086
Cl24 0.00075 0.00074 -0.00036
Cl25 -0.00075 0.00059 0.00011
Cl26 0.00025 0.00058 0.00129
Cl27 -0.00084 0.00015 -0.00081
Cl28 -0.00099 -0.00104 0.00026
Cl29 0.00016 0.00094 0.00013
Cl30 0.00008 0.00139 -0.00063
Cl31 -0.00043 -0.00147 0.00022
Cl32 -0.00029 -0.00001 0.00095
Cl33 -0.00032 -0.00039 -0.00008
Cl34 -0.00012 -0.00106 -0.00022
Cl35 0.00056 -0.00097 -0.00092
Cl36 -0.00063 -0.00006 -0.00069
Rb1 -0.00030 0.00063 -0.00024
Rb2 0.00054 -0.00019 0.00103
Rb3 -0.00075 -0.00229 0.00021
Rb4 0.00026 -0.00154 -0.00005
Tl1 -0.00023 0.00100 -0.00086
Tl2 -0.00010 -0.00027 -0.00210
Tl3 -0.00059 -0.00071 0.00002
Tl4 -0.00128 0.00119 0.00010
V1 -0.00027 -0.00029 -0.00096
V2 -0.00014 -0.00025 -0.00044
V3 -0.00005 -0.00066 -0.00121
V4 -0.00015 -0.00058 -0.00083
V5 -0.00218 0.00140 0.00121
V6 -0.00070 -0.00131 -0.00044
V7 -0.00016 0.00210 0.00119
V8 -0.00165 -0.00367 0.00027
V9 0.00133 -0.00059 -0.00175
V10 0.00185 -0.00198 0.00367
V11 0.00169 0.00073 0.00086
V12 0.00035 -0.00008 0.00070
K1 -0.00048 -0.00044 0.00025
K2 0.00093 0.01160 -0.00314
K3 0.00004 0.00084 -0.00052
K4 0.00014 -0.00075 0.00037

K2 moved by 0.00333 0.00541 0.01359; energy -139168.397902
Cl1 -0.00003 -0.00012 -0.00055
Cl2 0.00046 -0.00011 -0.00039
Cl3 0.00020 0.00007 0.00007
Cl4 0.00013 0.00005 -0.00088
Cl5 0.00042 0.00085 -0.00033
Cl6 -0.00004 0.00025 -0.00014
Cl7 0.00004 -0.00048 -0.00032
Cl8 0.00145 0.00046 0.00298
Cl9 -0.00019 -0.00006 -0.00011
Cl10 0.00031 -0.00012 0.00006
Cl11 -0.00008 0.00038 -0.00019
Cl12 0.00016 0.00010 0.00005
Cl13 0.00005 0.00052 0.00123
Cl14 0.00143 0.00017 0.00175
Cl15 0.00006 -0.00021 0.00002
Cl16 0.00008 -0.00005 0.00029
Cl17 0.00005 0.00043 0.00040
Cl18 0.00006 -0.00023 0.00021
Cl19 0.00062 -0.00009 0.00117
Cl20 -0.00125 -0.00026 0.00075
Cl21 0.00007 -0.00024 0.00013
Cl22 -0.00079 -0.00128 -0.00013
Cl23 0.00003 -0.00047 0.00018
Cl24 -0.00012 -0.00012 0.00007
Cl25 0.00009 -0.00033 -0.00035
Cl26 -0.00006 -0.00179 -0.00198
Cl27 -0.00044 0.00034 -0.00009
Cl28 0.00059 0.00019 0.00011
Cl29 -0.00017 -0.00036 -0.00051
Cl30 0.00008 0.00000 0.00021
Cl31 0.00084 -0.00105 0.00009
Cl32 -0.00008 -0.00035 -0.00086
Cl33 0.00038 0.00050 0.00087
Cl34 0.00194 -0.00018 0.00299
Cl35 -0.00019 0.00064 0.00112
Cl36 -0.00016 0.00037 -0.00025
Rb1 -0.00059 -0.00038 0.00139
Rb2 0.00051 -0.00122 0.00045
Rb3 0.00065 0.00082 -0.00002
Rb4 -0.00043 0.00057 -0.00054
Tl1 0.00042 0.00065 0.00087
Tl2 -0.00074 0.00147 0.00042
Tl3 -0.00042 -0.00008 -0.00036
Tl4 0.00052 -0.00017 -0.00157
V1 -0.00022 -0.00028 0.00246
V2 0.00010 -0.00025 -0.00006
V3 0.00030 0.00115 0.00151
V4 -0.00017 0.00004 -0.00047
V5 0.00092 -0.00069 -0.00106
V6 0.00012 0.00112 -0.00006
V7 -0.00270 -0.00128 0.00104
V8 0.00049 0.00080 -0.00088
V9 -0.00044 0.00227 0.00203
V10 -0.00041 -0.00215 -0.00076
V11 -0.00099 0.00010 -0.00161
V12 0.00078 -0.00109 0.00167
K1 -0.00015 0.00005 -0.00011
K2 -0.00370 0.00061 -0.01371
K3 0.00024 0.00076 0.00085
K4 -0.00009 -0.00033 0.00083

K2 moved by -0.00333 -0.00541 -0.01359; energy -139168.397884
Cl1 0.00074 0.00015 0.00132
Cl2 -0.00040 0.00037 0.00108
Cl3 0.00029 -0.00009 0.00079
Cl4 0.00056 0.00057 0.00093
Cl5 -0.00005 -0.00050 0.00097
Cl6 0.00024 -0.00032 0.00090
Cl7 0.00084 0.00011 0.00190
Cl8 -0.00127 -0.00058 -0.00195
Cl9 0.00017 -0.00005 0.00129
Cl10 0.00018 0.00006 0.00116
Cl11 0.00031 -0.00008 0.00029
Cl12 0.00003 0.00044 0.00062
Cl13 -0.00063 -0.00095 -0.00130
Cl14 -0.00159 -0.00077 -0.00240
Cl15 0.00014 0.00051 -0.00039
Cl16 -0.00054 -0.00081 0.00040
Cl17 -0.00046 -0.00004 -0.00109
Cl18 0.00022 0.00010 0.00001
Cl19 -0.00092 -0.00088 -0.00098
Cl20 0.00108 -0.00008 -0.00191
Cl21 -0.00003 0.00042 0.00033
Cl22 0.00089 0.00140 -0.00028
Cl23 0.00015 -0.00002 0.00101
Cl24 0.00032 0.00022 -0.00092
Cl25 -0.00068 0.00067 -0.00039
Cl26 0.00025 0.00168 0.00169
Cl27 -0.00016 -0.00060 -0.00071
Cl28 -0.00052 -0.00023 -0.00165
Cl29 0.00018 0.00079 0.00013
Cl30 -0.00012 0.00006 -0.00080
Cl31 -0.00098 0.00048 -0.00086
Cl32 -0.00030 0.00028 0.00139
Cl33 -0.00016 -0.00065 -0.00186
Cl34 -0.00240 0.00000 -0.00411
Cl35 0.00035 -0.00069 -0.00248
Cl36 -0.00068 -0.00068 0.00042
Rb1 -0.00003 0.00022 -0.00211
Rb2 -0.00038 0.00114 -0.00024
Rb3 -0.00032 -0.00117 0.00117
Rb4 -0.00003 -0.00055 0.00034
Tl1 -0.00005 0.00014 -0.00119
Tl2 0.00010 -0.00166 -0.00146
Tl3 -0.00010 0.00064 -0.00107
Tl4 -0.00097 0.00025 0.00228
V1 -0.00039 -0.00039 -0.00362
V2 -0.00042 -0.00021 -0.00146
V3 -0.00019 -0.00119 -0.00223
V4 -0.00024 -0.00036 -0.00135
V5 -0.00010 0.00147 0.00199
V6 -0.00041 -0.00091 0.00006
V7 0.00243 0.00170 -0.00242
V8 -0.00069 -0.00139 0.00255
V9 0.00122 -0.00226 -0.00060
V10 0.00074 0.00266 0.00211
V11 0.00117 0.00010 0.00349
V12 -0.00064 0.00119 -0.00157
K1 -0.00025 0.00034 -0.00061
K2 0.00417 -0.00005 0.01450
K3 0.00007 0.00023 -0.00087
K4 0.00022 -0.00030 -0.00026

K3 moved by 0.01500 -0.00002 -0.00004; energy -139168.397898
Cl1 0.00005 0.00043 0.00066
Cl2 0.00053 -0.00034 -0.00007
Cl3 0.00013 0.00037 0.00042
Cl4 0.00127 0.00058 0.00033
Cl5 0.00039 0.00033 0.00048
Cl6 0.00046 -0.00004 0.00037
Cl7 0.00113 0.00050 0.00128
Cl8 0.00025 0.00001 0.00063
Cl9 0.00159 -0.00058 0.00046
Cl10 0.00262 -0.00054 0.00291
Cl11 0.00147 0.00042 -0.00003
Cl12 0.00049 0.00051 0.00016
Cl13 -0.00029 -0.00028 -0.00003
Cl14 0.00015 -0.00015 0.00001
Cl15 0.00010 0.00020 -0.00018
Cl16 -0.00022 -0.00046 0.00037
Cl17 0.00009 0.00021 -0.00007
Cl18 -0.00007 0.00002 0.00000
Cl19 -0.00009 -0.00054 0.00009
Cl20 0.00096 -0.00001 0.00000
Cl21 -0.00001 -0.00005 0.00003
Cl22 0.00002 0.00008 -0.00021
Cl23 -0.00041 -0.00035 0.00065
Cl24 0.00005 0.00009 -0.00047
Cl25 -0.00025 0.00022 -0.00011
Cl26 0.00195 0.00020 0.00112
Cl27 -0.00014 -0.00032 -0.00049
Cl28 -0.00072 -0.00025 -0.00063
Cl29 -0.00078 0.00046 -0.00038
Cl30 0.00002 -0.00004 -0.00038
Cl31 -0.00040 -0.00136 0.00028
Cl32 -0.00289 -0.00079 0.00024
Cl33 -0.00014 0.00017 -0.00042
Cl34 -0.00050 -0.00128 -0.00083
Cl35 0.00002 -0.00012 -0.00077
Cl36 -0.00054 -0.00029 0.00009
Rb1 0.00224 -0.00017 -0.00033
Rb2 0.00011 -0.00019 -0.00002
Rb3 0.00005 -0.00072 0.00134
Rb4 -0.00017 0.00026 -0.00023
Tl1 0.00095 0.00047 -0.00008
Tl2 -0.00124 0.00028 -0.00082
Tl3 -0.00018 0.00048 -0.00111
Tl4 -0.00071 -0.00001 0.00013
V1 -0.00133 -0.00138 -0.00147
V2 -0.00213 -0.00149 -0.00040
V3 0.00350 -0.00271 -0.00158
V4 0.00067 -0.00086 0.00008
V5 0.00024 0.00030 0.00071
V6 0.00000 0.00014 -0.00001
V7 -0.00031 0.00051 -0.00053
V8 0.00000 -0.00039 0.00076
V9 0.00524 0.00090 0.00039
V10 0.00062 0.00088 0.00080
V11 -0.00056 0.00044 -0.00176
V12 -0.00104 0.00133 0.00042
K1 -0.00003 -0.00023 -0.00030
K2 0.00079 0.00027 0.00048
K3 -0.01302 0.00444 -0.00247
K4 -0.00004 0.00041 0.00047

K3 moved by -0.01500 0.00002 0.00004; energy -139168.397895
Cl1 0.00067 -0.00041 0.00012
Cl2 -0.00048 0.00060 0.00076
Cl3 0.00035 -0.00039 0.00043
Cl4 -0.00057 0.00003 -0.00028
Cl5 -0.00002 0.00002 0.00016
Cl6 -0.00026 -0.00003 0.00040
Cl7 -0.00018 -0.00089 0.00024
Cl8 -0.00012 -0.00016 -0.00001
Cl9 -0.00158 0.00052 0.00069
Cl10 -0.00220 0.00056 -0.00183
Cl11 -0.00124 -0.00010 0.00014
Cl12 -0.00030 0.00004 0.00051
Cl13 -0.00029 -0.00015 -0.00004
Cl14 -0.00039 -0.00044 -0.00067
Cl15 0.00011 0.00010 -0.00018
Cl16 -0.00023 -0.00040 0.00032
Cl17 -0.00051 0.00018 -0.00062
Cl18 0.00034 -0.00015 0.00022
Cl19 -0.00019 -0.00044 0.00008
Cl20 -0.00115 -0.00033 -0.00115
Cl21 0.00006 0.00023 0.00043
Cl22 0.00009 0.00005 -0.00021
Cl23 0.00060 -0.00013 0.00054
Cl24 0.00014 0.00002 -0.00038
Cl25 -0.00038 0.00009 -0.00059
Cl26 -0.00141 -0.00041 -0.00130
Cl27 -0.00045 0.00007 -0.00031
Cl28 0.00078 0.00024 -0.00091
Cl29 0.00080 -0.00002 -0.00001
Cl30 -0.00006 0.00010 -0.00020
Cl31 0.00010 0.00085 -0.00093
Cl32 0.00253 0.00073 0.00030
Cl33 0.00037 -0.00033 -0.00057
Cl34 0.00020 0.00097 -0.00009
Cl35 0.00014 0.00003 -0.00059
Cl36 -0.00031 -0.00002 0.00009
Rb1 -0.00286 0.00002 -0.00039
Rb2 0.00001 0.00011 0.00024
Rb3 0.00028 0.00037 -0.00020
Rb4 -0.00028 -0.00024 0.00003
Tl1 -0.00059 0.00033 -0.00025
Tl2 0.00060 -0.00049 -0.00022
Tl3 -0.00034 0.00007 -0.00032
Tl4 0.00026 0.00008 0.00058
V1 0.00070 0.00071 0.00031
V2 0.00181 0.00103 -0.00111
V3 -0.00339 0.00263 0.00085
V4 -0.00107 0.00054 -0.00189
V5 0.00057 0.00048 0.00020
V6 -0.00029 0.00006 0.00001
V7 0.00007 -0.00007 -0.00084
V8 -0.00020 -0.00020 0.00093
V9 -0.00449 -0.00089 0.00106
V10 -0.00029 -0.00035 0.00053
V11 0.00078 -0.00026 0.00364
V12 0.00117 -0.00123 -0.00033
K1 -0.00036 0.00063 -0.00043
K2 -0.00036 0.00041 0.00052
K3 0.01309 -0.00342 0.00244
K4 0.00017 -0.00104 0.00009

K3 moved by 0.00473 0.01423 -0.00001; energy -139168.397935
Cl1 0.00084 -0.00038 -0.00016
Cl2 -0.00018 -0.00037 -0.00119
Cl3 0.00076 -0.00027 0.00088
Cl4 0.00142 0.00111 -0.00103
Cl5 -0.00005 -0.00067 -0.00004
Cl6 -0.00002 -0.00133 0.00078
Cl7 0.00071 0.00105 0.00016
Cl8 0.00014 0.00000 -0.00024
Cl9 0.00057 -0.00011 0.00062
Cl10 0.00006 0.00090 0.00025
Cl11 -0.00004 0.00010 0.00020
Cl12 0.00020 0.00028 0.00110
Cl13 -0.00039 -0.00041 -0.00005
Cl14 0.00003 0.00009 -0.00023
Cl15 0.00015 0.00016 -0.00003
Cl16 -0.00030 -0.00075 0.00027
Cl17 0.00001 0.00031 0.00008
Cl18 0.00013 -0.00020 0.00041
Cl19 -0.00032 -0.00026 -0.00047
Cl20 0.00050 0.00071 0.00013
Cl21 0.00004 0.00029 0.00039
Cl22 0.00006 0.00021 -0.00048
Cl23 0.00008 0.00004 0.00094
Cl24 0.00014 -0.00022 -0.00035
Cl25 -0.00108 0.00173 0.00040
Cl26 0.00043 0.00097 0.00030
Cl27 -0.00044 -0.00110 -0.00090
Cl28 -0.00035 0.00028 -0.00026
Cl29 -0.00007 -0.00012 0.00003
Cl30 -0.00012 -0.00094 -0.00006
Cl31 -0.00013 0.00122 -0.00037
Cl32 -0.00142 0.00004 -0.00006
Cl33 0.00016 -0.00034 -0.00085
Cl34 -0.00117 -0.00130 -0.00142
Cl35 -0.00002 -0.00028 -0.00098
Cl36 -0.00106 -0.00094 0.00004
Rb1 0.00041 -0.00084 -0.00029
Rb2 0.00001 0.00037 -0.00002
Rb3 -0.00026 -0.00002 -0.00032
Rb4 -0.00008 0.00065 -0.00063
Tl1 0.00038 -0.00009 0.00067
Tl2 -0.00023 -0.00106 -0.00048
Tl3 0.00023 0.00125 -0.00164
Tl4 -0.00049 0.00019 0.00198
V1 -0.00122 0.00027 0.00192
V2 -0.00184 0.00188 -0.00368
V3 -0.00152 -0.00058 -0.00018
V4 -0.00047 -0.00007 -0.00154
V5 0.00030 0.00035 0.00077
V6 -0.00021 0.00005 -0.00025
V7 0.00000 0.00088 0.00012
V8 -0.00012 0.00014 0.00082
V9 0.00296 -0.00092 -0.00001
V10 0.00075 0.00176 0.00108
V11 0.00007 -0.00176 -0.00107
V12 0.00150 0.00335 0.00054
K1 -0.00070 0.00178 -0.00042
K2 0.00051 -0.00007 0.00089
K3 -0.00023 -0.00881 0.00324
K4 0.00092 0.00173 0.00068

K3 moved by -0.00473 -0.01423 0.00001; energy -139168.397920
Cl1 -0.00013 0.00039 0.00093
Cl2 0.00023 0.00063 0.00189
Cl3 -0.00027 0.00025 -0.00002
Cl4 -0.00070 -0.00066 0.00107
Cl5 0.00042 0.00102 0.00068
Cl6 0.00022 0.00125 0.00000
Cl7 0.00017 -0.00143 0.00142
Cl8 -0.00001 -0.00015 0.00087
Cl9 -0.00052 0.00013 0.00048
Cl10 0.00043 -0.00095 0.00098
Cl11 0.00023 0.00034 -0.00009
Cl12 0.00000 0.00027 -0.00043
Cl13 -0.00019 -0.00003 -0.00002
Cl14 -0.00026 -0.00067 -0.00042
Cl15 0.00005 0.00014 -0.00034
Cl16 -0.00015 -0.00012 0.00042
Cl17 -0.00043 0.00008 -0.00077
Cl18 0.00014 0.00007 -0.00019
Cl19 0.00004 -0.00072 0.00063
Cl20 -0.00068 -0.00105 -0.00128
Cl21 0.00001 -0.00011 0.00006
Cl22 0.00005 -0.00008 0.00007
Cl23 0.00010 -0.00052 0.00025
Cl24 0.00006 0.00032 -0.00050
Cl25 0.00042 -0.00152 -0.00105
Cl26 -0.00024 -0.00111 -0.00061
Cl27 -0.00016 0.00084 0.00009
Cl28 0.00042 -0.00030 -0.00127
Cl29 0.00008 0.00053 -0.00041
Cl30 0.00007 0.00100 -0.00053
Cl31 -0.00005 -0.00178 -0.00035
Cl32 0.00106 -0.00012 0.00059
Cl33 0.00006 0.00018 -0.00015
Cl34 0.00086 0.00099 0.00050
Cl35 0.00018 0.00019 -0.00039
Cl36 0.00021 0.00063 0.00014
Rb1 -0.00102 0.00066 -0.00042
Rb2 0.00012 -0.00045 0.00023
Rb3 0.00060 -0.00032 0.00146
Rb4 -0.00038 -0.00063 0.00043
Tl1 -0.00003 0.00089 -0.00099
Tl2 -0.00040 0.00085 -0.00055
Tl3 -0.00074 -0.00069 0.00020
Tl4 0.00004 -0.00011 -0.00126
V1 0.00062 -0.00093 -0.00310
V2 0.00149 -0.00233 0.00213
V3 0.00162 0.00058 -0.00053
V4 0.00007 -0.00026 -0.00027
V5 0.00051 0.00042 0.00014
V6 -0.00008 0.00015 0.00025
V7 -0.00023 -0.00045 -0.00150
V8 -0.00007 -0.00073 0.00087
V9 -0.00222 0.00098 0.00144
V10 -0.00043 -0.00122 0.00026
V11 0.00014 0.00198 0.00294
V12 -0.00135 -0.00321 -0.00044
K1 0.00031 -0.00138 -0.00031
K2 -0.00007 0.00074 0.00010
K3 0.00054 0.00980 -0.00322
K4 -0.00080 -0.00237 -0.00012

K3 moved by 0.00333 0.00541 0.01359; energy -139168.397891
Cl1 0.00076 -0.00043 0.00045
Cl2 -0.00020 -0.00136 -0.00154
Cl3 0.00016 0.00054 0.00073
Cl4 0.00093 0.00049 0.00092
Cl5 0.00000 -0.00043 0.00003
Cl6 0.00022 -0.00006 0.00092
Cl7 0.00094 -0.00069 0.00140
Cl8 0.00017 -0.00043 -0.00054
Cl9 0.00028 0.00055 0.00189
Cl10 0.00293 -0.00041 0.00411
Cl11 0.00005 0.00022 0.00178
Cl12 0.00037 0.00082 0.00004
Cl13 -0.00068 -0.00035 -0.00104
Cl14 0.00037 -0.00061 -0.00115
Cl15 0.00015 0.00033 -0.00066
Cl16 -0.00041 -0.00075 -0.00056
Cl17 -0.00003 0.00085 -0.00110
Cl18 -0.00001 0.00025 -0.00038
Cl19 -0.00052 -0.00085 -0.00110
Cl20 0.00135 0.00038 0.00247
Cl21 -0.00024 0.00009 -0.00040
Cl22 0.00013 0.00004 -0.00093
Cl23 -0.00012 -0.00002 0.00023
Cl24 0.00019 -0.00014 -0.00079
Cl25 0.00006 0.00101 0.00092
Cl26 0.00143 0.00066 0.00184
Cl27 -0.00034 -0.00048 -0.00023
Cl28 0.00036 0.00040 -0.00090
Cl29 0.00028 0.00050 0.00056
Cl30 -0.00013 -0.00012 -0.00024
Cl31 0.00040 0.00035 0.00066
Cl32 -0.00132 -0.00023 0.00149
Cl33 0.00016 -0.00045 -0.00069
Cl34 -0.00081 -0.00176 -0.00037
Cl35 0.00001 -0.00024 -0.00143
Cl36 -0.00063 -0.00042 0.00057
Rb1 0.00025 -0.00029 -0.00174
Rb2 -0.00010 -0.00005 0.00067
Rb3 0.00059 -0.00137 0.00098
Rb4 -0.00029 -0.00027 0.00024
Tl1 0.00024 0.00071 0.00095
Tl2 -0.00067 -0.00054 0.00169
Tl3 -0.00020 0.00005 -0.00043
Tl4 -0.00068 0.00167 0.00142
V1 -0.00113 0.00189 0.00065
V2 -0.00079 -0.00256 -0.00223
V3 -0.00103 -0.00012 -0.00294
V4 0.00050 -0.00128 0.00065
V5 0.00052 0.00055 0.00365
V6 0.00009 0.00002 0.00074
V7 0.00013 0.00140 0.00110
V8 -0.00011 -0.00012 0.00147
V9 0.00092 -0.00122 -0.00080
V10 0.00046 0.00136 0.00077
V11 -0.00249 -0.00148 0.00292
V12 0.00056 0.00116 -0.00169
K1 -0.00042 0.00076 -0.00081
K2 0.00044 0.00065 0.00130
K3 -0.00358 0.00113 -0.01516
K4 0.00051 0.00058 -0.00034

K3 moved by -0.00333 -0.00541 -0.01359; energy -139168.397886
Cl1 -0.00004 0.00045 0.00032
Cl2 0.00025 0.00164 0.00225
Cl3 0.00033 -0.00056 0.00012
Cl4 -0.00023 0.00010 -0.00088
Cl5 0.00036 0.00078 0.00060
Cl6 -0.00002 -0.00001 -0.00015
Cl7 -0.00001 0.00030 0.00010
Cl8 -0.00004 0.00029 0.00117
Cl9 -0.00031 -0.00065 -0.00071
Cl10 -0.00260 0.00050 -0.00310
Cl11 0.00017 0.00011 -0.00167
Cl12 -0.00018 -0.00027 0.00062
Cl13 0.00010 -0.00008 0.00096
Cl14 -0.00060 0.00003 0.00049
Cl15 0.00006 -0.00003 0.00030
Cl16 -0.00004 -0.00010 0.00124
Cl17 -0.00037 -0.00046 0.00042
Cl18 0.00029 -0.00038 0.00060
Cl19 0.00024 -0.00013 0.00127
Cl20 -0.00147 -0.00069 -0.00319
Cl21 0.00028 0.00008 0.00086
Cl22 -0.00002 0.00009 0.00052
Cl23 0.00030 -0.00046 0.00096
Cl24 0.00001 0.00024 -0.00006
Cl25 -0.00065 -0.00066 -0.00163
Cl26 -0.00116 -0.00082 -0.00213
Cl27 -0.00026 0.00022 -0.00057
Cl28 -0.00029 -0.00040 -0.00062
Cl29 -0.00027 -0.00007 -0.00094
Cl30 0.00009 0.00017 -0.00034
Cl31 -0.00059 -0.00090 -0.00135
Cl32 0.00095 0.00015 -0.00097
Cl33 0.00006 0.00030 -0.00030
Cl34 0.00050 0.00144 -0.00053
Cl35 0.00016 0.00015 0.00007
Cl36 -0.00021 0.00011 -0.00039
Rb1 -0.00087 0.00012 0.00103
Rb2 0.00022 -0.00003 -0.00045
Rb3 -0.00025 0.00101 0.00015
Rb4 -0.00016 0.00029 -0.00045
Tl1 0.00011 0.00009 -0.00127
Tl2 0.00005 0.00034 -0.00274
Tl3 -0.00032 0.00050 -0.00100
Tl4 0.00023 -0.00158 -0.00070
V1 0.00054 -0.00258 -0.00181
V2 0.00048 0.00209 0.00072
V3 0.00112 0.00010 0.00224
V4 -0.00090 0.00096 -0.00246
V5 0.00029 0.00022 -0.00271
V6 -0.00038 0.00018 -0.00074
V7 -0.00036 -0.00097 -0.00248
V8 -0.00008 -0.00047 0.00021
V9 -0.00016 0.00126 0.00223
V10 -0.00014 -0.00083 0.00057
V11 0.00265 0.00165 -0.00105
V12 -0.00042 -0.00106 0.00177
K1 0.00003 -0.00036 0.00008
K2 0.00000 0.00002 -0.00031
K3 0.00390 -0.00026 0.01492
K4 -0.00039 -0.00121 0.00091

K4 moved by 0.01500 -0.00002 -0.00004; energy -139168.397896
Cl1 -0.00231 0.00071 -0.00013
Cl2 0.00097 0.00001 0.00081
Cl3 -0.00026 0.00012 0.00039
Cl4 0.00226 0.00101 0.00114
Cl5 0.00106 -0.00013 0.00101
Cl6 0.00233 0.00160 0.00156
Cl7 -0.00033 -0.00053 0.00083
Cl8 -0.00022 -0.00027 0.00078
Cl9 0.00033 -0.00039 0.00059
Cl10 0.00023 -0.00022 0.00050
Cl11 0.00004 -0.00014 0.00029
Cl12 0.00012 0.00013 0.00007
Cl13 -0.00008 -0.00008 0.00027
Cl14 -0.00016 -0.00031 -0.00031
Cl15 -0.00001 0.00012 -0.00027
Cl16 0.00037 -0.00031 -0.00026
Cl17 -0.00018 0.00017 -0.00040
Cl18 0.00013 -0.00003 0.00012
Cl19 0.00017 -0.00055 0.00031
Cl20 -0.00006 -0.00020 -0.00060
Cl21 0.00010 0.00009 0.00020
Cl22 -0.00016 0.00013 -0.00033
Cl23 0.00002 -0.00019 0.00055
Cl24 -0.00021 -0.00009 -0.00021
Cl25 0.00082 0.00038 0.00010
Cl26 -0.00066 0.00020 -0.00021
Cl27 0.00110 -0.00039 -0.00043
Cl28 0.00026 0.00014 -0.00043
Cl29 -0.00050 0.00146 -0.00034
Cl30 -0.00040 0.00066 -0.00133
Cl31 0.00016 -0.00009 -0.00015
Cl32 0.00004 -0.00033 0.00037
Cl33 -0.00008 0.00011 -0.00060
Cl34 0.00024 -0.00009 -0.00046
Cl35 0.00025 0.00003 -0.00078
Cl36 0.00135 0.00001 -0.00043
Rb1 -0.00014 -0.00066 -0.00039
Rb2 0.00060 -0.00006 0.00019
Rb3 0.00076 -0.00011 0.00056
Rb4 -0.00060 -0.00002 -0.00028
Tl1 0.00003 -0.00006 0.00071
Tl2 -0.00028 0.00028 -0.00063
Tl3 -0.00118 -0.00018 -0.00065
Tl4 -0.00012 0.00026 0.00009
V1 0.00319 0.00084 -0.00328
V2 0.00069 0.00098 -0.00051
V3 0.00493 -0.00096 -0.00005
V4 -0.00011 -0.00021 -0.00087
V5 0.00020 0.00033 0.00075
V6 -0.00005 0.00008 -0.00006
V7 -0.00117 0.00048 -0.00207
V8 0.00042 -0.00069 0.00135
V9 -0.00028 -0.00209 -0.00100
V10 -0.00098 -0.00047 0.00179
V11 -0.00003 0.00038 0.00108
V12 -0.00195 0.00125 -0.00048
K1 0.00226 0.00020 -0.00036
K2 0.00026 0.00025 0.00035
K3 0.00005 0.00143 0.00014
K4 -0.01323 -0.00407 0.00138

K4 moved by -0.01500 0.00002 0.00004; energy -139168.397896
Cl1 0.00304 -0.00070 0.00091
Cl2 -0.00090 0.00025 -0.00012
Cl3 0.00074 -0.00014 0.00046
Cl4 -0.00122 -0.00026 -0.00105
Cl5 -0.00062 0.00046 -0.00042
Cl6 -0.00219 -0.00181 -0.00085
Cl7 0.00122 0.00015 0.00075
Cl8 0.00036 0.00012 -0.00014
Cl9 -0.00036 0.00028 0.00059
Cl10 0.00025 0.00016 0.00072
Cl11 0.00019 0.00044 -0.00018
Cl12 0.00008 0.00042 0.00060
Cl13 -0.00050 -0.00035 -0.00034
Cl14 -0.00008 -0.00027 -0.00034
Cl15 0.00021 0.00018 -0.00010
Cl16 -0.00082 -0.00055 0.00093
Cl17 -0.00023 0.00022 -0.00029
Cl18 0.00015 -0.00011 0.00010
Cl19 -0.00045 -0.00043 -0.00015
Cl20 -0.00011 -0.00014 -0.00055
Cl21 -0.00006 0.00008 0.00025
Cl22 0.00027 0.00000 -0.00008
Cl23 0.00016 -0.00029 0.00064
Cl24 0.00041 0.00020 -0.00064
Cl25 -0.00142 -0.00004 -0.00083
Cl26 0.00085 -0.00034 -0.00009
Cl27 -0.00170 0.00012 -0.00036
Cl28 -0.00020 -0.00016 -0.00111
Cl29 0.00040 -0.00102 0.00002
Cl30 0.00036 -0.00059 0.00073
Cl31 -0.00033 -0.00046 -0.00057
Cl32 -0.00045 0.00031 0.00016
Cl33 0.00031 -0.00027 -0.00039
Cl34 -0.00054 -0.00021 -0.00045
Cl35 -0.00008 -0.00012 -0.00059
Cl36 -0.00216 -0.00037 0.00062
Rb1 -0.00048 0.00049 -0.00032
Rb2 -0.00047 -0.00002 0.00001
Rb3 -0.00042 -0.00023 0.00059
Rb4 0.00015 0.00004 0.00007
Tl1 0.00034 0.00086 -0.00104
Tl2 -0.00035 -0.00049 -0.00041
Tl3 0.00065 0.00074 -0.00078
Tl4 -0.00032 -0.00018 0.00063
V1 -0.00380 -0.00149 0.00207
V2 -0.00101 -0.00142 -0.00101
V3 -0.00484 0.00096 -0.00066
V4 -0.00029 -0.00010 -0.00095
V5 0.00061 0.00044 0.00018
V6 -0.00024 0.00012 0.00007
V7 0.00092 -0.00004 0.00070
V8 -0.00061 0.00010 0.00034
V9 0.00107 0.00213 0.00242
V10 0.00129 0.00100 -0.00046
V11 0.00023 -0.00021 0.00078
V12 0.00210 -0.00112 0.00058
K1 -0.00265 0.00018 -0.00036
K2 0.00018 0.00043 0.00064
K3 0.00026 -0.00044 -0.00016
K4 0.01309 0.00339 -0.00080

K4 moved by 0.00473 0.01423 -0.00001; energy -139168.397838
Cl1 -0.00054 0.00122 0.00075
Cl2 -0.00002 0.00151 0.00128
Cl3 -0.00008 -0.00046 -0.00009
Cl4 0.00185 0.00168 0.00090
Cl5 0.00055 0.00201 0.00038
Cl6 0.00284 0.00302 0.00196
Cl7 0.00043 -0.00066 0.00135
Cl8 -0.00014 0.00018 0.00085
Cl9 0.00015 -0.00127 0.00017
Cl10 0.00000 -0.00124 0.00071
Cl11 -0.00055 -0.00078 0.00049
Cl12 -0.00009 -0.00022 -0.00028
Cl13 -0.00020 0.00007 -0.00015
Cl14 -0.00025 -0.00068 -0.00052
Cl15 0.00004 -0.00002 -0.00020
Cl16 0.00004 0.00020 -0.00025
Cl17 -0.00037 0.00027 -0.00090
Cl18 0.00022 -0.00009 -0.00010
Cl19 0.00002 -0.00056 0.00060
Cl20 -0.00034 -0.00068 -0.00088
Cl21 0.00008 -0.00021 0.00032
Cl22 0.00017 -0.00023 0.00033
Cl23 0.00010 -0.00068 0.00062
Cl24 -0.00004 0.00017 -0.00019
Cl25 0.00057 0.00119 0.00041
Cl26 0.00042 -0.00048 -0.00056
Cl27 0.00039 0.00021 0.00016
Cl28 0.00039 -0.00006 -0.00142
Cl29 0.00027 0.00203 -0.00050
Cl30 0.00039 0.00101 -0.00008
Cl31 -0.00002 -0.00119 -0.00052
Cl32 0.00047 0.00153 0.00006
Cl33 0.00051 -0.00020 0.00000
Cl34 0.00011 -0.00119 0.00031
Cl35 0.00030 -0.00004 0.00013
Cl36 -0.00011 0.00043 0.00087
Rb1 -0.00066 0.00142 -0.00038
Rb2 0.00025 -0.00041 0.00059
Rb3 0.00036 -0.00051 0.00108
Rb4 -0.00039 -0.00090 -0.00014
Tl1 -0.00054 0.00068 -0.00162
Tl2 -0.00016 0.00093 -0.00128
Tl3 -0.00100 0.00069 0.00083
Tl4 0.00013 0.00097 -0.00068
V1 0.00209 -0.00146 -0.00285
V2 0.00106 0.00251 -0.00004
V3 0.00018 -0.00062 -0.00037
V4 -0.00004 0.00053 -0.00068
V5 0.00043 0.00046 0.00098
V6 -0.00019 0.00031 -0.00017
V7 -0.00028 -0.00150 -0.00163
V8 -0.00021 -0.00040 0.00049
V9 -0.00186 0.00093 0.00275
V10 -0.00135 0.00072 -0.00161
V11 0.00021 0.00151 0.00232
V12 0.00055 0.00488 -0.00134
K1 0.00054 -0.00090 -0.00066
K2 0.00007 0.00079 0.00028
K3 0.00081 0.00262 0.00009
K4 -0.00760 -0.01907 -0.00198

K4 moved by -0.00473 -0.01423 0.00001; energy -139168.397845
Cl1 0.00124 -0.00120 0.00002
Cl2 0.00010 -0.00117 -0.00066
Cl3 0.00057 0.00044 0.00095
Cl4 -0.00101 -0.00101 -0.00083
Cl5 -0.00018 -0.00166 0.00025
Cl6 -0.00289 -0.00346 -0.00135
Cl7 0.00046 0.00030 0.00022
Cl8 0.00027 -0.00032 -0.00022
Cl9 -0.00017 0.00117 0.00101
Cl10 0.00049 0.00119 0.00051
Cl11 0.00079 0.00108 -0.00039
Cl12 0.00028 0.00077 0.00095
Cl13 -0.00038 -0.00050 0.00008
Cl14 0.00002 0.00010 -0.00013
Cl15 0.00017 0.00032 -0.00017
Cl16 -0.00050 -0.00106 0.00093
Cl17 -0.00004 0.00013 0.00021
Cl18 0.00005 -0.00004 0.00032
Cl19 -0.00031 -0.00042 -0.00043
Cl20 0.00017 0.00034 -0.00027
Cl21 -0.00003 0.00039 0.00014
Cl22 -0.00006 0.00037 -0.00074
Cl23 0.00008 0.00020 0.00058
Cl24 0.00024 -0.00007 -0.00066
Cl25 -0.00115 -0.00076 -0.00101
Cl26 -0.00023 0.00035 0.00025
Cl27 -0.00102 -0.00055 -0.00090
Cl28 -0.00033 0.00005 -0.00012
Cl29 -0.00026 -0.00160 0.00013
Cl30 -0.00043 -0.00096 -0.00050
Cl31 -0.00015 0.00064 -0.00020
Cl32 -0.00090 -0.00148 0.00046
Cl33 -0.00029 0.00004 -0.00099
Cl34 -0.00042 0.00089 -0.00123
Cl35 -0.00014 -0.00005 -0.00149
Cl36 -0.00070 -0.00083 -0.00069
Rb1 0.00004 -0.00159 -0.00033
Rb2 -0.00013 0.00034 -0.00038
Rb3 -0.00003 0.00017 0.00006
Rb4 -0.00007 0.00093 -0.00007
Tl1 0.00090 0.00011 0.00130
Tl2 -0.00047 -0.00114 0.00024
Tl3 0.00049 -0.00013 -0.00228
Tl4 -0.00058 -0.00089 0.00140
V1 -0.00269 0.00077 0.00168
V2 -0.00139 -0.00297 -0.00149
V3 -0.00007 0.00058 -0.00033
V4 -0.00037 -0.00084 -0.00114
V5 0.00037 0.00031 -0.00005
V6 -0.00011 -0.00011 0.00017
V7 0.00004 0.00193 0.00027
V8 0.00002 -0.00018 0.00119
V9 0.00261 -0.00091 -0.00132
V10 0.00168 -0.00018 0.00296
V11 -0.00001 -0.00132 -0.00045
V12 -0.00041 -0.00485 0.00146
K1 -0.00095 0.00131 -0.00007
K2 0.00037 -0.00012 0.00071
K3 -0.00049 -0.00162 -0.00011
K4 0.00784 0.01873 0.00254

K4 moved by 0.00333 0.00541 0.01359; energy -139168.397895
Cl1 -0.00069 0.00109 0.00120
Cl2 0.00047 0.00065 0.00094
Cl3 0.00005 -0.00039 0.00039
Cl4 0.00170 0.00116 0.00204
Cl5 0.00049 0.00112 0.00054
Cl6 0.00255 0.00224 0.00267
Cl7 0.00064 -0.00011 0.00161
Cl8 0.00044 0.00031 -0.00005
Cl9 0.00024 -0.00059 0.00097
Cl10 0.00013 -0.00041 0.00077
Cl11 -0.00005 -0.00022 0.00090
Cl12 -0.00013 -0.00004 -0.00005
Cl13 -0.00020 -0.00048 -0.00095
Cl14 -0.00032 -0.00060 -0.00121
Cl15 0.00007 -0.00009 -0.00096
Cl16 -0.00035 -0.00034 -0.00206
Cl17 -0.00061 -0.00016 -0.00143
Cl18 0.00022 -0.00026 -0.00035
Cl19 -0.00036 -0.00014 -0.00070
Cl20 -0.00048 -0.00064 -0.00138
Cl21 0.00000 0.00017 -0.00013
Cl22 -0.00007 0.00030 -0.00078
Cl23 0.00011 -0.00038 0.00046
Cl24 0.00010 0.00022 -0.00096
Cl25 0.00098 0.00114 0.00188
Cl26 0.00044 -0.00042 0.00014
Cl27 -0.00037 0.00095 0.00112
Cl28 0.00052 -0.00033 -0.00157
Cl29 0.00062 0.00042 0.00097
Cl30 -0.00075 0.00127 -0.00137
Cl31 0.00011 -0.00120 -0.00032
Cl32 0.00010 0.00024 0.00194
Cl33 -0.00003 0.00015 -0.00045
Cl34 -0.00002 -0.00010 0.00000
Cl35 0.00012 0.00025 -0.00115
Cl36 -0.00017 0.00027 0.00151
Rb1 -0.00037 0.00038 -0.00084
Rb2 0.00011 0.00019 0.00094
Rb3 0.00045 0.00009 0.00141
Rb4 -0.00050 -0.00039 0.00149
Tl1 0.00081 -0.00077 0.00012
Tl2 -0.00058 -0.00041 -0.00005
Tl3 -0.00057 0.00193 0.00055
Tl4 -0.00025 -0.00028 0.00074
V1 -0.00130 -0.00199 -0.00250
V2 0.00045 0.00161 -0.00070
V3 0.00060 -0.00006 -0.00245
V4 -0.00004 0.00017 -0.00059
V5 0.00071 0.00061 0.00261
V6 -0.00002 0.00017 0.00069
V7 -0.00088 -0.00069 0.00185
V8 0.00020 -0.00100 0.00207
V9 -0.00232 0.00251 0.00094
V10 0.00059 -0.00149 0.00034
V11 0.00018 0.00210 0.00332
V12 -0.00050 0.00093 -0.00290
K1 0.00033 -0.00052 -0.00156
K2 0.00005 0.00045 0.00099
K3 0.00057 0.00172 -0.00076
K4 -0.00325 -0.01038 -0.00990

K4 moved by -0.00333 -0.00541 -0.01359; energy -139168.397892
Cl1 0.00141 -0.00108 -0.00044
Cl2 -0.00040 -0.00037 -0.00028
Cl3 0.00044 0.00038 0.00046
Cl4 -0.00094 -0.00051 -0.00200
Cl5 -0.00007 -0.00080 0.00002
Cl6 -0.00250 -0.00255 -0.00196
Cl7 0.00024 -0.00025 -0.00004
Cl8 -0.00030 -0.00046 0.00068
Cl9 -0.00026 0.00049 0.00021
Cl10 0.00036 0.00036 0.00045
Cl11 0.00028 0.00052 -0.00079
Cl12 0.00033 0.00059 0.00072
Cl13 -0.00038 0.00005 0.00088
Cl14 0.00010 0.00001 0.00056
Cl15 0.00014 0.00040 0.00059
Cl16 -0.00010 -0.00053 0.00276
Cl17 0.00019 0.00056 0.00074
Cl18 0.00006 0.00013 0.00057
Cl19 0.00007 -0.00084 0.00087
Cl20 0.00031 0.00030 0.00023
Cl21 0.00005 0.00001 0.00059
Cl22 0.00018 -0.00017 0.00036
Cl23 0.00007 -0.00011 0.00073
Cl24 0.00010 -0.00011 0.00011
Cl25 -0.00153 -0.00055 -0.00230
Cl26 -0.00025 0.00029 -0.00044
Cl27 -0.00024 -0.00124 -0.00189
Cl28 -0.00045 0.00032 0.00004
Cl29 -0.00062 0.00002 -0.00132
Cl30 0.00070 -0.00120 0.00078
Cl31 -0.00028 0.00065 -0.00039
Cl32 -0.00047 -0.00031 -0.00140
Cl33 0.00026 -0.00031 -0.00054
Cl34 -0.00029 -0.00021 -0.00091
Cl35 0.00004 -0.00033 -0.00021
Cl36 -0.00069 -0.00058 -0.00133
Rb1 -0.00025 -0.00055 0.00013
Rb2 0.00001 -0.00027 -0.00073
Rb3 -0.00010 -0.00044 -0.00027
Rb4 0.00004 0.00040 -0.00167
Tl1 -0.00045 0.00158 -0.00044
Tl2 -0.00006 0.00020 -0.00098
Tl3 0.00005 -0.00139 -0.00199
Tl4 -0.00019 0.00037 -0.00003
V1 0.00067 0.00132 0.00135
V2 -0.00077 -0.00206 -0.00083
V3 -0.00049 0.00003 0.00174
V4 -0.00037 -0.00049 -0.00123
V5 0.00010 0.00017 -0.00170
V6 -0.00028 0.00003 -0.00069
V7 0.00066 0.00115 -0.00323
V8 -0.00039 0.00040 -0.00038
V9 0.00304 -0.00247 0.00047
V10 -0.00028 0.00201 0.00098
V11 0.00002 -0.00191 -0.00144
V12 0.00065 -0.00081 0.00300
K1 -0.00072 0.00093 0.00083
K2 0.00039 0.00022 0.00000
K3 -0.00025 -0.00073 0.00073
K4 0.00338 0.00971 0.01026
```

The force constants are Φ(iα, jβ) = −ΔF(jβ)/Δu(iα), with the forces at rest taken off. In the first cell the force on Cl1 changes by -0.07218 eV/Å along its shift, so its spring that way is 0.07218/0.015 = 4.812 eV/Å² from this one sense. The two senses are averaged, and symmetry supplies the other atoms.

An exact Φ is symmetric, and each row sums to zero over the atoms, since moving the whole crystal costs nothing. The raw one is asymmetric by 0.0002 eV/Å² in root mean square and 0.005 at most, and its sums miss zero by up to 0.0017. Both faults were taken out. That repair, weighted by the masses and applied to a mode's eigenvector, measures the mode's noise, which is taken as no less than the root-mean-square asymmetry divided by the mode's mean mass, weighted by the squared displacements. For the lowest mode its size is 4.76e-06 eV/Å²/amu, which is worth 521.47 × √4.76e-06 = 1.1 cm⁻¹. A mode whose frequency is under its own noise can't be told from zero.

Each site's own block of Φ gives the springs that hold it when all other atoms stand still, and the frequencies at which it would rattle alone:

| Site | Atoms | Principal springs (eV/Å²) | Lone frequencies (cm⁻¹) |
| --- | --- | --- | --- |
| Cl1 | 1 | 1.71 4.29 7.16 | 114 181 234 |
| Cl2 | 1 | 1.66 4.04 7.00 | 113 176 232 |
| Cl3 | 1 | 2.05 4.02 6.94 | 126 176 231 |
| Cl4 | 1 | 1.66 4.05 7.05 | 113 176 232 |
| Cl5 | 1 | 1.66 4.36 6.97 | 113 183 231 |
| Cl6 | 1 | 1.55 4.27 7.01 | 109 181 232 |
| Cl7 | 1 | 1.53 4.41 7.02 | 108 184 232 |
| Cl8 | 1 | 1.97 4.08 6.93 | 123 177 231 |
| Cl9 | 1 | 1.69 4.30 7.20 | 114 182 235 |
| Cl10 | 1 | 1.74 4.38 6.97 | 115 183 231 |
| Cl11 | 1 | 1.64 4.09 6.90 | 112 177 230 |
| Cl12 | 1 | 1.83 3.90 6.76 | 119 173 228 |
| Cl13 | 1 | 1.67 4.15 7.02 | 113 178 232 |
| Cl14 | 1 | 1.94 4.08 6.94 | 122 177 231 |
| Cl15 | 1 | 1.89 3.94 6.73 | 120 174 227 |
| Cl16 | 1 | 1.72 4.22 7.06 | 115 180 233 |
| Cl17 | 1 | 1.87 4.56 7.27 | 120 187 236 |
| Cl18 | 1 | 1.70 4.51 7.22 | 114 186 235 |
| Cl19 | 1 | 1.51 4.47 7.22 | 108 185 235 |
| Cl20 | 1 | 1.91 4.05 7.01 | 121 176 232 |
| Cl21 | 1 | 1.91 4.04 6.85 | 121 176 229 |
| Cl22 | 1 | 1.54 4.46 7.19 | 109 185 235 |
| Cl23 | 1 | 1.68 4.21 7.20 | 114 180 235 |
| Cl24 | 1 | 1.89 4.20 7.08 | 120 180 233 |
| Cl25 | 1 | 1.76 4.00 6.99 | 116 175 232 |
| Cl26 | 1 | 2.04 4.11 6.95 | 125 178 231 |
| Cl27 | 1 | 1.74 4.24 7.19 | 116 180 235 |
| Cl28 | 1 | 1.74 4.18 7.07 | 116 179 233 |
| Cl29 | 1 | 1.70 4.22 7.02 | 114 180 232 |
| Cl30 | 1 | 1.66 4.69 7.39 | 113 190 238 |
| Cl31 | 1 | 1.49 4.72 7.55 | 107 190 241 |
| Cl32 | 1 | 1.77 4.09 6.95 | 116 177 231 |
| Cl33 | 1 | 1.67 4.02 6.94 | 113 176 231 |
| Cl34 | 1 | 1.74 4.34 7.07 | 115 183 233 |
| Cl35 | 1 | 1.95 4.08 6.91 | 122 177 230 |
| Cl36 | 1 | 1.94 4.08 7.00 | 122 177 232 |
| Rb1 | 1 | 0.90 1.52 2.34 | 54 69 86 |
| Rb2 | 1 | 0.90 1.41 2.09 | 54 67 81 |
| Rb3 | 1 | 0.87 1.47 2.13 | 52 68 82 |
| Rb4 | 1 | 0.86 1.40 2.05 | 52 67 81 |
| Tl1 | 1 | 0.65 0.87 1.54 | 29 34 45 |
| Tl2 | 1 | 0.65 0.87 1.51 | 30 34 45 |
| Tl3 | 1 | 0.57 0.84 1.29 | 27 33 41 |
| Tl4 | 1 | 0.69 0.91 1.56 | 30 35 45 |
| V1 | 1 | 8.71 8.90 11.31 | 216 218 246 |
| V2 | 1 | 8.68 8.92 11.29 | 215 218 246 |
| V3 | 1 | 8.74 9.03 11.40 | 216 220 247 |
| V4 | 1 | 8.60 8.77 11.17 | 214 216 244 |
| V5 | 1 | 8.54 9.05 11.39 | 213 220 247 |
| V6 | 1 | 8.60 9.07 11.40 | 214 220 247 |
| V7 | 1 | 8.85 9.00 11.44 | 217 219 247 |
| V8 | 1 | 8.69 9.03 11.40 | 215 220 247 |
| V9 | 1 | 8.69 8.74 11.22 | 215 216 245 |
| V10 | 1 | 8.70 9.22 11.51 | 215 222 248 |
| V11 | 1 | 8.79 9.15 11.52 | 217 221 248 |
| V12 | 1 | 8.71 8.88 11.32 | 216 218 246 |
| K1 | 1 | 0.53 0.82 1.38 | 61 76 98 |
| K2 | 1 | 0.60 0.79 1.46 | 64 74 101 |
| K3 | 1 | 0.51 0.84 1.44 | 59 76 100 |
| K4 | 1 | 0.56 0.86 1.40 | 62 77 99 |

#### The modes

Dividing Φ by the square roots of the two masses gives the dynamical matrix, whose eigenvalues are the squared frequencies. Three are the crystal's rigid translations, which leaves 177 optical modes. The matrix was first split by the point group's representations, so that each mode has a label however close two frequencies lie. By symmetry the optical modes are 177A, allowed in both Raman and infrared spectra.

For the highest mode the eigenvalue is 0.3871 eV/Å²/amu, and 521.47 × √0.3871 = 324.5 cm⁻¹. These are transverse frequencies, without the field of a long polar wave. The number of atoms that take part is the inverse of the sum of the squares of their shares of the kinetic energy.

| Mode | cm⁻¹ | THz | Symmetry | Allowed in | Atoms taking part | Kinetic energy and motion |
| --- | --- | --- | --- | --- | --- | --- |
| 1 | 22.4 | 0.67 | A | Raman and infrared | 3.1 | Tl 89% |
| 2 | 23.7 | 0.71 | A | Raman and infrared | 8.8 | Tl 58%, Cl 39% |
| 3 | 24.4 | 0.73 | A | Raman and infrared | 14.1 | Cl 52%, Tl 46% |
| 4 | 25.5 | 0.77 | A | Raman and infrared | 3.0 | Tl 93% |
| 5 | 27.5 | 0.82 | A | Raman and infrared | 4.4 | Tl 84% |
| 6 | 29.9 | 0.90 | A | Raman and infrared | 5.3 | Tl 81% |
| 7 | 30.7 | 0.92 | A | Raman and infrared | 4.9 | Tl 74% |
| 8 | 31.7 | 0.95 | A | Raman and infrared | 3.7 | Tl 91% |
| 9 | 32.3 | 0.97 | A | Raman and infrared | 6.2 | Tl 73% |
| 10 | 35.7 | 1.07 | A | Raman and infrared | 13.8 | Rb 32%, Tl 30%, Cl 24% |
| 11 | 37.4 | 1.12 | A | Raman and infrared | 4.4 | Tl 67%, Rb 19% |
| 12 | 39.6 | 1.19 | A | Raman and infrared | 17.1 | Tl 41%, Cl 28% |
| 13 | 40.0 | 1.20 | A | Raman and infrared | 13.0 | Tl 31%, Cl 28%, Rb 22% |
| 14 | 40.5 | 1.21 | A | Raman and infrared | 20.9 | Cl 31%, Tl 28%, Rb 16% |
| 15 | 41.4 | 1.24 | A | Raman and infrared | 20.4 | Cl 33%, Tl 24%, Rb 19% |
| 16 | 42.3 | 1.27 | A | Raman and infrared | 13.3 | Tl 39%, Rb 28%, Cl 22% |
| 17 | 44.0 | 1.32 | A | Raman and infrared | 9.0 | Tl 52%, Cl 21% |
| 18 | 45.7 | 1.37 | A | Raman and infrared | 15.6 | Cl 31%, Rb 25%, Tl 19% |
| 19 | 47.0 | 1.41 | A | Raman and infrared | 12.2 | Rb 34%, Tl 29%, Cl 24% |
| 20 | 49.8 | 1.49 | A | Raman and infrared | 11.3 | Rb 41%, Cl 21%, K 18% |
| 21 | 50.5 | 1.51 | A | Raman and infrared | 20.7 | Cl 49%, Rb 24%, K 19% |
| 22 | 51.2 | 1.53 | A | Raman and infrared | 22.5 | Cl 46%, Rb 27%, K 20% |
| 23 | 53.8 | 1.61 | A | Raman and infrared | 13.3 | K 32%, Cl 31%, Rb 19% |
| 24 | 54.8 | 1.64 | A | Raman and infrared | 22.0 | Cl 41%, K 23%, Rb 20% |
| 25 | 56.7 | 1.70 | A | Raman and infrared | 11.7 | K 41%, Rb 25%, Cl 23% |
| 26 | 57.6 | 1.73 | A | Raman and infrared | 6.5 | K 45%, Cl 25%, Rb 18% |
| 27 | 59.0 | 1.77 | A | Raman and infrared | 25.9 | Cl 46%, K 22%, Rb 18% |
| 28 | 59.5 | 1.78 | A | Raman and infrared | 17.8 | Cl 35%, Rb 31%, K 19% |
| 29 | 61.2 | 1.83 | A | Raman and infrared | 16.5 | Rb 35%, Cl 34%, K 18% |
| 30 | 63.4 | 1.90 | A | Raman and infrared | 27.7 | Cl 68% |
| 31 | 63.8 | 1.91 | A | Raman and infrared | 22.7 | Cl 49%, Rb 24%, K 17% |
| 32 | 65.0 | 1.95 | A | Raman and infrared | 24.6 | Cl 42%, K 23%, Rb 20% |
| 33 | 65.8 | 1.97 | A | Raman and infrared | 12.0 | K 34%, Cl 31%, Rb 27% |
| 34 | 66.8 | 2.00 | A | Raman and infrared | 10.3 | Cl 44%, Rb 30%, K 22% |
| 35 | 67.2 | 2.02 | A | Raman and infrared | 20.0 | Cl 54%, K 21%, Rb 16% |
| 36 | 68.5 | 2.05 | A | Raman and infrared | 13.5 | Cl 40%, Rb 38%, K 17% |
| 37 | 69.9 | 2.10 | A | Raman and infrared | 13.6 | Cl 42%, Rb 37% |
| 38 | 71.2 | 2.14 | A | Raman and infrared | 21.5 | Cl 63%, Rb 24% |
| 39 | 72.3 | 2.17 | A | Raman and infrared | 17.3 | Cl 40%, K 32% |
| 40 | 73.2 | 2.19 | A | Raman and infrared | 11.8 | Cl 35%, Rb 33%, K 25% |
| 41 | 74.1 | 2.22 | A | Raman and infrared | 11.4 | K 39%, Rb 32%, Cl 23% |
| 42 | 75.5 | 2.26 | A | Raman and infrared | 7.6 | K 51%, Rb 22%, Cl 20% |
| 43 | 77.7 | 2.33 | A | Raman and infrared | 18.8 | Cl 41%, K 28%, V 16% |
| 44 | 77.8 | 2.33 | A | Raman and infrared | 22.5 | Cl 39%, K 25%, Rb 19% |
| 45 | 79.7 | 2.39 | A | Raman and infrared | 10.6 | K 46%, Cl 25%, Rb 18% |
| 46 | 80.2 | 2.40 | A | Raman and infrared | 14.8 | Rb 36%, Cl 33%, K 26% |
| 47 | 81.3 | 2.44 | A | Raman and infrared | 12.0 | Cl 39%, Rb 37% |
| 48 | 83.4 | 2.50 | A | Raman and infrared | 13.9 | Rb 41%, Cl 39% |
| 49 | 83.9 | 2.52 | A | Raman and infrared | 17.3 | Cl 44%, Rb 38% |
| 50 | 86.2 | 2.58 | A | Raman and infrared | 25.6 | Cl 64%, V 18% |
| 51 | 87.9 | 2.64 | A | Raman and infrared | 33.2 | Cl 71%, V 20% |
| 52 | 89.3 | 2.68 | A | Raman and infrared | 32.6 | Cl 70%, V 17% |
| 53 | 89.8 | 2.69 | A | Raman and infrared | 38.0 | Cl 65%, V 19% |
| 54 | 90.3 | 2.71 | A | Raman and infrared | 14.9 | Cl 46%, K 31%, V 19% |
| 55 | 92.1 | 2.76 | A | Raman and infrared | 31.2 | Cl 65%, V 21% |
| 56 | 92.9 | 2.78 | A | Raman and infrared | 35.0 | Cl 60%, V 18% |
| 57 | 93.4 | 2.80 | A | Raman and infrared | 21.2 | Cl 45%, K 26%, V 18% |
| 58 | 94.2 | 2.82 | A | Raman and infrared | 33.1 | Cl 73%, V 20% |
| 59 | 94.7 | 2.84 | A | Raman and infrared | 35.0 | Cl 68%, V 20% |
| 60 | 95.3 | 2.86 | A | Raman and infrared | 33.2 | Cl 69%, V 18% |
| 61 | 96.8 | 2.90 | A | Raman and infrared | 37.9 | Cl 66%, V 18% |
| 62 | 98.0 | 2.94 | A | Raman and infrared | 9.0 | K 56%, Cl 31% |
| 63 | 99.2 | 2.97 | A | Raman and infrared | 27.0 | Cl 80% |
| 64 | 99.6 | 2.99 | A | Raman and infrared | 13.2 | Cl 51%, K 40% |
| 65 | 100.0 | 3.00 | A | Raman and infrared | 21.8 | Cl 86% |
| 66 | 101.4 | 3.04 | A | Raman and infrared | 23.5 | Cl 85% |
| 67 | 102.9 | 3.08 | A | Raman and infrared | 19.2 | Cl 75%, K 17% |
| 68 | 103.5 | 3.10 | A | Raman and infrared | 19.6 | Cl 62%, K 27% |
| 69 | 105.1 | 3.15 | A | Raman and infrared | 16.2 | Cl 57%, K 33% |
| 70 | 106.7 | 3.20 | A | Raman and infrared | 10.4 | K 51%, Cl 35% |
| 71 | 110.6 | 3.32 | A | Raman and infrared | 27.0 | Cl 98% |
| 72 | 116.1 | 3.48 | A | Raman and infrared | 15.5 | Cl 93% |
| 73 | 117.5 | 3.52 | A | Raman and infrared | 15.2 | Cl 94% |
| 74 | 122.5 | 3.67 | A | Raman and infrared | 35.2 | Cl 89% |
| 75 | 126.4 | 3.79 | A | Raman and infrared | 35.8 | Cl 61%, V 39% |
| 76 | 128.8 | 3.86 | A | Raman and infrared | 46.9 | Cl 73%, V 26% |
| 77 | 129.3 | 3.87 | A | Raman and infrared | 43.9 | Cl 67%, V 32% |
| 78 | 132.3 | 3.97 | A | Raman and infrared | 41.6 | Cl 64%, V 35% |
| 79 | 138.0 | 4.14 | A | Raman and infrared | 41.0 | Cl 82%, V 17% |
| 80 | 143.3 | 4.30 | A | Raman and infrared | 26.5 | Cl 83%, V 17% |
| 81 | 145.5 | 4.36 | A | Raman and infrared | 24.3 | Cl 80%, V 20% |
| 82 | 146.0 | 4.38 | A | Raman and infrared | 30.3 | Cl 81%, V 19% |
| 83 | 146.3 | 4.39 | A | Raman and infrared | 30.8 | Cl 80%, V 19% |
| 84 | 147.2 | 4.41 | A | Raman and infrared | 30.8 | Cl 80%, V 19% |
| 85 | 148.3 | 4.45 | A | Raman and infrared | 25.8 | Cl 82%, V 18% |
| 86 | 148.5 | 4.45 | A | Raman and infrared | 30.4 | Cl 80%, V 19% |
| 87 | 149.1 | 4.47 | A | Raman and infrared | 28.6 | Cl 79%, V 20% |
| 88 | 149.8 | 4.49 | A | Raman and infrared | 29.9 | Cl 81%, V 18% |
| 89 | 151.1 | 4.53 | A | Raman and infrared | 33.3 | Cl 81%, V 18% |
| 90 | 151.5 | 4.54 | A | Raman and infrared | 34.3 | Cl 78%, V 21% |
| 91 | 151.9 | 4.55 | A | Raman and infrared | 30.7 | Cl 79%, V 20% |
| 92 | 152.8 | 4.58 | A | Raman and infrared | 24.6 | Cl 81%, V 19% |
| 93 | 153.3 | 4.60 | A | Raman and infrared | 33.4 | Cl 77%, V 22% |
| 94 | 153.7 | 4.61 | A | Raman and infrared | 28.6 | Cl 82%, V 18% |
| 95 | 154.0 | 4.62 | A | Raman and infrared | 28.9 | Cl 82%, V 18% |
| 96 | 154.6 | 4.63 | A | Raman and infrared | 35.3 | Cl 77%, V 22% |
| 97 | 155.2 | 4.65 | A | Raman and infrared | 29.3 | Cl 81%, V 18% |
| 98 | 156.3 | 4.69 | A | Raman and infrared | 29.3 | Cl 87% |
| 99 | 158.5 | 4.75 | A | Raman and infrared | 29.6 | Cl 82%, V 17% |
| 100 | 158.7 | 4.76 | A | Raman and infrared | 30.5 | Cl 82%, V 18% |
| 101 | 159.9 | 4.79 | A | Raman and infrared | 35.6 | Cl 80%, V 20% |
| 102 | 160.3 | 4.80 | A | Raman and infrared | 31.1 | Cl 83%, V 16% |
| 103 | 160.4 | 4.81 | A | Raman and infrared | 23.8 | Cl 94% |
| 104 | 160.9 | 4.82 | A | Raman and infrared | 34.8 | Cl 87% |
| 105 | 162.0 | 4.86 | A | Raman and infrared | 25.6 | Cl 96% |
| 106 | 167.2 | 5.01 | A | Raman and infrared | 24.2 | Cl 96% |
| 107 | 168.5 | 5.05 | A | Raman and infrared | 21.6 | Cl 99% |
| 108 | 176.2 | 5.28 | A | Raman and infrared | 16.9 | Cl 95%; stretches V–Cl |
| 109 | 177.3 | 5.31 | A | Raman and infrared | 21.6 | Cl 95% |
| 110 | 177.6 | 5.32 | A | Raman and infrared | 24.6 | Cl 95% |
| 111 | 178.5 | 5.35 | A | Raman and infrared | 18.2 | Cl 95% |
| 112 | 181.4 | 5.44 | A | Raman and infrared | 18.9 | Cl 94%; stretches V–Cl |
| 113 | 181.8 | 5.45 | A | Raman and infrared | 19.7 | Cl 93%; stretches V–Cl |
| 114 | 182.6 | 5.47 | A | Raman and infrared | 23.2 | Cl 94%; stretches V–Cl |
| 115 | 183.5 | 5.50 | A | Raman and infrared | 19.9 | Cl 93%; stretches V–Cl |
| 116 | 187.5 | 5.62 | A | Raman and infrared | 45.2 | Cl 65%, V 34% |
| 117 | 195.0 | 5.84 | A | Raman and infrared | 42.3 | Cl 60%, V 40% |
| 118 | 200.2 | 6.00 | A | Raman and infrared | 28.5 | Cl 89%; stretches V–Cl |
| 119 | 201.0 | 6.02 | A | Raman and infrared | 29.9 | Cl 90%; stretches V–Cl |
| 120 | 201.5 | 6.04 | A | Raman and infrared | 29.6 | Cl 90%; stretches V–Cl |
| 121 | 202.5 | 6.07 | A | Raman and infrared | 30.2 | Cl 89%; stretches V–Cl |
| 122 | 205.2 | 6.15 | A | Raman and infrared | 28.2 | Cl 87%; stretches V–Cl |
| 123 | 206.4 | 6.19 | A | Raman and infrared | 27.6 | Cl 89%; stretches V–Cl |
| 124 | 207.6 | 6.22 | A | Raman and infrared | 33.3 | Cl 88%; stretches V–Cl |
| 125 | 207.8 | 6.23 | A | Raman and infrared | 29.6 | Cl 89%; stretches V–Cl |
| 126 | 213.4 | 6.40 | A | Raman and infrared | 24.1 | Cl 99%; stretches V–Cl |
| 127 | 215.4 | 6.46 | A | Raman and infrared | 25.9 | Cl 98% |
| 128 | 215.7 | 6.47 | A | Raman and infrared | 24.8 | Cl 99%; stretches V–Cl |
| 129 | 216.7 | 6.50 | A | Raman and infrared | 25.5 | Cl 99% |
| 130 | 219.7 | 6.59 | A | Raman and infrared | 26.8 | Cl 99%; stretches V–Cl |
| 131 | 232.8 | 6.98 | A | Raman and infrared | 37.1 | Cl 91% |
| 132 | 232.8 | 6.98 | A | Raman and infrared | 34.5 | Cl 91% |
| 133 | 233.9 | 7.01 | A | Raman and infrared | 37.7 | Cl 91%; stretches V–Cl |
| 134 | 234.9 | 7.04 | A | Raman and infrared | 37.4 | Cl 91% |
| 135 | 236.3 | 7.09 | A | Raman and infrared | 24.9 | Cl 90%; stretches V–Cl |
| 136 | 238.1 | 7.14 | A | Raman and infrared | 16.4 | V 59%, Cl 41%; stretches V–Cl |
| 137 | 238.6 | 7.15 | A | Raman and infrared | 16.6 | V 58%, Cl 42%; stretches V–Cl |
| 138 | 242.2 | 7.26 | A | Raman and infrared | 29.4 | V 57%, Cl 43%; stretches V–Cl |
| 139 | 244.5 | 7.33 | A | Raman and infrared | 34.5 | Cl 53%, V 47%; stretches V–Cl |
| 140 | 251.4 | 7.54 | A | Raman and infrared | 34.2 | Cl 90%; stretches V–Cl |
| 141 | 251.9 | 7.55 | A | Raman and infrared | 29.2 | Cl 83%, V 17%; stretches V–Cl |
| 142 | 253.3 | 7.59 | A | Raman and infrared | 20.3 | V 53%, Cl 47%; stretches V–Cl |
| 143 | 253.5 | 7.60 | A | Raman and infrared | 30.3 | Cl 66%, V 34%; stretches V–Cl |
| 144 | 254.3 | 7.62 | A | Raman and infrared | 33.5 | Cl 90%; stretches V–Cl |
| 145 | 254.8 | 7.64 | A | Raman and infrared | 25.5 | Cl 66%, V 34%; stretches V–Cl |
| 146 | 259.9 | 7.79 | A | Raman and infrared | 22.0 | Cl 51%, V 49%; stretches V–Cl |
| 147 | 260.4 | 7.81 | A | Raman and infrared | 28.6 | Cl 77%, V 23%; stretches V–Cl |
| 148 | 261.6 | 7.84 | A | Raman and infrared | 23.7 | V 50%, Cl 50%; stretches V–Cl |
| 149 | 261.9 | 7.85 | A | Raman and infrared | 26.5 | Cl 53%, V 47%; stretches V–Cl |
| 150 | 263.2 | 7.89 | A | Raman and infrared | 26.9 | Cl 66%, V 33%; stretches V–Cl |
| 151 | 265.2 | 7.95 | A | Raman and infrared | 22.9 | Cl 52%, V 48%; stretches V–Cl |
| 152 | 265.8 | 7.97 | A | Raman and infrared | 24.0 | Cl 51%, V 49%; stretches V–Cl |
| 153 | 266.5 | 7.99 | A | Raman and infrared | 25.2 | Cl 53%, V 47%; stretches V–Cl |
| 154 | 266.9 | 8.00 | A | Raman and infrared | 23.8 | Cl 52%, V 48%; stretches V–Cl |
| 155 | 270.1 | 8.10 | A | Raman and infrared | 35.8 | Cl 97%; stretches V–Cl |
| 156 | 277.1 | 8.31 | A | Raman and infrared | 18.6 | V 58%, Cl 42%; stretches V–Cl |
| 157 | 278.6 | 8.35 | A | Raman and infrared | 19.5 | V 57%, Cl 43%; stretches V–Cl |
| 158 | 280.5 | 8.41 | A | Raman and infrared | 19.8 | V 57%, Cl 43%; stretches V–Cl |
| 159 | 281.6 | 8.44 | A | Raman and infrared | 21.4 | V 57%, Cl 43%; stretches V–Cl |
| 160 | 287.9 | 8.63 | A | Raman and infrared | 22.2 | V 53%, Cl 46%; stretches V–Cl |
| 161 | 288.1 | 8.64 | A | Raman and infrared | 21.6 | V 53%, Cl 47%; stretches V–Cl |
| 162 | 290.8 | 8.72 | A | Raman and infrared | 22.6 | V 51%, Cl 48%; stretches V–Cl |
| 163 | 291.8 | 8.75 | A | Raman and infrared | 21.2 | V 51%, Cl 49%; stretches V–Cl |
| 164 | 294.8 | 8.84 | A | Raman and infrared | 19.0 | V 55%, Cl 45%; stretches V–Cl |
| 165 | 296.5 | 8.89 | A | Raman and infrared | 19.1 | V 55%, Cl 45%; stretches V–Cl |
| 166 | 298.4 | 8.95 | A | Raman and infrared | 23.9 | V 54%, Cl 46%; stretches V–Cl |
| 167 | 299.3 | 8.97 | A | Raman and infrared | 18.1 | V 55%, Cl 45%; stretches V–Cl |
| 168 | 300.1 | 9.00 | A | Raman and infrared | 18.3 | V 53%, Cl 47%; stretches V–Cl |
| 169 | 300.2 | 9.00 | A | Raman and infrared | 21.4 | V 54%, Cl 46%; stretches V–Cl |
| 170 | 302.0 | 9.05 | A | Raman and infrared | 17.8 | V 54%, Cl 46%; stretches V–Cl |
| 171 | 304.6 | 9.13 | A | Raman and infrared | 18.6 | V 57%, Cl 43%; stretches V–Cl |
| 172 | 306.0 | 9.17 | A | Raman and infrared | 18.8 | V 55%, Cl 45%; stretches V–Cl |
| 173 | 308.0 | 9.23 | A | Raman and infrared | 16.2 | V 57%, Cl 43%; stretches V–Cl |
| 174 | 308.5 | 9.25 | A | Raman and infrared | 19.4 | V 57%, Cl 43%; stretches V–Cl |
| 175 | 311.6 | 9.34 | A | Raman and infrared | 16.7 | V 61%, Cl 39%; stretches V–Cl |
| 176 | 321.3 | 9.63 | A | Raman and infrared | 28.7 | V 59%, Cl 41%; stretches V–Cl |
| 177 | 324.5 | 9.73 | A | Raman and infrared | 34.9 | V 50%, Cl 50%; stretches V–Cl |

The eigenvectors of the lowest and highest modes follow, weighted by mass and of unit length, with one partner of any degenerate set:

| Atom | 22 cm⁻¹ (A) | 24 cm⁻¹ (A) | 24 cm⁻¹ (A) | 321 cm⁻¹ (A) | 324 cm⁻¹ (A) |
| --- | --- | --- | --- | --- | --- |
| Cl1 | 0.004 0.044 -0.032 | 0.059 0.050 -0.054 | 0.064 0.095 -0.096 | -0.071 0.073 0.035 | -0.061 0.093 0.026 |
| Cl2 | -0.037 -0.026 -0.003 | -0.030 -0.105 0.087 | -0.042 -0.100 0.084 | -0.062 0.070 0.043 | -0.065 0.082 0.026 |
| Cl3 | -0.006 -0.008 0.005 | -0.003 -0.063 0.063 | -0.049 -0.064 0.055 | -0.065 0.060 0.026 | 0.069 -0.087 -0.022 |
| Cl4 | 0.003 -0.008 -0.012 | 0.063 -0.137 0.015 | 0.057 -0.146 -0.011 | 0.062 0.023 -0.082 | 0.062 0.044 -0.083 |
| Cl5 | 0.031 -0.002 -0.021 | 0.082 -0.060 -0.067 | 0.101 -0.039 -0.083 | 0.009 -0.095 0.049 | -0.007 0.113 -0.055 |
| Cl6 | -0.024 0.029 0.021 | -0.058 0.009 0.062 | -0.111 0.016 0.087 | 0.010 -0.085 0.046 | 0.005 -0.105 0.047 |
| Cl7 | -0.053 0.028 -0.006 | -0.083 -0.002 0.071 | -0.107 0.034 0.081 | -0.007 -0.101 0.030 | 0.004 0.111 -0.040 |
| Cl8 | -0.006 0.026 -0.007 | -0.013 0.058 0.017 | -0.050 0.103 -0.012 | 0.072 0.027 -0.067 | 0.060 0.044 -0.076 |
| Cl9 | 0.024 0.041 -0.001 | 0.056 0.055 -0.064 | 0.024 0.063 -0.068 | -0.066 0.076 0.043 | 0.070 -0.095 -0.023 |
| Cl10 | 0.042 0.007 -0.010 | 0.069 -0.039 -0.049 | 0.054 -0.032 -0.065 | -0.006 -0.082 0.026 | 0.001 -0.105 0.042 |
| Cl11 | 0.014 -0.001 0.005 | 0.072 -0.115 0.012 | 0.015 -0.139 -0.001 | 0.065 0.024 -0.057 | -0.062 -0.044 0.078 |
| Cl12 | 0.013 0.030 0.007 | -0.039 0.047 -0.006 | -0.036 0.087 0.006 | 0.048 0.019 -0.065 | -0.050 -0.044 0.073 |
| Cl13 | 0.016 0.018 -0.029 | 0.052 0.076 -0.077 | 0.039 0.076 -0.088 | -0.067 0.066 0.035 | -0.051 0.078 0.027 |
| Cl14 | 0.001 0.007 0.018 | -0.011 -0.041 0.062 | -0.053 -0.084 0.072 | -0.058 0.069 0.041 | -0.052 0.082 0.026 |
| Cl15 | 0.001 0.015 0.031 | -0.043 -0.061 0.053 | -0.027 -0.049 0.061 | -0.056 0.057 0.028 | 0.050 -0.079 -0.017 |
| Cl16 | 0.014 -0.035 -0.011 | 0.046 -0.096 -0.002 | 0.052 -0.130 0.005 | 0.065 0.025 -0.077 | 0.058 0.047 -0.065 |
| Cl17 | 0.006 0.010 -0.046 | 0.085 -0.005 -0.046 | 0.054 -0.041 -0.065 | 0.004 -0.122 0.054 | 0.003 0.143 -0.054 |
| Cl18 | 0.000 0.012 0.020 | -0.070 0.015 0.065 | -0.067 0.022 0.053 | -0.003 -0.103 0.039 | -0.006 -0.121 0.042 |
| Cl19 | -0.012 0.009 0.012 | -0.047 0.036 0.092 | -0.120 0.019 0.077 | -0.013 -0.126 0.036 | 0.010 0.142 -0.046 |
| Cl20 | -0.012 0.054 -0.011 | -0.019 0.104 0.003 | -0.060 0.078 -0.001 | 0.075 0.028 -0.069 | 0.064 0.045 -0.069 |
| Cl21 | 0.003 0.014 -0.025 | 0.016 0.046 -0.052 | 0.040 0.060 -0.054 | -0.052 0.060 0.034 | 0.056 -0.085 -0.029 |
| Cl22 | 0.007 0.016 -0.036 | 0.062 -0.024 -0.056 | 0.068 -0.021 -0.067 | -0.006 -0.127 0.043 | -0.004 -0.135 0.049 |
| Cl23 | 0.027 -0.018 0.005 | 0.031 -0.096 0.010 | 0.027 -0.092 -0.009 | 0.065 0.023 -0.077 | -0.058 -0.044 0.075 |
| Cl24 | -0.012 0.061 -0.001 | -0.022 0.091 0.013 | -0.052 0.082 -0.013 | 0.070 0.026 -0.078 | -0.059 -0.050 0.073 |
| Cl25 | 0.001 0.065 -0.051 | 0.060 0.091 -0.064 | 0.034 0.091 -0.095 | -0.071 0.070 0.035 | -0.064 0.081 0.019 |
| Cl26 | -0.022 0.023 -0.007 | -0.026 -0.067 0.057 | -0.059 -0.074 0.058 | -0.060 0.072 0.043 | -0.059 0.091 0.030 |
| Cl27 | -0.011 0.026 0.010 | -0.015 -0.067 0.057 | -0.078 -0.092 0.073 | -0.076 0.073 0.035 | 0.061 -0.096 -0.027 |
| Cl28 | 0.006 0.003 -0.023 | 0.060 -0.095 0.011 | 0.027 -0.130 -0.006 | 0.068 0.024 -0.073 | 0.056 0.041 -0.074 |
| Cl29 | 0.012 0.034 -0.038 | 0.099 -0.026 -0.050 | 0.088 -0.028 -0.087 | 0.009 -0.094 0.048 | -0.004 0.108 -0.047 |
| Cl30 | -0.028 0.055 0.017 | -0.064 0.034 0.066 | -0.116 0.030 0.070 | 0.001 -0.133 0.056 | -0.004 -0.150 0.058 |
| Cl31 | -0.036 0.050 0.016 | -0.091 0.040 0.083 | -0.128 0.042 0.105 | 0.005 -0.122 0.056 | -0.010 0.134 -0.066 |
| Cl32 | -0.034 0.068 -0.034 | -0.031 0.091 0.003 | -0.048 0.129 -0.004 | 0.065 0.022 -0.065 | 0.062 0.042 -0.076 |
| Cl33 | 0.015 0.073 -0.026 | 0.074 0.087 -0.062 | 0.014 0.086 -0.077 | -0.060 0.068 0.040 | 0.060 -0.083 -0.024 |
| Cl34 | 0.024 0.036 -0.009 | 0.101 -0.023 -0.052 | 0.051 -0.035 -0.048 | -0.017 -0.119 0.028 | -0.012 -0.134 0.040 |
| Cl35 | 0.000 0.018 -0.011 | 0.036 -0.083 -0.011 | 0.026 -0.086 0.015 | 0.072 0.028 -0.066 | -0.066 -0.049 0.079 |
| Cl36 | -0.012 0.056 -0.010 | -0.010 0.081 0.001 | -0.071 0.080 0.004 | 0.053 0.020 -0.076 | -0.065 -0.048 0.084 |
| Rb1 | 0.020 0.041 -0.001 | 0.013 0.005 -0.007 | -0.038 -0.015 0.006 | 0.000 0.001 -0.002 | 0.001 0.010 -0.004 |
| Rb2 | 0.028 -0.001 -0.019 | 0.008 -0.026 0.008 | -0.019 0.010 0.011 | 0.000 0.000 0.001 | 0.000 -0.011 0.003 |
| Rb3 | -0.004 0.061 -0.004 | 0.020 0.010 0.000 | -0.020 -0.016 -0.010 | 0.001 0.000 0.000 | -0.001 -0.010 0.004 |
| Rb4 | -0.013 0.057 -0.021 | 0.050 0.012 0.024 | -0.034 -0.019 -0.047 | 0.001 0.001 0.000 | 0.000 0.011 -0.005 |
| Tl1 | -0.232 -0.472 -0.207 | -0.102 -0.002 0.040 | 0.352 0.076 -0.150 | 0.000 -0.001 0.000 | 0.000 -0.009 0.004 |
| Tl2 | -0.212 -0.038 -0.043 | -0.277 -0.324 0.037 | 0.245 0.293 0.087 | -0.001 0.001 0.000 | 0.000 0.010 -0.003 |
| Tl3 | 0.404 -0.375 0.399 | -0.261 0.114 -0.348 | 0.051 -0.005 0.164 | 0.001 0.000 0.001 | 0.001 0.010 -0.004 |
| Tl4 | 0.050 0.224 0.071 | 0.236 0.332 0.134 | -0.282 -0.202 -0.011 | -0.001 -0.001 -0.001 | -0.001 0.010 -0.004 |
| V1 | -0.021 0.018 -0.012 | 0.013 -0.047 0.022 | 0.013 -0.004 -0.016 | 0.146 0.059 0.149 | 0.041 -0.158 0.113 |
| V2 | 0.010 0.022 0.004 | 0.023 -0.023 0.005 | -0.022 -0.012 0.004 | 0.138 0.045 0.123 | -0.059 0.153 -0.111 |
| V3 | -0.019 0.046 -0.024 | 0.015 -0.017 0.010 | 0.002 0.002 -0.018 | -0.140 -0.056 -0.155 | -0.042 -0.196 0.021 |
| V4 | 0.027 -0.003 -0.004 | -0.010 -0.013 0.014 | -0.006 -0.001 -0.005 | -0.124 -0.048 -0.127 | 0.029 0.183 -0.025 |
| V5 | 0.010 0.001 -0.014 | 0.020 0.025 -0.003 | -0.014 -0.025 0.003 | 0.153 0.098 0.151 | 0.005 -0.190 0.083 |
| V6 | 0.002 0.014 0.003 | -0.016 -0.001 0.016 | 0.007 0.000 -0.014 | 0.133 0.092 0.152 | -0.016 0.175 -0.098 |
| V7 | 0.004 -0.016 -0.014 | 0.020 -0.023 0.011 | 0.003 -0.011 -0.009 | -0.151 -0.051 -0.162 | -0.028 -0.194 0.043 |
| V8 | -0.009 0.056 -0.001 | 0.006 0.008 0.003 | -0.022 0.010 -0.001 | -0.167 -0.032 -0.168 | 0.031 0.201 -0.059 |
| V9 | -0.012 0.050 -0.032 | 0.016 0.007 0.008 | -0.020 0.006 -0.007 | 0.145 0.067 0.138 | 0.041 -0.158 0.108 |
| V10 | 0.002 0.054 -0.008 | 0.034 0.003 -0.008 | -0.042 -0.003 0.013 | 0.167 0.097 0.152 | -0.019 0.199 -0.109 |
| V11 | -0.005 0.039 -0.019 | 0.020 0.023 0.006 | -0.024 -0.015 0.003 | -0.167 -0.041 -0.177 | -0.021 -0.204 0.063 |
| V12 | -0.002 0.039 0.009 | 0.033 -0.015 -0.005 | -0.035 -0.022 0.017 | -0.131 -0.056 -0.157 | 0.042 0.199 -0.025 |
| K1 | 0.003 0.028 -0.003 | 0.046 -0.028 0.006 | -0.012 0.003 -0.019 | -0.001 0.002 0.001 | -0.002 0.017 -0.006 |
| K2 | 0.012 0.023 -0.011 | 0.077 0.001 -0.031 | -0.002 -0.011 -0.016 | -0.001 -0.001 -0.001 | 0.001 -0.018 0.007 |
| K3 | -0.006 0.024 0.009 | 0.031 0.026 0.018 | -0.021 -0.045 -0.020 | -0.002 -0.001 -0.002 | 0.000 -0.017 0.005 |
| K4 | -0.024 0.048 -0.029 | 0.009 -0.005 0.012 | -0.034 0.009 -0.016 | 0.002 0.001 0.001 | 0.002 -0.016 0.008 |

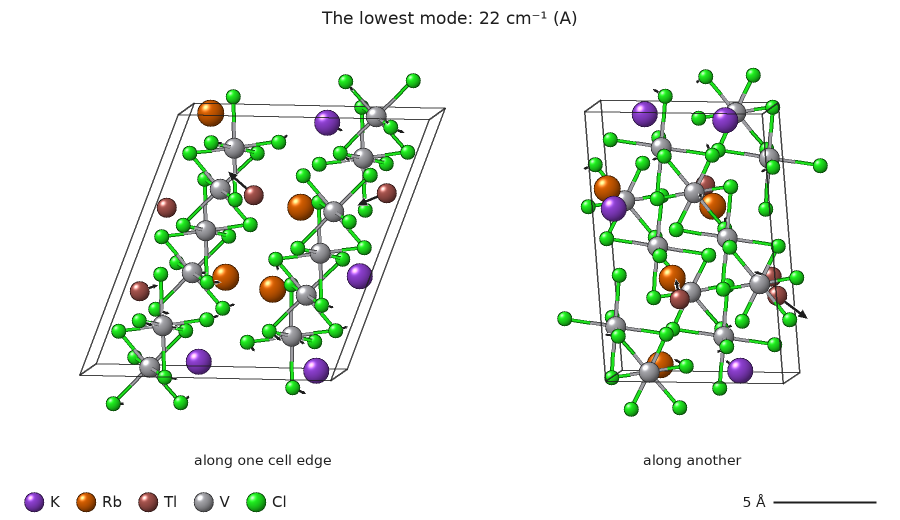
The lowest mode of ordering F1-1996 (P1), at 22 cm⁻¹ (A). Its kinetic energy and motion: Tl 89%. The arrows give the atoms' displacements, much enlarged and seen along two edges of the cell. Those under 15% of the largest are left out.

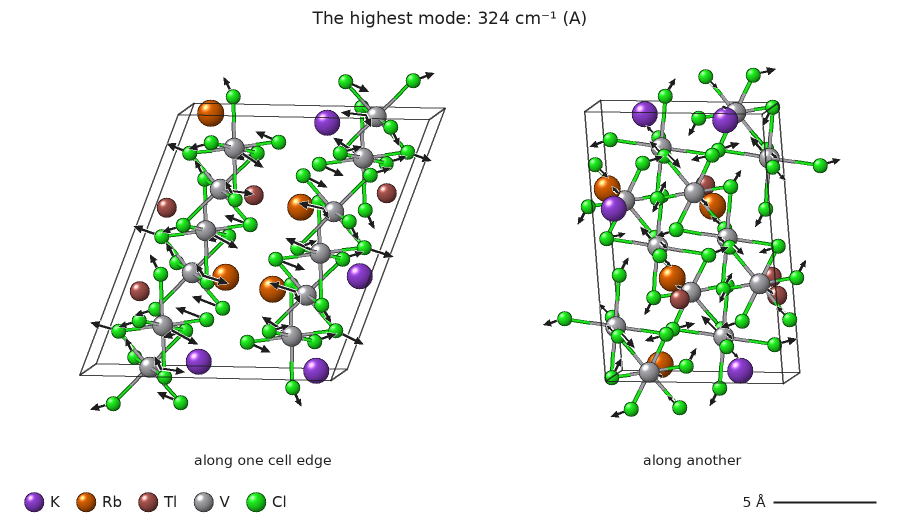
The highest mode of ordering F1-1996 (P1), at 324 cm⁻¹ (A). Its kinetic energy and motion: V 50%, Cl 50%; stretches V–Cl. The arrows give the atoms' displacements, much enlarged and seen along two edges of the cell. Those under 15% of the largest are left out.

#### Convergence and error bars

To test the settings, a mode was frozen in, by 0.03 Å for the atom that moves most, in both senses. The table has its normal coordinate Q in Å √amu, and the returned forces projected on it, in eV/(Å √amu). The frequency is 521.47 times the root of (F₋ − F₊)/2Q.

| Mode | k-mesh | Cutoff (eV) | Q | F₊ | F₋ | cm⁻¹ |
| --- | --- | --- | --- | --- | --- | --- |
| 32 cm⁻¹ (A) | 3×2×2 | 500 | 0.80511 | -0.003093 | 0.003090 | 32.31 |
| 32 cm⁻¹ (A) | 4×3×3 | 500 | 0.80511 | -0.003093 | 0.003090 | 32.31 |
| 32 cm⁻¹ (A) | 3×2×2 | 650 | 0.80511 | -0.003086 | 0.003085 | 32.28 |
| 324 cm⁻¹ (A) | 3×2×2 | 500 | 0.93875 | -0.363381 | 0.363714 | 324.52 |
| 324 cm⁻¹ (A) | 4×3×3 | 500 | 0.93875 | -0.363381 | 0.363715 | 324.52 |
| 324 cm⁻¹ (A) | 3×2×2 | 650 | 0.93875 | -0.363504 | 0.363831 | 324.57 |

So the mode at 32 cm⁻¹ (A) moves by 0.00 for the finer mesh, 0.03 for the higher cutoff, 0.02 for freezing the mode in place of single atoms and 0.03 for the noise in the force constants, which add in quadrature to ±0.1 cm⁻¹.

So the mode at 324 cm⁻¹ (A) moves by 0.00 for the finer mesh, 0.05 for the higher cutoff, 0.06 for freezing the mode in place of single atoms and 0.03 for the noise in the force constants, which add in quadrature to ±0.1 cm⁻¹.

The error bars are numerical, and rounded up. They leave out the functional's own error, which is usually the larger, and all effects of temperature.

#### Against the learned potential

The search kept no frequencies for this cell, so they can't be compared.

### Ordering F1-975 (P1)

#### The relaxed cell

A calculation with spin can converge on a state that isn't the lowest. With a U, here 3.74 eV on V, several fillings of a partly filled shell can each be self-consistent too. So a single point in r²SCAN+rVV10+U came before the relaxation, on a coarse k-mesh and with scf.lower_state_search set to standard. At that setting our DFT code can try other magnetic orders of the same cell and keep a lower one. It doesn't always try any, and no setting proves that a state is the lowest.

That run ended at an energy of -139168.0726 eV, with a net moment of 0.00 μB in its cell. The relaxed cell has a net moment of 0.00 μB, with opposed moments (6 V up, 6 V down).

Frequencies are curvatures of the energy at its minimum, and a low one moves a lot with a small error in the structure. So the cell and the atoms were relaxed again with the settings that give the forces: r²SCAN+rVV10 with a Hubbard U of 3.74 eV on V in our DFT code, with projector-augmented waves up to 500 eV and a mesh of 3×2×2 k-points through Γ. All the runs here are without spin–orbit coupling. Our DFT code's steps follow, between which the energy can also shift slightly as the basis follows the cell. The aim was forces under 0.004 eV/Å and stresses under 0.01 GPa.

| Step | Energy above the lowest (meV/atom) | Largest force component (eV/Å) | Pressure (GPa) |
| --- | --- | --- | --- |
| 1 | 5.593 | 0.3772 | 1.531 |
| 2 | 0.431 | 0.0702 | 0.067 |
| 3 | 0.041 | 0.0067 | 0.057 |
| 4 | 0.001 | 0.0024 | -0.002 |
| 5 | 0.000 | 0.0011 | 0.000 |

The volume went from 24.934 to 25.548 Å³ per atom. The total energy at rest is -2319.4734 eV per atom, which compares only with runs of the same build and settings and the same U. The space group is P1 and the point group 1. The gap on this mesh is 4.70 eV. The primitive cell that it returned, averaged over that symmetry, has these vectors, as rows in Å. They fix the Cartesian axes x, y and z of every tensor below:

```
 9.3461  -0.0125  -0.0223
 4.2742  12.6895  -0.0100
 3.1744   5.2134  12.9119
```

| Atom | Fractional coordinates in the primitive cell | Moment (μB) |
| --- | --- | --- |
| Cl1 | 0.32943 0.66560 0.83657 | 0.00 |
| Cl2 | 0.77784 0.83788 0.77497 | 0.00 |
| Cl3 | 0.33602 0.33618 0.83035 | 0.00 |
| Cl4 | 0.00321 0.66641 0.00072 | 0.00 |
| Cl5 | 0.02460 0.58401 0.77877 | 0.00 |
| Cl6 | 0.63818 0.41988 0.88668 | 0.00 |
| Cl7 | 0.07823 0.91897 0.83226 | 0.00 |
| Cl8 | 0.10410 0.83853 0.61193 | 0.00 |
| Cl9 | 0.88723 0.16835 0.89058 | 0.00 |
| Cl10 | 0.58890 0.08188 0.83700 | 0.00 |
| Cl11 | 0.56017 0.16632 0.05534 | 0.00 |
| Cl12 | 0.66476 0.33353 0.66654 | 0.00 |
| Cl13 | 0.99896 0.66725 0.50351 | 0.00 |
| Cl14 | 0.44735 0.83893 0.43962 | 0.00 |
| Cl15 | 0.00321 0.33017 0.49963 | 0.00 |
| Cl16 | 0.67018 0.66769 0.66519 | 0.00 |
| Cl17 | 0.69874 0.58499 0.44555 | 0.00 |
| Cl18 | 0.30308 0.41465 0.55530 | 0.00 |
| Cl19 | 0.74716 0.92116 0.49648 | 0.00 |
| Cl20 | 0.77440 0.83881 0.27677 | 0.00 |
| Cl21 | 0.55613 0.16116 0.56147 | 0.00 |
| Cl22 | 0.25376 0.07915 0.50256 | 0.00 |
| Cl23 | 0.22744 0.16352 0.72291 | 0.00 |
| Cl24 | 0.33315 0.32958 0.33488 | 0.00 |
| Cl25 | 0.66779 0.66742 0.16815 | 0.00 |
| Cl26 | 0.11445 0.83639 0.10828 | 0.00 |
| Cl27 | 0.66893 0.33451 0.16504 | 0.00 |
| Cl28 | 0.34026 0.66683 0.33335 | 0.00 |
| Cl29 | 0.36396 0.58335 0.11205 | 0.00 |
| Cl30 | 0.97408 0.41536 0.22185 | 0.00 |
| Cl31 | 0.41971 0.91815 0.16423 | 0.00 |
| Cl32 | 0.44131 0.83543 0.94430 | 0.00 |
| Cl33 | 0.22192 0.16268 0.22485 | 0.00 |
| Cl34 | 0.91664 0.08325 0.16823 | 0.00 |
| Cl35 | 0.89610 0.16179 0.38982 | 0.00 |
| Cl36 | 0.99511 0.33771 0.00115 | 0.00 |
| Rb1 | 0.22489 0.09099 0.97528 | 0.00 |
| Rb2 | 0.38056 0.59061 0.63076 | 0.00 |
| Rb3 | 0.05279 0.58739 0.30062 | 0.00 |
| Rb4 | 0.61887 0.41136 0.36842 | 0.00 |
| Tl1 | 0.44358 0.91122 0.69438 | 0.00 |
| Tl2 | 0.28198 0.41555 0.03108 | 0.00 |
| Tl3 | 0.11009 0.91407 0.36007 | 0.00 |
| Tl4 | 0.71825 0.58735 0.96840 | 0.00 |
| V1 | 0.05377 0.75085 0.80666 | -2.53 |
| V2 | 0.61152 0.25146 0.86066 | 2.53 |
| V3 | 0.22262 0.75152 0.97234 | 2.53 |
| V4 | 0.44557 0.24797 0.69557 | -2.53 |
| V5 | 0.72348 0.75322 0.47148 | -2.52 |
| V6 | 0.27968 0.24617 0.52888 | 2.53 |
| V7 | 0.88688 0.75351 0.63881 | 2.53 |
| V8 | 0.11348 0.24679 0.36164 | -2.53 |
| V9 | 0.39139 0.75105 0.13901 | -2.53 |
| V10 | 0.94489 0.24936 0.19482 | 2.53 |
| V11 | 0.55841 0.75217 0.30520 | 2.52 |
| V12 | 0.77707 0.25214 0.02716 | -2.53 |
| K1 | 0.89061 0.08611 0.64015 | 0.00 |
| K2 | 0.94560 0.41612 0.69540 | 0.00 |
| K3 | 0.55605 0.08696 0.30481 | 0.00 |
| K4 | 0.77979 0.91517 0.02746 | 0.00 |

The spins are collinear and not all parallel, with 0.0 μB in the cell: opposed moments (6 V up, 6 V down); the magnetic calculations found this polymorph's lowest order in another arrangement of its atoms, so it isn't used here.

The U is the same as in the magnetic calculations, where it is calculated by linear response. A U belongs to its program's projectors, so this one is our DFT code's alone.

The tensors are averaged over the crystal's symmetry without its spins, which this order may break slightly.

#### Displaced cells and force constants

Each atom that symmetry doesn't relate to an earlier one was moved by 0.015 Å, in as many directions as its site's symmetry needs, and in both senses unless symmetry turns one into the other. That takes 360 cells, where there would be 360 without symmetry. Our DFT code returned these energies in eV (at zero smearing) and forces along x, y and z in eV/Å, with the shifts in Å:

```
at rest; energy -139168.405482
Cl1 0.00018 -0.00005 0.00013
Cl2 -0.00008 0.00020 0.00026
Cl3 0.00013 -0.00016 -0.00007
Cl4 0.00029 0.00017 -0.00006
Cl5 0.00002 -0.00016 0.00011
Cl6 -0.00018 -0.00075 -0.00018
Cl7 0.00018 0.00006 0.00033
Cl8 -0.00015 -0.00026 0.00026
Cl9 -0.00024 -0.00016 0.00003
Cl10 -0.00035 0.00011 0.00040
Cl11 -0.00007 -0.00042 -0.00040
Cl12 -0.00021 -0.00007 0.00058
Cl13 -0.00002 -0.00037 0.00005
Cl14 -0.00005 -0.00027 -0.00031
Cl15 0.00002 0.00056 0.00046
Cl16 -0.00002 -0.00029 0.00002
Cl17 -0.00028 0.00012 -0.00018
Cl18 0.00047 0.00030 0.00043
Cl19 0.00014 -0.00043 0.00016
Cl20 -0.00010 -0.00025 -0.00027
Cl21 0.00005 0.00048 0.00058
Cl22 -0.00002 0.00031 0.00037
Cl23 0.00042 0.00058 0.00061
Cl24 0.00024 0.00027 0.00019
Cl25 -0.00036 0.00046 -0.00002
Cl26 0.00022 0.00004 -0.00025
Cl27 0.00000 -0.00036 -0.00056
Cl28 0.00011 0.00010 -0.00026
Cl29 0.00016 0.00066 0.00002
Cl30 -0.00014 -0.00012 -0.00051
Cl31 0.00011 0.00007 -0.00035
Cl32 0.00022 0.00040 0.00023
Cl33 -0.00008 -0.00063 -0.00040
Cl34 -0.00031 -0.00026 -0.00053
Cl35 -0.00010 -0.00025 -0.00038
Cl36 -0.00035 -0.00050 -0.00028
Rb1 -0.00029 0.00000 -0.00005
Rb2 0.00002 0.00012 -0.00005
Rb3 -0.00007 -0.00040 0.00025
Rb4 -0.00004 -0.00038 -0.00009
Tl1 0.00006 0.00005 -0.00029
Tl2 -0.00011 0.00032 0.00015
Tl3 0.00020 0.00049 0.00047
Tl4 0.00028 0.00012 0.00020
V1 -0.00011 -0.00039 -0.00028
V2 0.00012 0.00014 -0.00005
V3 -0.00028 -0.00031 -0.00021
V4 -0.00030 -0.00069 -0.00112
V5 0.00034 0.00053 0.00035
V6 -0.00021 -0.00062 -0.00074
V7 -0.00012 0.00027 -0.00048
V8 -0.00016 0.00008 -0.00005
V9 0.00016 -0.00056 0.00032
V10 0.00035 0.00102 0.00090
V11 -0.00019 0.00010 0.00055
V12 0.00032 0.00049 0.00069
K1 -0.00001 -0.00004 -0.00057
K2 -0.00005 0.00022 -0.00048
K3 -0.00002 0.00017 0.00013
K4 0.00029 0.00010 0.00027

Cl1 moved by 0.01500 -0.00002 -0.00004; energy -139168.404944
Cl1 -0.07130 0.02769 0.00209
Cl2 0.00417 -0.00133 0.00175
Cl3 -0.00009 0.00001 -0.00002
Cl4 0.00630 -0.00334 -0.00710
Cl5 0.00508 0.00210 0.00165
Cl6 0.00191 -0.00475 0.00100
Cl7 -0.00050 -0.00407 -0.00035
Cl8 0.00089 -0.00072 0.00386
Cl9 -0.00011 -0.00064 0.00002
Cl10 -0.00025 0.00001 0.00039
Cl11 -0.00029 -0.00032 -0.00026
Cl12 -0.00022 -0.00013 0.00053
Cl13 0.00045 -0.00023 0.00023
Cl14 -0.00025 -0.00022 -0.00031
Cl15 -0.00005 0.00058 0.00043
Cl16 0.00419 -0.00126 -0.00373
Cl17 -0.00031 0.00008 -0.00026
Cl18 0.00043 0.00043 0.00045
Cl19 0.00079 -0.00061 0.00020
Cl20 -0.00010 -0.00024 -0.00037
Cl21 0.00042 0.00112 0.00024
Cl22 -0.00058 0.00055 -0.00017
Cl23 0.00020 0.00102 0.00066
Cl24 0.00016 0.00023 0.00014
Cl25 0.00014 0.00041 -0.00005
Cl26 -0.00143 0.00028 -0.00012
Cl27 0.00007 -0.00039 -0.00046
Cl28 0.00011 0.00019 -0.00011
Cl29 -0.00013 0.00135 0.00209
Cl30 -0.00006 0.00002 -0.00073
Cl31 0.00014 0.00021 -0.00016
Cl32 0.00123 0.00359 0.00269
Cl33 0.00001 -0.00051 -0.00061
Cl34 -0.00017 -0.00033 -0.00034
Cl35 -0.00007 -0.00029 -0.00037
Cl36 -0.00006 -0.00055 -0.00034
Rb1 -0.00017 -0.00020 -0.00008
Rb2 0.00094 0.00064 0.00092
Rb3 0.00012 -0.00041 0.00039
Rb4 -0.00013 -0.00039 -0.00006
Tl1 0.00010 -0.00098 0.00070
Tl2 0.00152 0.00065 -0.00067
Tl3 0.00017 0.00044 -0.00011
Tl4 -0.00300 0.00000 -0.00018
V1 0.04246 -0.01563 0.00334
V2 0.00065 0.00065 -0.00004
V3 0.00965 -0.00552 -0.00440
V4 -0.00030 -0.00096 -0.00130
V5 0.00031 0.00038 0.00107
V6 -0.00005 -0.00089 -0.00057
V7 -0.00234 -0.00025 -0.00211
V8 0.00002 0.00000 0.00023
V9 0.00010 -0.00074 -0.00043
V10 0.00013 0.00098 0.00086
V11 -0.00024 0.00014 0.00059
V12 0.00002 0.00079 0.00002
K1 -0.00017 0.00056 -0.00092
K2 -0.00049 -0.00002 -0.00053
K3 0.00000 0.00019 0.00019
K4 0.00000 0.00063 0.00052

Cl1 moved by -0.01500 0.00002 0.00004; energy -139168.404923
Cl1 0.07493 -0.02911 -0.00112
Cl2 -0.00438 0.00176 -0.00125
Cl3 0.00034 -0.00032 -0.00011
Cl4 -0.00581 0.00376 0.00710
Cl5 -0.00512 -0.00244 -0.00146
Cl6 -0.00224 0.00317 -0.00135
Cl7 0.00092 0.00414 0.00102
Cl8 -0.00117 0.00019 -0.00335
Cl9 -0.00037 0.00032 0.00005
Cl10 -0.00045 0.00022 0.00041
Cl11 0.00014 -0.00051 -0.00055
Cl12 -0.00020 -0.00002 0.00063
Cl13 -0.00049 -0.00051 -0.00014
Cl14 0.00014 -0.00031 -0.00030
Cl15 0.00008 0.00055 0.00048
Cl16 -0.00415 0.00063 0.00366
Cl17 -0.00026 0.00016 -0.00010
Cl18 0.00051 0.00018 0.00041
Cl19 -0.00049 -0.00024 0.00012
Cl20 -0.00009 -0.00026 -0.00018
Cl21 -0.00032 -0.00015 0.00092
Cl22 0.00052 0.00008 0.00089
Cl23 0.00064 0.00014 0.00055
Cl24 0.00033 0.00031 0.00024
Cl25 -0.00087 0.00051 0.00001
Cl26 0.00188 -0.00021 -0.00040
Cl27 -0.00007 -0.00032 -0.00066
Cl28 0.00010 0.00001 -0.00041
Cl29 0.00042 -0.00001 -0.00206
Cl30 -0.00022 -0.00026 -0.00030
Cl31 0.00008 -0.00006 -0.00055
Cl32 -0.00079 -0.00273 -0.00218
Cl33 -0.00016 -0.00076 -0.00020
Cl34 -0.00045 -0.00019 -0.00072
Cl35 -0.00013 -0.00021 -0.00040
Cl36 -0.00062 -0.00045 -0.00022
Rb1 -0.00041 0.00019 -0.00002
Rb2 -0.00087 -0.00039 -0.00101
Rb3 -0.00026 -0.00040 0.00011
Rb4 0.00006 -0.00037 -0.00011
Tl1 0.00006 0.00107 -0.00127
Tl2 -0.00174 -0.00004 0.00099
Tl3 0.00023 0.00054 0.00105
Tl4 0.00353 0.00024 0.00056
V1 -0.04607 0.01638 -0.00446
V2 -0.00041 -0.00038 -0.00007
V3 -0.01009 0.00474 0.00381
V4 -0.00031 -0.00042 -0.00094
V5 0.00037 0.00069 -0.00035
V6 -0.00036 -0.00036 -0.00092
V7 0.00209 0.00079 0.00116
V8 -0.00034 0.00016 -0.00033
V9 0.00022 -0.00037 0.00108
V10 0.00056 0.00106 0.00094
V11 -0.00015 0.00006 0.00052
V12 0.00062 0.00019 0.00136
K1 0.00015 -0.00063 -0.00022
K2 0.00039 0.00047 -0.00043
K3 -0.00003 0.00015 0.00006
K4 0.00058 -0.00043 0.00002

Cl1 moved by 0.00479 0.01422 -0.00001; energy -139168.405106
Cl1 0.00364 -0.05427 -0.02510
Cl2 0.00039 -0.00188 0.00030
Cl3 0.00015 0.00088 0.00026
Cl4 -0.00016 -0.00270 -0.00106
Cl5 0.00455 -0.00069 0.00119
Cl6 -0.00284 0.00230 -0.00144
Cl7 -0.00594 0.00811 0.00000
Cl8 -0.00044 -0.00112 0.00027
Cl9 -0.00054 0.00072 0.00022
Cl10 -0.00031 0.00083 0.00033
Cl11 -0.00044 0.00039 -0.00042
Cl12 -0.00020 0.00040 0.00072
Cl13 0.00004 -0.00043 0.00034
Cl14 -0.00011 -0.00040 -0.00005
Cl15 -0.00007 0.00069 0.00036
Cl16 -0.00049 -0.00117 0.00036
Cl17 -0.00037 0.00009 0.00013
Cl18 0.00067 0.00090 0.00053
Cl19 0.00060 -0.00097 -0.00010
Cl20 -0.00019 -0.00020 0.00001
Cl21 0.00043 0.00158 0.00010
Cl22 -0.00061 0.00084 -0.00060
Cl23 0.00052 0.00148 0.00049
Cl24 0.00018 0.00022 -0.00012
Cl25 -0.00004 0.00027 0.00018
Cl26 0.00000 0.00120 0.00264
Cl27 -0.00004 -0.00052 -0.00074
Cl28 0.00020 0.00011 0.00029
Cl29 0.00056 -0.00136 0.00112
Cl30 0.00028 -0.00037 -0.00111
Cl31 0.00034 0.00042 0.00001
Cl32 0.00309 0.00343 0.00282
Cl33 0.00039 0.00002 -0.00145
Cl34 -0.00035 0.00011 -0.00071
Cl35 -0.00005 -0.00023 -0.00070
Cl36 0.00021 -0.00034 -0.00046
Rb1 -0.00046 -0.00105 -0.00010
Rb2 0.00075 0.00195 0.00206
Rb3 0.00013 -0.00015 -0.00010
Rb4 -0.00015 -0.00036 -0.00009
Tl1 0.00046 0.00189 0.00022
Tl2 -0.00039 0.00064 0.00138
Tl3 0.00007 0.00026 0.00034
Tl4 -0.00006 0.00167 0.00063
V1 -0.00164 0.01113 -0.00004
V2 0.00039 -0.00119 -0.00029
V3 -0.00193 0.02798 0.01862
V4 -0.00056 -0.00191 -0.00154
V5 0.00037 0.00086 -0.00013
V6 -0.00010 -0.00134 -0.00026
V7 -0.00033 0.00164 -0.00109
V8 -0.00003 -0.00004 0.00078
V9 -0.00066 -0.00036 -0.00136
V10 -0.00006 0.00085 0.00136
V11 -0.00033 0.00012 0.00011
V12 0.00053 -0.00014 0.00132
K1 0.00024 -0.00026 -0.00003
K2 -0.00006 -0.00030 -0.00076
K3 0.00009 0.00005 0.00050
K4 0.00065 -0.00031 -0.00010

Cl1 moved by -0.00479 -0.01422 0.00001; energy -139168.405111
Cl1 -0.00324 0.05307 0.02420
Cl2 -0.00052 0.00227 0.00024
Cl3 0.00010 -0.00121 -0.00040
Cl4 0.00082 0.00301 0.00086
Cl5 -0.00460 0.00039 -0.00100
Cl6 0.00256 -0.00384 0.00110
Cl7 0.00617 -0.00782 0.00068
Cl8 0.00015 0.00059 0.00029
Cl9 0.00006 -0.00104 -0.00016
Cl10 -0.00039 -0.00061 0.00048
Cl11 0.00029 -0.00124 -0.00038
Cl12 -0.00022 -0.00054 0.00044
Cl13 -0.00009 -0.00030 -0.00025
Cl14 0.00000 -0.00014 -0.00056
Cl15 0.00010 0.00044 0.00056
Cl16 0.00041 0.00060 -0.00029
Cl17 -0.00019 0.00015 -0.00049
Cl18 0.00026 -0.00030 0.00032
Cl19 -0.00030 0.00011 0.00043
Cl20 0.00000 -0.00030 -0.00055
Cl21 -0.00034 -0.00061 0.00105
Cl22 0.00055 -0.00021 0.00133
Cl23 0.00031 -0.00032 0.00073
Cl24 0.00031 0.00031 0.00051
Cl25 -0.00069 0.00064 -0.00024
Cl26 0.00043 -0.00111 -0.00312
Cl27 0.00004 -0.00019 -0.00038
Cl28 0.00002 0.00009 -0.00081
Cl29 -0.00025 0.00268 -0.00113
Cl30 -0.00057 0.00014 0.00009
Cl31 -0.00011 -0.00027 -0.00072
Cl32 -0.00261 -0.00257 -0.00230
Cl33 -0.00056 -0.00130 0.00066
Cl34 -0.00027 -0.00063 -0.00035
Cl35 -0.00015 -0.00028 -0.00006
Cl36 -0.00091 -0.00066 -0.00010
Rb1 -0.00011 0.00105 -0.00001
Rb2 -0.00072 -0.00181 -0.00230
Rb3 -0.00027 -0.00066 0.00060
Rb4 0.00007 -0.00039 -0.00008
Tl1 -0.00023 -0.00165 -0.00091
Tl2 0.00015 -0.00007 -0.00102
Tl3 0.00032 0.00073 0.00059
Tl4 0.00060 -0.00145 -0.00022
V1 0.00159 -0.01206 -0.00050
V2 -0.00017 0.00147 0.00019
V3 0.00115 -0.02748 -0.01774
V4 -0.00005 0.00054 -0.00070
V5 0.00029 0.00021 0.00083
V6 -0.00031 0.00009 -0.00123
V7 0.00008 -0.00112 0.00012
V8 -0.00029 0.00020 -0.00089
V9 0.00098 -0.00075 0.00201
V10 0.00075 0.00119 0.00043
V11 -0.00006 0.00009 0.00100
V12 0.00011 0.00113 0.00006
K1 -0.00026 0.00020 -0.00112
K2 -0.00003 0.00073 -0.00019
K3 -0.00013 0.00029 -0.00025
K4 -0.00007 0.00052 0.00063

Cl1 moved by 0.00333 0.00548 0.01356; energy -139168.404952
Cl1 -0.00421 -0.04300 -0.06043
Cl2 0.00139 -0.00111 -0.00118
Cl3 0.00007 0.00032 -0.00057
Cl4 -0.00671 0.00131 0.00131
Cl5 0.00378 0.00047 0.00004
Cl6 -0.00058 -0.00099 -0.00125
Cl7 -0.00251 0.00174 -0.00266
Cl8 0.00356 -0.00210 0.00351
Cl9 -0.00036 0.00005 -0.00018
Cl10 -0.00041 0.00043 -0.00001
Cl11 0.00010 -0.00057 -0.00064
Cl12 -0.00029 0.00027 0.00036
Cl13 -0.00005 -0.00010 0.00077
Cl14 -0.00005 -0.00018 0.00044
Cl15 0.00004 0.00063 0.00071
Cl16 -0.00289 0.00000 0.00193
Cl17 -0.00029 0.00032 0.00046
Cl18 0.00070 0.00087 0.00061
Cl19 0.00036 -0.00062 0.00072
Cl20 -0.00017 -0.00011 0.00049
Cl21 -0.00004 0.00018 0.00082
Cl22 0.00002 0.00004 0.00068
Cl23 0.00061 0.00047 0.00042
Cl24 0.00016 0.00008 0.00072
Cl25 -0.00011 0.00063 0.00056
Cl26 0.00014 0.00317 0.00237
Cl27 0.00015 -0.00060 -0.00057
Cl28 0.00029 0.00043 0.00077
Cl29 0.00184 0.00112 0.00569
Cl30 -0.00024 -0.00034 -0.00015
Cl31 0.00041 0.00053 0.00020
Cl32 0.00343 0.00326 0.00081
Cl33 -0.00023 -0.00090 0.00011
Cl34 -0.00025 -0.00017 -0.00033
Cl35 -0.00016 -0.00038 -0.00002
Cl36 -0.00063 -0.00070 -0.00053
Rb1 -0.00040 -0.00069 0.00034
Rb2 0.00112 0.00249 0.00386
Rb3 0.00028 -0.00047 -0.00080
Rb4 -0.00015 -0.00032 -0.00071
Tl1 0.00034 0.00136 0.00099
Tl2 0.00017 0.00132 0.00223
Tl3 0.00021 0.00042 -0.00104
Tl4 -0.00066 0.00128 0.00146
V1 0.00746 0.00164 0.00979
V2 0.00052 -0.00031 0.00053
V3 -0.00375 0.02956 0.03256
V4 -0.00029 -0.00104 -0.00087
V5 0.00020 0.00042 -0.00096
V6 -0.00041 -0.00067 -0.00111
V7 -0.00078 0.00067 -0.00086
V8 -0.00015 0.00028 -0.00073
V9 -0.00136 -0.00154 -0.00125
V10 0.00034 0.00120 0.00068
V11 -0.00050 -0.00030 -0.00063
V12 0.00041 0.00040 0.00114
K1 0.00013 0.00035 -0.00029
K2 -0.00017 -0.00038 -0.00041
K3 -0.00006 0.00032 -0.00030
K4 0.00062 -0.00043 0.00039

Cl1 moved by -0.00333 -0.00548 -0.01356; energy -139168.404960
Cl1 0.00503 0.04078 0.05877
Cl2 -0.00154 0.00152 0.00173
Cl3 0.00018 -0.00064 0.00044
Cl4 0.00726 -0.00099 -0.00146
Cl5 -0.00379 -0.00078 0.00019
Cl6 0.00021 -0.00048 0.00088
Cl7 0.00292 -0.00172 0.00330
Cl8 -0.00395 0.00162 -0.00305
Cl9 -0.00012 -0.00037 0.00025
Cl10 -0.00029 -0.00020 0.00082
Cl11 -0.00025 -0.00026 -0.00017
Cl12 -0.00013 -0.00042 0.00079
Cl13 0.00000 -0.00064 -0.00068
Cl14 -0.00006 -0.00035 -0.00105
Cl15 -0.00001 0.00050 0.00020
Cl16 0.00289 -0.00058 -0.00189
Cl17 -0.00027 -0.00008 -0.00083
Cl18 0.00022 -0.00028 0.00024
Cl19 -0.00007 -0.00022 -0.00039
Cl20 -0.00002 -0.00039 -0.00103
Cl21 0.00013 0.00077 0.00035
Cl22 -0.00007 0.00058 0.00006
Cl23 0.00023 0.00068 0.00080
Cl24 0.00032 0.00045 -0.00033
Cl25 -0.00062 0.00028 -0.00062
Cl26 0.00029 -0.00302 -0.00284
Cl27 -0.00014 -0.00011 -0.00056
Cl28 -0.00007 -0.00023 -0.00129
Cl29 -0.00149 0.00024 -0.00551
Cl30 -0.00004 0.00011 -0.00088
Cl31 -0.00018 -0.00038 -0.00092
Cl32 -0.00296 -0.00243 -0.00035
Cl33 0.00008 -0.00036 -0.00092
Cl34 -0.00038 -0.00034 -0.00074
Cl35 -0.00003 -0.00013 -0.00075
Cl36 -0.00006 -0.00030 -0.00004
Rb1 -0.00018 0.00068 -0.00044
Rb2 -0.00114 -0.00253 -0.00432
Rb3 -0.00042 -0.00033 0.00130
Rb4 0.00007 -0.00043 0.00053
Tl1 -0.00021 -0.00128 -0.00157
Tl2 -0.00040 -0.00073 -0.00191
Tl3 0.00018 0.00056 0.00198
Tl4 0.00121 -0.00105 -0.00105
V1 -0.00764 -0.00245 -0.01034
V2 -0.00029 0.00059 -0.00064
V3 0.00282 -0.02777 -0.03081
V4 -0.00031 -0.00032 -0.00137
V5 0.00047 0.00065 0.00167
V6 -0.00001 -0.00057 -0.00038
V7 0.00055 -0.00014 -0.00011
V8 -0.00017 -0.00012 0.00063
V9 0.00165 0.00042 0.00190
V10 0.00035 0.00083 0.00112
V11 0.00012 0.00051 0.00175
V12 0.00024 0.00058 0.00026
K1 -0.00015 -0.00042 -0.00085
K2 0.00007 0.00083 -0.00056
K3 0.00002 0.00002 0.00055
K4 -0.00005 0.00064 0.00015

Cl2 moved by 0.01500 -0.00002 -0.00004; energy -139168.404914
Cl1 0.00448 -0.00103 0.00111
Cl2 -0.07616 0.02799 0.00195
Cl3 0.00026 -0.00052 -0.00014
Cl4 0.00138 -0.00044 0.00350
Cl5 -0.00083 -0.00505 -0.00081
Cl6 -0.00001 -0.00069 -0.00012
Cl7 0.00696 0.00236 0.00150
Cl8 0.00640 -0.00446 -0.00819
Cl9 -0.00032 0.00002 0.00007
Cl10 -0.00093 -0.00109 0.00003
Cl11 -0.00005 -0.00050 -0.00041
Cl12 -0.00029 -0.00011 0.00055
Cl13 -0.00169 -0.00027 -0.00002
Cl14 0.00040 -0.00024 -0.00029
Cl15 0.00018 0.00045 0.00040
Cl16 0.00067 0.00278 0.00235
Cl17 -0.00024 0.00021 -0.00005
Cl18 0.00044 0.00001 0.00038
Cl19 -0.00033 0.00038 0.00172
Cl20 -0.00012 -0.00020 -0.00009
Cl21 0.00004 -0.00001 0.00075
Cl22 0.00129 -0.00091 0.00236
Cl23 0.00064 -0.00009 0.00039
Cl24 0.00025 0.00013 0.00036
Cl25 -0.00057 0.00035 -0.00009
Cl26 0.00076 0.00020 -0.00008
Cl27 0.00008 0.00004 -0.00080
Cl28 0.00015 0.00009 -0.00031
Cl29 0.00074 0.00066 0.00025
Cl30 -0.00018 -0.00031 -0.00027
Cl31 0.00015 0.00001 -0.00044
Cl32 0.00468 -0.00061 -0.00394
Cl33 -0.00002 -0.00061 -0.00021
Cl34 -0.00041 -0.00012 -0.00059
Cl35 -0.00008 -0.00019 -0.00041
Cl36 -0.00059 -0.00027 -0.00014
Rb1 -0.00050 0.00009 0.00000
Rb2 -0.00068 0.00068 0.00031
Rb3 -0.00010 -0.00037 -0.00001
Rb4 0.00001 -0.00029 -0.00015
Tl1 0.00145 0.00059 0.00075
Tl2 -0.00032 0.00103 -0.00028
Tl3 0.00041 0.00038 0.00129
Tl4 0.00130 -0.00047 0.00053
V1 0.04074 -0.01607 0.00333
V2 0.00029 0.00037 0.00000
V3 -0.00260 -0.00100 -0.00167
V4 -0.00025 -0.00007 -0.00094
V5 0.00051 0.00032 -0.00032
V6 -0.00030 0.00002 -0.00090
V7 0.01061 -0.00422 -0.00364
V8 -0.00058 0.00047 -0.00058
V9 0.00005 -0.00077 0.00106
V10 0.00045 0.00095 0.00085
V11 -0.00024 0.00010 0.00051
V12 0.00039 0.00026 0.00053
K1 0.00124 -0.00015 -0.00048
K2 0.00027 0.00042 -0.00028
K3 -0.00004 0.00012 -0.00013
K4 0.00076 -0.00034 -0.00005

Cl2 moved by -0.01500 0.00002 0.00004; energy -139168.404931
Cl1 -0.00407 0.00088 -0.00082
Cl2 0.07310 -0.02636 -0.00199
Cl3 -0.00002 0.00021 0.00001
Cl4 -0.00084 0.00078 -0.00362
Cl5 0.00080 0.00479 0.00102
Cl6 -0.00034 -0.00079 -0.00024
Cl7 -0.00652 -0.00220 -0.00079
Cl8 -0.00662 0.00385 0.00856
Cl9 -0.00016 -0.00033 0.00000
Cl10 0.00024 0.00130 0.00077
Cl11 -0.00010 -0.00033 -0.00040
Cl12 -0.00013 -0.00004 0.00060
Cl13 0.00165 -0.00046 0.00014
Cl14 -0.00051 -0.00030 -0.00032
Cl15 -0.00015 0.00068 0.00052
Cl16 -0.00071 -0.00342 -0.00234
Cl17 -0.00032 0.00003 -0.00031
Cl18 0.00049 0.00060 0.00047
Cl19 0.00065 -0.00123 -0.00137
Cl20 -0.00007 -0.00030 -0.00045
Cl21 0.00006 0.00097 0.00042
Cl22 -0.00137 0.00158 -0.00169
Cl23 0.00021 0.00127 0.00082
Cl24 0.00024 0.00040 0.00002
Cl25 -0.00016 0.00056 0.00004
Cl26 -0.00032 -0.00010 -0.00042
Cl27 -0.00008 -0.00074 -0.00033
Cl28 0.00007 0.00011 -0.00021
Cl29 -0.00042 0.00066 -0.00021
Cl30 -0.00011 0.00008 -0.00076
Cl31 0.00008 0.00014 -0.00026
Cl32 -0.00434 0.00145 0.00453
Cl33 -0.00013 -0.00066 -0.00060
Cl34 -0.00021 -0.00039 -0.00048
Cl35 -0.00012 -0.00031 -0.00036
Cl36 -0.00010 -0.00072 -0.00042
Rb1 -0.00008 -0.00010 -0.00010
Rb2 0.00074 -0.00043 -0.00040
Rb3 -0.00004 -0.00044 0.00050
Rb4 -0.00009 -0.00047 -0.00003
Tl1 -0.00164 -0.00048 -0.00142
Tl2 0.00010 -0.00038 0.00057
Tl3 -0.00001 0.00061 -0.00035
Tl4 -0.00078 0.00070 -0.00011
V1 -0.03772 0.01385 -0.00331
V2 -0.00005 -0.00010 -0.00011
V3 0.00206 0.00039 0.00121
V4 -0.00036 -0.00131 -0.00129
V5 0.00014 0.00075 0.00102
V6 -0.00012 -0.00128 -0.00059
V7 -0.01096 0.00489 0.00280
V8 0.00027 -0.00032 0.00049
V9 0.00026 -0.00035 -0.00042
V10 0.00024 0.00108 0.00094
V11 -0.00015 0.00010 0.00060
V12 0.00025 0.00072 0.00086
K1 -0.00121 0.00015 -0.00070
K2 -0.00037 0.00002 -0.00068
K3 0.00000 0.00022 0.00038
K4 -0.00018 0.00055 0.00060

Cl2 moved by 0.00479 0.01422 -0.00001; energy -139168.405110
Cl1 0.00007 -0.00194 0.00005
Cl2 0.00160 -0.05298 -0.02368
Cl3 -0.00030 0.00074 -0.00005
Cl4 0.00003 -0.00076 0.00017
Cl5 -0.00529 0.00779 0.00029
Cl6 0.00028 0.00005 -0.00010
Cl7 0.00554 -0.00049 0.00185
Cl8 -0.00017 -0.00327 -0.00116
Cl9 -0.00010 0.00028 0.00024
Cl10 -0.00147 0.00694 0.00166
Cl11 0.00007 -0.00011 -0.00013
Cl12 -0.00007 0.00049 0.00046
Cl13 -0.00036 0.00060 0.00276
Cl14 0.00026 -0.00041 -0.00013
Cl15 0.00009 0.00083 0.00022
Cl16 0.00272 0.00254 0.00256
Cl17 -0.00008 0.00041 0.00009
Cl18 0.00034 0.00081 0.00026
Cl19 0.00067 -0.00203 0.00102
Cl20 -0.00003 -0.00029 0.00021
Cl21 -0.00061 0.00083 0.00013
Cl22 0.00005 0.00021 0.00018
Cl23 0.00039 0.00068 0.00042
Cl24 0.00024 0.00030 -0.00002
Cl25 -0.00037 0.00003 -0.00011
Cl26 0.00031 0.00002 0.00014
Cl27 0.00017 0.00033 -0.00111
Cl28 0.00007 0.00012 -0.00003
Cl29 0.00063 0.00023 0.00005
Cl30 -0.00023 -0.00008 -0.00064
Cl31 0.00015 0.00002 -0.00005
Cl32 -0.00023 -0.00042 0.00064
Cl33 -0.00015 -0.00068 -0.00046
Cl34 -0.00031 -0.00014 -0.00047
Cl35 -0.00013 -0.00034 -0.00082
Cl36 -0.00048 0.00006 -0.00051
Rb1 -0.00011 -0.00037 -0.00038
Rb2 0.00009 -0.00008 -0.00015
Rb3 -0.00006 -0.00063 0.00001
Rb4 -0.00008 -0.00055 0.00017
Tl1 0.00175 0.00094 0.00080
Tl2 -0.00002 0.00035 0.00026
Tl3 0.00044 0.00083 0.00024
Tl4 0.00040 0.00188 0.00000
V1 -0.00277 0.01067 -0.00047
V2 -0.00056 -0.00138 -0.00025
V3 -0.00046 0.00088 -0.00112
V4 0.00022 -0.00179 -0.00042
V5 -0.00031 0.00078 -0.00109
V6 0.00008 -0.00087 -0.00042
V7 -0.00158 0.02930 0.01851
V8 -0.00015 0.00003 0.00029
V9 -0.00003 -0.00030 -0.00027
V10 0.00054 0.00086 0.00135
V11 -0.00038 0.00020 0.00028
V12 0.00010 -0.00023 0.00048
K1 0.00006 0.00016 0.00006
K2 -0.00026 -0.00081 -0.00047
K3 -0.00014 0.00028 0.00007
K4 -0.00005 -0.00050 -0.00137

Cl2 moved by -0.00479 -0.01422 0.00001; energy -139168.405101
Cl1 0.00027 0.00184 0.00020
Cl2 -0.00198 0.05427 0.02548
Cl3 0.00055 -0.00105 -0.00008
Cl4 0.00054 0.00109 -0.00033
Cl5 0.00546 -0.00830 -0.00010
Cl6 -0.00063 -0.00153 -0.00026
Cl7 -0.00507 0.00059 -0.00116
Cl8 -0.00021 0.00277 0.00175
Cl9 -0.00037 -0.00059 -0.00017
Cl10 0.00071 -0.00649 -0.00080
Cl11 -0.00022 -0.00073 -0.00067
Cl12 -0.00035 -0.00063 0.00070
Cl13 0.00033 -0.00133 -0.00270
Cl14 -0.00037 -0.00012 -0.00048
Cl15 -0.00006 0.00030 0.00070
Cl16 -0.00281 -0.00319 -0.00257
Cl17 -0.00048 -0.00017 -0.00045
Cl18 0.00059 -0.00021 0.00059
Cl19 -0.00037 0.00119 -0.00064
Cl20 -0.00016 -0.00020 -0.00075
Cl21 0.00069 0.00013 0.00103
Cl22 -0.00010 0.00041 0.00056
Cl23 0.00044 0.00048 0.00079
Cl24 0.00024 0.00023 0.00041
Cl25 -0.00036 0.00089 0.00006
Cl26 0.00014 0.00007 -0.00065
Cl27 -0.00016 -0.00104 -0.00001
Cl28 0.00015 0.00009 -0.00049
Cl29 -0.00032 0.00110 -0.00001
Cl30 -0.00005 -0.00015 -0.00039
Cl31 0.00007 0.00013 -0.00065
Cl32 0.00069 0.00119 -0.00021
Cl33 -0.00001 -0.00059 -0.00034
Cl34 -0.00031 -0.00037 -0.00059
Cl35 -0.00006 -0.00016 0.00005
Cl36 -0.00021 -0.00106 -0.00006
Rb1 -0.00046 0.00036 0.00028
Rb2 -0.00004 0.00031 0.00006
Rb3 -0.00008 -0.00018 0.00050
Rb4 0.00000 -0.00021 -0.00034
Tl1 -0.00160 -0.00081 -0.00136
Tl2 -0.00020 0.00028 0.00004
Tl3 -0.00004 0.00016 0.00069
Tl4 0.00011 -0.00173 0.00052
V1 0.00234 -0.01127 -0.00010
V2 0.00078 0.00163 0.00014
V3 -0.00008 -0.00147 0.00070
V4 -0.00081 0.00041 -0.00180
V5 0.00098 0.00028 0.00180
V6 -0.00049 -0.00037 -0.00106
V7 0.00160 -0.02985 -0.02075
V8 -0.00017 0.00013 -0.00039
V9 0.00035 -0.00082 0.00092
V10 0.00015 0.00118 0.00045
V11 -0.00001 -0.00001 0.00082
V12 0.00055 0.00121 0.00091
K1 0.00000 -0.00011 -0.00127
K2 0.00016 0.00125 -0.00049
K3 0.00010 0.00006 0.00018
K4 0.00062 0.00070 0.00188

Cl2 moved by 0.00333 0.00548 0.01356; energy -139168.404993
Cl1 0.00191 -0.00131 -0.00143
Cl2 -0.00530 -0.04063 -0.05423
Cl3 -0.00012 0.00018 -0.00038
Cl4 0.00395 -0.00183 0.00275
Cl5 -0.00230 0.00125 -0.00276
Cl6 -0.00034 -0.00120 -0.00056
Cl7 0.00478 0.00070 0.00014
Cl8 -0.00660 0.00107 0.00163
Cl9 -0.00014 0.00004 0.00002
Cl10 -0.00124 0.00465 0.00029
Cl11 -0.00002 -0.00039 -0.00016
Cl12 -0.00011 0.00016 0.00014
Cl13 -0.00024 0.00262 0.00265
Cl14 0.00027 -0.00002 0.00030
Cl15 0.00005 0.00060 0.00050
Cl16 0.00309 0.00243 0.00094
Cl17 0.00011 0.00065 0.00028
Cl18 0.00031 0.00055 0.00019
Cl19 0.00190 0.00010 0.00547
Cl20 0.00008 0.00002 0.00076
Cl21 0.00013 0.00005 0.00037
Cl22 0.00026 -0.00034 0.00097
Cl23 0.00046 0.00036 0.00016
Cl24 0.00018 0.00015 0.00045
Cl25 -0.00037 0.00083 0.00071
Cl26 0.00022 0.00036 0.00039
Cl27 -0.00003 -0.00089 0.00004
Cl28 0.00004 0.00031 0.00038
Cl29 0.00015 0.00061 0.00054
Cl30 -0.00010 -0.00038 -0.00007
Cl31 0.00017 0.00026 0.00024
Cl32 -0.00310 0.00092 0.00203
Cl33 -0.00007 -0.00083 -0.00001
Cl34 -0.00018 -0.00048 -0.00004
Cl35 -0.00020 -0.00052 -0.00001
Cl36 -0.00017 -0.00089 -0.00017
Rb1 -0.00021 -0.00034 -0.00020
Rb2 -0.00001 -0.00036 0.00038
Rb3 -0.00007 -0.00078 -0.00066
Rb4 -0.00005 -0.00040 -0.00045
Tl1 0.00201 0.00075 0.00228
Tl2 -0.00015 0.00105 0.00008
Tl3 0.00071 0.00071 -0.00090
Tl4 0.00107 0.00193 0.00044
V1 0.00602 0.00134 0.00849
V2 -0.00020 -0.00044 0.00011
V3 -0.00097 -0.00001 -0.00041
V4 0.00010 -0.00089 0.00014
V5 -0.00102 -0.00047 -0.00118
V6 -0.00024 -0.00036 -0.00063
V7 -0.00340 0.02910 0.03242
V8 -0.00025 0.00045 -0.00065
V9 -0.00005 -0.00089 -0.00088
V10 0.00015 0.00137 0.00033
V11 -0.00050 -0.00042 -0.00057
V12 0.00025 0.00073 0.00041
K1 -0.00014 -0.00002 0.00106
K2 -0.00011 -0.00049 0.00006
K3 -0.00024 0.00056 -0.00067
K4 -0.00012 -0.00126 -0.00152

Cl2 moved by -0.00333 -0.00548 -0.01356; energy -139168.404969
Cl1 -0.00157 0.00120 0.00167
Cl2 0.00483 0.04344 0.05710
Cl3 0.00037 -0.00049 0.00024
Cl4 -0.00328 0.00211 -0.00282
Cl5 0.00230 -0.00147 0.00300
Cl6 -0.00001 -0.00029 0.00019
Cl7 -0.00436 -0.00059 0.00051
Cl8 0.00630 -0.00158 -0.00108
Cl9 -0.00034 -0.00035 0.00005
Cl10 0.00052 -0.00436 0.00049
Cl11 -0.00012 -0.00045 -0.00065
Cl12 -0.00030 -0.00030 0.00101
Cl13 0.00021 -0.00341 -0.00258
Cl14 -0.00038 -0.00051 -0.00091
Cl15 -0.00002 0.00053 0.00042
Cl16 -0.00317 -0.00304 -0.00090
Cl17 -0.00068 -0.00041 -0.00064
Cl18 0.00062 0.00005 0.00066
Cl19 -0.00163 -0.00097 -0.00526
Cl20 -0.00027 -0.00052 -0.00130
Cl21 -0.00003 0.00091 0.00080
Cl22 -0.00031 0.00097 -0.00024
Cl23 0.00038 0.00081 0.00105
Cl24 0.00030 0.00038 -0.00006
Cl25 -0.00036 0.00008 -0.00076
Cl26 0.00022 -0.00027 -0.00089
Cl27 0.00003 0.00018 -0.00116
Cl28 0.00018 -0.00011 -0.00090
Cl29 0.00017 0.00071 -0.00050
Cl30 -0.00019 0.00015 -0.00095
Cl31 0.00006 -0.00011 -0.00095
Cl32 0.00348 -0.00012 -0.00158
Cl33 -0.00008 -0.00044 -0.00079
Cl34 -0.00044 -0.00003 -0.00103
Cl35 0.00001 0.00001 -0.00075
Cl36 -0.00052 -0.00011 -0.00039
Rb1 -0.00037 0.00033 0.00010
Rb2 0.00006 0.00060 -0.00048
Rb3 -0.00007 -0.00002 0.00116
Rb4 -0.00003 -0.00035 0.00027
Tl1 -0.00195 -0.00063 -0.00284
Tl2 -0.00007 -0.00040 0.00021
Tl3 -0.00031 0.00027 0.00183
Tl4 -0.00051 -0.00168 -0.00002
V1 -0.00630 -0.00208 -0.00905
V2 0.00043 0.00071 -0.00022
V3 0.00042 -0.00059 -0.00001
V4 -0.00070 -0.00049 -0.00237
V5 0.00170 0.00154 0.00189
V6 -0.00018 -0.00088 -0.00086
V7 0.00359 -0.03104 -0.03564
V8 -0.00007 -0.00028 0.00055
V9 0.00036 -0.00023 0.00153
V10 0.00054 0.00067 0.00147
V11 0.00012 0.00062 0.00167
V12 0.00039 0.00025 0.00098
K1 0.00013 -0.00003 -0.00220
K2 0.00001 0.00093 -0.00102
K3 0.00021 -0.00023 0.00092
K4 0.00069 0.00145 0.00203

Cl3 moved by 0.01500 -0.00002 -0.00004; energy -139168.404919
Cl1 -0.00003 0.00004 0.00008
Cl2 0.00006 -0.00029 0.00016
Cl3 -0.07577 0.02733 0.00183
Cl4 0.00033 0.00016 -0.00020
Cl5 0.00194 -0.00424 0.00100
Cl6 0.00484 0.00192 0.00174
Cl7 0.00025 -0.00009 0.00024
Cl8 -0.00024 -0.00039 0.00038
Cl9 0.00387 -0.00155 0.00150
Cl10 -0.00114 -0.00393 -0.00031
Cl11 0.00081 -0.00063 0.00302
Cl12 0.00521 -0.00395 -0.00632
Cl13 0.00012 -0.00042 0.00021
Cl14 -0.00006 -0.00022 -0.00029
Cl15 0.00057 0.00041 0.00035
Cl16 0.00024 -0.00011 -0.00004
Cl17 -0.00026 0.00029 -0.00031
Cl18 0.00008 0.00128 0.00272
Cl19 0.00024 -0.00044 0.00032
Cl20 -0.00007 -0.00028 -0.00016
Cl21 -0.00163 0.00072 0.00070
Cl22 0.00004 0.00045 0.00054
Cl23 0.00134 0.00408 0.00312
Cl24 0.00028 0.00034 0.00038
Cl25 -0.00041 0.00049 0.00004
Cl26 0.00036 0.00015 -0.00030
Cl27 0.00048 -0.00014 -0.00042
Cl28 0.00002 0.00003 -0.00017
Cl29 0.00012 0.00059 0.00001
Cl30 -0.00019 -0.00017 -0.00054
Cl31 -0.00013 0.00008 -0.00044
Cl32 0.00009 0.00045 0.00022
Cl33 -0.00027 -0.00058 -0.00038
Cl34 0.00018 -0.00027 -0.00027
Cl35 -0.00011 -0.00024 -0.00045
Cl36 0.00384 -0.00172 -0.00411
Rb1 0.00074 0.00076 -0.00052
Rb2 0.00145 0.00090 -0.00121
Rb3 -0.00018 -0.00037 0.00018
Rb4 0.00020 -0.00037 0.00002
Tl1 0.00025 -0.00030 -0.00022
Tl2 0.00122 0.00115 0.00142
Tl3 0.00019 0.00054 0.00034
Tl4 -0.00048 -0.00019 0.00018
V1 0.00044 0.00030 -0.00008
V2 0.04688 -0.01694 0.00422
V3 -0.00025 -0.00034 -0.00025
V4 0.00989 -0.00604 -0.00539
V5 0.00012 0.00044 0.00027
V6 -0.00033 -0.00092 -0.00157
V7 -0.00054 0.00064 -0.00115
V8 -0.00025 0.00015 -0.00006
V9 0.00023 -0.00059 0.00033
V10 0.00029 0.00077 0.00165
V11 -0.00003 0.00005 0.00058
V12 -0.00189 -0.00027 -0.00090
K1 -0.00030 0.00055 -0.00029
K2 -0.00280 0.00018 -0.00105
K3 -0.00001 0.00009 -0.00029
K4 0.00017 0.00067 -0.00005

Cl3 moved by -0.01500 0.00002 0.00004; energy -139168.404931
Cl1 0.00039 -0.00015 0.00018
Cl2 -0.00022 0.00070 0.00037
Cl3 0.07273 -0.02627 -0.00274
Cl4 0.00026 0.00018 0.00007
Cl5 -0.00192 0.00400 -0.00080
Cl6 -0.00510 -0.00338 -0.00207
Cl7 0.00012 0.00021 0.00043
Cl8 -0.00006 -0.00014 0.00013
Cl9 -0.00430 0.00120 -0.00141
Cl10 0.00037 0.00421 0.00111
Cl11 -0.00098 -0.00021 -0.00383
Cl12 -0.00553 0.00374 0.00735
Cl13 -0.00016 -0.00032 -0.00012
Cl14 -0.00005 -0.00032 -0.00032
Cl15 -0.00053 0.00072 0.00056
Cl16 -0.00029 -0.00047 0.00009
Cl17 -0.00031 -0.00006 -0.00004
Cl18 0.00088 -0.00068 -0.00186
Cl19 0.00004 -0.00041 0.00001
Cl20 -0.00013 -0.00021 -0.00038
Cl21 0.00173 0.00025 0.00048
Cl22 -0.00009 0.00018 0.00020
Cl23 -0.00050 -0.00298 -0.00195
Cl24 0.00021 0.00019 0.00001
Cl25 -0.00032 0.00043 -0.00008
Cl26 0.00008 -0.00006 -0.00020
Cl27 -0.00048 -0.00056 -0.00070
Cl28 0.00020 0.00017 -0.00034
Cl29 0.00020 0.00073 0.00003
Cl30 -0.00009 -0.00006 -0.00048
Cl31 0.00036 0.00007 -0.00027
Cl32 0.00035 0.00035 0.00024
Cl33 0.00012 -0.00069 -0.00042
Cl34 -0.00080 -0.00025 -0.00079
Cl35 -0.00009 -0.00026 -0.00031
Cl36 -0.00462 0.00077 0.00367
Rb1 -0.00135 -0.00082 0.00047
Rb2 -0.00142 -0.00063 0.00110
Rb3 0.00004 -0.00043 0.00032
Rb4 -0.00028 -0.00039 -0.00020
Tl1 -0.00014 0.00039 -0.00036
Tl2 -0.00147 -0.00052 -0.00114
Tl3 0.00020 0.00045 0.00059
Tl4 0.00103 0.00042 0.00022
V1 -0.00067 -0.00108 -0.00048
V2 -0.04325 0.01570 -0.00374
V3 -0.00030 -0.00027 -0.00018
V4 -0.01061 0.00483 0.00332
V5 0.00055 0.00063 0.00044
V6 -0.00010 -0.00032 0.00009
V7 0.00030 -0.00011 0.00020
V8 -0.00007 0.00001 -0.00005
V9 0.00008 -0.00053 0.00032
V10 0.00039 0.00127 0.00013
V11 -0.00036 0.00015 0.00052
V12 0.00255 0.00124 0.00228
K1 0.00029 -0.00063 -0.00085
K2 0.00273 0.00026 0.00011
K3 -0.00003 0.00024 0.00055
K4 0.00041 -0.00047 0.00059

Cl3 moved by 0.00479 0.01422 -0.00001; energy -139168.405108
Cl1 0.00027 0.00098 0.00018
Cl2 -0.00038 0.00105 0.00026
Cl3 0.00170 -0.05290 -0.01879
Cl4 0.00014 0.00087 -0.00022
Cl5 -0.00248 0.00283 -0.00105
Cl6 0.00431 -0.00114 0.00101
Cl7 0.00016 0.00080 0.00004
Cl8 -0.00021 0.00009 0.00008
Cl9 -0.00022 -0.00210 -0.00028
Cl10 -0.00669 0.00810 -0.00014
Cl11 -0.00048 -0.00136 -0.00073
Cl12 -0.00098 -0.00276 -0.00030
Cl13 -0.00002 -0.00052 -0.00009
Cl14 0.00005 -0.00009 -0.00054
Cl15 0.00036 0.00054 0.00095
Cl16 0.00006 0.00000 -0.00022
Cl17 -0.00022 -0.00003 -0.00023
Cl18 0.00106 -0.00132 0.00194
Cl19 0.00006 -0.00010 0.00006
Cl20 -0.00010 -0.00024 -0.00035
Cl21 -0.00015 0.00191 0.00347
Cl22 0.00023 0.00065 0.00081
Cl23 0.00330 0.00425 0.00345
Cl24 0.00037 0.00028 0.00110
Cl25 -0.00036 0.00070 0.00011
Cl26 0.00027 0.00052 -0.00035
Cl27 0.00012 -0.00047 -0.00028
Cl28 0.00010 0.00009 -0.00016
Cl29 0.00096 0.00227 0.00030
Cl30 -0.00069 -0.00010 0.00034
Cl31 0.00001 0.00034 -0.00070
Cl32 0.00042 0.00101 -0.00006
Cl33 -0.00027 -0.00101 0.00014
Cl34 -0.00022 -0.00058 -0.00052
Cl35 -0.00022 -0.00022 0.00006
Cl36 -0.00089 -0.00129 -0.00008
Rb1 0.00138 0.00357 -0.00133
Rb2 0.00068 0.00196 -0.00097
Rb3 -0.00012 -0.00048 -0.00009
Rb4 0.00018 -0.00023 -0.00070
Tl1 -0.00007 -0.00142 -0.00003
Tl2 0.00052 0.00045 0.00029
Tl3 0.00026 0.00046 0.00055
Tl4 0.00017 -0.00061 0.00002
V1 0.00019 -0.00163 -0.00007
V2 -0.00071 0.01153 0.00038
V3 -0.00042 -0.00145 -0.00012
V4 -0.00146 0.02481 0.01438
V5 0.00020 0.00045 0.00059
V6 -0.00105 -0.00069 -0.00279
V7 0.00007 -0.00034 0.00019
V8 -0.00033 0.00011 -0.00098
V9 -0.00001 -0.00139 0.00043
V10 0.00044 0.00139 0.00042
V11 -0.00013 -0.00002 0.00069
V12 0.00029 0.00181 0.00036
K1 0.00036 -0.00049 -0.00093
K2 -0.00037 0.00124 -0.00021
K3 -0.00009 0.00012 -0.00017
K4 0.00064 -0.00023 0.00092

Cl3 moved by -0.00479 -0.01422 0.00001; energy -139168.405106
Cl1 0.00009 -0.00107 0.00009
Cl2 0.00022 -0.00065 0.00027
Cl3 -0.00144 0.05374 0.01980
Cl4 0.00043 -0.00053 0.00010
Cl5 0.00246 -0.00310 0.00124
Cl6 -0.00457 -0.00037 -0.00134
Cl7 0.00021 -0.00067 0.00062
Cl8 -0.00009 -0.00061 0.00044
Cl9 -0.00028 0.00179 0.00034
Cl10 0.00612 -0.00804 0.00092
Cl11 0.00031 0.00052 -0.00013
Cl12 0.00049 0.00265 0.00152
Cl13 -0.00003 -0.00022 0.00017
Cl14 -0.00016 -0.00045 -0.00007
Cl15 -0.00033 0.00059 -0.00003
Cl16 -0.00011 -0.00058 0.00027
Cl17 -0.00034 0.00026 -0.00013
Cl18 -0.00012 0.00194 -0.00104
Cl19 0.00023 -0.00075 0.00027
Cl20 -0.00009 -0.00026 -0.00019
Cl21 0.00026 -0.00095 -0.00233
Cl22 -0.00028 -0.00002 -0.00007
Cl23 -0.00250 -0.00316 -0.00230
Cl24 0.00011 0.00026 -0.00070
Cl25 -0.00037 0.00021 -0.00016
Cl26 0.00017 -0.00042 -0.00015
Cl27 -0.00012 -0.00025 -0.00085
Cl28 0.00012 0.00011 -0.00035
Cl29 -0.00063 -0.00092 -0.00025
Cl30 0.00039 -0.00013 -0.00135
Cl31 0.00022 -0.00019 -0.00001
Cl32 0.00002 -0.00021 0.00052
Cl33 0.00011 -0.00027 -0.00094
Cl34 -0.00040 0.00006 -0.00055
Cl35 0.00002 -0.00028 -0.00083
Cl36 0.00023 0.00027 -0.00051
Rb1 -0.00211 -0.00379 0.00142
Rb2 -0.00060 -0.00162 0.00076
Rb3 -0.00002 -0.00033 0.00058
Rb4 -0.00026 -0.00052 0.00052
Tl1 0.00019 0.00150 -0.00055
Tl2 -0.00072 0.00024 0.00007
Tl3 0.00013 0.00052 0.00039
Tl4 0.00038 0.00085 0.00038
V1 -0.00041 0.00085 -0.00048
V2 0.00074 -0.01109 -0.00050
V3 -0.00014 0.00083 -0.00030
V4 0.00108 -0.02730 -0.01786
V5 0.00047 0.00062 0.00012
V6 0.00063 -0.00056 0.00130
V7 -0.00031 0.00087 -0.00114
V8 0.00001 0.00005 0.00087
V9 0.00032 0.00027 0.00021
V10 0.00026 0.00065 0.00138
V11 -0.00026 0.00023 0.00042
V12 0.00037 -0.00081 0.00104
K1 -0.00037 0.00041 -0.00021
K2 0.00028 -0.00079 -0.00075
K3 0.00005 0.00022 0.00043
K4 -0.00006 0.00042 -0.00038

Cl3 moved by 0.00333 0.00548 0.01356; energy -139168.405001
Cl1 0.00023 0.00065 -0.00050
Cl2 -0.00025 0.00052 -0.00006
Cl3 -0.00493 -0.03610 -0.05462
Cl4 0.00001 0.00104 -0.00056
Cl5 -0.00022 -0.00052 -0.00087
Cl6 0.00324 -0.00017 -0.00016
Cl7 0.00017 0.00056 -0.00020
Cl8 -0.00012 -0.00023 0.00010
Cl9 0.00125 -0.00163 -0.00154
Cl10 -0.00331 0.00209 -0.00271
Cl11 0.00365 -0.00217 0.00224
Cl12 -0.00737 0.00120 0.00193
Cl13 0.00011 -0.00073 0.00013
Cl14 -0.00002 -0.00034 0.00000
Cl15 0.00035 0.00091 0.00138
Cl16 -0.00012 -0.00023 -0.00021
Cl17 -0.00032 -0.00018 0.00021
Cl18 0.00233 0.00128 0.00673
Cl19 0.00009 -0.00018 0.00026
Cl20 -0.00013 -0.00038 0.00011
Cl21 -0.00002 0.00386 0.00321
Cl22 0.00037 0.00084 0.00094
Cl23 0.00366 0.00405 0.00181
Cl24 0.00048 0.00058 0.00167
Cl25 -0.00031 0.00066 0.00032
Cl26 0.00018 0.00013 -0.00018
Cl27 0.00015 -0.00013 0.00004
Cl28 0.00004 -0.00008 0.00038
Cl29 0.00131 0.00286 0.00043
Cl30 -0.00078 0.00009 0.00081
Cl31 0.00013 -0.00010 -0.00009
Cl32 0.00036 0.00072 -0.00021
Cl33 -0.00032 -0.00086 0.00059
Cl34 -0.00001 -0.00059 -0.00004
Cl35 -0.00022 -0.00015 0.00048
Cl36 -0.00338 0.00003 0.00145
Rb1 -0.00063 0.00011 0.00168
Rb2 0.00005 0.00057 0.00178
Rb3 -0.00019 -0.00047 -0.00060
Rb4 0.00038 -0.00046 -0.00140
Tl1 -0.00007 -0.00128 0.00038
Tl2 0.00072 0.00002 0.00187
Tl3 0.00023 0.00078 -0.00019
Tl4 0.00003 -0.00077 0.00050
V1 0.00034 -0.00085 0.00047
V2 0.00887 0.00170 0.01035
V3 -0.00032 -0.00118 0.00041
V4 -0.00304 0.02383 0.02642
V5 0.00020 0.00069 0.00014
V6 -0.00176 -0.00195 -0.00285
V7 -0.00003 0.00018 -0.00007
V8 -0.00051 -0.00026 -0.00176
V9 -0.00014 -0.00122 -0.00001
V10 0.00037 0.00120 -0.00029
V11 -0.00020 0.00025 -0.00016
V12 -0.00029 0.00105 0.00066
K1 0.00035 -0.00075 -0.00053
K2 -0.00097 0.00113 0.00024
K3 -0.00009 0.00010 -0.00094
K4 0.00045 0.00030 0.00067

Cl3 moved by -0.00333 -0.00548 -0.01356; energy -139168.404991
Cl1 0.00013 -0.00076 0.00075
Cl2 0.00009 -0.00012 0.00059
Cl3 0.00472 0.03792 0.05644
Cl4 0.00056 -0.00068 0.00043
Cl5 0.00027 0.00018 0.00109
Cl6 -0.00356 -0.00134 -0.00022
Cl7 0.00020 -0.00043 0.00086
Cl8 -0.00018 -0.00030 0.00042
Cl9 -0.00175 0.00131 0.00158
Cl10 0.00256 -0.00175 0.00354
Cl11 -0.00370 0.00128 -0.00301
Cl12 0.00698 -0.00133 -0.00074
Cl13 -0.00015 -0.00001 -0.00003
Cl14 -0.00009 -0.00020 -0.00061
Cl15 -0.00032 0.00022 -0.00045
Cl16 0.00006 -0.00035 0.00026
Cl17 -0.00025 0.00041 -0.00056
Cl18 -0.00142 -0.00070 -0.00602
Cl19 0.00020 -0.00067 0.00007
Cl20 -0.00006 -0.00012 -0.00065
Cl21 0.00013 -0.00295 -0.00207
Cl22 -0.00042 -0.00021 -0.00020
Cl23 -0.00285 -0.00292 -0.00059
Cl24 0.00000 -0.00005 -0.00126
Cl25 -0.00042 0.00026 -0.00037
Cl26 0.00027 -0.00003 -0.00033
Cl27 -0.00014 -0.00058 -0.00117
Cl28 0.00019 0.00028 -0.00090
Cl29 -0.00096 -0.00148 -0.00038
Cl30 0.00048 -0.00032 -0.00182
Cl31 0.00010 0.00025 -0.00062
Cl32 0.00008 0.00008 0.00067
Cl33 0.00016 -0.00042 -0.00139
Cl34 -0.00061 0.00008 -0.00103
Cl35 0.00002 -0.00036 -0.00124
Cl36 0.00264 -0.00103 -0.00201
Rb1 0.00005 -0.00011 -0.00177
Rb2 0.00002 -0.00028 -0.00190
Rb3 0.00005 -0.00034 0.00109
Rb4 -0.00046 -0.00029 0.00122
Tl1 0.00019 0.00137 -0.00096
Tl2 -0.00089 0.00078 -0.00134
Tl3 0.00017 0.00020 0.00112
Tl4 0.00052 0.00101 -0.00009
V1 -0.00056 0.00008 -0.00102
V2 -0.00865 -0.00140 -0.01046
V3 -0.00024 0.00056 -0.00082
V4 0.00281 -0.02754 -0.03074
V5 0.00047 0.00038 0.00056
V6 0.00136 0.00071 0.00134
V7 -0.00021 0.00036 -0.00089
V8 0.00020 0.00043 0.00164
V9 0.00044 0.00008 0.00066
V10 0.00033 0.00085 0.00209
V11 -0.00019 -0.00005 0.00126
V12 0.00094 -0.00005 0.00076
K1 -0.00036 0.00067 -0.00062
K2 0.00087 -0.00068 -0.00121
K3 0.00005 0.00024 0.00119
K4 0.00013 -0.00011 -0.00013

Cl4 moved by 0.01500 -0.00002 -0.00004; energy -139168.404937
Cl1 0.00628 -0.00262 -0.00814
Cl2 0.00103 -0.00043 0.00421
Cl3 0.00016 -0.00032 -0.00032
Cl4 -0.07348 -0.01741 0.02130
Cl5 -0.00030 0.00050 0.00194
Cl6 0.00111 0.00116 0.00020
Cl7 -0.00061 0.00283 -0.00380
Cl8 -0.00174 -0.00038 0.00055
Cl9 -0.00035 0.00012 0.00008
Cl10 -0.00018 0.00017 0.00042
Cl11 0.00035 -0.00082 -0.00051
Cl12 -0.00013 0.00001 0.00062
Cl13 -0.00002 -0.00030 0.00025
Cl14 -0.00002 -0.00037 -0.00034
Cl15 -0.00006 0.00058 0.00038
Cl16 0.00047 -0.00032 0.00007
Cl17 -0.00030 0.00008 -0.00029
Cl18 0.00046 0.00034 0.00041
Cl19 0.00026 -0.00048 0.00034
Cl20 -0.00029 -0.00031 -0.00022
Cl21 0.00016 0.00052 0.00052
Cl22 -0.00012 0.00035 0.00023
Cl23 0.00054 0.00073 0.00048
Cl24 0.00016 0.00019 0.00031
Cl25 0.00463 -0.00175 -0.00437
Cl26 0.00155 0.00282 0.00198
Cl27 0.00027 0.00008 -0.00107
Cl28 0.00063 0.00006 -0.00008
Cl29 0.00619 -0.00052 0.00208
Cl30 -0.00066 0.00084 -0.00184
Cl31 0.00055 0.00011 -0.00011
Cl32 0.00444 0.00165 0.00012
Cl33 -0.00034 -0.00067 -0.00016
Cl34 -0.00033 0.00008 -0.00057
Cl35 -0.00013 -0.00014 -0.00050
Cl36 -0.00051 -0.00002 -0.00045
Rb1 -0.00039 -0.00053 0.00004
Rb2 0.00019 0.00038 0.00022
Rb3 0.00052 -0.00026 -0.00013
Rb4 -0.00030 -0.00043 0.00004
Tl1 -0.00101 -0.00010 0.00049
Tl2 0.00153 0.00056 0.00018
Tl3 0.00021 0.00038 0.00023
Tl4 -0.00011 -0.00013 0.00120
V1 0.01043 0.00060 -0.00631
V2 -0.00016 -0.00032 0.00002
V3 0.04024 0.01322 -0.00845
V4 -0.00050 -0.00068 -0.00107
V5 0.00030 0.00056 0.00029
V6 -0.00020 -0.00068 -0.00067
V7 -0.00007 -0.00002 -0.00125
V8 0.00026 -0.00022 0.00017
V9 -0.00226 -0.00080 -0.00119
V10 0.00039 0.00049 0.00116
V11 -0.00025 0.00098 0.00100
V12 0.00013 -0.00014 0.00090
K1 0.00035 0.00002 -0.00039
K2 -0.00007 -0.00004 -0.00061
K3 -0.00012 0.00017 0.00009
K4 0.00122 0.00061 0.00032

Cl4 moved by -0.01500 0.00002 0.00004; energy -139168.404943
Cl1 -0.00583 0.00249 0.00825
Cl2 -0.00119 0.00084 -0.00375
Cl3 0.00009 0.00001 0.00018
Cl4 0.07113 0.01649 -0.02100
Cl5 0.00036 -0.00080 -0.00171
Cl6 -0.00149 -0.00270 -0.00058
Cl7 0.00090 -0.00276 0.00451
Cl8 0.00144 -0.00014 -0.00001
Cl9 -0.00013 -0.00044 -0.00002
Cl10 -0.00052 0.00006 0.00038
Cl11 -0.00050 -0.00002 -0.00030
Cl12 -0.00029 -0.00016 0.00053
Cl13 -0.00002 -0.00044 -0.00015
Cl14 -0.00009 -0.00016 -0.00027
Cl15 0.00010 0.00054 0.00054
Cl16 -0.00051 -0.00026 -0.00003
Cl17 -0.00026 0.00015 -0.00007
Cl18 0.00047 0.00026 0.00044
Cl19 0.00003 -0.00037 -0.00001
Cl20 0.00010 -0.00019 -0.00033
Cl21 -0.00007 0.00044 0.00065
Cl22 0.00007 0.00027 0.00050
Cl23 0.00030 0.00043 0.00074
Cl24 0.00033 0.00034 0.00008
Cl25 -0.00547 0.00273 0.00447
Cl26 -0.00115 -0.00272 -0.00248
Cl27 -0.00027 -0.00080 -0.00004
Cl28 -0.00042 0.00015 -0.00043
Cl29 -0.00580 0.00185 -0.00199
Cl30 0.00039 -0.00106 0.00081
Cl31 -0.00033 0.00005 -0.00059
Cl32 -0.00396 -0.00081 0.00032
Cl33 0.00019 -0.00060 -0.00064
Cl34 -0.00028 -0.00060 -0.00049
Cl35 -0.00007 -0.00037 -0.00026
Cl36 -0.00017 -0.00099 -0.00011
Rb1 -0.00018 0.00053 -0.00013
Rb2 -0.00013 -0.00014 -0.00032
Rb3 -0.00067 -0.00054 0.00064
Rb4 0.00022 -0.00032 -0.00023
Tl1 0.00114 0.00018 -0.00106
Tl2 -0.00171 -0.00001 0.00012
Tl3 0.00019 0.00060 0.00071
Tl4 0.00044 0.00031 -0.00084
V1 -0.01077 -0.00141 0.00594
V2 0.00040 0.00061 -0.00013
V3 -0.03756 -0.01245 0.00742
V4 -0.00010 -0.00069 -0.00116
V5 0.00037 0.00051 0.00043
V6 -0.00022 -0.00056 -0.00082
V7 -0.00018 0.00056 0.00029
V8 -0.00058 0.00039 -0.00027
V9 0.00259 -0.00034 0.00182
V10 0.00029 0.00155 0.00063
V11 -0.00014 -0.00079 0.00010
V12 0.00051 0.00114 0.00049
K1 -0.00037 -0.00009 -0.00076
K2 -0.00003 0.00048 -0.00035
K3 0.00008 0.00017 0.00016
K4 -0.00066 -0.00038 0.00022

Cl4 moved by 0.00479 0.01422 -0.00001; energy -139168.405140
Cl1 -0.00130 -0.00257 0.00027
Cl2 -0.00029 -0.00074 -0.00008
Cl3 0.00013 0.00049 0.00047
Cl4 -0.03961 -0.03521 0.01382
Cl5 0.00052 0.00050 0.00421
Cl6 0.00001 0.00075 0.00044
Cl7 0.00420 0.00540 -0.00909
Cl8 -0.00074 -0.00176 0.00034
Cl9 -0.00042 0.00060 0.00016
Cl10 -0.00044 0.00073 0.00016
Cl11 -0.00061 0.00094 -0.00038
Cl12 -0.00017 0.00014 0.00071
Cl13 0.00004 -0.00040 0.00037
Cl14 -0.00004 -0.00023 -0.00019
Cl15 -0.00006 0.00053 0.00024
Cl16 0.00011 -0.00051 0.00036
Cl17 -0.00026 0.00003 -0.00004
Cl18 0.00048 0.00040 0.00045
Cl19 0.00026 -0.00050 0.00019
Cl20 -0.00021 -0.00018 0.00020
Cl21 0.00005 0.00060 0.00047
Cl22 -0.00016 0.00047 -0.00002
Cl23 0.00075 0.00095 0.00034
Cl24 0.00014 0.00014 -0.00003
Cl25 -0.00036 -0.00072 -0.00011
Cl26 0.00443 0.00337 0.00215
Cl27 0.00001 -0.00008 -0.00096
Cl28 0.00028 0.00007 0.00013
Cl29 0.00140 -0.00169 0.00083
Cl30 0.00008 0.00175 -0.00395
Cl31 0.00038 0.00033 -0.00007
Cl32 0.00372 -0.00028 0.00008
Cl33 0.00010 -0.00015 -0.00095
Cl34 -0.00034 0.00041 -0.00069
Cl35 -0.00002 -0.00003 -0.00075
Cl36 0.00006 0.00003 -0.00044
Rb1 -0.00055 -0.00104 0.00004
Rb2 0.00017 0.00023 -0.00032
Rb3 0.00017 0.00028 -0.00033
Rb4 -0.00021 -0.00011 0.00003
Tl1 -0.00062 0.00045 0.00047
Tl2 0.00073 0.00032 0.00009
Tl3 0.00018 0.00000 0.00031
Tl4 0.00046 0.00137 0.00097
V1 0.00387 0.00906 -0.00335
V2 0.00020 -0.00104 -0.00045
V3 0.02380 0.01679 -0.00576
V4 -0.00044 -0.00124 -0.00115
V5 0.00027 0.00060 -0.00013
V6 -0.00019 -0.00075 -0.00034
V7 -0.00031 0.00119 -0.00100
V8 0.00031 -0.00020 0.00067
V9 -0.00144 0.00015 -0.00067
V10 0.00006 0.00029 0.00139
V11 -0.00018 0.00032 0.00030
V12 0.00039 -0.00047 0.00084
K1 0.00040 -0.00029 0.00011
K2 -0.00012 -0.00016 -0.00074
K3 0.00003 -0.00013 0.00037
K4 0.00093 0.00082 0.00008

Cl4 moved by -0.00479 -0.01422 0.00001; energy -139168.405137
Cl1 0.00156 0.00250 0.00005
Cl2 0.00017 0.00113 0.00063
Cl3 0.00012 -0.00081 -0.00061
Cl4 0.03871 0.03499 -0.01381
Cl5 -0.00049 -0.00082 -0.00408
Cl6 -0.00036 -0.00226 -0.00082
Cl7 -0.00373 -0.00518 0.00956
Cl8 0.00044 0.00124 0.00020
Cl9 -0.00005 -0.00093 -0.00010
Cl10 -0.00027 -0.00051 0.00064
Cl11 0.00047 -0.00179 -0.00043
Cl12 -0.00025 -0.00028 0.00043
Cl13 -0.00008 -0.00034 -0.00028
Cl14 -0.00007 -0.00030 -0.00042
Cl15 0.00009 0.00060 0.00068
Cl16 -0.00016 -0.00007 -0.00031
Cl17 -0.00031 0.00021 -0.00032
Cl18 0.00045 0.00021 0.00040
Cl19 0.00003 -0.00035 0.00014
Cl20 0.00002 -0.00032 -0.00074
Cl21 0.00004 0.00036 0.00070
Cl22 0.00012 0.00015 0.00076
Cl23 0.00009 0.00021 0.00087
Cl24 0.00035 0.00039 0.00042
Cl25 -0.00033 0.00162 0.00003
Cl26 -0.00390 -0.00321 -0.00261
Cl27 0.00000 -0.00063 -0.00016
Cl28 -0.00006 0.00013 -0.00065
Cl29 -0.00114 0.00302 -0.00080
Cl30 -0.00037 -0.00202 0.00300
Cl31 -0.00016 -0.00018 -0.00064
Cl32 -0.00326 0.00107 0.00037
Cl33 -0.00025 -0.00113 0.00016
Cl34 -0.00028 -0.00093 -0.00037
Cl35 -0.00018 -0.00048 -0.00001
Cl36 -0.00076 -0.00104 -0.00011
Rb1 -0.00003 0.00104 -0.00014
Rb2 -0.00012 0.00000 0.00023
Rb3 -0.00031 -0.00109 0.00084
Rb4 0.00013 -0.00064 -0.00021
Tl1 0.00074 -0.00035 -0.00105
Tl2 -0.00090 0.00024 0.00022
Tl3 0.00021 0.00099 0.00062
Tl4 0.00001 -0.00117 -0.00058
V1 -0.00416 -0.00990 0.00302
V2 0.00003 0.00132 0.00036
V3 -0.02282 -0.01695 0.00508
V4 -0.00017 -0.00013 -0.00108
V5 0.00040 0.00047 0.00084
V6 -0.00022 -0.00050 -0.00115
V7 0.00007 -0.00067 0.00004
V8 -0.00064 0.00036 -0.00078
V9 0.00175 -0.00125 0.00132
V10 0.00063 0.00175 0.00040
V11 -0.00020 -0.00011 0.00080
V12 0.00025 0.00146 0.00055
K1 -0.00041 0.00022 -0.00125
K2 0.00003 0.00060 -0.00022
K3 -0.00007 0.00047 -0.00012
K4 -0.00041 -0.00043 0.00048

Cl4 moved by 0.00333 0.00548 0.01356; energy -139168.404999
Cl1 -0.00618 -0.00003 0.00183
Cl2 0.00316 -0.00106 0.00284
Cl3 0.00001 -0.00003 -0.00030
Cl4 -0.00315 -0.00837 -0.06670
Cl5 0.00191 0.00303 0.00410
Cl6 0.00006 -0.00003 -0.00034
Cl7 -0.00221 -0.00278 -0.00080
Cl8 -0.00025 -0.00070 0.00446
Cl9 -0.00028 0.00000 -0.00022
Cl10 -0.00037 0.00019 0.00010
Cl11 -0.00006 -0.00014 -0.00064
Cl12 -0.00020 0.00001 0.00063
Cl13 0.00015 0.00009 0.00100
Cl14 -0.00009 0.00001 0.00025
Cl15 0.00008 0.00050 0.00083
Cl16 0.00029 -0.00012 0.00064
Cl17 -0.00019 0.00032 0.00035
Cl18 0.00048 0.00040 0.00066
Cl19 0.00047 -0.00050 0.00090
Cl20 -0.00013 0.00005 0.00050
Cl21 0.00010 0.00029 0.00077
Cl22 0.00007 -0.00006 0.00083
Cl23 0.00037 0.00044 0.00066
Cl24 0.00031 0.00006 0.00051
Cl25 -0.00420 0.00134 0.00197
Cl26 0.00449 0.00352 0.00062
Cl27 0.00000 -0.00035 -0.00097
Cl28 0.00008 0.00040 0.00043
Cl29 0.00431 -0.00020 0.00021
Cl30 -0.00093 -0.00325 0.00211
Cl31 0.00026 0.00053 -0.00013
Cl32 0.00201 0.00030 -0.00197
Cl33 0.00002 -0.00075 -0.00042
Cl34 -0.00031 -0.00008 -0.00053
Cl35 -0.00024 -0.00056 0.00002
Cl36 -0.00036 -0.00035 -0.00074
Rb1 -0.00038 -0.00048 0.00047
Rb2 0.00039 -0.00050 -0.00067
Rb3 -0.00047 -0.00053 -0.00218
Rb4 0.00008 -0.00011 -0.00060
Tl1 -0.00021 0.00075 -0.00040
Tl2 -0.00038 0.00178 0.00171
Tl3 0.00023 0.00023 -0.00083
Tl4 0.00153 0.00124 0.00257
V1 -0.00326 0.00157 0.04263
V2 0.00016 -0.00022 0.00015
V3 0.00493 0.00438 0.00770
V4 -0.00027 -0.00073 -0.00114
V5 0.00000 0.00019 -0.00080
V6 -0.00038 -0.00046 -0.00116
V7 -0.00143 -0.00002 -0.00230
V8 -0.00063 0.00067 -0.00086
V9 -0.00058 -0.00093 0.00044
V10 0.00060 0.00160 0.00137
V11 -0.00031 -0.00059 -0.00050
V12 0.00034 0.00020 0.00125
K1 0.00003 0.00063 -0.00088
K2 -0.00032 -0.00039 -0.00072
K3 -0.00005 0.00013 -0.00011
K4 0.00089 -0.00053 0.00142

Cl4 moved by -0.00333 -0.00548 -0.01356; energy -139168.404982
Cl1 0.00655 -0.00006 -0.00155
Cl2 -0.00334 0.00148 -0.00234
Cl3 0.00024 -0.00028 0.00017
Cl4 0.00345 0.00855 0.06988
Cl5 -0.00190 -0.00341 -0.00399
Cl6 -0.00042 -0.00147 -0.00002
Cl7 0.00254 0.00285 0.00156
Cl8 -0.00005 0.00019 -0.00400
Cl9 -0.00020 -0.00031 0.00028
Cl10 -0.00033 0.00004 0.00071
Cl11 -0.00009 -0.00069 -0.00018
Cl12 -0.00021 -0.00015 0.00053
Cl13 -0.00019 -0.00082 -0.00091
Cl14 -0.00002 -0.00054 -0.00086
Cl15 -0.00004 0.00062 0.00009
Cl16 -0.00035 -0.00046 -0.00058
Cl17 -0.00038 -0.00009 -0.00070
Cl18 0.00046 0.00020 0.00019
Cl19 -0.00018 -0.00035 -0.00057
Cl20 -0.00007 -0.00055 -0.00104
Cl21 -0.00001 0.00067 0.00040
Cl22 -0.00012 0.00069 -0.00009
Cl23 0.00047 0.00072 0.00055
Cl24 0.00018 0.00047 -0.00012
Cl25 0.00340 -0.00042 -0.00202
Cl26 -0.00394 -0.00335 -0.00112
Cl27 0.00000 -0.00036 -0.00016
Cl28 0.00014 -0.00020 -0.00095
Cl29 -0.00395 0.00152 -0.00018
Cl30 0.00062 0.00297 -0.00312
Cl31 -0.00003 -0.00038 -0.00058
Cl32 -0.00159 0.00049 0.00241
Cl33 -0.00017 -0.00052 -0.00039
Cl34 -0.00032 -0.00043 -0.00054
Cl35 0.00004 0.00006 -0.00079
Cl36 -0.00033 -0.00065 0.00018
Rb1 -0.00019 0.00048 -0.00057
Rb2 -0.00035 0.00074 0.00058
Rb3 0.00032 -0.00028 0.00267
Rb4 -0.00016 -0.00064 0.00042
Tl1 0.00034 -0.00066 -0.00018
Tl2 0.00016 -0.00115 -0.00140
Tl3 0.00016 0.00076 0.00177
Tl4 -0.00104 -0.00102 -0.00214
V1 0.00344 -0.00214 -0.04649
V2 0.00007 0.00049 -0.00026
V3 -0.00554 -0.00502 -0.00810
V4 -0.00033 -0.00064 -0.00110
V5 0.00067 0.00088 0.00150
V6 -0.00004 -0.00078 -0.00034
V7 0.00121 0.00055 0.00134
V8 0.00031 -0.00051 0.00076
V9 0.00089 -0.00019 0.00023
V10 0.00009 0.00044 0.00043
V11 -0.00007 0.00079 0.00161
V12 0.00031 0.00079 0.00014
K1 -0.00005 -0.00071 -0.00027
K2 0.00022 0.00083 -0.00024
K3 0.00002 0.00021 0.00036
K4 -0.00031 0.00075 -0.00087

Cl5 moved by 0.01500 -0.00002 -0.00004; energy -139168.405163
Cl1 0.00534 0.00311 0.00183
Cl2 -0.00088 -0.00522 0.00010
Cl3 0.00206 -0.00345 0.00051
Cl4 -0.00005 0.00079 0.00184
Cl5 -0.04267 -0.00592 -0.01746
Cl6 0.00038 -0.00041 -0.00033
Cl7 0.00021 0.00249 0.00093
Cl8 -0.00084 0.00418 -0.00460
Cl9 -0.00016 0.00012 0.00002
Cl10 -0.00025 -0.00019 0.00037
Cl11 0.00011 -0.00045 -0.00034
Cl12 0.00013 -0.00007 0.00052
Cl13 -0.00057 0.00009 0.00170
Cl14 0.00040 -0.00032 -0.00025
Cl15 -0.00003 0.00075 0.00056
Cl16 0.00553 -0.00184 0.00363
Cl17 0.00005 0.00029 -0.00018
Cl18 0.00023 0.00021 0.00033
Cl19 -0.00002 -0.00173 0.00208
Cl20 -0.00006 -0.00022 0.00005
Cl21 0.00011 0.00040 0.00046
Cl22 0.00010 0.00046 0.00026
Cl23 0.00038 0.00064 0.00052
Cl24 0.00026 0.00028 0.00017
Cl25 -0.00043 -0.00010 -0.00050
Cl26 0.00038 0.00021 0.00009
Cl27 0.00008 0.00005 -0.00084
Cl28 0.00014 0.00010 -0.00024
Cl29 0.00105 0.00051 0.00009
Cl30 -0.00027 -0.00015 -0.00042
Cl31 0.00021 0.00002 -0.00026
Cl32 0.00088 0.00019 0.00039
Cl33 -0.00019 -0.00071 -0.00032
Cl34 -0.00038 -0.00016 -0.00053
Cl35 -0.00021 -0.00028 -0.00046
Cl36 -0.00090 -0.00007 -0.00127
Rb1 -0.00025 -0.00003 -0.00016
Rb2 0.00116 0.00021 -0.00044
Rb3 -0.00005 -0.00054 -0.00004
Rb4 -0.00009 -0.00038 0.00002
Tl1 -0.00102 0.00029 0.00024
Tl2 -0.00063 0.00097 -0.00111
Tl3 0.00055 0.00067 0.00074
Tl4 0.00082 0.00058 0.00085
V1 0.01365 0.01303 0.00100
V2 -0.00059 -0.00009 -0.00014
V3 -0.00105 -0.00098 -0.00164
V4 -0.00035 -0.00033 -0.00065
V5 -0.00009 0.00026 -0.00097
V6 -0.00013 -0.00067 -0.00070
V7 0.01554 -0.00921 0.01176
V8 -0.00008 -0.00003 -0.00006
V9 -0.00023 -0.00037 0.00027
V10 0.00048 0.00101 0.00104
V11 -0.00042 0.00025 0.00062
V12 0.00030 0.00010 0.00079
K1 0.00034 -0.00027 -0.00043
K2 0.00170 0.00174 0.00051
K3 -0.00020 0.00026 -0.00001
K4 0.00053 -0.00006 0.00007

Cl5 moved by -0.01500 0.00002 0.00004; energy -139168.405163
Cl1 -0.00486 -0.00311 -0.00153
Cl2 0.00075 0.00561 0.00041
Cl3 -0.00180 0.00307 -0.00064
Cl4 0.00061 -0.00047 -0.00199
Cl5 0.04259 0.00477 0.01817
Cl6 -0.00074 -0.00108 -0.00003
Cl7 0.00013 -0.00236 -0.00027
Cl8 0.00050 -0.00470 0.00512
Cl9 -0.00032 -0.00044 0.00005
Cl10 -0.00046 0.00042 0.00043
Cl11 -0.00026 -0.00039 -0.00047
Cl12 -0.00055 -0.00007 0.00063
Cl13 0.00055 -0.00083 -0.00157
Cl14 -0.00051 -0.00021 -0.00036
Cl15 0.00006 0.00037 0.00036
Cl16 -0.00572 0.00132 -0.00370
Cl17 -0.00061 -0.00006 -0.00018
Cl18 0.00070 0.00039 0.00052
Cl19 0.00033 0.00088 -0.00176
Cl20 -0.00013 -0.00027 -0.00059
Cl21 -0.00001 0.00056 0.00070
Cl22 -0.00015 0.00016 0.00048
Cl23 0.00046 0.00052 0.00069
Cl24 0.00022 0.00025 0.00022
Cl25 -0.00029 0.00103 0.00046
Cl26 0.00007 -0.00012 -0.00059
Cl27 -0.00008 -0.00076 -0.00028
Cl28 0.00008 0.00010 -0.00028
Cl29 -0.00074 0.00082 -0.00005
Cl30 -0.00001 -0.00008 -0.00060
Cl31 0.00002 0.00013 -0.00045
Cl32 -0.00045 0.00061 0.00006
Cl33 0.00003 -0.00056 -0.00048
Cl34 -0.00024 -0.00035 -0.00054
Cl35 0.00001 -0.00023 -0.00031
Cl36 0.00021 -0.00091 0.00069
Rb1 -0.00033 0.00002 0.00006
Rb2 -0.00095 0.00000 0.00024
Rb3 -0.00009 -0.00027 0.00053
Rb4 0.00001 -0.00037 -0.00020
Tl1 0.00113 -0.00021 -0.00081
Tl2 0.00041 -0.00033 0.00140
Tl3 -0.00015 0.00031 0.00019
Tl4 -0.00034 -0.00033 -0.00038
V1 -0.01372 -0.01327 -0.00146
V2 0.00082 0.00036 0.00003
V3 0.00051 0.00036 0.00121
V4 -0.00025 -0.00105 -0.00158
V5 0.00073 0.00080 0.00168
V6 -0.00028 -0.00057 -0.00079
V7 -0.01588 0.01006 -0.01312
V8 -0.00024 0.00020 -0.00005
V9 0.00054 -0.00075 0.00038
V10 0.00021 0.00103 0.00075
V11 0.00004 -0.00005 0.00049
V12 0.00034 0.00089 0.00059
K1 -0.00035 0.00021 -0.00070
K2 -0.00184 -0.00141 -0.00151
K3 0.00017 0.00008 0.00026
K4 0.00005 0.00026 0.00047

Cl5 moved by 0.00479 0.01422 -0.00001; energy -139168.404775
Cl1 0.00396 -0.00034 0.00130
Cl2 -0.00504 0.00815 -0.00111
Cl3 -0.00312 0.00306 -0.00101
Cl4 0.00080 0.00081 0.00359
Cl5 -0.01938 -0.09351 0.01444
Cl6 0.00030 -0.00100 -0.00062
Cl7 0.00248 0.00333 0.00174
Cl8 0.00188 0.00511 -0.00707
Cl9 -0.00023 0.00049 -0.00018
Cl10 -0.00055 0.00125 0.00031
Cl11 0.00001 -0.00026 -0.00074
Cl12 0.00004 0.00032 0.00071
Cl13 0.00069 -0.00239 0.00238
Cl14 0.00017 -0.00056 -0.00033
Cl15 0.00002 0.00109 0.00084
Cl16 0.00140 -0.00263 0.00165
Cl17 -0.00021 -0.00007 0.00006
Cl18 0.00028 0.00106 0.00089
Cl19 -0.00110 -0.00146 -0.00114
Cl20 -0.00005 -0.00032 -0.00013
Cl21 -0.00009 0.00109 0.00060
Cl22 0.00009 0.00102 -0.00005
Cl23 0.00051 0.00140 0.00060
Cl24 0.00028 0.00039 0.00025
Cl25 -0.00045 0.00031 0.00005
Cl26 0.00043 0.00037 0.00024
Cl27 0.00014 -0.00055 -0.00078
Cl28 0.00010 0.00000 0.00003
Cl29 0.00044 0.00021 0.00040
Cl30 -0.00023 -0.00040 -0.00054
Cl31 0.00021 0.00021 -0.00034
Cl32 0.00061 0.00042 0.00065
Cl33 -0.00022 -0.00055 -0.00066
Cl34 -0.00034 0.00022 -0.00107
Cl35 -0.00010 -0.00013 -0.00082
Cl36 0.00041 0.00127 -0.00500
Rb1 -0.00034 -0.00092 0.00019
Rb2 0.00109 0.00157 -0.00060
Rb3 -0.00009 -0.00038 -0.00032
Rb4 0.00000 -0.00040 -0.00028
Tl1 0.00013 -0.00033 0.00047
Tl2 0.00048 0.00179 0.00072
Tl3 0.00037 0.00069 0.00147
Tl4 -0.00017 0.00303 0.00113
V1 0.01839 0.04613 0.00276
V2 0.00083 -0.00064 0.00018
V3 -0.00167 -0.00053 -0.00183
V4 -0.00016 -0.00211 -0.00147
V5 0.00021 0.00143 0.00006
V6 -0.00030 -0.00163 -0.00096
V7 -0.00442 0.02393 -0.01521
V8 -0.00011 -0.00029 0.00011
V9 -0.00010 -0.00056 -0.00018
V10 0.00033 0.00124 0.00227
V11 -0.00028 0.00028 0.00038
V12 -0.00032 0.00001 0.00130
K1 0.00011 -0.00139 -0.00004
K2 0.00134 0.00233 0.00037
K3 0.00000 0.00002 0.00046
K4 0.00052 -0.00067 -0.00012

Cl5 moved by -0.00479 -0.01422 0.00001; energy -139168.404798
Cl1 -0.00360 0.00021 -0.00104
Cl2 0.00479 -0.00762 0.00161
Cl3 0.00345 -0.00342 0.00089
Cl4 -0.00023 -0.00050 -0.00371
Cl5 0.01816 0.08959 -0.01426
Cl6 -0.00066 -0.00049 0.00027
Cl7 -0.00208 -0.00316 -0.00105
Cl8 -0.00215 -0.00555 0.00747
Cl9 -0.00025 -0.00080 0.00026
Cl10 -0.00016 -0.00103 0.00049
Cl11 -0.00016 -0.00058 -0.00007
Cl12 -0.00046 -0.00046 0.00044
Cl13 -0.00072 0.00168 -0.00226
Cl14 -0.00027 0.00002 -0.00028
Cl15 0.00001 0.00003 0.00007
Cl16 -0.00142 0.00207 -0.00159
Cl17 -0.00035 0.00031 -0.00042
Cl18 0.00066 -0.00046 -0.00004
Cl19 0.00139 0.00059 0.00148
Cl20 -0.00015 -0.00017 -0.00041
Cl21 0.00018 -0.00014 0.00056
Cl22 -0.00014 -0.00040 0.00079
Cl23 0.00034 -0.00025 0.00061
Cl24 0.00020 0.00014 0.00014
Cl25 -0.00028 0.00060 -0.00011
Cl26 0.00002 -0.00028 -0.00074
Cl27 -0.00013 -0.00015 -0.00034
Cl28 0.00013 0.00021 -0.00054
Cl29 -0.00011 0.00111 -0.00036
Cl30 -0.00005 0.00017 -0.00048
Cl31 0.00001 -0.00006 -0.00037
Cl32 -0.00017 0.00036 -0.00020
Cl33 0.00007 -0.00072 -0.00014
Cl34 -0.00028 -0.00074 0.00001
Cl35 -0.00010 -0.00038 0.00005
Cl36 -0.00111 -0.00229 0.00454
Rb1 -0.00024 0.00093 -0.00030
Rb2 -0.00105 -0.00135 0.00051
Rb3 -0.00005 -0.00043 0.00082
Rb4 -0.00008 -0.00036 0.00011
Tl1 -0.00002 0.00044 -0.00105
Tl2 -0.00070 -0.00117 -0.00042
Tl3 0.00002 0.00030 -0.00054
Tl4 0.00071 -0.00282 -0.00072
V1 -0.01689 -0.04325 -0.00274
V2 -0.00060 0.00092 -0.00030
V3 0.00111 -0.00007 0.00139
V4 -0.00045 0.00075 -0.00076
V5 0.00045 -0.00037 0.00064
V6 -0.00012 0.00039 -0.00052
V7 0.00387 -0.02324 0.01381
V8 -0.00021 0.00046 -0.00021
V9 0.00041 -0.00055 0.00083
V10 0.00036 0.00080 -0.00049
V11 -0.00011 -0.00008 0.00073
V12 0.00098 0.00098 0.00008
K1 -0.00012 0.00133 -0.00110
K2 -0.00164 -0.00218 -0.00147
K3 -0.00004 0.00032 -0.00022
K4 0.00006 0.00087 0.00065

Cl5 moved by 0.00333 0.00548 0.01356; energy -139168.405071
Cl1 0.00356 0.00073 0.00009
Cl2 -0.00288 0.00313 -0.00314
Cl3 -0.00015 -0.00059 -0.00101
Cl4 0.00215 0.00395 0.00385
Cl5 -0.02756 -0.01765 -0.04671
Cl6 -0.00008 -0.00120 -0.00077
Cl7 0.00156 0.00268 -0.00048
Cl8 -0.00248 -0.00395 -0.00061
Cl9 -0.00024 0.00002 -0.00024
Cl10 -0.00043 0.00042 0.00014
Cl11 -0.00006 -0.00060 -0.00048
Cl12 0.00002 0.00020 0.00024
Cl13 0.00222 -0.00085 0.00706
Cl14 0.00034 -0.00033 0.00014
Cl15 0.00005 0.00094 0.00079
Cl16 0.00383 -0.00131 0.00094
Cl17 0.00008 0.00045 0.00037
Cl18 0.00027 0.00111 0.00050
Cl19 0.00156 -0.00288 0.00161
Cl20 0.00015 -0.00020 0.00062
Cl21 -0.00001 0.00060 0.00042
Cl22 -0.00007 0.00028 0.00034
Cl23 0.00049 0.00092 0.00031
Cl24 0.00023 0.00030 0.00055
Cl25 -0.00043 0.00118 0.00097
Cl26 0.00041 0.00051 0.00029
Cl27 -0.00005 -0.00081 -0.00012
Cl28 -0.00003 0.00025 0.00045
Cl29 -0.00008 0.00096 0.00078
Cl30 -0.00009 -0.00027 -0.00005
Cl31 0.00021 0.00024 0.00007
Cl32 0.00034 0.00104 0.00019
Cl33 -0.00008 -0.00089 0.00001
Cl34 -0.00031 -0.00058 -0.00011
Cl35 -0.00016 -0.00042 -0.00004
Cl36 -0.00140 -0.00290 0.00236
Rb1 -0.00037 -0.00017 0.00005
Rb2 -0.00037 0.00057 0.00138
Rb3 -0.00011 -0.00093 -0.00092
Rb4 -0.00001 -0.00054 -0.00060
Tl1 -0.00033 0.00032 0.00108
Tl2 -0.00086 0.00165 -0.00076
Tl3 0.00065 0.00112 -0.00056
Tl4 0.00115 0.00079 0.00054
V1 0.00980 0.02115 0.00936
V2 0.00024 0.00005 0.00038
V3 -0.00154 -0.00105 -0.00079
V4 -0.00012 -0.00121 -0.00035
V5 -0.00129 0.00067 -0.00089
V6 -0.00031 -0.00113 -0.00085
V7 0.01048 -0.00813 0.02337
V8 -0.00022 0.00008 -0.00065
V9 -0.00001 -0.00117 -0.00060
V10 0.00017 0.00118 0.00018
V11 -0.00041 -0.00028 -0.00052
V12 0.00068 0.00082 0.00088
K1 0.00007 -0.00020 0.00001
K2 0.00146 0.00201 0.00141
K3 -0.00013 0.00048 -0.00039
K4 0.00051 -0.00054 -0.00006

Cl5 moved by -0.00333 -0.00548 -0.01356; energy -139168.405069
Cl1 -0.00318 -0.00082 0.00015
Cl2 0.00274 -0.00281 0.00366
Cl3 0.00038 0.00030 0.00086
Cl4 -0.00151 -0.00348 -0.00387
Cl5 0.02779 0.01568 0.04771
Cl6 -0.00028 -0.00029 0.00041
Cl7 -0.00119 -0.00253 0.00112
Cl8 0.00215 0.00336 0.00119
Cl9 -0.00024 -0.00033 0.00031
Cl10 -0.00028 -0.00019 0.00067
Cl11 -0.00009 -0.00024 -0.00033
Cl12 -0.00044 -0.00034 0.00091
Cl13 -0.00232 0.00014 -0.00717
Cl14 -0.00045 -0.00020 -0.00075
Cl15 -0.00001 0.00018 0.00013
Cl16 -0.00390 0.00076 -0.00088
Cl17 -0.00064 -0.00021 -0.00072
Cl18 0.00066 -0.00051 0.00035
Cl19 -0.00127 0.00205 -0.00127
Cl20 -0.00034 -0.00029 -0.00116
Cl21 0.00010 0.00036 0.00075
Cl22 0.00002 0.00034 0.00039
Cl23 0.00036 0.00024 0.00090
Cl24 0.00025 0.00023 -0.00016
Cl25 -0.00030 -0.00027 -0.00102
Cl26 0.00004 -0.00042 -0.00080
Cl27 0.00006 0.00010 -0.00100
Cl28 0.00025 -0.00004 -0.00096
Cl29 0.00040 0.00037 -0.00074
Cl30 -0.00019 0.00003 -0.00098
Cl31 0.00001 -0.00009 -0.00078
Cl32 0.00010 -0.00024 0.00026
Cl33 -0.00008 -0.00038 -0.00082
Cl34 -0.00031 0.00006 -0.00095
Cl35 -0.00004 -0.00008 -0.00073
Cl36 0.00068 0.00185 -0.00289
Rb1 -0.00020 0.00017 -0.00015
Rb2 0.00046 -0.00034 -0.00149
Rb3 -0.00003 0.00013 0.00141
Rb4 -0.00007 -0.00021 0.00042
Tl1 0.00045 -0.00023 -0.00166
Tl2 0.00064 -0.00100 0.00105
Tl3 -0.00026 -0.00014 0.00149
Tl4 -0.00064 -0.00053 -0.00008
V1 -0.00956 -0.02091 -0.00988
V2 0.00000 0.00023 -0.00049
V3 0.00098 0.00044 0.00037
V4 -0.00049 -0.00017 -0.00189
V5 0.00197 0.00039 0.00159
V6 -0.00011 -0.00011 -0.00063
V7 -0.01118 0.00941 -0.02506
V8 -0.00010 0.00009 0.00054
V9 0.00032 0.00005 0.00125
V10 0.00052 0.00085 0.00162
V11 0.00003 0.00048 0.00162
V12 -0.00003 0.00016 0.00051
K1 -0.00008 0.00014 -0.00114
K2 -0.00169 -0.00176 -0.00242
K3 0.00009 -0.00014 0.00064
K4 0.00007 0.00074 0.00059

Cl6 moved by 0.01500 -0.00002 -0.00004; energy -139168.405172
Cl1 0.00224 -0.00356 0.00062
Cl2 0.00008 0.00062 -0.00013
Cl3 0.00503 0.00280 0.00123
Cl4 0.00159 -0.00007 -0.00002
Cl5 0.00058 0.00016 -0.00005
Cl6 -0.04115 -0.00652 -0.01973
Cl7 0.00027 -0.00020 0.00024
Cl8 -0.00001 -0.00023 0.00030
Cl9 -0.00109 -0.00626 0.00005
Cl10 -0.00048 0.00260 0.00091
Cl11 -0.00073 0.00375 -0.00503
Cl12 -0.00062 0.00064 0.00233
Cl13 0.00001 -0.00036 -0.00003
Cl14 -0.00006 -0.00025 -0.00025
Cl15 -0.00002 0.00052 0.00049
Cl16 -0.00057 0.00033 -0.00107
Cl17 -0.00033 0.00000 -0.00001
Cl18 0.00077 0.00025 0.00073
Cl19 0.00011 -0.00035 0.00016
Cl20 -0.00015 -0.00023 -0.00028
Cl21 0.00013 0.00073 0.00088
Cl22 0.00003 0.00040 0.00040
Cl23 0.00086 0.00079 0.00069
Cl24 0.00019 0.00028 0.00023
Cl25 -0.00040 0.00131 0.00091
Cl26 0.00023 -0.00003 -0.00029
Cl27 -0.00032 0.00019 0.00090
Cl28 0.00005 0.00009 -0.00018
Cl29 -0.00033 0.00041 0.00004
Cl30 0.00071 -0.00011 -0.00093
Cl31 0.00021 0.00034 -0.00046
Cl32 -0.00017 0.00089 0.00009
Cl33 0.00055 -0.00037 -0.00063
Cl34 -0.00038 -0.00153 0.00155
Cl35 0.00003 -0.00016 -0.00008
Cl36 0.00565 -0.00119 0.00320
Rb1 -0.00109 0.00001 0.00033
Rb2 -0.00035 0.00071 -0.00097
Rb3 -0.00011 -0.00028 0.00021
Rb4 -0.00004 -0.00044 -0.00050
Tl1 0.00021 -0.00012 -0.00027
Tl2 -0.00145 0.00110 0.00119
Tl3 -0.00008 0.00055 0.00027
Tl4 0.00192 0.00138 0.00114
V1 -0.00089 -0.00059 -0.00029
V2 0.01369 0.01340 0.00123
V3 -0.00030 0.00003 0.00027
V4 -0.00089 -0.00149 -0.00238
V5 0.00032 0.00062 0.00049
V6 -0.00042 -0.00071 -0.00087
V7 -0.00015 0.00007 -0.00020
V8 -0.00033 0.00003 0.00003
V9 0.00043 -0.00075 0.00019
V10 -0.00041 0.00063 -0.00032
V11 -0.00009 -0.00021 0.00029
V12 0.01592 -0.00974 0.01349
K1 0.00018 -0.00032 -0.00065
K2 0.00049 0.00045 -0.00009
K3 0.00029 0.00022 0.00028
K4 0.00060 -0.00022 0.00040

Cl6 moved by -0.01500 0.00002 0.00004; energy -139168.405177
Cl1 -0.00190 0.00353 -0.00037
Cl2 -0.00025 -0.00022 0.00065
Cl3 -0.00491 -0.00322 -0.00141
Cl4 -0.00100 0.00042 -0.00011
Cl5 -0.00054 -0.00048 0.00026
Cl6 0.04085 0.00587 0.01887
Cl7 0.00010 0.00033 0.00042
Cl8 -0.00030 -0.00029 0.00021
Cl9 0.00058 0.00596 0.00003
Cl10 -0.00020 -0.00238 -0.00010
Cl11 0.00061 -0.00460 0.00421
Cl12 0.00023 -0.00077 -0.00116
Cl13 -0.00005 -0.00038 0.00012
Cl14 -0.00005 -0.00028 -0.00036
Cl15 0.00005 0.00061 0.00043
Cl16 0.00051 -0.00092 0.00115
Cl17 -0.00024 0.00024 -0.00034
Cl18 0.00016 0.00035 0.00012
Cl19 0.00017 -0.00050 0.00017
Cl20 -0.00004 -0.00026 -0.00026
Cl21 -0.00004 0.00023 0.00028
Cl22 -0.00007 0.00023 0.00033
Cl23 -0.00002 0.00037 0.00052
Cl24 0.00030 0.00025 0.00016
Cl25 -0.00033 -0.00039 -0.00094
Cl26 0.00021 0.00012 -0.00021
Cl27 0.00030 -0.00091 -0.00206
Cl28 0.00017 0.00011 -0.00034
Cl29 0.00065 0.00091 0.00001
Cl30 -0.00101 -0.00013 -0.00008
Cl31 0.00002 -0.00018 -0.00025
Cl32 0.00060 -0.00009 0.00037
Cl33 -0.00071 -0.00091 -0.00017
Cl34 -0.00027 0.00101 -0.00262
Cl35 -0.00023 -0.00035 -0.00068
Cl36 -0.00623 0.00014 -0.00365
Rb1 0.00051 -0.00001 -0.00043
Rb2 0.00040 -0.00046 0.00089
Rb3 -0.00003 -0.00053 0.00029
Rb4 -0.00004 -0.00031 0.00032
Tl1 -0.00009 0.00021 -0.00030
Tl2 0.00113 -0.00044 -0.00084
Tl3 0.00048 0.00043 0.00067
Tl4 -0.00133 -0.00105 -0.00071
V1 0.00066 -0.00019 -0.00026
V2 -0.01361 -0.01365 -0.00143
V3 -0.00026 -0.00065 -0.00070
V4 0.00027 0.00012 0.00015
V5 0.00035 0.00044 0.00022
V6 0.00001 -0.00054 -0.00062
V7 -0.00008 0.00046 -0.00075
V8 0.00001 0.00013 -0.00014
V9 -0.00012 -0.00037 0.00046
V10 0.00113 0.00142 0.00211
V11 -0.00030 0.00041 0.00081
V12 -0.01515 0.01040 -0.01164
K1 -0.00020 0.00024 -0.00049
K2 -0.00052 -0.00003 -0.00094
K3 -0.00033 0.00012 -0.00002
K4 -0.00003 0.00041 0.00013

Cl6 moved by 0.00479 0.01422 -0.00001; energy -139168.404776
Cl1 -0.00295 0.00318 -0.00082
Cl2 0.00002 0.00111 -0.00067
Cl3 0.00423 -0.00041 0.00085
Cl4 0.00256 0.00098 -0.00010
Cl5 0.00051 -0.00042 -0.00035
Cl6 -0.01859 -0.09164 0.01434
Cl7 -0.00001 0.00132 0.00010
Cl8 -0.00005 -0.00010 -0.00025
Cl9 -0.00521 0.00833 -0.00163
Cl10 0.00196 0.00376 0.00173
Cl11 0.00219 0.00478 -0.00772
Cl12 0.00059 0.00114 0.00453
Cl13 0.00014 -0.00055 -0.00021
Cl14 -0.00024 -0.00010 -0.00045
Cl15 -0.00007 0.00064 0.00084
Cl16 0.00062 0.00175 -0.00435
Cl17 -0.00034 -0.00021 0.00005
Cl18 0.00080 0.00004 0.00098
Cl19 0.00017 -0.00006 -0.00028
Cl20 -0.00002 0.00000 -0.00059
Cl21 0.00029 0.00104 0.00109
Cl22 -0.00001 0.00061 0.00033
Cl23 0.00068 0.00106 0.00110
Cl24 0.00023 0.00020 0.00052
Cl25 -0.00044 0.00236 0.00198
Cl26 0.00003 0.00069 -0.00014
Cl27 0.00049 -0.00243 0.00092
Cl28 0.00001 0.00025 -0.00001
Cl29 -0.00024 0.00088 0.00041
Cl30 0.00000 -0.00051 -0.00019
Cl31 0.00027 0.00091 -0.00070
Cl32 -0.00023 0.00169 0.00002
Cl33 0.00018 -0.00095 -0.00043
Cl34 -0.00181 -0.00107 -0.00214
Cl35 -0.00007 -0.00029 -0.00027
Cl36 0.00043 -0.00271 0.00100
Rb1 -0.00031 -0.00052 0.00059
Rb2 0.00031 0.00119 0.00018
Rb3 -0.00011 -0.00035 -0.00013
Rb4 0.00000 -0.00021 -0.00086
Tl1 0.00015 -0.00125 0.00024
Tl2 0.00073 0.00283 -0.00018
Tl3 0.00031 0.00014 0.00101
Tl4 0.00172 0.00190 0.00111
V1 0.00012 -0.00106 0.00048
V2 0.01602 0.04267 0.00222
V3 -0.00050 -0.00159 -0.00029
V4 -0.00188 -0.00120 -0.00282
V5 0.00031 0.00081 0.00146
V6 -0.00043 -0.00087 -0.00138
V7 -0.00062 0.00001 0.00021
V8 -0.00026 0.00021 -0.00036
V9 0.00060 -0.00170 -0.00014
V10 0.00045 0.00200 0.00078
V11 -0.00010 -0.00074 0.00014
V12 -0.00325 0.02284 -0.01228
K1 0.00021 -0.00105 -0.00095
K2 0.00003 0.00213 -0.00029
K3 0.00007 0.00024 0.00089
K4 0.00032 -0.00169 0.00093

Cl6 moved by -0.00479 -0.01422 0.00001; energy -139168.404779
Cl1 0.00323 -0.00323 0.00106
Cl2 -0.00018 -0.00071 0.00118
Cl3 -0.00397 0.00013 -0.00098
Cl4 -0.00192 -0.00064 -0.00002
Cl5 -0.00047 0.00009 0.00056
Cl6 0.01951 0.09388 -0.01468
Cl7 0.00038 -0.00118 0.00056
Cl8 -0.00026 -0.00043 0.00075
Cl9 0.00482 -0.00877 0.00171
Cl10 -0.00270 -0.00358 -0.00095
Cl11 -0.00236 -0.00569 0.00703
Cl12 -0.00099 -0.00126 -0.00338
Cl13 -0.00018 -0.00020 0.00030
Cl14 0.00013 -0.00043 -0.00016
Cl15 0.00010 0.00049 0.00008
Cl16 -0.00066 -0.00230 0.00430
Cl17 -0.00022 0.00045 -0.00040
Cl18 0.00013 0.00056 -0.00013
Cl19 0.00011 -0.00078 0.00061
Cl20 -0.00016 -0.00049 0.00005
Cl21 -0.00019 -0.00007 0.00007
Cl22 -0.00004 0.00003 0.00040
Cl23 0.00016 0.00011 0.00012
Cl24 0.00025 0.00033 -0.00013
Cl25 -0.00029 -0.00141 -0.00198
Cl26 0.00042 -0.00059 -0.00036
Cl27 -0.00050 0.00169 -0.00208
Cl28 0.00021 -0.00005 -0.00050
Cl29 0.00055 0.00044 -0.00036
Cl30 -0.00027 0.00027 -0.00084
Cl31 -0.00004 -0.00075 -0.00001
Cl32 0.00065 -0.00088 0.00043
Cl33 -0.00033 -0.00032 -0.00039
Cl34 0.00118 0.00058 0.00106
Cl35 -0.00013 -0.00021 -0.00050
Cl36 -0.00115 0.00169 -0.00158
Rb1 -0.00026 0.00050 -0.00068
Rb2 -0.00027 -0.00093 -0.00028
Rb3 -0.00004 -0.00045 0.00063
Rb4 -0.00008 -0.00054 0.00068
Tl1 -0.00003 0.00133 -0.00080
Tl2 -0.00097 -0.00214 0.00049
Tl3 0.00009 0.00083 -0.00007
Tl4 -0.00099 -0.00142 -0.00059
V1 -0.00036 0.00029 -0.00102
V2 -0.01753 -0.04618 -0.00287
V3 -0.00006 0.00097 -0.00013
V4 0.00127 -0.00019 0.00060
V5 0.00036 0.00027 -0.00074
V6 0.00001 -0.00038 -0.00011
V7 0.00038 0.00053 -0.00115
V8 -0.00006 -0.00004 0.00026
V9 -0.00027 0.00057 0.00078
V10 0.00025 0.00005 0.00103
V11 -0.00028 0.00093 0.00096
V12 0.00421 -0.02199 0.01411
K1 -0.00023 0.00096 -0.00019
K2 -0.00010 -0.00168 -0.00069
K3 -0.00011 0.00009 -0.00062
K4 0.00025 0.00187 -0.00040

Cl6 moved by 0.00333 0.00548 0.01356; energy -139168.405068
Cl1 0.00027 -0.00075 -0.00087
Cl2 0.00003 0.00065 -0.00055
Cl3 0.00391 0.00058 -0.00019
Cl4 0.00165 0.00094 -0.00051
Cl5 0.00012 -0.00061 -0.00048
Cl6 -0.02926 -0.01653 -0.04671
Cl7 0.00015 0.00047 -0.00001
Cl8 -0.00017 -0.00034 0.00027
Cl9 -0.00321 0.00340 -0.00361
Cl10 0.00106 0.00303 -0.00034
Cl11 -0.00223 -0.00393 -0.00154
Cl12 0.00200 0.00426 0.00478
Cl13 -0.00016 -0.00058 0.00032
Cl14 0.00014 -0.00034 0.00005
Cl15 -0.00010 0.00096 0.00118
Cl16 -0.00119 -0.00294 0.00279
Cl17 -0.00021 -0.00005 0.00040
Cl18 0.00076 0.00038 0.00104
Cl19 0.00000 -0.00064 0.00049
Cl20 -0.00012 -0.00029 0.00009
Cl21 0.00032 0.00100 0.00115
Cl22 0.00013 0.00044 0.00074
Cl23 0.00075 0.00100 0.00085
Cl24 0.00014 0.00037 0.00085
Cl25 -0.00039 0.00155 0.00114
Cl26 0.00013 0.00021 -0.00036
Cl27 0.00202 -0.00066 0.00488
Cl28 0.00007 0.00012 0.00010
Cl29 -0.00003 0.00111 0.00002
Cl30 0.00008 0.00005 0.00016
Cl31 0.00011 0.00015 -0.00033
Cl32 -0.00009 0.00116 -0.00020
Cl33 0.00024 -0.00083 0.00006
Cl34 0.00101 -0.00262 0.00082
Cl35 0.00008 -0.00026 0.00039
Cl36 0.00247 -0.00125 0.00028
Rb1 -0.00053 0.00004 0.00093
Rb2 -0.00088 0.00116 -0.00113
Rb3 -0.00008 -0.00054 -0.00027
Rb4 -0.00006 -0.00075 -0.00128
Tl1 0.00001 -0.00011 -0.00003
Tl2 -0.00023 0.00109 0.00174
Tl3 0.00004 0.00085 -0.00022
Tl4 0.00239 0.00250 0.00255
V1 -0.00043 -0.00045 0.00044
V2 0.00848 0.01936 0.00928
V3 -0.00039 -0.00078 0.00072
V4 -0.00200 -0.00154 -0.00196
V5 0.00028 0.00062 -0.00054
V6 -0.00044 -0.00104 -0.00164
V7 0.00052 0.00065 -0.00028
V8 -0.00043 -0.00011 -0.00107
V9 0.00037 -0.00114 0.00014
V10 -0.00093 0.00127 -0.00010
V11 -0.00028 -0.00020 -0.00026
V12 0.01237 -0.00998 0.02671
K1 0.00024 -0.00085 -0.00092
K2 0.00093 0.00073 -0.00050
K3 0.00025 0.00048 -0.00039
K4 0.00031 -0.00044 0.00093

Cl6 moved by -0.00333 -0.00548 -0.01356; energy -139168.405083
Cl1 0.00012 0.00062 0.00114
Cl2 -0.00019 -0.00025 0.00106
Cl3 -0.00368 -0.00090 0.00007
Cl4 -0.00104 -0.00060 0.00039
Cl5 -0.00009 0.00028 0.00070
Cl6 0.02866 0.01670 0.04557
Cl7 0.00021 -0.00035 0.00067
Cl8 -0.00014 -0.00019 0.00024
Cl9 0.00271 -0.00364 0.00369
Cl10 -0.00177 -0.00282 0.00117
Cl11 0.00211 0.00316 0.00067
Cl12 -0.00248 -0.00454 -0.00373
Cl13 0.00011 -0.00016 -0.00023
Cl14 -0.00025 -0.00020 -0.00066
Cl15 0.00014 0.00016 -0.00026
Cl16 0.00116 0.00241 -0.00276
Cl17 -0.00036 0.00029 -0.00076
Cl18 0.00017 0.00022 -0.00018
Cl19 0.00029 -0.00021 -0.00016
Cl20 -0.00007 -0.00021 -0.00064
Cl21 -0.00023 -0.00004 0.00002
Cl22 -0.00018 0.00019 0.00000
Cl23 0.00008 0.00016 0.00037
Cl24 0.00035 0.00015 -0.00046
Cl25 -0.00034 -0.00062 -0.00117
Cl26 0.00032 -0.00011 -0.00014
Cl27 -0.00195 -0.00008 -0.00585
Cl28 0.00015 0.00008 -0.00061
Cl29 0.00034 0.00022 0.00003
Cl30 -0.00036 -0.00029 -0.00119
Cl31 0.00012 0.00001 -0.00038
Cl32 0.00052 -0.00036 0.00066
Cl33 -0.00039 -0.00044 -0.00087
Cl34 -0.00163 0.00208 -0.00190
Cl35 -0.00027 -0.00024 -0.00116
Cl36 -0.00315 0.00023 -0.00085
Rb1 -0.00004 -0.00005 -0.00103
Rb2 0.00093 -0.00092 0.00104
Rb3 -0.00007 -0.00026 0.00077
Rb4 -0.00002 0.00000 0.00111
Tl1 0.00012 0.00020 -0.00055
Tl2 -0.00003 -0.00043 -0.00142
Tl3 0.00035 0.00013 0.00117
Tl4 -0.00172 -0.00208 -0.00211
V1 0.00019 -0.00032 -0.00099
V2 -0.00870 -0.02008 -0.00942
V3 -0.00016 0.00016 -0.00115
V4 0.00141 0.00016 -0.00029
V5 0.00039 0.00045 0.00125
V6 0.00003 -0.00020 0.00015
V7 -0.00076 -0.00011 -0.00068
V8 0.00011 0.00028 0.00097
V9 -0.00005 0.00002 0.00051
V10 0.00161 0.00078 0.00191
V11 -0.00011 0.00039 0.00136
V12 -0.01123 0.01019 -0.02455
K1 -0.00026 0.00078 -0.00022
K2 -0.00098 -0.00031 -0.00052
K3 -0.00028 -0.00014 0.00065
K4 0.00026 0.00062 -0.00039

Cl7 moved by 0.01500 -0.00002 -0.00004; energy -139168.405167
Cl1 -0.00054 -0.00622 -0.00020
Cl2 0.00660 0.00347 0.00230
Cl3 0.00019 -0.00020 -0.00008
Cl4 -0.00045 0.00462 -0.00430
Cl5 0.00007 0.00222 0.00066
Cl6 -0.00009 -0.00098 -0.00014
Cl7 -0.04223 -0.00749 -0.01971
Cl8 -0.00041 0.00062 0.00215
Cl9 -0.00072 -0.00114 -0.00037
Cl10 0.00042 -0.00046 0.00061
Cl11 -0.00005 -0.00054 -0.00050
Cl12 -0.00005 -0.00023 0.00063
Cl13 0.00009 -0.00021 0.00035
Cl14 -0.00010 -0.00027 -0.00027
Cl15 -0.00019 0.00052 0.00055
Cl16 0.00061 -0.00069 0.00005
Cl17 -0.00023 0.00011 -0.00010
Cl18 0.00057 0.00046 0.00040
Cl19 0.00087 -0.00076 -0.00002
Cl20 -0.00012 -0.00021 -0.00034
Cl21 0.00058 0.00085 0.00045
Cl22 -0.00040 0.00040 0.00027
Cl23 0.00248 0.00328 -0.00106
Cl24 0.00015 0.00018 0.00027
Cl25 0.00007 0.00038 0.00008
Cl26 -0.00019 0.00075 0.00150
Cl27 0.00010 -0.00044 -0.00063
Cl28 0.00018 0.00020 0.00006
Cl29 0.00010 -0.00077 0.00196
Cl30 -0.00018 -0.00003 -0.00064
Cl31 0.00038 0.00030 -0.00021
Cl32 0.00498 -0.00092 0.00301
Cl33 -0.00014 -0.00063 -0.00038
Cl34 -0.00032 -0.00018 -0.00052
Cl35 -0.00012 -0.00024 -0.00014
Cl36 -0.00039 -0.00052 -0.00038
Rb1 -0.00063 -0.00089 -0.00025
Rb2 0.00030 0.00010 0.00002
Rb3 0.00017 -0.00033 0.00008
Rb4 -0.00018 -0.00029 -0.00019
Tl1 -0.00118 0.00036 0.00060
Tl2 0.00043 0.00053 0.00008
Tl3 0.00018 0.00036 -0.00002
Tl4 -0.00080 0.00036 0.00075
V1 0.01528 0.01443 0.00188
V2 0.00011 0.00073 0.00003
V3 0.01390 -0.00996 0.01123
V4 -0.00108 -0.00061 -0.00157
V5 0.00017 0.00065 0.00040
V6 -0.00010 -0.00064 -0.00041
V7 -0.00095 -0.00035 -0.00177
V8 0.00009 0.00004 -0.00006
V9 -0.00041 -0.00087 -0.00098
V10 0.00031 0.00098 0.00083
V11 -0.00040 0.00007 0.00047
V12 0.00027 0.00069 0.00091
K1 0.00226 -0.00104 0.00223
K2 -0.00008 0.00006 -0.00058
K3 -0.00004 0.00018 0.00020
K4 0.00087 0.00023 0.00080

Cl7 moved by -0.01500 0.00002 0.00004; energy -139168.405162
Cl1 0.00087 0.00611 0.00047
Cl2 -0.00688 -0.00319 -0.00181
Cl3 0.00006 -0.00011 -0.00005
Cl4 0.00106 -0.00428 0.00416
Cl5 -0.00001 -0.00255 -0.00044
Cl6 -0.00026 -0.00051 -0.00022
Cl7 0.04257 0.00855 0.02014
Cl8 0.00012 -0.00113 -0.00161
Cl9 0.00025 0.00080 0.00043
Cl10 -0.00114 0.00070 0.00020
Cl11 -0.00010 -0.00029 -0.00031
Cl12 -0.00036 0.00009 0.00053
Cl13 -0.00013 -0.00053 -0.00026
Cl14 -0.00001 -0.00027 -0.00035
Cl15 0.00022 0.00061 0.00036
Cl16 -0.00065 0.00009 0.00000
Cl17 -0.00033 0.00013 -0.00026
Cl18 0.00037 0.00015 0.00045
Cl19 -0.00057 -0.00010 0.00034
Cl20 -0.00007 -0.00029 -0.00020
Cl21 -0.00048 0.00012 0.00071
Cl22 0.00035 0.00023 0.00046
Cl23 -0.00161 -0.00206 0.00223
Cl24 0.00034 0.00035 0.00011
Cl25 -0.00080 0.00053 -0.00013
Cl26 0.00062 -0.00066 -0.00203
Cl27 -0.00010 -0.00027 -0.00050
Cl28 0.00003 0.00001 -0.00058
Cl29 0.00020 0.00208 -0.00192
Cl30 -0.00010 -0.00020 -0.00038
Cl31 -0.00015 -0.00015 -0.00050
Cl32 -0.00442 0.00167 -0.00246
Cl33 -0.00002 -0.00064 -0.00043
Cl34 -0.00030 -0.00034 -0.00055
Cl35 -0.00008 -0.00026 -0.00064
Cl36 -0.00030 -0.00048 -0.00019
Rb1 0.00005 0.00089 0.00015
Rb2 -0.00025 0.00014 -0.00011
Rb3 -0.00031 -0.00048 0.00043
Rb4 0.00010 -0.00046 0.00001
Tl1 0.00140 -0.00030 -0.00122
Tl2 -0.00065 0.00010 0.00022
Tl3 0.00021 0.00063 0.00096
Tl4 0.00135 -0.00011 -0.00035
V1 -0.01563 -0.01575 -0.00253
V2 0.00012 -0.00046 -0.00014
V3 -0.01430 0.00901 -0.01120
V4 0.00047 -0.00077 -0.00067
V5 0.00050 0.00043 0.00032
V6 -0.00031 -0.00060 -0.00107
V7 0.00069 0.00089 0.00082
V8 -0.00042 0.00013 -0.00003
V9 0.00074 -0.00025 0.00162
V10 0.00038 0.00106 0.00096
V11 0.00002 0.00013 0.00064
V12 0.00037 0.00029 0.00048
K1 -0.00233 0.00103 -0.00351
K2 -0.00001 0.00038 -0.00039
K3 0.00000 0.00016 0.00006
K4 -0.00035 -0.00001 -0.00020

Cl7 moved by 0.00479 0.01422 -0.00001; energy -139168.404767
Cl1 -0.00390 0.00720 -0.00094
Cl2 0.00423 0.00001 0.00158
Cl3 0.00000 0.00062 0.00017
Cl4 0.00267 0.00594 -0.00673
Cl5 0.00231 0.00305 0.00144
Cl6 -0.00040 0.00052 -0.00021
Cl7 -0.02031 -0.09311 0.01295
Cl8 0.00058 0.00068 0.00426
Cl9 -0.00172 0.00619 0.00196
Cl10 -0.00066 0.00024 0.00044
Cl11 -0.00035 -0.00003 -0.00010
Cl12 -0.00019 0.00033 0.00046
Cl13 0.00011 -0.00009 0.00049
Cl14 -0.00010 -0.00030 -0.00014
Cl15 -0.00005 0.00068 0.00003
Cl16 0.00033 -0.00043 0.00032
Cl17 -0.00024 0.00029 -0.00016
Cl18 0.00063 0.00093 0.00003
Cl19 0.00056 -0.00076 0.00046
Cl20 -0.00012 -0.00029 -0.00001
Cl21 0.00009 0.00032 0.00030
Cl22 0.00000 0.00002 0.00001
Cl23 0.00478 0.00452 -0.00239
Cl24 0.00024 0.00030 -0.00020
Cl25 -0.00018 0.00013 -0.00017
Cl26 0.00102 -0.00166 0.00167
Cl27 0.00003 0.00000 -0.00050
Cl28 0.00015 0.00006 -0.00023
Cl29 -0.00104 -0.00030 -0.00118
Cl30 -0.00010 0.00026 -0.00096
Cl31 0.00012 -0.00010 -0.00007
Cl32 0.00127 -0.00145 0.00152
Cl33 -0.00008 -0.00057 -0.00054
Cl34 -0.00013 -0.00024 -0.00015
Cl35 -0.00009 -0.00033 -0.00067
Cl36 -0.00001 0.00005 -0.00032
Rb1 -0.00143 -0.00105 -0.00118
Rb2 0.00029 -0.00077 -0.00057
Rb3 0.00000 -0.00037 0.00056
Rb4 -0.00008 -0.00053 0.00023
Tl1 -0.00173 0.00256 0.00007
Tl2 0.00005 -0.00118 0.00072
Tl3 0.00013 0.00067 -0.00036
Tl4 -0.00058 -0.00021 0.00076
V1 0.01882 0.04863 0.00289
V2 0.00116 -0.00093 -0.00014
V3 -0.00460 0.02013 -0.01316
V4 -0.00137 -0.00129 -0.00098
V5 0.00017 0.00052 -0.00005
V6 -0.00029 -0.00059 0.00068
V7 -0.00143 0.00015 -0.00192
V8 0.00003 0.00003 0.00052
V9 0.00006 0.00019 0.00022
V10 0.00020 0.00069 0.00100
V11 -0.00021 0.00024 0.00047
V12 0.00029 -0.00069 -0.00045
K1 0.00009 0.00077 -0.00050
K2 -0.00025 -0.00097 -0.00036
K3 -0.00005 0.00027 0.00007
K4 0.00128 0.00106 -0.00093

Cl7 moved by -0.00479 -0.01422 0.00001; energy -139168.404742
Cl1 0.00433 -0.00742 0.00122
Cl2 -0.00440 0.00042 -0.00105
Cl3 0.00025 -0.00092 -0.00030
Cl4 -0.00213 -0.00569 0.00673
Cl5 -0.00232 -0.00342 -0.00124
Cl6 0.00004 -0.00200 -0.00015
Cl7 0.02217 0.09722 -0.01209
Cl8 -0.00088 -0.00119 -0.00375
Cl9 0.00118 -0.00631 -0.00183
Cl10 -0.00004 -0.00002 0.00036
Cl11 0.00019 -0.00080 -0.00070
Cl12 -0.00022 -0.00048 0.00069
Cl13 -0.00016 -0.00065 -0.00041
Cl14 -0.00001 -0.00023 -0.00048
Cl15 0.00008 0.00045 0.00088
Cl16 -0.00038 -0.00014 -0.00027
Cl17 -0.00032 -0.00005 -0.00020
Cl18 0.00030 -0.00032 0.00082
Cl19 -0.00027 -0.00009 -0.00013
Cl20 -0.00007 -0.00021 -0.00053
Cl21 0.00000 0.00063 0.00086
Cl22 -0.00004 0.00060 0.00072
Cl23 -0.00380 -0.00323 0.00350
Cl24 0.00025 0.00023 0.00058
Cl25 -0.00055 0.00079 0.00012
Cl26 -0.00058 0.00173 -0.00219
Cl27 -0.00002 -0.00070 -0.00063
Cl28 0.00007 0.00014 -0.00029
Cl29 0.00136 0.00165 0.00122
Cl30 -0.00018 -0.00049 -0.00007
Cl31 0.00010 0.00025 -0.00064
Cl32 -0.00085 0.00224 -0.00107
Cl33 -0.00007 -0.00070 -0.00026
Cl34 -0.00049 -0.00028 -0.00091
Cl35 -0.00011 -0.00018 -0.00010
Cl36 -0.00067 -0.00104 -0.00024
Rb1 0.00084 0.00104 0.00107
Rb2 -0.00025 0.00101 0.00048
Rb3 -0.00015 -0.00044 -0.00005
Rb4 0.00000 -0.00023 -0.00040
Tl1 0.00185 -0.00244 -0.00065
Tl2 -0.00027 0.00181 -0.00043
Tl3 0.00027 0.00032 0.00129
Tl4 0.00113 0.00044 -0.00036
V1 -0.02086 -0.05340 -0.00402
V2 -0.00091 0.00120 0.00003
V3 0.00430 -0.02084 0.01307
V4 0.00074 -0.00009 -0.00126
V5 0.00050 0.00055 0.00076
V6 -0.00012 -0.00064 -0.00215
V7 0.00120 0.00036 0.00097
V8 -0.00035 0.00014 -0.00062
V9 0.00026 -0.00130 0.00044
V10 0.00049 0.00135 0.00080
V11 -0.00017 -0.00004 0.00064
V12 0.00036 0.00166 0.00182
K1 -0.00009 -0.00084 -0.00062
K2 0.00016 0.00141 -0.00059
K3 0.00001 0.00007 0.00018
K4 -0.00070 -0.00084 0.00146

Cl7 moved by 0.00333 0.00548 0.01356; energy -139168.405064
Cl1 -0.00211 0.00208 -0.00310
Cl2 0.00328 0.00153 0.00011
Cl3 0.00000 -0.00011 -0.00039
Cl4 -0.00261 -0.00475 -0.00028
Cl5 0.00145 0.00246 -0.00071
Cl6 -0.00034 -0.00047 -0.00043
Cl7 -0.03019 -0.01853 -0.04713
Cl8 0.00199 0.00434 0.00507
Cl9 -0.00113 0.00327 0.00018
Cl10 -0.00030 0.00007 -0.00018
Cl11 -0.00014 -0.00027 -0.00046
Cl12 -0.00018 -0.00020 0.00029
Cl13 0.00018 0.00009 0.00062
Cl14 -0.00012 0.00002 0.00022
Cl15 -0.00008 0.00035 0.00070
Cl16 0.00031 0.00016 0.00022
Cl17 -0.00015 0.00022 0.00019
Cl18 0.00046 0.00030 0.00043
Cl19 0.00030 -0.00027 0.00085
Cl20 -0.00020 -0.00009 0.00050
Cl21 0.00028 -0.00001 0.00069
Cl22 -0.00022 -0.00009 0.00097
Cl23 0.00051 0.00060 -0.00044
Cl24 0.00012 0.00003 0.00058
Cl25 -0.00006 0.00031 0.00032
Cl26 0.00269 -0.00018 0.00613
Cl27 0.00016 -0.00041 -0.00044
Cl28 0.00031 0.00023 0.00050
Cl29 0.00160 -0.00185 0.00131
Cl30 -0.00009 -0.00039 -0.00020
Cl31 0.00030 0.00040 0.00017
Cl32 0.00373 -0.00023 0.00045
Cl33 -0.00008 -0.00061 -0.00009
Cl34 -0.00013 -0.00010 -0.00015
Cl35 -0.00011 -0.00030 0.00026
Cl36 -0.00028 -0.00041 -0.00034
Rb1 -0.00109 -0.00124 -0.00002
Rb2 0.00032 -0.00047 -0.00019
Rb3 0.00019 -0.00010 -0.00060
Rb4 -0.00012 -0.00013 -0.00051
Tl1 0.00034 0.00051 0.00109
Tl2 0.00000 0.00084 0.00058
Tl3 0.00017 0.00015 -0.00121
Tl4 -0.00015 0.00060 0.00134
V1 0.01121 0.02288 0.01120
V2 0.00071 0.00006 0.00047
V3 0.00911 -0.00887 0.02133
V4 -0.00040 -0.00052 -0.00075
V5 0.00009 0.00015 -0.00049
V6 -0.00011 -0.00001 -0.00079
V7 -0.00149 -0.00062 -0.00116
V8 -0.00022 0.00044 -0.00083
V9 -0.00151 -0.00053 -0.00073
V10 0.00017 0.00101 0.00047
V11 -0.00038 -0.00016 -0.00033
V12 0.00030 0.00015 0.00042
K1 0.00297 -0.00117 0.00398
K2 -0.00020 -0.00016 -0.00030
K3 0.00002 0.00011 -0.00036
K4 0.00096 -0.00007 0.00100

Cl7 moved by -0.00333 -0.00548 -0.01356; energy -139168.405052
Cl1 0.00245 -0.00210 0.00337
Cl2 -0.00345 -0.00114 0.00044
Cl3 0.00025 -0.00020 0.00025
Cl4 0.00321 0.00513 0.00009
Cl5 -0.00142 -0.00280 0.00095
Cl6 -0.00002 -0.00101 0.00007
Cl7 0.03083 0.02033 0.04727
Cl8 -0.00236 -0.00502 -0.00468
Cl9 0.00063 -0.00353 -0.00012
Cl10 -0.00040 0.00015 0.00098
Cl11 -0.00001 -0.00057 -0.00035
Cl12 -0.00024 0.00006 0.00086
Cl13 -0.00023 -0.00083 -0.00053
Cl14 0.00001 -0.00056 -0.00083
Cl15 0.00011 0.00078 0.00022
Cl16 -0.00036 -0.00074 -0.00017
Cl17 -0.00042 0.00002 -0.00055
Cl18 0.00047 0.00031 0.00043
Cl19 -0.00001 -0.00058 -0.00052
Cl20 0.00001 -0.00040 -0.00104
Cl21 -0.00019 0.00097 0.00048
Cl22 0.00017 0.00072 -0.00024
Cl23 0.00031 0.00053 0.00166
Cl24 0.00036 0.00050 -0.00019
Cl25 -0.00066 0.00060 -0.00037
Cl26 -0.00218 0.00025 -0.00645
Cl27 -0.00015 -0.00029 -0.00069
Cl28 -0.00009 -0.00003 -0.00101
Cl29 -0.00127 0.00314 -0.00127
Cl30 -0.00019 0.00016 -0.00083
Cl31 -0.00007 -0.00026 -0.00088
Cl32 -0.00328 0.00100 0.00000
Cl33 -0.00008 -0.00065 -0.00072
Cl34 -0.00049 -0.00041 -0.00091
Cl35 -0.00009 -0.00020 -0.00103
Cl36 -0.00041 -0.00059 -0.00022
Rb1 0.00051 0.00123 -0.00008
Rb2 -0.00027 0.00071 0.00009
Rb3 -0.00033 -0.00070 0.00110
Rb4 0.00004 -0.00062 0.00033
Tl1 -0.00019 -0.00042 -0.00169
Tl2 -0.00022 -0.00021 -0.00028
Tl3 0.00022 0.00083 0.00215
Tl4 0.00069 -0.00037 -0.00093
V1 -0.01192 -0.02471 -0.01176
V2 -0.00048 0.00022 -0.00058
V3 -0.00920 0.00757 -0.02106
V4 -0.00020 -0.00085 -0.00148
V5 0.00058 0.00092 0.00120
V6 -0.00031 -0.00124 -0.00070
V7 0.00126 0.00115 0.00019
V8 -0.00010 -0.00027 0.00073
V9 0.00181 -0.00058 0.00138
V10 0.00052 0.00102 0.00133
V11 -0.00001 0.00036 0.00143
V12 0.00035 0.00083 0.00097
K1 -0.00316 0.00125 -0.00535
K2 0.00011 0.00060 -0.00066
K3 -0.00005 0.00023 0.00062
K4 -0.00043 0.00030 -0.00040

Cl8 moved by 0.01500 -0.00002 -0.00004; energy -139168.404929
Cl1 0.00121 -0.00071 0.00432
Cl2 0.00639 -0.00195 -0.00753
Cl3 0.00003 -0.00019 0.00000
Cl4 -0.00130 0.00008 0.00023
Cl5 -0.00062 0.00222 -0.00324
Cl6 -0.00003 -0.00068 -0.00026
Cl7 -0.00009 0.00091 0.00243
Cl8 -0.07298 -0.01844 0.02020
Cl9 -0.00028 -0.00004 0.00004
Cl10 -0.00032 -0.00009 0.00042
Cl11 -0.00004 -0.00043 -0.00042
Cl12 -0.00008 -0.00020 0.00064
Cl13 0.00081 0.00216 0.00228
Cl14 0.00392 -0.00198 -0.00364
Cl15 -0.00011 0.00083 0.00050
Cl16 0.00389 0.00159 0.00008
Cl17 0.00017 0.00030 -0.00001
Cl18 0.00038 0.00039 0.00044
Cl19 0.00501 -0.00094 0.00307
Cl20 0.00035 -0.00026 -0.00002
Cl21 0.00039 0.00045 0.00053
Cl22 0.00252 0.00425 -0.00161
Cl23 0.00051 0.00072 0.00071
Cl24 0.00037 0.00052 -0.00003
Cl25 -0.00037 0.00035 -0.00011
Cl26 0.00026 0.00011 -0.00009
Cl27 0.00004 -0.00030 -0.00065
Cl28 -0.00005 0.00008 -0.00022
Cl29 0.00028 0.00065 0.00018
Cl30 -0.00025 -0.00008 -0.00057
Cl31 0.00008 0.00007 -0.00042
Cl32 0.00071 0.00041 0.00023
Cl33 -0.00021 -0.00072 -0.00049
Cl34 -0.00040 -0.00017 -0.00061
Cl35 -0.00036 -0.00035 -0.00030
Cl36 -0.00037 -0.00038 -0.00048
Rb1 -0.00034 -0.00008 -0.00007
Rb2 0.00088 -0.00058 0.00005
Rb3 -0.00004 -0.00066 -0.00002
Rb4 -0.00010 -0.00038 -0.00008
Tl1 -0.00334 -0.00003 -0.00084
Tl2 0.00012 0.00058 0.00004
Tl3 0.00151 0.00079 0.00221
Tl4 -0.00020 -0.00013 0.00099
V1 0.00977 0.00042 -0.00748
V2 0.00018 0.00017 -0.00008
V3 -0.00036 -0.00066 -0.00092
V4 -0.00047 -0.00062 -0.00119
V5 -0.00180 -0.00006 -0.00125
V6 -0.00058 -0.00139 -0.00112
V7 0.04312 0.01403 -0.00836
V8 0.00047 -0.00026 0.00046
V9 0.00006 -0.00056 0.00036
V10 0.00047 0.00101 0.00098
V11 -0.00027 0.00078 0.00092
V12 0.00028 0.00038 0.00070
K1 0.00134 -0.00093 -0.00079
K2 -0.00013 -0.00045 -0.00038
K3 -0.00051 0.00031 -0.00001
K4 0.00048 0.00015 0.00030

Cl8 moved by -0.01500 0.00002 0.00004; energy -139168.404917
Cl1 -0.00085 0.00060 -0.00399
Cl2 -0.00664 0.00238 0.00820
Cl3 0.00021 -0.00012 -0.00014
Cl4 0.00188 0.00025 -0.00038
Cl5 0.00072 -0.00250 0.00343
Cl6 -0.00032 -0.00081 -0.00010
Cl7 0.00043 -0.00080 -0.00178
Cl8 0.07596 0.01940 -0.02008
Cl9 -0.00020 -0.00028 0.00002
Cl10 -0.00038 0.00032 0.00039
Cl11 -0.00011 -0.00041 -0.00039
Cl12 -0.00033 0.00006 0.00051
Cl13 -0.00083 -0.00290 -0.00219
Cl14 -0.00395 0.00140 0.00292
Cl15 0.00014 0.00030 0.00042
Cl16 -0.00399 -0.00221 -0.00002
Cl17 -0.00073 -0.00006 -0.00035
Cl18 0.00055 0.00021 0.00041
Cl19 -0.00481 0.00009 -0.00278
Cl20 -0.00054 -0.00024 -0.00053
Cl21 -0.00029 0.00051 0.00063
Cl22 -0.00254 -0.00354 0.00229
Cl23 0.00033 0.00044 0.00051
Cl24 0.00012 0.00002 0.00042
Cl25 -0.00036 0.00057 0.00006
Cl26 0.00019 -0.00002 -0.00041
Cl27 -0.00004 -0.00041 -0.00048
Cl28 0.00026 0.00012 -0.00029
Cl29 0.00003 0.00067 -0.00014
Cl30 -0.00003 -0.00015 -0.00046
Cl31 0.00014 0.00008 -0.00029
Cl32 -0.00028 0.00038 0.00024
Cl33 0.00005 -0.00055 -0.00032
Cl34 -0.00022 -0.00035 -0.00045
Cl35 0.00016 -0.00015 -0.00046
Cl36 -0.00032 -0.00062 -0.00009
Rb1 -0.00024 0.00007 -0.00003
Rb2 -0.00080 0.00077 -0.00014
Rb3 -0.00010 -0.00014 0.00052
Rb4 0.00002 -0.00038 -0.00009
Tl1 0.00343 0.00010 0.00025
Tl2 -0.00033 0.00006 0.00026
Tl3 -0.00108 0.00019 -0.00125
Tl4 0.00074 0.00036 -0.00059
V1 -0.00988 -0.00119 0.00670
V2 0.00005 0.00010 -0.00003
V3 -0.00018 0.00005 0.00049
V4 -0.00013 -0.00075 -0.00105
V5 0.00245 0.00114 0.00197
V6 0.00016 0.00014 -0.00037
V7 -0.04674 -0.01500 0.00802
V8 -0.00078 0.00043 -0.00056
V9 0.00025 -0.00055 0.00029
V10 0.00022 0.00102 0.00082
V11 -0.00011 -0.00057 0.00019
V12 0.00036 0.00060 0.00069
K1 -0.00134 0.00089 -0.00035
K2 0.00003 0.00089 -0.00059
K3 0.00047 0.00003 0.00027
K4 0.00009 0.00005 0.00024

Cl8 moved by 0.00479 0.01422 -0.00001; energy -139168.405088
Cl1 0.00006 -0.00097 -0.00012
Cl2 -0.00189 -0.00221 0.00077
Cl3 -0.00002 0.00022 -0.00013
Cl4 -0.00033 -0.00132 0.00018
Cl5 0.00395 0.00446 -0.00732
Cl6 -0.00010 -0.00057 -0.00036
Cl7 0.00094 0.00100 0.00549
Cl8 -0.04113 -0.04105 0.01255
Cl9 -0.00031 0.00016 0.00010
Cl10 -0.00045 0.00034 0.00050
Cl11 -0.00006 -0.00035 -0.00044
Cl12 -0.00031 0.00054 0.00059
Cl13 0.00349 0.00266 0.00247
Cl14 0.00029 -0.00116 -0.00041
Cl15 0.00002 0.00111 0.00042
Cl16 0.00300 -0.00063 0.00002
Cl17 0.00000 0.00033 0.00014
Cl18 0.00057 0.00110 0.00050
Cl19 0.00062 -0.00209 0.00134
Cl20 0.00008 -0.00032 0.00013
Cl21 0.00000 0.00077 0.00059
Cl22 0.00404 0.00513 -0.00242
Cl23 0.00060 0.00087 0.00073
Cl24 0.00043 0.00066 -0.00013
Cl25 -0.00034 0.00044 0.00004
Cl26 0.00030 0.00001 0.00009
Cl27 -0.00002 -0.00033 -0.00075
Cl28 0.00008 0.00001 0.00002
Cl29 0.00028 0.00054 0.00009
Cl30 -0.00019 0.00002 -0.00071
Cl31 0.00017 0.00003 -0.00022
Cl32 0.00039 0.00029 0.00058
Cl33 -0.00016 -0.00083 -0.00062
Cl34 -0.00030 -0.00033 -0.00052
Cl35 -0.00025 -0.00023 -0.00121
Cl36 -0.00026 -0.00033 -0.00077
Rb1 -0.00038 -0.00022 -0.00016
Rb2 -0.00111 0.00352 -0.00046
Rb3 -0.00006 -0.00085 -0.00013
Rb4 -0.00003 -0.00073 -0.00007
Tl1 -0.00191 0.00064 -0.00072
Tl2 0.00001 0.00041 0.00048
Tl3 0.00077 0.00175 0.00191
Tl4 -0.00012 0.00061 0.00081
V1 0.00371 0.00851 -0.00560
V2 0.00029 -0.00029 -0.00004
V3 -0.00066 0.00059 -0.00086
V4 -0.00038 -0.00139 -0.00119
V5 -0.00108 0.00113 -0.00078
V6 -0.00058 -0.00200 -0.00114
V7 0.02760 0.01936 -0.00610
V8 0.00014 -0.00051 0.00086
V9 0.00002 -0.00051 -0.00005
V10 0.00038 0.00114 0.00157
V11 -0.00029 0.00035 0.00033
V12 0.00026 0.00029 0.00077
K1 0.00035 0.00051 -0.00038
K2 -0.00033 -0.00080 -0.00041
K3 -0.00027 0.00048 0.00026
K4 0.00048 0.00006 -0.00008

Cl8 moved by -0.00479 -0.01422 0.00001; energy -139168.405093
Cl1 0.00027 0.00087 0.00035
Cl2 0.00182 0.00257 -0.00029
Cl3 0.00027 -0.00053 0.00000
Cl4 0.00091 0.00166 -0.00033
Cl5 -0.00402 -0.00487 0.00771
Cl6 -0.00025 -0.00092 -0.00001
Cl7 -0.00056 -0.00086 -0.00472
Cl8 0.04232 0.04086 -0.01220
Cl9 -0.00017 -0.00047 -0.00003
Cl10 -0.00026 -0.00011 0.00031
Cl11 -0.00008 -0.00048 -0.00037
Cl12 -0.00011 -0.00068 0.00057
Cl13 -0.00362 -0.00347 -0.00242
Cl14 -0.00042 0.00063 -0.00018
Cl15 0.00002 0.00002 0.00050
Cl16 -0.00308 0.00006 0.00003
Cl17 -0.00056 -0.00009 -0.00050
Cl18 0.00036 -0.00049 0.00036
Cl19 -0.00029 0.00125 -0.00100
Cl20 -0.00027 -0.00017 -0.00067
Cl21 0.00009 0.00019 0.00057
Cl22 -0.00395 -0.00436 0.00305
Cl23 0.00024 0.00029 0.00049
Cl24 0.00006 -0.00012 0.00051
Cl25 -0.00039 0.00048 -0.00009
Cl26 0.00014 0.00007 -0.00059
Cl27 0.00002 -0.00037 -0.00038
Cl28 0.00015 0.00019 -0.00053
Cl29 0.00004 0.00078 -0.00006
Cl30 -0.00009 -0.00025 -0.00032
Cl31 0.00005 0.00012 -0.00049
Cl32 0.00005 0.00050 -0.00012
Cl33 0.00000 -0.00044 -0.00019
Cl34 -0.00032 -0.00019 -0.00054
Cl35 0.00005 -0.00027 0.00043
Cl36 -0.00043 -0.00066 0.00021
Rb1 -0.00020 0.00021 0.00005
Rb2 0.00128 -0.00346 0.00039
Rb3 -0.00008 0.00004 0.00063
Rb4 -0.00005 -0.00002 -0.00010
Tl1 0.00201 -0.00053 0.00013
Tl2 -0.00023 0.00022 -0.00018
Tl3 -0.00036 -0.00074 -0.00094
Tl4 0.00067 -0.00038 -0.00040
V1 -0.00388 -0.00920 0.00480
V2 -0.00005 0.00056 -0.00007
V3 0.00011 -0.00118 0.00044
V4 -0.00023 0.00001 -0.00105
V5 0.00175 -0.00007 0.00149
V6 0.00016 0.00074 -0.00036
V7 -0.02947 -0.01928 0.00542
V8 -0.00045 0.00067 -0.00095
V9 0.00029 -0.00061 0.00070
V10 0.00031 0.00090 0.00023
V11 -0.00009 -0.00015 0.00078
V12 0.00039 0.00069 0.00062
K1 -0.00041 -0.00041 -0.00074
K2 0.00024 0.00124 -0.00055
K3 0.00023 -0.00014 0.00000
K4 0.00009 0.00015 0.00062

Cl8 moved by 0.00333 0.00548 0.01356; energy -139168.404978
Cl1 0.00352 -0.00159 0.00339
Cl2 -0.00772 0.00022 0.00241
Cl3 0.00017 -0.00022 -0.00019
Cl4 0.00015 -0.00044 0.00427
Cl5 -0.00289 -0.00356 -0.00078
Cl6 -0.00010 -0.00116 -0.00005
Cl7 0.00217 0.00379 0.00571
Cl8 -0.00532 -0.01214 -0.06871
Cl9 -0.00027 0.00022 0.00036
Cl10 -0.00046 0.00049 0.00035
Cl11 0.00004 -0.00058 0.00001
Cl12 -0.00021 0.00017 0.00035
Cl13 0.00364 0.00273 0.00068
Cl14 -0.00274 0.00058 0.00110
Cl15 -0.00002 0.00066 0.00026
Cl16 0.00152 -0.00032 -0.00213
Cl17 -0.00006 0.00058 -0.00014
Cl18 0.00041 0.00064 0.00013
Cl19 0.00361 -0.00079 0.00039
Cl20 0.00002 0.00004 0.00032
Cl21 0.00003 0.00057 0.00017
Cl22 -0.00023 0.00032 -0.00089
Cl23 0.00061 0.00085 0.00026
Cl24 0.00019 0.00022 0.00017
Cl25 -0.00049 0.00099 0.00072
Cl26 0.00050 0.00078 0.00100
Cl27 0.00014 -0.00075 -0.00021
Cl28 -0.00016 0.00095 0.00033
Cl29 0.00053 0.00071 0.00086
Cl30 -0.00028 -0.00052 -0.00012
Cl31 -0.00048 0.00073 0.00074
Cl32 0.00055 0.00071 0.00096
Cl33 -0.00050 -0.00166 0.00011
Cl34 0.00095 -0.00185 0.00168
Cl35 -0.00016 -0.00101 -0.00014
Cl36 -0.00049 -0.00088 0.00022
Rb1 -0.00039 -0.00029 -0.00073
Rb2 -0.00024 0.00099 0.00136
Rb3 -0.00014 -0.00098 -0.00055
Rb4 -0.00009 -0.00050 -0.00018
Tl1 -0.00095 -0.00019 0.00144
Tl2 -0.00004 0.00155 -0.00071
Tl3 0.00097 0.00216 0.00224
Tl4 0.00080 0.00086 -0.00056
V1 -0.00349 0.00081 0.04001
V2 0.00014 0.00004 -0.00015
V3 -0.00190 -0.00079 -0.00257
V4 -0.00032 -0.00095 -0.00055
V5 -0.00026 0.00012 0.00075
V6 -0.00016 -0.00073 -0.00035
V7 0.00882 0.00651 0.00813
V8 0.00025 0.00061 0.00007
V9 -0.00020 -0.00144 -0.00114
V10 0.00035 0.00200 0.00021
V11 -0.00011 -0.00079 -0.00021
V12 0.00006 0.00106 -0.00050
K1 0.00019 0.00032 0.00117
K2 0.00004 0.00006 0.00018
K3 -0.00017 0.00068 -0.00018
K4 0.00070 -0.00060 -0.00076

Cl8 moved by -0.00333 -0.00548 -0.01356; energy -139168.404987
Cl1 -0.00314 0.00146 -0.00311
Cl2 0.00755 0.00016 -0.00192
Cl3 0.00008 -0.00009 0.00005
Cl4 0.00042 0.00076 -0.00434
Cl5 0.00297 0.00330 0.00090
Cl6 -0.00026 -0.00033 -0.00031
Cl7 -0.00178 -0.00359 -0.00493
Cl8 0.00551 0.01181 0.06636
Cl9 -0.00021 -0.00053 -0.00030
Cl10 -0.00024 -0.00026 0.00044
Cl11 -0.00019 -0.00025 -0.00083
Cl12 -0.00020 -0.00031 0.00080
Cl13 -0.00377 -0.00354 -0.00058
Cl14 0.00268 -0.00111 -0.00171
Cl15 0.00005 0.00047 0.00066
Cl16 -0.00155 -0.00024 0.00220
Cl17 -0.00050 -0.00034 -0.00021
Cl18 0.00052 -0.00004 0.00073
Cl19 -0.00337 -0.00006 -0.00004
Cl20 -0.00022 -0.00054 -0.00085
Cl21 0.00007 0.00038 0.00100
Cl22 0.00016 0.00028 0.00164
Cl23 0.00023 0.00031 0.00096
Cl24 0.00030 0.00031 0.00023
Cl25 -0.00024 -0.00008 -0.00077
Cl26 -0.00005 -0.00070 -0.00151
Cl27 -0.00013 0.00005 -0.00092
Cl28 0.00038 -0.00076 -0.00084
Cl29 -0.00021 0.00061 -0.00082
Cl30 -0.00001 0.00029 -0.00090
Cl31 0.00073 -0.00060 -0.00146
Cl32 -0.00011 0.00008 -0.00051
Cl33 0.00035 0.00041 -0.00092
Cl34 -0.00161 0.00137 -0.00279
Cl35 -0.00004 0.00051 -0.00062
Cl36 -0.00020 -0.00011 -0.00079
Rb1 -0.00019 0.00028 0.00064
Rb2 0.00030 -0.00076 -0.00145
Rb3 0.00000 0.00018 0.00105
Rb4 0.00001 -0.00025 0.00000
Tl1 0.00107 0.00029 -0.00202
Tl2 -0.00018 -0.00091 0.00101
Tl3 -0.00062 -0.00124 -0.00163
Tl4 -0.00025 -0.00062 0.00098
V1 0.00287 -0.00181 -0.03742
V2 0.00010 0.00023 0.00005
V3 0.00133 0.00018 0.00215
V4 -0.00028 -0.00042 -0.00168
V5 0.00092 0.00094 -0.00007
V6 -0.00025 -0.00051 -0.00114
V7 -0.00906 -0.00596 -0.00910
V8 -0.00057 -0.00045 -0.00018
V9 0.00051 0.00034 0.00180
V10 0.00034 0.00002 0.00158
V11 -0.00028 0.00100 0.00130
V12 0.00060 -0.00010 0.00191
K1 -0.00021 -0.00033 -0.00231
K2 -0.00014 0.00037 -0.00115
K3 0.00013 -0.00034 0.00042
K4 -0.00012 0.00080 0.00130

Cl9 moved by 0.01500 -0.00002 -0.00004; energy -139168.404874
Cl1 0.00031 -0.00042 0.00011
Cl2 -0.00016 0.00037 0.00033
Cl3 0.00418 -0.00147 0.00112
Cl4 0.00018 0.00001 -0.00001
Cl5 0.00010 -0.00018 0.00009
Cl6 -0.00098 -0.00579 -0.00122
Cl7 -0.00031 -0.00131 0.00003
Cl8 -0.00019 -0.00033 0.00026
Cl9 -0.08032 0.02877 0.00024
Cl10 0.00518 0.00242 0.00203
Cl11 0.00551 -0.00451 -0.00783
Cl12 0.00097 -0.00047 0.00415
Cl13 -0.00004 -0.00032 0.00003
Cl14 0.00003 -0.00032 -0.00025
Cl15 -0.00020 0.00061 0.00043
Cl16 -0.00013 -0.00038 0.00012
Cl17 -0.00033 -0.00004 0.00000
Cl18 0.00097 0.00042 0.00066
Cl19 0.00011 -0.00044 0.00019
Cl20 -0.00018 -0.00025 -0.00030
Cl21 0.00064 0.00067 0.00072
Cl22 -0.00002 0.00024 0.00026
Cl23 0.00527 -0.00100 -0.00376
Cl24 0.00025 0.00028 0.00010
Cl25 -0.00026 0.00042 -0.00009
Cl26 0.00038 -0.00050 0.00000
Cl27 -0.00166 -0.00010 -0.00044
Cl28 0.00018 0.00005 -0.00017
Cl29 0.00016 0.00045 0.00000
Cl30 0.00000 0.00003 -0.00041
Cl31 0.00057 -0.00009 0.00001
Cl32 0.00050 0.00025 0.00014
Cl33 0.00048 -0.00072 -0.00049
Cl34 -0.00067 0.00053 0.00161
Cl35 -0.00007 -0.00019 -0.00019
Cl36 0.00091 0.00315 0.00239
Rb1 0.00521 -0.00078 0.00239
Rb2 -0.00014 0.00059 -0.00033
Rb3 -0.00003 -0.00036 0.00017
Rb4 -0.00008 -0.00045 -0.00034
Tl1 -0.00032 0.00036 -0.00027
Tl2 -0.00112 0.00117 0.00059
Tl3 -0.00001 0.00060 0.00017
Tl4 0.00076 0.00019 0.00045
V1 0.00015 -0.00001 -0.00028
V2 0.04276 -0.01512 0.00348
V3 -0.00042 0.00037 -0.00019
V4 -0.00289 -0.00145 -0.00266
V5 0.00040 0.00062 0.00031
V6 -0.00032 -0.00090 0.00020
V7 0.00001 0.00021 -0.00059
V8 -0.00021 0.00011 -0.00001
V9 -0.00021 -0.00032 0.00021
V10 0.00030 0.00072 0.00003
V11 -0.00033 0.00022 0.00043
V12 0.01167 -0.00520 -0.00385
K1 0.00060 -0.00036 -0.00073
K2 0.00084 -0.00027 0.00013
K3 0.00020 0.00017 0.00061
K4 0.00181 0.00006 0.00026

Cl9 moved by -0.01500 0.00002 0.00004; energy -139168.404867
Cl1 0.00005 0.00031 0.00015
Cl2 0.00000 0.00003 0.00020
Cl3 -0.00398 0.00120 -0.00128
Cl4 0.00040 0.00033 -0.00011
Cl5 -0.00007 -0.00014 0.00012
Cl6 0.00069 0.00424 0.00086
Cl7 0.00067 0.00144 0.00064
Cl8 -0.00012 -0.00020 0.00025
Cl9 0.08275 -0.03030 0.00036
Cl10 -0.00597 -0.00223 -0.00126
Cl11 -0.00575 0.00375 0.00715
Cl12 -0.00135 0.00032 -0.00301
Cl13 0.00000 -0.00042 0.00006
Cl14 -0.00014 -0.00022 -0.00036
Cl15 0.00023 0.00051 0.00049
Cl16 0.00008 -0.00020 -0.00007
Cl17 -0.00023 0.00028 -0.00035
Cl18 -0.00004 0.00019 0.00019
Cl19 0.00017 -0.00041 0.00013
Cl20 -0.00001 -0.00024 -0.00024
Cl21 -0.00054 0.00029 0.00044
Cl22 -0.00003 0.00038 0.00047
Cl23 -0.00433 0.00210 0.00485
Cl24 0.00023 0.00025 0.00028
Cl25 -0.00047 0.00049 0.00004
Cl26 0.00006 0.00059 -0.00050
Cl27 0.00166 -0.00063 -0.00071
Cl28 0.00004 0.00015 -0.00034
Cl29 0.00016 0.00087 0.00004
Cl30 -0.00028 -0.00026 -0.00062
Cl31 -0.00034 0.00023 -0.00070
Cl32 -0.00006 0.00054 0.00032
Cl33 -0.00063 -0.00055 -0.00032
Cl34 0.00002 -0.00103 -0.00269
Cl35 -0.00013 -0.00032 -0.00058
Cl36 -0.00159 -0.00410 -0.00291
Rb1 -0.00530 0.00069 -0.00231
Rb2 0.00019 -0.00034 0.00025
Rb3 -0.00011 -0.00044 0.00033
Rb4 0.00000 -0.00030 0.00017
Tl1 0.00044 -0.00026 -0.00031
Tl2 0.00089 -0.00054 -0.00030
Tl3 0.00041 0.00038 0.00077
Tl4 -0.00020 0.00005 -0.00005
V1 -0.00039 -0.00076 -0.00027
V2 -0.04595 0.01688 -0.00417
V3 -0.00013 -0.00098 -0.00024
V4 0.00226 0.00008 0.00045
V5 0.00027 0.00045 0.00040
V6 -0.00009 -0.00034 -0.00167
V7 -0.00024 0.00032 -0.00037
V8 -0.00010 0.00005 -0.00009
V9 0.00052 -0.00079 0.00044
V10 0.00041 0.00133 0.00177
V11 -0.00006 -0.00002 0.00067
V12 -0.01090 0.00602 0.00510
K1 -0.00061 0.00029 -0.00041
K2 -0.00092 0.00072 -0.00110
K3 -0.00025 0.00016 -0.00035
K4 -0.00126 0.00009 0.00031

Cl9 moved by 0.00479 0.01422 -0.00001; energy -139168.405110
Cl1 -0.00023 0.00086 0.00004
Cl2 0.00006 0.00063 0.00029
Cl3 0.00013 -0.00209 -0.00029
Cl4 0.00052 0.00079 -0.00022
Cl5 0.00031 0.00039 0.00000
Cl6 -0.00629 0.00825 0.00038
Cl7 -0.00086 0.00608 0.00136
Cl8 -0.00005 -0.00001 0.00051
Cl9 0.00169 -0.05287 -0.02569
Cl10 0.00489 -0.00039 0.00185
Cl11 -0.00008 -0.00343 -0.00184
Cl12 -0.00052 -0.00103 0.00072
Cl13 0.00000 -0.00026 -0.00006
Cl14 -0.00002 -0.00029 -0.00033
Cl15 0.00003 0.00049 0.00068
Cl16 0.00000 0.00002 -0.00020
Cl17 -0.00031 0.00014 -0.00022
Cl18 0.00059 0.00006 0.00059
Cl19 0.00012 -0.00037 0.00024
Cl20 -0.00012 -0.00031 -0.00060
Cl21 0.00011 0.00048 0.00094
Cl22 0.00004 0.00026 0.00067
Cl23 -0.00005 -0.00017 0.00101
Cl24 0.00017 0.00031 0.00050
Cl25 -0.00030 0.00082 -0.00008
Cl26 -0.00032 0.00040 -0.00065
Cl27 -0.00027 0.00076 0.00217
Cl28 0.00010 0.00012 -0.00038
Cl29 0.00008 0.00125 -0.00009
Cl30 0.00008 0.00019 -0.00014
Cl31 0.00020 -0.00002 -0.00054
Cl32 0.00010 0.00076 0.00008
Cl33 0.00024 -0.00079 -0.00013
Cl34 0.00021 -0.00197 0.00053
Cl35 -0.00001 -0.00031 0.00016
Cl36 0.00264 0.00303 0.00258
Rb1 0.00090 0.00058 0.00079
Rb2 0.00011 0.00014 0.00014
Rb3 -0.00011 -0.00061 0.00034
Rb4 -0.00003 -0.00063 -0.00043
Tl1 0.00030 -0.00039 -0.00064
Tl2 -0.00012 -0.00006 -0.00004
Tl3 0.00003 0.00077 0.00022
Tl4 -0.00009 -0.00158 0.00025
V1 -0.00071 -0.00174 -0.00038
V2 -0.00126 0.01093 -0.00007
V3 0.00017 -0.00141 0.00047
V4 -0.00051 0.00044 -0.00186
V5 0.00036 0.00049 0.00066
V6 -0.00033 -0.00054 -0.00132
V7 -0.00025 -0.00018 -0.00052
V8 -0.00034 0.00010 -0.00051
V9 0.00043 -0.00090 0.00056
V10 -0.00034 0.00128 -0.00073
V11 -0.00022 0.00002 0.00073
V12 -0.00114 0.02995 0.02035
K1 -0.00031 -0.00065 -0.00210
K2 0.00031 0.00187 -0.00075
K3 0.00016 0.00042 -0.00011
K4 0.00010 -0.00007 0.00115

Cl9 moved by -0.00479 -0.01422 0.00001; energy -139168.405120
Cl1 0.00059 -0.00097 0.00022
Cl2 -0.00022 -0.00024 0.00023
Cl3 0.00014 0.00177 0.00016
Cl4 0.00006 -0.00046 0.00010
Cl5 -0.00027 -0.00071 0.00022
Cl6 0.00579 -0.00954 -0.00071
Cl7 0.00127 -0.00615 -0.00074
Cl8 -0.00026 -0.00052 0.00000
Cl9 -0.00197 0.05165 0.02449
Cl10 -0.00571 0.00063 -0.00108
Cl11 0.00000 0.00257 0.00096
Cl12 0.00013 0.00089 0.00047
Cl13 -0.00004 -0.00048 0.00014
Cl14 -0.00009 -0.00024 -0.00028
Cl15 0.00000 0.00063 0.00024
Cl16 -0.00005 -0.00060 0.00025
Cl17 -0.00026 0.00009 -0.00014
Cl18 0.00034 0.00055 0.00026
Cl19 0.00017 -0.00048 0.00008
Cl20 -0.00008 -0.00018 0.00007
Cl21 -0.00001 0.00048 0.00022
Cl22 -0.00009 0.00037 0.00006
Cl23 0.00086 0.00135 0.00022
Cl24 0.00032 0.00022 -0.00011
Cl25 -0.00043 0.00010 0.00003
Cl26 0.00077 -0.00031 0.00015
Cl27 0.00026 -0.00147 -0.00327
Cl28 0.00012 0.00008 -0.00013
Cl29 0.00025 0.00007 0.00013
Cl30 -0.00036 -0.00043 -0.00088
Cl31 0.00003 0.00017 -0.00017
Cl32 0.00034 0.00003 0.00038
Cl33 -0.00039 -0.00049 -0.00067
Cl34 -0.00084 0.00144 -0.00164
Cl35 -0.00019 -0.00019 -0.00093
Cl36 -0.00329 -0.00396 -0.00307
Rb1 -0.00150 -0.00061 -0.00090
Rb2 -0.00007 0.00012 -0.00023
Rb3 -0.00003 -0.00020 0.00015
Rb4 -0.00005 -0.00012 0.00025
Tl1 -0.00018 0.00048 0.00007
Tl2 -0.00010 0.00072 0.00033
Tl3 0.00037 0.00021 0.00073
Tl4 0.00064 0.00182 0.00015
V1 0.00049 0.00099 -0.00017
V2 0.00171 -0.01082 -0.00001
V3 -0.00073 0.00080 -0.00091
V4 -0.00010 -0.00183 -0.00037
V5 0.00031 0.00058 0.00005
V6 -0.00008 -0.00070 -0.00017
V7 0.00001 0.00072 -0.00044
V8 0.00001 0.00007 0.00041
V9 -0.00012 -0.00022 0.00009
V10 0.00104 0.00077 0.00253
V11 -0.00016 0.00019 0.00037
V12 0.00152 -0.02791 -0.01769
K1 0.00030 0.00058 0.00098
K2 -0.00037 -0.00135 -0.00032
K3 -0.00020 -0.00008 0.00037
K4 0.00041 0.00017 -0.00055

Cl9 moved by 0.00333 0.00548 0.01356; energy -139168.404962
Cl1 0.00002 0.00045 -0.00019
Cl2 0.00000 0.00057 0.00019
Cl3 0.00184 -0.00177 -0.00161
Cl4 0.00041 0.00050 -0.00042
Cl5 0.00012 -0.00015 -0.00013
Cl6 -0.00257 0.00053 -0.00310
Cl7 -0.00062 0.00418 0.00017
Cl8 -0.00011 -0.00012 0.00066
Cl9 -0.00766 -0.04252 -0.05804
Cl10 0.00371 0.00083 0.00041
Cl11 -0.00650 0.00080 0.00064
Cl12 0.00414 -0.00194 0.00381
Cl13 -0.00006 -0.00062 0.00033
Cl14 0.00013 -0.00037 -0.00005
Cl15 -0.00001 0.00089 0.00126
Cl16 -0.00004 -0.00032 0.00007
Cl17 -0.00029 -0.00019 0.00022
Cl18 0.00071 0.00012 0.00092
Cl19 0.00011 -0.00045 0.00053
Cl20 -0.00025 -0.00050 0.00003
Cl21 0.00007 0.00084 0.00123
Cl22 0.00012 0.00049 0.00090
Cl23 -0.00289 0.00148 0.00266
Cl24 0.00016 0.00042 0.00087
Cl25 -0.00034 0.00053 0.00002
Cl26 0.00030 -0.00033 -0.00047
Cl27 -0.00010 0.00289 0.00201
Cl28 0.00011 -0.00005 -0.00009
Cl29 0.00008 0.00099 -0.00018
Cl30 0.00028 0.00038 -0.00005
Cl31 0.00017 -0.00025 -0.00024
Cl32 0.00021 0.00060 -0.00020
Cl33 0.00023 -0.00043 0.00017
Cl34 0.00163 0.00024 0.00564
Cl35 0.00011 0.00000 0.00063
Cl36 0.00297 0.00278 0.00078
Rb1 0.00297 0.00005 0.00248
Rb2 -0.00005 0.00070 -0.00012
Rb3 -0.00007 -0.00037 -0.00007
Rb4 -0.00005 -0.00073 -0.00104
Tl1 0.00022 -0.00063 -0.00044
Tl2 -0.00032 -0.00031 0.00071
Tl3 -0.00029 0.00110 -0.00069
Tl4 0.00022 -0.00099 0.00085
V1 -0.00047 -0.00115 -0.00020
V2 0.00716 0.00180 0.00930
V3 0.00000 -0.00063 0.00096
V4 -0.00116 -0.00035 -0.00147
V5 0.00027 0.00079 -0.00005
V6 -0.00035 -0.00090 -0.00208
V7 -0.00012 0.00021 -0.00072
V8 -0.00051 -0.00041 -0.00117
V9 0.00007 -0.00049 0.00051
V10 -0.00113 0.00000 -0.00066
V11 -0.00022 0.00036 0.00014
V12 -0.00314 0.03140 0.03570
K1 -0.00039 -0.00159 -0.00237
K2 0.00051 0.00135 -0.00006
K3 0.00038 0.00024 -0.00077
K4 0.00029 0.00006 0.00192

Cl9 moved by -0.00333 -0.00548 -0.01356; energy -139168.404980
Cl1 0.00034 -0.00056 0.00045
Cl2 -0.00016 -0.00017 0.00034
Cl3 -0.00158 0.00146 0.00150
Cl4 0.00017 -0.00017 0.00030
Cl5 -0.00009 -0.00017 0.00035
Cl6 0.00225 -0.00213 0.00271
Cl7 0.00101 -0.00411 0.00051
Cl8 -0.00020 -0.00041 -0.00014
Cl9 0.00747 0.03978 0.05576
Cl10 -0.00447 -0.00059 0.00041
Cl11 0.00634 -0.00165 -0.00148
Cl12 -0.00467 0.00185 -0.00272
Cl13 0.00002 -0.00012 -0.00024
Cl14 -0.00024 -0.00016 -0.00056
Cl15 0.00004 0.00023 -0.00035
Cl16 -0.00001 -0.00026 -0.00001
Cl17 -0.00027 0.00043 -0.00058
Cl18 0.00022 0.00049 -0.00007
Cl19 0.00018 -0.00040 -0.00020
Cl20 0.00005 0.00001 -0.00057
Cl21 0.00002 0.00012 -0.00007
Cl22 -0.00017 0.00013 -0.00017
Cl23 0.00379 -0.00033 -0.00145
Cl24 0.00032 0.00011 -0.00048
Cl25 -0.00038 0.00038 -0.00007
Cl26 0.00014 0.00042 -0.00003
Cl27 0.00009 -0.00355 -0.00311
Cl28 0.00011 0.00025 -0.00043
Cl29 0.00024 0.00034 0.00022
Cl30 -0.00056 -0.00061 -0.00098
Cl31 0.00006 0.00040 -0.00047
Cl32 0.00023 0.00019 0.00066
Cl33 -0.00038 -0.00084 -0.00098
Cl34 -0.00222 -0.00073 -0.00657
Cl35 -0.00030 -0.00050 -0.00140
Cl36 -0.00363 -0.00374 -0.00134
Rb1 -0.00344 -0.00009 -0.00258
Rb2 0.00010 -0.00045 0.00003
Rb3 -0.00007 -0.00044 0.00057
Rb4 -0.00003 -0.00003 0.00087
Tl1 -0.00010 0.00072 -0.00014
Tl2 0.00010 0.00096 -0.00042
Tl3 0.00068 -0.00011 0.00163
Tl4 0.00033 0.00123 -0.00044
V1 0.00024 0.00038 -0.00036
V2 -0.00686 -0.00155 -0.00939
V3 -0.00056 0.00002 -0.00140
V4 0.00056 -0.00103 -0.00078
V5 0.00040 0.00028 0.00076
V6 -0.00006 -0.00034 0.00059
V7 -0.00011 0.00032 -0.00024
V8 0.00019 0.00058 0.00107
V9 0.00025 -0.00063 0.00014
V10 0.00181 0.00203 0.00246
V11 -0.00017 -0.00016 0.00097
V12 0.00334 -0.02796 -0.03205
K1 0.00039 0.00154 0.00125
K2 -0.00059 -0.00090 -0.00093
K3 -0.00041 0.00010 0.00103
K4 0.00029 0.00013 -0.00138

Cl10 moved by 0.01500 -0.00002 -0.00004; energy -139168.405149
Cl1 0.00028 -0.00004 0.00004
Cl2 -0.00067 -0.00076 -0.00018
Cl3 -0.00062 -0.00667 -0.00049
Cl4 0.00046 0.00002 -0.00007
Cl5 0.00012 -0.00040 0.00010
Cl6 -0.00032 0.00175 0.00041
Cl7 0.00097 -0.00054 0.00044
Cl8 -0.00013 -0.00038 0.00017
Cl9 0.00541 0.00361 0.00171
Cl10 -0.04404 -0.00842 -0.01873
Cl11 -0.00058 0.00047 0.00122
Cl12 -0.00119 0.00408 -0.00367
Cl13 0.00008 -0.00049 0.00003
Cl14 -0.00009 -0.00024 -0.00026
Cl15 0.00050 0.00053 0.00066
Cl16 -0.00006 -0.00014 -0.00006
Cl17 -0.00030 0.00018 -0.00029
Cl18 0.00043 -0.00101 0.00253
Cl19 0.00010 -0.00028 0.00019
Cl20 -0.00013 -0.00027 0.00005
Cl21 -0.00034 0.00131 0.00233
Cl22 0.00028 0.00054 0.00056
Cl23 0.00512 -0.00031 0.00366
Cl24 0.00034 0.00035 0.00058
Cl25 -0.00056 0.00044 0.00010
Cl26 0.00063 0.00001 -0.00022
Cl27 0.00008 -0.00012 -0.00024
Cl28 0.00002 -0.00001 -0.00014
Cl29 0.00025 0.00077 -0.00001
Cl30 -0.00006 -0.00009 -0.00038
Cl31 -0.00016 0.00012 -0.00046
Cl32 0.00215 0.00311 -0.00135
Cl33 -0.00009 -0.00059 -0.00028
Cl34 0.00007 -0.00036 -0.00030
Cl35 -0.00011 -0.00019 -0.00035
Cl36 0.00012 -0.00037 -0.00019
Rb1 0.00075 -0.00037 -0.00021
Rb2 0.00039 0.00032 -0.00008
Rb3 -0.00021 -0.00028 0.00008
Rb4 0.00023 -0.00030 -0.00032
Tl1 -0.00031 -0.00120 -0.00047
Tl2 0.00021 0.00033 0.00036
Tl3 0.00012 0.00055 0.00040
Tl4 0.00024 -0.00027 0.00012
V1 -0.00007 0.00019 -0.00013
V2 0.01615 0.01584 0.00217
V3 -0.00109 -0.00014 -0.00050
V4 0.01393 -0.00972 0.00955
V5 0.00027 0.00047 0.00022
V6 -0.00079 -0.00103 -0.00215
V7 -0.00018 0.00043 -0.00028
V8 -0.00042 0.00001 -0.00027
V9 0.00016 -0.00054 0.00068
V10 0.00014 0.00095 0.00075
V11 0.00010 0.00006 0.00048
V12 -0.00017 -0.00036 -0.00063
K1 0.00051 0.00012 0.00002
K2 -0.00082 0.00034 -0.00004
K3 0.00001 0.00003 -0.00027
K4 0.00290 -0.00104 0.00341

Cl10 moved by -0.01500 0.00002 0.00004; energy -139168.405159
Cl1 0.00008 -0.00006 0.00022
Cl2 0.00051 0.00118 0.00071
Cl3 0.00090 0.00636 0.00035
Cl4 0.00012 0.00031 -0.00006
Cl5 -0.00009 0.00008 0.00012
Cl6 -0.00005 -0.00324 -0.00077
Cl7 -0.00059 0.00065 0.00023
Cl8 -0.00018 -0.00015 0.00034
Cl9 -0.00575 -0.00381 -0.00160
Cl10 0.04345 0.00770 0.01972
Cl11 0.00041 -0.00132 -0.00206
Cl12 0.00074 -0.00422 0.00483
Cl13 -0.00013 -0.00025 0.00006
Cl14 -0.00002 -0.00030 -0.00035
Cl15 -0.00046 0.00060 0.00026
Cl16 0.00001 -0.00044 0.00011
Cl17 -0.00026 0.00005 -0.00007
Cl18 0.00052 0.00162 -0.00169
Cl19 0.00019 -0.00057 0.00014
Cl20 -0.00006 -0.00022 -0.00058
Cl21 0.00045 -0.00035 -0.00114
Cl22 -0.00033 0.00009 0.00017
Cl23 -0.00440 0.00152 -0.00254
Cl24 0.00015 0.00018 -0.00019
Cl25 -0.00017 0.00047 -0.00015
Cl26 -0.00019 0.00008 -0.00028
Cl27 -0.00008 -0.00059 -0.00089
Cl28 0.00020 0.00021 -0.00038
Cl29 0.00007 0.00056 0.00006
Cl30 -0.00023 -0.00014 -0.00065
Cl31 0.00039 0.00003 -0.00025
Cl32 -0.00173 -0.00237 0.00185
Cl33 -0.00006 -0.00068 -0.00052
Cl34 -0.00070 -0.00015 -0.00077
Cl35 -0.00009 -0.00031 -0.00042
Cl36 -0.00081 -0.00062 -0.00037
Rb1 -0.00150 0.00042 0.00022
Rb2 -0.00035 -0.00007 -0.00001
Rb3 0.00007 -0.00052 0.00042
Rb4 -0.00031 -0.00045 0.00014
Tl1 0.00043 0.00130 -0.00009
Tl2 -0.00043 0.00032 -0.00007
Tl3 0.00027 0.00044 0.00054
Tl4 0.00031 0.00051 0.00028
V1 -0.00015 -0.00095 -0.00042
V2 -0.01582 -0.01506 -0.00219
V3 0.00054 -0.00046 0.00007
V4 -0.01468 0.00867 -0.01224
V5 0.00040 0.00060 0.00048
V6 0.00036 -0.00022 0.00067
V7 -0.00006 0.00010 -0.00068
V8 0.00010 0.00016 0.00017
V9 0.00015 -0.00057 -0.00003
V10 0.00055 0.00108 0.00104
V11 -0.00048 0.00014 0.00063
V12 0.00084 0.00133 0.00201
K1 -0.00046 -0.00022 -0.00122
K2 0.00073 0.00010 -0.00092
K3 -0.00005 0.00031 0.00052
K4 -0.00227 0.00117 -0.00274

Cl10 moved by 0.00479 0.01422 -0.00001; energy -139168.404736
Cl1 0.00012 0.00070 0.00015
Cl2 -0.00136 0.00688 0.00222
Cl3 -0.00400 0.00719 -0.00104
Cl4 0.00040 0.00072 -0.00024
Cl5 -0.00023 0.00099 0.00000
Cl6 0.00216 0.00295 0.00134
Cl7 -0.00012 0.00019 0.00033
Cl8 -0.00033 -0.00001 0.00055
Cl9 0.00375 -0.00023 0.00127
Cl10 -0.02282 -0.09809 0.01301
Cl11 0.00060 0.00072 0.00348
Cl12 0.00207 0.00534 -0.00626
Cl13 -0.00002 -0.00007 0.00018
Cl14 -0.00005 -0.00019 -0.00035
Cl15 0.00023 0.00024 0.00036
Cl16 0.00022 0.00032 -0.00001
Cl17 -0.00024 0.00054 -0.00060
Cl18 -0.00081 -0.00074 -0.00075
Cl19 0.00020 -0.00034 0.00046
Cl20 -0.00010 -0.00029 -0.00051
Cl21 0.00083 -0.00118 0.00253
Cl22 0.00012 -0.00001 0.00079
Cl23 0.00148 -0.00120 0.00195
Cl24 0.00028 0.00020 0.00028
Cl25 -0.00043 0.00070 -0.00028
Cl26 0.00027 -0.00006 -0.00054
Cl27 0.00018 0.00005 -0.00019
Cl28 0.00012 0.00016 -0.00060
Cl29 0.00042 0.00143 -0.00031
Cl30 -0.00015 0.00005 -0.00039
Cl31 0.00010 -0.00010 -0.00087
Cl32 0.00408 0.00453 -0.00234
Cl33 -0.00017 -0.00069 -0.00017
Cl34 0.00006 -0.00057 -0.00005
Cl35 -0.00012 -0.00032 -0.00009
Cl36 -0.00013 -0.00024 0.00005
Rb1 -0.00123 0.00172 0.00018
Rb2 0.00019 -0.00088 0.00043
Rb3 -0.00011 -0.00058 0.00051
Rb4 0.00005 -0.00033 0.00020
Tl1 -0.00123 -0.00103 -0.00165
Tl2 0.00022 -0.00107 -0.00058
Tl3 0.00012 0.00069 0.00027
Tl4 -0.00006 -0.00175 0.00038
V1 0.00084 -0.00136 -0.00019
V2 0.02103 0.05426 0.00336
V3 -0.00133 -0.00093 0.00000
V4 -0.00469 0.01957 -0.01439
V5 0.00021 0.00015 0.00039
V6 -0.00028 0.00016 -0.00087
V7 -0.00016 -0.00083 -0.00153
V8 -0.00022 0.00027 -0.00026
V9 0.00008 -0.00072 0.00164
V10 0.00019 0.00099 0.00043
V11 0.00002 -0.00009 0.00104
V12 -0.00094 0.00019 -0.00080
K1 0.00094 0.00093 -0.00172
K2 -0.00060 -0.00006 -0.00003
K3 -0.00004 0.00028 -0.00046
K4 0.00043 0.00084 0.00033

Cl10 moved by -0.00479 -0.01422 0.00001; energy -139168.404757
Cl1 0.00024 -0.00081 0.00011
Cl2 0.00126 -0.00669 -0.00176
Cl3 0.00418 -0.00739 0.00088
Cl4 0.00018 -0.00039 0.00012
Cl5 0.00027 -0.00132 0.00022
Cl6 -0.00248 -0.00439 -0.00168
Cl7 0.00049 -0.00006 0.00033
Cl8 0.00003 -0.00051 -0.00004
Cl9 -0.00422 -0.00011 -0.00120
Cl10 0.02059 0.09429 -0.01237
Cl11 -0.00075 -0.00157 -0.00428
Cl12 -0.00245 -0.00541 0.00729
Cl13 -0.00002 -0.00068 -0.00010
Cl14 -0.00006 -0.00034 -0.00026
Cl15 -0.00019 0.00089 0.00057
Cl16 -0.00027 -0.00091 0.00006
Cl17 -0.00032 -0.00031 0.00024
Cl18 0.00174 0.00132 0.00161
Cl19 0.00008 -0.00051 -0.00014
Cl20 -0.00010 -0.00021 -0.00003
Cl21 -0.00073 0.00216 -0.00135
Cl22 -0.00017 0.00065 -0.00006
Cl23 -0.00062 0.00237 -0.00073
Cl24 0.00021 0.00033 0.00011
Cl25 -0.00030 0.00022 0.00024
Cl26 0.00018 0.00016 0.00004
Cl27 -0.00018 -0.00076 -0.00093
Cl28 0.00010 0.00004 0.00009
Cl29 -0.00010 -0.00011 0.00036
Cl30 -0.00013 -0.00029 -0.00064
Cl31 0.00012 0.00025 0.00016
Cl32 -0.00377 -0.00387 0.00289
Cl33 0.00001 -0.00058 -0.00064
Cl34 -0.00068 0.00006 -0.00101
Cl35 -0.00007 -0.00018 -0.00067
Cl36 -0.00056 -0.00077 -0.00061
Rb1 0.00066 -0.00175 -0.00028
Rb2 -0.00014 0.00114 -0.00052
Rb3 -0.00003 -0.00022 -0.00001
Rb4 -0.00012 -0.00042 -0.00039
Tl1 0.00137 0.00113 0.00110
Tl2 -0.00043 0.00172 0.00087
Tl3 0.00028 0.00029 0.00068
Tl4 0.00061 0.00200 0.00002
V1 -0.00109 0.00058 -0.00036
V2 -0.01899 -0.04989 -0.00293
V3 0.00079 0.00032 -0.00043
V4 0.00384 -0.02086 0.01183
V5 0.00047 0.00092 0.00032
V6 -0.00014 -0.00141 -0.00062
V7 -0.00008 0.00137 0.00059
V8 -0.00010 -0.00011 0.00016
V9 0.00023 -0.00041 -0.00101
V10 0.00050 0.00105 0.00137
V11 -0.00040 0.00029 0.00006
V12 0.00159 0.00080 0.00218
K1 -0.00095 -0.00103 0.00058
K2 0.00051 0.00052 -0.00093
K3 0.00001 0.00005 0.00072
K4 0.00013 -0.00065 0.00019

Cl10 moved by 0.00333 0.00548 0.01356; energy -139168.405056
Cl1 0.00016 0.00017 -0.00026
Cl2 -0.00096 0.00397 0.00046
Cl3 -0.00216 0.00167 -0.00333
Cl4 0.00037 0.00013 -0.00035
Cl5 -0.00010 0.00018 -0.00016
Cl6 0.00116 0.00205 -0.00088
Cl7 0.00033 0.00003 -0.00027
Cl8 -0.00021 -0.00009 0.00028
Cl9 0.00334 0.00109 -0.00006
Cl10 -0.03065 -0.02060 -0.04731
Cl11 0.00214 0.00469 0.00417
Cl12 -0.00313 -0.00502 0.00043
Cl13 0.00009 -0.00052 0.00021
Cl14 0.00000 -0.00020 0.00001
Cl15 0.00034 0.00053 0.00093
Cl16 0.00000 -0.00006 -0.00005
Cl17 -0.00024 -0.00017 0.00018
Cl18 0.00188 -0.00198 0.00183
Cl19 0.00015 -0.00013 0.00038
Cl20 -0.00008 -0.00035 0.00042
Cl21 0.00242 0.00054 0.00660
Cl22 0.00026 0.00063 0.00080
Cl23 0.00382 0.00025 0.00114
Cl24 0.00048 0.00032 0.00098
Cl25 -0.00046 0.00027 0.00026
Cl26 0.00051 -0.00027 -0.00021
Cl27 0.00027 0.00017 -0.00001
Cl28 -0.00004 -0.00014 0.00016
Cl29 0.00019 0.00071 0.00005
Cl30 -0.00004 -0.00002 -0.00008
Cl31 -0.00015 -0.00041 0.00048
Cl32 0.00028 0.00053 -0.00085
Cl33 -0.00023 -0.00034 0.00016
Cl34 0.00008 -0.00024 0.00010
Cl35 -0.00021 -0.00006 0.00036
Cl36 0.00001 -0.00016 -0.00010
Rb1 -0.00088 0.00064 0.00144
Rb2 0.00011 0.00049 0.00025
Rb3 -0.00017 -0.00015 -0.00021
Rb4 0.00024 -0.00009 -0.00096
Tl1 -0.00080 -0.00153 0.00002
Tl2 0.00033 -0.00055 0.00001
Tl3 0.00029 0.00045 -0.00025
Tl4 0.00002 -0.00049 0.00043
V1 0.00042 -0.00051 0.00027
V2 0.01166 0.02451 0.01143
V3 -0.00039 -0.00022 0.00012
V4 0.00897 -0.00893 0.02035
V5 0.00016 0.00051 -0.00010
V6 -0.00176 -0.00072 -0.00184
V7 -0.00010 -0.00007 -0.00066
V8 -0.00041 -0.00021 -0.00102
V9 0.00033 0.00004 0.00026
V10 0.00012 0.00068 0.00009
V11 -0.00026 0.00048 -0.00029
V12 -0.00123 -0.00040 0.00001
K1 0.00077 -0.00033 -0.00002
K2 -0.00030 0.00055 0.00035
K3 -0.00008 -0.00016 -0.00104
K4 0.00336 -0.00117 0.00492

Cl10 moved by -0.00333 -0.00548 -0.01356; energy -139168.405047
Cl1 0.00020 -0.00028 0.00052
Cl2 0.00083 -0.00364 0.00008
Cl3 0.00244 -0.00207 0.00319
Cl4 0.00022 0.00020 0.00022
Cl5 0.00014 -0.00051 0.00038
Cl6 -0.00151 -0.00353 0.00049
Cl7 0.00004 0.00010 0.00094
Cl8 -0.00010 -0.00044 0.00024
Cl9 -0.00381 -0.00139 0.00011
Cl10 0.02973 0.01916 0.04870
Cl11 -0.00223 -0.00537 -0.00486
Cl12 0.00270 0.00484 0.00078
Cl13 -0.00013 -0.00022 -0.00012
Cl14 -0.00011 -0.00034 -0.00062
Cl15 -0.00031 0.00060 -0.00001
Cl16 -0.00005 -0.00052 0.00010
Cl17 -0.00033 0.00041 -0.00053
Cl18 -0.00096 0.00262 -0.00097
Cl19 0.00014 -0.00072 -0.00005
Cl20 -0.00012 -0.00015 -0.00095
Cl21 -0.00240 0.00044 -0.00563
Cl22 -0.00031 -0.00001 -0.00007
Cl23 -0.00300 0.00092 0.00008
Cl24 0.00001 0.00021 -0.00060
Cl25 -0.00027 0.00064 -0.00031
Cl26 -0.00006 0.00036 -0.00030
Cl27 -0.00026 -0.00088 -0.00112
Cl28 0.00026 0.00034 -0.00067
Cl29 0.00013 0.00062 -0.00001
Cl30 -0.00025 -0.00021 -0.00094
Cl31 0.00037 0.00056 -0.00118
Cl32 0.00018 0.00028 0.00130
Cl33 0.00007 -0.00093 -0.00096
Cl34 -0.00070 -0.00028 -0.00117
Cl35 0.00002 -0.00044 -0.00113
Cl36 -0.00069 -0.00084 -0.00047
Rb1 0.00027 -0.00064 -0.00152
Rb2 -0.00007 -0.00024 -0.00035
Rb3 0.00003 -0.00066 0.00071
Rb4 -0.00032 -0.00067 0.00078
Tl1 0.00093 0.00162 -0.00060
Tl2 -0.00054 0.00119 0.00029
Tl3 0.00011 0.00054 0.00119
Tl4 0.00053 0.00073 -0.00003
V1 -0.00065 -0.00027 -0.00083
V2 -0.01096 -0.02321 -0.01156
V3 -0.00017 -0.00039 -0.00054
V4 -0.01006 0.00827 -0.02332
V5 0.00051 0.00056 0.00081
V6 0.00136 -0.00053 0.00035
V7 -0.00014 0.00061 -0.00030
V8 0.00009 0.00037 0.00092
V9 -0.00002 -0.00115 0.00040
V10 0.00057 0.00135 0.00171
V11 -0.00012 -0.00028 0.00140
V12 0.00187 0.00138 0.00139
K1 -0.00073 0.00023 -0.00118
K2 0.00021 -0.00010 -0.00131
K3 0.00004 0.00050 0.00130
K4 -0.00261 0.00122 -0.00416

Cl11 moved by 0.01500 -0.00002 -0.00004; energy -139168.404920
Cl1 -0.00003 -0.00036 0.00050
Cl2 -0.00006 0.00034 0.00026
Cl3 0.00102 -0.00086 0.00402
Cl4 0.00071 -0.00054 0.00014
Cl5 0.00020 -0.00013 0.00007
Cl6 -0.00087 0.00187 -0.00346
Cl7 0.00021 -0.00023 0.00038
Cl8 -0.00012 -0.00026 0.00038
Cl9 0.00544 -0.00211 -0.00775
Cl10 -0.00083 0.00099 0.00257
Cl11 -0.07534 -0.02122 0.02029
Cl12 -0.00187 -0.00016 0.00078
Cl13 0.00000 -0.00039 0.00002
Cl14 -0.00003 -0.00031 -0.00041
Cl15 0.00001 0.00049 0.00038
Cl16 -0.00001 -0.00017 -0.00014
Cl17 -0.00038 0.00014 -0.00024
Cl18 0.00054 0.00036 0.00061
Cl19 0.00014 -0.00042 0.00020
Cl20 -0.00036 -0.00040 -0.00016
Cl21 0.00007 0.00055 0.00074
Cl22 -0.00004 0.00030 0.00027
Cl23 0.00092 0.00058 0.00043
Cl24 0.00004 0.00024 0.00022
Cl25 -0.00048 0.00073 0.00004
Cl26 0.00053 -0.00017 -0.00025
Cl27 0.00115 0.00250 0.00164
Cl28 0.00022 0.00025 -0.00050
Cl29 -0.00022 0.00035 -0.00008
Cl30 0.00052 0.00007 -0.00059
Cl31 0.00212 0.00360 -0.00225
Cl32 0.00024 0.00056 0.00036
Cl33 0.00457 -0.00254 -0.00417
Cl34 0.00536 -0.00088 0.00278
Cl35 0.00041 -0.00026 -0.00016
Cl36 0.00387 0.00180 -0.00025
Rb1 -0.00300 -0.00024 -0.00046
Rb2 0.00019 0.00025 -0.00012
Rb3 -0.00012 -0.00035 0.00030
Rb4 -0.00004 -0.00065 -0.00035
Tl1 0.00004 0.00001 -0.00035
Tl2 -0.00010 0.00191 0.00007
Tl3 -0.00063 0.00077 0.00011
Tl4 0.00006 -0.00098 0.00034
V1 -0.00012 -0.00024 -0.00051
V2 0.01025 0.00092 -0.00650
V3 -0.00033 0.00004 -0.00029
V4 -0.00038 -0.00109 -0.00184
V5 0.00042 0.00057 0.00039
V6 -0.00028 -0.00065 -0.00066
V7 -0.00019 0.00023 -0.00053
V8 -0.00019 0.00072 0.00040
V9 -0.00021 -0.00116 -0.00001
V10 -0.00200 0.00030 -0.00071
V11 0.00044 -0.00021 0.00107
V12 0.04620 0.01544 -0.00786
K1 0.00018 0.00004 -0.00052
K2 -0.00038 0.00002 0.00012
K3 0.00093 0.00041 0.00116
K4 0.00158 -0.00034 0.00010

Cl11 moved by -0.01500 0.00002 0.00004; energy -139168.404939
Cl1 0.00040 0.00026 -0.00025
Cl2 -0.00010 0.00006 0.00027
Cl3 -0.00077 0.00056 -0.00424
Cl4 -0.00013 0.00088 -0.00027
Cl5 -0.00017 -0.00018 0.00015
Cl6 0.00046 -0.00340 0.00312
Cl7 0.00015 0.00036 0.00029
Cl8 -0.00019 -0.00026 0.00014
Cl9 -0.00582 0.00176 0.00767
Cl10 0.00015 -0.00075 -0.00176
Cl11 0.07193 0.01893 -0.02072
Cl12 0.00146 0.00002 0.00040
Cl13 -0.00005 -0.00035 0.00007
Cl14 -0.00008 -0.00022 -0.00020
Cl15 0.00003 0.00064 0.00054
Cl16 -0.00004 -0.00042 0.00019
Cl17 -0.00018 0.00010 -0.00011
Cl18 0.00040 0.00025 0.00024
Cl19 0.00015 -0.00043 0.00013
Cl20 0.00017 -0.00010 -0.00039
Cl21 0.00002 0.00041 0.00043
Cl22 -0.00001 0.00033 0.00047
Cl23 -0.00008 0.00058 0.00078
Cl24 0.00044 0.00029 0.00017
Cl25 -0.00024 0.00018 -0.00009
Cl26 -0.00009 0.00026 -0.00026
Cl27 -0.00118 -0.00321 -0.00276
Cl28 0.00000 -0.00006 -0.00002
Cl29 0.00055 0.00098 0.00012
Cl30 -0.00081 -0.00030 -0.00043
Cl31 -0.00191 -0.00352 0.00158
Cl32 0.00020 0.00024 0.00009
Cl33 -0.00483 0.00132 0.00350
Cl34 -0.00589 0.00036 -0.00380
Cl35 -0.00062 -0.00024 -0.00060
Cl36 -0.00451 -0.00276 -0.00032
Rb1 0.00243 0.00025 0.00037
Rb2 -0.00015 0.00000 0.00003
Rb3 -0.00002 -0.00046 0.00020
Rb4 -0.00004 -0.00010 0.00017
Tl1 0.00008 0.00008 -0.00022
Tl2 -0.00014 -0.00127 0.00023
Tl3 0.00103 0.00022 0.00082
Tl4 0.00050 0.00122 0.00007
V1 -0.00010 -0.00053 -0.00004
V2 -0.01013 -0.00064 0.00662
V3 -0.00023 -0.00066 -0.00013
V4 -0.00024 -0.00028 -0.00040
V5 0.00025 0.00050 0.00032
V6 -0.00014 -0.00059 -0.00084
V7 -0.00004 0.00030 -0.00043
V8 -0.00014 -0.00057 -0.00051
V9 0.00052 0.00004 0.00066
V10 0.00271 0.00174 0.00249
V11 -0.00083 0.00041 0.00003
V12 -0.04219 -0.01295 0.00861
K1 -0.00019 -0.00012 -0.00062
K2 0.00029 0.00043 -0.00108
K3 -0.00100 -0.00008 -0.00091
K4 -0.00101 0.00051 0.00043

Cl11 moved by 0.00479 0.01422 -0.00001; energy -139168.405099
Cl1 0.00020 0.00063 -0.00026
Cl2 -0.00015 0.00058 0.00018
Cl3 0.00022 -0.00126 -0.00014
Cl4 0.00005 0.00144 -0.00022
Cl5 0.00005 0.00001 -0.00015
Cl6 0.00361 0.00404 -0.00758
Cl7 0.00008 0.00039 0.00036
Cl8 -0.00015 -0.00020 0.00010
Cl9 -0.00239 -0.00244 0.00053
Cl10 0.00035 0.00124 0.00575
Cl11 -0.04340 -0.03893 0.01218
Cl12 -0.00083 -0.00157 0.00099
Cl13 -0.00006 -0.00038 -0.00015
Cl14 -0.00002 -0.00034 -0.00059
Cl15 0.00004 0.00059 0.00061
Cl16 0.00005 -0.00006 -0.00051
Cl17 -0.00034 0.00028 -0.00035
Cl18 0.00057 0.00022 0.00057
Cl19 0.00011 -0.00044 0.00001
Cl20 -0.00030 -0.00001 -0.00109
Cl21 0.00015 0.00051 0.00094
Cl22 0.00004 0.00025 0.00047
Cl23 0.00058 0.00060 0.00086
Cl24 0.00015 0.00023 0.00051
Cl25 -0.00037 0.00116 0.00013
Cl26 0.00019 0.00040 -0.00016
Cl27 0.00373 0.00286 0.00165
Cl28 0.00033 0.00048 -0.00052
Cl29 0.00051 0.00172 0.00021
Cl30 -0.00010 0.00002 0.00013
Cl31 0.00365 0.00474 -0.00302
Cl32 0.00037 0.00088 0.00038
Cl33 0.00047 -0.00180 -0.00071
Cl34 0.00007 -0.00201 0.00068
Cl35 0.00010 -0.00044 -0.00001
Cl36 0.00219 -0.00083 -0.00023
Rb1 -0.00203 0.00023 -0.00038
Rb2 0.00011 0.00024 0.00028
Rb3 -0.00006 -0.00081 0.00015
Rb4 -0.00002 -0.00080 -0.00054
Tl1 -0.00007 -0.00033 -0.00031
Tl2 -0.00022 0.00188 -0.00017
Tl3 -0.00023 0.00090 0.00066
Tl4 -0.00005 -0.00134 0.00029
V1 0.00009 -0.00089 0.00004
V2 0.00407 0.00891 -0.00512
V3 -0.00051 -0.00124 -0.00025
V4 -0.00078 0.00017 -0.00188
V5 0.00039 0.00061 0.00112
V6 -0.00033 -0.00062 -0.00116
V7 -0.00013 0.00005 -0.00025
V8 -0.00025 0.00050 -0.00032
V9 -0.00029 -0.00218 -0.00014
V10 -0.00108 0.00185 -0.00029
V11 0.00006 -0.00068 0.00140
V12 0.03014 0.02005 -0.00536
K1 0.00021 -0.00015 -0.00089
K2 -0.00025 0.00058 -0.00007
K3 0.00049 0.00101 0.00137
K4 0.00100 -0.00052 0.00028

Cl11 moved by -0.00479 -0.01422 0.00001; energy -139168.405116
Cl1 0.00016 -0.00074 0.00051
Cl2 -0.00001 -0.00018 0.00035
Cl3 0.00006 0.00094 0.00003
Cl4 0.00053 -0.00110 0.00009
Cl5 -0.00001 -0.00034 0.00037
Cl6 -0.00386 -0.00544 0.00705
Cl7 0.00029 -0.00027 0.00030
Cl8 -0.00016 -0.00033 0.00041
Cl9 0.00184 0.00215 -0.00041
Cl10 -0.00106 -0.00103 -0.00506
Cl11 0.04171 0.03774 -0.01281
Cl12 0.00042 0.00143 0.00019
Cl13 0.00002 -0.00036 0.00024
Cl14 -0.00009 -0.00020 -0.00002
Cl15 -0.00001 0.00054 0.00031
Cl16 -0.00010 -0.00052 0.00056
Cl17 -0.00022 -0.00005 -0.00001
Cl18 0.00037 0.00038 0.00029
Cl19 0.00018 -0.00040 0.00031
Cl20 0.00011 -0.00049 0.00056
Cl21 -0.00006 0.00046 0.00023
Cl22 -0.00009 0.00038 0.00026
Cl23 0.00026 0.00057 0.00035
Cl24 0.00034 0.00030 -0.00012
Cl25 -0.00035 -0.00025 -0.00018
Cl26 0.00025 -0.00032 -0.00034
Cl27 -0.00363 -0.00351 -0.00274
Cl28 -0.00012 -0.00028 0.00001
Cl29 -0.00019 -0.00040 -0.00017
Cl30 -0.00018 -0.00026 -0.00115
Cl31 -0.00355 -0.00474 0.00242
Cl32 0.00006 -0.00009 0.00007
Cl33 -0.00059 0.00053 -0.00013
Cl34 -0.00074 0.00150 -0.00176
Cl35 -0.00030 -0.00007 -0.00077
Cl36 -0.00286 -0.00019 -0.00033
Rb1 0.00147 -0.00024 0.00029
Rb2 -0.00007 0.00001 -0.00037
Rb3 -0.00009 0.00000 0.00035
Rb4 -0.00006 0.00005 0.00036
Tl1 0.00019 0.00041 -0.00027
Tl2 -0.00008 -0.00111 0.00045
Tl3 0.00063 0.00007 0.00028
Tl4 0.00061 0.00158 0.00011
V1 -0.00032 0.00012 -0.00059
V2 -0.00389 -0.00871 0.00525
V3 -0.00005 0.00063 -0.00018
V4 0.00018 -0.00156 -0.00036
V5 0.00028 0.00046 -0.00041
V6 -0.00009 -0.00063 -0.00033
V7 -0.00010 0.00049 -0.00071
V8 -0.00007 -0.00034 0.00021
V9 0.00060 0.00108 0.00080
V10 0.00177 0.00020 0.00208
V11 -0.00045 0.00089 -0.00031
V12 -0.02786 -0.01860 0.00646
K1 -0.00022 0.00007 -0.00024
K2 0.00016 -0.00013 -0.00089
K3 -0.00054 -0.00070 -0.00113
K4 -0.00039 0.00058 0.00024

Cl11 moved by 0.00333 0.00548 0.01356; energy -139168.404965
Cl1 0.00030 0.00012 -0.00022
Cl2 -0.00011 0.00062 0.00037
Cl3 0.00333 -0.00197 0.00269
Cl4 0.00015 0.00063 -0.00033
Cl5 0.00010 -0.00043 0.00005
Cl6 -0.00301 -0.00431 -0.00109
Cl7 0.00006 0.00047 0.00019
Cl8 -0.00016 -0.00026 0.00064
Cl9 -0.00725 -0.00028 0.00181
Cl10 0.00135 0.00380 0.00549
Cl11 -0.00563 -0.01157 -0.06912
Cl12 -0.00035 -0.00045 0.00466
Cl13 0.00001 -0.00058 0.00037
Cl14 -0.00004 -0.00063 0.00002
Cl15 -0.00006 0.00094 0.00116
Cl16 -0.00012 -0.00044 0.00037
Cl17 -0.00036 -0.00024 0.00023
Cl18 0.00088 0.00027 0.00122
Cl19 0.00032 -0.00072 0.00087
Cl20 -0.00013 -0.00095 0.00021
Cl21 0.00030 0.00098 0.00151
Cl22 0.00008 0.00052 0.00105
Cl23 0.00072 0.00097 0.00127
Cl24 0.00018 0.00068 0.00089
Cl25 -0.00038 0.00046 -0.00021
Cl26 0.00017 0.00000 -0.00057
Cl27 0.00417 0.00337 0.00012
Cl28 0.00009 -0.00002 -0.00021
Cl29 0.00014 0.00093 -0.00022
Cl30 0.00014 0.00035 -0.00033
Cl31 0.00002 -0.00009 -0.00128
Cl32 0.00039 0.00068 -0.00011
Cl33 -0.00352 0.00043 0.00140
Cl34 0.00377 -0.00073 0.00014
Cl35 -0.00012 -0.00006 0.00040
Cl36 0.00106 -0.00040 -0.00233
Rb1 -0.00115 -0.00009 0.00127
Rb2 -0.00001 0.00090 -0.00056
Rb3 -0.00012 -0.00045 0.00007
Rb4 -0.00006 -0.00082 -0.00099
Tl1 -0.00011 -0.00041 -0.00071
Tl2 0.00013 0.00020 0.00213
Tl3 0.00002 0.00117 -0.00037
Tl4 0.00039 -0.00013 0.00115
V1 -0.00001 -0.00058 -0.00019
V2 -0.00291 0.00214 0.03912
V3 -0.00033 -0.00061 0.00037
V4 -0.00192 -0.00102 -0.00318
V5 0.00028 0.00093 -0.00036
V6 -0.00059 -0.00109 -0.00201
V7 -0.00013 0.00038 -0.00110
V8 -0.00027 -0.00069 -0.00119
V9 0.00018 -0.00053 0.00066
V10 -0.00034 0.00046 0.00098
V11 0.00011 0.00063 0.00037
V12 0.00824 0.00621 0.00967
K1 0.00038 -0.00072 -0.00140
K2 0.00026 0.00075 -0.00091
K3 0.00091 0.00097 0.00407
K4 0.00055 0.00033 0.00201

Cl11 moved by -0.00333 -0.00548 -0.01356; energy -139168.404969
Cl1 0.00006 -0.00022 0.00048
Cl2 -0.00005 -0.00022 0.00016
Cl3 -0.00311 0.00168 -0.00286
Cl4 0.00044 -0.00030 0.00021
Cl5 -0.00007 0.00011 0.00017
Cl6 0.00261 0.00277 0.00081
Cl7 0.00031 -0.00035 0.00047
Cl8 -0.00014 -0.00026 -0.00013
Cl9 0.00680 -0.00002 -0.00171
Cl10 -0.00208 -0.00365 -0.00482
Cl11 0.00501 0.01059 0.07112
Cl12 -0.00005 0.00032 -0.00357
Cl13 -0.00005 -0.00016 -0.00028
Cl14 -0.00008 0.00009 -0.00063
Cl15 0.00009 0.00019 -0.00024
Cl16 0.00007 -0.00015 -0.00032
Cl17 -0.00021 0.00048 -0.00059
Cl18 0.00005 0.00034 -0.00036
Cl19 -0.00003 -0.00014 -0.00053
Cl20 -0.00006 0.00045 -0.00075
Cl21 -0.00021 -0.00002 -0.00035
Cl22 -0.00013 0.00011 -0.00032
Cl23 0.00011 0.00019 -0.00005
Cl24 0.00030 -0.00014 -0.00050
Cl25 -0.00035 0.00045 0.00016
Cl26 0.00028 0.00009 0.00007
Cl27 -0.00406 -0.00400 -0.00125
Cl28 0.00013 0.00022 -0.00031
Cl29 0.00018 0.00039 0.00026
Cl30 -0.00042 -0.00058 -0.00070
Cl31 0.00022 0.00026 0.00056
Cl32 0.00005 0.00012 0.00056
Cl33 0.00331 -0.00170 -0.00220
Cl34 -0.00435 0.00021 -0.00122
Cl35 -0.00008 -0.00045 -0.00117
Cl36 -0.00176 -0.00061 0.00175
Rb1 0.00057 0.00008 -0.00137
Rb2 0.00006 -0.00065 0.00046
Rb3 -0.00002 -0.00036 0.00043
Rb4 -0.00002 0.00007 0.00082
Tl1 0.00023 0.00051 0.00012
Tl2 -0.00035 0.00044 -0.00182
Tl3 0.00038 -0.00019 0.00132
Tl4 0.00016 0.00038 -0.00074
V1 -0.00022 -0.00019 -0.00037
V2 0.00354 -0.00167 -0.04239
V3 -0.00022 0.00000 -0.00079
V4 0.00134 -0.00036 0.00095
V5 0.00039 0.00014 0.00106
V6 0.00018 -0.00015 0.00051
V7 -0.00011 0.00015 0.00014
V8 -0.00005 0.00085 0.00109
V9 0.00014 -0.00059 -0.00001
V10 0.00103 0.00159 0.00083
V11 -0.00049 -0.00042 0.00074
V12 -0.00764 -0.00526 -0.00827
K1 -0.00040 0.00065 0.00026
K2 -0.00035 -0.00031 -0.00006
K3 -0.00089 -0.00060 -0.00337
K4 0.00004 -0.00018 -0.00148

Cl12 moved by 0.01500 -0.00002 -0.00004; energy -139168.404934
Cl1 0.00017 -0.00004 0.00004
Cl2 -0.00016 0.00037 0.00032
Cl3 0.00545 -0.00272 -0.00822
Cl4 0.00037 0.00018 -0.00008
Cl5 0.00036 0.00000 0.00022
Cl6 -0.00061 0.00021 0.00199
Cl7 0.00034 0.00003 0.00034
Cl8 -0.00003 -0.00041 0.00028
Cl9 0.00093 -0.00090 0.00495
Cl10 -0.00129 0.00285 -0.00369
Cl11 -0.00174 -0.00052 -0.00015
Cl12 -0.07232 -0.01651 0.02131
Cl13 0.00029 -0.00029 -0.00005
Cl14 -0.00019 -0.00016 -0.00026
Cl15 0.00522 -0.00192 -0.00414
Cl16 0.00008 0.00045 -0.00007
Cl17 -0.00078 0.00123 -0.00172
Cl18 0.00571 -0.00017 0.00308
Cl19 0.00015 -0.00009 0.00017
Cl20 -0.00007 -0.00013 -0.00039
Cl21 0.00131 0.00342 0.00269
Cl22 0.00047 0.00037 0.00063
Cl23 0.00436 0.00248 0.00069
Cl24 0.00082 0.00024 0.00040
Cl25 -0.00046 0.00047 -0.00012
Cl26 0.00032 0.00000 -0.00028
Cl27 0.00002 -0.00023 -0.00038
Cl28 -0.00004 -0.00002 -0.00013
Cl29 0.00010 0.00059 -0.00001
Cl30 -0.00013 -0.00016 -0.00069
Cl31 0.00002 0.00011 -0.00052
Cl32 0.00032 0.00056 0.00008
Cl33 -0.00006 -0.00071 -0.00048
Cl34 -0.00019 -0.00026 -0.00028
Cl35 -0.00029 -0.00032 -0.00038
Cl36 0.00017 -0.00045 -0.00042
Rb1 -0.00104 -0.00015 0.00059
Rb2 0.00191 -0.00058 -0.00003
Rb3 -0.00042 -0.00046 0.00036
Rb4 0.00072 -0.00024 -0.00041
Tl1 -0.00007 -0.00082 -0.00016
Tl2 0.00021 0.00080 0.00065
Tl3 0.00013 0.00054 0.00041
Tl4 0.00010 -0.00024 0.00013
V1 -0.00008 -0.00040 -0.00029
V2 0.01160 0.00107 -0.00716
V3 -0.00044 -0.00028 -0.00017
V4 0.03820 0.01132 -0.00883
V5 0.00009 -0.00008 0.00057
V6 -0.00282 -0.00117 -0.00243
V7 -0.00041 0.00000 -0.00050
V8 -0.00026 0.00103 0.00051
V9 0.00018 -0.00057 0.00041
V10 0.00028 0.00099 0.00095
V11 0.00032 -0.00021 0.00091
V12 0.00031 -0.00001 -0.00020
K1 0.00096 0.00070 -0.00053
K2 0.00126 0.00096 0.00012
K3 -0.00003 0.00004 -0.00006
K4 0.00067 0.00021 0.00045

Cl12 moved by -0.01500 0.00002 0.00004; energy -139168.404927
Cl1 0.00019 -0.00007 0.00022
Cl2 0.00000 0.00003 0.00021
Cl3 -0.00529 0.00245 0.00823
Cl4 0.00021 0.00015 -0.00004
Cl5 -0.00032 -0.00031 0.00000
Cl6 0.00023 -0.00172 -0.00236
Cl7 0.00003 0.00009 0.00032
Cl8 -0.00028 -0.00012 0.00023
Cl9 -0.00140 0.00057 -0.00480
Cl10 0.00064 -0.00258 0.00445
Cl11 0.00159 -0.00032 -0.00069
Cl12 0.07472 0.01759 -0.02058
Cl13 -0.00034 -0.00044 0.00014
Cl14 0.00008 -0.00038 -0.00036
Cl15 -0.00508 0.00299 0.00492
Cl16 -0.00014 -0.00102 0.00012
Cl17 0.00021 -0.00100 0.00137
Cl18 -0.00486 0.00078 -0.00227
Cl19 0.00014 -0.00076 0.00016
Cl20 -0.00013 -0.00036 -0.00015
Cl21 -0.00119 -0.00247 -0.00153
Cl22 -0.00052 0.00025 0.00011
Cl23 -0.00357 -0.00137 0.00054
Cl24 -0.00033 0.00029 -0.00001
Cl25 -0.00027 0.00044 0.00007
Cl26 0.00013 0.00009 -0.00022
Cl27 -0.00002 -0.00048 -0.00075
Cl28 0.00026 0.00022 -0.00039
Cl29 0.00022 0.00073 0.00005
Cl30 -0.00015 -0.00008 -0.00034
Cl31 0.00021 0.00004 -0.00019
Cl32 0.00012 0.00024 0.00037
Cl33 -0.00009 -0.00056 -0.00033
Cl34 -0.00043 -0.00025 -0.00079
Cl35 0.00009 -0.00018 -0.00039
Cl36 -0.00087 -0.00055 -0.00014
Rb1 0.00045 0.00015 -0.00069
Rb2 -0.00189 0.00090 -0.00007
Rb3 0.00027 -0.00035 0.00014
Rb4 -0.00079 -0.00052 0.00022
Tl1 0.00018 0.00092 -0.00042
Tl2 -0.00043 -0.00016 -0.00036
Tl3 0.00026 0.00045 0.00053
Tl4 0.00045 0.00048 0.00027
V1 -0.00015 -0.00037 -0.00027
V2 -0.01125 -0.00078 0.00684
V3 -0.00012 -0.00033 -0.00026
V4 -0.04199 -0.01408 0.00721
V5 0.00059 0.00115 0.00014
V6 0.00238 -0.00006 0.00096
V7 0.00017 0.00053 -0.00046
V8 -0.00005 -0.00085 -0.00060
V9 0.00013 -0.00054 0.00025
V10 0.00041 0.00105 0.00085
V11 -0.00070 0.00041 0.00020
V12 0.00035 0.00099 0.00160
K1 -0.00095 -0.00079 -0.00062
K2 -0.00104 -0.00040 -0.00104
K3 -0.00001 0.00030 0.00031
K4 -0.00009 -0.00001 0.00009

Cl12 moved by 0.00479 0.01422 -0.00001; energy -139168.405124
Cl1 0.00012 0.00044 0.00028
Cl2 -0.00014 0.00082 0.00030
Cl3 -0.00176 -0.00248 0.00010
Cl4 0.00039 0.00036 -0.00008
Cl5 0.00013 0.00028 0.00027
Cl6 0.00037 0.00054 0.00461
Cl7 0.00008 0.00051 0.00005
Cl8 -0.00024 0.00034 0.00028
Cl9 -0.00026 -0.00122 0.00001
Cl10 0.00321 0.00498 -0.00857
Cl11 -0.00069 -0.00192 -0.00012
Cl12 -0.03912 -0.03681 0.01443
Cl13 0.00021 -0.00019 -0.00009
Cl14 -0.00015 0.00006 -0.00048
Cl15 0.00023 -0.00068 0.00027
Cl16 0.00048 0.00076 -0.00012
Cl17 0.00006 0.00228 -0.00392
Cl18 0.00112 -0.00151 0.00158
Cl19 0.00018 0.00020 0.00011
Cl20 0.00001 -0.00003 -0.00059
Cl21 0.00416 0.00394 0.00273
Cl22 0.00026 0.00050 0.00064
Cl23 0.00355 0.00050 0.00061
Cl24 0.00047 0.00019 0.00059
Cl25 -0.00046 0.00047 -0.00021
Cl26 0.00022 0.00008 -0.00037
Cl27 0.00006 -0.00035 -0.00022
Cl28 -0.00006 0.00002 -0.00037
Cl29 0.00014 0.00076 0.00000
Cl30 -0.00012 -0.00020 -0.00038
Cl31 -0.00002 0.00019 -0.00069
Cl32 0.00044 0.00077 -0.00007
Cl33 -0.00006 -0.00060 -0.00027
Cl34 -0.00020 -0.00031 -0.00043
Cl35 -0.00022 -0.00019 0.00007
Cl36 -0.00021 -0.00056 -0.00008
Rb1 -0.00076 0.00029 0.00050
Rb2 0.00016 0.00140 -0.00008
Rb3 -0.00032 -0.00020 0.00036
Rb4 0.00034 0.00034 -0.00048
Tl1 -0.00013 -0.00129 -0.00006
Tl2 0.00021 0.00033 -0.00013
Tl3 0.00025 0.00019 0.00055
Tl4 0.00000 -0.00058 0.00000
V1 0.00003 -0.00109 -0.00033
V2 0.00457 0.00970 -0.00416
V3 -0.00039 -0.00072 -0.00009
V4 0.02375 0.01648 -0.00657
V5 -0.00010 -0.00044 0.00079
V6 -0.00187 -0.00009 -0.00187
V7 -0.00054 -0.00048 -0.00047
V8 -0.00021 0.00038 -0.00026
V9 0.00021 -0.00066 0.00068
V10 0.00027 0.00105 0.00047
V11 0.00045 -0.00037 0.00125
V12 -0.00003 0.00130 0.00000
K1 0.00052 0.00118 -0.00072
K2 0.00080 0.00152 -0.00003
K3 -0.00004 -0.00013 -0.00013
K4 0.00068 -0.00005 0.00092

Cl12 moved by -0.00479 -0.01422 0.00001; energy -139168.405124
Cl1 0.00024 -0.00054 -0.00001
Cl2 -0.00002 -0.00042 0.00023
Cl3 0.00209 0.00213 -0.00030
Cl4 0.00019 -0.00002 -0.00004
Cl5 -0.00009 -0.00060 -0.00005
Cl6 -0.00072 -0.00202 -0.00488
Cl7 0.00029 -0.00038 0.00061
Cl8 -0.00007 -0.00086 0.00023
Cl9 -0.00025 0.00091 0.00002
Cl10 -0.00402 -0.00486 0.00957
Cl11 0.00054 0.00108 -0.00071
Cl12 0.04016 0.03718 -0.01337
Cl13 -0.00025 -0.00055 0.00018
Cl14 0.00004 -0.00059 -0.00014
Cl15 -0.00023 0.00181 0.00068
Cl16 -0.00052 -0.00132 0.00017
Cl17 -0.00062 -0.00200 0.00348
Cl18 -0.00014 0.00211 -0.00072
Cl19 0.00011 -0.00104 0.00021
Cl20 -0.00020 -0.00046 0.00004
Cl21 -0.00416 -0.00305 -0.00161
Cl22 -0.00031 0.00013 0.00009
Cl23 -0.00274 0.00068 0.00061
Cl24 0.00002 0.00034 -0.00020
Cl25 -0.00027 0.00044 0.00016
Cl26 0.00022 0.00001 -0.00013
Cl27 -0.00006 -0.00037 -0.00091
Cl28 0.00028 0.00018 -0.00015
Cl29 0.00018 0.00057 0.00004
Cl30 -0.00016 -0.00004 -0.00064
Cl31 0.00024 -0.00003 -0.00002
Cl32 -0.00001 0.00002 0.00052
Cl33 -0.00009 -0.00067 -0.00054
Cl34 -0.00042 -0.00020 -0.00064
Cl35 0.00002 -0.00031 -0.00084
Cl36 -0.00048 -0.00044 -0.00048
Rb1 0.00018 -0.00030 -0.00060
Rb2 -0.00017 -0.00104 -0.00003
Rb3 0.00018 -0.00060 0.00014
Rb4 -0.00041 -0.00108 0.00030
Tl1 0.00025 0.00138 -0.00052
Tl2 -0.00043 0.00032 0.00043
Tl3 0.00015 0.00079 0.00040
Tl4 0.00055 0.00082 0.00040
V1 -0.00025 0.00031 -0.00023
V2 -0.00427 -0.00936 0.00380
V3 -0.00017 0.00010 -0.00034
V4 -0.02587 -0.01830 0.00459
V5 0.00077 0.00150 -0.00007
V6 0.00146 -0.00116 0.00038
V7 0.00030 0.00101 -0.00048
V8 -0.00011 -0.00022 0.00016
V9 0.00010 -0.00045 -0.00003
V10 0.00042 0.00099 0.00133
V11 -0.00082 0.00057 -0.00013
V12 0.00068 -0.00030 0.00140
K1 -0.00048 -0.00143 -0.00044
K2 -0.00076 -0.00104 -0.00092
K3 0.00000 0.00047 0.00038
K4 -0.00010 0.00024 -0.00038

Cl12 moved by 0.00333 0.00548 0.01356; energy -139168.404986
Cl1 0.00011 0.00029 -0.00009
Cl2 -0.00014 0.00035 -0.00010
Cl3 -0.00627 -0.00009 0.00153
Cl4 0.00038 0.00036 -0.00008
Cl5 0.00004 0.00017 -0.00020
Cl6 0.00159 0.00312 0.00448
Cl7 0.00020 0.00010 -0.00002
Cl8 -0.00012 -0.00006 0.00004
Cl9 0.00314 -0.00163 0.00340
Cl10 -0.00289 -0.00287 -0.00068
Cl11 -0.00030 -0.00069 0.00371
Cl12 -0.00385 -0.00907 -0.06951
Cl13 -0.00002 -0.00062 -0.00016
Cl14 0.00005 -0.00041 -0.00024
Cl15 -0.00352 0.00164 0.00252
Cl16 0.00005 0.00001 -0.00048
Cl17 -0.00116 -0.00285 0.00238
Cl18 0.00424 -0.00007 0.00083
Cl19 0.00008 -0.00018 0.00004
Cl20 -0.00022 -0.00059 0.00020
Cl21 0.00430 0.00413 0.00124
Cl22 0.00015 0.00081 0.00046
Cl23 0.00210 0.00073 -0.00154
Cl24 0.00027 0.00052 0.00095
Cl25 -0.00032 0.00053 0.00050
Cl26 0.00031 -0.00010 -0.00005
Cl27 0.00021 0.00019 0.00041
Cl28 0.00016 -0.00012 0.00016
Cl29 0.00023 0.00089 0.00029
Cl30 -0.00010 0.00011 0.00015
Cl31 0.00013 -0.00026 0.00008
Cl32 0.00011 0.00039 0.00017
Cl33 -0.00018 -0.00039 0.00025
Cl34 0.00015 -0.00040 0.00034
Cl35 -0.00014 0.00008 0.00042
Cl36 -0.00005 -0.00021 0.00031
Rb1 -0.00039 0.00050 -0.00010
Rb2 -0.00010 0.00127 0.00110
Rb3 0.00002 -0.00017 -0.00036
Rb4 -0.00038 -0.00056 -0.00260
Tl1 -0.00007 -0.00074 0.00059
Tl2 0.00047 -0.00065 -0.00068
Tl3 0.00014 0.00055 0.00001
Tl4 -0.00020 -0.00097 -0.00011
V1 0.00000 -0.00065 0.00005
V2 -0.00305 0.00230 0.04564
V3 -0.00030 -0.00044 -0.00021
V4 0.00555 0.00413 0.00706
V5 0.00050 0.00113 0.00081
V6 -0.00093 -0.00122 -0.00071
V7 -0.00017 0.00008 0.00014
V8 -0.00033 -0.00065 -0.00125
V9 0.00000 -0.00049 -0.00015
V10 0.00001 0.00069 -0.00029
V11 -0.00059 0.00062 -0.00037
V12 -0.00109 0.00003 -0.00133
K1 0.00055 -0.00056 0.00066
K2 0.00129 0.00124 0.00135
K3 -0.00002 -0.00006 -0.00085
K4 0.00034 0.00082 -0.00010

Cl12 moved by -0.00333 -0.00548 -0.01356; energy -139168.404988
Cl1 0.00025 -0.00039 0.00035
Cl2 -0.00003 0.00005 0.00063
Cl3 0.00650 -0.00023 -0.00170
Cl4 0.00020 -0.00003 -0.00005
Cl5 -0.00001 -0.00049 0.00042
Cl6 -0.00192 -0.00455 -0.00473
Cl7 0.00016 0.00002 0.00069
Cl8 -0.00019 -0.00047 0.00048
Cl9 -0.00358 0.00129 -0.00329
Cl10 0.00222 0.00314 0.00139
Cl11 0.00014 -0.00016 -0.00446
Cl12 0.00373 0.00904 0.06733
Cl13 -0.00002 -0.00012 0.00025
Cl14 -0.00016 -0.00013 -0.00037
Cl15 0.00361 -0.00051 -0.00160
Cl16 -0.00011 -0.00059 0.00053
Cl17 0.00062 0.00313 -0.00275
Cl18 -0.00336 0.00068 0.00004
Cl19 0.00021 -0.00067 0.00029
Cl20 0.00003 0.00010 -0.00075
Cl21 -0.00430 -0.00326 -0.00007
Cl22 -0.00020 -0.00018 0.00028
Cl23 -0.00125 0.00044 0.00277
Cl24 0.00022 0.00001 -0.00056
Cl25 -0.00041 0.00038 -0.00056
Cl26 0.00013 0.00019 -0.00045
Cl27 -0.00021 -0.00090 -0.00154
Cl28 0.00006 0.00032 -0.00068
Cl29 0.00009 0.00044 -0.00026
Cl30 -0.00018 -0.00034 -0.00117
Cl31 0.00009 0.00041 -0.00079
Cl32 0.00033 0.00041 0.00028
Cl33 0.00002 -0.00088 -0.00105
Cl34 -0.00077 -0.00011 -0.00141
Cl35 -0.00006 -0.00058 -0.00119
Cl36 -0.00064 -0.00079 -0.00088
Rb1 -0.00019 -0.00050 0.00001
Rb2 0.00015 -0.00102 -0.00121
Rb3 -0.00016 -0.00064 0.00086
Rb4 0.00030 -0.00019 0.00242
Tl1 0.00020 0.00084 -0.00118
Tl2 -0.00068 0.00130 0.00098
Tl3 0.00025 0.00043 0.00093
Tl4 0.00075 0.00120 0.00051
V1 -0.00023 -0.00012 -0.00061
V2 0.00286 -0.00219 -0.04242
V3 -0.00026 -0.00017 -0.00021
V4 -0.00608 -0.00548 -0.00932
V5 0.00017 -0.00007 -0.00011
V6 0.00052 -0.00003 -0.00080
V7 -0.00007 0.00045 -0.00111
V8 0.00001 0.00082 0.00114
V9 0.00031 -0.00062 0.00080
V10 0.00068 0.00135 0.00209
V11 0.00021 -0.00042 0.00148
V12 0.00172 0.00095 0.00272
K1 -0.00056 0.00046 -0.00181
K2 -0.00131 -0.00077 -0.00233
K3 -0.00002 0.00040 0.00110
K4 0.00024 -0.00062 0.00064

Cl13 moved by 0.01500 -0.00002 -0.00004; energy -139168.404948
Cl1 0.00065 -0.00014 0.00002
Cl2 -0.00175 0.00038 0.00033
Cl3 0.00027 -0.00020 0.00006
Cl4 0.00029 0.00023 0.00010
Cl5 -0.00056 0.00078 0.00235
Cl6 -0.00015 -0.00059 -0.00040
Cl7 0.00030 0.00016 0.00048
Cl8 0.00067 0.00324 0.00277
Cl9 -0.00026 -0.00013 -0.00002
Cl10 -0.00024 0.00008 0.00051
Cl11 -0.00005 -0.00047 -0.00036
Cl12 0.00011 0.00006 0.00045
Cl13 -0.07060 0.02687 0.00185
Cl14 0.00422 -0.00183 0.00124
Cl15 -0.00023 0.00077 0.00050
Cl16 0.00608 -0.00447 -0.00710
Cl17 0.00510 0.00249 0.00169
Cl18 0.00220 -0.00363 0.00137
Cl19 -0.00042 -0.00474 -0.00050
Cl20 0.00091 -0.00064 0.00319
Cl21 0.00020 -0.00005 0.00056
Cl22 0.00011 0.00017 0.00039
Cl23 0.00035 0.00035 0.00072
Cl24 0.00023 0.00020 0.00013
Cl25 0.00015 0.00064 0.00019
Cl26 0.00001 0.00010 -0.00024
Cl27 -0.00006 -0.00032 -0.00056
Cl28 0.00447 -0.00093 -0.00420
Cl29 0.00013 0.00065 -0.00005
Cl30 -0.00017 0.00002 -0.00048
Cl31 0.00079 -0.00010 -0.00027
Cl32 0.00020 0.00042 0.00006
Cl33 0.00032 0.00003 -0.00076
Cl34 -0.00085 -0.00004 -0.00102
Cl35 -0.00034 0.00023 -0.00031
Cl36 -0.00043 -0.00051 -0.00026
Rb1 -0.00029 0.00006 -0.00002
Rb2 -0.00270 0.00008 -0.00050
Rb3 0.00093 0.00007 0.00115
Rb4 -0.00052 -0.00062 -0.00013
Tl1 -0.00045 0.00099 0.00008
Tl2 -0.00025 0.00026 0.00019
Tl3 0.00033 -0.00062 0.00144
Tl4 0.00055 0.00005 0.00029
V1 -0.00015 -0.00062 -0.00108
V2 -0.00008 0.00007 -0.00004
V3 -0.00034 -0.00027 -0.00017
V4 -0.00076 -0.00032 -0.00173
V5 0.04144 -0.01383 0.00406
V6 0.00034 0.00000 -0.00065
V7 0.01038 -0.00525 -0.00494
V8 -0.00016 -0.00018 -0.00025
V9 0.00011 -0.00074 0.00110
V10 0.00050 0.00075 0.00103
V11 -0.00259 -0.00043 -0.00115
V12 0.00052 0.00037 0.00089
K1 0.00014 -0.00024 -0.00057
K2 0.00136 0.00050 -0.00097
K3 -0.00019 0.00080 -0.00025
K4 0.00028 0.00007 -0.00015

Cl13 moved by -0.01500 0.00002 0.00004; energy -139168.404933
Cl1 -0.00029 0.00004 0.00024
Cl2 0.00159 0.00000 0.00018
Cl3 -0.00002 -0.00012 -0.00019
Cl4 0.00029 0.00011 -0.00022
Cl5 0.00056 -0.00109 -0.00215
Cl6 -0.00020 -0.00090 0.00004
Cl7 0.00007 -0.00004 0.00018
Cl8 -0.00097 -0.00370 -0.00221
Cl9 -0.00022 -0.00019 0.00008
Cl10 -0.00046 0.00015 0.00029
Cl11 -0.00010 -0.00036 -0.00045
Cl12 -0.00052 -0.00021 0.00071
Cl13 0.07376 -0.02890 -0.00103
Cl14 -0.00438 0.00133 -0.00187
Cl15 0.00026 0.00036 0.00042
Cl16 -0.00623 0.00397 0.00728
Cl17 -0.00575 -0.00229 -0.00208
Cl18 -0.00126 0.00416 -0.00050
Cl19 0.00076 0.00384 0.00084
Cl20 -0.00107 0.00014 -0.00374
Cl21 -0.00010 0.00101 0.00061
Cl22 -0.00015 0.00046 0.00034
Cl23 0.00049 0.00081 0.00050
Cl24 0.00025 0.00033 0.00026
Cl25 -0.00087 0.00027 -0.00024
Cl26 0.00044 -0.00001 -0.00026
Cl27 0.00006 -0.00039 -0.00056
Cl28 -0.00416 0.00108 0.00356
Cl29 0.00019 0.00068 0.00008
Cl30 -0.00011 -0.00025 -0.00054
Cl31 -0.00056 0.00025 -0.00045
Cl32 0.00024 0.00037 0.00039
Cl33 -0.00047 -0.00129 -0.00005
Cl34 0.00023 -0.00046 -0.00006
Cl35 0.00014 -0.00072 -0.00046
Cl36 -0.00026 -0.00049 -0.00031
Rb1 -0.00028 -0.00006 -0.00008
Rb2 0.00275 0.00017 0.00040
Rb3 -0.00104 -0.00088 -0.00065
Rb4 0.00044 -0.00013 -0.00005
Tl1 0.00056 -0.00089 -0.00065
Tl2 0.00003 0.00038 0.00011
Tl3 0.00010 0.00161 -0.00050
Tl4 0.00000 0.00019 0.00012
V1 -0.00006 -0.00015 0.00053
V2 0.00031 0.00020 -0.00007
V3 -0.00022 -0.00034 -0.00025
V4 0.00016 -0.00105 -0.00051
V5 -0.04406 0.01637 -0.00394
V6 -0.00075 -0.00124 -0.00084
V7 -0.01049 0.00564 0.00383
V8 -0.00016 0.00034 0.00014
V9 0.00020 -0.00038 -0.00043
V10 0.00020 0.00128 0.00077
V11 0.00218 0.00064 0.00227
V12 0.00013 0.00060 0.00051
K1 -0.00015 0.00017 -0.00057
K2 -0.00145 -0.00008 0.00004
K3 0.00015 -0.00046 0.00050
K4 0.00030 0.00013 0.00068

Cl13 moved by 0.00479 0.01422 -0.00001; energy -139168.405100
Cl1 0.00047 -0.00019 0.00039
Cl2 -0.00052 0.00119 0.00306
Cl3 0.00012 -0.00030 -0.00034
Cl4 0.00036 0.00014 0.00047
Cl5 0.00027 -0.00205 0.00106
Cl6 -0.00016 -0.00087 -0.00041
Cl7 0.00038 0.00032 0.00073
Cl8 0.00254 0.00314 0.00287
Cl9 -0.00020 -0.00005 -0.00029
Cl10 -0.00043 0.00044 0.00017
Cl11 -0.00009 -0.00043 -0.00061
Cl12 -0.00004 0.00013 0.00019
Cl13 0.00327 -0.05471 -0.02518
Cl14 0.00053 -0.00237 -0.00028
Cl15 0.00005 0.00176 0.00082
Cl16 -0.00013 -0.00331 -0.00125
Cl17 0.00471 -0.00034 0.00124
Cl18 -0.00221 0.00384 -0.00083
Cl19 -0.00602 0.00744 -0.00026
Cl20 -0.00029 -0.00114 -0.00009
Cl21 -0.00026 0.00137 0.00068
Cl22 0.00004 0.00102 0.00025
Cl23 0.00038 0.00104 0.00039
Cl24 0.00026 0.00078 0.00034
Cl25 -0.00030 0.00048 0.00043
Cl26 0.00017 -0.00009 0.00009
Cl27 -0.00008 -0.00021 -0.00052
Cl28 -0.00049 -0.00074 0.00028
Cl29 0.00005 0.00073 0.00042
Cl30 0.00008 0.00055 -0.00033
Cl31 0.00056 -0.00050 -0.00046
Cl32 0.00014 0.00042 0.00062
Cl33 0.00034 0.00046 -0.00086
Cl34 -0.00082 0.00019 -0.00131
Cl35 0.00000 0.00067 -0.00045
Cl36 -0.00035 -0.00050 -0.00035
Rb1 -0.00029 -0.00002 0.00019
Rb2 -0.00009 0.00118 0.00042
Rb3 0.00066 0.00136 0.00212
Rb4 -0.00005 -0.00102 -0.00041
Tl1 0.00050 -0.00032 -0.00066
Tl2 -0.00021 0.00026 0.00009
Tl3 0.00069 0.00246 0.00073
Tl4 0.00054 0.00030 -0.00028
V1 -0.00077 -0.00015 -0.00195
V2 0.00006 0.00007 0.00043
V3 -0.00042 -0.00029 -0.00074
V4 -0.00009 -0.00144 -0.00021
V5 -0.00155 0.01235 0.00049
V6 0.00000 -0.00215 -0.00077
V7 -0.00195 0.02862 0.01833
V8 -0.00042 -0.00116 -0.00052
V9 0.00018 -0.00029 -0.00036
V10 0.00040 0.00030 0.00118
V11 -0.00044 0.00154 -0.00030
V12 0.00048 0.00033 0.00111
K1 -0.00012 -0.00100 -0.00053
K2 0.00011 0.00070 0.00042
K3 0.00022 0.00002 0.00056
K4 0.00024 0.00004 0.00001

Cl13 moved by -0.00479 -0.01422 0.00001; energy -139168.405115
Cl1 -0.00011 0.00009 -0.00013
Cl2 0.00035 -0.00080 -0.00251
Cl3 0.00013 -0.00001 0.00021
Cl4 0.00022 0.00020 -0.00060
Cl5 -0.00024 0.00171 -0.00089
Cl6 -0.00020 -0.00061 0.00004
Cl7 -0.00001 -0.00020 -0.00006
Cl8 -0.00280 -0.00359 -0.00229
Cl9 -0.00028 -0.00026 0.00036
Cl10 -0.00027 -0.00022 0.00063
Cl11 -0.00006 -0.00040 -0.00020
Cl12 -0.00038 -0.00027 0.00096
Cl13 -0.00323 0.05293 0.02416
Cl14 -0.00061 0.00182 -0.00032
Cl15 -0.00002 -0.00065 0.00009
Cl16 0.00016 0.00271 0.00123
Cl17 -0.00537 0.00059 -0.00162
Cl18 0.00320 -0.00330 0.00171
Cl19 0.00617 -0.00811 0.00061
Cl20 0.00012 0.00065 -0.00041
Cl21 0.00035 -0.00041 0.00049
Cl22 -0.00009 -0.00040 0.00049
Cl23 0.00046 0.00012 0.00082
Cl24 0.00022 -0.00026 0.00005
Cl25 -0.00043 0.00043 -0.00048
Cl26 0.00028 0.00018 -0.00060
Cl27 0.00009 -0.00050 -0.00061
Cl28 0.00068 0.00096 -0.00077
Cl29 0.00027 0.00060 -0.00038
Cl30 -0.00037 -0.00079 -0.00070
Cl31 -0.00032 0.00065 -0.00025
Cl32 0.00030 0.00037 -0.00016
Cl33 -0.00049 -0.00172 0.00004
Cl34 0.00019 -0.00070 0.00024
Cl35 -0.00020 -0.00117 -0.00032
Cl36 -0.00034 -0.00050 -0.00021
Rb1 -0.00029 0.00001 -0.00029
Rb2 0.00014 -0.00095 -0.00051
Rb3 -0.00082 -0.00227 -0.00178
Rb4 -0.00002 0.00027 0.00024
Tl1 -0.00038 0.00042 0.00009
Tl2 -0.00001 0.00038 0.00021
Tl3 -0.00020 -0.00134 0.00009
Tl4 0.00001 -0.00006 0.00069
V1 0.00054 -0.00061 0.00140
V2 0.00018 0.00020 -0.00054
V3 -0.00014 -0.00032 0.00032
V4 -0.00051 0.00006 -0.00203
V5 0.00240 -0.01144 0.00024
V6 -0.00042 0.00092 -0.00072
V7 0.00146 -0.02701 -0.01803
V8 0.00010 0.00133 0.00042
V9 0.00013 -0.00083 0.00101
V10 0.00029 0.00173 0.00062
V11 0.00004 -0.00135 0.00140
V12 0.00017 0.00065 0.00028
K1 0.00011 0.00093 -0.00061
K2 -0.00023 -0.00034 -0.00130
K3 -0.00026 0.00033 -0.00031
K4 0.00034 0.00016 0.00052

Cl13 moved by 0.00333 0.00548 0.01356; energy -139168.404950
Cl1 0.00051 0.00011 0.00081
Cl2 -0.00049 0.00326 0.00293
Cl3 0.00029 -0.00039 -0.00005
Cl4 0.00050 0.00041 0.00097
Cl5 0.00157 0.00094 0.00685
Cl6 -0.00023 -0.00100 0.00009
Cl7 0.00054 0.00051 0.00087
Cl8 0.00299 0.00305 0.00097
Cl9 -0.00024 -0.00020 0.00022
Cl10 -0.00038 0.00038 0.00044
Cl11 -0.00010 -0.00061 -0.00008
Cl12 -0.00020 -0.00008 0.00027
Cl13 -0.00451 -0.04337 -0.06013
Cl14 0.00141 -0.00164 -0.00165
Cl15 -0.00006 0.00119 0.00020
Cl16 -0.00706 0.00105 0.00120
Cl17 0.00360 0.00078 -0.00001
Cl18 0.00011 0.00023 -0.00058
Cl19 -0.00250 0.00115 -0.00291
Cl20 0.00347 -0.00200 0.00257
Cl21 -0.00006 0.00078 0.00036
Cl22 -0.00012 0.00072 -0.00016
Cl23 0.00042 0.00076 0.00039
Cl24 0.00017 0.00063 0.00003
Cl25 -0.00033 0.00095 0.00084
Cl26 0.00016 0.00020 0.00052
Cl27 0.00001 -0.00040 -0.00025
Cl28 -0.00280 0.00045 0.00169
Cl29 0.00009 0.00097 0.00074
Cl30 0.00007 0.00047 -0.00025
Cl31 0.00041 -0.00011 0.00018
Cl32 0.00012 0.00057 0.00100
Cl33 -0.00019 -0.00097 -0.00011
Cl34 -0.00029 -0.00055 -0.00026
Cl35 0.00009 -0.00036 -0.00056
Cl36 -0.00042 -0.00073 0.00024
Rb1 -0.00030 0.00013 -0.00045
Rb2 -0.00083 0.00096 0.00090
Rb3 0.00106 0.00209 0.00416
Rb4 -0.00018 -0.00101 -0.00006
Tl1 0.00058 -0.00082 -0.00006
Tl2 -0.00022 0.00047 -0.00064
Tl3 0.00040 0.00178 0.00181
Tl4 0.00091 0.00000 -0.00126
V1 -0.00162 -0.00150 -0.00195
V2 0.00000 0.00027 -0.00014
V3 -0.00061 -0.00073 -0.00142
V4 -0.00025 -0.00088 -0.00063
V5 0.00823 0.00258 0.01055
V6 0.00023 -0.00118 -0.00026
V7 -0.00385 0.02912 0.03166
V8 -0.00013 -0.00036 0.00014
V9 0.00004 -0.00080 -0.00105
V10 0.00014 0.00101 0.00053
V11 -0.00092 0.00048 0.00006
V12 0.00036 0.00077 0.00014
K1 -0.00011 -0.00085 -0.00018
K2 0.00013 0.00083 0.00114
K3 0.00011 0.00059 0.00039
K4 0.00026 -0.00007 -0.00076

Cl13 moved by -0.00333 -0.00548 -0.01356; energy -139168.404965
Cl1 -0.00014 -0.00022 -0.00056
Cl2 0.00031 -0.00281 -0.00237
Cl3 -0.00004 0.00008 -0.00009
Cl4 0.00008 -0.00007 -0.00109
Cl5 -0.00151 -0.00122 -0.00647
Cl6 -0.00012 -0.00049 -0.00046
Cl7 -0.00018 -0.00039 -0.00021
Cl8 -0.00327 -0.00354 -0.00045
Cl9 -0.00024 -0.00011 -0.00016
Cl10 -0.00032 -0.00015 0.00036
Cl11 -0.00005 -0.00023 -0.00073
Cl12 -0.00022 -0.00007 0.00088
Cl13 0.00499 0.04056 0.05833
Cl14 -0.00151 0.00111 0.00106
Cl15 0.00009 -0.00006 0.00073
Cl16 0.00699 -0.00165 -0.00118
Cl17 -0.00421 -0.00054 -0.00034
Cl18 0.00080 0.00040 0.00142
Cl19 0.00283 -0.00210 0.00321
Cl20 -0.00375 0.00155 -0.00317
Cl21 0.00015 0.00017 0.00080
Cl22 0.00007 -0.00010 0.00089
Cl23 0.00042 0.00040 0.00082
Cl24 0.00032 -0.00010 0.00037
Cl25 -0.00040 -0.00004 -0.00089
Cl26 0.00029 -0.00010 -0.00102
Cl27 -0.00001 -0.00031 -0.00088
Cl28 0.00307 -0.00025 -0.00221
Cl29 0.00024 0.00035 -0.00070
Cl30 -0.00036 -0.00071 -0.00077
Cl31 -0.00019 0.00027 -0.00088
Cl32 0.00032 0.00023 -0.00054
Cl33 0.00003 -0.00031 -0.00069
Cl34 -0.00033 0.00003 -0.00080
Cl35 -0.00028 -0.00015 -0.00020
Cl36 -0.00027 -0.00027 -0.00080
Rb1 -0.00028 -0.00013 0.00035
Rb2 0.00088 -0.00072 -0.00099
Rb3 -0.00127 -0.00320 -0.00403
Rb4 0.00010 0.00026 -0.00012
Tl1 -0.00045 0.00091 -0.00051
Tl2 0.00000 0.00018 0.00094
Tl3 -0.00001 -0.00080 -0.00088
Tl4 -0.00036 0.00024 0.00166
V1 0.00137 0.00073 0.00139
V2 0.00024 0.00000 0.00004
V3 0.00005 0.00012 0.00100
V4 -0.00035 -0.00049 -0.00160
V5 -0.00753 -0.00153 -0.00983
V6 -0.00065 -0.00006 -0.00123
V7 0.00318 -0.02623 -0.03050
V8 -0.00019 0.00054 -0.00024
V9 0.00027 -0.00032 0.00170
V10 0.00055 0.00104 0.00126
V11 0.00054 -0.00028 0.00103
V12 0.00029 0.00021 0.00125
K1 0.00010 0.00078 -0.00096
K2 -0.00024 -0.00043 -0.00208
K3 -0.00016 -0.00025 -0.00015
K4 0.00031 0.00027 0.00130

Cl14 moved by 0.01500 -0.00002 -0.00004; energy -139168.404917
Cl1 -0.00001 -0.00005 0.00018
Cl2 0.00037 0.00038 0.00044
Cl3 0.00012 -0.00005 -0.00007
Cl4 0.00032 0.00017 -0.00011
Cl5 0.00047 -0.00008 0.00040
Cl6 -0.00018 -0.00094 0.00011
Cl7 0.00014 0.00003 0.00028
Cl8 0.00374 -0.00120 -0.00328
Cl9 -0.00016 -0.00015 0.00021
Cl10 -0.00039 0.00013 0.00046
Cl11 -0.00005 -0.00039 -0.00040
Cl12 -0.00034 -0.00013 0.00075
Cl13 0.00430 -0.00123 0.00096
Cl14 -0.07570 0.02628 0.00143
Cl15 0.00016 0.00017 0.00038
Cl16 0.00116 -0.00055 0.00364
Cl17 -0.00097 -0.00473 -0.00113
Cl18 0.00054 0.00025 0.00041
Cl19 0.00674 0.00194 0.00133
Cl20 0.00635 -0.00442 -0.00836
Cl21 -0.00005 0.00063 0.00061
Cl22 -0.00067 -0.00118 -0.00016
Cl23 0.00037 0.00060 0.00060
Cl24 0.00014 0.00022 0.00018
Cl25 -0.00203 0.00059 -0.00003
Cl26 0.00075 0.00007 -0.00022
Cl27 0.00015 -0.00049 -0.00059
Cl28 0.00097 0.00341 0.00225
Cl29 0.00021 0.00077 0.00017
Cl30 -0.00017 -0.00040 -0.00054
Cl31 -0.00039 0.00098 0.00139
Cl32 0.00022 0.00045 0.00045
Cl33 -0.00009 -0.00116 -0.00019
Cl34 0.00098 -0.00147 0.00140
Cl35 0.00013 -0.00099 -0.00060
Cl36 -0.00035 -0.00065 -0.00010
Rb1 -0.00030 -0.00001 -0.00035
Rb2 0.00116 0.00056 -0.00066
Rb3 -0.00081 0.00016 0.00060
Rb4 0.00026 -0.00021 0.00010
Tl1 0.00079 -0.00056 -0.00056
Tl2 -0.00003 0.00043 -0.00002
Tl3 0.00092 0.00129 0.00140
Tl4 0.00025 0.00014 -0.00009
V1 -0.00023 -0.00066 0.00047
V2 0.00014 0.00017 -0.00019
V3 -0.00031 -0.00032 -0.00029
V4 -0.00018 -0.00077 -0.00126
V5 0.04130 -0.01506 0.00403
V6 0.00004 -0.00032 -0.00068
V7 -0.00243 -0.00053 -0.00185
V8 -0.00010 0.00072 0.00008
V9 0.00030 -0.00081 -0.00045
V10 0.00024 0.00166 0.00070
V11 0.01090 -0.00468 -0.00290
V12 -0.00008 0.00092 0.00016
K1 -0.00023 0.00009 -0.00051
K2 -0.00023 0.00070 -0.00081
K3 0.00138 0.00023 0.00004
K4 0.00045 0.00005 0.00078

Cl14 moved by -0.01500 0.00002 0.00004; energy -139168.404934
Cl1 0.00037 -0.00006 0.00008
Cl2 -0.00054 0.00002 0.00010
Cl3 0.00013 -0.00027 -0.00007
Cl4 0.00026 0.00017 -0.00001
Cl5 -0.00044 -0.00024 -0.00018
Cl6 -0.00017 -0.00055 -0.00047
Cl7 0.00023 0.00009 0.00038
Cl8 -0.00413 0.00071 0.00390
Cl9 -0.00032 -0.00017 -0.00014
Cl10 -0.00032 0.00010 0.00034
Cl11 -0.00011 -0.00045 -0.00041
Cl12 -0.00008 -0.00001 0.00040
Cl13 -0.00430 0.00045 -0.00084
Cl14 0.07264 -0.02557 -0.00260
Cl15 -0.00013 0.00097 0.00054
Cl16 -0.00125 -0.00003 -0.00359
Cl17 0.00033 0.00502 0.00077
Cl18 0.00040 0.00035 0.00044
Cl19 -0.00638 -0.00276 -0.00095
Cl20 -0.00646 0.00385 0.00768
Cl21 0.00014 0.00033 0.00056
Cl22 0.00063 0.00179 0.00088
Cl23 0.00047 0.00056 0.00062
Cl24 0.00034 0.00031 0.00021
Cl25 0.00131 0.00034 0.00001
Cl26 -0.00030 0.00002 -0.00028
Cl27 -0.00015 -0.00021 -0.00054
Cl28 -0.00074 -0.00328 -0.00281
Cl29 0.00011 0.00056 -0.00013
Cl30 -0.00011 0.00018 -0.00049
Cl31 0.00065 -0.00083 -0.00208
Cl32 0.00022 0.00034 0.00001
Cl33 -0.00006 -0.00010 -0.00062
Cl34 -0.00163 0.00099 -0.00252
Cl35 -0.00033 0.00051 -0.00017
Cl36 -0.00034 -0.00034 -0.00046
Rb1 -0.00029 0.00001 0.00025
Rb2 -0.00113 -0.00033 0.00060
Rb3 0.00068 -0.00096 -0.00010
Rb4 -0.00035 -0.00056 -0.00028
Tl1 -0.00067 0.00066 -0.00001
Tl2 -0.00019 0.00021 0.00031
Tl3 -0.00081 -0.00029 -0.00055
Tl4 0.00030 0.00009 0.00049
V1 -0.00001 -0.00011 -0.00104
V2 0.00010 0.00010 0.00009
V3 -0.00025 -0.00029 -0.00014
V4 -0.00043 -0.00061 -0.00098
V5 -0.03735 0.01470 -0.00274
V6 -0.00045 -0.00092 -0.00081
V7 0.00221 0.00107 0.00087
V8 -0.00023 -0.00057 -0.00019
V9 -0.00001 -0.00031 0.00110
V10 0.00044 0.00035 0.00111
V11 -0.01139 0.00503 0.00411
V12 0.00074 0.00005 0.00125
K1 0.00022 -0.00017 -0.00063
K2 0.00014 -0.00025 -0.00015
K3 -0.00138 0.00017 0.00016
K4 0.00014 0.00016 -0.00025

Cl14 moved by 0.00479 0.01422 -0.00001; energy -139168.405089
Cl1 0.00016 -0.00020 0.00028
Cl2 0.00010 0.00010 0.00063
Cl3 0.00017 0.00004 -0.00022
Cl4 0.00021 0.00024 0.00021
Cl5 0.00011 -0.00041 0.00026
Cl6 -0.00016 -0.00065 -0.00023
Cl7 0.00017 0.00002 0.00064
Cl8 -0.00049 -0.00093 0.00053
Cl9 -0.00026 -0.00016 -0.00001
Cl10 -0.00033 0.00019 0.00046
Cl11 -0.00011 -0.00046 -0.00075
Cl12 -0.00014 0.00020 0.00034
Cl13 -0.00016 -0.00223 -0.00010
Cl14 0.00061 -0.05514 -0.02268
Cl15 -0.00042 0.00148 0.00042
Cl16 -0.00040 -0.00113 0.00001
Cl17 -0.00589 0.00788 -0.00003
Cl18 0.00077 0.00089 0.00033
Cl19 0.00525 -0.00095 0.00165
Cl20 -0.00024 -0.00324 -0.00155
Cl21 0.00018 0.00085 0.00069
Cl22 -0.00120 0.00731 0.00198
Cl23 0.00051 0.00093 0.00080
Cl24 0.00035 0.00081 0.00005
Cl25 -0.00062 0.00168 0.00284
Cl26 0.00055 -0.00006 0.00002
Cl27 0.00008 -0.00008 -0.00074
Cl28 0.00314 0.00331 0.00259
Cl29 0.00039 0.00103 0.00039
Cl30 -0.00025 0.00038 -0.00065
Cl31 0.00071 -0.00156 0.00074
Cl32 0.00030 0.00039 0.00108
Cl33 -0.00067 -0.00034 -0.00082
Cl34 -0.00020 -0.00040 -0.00063
Cl35 -0.00012 -0.00019 -0.00058
Cl36 -0.00036 -0.00043 -0.00042
Rb1 -0.00038 0.00016 -0.00019
Rb2 0.00093 0.00305 -0.00190
Rb3 0.00001 -0.00069 0.00011
Rb4 -0.00026 -0.00151 -0.00004
Tl1 -0.00031 -0.00040 -0.00222
Tl2 -0.00018 0.00004 0.00030
Tl3 0.00154 0.00153 0.00135
Tl4 0.00028 -0.00028 -0.00023
V1 -0.00025 -0.00021 -0.00077
V2 0.00016 0.00005 0.00027
V3 -0.00039 -0.00027 -0.00066
V4 -0.00051 -0.00121 -0.00119
V5 -0.00142 0.01135 0.00017
V6 -0.00082 -0.00196 -0.00087
V7 -0.00023 0.00136 -0.00114
V8 0.00034 -0.00092 0.00064
V9 -0.00054 -0.00041 -0.00142
V10 0.00058 0.00078 0.00114
V11 -0.00157 0.02910 0.01888
V12 0.00029 0.00044 0.00091
K1 0.00014 -0.00033 -0.00082
K2 0.00007 0.00018 -0.00029
K3 0.00030 0.00071 0.00046
K4 0.00048 0.00033 0.00000

Cl14 moved by -0.00479 -0.01422 0.00001; energy -139168.405093
Cl1 0.00020 0.00009 -0.00003
Cl2 -0.00026 0.00029 -0.00011
Cl3 0.00008 -0.00036 0.00009
Cl4 0.00038 0.00010 -0.00033
Cl5 -0.00008 0.00009 -0.00004
Cl6 -0.00019 -0.00084 -0.00013
Cl7 0.00020 0.00010 0.00003
Cl8 0.00020 0.00039 -0.00003
Cl9 -0.00022 -0.00015 0.00007
Cl10 -0.00037 0.00004 0.00034
Cl11 -0.00004 -0.00037 -0.00006
Cl12 -0.00027 -0.00034 0.00081
Cl13 0.00010 0.00149 0.00019
Cl14 -0.00091 0.05553 0.02331
Cl15 0.00045 -0.00034 0.00050
Cl16 0.00033 0.00055 0.00001
Cl17 0.00545 -0.00782 -0.00035
Cl18 0.00017 -0.00028 0.00052
Cl19 -0.00486 0.00009 -0.00129
Cl20 -0.00002 0.00277 0.00108
Cl21 -0.00009 0.00011 0.00047
Cl22 0.00109 -0.00645 -0.00119
Cl23 0.00033 0.00024 0.00042
Cl24 0.00013 -0.00027 0.00033
Cl25 -0.00010 -0.00077 -0.00292
Cl26 -0.00011 0.00016 -0.00052
Cl27 -0.00007 -0.00063 -0.00039
Cl28 -0.00297 -0.00319 -0.00318
Cl29 -0.00007 0.00030 -0.00035
Cl30 -0.00003 -0.00061 -0.00038
Cl31 -0.00047 0.00173 -0.00140
Cl32 0.00014 0.00041 -0.00061
Cl33 0.00050 -0.00093 0.00001
Cl34 -0.00042 -0.00012 -0.00044
Cl35 -0.00008 -0.00031 -0.00019
Cl36 -0.00033 -0.00057 -0.00014
Rb1 -0.00020 -0.00016 0.00009
Rb2 -0.00095 -0.00292 0.00198
Rb3 -0.00015 -0.00013 0.00039
Rb4 0.00018 0.00076 -0.00014
Tl1 0.00043 0.00050 0.00162
Tl2 -0.00004 0.00060 0.00000
Tl3 -0.00111 -0.00052 -0.00040
Tl4 0.00027 0.00052 0.00064
V1 0.00002 -0.00056 0.00021
V2 0.00008 0.00022 -0.00038
V3 -0.00016 -0.00034 0.00023
V4 -0.00010 -0.00017 -0.00105
V5 0.00188 -0.01012 0.00051
V6 0.00039 0.00071 -0.00062
V7 0.00001 -0.00081 0.00019
V8 -0.00065 0.00108 -0.00073
V9 0.00085 -0.00072 0.00207
V10 0.00011 0.00126 0.00066
V11 0.00146 -0.03001 -0.01907
V12 0.00035 0.00055 0.00048
K1 -0.00015 0.00026 -0.00032
K2 -0.00017 0.00025 -0.00067
K3 -0.00025 -0.00025 -0.00030
K4 0.00010 -0.00013 0.00053

Cl14 moved by 0.00333 0.00548 0.01356; energy -139168.404978
Cl1 0.00015 0.00014 0.00084
Cl2 0.00005 0.00034 0.00096
Cl3 0.00016 -0.00030 0.00026
Cl4 0.00023 0.00031 0.00055
Cl5 0.00015 -0.00029 0.00065
Cl6 -0.00012 -0.00089 0.00024
Cl7 0.00021 0.00019 0.00090
Cl8 -0.00288 0.00027 0.00179
Cl9 -0.00019 -0.00020 0.00030
Cl10 -0.00030 0.00009 0.00075
Cl11 -0.00018 -0.00067 -0.00009
Cl12 -0.00015 -0.00015 0.00063
Cl13 0.00175 -0.00163 -0.00145
Cl14 -0.00559 -0.04037 -0.05566
Cl15 -0.00022 0.00099 0.00022
Cl16 0.00388 -0.00196 0.00306
Cl17 -0.00261 0.00123 -0.00298
Cl18 0.00054 0.00033 0.00021
Cl19 0.00452 0.00027 0.00008
Cl20 -0.00642 0.00102 0.00086
Cl21 0.00017 0.00081 0.00053
Cl22 -0.00093 0.00511 0.00048
Cl23 0.00042 0.00092 0.00082
Cl24 0.00034 0.00051 -0.00019
Cl25 -0.00047 0.00367 0.00268
Cl26 0.00050 0.00031 0.00038
Cl27 0.00003 -0.00037 -0.00052
Cl28 0.00326 0.00293 0.00074
Cl29 0.00052 0.00122 0.00051
Cl30 -0.00029 0.00011 -0.00071
Cl31 0.00200 0.00089 0.00530
Cl32 0.00039 0.00066 0.00165
Cl33 -0.00002 -0.00104 -0.00061
Cl34 -0.00007 -0.00085 -0.00002
Cl35 -0.00006 -0.00046 -0.00084
Cl36 -0.00038 -0.00060 -0.00010
Rb1 -0.00052 0.00032 -0.00079
Rb2 0.00014 0.00036 0.00113
Rb3 -0.00012 -0.00087 0.00064
Rb4 -0.00008 -0.00110 0.00039
Tl1 -0.00034 -0.00156 -0.00249
Tl2 -0.00011 0.00034 -0.00027
Tl3 0.00206 0.00118 0.00302
Tl4 0.00032 -0.00038 -0.00098
V1 -0.00031 -0.00053 -0.00144
V2 0.00002 0.00030 -0.00048
V3 -0.00053 -0.00073 -0.00131
V4 -0.00042 -0.00079 -0.00138
V5 0.00636 0.00214 0.00923
V6 -0.00058 -0.00137 -0.00059
V7 -0.00086 0.00054 -0.00073
V8 0.00022 -0.00017 0.00115
V9 -0.00119 -0.00165 -0.00131
V10 0.00033 0.00127 0.00105
V11 -0.00343 0.02889 0.03289
V12 0.00025 0.00080 0.00020
K1 0.00008 -0.00043 -0.00069
K2 -0.00008 0.00067 -0.00053
K3 -0.00022 0.00008 0.00179
K4 0.00065 0.00016 -0.00067

Cl14 moved by -0.00333 -0.00548 -0.01356; energy -139168.404976
Cl1 0.00021 -0.00024 -0.00058
Cl2 -0.00021 0.00006 -0.00043
Cl3 0.00009 -0.00001 -0.00040
Cl4 0.00035 0.00002 -0.00068
Cl5 -0.00012 -0.00003 -0.00043
Cl6 -0.00023 -0.00061 -0.00060
Cl7 0.00016 -0.00007 -0.00023
Cl8 0.00253 -0.00080 -0.00127
Cl9 -0.00029 -0.00011 -0.00023
Cl10 -0.00040 0.00015 0.00005
Cl11 0.00003 -0.00017 -0.00071
Cl12 -0.00026 0.00001 0.00052
Cl13 -0.00181 0.00088 0.00152
Cl14 0.00516 0.04226 0.05732
Cl15 0.00025 0.00015 0.00069
Cl16 -0.00383 0.00133 -0.00295
Cl17 0.00201 -0.00089 0.00265
Cl18 0.00039 0.00028 0.00064
Cl19 -0.00418 -0.00112 0.00023
Cl20 0.00624 -0.00150 -0.00137
Cl21 -0.00007 0.00015 0.00064
Cl22 0.00085 -0.00441 0.00023
Cl23 0.00042 0.00025 0.00040
Cl24 0.00014 0.00002 0.00057
Cl25 -0.00025 -0.00281 -0.00276
Cl26 -0.00006 -0.00022 -0.00088
Cl27 -0.00002 -0.00035 -0.00061
Cl28 -0.00306 -0.00277 -0.00126
Cl29 -0.00020 0.00011 -0.00046
Cl30 0.00001 -0.00034 -0.00031
Cl31 -0.00179 -0.00078 -0.00614
Cl32 0.00005 0.00013 -0.00118
Cl33 -0.00013 -0.00023 -0.00019
Cl34 -0.00055 0.00034 -0.00105
Cl35 -0.00014 -0.00004 0.00007
Cl36 -0.00030 -0.00040 -0.00046
Rb1 -0.00006 -0.00032 0.00069
Rb2 -0.00011 -0.00013 -0.00119
Rb3 -0.00002 0.00006 -0.00014
Rb4 0.00000 0.00034 -0.00057
Tl1 0.00045 0.00163 0.00190
Tl2 -0.00011 0.00030 0.00056
Tl3 -0.00173 -0.00017 -0.00207
Tl4 0.00024 0.00062 0.00138
V1 0.00008 -0.00025 0.00089
V2 0.00021 -0.00002 0.00037
V3 -0.00003 0.00012 0.00088
V4 -0.00018 -0.00059 -0.00086
V5 -0.00574 -0.00105 -0.00852
V6 0.00017 0.00013 -0.00089
V7 0.00062 0.00000 -0.00021
V8 -0.00054 0.00033 -0.00125
V9 0.00151 0.00054 0.00195
V10 0.00036 0.00077 0.00075
V11 0.00347 -0.03115 -0.03397
V12 0.00040 0.00019 0.00119
K1 -0.00009 0.00036 -0.00045
K2 -0.00002 -0.00023 -0.00042
K3 0.00019 0.00028 -0.00153
K4 -0.00008 0.00004 0.00120

Cl15 moved by 0.01500 -0.00002 -0.00004; energy -139168.404924
Cl1 0.00012 -0.00012 0.00020
Cl2 0.00008 0.00022 0.00026
Cl3 0.00067 0.00002 0.00009
Cl4 0.00021 0.00012 0.00004
Cl5 -0.00003 -0.00014 0.00014
Cl6 -0.00021 -0.00082 -0.00027
Cl7 -0.00002 0.00006 0.00028
Cl8 -0.00028 -0.00022 0.00023
Cl9 -0.00045 -0.00007 0.00002
Cl10 0.00013 0.00017 0.00062
Cl11 -0.00008 -0.00039 -0.00050
Cl12 0.00489 -0.00154 -0.00397
Cl13 -0.00027 -0.00025 -0.00002
Cl14 0.00009 -0.00077 -0.00040
Cl15 -0.07486 0.02895 0.00229
Cl16 -0.00004 -0.00051 -0.00012
Cl17 0.00133 -0.00365 0.00077
Cl18 0.00591 0.00273 0.00227
Cl19 0.00020 -0.00057 0.00003
Cl20 -0.00019 -0.00037 -0.00017
Cl21 0.00409 -0.00094 0.00205
Cl22 -0.00076 -0.00407 -0.00029
Cl23 0.00161 0.00009 0.00419
Cl24 0.00546 -0.00347 -0.00653
Cl25 -0.00022 0.00043 0.00016
Cl26 0.00021 0.00010 -0.00023
Cl27 0.00051 -0.00048 -0.00064
Cl28 0.00038 0.00025 -0.00034
Cl29 0.00019 0.00078 -0.00011
Cl30 -0.00062 0.00076 0.00168
Cl31 0.00022 0.00005 -0.00019
Cl32 0.00026 0.00036 0.00041
Cl33 -0.00174 -0.00038 -0.00025
Cl34 -0.00026 -0.00012 -0.00035
Cl35 0.00091 0.00352 0.00251
Cl36 -0.00034 -0.00047 -0.00008
Rb1 -0.00028 -0.00008 -0.00046
Rb2 -0.00048 -0.00001 -0.00004
Rb3 0.00137 0.00022 -0.00071
Rb4 -0.00289 -0.00037 -0.00066
Tl1 -0.00015 0.00091 -0.00078
Tl2 0.00017 0.00032 0.00017
Tl3 0.00041 0.00010 0.00056
Tl4 0.00018 0.00019 0.00011
V1 -0.00010 -0.00040 -0.00029
V2 0.00003 -0.00014 0.00087
V3 -0.00012 -0.00033 -0.00022
V4 -0.00278 -0.00141 -0.00273
V5 0.00092 0.00123 0.00054
V6 0.04529 -0.01679 0.00329
V7 -0.00004 0.00025 -0.00047
V8 0.01026 -0.00524 -0.00464
V9 -0.00005 -0.00063 0.00021
V10 0.00027 0.00080 -0.00002
V11 -0.00064 0.00048 -0.00011
V12 0.00027 0.00055 0.00070
K1 0.00026 -0.00055 -0.00009
K2 0.00104 0.00079 0.00036
K3 -0.00032 0.00075 0.00042
K4 0.00029 0.00010 0.00018

Cl15 moved by -0.01500 0.00002 0.00004; energy -139168.404940
Cl1 0.00024 0.00002 0.00006
Cl2 -0.00025 0.00018 0.00027
Cl3 -0.00043 -0.00033 -0.00022
Cl4 0.00037 0.00022 -0.00017
Cl5 0.00006 -0.00018 0.00008
Cl6 -0.00014 -0.00067 -0.00008
Cl7 0.00039 0.00006 0.00039
Cl8 -0.00002 -0.00031 0.00028
Cl9 -0.00003 -0.00024 0.00005
Cl10 -0.00083 0.00005 0.00018
Cl11 -0.00007 -0.00044 -0.00031
Cl12 -0.00542 0.00145 0.00527
Cl13 0.00023 -0.00049 0.00011
Cl14 -0.00020 0.00024 -0.00021
Cl15 0.07168 -0.02652 -0.00212
Cl16 -0.00001 -0.00006 0.00017
Cl17 -0.00190 0.00396 -0.00114
Cl18 -0.00489 -0.00210 -0.00139
Cl19 0.00008 -0.00028 0.00030
Cl20 0.00000 -0.00012 -0.00038
Cl21 -0.00395 0.00187 -0.00087
Cl22 0.00065 0.00474 0.00101
Cl23 -0.00080 0.00108 -0.00297
Cl24 -0.00489 0.00393 0.00680
Cl25 -0.00051 0.00048 -0.00021
Cl26 0.00023 -0.00001 -0.00027
Cl27 -0.00050 -0.00023 -0.00049
Cl28 -0.00017 -0.00005 -0.00018
Cl29 0.00013 0.00055 0.00015
Cl30 0.00036 -0.00099 -0.00269
Cl31 0.00000 0.00010 -0.00052
Cl32 0.00018 0.00044 0.00005
Cl33 0.00158 -0.00088 -0.00054
Cl34 -0.00036 -0.00040 -0.00072
Cl35 -0.00111 -0.00410 -0.00334
Cl36 -0.00034 -0.00053 -0.00048
Rb1 -0.00029 0.00008 0.00036
Rb2 0.00053 0.00025 -0.00005
Rb3 -0.00152 -0.00100 0.00119
Rb4 0.00282 -0.00039 0.00049
Tl1 0.00028 -0.00082 0.00020
Tl2 -0.00038 0.00031 0.00012
Tl3 -0.00002 0.00088 0.00038
Tl4 0.00037 0.00005 0.00029
V1 -0.00013 -0.00037 -0.00026
V2 0.00020 0.00042 -0.00100
V3 -0.00043 -0.00028 -0.00021
V4 0.00219 0.00003 0.00048
V5 -0.00025 -0.00016 0.00017
V6 -0.04236 0.01406 -0.00422
V7 -0.00020 0.00028 -0.00048
V8 -0.01070 0.00556 0.00469
V9 0.00037 -0.00049 0.00044
V10 0.00041 0.00123 0.00182
V11 0.00026 -0.00028 0.00122
V12 0.00037 0.00043 0.00068
K1 -0.00031 0.00045 -0.00102
K2 -0.00116 -0.00034 -0.00132
K3 0.00029 -0.00042 -0.00016
K4 0.00029 0.00010 0.00035

Cl15 moved by 0.00479 0.01422 -0.00001; energy -139168.405130
Cl1 0.00017 0.00005 0.00017
Cl2 -0.00014 0.00051 0.00021
Cl3 0.00016 -0.00008 0.00036
Cl4 0.00028 0.00011 -0.00008
Cl5 0.00019 0.00032 0.00029
Cl6 -0.00023 -0.00068 0.00019
Cl7 0.00008 0.00019 0.00005
Cl8 0.00006 0.00021 0.00010
Cl9 -0.00026 -0.00022 0.00040
Cl10 -0.00023 -0.00018 0.00056
Cl11 -0.00015 -0.00036 -0.00004
Cl12 -0.00087 -0.00102 0.00098
Cl13 0.00010 0.00082 0.00017
Cl14 -0.00039 0.00061 -0.00022
Cl15 0.00276 -0.05091 -0.02105
Cl16 -0.00006 0.00021 0.00014
Cl17 -0.00274 0.00338 -0.00147
Cl18 0.00560 -0.00016 0.00173
Cl19 0.00017 0.00023 -0.00003
Cl20 -0.00014 0.00014 -0.00045
Cl21 0.00020 -0.00142 0.00038
Cl22 -0.00686 0.00901 -0.00004
Cl23 0.00014 -0.00045 0.00066
Cl24 -0.00025 -0.00245 -0.00089
Cl25 -0.00038 0.00032 -0.00024
Cl26 0.00033 0.00021 -0.00055
Cl27 0.00032 -0.00047 -0.00023
Cl28 0.00020 0.00040 -0.00056
Cl29 0.00021 0.00049 -0.00014
Cl30 0.00023 -0.00184 0.00062
Cl31 0.00002 0.00039 -0.00052
Cl32 0.00022 0.00036 -0.00004
Cl33 -0.00036 0.00049 0.00237
Cl34 -0.00009 0.00007 -0.00017
Cl35 0.00277 0.00358 0.00278
Cl36 -0.00026 -0.00054 0.00027
Rb1 -0.00031 -0.00012 -0.00035
Rb2 -0.00002 -0.00046 -0.00031
Rb3 0.00038 0.00092 0.00005
Rb4 -0.00029 0.00071 0.00032
Tl1 0.00061 -0.00031 0.00063
Tl2 0.00017 0.00052 -0.00041
Tl3 0.00009 -0.00095 0.00068
Tl4 0.00021 0.00018 0.00003
V1 -0.00020 -0.00078 -0.00012
V2 0.00007 0.00021 -0.00071
V3 -0.00022 -0.00033 0.00005
V4 -0.00041 0.00060 -0.00183
V5 0.00058 -0.00086 0.00035
V6 -0.00149 0.01110 -0.00034
V7 -0.00028 -0.00066 -0.00074
V8 -0.00118 0.02559 0.01601
V9 0.00005 -0.00063 0.00070
V10 -0.00035 0.00115 -0.00086
V11 0.00005 -0.00059 0.00135
V12 0.00015 0.00043 0.00014
K1 0.00049 0.00189 -0.00057
K2 0.00049 0.00120 0.00010
K3 0.00030 -0.00018 -0.00018
K4 0.00030 0.00006 0.00037

Cl15 moved by -0.00479 -0.01422 0.00001; energy -139168.405109
Cl1 0.00018 -0.00015 0.00009
Cl2 -0.00002 -0.00011 0.00033
Cl3 0.00009 -0.00024 -0.00050
Cl4 0.00030 0.00023 -0.00005
Cl5 -0.00015 -0.00063 -0.00007
Cl6 -0.00012 -0.00081 -0.00054
Cl7 0.00029 -0.00007 0.00062
Cl8 -0.00036 -0.00074 0.00041
Cl9 -0.00022 -0.00010 -0.00033
Cl10 -0.00047 0.00041 0.00024
Cl11 0.00000 -0.00048 -0.00076
Cl12 0.00048 0.00086 0.00015
Cl13 -0.00014 -0.00154 -0.00008
Cl14 0.00027 -0.00114 -0.00039
Cl15 -0.00278 0.05303 0.02311
Cl16 0.00001 -0.00079 -0.00009
Cl17 0.00212 -0.00309 0.00109
Cl18 -0.00457 0.00074 -0.00085
Cl19 0.00011 -0.00107 0.00036
Cl20 -0.00006 -0.00063 -0.00010
Cl21 -0.00012 0.00238 0.00077
Cl22 0.00696 -0.00857 0.00075
Cl23 0.00067 0.00162 0.00052
Cl24 0.00066 0.00301 0.00134
Cl25 -0.00035 0.00059 0.00018
Cl26 0.00012 -0.00012 0.00004
Cl27 -0.00032 -0.00023 -0.00089
Cl28 0.00002 -0.00020 0.00005
Cl29 0.00011 0.00083 0.00018
Cl30 -0.00051 0.00163 -0.00160
Cl31 0.00020 -0.00024 -0.00020
Cl32 0.00022 0.00043 0.00050
Cl33 0.00022 -0.00176 -0.00321
Cl34 -0.00053 -0.00058 -0.00090
Cl35 -0.00302 -0.00416 -0.00362
Cl36 -0.00043 -0.00046 -0.00082
Rb1 -0.00026 0.00011 0.00026
Rb2 0.00006 0.00071 0.00022
Rb3 -0.00049 -0.00164 0.00035
Rb4 0.00022 -0.00145 -0.00049
Tl1 -0.00049 0.00039 -0.00121
Tl2 -0.00039 0.00012 0.00070
Tl3 0.00030 0.00193 0.00027
Tl4 0.00034 0.00005 0.00037
V1 -0.00003 0.00001 -0.00044
V2 0.00016 0.00007 0.00060
V3 -0.00034 -0.00028 -0.00047
V4 -0.00018 -0.00195 -0.00040
V5 0.00009 0.00192 0.00035
V6 0.00087 -0.01218 -0.00116
V7 0.00005 0.00118 -0.00022
V8 0.00108 -0.02643 -0.01730
V9 0.00026 -0.00049 -0.00004
V10 0.00104 0.00087 0.00266
V11 -0.00043 0.00079 -0.00024
V12 0.00050 0.00055 0.00125
K1 -0.00061 -0.00211 -0.00045
K2 -0.00057 -0.00067 -0.00095
K3 -0.00033 0.00051 0.00043
K4 0.00028 0.00013 0.00017

Cl15 moved by 0.00333 0.00548 0.01356; energy -139168.405000
Cl1 0.00015 -0.00011 0.00045
Cl2 -0.00014 0.00011 0.00038
Cl3 0.00010 0.00039 0.00085
Cl4 0.00021 -0.00005 0.00041
Cl5 0.00017 0.00037 0.00035
Cl6 -0.00018 -0.00038 0.00052
Cl7 0.00021 -0.00032 0.00061
Cl8 -0.00005 -0.00012 0.00000
Cl9 -0.00029 0.00005 0.00090
Cl10 -0.00007 -0.00016 0.00097
Cl11 -0.00017 -0.00022 0.00037
Cl12 -0.00407 0.00060 0.00287
Cl13 0.00003 0.00043 -0.00032
Cl14 -0.00024 0.00001 -0.00049
Cl15 -0.00455 -0.03742 -0.05516
Cl16 -0.00003 0.00007 -0.00012
Cl17 -0.00063 0.00010 -0.00117
Cl18 0.00449 0.00093 0.00049
Cl19 0.00021 -0.00006 -0.00025
Cl20 -0.00005 -0.00016 -0.00049
Cl21 0.00166 -0.00107 -0.00079
Cl22 -0.00306 0.00239 -0.00283
Cl23 0.00484 -0.00161 0.00386
Cl24 -0.00639 0.00138 0.00117
Cl25 -0.00021 0.00022 -0.00002
Cl26 0.00022 -0.00002 -0.00003
Cl27 0.00030 -0.00019 0.00018
Cl28 0.00004 0.00019 -0.00054
Cl29 0.00012 0.00042 0.00028
Cl30 0.00132 0.00067 0.00549
Cl31 0.00008 0.00029 -0.00030
Cl32 0.00020 0.00021 0.00046
Cl33 -0.00024 0.00241 0.00221
Cl34 0.00004 0.00025 -0.00005
Cl35 0.00312 0.00333 0.00089
Cl36 -0.00013 -0.00025 0.00071
Rb1 -0.00033 -0.00017 -0.00114
Rb2 -0.00006 -0.00061 0.00000
Rb3 -0.00004 -0.00005 0.00214
Rb4 -0.00090 0.00052 0.00088
Tl1 0.00023 0.00064 0.00016
Tl2 0.00050 0.00019 -0.00129
Tl3 0.00011 -0.00076 0.00104
Tl4 0.00014 0.00023 -0.00053
V1 -0.00021 -0.00041 -0.00051
V2 0.00005 -0.00015 -0.00160
V3 -0.00027 -0.00004 -0.00077
V4 -0.00096 -0.00020 -0.00156
V5 0.00071 -0.00007 0.00082
V6 0.00706 0.00180 0.00957
V7 -0.00020 -0.00025 -0.00035
V8 -0.00302 0.02542 0.02923
V9 0.00006 -0.00042 0.00023
V10 -0.00111 -0.00008 -0.00084
V11 -0.00009 -0.00010 0.00106
V12 -0.00002 -0.00005 -0.00055
K1 0.00022 0.00098 0.00069
K2 0.00063 0.00108 0.00138
K3 0.00028 -0.00042 0.00022
K4 0.00028 0.00026 -0.00013

Cl15 moved by -0.00333 -0.00548 -0.01356; energy -139168.404969
Cl1 0.00021 0.00001 -0.00019
Cl2 -0.00002 0.00029 0.00015
Cl3 0.00015 -0.00070 -0.00099
Cl4 0.00037 0.00039 -0.00053
Cl5 -0.00013 -0.00068 -0.00014
Cl6 -0.00018 -0.00111 -0.00088
Cl7 0.00016 0.00045 0.00005
Cl8 -0.00025 -0.00040 0.00051
Cl9 -0.00018 -0.00036 -0.00083
Cl10 -0.00063 0.00038 -0.00017
Cl11 0.00003 -0.00061 -0.00118
Cl12 0.00360 -0.00074 -0.00171
Cl13 -0.00007 -0.00117 0.00041
Cl14 0.00013 -0.00054 -0.00012
Cl15 0.00413 0.04064 0.05807
Cl16 -0.00002 -0.00064 0.00017
Cl17 0.00008 0.00011 0.00082
Cl18 -0.00351 -0.00033 0.00034
Cl19 0.00008 -0.00079 0.00058
Cl20 -0.00014 -0.00033 -0.00005
Cl21 -0.00158 0.00202 0.00193
Cl22 0.00297 -0.00165 0.00359
Cl23 -0.00389 0.00271 -0.00259
Cl24 0.00690 -0.00083 -0.00076
Cl25 -0.00052 0.00069 -0.00003
Cl26 0.00023 0.00011 -0.00047
Cl27 -0.00030 -0.00052 -0.00130
Cl28 0.00018 0.00001 0.00003
Cl29 0.00020 0.00091 -0.00024
Cl30 -0.00162 -0.00092 -0.00665
Cl31 0.00014 -0.00015 -0.00040
Cl32 0.00024 0.00059 -0.00001
Cl33 0.00010 -0.00373 -0.00305
Cl34 -0.00066 -0.00076 -0.00102
Cl35 -0.00335 -0.00387 -0.00166
Cl36 -0.00056 -0.00075 -0.00127
Rb1 -0.00025 0.00017 0.00104
Rb2 0.00011 0.00086 -0.00008
Rb3 -0.00009 -0.00072 -0.00167
Rb4 0.00081 -0.00126 -0.00106
Tl1 -0.00010 -0.00055 -0.00072
Tl2 -0.00072 0.00045 0.00158
Tl3 0.00029 0.00174 -0.00011
Tl4 0.00041 0.00000 0.00093
V1 -0.00002 -0.00036 -0.00004
V2 0.00019 0.00043 0.00149
V3 -0.00028 -0.00057 0.00034
V4 0.00035 -0.00117 -0.00066
V5 -0.00003 0.00114 -0.00010
V6 -0.00752 -0.00300 -0.01107
V7 -0.00004 0.00077 -0.00060
V8 0.00311 -0.02757 -0.03149
V9 0.00026 -0.00070 0.00041
V10 0.00182 0.00212 0.00263
V11 -0.00029 0.00030 0.00004
V12 0.00067 0.00103 0.00193
K1 -0.00024 -0.00104 -0.00181
K2 -0.00068 -0.00041 -0.00207
K3 -0.00031 0.00075 0.00003
K4 0.00030 -0.00006 0.00066

Cl16 moved by 0.01500 -0.00002 -0.00004; energy -139168.404890
Cl1 0.00430 -0.00191 -0.00327
Cl2 0.00060 0.00288 0.00247
Cl3 0.00039 -0.00016 -0.00023
Cl4 0.00078 0.00015 0.00018
Cl5 0.00569 -0.00057 0.00319
Cl6 -0.00071 0.00012 -0.00171
Cl7 0.00081 0.00022 0.00048
Cl8 0.00381 0.00164 0.00023
Cl9 -0.00034 -0.00009 0.00002
Cl10 -0.00039 0.00038 0.00033
Cl11 -0.00006 -0.00034 -0.00055
Cl12 -0.00010 0.00042 0.00044
Cl13 0.00619 -0.00261 -0.00843
Cl14 0.00115 -0.00105 0.00394
Cl15 0.00000 0.00053 0.00047
Cl16 -0.07944 -0.02075 0.02043
Cl17 -0.00074 0.00091 0.00195
Cl18 0.00083 0.00045 0.00060
Cl19 -0.00065 0.00227 -0.00376
Cl20 -0.00172 -0.00036 -0.00007
Cl21 -0.00020 0.00038 0.00087
Cl22 0.00027 0.00029 0.00061
Cl23 0.00061 -0.00007 0.00064
Cl24 0.00028 0.00028 0.00024
Cl25 -0.00034 0.00056 0.00015
Cl26 0.00024 -0.00002 -0.00032
Cl27 -0.00009 -0.00039 -0.00062
Cl28 0.00064 0.00009 -0.00041
Cl29 0.00011 0.00069 -0.00007
Cl30 -0.00012 -0.00010 -0.00051
Cl31 0.00024 0.00005 -0.00023
Cl32 0.00003 0.00045 -0.00010
Cl33 0.00006 -0.00055 -0.00047
Cl34 -0.00043 -0.00019 -0.00072
Cl35 0.00003 -0.00005 -0.00050
Cl36 -0.00044 -0.00060 -0.00015
Rb1 -0.00033 0.00005 0.00003
Rb2 0.00346 0.00177 0.00093
Rb3 0.00015 -0.00008 0.00056
Rb4 -0.00012 -0.00057 -0.00021
Tl1 0.00101 0.00102 -0.00035
Tl2 -0.00051 0.00025 0.00030
Tl3 -0.00087 0.00018 0.00142
Tl4 0.00114 0.00029 -0.00033
V1 -0.00241 -0.00109 -0.00198
V2 -0.00006 -0.00030 0.00024
V3 -0.00040 0.00034 0.00022
V4 -0.00044 -0.00077 -0.00109
V5 0.01151 0.00166 -0.00641
V6 -0.00023 -0.00056 -0.00099
V7 0.04418 0.01479 -0.00899
V8 -0.00035 0.00008 -0.00011
V9 0.00009 -0.00057 0.00048
V10 0.00034 0.00095 0.00096
V11 -0.00024 -0.00022 -0.00022
V12 0.00077 0.00027 0.00105
K1 -0.00012 -0.00068 -0.00053
K2 0.00153 0.00009 -0.00054
K3 0.00034 0.00021 0.00029
K4 0.00028 -0.00003 0.00015

Cl16 moved by -0.01500 0.00002 0.00004; energy -139168.404905
Cl1 -0.00403 0.00186 0.00365
Cl2 -0.00078 -0.00248 -0.00194
Cl3 -0.00014 -0.00016 0.00010
Cl4 -0.00020 0.00019 -0.00030
Cl5 -0.00556 0.00025 -0.00293
Cl6 0.00037 -0.00161 0.00133
Cl7 -0.00045 -0.00010 0.00019
Cl8 -0.00407 -0.00212 0.00027
Cl9 -0.00014 -0.00022 0.00005
Cl10 -0.00031 -0.00015 0.00047
Cl11 -0.00009 -0.00049 -0.00026
Cl12 -0.00032 -0.00056 0.00071
Cl13 -0.00613 0.00183 0.00836
Cl14 -0.00126 0.00053 -0.00462
Cl15 0.00003 0.00060 0.00045
Cl16 0.07649 0.01891 -0.01993
Cl17 0.00020 -0.00066 -0.00230
Cl18 0.00010 0.00015 0.00025
Cl19 0.00088 -0.00316 0.00412
Cl20 0.00153 -0.00014 -0.00044
Cl21 0.00029 0.00058 0.00029
Cl22 -0.00032 0.00034 0.00012
Cl23 0.00023 0.00123 0.00057
Cl24 0.00021 0.00025 0.00015
Cl25 -0.00038 0.00035 -0.00020
Cl26 0.00021 0.00012 -0.00018
Cl27 0.00009 -0.00032 -0.00050
Cl28 -0.00041 0.00011 -0.00011
Cl29 0.00021 0.00064 0.00011
Cl30 -0.00016 -0.00013 -0.00051
Cl31 -0.00001 0.00010 -0.00047
Cl32 0.00041 0.00035 0.00056
Cl33 -0.00022 -0.00072 -0.00033
Cl34 -0.00019 -0.00032 -0.00034
Cl35 -0.00023 -0.00045 -0.00027
Cl36 -0.00025 -0.00039 -0.00041
Rb1 -0.00024 -0.00005 -0.00013
Rb2 -0.00382 -0.00167 -0.00108
Rb3 -0.00029 -0.00073 -0.00007
Rb4 0.00004 -0.00019 0.00003
Tl1 -0.00091 -0.00093 -0.00023
Tl2 0.00029 0.00040 -0.00002
Tl3 0.00128 0.00081 -0.00048
Tl4 -0.00060 -0.00005 0.00074
V1 0.00219 0.00031 0.00141
V2 0.00029 0.00057 -0.00035
V3 -0.00015 -0.00097 -0.00065
V4 -0.00017 -0.00060 -0.00115
V5 -0.01095 -0.00061 0.00733
V6 -0.00018 -0.00068 -0.00050
V7 -0.04111 -0.01278 0.00745
V8 0.00003 0.00009 0.00000
V9 0.00022 -0.00054 0.00017
V10 0.00036 0.00109 0.00083
V11 -0.00017 0.00043 0.00132
V12 -0.00012 0.00071 0.00034
K1 0.00011 0.00060 -0.00060
K2 -0.00160 0.00029 -0.00041
K3 -0.00039 0.00013 -0.00004
K4 0.00030 0.00023 0.00038

Cl16 moved by 0.00479 0.01422 -0.00001; energy -139168.405095
Cl1 0.00063 -0.00124 -0.00023
Cl2 0.00313 0.00296 0.00237
Cl3 0.00038 0.00008 -0.00019
Cl4 0.00042 -0.00005 0.00028
Cl5 0.00028 -0.00214 0.00111
Cl6 0.00023 0.00134 -0.00431
Cl7 0.00001 0.00009 0.00095
Cl8 0.00292 -0.00062 0.00014
Cl9 -0.00036 0.00020 -0.00012
Cl10 -0.00022 0.00077 0.00035
Cl11 0.00005 -0.00021 -0.00071
Cl12 0.00052 0.00088 0.00035
Cl13 -0.00210 -0.00273 0.00047
Cl14 0.00010 -0.00128 -0.00028
Cl15 -0.00020 0.00113 0.00065
Cl16 -0.04445 -0.03938 0.01432
Cl17 0.00037 0.00135 0.00498
Cl18 0.00065 0.00097 0.00052
Cl19 0.00356 0.00424 -0.00819
Cl20 -0.00070 -0.00177 0.00017
Cl21 0.00024 0.00142 0.00041
Cl22 -0.00045 0.00101 -0.00054
Cl23 0.00026 0.00207 0.00056
Cl24 0.00028 0.00047 0.00011
Cl25 -0.00025 0.00047 0.00040
Cl26 0.00022 0.00006 -0.00008
Cl27 -0.00010 -0.00042 -0.00077
Cl28 0.00032 -0.00001 0.00004
Cl29 0.00015 0.00054 0.00015
Cl30 -0.00015 0.00004 -0.00059
Cl31 0.00031 -0.00003 -0.00018
Cl32 0.00018 0.00026 0.00117
Cl33 -0.00008 -0.00060 -0.00058
Cl34 -0.00047 -0.00016 -0.00083
Cl35 0.00015 0.00002 -0.00071
Cl36 -0.00046 -0.00060 -0.00038
Rb1 -0.00028 -0.00025 -0.00013
Rb2 0.00211 0.00164 0.00067
Rb3 0.00020 -0.00049 -0.00005
Rb4 -0.00027 -0.00092 -0.00023
Tl1 0.00058 0.00219 -0.00021
Tl2 -0.00045 0.00057 0.00039
Tl3 -0.00040 0.00101 0.00109
Tl4 0.00079 0.00108 -0.00003
V1 -0.00154 0.00050 -0.00133
V2 -0.00035 -0.00090 0.00045
V3 -0.00023 0.00026 -0.00053
V4 -0.00106 -0.00173 -0.00109
V5 0.00488 0.01030 -0.00500
V6 0.00000 -0.00162 -0.00047
V7 0.02872 0.01907 -0.00651
V8 -0.00013 -0.00048 0.00018
V9 0.00005 -0.00053 -0.00030
V10 0.00039 0.00092 0.00127
V11 -0.00068 0.00099 -0.00034
V12 0.00096 0.00001 0.00140
K1 -0.00011 -0.00089 -0.00046
K2 0.00086 0.00016 -0.00023
K3 0.00030 0.00015 0.00072
K4 0.00029 -0.00017 -0.00006

Cl16 moved by -0.00479 -0.01422 0.00001; energy -139168.405108
Cl1 -0.00024 0.00113 0.00047
Cl2 -0.00321 -0.00250 -0.00181
Cl3 -0.00013 -0.00039 0.00006
Cl4 0.00016 0.00038 -0.00041
Cl5 -0.00030 0.00182 -0.00091
Cl6 -0.00059 -0.00286 0.00404
Cl7 0.00035 0.00003 -0.00028
Cl8 -0.00320 0.00008 0.00036
Cl9 -0.00012 -0.00052 0.00019
Cl10 -0.00048 -0.00054 0.00045
Cl11 -0.00020 -0.00063 -0.00010
Cl12 -0.00095 -0.00105 0.00080
Cl13 0.00196 0.00202 -0.00031
Cl14 -0.00017 0.00073 -0.00030
Cl15 0.00023 0.00000 0.00026
Cl16 0.04293 0.03822 -0.01415
Cl17 -0.00094 -0.00113 -0.00544
Cl18 0.00028 -0.00037 0.00033
Cl19 -0.00317 -0.00499 0.00833
Cl20 0.00051 0.00128 -0.00068
Cl21 -0.00015 -0.00046 0.00075
Cl22 0.00040 -0.00038 0.00127
Cl23 0.00058 -0.00090 0.00065
Cl24 0.00020 0.00006 0.00028
Cl25 -0.00048 0.00045 -0.00044
Cl26 0.00022 0.00003 -0.00042
Cl27 0.00010 -0.00029 -0.00035
Cl28 -0.00010 0.00021 -0.00056
Cl29 0.00017 0.00078 -0.00010
Cl30 -0.00013 -0.00027 -0.00044
Cl31 -0.00008 0.00018 -0.00052
Cl32 0.00026 0.00053 -0.00070
Cl33 -0.00008 -0.00067 -0.00023
Cl34 -0.00015 -0.00036 -0.00023
Cl35 -0.00035 -0.00053 -0.00006
Cl36 -0.00022 -0.00040 -0.00018
Rb1 -0.00030 0.00025 0.00002
Rb2 -0.00223 -0.00144 -0.00078
Rb3 -0.00034 -0.00033 0.00055
Rb4 0.00019 0.00016 0.00006
Tl1 -0.00053 -0.00189 -0.00033
Tl2 0.00024 0.00006 -0.00010
Tl3 0.00079 -0.00002 -0.00016
Tl4 -0.00025 -0.00085 0.00044
V1 0.00132 -0.00126 0.00078
V2 0.00058 0.00118 -0.00057
V3 -0.00032 -0.00087 0.00010
V4 0.00046 0.00035 -0.00115
V5 -0.00428 -0.00931 0.00594
V6 -0.00042 0.00038 -0.00101
V7 -0.02732 -0.01806 0.00529
V8 -0.00019 0.00065 -0.00028
V9 0.00026 -0.00059 0.00094
V10 0.00030 0.00112 0.00052
V11 0.00029 -0.00081 0.00144
V12 -0.00032 0.00098 -0.00002
K1 0.00009 0.00083 -0.00067
K2 -0.00090 0.00018 -0.00072
K3 -0.00034 0.00020 -0.00047
K4 0.00029 0.00037 0.00059

Cl16 moved by 0.00333 0.00548 0.01356; energy -139168.404988
Cl1 -0.00260 0.00074 0.00181
Cl2 0.00338 0.00329 0.00099
Cl3 0.00019 -0.00028 -0.00027
Cl4 0.00044 0.00038 0.00057
Cl5 0.00403 -0.00054 0.00072
Cl6 -0.00108 -0.00366 0.00262
Cl7 0.00021 0.00036 0.00066
Cl8 0.00145 -0.00024 -0.00196
Cl9 -0.00020 -0.00026 0.00009
Cl10 -0.00038 0.00038 0.00032
Cl11 -0.00018 -0.00079 0.00003
Cl12 0.00000 0.00024 0.00004
Cl13 -0.00669 -0.00049 0.00176
Cl14 0.00338 -0.00182 0.00275
Cl15 -0.00020 0.00093 0.00036
Cl16 -0.00667 -0.00982 -0.06664
Cl17 0.00153 0.00384 0.00484
Cl18 0.00051 0.00079 0.00013
Cl19 -0.00217 -0.00336 -0.00093
Cl20 -0.00022 -0.00069 0.00388
Cl21 0.00022 0.00087 0.00013
Cl22 -0.00039 0.00066 -0.00054
Cl23 0.00038 0.00136 0.00036
Cl24 0.00025 0.00038 0.00019
Cl25 -0.00013 0.00127 0.00124
Cl26 0.00015 0.00035 0.00035
Cl27 0.00001 -0.00056 -0.00009
Cl28 0.00046 0.00033 0.00039
Cl29 0.00018 0.00093 0.00057
Cl30 -0.00017 0.00003 -0.00023
Cl31 0.00054 0.00000 0.00044
Cl32 0.00021 0.00059 0.00098
Cl33 -0.00006 -0.00092 -0.00016
Cl34 -0.00023 -0.00071 -0.00002
Cl35 -0.00019 -0.00044 -0.00032
Cl36 -0.00029 -0.00079 0.00008
Rb1 -0.00033 0.00002 -0.00042
Rb2 0.00221 0.00131 0.00183
Rb3 0.00038 -0.00116 -0.00044
Rb4 -0.00036 -0.00110 -0.00031
Tl1 0.00078 -0.00065 0.00138
Tl2 0.00004 0.00064 -0.00051
Tl3 -0.00005 0.00135 0.00028
Tl4 0.00000 -0.00013 -0.00247
V1 -0.00079 -0.00074 -0.00019
V2 0.00026 0.00058 0.00044
V3 -0.00047 -0.00085 -0.00123
V4 -0.00054 -0.00108 -0.00055
V5 -0.00272 0.00272 0.04257
V6 -0.00002 -0.00114 -0.00032
V7 0.00743 0.00568 0.00719
V8 -0.00001 -0.00012 -0.00002
V9 -0.00015 -0.00103 -0.00088
V10 0.00018 0.00126 0.00042
V11 -0.00171 -0.00029 -0.00159
V12 -0.00006 0.00104 -0.00011
K1 -0.00005 -0.00047 -0.00004
K2 0.00007 0.00093 0.00081
K3 -0.00002 0.00100 -0.00022
K4 0.00030 -0.00013 -0.00074

Cl16 moved by -0.00333 -0.00548 -0.01356; energy -139168.404976
Cl1 0.00290 -0.00084 -0.00154
Cl2 -0.00345 -0.00281 -0.00046
Cl3 0.00006 -0.00004 0.00013
Cl4 0.00015 -0.00005 -0.00069
Cl5 -0.00394 0.00021 -0.00051
Cl6 0.00071 0.00212 -0.00296
Cl7 0.00016 -0.00024 0.00000
Cl8 -0.00177 -0.00030 0.00246
Cl9 -0.00027 -0.00006 -0.00002
Cl10 -0.00032 -0.00015 0.00048
Cl11 0.00003 -0.00005 -0.00084
Cl12 -0.00041 -0.00038 0.00111
Cl13 0.00665 -0.00024 -0.00164
Cl14 -0.00351 0.00131 -0.00339
Cl15 0.00023 0.00020 0.00056
Cl16 0.00630 0.00912 0.07003
Cl17 -0.00211 -0.00368 -0.00532
Cl18 0.00042 -0.00018 0.00073
Cl19 0.00243 0.00246 0.00135
Cl20 0.00004 0.00021 -0.00448
Cl21 -0.00013 0.00009 0.00103
Cl22 0.00034 -0.00003 0.00127
Cl23 0.00046 -0.00020 0.00085
Cl24 0.00023 0.00015 0.00020
Cl25 -0.00060 -0.00034 -0.00128
Cl26 0.00030 -0.00026 -0.00086
Cl27 -0.00001 -0.00016 -0.00103
Cl28 -0.00024 -0.00012 -0.00090
Cl29 0.00014 0.00039 -0.00053
Cl30 -0.00011 -0.00026 -0.00079
Cl31 -0.00032 0.00016 -0.00115
Cl32 0.00023 0.00020 -0.00053
Cl33 -0.00010 -0.00035 -0.00064
Cl34 -0.00039 0.00019 -0.00104
Cl35 -0.00001 -0.00007 -0.00045
Cl36 -0.00040 -0.00022 -0.00064
Rb1 -0.00024 -0.00002 0.00032
Rb2 -0.00226 -0.00109 -0.00190
Rb3 -0.00052 0.00035 0.00094
Rb4 0.00028 0.00034 0.00013
Tl1 -0.00066 0.00075 -0.00194
Tl2 -0.00026 0.00000 0.00080
Tl3 0.00045 -0.00036 0.00064
Tl4 0.00054 0.00037 0.00285
V1 0.00056 -0.00003 -0.00035
V2 -0.00003 -0.00031 -0.00054
V3 -0.00008 0.00024 0.00081
V4 -0.00006 -0.00029 -0.00168
V5 0.00384 -0.00143 -0.04514
V6 -0.00039 -0.00010 -0.00117
V7 -0.00771 -0.00517 -0.00814
V8 -0.00031 0.00028 -0.00009
V9 0.00047 -0.00008 0.00153
V10 0.00051 0.00078 0.00137
V11 0.00134 0.00049 0.00269
V12 0.00070 -0.00006 0.00150
K1 0.00004 0.00040 -0.00109
K2 -0.00016 -0.00050 -0.00175
K3 -0.00002 -0.00067 0.00047
K4 0.00028 0.00033 0.00127

Cl17 moved by 0.01500 -0.00002 -0.00004; energy -139168.405135
Cl1 0.00016 -0.00014 0.00016
Cl2 -0.00004 0.00039 0.00061
Cl3 0.00015 -0.00010 -0.00014
Cl4 0.00027 0.00020 0.00003
Cl5 0.00035 -0.00020 0.00044
Cl6 -0.00022 -0.00079 -0.00007
Cl7 0.00023 0.00008 0.00046
Cl8 0.00030 -0.00012 0.00033
Cl9 -0.00029 -0.00017 0.00004
Cl10 -0.00037 0.00016 0.00043
Cl11 -0.00017 -0.00045 -0.00045
Cl12 -0.00070 0.00046 -0.00051
Cl13 0.00547 0.00318 0.00164
Cl14 -0.00069 -0.00604 -0.00037
Cl15 0.00164 -0.00258 0.00093
Cl16 -0.00051 0.00054 0.00178
Cl17 -0.04607 -0.00925 -0.01779
Cl18 0.00097 0.00061 0.00029
Cl19 0.00000 0.00206 0.00069
Cl20 -0.00099 0.00410 -0.00496
Cl21 0.00013 0.00077 0.00053
Cl22 0.00008 0.00001 0.00028
Cl23 0.00055 0.00067 0.00066
Cl24 0.00062 0.00026 0.00014
Cl25 -0.00075 0.00115 0.00173
Cl26 0.00073 0.00002 -0.00013
Cl27 -0.00004 -0.00013 -0.00037
Cl28 0.00552 -0.00120 0.00325
Cl29 0.00053 0.00087 0.00008
Cl30 -0.00039 -0.00021 -0.00059
Cl31 0.00004 -0.00129 0.00170
Cl32 0.00030 0.00047 0.00066
Cl33 -0.00001 -0.00072 -0.00051
Cl34 -0.00020 -0.00011 -0.00062
Cl35 -0.00018 -0.00015 -0.00048
Cl36 -0.00035 -0.00049 -0.00028
Rb1 -0.00045 0.00011 -0.00021
Rb2 0.00142 -0.00016 -0.00069
Rb3 0.00170 -0.00049 -0.00055
Rb4 0.00292 0.00325 0.00168
Tl1 0.00035 -0.00027 -0.00050
Tl2 -0.00017 0.00033 0.00015
Tl3 -0.00093 0.00071 0.00107
Tl4 0.00032 -0.00013 -0.00028
V1 -0.00035 -0.00041 -0.00045
V2 0.00014 0.00021 0.00011
V3 -0.00048 -0.00031 -0.00033
V4 -0.00038 -0.00098 -0.00095
V5 0.01480 0.01537 0.00180
V6 -0.00086 -0.00082 -0.00081
V7 -0.00064 -0.00053 -0.00179
V8 -0.00022 0.00042 0.00041
V9 -0.00040 -0.00090 -0.00113
V10 0.00044 0.00094 0.00090
V11 0.01580 -0.00943 0.01289
V12 0.00040 0.00038 0.00065
K1 0.00005 -0.00012 -0.00065
K2 -0.00044 0.00076 -0.00152
K3 0.00033 -0.00002 0.00024
K4 0.00057 0.00021 0.00037

Cl17 moved by -0.01500 0.00002 0.00004; energy -139168.405143
Cl1 0.00020 0.00004 0.00010
Cl2 -0.00013 0.00000 -0.00008
Cl3 0.00010 -0.00022 0.00000
Cl4 0.00031 0.00014 -0.00016
Cl5 -0.00032 -0.00012 -0.00022
Cl6 -0.00013 -0.00070 -0.00029
Cl7 0.00014 0.00004 0.00020
Cl8 -0.00060 -0.00040 0.00018
Cl9 -0.00019 -0.00015 0.00003
Cl10 -0.00033 0.00006 0.00037
Cl11 0.00002 -0.00039 -0.00036
Cl12 0.00029 -0.00060 0.00164
Cl13 -0.00538 -0.00381 -0.00151
Cl14 0.00061 0.00551 -0.00025
Cl15 -0.00159 0.00364 0.00000
Cl16 0.00044 -0.00114 -0.00176
Cl17 0.04546 0.00869 0.01797
Cl18 -0.00004 -0.00001 0.00057
Cl19 0.00026 -0.00290 -0.00037
Cl20 0.00077 -0.00458 0.00442
Cl21 -0.00004 0.00019 0.00064
Cl22 -0.00013 0.00061 0.00046
Cl23 0.00030 0.00049 0.00056
Cl24 -0.00013 0.00027 0.00025
Cl25 0.00004 -0.00023 -0.00175
Cl26 -0.00028 0.00007 -0.00038
Cl27 0.00005 -0.00058 -0.00076
Cl28 -0.00543 0.00145 -0.00388
Cl29 -0.00021 0.00045 -0.00004
Cl30 0.00010 -0.00002 -0.00044
Cl31 0.00020 0.00145 -0.00241
Cl32 0.00014 0.00032 -0.00020
Cl33 -0.00015 -0.00055 -0.00029
Cl34 -0.00042 -0.00041 -0.00044
Cl35 -0.00002 -0.00036 -0.00029
Cl36 -0.00034 -0.00050 -0.00028
Rb1 -0.00012 -0.00011 0.00011
Rb2 -0.00147 0.00045 0.00071
Rb3 -0.00165 -0.00037 0.00092
Rb4 -0.00305 -0.00416 -0.00192
Tl1 -0.00023 0.00037 -0.00007
Tl2 -0.00005 0.00031 0.00015
Tl3 0.00132 0.00026 -0.00013
Tl4 0.00023 0.00036 0.00068
V1 0.00012 -0.00036 -0.00011
V2 0.00009 0.00006 -0.00022
V3 -0.00008 -0.00031 -0.00010
V4 -0.00023 -0.00039 -0.00129
V5 -0.01401 -0.01380 -0.00100
V6 0.00044 -0.00042 -0.00068
V7 0.00042 0.00106 0.00083
V8 -0.00010 -0.00025 -0.00051
V9 0.00069 -0.00022 0.00179
V10 0.00025 0.00110 0.00089
V11 -0.01631 0.00996 -0.01224
V12 0.00025 0.00060 0.00074
K1 -0.00007 0.00005 -0.00048
K2 0.00034 -0.00032 0.00055
K3 -0.00037 0.00037 0.00001
K4 0.00001 -0.00001 0.00015

Cl17 moved by 0.00479 0.01422 -0.00001; energy -139168.404713
Cl1 0.00014 -0.00010 0.00036
Cl2 0.00002 0.00052 0.00080
Cl3 0.00030 -0.00034 -0.00036
Cl4 0.00025 0.00010 0.00022
Cl5 0.00029 -0.00042 0.00062
Cl6 -0.00031 -0.00105 -0.00017
Cl7 0.00019 0.00024 0.00041
Cl8 0.00016 -0.00007 0.00066
Cl9 -0.00040 -0.00009 -0.00028
Cl10 -0.00030 0.00053 -0.00007
Cl11 -0.00009 -0.00027 -0.00086
Cl12 0.00068 0.00187 -0.00384
Cl13 0.00398 -0.00050 0.00118
Cl14 -0.00492 0.00735 -0.00188
Cl15 -0.00304 0.00399 -0.00030
Cl16 0.00057 0.00095 0.00395
Cl17 -0.02411 -0.10079 0.01226
Cl18 0.00093 0.00023 0.00012
Cl19 0.00237 0.00306 0.00163
Cl20 0.00184 0.00518 -0.00751
Cl21 0.00009 0.00124 0.00032
Cl22 -0.00023 0.00150 0.00023
Cl23 0.00044 0.00094 0.00025
Cl24 0.00062 0.00071 0.00034
Cl25 0.00037 -0.00128 0.00201
Cl26 0.00049 -0.00026 -0.00028
Cl27 -0.00002 0.00020 -0.00001
Cl28 0.00137 -0.00203 0.00130
Cl29 0.00020 0.00047 0.00028
Cl30 -0.00032 0.00059 -0.00002
Cl31 -0.00121 -0.00099 -0.00165
Cl32 0.00030 0.00031 0.00044
Cl33 -0.00020 -0.00002 -0.00037
Cl34 -0.00020 0.00048 -0.00096
Cl35 -0.00005 0.00065 -0.00039
Cl36 -0.00032 -0.00041 -0.00020
Rb1 -0.00029 -0.00017 0.00030
Rb2 -0.00038 0.00213 0.00051
Rb3 0.00104 0.00102 -0.00038
Rb4 0.00414 0.00568 0.00230
Tl1 0.00045 -0.00109 -0.00075
Tl2 -0.00003 0.00033 -0.00013
Tl3 0.00024 0.00001 0.00123
Tl4 0.00033 0.00017 -0.00051
V1 -0.00033 -0.00047 -0.00085
V2 0.00011 0.00044 0.00138
V3 -0.00033 -0.00013 -0.00040
V4 -0.00105 -0.00122 -0.00055
V5 0.02003 0.05118 0.00364
V6 0.00051 -0.00149 -0.00046
V7 -0.00145 -0.00006 -0.00211
V8 -0.00006 -0.00138 -0.00048
V9 0.00006 0.00032 0.00003
V10 0.00030 0.00002 0.00064
V11 -0.00452 0.02293 -0.01383
V12 0.00039 0.00011 0.00084
K1 -0.00006 -0.00101 -0.00037
K2 0.00049 0.00117 0.00009
K3 0.00010 -0.00123 0.00065
K4 0.00041 0.00023 0.00096

Cl17 moved by -0.00479 -0.01422 0.00001; energy -139168.404731
Cl1 0.00022 -0.00001 -0.00011
Cl2 -0.00018 -0.00013 -0.00027
Cl3 -0.00005 0.00003 0.00022
Cl4 0.00033 0.00024 -0.00035
Cl5 -0.00026 0.00010 -0.00040
Cl6 -0.00005 -0.00044 -0.00019
Cl7 0.00018 -0.00012 0.00026
Cl8 -0.00047 -0.00047 -0.00015
Cl9 -0.00007 -0.00023 0.00035
Cl10 -0.00041 -0.00031 0.00088
Cl11 -0.00006 -0.00056 0.00005
Cl12 -0.00110 -0.00204 0.00509
Cl13 -0.00402 -0.00027 -0.00109
Cl14 0.00472 -0.00777 0.00125
Cl15 0.00314 -0.00292 0.00124
Cl16 -0.00063 -0.00156 -0.00389
Cl17 0.02234 0.09739 -0.01263
Cl18 -0.00001 0.00038 0.00074
Cl19 -0.00204 -0.00385 -0.00128
Cl20 -0.00200 -0.00560 0.00685
Cl21 0.00000 -0.00028 0.00086
Cl22 0.00019 -0.00089 0.00050
Cl23 0.00040 0.00022 0.00097
Cl24 -0.00014 -0.00018 0.00005
Cl25 -0.00108 0.00222 -0.00203
Cl26 -0.00004 0.00035 -0.00022
Cl27 0.00002 -0.00091 -0.00113
Cl28 -0.00112 0.00225 -0.00180
Cl29 0.00013 0.00086 -0.00024
Cl30 0.00004 -0.00083 -0.00102
Cl31 0.00144 0.00112 0.00095
Cl32 0.00014 0.00048 0.00002
Cl33 0.00004 -0.00126 -0.00044
Cl34 -0.00043 -0.00100 -0.00011
Cl35 -0.00015 -0.00116 -0.00039
Cl36 -0.00037 -0.00059 -0.00037
Rb1 -0.00029 0.00017 -0.00040
Rb2 0.00043 -0.00190 -0.00060
Rb3 -0.00119 -0.00185 0.00088
Rb4 -0.00456 -0.00691 -0.00268
Tl1 -0.00033 0.00120 0.00016
Tl2 -0.00019 0.00030 0.00042
Tl3 0.00014 0.00100 -0.00029
Tl4 0.00022 0.00006 0.00091
V1 0.00010 -0.00030 0.00029
V2 0.00012 -0.00017 -0.00150
V3 -0.00022 -0.00048 -0.00003
V4 0.00045 -0.00015 -0.00170
V5 -0.01758 -0.04620 -0.00235
V6 -0.00093 0.00025 -0.00103
V7 0.00121 0.00061 0.00114
V8 -0.00027 0.00156 0.00038
V9 0.00024 -0.00145 0.00061
V10 0.00039 0.00203 0.00116
V11 0.00384 -0.02262 0.01455
V12 0.00025 0.00087 0.00055
K1 0.00005 0.00094 -0.00078
K2 -0.00058 -0.00074 -0.00104
K3 -0.00014 0.00158 -0.00040
K4 0.00017 -0.00003 -0.00044

Cl17 moved by 0.00333 0.00548 0.01356; energy -139168.405039
Cl1 0.00009 0.00024 0.00076
Cl2 0.00009 0.00056 0.00085
Cl3 0.00007 -0.00023 0.00023
Cl4 0.00018 0.00031 0.00054
Cl5 0.00016 -0.00003 0.00079
Cl6 -0.00008 -0.00070 0.00031
Cl7 0.00026 0.00013 0.00073
Cl8 0.00017 0.00008 0.00031
Cl9 -0.00015 -0.00022 0.00031
Cl10 -0.00043 -0.00008 0.00075
Cl11 -0.00015 -0.00051 -0.00010
Cl12 -0.00132 -0.00235 0.00290
Cl13 0.00377 0.00073 0.00006
Cl14 -0.00283 0.00247 -0.00370
Cl15 -0.00016 0.00009 -0.00039
Cl16 0.00213 0.00468 0.00464
Cl17 -0.02990 -0.02243 -0.04865
Cl18 0.00057 0.00008 0.00002
Cl19 0.00152 0.00236 -0.00062
Cl20 -0.00247 -0.00418 -0.00104
Cl21 0.00005 0.00072 0.00029
Cl22 -0.00010 0.00061 0.00009
Cl23 0.00035 0.00065 0.00058
Cl24 0.00055 0.00055 -0.00011
Cl25 0.00184 0.00051 0.00624
Cl26 0.00058 -0.00002 0.00015
Cl27 0.00001 -0.00002 -0.00019
Cl28 0.00363 -0.00070 0.00045
Cl29 0.00045 0.00104 0.00053
Cl30 -0.00032 0.00058 -0.00044
Cl31 0.00161 -0.00235 0.00102
Cl32 0.00042 0.00044 0.00115
Cl33 -0.00013 -0.00053 -0.00057
Cl34 -0.00037 -0.00026 -0.00059
Cl35 -0.00007 0.00010 -0.00069
Cl36 -0.00034 -0.00044 -0.00004
Rb1 -0.00040 0.00024 -0.00050
Rb2 -0.00027 0.00109 0.00123
Rb3 -0.00089 0.00013 0.00192
Rb4 0.00349 0.00435 0.00263
Tl1 0.00047 -0.00092 -0.00077
Tl2 -0.00003 0.00008 -0.00040
Tl3 -0.00020 0.00066 0.00175
Tl4 0.00026 -0.00065 -0.00124
V1 -0.00032 -0.00071 -0.00107
V2 0.00006 0.00015 -0.00079
V3 -0.00048 -0.00053 -0.00109
V4 0.00016 -0.00053 -0.00105
V5 0.01048 0.02344 0.01024
V6 -0.00020 -0.00076 -0.00034
V7 -0.00164 -0.00053 -0.00126
V8 -0.00002 -0.00039 0.00070
V9 -0.00135 -0.00053 -0.00084
V10 0.00029 0.00056 0.00086
V11 0.01100 -0.00886 0.02494
V12 0.00025 0.00042 0.00020
K1 -0.00009 -0.00016 -0.00050
K2 -0.00086 0.00114 -0.00149
K3 0.00005 -0.00001 0.00070
K4 0.00058 0.00044 -0.00037

Cl17 moved by -0.00333 -0.00548 -0.01356; energy -139168.405044
Cl1 0.00027 -0.00034 -0.00050
Cl2 -0.00024 -0.00016 -0.00032
Cl3 0.00018 -0.00009 -0.00036
Cl4 0.00040 0.00002 -0.00066
Cl5 -0.00012 -0.00028 -0.00057
Cl6 -0.00027 -0.00079 -0.00067
Cl7 0.00010 -0.00001 -0.00006
Cl8 -0.00047 -0.00061 0.00020
Cl9 -0.00033 -0.00010 -0.00024
Cl10 -0.00027 0.00031 0.00006
Cl11 0.00000 -0.00033 -0.00070
Cl12 0.00087 0.00216 -0.00173
Cl13 -0.00379 -0.00146 0.00002
Cl14 0.00274 -0.00309 0.00308
Cl15 0.00017 0.00106 0.00130
Cl16 -0.00212 -0.00510 -0.00447
Cl17 0.02963 0.02103 0.04907
Cl18 0.00036 0.00053 0.00083
Cl19 -0.00122 -0.00319 0.00092
Cl20 0.00225 0.00363 0.00055
Cl21 0.00005 0.00024 0.00087
Cl22 0.00005 0.00002 0.00064
Cl23 0.00049 0.00051 0.00063
Cl24 -0.00007 -0.00002 0.00050
Cl25 -0.00263 0.00042 -0.00646
Cl26 -0.00014 0.00011 -0.00064
Cl27 -0.00001 -0.00069 -0.00094
Cl28 -0.00342 0.00092 -0.00096
Cl29 -0.00013 0.00029 -0.00049
Cl30 0.00004 -0.00082 -0.00058
Cl31 -0.00139 0.00253 -0.00172
Cl32 0.00001 0.00035 -0.00069
Cl33 -0.00002 -0.00074 -0.00023
Cl34 -0.00026 -0.00025 -0.00048
Cl35 -0.00013 -0.00061 -0.00008
Cl36 -0.00035 -0.00056 -0.00052
Rb1 -0.00018 -0.00024 0.00040
Rb2 0.00025 -0.00082 -0.00125
Rb3 0.00080 -0.00095 -0.00144
Rb4 -0.00375 -0.00537 -0.00286
Tl1 -0.00035 0.00100 0.00020
Tl2 -0.00018 0.00056 0.00069
Tl3 0.00059 0.00033 -0.00081
Tl4 0.00029 0.00089 0.00164
V1 0.00009 -0.00006 0.00052
V2 0.00018 0.00013 0.00068
V3 -0.00007 -0.00008 0.00066
V4 -0.00076 -0.00085 -0.00118
V5 -0.00935 -0.02135 -0.00952
V6 -0.00021 -0.00049 -0.00115
V7 0.00139 0.00107 0.00031
V8 -0.00030 0.00055 -0.00081
V9 0.00167 -0.00060 0.00148
V10 0.00040 0.00148 0.00094
V11 -0.01188 0.00983 -0.02459
V12 0.00040 0.00057 0.00119
K1 0.00008 0.00009 -0.00064
K2 0.00076 -0.00069 0.00053
K3 -0.00008 0.00036 -0.00045
K4 -0.00001 -0.00025 0.00090

Cl18 moved by 0.01500 -0.00002 -0.00004; energy -139168.405161
Cl1 0.00014 0.00018 0.00031
Cl2 -0.00010 0.00007 0.00016
Cl3 -0.00029 0.00060 0.00176
Cl4 0.00029 0.00018 -0.00006
Cl5 -0.00022 -0.00028 0.00000
Cl6 0.00013 -0.00049 -0.00003
Cl7 0.00028 0.00020 0.00024
Cl8 -0.00024 -0.00012 0.00016
Cl9 0.00026 -0.00020 0.00020
Cl10 -0.00040 -0.00122 0.00252
Cl11 0.00000 -0.00034 0.00000
Cl12 0.00514 -0.00121 0.00398
Cl13 0.00170 -0.00378 0.00062
Cl14 0.00001 0.00002 -0.00036
Cl15 0.00535 0.00405 0.00210
Cl16 0.00034 -0.00022 -0.00005
Cl17 0.00022 0.00045 -0.00032
Cl18 -0.04335 -0.00882 -0.01819
Cl19 0.00024 -0.00073 0.00011
Cl20 0.00004 -0.00022 -0.00021
Cl21 -0.00075 -0.00543 0.00051
Cl22 -0.00025 0.00283 0.00083
Cl23 -0.00046 0.00552 -0.00441
Cl24 -0.00019 0.00099 0.00191
Cl25 -0.00033 0.00052 -0.00009
Cl26 0.00017 0.00002 -0.00022
Cl27 -0.00001 -0.00043 -0.00052
Cl28 -0.00036 0.00065 -0.00130
Cl29 0.00011 0.00063 0.00013
Cl30 0.00021 -0.00016 -0.00018
Cl31 0.00007 0.00013 -0.00030
Cl32 0.00012 0.00036 0.00014
Cl33 0.00000 -0.00044 -0.00003
Cl34 -0.00021 -0.00025 -0.00039
Cl35 0.00037 -0.00008 -0.00023
Cl36 -0.00034 -0.00046 -0.00016
Rb1 0.00000 0.00011 0.00002
Rb2 0.00301 0.00386 0.00175
Rb3 -0.00045 0.00014 -0.00079
Rb4 0.00149 -0.00069 -0.00086
Tl1 0.00061 -0.00030 -0.00010
Tl2 -0.00005 0.00005 -0.00036
Tl3 0.00030 0.00040 0.00032
Tl4 0.00020 0.00009 0.00019
V1 -0.00001 -0.00045 -0.00027
V2 -0.00040 -0.00023 -0.00154
V3 -0.00021 -0.00042 -0.00027
V4 0.01587 -0.01031 0.01139
V5 -0.00036 0.00034 0.00028
V6 0.01399 0.01327 0.00058
V7 -0.00019 0.00062 0.00002
V8 -0.00070 -0.00074 -0.00143
V9 0.00019 -0.00049 0.00049
V10 0.00009 0.00099 0.00069
V11 -0.00026 -0.00019 0.00072
V12 0.00010 0.00048 0.00052
K1 -0.00082 0.00014 -0.00014
K2 -0.00040 0.00059 0.00010
K3 0.00018 -0.00004 -0.00004
K4 0.00011 0.00023 0.00007

Cl18 moved by -0.01500 0.00002 0.00004; energy -139168.405147
Cl1 0.00022 -0.00028 -0.00005
Cl2 -0.00006 0.00033 0.00037
Cl3 0.00052 -0.00092 -0.00193
Cl4 0.00029 0.00016 -0.00007
Cl5 0.00025 -0.00003 0.00022
Cl6 -0.00048 -0.00100 -0.00033
Cl7 0.00008 -0.00008 0.00042
Cl8 -0.00007 -0.00040 0.00036
Cl9 -0.00074 -0.00012 -0.00013
Cl10 -0.00032 0.00144 -0.00171
Cl11 -0.00015 -0.00050 -0.00081
Cl12 -0.00544 0.00102 -0.00273
Cl13 -0.00175 0.00310 -0.00054
Cl14 -0.00013 -0.00056 -0.00025
Cl15 -0.00545 -0.00304 -0.00123
Cl16 -0.00039 -0.00036 0.00009
Cl17 -0.00078 -0.00021 -0.00004
Cl18 0.04425 0.01024 0.01855
Cl19 0.00004 -0.00011 0.00021
Cl20 -0.00023 -0.00028 -0.00033
Cl21 0.00081 0.00639 0.00066
Cl22 0.00022 -0.00222 -0.00010
Cl23 0.00134 -0.00438 0.00562
Cl24 0.00070 -0.00045 -0.00150
Cl25 -0.00040 0.00040 0.00003
Cl26 0.00028 0.00007 -0.00028
Cl27 0.00002 -0.00028 -0.00061
Cl28 0.00057 -0.00046 0.00080
Cl29 0.00021 0.00069 -0.00009
Cl30 -0.00049 -0.00008 -0.00085
Cl31 0.00015 0.00002 -0.00041
Cl32 0.00032 0.00043 0.00031
Cl33 -0.00015 -0.00083 -0.00077
Cl34 -0.00041 -0.00027 -0.00068
Cl35 -0.00057 -0.00042 -0.00054
Cl36 -0.00035 -0.00054 -0.00040
Rb1 -0.00058 -0.00012 -0.00012
Rb2 -0.00291 -0.00346 -0.00178
Rb3 0.00031 -0.00094 0.00130
Rb4 -0.00147 -0.00011 0.00057
Tl1 -0.00049 0.00038 -0.00047
Tl2 -0.00017 0.00059 0.00065
Tl3 0.00009 0.00058 0.00062
Tl4 0.00035 0.00014 0.00021
V1 -0.00022 -0.00033 -0.00029
V2 0.00065 0.00050 0.00142
V3 -0.00034 -0.00019 -0.00016
V4 -0.01633 0.00859 -0.01315
V5 0.00103 0.00073 0.00043
V6 -0.01451 -0.01500 -0.00215
V7 -0.00005 -0.00009 -0.00098
V8 0.00037 0.00091 0.00133
V9 0.00013 -0.00063 0.00016
V10 0.00060 0.00105 0.00111
V11 -0.00012 0.00039 0.00040
V12 0.00055 0.00051 0.00087
K1 0.00081 -0.00020 -0.00100
K2 0.00018 -0.00012 -0.00099
K3 -0.00022 0.00037 0.00029
K4 0.00047 -0.00003 0.00046

Cl18 moved by 0.00479 0.01422 -0.00001; energy -139168.404741
Cl1 0.00029 0.00058 0.00055
Cl2 -0.00036 0.00076 0.00031
Cl3 0.00092 -0.00187 0.00210
Cl4 0.00033 0.00025 0.00000
Cl5 -0.00014 0.00059 0.00063
Cl6 -0.00013 -0.00091 0.00006
Cl7 0.00036 0.00069 0.00003
Cl8 -0.00010 0.00055 0.00025
Cl9 0.00003 -0.00045 -0.00002
Cl10 -0.00162 -0.00091 -0.00079
Cl11 0.00000 -0.00049 -0.00029
Cl12 0.00102 -0.00210 0.00203
Cl13 -0.00320 0.00338 -0.00091
Cl14 -0.00008 0.00043 -0.00053
Cl15 0.00403 0.00049 0.00158
Cl16 0.00024 0.00036 0.00023
Cl17 0.00017 0.00005 -0.00047
Cl18 -0.02205 -0.09664 0.01257
Cl19 -0.00009 0.00073 0.00012
Cl20 -0.00004 -0.00003 -0.00060
Cl21 -0.00455 0.00803 -0.00112
Cl22 0.00206 0.00379 0.00157
Cl23 0.00256 0.00669 -0.00702
Cl24 0.00090 0.00132 0.00396
Cl25 -0.00022 0.00028 -0.00031
Cl26 0.00007 0.00011 -0.00054
Cl27 -0.00008 -0.00038 -0.00030
Cl28 0.00090 0.00210 -0.00453
Cl29 0.00005 0.00038 0.00002
Cl30 0.00013 -0.00037 -0.00001
Cl31 0.00015 0.00046 -0.00081
Cl32 0.00020 0.00051 -0.00032
Cl33 0.00013 -0.00019 0.00008
Cl34 -0.00029 -0.00003 -0.00058
Cl35 0.00018 0.00012 0.00009
Cl36 -0.00038 -0.00056 0.00000
Rb1 -0.00017 0.00014 0.00061
Rb2 0.00447 0.00668 0.00252
Rb3 0.00042 0.00056 0.00077
Rb4 -0.00039 0.00163 0.00047
Tl1 0.00034 -0.00200 0.00062
Tl2 -0.00008 0.00033 -0.00055
Tl3 0.00019 -0.00087 0.00083
Tl4 0.00038 0.00011 -0.00005
V1 -0.00019 -0.00136 -0.00056
V2 -0.00005 0.00100 -0.00031
V3 -0.00026 -0.00064 -0.00005
V4 -0.00412 0.02147 -0.01436
V5 0.00105 -0.00030 0.00057
V6 0.01728 0.04563 0.00202
V7 0.00005 -0.00116 -0.00091
V8 -0.00156 -0.00034 -0.00168
V9 0.00017 -0.00028 0.00174
V10 0.00015 0.00088 0.00036
V11 -0.00085 -0.00039 0.00111
V12 0.00026 0.00061 0.00054
K1 -0.00004 -0.00036 -0.00009
K2 0.00106 0.00166 -0.00100
K3 0.00020 -0.00066 -0.00026
K4 0.00030 -0.00005 0.00063

Cl18 moved by -0.00479 -0.01422 0.00001; energy -139168.404709
Cl1 0.00007 -0.00068 -0.00027
Cl2 0.00020 -0.00036 0.00022
Cl3 -0.00068 0.00153 -0.00226
Cl4 0.00025 0.00008 -0.00012
Cl5 0.00017 -0.00091 -0.00040
Cl6 -0.00022 -0.00058 -0.00042
Cl7 0.00000 -0.00056 0.00063
Cl8 -0.00021 -0.00107 0.00026
Cl9 -0.00051 0.00013 0.00009
Cl10 0.00091 0.00116 0.00158
Cl11 -0.00015 -0.00035 -0.00053
Cl12 -0.00146 0.00194 -0.00089
Cl13 0.00308 -0.00405 0.00098
Cl14 -0.00003 -0.00096 -0.00009
Cl15 -0.00400 0.00067 -0.00066
Cl16 -0.00028 -0.00093 -0.00018
Cl17 -0.00073 0.00018 0.00011
Cl18 0.02419 0.10084 -0.01171
Cl19 0.00037 -0.00157 0.00020
Cl20 -0.00015 -0.00046 0.00005
Cl21 0.00472 -0.00718 0.00231
Cl22 -0.00215 -0.00322 -0.00086
Cl23 -0.00176 -0.00562 0.00837
Cl24 -0.00040 -0.00077 -0.00358
Cl25 -0.00051 0.00063 0.00025
Cl26 0.00037 -0.00002 0.00003
Cl27 0.00008 -0.00033 -0.00083
Cl28 -0.00066 -0.00187 0.00392
Cl29 0.00027 0.00094 0.00002
Cl30 -0.00041 0.00014 -0.00101
Cl31 0.00007 -0.00031 0.00009
Cl32 0.00024 0.00029 0.00077
Cl33 -0.00028 -0.00107 -0.00089
Cl34 -0.00033 -0.00048 -0.00049
Cl35 -0.00038 -0.00062 -0.00086
Cl36 -0.00031 -0.00044 -0.00056
Rb1 -0.00041 -0.00015 -0.00070
Rb2 -0.00409 -0.00595 -0.00241
Rb3 -0.00056 -0.00135 -0.00028
Rb4 0.00032 -0.00237 -0.00065
Tl1 -0.00022 0.00208 -0.00120
Tl2 -0.00014 0.00032 0.00084
Tl3 0.00021 0.00184 0.00012
Tl4 0.00017 0.00013 0.00045
V1 -0.00004 0.00057 -0.00001
V2 0.00029 -0.00072 0.00021
V3 -0.00030 0.00002 -0.00038
V4 0.00379 -0.02294 0.01249
V5 -0.00038 0.00136 0.00015
V6 -0.01945 -0.05077 -0.00409
V7 -0.00028 0.00168 -0.00006
V8 0.00125 0.00049 0.00159
V9 0.00014 -0.00083 -0.00107
V10 0.00054 0.00116 0.00144
V11 0.00046 0.00059 0.00001
V12 0.00038 0.00037 0.00085
K1 0.00003 0.00027 -0.00105
K2 -0.00115 -0.00119 0.00005
K3 -0.00024 0.00099 0.00052
K4 0.00028 0.00024 -0.00009

Cl18 moved by 0.00333 0.00548 0.01356; energy -139168.405059
Cl1 0.00024 0.00031 0.00045
Cl2 -0.00023 0.00026 0.00010
Cl3 0.00251 -0.00002 0.00662
Cl4 0.00029 0.00023 0.00019
Cl5 -0.00015 0.00059 0.00020
Cl6 0.00015 -0.00035 0.00029
Cl7 0.00024 -0.00005 0.00036
Cl8 -0.00013 0.00012 -0.00009
Cl9 0.00013 -0.00019 0.00044
Cl10 0.00107 -0.00220 0.00180
Cl11 0.00013 -0.00036 0.00040
Cl12 0.00322 -0.00069 0.00116
Cl13 -0.00021 -0.00079 -0.00086
Cl14 -0.00007 -0.00006 -0.00057
Cl15 0.00374 0.00155 0.00047
Cl16 0.00027 0.00000 -0.00026
Cl17 -0.00018 -0.00013 -0.00057
Cl18 -0.02966 -0.02068 -0.04743
Cl19 0.00013 -0.00015 -0.00010
Cl20 -0.00014 -0.00030 -0.00029
Cl21 -0.00273 0.00329 -0.00291
Cl22 0.00123 0.00318 -0.00052
Cl23 -0.00203 -0.00376 -0.00009
Cl24 0.00231 0.00464 0.00440
Cl25 -0.00041 0.00038 0.00027
Cl26 0.00031 -0.00004 0.00003
Cl27 -0.00010 -0.00004 0.00012
Cl28 -0.00092 -0.00203 0.00192
Cl29 0.00026 0.00071 0.00051
Cl30 -0.00002 0.00001 0.00018
Cl31 0.00003 -0.00014 -0.00002
Cl32 0.00015 0.00030 0.00042
Cl33 0.00013 -0.00023 0.00020
Cl34 -0.00017 -0.00017 -0.00015
Cl35 0.00021 0.00014 -0.00015
Cl36 -0.00044 -0.00036 0.00032
Rb1 0.00002 0.00035 -0.00075
Rb2 0.00364 0.00509 0.00268
Rb3 -0.00086 0.00055 -0.00075
Rb4 -0.00024 0.00058 0.00114
Tl1 0.00017 -0.00028 0.00060
Tl2 -0.00013 -0.00048 -0.00131
Tl3 0.00008 0.00032 0.00058
Tl4 0.00036 -0.00013 -0.00035
V1 -0.00019 -0.00082 -0.00031
V2 -0.00144 0.00013 -0.00115
V3 -0.00038 -0.00035 -0.00071
V4 0.01112 -0.00974 0.02345
V5 0.00035 0.00043 0.00072
V6 0.00928 0.02108 0.00923
V7 0.00001 -0.00019 0.00028
V8 -0.00170 -0.00074 -0.00087
V9 0.00009 -0.00052 -0.00038
V10 0.00014 0.00067 0.00006
V11 0.00027 0.00031 0.00061
V12 0.00009 0.00020 -0.00020
K1 -0.00028 0.00013 0.00034
K2 0.00006 0.00058 0.00072
K3 0.00023 -0.00051 -0.00024
K4 0.00016 0.00036 -0.00021

Cl18 moved by -0.00333 -0.00548 -0.01356; energy -139168.405042
Cl1 0.00012 -0.00041 -0.00019
Cl2 0.00007 0.00014 0.00042
Cl3 -0.00220 -0.00031 -0.00658
Cl4 0.00029 0.00011 -0.00032
Cl5 0.00018 -0.00091 0.00002
Cl6 -0.00050 -0.00114 -0.00066
Cl7 0.00013 0.00018 0.00030
Cl8 -0.00018 -0.00065 0.00060
Cl9 -0.00060 -0.00013 -0.00037
Cl10 -0.00177 0.00240 -0.00100
Cl11 -0.00028 -0.00048 -0.00121
Cl12 -0.00362 0.00052 -0.00001
Cl13 0.00018 0.00002 0.00096
Cl14 -0.00004 -0.00048 -0.00004
Cl15 -0.00373 -0.00043 0.00047
Cl16 -0.00031 -0.00058 0.00030
Cl17 -0.00038 0.00036 0.00022
Cl18 0.03028 0.02290 0.04750
Cl19 0.00016 -0.00070 0.00043
Cl20 -0.00005 -0.00019 -0.00025
Cl21 0.00280 -0.00226 0.00408
Cl22 -0.00128 -0.00257 0.00128
Cl23 0.00290 0.00497 0.00124
Cl24 -0.00188 -0.00425 -0.00412
Cl25 -0.00032 0.00054 -0.00032
Cl26 0.00014 0.00013 -0.00054
Cl27 0.00010 -0.00067 -0.00124
Cl28 0.00117 0.00227 -0.00245
Cl29 0.00006 0.00062 -0.00047
Cl30 -0.00027 -0.00024 -0.00120
Cl31 0.00020 0.00029 -0.00069
Cl32 0.00029 0.00050 0.00004
Cl33 -0.00029 -0.00104 -0.00100
Cl34 -0.00046 -0.00034 -0.00091
Cl35 -0.00041 -0.00064 -0.00062
Cl36 -0.00025 -0.00064 -0.00088
Rb1 -0.00059 -0.00035 0.00066
Rb2 -0.00342 -0.00457 -0.00272
Rb3 0.00073 -0.00136 0.00125
Rb4 0.00024 -0.00137 -0.00139
Tl1 -0.00005 0.00036 -0.00118
Tl2 -0.00009 0.00111 0.00160
Tl3 0.00031 0.00067 0.00036
Tl4 0.00019 0.00036 0.00075
V1 -0.00004 0.00004 -0.00025
V2 0.00166 0.00015 0.00105
V3 -0.00017 -0.00027 0.00028
V4 -0.01123 0.00762 -0.02494
V5 0.00032 0.00064 -0.00001
V6 -0.01015 -0.02335 -0.01073
V7 -0.00025 0.00072 -0.00123
V8 0.00139 0.00090 0.00076
V9 0.00022 -0.00060 0.00103
V10 0.00055 0.00137 0.00174
V11 -0.00065 -0.00010 0.00049
V12 0.00056 0.00078 0.00159
K1 0.00027 -0.00020 -0.00148
K2 -0.00019 -0.00012 -0.00167
K3 -0.00027 0.00085 0.00049
K4 0.00042 -0.00016 0.00075

Cl19 moved by 0.01500 -0.00002 -0.00004; energy -139168.405165
Cl1 0.00082 0.00020 0.00010
Cl2 -0.00058 0.00091 0.00202
Cl3 0.00022 -0.00028 -0.00011
Cl4 0.00040 0.00025 0.00024
Cl5 -0.00017 -0.00141 0.00222
Cl6 -0.00021 -0.00070 -0.00035
Cl7 0.00090 0.00025 0.00025
Cl8 0.00482 -0.00146 0.00344
Cl9 -0.00027 -0.00018 0.00001
Cl10 -0.00040 0.00019 0.00039
Cl11 -0.00008 -0.00046 -0.00019
Cl12 -0.00020 -0.00004 0.00049
Cl13 -0.00063 -0.00661 -0.00022
Cl14 0.00645 0.00280 0.00161
Cl15 0.00008 0.00058 0.00051
Cl16 -0.00077 0.00353 -0.00388
Cl17 -0.00040 0.00248 0.00041
Cl18 0.00057 0.00002 0.00050
Cl19 -0.04243 -0.00984 -0.01940
Cl20 -0.00037 0.00056 0.00140
Cl21 -0.00049 -0.00047 0.00012
Cl22 0.00058 -0.00005 0.00052
Cl23 0.00046 0.00009 0.00062
Cl24 0.00041 0.00013 0.00024
Cl25 -0.00027 0.00065 0.00023
Cl26 0.00018 0.00001 -0.00029
Cl27 -0.00020 -0.00040 -0.00049
Cl28 0.00074 -0.00029 -0.00030
Cl29 0.00019 0.00073 0.00005
Cl30 -0.00003 0.00007 -0.00058
Cl31 0.00084 -0.00031 -0.00062
Cl32 0.00013 0.00046 -0.00064
Cl33 0.00046 -0.00020 -0.00061
Cl34 -0.00071 -0.00017 -0.00068
Cl35 0.00229 0.00289 -0.00232
Cl36 -0.00043 -0.00058 -0.00022
Rb1 -0.00031 0.00009 0.00010
Rb2 -0.00077 0.00028 0.00024
Rb3 0.00021 -0.00041 0.00036
Rb4 -0.00006 -0.00058 -0.00016
Tl1 0.00040 0.00029 0.00092
Tl2 -0.00031 0.00035 0.00012
Tl3 -0.00105 0.00075 0.00141
Tl4 0.00066 0.00012 -0.00008
V1 -0.00078 -0.00084 -0.00172
V2 0.00006 0.00013 -0.00008
V3 -0.00061 -0.00044 -0.00006
V4 -0.00030 -0.00047 -0.00101
V5 0.01611 0.01693 0.00277
V6 -0.00016 -0.00011 -0.00079
V7 0.01352 -0.00882 0.01035
V8 -0.00098 0.00009 -0.00045
V9 -0.00001 -0.00044 0.00065
V10 0.00048 0.00098 0.00131
V11 -0.00103 -0.00044 -0.00064
V12 0.00058 0.00048 0.00076
K1 -0.00041 -0.00096 -0.00090
K2 0.00032 0.00043 -0.00053
K3 0.00227 -0.00078 0.00299
K4 0.00025 0.00002 0.00000

Cl19 moved by -0.01500 0.00002 0.00004; energy -139168.405161
Cl1 -0.00046 -0.00031 0.00016
Cl2 0.00040 -0.00052 -0.00152
Cl3 0.00003 -0.00004 -0.00003
Cl4 0.00017 0.00009 -0.00036
Cl5 0.00018 0.00108 -0.00200
Cl6 -0.00015 -0.00079 -0.00001
Cl7 -0.00054 -0.00013 0.00042
Cl8 -0.00500 0.00089 -0.00282
Cl9 -0.00021 -0.00014 0.00006
Cl10 -0.00030 0.00004 0.00041
Cl11 -0.00007 -0.00038 -0.00062
Cl12 -0.00022 -0.00011 0.00067
Cl13 0.00056 0.00587 0.00033
Cl14 -0.00668 -0.00345 -0.00226
Cl15 -0.00004 0.00056 0.00041
Cl16 0.00075 -0.00411 0.00391
Cl17 -0.00014 -0.00225 -0.00077
Cl18 0.00037 0.00058 0.00036
Cl19 0.04268 0.00992 0.01954
Cl20 0.00020 -0.00104 -0.00191
Cl21 0.00060 0.00140 0.00103
Cl22 -0.00063 0.00068 0.00021
Cl23 0.00038 0.00107 0.00059
Cl24 0.00007 0.00041 0.00015
Cl25 -0.00046 0.00026 -0.00028
Cl26 0.00026 0.00008 -0.00021
Cl27 0.00021 -0.00030 -0.00064
Cl28 -0.00051 0.00048 -0.00022
Cl29 0.00013 0.00059 -0.00001
Cl30 -0.00025 -0.00030 -0.00045
Cl31 -0.00061 0.00045 -0.00010
Cl32 0.00031 0.00034 0.00111
Cl33 -0.00062 -0.00106 -0.00020
Cl34 0.00008 -0.00034 -0.00038
Cl35 -0.00246 -0.00332 0.00150
Cl36 -0.00027 -0.00042 -0.00034
Rb1 -0.00027 -0.00009 -0.00020
Rb2 0.00081 -0.00003 -0.00033
Rb3 -0.00035 -0.00040 0.00013
Rb4 -0.00002 -0.00017 -0.00002
Tl1 -0.00034 -0.00017 -0.00145
Tl2 0.00009 0.00028 0.00017
Tl3 0.00154 0.00020 -0.00053
Tl4 -0.00011 0.00012 0.00049
V1 0.00057 0.00008 0.00116
V2 0.00018 0.00014 -0.00002
V3 0.00006 -0.00017 -0.00036
V4 -0.00030 -0.00090 -0.00122
V5 -0.01556 -0.01642 -0.00216
V6 -0.00026 -0.00114 -0.00070
V7 -0.01362 0.00905 -0.01088
V8 0.00066 0.00007 0.00035
V9 0.00033 -0.00067 0.00000
V10 0.00022 0.00105 0.00048
V11 0.00061 0.00065 0.00175
V12 0.00007 0.00050 0.00063
K1 0.00040 0.00089 -0.00025
K2 -0.00041 0.00001 -0.00043
K3 -0.00237 0.00119 -0.00288
K4 0.00032 0.00018 0.00053

Cl19 moved by 0.00479 0.01422 -0.00001; energy -139168.404729
Cl1 0.00021 -0.00045 0.00015
Cl2 0.00052 -0.00145 0.00195
Cl3 0.00014 0.00014 0.00005
Cl4 0.00027 0.00013 -0.00001
Cl5 -0.00128 -0.00115 -0.00125
Cl6 -0.00012 -0.00039 -0.00062
Cl7 0.00010 -0.00010 0.00064
Cl8 0.00091 -0.00215 0.00160
Cl9 -0.00026 -0.00010 -0.00002
Cl10 -0.00023 0.00018 0.00066
Cl11 -0.00008 -0.00045 -0.00063
Cl12 0.00011 0.00046 0.00052
Cl13 -0.00424 0.00673 -0.00102
Cl14 0.00427 -0.00053 0.00100
Cl15 -0.00010 0.00126 0.00061
Cl16 0.00228 0.00463 -0.00636
Cl17 0.00201 0.00351 0.00125
Cl18 0.00020 0.00147 0.00030
Cl19 -0.02213 -0.09731 0.01255
Cl20 0.00064 0.00070 0.00356
Cl21 -0.00175 0.00739 0.00301
Cl22 -0.00020 0.00028 0.00051
Cl23 0.00024 0.00078 0.00085
Cl24 0.00028 0.00065 0.00007
Cl25 -0.00018 0.00080 0.00045
Cl26 0.00013 0.00005 -0.00003
Cl27 -0.00006 -0.00019 -0.00096
Cl28 0.00047 0.00002 0.00008
Cl29 0.00022 0.00085 0.00009
Cl30 0.00005 0.00050 -0.00091
Cl31 0.00057 -0.00025 -0.00001
Cl32 0.00022 0.00038 0.00071
Cl33 0.00000 -0.00078 -0.00070
Cl34 -0.00029 -0.00054 -0.00086
Cl35 0.00474 0.00419 -0.00372
Cl36 -0.00034 -0.00043 -0.00063
Rb1 -0.00032 0.00010 -0.00015
Rb2 -0.00049 -0.00009 0.00044
Rb3 0.00023 -0.00134 -0.00029
Rb4 -0.00024 -0.00160 0.00005
Tl1 0.00127 0.00141 -0.00202
Tl2 -0.00019 0.00012 0.00047
Tl3 -0.00161 0.00306 0.00084
Tl4 0.00030 0.00015 0.00050
V1 -0.00001 0.00037 -0.00037
V2 -0.00001 -0.00020 0.00002
V3 -0.00026 -0.00021 -0.00045
V4 -0.00037 -0.00181 -0.00219
V5 0.02032 0.05245 0.00382
V6 0.00081 -0.00151 -0.00075
V7 -0.00402 0.02058 -0.01339
V8 -0.00127 -0.00042 0.00006
V9 -0.00003 -0.00061 -0.00019
V10 0.00028 0.00102 0.00229
V11 -0.00161 -0.00006 -0.00096
V12 0.00050 0.00039 0.00116
K1 -0.00108 -0.00102 -0.00163
K2 0.00011 -0.00077 0.00001
K3 0.00011 0.00097 0.00017
K4 0.00026 0.00020 -0.00032

Cl19 moved by -0.00479 -0.01422 0.00001; energy -139168.404718
Cl1 0.00015 0.00035 0.00011
Cl2 -0.00069 0.00183 -0.00144
Cl3 0.00011 -0.00045 -0.00018
Cl4 0.00031 0.00020 -0.00012
Cl5 0.00132 0.00085 0.00147
Cl6 -0.00023 -0.00109 0.00026
Cl7 0.00027 0.00022 0.00002
Cl8 -0.00124 0.00161 -0.00109
Cl9 -0.00021 -0.00022 0.00009
Cl10 -0.00047 0.00005 0.00015
Cl11 -0.00007 -0.00039 -0.00018
Cl12 -0.00053 -0.00060 0.00064
Cl13 0.00427 -0.00759 0.00114
Cl14 -0.00438 0.00002 -0.00162
Cl15 0.00013 -0.00013 0.00031
Cl16 -0.00237 -0.00530 0.00653
Cl17 -0.00261 -0.00333 -0.00163
Cl18 0.00072 -0.00085 0.00055
Cl19 0.02397 0.10057 -0.01200
Cl20 -0.00082 -0.00117 -0.00411
Cl21 0.00177 -0.00621 -0.00177
Cl22 0.00015 0.00033 0.00023
Cl23 0.00060 0.00038 0.00037
Cl24 0.00020 -0.00012 0.00032
Cl25 -0.00055 0.00012 -0.00050
Cl26 0.00032 0.00004 -0.00047
Cl27 0.00007 -0.00052 -0.00018
Cl28 -0.00025 0.00019 -0.00060
Cl29 0.00010 0.00047 -0.00006
Cl30 -0.00033 -0.00073 -0.00013
Cl31 -0.00035 0.00040 -0.00070
Cl32 0.00022 0.00042 -0.00026
Cl33 -0.00015 -0.00050 -0.00011
Cl34 -0.00033 0.00002 -0.00021
Cl35 -0.00478 -0.00454 0.00283
Cl36 -0.00035 -0.00057 0.00006
Rb1 -0.00026 -0.00010 0.00005
Rb2 0.00054 0.00033 -0.00053
Rb3 -0.00038 0.00053 0.00080
Rb4 0.00017 0.00084 -0.00022
Tl1 -0.00114 -0.00130 0.00144
Tl2 -0.00003 0.00052 -0.00017
Tl3 0.00200 -0.00205 0.00009
Tl4 0.00024 0.00008 -0.00009
V1 -0.00021 -0.00113 -0.00018
V2 0.00024 0.00047 -0.00013
V3 -0.00029 -0.00040 0.00003
V4 -0.00024 0.00042 -0.00006
V5 -0.02153 -0.05555 -0.00370
V6 -0.00121 0.00026 -0.00074
V7 0.00403 -0.02015 0.01277
V8 0.00093 0.00059 -0.00016
V9 0.00034 -0.00051 0.00084
V10 0.00042 0.00103 -0.00047
V11 0.00124 0.00025 0.00208
V12 0.00015 0.00060 0.00023
K1 0.00105 0.00094 0.00047
K2 -0.00021 0.00121 -0.00097
K3 -0.00013 -0.00063 0.00010
K4 0.00032 0.00001 0.00085

Cl19 moved by 0.00333 0.00548 0.01356; energy -139168.405054
Cl1 0.00029 -0.00045 0.00079
Cl2 0.00154 -0.00005 0.00607
Cl3 0.00028 -0.00021 0.00009
Cl4 0.00045 0.00013 0.00070
Cl5 0.00124 -0.00252 0.00155
Cl6 -0.00016 -0.00103 0.00013
Cl7 0.00006 0.00035 0.00103
Cl8 0.00341 -0.00089 0.00056
Cl9 -0.00022 -0.00007 0.00034
Cl10 -0.00029 0.00042 0.00059
Cl11 -0.00004 -0.00059 0.00028
Cl12 -0.00008 0.00008 0.00044
Cl13 -0.00234 0.00160 -0.00323
Cl14 0.00329 0.00099 -0.00036
Cl15 -0.00014 0.00069 0.00020
Cl16 -0.00276 -0.00465 -0.00044
Cl17 0.00107 0.00289 -0.00094
Cl18 0.00033 0.00070 0.00014
Cl19 -0.03053 -0.02099 -0.04710
Cl20 0.00205 0.00440 0.00418
Cl21 -0.00101 0.00442 0.00096
Cl22 -0.00003 0.00036 -0.00045
Cl23 0.00033 0.00109 0.00049
Cl24 0.00030 0.00014 -0.00008
Cl25 -0.00009 0.00110 0.00072
Cl26 0.00008 0.00041 0.00037
Cl27 -0.00009 -0.00067 -0.00021
Cl28 0.00047 0.00059 0.00002
Cl29 0.00025 0.00079 0.00048
Cl30 -0.00017 -0.00012 -0.00045
Cl31 0.00037 0.00027 0.00039
Cl32 0.00017 0.00053 0.00151
Cl33 0.00010 -0.00122 -0.00019
Cl34 -0.00051 -0.00074 0.00016
Cl35 -0.00006 -0.00024 -0.00149
Cl36 -0.00046 -0.00079 0.00014
Rb1 -0.00026 -0.00009 -0.00062
Rb2 -0.00030 0.00043 0.00088
Rb3 0.00026 -0.00105 0.00006
Rb4 -0.00021 -0.00078 0.00007
Tl1 0.00122 -0.00038 0.00008
Tl2 -0.00014 0.00074 -0.00046
Tl3 0.00055 0.00104 0.00182
Tl4 0.00067 0.00057 -0.00094
V1 -0.00140 -0.00031 -0.00133
V2 -0.00005 0.00008 -0.00045
V3 -0.00041 -0.00051 -0.00135
V4 -0.00042 -0.00110 -0.00128
V5 0.01222 0.02510 0.01206
V6 0.00036 -0.00075 -0.00009
V7 0.00964 -0.00888 0.02160
V8 -0.00018 0.00020 0.00027
V9 -0.00009 -0.00105 -0.00076
V10 0.00045 0.00171 0.00076
V11 -0.00169 -0.00091 -0.00027
V12 0.00027 0.00091 -0.00014
K1 -0.00068 -0.00124 -0.00044
K2 0.00008 0.00049 -0.00010
K3 0.00277 -0.00070 0.00427
K4 0.00026 -0.00024 -0.00098

Cl19 moved by -0.00333 -0.00548 -0.01356; energy -139168.405053
Cl1 0.00007 0.00034 -0.00053
Cl2 -0.00165 0.00043 -0.00537
Cl3 -0.00003 -0.00011 -0.00023
Cl4 0.00013 0.00020 -0.00082
Cl5 -0.00120 0.00217 -0.00133
Cl6 -0.00019 -0.00046 -0.00049
Cl7 0.00030 -0.00023 -0.00037
Cl8 -0.00369 0.00035 -0.00005
Cl9 -0.00025 -0.00024 -0.00027
Cl10 -0.00041 -0.00019 0.00021
Cl11 -0.00011 -0.00025 -0.00110
Cl12 -0.00034 -0.00023 0.00071
Cl13 0.00227 -0.00226 0.00332
Cl14 -0.00341 -0.00153 -0.00024
Cl15 0.00017 0.00044 0.00072
Cl16 0.00273 0.00412 0.00043
Cl17 -0.00164 -0.00267 0.00060
Cl18 0.00060 -0.00009 0.00071
Cl19 0.03110 0.02188 0.04686
Cl20 -0.00230 -0.00504 -0.00484
Cl21 0.00107 -0.00339 0.00020
Cl22 -0.00001 0.00026 0.00119
Cl23 0.00051 0.00008 0.00072
Cl24 0.00019 0.00040 0.00047
Cl25 -0.00064 -0.00018 -0.00077
Cl26 0.00037 -0.00032 -0.00087
Cl27 0.00010 -0.00004 -0.00092
Cl28 -0.00025 -0.00039 -0.00053
Cl29 0.00007 0.00053 -0.00043
Cl30 -0.00011 -0.00011 -0.00057
Cl31 -0.00015 -0.00012 -0.00110
Cl32 0.00027 0.00027 -0.00105
Cl33 -0.00026 -0.00005 -0.00061
Cl34 -0.00010 0.00023 -0.00123
Cl35 -0.00017 -0.00029 0.00073
Cl36 -0.00023 -0.00021 -0.00070
Rb1 -0.00032 0.00008 0.00052
Rb2 0.00034 -0.00019 -0.00096
Rb3 -0.00040 0.00025 0.00044
Rb4 0.00013 0.00002 -0.00025
Tl1 -0.00113 0.00048 -0.00061
Tl2 -0.00007 -0.00010 0.00076
Tl3 -0.00013 -0.00006 -0.00090
Tl4 -0.00011 -0.00033 0.00135
V1 0.00116 -0.00046 0.00078
V2 0.00028 0.00019 0.00035
V3 -0.00015 -0.00010 0.00092
V4 -0.00018 -0.00028 -0.00096
V5 -0.01204 -0.02512 -0.01134
V6 -0.00077 -0.00049 -0.00139
V7 -0.00941 0.00870 -0.02182
V8 -0.00014 -0.00004 -0.00037
V9 0.00040 -0.00007 0.00140
V10 0.00024 0.00033 0.00103
V11 0.00131 0.00111 0.00136
V12 0.00038 0.00007 0.00153
K1 0.00066 0.00117 -0.00069
K2 -0.00017 -0.00005 -0.00085
K3 -0.00298 0.00118 -0.00423
K4 0.00032 0.00044 0.00151

Cl20 moved by 0.01500 -0.00002 -0.00004; energy -139168.404924
Cl1 0.00017 -0.00015 0.00008
Cl2 -0.00011 0.00027 0.00043
Cl3 0.00016 -0.00017 -0.00011
Cl4 0.00009 0.00011 -0.00003
Cl5 0.00005 -0.00012 0.00035
Cl6 -0.00023 -0.00065 -0.00023
Cl7 0.00016 0.00004 0.00023
Cl8 0.00029 -0.00023 0.00027
Cl9 -0.00033 -0.00015 -0.00012
Cl10 -0.00039 0.00013 0.00043
Cl11 -0.00034 -0.00054 -0.00032
Cl12 -0.00018 0.00003 0.00039
Cl13 0.00097 -0.00092 0.00404
Cl14 0.00631 -0.00252 -0.00790
Cl15 -0.00008 0.00055 0.00054
Cl16 -0.00165 -0.00038 0.00029
Cl17 -0.00114 0.00247 -0.00352
Cl18 0.00060 0.00031 0.00034
Cl19 -0.00015 0.00043 0.00227
Cl20 -0.07372 -0.01871 0.02093
Cl21 0.00001 0.00060 0.00060
Cl22 0.00000 0.00012 0.00035
Cl23 0.00045 0.00059 0.00060
Cl24 0.00036 0.00013 0.00026
Cl25 0.00063 0.00322 0.00229
Cl26 0.00501 -0.00206 -0.00409
Cl27 -0.00012 -0.00008 -0.00053
Cl28 0.00403 0.00201 -0.00023
Cl29 0.00061 0.00084 0.00020
Cl30 -0.00022 -0.00003 -0.00050
Cl31 0.00567 -0.00036 0.00251
Cl32 0.00072 0.00040 0.00046
Cl33 0.00027 -0.00066 -0.00047
Cl34 0.00207 0.00366 -0.00244
Cl35 -0.00002 -0.00010 -0.00028
Cl36 -0.00022 -0.00022 -0.00050
Rb1 -0.00081 0.00014 -0.00017
Rb2 -0.00034 -0.00001 0.00053
Rb3 0.00064 -0.00073 0.00031
Rb4 -0.00012 -0.00107 0.00002
Tl1 0.00030 0.00008 -0.00026
Tl2 -0.00020 0.00032 0.00014
Tl3 -0.00324 0.00034 -0.00006
Tl4 0.00031 -0.00033 -0.00023
V1 -0.00016 -0.00040 -0.00026
V2 0.00024 0.00014 0.00002
V3 -0.00034 0.00046 0.00022
V4 -0.00037 -0.00075 -0.00114
V5 0.01034 0.00136 -0.00683
V6 -0.00013 -0.00058 -0.00077
V7 -0.00015 -0.00011 -0.00118
V8 -0.00033 0.00013 -0.00012
V9 -0.00217 -0.00124 -0.00133
V10 -0.00005 0.00025 0.00054
V11 0.04315 0.01404 -0.00750
V12 0.00096 0.00012 0.00121
K1 -0.00004 -0.00012 -0.00059
K2 0.00013 0.00038 -0.00051
K3 0.00134 -0.00062 -0.00008
K4 0.00132 0.00035 0.00147

Cl20 moved by -0.01500 0.00002 0.00004; energy -139168.404911
Cl1 0.00019 0.00004 0.00018
Cl2 -0.00006 0.00012 0.00009
Cl3 0.00010 -0.00015 -0.00003
Cl4 0.00049 0.00023 -0.00010
Cl5 -0.00002 -0.00020 -0.00013
Cl6 -0.00012 -0.00084 -0.00013
Cl7 0.00021 0.00008 0.00043
Cl8 -0.00060 -0.00030 0.00026
Cl9 -0.00015 -0.00017 0.00018
Cl10 -0.00032 0.00010 0.00038
Cl11 0.00019 -0.00030 -0.00048
Cl12 -0.00024 -0.00017 0.00076
Cl13 -0.00101 0.00017 -0.00388
Cl14 -0.00651 0.00202 0.00744
Cl15 0.00011 0.00057 0.00038
Cl16 0.00160 -0.00020 -0.00026
Cl17 0.00063 -0.00219 0.00313
Cl18 0.00033 0.00029 0.00051
Cl19 0.00042 -0.00129 -0.00195
Cl20 0.07680 0.01972 -0.02185
Cl21 0.00009 0.00036 0.00056
Cl22 -0.00005 0.00050 0.00038
Cl23 0.00039 0.00057 0.00062
Cl24 0.00012 0.00040 0.00013
Cl25 -0.00132 -0.00231 -0.00234
Cl26 -0.00446 0.00209 0.00346
Cl27 0.00012 -0.00062 -0.00060
Cl28 -0.00385 -0.00184 -0.00028
Cl29 -0.00029 0.00048 -0.00016
Cl30 -0.00007 -0.00020 -0.00053
Cl31 -0.00554 0.00051 -0.00326
Cl32 -0.00028 0.00039 -0.00001
Cl33 -0.00042 -0.00061 -0.00034
Cl34 -0.00266 -0.00409 0.00133
Cl35 -0.00018 -0.00040 -0.00049
Cl36 -0.00047 -0.00077 -0.00006
Rb1 0.00023 -0.00014 0.00007
Rb2 0.00038 0.00026 -0.00062
Rb3 -0.00074 -0.00012 0.00019
Rb4 0.00004 0.00032 -0.00020
Tl1 -0.00018 0.00002 -0.00031
Tl2 -0.00002 0.00032 0.00016
Tl3 0.00361 0.00062 0.00098
Tl4 0.00024 0.00056 0.00064
V1 -0.00007 -0.00037 -0.00030
V2 0.00000 0.00013 -0.00013
V3 -0.00021 -0.00106 -0.00064
V4 -0.00023 -0.00063 -0.00110
V5 -0.00955 -0.00029 0.00732
V6 -0.00029 -0.00067 -0.00072
V7 -0.00007 0.00064 0.00023
V8 0.00001 0.00003 0.00002
V9 0.00246 0.00013 0.00199
V10 0.00074 0.00178 0.00125
V11 -0.04690 -0.01536 0.00926
V12 -0.00030 0.00086 0.00018
K1 0.00003 0.00005 -0.00055
K2 -0.00022 0.00006 -0.00045
K3 -0.00137 0.00100 0.00034
K4 -0.00071 -0.00015 -0.00093

Cl20 moved by 0.00479 0.01422 -0.00001; energy -139168.405091
Cl1 0.00019 -0.00004 0.00024
Cl2 -0.00004 0.00016 0.00061
Cl3 0.00010 -0.00014 -0.00022
Cl4 0.00017 0.00023 0.00024
Cl5 0.00005 -0.00023 0.00026
Cl6 -0.00018 -0.00048 -0.00034
Cl7 0.00021 0.00000 0.00047
Cl8 -0.00002 -0.00033 0.00060
Cl9 -0.00027 -0.00022 -0.00026
Cl10 -0.00039 0.00009 0.00032
Cl11 -0.00030 -0.00017 -0.00120
Cl12 -0.00009 0.00014 0.00006
Cl13 -0.00009 -0.00131 -0.00016
Cl14 -0.00188 -0.00269 0.00018
Cl15 -0.00013 0.00099 0.00043
Cl16 -0.00065 -0.00181 0.00025
Cl17 0.00349 0.00481 -0.00787
Cl18 0.00054 0.00051 0.00025
Cl19 0.00083 0.00054 0.00537
Cl20 -0.04158 -0.04059 0.01269
Cl21 -0.00003 0.00078 0.00064
Cl22 -0.00009 0.00051 0.00048
Cl23 0.00043 0.00066 0.00055
Cl24 0.00015 0.00088 0.00022
Cl25 0.00331 0.00382 0.00247
Cl26 0.00048 -0.00096 -0.00032
Cl27 0.00000 0.00022 -0.00060
Cl28 0.00314 -0.00020 -0.00027
Cl29 0.00045 0.00096 0.00038
Cl30 -0.00004 0.00068 -0.00041
Cl31 0.00074 -0.00168 0.00085
Cl32 0.00040 0.00036 0.00071
Cl33 -0.00009 -0.00032 -0.00042
Cl34 0.00368 0.00472 -0.00329
Cl35 0.00007 0.00006 -0.00026
Cl36 -0.00014 -0.00004 -0.00060
Rb1 -0.00056 0.00030 0.00008
Rb2 -0.00025 0.00046 0.00041
Rb3 -0.00085 0.00239 -0.00016
Rb4 -0.00034 -0.00146 -0.00001
Tl1 0.00031 0.00000 -0.00078
Tl2 -0.00011 -0.00022 0.00014
Tl3 -0.00181 0.00102 0.00003
Tl4 0.00027 -0.00064 -0.00041
V1 -0.00019 -0.00034 -0.00069
V2 0.00017 0.00019 0.00067
V3 -0.00032 -0.00007 -0.00046
V4 -0.00038 -0.00092 -0.00099
V5 0.00420 0.00968 -0.00448
V6 -0.00003 -0.00105 -0.00072
V7 -0.00045 0.00114 -0.00113
V8 -0.00024 -0.00061 -0.00014
V9 -0.00135 -0.00004 -0.00086
V10 -0.00006 -0.00040 0.00051
V11 0.02774 0.01945 -0.00536
V12 0.00061 -0.00021 0.00159
K1 -0.00009 -0.00026 -0.00066
K2 0.00009 0.00025 -0.00017
K3 0.00044 0.00041 0.00024
K4 0.00079 0.00102 0.00127

Cl20 moved by -0.00479 -0.01422 0.00001; energy -139168.405095
Cl1 0.00017 -0.00006 0.00002
Cl2 -0.00012 0.00024 -0.00008
Cl3 0.00015 -0.00017 0.00008
Cl4 0.00041 0.00010 -0.00037
Cl5 -0.00002 -0.00009 -0.00004
Cl6 -0.00017 -0.00101 -0.00003
Cl7 0.00016 0.00012 0.00019
Cl8 -0.00029 -0.00020 -0.00008
Cl9 -0.00020 -0.00010 0.00032
Cl10 -0.00032 0.00014 0.00048
Cl11 0.00015 -0.00066 0.00038
Cl12 -0.00033 -0.00029 0.00109
Cl13 0.00002 0.00058 0.00022
Cl14 0.00186 0.00213 -0.00085
Cl15 0.00016 0.00014 0.00049
Cl16 0.00060 0.00123 -0.00023
Cl17 -0.00415 -0.00468 0.00769
Cl18 0.00039 0.00009 0.00060
Cl19 -0.00053 -0.00137 -0.00494
Cl20 0.04293 0.04046 -0.01342
Cl21 0.00013 0.00018 0.00053
Cl22 0.00004 0.00012 0.00025
Cl23 0.00041 0.00050 0.00067
Cl24 0.00034 -0.00034 0.00017
Cl25 -0.00412 -0.00297 -0.00256
Cl26 -0.00006 0.00106 -0.00015
Cl27 0.00000 -0.00093 -0.00053
Cl28 -0.00295 0.00042 -0.00024
Cl29 -0.00013 0.00037 -0.00034
Cl30 -0.00024 -0.00090 -0.00061
Cl31 -0.00047 0.00183 -0.00155
Cl32 0.00004 0.00043 -0.00025
Cl33 -0.00007 -0.00095 -0.00039
Cl34 -0.00416 -0.00508 0.00211
Cl35 -0.00027 -0.00056 -0.00051
Cl36 -0.00054 -0.00095 0.00003
Rb1 -0.00002 -0.00030 -0.00018
Rb2 0.00029 -0.00022 -0.00050
Rb3 0.00082 -0.00336 0.00068
Rb4 0.00026 0.00070 -0.00016
Tl1 -0.00018 0.00010 0.00021
Tl2 -0.00011 0.00086 0.00016
Tl3 0.00218 -0.00003 0.00089
Tl4 0.00028 0.00087 0.00081
V1 -0.00004 -0.00044 0.00014
V2 0.00006 0.00009 -0.00077
V3 -0.00024 -0.00055 0.00003
V4 -0.00022 -0.00046 -0.00124
V5 -0.00348 -0.00854 0.00495
V6 -0.00039 -0.00020 -0.00077
V7 0.00022 -0.00059 0.00018
V8 -0.00008 0.00077 0.00004
V9 0.00166 -0.00109 0.00151
V10 0.00075 0.00242 0.00128
V11 -0.02978 -0.01972 0.00677
V12 0.00004 0.00119 -0.00019
K1 0.00008 0.00019 -0.00048
K2 -0.00018 0.00019 -0.00079
K3 -0.00052 0.00009 0.00003
K4 -0.00020 -0.00080 -0.00073

Cl20 moved by 0.00333 0.00548 0.01356; energy -139168.404959
Cl1 0.00010 0.00024 0.00083
Cl2 0.00010 0.00059 0.00124
Cl3 0.00022 -0.00026 0.00027
Cl4 0.00028 0.00062 0.00064
Cl5 0.00033 -0.00014 0.00099
Cl6 -0.00019 -0.00094 0.00025
Cl7 0.00013 0.00031 0.00105
Cl8 0.00018 0.00001 0.00080
Cl9 -0.00029 -0.00049 0.00034
Cl10 -0.00009 -0.00022 0.00112
Cl11 -0.00009 -0.00115 0.00009
Cl12 -0.00027 -0.00024 0.00096
Cl13 0.00321 -0.00170 0.00284
Cl14 -0.00740 -0.00024 0.00153
Cl15 0.00004 0.00053 0.00030
Cl16 -0.00026 -0.00054 0.00417
Cl17 -0.00312 -0.00322 -0.00112
Cl18 0.00056 0.00006 0.00044
Cl19 0.00190 0.00322 0.00529
Cl20 -0.00443 -0.01174 -0.07138
Cl21 -0.00003 0.00084 0.00075
Cl22 -0.00009 0.00061 0.00026
Cl23 0.00039 0.00069 0.00090
Cl24 0.00022 0.00050 -0.00006
Cl25 0.00362 0.00414 0.00098
Cl26 -0.00332 0.00122 0.00163
Cl27 -0.00002 -0.00031 -0.00070
Cl28 0.00172 0.00014 -0.00243
Cl29 0.00040 0.00123 0.00022
Cl30 -0.00020 0.00021 -0.00078
Cl31 0.00439 -0.00029 0.00004
Cl32 0.00016 0.00067 0.00125
Cl33 -0.00009 -0.00059 -0.00082
Cl34 -0.00057 -0.00040 -0.00166
Cl35 0.00008 -0.00002 -0.00080
Cl36 -0.00038 -0.00052 -0.00026
Rb1 -0.00038 0.00045 -0.00057
Rb2 0.00029 0.00059 -0.00044
Rb3 -0.00006 -0.00007 0.00176
Rb4 0.00001 -0.00063 0.00057
Tl1 0.00065 -0.00077 -0.00148
Tl2 -0.00019 0.00020 -0.00006
Tl3 -0.00076 0.00030 0.00230
Tl4 0.00030 -0.00060 -0.00098
V1 -0.00048 -0.00080 -0.00152
V2 0.00004 0.00048 -0.00078
V3 -0.00032 -0.00113 -0.00141
V4 -0.00041 -0.00059 -0.00180
V5 -0.00320 0.00196 0.04262
V6 -0.00012 -0.00076 -0.00069
V7 -0.00163 -0.00012 -0.00255
V8 -0.00017 -0.00016 0.00056
V9 -0.00045 -0.00123 0.00038
V10 0.00040 0.00104 0.00129
V11 0.00763 0.00577 0.00964
V12 0.00066 0.00096 0.00055
K1 -0.00015 -0.00035 -0.00093
K2 -0.00005 0.00091 -0.00102
K3 0.00012 0.00077 0.00189
K4 0.00110 0.00096 0.00350

Cl20 moved by -0.00333 -0.00548 -0.01356; energy -139168.404981
Cl1 0.00026 -0.00034 -0.00057
Cl2 -0.00026 -0.00020 -0.00072
Cl3 0.00003 -0.00005 -0.00041
Cl4 0.00031 -0.00029 -0.00077
Cl5 -0.00029 -0.00017 -0.00077
Cl6 -0.00016 -0.00055 -0.00061
Cl7 0.00024 -0.00019 -0.00039
Cl8 -0.00048 -0.00054 -0.00029
Cl9 -0.00019 0.00018 -0.00027
Cl10 -0.00062 0.00045 -0.00032
Cl11 -0.00006 0.00032 -0.00090
Cl12 -0.00015 0.00010 0.00018
Cl13 -0.00322 0.00094 -0.00273
Cl14 0.00727 -0.00031 -0.00218
Cl15 -0.00001 0.00060 0.00062
Cl16 0.00019 -0.00005 -0.00406
Cl17 0.00260 0.00350 0.00066
Cl18 0.00037 0.00055 0.00041
Cl19 -0.00159 -0.00400 -0.00484
Cl20 0.00472 0.01140 0.06804
Cl21 0.00012 0.00012 0.00041
Cl22 0.00004 0.00001 0.00047
Cl23 0.00046 0.00047 0.00031
Cl24 0.00026 0.00003 0.00044
Cl25 -0.00444 -0.00330 -0.00103
Cl26 0.00382 -0.00113 -0.00213
Cl27 0.00003 -0.00040 -0.00043
Cl28 -0.00148 0.00007 0.00193
Cl29 -0.00008 0.00009 -0.00018
Cl30 -0.00008 -0.00044 -0.00024
Cl31 -0.00422 0.00044 -0.00072
Cl32 0.00028 0.00013 -0.00079
Cl33 -0.00007 -0.00068 0.00002
Cl34 -0.00007 -0.00014 0.00060
Cl35 -0.00028 -0.00049 0.00004
Cl36 -0.00031 -0.00048 -0.00030
Rb1 -0.00020 -0.00046 0.00047
Rb2 -0.00024 -0.00034 0.00036
Rb3 -0.00008 -0.00074 -0.00127
Rb4 -0.00009 -0.00013 -0.00075
Tl1 -0.00052 0.00086 0.00091
Tl2 -0.00002 0.00044 0.00035
Tl3 0.00115 0.00069 -0.00137
Tl4 0.00025 0.00084 0.00138
V1 0.00026 0.00003 0.00097
V2 0.00019 -0.00021 0.00068
V3 -0.00024 0.00052 0.00098
V4 -0.00020 -0.00079 -0.00042
V5 0.00348 -0.00109 -0.03874
V6 -0.00029 -0.00048 -0.00080
V7 0.00138 0.00065 0.00159
V8 -0.00015 0.00032 -0.00067
V9 0.00076 0.00011 0.00025
V10 0.00029 0.00100 0.00051
V11 -0.00797 -0.00554 -0.00855
V12 -0.00002 0.00002 0.00084
K1 0.00013 0.00028 -0.00020
K2 -0.00005 -0.00047 0.00006
K3 -0.00017 -0.00038 -0.00165
K4 -0.00058 -0.00081 -0.00342

Cl21 moved by 0.01500 -0.00002 -0.00004; energy -139168.404928
Cl1 0.00055 0.00023 -0.00017
Cl2 -0.00009 -0.00048 0.00063
Cl3 -0.00155 0.00017 0.00010
Cl4 0.00041 0.00014 -0.00001
Cl5 0.00008 -0.00032 0.00010
Cl6 -0.00010 -0.00052 0.00001
Cl7 0.00072 -0.00007 0.00051
Cl8 0.00018 -0.00043 0.00022
Cl9 0.00035 -0.00029 -0.00003
Cl10 -0.00076 0.00107 0.00275
Cl11 -0.00005 -0.00032 -0.00017
Cl12 0.00104 0.00392 0.00344
Cl13 0.00013 -0.00074 0.00005
Cl14 -0.00015 -0.00010 -0.00022
Cl15 0.00401 -0.00060 0.00174
Cl16 -0.00027 0.00000 0.00017
Cl17 -0.00019 0.00014 -0.00021
Cl18 -0.00028 -0.00436 -0.00056
Cl19 -0.00041 -0.00211 -0.00017
Cl20 -0.00014 -0.00032 -0.00031
Cl21 -0.07338 0.02643 0.00332
Cl22 0.00472 0.00257 0.00167
Cl23 0.00608 -0.00340 -0.00684
Cl24 0.00133 -0.00009 0.00362
Cl25 -0.00038 0.00057 -0.00010
Cl26 0.00027 -0.00001 -0.00025
Cl27 -0.00020 -0.00032 -0.00061
Cl28 -0.00001 0.00005 -0.00018
Cl29 0.00010 0.00058 0.00015
Cl30 0.00035 0.00001 -0.00029
Cl31 0.00006 0.00005 -0.00034
Cl32 0.00008 0.00035 -0.00011
Cl33 0.00050 -0.00047 -0.00029
Cl34 -0.00030 -0.00035 -0.00064
Cl35 0.00441 -0.00155 -0.00478
Cl36 -0.00031 -0.00047 -0.00038
Rb1 -0.00003 0.00004 0.00039
Rb2 0.00032 0.00005 0.00008
Rb3 -0.00025 0.00004 -0.00002
Rb4 0.00100 -0.00036 -0.00018
Tl1 0.00230 -0.00005 -0.00019
Tl2 -0.00016 0.00015 -0.00007
Tl3 -0.00021 0.00084 0.00048
Tl4 0.00036 0.00011 0.00010
V1 -0.00062 -0.00021 -0.00042
V2 0.00005 -0.00025 -0.00107
V3 -0.00045 -0.00019 -0.00015
V4 0.01145 -0.00675 -0.00569
V5 0.00064 0.00093 0.00028
V6 0.03849 -0.01480 0.00261
V7 -0.00024 0.00099 -0.00053
V8 -0.00267 -0.00072 -0.00153
V9 0.00025 -0.00051 0.00040
V10 0.00024 0.00072 0.00187
V11 -0.00006 0.00000 0.00046
V12 0.00025 0.00053 0.00073
K1 0.00265 -0.00029 0.00078
K2 -0.00078 0.00073 -0.00019
K3 0.00058 -0.00015 -0.00002
K4 0.00012 0.00020 0.00006

Cl21 moved by -0.01500 0.00002 0.00004; energy -139168.404913
Cl1 -0.00019 -0.00033 0.00043
Cl2 -0.00007 0.00088 -0.00010
Cl3 0.00180 -0.00050 -0.00026
Cl4 0.00017 0.00020 -0.00011
Cl5 -0.00004 0.00000 0.00012
Cl6 -0.00026 -0.00097 -0.00037
Cl7 -0.00034 0.00019 0.00016
Cl8 -0.00049 -0.00011 0.00030
Cl9 -0.00083 -0.00002 0.00010
Cl10 0.00003 -0.00084 -0.00197
Cl11 -0.00010 -0.00052 -0.00064
Cl12 -0.00146 -0.00400 -0.00224
Cl13 -0.00017 0.00000 0.00005
Cl14 0.00004 -0.00044 -0.00039
Cl15 -0.00402 0.00176 -0.00084
Cl16 0.00022 -0.00057 -0.00012
Cl17 -0.00037 0.00010 -0.00015
Cl18 0.00128 0.00491 0.00141
Cl19 0.00068 0.00127 0.00051
Cl20 -0.00006 -0.00018 -0.00023
Cl21 0.07625 -0.02662 -0.00161
Cl22 -0.00485 -0.00197 -0.00096
Cl23 -0.00535 0.00464 0.00819
Cl24 -0.00082 0.00062 -0.00324
Cl25 -0.00035 0.00034 0.00005
Cl26 0.00018 0.00010 -0.00026
Cl27 0.00020 -0.00038 -0.00052
Cl28 0.00023 0.00015 -0.00034
Cl29 0.00022 0.00075 -0.00011
Cl30 -0.00063 -0.00024 -0.00074
Cl31 0.00016 0.00010 -0.00037
Cl32 0.00036 0.00044 0.00057
Cl33 -0.00064 -0.00080 -0.00052
Cl34 -0.00032 -0.00017 -0.00043
Cl35 -0.00451 0.00100 0.00389
Cl36 -0.00038 -0.00053 -0.00019
Rb1 -0.00055 -0.00005 -0.00048
Rb2 -0.00027 0.00020 -0.00017
Rb3 0.00010 -0.00085 0.00052
Rb4 -0.00107 -0.00038 -0.00001
Tl1 -0.00220 0.00007 -0.00034
Tl2 -0.00006 0.00049 0.00037
Tl3 0.00061 0.00015 0.00046
Tl4 0.00019 0.00013 0.00030
V1 0.00039 -0.00056 -0.00014
V2 0.00020 0.00053 0.00096
V3 -0.00011 -0.00042 -0.00028
V4 -0.01193 0.00521 0.00332
V5 0.00003 0.00014 0.00042
V6 -0.04209 0.01494 -0.00468
V7 0.00001 -0.00045 -0.00043
V8 0.00234 0.00089 0.00144
V9 0.00006 -0.00061 0.00025
V10 0.00046 0.00131 -0.00006
V11 -0.00032 0.00020 0.00065
V12 0.00040 0.00045 0.00066
K1 -0.00227 0.00015 -0.00178
K2 0.00068 -0.00029 -0.00077
K3 -0.00061 0.00048 0.00027
K4 0.00046 -0.00001 0.00047

Cl21 moved by 0.00479 0.01422 -0.00001; energy -139168.405097
Cl1 0.00089 0.00092 -0.00077
Cl2 -0.00055 0.00049 -0.00016
Cl3 -0.00018 0.00131 0.00297
Cl4 0.00036 0.00026 -0.00030
Cl5 -0.00004 0.00043 0.00000
Cl6 0.00009 -0.00020 0.00018
Cl7 0.00069 -0.00025 -0.00010
Cl8 -0.00008 -0.00001 0.00023
Cl9 0.00013 -0.00027 0.00037
Cl10 0.00030 -0.00152 0.00177
Cl11 0.00000 -0.00039 0.00018
Cl12 0.00302 0.00378 0.00367
Cl13 -0.00047 0.00057 0.00006
Cl14 0.00006 0.00011 -0.00010
Cl15 -0.00003 -0.00127 0.00017
Cl16 -0.00019 0.00077 0.00011
Cl17 0.00002 0.00079 -0.00027
Cl18 -0.00544 0.00840 0.00058
Cl19 -0.00087 0.00602 0.00147
Cl20 0.00001 -0.00001 -0.00004
Cl21 0.00126 -0.05525 -0.02389
Cl22 0.00423 -0.00036 0.00151
Cl23 0.00010 -0.00232 -0.00053
Cl24 -0.00007 -0.00063 0.00020
Cl25 -0.00034 0.00065 -0.00024
Cl26 0.00022 -0.00003 -0.00037
Cl27 0.00003 -0.00042 -0.00048
Cl28 0.00014 0.00045 -0.00055
Cl29 0.00016 0.00082 -0.00014
Cl30 -0.00003 -0.00033 -0.00043
Cl31 0.00007 0.00008 -0.00028
Cl32 0.00008 0.00025 -0.00075
Cl33 -0.00003 -0.00069 -0.00012
Cl34 -0.00024 -0.00036 -0.00023
Cl35 -0.00045 -0.00100 -0.00015
Cl36 -0.00040 -0.00038 -0.00006
Rb1 -0.00006 0.00032 -0.00042
Rb2 -0.00024 -0.00128 -0.00007
Rb3 0.00003 -0.00050 0.00052
Rb4 0.00078 0.00228 -0.00162
Tl1 -0.00006 -0.00013 0.00123
Tl2 -0.00015 -0.00035 -0.00014
Tl3 0.00040 0.00019 0.00003
Tl4 0.00025 -0.00032 0.00047
V1 -0.00025 -0.00069 0.00000
V2 -0.00066 0.00012 -0.00192
V3 -0.00041 -0.00029 0.00042
V4 -0.00173 0.02949 0.01874
V5 -0.00019 -0.00076 0.00003
V6 -0.00094 0.00969 -0.00055
V7 0.00035 -0.00069 0.00004
V8 -0.00033 0.00115 -0.00061
V9 0.00020 -0.00064 0.00086
V10 0.00024 0.00115 0.00050
V11 -0.00033 -0.00042 0.00050
V12 0.00013 0.00043 0.00030
K1 0.00068 0.00093 -0.00003
K2 -0.00001 -0.00024 -0.00064
K3 -0.00030 -0.00025 -0.00124
K4 0.00013 0.00038 0.00011

Cl21 moved by -0.00479 -0.01422 0.00001; energy -139168.405087
Cl1 -0.00055 -0.00104 0.00105
Cl2 0.00039 -0.00010 0.00069
Cl3 0.00042 -0.00162 -0.00308
Cl4 0.00022 0.00007 0.00018
Cl5 0.00008 -0.00075 0.00022
Cl6 -0.00044 -0.00129 -0.00054
Cl7 -0.00033 0.00038 0.00077
Cl8 -0.00023 -0.00051 0.00028
Cl9 -0.00061 -0.00005 -0.00030
Cl10 -0.00102 0.00174 -0.00102
Cl11 -0.00015 -0.00045 -0.00099
Cl12 -0.00339 -0.00385 -0.00245
Cl13 0.00043 -0.00132 0.00003
Cl14 -0.00017 -0.00065 -0.00052
Cl15 0.00008 0.00239 0.00076
Cl16 0.00015 -0.00136 -0.00006
Cl17 -0.00059 -0.00056 -0.00009
Cl18 0.00624 -0.00763 0.00030
Cl19 0.00122 -0.00709 -0.00120
Cl20 -0.00020 -0.00049 -0.00050
Cl21 -0.00099 0.05522 0.02379
Cl22 -0.00437 0.00100 -0.00080
Cl23 0.00081 0.00346 0.00167
Cl24 0.00058 0.00116 0.00023
Cl25 -0.00038 0.00026 0.00019
Cl26 0.00023 0.00012 -0.00013
Cl27 -0.00002 -0.00029 -0.00064
Cl28 0.00008 -0.00025 0.00003
Cl29 0.00016 0.00050 0.00018
Cl30 -0.00025 0.00009 -0.00059
Cl31 0.00015 0.00007 -0.00043
Cl32 0.00036 0.00055 0.00122
Cl33 -0.00013 -0.00057 -0.00068
Cl34 -0.00038 -0.00015 -0.00083
Cl35 0.00022 0.00051 -0.00060
Cl36 -0.00029 -0.00062 -0.00050
Rb1 -0.00052 -0.00033 0.00033
Rb2 0.00029 0.00154 -0.00002
Rb3 -0.00017 -0.00029 -0.00002
Rb4 -0.00080 -0.00292 0.00128
Tl1 0.00011 0.00013 -0.00176
Tl2 -0.00006 0.00099 0.00043
Tl3 -0.00001 0.00079 0.00092
Tl4 0.00030 0.00056 -0.00007
V1 0.00002 -0.00009 -0.00056
V2 0.00089 0.00017 0.00182
V3 -0.00014 -0.00033 -0.00086
V4 0.00085 -0.02971 -0.01963
V5 0.00087 0.00184 0.00068
V6 0.00071 -0.01109 -0.00091
V7 -0.00059 0.00123 -0.00101
V8 0.00000 -0.00101 0.00051
V9 0.00011 -0.00048 -0.00022
V10 0.00045 0.00089 0.00129
V11 -0.00005 0.00063 0.00060
V12 0.00052 0.00055 0.00109
K1 -0.00071 -0.00103 -0.00111
K2 -0.00008 0.00070 -0.00032
K3 0.00026 0.00059 0.00151
K4 0.00045 -0.00018 0.00042

Cl21 moved by 0.00333 0.00548 0.01356; energy -139168.404974
Cl1 0.00019 0.00001 0.00020
Cl2 -0.00011 -0.00023 0.00008
Cl3 -0.00006 0.00320 0.00264
Cl4 0.00027 0.00011 0.00009
Cl5 -0.00011 0.00011 -0.00010
Cl6 0.00021 -0.00012 0.00031
Cl7 0.00032 -0.00030 0.00041
Cl8 -0.00014 -0.00016 -0.00017
Cl9 0.00010 0.00009 0.00065
Cl10 0.00146 0.00092 0.00644
Cl11 0.00010 -0.00010 0.00062
Cl12 0.00308 0.00324 0.00165
Cl13 -0.00020 0.00005 -0.00020
Cl14 0.00000 -0.00001 -0.00032
Cl15 0.00171 -0.00089 -0.00095
Cl16 0.00015 -0.00011 -0.00034
Cl17 -0.00021 0.00014 -0.00040
Cl18 -0.00192 0.00126 -0.00245
Cl19 -0.00071 0.00432 0.00016
Cl20 -0.00004 -0.00012 -0.00004
Cl21 -0.00469 -0.04292 -0.05778
Cl22 0.00353 0.00113 0.00021
Cl23 -0.00598 0.00163 0.00157
Cl24 0.00417 -0.00150 0.00321
Cl25 -0.00034 0.00032 0.00028
Cl26 0.00027 -0.00003 -0.00002
Cl27 -0.00001 -0.00011 0.00021
Cl28 0.00012 0.00006 -0.00020
Cl29 0.00021 0.00056 0.00041
Cl30 0.00000 -0.00024 0.00005
Cl31 0.00010 0.00000 0.00002
Cl32 0.00008 0.00015 0.00025
Cl33 -0.00010 -0.00037 0.00029
Cl34 -0.00017 -0.00013 0.00002
Cl35 -0.00305 0.00044 0.00156
Cl36 -0.00038 -0.00034 0.00033
Rb1 0.00013 0.00010 -0.00102
Rb2 0.00003 -0.00064 0.00045
Rb3 -0.00012 0.00007 0.00017
Rb4 0.00016 -0.00003 0.00107
Tl1 -0.00004 -0.00013 0.00189
Tl2 -0.00005 -0.00028 -0.00104
Tl3 0.00036 -0.00008 0.00025
Tl4 0.00027 0.00007 -0.00020
V1 -0.00018 -0.00028 -0.00007
V2 -0.00127 -0.00106 -0.00167
V3 -0.00033 -0.00012 -0.00058
V4 -0.00354 0.03123 0.03403
V5 -0.00008 -0.00019 0.00049
V6 0.00623 0.00108 0.00841
V7 0.00012 0.00000 0.00070
V8 -0.00096 0.00035 -0.00045
V9 0.00008 -0.00038 -0.00003
V10 0.00020 0.00082 -0.00034
V11 -0.00024 0.00007 0.00030
V12 -0.00003 -0.00001 -0.00040
K1 0.00203 0.00030 0.00153
K2 -0.00019 -0.00021 -0.00005
K3 -0.00041 -0.00123 -0.00165
K4 -0.00001 0.00049 -0.00049

Cl21 moved by -0.00333 -0.00548 -0.01356; energy -139168.404967
Cl1 0.00017 -0.00010 0.00006
Cl2 -0.00005 0.00063 0.00045
Cl3 0.00030 -0.00346 -0.00275
Cl4 0.00031 0.00022 -0.00021
Cl5 0.00014 -0.00043 0.00032
Cl6 -0.00056 -0.00137 -0.00068
Cl7 0.00005 0.00042 0.00025
Cl8 -0.00017 -0.00037 0.00068
Cl9 -0.00057 -0.00040 -0.00059
Cl10 -0.00213 -0.00066 -0.00550
Cl11 -0.00025 -0.00073 -0.00143
Cl12 -0.00347 -0.00334 -0.00050
Cl13 0.00016 -0.00080 0.00029
Cl14 -0.00011 -0.00053 -0.00029
Cl15 -0.00167 0.00202 0.00189
Cl16 -0.00020 -0.00047 0.00039
Cl17 -0.00036 0.00010 0.00004
Cl18 0.00289 -0.00076 0.00328
Cl19 0.00102 -0.00524 0.00019
Cl20 -0.00015 -0.00038 -0.00050
Cl21 0.00509 0.04140 0.05665
Cl22 -0.00363 -0.00050 0.00053
Cl23 0.00681 -0.00049 -0.00039
Cl24 -0.00378 0.00209 -0.00288
Cl25 -0.00039 0.00060 -0.00033
Cl26 0.00018 0.00012 -0.00048
Cl27 0.00002 -0.00060 -0.00134
Cl28 0.00010 0.00014 -0.00031
Cl29 0.00011 0.00077 -0.00037
Cl30 -0.00029 0.00001 -0.00108
Cl31 0.00012 0.00014 -0.00073
Cl32 0.00036 0.00064 0.00020
Cl33 -0.00006 -0.00090 -0.00110
Cl34 -0.00045 -0.00038 -0.00108
Cl35 0.00291 -0.00094 -0.00234
Cl36 -0.00031 -0.00066 -0.00089
Rb1 -0.00070 -0.00010 0.00092
Rb2 0.00002 0.00089 -0.00054
Rb3 -0.00002 -0.00088 0.00032
Rb4 -0.00023 -0.00070 -0.00127
Tl1 0.00016 0.00021 -0.00247
Tl2 -0.00017 0.00091 0.00134
Tl3 0.00003 0.00107 0.00068
Tl4 0.00028 0.00016 0.00061
V1 -0.00005 -0.00050 -0.00048
V2 0.00149 0.00133 0.00157
V3 -0.00023 -0.00050 0.00016
V4 0.00249 -0.03011 -0.03405
V5 0.00075 0.00126 0.00022
V6 -0.00661 -0.00234 -0.00990
V7 -0.00035 0.00053 -0.00167
V8 0.00064 -0.00019 0.00033
V9 0.00023 -0.00074 0.00068
V10 0.00048 0.00122 0.00214
V11 -0.00014 0.00014 0.00080
V12 0.00068 0.00099 0.00179
K1 -0.00196 -0.00040 -0.00267
K2 0.00009 0.00066 -0.00091
K3 0.00038 0.00159 0.00192
K4 0.00059 -0.00029 0.00102

Cl22 moved by 0.01500 -0.00002 -0.00004; energy -139168.405165
Cl1 -0.00037 -0.00048 0.00049
Cl2 0.00125 -0.00017 0.00040
Cl3 0.00019 0.00009 0.00025
Cl4 0.00020 0.00005 0.00011
Cl5 0.00014 -0.00008 0.00000
Cl6 -0.00013 -0.00075 -0.00002
Cl7 -0.00019 0.00021 0.00015
Cl8 0.00236 0.00307 -0.00191
Cl9 -0.00023 -0.00009 0.00016
Cl10 -0.00005 0.00017 0.00061
Cl11 -0.00009 -0.00034 -0.00032
Cl12 0.00028 0.00007 0.00059
Cl13 0.00011 -0.00035 -0.00011
Cl14 -0.00071 -0.00126 -0.00073
Cl15 -0.00067 -0.00650 0.00015
Cl16 0.00027 -0.00084 -0.00023
Cl17 -0.00017 -0.00014 -0.00018
Cl18 0.00022 0.00260 0.00094
Cl19 0.00075 -0.00082 0.00016
Cl20 -0.00007 -0.00033 -0.00032
Cl21 0.00489 0.00346 0.00220
Cl22 -0.04230 -0.00870 -0.02010
Cl23 -0.00007 0.00114 0.00193
Cl24 -0.00067 0.00462 -0.00408
Cl25 -0.00021 0.00037 0.00007
Cl26 0.00011 0.00013 -0.00012
Cl27 0.00046 -0.00045 -0.00026
Cl28 0.00007 0.00026 -0.00024
Cl29 0.00010 0.00061 0.00000
Cl30 -0.00026 -0.00151 0.00175
Cl31 0.00009 0.00027 -0.00022
Cl32 0.00018 0.00040 0.00176
Cl33 -0.00043 0.00013 0.00148
Cl34 0.00002 -0.00003 -0.00025
Cl35 0.00511 -0.00131 0.00317
Cl36 -0.00027 -0.00050 0.00017
Rb1 -0.00023 -0.00025 -0.00046
Rb2 0.00006 -0.00009 0.00001
Rb3 0.00032 -0.00016 0.00014
Rb4 -0.00086 -0.00016 0.00028
Tl1 0.00246 -0.00089 0.00261
Tl2 0.00030 0.00054 -0.00035
Tl3 -0.00025 -0.00093 0.00015
Tl4 0.00006 0.00049 -0.00012
V1 -0.00025 -0.00025 0.00027
V2 -0.00009 0.00000 -0.00019
V3 0.00028 -0.00032 -0.00050
V4 -0.00071 -0.00146 -0.00218
V5 0.00043 0.00098 0.00063
V6 0.01630 0.01645 0.00163
V7 -0.00117 0.00051 -0.00041
V8 0.01361 -0.00888 0.01015
V9 0.00012 -0.00060 -0.00022
V10 -0.00024 0.00068 -0.00071
V11 -0.00028 0.00018 0.00060
V12 0.00007 0.00044 0.00040
K1 -0.00078 0.00006 0.00043
K2 0.00017 0.00031 -0.00027
K3 0.00056 0.00028 0.00052
K4 0.00021 0.00007 0.00016

Cl22 moved by -0.01500 0.00002 0.00004; energy -139168.405165
Cl1 0.00073 0.00037 -0.00022
Cl2 -0.00140 0.00057 0.00013
Cl3 0.00006 -0.00040 -0.00039
Cl4 0.00038 0.00028 -0.00023
Cl5 -0.00011 -0.00024 0.00022
Cl6 -0.00023 -0.00074 -0.00034
Cl7 0.00056 -0.00009 0.00052
Cl8 -0.00269 -0.00367 0.00247
Cl9 -0.00024 -0.00023 -0.00010
Cl10 -0.00066 0.00006 0.00019
Cl11 -0.00006 -0.00049 -0.00049
Cl12 -0.00070 -0.00021 0.00056
Cl13 -0.00015 -0.00040 0.00019
Cl14 0.00059 0.00075 0.00012
Cl15 0.00074 0.00763 0.00076
Cl16 -0.00032 0.00025 0.00028
Cl17 -0.00039 0.00038 -0.00018
Cl18 0.00069 -0.00199 -0.00009
Cl19 -0.00045 -0.00004 0.00016
Cl20 -0.00012 -0.00017 -0.00022
Cl21 -0.00468 -0.00239 -0.00100
Cl22 0.04232 0.00838 0.02104
Cl23 0.00089 0.00000 -0.00074
Cl24 0.00113 -0.00408 0.00449
Cl25 -0.00052 0.00054 -0.00012
Cl26 0.00033 -0.00004 -0.00038
Cl27 -0.00046 -0.00026 -0.00087
Cl28 0.00015 -0.00006 -0.00028
Cl29 0.00022 0.00071 0.00005
Cl30 0.00000 0.00129 -0.00278
Cl31 0.00013 -0.00012 -0.00049
Cl32 0.00026 0.00039 -0.00128
Cl33 0.00029 -0.00140 -0.00226
Cl34 -0.00064 -0.00049 -0.00082
Cl35 -0.00545 0.00085 -0.00405
Cl36 -0.00042 -0.00050 -0.00073
Rb1 -0.00034 0.00024 0.00036
Rb2 -0.00001 0.00034 -0.00010
Rb3 -0.00046 -0.00064 0.00036
Rb4 0.00078 -0.00059 -0.00045
Tl1 -0.00230 0.00092 -0.00308
Tl2 -0.00052 0.00010 0.00063
Tl3 0.00064 0.00192 0.00079
Tl4 0.00049 -0.00025 0.00052
V1 0.00002 -0.00053 -0.00083
V2 0.00032 0.00027 0.00008
V3 -0.00083 -0.00029 0.00007
V4 0.00013 0.00008 -0.00005
V5 0.00025 0.00009 0.00008
V6 -0.01659 -0.01713 -0.00301
V7 0.00094 0.00003 -0.00054
V8 -0.01407 0.00935 -0.01068
V9 0.00019 -0.00051 0.00086
V10 0.00092 0.00135 0.00251
V11 -0.00010 0.00003 0.00050
V12 0.00058 0.00054 0.00099
K1 0.00066 -0.00011 -0.00151
K2 -0.00026 0.00014 -0.00068
K3 -0.00054 0.00003 -0.00033
K4 0.00037 0.00012 0.00037

Cl22 moved by 0.00479 0.01422 -0.00001; energy -139168.404730
Cl1 0.00022 0.00026 -0.00027
Cl2 -0.00084 0.00038 -0.00020
Cl3 0.00027 0.00022 0.00044
Cl4 0.00030 0.00027 -0.00046
Cl5 0.00020 0.00052 -0.00025
Cl6 -0.00008 -0.00048 -0.00013
Cl7 0.00014 -0.00021 -0.00004
Cl8 0.00427 0.00424 -0.00268
Cl9 -0.00030 -0.00016 0.00029
Cl10 -0.00004 -0.00027 0.00091
Cl11 -0.00009 -0.00046 -0.00013
Cl12 0.00001 0.00013 0.00102
Cl13 -0.00012 0.00039 0.00016
Cl14 -0.00162 0.00665 0.00189
Cl15 -0.00442 0.00857 -0.00062
Cl16 0.00005 0.00024 0.00002
Cl17 -0.00053 0.00132 -0.00032
Cl18 0.00281 0.00376 0.00194
Cl19 -0.00001 -0.00046 0.00026
Cl20 -0.00027 -0.00002 -0.00003
Cl21 0.00373 0.00000 0.00198
Cl22 -0.02248 -0.09932 0.01375
Cl23 0.00120 0.00118 0.00437
Cl24 0.00277 0.00602 -0.00686
Cl25 -0.00039 0.00076 0.00002
Cl26 0.00025 0.00009 -0.00035
Cl27 0.00020 -0.00060 -0.00077
Cl28 0.00036 0.00070 -0.00038
Cl29 0.00024 0.00111 -0.00047
Cl30 -0.00146 -0.00106 -0.00192
Cl31 0.00016 0.00009 -0.00012
Cl32 0.00023 0.00036 -0.00098
Cl33 0.00057 -0.00230 0.00125
Cl34 -0.00018 -0.00061 -0.00014
Cl35 0.00099 -0.00216 0.00100
Cl36 -0.00035 -0.00052 -0.00029
Rb1 -0.00032 0.00019 -0.00062
Rb2 -0.00017 -0.00114 0.00007
Rb3 0.00008 -0.00151 0.00081
Rb4 -0.00057 -0.00069 0.00044
Tl1 0.00086 0.00049 0.00070
Tl2 -0.00008 0.00023 0.00054
Tl3 -0.00111 -0.00048 -0.00091
Tl4 0.00020 -0.00030 0.00066
V1 0.00004 -0.00052 0.00105
V2 -0.00006 0.00006 -0.00062
V3 -0.00028 -0.00051 0.00036
V4 -0.00160 -0.00082 -0.00274
V5 0.00125 -0.00033 0.00034
V6 0.02091 0.05307 0.00293
V7 -0.00110 -0.00039 -0.00057
V8 -0.00469 0.02097 -0.01388
V9 0.00001 -0.00093 0.00069
V10 0.00041 0.00180 0.00089
V11 -0.00023 -0.00096 -0.00041
V12 0.00027 0.00061 0.00054
K1 -0.00090 0.00180 -0.00040
K2 0.00020 -0.00079 -0.00105
K3 0.00079 0.00124 -0.00084
K4 0.00026 0.00028 0.00017

Cl22 moved by -0.00479 -0.01422 0.00001; energy -139168.404743
Cl1 0.00014 -0.00037 0.00054
Cl2 0.00068 0.00002 0.00074
Cl3 -0.00002 -0.00053 -0.00057
Cl4 0.00028 0.00006 0.00035
Cl5 -0.00017 -0.00085 0.00048
Cl6 -0.00027 -0.00101 -0.00023
Cl7 0.00022 0.00033 0.00071
Cl8 -0.00473 -0.00491 0.00331
Cl9 -0.00018 -0.00015 -0.00022
Cl10 -0.00067 0.00050 -0.00011
Cl11 -0.00006 -0.00038 -0.00067
Cl12 -0.00042 -0.00028 0.00013
Cl13 0.00007 -0.00113 -0.00007
Cl14 0.00158 -0.00741 -0.00258
Cl15 0.00436 -0.00731 0.00152
Cl16 -0.00010 -0.00081 0.00003
Cl17 -0.00003 -0.00110 -0.00004
Cl18 -0.00184 -0.00310 -0.00106
Cl19 0.00029 -0.00039 0.00006
Cl20 0.00008 -0.00048 -0.00051
Cl21 -0.00363 0.00094 -0.00082
Cl22 0.02093 0.09592 -0.01318
Cl23 -0.00037 -0.00003 -0.00315
Cl24 -0.00225 -0.00540 0.00713
Cl25 -0.00034 0.00015 -0.00007
Cl26 0.00019 0.00000 -0.00016
Cl27 -0.00020 -0.00011 -0.00036
Cl28 -0.00014 -0.00050 -0.00013
Cl29 0.00008 0.00021 0.00051
Cl30 0.00118 0.00081 0.00090
Cl31 0.00006 0.00006 -0.00060
Cl32 0.00020 0.00044 0.00145
Cl33 -0.00072 0.00105 -0.00204
Cl34 -0.00044 0.00010 -0.00093
Cl35 -0.00116 0.00167 -0.00176
Cl36 -0.00034 -0.00048 -0.00027
Rb1 -0.00025 -0.00020 0.00053
Rb2 0.00021 0.00139 -0.00016
Rb3 -0.00022 0.00071 -0.00030
Rb4 0.00049 -0.00005 -0.00062
Tl1 -0.00078 -0.00040 -0.00133
Tl2 -0.00014 0.00041 -0.00025
Tl3 0.00152 0.00147 0.00187
Tl4 0.00035 0.00054 -0.00026
V1 -0.00027 -0.00026 -0.00162
V2 0.00029 0.00021 0.00051
V3 -0.00027 -0.00011 -0.00079
V4 0.00099 -0.00054 0.00049
V5 -0.00059 0.00140 0.00037
V6 -0.01947 -0.05028 -0.00382
V7 0.00089 0.00092 -0.00038
V8 0.00411 -0.02070 0.01342
V9 0.00030 -0.00018 -0.00004
V10 0.00027 0.00023 0.00089
V11 -0.00015 0.00117 0.00154
V12 0.00038 0.00037 0.00084
K1 0.00087 -0.00189 -0.00073
K2 -0.00029 0.00124 0.00009
K3 -0.00082 -0.00092 0.00109
K4 0.00031 -0.00008 0.00036

Cl22 moved by 0.00333 0.00548 0.01356; energy -139168.405062
Cl1 -0.00034 -0.00074 0.00074
Cl2 0.00160 -0.00057 0.00058
Cl3 0.00034 0.00038 0.00054
Cl4 0.00016 -0.00013 0.00042
Cl5 0.00000 -0.00026 0.00010
Cl6 -0.00010 -0.00069 0.00024
Cl7 0.00005 -0.00034 0.00092
Cl8 0.00008 -0.00017 -0.00114
Cl9 -0.00035 0.00017 0.00057
Cl10 -0.00002 0.00031 0.00087
Cl11 -0.00017 -0.00030 0.00036
Cl12 0.00016 0.00021 0.00071
Cl13 -0.00002 -0.00020 -0.00040
Cl14 -0.00119 0.00398 0.00009
Cl15 -0.00232 0.00269 -0.00298
Cl16 0.00025 -0.00109 -0.00058
Cl17 -0.00045 0.00045 -0.00045
Cl18 0.00176 0.00287 -0.00037
Cl19 0.00028 -0.00038 -0.00069
Cl20 -0.00017 -0.00005 -0.00033
Cl21 0.00313 0.00129 0.00054
Cl22 -0.03142 -0.01988 -0.04665
Cl23 0.00258 0.00464 0.00438
Cl24 -0.00275 -0.00479 0.00010
Cl25 -0.00017 0.00041 0.00027
Cl26 0.00018 0.00018 0.00014
Cl27 0.00032 -0.00052 0.00001
Cl28 0.00016 0.00035 -0.00022
Cl29 0.00014 0.00029 0.00045
Cl30 0.00120 -0.00253 0.00114
Cl31 0.00021 0.00042 -0.00004
Cl32 0.00022 0.00034 0.00229
Cl33 0.00213 -0.00067 0.00571
Cl34 -0.00002 0.00004 -0.00003
Cl35 0.00366 -0.00067 0.00040
Cl36 -0.00013 -0.00057 0.00052
Rb1 -0.00033 -0.00046 -0.00119
Rb2 -0.00007 -0.00020 0.00024
Rb3 0.00004 0.00000 0.00049
Rb4 -0.00032 0.00003 0.00069
Tl1 0.00276 -0.00091 0.00413
Tl2 0.00037 0.00087 -0.00115
Tl3 -0.00082 -0.00125 0.00066
Tl4 0.00014 0.00074 -0.00055
V1 -0.00022 0.00035 -0.00021
V2 -0.00010 -0.00027 -0.00083
V3 -0.00005 0.00008 -0.00123
V4 -0.00171 -0.00147 -0.00164
V5 0.00099 0.00037 0.00115
V6 0.01199 0.02524 0.01091
V7 -0.00055 0.00055 0.00022
V8 0.00881 -0.00841 0.02096
V9 0.00001 -0.00059 -0.00059
V10 -0.00122 0.00098 -0.00040
V11 -0.00021 -0.00036 0.00017
V12 0.00010 0.00025 -0.00030
K1 -0.00008 0.00040 0.00075
K2 0.00022 -0.00021 -0.00054
K3 0.00096 -0.00021 0.00034
K4 0.00031 -0.00003 -0.00028

Cl22 moved by -0.00333 -0.00548 -0.01356; energy -139168.405050
Cl1 0.00069 0.00062 -0.00048
Cl2 -0.00174 0.00096 -0.00004
Cl3 -0.00009 -0.00069 -0.00068
Cl4 0.00042 0.00047 -0.00055
Cl5 0.00003 -0.00006 0.00011
Cl6 -0.00025 -0.00080 -0.00060
Cl7 0.00032 0.00046 -0.00025
Cl8 -0.00036 -0.00033 0.00164
Cl9 -0.00013 -0.00048 -0.00050
Cl10 -0.00068 -0.00008 -0.00007
Cl11 0.00002 -0.00054 -0.00117
Cl12 -0.00057 -0.00035 0.00044
Cl13 -0.00002 -0.00054 0.00049
Cl14 0.00111 -0.00458 -0.00069
Cl15 0.00239 -0.00166 0.00389
Cl16 -0.00030 0.00049 0.00062
Cl17 -0.00011 -0.00022 0.00009
Cl18 -0.00083 -0.00226 0.00120
Cl19 0.00000 -0.00046 0.00101
Cl20 -0.00002 -0.00044 -0.00021
Cl21 -0.00303 -0.00032 0.00061
Cl22 0.03110 0.01877 0.04797
Cl23 -0.00168 -0.00334 -0.00307
Cl24 0.00322 0.00527 0.00036
Cl25 -0.00056 0.00050 -0.00032
Cl26 0.00027 -0.00009 -0.00064
Cl27 -0.00032 -0.00019 -0.00114
Cl28 0.00006 -0.00015 -0.00029
Cl29 0.00018 0.00103 -0.00040
Cl30 -0.00149 0.00233 -0.00216
Cl31 0.00002 -0.00027 -0.00067
Cl32 0.00022 0.00046 -0.00181
Cl33 -0.00235 -0.00057 -0.00669
Cl34 -0.00060 -0.00055 -0.00104
Cl35 -0.00388 0.00019 -0.00116
Cl36 -0.00057 -0.00043 -0.00108
Rb1 -0.00025 0.00045 0.00110
Rb2 0.00012 0.00045 -0.00033
Rb3 -0.00018 -0.00080 0.00000
Rb4 0.00024 -0.00078 -0.00087
Tl1 -0.00250 0.00087 -0.00452
Tl2 -0.00059 -0.00024 0.00144
Tl3 0.00123 0.00224 0.00028
Tl4 0.00041 -0.00050 0.00095
V1 -0.00001 -0.00112 -0.00034
V2 0.00033 0.00055 0.00073
V3 -0.00050 -0.00069 0.00080
V4 0.00110 0.00010 -0.00058
V5 -0.00032 0.00070 -0.00044
V6 -0.01188 -0.02538 -0.01238
V7 0.00030 -0.00001 -0.00117
V8 -0.00960 0.00931 -0.02180
V9 0.00031 -0.00053 0.00123
V10 0.00192 0.00105 0.00218
V11 -0.00018 0.00056 0.00093
V12 0.00055 0.00072 0.00168
K1 0.00003 -0.00047 -0.00186
K2 -0.00031 0.00066 -0.00041
K3 -0.00096 0.00052 -0.00014
K4 0.00027 0.00023 0.00081

Cl23 moved by 0.01500 -0.00002 -0.00004; energy -139168.404927
Cl1 -0.00004 0.00013 0.00032
Cl2 0.00013 0.00010 0.00030
Cl3 0.00103 0.00258 0.00220
Cl4 0.00041 0.00047 -0.00027
Cl5 -0.00003 -0.00005 0.00015
Cl6 0.00026 -0.00061 0.00003
Cl7 0.00222 0.00386 -0.00159
Cl8 -0.00006 -0.00011 0.00038
Cl9 0.00451 -0.00223 -0.00394
Cl10 0.00444 -0.00038 0.00321
Cl11 0.00042 -0.00041 -0.00019
Cl12 0.00378 0.00193 0.00066
Cl13 -0.00009 -0.00039 0.00007
Cl14 -0.00010 -0.00015 -0.00034
Cl15 0.00122 -0.00011 0.00521
Cl16 0.00016 -0.00052 0.00002
Cl17 -0.00016 0.00010 -0.00028
Cl18 -0.00047 0.00287 -0.00310
Cl19 0.00018 -0.00063 0.00014
Cl20 -0.00007 -0.00025 -0.00032
Cl21 0.00582 -0.00184 -0.00705
Cl22 -0.00049 0.00130 0.00242
Cl23 -0.07489 -0.01983 0.02228
Cl24 -0.00144 0.00018 0.00052
Cl25 -0.00034 0.00045 -0.00006
Cl26 0.00011 0.00006 -0.00040
Cl27 -0.00001 -0.00045 -0.00062
Cl28 0.00013 0.00020 -0.00044
Cl29 0.00010 0.00077 -0.00002
Cl30 -0.00009 -0.00007 -0.00024
Cl31 0.00006 0.00010 -0.00035
Cl32 -0.00004 0.00032 0.00025
Cl33 -0.00005 -0.00055 -0.00022
Cl34 -0.00034 -0.00027 -0.00066
Cl35 0.00041 -0.00019 -0.00055
Cl36 -0.00053 -0.00057 -0.00025
Rb1 0.00069 0.00032 0.00151
Rb2 -0.00002 -0.00050 0.00009
Rb3 0.00010 -0.00021 0.00020
Rb4 -0.00039 -0.00053 0.00048
Tl1 0.00179 -0.00092 -0.00059
Tl2 -0.00006 -0.00009 -0.00032
Tl3 0.00014 0.00038 0.00049
Tl4 0.00019 0.00012 0.00014
V1 -0.00047 -0.00124 -0.00066
V2 -0.00221 -0.00049 -0.00172
V3 0.00037 -0.00078 0.00027
V4 0.04616 0.01425 -0.00974
V5 0.00042 0.00062 0.00043
V6 0.01012 0.00013 -0.00823
V7 -0.00034 0.00032 -0.00053
V8 -0.00024 -0.00042 -0.00089
V9 0.00029 -0.00056 0.00041
V10 0.00028 0.00099 0.00096
V11 -0.00025 0.00006 0.00056
V12 0.00025 0.00130 0.00116
K1 -0.00277 -0.00043 -0.00102
K2 -0.00012 0.00147 -0.00059
K3 0.00018 0.00019 0.00018
K4 -0.00025 0.00022 0.00014

Cl23 moved by -0.01500 0.00002 0.00004; energy -139168.404931
Cl1 0.00040 -0.00024 -0.00006
Cl2 -0.00030 0.00030 0.00023
Cl3 -0.00081 -0.00289 -0.00233
Cl4 0.00017 -0.00014 0.00014
Cl5 0.00006 -0.00026 0.00007
Cl6 -0.00062 -0.00087 -0.00039
Cl7 -0.00187 -0.00381 0.00230
Cl8 -0.00025 -0.00042 0.00014
Cl9 -0.00509 0.00197 0.00413
Cl10 -0.00507 0.00060 -0.00238
Cl11 -0.00058 -0.00042 -0.00061
Cl12 -0.00415 -0.00203 0.00049
Cl13 0.00005 -0.00035 0.00002
Cl14 -0.00001 -0.00038 -0.00027
Cl15 -0.00119 0.00125 -0.00439
Cl16 -0.00021 -0.00005 0.00002
Cl17 -0.00041 0.00014 -0.00008
Cl18 0.00134 -0.00231 0.00398
Cl19 0.00010 -0.00022 0.00019
Cl20 -0.00012 -0.00025 -0.00022
Cl21 -0.00562 0.00276 0.00806
Cl22 0.00047 -0.00066 -0.00169
Cl23 0.07248 0.01954 -0.02068
Cl24 0.00193 0.00035 -0.00011
Cl25 -0.00039 0.00047 0.00001
Cl26 0.00034 0.00003 -0.00010
Cl27 0.00001 -0.00026 -0.00050
Cl28 0.00009 -0.00001 -0.00007
Cl29 0.00022 0.00056 0.00006
Cl30 -0.00019 -0.00016 -0.00078
Cl31 0.00016 0.00005 -0.00036
Cl32 0.00048 0.00047 0.00020
Cl33 -0.00010 -0.00072 -0.00058
Cl34 -0.00028 -0.00025 -0.00040
Cl35 -0.00060 -0.00031 -0.00022
Cl36 -0.00015 -0.00042 -0.00031
Rb1 -0.00130 -0.00033 -0.00163
Rb2 0.00007 0.00075 -0.00017
Rb3 -0.00025 -0.00060 0.00030
Rb4 0.00032 -0.00023 -0.00066
Tl1 -0.00167 0.00098 0.00002
Tl2 -0.00016 0.00073 0.00061
Tl3 0.00026 0.00060 0.00045
Tl4 0.00036 0.00011 0.00026
V1 0.00025 0.00048 0.00011
V2 0.00247 0.00075 0.00160
V3 -0.00093 0.00017 -0.00070
V4 -0.04339 -0.01415 0.00687
V5 0.00025 0.00045 0.00028
V6 -0.01066 -0.00138 0.00698
V7 0.00011 0.00021 -0.00042
V8 -0.00010 0.00059 0.00079
V9 0.00003 -0.00056 0.00024
V10 0.00041 0.00105 0.00083
V11 -0.00013 0.00014 0.00055
V12 0.00039 -0.00033 0.00022
K1 0.00278 0.00038 -0.00011
K2 -0.00001 -0.00101 -0.00037
K3 -0.00021 0.00014 0.00007
K4 0.00083 -0.00002 0.00039

Cl23 moved by 0.00479 0.01422 -0.00001; energy -139168.405127
Cl1 0.00052 0.00076 -0.00033
Cl2 -0.00065 0.00049 0.00007
Cl3 0.00381 0.00332 0.00246
Cl4 0.00047 0.00058 -0.00044
Cl5 0.00006 0.00068 0.00014
Cl6 0.00016 -0.00030 0.00012
Cl7 0.00331 0.00424 -0.00205
Cl8 0.00001 0.00004 0.00044
Cl9 -0.00016 -0.00110 0.00015
Cl10 0.00027 -0.00154 0.00175
Cl11 0.00009 -0.00040 0.00006
Cl12 0.00290 -0.00015 0.00059
Cl13 -0.00026 0.00015 0.00008
Cl14 -0.00005 0.00011 -0.00011
Cl15 -0.00006 -0.00053 0.00022
Cl16 -0.00057 0.00131 0.00030
Cl17 -0.00016 0.00044 -0.00029
Cl18 0.00492 0.00576 -0.00838
Cl19 -0.00030 -0.00013 0.00065
Cl20 -0.00007 -0.00017 -0.00021
Cl21 -0.00198 -0.00185 0.00090
Cl22 0.00037 0.00104 0.00485
Cl23 -0.04256 -0.03650 0.01271
Cl24 -0.00040 -0.00128 0.00042
Cl25 -0.00037 0.00048 -0.00016
Cl26 0.00018 -0.00007 -0.00051
Cl27 0.00003 -0.00029 -0.00048
Cl28 0.00023 0.00039 -0.00076
Cl29 0.00016 0.00092 -0.00016
Cl30 -0.00010 -0.00017 -0.00039
Cl31 0.00010 0.00001 -0.00032
Cl32 0.00001 0.00047 -0.00052
Cl33 -0.00002 -0.00068 -0.00008
Cl34 -0.00024 -0.00035 -0.00033
Cl35 0.00002 -0.00034 -0.00017
Cl36 -0.00044 -0.00039 0.00001
Rb1 0.00023 0.00077 0.00104
Rb2 -0.00040 -0.00120 0.00002
Rb3 0.00008 -0.00044 0.00056
Rb4 -0.00035 -0.00009 0.00045
Tl1 0.00143 -0.00090 -0.00005
Tl2 -0.00014 -0.00057 -0.00039
Tl3 0.00014 0.00026 0.00020
Tl4 0.00029 -0.00048 0.00035
V1 -0.00046 -0.00165 -0.00055
V2 -0.00141 0.00044 -0.00127
V3 -0.00001 -0.00078 0.00073
V4 0.02800 0.01830 -0.00695
V5 0.00054 -0.00005 -0.00001
V6 0.00373 0.00825 -0.00423
V7 0.00022 -0.00047 -0.00058
V8 -0.00051 0.00093 -0.00068
V9 0.00021 -0.00050 0.00099
V10 0.00026 0.00106 0.00053
V11 -0.00031 -0.00019 0.00056
V12 0.00026 0.00059 0.00041
K1 -0.00151 0.00035 -0.00084
K2 0.00035 0.00076 -0.00054
K3 0.00013 0.00022 -0.00028
K4 0.00001 0.00048 0.00030

Cl23 moved by -0.00479 -0.01422 0.00001; energy -139168.405110
Cl1 -0.00017 -0.00087 0.00060
Cl2 0.00050 -0.00009 0.00046
Cl3 -0.00348 -0.00358 -0.00257
Cl4 0.00011 -0.00025 0.00032
Cl5 -0.00003 -0.00100 0.00008
Cl6 -0.00052 -0.00120 -0.00048
Cl7 -0.00306 -0.00425 0.00281
Cl8 -0.00031 -0.00056 0.00006
Cl9 -0.00029 0.00078 -0.00011
Cl10 -0.00102 0.00176 -0.00096
Cl11 -0.00024 -0.00043 -0.00087
Cl12 -0.00329 -0.00001 0.00056
Cl13 0.00022 -0.00090 0.00001
Cl14 -0.00006 -0.00064 -0.00051
Cl15 0.00012 0.00166 0.00073
Cl16 0.00053 -0.00192 -0.00026
Cl17 -0.00041 -0.00021 -0.00007
Cl18 -0.00387 -0.00504 0.00903
Cl19 0.00060 -0.00072 -0.00033
Cl20 -0.00012 -0.00033 -0.00034
Cl21 0.00199 0.00284 0.00032
Cl22 -0.00043 -0.00043 -0.00422
Cl23 0.04183 0.03731 -0.01132
Cl24 0.00089 0.00182 -0.00001
Cl25 -0.00036 0.00043 0.00011
Cl26 0.00027 0.00016 0.00001
Cl27 -0.00003 -0.00042 -0.00064
Cl28 -0.00001 -0.00019 0.00024
Cl29 0.00016 0.00040 0.00021
Cl30 -0.00018 -0.00006 -0.00063
Cl31 0.00013 0.00015 -0.00039
Cl32 0.00043 0.00033 0.00098
Cl33 -0.00014 -0.00058 -0.00072
Cl34 -0.00038 -0.00016 -0.00074
Cl35 -0.00021 -0.00016 -0.00060
Cl36 -0.00025 -0.00061 -0.00057
Rb1 -0.00082 -0.00080 -0.00115
Rb2 0.00045 0.00145 -0.00011
Rb3 -0.00022 -0.00036 -0.00007
Rb4 0.00027 -0.00065 -0.00063
Tl1 -0.00129 0.00088 -0.00054
Tl2 -0.00008 0.00122 0.00068
Tl3 0.00026 0.00072 0.00074
Tl4 0.00026 0.00072 0.00005
V1 0.00023 0.00089 0.00000
V2 0.00164 -0.00016 0.00116
V3 -0.00055 0.00017 -0.00117
V4 -0.02698 -0.01922 0.00443
V5 0.00013 0.00113 0.00074
V6 -0.00420 -0.00956 0.00299
V7 -0.00047 0.00100 -0.00037
V8 0.00018 -0.00078 0.00057
V9 0.00010 -0.00061 -0.00035
V10 0.00044 0.00097 0.00126
V11 -0.00008 0.00039 0.00055
V12 0.00039 0.00040 0.00098
K1 0.00151 -0.00044 -0.00029
K2 -0.00051 -0.00020 -0.00043
K3 -0.00017 0.00011 0.00053
K4 0.00057 -0.00029 0.00024

Cl23 moved by 0.00333 0.00548 0.01356; energy -139168.404949
Cl1 0.00034 0.00015 -0.00018
Cl2 -0.00048 0.00019 -0.00016
Cl3 0.00396 0.00345 0.00096
Cl4 0.00025 0.00014 -0.00006
Cl5 -0.00005 0.00020 -0.00017
Cl6 0.00007 -0.00012 -0.00001
Cl7 0.00013 -0.00022 -0.00055
Cl8 0.00001 -0.00005 -0.00007
Cl9 -0.00365 0.00096 0.00201
Cl10 0.00319 -0.00024 0.00090
Cl11 -0.00012 -0.00012 0.00038
Cl12 0.00143 0.00007 -0.00158
Cl13 -0.00002 -0.00041 -0.00008
Cl14 -0.00007 0.00007 -0.00009
Cl15 0.00333 -0.00093 0.00366
Cl16 -0.00019 0.00026 -0.00010
Cl17 -0.00017 -0.00011 -0.00012
Cl18 -0.00249 -0.00320 -0.00043
Cl19 -0.00001 -0.00010 0.00014
Cl20 -0.00009 -0.00027 0.00007
Cl21 -0.00693 0.00060 0.00211
Cl22 0.00129 0.00384 0.00440
Cl23 -0.00417 -0.01076 -0.07372
Cl24 0.00010 -0.00004 0.00430
Cl25 -0.00027 0.00034 0.00029
Cl26 0.00017 -0.00034 0.00005
Cl27 -0.00007 0.00001 0.00013
Cl28 0.00003 -0.00004 0.00012
Cl29 0.00015 0.00049 0.00041
Cl30 0.00017 -0.00009 0.00036
Cl31 0.00041 -0.00038 0.00049
Cl32 0.00019 -0.00030 0.00034
Cl33 0.00012 -0.00016 0.00060
Cl34 -0.00027 -0.00005 0.00023
Cl35 0.00019 0.00011 0.00032
Cl36 -0.00037 -0.00001 0.00039
Rb1 0.00110 0.00147 0.00692
Rb2 0.00003 -0.00019 0.00059
Rb3 -0.00008 0.00029 -0.00030
Rb4 0.00022 0.00008 -0.00048
Tl1 0.00051 0.00026 0.00211
Tl2 -0.00011 -0.00049 -0.00098
Tl3 0.00006 0.00014 -0.00009
Tl4 0.00021 -0.00007 0.00006
V1 -0.00007 -0.00033 0.00009
V2 -0.00053 -0.00056 0.00006
V3 -0.00003 0.00024 -0.00030
V4 0.00719 0.00486 0.00796
V5 0.00040 0.00040 0.00024
V6 -0.00352 0.00105 0.04134
V7 0.00001 0.00003 0.00009
V8 -0.00165 -0.00044 -0.00214
V9 0.00008 -0.00016 -0.00031
V10 0.00000 0.00055 -0.00036
V11 -0.00028 0.00026 -0.00018
V12 0.00024 -0.00040 -0.00046
K1 -0.00078 -0.00010 0.00064
K2 0.00033 0.00002 0.00118
K3 0.00033 -0.00042 -0.00073
K4 0.00019 0.00060 -0.00027

Cl23 moved by -0.00333 -0.00548 -0.01356; energy -139168.404912
Cl1 0.00002 -0.00025 0.00044
Cl2 0.00031 0.00021 0.00069
Cl3 -0.00363 -0.00369 -0.00110
Cl4 0.00032 0.00019 -0.00007
Cl5 0.00008 -0.00052 0.00038
Cl6 -0.00043 -0.00138 -0.00036
Cl7 0.00025 0.00036 0.00121
Cl8 -0.00032 -0.00048 0.00058
Cl9 0.00312 -0.00128 -0.00194
Cl10 -0.00386 0.00046 -0.00011
Cl11 -0.00003 -0.00072 -0.00119
Cl12 -0.00186 -0.00022 0.00271
Cl13 -0.00002 -0.00033 0.00017
Cl14 -0.00004 -0.00061 -0.00052
Cl15 -0.00333 0.00209 -0.00277
Cl16 0.00013 -0.00084 0.00015
Cl17 -0.00039 0.00035 -0.00023
Cl18 0.00338 0.00375 0.00138
Cl19 0.00030 -0.00074 0.00019
Cl20 -0.00010 -0.00023 -0.00060
Cl21 0.00704 0.00037 -0.00091
Cl22 -0.00136 -0.00328 -0.00378
Cl23 0.00449 0.01174 0.07772
Cl24 0.00040 0.00059 -0.00398
Cl25 -0.00046 0.00057 -0.00033
Cl26 0.00027 0.00043 -0.00055
Cl27 0.00007 -0.00071 -0.00126
Cl28 0.00019 0.00024 -0.00063
Cl29 0.00017 0.00084 -0.00037
Cl30 -0.00045 -0.00014 -0.00138
Cl31 -0.00017 0.00052 -0.00119
Cl32 0.00025 0.00109 0.00012
Cl33 -0.00028 -0.00110 -0.00141
Cl34 -0.00036 -0.00046 -0.00129
Cl35 -0.00040 -0.00061 -0.00108
Cl36 -0.00033 -0.00098 -0.00096
Rb1 -0.00160 -0.00142 -0.00643
Rb2 0.00001 0.00044 -0.00068
Rb3 -0.00006 -0.00109 0.00079
Rb4 -0.00030 -0.00083 0.00029
Tl1 -0.00038 -0.00022 -0.00268
Tl2 -0.00011 0.00113 0.00127
Tl3 0.00034 0.00084 0.00103
Tl4 0.00034 0.00031 0.00035
V1 -0.00016 -0.00044 -0.00064
V2 0.00076 0.00084 -0.00015
V3 -0.00052 -0.00085 -0.00012
V4 -0.00782 -0.00626 -0.01018
V5 0.00027 0.00067 0.00046
V6 0.00353 -0.00212 -0.04615
V7 -0.00025 0.00050 -0.00105
V8 0.00134 0.00060 0.00204
V9 0.00024 -0.00095 0.00096
V10 0.00069 0.00149 0.00215
V11 -0.00011 -0.00005 0.00128
V12 0.00041 0.00138 0.00185
K1 0.00077 0.00002 -0.00178
K2 -0.00043 0.00043 -0.00213
K3 -0.00037 0.00076 0.00098
K4 0.00038 -0.00039 0.00081

Cl24 moved by 0.01500 -0.00002 -0.00004; energy -139168.404899
Cl1 0.00009 -0.00009 0.00008
Cl2 -0.00008 0.00020 0.00020
Cl3 0.00016 -0.00004 0.00013
Cl4 0.00021 0.00009 0.00006
Cl5 0.00004 -0.00012 0.00008
Cl6 -0.00024 -0.00074 -0.00029
Cl7 0.00009 0.00009 0.00021
Cl8 -0.00003 -0.00011 0.00011
Cl9 -0.00023 -0.00024 -0.00003
Cl10 -0.00026 0.00012 0.00063
Cl11 -0.00028 -0.00045 -0.00041
Cl12 0.00037 -0.00003 0.00044
Cl13 -0.00003 -0.00035 -0.00005
Cl14 -0.00016 -0.00011 -0.00023
Cl15 0.00515 -0.00164 -0.00720
Cl16 0.00001 -0.00026 0.00002
Cl17 0.00010 0.00040 -0.00004
Cl18 0.00001 0.00112 0.00249
Cl19 0.00031 -0.00044 0.00019
Cl20 0.00003 -0.00039 -0.00027
Cl21 0.00112 -0.00023 0.00503
Cl22 -0.00089 0.00329 -0.00392
Cl23 -0.00126 0.00047 0.00087
Cl24 -0.07741 -0.01839 0.02081
Cl25 -0.00009 0.00054 -0.00014
Cl26 0.00010 0.00014 -0.00021
Cl27 0.00501 -0.00236 -0.00503
Cl28 0.00019 0.00072 -0.00037
Cl29 -0.00030 0.00152 -0.00135
Cl30 0.00499 -0.00064 0.00229
Cl31 0.00011 0.00037 -0.00036
Cl32 0.00024 0.00050 0.00003
Cl33 0.00108 0.00210 0.00185
Cl34 0.00017 -0.00020 -0.00028
Cl35 0.00388 0.00164 -0.00030
Cl36 0.00019 -0.00057 -0.00007
Rb1 -0.00030 -0.00012 -0.00026
Rb2 -0.00007 -0.00012 -0.00011
Rb3 0.00179 -0.00121 0.00028
Rb4 0.00355 0.00124 0.00089
Tl1 0.00064 0.00014 0.00001
Tl2 0.00077 0.00051 -0.00030
Tl3 0.00007 -0.00036 0.00060
Tl4 -0.00013 -0.00003 0.00042
V1 -0.00012 -0.00044 -0.00020
V2 0.00005 0.00010 0.00000
V3 0.00015 -0.00057 0.00010
V4 -0.00033 -0.00112 -0.00197
V5 0.00035 0.00049 0.00033
V6 0.01120 0.00035 -0.00802
V7 -0.00026 0.00026 -0.00044
V8 0.04197 0.01318 -0.00814
V9 -0.00004 -0.00109 0.00057
V10 -0.00213 0.00054 -0.00077
V11 -0.00044 -0.00018 0.00057
V12 0.00025 0.00136 0.00120
K1 -0.00074 -0.00020 0.00003
K2 0.00018 0.00052 -0.00014
K3 0.00095 0.00071 0.00019
K4 0.00024 0.00013 0.00023

Cl24 moved by -0.01500 0.00002 0.00004; energy -139168.404877
Cl1 0.00026 -0.00001 0.00018
Cl2 -0.00008 0.00020 0.00033
Cl3 0.00009 -0.00028 -0.00027
Cl4 0.00038 0.00025 -0.00019
Cl5 0.00000 -0.00019 0.00014
Cl6 -0.00012 -0.00075 -0.00008
Cl7 0.00028 0.00003 0.00045
Cl8 -0.00027 -0.00041 0.00041
Cl9 -0.00025 -0.00007 0.00009
Cl10 -0.00045 0.00011 0.00017
Cl11 0.00012 -0.00039 -0.00040
Cl12 -0.00079 -0.00012 0.00071
Cl13 -0.00001 -0.00039 0.00014
Cl14 0.00005 -0.00042 -0.00038
Cl15 -0.00520 0.00281 0.00826
Cl16 -0.00006 -0.00032 0.00003
Cl17 -0.00065 -0.00015 -0.00031
Cl18 0.00090 -0.00053 -0.00165
Cl19 -0.00003 -0.00041 0.00014
Cl20 -0.00022 -0.00011 -0.00027
Cl21 -0.00103 0.00118 -0.00379
Cl22 0.00091 -0.00262 0.00462
Cl23 0.00210 0.00069 0.00032
Cl24 0.08085 0.02018 -0.02085
Cl25 -0.00064 0.00038 0.00009
Cl26 0.00034 -0.00005 -0.00030
Cl27 -0.00491 0.00160 0.00376
Cl28 0.00003 -0.00052 -0.00014
Cl29 0.00061 -0.00019 0.00140
Cl30 -0.00536 0.00041 -0.00336
Cl31 0.00012 -0.00022 -0.00035
Cl32 0.00020 0.00030 0.00042
Cl33 -0.00121 -0.00338 -0.00266
Cl34 -0.00079 -0.00032 -0.00078
Cl35 -0.00413 -0.00219 -0.00046
Cl36 -0.00087 -0.00043 -0.00050
Rb1 -0.00028 0.00012 0.00017
Rb2 0.00012 0.00036 0.00002
Rb3 -0.00196 0.00048 0.00021
Rb4 -0.00324 -0.00184 -0.00101
Tl1 -0.00050 -0.00006 -0.00058
Tl2 -0.00098 0.00013 0.00058
Tl3 0.00032 0.00135 0.00034
Tl4 0.00068 0.00026 -0.00001
V1 -0.00011 -0.00034 -0.00035
V2 0.00018 0.00018 -0.00010
V3 -0.00070 -0.00004 -0.00052
V4 -0.00026 -0.00026 -0.00026
V5 0.00032 0.00058 0.00037
V6 -0.01150 -0.00157 0.00632
V7 0.00002 0.00027 -0.00052
V8 -0.04570 -0.01448 0.00864
V9 0.00035 -0.00003 0.00009
V10 0.00281 0.00151 0.00258
V11 0.00006 0.00037 0.00054
V12 0.00040 -0.00037 0.00020
K1 0.00072 0.00013 -0.00117
K2 -0.00028 -0.00008 -0.00081
K3 -0.00097 -0.00039 0.00006
K4 0.00033 0.00007 0.00030

Cl24 moved by 0.00479 0.01422 -0.00001; energy -139168.405108
Cl1 0.00011 -0.00009 -0.00006
Cl2 -0.00021 0.00028 0.00012
Cl3 0.00021 -0.00013 0.00031
Cl4 0.00019 0.00004 -0.00018
Cl5 0.00003 -0.00002 0.00008
Cl6 -0.00018 -0.00081 -0.00008
Cl7 0.00007 0.00014 0.00004
Cl8 0.00012 0.00010 -0.00002
Cl9 -0.00022 -0.00014 0.00016
Cl10 -0.00024 0.00002 0.00055
Cl11 -0.00016 -0.00046 0.00004
Cl12 -0.00004 -0.00013 0.00083
Cl13 -0.00009 0.00018 0.00020
Cl14 -0.00013 0.00034 -0.00024
Cl15 -0.00180 -0.00171 0.00061
Cl16 0.00000 -0.00008 0.00005
Cl17 -0.00016 0.00065 -0.00002
Cl18 0.00102 0.00139 0.00530
Cl19 0.00006 0.00000 -0.00011
Cl20 -0.00019 0.00036 -0.00026
Cl21 0.00004 -0.00052 0.00049
Cl22 0.00375 0.00552 -0.00892
Cl23 -0.00020 -0.00098 0.00099
Cl24 -0.04258 -0.03843 0.01401
Cl25 -0.00020 0.00060 -0.00020
Cl26 0.00018 0.00033 -0.00044
Cl27 0.00031 -0.00153 -0.00080
Cl28 0.00059 0.00101 -0.00044
Cl29 0.00043 0.00247 -0.00348
Cl30 0.00026 -0.00194 0.00058
Cl31 0.00015 0.00064 -0.00042
Cl32 0.00033 0.00057 -0.00025
Cl33 0.00382 0.00250 0.00191
Cl34 -0.00005 -0.00012 -0.00026
Cl35 0.00304 -0.00042 -0.00037
Cl36 -0.00017 -0.00065 0.00007
Rb1 -0.00031 -0.00026 -0.00034
Rb2 -0.00015 -0.00036 -0.00022
Rb3 -0.00004 0.00094 0.00025
Rb4 0.00246 0.00139 0.00066
Tl1 0.00068 -0.00021 0.00068
Tl2 0.00037 0.00119 -0.00025
Tl3 0.00000 -0.00078 0.00067
Tl4 -0.00003 0.00037 0.00041
V1 -0.00008 -0.00050 0.00008
V2 0.00002 0.00016 -0.00051
V3 0.00026 -0.00070 0.00047
V4 -0.00069 0.00021 -0.00188
V5 0.00049 -0.00021 0.00027
V6 0.00426 0.00912 -0.00524
V7 -0.00021 -0.00018 -0.00041
V8 0.02621 0.01801 -0.00573
V9 -0.00025 -0.00142 0.00083
V10 -0.00120 0.00164 -0.00019
V11 -0.00057 -0.00066 0.00060
V12 0.00032 0.00082 0.00050
K1 -0.00044 0.00029 -0.00009
K2 0.00018 0.00020 -0.00071
K3 0.00031 0.00205 0.00004
K4 0.00031 -0.00008 0.00032

Cl24 moved by -0.00479 -0.01422 0.00001; energy -139168.405094
Cl1 0.00025 -0.00001 0.00031
Cl2 0.00004 0.00012 0.00041
Cl3 0.00004 -0.00018 -0.00045
Cl4 0.00039 0.00029 0.00006
Cl5 0.00000 -0.00030 0.00014
Cl6 -0.00017 -0.00068 -0.00029
Cl7 0.00030 -0.00001 0.00062
Cl8 -0.00043 -0.00062 0.00054
Cl9 -0.00026 -0.00017 -0.00009
Cl10 -0.00046 0.00021 0.00025
Cl11 0.00001 -0.00038 -0.00085
Cl12 -0.00037 -0.00002 0.00032
Cl13 0.00004 -0.00092 -0.00010
Cl14 0.00002 -0.00087 -0.00037
Cl15 0.00191 0.00281 0.00025
Cl16 -0.00005 -0.00049 0.00000
Cl17 -0.00040 -0.00042 -0.00034
Cl18 -0.00008 -0.00077 -0.00435
Cl19 0.00022 -0.00085 0.00043
Cl20 -0.00001 -0.00086 -0.00028
Cl21 0.00002 0.00149 0.00065
Cl22 -0.00390 -0.00501 0.00986
Cl23 0.00104 0.00214 0.00020
Cl24 0.04452 0.03947 -0.01374
Cl25 -0.00053 0.00031 0.00014
Cl26 0.00027 -0.00024 -0.00006
Cl27 -0.00033 0.00083 -0.00030
Cl28 -0.00036 -0.00079 -0.00007
Cl29 -0.00011 -0.00112 0.00344
Cl30 -0.00049 0.00171 -0.00159
Cl31 0.00007 -0.00049 -0.00029
Cl32 0.00011 0.00023 0.00070
Cl33 -0.00406 -0.00383 -0.00275
Cl34 -0.00057 -0.00039 -0.00081
Cl35 -0.00326 -0.00007 -0.00039
Cl36 -0.00052 -0.00035 -0.00063
Rb1 -0.00026 0.00026 0.00024
Rb2 0.00020 0.00061 0.00012
Rb3 -0.00017 -0.00162 0.00023
Rb4 -0.00237 -0.00209 -0.00082
Tl1 -0.00056 0.00029 -0.00125
Tl2 -0.00059 -0.00054 0.00055
Tl3 0.00040 0.00176 0.00027
Tl4 0.00058 -0.00013 -0.00001
V1 -0.00015 -0.00027 -0.00063
V2 0.00022 0.00011 0.00040
V3 -0.00081 0.00008 -0.00089
V4 0.00009 -0.00156 -0.00035
V5 0.00018 0.00127 0.00044
V6 -0.00461 -0.01029 0.00351
V7 -0.00002 0.00071 -0.00055
V8 -0.02811 -0.01827 0.00587
V9 0.00056 0.00030 -0.00017
V10 0.00189 0.00038 0.00199
V11 0.00018 0.00086 0.00051
V12 0.00033 0.00016 0.00089
K1 0.00043 -0.00037 -0.00105
K2 -0.00028 0.00025 -0.00025
K3 -0.00027 -0.00193 0.00019
K4 0.00027 0.00028 0.00022

Cl24 moved by 0.00333 0.00548 0.01356; energy -139168.404981
Cl1 0.00010 -0.00035 0.00070
Cl2 0.00002 -0.00003 0.00052
Cl3 0.00033 0.00067 0.00119
Cl4 0.00035 -0.00013 0.00030
Cl5 0.00001 -0.00004 0.00043
Cl6 -0.00015 -0.00047 0.00038
Cl7 0.00020 -0.00031 0.00073
Cl8 -0.00024 -0.00035 0.00025
Cl9 -0.00031 0.00016 0.00064
Cl10 0.00005 0.00004 0.00120
Cl11 -0.00010 -0.00014 0.00034
Cl12 0.00010 0.00022 0.00124
Cl13 -0.00011 0.00000 -0.00013
Cl14 -0.00011 -0.00015 -0.00060
Cl15 -0.00622 0.00043 0.00180
Cl16 0.00003 -0.00030 0.00005
Cl17 -0.00025 0.00050 -0.00046
Cl18 0.00220 0.00391 0.00518
Cl19 0.00017 -0.00039 -0.00017
Cl20 -0.00006 -0.00002 -0.00053
Cl21 0.00328 -0.00105 0.00372
Cl22 -0.00250 -0.00271 -0.00073
Cl23 0.00031 0.00007 0.00484
Cl24 -0.00557 -0.00970 -0.06949
Cl25 -0.00033 0.00029 -0.00024
Cl26 0.00027 -0.00008 -0.00022
Cl27 -0.00340 0.00043 0.00154
Cl28 0.00019 0.00038 -0.00076
Cl29 -0.00060 -0.00193 0.00237
Cl30 0.00353 -0.00051 0.00003
Cl31 0.00008 0.00030 -0.00046
Cl32 0.00012 0.00004 0.00071
Cl33 0.00402 0.00275 0.00050
Cl34 -0.00015 0.00020 -0.00045
Cl35 0.00156 -0.00014 -0.00254
Cl36 -0.00019 -0.00026 0.00037
Rb1 -0.00030 -0.00027 -0.00101
Rb2 -0.00025 -0.00055 -0.00027
Rb3 -0.00019 0.00067 0.00139
Rb4 0.00231 0.00096 0.00180
Tl1 0.00009 0.00117 -0.00089
Tl2 -0.00042 0.00014 -0.00271
Tl3 0.00007 -0.00025 0.00129
Tl4 0.00043 0.00050 -0.00050
V1 -0.00028 -0.00019 -0.00073
V2 -0.00018 -0.00033 -0.00126
V3 -0.00062 0.00024 -0.00099
V4 -0.00178 -0.00112 -0.00324
V5 0.00046 0.00024 0.00063
V6 -0.00352 0.00156 0.04493
V7 -0.00014 0.00019 -0.00056
V8 0.00687 0.00533 0.00781
V9 0.00033 -0.00004 0.00077
V10 -0.00034 0.00054 0.00099
V11 -0.00026 -0.00012 0.00114
V12 0.00016 -0.00022 -0.00035
K1 -0.00013 0.00051 -0.00063
K2 0.00036 -0.00047 -0.00111
K3 0.00043 0.00003 0.00129
K4 0.00024 0.00012 -0.00002

Cl24 moved by -0.00333 -0.00548 -0.01356; energy -139168.404986
Cl1 0.00026 0.00026 -0.00045
Cl2 -0.00019 0.00042 0.00001
Cl3 -0.00008 -0.00099 -0.00134
Cl4 0.00023 0.00047 -0.00042
Cl5 0.00003 -0.00027 -0.00021
Cl6 -0.00020 -0.00102 -0.00074
Cl7 0.00016 0.00043 -0.00007
Cl8 -0.00007 -0.00018 0.00026
Cl9 -0.00017 -0.00048 -0.00057
Cl10 -0.00076 0.00019 -0.00040
Cl11 -0.00004 -0.00069 -0.00115
Cl12 -0.00051 -0.00037 -0.00009
Cl13 0.00006 -0.00075 0.00022
Cl14 0.00000 -0.00039 -0.00001
Cl15 0.00623 0.00069 -0.00092
Cl16 -0.00008 -0.00028 -0.00001
Cl17 -0.00031 -0.00027 0.00010
Cl18 -0.00125 -0.00324 -0.00422
Cl19 0.00012 -0.00046 0.00050
Cl20 -0.00013 -0.00048 -0.00001
Cl21 -0.00316 0.00199 -0.00252
Cl22 0.00249 0.00339 0.00137
Cl23 0.00052 0.00107 -0.00357
Cl24 0.00634 0.01035 0.06652
Cl25 -0.00040 0.00063 0.00020
Cl26 0.00017 0.00017 -0.00028
Cl27 0.00346 -0.00114 -0.00266
Cl28 0.00002 -0.00018 0.00024
Cl29 0.00094 0.00330 -0.00235
Cl30 -0.00386 0.00028 -0.00103
Cl31 0.00014 -0.00015 -0.00024
Cl32 0.00032 0.00075 -0.00026
Cl33 -0.00428 -0.00411 -0.00131
Cl34 -0.00047 -0.00071 -0.00061
Cl35 -0.00175 -0.00036 0.00179
Cl36 -0.00051 -0.00074 -0.00093
Rb1 -0.00028 0.00027 0.00091
Rb2 0.00030 0.00080 0.00018
Rb3 0.00005 -0.00147 -0.00090
Rb4 -0.00229 -0.00169 -0.00200
Tl1 0.00004 -0.00108 0.00033
Tl2 0.00021 0.00049 0.00302
Tl3 0.00033 0.00123 -0.00036
Tl4 0.00012 -0.00027 0.00090
V1 0.00005 -0.00059 0.00018
V2 0.00041 0.00060 0.00116
V3 0.00007 -0.00086 0.00057
V4 0.00116 -0.00026 0.00101
V5 0.00021 0.00083 0.00008
V6 0.00266 -0.00299 -0.04310
V7 -0.00010 0.00034 -0.00039
V8 -0.00713 -0.00514 -0.00792
V9 -0.00001 -0.00108 -0.00012
V10 0.00103 0.00150 0.00079
V11 -0.00012 0.00033 -0.00004
V12 0.00049 0.00121 0.00174
K1 0.00011 -0.00058 -0.00050
K2 -0.00046 0.00092 0.00016
K3 -0.00046 0.00027 -0.00105
K4 0.00033 0.00008 0.00055

Cl25 moved by 0.01500 -0.00002 -0.00004; energy -139168.404937
Cl1 0.00069 0.00012 0.00021
Cl2 -0.00029 0.00026 0.00028
Cl3 0.00008 -0.00014 -0.00001
Cl4 0.00539 -0.00158 -0.00489
Cl5 -0.00005 -0.00023 0.00007
Cl6 -0.00021 -0.00082 -0.00018
Cl7 0.00062 0.00011 0.00053
Cl8 -0.00016 -0.00024 0.00010
Cl9 -0.00014 -0.00012 0.00002
Cl10 -0.00054 0.00011 0.00034
Cl11 -0.00020 -0.00039 -0.00040
Cl12 -0.00030 -0.00014 0.00068
Cl13 0.00048 -0.00047 0.00000
Cl14 -0.00173 0.00001 -0.00015
Cl15 0.00016 0.00050 0.00062
Cl16 -0.00001 -0.00018 0.00022
Cl17 -0.00069 0.00102 0.00200
Cl18 0.00050 0.00045 0.00031
Cl19 0.00024 -0.00026 0.00038
Cl20 0.00088 0.00336 0.00252
Cl21 0.00003 0.00051 0.00060
Cl22 0.00013 0.00023 0.00058
Cl23 0.00045 0.00056 0.00071
Cl24 0.00052 0.00035 0.00013
Cl25 -0.07168 0.02832 0.00275
Cl26 0.00423 -0.00127 0.00114
Cl27 -0.00023 -0.00027 -0.00059
Cl28 0.00548 -0.00376 -0.00711
Cl29 0.00495 0.00321 0.00186
Cl30 0.00165 -0.00410 0.00042
Cl31 -0.00060 -0.00440 -0.00115
Cl32 0.00122 0.00020 0.00382
Cl33 0.00008 -0.00116 -0.00048
Cl34 -0.00024 -0.00038 -0.00061
Cl35 -0.00017 -0.00047 -0.00028
Cl36 -0.00032 -0.00052 -0.00042
Rb1 -0.00039 0.00055 -0.00035
Rb2 0.00025 0.00014 0.00006
Rb3 -0.00288 -0.00039 -0.00032
Rb4 0.00139 0.00029 -0.00107
Tl1 0.00007 -0.00005 -0.00091
Tl2 -0.00087 0.00010 0.00011
Tl3 -0.00025 0.00129 0.00081
Tl4 0.00168 0.00100 0.00148
V1 -0.00011 -0.00065 0.00064
V2 0.00017 0.00013 -0.00008
V3 -0.00255 -0.00107 -0.00173
V4 -0.00014 -0.00071 -0.00110
V5 0.00024 0.00023 -0.00058
V6 -0.00042 -0.00067 -0.00083
V7 -0.00020 0.00030 -0.00048
V8 -0.00058 0.00051 -0.00073
V9 0.04258 -0.01566 0.00360
V10 0.00090 0.00169 0.00107
V11 0.01015 -0.00553 -0.00416
V12 0.00036 0.00047 0.00067
K1 -0.00001 -0.00001 -0.00063
K2 -0.00014 0.00026 -0.00056
K3 0.00013 -0.00006 0.00017
K4 0.00042 -0.00056 0.00090

Cl25 moved by -0.01500 0.00002 0.00004; energy -139168.404932
Cl1 -0.00032 -0.00023 0.00004
Cl2 0.00012 0.00013 0.00025
Cl3 0.00017 -0.00017 -0.00013
Cl4 -0.00471 0.00186 0.00462
Cl5 0.00008 -0.00009 0.00014
Cl6 -0.00014 -0.00067 -0.00018
Cl7 -0.00025 0.00001 0.00013
Cl8 -0.00015 -0.00029 0.00041
Cl9 -0.00034 -0.00019 0.00005
Cl10 -0.00016 0.00012 0.00046
Cl11 0.00004 -0.00045 -0.00041
Cl12 -0.00011 0.00000 0.00047
Cl13 -0.00053 -0.00027 0.00009
Cl14 0.00162 -0.00056 -0.00048
Cl15 -0.00013 0.00063 0.00030
Cl16 -0.00005 -0.00041 -0.00018
Cl17 0.00010 -0.00078 -0.00237
Cl18 0.00043 0.00016 0.00054
Cl19 0.00005 -0.00059 -0.00005
Cl20 -0.00107 -0.00380 -0.00301
Cl21 0.00007 0.00045 0.00057
Cl22 -0.00018 0.00039 0.00016
Cl23 0.00039 0.00060 0.00050
Cl24 -0.00003 0.00018 0.00026
Cl25 0.07418 -0.02871 -0.00206
Cl26 -0.00383 0.00140 -0.00167
Cl27 0.00023 -0.00044 -0.00053
Cl28 -0.00534 0.00403 0.00672
Cl29 -0.00471 -0.00191 -0.00184
Cl30 -0.00192 0.00380 -0.00143
Cl31 0.00089 0.00450 0.00044
Cl32 -0.00075 0.00059 -0.00337
Cl33 -0.00023 -0.00012 -0.00033
Cl34 -0.00038 -0.00013 -0.00046
Cl35 -0.00003 -0.00003 -0.00049
Cl36 -0.00037 -0.00048 -0.00015
Rb1 -0.00019 -0.00056 0.00025
Rb2 -0.00020 0.00011 -0.00015
Rb3 0.00273 -0.00041 0.00081
Rb4 -0.00146 -0.00106 0.00092
Tl1 0.00005 0.00015 0.00033
Tl2 0.00065 0.00055 0.00018
Tl3 0.00064 -0.00031 0.00013
Tl4 -0.00110 -0.00076 -0.00107
V1 -0.00011 -0.00013 -0.00118
V2 0.00007 0.00014 -0.00003
V3 0.00198 0.00046 0.00132
V4 -0.00046 -0.00066 -0.00113
V5 0.00044 0.00084 0.00128
V6 0.00000 -0.00058 -0.00066
V7 -0.00003 0.00023 -0.00047
V8 0.00026 -0.00034 0.00062
V9 -0.04564 0.01603 -0.00350
V10 -0.00020 0.00035 0.00073
V11 -0.01041 0.00557 0.00510
V12 0.00029 0.00051 0.00072
K1 -0.00001 -0.00006 -0.00051
K2 0.00005 0.00018 -0.00039
K3 -0.00016 0.00040 0.00008
K4 0.00019 0.00079 -0.00039

Cl25 moved by 0.00479 0.01422 -0.00001; energy -139168.405127
Cl1 0.00029 -0.00016 0.00042
Cl2 -0.00024 -0.00017 0.00084
Cl3 0.00014 0.00009 0.00006
Cl4 -0.00023 -0.00082 0.00006
Cl5 -0.00053 -0.00014 0.00097
Cl6 0.00061 0.00083 0.00010
Cl7 0.00025 -0.00023 0.00039
Cl8 -0.00026 -0.00024 0.00079
Cl9 -0.00024 0.00022 -0.00004
Cl10 -0.00043 0.00036 0.00009
Cl11 0.00014 0.00021 -0.00071
Cl12 -0.00023 -0.00008 0.00068
Cl13 0.00032 -0.00044 0.00052
Cl14 -0.00047 0.00100 0.00265
Cl15 0.00004 0.00042 0.00032
Cl16 0.00008 -0.00028 0.00091
Cl17 0.00025 -0.00157 0.00118
Cl18 0.00053 0.00015 0.00037
Cl19 0.00036 -0.00009 0.00074
Cl20 0.00287 0.00344 0.00288
Cl21 0.00015 0.00065 0.00035
Cl22 -0.00006 0.00062 0.00028
Cl23 0.00042 0.00060 0.00051
Cl24 0.00041 0.00041 -0.00007
Cl25 0.00329 -0.05151 -0.02266
Cl26 0.00030 -0.00183 -0.00054
Cl27 -0.00001 0.00053 -0.00043
Cl28 -0.00045 -0.00262 -0.00132
Cl29 0.00440 0.00027 0.00114
Cl30 -0.00257 0.00287 -0.00168
Cl31 -0.00706 0.00946 -0.00041
Cl32 -0.00015 -0.00051 0.00007
Cl33 -0.00035 0.00027 -0.00040
Cl34 -0.00032 0.00049 -0.00087
Cl35 -0.00018 0.00019 -0.00056
Cl36 -0.00050 0.00019 -0.00045
Rb1 0.00007 -0.00036 0.00059
Rb2 0.00024 0.00029 -0.00064
Rb3 -0.00045 0.00070 0.00053
Rb4 0.00052 0.00110 -0.00052
Tl1 -0.00002 -0.00001 -0.00072
Tl2 -0.00023 -0.00036 -0.00004
Tl3 0.00078 -0.00012 -0.00001
Tl4 0.00099 0.00031 0.00036
V1 -0.00002 -0.00005 -0.00076
V2 -0.00007 -0.00065 0.00005
V3 -0.00035 0.00094 -0.00057
V4 -0.00024 -0.00080 -0.00099
V5 -0.00047 0.00057 -0.00178
V6 -0.00036 -0.00070 -0.00047
V7 -0.00027 0.00032 -0.00143
V8 -0.00003 -0.00052 0.00061
V9 -0.00026 0.01057 0.00078
V10 0.00066 -0.00022 0.00113
V11 -0.00150 0.02635 0.01732
V12 0.00019 -0.00064 0.00079
K1 0.00003 -0.00007 -0.00053
K2 -0.00010 0.00018 -0.00081
K3 -0.00016 -0.00090 0.00023
K4 0.00049 0.00151 0.00069

Cl25 moved by -0.00479 -0.01422 0.00001; energy -139168.405123
Cl1 0.00006 0.00007 -0.00016
Cl2 0.00009 0.00058 -0.00032
Cl3 0.00011 -0.00040 -0.00020
Cl4 0.00079 0.00118 -0.00016
Cl5 0.00058 -0.00018 -0.00076
Cl6 -0.00098 -0.00235 -0.00047
Cl7 0.00012 0.00035 0.00028
Cl8 -0.00005 -0.00029 -0.00028
Cl9 -0.00024 -0.00054 0.00010
Cl10 -0.00027 -0.00013 0.00071
Cl11 -0.00030 -0.00105 -0.00010
Cl12 -0.00019 -0.00006 0.00047
Cl13 -0.00036 -0.00030 -0.00044
Cl14 0.00034 -0.00154 -0.00324
Cl15 0.00000 0.00071 0.00060
Cl16 -0.00013 -0.00030 -0.00087
Cl17 -0.00082 0.00179 -0.00158
Cl18 0.00040 0.00046 0.00048
Cl19 -0.00007 -0.00076 -0.00042
Cl20 -0.00301 -0.00387 -0.00336
Cl21 -0.00006 0.00031 0.00082
Cl22 0.00001 0.00001 0.00046
Cl23 0.00042 0.00056 0.00070
Cl24 0.00008 0.00012 0.00046
Cl25 -0.00395 0.05136 0.02141
Cl26 0.00017 0.00192 0.00005
Cl27 0.00001 -0.00125 -0.00070
Cl28 0.00075 0.00279 0.00073
Cl29 -0.00417 0.00107 -0.00112
Cl30 0.00234 -0.00315 0.00068
Cl31 0.00713 -0.00911 -0.00027
Cl32 0.00061 0.00131 0.00043
Cl33 0.00020 -0.00154 -0.00040
Cl34 -0.00030 -0.00101 -0.00019
Cl35 -0.00002 -0.00070 -0.00021
Cl36 -0.00018 -0.00119 -0.00011
Rb1 -0.00065 0.00036 -0.00069
Rb2 -0.00020 -0.00004 0.00056
Rb3 0.00031 -0.00152 -0.00003
Rb4 -0.00063 -0.00195 0.00045
Tl1 0.00014 0.00010 0.00013
Tl2 0.00002 0.00100 0.00034
Tl3 -0.00039 0.00111 0.00095
Tl4 -0.00045 -0.00012 -0.00003
V1 -0.00022 -0.00072 0.00020
V2 0.00031 0.00093 -0.00015
V3 -0.00022 -0.00157 0.00014
V4 -0.00036 -0.00057 -0.00124
V5 0.00114 0.00052 0.00249
V6 -0.00005 -0.00055 -0.00102
V7 0.00004 0.00021 0.00049
V8 -0.00030 0.00068 -0.00072
V9 0.00076 -0.01185 -0.00013
V10 0.00003 0.00226 0.00067
V11 0.00089 -0.02510 -0.01500
V12 0.00045 0.00163 0.00060
K1 -0.00004 0.00000 -0.00061
K2 0.00001 0.00027 -0.00014
K3 0.00013 0.00124 0.00002
K4 0.00018 -0.00118 -0.00027

Cl25 moved by 0.00333 0.00548 0.01356; energy -139168.404985
Cl1 0.00025 0.00013 0.00077
Cl2 -0.00022 0.00000 0.00126
Cl3 0.00018 0.00005 0.00028
Cl4 -0.00336 0.00089 0.00197
Cl5 -0.00063 0.00006 0.00144
Cl6 0.00095 0.00144 0.00023
Cl7 0.00035 -0.00021 0.00077
Cl8 -0.00027 -0.00017 0.00117
Cl9 -0.00028 -0.00004 0.00008
Cl10 -0.00029 -0.00008 0.00065
Cl11 0.00006 -0.00005 -0.00077
Cl12 -0.00031 -0.00023 0.00124
Cl13 0.00036 -0.00004 0.00089
Cl14 -0.00040 0.00303 0.00247
Cl15 0.00020 0.00024 0.00049
Cl16 0.00018 0.00007 0.00146
Cl17 0.00149 0.00097 0.00603
Cl18 0.00044 0.00001 0.00080
Cl19 0.00047 0.00010 0.00094
Cl20 0.00324 0.00323 0.00101
Cl21 0.00002 0.00036 0.00088
Cl22 0.00007 0.00044 0.00062
Cl23 0.00039 0.00047 0.00094
Cl24 0.00023 0.00020 -0.00006
Cl25 -0.00394 -0.03938 -0.05693
Cl26 0.00174 -0.00142 -0.00174
Cl27 -0.00007 0.00022 -0.00109
Cl28 -0.00701 0.00143 0.00112
Cl29 0.00340 0.00122 0.00005
Cl30 -0.00039 -0.00044 -0.00149
Cl31 -0.00295 0.00231 -0.00349
Cl32 0.00388 -0.00121 0.00312
Cl33 -0.00017 -0.00026 -0.00075
Cl34 -0.00039 0.00032 -0.00116
Cl35 -0.00009 -0.00010 -0.00062
Cl36 -0.00062 0.00036 -0.00080
Rb1 -0.00015 0.00019 0.00033
Rb2 0.00045 0.00004 -0.00134
Rb3 -0.00108 0.00053 0.00106
Rb4 0.00008 0.00021 0.00158
Tl1 -0.00003 0.00003 -0.00186
Tl2 -0.00036 -0.00057 0.00043
Tl3 0.00078 -0.00053 0.00056
Tl4 0.00114 -0.00029 0.00169
V1 -0.00006 -0.00024 -0.00151
V2 -0.00015 -0.00051 -0.00039
V3 -0.00080 0.00028 -0.00027
V4 -0.00032 -0.00053 -0.00182
V5 -0.00125 -0.00075 -0.00185
V6 -0.00037 -0.00043 -0.00092
V7 -0.00045 -0.00006 -0.00217
V8 -0.00016 0.00001 0.00034
V9 0.00842 0.00120 0.01046
V10 0.00080 0.00052 0.00168
V11 -0.00337 0.02714 0.03101
V12 0.00031 -0.00044 0.00131
K1 0.00001 0.00013 -0.00101
K2 -0.00018 0.00016 -0.00131
K3 -0.00013 -0.00076 0.00050
K4 0.00037 0.00075 0.00175

Cl25 moved by -0.00333 -0.00548 -0.01356; energy -139168.404996
Cl1 0.00011 -0.00023 -0.00050
Cl2 0.00006 0.00040 -0.00074
Cl3 0.00007 -0.00036 -0.00041
Cl4 0.00400 -0.00055 -0.00209
Cl5 0.00068 -0.00038 -0.00124
Cl6 -0.00134 -0.00299 -0.00059
Cl7 0.00002 0.00034 -0.00010
Cl8 -0.00004 -0.00036 -0.00067
Cl9 -0.00019 -0.00028 -0.00001
Cl10 -0.00041 0.00031 0.00016
Cl11 -0.00021 -0.00079 -0.00003
Cl12 -0.00011 0.00008 -0.00009
Cl13 -0.00040 -0.00070 -0.00081
Cl14 0.00027 -0.00351 -0.00305
Cl15 -0.00017 0.00088 0.00042
Cl16 -0.00023 -0.00065 -0.00142
Cl17 -0.00203 -0.00070 -0.00626
Cl18 0.00049 0.00060 0.00005
Cl19 -0.00018 -0.00095 -0.00062
Cl20 -0.00341 -0.00369 -0.00156
Cl21 0.00007 0.00060 0.00028
Cl22 -0.00012 0.00019 0.00011
Cl23 0.00045 0.00069 0.00027
Cl24 0.00026 0.00033 0.00044
Cl25 0.00366 0.03815 0.05488
Cl26 -0.00128 0.00151 0.00126
Cl27 0.00007 -0.00093 -0.00003
Cl28 0.00721 -0.00125 -0.00167
Cl29 -0.00312 0.00013 0.00001
Cl30 0.00009 0.00024 0.00045
Cl31 0.00323 -0.00228 0.00275
Cl32 -0.00354 0.00206 -0.00270
Cl33 0.00001 -0.00102 -0.00006
Cl34 -0.00023 -0.00084 0.00010
Cl35 -0.00010 -0.00040 -0.00015
Cl36 -0.00006 -0.00137 0.00025
Rb1 -0.00043 -0.00018 -0.00044
Rb2 -0.00040 0.00021 0.00126
Rb3 0.00095 -0.00135 -0.00055
Rb4 -0.00018 -0.00101 -0.00172
Tl1 0.00015 0.00006 0.00129
Tl2 0.00014 0.00120 -0.00015
Tl3 -0.00038 0.00153 0.00039
Tl4 -0.00064 0.00037 -0.00152
V1 -0.00018 -0.00054 0.00095
V2 0.00039 0.00080 0.00028
V3 0.00025 -0.00090 -0.00019
V4 -0.00028 -0.00084 -0.00042
V5 0.00191 0.00182 0.00258
V6 -0.00004 -0.00082 -0.00057
V7 0.00021 0.00059 0.00124
V8 -0.00016 0.00015 -0.00043
V9 -0.00810 -0.00235 -0.00980
V10 -0.00012 0.00152 0.00010
V11 0.00260 -0.02459 -0.02773
V12 0.00034 0.00144 0.00006
K1 -0.00003 -0.00021 -0.00013
K2 0.00009 0.00029 0.00036
K3 0.00009 0.00110 -0.00025
K4 0.00022 -0.00054 -0.00124

Cl26 moved by 0.01500 -0.00002 -0.00004; energy -139168.404917
Cl1 -0.00147 0.00028 0.00033
Cl2 0.00046 0.00010 0.00017
Cl3 0.00026 -0.00015 -0.00015
Cl4 0.00164 0.00406 0.00265
Cl5 0.00017 0.00000 0.00021
Cl6 -0.00017 -0.00095 -0.00021
Cl7 -0.00021 0.00104 0.00272
Cl8 -0.00012 -0.00019 0.00052
Cl9 -0.00008 -0.00078 0.00034
Cl10 0.00005 0.00003 0.00065
Cl11 0.00023 -0.00055 -0.00049
Cl12 -0.00012 -0.00010 0.00067
Cl13 -0.00024 -0.00036 0.00002
Cl14 0.00047 -0.00010 -0.00019
Cl15 0.00001 0.00068 0.00041
Cl16 -0.00001 -0.00029 -0.00006
Cl17 0.00022 0.00023 0.00005
Cl18 0.00041 0.00017 0.00059
Cl19 0.00010 -0.00051 0.00005
Cl20 0.00459 -0.00153 -0.00480
Cl21 0.00009 0.00046 0.00063
Cl22 -0.00013 0.00038 0.00032
Cl23 0.00031 0.00057 0.00058
Cl24 0.00012 0.00026 0.00028
Cl25 0.00369 -0.00085 0.00119
Cl26 -0.07603 0.02657 0.00267
Cl27 0.00015 -0.00072 -0.00060
Cl28 0.00119 -0.00016 0.00320
Cl29 -0.00070 -0.00421 -0.00110
Cl30 -0.00006 -0.00011 -0.00054
Cl31 0.00525 0.00230 0.00128
Cl32 0.00591 -0.00395 -0.00774
Cl33 -0.00021 -0.00046 -0.00036
Cl34 -0.00086 -0.00178 -0.00098
Cl35 -0.00015 -0.00025 -0.00044
Cl36 -0.00047 -0.00064 -0.00023
Rb1 0.00181 0.00083 -0.00063
Rb2 -0.00001 0.00004 -0.00030
Rb3 0.00101 -0.00024 0.00000
Rb4 -0.00020 0.00007 -0.00036
Tl1 0.00043 0.00003 0.00043
Tl2 0.00037 0.00035 0.00040
Tl3 0.00105 -0.00002 0.00027
Tl4 -0.00074 0.00097 0.00065
V1 -0.00023 -0.00078 -0.00121
V2 -0.00030 0.00034 -0.00018
V3 0.01095 -0.00573 -0.00430
V4 -0.00042 -0.00060 -0.00121
V5 0.00025 0.00026 0.00135
V6 -0.00012 -0.00060 -0.00079
V7 -0.00018 0.00031 -0.00047
V8 -0.00004 -0.00004 -0.00013
V9 0.04206 -0.01606 0.00396
V10 0.00066 0.00140 0.00092
V11 -0.00271 -0.00069 -0.00097
V12 0.00018 0.00119 0.00073
K1 -0.00016 0.00003 -0.00080
K2 0.00000 0.00026 -0.00057
K3 -0.00030 0.00034 0.00015
K4 0.00235 -0.00015 0.00145

Cl26 moved by -0.01500 0.00002 0.00004; energy -139168.404924
Cl1 0.00184 -0.00037 -0.00005
Cl2 -0.00062 0.00030 0.00036
Cl3 -0.00001 -0.00016 0.00002
Cl4 -0.00106 -0.00379 -0.00282
Cl5 -0.00014 -0.00032 0.00001
Cl6 -0.00019 -0.00054 -0.00016
Cl7 0.00060 -0.00092 -0.00204
Cl8 -0.00019 -0.00034 -0.00001
Cl9 -0.00040 0.00047 -0.00027
Cl10 -0.00076 0.00020 0.00015
Cl11 -0.00038 -0.00028 -0.00032
Cl12 -0.00030 -0.00004 0.00049
Cl13 0.00019 -0.00038 0.00007
Cl14 -0.00059 -0.00044 -0.00041
Cl15 0.00003 0.00045 0.00051
Cl16 -0.00004 -0.00029 0.00012
Cl17 -0.00079 0.00001 -0.00040
Cl18 0.00052 0.00044 0.00027
Cl19 0.00019 -0.00034 0.00029
Cl20 -0.00488 0.00109 0.00439
Cl21 0.00000 0.00050 0.00054
Cl22 0.00009 0.00025 0.00042
Cl23 0.00053 0.00059 0.00063
Cl24 0.00036 0.00027 0.00010
Cl25 -0.00437 0.00173 -0.00122
Cl26 0.07367 -0.02533 -0.00372
Cl27 -0.00015 0.00002 -0.00053
Cl28 -0.00100 0.00036 -0.00371
Cl29 0.00096 0.00559 0.00114
Cl30 -0.00022 -0.00012 -0.00049
Cl31 -0.00494 -0.00212 -0.00196
Cl32 -0.00538 0.00467 0.00806
Cl33 0.00005 -0.00080 -0.00044
Cl34 0.00025 0.00126 -0.00009
Cl35 -0.00005 -0.00025 -0.00033
Cl36 -0.00022 -0.00036 -0.00033
Rb1 -0.00236 -0.00077 0.00048
Rb2 0.00006 0.00020 0.00020
Rb3 -0.00117 -0.00057 0.00052
Rb4 0.00013 -0.00082 0.00018
Tl1 -0.00030 0.00006 -0.00101
Tl2 -0.00060 0.00028 -0.00010
Tl3 -0.00066 0.00100 0.00067
Tl4 0.00131 -0.00073 -0.00024
V1 -0.00002 0.00000 0.00066
V2 0.00054 -0.00007 0.00007
V3 -0.01162 0.00529 0.00402
V4 -0.00018 -0.00078 -0.00102
V5 0.00042 0.00081 -0.00066
V6 -0.00029 -0.00065 -0.00070
V7 -0.00006 0.00022 -0.00049
V8 -0.00029 0.00021 0.00003
V9 -0.03855 0.01352 -0.00276
V10 0.00003 0.00064 0.00087
V11 0.00234 0.00089 0.00206
V12 0.00047 -0.00022 0.00066
K1 0.00014 -0.00010 -0.00033
K2 -0.00009 0.00018 -0.00039
K3 0.00027 -0.00001 0.00010
K4 -0.00215 0.00042 -0.00105

Cl26 moved by 0.00479 0.01422 -0.00001; energy -139168.405091
Cl1 -0.00010 0.00113 0.00292
Cl2 0.00023 0.00010 0.00055
Cl3 0.00027 0.00028 -0.00022
Cl4 0.00333 0.00379 0.00276
Cl5 0.00022 0.00017 0.00048
Cl6 -0.00024 -0.00015 -0.00027
Cl7 0.00073 -0.00154 0.00150
Cl8 -0.00008 -0.00029 0.00113
Cl9 -0.00071 0.00018 -0.00035
Cl10 -0.00026 -0.00001 0.00020
Cl11 -0.00018 -0.00003 -0.00060
Cl12 -0.00022 -0.00003 0.00044
Cl13 -0.00004 -0.00052 0.00024
Cl14 0.00014 -0.00033 0.00005
Cl15 0.00007 0.00075 0.00030
Cl16 -0.00008 -0.00026 0.00032
Cl17 -0.00014 -0.00015 -0.00005
Cl18 0.00043 0.00033 0.00036
Cl19 0.00010 -0.00044 0.00051
Cl20 -0.00053 -0.00103 0.00011
Cl21 0.00001 0.00041 0.00056
Cl22 0.00002 0.00035 0.00047
Cl23 0.00040 0.00045 0.00024
Cl24 0.00030 0.00052 -0.00003
Cl25 -0.00036 -0.00140 -0.00028
Cl26 0.00069 -0.05519 -0.02169
Cl27 -0.00042 0.00056 -0.00064
Cl28 -0.00021 -0.00071 -0.00022
Cl29 -0.00545 0.00905 0.00039
Cl30 0.00015 0.00045 -0.00062
Cl31 0.00466 -0.00047 0.00093
Cl32 -0.00005 -0.00242 -0.00102
Cl33 0.00008 -0.00018 -0.00037
Cl34 -0.00121 0.00568 0.00063
Cl35 -0.00002 0.00011 -0.00022
Cl36 -0.00014 0.00015 -0.00042
Rb1 0.00072 0.00146 -0.00033
Rb2 0.00002 -0.00011 -0.00037
Rb3 0.00084 0.00254 -0.00161
Rb4 0.00006 -0.00039 0.00011
Tl1 0.00031 0.00039 -0.00071
Tl2 -0.00048 -0.00140 0.00018
Tl3 -0.00015 -0.00008 -0.00148
Tl4 0.00026 -0.00034 0.00000
V1 -0.00079 -0.00022 -0.00203
V2 0.00032 -0.00019 0.00019
V3 -0.00127 0.02832 0.01841
V4 -0.00032 -0.00074 -0.00087
V5 0.00018 0.00067 -0.00021
V6 -0.00017 -0.00066 -0.00041
V7 -0.00024 0.00029 -0.00097
V8 -0.00036 -0.00041 -0.00010
V9 -0.00164 0.01032 0.00029
V10 -0.00023 -0.00029 0.00082
V11 -0.00031 0.00122 -0.00005
V12 0.00072 -0.00059 0.00135
K1 -0.00011 0.00014 -0.00073
K2 -0.00008 0.00002 -0.00037
K3 0.00012 -0.00016 -0.00013
K4 0.00121 0.00092 0.00096

Cl26 moved by -0.00479 -0.01422 0.00001; energy -139168.405084
Cl1 0.00047 -0.00123 -0.00269
Cl2 -0.00040 0.00030 -0.00002
Cl3 -0.00002 -0.00059 0.00007
Cl4 -0.00280 -0.00353 -0.00295
Cl5 -0.00019 -0.00048 -0.00026
Cl6 -0.00011 -0.00134 -0.00009
Cl7 -0.00035 0.00168 -0.00079
Cl8 -0.00022 -0.00024 -0.00061
Cl9 0.00022 -0.00049 0.00041
Cl10 -0.00045 0.00024 0.00060
Cl11 0.00003 -0.00080 -0.00021
Cl12 -0.00020 -0.00011 0.00071
Cl13 0.00000 -0.00022 -0.00015
Cl14 -0.00025 -0.00021 -0.00066
Cl15 -0.00004 0.00038 0.00062
Cl16 0.00004 -0.00032 -0.00027
Cl17 -0.00042 0.00038 -0.00031
Cl18 0.00050 0.00027 0.00049
Cl19 0.00019 -0.00041 -0.00018
Cl20 0.00037 0.00051 -0.00067
Cl21 0.00009 0.00054 0.00061
Cl22 -0.00007 0.00027 0.00027
Cl23 0.00045 0.00070 0.00097
Cl24 0.00019 0.00001 0.00042
Cl25 -0.00039 0.00232 0.00023
Cl26 -0.00045 0.05621 0.02248
Cl27 0.00042 -0.00126 -0.00048
Cl28 0.00041 0.00091 -0.00033
Cl29 0.00591 -0.00791 -0.00037
Cl30 -0.00043 -0.00067 -0.00041
Cl31 -0.00434 0.00060 -0.00161
Cl32 0.00041 0.00324 0.00155
Cl33 -0.00023 -0.00108 -0.00043
Cl34 0.00054 -0.00600 -0.00165
Cl35 -0.00018 -0.00061 -0.00055
Cl36 -0.00055 -0.00114 -0.00014
Rb1 -0.00118 -0.00131 0.00012
Rb2 0.00002 0.00036 0.00028
Rb3 -0.00104 -0.00347 0.00228
Rb4 -0.00014 -0.00036 -0.00028
Tl1 -0.00019 -0.00030 0.00013
Tl2 0.00026 0.00203 0.00011
Tl3 0.00054 0.00107 0.00240
Tl4 0.00029 0.00056 0.00041
V1 0.00057 -0.00056 0.00147
V2 -0.00009 0.00047 -0.00030
V3 0.00098 -0.03003 -0.02014
V4 -0.00028 -0.00063 -0.00136
V5 0.00049 0.00040 0.00092
V6 -0.00024 -0.00058 -0.00107
V7 0.00000 0.00024 0.00001
V8 0.00003 0.00057 0.00000
V9 0.00175 -0.01128 0.00034
V10 0.00091 0.00232 0.00097
V11 -0.00006 -0.00100 0.00116
V12 -0.00007 0.00156 0.00005
K1 0.00010 -0.00020 -0.00041
K2 -0.00001 0.00042 -0.00058
K3 -0.00016 0.00050 0.00038
K4 -0.00061 -0.00070 -0.00042

Cl26 moved by 0.00333 0.00548 0.01356; energy -139168.404982
Cl1 0.00004 0.00311 0.00270
Cl2 0.00025 0.00048 0.00084
Cl3 0.00015 -0.00007 -0.00001
Cl4 0.00361 0.00354 0.00104
Cl5 0.00042 0.00034 0.00059
Cl6 -0.00024 -0.00042 -0.00037
Cl7 0.00195 0.00083 0.00631
Cl8 0.00002 0.00001 0.00174
Cl9 -0.00017 -0.00055 -0.00017
Cl10 -0.00025 -0.00023 0.00050
Cl11 -0.00008 -0.00020 -0.00084
Cl12 -0.00023 -0.00017 0.00078
Cl13 -0.00004 -0.00010 0.00075
Cl14 0.00010 -0.00002 0.00037
Cl15 0.00005 0.00036 0.00072
Cl16 -0.00011 -0.00009 0.00068
Cl17 -0.00006 -0.00004 0.00029
Cl18 0.00047 0.00002 0.00081
Cl19 0.00009 -0.00022 0.00082
Cl20 -0.00324 0.00040 0.00171
Cl21 0.00004 0.00034 0.00085
Cl22 0.00010 0.00021 0.00082
Cl23 0.00027 0.00033 0.00088
Cl24 0.00029 0.00017 0.00022
Cl25 0.00130 -0.00110 -0.00154
Cl26 -0.00436 -0.03967 -0.05599
Cl27 -0.00021 0.00013 -0.00088
Cl28 0.00393 -0.00153 0.00270
Cl29 -0.00229 0.00201 -0.00278
Cl30 -0.00005 -0.00012 -0.00079
Cl31 0.00373 0.00072 -0.00025
Cl32 -0.00628 0.00172 0.00154
Cl33 0.00007 -0.00020 -0.00057
Cl34 -0.00106 0.00375 -0.00062
Cl35 -0.00010 0.00011 -0.00023
Cl36 -0.00023 -0.00017 -0.00066
Rb1 -0.00044 -0.00028 0.00159
Rb2 0.00001 -0.00020 -0.00098
Rb3 0.00004 -0.00019 0.00158
Rb4 -0.00006 0.00013 -0.00013
Tl1 0.00062 0.00019 -0.00166
Tl2 -0.00018 -0.00082 0.00080
Tl3 -0.00012 -0.00126 -0.00172
Tl4 0.00007 -0.00054 0.00073
V1 -0.00152 -0.00151 -0.00200
V2 0.00001 0.00022 0.00010
V3 -0.00284 0.02830 0.03246
V4 -0.00031 -0.00044 -0.00155
V5 0.00013 0.00031 -0.00093
V6 -0.00030 -0.00037 -0.00114
V7 -0.00037 -0.00018 -0.00162
V8 -0.00030 0.00002 -0.00027
V9 0.00625 0.00136 0.00929
V10 0.00003 0.00029 0.00113
V11 -0.00090 0.00048 0.00027
V12 0.00056 0.00017 0.00187
K1 -0.00029 0.00030 -0.00135
K2 -0.00006 0.00024 -0.00082
K3 0.00005 -0.00029 0.00001
K4 0.00206 0.00043 0.00238

Cl26 moved by -0.00333 -0.00548 -0.01356; energy -139168.404972
Cl1 0.00033 -0.00327 -0.00247
Cl2 -0.00041 -0.00008 -0.00031
Cl3 0.00010 -0.00024 -0.00012
Cl4 -0.00306 -0.00324 -0.00117
Cl5 -0.00038 -0.00066 -0.00037
Cl6 -0.00011 -0.00107 0.00001
Cl7 -0.00161 -0.00073 -0.00578
Cl8 -0.00033 -0.00053 -0.00121
Cl9 -0.00030 0.00024 0.00024
Cl10 -0.00045 0.00045 0.00030
Cl11 -0.00007 -0.00063 0.00003
Cl12 -0.00018 0.00002 0.00037
Cl13 0.00000 -0.00064 -0.00066
Cl14 -0.00021 -0.00051 -0.00098
Cl15 -0.00002 0.00077 0.00019
Cl16 0.00006 -0.00049 -0.00063
Cl17 -0.00050 0.00028 -0.00065
Cl18 0.00046 0.00058 0.00005
Cl19 0.00020 -0.00063 -0.00050
Cl20 0.00299 -0.00089 -0.00225
Cl21 0.00005 0.00062 0.00031
Cl22 -0.00015 0.00042 -0.00008
Cl23 0.00058 0.00083 0.00033
Cl24 0.00019 0.00036 0.00017
Cl25 -0.00204 0.00201 0.00147
Cl26 0.00454 0.04223 0.05782
Cl27 0.00021 -0.00083 -0.00025
Cl28 -0.00361 0.00168 -0.00316
Cl29 0.00257 -0.00059 0.00285
Cl30 -0.00023 -0.00011 -0.00024
Cl31 -0.00345 -0.00058 -0.00047
Cl32 0.00674 -0.00091 -0.00105
Cl33 -0.00022 -0.00106 -0.00024
Cl34 0.00042 -0.00420 -0.00046
Cl35 -0.00010 -0.00061 -0.00054
Cl36 -0.00046 -0.00082 0.00009
Rb1 -0.00013 0.00029 -0.00168
Rb2 0.00004 0.00045 0.00089
Rb3 -0.00020 -0.00063 -0.00105
Rb4 -0.00002 -0.00088 -0.00004
Tl1 -0.00050 -0.00010 0.00108
Tl2 -0.00004 0.00145 -0.00051
Tl3 0.00051 0.00223 0.00264
Tl4 0.00049 0.00077 -0.00033
V1 0.00131 0.00074 0.00144
V2 0.00022 0.00006 -0.00021
V3 0.00270 -0.03140 -0.03515
V4 -0.00029 -0.00093 -0.00069
V5 0.00054 0.00076 0.00163
V6 -0.00012 -0.00088 -0.00035
V7 0.00013 0.00071 0.00066
V8 -0.00003 0.00014 0.00017
V9 -0.00599 -0.00245 -0.00864
V10 0.00066 0.00174 0.00067
V11 0.00052 -0.00027 0.00085
V12 0.00008 0.00081 -0.00047
K1 0.00028 -0.00038 0.00021
K2 -0.00004 0.00021 -0.00014
K3 -0.00009 0.00063 0.00025
K4 -0.00157 -0.00020 -0.00185

Cl27 moved by 0.01500 -0.00002 -0.00004; energy -139168.404922
Cl1 0.00025 -0.00011 0.00030
Cl2 0.00000 0.00034 0.00015
Cl3 0.00061 -0.00020 -0.00002
Cl4 0.00056 0.00008 -0.00009
Cl5 0.00010 -0.00004 -0.00002
Cl6 -0.00047 -0.00012 0.00183
Cl7 0.00028 0.00006 0.00048
Cl8 -0.00011 -0.00029 0.00041
Cl9 -0.00189 0.00012 0.00022
Cl10 -0.00028 0.00028 0.00061
Cl11 0.00109 0.00303 0.00242
Cl12 -0.00019 -0.00001 0.00078
Cl13 -0.00008 -0.00044 0.00010
Cl14 0.00010 -0.00024 -0.00033
Cl15 0.00052 0.00073 0.00060
Cl16 -0.00011 -0.00037 0.00009
Cl17 -0.00033 0.00011 -0.00015
Cl18 0.00045 0.00022 0.00035
Cl19 -0.00006 -0.00042 0.00011
Cl20 -0.00022 -0.00021 -0.00029
Cl21 -0.00016 0.00057 0.00058
Cl22 0.00043 0.00037 0.00058
Cl23 0.00041 0.00061 0.00052
Cl24 0.00515 -0.00104 -0.00422
Cl25 -0.00059 0.00052 -0.00007
Cl26 0.00037 -0.00044 -0.00032
Cl27 -0.07514 0.02929 0.00168
Cl28 0.00010 -0.00009 -0.00038
Cl29 0.00212 -0.00331 0.00122
Cl30 0.00504 0.00209 0.00100
Cl31 0.00018 -0.00003 -0.00048
Cl32 0.00001 0.00044 0.00038
Cl33 0.00383 -0.00205 0.00097
Cl34 -0.00113 -0.00452 -0.00122
Cl35 0.00088 -0.00074 0.00294
Cl36 0.00589 -0.00388 -0.00746
Rb1 -0.00060 0.00049 0.00023
Rb2 -0.00005 0.00020 -0.00013
Rb3 -0.00054 -0.00050 0.00026
Rb4 0.00093 0.00038 0.00108
Tl1 0.00009 0.00003 -0.00037
Tl2 -0.00351 0.00027 -0.00036
Tl3 0.00002 0.00130 0.00005
Tl4 0.00192 0.00052 -0.00063
V1 -0.00035 -0.00044 -0.00043
V2 0.00005 -0.00003 -0.00092
V3 -0.00059 0.00004 -0.00090
V4 -0.00037 -0.00067 -0.00115
V5 0.00036 0.00052 0.00036
V6 -0.00027 -0.00089 0.00012
V7 0.00002 0.00028 -0.00043
V8 -0.00246 -0.00061 -0.00161
V9 0.00072 0.00006 0.00044
V10 0.04620 -0.01568 0.00506
V11 -0.00012 0.00009 0.00056
V12 0.01035 -0.00510 -0.00415
K1 -0.00001 -0.00015 -0.00096
K2 0.00015 0.00026 -0.00044
K3 0.00006 -0.00053 0.00074
K4 0.00041 -0.00013 0.00033

Cl27 moved by -0.01500 0.00002 0.00004; energy -139168.404938
Cl1 0.00011 0.00001 -0.00004
Cl2 -0.00016 0.00005 0.00038
Cl3 -0.00036 -0.00012 -0.00012
Cl4 0.00002 0.00026 -0.00003
Cl5 -0.00007 -0.00027 0.00024
Cl6 0.00014 -0.00138 -0.00218
Cl7 0.00008 0.00007 0.00018
Cl8 -0.00019 -0.00023 0.00011
Cl9 0.00142 -0.00042 -0.00014
Cl10 -0.00043 -0.00005 0.00019
Cl11 -0.00124 -0.00393 -0.00328
Cl12 -0.00022 -0.00013 0.00038
Cl13 0.00004 -0.00030 -0.00001
Cl14 -0.00021 -0.00030 -0.00028
Cl15 -0.00049 0.00040 0.00032
Cl16 0.00006 -0.00021 -0.00004
Cl17 -0.00024 0.00013 -0.00020
Cl18 0.00048 0.00038 0.00050
Cl19 0.00035 -0.00043 0.00022
Cl20 0.00003 -0.00029 -0.00026
Cl21 0.00025 0.00039 0.00059
Cl22 -0.00048 0.00025 0.00016
Cl23 0.00043 0.00055 0.00070
Cl24 -0.00477 0.00162 0.00475
Cl25 -0.00013 0.00039 0.00002
Cl26 0.00008 0.00054 -0.00018
Cl27 0.07191 -0.02869 -0.00355
Cl28 0.00013 0.00029 -0.00013
Cl29 -0.00181 0.00471 -0.00120
Cl30 -0.00524 -0.00230 -0.00199
Cl31 0.00005 0.00018 -0.00023
Cl32 0.00043 0.00035 0.00008
Cl33 -0.00394 0.00075 -0.00175
Cl34 0.00044 0.00406 0.00015
Cl35 -0.00111 0.00024 -0.00371
Cl36 -0.00648 0.00281 0.00677
Rb1 0.00003 -0.00050 -0.00033
Rb2 0.00010 0.00005 0.00003
Rb3 0.00040 -0.00031 0.00024
Rb4 -0.00104 -0.00113 -0.00126
Tl1 0.00003 0.00006 -0.00021
Tl2 0.00332 0.00037 0.00067
Tl3 0.00039 -0.00032 0.00089
Tl4 -0.00137 -0.00025 0.00101
V1 0.00012 -0.00033 -0.00012
V2 0.00016 0.00030 0.00081
V3 0.00004 -0.00065 0.00048
V4 -0.00023 -0.00071 -0.00108
V5 0.00031 0.00055 0.00035
V6 -0.00015 -0.00035 -0.00163
V7 -0.00025 0.00026 -0.00053
V8 0.00216 0.00077 0.00149
V9 -0.00042 -0.00118 0.00021
V10 -0.04216 0.01621 -0.00271
V11 -0.00027 0.00012 0.00055
V12 -0.00982 0.00625 0.00570
K1 -0.00001 0.00008 -0.00017
K2 -0.00024 0.00019 -0.00053
K3 -0.00013 0.00084 -0.00047
K4 0.00016 0.00033 0.00020

Cl27 moved by 0.00479 0.01422 -0.00001; energy -139168.405109
Cl1 0.00017 -0.00023 0.00000
Cl2 0.00032 0.00081 -0.00066
Cl3 0.00048 -0.00034 0.00021
Cl4 0.00079 0.00028 -0.00023
Cl5 0.00043 -0.00046 -0.00037
Cl6 0.00025 -0.00277 0.00095
Cl7 0.00014 0.00044 0.00018
Cl8 -0.00009 -0.00027 -0.00013
Cl9 -0.00050 0.00096 0.00298
Cl10 -0.00010 0.00050 0.00083
Cl11 0.00299 0.00293 0.00275
Cl12 -0.00008 -0.00008 0.00120
Cl13 -0.00001 -0.00026 -0.00005
Cl14 -0.00014 0.00006 -0.00042
Cl15 0.00006 0.00053 0.00074
Cl16 -0.00009 -0.00037 -0.00014
Cl17 -0.00008 0.00060 -0.00007
Cl18 0.00039 0.00027 0.00075
Cl19 0.00003 -0.00024 -0.00025
Cl20 0.00012 0.00026 -0.00049
Cl21 0.00001 0.00043 0.00086
Cl22 0.00003 0.00012 0.00037
Cl23 0.00033 0.00069 0.00094
Cl24 -0.00004 -0.00072 0.00026
Cl25 -0.00035 0.00135 0.00020
Cl26 -0.00008 0.00092 -0.00010
Cl27 0.00383 -0.05322 -0.02603
Cl28 0.00006 0.00057 -0.00016
Cl29 -0.00251 0.00370 -0.00131
Cl30 0.00446 -0.00075 0.00051
Cl31 0.00015 0.00075 -0.00053
Cl32 -0.00012 0.00113 0.00014
Cl33 -0.00011 -0.00245 -0.00063
Cl34 -0.00726 0.00890 -0.00092
Cl35 -0.00053 -0.00108 -0.00057
Cl36 -0.00077 -0.00334 -0.00128
Rb1 0.00007 -0.00044 -0.00039
Rb2 -0.00005 0.00020 -0.00016
Rb3 -0.00011 -0.00083 0.00001
Rb4 0.00082 0.00195 0.00263
Tl1 0.00022 -0.00014 0.00003
Tl2 -0.00055 0.00190 0.00051
Tl3 0.00076 0.00002 0.00151
Tl4 0.00003 0.00048 0.00149
V1 -0.00054 -0.00053 0.00011
V2 -0.00070 0.00033 -0.00189
V3 -0.00008 -0.00089 0.00039
V4 -0.00049 -0.00071 -0.00166
V5 0.00029 0.00012 0.00066
V6 -0.00022 -0.00051 -0.00118
V7 -0.00008 0.00029 0.00011
V8 -0.00022 0.00123 -0.00052
V9 0.00046 -0.00177 0.00017
V10 -0.00065 0.01259 0.00123
V11 -0.00035 -0.00082 0.00034
V12 -0.00106 0.02720 0.01787
K1 -0.00007 -0.00025 -0.00073
K2 0.00016 0.00048 -0.00089
K3 0.00010 0.00146 0.00056
K4 0.00012 -0.00098 0.00029

Cl27 moved by -0.00479 -0.01422 0.00001; energy -139168.405115
Cl1 0.00019 0.00012 0.00026
Cl2 -0.00047 -0.00040 0.00117
Cl3 -0.00023 0.00003 -0.00034
Cl4 -0.00021 0.00006 0.00010
Cl5 -0.00039 0.00013 0.00059
Cl6 -0.00059 0.00129 -0.00127
Cl7 0.00023 -0.00031 0.00048
Cl8 -0.00022 -0.00026 0.00064
Cl9 0.00004 -0.00127 -0.00294
Cl10 -0.00060 -0.00027 -0.00003
Cl11 -0.00318 -0.00384 -0.00363
Cl12 -0.00033 -0.00006 -0.00004
Cl13 -0.00003 -0.00048 0.00014
Cl14 0.00003 -0.00060 -0.00019
Cl15 -0.00003 0.00059 0.00018
Cl16 0.00004 -0.00021 0.00018
Cl17 -0.00048 -0.00036 -0.00029
Cl18 0.00054 0.00033 0.00010
Cl19 0.00026 -0.00060 0.00057
Cl20 -0.00031 -0.00075 -0.00005
Cl21 0.00008 0.00053 0.00030
Cl22 -0.00008 0.00050 0.00036
Cl23 0.00051 0.00047 0.00027
Cl24 0.00055 0.00123 0.00010
Cl25 -0.00037 -0.00042 -0.00024
Cl26 0.00053 -0.00082 -0.00040
Cl27 -0.00390 0.05355 0.02604
Cl28 0.00016 -0.00036 -0.00035
Cl29 0.00277 -0.00232 0.00133
Cl30 -0.00466 0.00050 -0.00151
Cl31 0.00008 -0.00059 -0.00018
Cl32 0.00055 -0.00033 0.00031
Cl33 -0.00007 0.00119 -0.00019
Cl34 0.00680 -0.00962 -0.00016
Cl35 0.00031 0.00058 -0.00024
Cl36 0.00000 0.00236 0.00079
Rb1 -0.00065 0.00043 0.00029
Rb2 0.00010 0.00005 0.00006
Rb3 -0.00003 0.00003 0.00048
Rb4 -0.00087 -0.00260 -0.00264
Tl1 -0.00009 0.00023 -0.00060
Tl2 0.00034 -0.00124 -0.00022
Tl3 -0.00036 0.00095 -0.00057
Tl4 0.00054 -0.00019 -0.00113
V1 0.00030 -0.00024 -0.00066
V2 0.00093 -0.00006 0.00178
V3 -0.00047 0.00028 -0.00081
V4 -0.00012 -0.00067 -0.00057
V5 0.00038 0.00095 0.00005
V6 -0.00020 -0.00073 -0.00031
V7 -0.00016 0.00025 -0.00106
V8 -0.00009 -0.00105 0.00042
V9 -0.00014 0.00065 0.00048
V10 0.00115 -0.01040 0.00055
V11 -0.00003 0.00102 0.00076
V12 0.00194 -0.02726 -0.01775
K1 0.00005 0.00018 -0.00040
K2 -0.00025 -0.00004 -0.00007
K3 -0.00023 -0.00126 -0.00020
K4 0.00045 0.00117 0.00024

Cl27 moved by 0.00333 0.00548 0.01356; energy -139168.404942
Cl1 0.00027 -0.00033 0.00015
Cl2 -0.00013 -0.00001 0.00074
Cl3 0.00044 0.00000 0.00053
Cl4 0.00005 -0.00002 -0.00033
Cl5 -0.00007 -0.00039 0.00046
Cl6 0.00129 -0.00050 0.00503
Cl7 0.00011 0.00028 0.00040
Cl8 -0.00020 -0.00042 0.00056
Cl9 -0.00037 0.00283 0.00267
Cl10 0.00005 0.00053 0.00097
Cl11 0.00321 0.00263 0.00073
Cl12 0.00001 0.00020 0.00166
Cl13 -0.00002 -0.00029 0.00031
Cl14 -0.00009 -0.00030 -0.00024
Cl15 0.00002 0.00091 0.00120
Cl16 -0.00011 -0.00051 0.00053
Cl17 -0.00002 0.00078 0.00000
Cl18 0.00047 0.00052 0.00112
Cl19 0.00015 -0.00075 0.00049
Cl20 0.00001 -0.00009 -0.00048
Cl21 -0.00003 0.00056 0.00144
Cl22 0.00032 -0.00004 0.00101
Cl23 0.00033 0.00072 0.00140
Cl24 -0.00337 0.00085 0.00241
Cl25 -0.00041 0.00094 -0.00053
Cl26 0.00009 0.00027 -0.00048
Cl27 -0.00383 -0.04265 -0.06039
Cl28 0.00008 0.00047 -0.00048
Cl29 -0.00022 0.00039 -0.00104
Cl30 0.00378 0.00047 -0.00063
Cl31 0.00014 0.00043 -0.00078
Cl32 0.00038 0.00028 0.00008
Cl33 0.00156 -0.00212 -0.00185
Cl34 -0.00332 0.00181 -0.00372
Cl35 0.00381 -0.00228 0.00259
Cl36 -0.00729 0.00050 0.00098
Rb1 0.00001 -0.00054 0.00011
Rb2 -0.00010 0.00015 -0.00065
Rb3 -0.00017 -0.00108 0.00036
Rb4 0.00118 0.00244 0.00450
Tl1 0.00001 0.00035 -0.00095
Tl2 -0.00106 0.00154 0.00139
Tl3 0.00034 0.00106 0.00090
Tl4 0.00059 0.00129 0.00209
V1 -0.00012 -0.00025 -0.00047
V2 -0.00138 -0.00077 -0.00178
V3 -0.00015 -0.00045 0.00025
V4 -0.00068 -0.00110 -0.00241
V5 0.00024 0.00041 0.00009
V6 -0.00031 -0.00073 -0.00222
V7 -0.00011 0.00045 -0.00116
V8 -0.00081 0.00061 -0.00039
V9 0.00054 -0.00105 0.00091
V10 0.00742 0.00327 0.01111
V11 -0.00025 -0.00041 0.00077
V12 -0.00301 0.02848 0.03230
K1 -0.00003 -0.00015 -0.00165
K2 0.00030 0.00015 -0.00153
K3 0.00030 0.00125 0.00127
K4 0.00019 -0.00065 0.00065

Cl27 moved by -0.00333 -0.00548 -0.01356; energy -139168.404949
Cl1 0.00009 0.00023 0.00011
Cl2 -0.00003 0.00040 -0.00020
Cl3 -0.00019 -0.00031 -0.00066
Cl4 0.00053 0.00036 0.00021
Cl5 0.00010 0.00007 -0.00024
Cl6 -0.00167 -0.00102 -0.00551
Cl7 0.00025 -0.00017 0.00026
Cl8 -0.00011 -0.00011 -0.00005
Cl9 -0.00009 -0.00320 -0.00264
Cl10 -0.00075 -0.00030 -0.00016
Cl11 -0.00339 -0.00351 -0.00154
Cl12 -0.00043 -0.00035 -0.00051
Cl13 -0.00002 -0.00045 -0.00022
Cl14 -0.00002 -0.00023 -0.00038
Cl15 0.00001 0.00022 -0.00028
Cl16 0.00006 -0.00007 -0.00048
Cl17 -0.00053 -0.00053 -0.00036
Cl18 0.00045 0.00008 -0.00026
Cl19 0.00014 -0.00010 -0.00017
Cl20 -0.00020 -0.00040 -0.00006
Cl21 0.00012 0.00040 -0.00027
Cl22 -0.00036 0.00067 -0.00028
Cl23 0.00051 0.00044 -0.00018
Cl24 0.00380 -0.00032 -0.00202
Cl25 -0.00032 -0.00003 0.00047
Cl26 0.00036 -0.00017 -0.00002
Cl27 0.00334 0.04405 0.06123
Cl28 0.00014 -0.00027 -0.00004
Cl29 0.00056 0.00091 0.00109
Cl30 -0.00402 -0.00071 -0.00041
Cl31 0.00009 -0.00028 0.00007
Cl32 0.00006 0.00051 0.00037
Cl33 -0.00174 0.00085 0.00102
Cl34 0.00266 -0.00222 0.00268
Cl35 -0.00392 0.00172 -0.00331
Cl36 0.00662 -0.00149 -0.00151
Rb1 -0.00059 0.00053 -0.00021
Rb2 0.00015 0.00009 0.00055
Rb3 0.00003 0.00027 0.00014
Rb4 -0.00118 -0.00289 -0.00429
Tl1 0.00011 -0.00025 0.00037
Tl2 0.00084 -0.00089 -0.00110
Tl3 0.00005 -0.00008 0.00005
Tl4 -0.00003 -0.00101 -0.00171
V1 -0.00010 -0.00052 -0.00009
V2 0.00163 0.00104 0.00167
V3 -0.00040 -0.00016 -0.00069
V4 0.00008 -0.00028 0.00017
V5 0.00043 0.00066 0.00062
V6 -0.00010 -0.00051 0.00073
V7 -0.00012 0.00008 0.00020
V8 0.00049 -0.00044 0.00031
V9 -0.00023 -0.00006 -0.00025
V10 -0.00677 -0.00120 -0.00932
V11 -0.00013 0.00060 0.00034
V12 0.00408 -0.02993 -0.03318
K1 0.00001 0.00008 0.00051
K2 -0.00040 0.00029 0.00057
K3 -0.00034 -0.00091 -0.00100
K4 0.00039 0.00085 -0.00012

Cl28 moved by 0.01500 -0.00002 -0.00004; energy -139168.404895
Cl1 0.00018 0.00004 0.00029
Cl2 -0.00004 0.00014 0.00020
Cl3 0.00003 -0.00014 -0.00014
Cl4 0.00082 0.00017 -0.00023
Cl5 0.00005 -0.00019 -0.00004
Cl6 -0.00023 -0.00083 -0.00018
Cl7 0.00026 0.00008 0.00052
Cl8 -0.00031 -0.00025 -0.00001
Cl9 -0.00016 -0.00019 0.00003
Cl10 -0.00044 0.00015 0.00025
Cl11 0.00004 -0.00022 -0.00053
Cl12 -0.00036 -0.00020 0.00072
Cl13 0.00424 -0.00241 -0.00337
Cl14 0.00079 0.00266 0.00180
Cl15 0.00029 0.00056 0.00031
Cl16 0.00050 -0.00024 0.00027
Cl17 0.00524 -0.00041 0.00261
Cl18 0.00001 0.00129 -0.00102
Cl19 0.00077 -0.00026 0.00034
Cl20 0.00387 0.00166 -0.00023
Cl21 -0.00007 0.00056 0.00059
Cl22 -0.00006 0.00059 0.00032
Cl23 0.00044 0.00070 0.00046
Cl24 0.00033 0.00074 0.00008
Cl25 0.00509 -0.00202 -0.00831
Cl26 0.00132 -0.00064 0.00388
Cl27 -0.00001 -0.00040 -0.00057
Cl28 -0.07882 -0.01935 0.01984
Cl29 -0.00019 0.00152 0.00207
Cl30 0.00022 0.00008 -0.00035
Cl31 -0.00072 0.00282 -0.00430
Cl32 -0.00139 0.00030 0.00050
Cl33 -0.00031 -0.00072 -0.00013
Cl34 -0.00003 -0.00028 -0.00032
Cl35 0.00013 -0.00095 -0.00036
Cl36 -0.00026 -0.00049 -0.00024
Rb1 0.00006 0.00003 0.00011
Rb2 0.00074 0.00025 -0.00040
Rb3 0.00363 0.00137 0.00124
Rb4 0.00195 -0.00135 0.00000
Tl1 0.00008 -0.00013 -0.00046
Tl2 -0.00024 0.00004 0.00000
Tl3 0.00109 0.00161 0.00041
Tl4 0.00058 0.00065 0.00069
V1 -0.00019 -0.00042 -0.00014
V2 0.00014 0.00012 -0.00001
V3 -0.00029 -0.00070 -0.00098
V4 0.00019 -0.00094 -0.00079
V5 -0.00203 -0.00017 -0.00138
V6 -0.00040 -0.00110 -0.00049
V7 -0.00029 0.00095 -0.00005
V8 -0.00030 -0.00002 -0.00002
V9 0.01119 0.00043 -0.00598
V10 0.00030 0.00107 0.00069
V11 0.04349 0.01426 -0.00795
V12 0.00014 0.00052 0.00065
K1 -0.00006 0.00002 -0.00052
K2 -0.00037 0.00021 -0.00043
K3 -0.00013 -0.00049 0.00018
K4 -0.00044 -0.00008 0.00091

Cl28 moved by -0.01500 0.00002 0.00004; energy -139168.404906
Cl1 0.00018 -0.00015 -0.00002
Cl2 -0.00012 0.00026 0.00033
Cl3 0.00022 -0.00017 0.00000
Cl4 -0.00023 0.00017 0.00011
Cl5 -0.00001 -0.00013 0.00027
Cl6 -0.00012 -0.00066 -0.00018
Cl7 0.00011 0.00005 0.00014
Cl8 0.00000 -0.00028 0.00053
Cl9 -0.00031 -0.00012 0.00004
Cl10 -0.00026 0.00007 0.00056
Cl11 -0.00019 -0.00062 -0.00028
Cl12 -0.00006 0.00006 0.00043
Cl13 -0.00438 0.00173 0.00358
Cl14 -0.00092 -0.00319 -0.00240
Cl15 -0.00026 0.00056 0.00061
Cl16 -0.00056 -0.00034 -0.00021
Cl17 -0.00571 0.00064 -0.00292
Cl18 0.00093 -0.00068 0.00187
Cl19 -0.00048 -0.00059 -0.00001
Cl20 -0.00401 -0.00211 -0.00032
Cl21 0.00017 0.00040 0.00058
Cl22 0.00001 0.00004 0.00042
Cl23 0.00040 0.00046 0.00075
Cl24 0.00016 -0.00021 0.00031
Cl25 -0.00573 0.00289 0.00811
Cl26 -0.00087 0.00074 -0.00446
Cl27 0.00002 -0.00030 -0.00055
Cl28 0.07621 0.01834 -0.01990
Cl29 0.00054 -0.00018 -0.00202
Cl30 -0.00051 -0.00032 -0.00067
Cl31 0.00088 -0.00271 0.00362
Cl32 0.00183 0.00050 -0.00002
Cl33 0.00016 -0.00055 -0.00068
Cl34 -0.00059 -0.00024 -0.00074
Cl35 -0.00033 0.00044 -0.00041
Cl36 -0.00043 -0.00051 -0.00032
Rb1 -0.00065 -0.00003 -0.00021
Rb2 -0.00070 0.00000 0.00031
Rb3 -0.00419 -0.00233 -0.00080
Rb4 -0.00200 0.00052 -0.00016
Tl1 0.00005 0.00022 -0.00013
Tl2 0.00002 0.00059 0.00029
Tl3 -0.00071 -0.00063 0.00054
Tl4 -0.00002 -0.00042 -0.00029
V1 -0.00004 -0.00036 -0.00042
V2 0.00010 0.00016 -0.00010
V3 -0.00028 0.00009 0.00055
V4 -0.00080 -0.00044 -0.00145
V5 0.00272 0.00122 0.00208
V6 -0.00002 -0.00014 -0.00100
V7 0.00005 -0.00043 -0.00091
V8 -0.00002 0.00019 -0.00008
V9 -0.01099 -0.00157 0.00684
V10 0.00039 0.00097 0.00111
V11 -0.04059 -0.01261 0.00845
V12 0.00051 0.00046 0.00073
K1 0.00004 -0.00009 -0.00062
K2 0.00028 0.00024 -0.00053
K3 0.00009 0.00082 0.00008
K4 0.00102 0.00027 -0.00037

Cl28 moved by 0.00479 0.01422 -0.00001; energy -139168.405100
Cl1 0.00027 -0.00004 0.00051
Cl2 -0.00008 0.00020 0.00046
Cl3 0.00003 -0.00014 -0.00026
Cl4 0.00042 0.00015 0.00022
Cl5 0.00002 -0.00027 0.00025
Cl6 -0.00021 -0.00062 -0.00022
Cl7 0.00030 0.00000 0.00054
Cl8 -0.00022 -0.00035 0.00111
Cl9 -0.00026 -0.00014 -0.00013
Cl10 -0.00049 0.00022 0.00009
Cl11 0.00011 -0.00003 -0.00074
Cl12 -0.00037 -0.00015 0.00043
Cl13 0.00042 -0.00156 -0.00027
Cl14 0.00344 0.00288 0.00171
Cl15 0.00025 0.00082 0.00037
Cl16 0.00013 -0.00038 0.00038
Cl17 0.00018 -0.00177 0.00085
Cl18 0.00083 0.00241 -0.00311
Cl19 -0.00002 -0.00034 0.00081
Cl20 0.00300 -0.00058 -0.00031
Cl21 -0.00004 0.00087 0.00041
Cl22 0.00011 0.00095 0.00035
Cl23 0.00052 0.00087 0.00029
Cl24 0.00085 0.00111 0.00002
Cl25 -0.00237 -0.00177 0.00029
Cl26 0.00034 -0.00091 -0.00023
Cl27 -0.00018 0.00015 -0.00035
Cl28 -0.04324 -0.03945 0.01386
Cl29 0.00084 0.00199 0.00475
Cl30 0.00000 0.00054 -0.00038
Cl31 0.00365 0.00482 -0.00871
Cl32 -0.00037 -0.00105 0.00075
Cl33 0.00010 0.00031 -0.00062
Cl34 -0.00069 0.00044 -0.00137
Cl35 -0.00033 0.00135 -0.00040
Cl36 -0.00023 -0.00026 -0.00036
Rb1 0.00002 -0.00009 0.00055
Rb2 0.00042 0.00085 -0.00022
Rb3 0.00229 0.00121 0.00096
Rb4 -0.00005 0.00100 -0.00015
Tl1 0.00009 -0.00033 -0.00071
Tl2 -0.00043 -0.00045 -0.00002
Tl3 0.00090 0.00199 0.00047
Tl4 0.00062 0.00004 -0.00014
V1 -0.00018 -0.00035 -0.00088
V2 0.00019 0.00004 0.00034
V3 -0.00067 0.00046 -0.00101
V4 0.00032 -0.00120 -0.00042
V5 -0.00115 0.00134 -0.00074
V6 -0.00066 -0.00169 -0.00031
V7 -0.00011 0.00078 -0.00080
V8 -0.00082 -0.00092 -0.00004
V9 0.00453 0.00877 -0.00444
V10 0.00053 0.00004 0.00114
V11 0.02771 0.01844 -0.00548
V12 0.00031 -0.00006 0.00092
K1 0.00001 -0.00030 -0.00064
K2 -0.00029 0.00040 -0.00034
K3 -0.00014 -0.00072 0.00023
K4 -0.00013 0.00045 0.00074

Cl28 moved by -0.00479 -0.01422 0.00001; energy -139168.405101
Cl1 0.00009 -0.00006 -0.00025
Cl2 -0.00008 0.00020 0.00007
Cl3 0.00022 -0.00017 0.00013
Cl4 0.00016 0.00019 -0.00034
Cl5 0.00001 -0.00004 -0.00004
Cl6 -0.00015 -0.00087 -0.00014
Cl7 0.00007 0.00013 0.00013
Cl8 -0.00008 -0.00018 -0.00059
Cl9 -0.00021 -0.00018 0.00020
Cl10 -0.00022 0.00001 0.00071
Cl11 -0.00026 -0.00081 -0.00007
Cl12 -0.00004 0.00001 0.00072
Cl13 -0.00044 0.00081 0.00033
Cl14 -0.00346 -0.00335 -0.00229
Cl15 -0.00021 0.00031 0.00055
Cl16 -0.00018 -0.00020 -0.00034
Cl17 -0.00080 0.00200 -0.00122
Cl18 0.00009 -0.00184 0.00404
Cl19 0.00030 -0.00052 -0.00048
Cl20 -0.00316 0.00007 -0.00025
Cl21 0.00014 0.00009 0.00076
Cl22 -0.00016 -0.00033 0.00038
Cl23 0.00032 0.00028 0.00093
Cl24 -0.00037 -0.00060 0.00037
Cl25 0.00156 0.00271 -0.00027
Cl26 0.00014 0.00099 -0.00024
Cl27 0.00018 -0.00086 -0.00078
Cl28 0.04200 0.03914 -0.01426
Cl29 -0.00053 -0.00067 -0.00480
Cl30 -0.00029 -0.00077 -0.00065
Cl31 -0.00331 -0.00457 0.00782
Cl32 0.00081 0.00185 -0.00026
Cl33 -0.00025 -0.00158 -0.00019
Cl34 0.00006 -0.00095 0.00030
Cl35 0.00013 -0.00184 -0.00037
Cl36 -0.00046 -0.00073 -0.00021
Rb1 -0.00059 0.00009 -0.00065
Rb2 -0.00038 -0.00061 0.00013
Rb3 -0.00261 -0.00207 -0.00048
Rb4 0.00004 -0.00189 0.00000
Tl1 0.00004 0.00042 0.00012
Tl2 0.00021 0.00109 0.00032
Tl3 -0.00057 -0.00082 0.00049
Tl4 -0.00007 0.00018 0.00054
V1 -0.00004 -0.00042 0.00032
V2 0.00004 0.00023 -0.00045
V3 0.00011 -0.00110 0.00058
V4 -0.00093 -0.00017 -0.00182
V5 0.00183 -0.00026 0.00145
V6 0.00025 0.00045 -0.00119
V7 -0.00012 -0.00024 -0.00016
V8 0.00050 0.00109 -0.00006
V9 -0.00428 -0.00996 0.00532
V10 0.00017 0.00200 0.00067
V11 -0.02652 -0.01778 0.00632
V12 0.00034 0.00105 0.00048
K1 -0.00002 0.00023 -0.00051
K2 0.00020 0.00004 -0.00062
K3 0.00010 0.00106 0.00002
K4 0.00070 -0.00024 -0.00021

Cl28 moved by 0.00333 0.00548 0.01356; energy -139168.404998
Cl1 0.00035 0.00044 0.00110
Cl2 -0.00012 0.00043 0.00089
Cl3 0.00016 -0.00009 0.00044
Cl4 0.00055 0.00048 0.00055
Cl5 0.00004 0.00006 0.00075
Cl6 -0.00012 -0.00050 0.00006
Cl7 0.00053 -0.00003 0.00114
Cl8 -0.00016 -0.00004 0.00103
Cl9 -0.00017 -0.00030 0.00018
Cl10 -0.00030 -0.00021 0.00081
Cl11 -0.00021 -0.00043 -0.00037
Cl12 -0.00017 -0.00026 0.00099
Cl13 -0.00296 0.00065 0.00172
Cl14 0.00370 0.00325 0.00031
Cl15 0.00006 0.00040 0.00025
Cl16 -0.00005 0.00001 0.00073
Cl17 0.00370 -0.00027 0.00023
Cl18 -0.00039 -0.00251 0.00283
Cl19 0.00011 -0.00004 0.00058
Cl20 0.00149 -0.00021 -0.00246
Cl21 0.00007 0.00034 0.00067
Cl22 0.00004 0.00046 0.00044
Cl23 0.00029 0.00028 0.00105
Cl24 0.00038 0.00050 -0.00030
Cl25 -0.00682 0.00048 0.00176
Cl26 0.00349 -0.00138 0.00272
Cl27 -0.00018 -0.00004 -0.00073
Cl28 -0.00633 -0.00960 -0.06528
Cl29 0.00201 0.00446 0.00467
Cl30 -0.00009 0.00032 -0.00082
Cl31 -0.00241 -0.00295 -0.00128
Cl32 0.00005 0.00013 0.00463
Cl33 0.00010 -0.00022 -0.00093
Cl34 -0.00065 0.00011 -0.00140
Cl35 -0.00014 0.00052 -0.00064
Cl36 -0.00024 -0.00028 -0.00036
Rb1 -0.00028 0.00074 -0.00039
Rb2 -0.00025 -0.00009 -0.00238
Rb3 0.00223 0.00085 0.00215
Rb4 -0.00016 0.00069 0.00106
Tl1 0.00010 -0.00017 -0.00172
Tl2 -0.00062 -0.00079 -0.00013
Tl3 0.00100 -0.00053 0.00212
Tl4 0.00085 -0.00088 -0.00066
V1 -0.00043 -0.00072 -0.00146
V2 -0.00001 0.00020 -0.00051
V3 -0.00163 -0.00070 -0.00221
V4 -0.00069 -0.00021 -0.00200
V5 -0.00037 0.00006 0.00036
V6 -0.00006 -0.00007 -0.00029
V7 -0.00028 -0.00033 -0.00161
V8 -0.00038 -0.00024 0.00051
V9 -0.00238 0.00156 0.04152
V10 0.00049 0.00052 0.00141
V11 0.00675 0.00516 0.00858
V12 0.00041 0.00022 0.00081
K1 -0.00005 -0.00003 -0.00093
K2 0.00003 0.00042 -0.00104
K3 -0.00007 -0.00029 0.00066
K4 0.00016 0.00063 0.00021

Cl28 moved by -0.00333 -0.00548 -0.01356; energy -139168.404988
Cl1 0.00000 -0.00055 -0.00083
Cl2 -0.00004 -0.00003 -0.00036
Cl3 0.00009 -0.00023 -0.00058
Cl4 0.00003 -0.00015 -0.00067
Cl5 -0.00001 -0.00038 -0.00053
Cl6 -0.00023 -0.00100 -0.00042
Cl7 -0.00016 0.00015 -0.00048
Cl8 -0.00014 -0.00049 -0.00052
Cl9 -0.00031 -0.00002 -0.00011
Cl10 -0.00040 0.00044 0.00000
Cl11 0.00006 -0.00041 -0.00043
Cl12 -0.00025 0.00012 0.00016
Cl13 0.00286 -0.00139 -0.00163
Cl14 -0.00372 -0.00370 -0.00092
Cl15 -0.00003 0.00073 0.00066
Cl16 0.00000 -0.00059 -0.00068
Cl17 -0.00421 0.00050 -0.00061
Cl18 0.00130 0.00307 -0.00197
Cl19 0.00018 -0.00081 -0.00025
Cl20 -0.00170 -0.00030 0.00190
Cl21 0.00002 0.00062 0.00049
Cl22 -0.00009 0.00017 0.00029
Cl23 0.00055 0.00088 0.00016
Cl24 0.00010 0.00003 0.00069
Cl25 0.00611 0.00044 -0.00178
Cl26 -0.00307 0.00150 -0.00325
Cl27 0.00019 -0.00067 -0.00040
Cl28 0.00628 0.00968 0.06806
Cl29 -0.00172 -0.00320 -0.00474
Cl30 -0.00020 -0.00055 -0.00020
Cl31 0.00260 0.00305 0.00066
Cl32 0.00040 0.00068 -0.00423
Cl33 -0.00026 -0.00105 0.00012
Cl34 0.00003 -0.00062 0.00033
Cl35 -0.00006 -0.00102 -0.00013
Cl36 -0.00045 -0.00072 -0.00020
Rb1 -0.00030 -0.00074 0.00028
Rb2 0.00030 0.00034 0.00230
Rb3 -0.00246 -0.00168 -0.00163
Rb4 0.00008 -0.00145 -0.00122
Tl1 0.00002 0.00026 0.00115
Tl2 0.00040 0.00143 0.00042
Tl3 -0.00061 0.00152 -0.00116
Tl4 -0.00031 0.00111 0.00105
V1 0.00020 -0.00005 0.00090
V2 0.00024 0.00008 0.00040
V3 0.00109 0.00009 0.00178
V4 0.00008 -0.00116 -0.00023
V5 0.00104 0.00101 0.00036
V6 -0.00035 -0.00117 -0.00119
V7 0.00005 0.00086 0.00065
V8 0.00006 0.00041 -0.00061
V9 0.00310 -0.00248 -0.04415
V10 0.00020 0.00151 0.00039
V11 -0.00719 -0.00498 -0.00746
V12 0.00024 0.00076 0.00058
K1 0.00004 -0.00005 -0.00021
K2 -0.00012 0.00003 0.00008
K3 0.00003 0.00062 -0.00041
K4 0.00042 -0.00043 0.00032

Cl29 moved by 0.01500 -0.00002 -0.00004; energy -139168.405167
Cl1 -0.00009 0.00047 0.00183
Cl2 0.00050 0.00051 -0.00002
Cl3 0.00008 0.00069 0.00084
Cl4 0.00623 -0.00048 0.00325
Cl5 0.00092 -0.00017 -0.00038
Cl6 -0.00067 -0.00100 -0.00017
Cl7 0.00015 -0.00118 0.00243
Cl8 -0.00003 -0.00018 0.00060
Cl9 -0.00024 -0.00025 -0.00002
Cl10 -0.00026 0.00036 0.00031
Cl11 -0.00046 0.00008 -0.00053
Cl12 -0.00027 -0.00007 0.00066
Cl13 -0.00005 -0.00047 0.00001
Cl14 -0.00001 -0.00004 -0.00002
Cl15 0.00005 0.00061 0.00039
Cl16 -0.00008 -0.00029 0.00005
Cl17 0.00009 0.00003 0.00008
Cl18 0.00042 0.00020 0.00059
Cl19 0.00017 -0.00037 0.00023
Cl20 0.00035 -0.00009 -0.00018
Cl21 -0.00002 0.00050 0.00065
Cl22 -0.00008 0.00042 0.00032
Cl23 0.00036 0.00060 0.00061
Cl24 -0.00020 0.00072 -0.00074
Cl25 0.00453 0.00340 0.00124
Cl26 -0.00059 -0.00569 -0.00042
Cl27 0.00197 -0.00384 -0.00008
Cl28 -0.00027 0.00093 0.00152
Cl29 -0.04221 -0.00579 -0.01700
Cl30 0.00033 0.00013 -0.00065
Cl31 0.00001 0.00259 0.00022
Cl32 -0.00043 0.00477 -0.00472
Cl33 0.00013 -0.00022 -0.00079
Cl34 -0.00023 -0.00052 -0.00067
Cl35 0.00004 -0.00017 -0.00038
Cl36 0.00098 -0.00076 -0.00024
Rb1 0.00000 -0.00033 0.00010
Rb2 0.00002 0.00007 -0.00045
Rb3 0.00150 -0.00077 -0.00065
Rb4 -0.00042 0.00017 -0.00103
Tl1 0.00052 0.00012 -0.00007
Tl2 0.00141 0.00143 0.00100
Tl3 0.00047 0.00010 0.00037
Tl4 -0.00069 0.00084 0.00105
V1 -0.00096 -0.00084 -0.00151
V2 0.00039 -0.00003 -0.00018
V3 0.01510 -0.00990 0.01168
V4 -0.00020 -0.00101 -0.00138
V5 0.00012 0.00052 0.00025
V6 -0.00019 -0.00057 -0.00063
V7 -0.00028 0.00024 -0.00037
V8 -0.00022 -0.00013 0.00021
V9 0.01383 0.01320 0.00182
V10 -0.00041 0.00084 0.00092
V11 -0.00077 -0.00065 -0.00071
V12 0.00031 0.00083 0.00118
K1 -0.00019 -0.00001 -0.00072
K2 -0.00007 0.00034 -0.00051
K3 0.00006 0.00005 0.00013
K4 -0.00045 0.00011 0.00065

Cl29 moved by -0.01500 0.00002 0.00004; energy -139168.405162
Cl1 0.00047 -0.00057 -0.00154
Cl2 -0.00066 -0.00010 0.00053
Cl3 0.00017 -0.00101 -0.00099
Cl4 -0.00577 0.00087 -0.00348
Cl5 -0.00087 -0.00015 0.00058
Cl6 0.00031 -0.00050 -0.00020
Cl7 0.00024 0.00131 -0.00177
Cl8 -0.00028 -0.00035 -0.00009
Cl9 -0.00024 -0.00007 0.00008
Cl10 -0.00044 -0.00013 0.00049
Cl11 0.00031 -0.00092 -0.00028
Cl12 -0.00015 -0.00007 0.00049
Cl13 0.00001 -0.00027 0.00008
Cl14 -0.00011 -0.00049 -0.00059
Cl15 -0.00001 0.00052 0.00053
Cl16 0.00003 -0.00029 -0.00001
Cl17 -0.00065 0.00021 -0.00044
Cl18 0.00051 0.00041 0.00026
Cl19 0.00011 -0.00048 0.00009
Cl20 -0.00055 -0.00040 -0.00037
Cl21 0.00011 0.00045 0.00052
Cl22 0.00003 0.00021 0.00041
Cl23 0.00048 0.00056 0.00061
Cl24 0.00070 -0.00017 0.00110
Cl25 -0.00514 -0.00238 -0.00125
Cl26 0.00107 0.00576 -0.00009
Cl27 -0.00195 0.00306 -0.00104
Cl28 0.00047 -0.00075 -0.00207
Cl29 0.04251 0.00623 0.01750
Cl30 -0.00061 -0.00036 -0.00037
Cl31 0.00020 -0.00243 -0.00093
Cl32 0.00084 -0.00396 0.00519
Cl33 -0.00029 -0.00106 -0.00001
Cl34 -0.00039 0.00000 -0.00040
Cl35 -0.00024 -0.00033 -0.00038
Cl36 -0.00168 -0.00025 -0.00032
Rb1 -0.00057 0.00034 -0.00020
Rb2 0.00003 0.00018 0.00036
Rb3 -0.00174 0.00002 0.00127
Rb4 0.00034 -0.00093 0.00085
Tl1 -0.00040 -0.00003 -0.00052
Tl2 -0.00166 -0.00088 -0.00074
Tl3 -0.00008 0.00089 0.00057
Tl4 0.00135 -0.00062 -0.00071
V1 0.00070 0.00006 0.00096
V2 -0.00016 0.00031 0.00008
V3 -0.01580 0.00963 -0.01258
V4 -0.00040 -0.00036 -0.00085
V5 0.00056 0.00055 0.00047
V6 -0.00022 -0.00067 -0.00085
V7 0.00005 0.00029 -0.00058
V8 -0.00011 0.00030 -0.00031
V9 -0.01336 -0.01378 -0.00109
V10 0.00110 0.00120 0.00087
V11 0.00041 0.00085 0.00181
V12 0.00034 0.00016 0.00020
K1 0.00018 -0.00006 -0.00041
K2 -0.00002 0.00010 -0.00045
K3 -0.00010 0.00029 0.00012
K4 0.00103 0.00008 -0.00011

Cl29 moved by 0.00479 0.01422 -0.00001; energy -139168.404786
Cl1 0.00074 -0.00211 0.00189
Cl2 0.00011 -0.00014 0.00031
Cl3 0.00005 0.00171 0.00184
Cl4 0.00109 -0.00202 0.00120
Cl5 0.00015 -0.00055 0.00047
Cl6 -0.00056 -0.00052 0.00022
Cl7 -0.00119 -0.00087 -0.00106
Cl8 -0.00012 -0.00035 0.00047
Cl9 -0.00044 0.00047 0.00014
Cl10 -0.00022 0.00092 0.00010
Cl11 -0.00049 0.00089 -0.00056
Cl12 -0.00029 0.00005 0.00081
Cl13 -0.00004 -0.00034 0.00033
Cl14 0.00006 0.00014 0.00021
Cl15 0.00014 0.00038 0.00024
Cl16 -0.00002 -0.00042 0.00037
Cl17 0.00004 -0.00017 0.00035
Cl18 0.00042 0.00000 0.00064
Cl19 0.00022 -0.00024 0.00024
Cl20 0.00022 0.00003 0.00022
Cl21 -0.00006 0.00068 0.00043
Cl22 -0.00009 0.00081 -0.00021
Cl23 0.00050 0.00081 0.00031
Cl24 0.00090 0.00192 -0.00361
Cl25 0.00361 0.00015 0.00084
Cl26 -0.00472 0.00832 -0.00186
Cl27 -0.00313 0.00281 -0.00147
Cl28 0.00080 0.00141 0.00370
Cl29 -0.01981 -0.09260 0.01351
Cl30 0.00027 -0.00039 -0.00097
Cl31 0.00240 0.00369 0.00105
Cl32 0.00269 0.00601 -0.00787
Cl33 0.00012 0.00034 -0.00133
Cl34 -0.00051 0.00100 -0.00084
Cl35 -0.00005 0.00009 -0.00081
Cl36 0.00189 0.00033 -0.00033
Rb1 -0.00029 -0.00181 0.00059
Rb2 0.00007 0.00030 -0.00081
Rb3 -0.00018 0.00150 0.00052
Rb4 0.00029 0.00066 0.00019
Tl1 0.00022 0.00013 0.00082
Tl2 0.00097 0.00174 0.00078
Tl3 0.00058 -0.00086 0.00010
Tl4 0.00120 0.00256 -0.00020
V1 -0.00006 0.00062 -0.00046
V2 0.00054 -0.00096 -0.00050
V3 -0.00402 0.02175 -0.01315
V4 -0.00024 -0.00152 -0.00150
V5 0.00009 0.00042 -0.00029
V6 -0.00026 -0.00042 0.00035
V7 -0.00023 0.00048 -0.00084
V8 -0.00068 -0.00025 0.00065
V9 0.01783 0.04544 0.00343
V10 0.00068 0.00032 0.00166
V11 -0.00162 -0.00030 -0.00109
V12 0.00014 -0.00084 0.00057
K1 0.00005 -0.00026 -0.00027
K2 -0.00007 0.00027 -0.00084
K3 -0.00003 -0.00075 0.00044
K4 0.00035 -0.00040 0.00087

Cl29 moved by -0.00479 -0.01422 0.00001; energy -139168.404786
Cl1 -0.00037 0.00203 -0.00160
Cl2 -0.00027 0.00054 0.00023
Cl3 0.00020 -0.00206 -0.00202
Cl4 -0.00049 0.00237 -0.00130
Cl5 -0.00012 0.00025 -0.00024
Cl6 0.00022 -0.00096 -0.00059
Cl7 0.00156 0.00097 0.00175
Cl8 -0.00018 -0.00017 0.00005
Cl9 -0.00004 -0.00079 -0.00008
Cl10 -0.00048 -0.00071 0.00071
Cl11 0.00035 -0.00174 -0.00025
Cl12 -0.00012 -0.00019 0.00034
Cl13 0.00000 -0.00041 -0.00024
Cl14 -0.00018 -0.00068 -0.00082
Cl15 -0.00010 0.00076 0.00068
Cl16 -0.00003 -0.00016 -0.00031
Cl17 -0.00060 0.00041 -0.00071
Cl18 0.00051 0.00061 0.00021
Cl19 0.00007 -0.00061 0.00009
Cl20 -0.00041 -0.00054 -0.00076
Cl21 0.00015 0.00028 0.00073
Cl22 0.00004 -0.00019 0.00095
Cl23 0.00034 0.00034 0.00091
Cl24 -0.00042 -0.00141 0.00408
Cl25 -0.00434 0.00074 -0.00089
Cl26 0.00508 -0.00811 0.00134
Cl27 0.00321 -0.00358 0.00037
Cl28 -0.00060 -0.00124 -0.00422
Cl29 0.01882 0.09022 -0.01349
Cl30 -0.00056 0.00017 -0.00005
Cl31 -0.00214 -0.00350 -0.00174
Cl32 -0.00221 -0.00513 0.00820
Cl33 -0.00028 -0.00161 0.00055
Cl34 -0.00011 -0.00153 -0.00021
Cl35 -0.00015 -0.00059 0.00004
Cl36 -0.00264 -0.00134 -0.00023
Rb1 -0.00028 0.00182 -0.00069
Rb2 -0.00002 -0.00006 0.00072
Rb3 0.00003 -0.00232 -0.00001
Rb4 -0.00037 -0.00143 -0.00036
Tl1 -0.00010 -0.00003 -0.00141
Tl2 -0.00136 -0.00134 -0.00060
Tl3 -0.00019 0.00186 0.00083
Tl4 -0.00063 -0.00237 0.00059
V1 -0.00018 -0.00140 -0.00011
V2 -0.00032 0.00125 0.00040
V3 0.00316 -0.02222 0.01229
V4 -0.00036 0.00017 -0.00072
V5 0.00058 0.00065 0.00100
V6 -0.00015 -0.00083 -0.00185
V7 0.00000 0.00005 -0.00012
V8 0.00036 0.00041 -0.00077
V9 -0.01577 -0.04280 -0.00222
V10 0.00001 0.00171 0.00012
V11 0.00124 0.00053 0.00219
V12 0.00051 0.00183 0.00082
K1 -0.00007 0.00020 -0.00087
K2 -0.00003 0.00017 -0.00011
K3 -0.00001 0.00110 -0.00020
K4 0.00022 0.00062 -0.00034

Cl29 moved by 0.00333 0.00548 0.01356; energy -139168.405078
Cl1 0.00222 -0.00034 0.00584
Cl2 0.00026 0.00006 0.00074
Cl3 0.00009 0.00091 0.00106
Cl4 0.00303 -0.00058 0.00043
Cl5 0.00022 0.00003 0.00081
Cl6 -0.00036 -0.00032 -0.00018
Cl7 0.00140 -0.00214 0.00157
Cl8 0.00001 -0.00027 0.00117
Cl9 -0.00034 -0.00002 -0.00008
Cl10 -0.00033 0.00014 0.00044
Cl11 -0.00036 0.00035 -0.00078
Cl12 -0.00027 -0.00004 0.00096
Cl13 -0.00009 0.00004 0.00072
Cl14 0.00014 0.00022 0.00025
Cl15 -0.00005 0.00038 0.00070
Cl16 -0.00011 -0.00019 0.00067
Cl17 -0.00007 0.00023 0.00045
Cl18 0.00055 0.00014 0.00100
Cl19 0.00021 -0.00029 0.00062
Cl20 0.00024 0.00016 -0.00003
Cl21 0.00012 0.00037 0.00097
Cl22 -0.00008 0.00006 0.00076
Cl23 0.00041 0.00051 0.00096
Cl24 -0.00080 -0.00195 0.00246
Cl25 0.00333 0.00115 -0.00018
Cl26 -0.00276 0.00330 -0.00374
Cl27 0.00005 -0.00108 -0.00156
Cl28 0.00224 0.00469 0.00416
Cl29 -0.02706 -0.01783 -0.04607
Cl30 -0.00002 -0.00053 -0.00110
Cl31 0.00151 0.00300 -0.00102
Cl32 -0.00207 -0.00332 -0.00069
Cl33 0.00009 -0.00016 -0.00121
Cl34 -0.00036 0.00014 -0.00092
Cl35 -0.00013 -0.00020 -0.00049
Cl36 0.00100 0.00028 -0.00075
Rb1 -0.00026 -0.00055 0.00060
Rb2 0.00001 -0.00024 -0.00123
Rb3 -0.00029 0.00063 0.00147
Rb4 -0.00091 0.00065 -0.00116
Tl1 0.00042 0.00051 -0.00109
Tl2 0.00176 0.00239 0.00234
Tl3 0.00061 -0.00064 0.00004
Tl4 0.00006 0.00087 0.00182
V1 -0.00135 -0.00018 -0.00131
V2 0.00032 -0.00040 -0.00025
V3 0.01089 -0.00937 0.02401
V4 -0.00039 -0.00096 -0.00193
V5 0.00010 0.00011 -0.00055
V6 -0.00029 -0.00051 -0.00159
V7 -0.00036 0.00007 -0.00152
V8 0.00036 0.00043 0.00015
V9 0.00909 0.01970 0.00977
V10 0.00006 0.00093 0.00168
V11 -0.00176 -0.00074 -0.00024
V12 0.00021 0.00001 0.00163
K1 -0.00009 0.00018 -0.00105
K2 -0.00006 0.00008 -0.00101
K3 -0.00007 0.00001 0.00028
K4 0.00007 0.00013 0.00124

Cl29 moved by -0.00333 -0.00548 -0.01356; energy -139168.405068
Cl1 -0.00193 0.00027 -0.00576
Cl2 -0.00042 0.00034 -0.00020
Cl3 0.00016 -0.00124 -0.00121
Cl4 -0.00246 0.00094 -0.00055
Cl5 -0.00019 -0.00034 -0.00059
Cl6 0.00001 -0.00117 -0.00019
Cl7 -0.00104 0.00229 -0.00089
Cl8 -0.00032 -0.00026 -0.00066
Cl9 -0.00014 -0.00030 0.00015
Cl10 -0.00038 0.00008 0.00037
Cl11 0.00022 -0.00119 -0.00003
Cl12 -0.00014 -0.00011 0.00019
Cl13 0.00005 -0.00077 -0.00063
Cl14 -0.00024 -0.00075 -0.00086
Cl15 0.00008 0.00075 0.00022
Cl16 0.00006 -0.00039 -0.00062
Cl17 -0.00050 0.00001 -0.00081
Cl18 0.00038 0.00047 -0.00015
Cl19 0.00008 -0.00056 -0.00029
Cl20 -0.00042 -0.00066 -0.00052
Cl21 -0.00003 0.00059 0.00020
Cl22 0.00003 0.00057 -0.00002
Cl23 0.00043 0.00065 0.00026
Cl24 0.00126 0.00244 -0.00205
Cl25 -0.00404 -0.00023 0.00011
Cl26 0.00322 -0.00329 0.00323
Cl27 -0.00008 0.00040 0.00042
Cl28 -0.00196 -0.00436 -0.00457
Cl29 0.02763 0.01750 0.04684
Cl30 -0.00027 0.00031 0.00008
Cl31 -0.00128 -0.00283 0.00028
Cl32 0.00247 0.00405 0.00121
Cl33 -0.00025 -0.00111 0.00042
Cl34 -0.00026 -0.00065 -0.00014
Cl35 -0.00007 -0.00030 -0.00028
Cl36 -0.00172 -0.00129 0.00019
Rb1 -0.00031 0.00056 -0.00070
Rb2 0.00003 0.00049 0.00114
Rb3 0.00007 -0.00141 -0.00089
Rb4 0.00083 -0.00140 0.00099
Tl1 -0.00030 -0.00042 0.00050
Tl2 -0.00209 -0.00193 -0.00209
Tl3 -0.00021 0.00162 0.00090
Tl4 0.00053 -0.00066 -0.00144
V1 0.00112 -0.00060 0.00074
V2 -0.00010 0.00068 0.00015
V3 -0.01193 0.00950 -0.02517
V4 -0.00022 -0.00041 -0.00031
V5 0.00057 0.00096 0.00126
V6 -0.00012 -0.00073 0.00010
V7 0.00013 0.00046 0.00056
V8 -0.00068 -0.00027 -0.00025
V9 -0.00831 -0.01980 -0.00908
V10 0.00064 0.00111 0.00011
V11 0.00136 0.00094 0.00136
V12 0.00044 0.00097 -0.00025
K1 0.00008 -0.00025 -0.00009
K2 -0.00004 0.00036 0.00005
K3 0.00002 0.00033 -0.00002
K4 0.00050 0.00008 -0.00070

Cl30 moved by 0.01500 -0.00002 -0.00004; energy -139168.405144
Cl1 0.00026 0.00037 -0.00017
Cl2 -0.00011 0.00011 0.00036
Cl3 0.00007 -0.00072 -0.00054
Cl4 -0.00024 0.00058 -0.00095
Cl5 -0.00012 -0.00021 0.00022
Cl6 0.00069 -0.00089 -0.00009
Cl7 0.00015 0.00012 0.00037
Cl8 -0.00026 -0.00028 0.00014
Cl9 -0.00010 0.00002 0.00038
Cl10 -0.00027 0.00008 0.00051
Cl11 0.00059 -0.00060 -0.00018
Cl12 -0.00020 -0.00006 0.00060
Cl13 -0.00005 -0.00012 0.00019
Cl14 -0.00008 -0.00038 -0.00042
Cl15 -0.00048 0.00111 0.00195
Cl16 0.00000 -0.00031 0.00000
Cl17 -0.00052 0.00001 -0.00028
Cl18 0.00081 0.00047 0.00041
Cl19 0.00026 -0.00026 0.00004
Cl20 -0.00017 -0.00011 -0.00037
Cl21 0.00053 0.00043 0.00064
Cl22 -0.00017 -0.00103 0.00243
Cl23 0.00047 0.00061 0.00092
Cl24 0.00548 -0.00111 0.00361
Cl25 0.00141 -0.00270 0.00056
Cl26 0.00030 0.00032 -0.00028
Cl27 0.00508 0.00267 0.00122
Cl28 0.00047 0.00013 -0.00030
Cl29 0.00063 0.00095 -0.00007
Cl30 -0.04502 -0.00958 -0.01990
Cl31 0.00021 -0.00023 -0.00038
Cl32 0.00040 0.00037 0.00036
Cl33 -0.00100 -0.00626 -0.00057
Cl34 -0.00038 0.00235 0.00005
Cl35 -0.00085 0.00431 -0.00517
Cl36 -0.00073 0.00020 0.00173
Rb1 -0.00003 -0.00016 -0.00024
Rb2 -0.00002 0.00011 0.00006
Rb3 0.00310 0.00377 0.00228
Rb4 0.00115 -0.00029 -0.00051
Tl1 -0.00025 0.00020 -0.00052
Tl2 0.00042 0.00072 0.00082
Tl3 0.00073 0.00008 0.00067
Tl4 -0.00022 0.00078 -0.00104
V1 0.00003 -0.00037 -0.00013
V2 -0.00026 0.00031 -0.00015
V3 -0.00030 -0.00066 -0.00017
V4 -0.00053 -0.00053 -0.00106
V5 0.00045 0.00047 0.00040
V6 -0.00065 -0.00091 -0.00205
V7 -0.00006 0.00014 -0.00050
V8 0.01589 -0.00995 0.01289
V9 -0.00054 -0.00074 0.00024
V10 0.01494 0.01590 0.00234
V11 -0.00024 0.00045 0.00101
V12 -0.00042 -0.00020 -0.00079
K1 0.00025 0.00009 -0.00040
K2 -0.00004 0.00008 -0.00076
K3 -0.00076 0.00032 0.00049
K4 0.00033 0.00006 0.00015

Cl30 moved by -0.01500 0.00002 0.00004; energy -139168.405147
Cl1 0.00010 -0.00047 0.00043
Cl2 -0.00005 0.00028 0.00017
Cl3 0.00018 0.00039 0.00039
Cl4 0.00081 -0.00026 0.00085
Cl5 0.00015 -0.00011 0.00000
Cl6 -0.00103 -0.00060 -0.00027
Cl7 0.00022 0.00001 0.00029
Cl8 -0.00004 -0.00025 0.00037
Cl9 -0.00038 -0.00034 -0.00032
Cl10 -0.00044 0.00015 0.00029
Cl11 -0.00074 -0.00024 -0.00063
Cl12 -0.00022 -0.00009 0.00055
Cl13 0.00001 -0.00061 -0.00010
Cl14 -0.00003 -0.00016 -0.00019
Cl15 0.00050 0.00001 -0.00106
Cl16 -0.00005 -0.00027 0.00005
Cl17 -0.00004 0.00023 -0.00008
Cl18 0.00012 0.00014 0.00044
Cl19 0.00003 -0.00059 0.00029
Cl20 -0.00002 -0.00038 -0.00017
Cl21 -0.00044 0.00052 0.00053
Cl22 0.00010 0.00165 -0.00169
Cl23 0.00036 0.00055 0.00029
Cl24 -0.00487 0.00159 -0.00311
Cl25 -0.00215 0.00368 -0.00061
Cl26 0.00014 -0.00023 -0.00022
Cl27 -0.00520 -0.00349 -0.00239
Cl28 -0.00025 0.00007 -0.00022
Cl29 -0.00031 0.00038 0.00011
Cl30 0.04483 0.01018 0.01834
Cl31 0.00001 0.00039 -0.00032
Cl32 0.00004 0.00043 0.00010
Cl33 0.00081 0.00500 -0.00022
Cl34 -0.00023 -0.00287 -0.00111
Cl35 0.00069 -0.00482 0.00440
Cl36 0.00006 -0.00119 -0.00227
Rb1 -0.00054 0.00015 0.00014
Rb2 0.00007 0.00013 -0.00015
Rb3 -0.00318 -0.00440 -0.00172
Rb4 -0.00141 -0.00042 0.00045
Tl1 0.00037 -0.00011 -0.00005
Tl2 -0.00057 -0.00010 -0.00059
Tl3 -0.00033 0.00089 0.00027
Tl4 0.00077 -0.00055 0.00145
V1 -0.00026 -0.00040 -0.00042
V2 0.00050 -0.00003 0.00004
V3 -0.00025 0.00004 -0.00026
V4 -0.00007 -0.00084 -0.00118
V5 0.00023 0.00060 0.00031
V6 0.00026 -0.00033 0.00056
V7 -0.00018 0.00039 -0.00046
V8 -0.01609 0.00979 -0.01255
V9 0.00086 -0.00038 0.00042
V10 -0.01439 -0.01444 -0.00065
V11 -0.00014 -0.00025 0.00009
V12 0.00106 0.00119 0.00218
K1 -0.00027 -0.00017 -0.00074
K2 -0.00006 0.00037 -0.00020
K3 0.00073 0.00002 -0.00024
K4 0.00025 0.00014 0.00039

Cl30 moved by 0.00479 0.01422 -0.00001; energy -139168.404718
Cl1 0.00034 -0.00022 -0.00011
Cl2 -0.00027 0.00027 0.00002
Cl3 0.00006 -0.00030 0.00000
Cl4 0.00102 0.00190 -0.00452
Cl5 -0.00006 -0.00045 0.00011
Cl6 0.00011 -0.00118 0.00019
Cl7 0.00025 0.00043 -0.00010
Cl8 -0.00015 -0.00014 -0.00026
Cl9 -0.00006 0.00017 0.00052
Cl10 -0.00030 0.00026 0.00047
Cl11 0.00032 -0.00039 0.00008
Cl12 -0.00024 -0.00013 0.00086
Cl13 0.00009 0.00034 0.00043
Cl14 -0.00034 0.00029 -0.00027
Cl15 0.00068 -0.00129 0.00237
Cl16 0.00000 -0.00015 0.00011
Cl17 -0.00045 0.00082 0.00025
Cl18 0.00054 0.00011 0.00066
Cl19 0.00036 0.00018 -0.00015
Cl20 -0.00004 0.00056 -0.00029
Cl21 0.00032 0.00022 0.00054
Cl22 -0.00140 -0.00059 -0.00100
Cl23 0.00048 0.00052 0.00075
Cl24 0.00138 -0.00183 0.00164
Cl25 -0.00357 0.00374 -0.00101
Cl26 0.00026 0.00069 -0.00050
Cl27 0.00372 -0.00068 0.00066
Cl28 0.00042 0.00070 -0.00010
Cl29 0.00055 0.00039 -0.00036
Cl30 -0.02333 -0.09880 0.01124
Cl31 -0.00010 0.00119 -0.00042
Cl32 0.00030 0.00054 -0.00018
Cl33 -0.00470 0.00733 -0.00175
Cl34 0.00188 0.00314 0.00071
Cl35 0.00181 0.00534 -0.00743
Cl36 0.00022 0.00027 0.00357
Rb1 -0.00005 -0.00077 -0.00047
Rb2 0.00007 0.00008 -0.00023
Rb3 0.00466 0.00646 0.00315
Rb4 0.00103 0.00104 -0.00062
Tl1 0.00012 -0.00019 0.00023
Tl2 -0.00056 0.00310 0.00107
Tl3 0.00045 -0.00153 0.00137
Tl4 0.00085 0.00153 0.00079
V1 -0.00011 -0.00011 0.00107
V2 -0.00013 0.00012 -0.00058
V3 -0.00095 -0.00072 0.00034
V4 -0.00038 -0.00050 -0.00129
V5 0.00028 -0.00044 0.00009
V6 -0.00031 0.00022 -0.00098
V7 -0.00011 -0.00010 -0.00036
V8 -0.00415 0.02313 -0.01418
V9 0.00083 -0.00128 0.00059
V10 0.01918 0.04832 0.00394
V11 -0.00001 -0.00128 0.00021
V12 -0.00100 0.00023 -0.00092
K1 0.00011 0.00013 0.00007
K2 -0.00006 0.00024 -0.00101
K3 -0.00004 -0.00011 0.00060
K4 0.00023 -0.00078 0.00046

Cl30 moved by -0.00479 -0.01422 0.00001; energy -139168.404703
Cl1 0.00002 0.00011 0.00037
Cl2 0.00011 0.00013 0.00051
Cl3 0.00019 -0.00001 -0.00013
Cl4 -0.00043 -0.00153 0.00429
Cl5 0.00009 0.00013 0.00011
Cl6 -0.00046 -0.00031 -0.00054
Cl7 0.00012 -0.00030 0.00076
Cl8 -0.00015 -0.00038 0.00077
Cl9 -0.00042 -0.00048 -0.00046
Cl10 -0.00040 -0.00003 0.00033
Cl11 -0.00047 -0.00044 -0.00089
Cl12 -0.00017 -0.00001 0.00030
Cl13 -0.00014 -0.00107 -0.00033
Cl14 0.00023 -0.00081 -0.00034
Cl15 -0.00066 0.00239 -0.00148
Cl16 -0.00005 -0.00043 -0.00005
Cl17 -0.00012 -0.00059 -0.00060
Cl18 0.00039 0.00049 0.00019
Cl19 -0.00007 -0.00103 0.00047
Cl20 -0.00016 -0.00105 -0.00025
Cl21 -0.00022 0.00074 0.00062
Cl22 0.00135 0.00124 0.00172
Cl23 0.00036 0.00064 0.00046
Cl24 -0.00092 0.00235 -0.00126
Cl25 0.00277 -0.00277 0.00094
Cl26 0.00019 -0.00060 -0.00001
Cl27 -0.00372 0.00000 -0.00178
Cl28 -0.00019 -0.00050 -0.00041
Cl29 -0.00022 0.00093 0.00040
Cl30 0.02431 0.10222 -0.01226
Cl31 0.00032 -0.00103 -0.00029
Cl32 0.00014 0.00026 0.00063
Cl33 0.00463 -0.00873 0.00097
Cl34 -0.00254 -0.00371 -0.00179
Cl35 -0.00204 -0.00592 0.00678
Cl36 -0.00090 -0.00124 -0.00414
Rb1 -0.00052 0.00076 0.00038
Rb2 -0.00002 0.00017 0.00014
Rb3 -0.00445 -0.00678 -0.00243
Rb4 -0.00110 -0.00177 0.00044
Tl1 0.00000 0.00027 -0.00080
Tl2 0.00035 -0.00243 -0.00079
Tl3 -0.00006 0.00250 -0.00043
Tl4 -0.00030 -0.00128 -0.00039
V1 -0.00012 -0.00066 -0.00161
V2 0.00037 0.00015 0.00047
V3 0.00038 0.00010 -0.00075
V4 -0.00023 -0.00088 -0.00095
V5 0.00039 0.00150 0.00061
V6 -0.00009 -0.00145 -0.00050
V7 -0.00012 0.00063 -0.00060
V8 0.00413 -0.02310 0.01450
V9 -0.00051 0.00016 0.00007
V10 -0.02035 -0.05019 -0.00276
V11 -0.00037 0.00147 0.00089
V12 0.00165 0.00074 0.00232
K1 -0.00013 -0.00020 -0.00120
K2 -0.00003 0.00020 0.00004
K3 0.00001 0.00044 -0.00035
K4 0.00035 0.00098 0.00008

Cl30 moved by 0.00333 0.00548 0.01356; energy -139168.405033
Cl1 0.00006 -0.00058 0.00062
Cl2 0.00006 0.00002 0.00064
Cl3 0.00007 0.00055 0.00090
Cl4 -0.00066 -0.00202 0.00223
Cl5 0.00006 -0.00033 0.00058
Cl6 -0.00036 -0.00049 0.00056
Cl7 0.00009 -0.00018 0.00067
Cl8 -0.00022 -0.00039 0.00052
Cl9 -0.00006 0.00031 0.00057
Cl10 -0.00020 0.00025 0.00081
Cl11 0.00007 0.00020 -0.00024
Cl12 -0.00038 0.00008 0.00131
Cl13 0.00005 0.00009 0.00039
Cl14 -0.00019 -0.00018 -0.00045
Cl15 0.00225 0.00029 0.00687
Cl16 -0.00002 -0.00031 0.00036
Cl17 -0.00044 0.00088 -0.00014
Cl18 0.00084 0.00062 0.00098
Cl19 0.00018 -0.00053 0.00025
Cl20 -0.00007 0.00017 -0.00060
Cl21 0.00041 0.00038 0.00108
Cl22 0.00149 -0.00222 0.00201
Cl23 0.00070 0.00059 0.00149
Cl24 0.00376 -0.00051 0.00092
Cl25 -0.00056 -0.00003 -0.00094
Cl26 0.00022 0.00023 -0.00058
Cl27 0.00329 0.00032 -0.00055
Cl28 0.00041 0.00042 -0.00058
Cl29 0.00022 0.00019 -0.00054
Cl30 -0.03128 -0.02195 -0.04914
Cl31 0.00009 0.00036 -0.00064
Cl32 0.00024 0.00023 0.00029
Cl33 -0.00279 0.00241 -0.00378
Cl34 0.00093 0.00251 -0.00145
Cl35 -0.00246 -0.00414 -0.00121
Cl36 0.00169 0.00364 0.00406
Rb1 -0.00006 -0.00068 -0.00035
Rb2 0.00006 -0.00005 -0.00055
Rb3 0.00374 0.00474 0.00317
Rb4 -0.00063 0.00011 0.00145
Tl1 -0.00015 0.00055 -0.00114
Tl2 0.00084 0.00100 0.00033
Tl3 0.00029 0.00020 0.00132
Tl4 -0.00046 0.00146 -0.00069
V1 -0.00026 -0.00024 -0.00093
V2 -0.00004 -0.00043 -0.00103
V3 0.00010 0.00001 -0.00005
V4 -0.00054 -0.00105 -0.00220
V5 0.00026 0.00004 0.00025
V6 -0.00184 -0.00049 -0.00198
V7 -0.00023 0.00025 -0.00110
V8 0.01113 -0.00933 0.02462
V9 0.00023 -0.00061 0.00076
V10 0.01091 0.02397 0.01088
V11 -0.00005 -0.00041 0.00134
V12 -0.00092 -0.00027 0.00012
K1 0.00032 0.00037 -0.00127
K2 -0.00008 -0.00032 -0.00164
K3 -0.00029 0.00038 0.00106
K4 0.00021 -0.00009 0.00037

Cl30 moved by -0.00333 -0.00548 -0.01356; energy -139168.405050
Cl1 0.00030 0.00048 -0.00036
Cl2 -0.00022 0.00038 -0.00012
Cl3 0.00018 -0.00087 -0.00104
Cl4 0.00127 0.00240 -0.00237
Cl5 -0.00002 0.00002 -0.00037
Cl6 0.00002 -0.00101 -0.00092
Cl7 0.00028 0.00030 -0.00001
Cl8 -0.00009 -0.00014 -0.00001
Cl9 -0.00042 -0.00062 -0.00050
Cl10 -0.00050 -0.00002 0.00000
Cl11 -0.00022 -0.00104 -0.00056
Cl12 -0.00004 -0.00023 -0.00016
Cl13 -0.00009 -0.00083 -0.00030
Cl14 0.00008 -0.00035 -0.00016
Cl15 -0.00216 0.00081 -0.00577
Cl16 -0.00003 -0.00027 -0.00031
Cl17 -0.00013 -0.00064 -0.00022
Cl18 0.00010 -0.00002 -0.00013
Cl19 0.00011 -0.00032 0.00008
Cl20 -0.00013 -0.00066 0.00005
Cl21 -0.00031 0.00058 0.00008
Cl22 -0.00153 0.00282 -0.00129
Cl23 0.00015 0.00056 -0.00027
Cl24 -0.00326 0.00102 -0.00053
Cl25 -0.00014 0.00092 0.00091
Cl26 0.00023 -0.00014 0.00008
Cl27 -0.00330 -0.00104 -0.00056
Cl28 -0.00019 -0.00022 0.00007
Cl29 0.00010 0.00113 0.00058
Cl30 0.03078 0.02336 0.04735
Cl31 0.00014 -0.00021 -0.00007
Cl32 0.00020 0.00056 0.00017
Cl33 0.00262 -0.00360 0.00298
Cl34 -0.00156 -0.00305 0.00041
Cl35 0.00228 0.00369 0.00038
Cl36 -0.00245 -0.00479 -0.00475
Rb1 -0.00052 0.00068 0.00025
Rb2 -0.00002 0.00029 0.00046
Rb3 -0.00369 -0.00526 -0.00261
Rb4 0.00051 -0.00084 -0.00161
Tl1 0.00027 -0.00046 0.00056
Tl2 -0.00102 -0.00038 -0.00009
Tl3 0.00010 0.00077 -0.00038
Tl4 0.00101 -0.00123 0.00110
V1 0.00004 -0.00054 0.00038
V2 0.00028 0.00071 0.00092
V3 -0.00066 -0.00062 -0.00038
V4 -0.00006 -0.00032 -0.00003
V5 0.00041 0.00103 0.00046
V6 0.00142 -0.00075 0.00050
V7 -0.00001 0.00028 0.00014
V8 -0.01097 0.00874 -0.02399
V9 0.00008 -0.00051 -0.00011
V10 -0.01071 -0.02299 -0.00910
V11 -0.00033 0.00061 -0.00022
V12 0.00157 0.00125 0.00125
K1 -0.00033 -0.00043 0.00014
K2 -0.00001 0.00076 0.00068
K3 0.00026 -0.00005 -0.00080
K4 0.00037 0.00029 0.00016

Cl31 moved by 0.01500 -0.00002 -0.00004; energy -139168.405145
Cl1 0.00021 0.00017 0.00036
Cl2 -0.00005 0.00023 0.00030
Cl3 -0.00012 -0.00018 0.00002
Cl4 0.00073 0.00030 -0.00007
Cl5 0.00011 -0.00009 0.00017
Cl6 -0.00008 -0.00061 -0.00027
Cl7 0.00045 -0.00002 0.00050
Cl8 -0.00018 -0.00019 -0.00043
Cl9 0.00022 -0.00022 0.00001
Cl10 -0.00063 0.00020 0.00015
Cl11 0.00195 0.00273 -0.00229
Cl12 -0.00031 -0.00018 0.00066
Cl13 0.00066 -0.00014 0.00011
Cl14 -0.00059 0.00053 0.00157
Cl15 0.00013 0.00043 0.00045
Cl16 0.00010 -0.00013 0.00040
Cl17 -0.00037 -0.00125 0.00205
Cl18 0.00043 0.00036 0.00032
Cl19 0.00087 -0.00018 0.00018
Cl20 0.00559 -0.00152 0.00368
Cl21 -0.00001 0.00046 0.00059
Cl22 -0.00004 0.00037 0.00045
Cl23 0.00037 0.00058 0.00094
Cl24 0.00024 0.00031 0.00014
Cl25 -0.00113 -0.00680 -0.00032
Cl26 0.00526 0.00303 0.00122
Cl27 0.00007 -0.00034 -0.00056
Cl28 -0.00068 0.00405 -0.00443
Cl29 0.00008 0.00308 0.00061
Cl30 -0.00004 -0.00037 -0.00046
Cl31 -0.04512 -0.00488 -0.02520
Cl32 -0.00020 0.00116 0.00191
Cl33 -0.00062 -0.00149 -0.00082
Cl34 0.00013 -0.00050 -0.00044
Cl35 -0.00005 -0.00074 -0.00035
Cl36 -0.00016 -0.00063 -0.00031
Rb1 0.00386 -0.00258 0.00592
Rb2 0.00033 0.00013 -0.00026
Rb3 -0.00089 -0.00022 0.00060
Rb4 0.00033 -0.00011 -0.00017
Tl1 0.00010 -0.00010 -0.00074
Tl2 -0.00012 -0.00013 0.00010
Tl3 0.00050 0.00077 0.00153
Tl4 0.00057 0.00016 0.00049
V1 -0.00032 -0.00048 -0.00014
V2 0.00011 0.00014 0.00044
V3 -0.00072 -0.00105 -0.00134
V4 0.00006 -0.00072 -0.00112
V5 -0.00037 0.00001 -0.00131
V6 -0.00027 -0.00062 -0.00087
V7 -0.00050 0.00009 -0.00046
V8 -0.00014 0.00025 -0.00001
V9 0.01651 0.01556 0.00261
V10 0.00043 0.00143 0.00088
V11 0.01475 -0.01027 0.01296
V12 -0.00057 0.00055 0.00054
K1 -0.00007 0.00008 -0.00054
K2 -0.00021 0.00031 -0.00061
K3 -0.00046 -0.00091 -0.00029
K4 -0.00008 0.00018 0.00096

Cl31 moved by -0.01500 0.00002 0.00004; energy -139168.405142
Cl1 0.00015 -0.00028 -0.00009
Cl2 -0.00012 0.00017 0.00023
Cl3 0.00037 -0.00013 -0.00016
Cl4 -0.00015 0.00003 -0.00006
Cl5 -0.00008 -0.00023 0.00005
Cl6 -0.00027 -0.00088 -0.00010
Cl7 -0.00008 0.00014 0.00016
Cl8 -0.00012 -0.00033 0.00096
Cl9 -0.00070 -0.00009 0.00005
Cl10 -0.00008 0.00003 0.00066
Cl11 -0.00208 -0.00351 0.00144
Cl12 -0.00011 0.00003 0.00049
Cl13 -0.00070 -0.00061 -0.00002
Cl14 0.00046 -0.00107 -0.00221
Cl15 -0.00009 0.00070 0.00047
Cl16 -0.00016 -0.00045 -0.00035
Cl17 -0.00021 0.00148 -0.00240
Cl18 0.00051 0.00025 0.00053
Cl19 -0.00059 -0.00067 0.00015
Cl20 -0.00563 0.00098 -0.00410
Cl21 0.00010 0.00050 0.00057
Cl22 0.00000 0.00025 0.00028
Cl23 0.00047 0.00058 0.00027
Cl24 0.00025 0.00022 0.00024
Cl25 0.00037 0.00770 0.00028
Cl26 -0.00493 -0.00304 -0.00176
Cl27 -0.00006 -0.00037 -0.00057
Cl28 0.00093 -0.00386 0.00390
Cl29 0.00027 -0.00176 -0.00057
Cl30 -0.00024 0.00014 -0.00056
Cl31 0.04533 0.00599 0.02433
Cl32 0.00066 -0.00034 -0.00143
Cl33 0.00047 0.00019 0.00001
Cl34 -0.00075 0.00000 -0.00062
Cl35 -0.00014 0.00024 -0.00042
Cl36 -0.00053 -0.00037 -0.00025
Rb1 -0.00451 0.00268 -0.00623
Rb2 -0.00029 0.00011 0.00018
Rb3 0.00075 -0.00059 -0.00010
Rb4 -0.00041 -0.00065 -0.00001
Tl1 0.00002 0.00019 0.00016
Tl2 -0.00009 0.00076 0.00019
Tl3 -0.00016 0.00023 -0.00055
Tl4 -0.00002 0.00007 -0.00009
V1 0.00009 -0.00029 -0.00041
V2 0.00013 0.00014 -0.00054
V3 0.00015 0.00044 0.00091
V4 -0.00066 -0.00065 -0.00111
V5 0.00106 0.00106 0.00201
V6 -0.00014 -0.00062 -0.00061
V7 0.00027 0.00044 -0.00050
V8 -0.00018 -0.00009 -0.00009
V9 -0.01634 -0.01727 -0.00206
V10 0.00026 0.00060 0.00091
V11 -0.01501 0.01015 -0.01140
V12 0.00121 0.00043 0.00085
K1 0.00006 -0.00015 -0.00059
K2 0.00012 0.00013 -0.00035
K3 0.00042 0.00125 0.00053
K4 0.00078 -0.00001 -0.00050

Cl31 moved by 0.00479 0.01422 -0.00001; energy -139168.404754
Cl1 0.00032 0.00033 0.00052
Cl2 -0.00013 0.00017 0.00050
Cl3 0.00005 0.00009 -0.00033
Cl4 0.00046 0.00046 0.00031
Cl5 0.00000 0.00002 0.00025
Cl6 0.00010 0.00005 -0.00050
Cl7 0.00048 -0.00021 0.00078
Cl8 -0.00017 -0.00028 0.00075
Cl9 -0.00024 -0.00023 -0.00026
Cl10 -0.00040 -0.00005 -0.00012
Cl11 0.00401 0.00425 -0.00352
Cl12 -0.00021 -0.00001 0.00021
Cl13 0.00003 -0.00081 0.00011
Cl14 0.00063 -0.00196 0.00173
Cl15 0.00003 0.00084 0.00056
Cl16 -0.00001 -0.00034 0.00010
Cl17 -0.00161 -0.00093 -0.00146
Cl18 0.00050 0.00069 0.00001
Cl19 0.00001 -0.00055 0.00054
Cl20 0.00127 -0.00227 0.00134
Cl21 0.00000 0.00049 0.00051
Cl22 0.00016 0.00029 0.00073
Cl23 0.00043 0.00050 0.00027
Cl24 0.00052 0.00075 0.00016
Cl25 -0.00477 0.00878 -0.00099
Cl26 0.00395 -0.00021 0.00089
Cl27 -0.00007 0.00035 -0.00045
Cl28 0.00245 0.00513 -0.00686
Cl29 0.00250 0.00420 0.00154
Cl30 -0.00040 0.00102 -0.00061
Cl31 -0.01881 -0.09547 0.01602
Cl32 0.00090 0.00147 0.00415
Cl33 -0.00185 0.00587 0.00161
Cl34 -0.00041 -0.00026 -0.00040
Cl35 -0.00027 -0.00003 -0.00014
Cl36 -0.00023 0.00006 -0.00042
Rb1 -0.00129 0.00104 -0.00153
Rb2 0.00009 0.00018 0.00024
Rb3 -0.00058 -0.00063 0.00073
Rb4 0.00012 -0.00136 0.00039
Tl1 0.00001 0.00022 -0.00118
Tl2 -0.00041 -0.00152 0.00028
Tl3 0.00146 0.00172 -0.00123
Tl4 0.00059 -0.00127 -0.00058
V1 -0.00024 -0.00043 -0.00082
V2 0.00006 -0.00002 0.00133
V3 -0.00147 -0.00058 -0.00168
V4 -0.00009 -0.00085 -0.00059
V5 0.00039 0.00130 0.00017
V6 -0.00033 -0.00092 -0.00065
V7 -0.00011 0.00039 -0.00074
V8 -0.00024 -0.00093 -0.00111
V9 0.01964 0.04845 0.00340
V10 0.00130 0.00016 0.00095
V11 -0.00522 0.02195 -0.01444
V12 -0.00083 -0.00016 0.00079
K1 -0.00005 0.00009 -0.00065
K2 -0.00008 0.00006 -0.00023
K3 -0.00113 -0.00096 -0.00100
K4 -0.00080 0.00188 0.00062

Cl31 moved by -0.00479 -0.01422 0.00001; energy -139168.404729
Cl1 0.00004 -0.00042 -0.00026
Cl2 -0.00003 0.00023 0.00003
Cl3 0.00020 -0.00041 0.00019
Cl4 0.00012 -0.00012 -0.00043
Cl5 0.00004 -0.00034 -0.00003
Cl6 -0.00045 -0.00153 0.00013
Cl7 -0.00011 0.00033 -0.00011
Cl8 -0.00014 -0.00024 -0.00024
Cl9 -0.00023 -0.00009 0.00032
Cl10 -0.00030 0.00027 0.00093
Cl11 -0.00403 -0.00495 0.00261
Cl12 -0.00021 -0.00014 0.00094
Cl13 -0.00007 0.00007 -0.00003
Cl14 -0.00075 0.00140 -0.00236
Cl15 0.00000 0.00029 0.00036
Cl16 -0.00004 -0.00024 -0.00006
Cl17 0.00105 0.00119 0.00110
Cl18 0.00043 -0.00008 0.00085
Cl19 0.00027 -0.00030 -0.00021
Cl20 -0.00149 0.00176 -0.00189
Cl21 0.00009 0.00047 0.00065
Cl22 -0.00020 0.00034 0.00001
Cl23 0.00041 0.00066 0.00095
Cl24 -0.00004 -0.00022 0.00023
Cl25 0.00413 -0.00801 0.00096
Cl26 -0.00350 0.00033 -0.00139
Cl27 0.00008 -0.00106 -0.00068
Cl28 -0.00227 -0.00502 0.00646
Cl29 -0.00222 -0.00293 -0.00153
Cl30 0.00012 -0.00124 -0.00041
Cl31 0.02056 0.09962 -0.01656
Cl32 -0.00046 -0.00066 -0.00370
Cl33 0.00163 -0.00693 -0.00235
Cl34 -0.00021 -0.00026 -0.00065
Cl35 0.00007 -0.00048 -0.00062
Cl36 -0.00046 -0.00106 -0.00014
Rb1 0.00072 -0.00106 0.00144
Rb2 -0.00004 0.00006 -0.00033
Rb3 0.00044 -0.00019 -0.00023
Rb4 -0.00020 0.00060 -0.00057
Tl1 0.00011 -0.00012 0.00060
Tl2 0.00020 0.00216 0.00002
Tl3 -0.00106 -0.00072 0.00216
Tl4 -0.00004 0.00149 0.00099
V1 0.00001 -0.00034 0.00026
V2 0.00017 0.00030 -0.00142
V3 0.00092 -0.00004 0.00127
V4 -0.00051 -0.00052 -0.00164
V5 0.00029 -0.00022 0.00055
V6 -0.00008 -0.00032 -0.00085
V7 -0.00012 0.00015 -0.00022
V8 -0.00008 0.00109 0.00098
V9 -0.02119 -0.05355 -0.00332
V10 -0.00060 0.00188 0.00084
V11 0.00511 -0.02184 0.01591
V12 0.00146 0.00114 0.00059
K1 0.00004 -0.00015 -0.00049
K2 -0.00002 0.00038 -0.00073
K3 0.00108 0.00129 0.00123
K4 0.00138 -0.00167 -0.00009

Cl31 moved by 0.00333 0.00548 0.01356; energy -139168.405021
Cl1 0.00041 0.00040 0.00071
Cl2 -0.00017 0.00051 0.00085
Cl3 0.00000 -0.00037 0.00025
Cl4 0.00062 0.00049 0.00017
Cl5 0.00011 -0.00010 0.00058
Cl6 -0.00016 -0.00072 -0.00014
Cl7 0.00046 0.00017 0.00092
Cl8 -0.00021 -0.00012 0.00144
Cl9 0.00012 -0.00047 0.00007
Cl10 -0.00049 -0.00040 0.00121
Cl11 -0.00007 -0.00036 -0.00145
Cl12 -0.00036 -0.00032 0.00102
Cl13 0.00015 -0.00065 0.00064
Cl14 0.00177 -0.00036 0.00590
Cl15 0.00018 0.00045 0.00059
Cl16 0.00011 -0.00017 0.00081
Cl17 0.00106 -0.00231 0.00121
Cl18 0.00052 0.00001 0.00076
Cl19 -0.00007 -0.00004 0.00095
Cl20 0.00361 -0.00089 0.00036
Cl21 0.00004 0.00055 0.00090
Cl22 0.00016 0.00050 0.00072
Cl23 0.00042 0.00058 0.00133
Cl24 0.00035 0.00039 0.00009
Cl25 -0.00289 0.00319 -0.00345
Cl26 0.00362 0.00096 -0.00019
Cl27 -0.00013 -0.00021 -0.00086
Cl28 -0.00263 -0.00421 -0.00066
Cl29 0.00158 0.00343 -0.00057
Cl30 -0.00026 0.00025 -0.00081
Cl31 -0.03432 -0.01409 -0.05353
Cl32 0.00239 0.00487 0.00485
Cl33 -0.00108 0.00295 -0.00025
Cl34 -0.00033 -0.00012 -0.00133
Cl35 -0.00017 0.00027 -0.00052
Cl36 -0.00025 -0.00057 -0.00060
Rb1 0.00481 -0.00306 0.00724
Rb2 0.00027 0.00046 -0.00089
Rb3 -0.00039 -0.00003 0.00111
Rb4 0.00009 -0.00007 0.00026
Tl1 0.00004 -0.00035 -0.00202
Tl2 -0.00037 -0.00023 0.00034
Tl3 0.00137 -0.00003 0.00085
Tl4 0.00071 -0.00071 -0.00005
V1 -0.00031 -0.00071 -0.00123
V2 0.00027 0.00075 -0.00016
V3 -0.00175 -0.00113 -0.00097
V4 -0.00038 -0.00033 -0.00200
V5 -0.00101 0.00052 -0.00079
V6 -0.00039 -0.00064 -0.00117
V7 -0.00025 0.00005 -0.00160
V8 -0.00031 -0.00027 -0.00018
V9 0.01136 0.02243 0.01153
V10 0.00086 0.00084 0.00158
V11 0.01132 -0.01132 0.02560
V12 0.00026 0.00053 0.00106
K1 0.00004 -0.00016 -0.00109
K2 -0.00013 0.00051 -0.00098
K3 -0.00068 -0.00110 0.00024
K4 0.00050 0.00056 0.00135

Cl31 moved by -0.00333 -0.00548 -0.01356; energy -139168.405028
Cl1 -0.00006 -0.00051 -0.00044
Cl2 0.00002 -0.00011 -0.00032
Cl3 0.00025 0.00006 -0.00038
Cl4 -0.00004 -0.00016 -0.00029
Cl5 -0.00007 -0.00022 -0.00036
Cl6 -0.00020 -0.00077 -0.00022
Cl7 -0.00009 -0.00005 -0.00025
Cl8 -0.00009 -0.00041 -0.00092
Cl9 -0.00061 0.00016 0.00000
Cl10 -0.00022 0.00063 -0.00041
Cl11 -0.00010 -0.00050 0.00064
Cl12 -0.00005 0.00018 0.00013
Cl13 -0.00019 -0.00010 -0.00055
Cl14 -0.00182 -0.00020 -0.00632
Cl15 -0.00015 0.00067 0.00032
Cl16 -0.00015 -0.00041 -0.00076
Cl17 -0.00162 0.00251 -0.00157
Cl18 0.00041 0.00059 0.00009
Cl19 0.00035 -0.00081 -0.00062
Cl20 -0.00378 0.00037 -0.00091
Cl21 0.00006 0.00041 0.00026
Cl22 -0.00021 0.00013 0.00001
Cl23 0.00042 0.00058 -0.00012
Cl24 0.00014 0.00014 0.00030
Cl25 0.00214 -0.00219 0.00341
Cl26 -0.00318 -0.00088 -0.00029
Cl27 0.00014 -0.00050 -0.00026
Cl28 0.00287 0.00445 0.00009
Cl29 -0.00126 -0.00211 0.00063
Cl30 -0.00003 -0.00047 -0.00022
Cl31 0.03483 0.01594 0.05226
Cl32 -0.00201 -0.00422 -0.00450
Cl33 0.00090 -0.00416 -0.00057
Cl34 -0.00029 -0.00039 0.00026
Cl35 -0.00002 -0.00077 -0.00025
Cl36 -0.00044 -0.00043 0.00004
Rb1 -0.00562 0.00327 -0.00763
Rb2 -0.00022 -0.00021 0.00080
Rb3 0.00025 -0.00077 -0.00061
Rb4 -0.00017 -0.00069 -0.00043
Tl1 0.00009 0.00044 0.00145
Tl2 0.00015 0.00087 -0.00004
Tl3 -0.00100 0.00103 0.00014
Tl4 -0.00016 0.00094 0.00044
V1 0.00008 -0.00006 0.00067
V2 -0.00004 -0.00048 0.00005
V3 0.00121 0.00051 0.00053
V4 -0.00022 -0.00105 -0.00024
V5 0.00167 0.00056 0.00151
V6 -0.00002 -0.00060 -0.00032
V7 0.00001 0.00048 0.00064
V8 -0.00001 0.00043 0.00008
V9 -0.01155 -0.02461 -0.01088
V10 -0.00016 0.00120 0.00022
V11 -0.01120 0.01072 -0.02371
V12 0.00039 0.00045 0.00033
K1 -0.00006 0.00009 -0.00005
K2 0.00004 -0.00006 0.00002
K3 0.00063 0.00143 0.00001
K4 0.00011 -0.00036 -0.00083

Cl32 moved by 0.01500 -0.00002 -0.00004; energy -139168.404943
Cl1 0.00120 0.00261 0.00233
Cl2 0.00448 -0.00184 -0.00375
Cl3 -0.00001 0.00010 0.00001
Cl4 0.00447 0.00241 -0.00001
Cl5 0.00068 0.00003 0.00000
Cl6 -0.00057 -0.00108 -0.00028
Cl7 0.00484 -0.00040 0.00322
Cl8 0.00035 -0.00025 0.00049
Cl9 0.00005 -0.00038 0.00005
Cl10 0.00160 0.00364 -0.00145
Cl11 -0.00005 -0.00026 -0.00028
Cl12 -0.00011 0.00013 0.00035
Cl13 -0.00005 -0.00045 -0.00003
Cl14 -0.00006 -0.00018 -0.00016
Cl15 0.00006 0.00055 0.00043
Cl16 -0.00021 -0.00027 0.00005
Cl17 -0.00020 0.00017 0.00000
Cl18 0.00037 0.00032 0.00036
Cl19 0.00006 -0.00040 0.00011
Cl20 0.00040 -0.00023 -0.00047
Cl21 -0.00009 0.00038 0.00050
Cl22 -0.00006 0.00035 0.00036
Cl23 0.00016 0.00045 0.00069
Cl24 0.00026 0.00038 0.00003
Cl25 0.00062 -0.00028 0.00417
Cl26 0.00582 -0.00208 -0.00791
Cl27 -0.00021 -0.00064 -0.00022
Cl28 -0.00150 0.00002 -0.00004
Cl29 -0.00044 0.00349 -0.00347
Cl30 0.00004 -0.00009 -0.00055
Cl31 -0.00033 0.00092 0.00182
Cl32 -0.07155 -0.01793 0.02082
Cl33 -0.00006 -0.00052 -0.00040
Cl34 -0.00030 -0.00054 -0.00050
Cl35 -0.00006 -0.00026 -0.00035
Cl36 0.00011 -0.00126 -0.00007
Rb1 0.00100 -0.00087 -0.00031
Rb2 0.00003 -0.00014 -0.00030
Rb3 -0.00044 -0.00061 0.00086
Rb4 0.00014 -0.00026 -0.00016
Tl1 0.00136 0.00037 0.00131
Tl2 -0.00034 -0.00077 0.00028
Tl3 0.00044 0.00057 0.00050
Tl4 0.00033 0.00161 0.00019
V1 -0.00240 -0.00114 -0.00189
V2 -0.00021 -0.00046 -0.00039
V3 0.04270 0.01297 -0.00849
V4 0.00035 -0.00100 -0.00061
V5 0.00027 0.00048 0.00044
V6 -0.00011 -0.00058 -0.00071
V7 -0.00009 0.00088 -0.00004
V8 -0.00025 0.00005 -0.00009
V9 0.01014 0.00023 -0.00635
V10 0.00034 0.00117 0.00068
V11 -0.00026 -0.00031 -0.00017
V12 0.00028 0.00085 0.00061
K1 -0.00051 0.00012 -0.00075
K2 -0.00010 0.00027 -0.00044
K3 -0.00005 0.00014 0.00007
K4 -0.00231 -0.00016 -0.00014

Cl32 moved by -0.01500 0.00002 0.00004; energy -139168.404920
Cl1 -0.00081 -0.00272 -0.00207
Cl2 -0.00454 0.00218 0.00414
Cl3 0.00025 -0.00041 -0.00015
Cl4 -0.00394 -0.00212 -0.00011
Cl5 -0.00065 -0.00035 0.00021
Cl6 0.00021 -0.00042 -0.00008
Cl7 -0.00456 0.00052 -0.00259
Cl8 -0.00065 -0.00028 0.00002
Cl9 -0.00052 0.00007 0.00002
Cl10 -0.00228 -0.00333 0.00221
Cl11 -0.00010 -0.00057 -0.00053
Cl12 -0.00031 -0.00027 0.00080
Cl13 0.00000 -0.00029 0.00011
Cl14 -0.00006 -0.00035 -0.00045
Cl15 -0.00002 0.00058 0.00048
Cl16 0.00016 -0.00031 0.00000
Cl17 -0.00036 0.00007 -0.00036
Cl18 0.00056 0.00028 0.00049
Cl19 0.00023 -0.00045 0.00021
Cl20 -0.00059 -0.00027 -0.00007
Cl21 0.00018 0.00058 0.00067
Cl22 0.00002 0.00028 0.00037
Cl23 0.00068 0.00071 0.00052
Cl24 0.00022 0.00015 0.00036
Cl25 -0.00135 0.00118 -0.00413
Cl26 -0.00547 0.00221 0.00755
Cl27 0.00021 -0.00007 -0.00090
Cl28 0.00172 0.00018 -0.00050
Cl29 0.00082 -0.00212 0.00349
Cl30 -0.00032 -0.00014 -0.00048
Cl31 0.00053 -0.00078 -0.00253
Cl32 0.07528 0.02017 -0.02076
Cl33 -0.00010 -0.00075 -0.00040
Cl34 -0.00032 0.00003 -0.00057
Cl35 -0.00014 -0.00024 -0.00042
Cl36 -0.00080 0.00025 -0.00049
Rb1 -0.00157 0.00090 0.00021
Rb2 0.00002 0.00039 0.00021
Rb3 0.00029 -0.00020 -0.00036
Rb4 -0.00021 -0.00050 -0.00002
Tl1 -0.00120 -0.00028 -0.00187
Tl2 0.00011 0.00140 0.00001
Tl3 -0.00005 0.00042 0.00044
Tl4 0.00025 -0.00137 0.00021
V1 0.00215 0.00037 0.00134
V2 0.00044 0.00073 0.00028
V3 -0.04666 -0.01507 0.00870
V4 -0.00094 -0.00037 -0.00162
V5 0.00040 0.00059 0.00027
V6 -0.00030 -0.00066 -0.00078
V7 -0.00014 -0.00033 -0.00091
V8 -0.00008 0.00012 -0.00001
V9 -0.00971 -0.00135 0.00676
V10 0.00035 0.00087 0.00111
V11 -0.00011 0.00050 0.00128
V12 0.00036 0.00013 0.00078
K1 0.00049 -0.00019 -0.00038
K2 0.00001 0.00018 -0.00052
K3 0.00001 0.00020 0.00018
K4 0.00287 0.00035 0.00066

Cl32 moved by 0.00479 0.01422 -0.00001; energy -139168.405112
Cl1 0.00346 0.00276 0.00226
Cl2 0.00037 -0.00092 0.00000
Cl3 0.00013 0.00052 0.00004
Cl4 0.00278 -0.00016 0.00000
Cl5 0.00004 0.00000 0.00075
Cl6 0.00017 0.00028 0.00001
Cl7 0.00048 -0.00152 0.00150
Cl8 0.00002 -0.00037 0.00070
Cl9 -0.00029 0.00018 0.00012
Cl10 0.00292 0.00462 -0.00208
Cl11 0.00009 0.00007 -0.00028
Cl12 -0.00002 0.00032 0.00032
Cl13 0.00000 -0.00038 0.00019
Cl14 0.00000 -0.00027 0.00002
Cl15 -0.00001 0.00054 0.00027
Cl16 -0.00004 -0.00044 0.00029
Cl17 -0.00018 0.00003 -0.00005
Cl18 0.00040 0.00043 0.00026
Cl19 0.00017 -0.00046 0.00029
Cl20 0.00007 -0.00028 -0.00004
Cl21 -0.00004 0.00031 0.00036
Cl22 -0.00003 0.00028 0.00032
Cl23 0.00027 0.00063 -0.00012
Cl24 0.00034 0.00044 -0.00031
Cl25 -0.00026 -0.00062 -0.00004
Cl26 -0.00201 -0.00211 0.00022
Cl27 -0.00002 0.00027 -0.00087
Cl28 -0.00050 -0.00135 0.00011
Cl29 0.00403 0.00569 -0.00757
Cl30 -0.00011 0.00005 -0.00075
Cl31 0.00070 0.00118 0.00464
Cl32 -0.04053 -0.03871 0.01235
Cl33 -0.00016 -0.00026 -0.00045
Cl34 -0.00041 0.00005 -0.00047
Cl35 -0.00010 -0.00016 -0.00050
Cl36 -0.00066 0.00090 -0.00043
Rb1 -0.00002 0.00101 0.00025
Rb2 0.00006 -0.00025 -0.00046
Rb3 -0.00030 -0.00004 0.00068
Rb4 0.00007 -0.00025 0.00023
Tl1 0.00070 0.00114 0.00157
Tl2 -0.00045 -0.00110 0.00020
Tl3 0.00048 0.00034 0.00002
Tl4 0.00014 0.00179 -0.00023
V1 -0.00143 0.00034 -0.00146
V2 -0.00028 -0.00143 -0.00048
V3 0.02793 0.01848 -0.00622
V4 -0.00001 -0.00138 -0.00026
V5 0.00021 0.00056 0.00000
V6 -0.00017 -0.00049 -0.00006
V7 -0.00024 0.00066 -0.00074
V8 -0.00020 -0.00012 0.00013
V9 0.00409 0.00801 -0.00496
V10 0.00057 0.00052 0.00117
V11 -0.00060 0.00090 -0.00014
V12 0.00012 -0.00044 0.00063
K1 -0.00026 0.00023 -0.00042
K2 -0.00005 -0.00013 -0.00056
K3 -0.00012 -0.00012 0.00008
K4 -0.00132 0.00023 -0.00005

Cl32 moved by -0.00479 -0.01422 0.00001; energy -139168.405095
Cl1 -0.00319 -0.00292 -0.00203
Cl2 -0.00056 0.00132 0.00056
Cl3 0.00012 -0.00083 -0.00018
Cl4 -0.00222 0.00052 -0.00012
Cl5 0.00000 -0.00031 -0.00054
Cl6 -0.00052 -0.00177 -0.00037
Cl7 -0.00007 0.00164 -0.00082
Cl8 -0.00033 -0.00016 -0.00019
Cl9 -0.00019 -0.00050 -0.00005
Cl10 -0.00351 -0.00426 0.00279
Cl11 -0.00023 -0.00090 -0.00052
Cl12 -0.00039 -0.00046 0.00083
Cl13 -0.00004 -0.00036 -0.00010
Cl14 -0.00011 -0.00027 -0.00063
Cl15 0.00004 0.00059 0.00065
Cl16 -0.00001 -0.00014 -0.00024
Cl17 -0.00038 0.00021 -0.00031
Cl18 0.00053 0.00017 0.00059
Cl19 0.00011 -0.00040 0.00004
Cl20 -0.00026 -0.00022 -0.00051
Cl21 0.00013 0.00065 0.00080
Cl22 -0.00002 0.00034 0.00042
Cl23 0.00057 0.00053 0.00133
Cl24 0.00014 0.00009 0.00070
Cl25 -0.00050 0.00154 -0.00003
Cl26 0.00254 0.00217 -0.00078
Cl27 0.00002 -0.00098 -0.00025
Cl28 0.00072 0.00154 -0.00065
Cl29 -0.00382 -0.00446 0.00779
Cl30 -0.00017 -0.00027 -0.00027
Cl31 -0.00047 -0.00101 -0.00525
Cl32 0.04250 0.03980 -0.01210
Cl33 0.00001 -0.00101 -0.00036
Cl34 -0.00021 -0.00057 -0.00059
Cl35 -0.00010 -0.00035 -0.00026
Cl36 -0.00003 -0.00190 -0.00013
Rb1 -0.00060 -0.00082 -0.00033
Rb2 -0.00001 0.00049 0.00037
Rb3 0.00015 -0.00077 -0.00018
Rb4 -0.00015 -0.00051 -0.00040
Tl1 -0.00056 -0.00102 -0.00212
Tl2 0.00023 0.00174 0.00009
Tl3 -0.00009 0.00065 0.00091
Tl4 0.00049 -0.00169 0.00065
V1 0.00120 -0.00113 0.00090
V2 0.00051 0.00168 0.00036
V3 -0.03009 -0.01953 0.00607
V4 -0.00059 0.00000 -0.00196
V5 0.00046 0.00052 0.00071
V6 -0.00024 -0.00075 -0.00143
V7 0.00001 -0.00013 -0.00021
V8 -0.00012 0.00028 -0.00024
V9 -0.00372 -0.00906 0.00537
V10 0.00012 0.00152 0.00062
V11 0.00022 -0.00068 0.00125
V12 0.00053 0.00142 0.00075
K1 0.00024 -0.00029 -0.00072
K2 -0.00004 0.00057 -0.00039
K3 0.00008 0.00045 0.00017
K4 0.00188 -0.00003 0.00057

Cl32 moved by 0.00333 0.00548 0.01356; energy -139168.404973
Cl1 0.00372 0.00297 0.00054
Cl2 -0.00325 0.00127 0.00183
Cl3 0.00011 -0.00014 -0.00034
Cl4 0.00159 0.00016 -0.00215
Cl5 0.00024 0.00028 0.00014
Cl6 -0.00021 -0.00053 -0.00045
Cl7 0.00321 -0.00019 0.00053
Cl8 -0.00004 0.00003 0.00106
Cl9 -0.00031 -0.00017 -0.00029
Cl10 -0.00038 0.00015 -0.00062
Cl11 0.00011 -0.00011 -0.00075
Cl12 -0.00026 -0.00014 0.00053
Cl13 -0.00016 0.00004 0.00073
Cl14 0.00017 0.00047 0.00090
Cl15 0.00017 0.00024 0.00071
Cl16 -0.00034 0.00064 0.00056
Cl17 0.00016 0.00015 0.00068
Cl18 0.00036 -0.00014 0.00077
Cl19 -0.00063 0.00029 0.00138
Cl20 0.00023 0.00013 0.00061
Cl21 -0.00030 -0.00042 0.00093
Cl22 0.00133 -0.00130 0.00269
Cl23 0.00036 -0.00013 0.00074
Cl24 0.00011 -0.00005 0.00067
Cl25 0.00305 -0.00131 0.00302
Cl26 -0.00724 0.00018 0.00173
Cl27 0.00011 -0.00027 -0.00078
Cl28 -0.00005 -0.00007 0.00415
Cl29 -0.00285 -0.00323 -0.00070
Cl30 0.00000 -0.00048 -0.00040
Cl31 0.00183 0.00385 0.00482
Cl32 -0.00420 -0.01121 -0.07039
Cl33 -0.00010 -0.00020 -0.00012
Cl34 -0.00035 0.00010 -0.00055
Cl35 -0.00006 -0.00015 0.00000
Cl36 -0.00050 -0.00003 -0.00048
Rb1 -0.00014 0.00049 0.00165
Rb2 -0.00006 -0.00040 -0.00083
Rb3 0.00024 0.00017 -0.00030
Rb4 -0.00005 0.00047 -0.00070
Tl1 0.00099 0.00158 0.00225
Tl2 0.00006 0.00020 0.00101
Tl3 0.00085 -0.00054 -0.00089
Tl4 0.00026 0.00056 0.00209
V1 -0.00065 -0.00086 0.00007
V2 0.00011 0.00008 0.00031
V3 0.00862 0.00573 0.00826
V4 0.00006 -0.00011 -0.00093
V5 0.00001 -0.00032 -0.00113
V6 -0.00021 0.00036 -0.00132
V7 0.00000 -0.00058 -0.00120
V8 -0.00048 0.00059 -0.00122
V9 -0.00316 0.00112 0.04157
V10 0.00038 0.00084 0.00084
V11 -0.00176 -0.00046 -0.00183
V12 0.00026 0.00019 0.00119
K1 -0.00016 0.00041 -0.00084
K2 -0.00009 0.00014 -0.00058
K3 -0.00012 -0.00022 -0.00049
K4 -0.00059 -0.00013 0.00140

Cl32 moved by -0.00333 -0.00548 -0.01356; energy -139168.404974
Cl1 -0.00345 -0.00314 -0.00027
Cl2 0.00314 -0.00087 -0.00129
Cl3 0.00014 -0.00017 0.00021
Cl4 -0.00099 0.00019 0.00204
Cl5 -0.00021 -0.00059 0.00009
Cl6 -0.00014 -0.00095 0.00009
Cl7 -0.00288 0.00031 0.00016
Cl8 -0.00027 -0.00056 -0.00054
Cl9 -0.00017 -0.00015 0.00036
Cl10 -0.00034 0.00006 0.00143
Cl11 -0.00026 -0.00073 -0.00006
Cl12 -0.00016 -0.00001 0.00063
Cl13 0.00012 -0.00078 -0.00064
Cl14 -0.00028 -0.00102 -0.00152
Cl15 -0.00014 0.00089 0.00021
Cl16 0.00029 -0.00123 -0.00050
Cl17 -0.00072 0.00008 -0.00104
Cl18 0.00058 0.00075 0.00009
Cl19 0.00094 -0.00115 -0.00107
Cl20 -0.00042 -0.00063 -0.00116
Cl21 0.00041 0.00140 0.00023
Cl22 -0.00141 0.00197 -0.00201
Cl23 0.00048 0.00130 0.00048
Cl24 0.00038 0.00059 -0.00029
Cl25 -0.00375 0.00220 -0.00304
Cl26 0.00767 -0.00010 -0.00227
Cl27 -0.00010 -0.00044 -0.00036
Cl28 0.00025 0.00025 -0.00461
Cl29 0.00321 0.00461 0.00064
Cl30 -0.00029 0.00025 -0.00063
Cl31 -0.00158 -0.00363 -0.00542
Cl32 0.00509 0.01215 0.06794
Cl33 -0.00006 -0.00107 -0.00070
Cl34 -0.00027 -0.00061 -0.00052
Cl35 -0.00014 -0.00035 -0.00077
Cl36 -0.00019 -0.00096 -0.00009
Rb1 -0.00045 -0.00043 -0.00175
Rb2 0.00010 0.00066 0.00073
Rb3 -0.00039 -0.00097 0.00082
Rb4 -0.00003 -0.00123 0.00053
Tl1 -0.00092 -0.00155 -0.00319
Tl2 -0.00029 0.00042 -0.00072
Tl3 -0.00045 0.00152 0.00184
Tl4 0.00030 -0.00034 -0.00169
V1 0.00042 0.00008 -0.00065
V2 0.00012 0.00020 -0.00042
V3 -0.00917 -0.00632 -0.00870
V4 -0.00067 -0.00127 -0.00132
V5 0.00066 0.00141 0.00185
V6 -0.00020 -0.00162 -0.00017
V7 -0.00025 0.00112 0.00023
V8 0.00017 -0.00044 0.00114
V9 0.00310 -0.00242 -0.03766
V10 0.00032 0.00120 0.00097
V11 0.00137 0.00066 0.00295
V12 0.00039 0.00078 0.00020
K1 0.00014 -0.00049 -0.00030
K2 0.00000 0.00031 -0.00039
K3 0.00008 0.00056 0.00076
K4 0.00117 0.00034 -0.00087

Cl33 moved by 0.01500 -0.00002 -0.00004; energy -139168.404928
Cl1 0.00026 0.00042 -0.00025
Cl2 -0.00003 0.00011 0.00029
Cl3 -0.00007 -0.00029 -0.00024
Cl4 0.00003 0.00044 0.00000
Cl5 -0.00009 -0.00027 0.00018
Cl6 0.00045 -0.00069 -0.00001
Cl7 0.00013 0.00008 0.00034
Cl8 -0.00028 -0.00030 -0.00016
Cl9 0.00032 -0.00001 0.00017
Cl10 -0.00037 0.00002 0.00027
Cl11 0.00468 -0.00147 -0.00500
Cl12 -0.00019 -0.00006 0.00045
Cl13 0.00037 -0.00007 -0.00030
Cl14 -0.00007 -0.00088 0.00001
Cl15 -0.00165 0.00080 0.00056
Cl16 0.00011 -0.00033 0.00003
Cl17 -0.00021 -0.00003 -0.00020
Cl18 0.00054 0.00049 0.00056
Cl19 0.00069 -0.00053 0.00028
Cl20 0.00025 -0.00038 -0.00032
Cl21 0.00061 0.00034 0.00048
Cl22 -0.00040 0.00112 0.00258
Cl23 0.00044 0.00063 0.00080
Cl24 0.00139 0.00406 0.00300
Cl25 -0.00021 0.00011 -0.00002
Cl26 0.00009 0.00025 -0.00015
Cl27 0.00386 -0.00166 0.00084
Cl28 -0.00012 0.00036 -0.00010
Cl29 0.00037 0.00081 0.00009
Cl30 -0.00102 -0.00477 -0.00141
Cl31 -0.00044 -0.00159 -0.00064
Cl32 0.00024 0.00030 0.00024
Cl33 -0.07327 0.02604 0.00217
Cl34 0.00478 0.00196 0.00083
Cl35 0.00531 -0.00401 -0.00789
Cl36 0.00060 -0.00124 0.00315
Rb1 0.00040 -0.00032 -0.00022
Rb2 0.00010 0.00012 -0.00001
Rb3 0.00022 -0.00048 0.00035
Rb4 -0.00072 0.00017 0.00024
Tl1 -0.00022 0.00016 -0.00052
Tl2 0.00073 -0.00082 0.00110
Tl3 0.00242 0.00036 0.00058
Tl4 0.00007 0.00078 -0.00016
V1 0.00008 -0.00041 -0.00009
V2 0.00000 -0.00010 0.00088
V3 -0.00020 -0.00057 -0.00039
V4 -0.00037 -0.00060 -0.00101
V5 -0.00018 0.00069 0.00026
V6 -0.00025 -0.00092 -0.00166
V7 -0.00029 0.00036 -0.00034
V8 0.01125 -0.00536 -0.00424
V9 0.00045 -0.00022 0.00024
V10 0.03900 -0.01335 0.00373
V11 -0.00033 0.00078 0.00049
V12 -0.00209 -0.00026 -0.00095
K1 0.00023 0.00002 -0.00007
K2 -0.00009 0.00012 -0.00062
K3 0.00268 -0.00016 0.00154
K4 0.00001 0.00024 0.00024

Cl33 moved by -0.01500 0.00002 0.00004; energy -139168.404917
Cl1 0.00010 -0.00053 0.00051
Cl2 -0.00013 0.00029 0.00023
Cl3 0.00032 -0.00002 0.00010
Cl4 0.00055 -0.00011 -0.00012
Cl5 0.00013 -0.00004 0.00003
Cl6 -0.00081 -0.00080 -0.00035
Cl7 0.00024 0.00004 0.00032
Cl8 -0.00002 -0.00022 0.00068
Cl9 -0.00079 -0.00031 -0.00011
Cl10 -0.00034 0.00021 0.00053
Cl11 -0.00473 0.00059 0.00405
Cl12 -0.00022 -0.00008 0.00069
Cl13 -0.00041 -0.00067 0.00039
Cl14 -0.00004 0.00034 -0.00062
Cl15 0.00167 0.00031 0.00034
Cl16 -0.00016 -0.00024 0.00002
Cl17 -0.00035 0.00027 -0.00016
Cl18 0.00039 0.00011 0.00029
Cl19 -0.00039 -0.00033 0.00006
Cl20 -0.00044 -0.00012 -0.00022
Cl21 -0.00052 0.00062 0.00069
Cl22 0.00032 -0.00048 -0.00187
Cl23 0.00040 0.00053 0.00042
Cl24 -0.00091 -0.00347 -0.00256
Cl25 -0.00052 0.00080 -0.00003
Cl26 0.00035 -0.00016 -0.00036
Cl27 -0.00390 0.00099 -0.00199
Cl28 0.00034 -0.00016 -0.00041
Cl29 -0.00005 0.00052 -0.00006
Cl30 0.00080 0.00449 0.00038
Cl31 0.00065 0.00175 -0.00006
Cl32 0.00020 0.00049 0.00021
Cl33 0.07586 -0.02849 -0.00248
Cl34 -0.00549 -0.00251 -0.00192
Cl35 -0.00561 0.00358 0.00725
Cl36 -0.00126 0.00024 -0.00372
Rb1 -0.00097 0.00031 0.00012
Rb2 -0.00005 0.00013 -0.00008
Rb3 -0.00035 -0.00032 0.00015
Rb4 0.00063 -0.00093 -0.00041
Tl1 0.00035 -0.00007 -0.00005
Tl2 -0.00093 0.00145 -0.00081
Tl3 -0.00205 0.00056 0.00040
Tl4 0.00048 -0.00055 0.00056
V1 -0.00030 -0.00036 -0.00046
V2 0.00023 0.00037 -0.00097
V3 -0.00035 -0.00004 -0.00004
V4 -0.00023 -0.00078 -0.00123
V5 0.00085 0.00039 0.00045
V6 -0.00015 -0.00032 0.00017
V7 0.00005 0.00018 -0.00061
V8 -0.01145 0.00536 0.00400
V9 -0.00015 -0.00089 0.00041
V10 -0.04147 0.01682 -0.00246
V11 -0.00005 -0.00057 0.00062
V12 0.00272 0.00124 0.00235
K1 -0.00025 -0.00009 -0.00106
K2 0.00000 0.00032 -0.00034
K3 -0.00233 0.00043 -0.00115
K4 0.00057 -0.00004 0.00030

Cl33 moved by 0.00479 0.01422 -0.00001; energy -139168.405101
Cl1 0.00032 0.00072 -0.00056
Cl2 -0.00004 0.00012 0.00009
Cl3 0.00011 -0.00059 -0.00021
Cl4 0.00017 0.00076 -0.00035
Cl5 -0.00009 -0.00008 -0.00016
Cl6 0.00028 -0.00113 -0.00023
Cl7 0.00017 0.00013 0.00033
Cl8 -0.00027 -0.00044 -0.00086
Cl9 -0.00014 -0.00023 0.00036
Cl10 -0.00031 0.00002 0.00068
Cl11 -0.00042 -0.00129 -0.00005
Cl12 -0.00028 -0.00001 0.00079
Cl13 0.00072 0.00060 -0.00091
Cl14 -0.00056 0.00000 -0.00069
Cl15 -0.00028 0.00168 0.00324
Cl16 0.00010 -0.00029 -0.00030
Cl17 -0.00034 0.00072 -0.00032
Cl18 0.00067 0.00074 0.00070
Cl19 0.00072 -0.00073 -0.00040
Cl20 -0.00001 0.00004 -0.00037
Cl21 0.00039 0.00032 0.00083
Cl22 0.00058 -0.00136 0.00159
Cl23 0.00051 0.00052 0.00117
Cl24 0.00324 0.00379 0.00315
Cl25 -0.00080 0.00141 0.00006
Cl26 0.00034 0.00051 0.00003
Cl27 -0.00008 -0.00215 -0.00078
Cl28 -0.00004 0.00115 -0.00014
Cl29 0.00063 0.00155 0.00011
Cl30 -0.00582 0.00833 -0.00029
Cl31 -0.00082 0.00611 0.00076
Cl32 0.00034 0.00070 0.00052
Cl33 0.00193 -0.05373 -0.02472
Cl34 0.00418 -0.00096 0.00067
Cl35 -0.00033 -0.00308 -0.00156
Cl36 -0.00076 -0.00139 -0.00022
Rb1 -0.00055 -0.00043 -0.00163
Rb2 0.00006 -0.00016 0.00032
Rb3 -0.00033 -0.00176 0.00017
Rb4 0.00003 -0.00077 -0.00024
Tl1 -0.00024 0.00036 -0.00040
Tl2 -0.00013 0.00164 0.00044
Tl3 -0.00002 0.00035 0.00212
Tl4 0.00033 0.00002 0.00042
V1 0.00009 -0.00056 0.00044
V2 -0.00004 0.00040 -0.00054
V3 -0.00047 -0.00108 -0.00039
V4 -0.00047 -0.00060 -0.00138
V5 0.00019 0.00022 0.00072
V6 -0.00092 -0.00049 -0.00244
V7 -0.00026 0.00031 0.00032
V8 -0.00140 0.02870 0.01893
V9 -0.00043 -0.00197 -0.00009
V10 -0.00115 0.01165 0.00104
V11 0.00026 -0.00092 0.00107
V12 0.00016 0.00167 -0.00007
K1 0.00020 0.00030 -0.00081
K2 -0.00008 -0.00016 -0.00062
K3 0.00077 0.00106 0.00075
K4 0.00042 -0.00020 -0.00010

Cl33 moved by -0.00479 -0.01422 0.00001; energy -139168.405124
Cl1 0.00004 -0.00082 0.00081
Cl2 -0.00012 0.00028 0.00045
Cl3 0.00014 0.00027 0.00007
Cl4 0.00041 -0.00042 0.00023
Cl5 0.00012 -0.00024 0.00038
Cl6 -0.00063 -0.00037 -0.00013
Cl7 0.00020 -0.00001 0.00034
Cl8 -0.00003 -0.00008 0.00139
Cl9 -0.00034 -0.00008 -0.00029
Cl10 -0.00039 0.00021 0.00012
Cl11 0.00024 0.00047 -0.00073
Cl12 -0.00014 -0.00013 0.00036
Cl13 -0.00078 -0.00136 0.00102
Cl14 0.00045 -0.00054 0.00008
Cl15 0.00030 -0.00056 -0.00230
Cl16 -0.00015 -0.00028 0.00035
Cl17 -0.00022 -0.00048 -0.00004
Cl18 0.00026 -0.00014 0.00015
Cl19 -0.00044 -0.00011 0.00073
Cl20 -0.00018 -0.00053 -0.00018
Cl21 -0.00029 0.00064 0.00033
Cl22 -0.00064 0.00197 -0.00091
Cl23 0.00033 0.00064 0.00004
Cl24 -0.00271 -0.00319 -0.00269
Cl25 0.00008 -0.00051 -0.00011
Cl26 0.00010 -0.00042 -0.00053
Cl27 0.00010 0.00144 -0.00033
Cl28 0.00026 -0.00096 -0.00037
Cl29 -0.00031 -0.00023 -0.00007
Cl30 0.00540 -0.00837 -0.00071
Cl31 0.00110 -0.00616 -0.00152
Cl32 0.00010 0.00009 -0.00007
Cl33 -0.00189 0.05155 0.02265
Cl34 -0.00489 0.00047 -0.00176
Cl35 0.00021 0.00255 0.00071
Cl36 0.00009 0.00038 -0.00030
Rb1 -0.00002 0.00041 0.00153
Rb2 -0.00002 0.00041 -0.00042
Rb3 0.00019 0.00097 0.00033
Rb4 -0.00012 0.00004 0.00006
Tl1 0.00037 -0.00028 -0.00017
Tl2 -0.00004 -0.00091 -0.00025
Tl3 0.00035 0.00054 -0.00113
Tl4 0.00022 0.00023 -0.00002
V1 -0.00031 -0.00021 -0.00100
V2 0.00027 -0.00013 0.00043
V3 -0.00009 0.00047 -0.00003
V4 -0.00013 -0.00077 -0.00085
V5 0.00049 0.00085 -0.00001
V6 0.00051 -0.00074 0.00096
V7 0.00003 0.00022 -0.00129
V8 0.00083 -0.02746 -0.01776
V9 0.00075 0.00087 0.00075
V10 0.00201 -0.00977 0.00077
V11 -0.00065 0.00112 0.00003
V12 0.00048 -0.00071 0.00145
K1 -0.00021 -0.00037 -0.00032
K2 -0.00001 0.00061 -0.00035
K3 -0.00081 -0.00076 -0.00050
K4 0.00015 0.00039 0.00064

Cl33 moved by 0.00333 0.00548 0.01356; energy -139168.404973
Cl1 0.00006 -0.00065 0.00076
Cl2 0.00012 0.00004 0.00059
Cl3 0.00012 0.00017 0.00064
Cl4 0.00043 -0.00018 0.00001
Cl5 0.00004 -0.00042 0.00052
Cl6 -0.00015 -0.00083 0.00032
Cl7 0.00020 -0.00005 0.00069
Cl8 -0.00029 -0.00052 0.00039
Cl9 -0.00022 0.00011 0.00066
Cl10 -0.00023 0.00026 0.00095
Cl11 -0.00317 0.00003 0.00157
Cl12 -0.00030 0.00010 0.00125
Cl13 -0.00002 -0.00028 0.00013
Cl14 -0.00006 -0.00069 -0.00050
Cl15 -0.00013 0.00366 0.00310
Cl16 -0.00002 -0.00044 0.00021
Cl17 -0.00040 0.00041 -0.00041
Cl18 0.00089 0.00084 0.00092
Cl19 0.00024 -0.00077 0.00030
Cl20 -0.00009 -0.00015 -0.00072
Cl21 0.00034 0.00063 0.00124
Cl22 0.00190 0.00076 0.00652
Cl23 0.00063 0.00081 0.00170
Cl24 0.00356 0.00354 0.00138
Cl25 -0.00058 0.00081 -0.00033
Cl26 0.00029 0.00026 -0.00031
Cl27 0.00159 -0.00180 -0.00199
Cl28 0.00027 0.00024 -0.00066
Cl29 0.00001 0.00024 -0.00035
Cl30 -0.00254 0.00135 -0.00337
Cl31 -0.00067 0.00426 -0.00050
Cl32 0.00027 0.00046 0.00065
Cl33 -0.00463 -0.04271 -0.05653
Cl34 0.00336 0.00047 -0.00075
Cl35 -0.00653 0.00084 0.00089
Cl36 0.00322 -0.00259 0.00244
Rb1 -0.00061 -0.00136 -0.00184
Rb2 0.00002 0.00008 -0.00039
Rb3 -0.00010 -0.00119 0.00079
Rb4 -0.00010 -0.00084 0.00033
Tl1 -0.00042 0.00076 -0.00159
Tl2 0.00068 0.00213 0.00041
Tl3 0.00013 0.00048 0.00259
Tl4 0.00022 0.00088 0.00014
V1 -0.00029 -0.00008 -0.00073
V2 -0.00007 -0.00013 -0.00128
V3 -0.00030 -0.00013 -0.00046
V4 -0.00065 -0.00115 -0.00227
V5 0.00026 0.00062 0.00053
V6 -0.00165 -0.00162 -0.00246
V7 -0.00019 0.00049 -0.00094
V8 -0.00321 0.03011 0.03385
V9 -0.00014 -0.00109 0.00049
V10 0.00664 0.00291 0.00985
V11 0.00003 -0.00013 0.00175
V12 -0.00032 0.00082 0.00042
K1 0.00039 0.00010 -0.00152
K2 -0.00004 -0.00018 -0.00139
K3 0.00186 0.00056 0.00218
K4 0.00035 -0.00027 0.00013

Cl33 moved by -0.00333 -0.00548 -0.01356; energy -139168.405006
Cl1 0.00030 0.00054 -0.00051
Cl2 -0.00028 0.00035 -0.00006
Cl3 0.00013 -0.00048 -0.00078
Cl4 0.00015 0.00052 -0.00013
Cl5 0.00000 0.00010 -0.00030
Cl6 -0.00021 -0.00066 -0.00068
Cl7 0.00017 0.00017 -0.00003
Cl8 -0.00002 -0.00001 0.00012
Cl9 -0.00026 -0.00043 -0.00059
Cl10 -0.00047 -0.00003 -0.00015
Cl11 0.00307 -0.00087 -0.00238
Cl12 -0.00012 -0.00024 -0.00010
Cl13 -0.00002 -0.00046 -0.00005
Cl14 -0.00006 0.00015 -0.00011
Cl15 0.00015 -0.00248 -0.00215
Cl16 -0.00003 -0.00014 -0.00016
Cl17 -0.00017 -0.00017 0.00005
Cl18 0.00004 -0.00023 -0.00007
Cl19 0.00006 -0.00007 0.00002
Cl20 -0.00010 -0.00035 0.00018
Cl21 -0.00025 0.00032 -0.00008
Cl22 -0.00192 -0.00011 -0.00566
Cl23 0.00022 0.00035 -0.00050
Cl24 -0.00304 -0.00297 -0.00099
Cl25 -0.00014 0.00010 0.00028
Cl26 0.00015 -0.00017 -0.00019
Cl27 -0.00157 0.00110 0.00088
Cl28 -0.00006 -0.00004 0.00015
Cl29 0.00032 0.00109 0.00039
Cl30 0.00229 -0.00168 0.00232
Cl31 0.00092 -0.00417 -0.00019
Cl32 0.00017 0.00033 -0.00020
Cl33 0.00475 0.03908 0.05342
Cl34 -0.00404 -0.00098 -0.00030
Cl35 0.00631 -0.00135 -0.00168
Cl36 -0.00401 0.00165 -0.00305
Rb1 0.00004 0.00136 0.00174
Rb2 0.00003 0.00016 0.00030
Rb3 -0.00004 0.00039 -0.00029
Rb4 0.00002 0.00009 -0.00051
Tl1 0.00054 -0.00067 0.00101
Tl2 -0.00090 -0.00150 -0.00013
Tl3 0.00026 0.00049 -0.00165
Tl4 0.00033 -0.00065 0.00026
V1 0.00006 -0.00069 0.00017
V2 0.00030 0.00040 0.00118
V3 -0.00026 -0.00049 0.00004
V4 0.00004 -0.00022 0.00004
V5 0.00041 0.00045 0.00018
V6 0.00122 0.00038 0.00098
V7 -0.00005 0.00004 -0.00001
V8 0.00248 -0.02752 -0.03172
V9 0.00046 -0.00003 0.00016
V10 -0.00588 -0.00090 -0.00806
V11 -0.00042 0.00033 -0.00065
V12 0.00097 0.00016 0.00095
K1 -0.00040 -0.00017 0.00039
K2 -0.00005 0.00062 0.00043
K3 -0.00182 -0.00025 -0.00193
K4 0.00023 0.00047 0.00040

Cl34 moved by 0.01500 -0.00002 -0.00004; energy -139168.405149
Cl1 0.00032 -0.00014 0.00020
Cl2 -0.00018 0.00023 0.00042
Cl3 0.00061 -0.00022 0.00017
Cl4 0.00026 0.00014 -0.00004
Cl5 -0.00005 -0.00017 0.00013
Cl6 -0.00022 -0.00229 0.00192
Cl7 0.00018 0.00025 0.00045
Cl8 -0.00024 -0.00022 0.00168
Cl9 -0.00057 0.00051 0.00197
Cl10 0.00004 0.00038 0.00063
Cl11 0.00548 -0.00186 0.00324
Cl12 -0.00009 0.00000 0.00103
Cl13 -0.00056 -0.00073 0.00035
Cl14 0.00125 -0.00059 -0.00023
Cl15 0.00007 0.00077 0.00075
Cl16 -0.00014 -0.00041 0.00020
Cl17 -0.00017 0.00020 -0.00030
Cl18 0.00056 0.00029 0.00057
Cl19 -0.00025 -0.00027 -0.00003
Cl20 0.00226 0.00306 -0.00245
Cl21 0.00005 0.00055 0.00071
Cl22 0.00030 0.00034 0.00060
Cl23 0.00039 0.00066 0.00063
Cl24 0.00072 0.00038 0.00021
Cl25 -0.00029 0.00042 -0.00012
Cl26 -0.00034 -0.00069 -0.00063
Cl27 -0.00077 -0.00752 -0.00078
Cl28 0.00039 -0.00039 -0.00050
Cl29 0.00024 0.00042 0.00004
Cl30 -0.00023 0.00224 -0.00007
Cl31 0.00055 -0.00018 -0.00038
Cl32 0.00023 0.00029 0.00023
Cl33 0.00512 0.00248 0.00122
Cl34 -0.04412 -0.00955 -0.01937
Cl35 -0.00054 0.00036 0.00103
Cl36 -0.00116 0.00339 -0.00413
Rb1 0.00144 -0.00042 -0.00109
Rb2 -0.00017 0.00039 -0.00032
Rb3 -0.00004 -0.00061 0.00031
Rb4 0.00018 -0.00032 0.00008
Tl1 -0.00004 0.00005 -0.00044
Tl2 -0.00117 0.00071 0.00068
Tl3 0.00253 -0.00035 0.00309
Tl4 0.00085 0.00052 0.00000
V1 -0.00014 -0.00040 -0.00081
V2 -0.00054 -0.00017 -0.00166
V3 -0.00033 -0.00023 -0.00020
V4 -0.00061 -0.00077 -0.00138
V5 0.00023 0.00066 0.00092
V6 -0.00042 -0.00074 -0.00085
V7 0.00043 0.00024 -0.00077
V8 -0.00058 -0.00065 -0.00110
V9 0.00027 -0.00016 0.00057
V10 0.01715 0.01847 0.00354
V11 -0.00122 0.00029 0.00065
V12 0.01357 -0.00790 0.01035
K1 0.00005 -0.00028 -0.00097
K2 0.00023 0.00037 -0.00083
K3 -0.00059 0.00022 0.00101
K4 -0.00016 -0.00102 -0.00007

Cl34 moved by -0.01500 0.00002 0.00004; energy -139168.405158
Cl1 0.00004 0.00004 0.00006
Cl2 0.00002 0.00017 0.00011
Cl3 -0.00036 -0.00009 -0.00031
Cl4 0.00031 0.00019 -0.00008
Cl5 0.00009 -0.00015 0.00009
Cl6 -0.00011 0.00081 -0.00228
Cl7 0.00019 -0.00013 0.00021
Cl8 -0.00007 -0.00031 -0.00115
Cl9 0.00012 -0.00083 -0.00188
Cl10 -0.00074 -0.00015 0.00017
Cl11 -0.00577 0.00108 -0.00416
Cl12 -0.00033 -0.00015 0.00013
Cl13 0.00051 -0.00002 -0.00025
Cl14 -0.00135 0.00005 -0.00038
Cl15 -0.00004 0.00035 0.00017
Cl16 0.00009 -0.00016 -0.00014
Cl17 -0.00039 0.00003 -0.00006
Cl18 0.00037 0.00032 0.00029
Cl19 0.00054 -0.00057 0.00036
Cl20 -0.00247 -0.00362 0.00196
Cl21 0.00004 0.00041 0.00046
Cl22 -0.00035 0.00029 0.00014
Cl23 0.00045 0.00050 0.00058
Cl24 -0.00023 0.00015 0.00018
Cl25 -0.00044 0.00049 0.00007
Cl26 0.00077 0.00081 0.00014
Cl27 0.00081 0.00681 -0.00036
Cl28 -0.00017 0.00059 -0.00002
Cl29 0.00008 0.00090 0.00000
Cl30 -0.00008 -0.00246 -0.00096
Cl31 -0.00033 0.00033 -0.00033
Cl32 0.00021 0.00050 0.00023
Cl33 -0.00515 -0.00364 -0.00198
Cl34 0.04352 0.00808 0.01853
Cl35 0.00032 -0.00087 -0.00182
Cl36 0.00044 -0.00440 0.00359
Rb1 -0.00192 0.00037 0.00088
Rb2 0.00022 -0.00014 0.00023
Rb3 -0.00010 -0.00019 0.00019
Rb4 -0.00026 -0.00043 -0.00025
Tl1 0.00016 0.00004 -0.00014
Tl2 0.00096 -0.00007 -0.00039
Tl3 -0.00210 0.00128 -0.00205
Tl4 -0.00030 -0.00027 0.00040
V1 -0.00009 -0.00037 0.00024
V2 0.00076 0.00044 0.00156
V3 -0.00023 -0.00038 -0.00023
V4 0.00001 -0.00060 -0.00086
V5 0.00044 0.00041 -0.00021
V6 0.00000 -0.00050 -0.00064
V7 -0.00066 0.00029 -0.00020
V8 0.00028 0.00081 0.00100
V9 0.00005 -0.00095 0.00009
V10 -0.01632 -0.01584 -0.00163
V11 0.00084 -0.00008 0.00046
V12 -0.01305 0.00918 -0.00936
K1 -0.00006 0.00021 -0.00017
K2 -0.00032 0.00008 -0.00013
K3 0.00043 0.00015 -0.00069
K4 0.00073 0.00122 0.00061

Cl34 moved by 0.00479 0.01422 -0.00001; energy -139168.404728
Cl1 0.00016 0.00031 0.00010
Cl2 0.00001 0.00028 0.00002
Cl3 0.00027 -0.00050 -0.00021
Cl4 0.00061 0.00071 -0.00018
Cl5 0.00008 0.00028 -0.00042
Cl6 -0.00140 -0.00167 -0.00151
Cl7 0.00026 0.00012 0.00051
Cl8 -0.00010 -0.00035 -0.00095
Cl9 0.00040 -0.00189 0.00177
Cl10 -0.00033 -0.00008 0.00064
Cl11 0.00115 -0.00243 0.00106
Cl12 -0.00017 -0.00011 0.00059
Cl13 0.00001 -0.00010 -0.00036
Cl14 -0.00080 -0.00012 -0.00072
Cl15 0.00017 0.00091 0.00094
Cl16 0.00000 -0.00025 -0.00044
Cl17 -0.00010 0.00083 -0.00053
Cl18 0.00051 0.00052 0.00047
Cl19 0.00010 -0.00068 -0.00030
Cl20 0.00425 0.00440 -0.00343
Cl21 -0.00003 0.00043 0.00080
Cl22 0.00030 -0.00010 0.00087
Cl23 0.00040 0.00052 0.00087
Cl24 0.00045 0.00041 0.00061
Cl25 -0.00046 0.00124 0.00026
Cl26 -0.00135 0.00603 0.00157
Cl27 -0.00435 0.00805 -0.00182
Cl28 0.00018 0.00064 -0.00023
Cl29 -0.00006 0.00192 -0.00004
Cl30 0.00234 0.00325 0.00090
Cl31 0.00002 0.00008 -0.00019
Cl32 -0.00005 0.00076 0.00050
Cl33 0.00368 -0.00110 0.00092
Cl34 -0.02351 -0.09860 0.01148
Cl35 0.00073 0.00029 0.00346
Cl36 0.00208 0.00508 -0.00663
Rb1 0.00048 0.00102 -0.00094
Rb2 0.00002 -0.00015 0.00036
Rb3 -0.00024 -0.00165 0.00032
Rb4 0.00021 -0.00135 -0.00068
Tl1 0.00001 0.00028 -0.00035
Tl2 -0.00095 -0.00003 0.00079
Tl3 0.00111 0.00097 0.00159
Tl4 0.00040 -0.00145 0.00087
V1 -0.00027 -0.00076 0.00016
V2 0.00014 0.00089 -0.00012
V3 -0.00029 -0.00142 -0.00116
V4 -0.00032 -0.00056 -0.00122
V5 0.00047 0.00040 0.00179
V6 -0.00036 -0.00064 -0.00128
V7 -0.00011 0.00011 0.00021
V8 -0.00141 0.00003 -0.00163
V9 0.00108 -0.00151 0.00018
V10 0.02196 0.05469 0.00503
V11 -0.00126 -0.00064 0.00042
V12 -0.00421 0.02130 -0.01291
K1 -0.00005 0.00015 -0.00109
K2 0.00000 0.00019 -0.00017
K3 -0.00097 0.00200 0.00035
K4 -0.00083 -0.00096 -0.00086

Cl34 moved by -0.00479 -0.01422 0.00001; energy -139168.404760
Cl1 0.00020 -0.00042 0.00016
Cl2 -0.00017 0.00012 0.00051
Cl3 -0.00002 0.00018 0.00008
Cl4 -0.00003 -0.00038 0.00005
Cl5 -0.00005 -0.00061 0.00064
Cl6 0.00105 0.00015 0.00116
Cl7 0.00011 0.00001 0.00015
Cl8 -0.00021 -0.00018 0.00148
Cl9 -0.00086 0.00159 -0.00168
Cl10 -0.00038 0.00032 0.00017
Cl11 -0.00127 0.00161 -0.00185
Cl12 -0.00024 -0.00004 0.00056
Cl13 -0.00005 -0.00064 0.00046
Cl14 0.00070 -0.00041 0.00011
Cl15 -0.00014 0.00021 -0.00002
Cl16 -0.00005 -0.00033 0.00049
Cl17 -0.00046 -0.00060 0.00018
Cl18 0.00043 0.00008 0.00038
Cl19 0.00019 -0.00016 0.00063
Cl20 -0.00460 -0.00505 0.00301
Cl21 0.00013 0.00053 0.00036
Cl22 -0.00035 0.00073 -0.00014
Cl23 0.00044 0.00064 0.00035
Cl24 0.00003 0.00011 -0.00023
Cl25 -0.00027 -0.00033 -0.00032
Cl26 0.00186 -0.00614 -0.00213
Cl27 0.00427 -0.00863 0.00067
Cl28 0.00004 -0.00044 -0.00029
Cl29 0.00038 -0.00061 0.00008
Cl30 -0.00258 -0.00343 -0.00190
Cl31 0.00021 0.00008 -0.00052
Cl32 0.00049 0.00003 -0.00005
Cl33 -0.00383 -0.00019 -0.00173
Cl34 0.02138 0.09404 -0.01276
Cl35 -0.00093 -0.00081 -0.00423
Cl36 -0.00273 -0.00600 0.00596
Rb1 -0.00106 -0.00104 0.00085
Rb2 0.00003 0.00040 -0.00045
Rb3 0.00009 0.00085 0.00018
Rb4 -0.00028 0.00061 0.00050
Tl1 0.00011 -0.00019 -0.00022
Tl2 0.00073 0.00069 -0.00049
Tl3 -0.00076 0.00001 -0.00070
Tl4 0.00015 0.00170 -0.00046
V1 0.00005 -0.00001 -0.00072
V2 0.00009 -0.00062 0.00000
V3 -0.00026 0.00082 0.00075
V4 -0.00028 -0.00081 -0.00102
V5 0.00020 0.00066 -0.00110
V6 -0.00005 -0.00060 -0.00021
V7 -0.00012 0.00042 -0.00117
V8 0.00109 0.00015 0.00152
V9 -0.00078 0.00040 0.00047
V10 -0.01937 -0.04863 -0.00262
V11 0.00090 0.00085 0.00070
V12 0.00459 -0.02019 0.01393
K1 0.00004 -0.00022 -0.00005
K2 -0.00010 0.00026 -0.00079
K3 0.00093 -0.00168 -0.00009
K4 0.00142 0.00116 0.00141

Cl34 moved by 0.00333 0.00548 0.01356; energy -139168.405042
Cl1 0.00036 -0.00015 0.00038
Cl2 -0.00011 0.00031 0.00066
Cl3 0.00046 -0.00036 0.00037
Cl4 0.00037 0.00023 -0.00004
Cl5 0.00004 -0.00051 0.00054
Cl6 0.00123 -0.00339 0.00129
Cl7 0.00022 0.00046 0.00065
Cl8 -0.00021 -0.00026 0.00218
Cl9 0.00190 -0.00037 0.00627
Cl10 -0.00009 0.00045 0.00094
Cl11 0.00391 -0.00117 0.00041
Cl12 0.00005 -0.00005 0.00143
Cl13 -0.00050 -0.00090 0.00054
Cl14 0.00157 -0.00094 -0.00010
Cl15 0.00025 0.00101 0.00100
Cl16 -0.00020 -0.00052 0.00051
Cl17 -0.00028 0.00002 -0.00021
Cl18 0.00062 0.00030 0.00084
Cl19 -0.00005 -0.00077 0.00080
Cl20 0.00015 -0.00008 -0.00164
Cl21 -0.00008 0.00079 0.00112
Cl22 0.00039 0.00044 0.00091
Cl23 0.00030 0.00080 0.00141
Cl24 0.00060 0.00052 0.00030
Cl25 -0.00046 0.00045 -0.00041
Cl26 -0.00084 0.00351 -0.00004
Cl27 -0.00235 0.00195 -0.00405
Cl28 0.00035 -0.00060 -0.00084
Cl29 -0.00004 0.00086 -0.00026
Cl30 0.00132 0.00243 -0.00141
Cl31 0.00020 0.00014 -0.00115
Cl32 0.00015 0.00057 0.00029
Cl33 0.00313 0.00024 -0.00057
Cl34 -0.03071 -0.02176 -0.04780
Cl35 0.00220 0.00388 0.00371
Cl36 -0.00324 -0.00506 -0.00062
Rb1 -0.00032 0.00001 0.00138
Rb2 -0.00014 0.00057 -0.00065
Rb3 -0.00017 -0.00068 0.00053
Rb4 0.00024 -0.00084 -0.00020
Tl1 0.00011 -0.00011 -0.00106
Tl2 -0.00052 0.00101 0.00115
Tl3 0.00264 -0.00030 0.00445
Tl4 0.00042 0.00077 0.00055
V1 -0.00027 -0.00041 -0.00115
V2 -0.00154 0.00020 -0.00134
V3 -0.00029 -0.00073 -0.00055
V4 -0.00057 -0.00091 -0.00214
V5 0.00027 0.00121 0.00042
V6 -0.00044 -0.00098 -0.00154
V7 0.00012 0.00059 -0.00148
V8 -0.00159 -0.00064 -0.00050
V9 0.00082 -0.00068 0.00108
V10 0.01282 0.02693 0.01255
V11 -0.00060 0.00036 0.00122
V12 0.00899 -0.00730 0.02122
K1 -0.00003 -0.00051 -0.00171
K2 0.00025 0.00063 -0.00143
K3 -0.00023 0.00061 0.00153
K4 -0.00057 -0.00131 0.00029

Cl34 moved by -0.00333 -0.00548 -0.01356; energy -139168.405063
Cl1 0.00000 0.00005 -0.00012
Cl2 -0.00006 0.00009 -0.00013
Cl3 -0.00021 0.00005 -0.00050
Cl4 0.00021 0.00010 -0.00009
Cl5 -0.00001 0.00019 -0.00032
Cl6 -0.00159 0.00194 -0.00164
Cl7 0.00014 -0.00034 0.00002
Cl8 -0.00010 -0.00027 -0.00164
Cl9 -0.00243 0.00008 -0.00638
Cl10 -0.00061 -0.00022 -0.00014
Cl11 -0.00409 0.00036 -0.00121
Cl12 -0.00047 -0.00009 -0.00028
Cl13 0.00045 0.00015 -0.00044
Cl14 -0.00166 0.00039 -0.00051
Cl15 -0.00022 0.00012 -0.00008
Cl16 0.00015 -0.00006 -0.00046
Cl17 -0.00028 0.00021 -0.00015
Cl18 0.00031 0.00030 0.00001
Cl19 0.00033 -0.00008 -0.00047
Cl20 -0.00032 -0.00038 0.00109
Cl21 0.00017 0.00017 0.00004
Cl22 -0.00044 0.00018 -0.00018
Cl23 0.00055 0.00036 -0.00019
Cl24 -0.00011 0.00001 0.00008
Cl25 -0.00027 0.00046 0.00036
Cl26 0.00131 -0.00347 -0.00045
Cl27 0.00238 -0.00275 0.00292
Cl28 -0.00013 0.00079 0.00031
Cl29 0.00036 0.00045 0.00030
Cl30 -0.00160 -0.00265 0.00036
Cl31 0.00003 0.00001 0.00044
Cl32 0.00029 0.00022 0.00017
Cl33 -0.00327 -0.00150 -0.00025
Cl34 0.02976 0.01950 0.04734
Cl35 -0.00233 -0.00424 -0.00437
Cl36 0.00253 0.00401 0.00012
Rb1 -0.00017 -0.00005 -0.00156
Rb2 0.00018 -0.00032 0.00055
Rb3 0.00003 -0.00013 -0.00003
Rb4 -0.00031 0.00009 0.00003
Tl1 0.00001 0.00020 0.00048
Tl2 0.00031 -0.00036 -0.00087
Tl3 -0.00212 0.00116 -0.00334
Tl4 0.00013 -0.00052 -0.00016
V1 0.00005 -0.00036 0.00059
V2 0.00178 0.00006 0.00122
V3 -0.00027 0.00012 0.00012
V4 -0.00003 -0.00046 -0.00009
V5 0.00040 -0.00014 0.00029
V6 0.00003 -0.00027 0.00005
V7 -0.00035 -0.00006 0.00052
V8 0.00126 0.00081 0.00042
V9 -0.00051 -0.00044 -0.00042
V10 -0.01160 -0.02379 -0.01074
V11 0.00020 -0.00015 -0.00010
V12 -0.00879 0.00899 -0.02055
K1 0.00002 0.00044 0.00057
K2 -0.00034 -0.00019 0.00047
K3 0.00015 -0.00027 -0.00126
K4 0.00115 0.00151 0.00024

Cl35 moved by 0.01500 -0.00002 -0.00004; energy -139168.404905
Cl1 0.00021 -0.00001 0.00003
Cl2 -0.00006 0.00016 0.00016
Cl3 0.00011 -0.00028 -0.00015
Cl4 0.00026 0.00026 -0.00024
Cl5 -0.00009 -0.00012 0.00006
Cl6 -0.00005 -0.00076 -0.00001
Cl7 0.00016 0.00008 0.00032
Cl8 -0.00041 -0.00033 0.00028
Cl9 -0.00021 -0.00007 0.00022
Cl10 -0.00036 0.00009 0.00029
Cl11 0.00044 -0.00038 -0.00057
Cl12 -0.00040 -0.00014 0.00060
Cl13 -0.00026 -0.00019 0.00023
Cl14 0.00017 -0.00037 -0.00028
Cl15 0.00101 0.00327 0.00269
Cl16 0.00011 -0.00007 -0.00020
Cl17 -0.00036 0.00020 -0.00016
Cl18 0.00093 0.00044 0.00060
Cl19 0.00250 0.00376 -0.00203
Cl20 -0.00001 -0.00010 -0.00015
Cl21 0.00446 -0.00135 -0.00301
Cl22 0.00530 -0.00033 0.00351
Cl23 0.00092 0.00053 0.00083
Cl24 0.00427 0.00226 0.00024
Cl25 -0.00044 0.00040 0.00002
Cl26 0.00017 0.00015 -0.00028
Cl27 0.00100 -0.00112 0.00373
Cl28 0.00034 -0.00022 -0.00023
Cl29 0.00030 0.00067 -0.00005
Cl30 -0.00094 0.00216 -0.00385
Cl31 0.00016 -0.00012 -0.00037
Cl32 0.00026 0.00038 0.00027
Cl33 0.00544 -0.00278 -0.00807
Cl34 -0.00073 0.00076 0.00165
Cl35 -0.07739 -0.01996 0.02074
Cl36 -0.00198 -0.00060 0.00007
Rb1 -0.00007 0.00004 0.00003
Rb2 -0.00003 0.00013 -0.00007
Rb3 -0.00012 -0.00103 0.00038
Rb4 0.00068 -0.00073 0.00000
Tl1 -0.00078 0.00029 -0.00056
Tl2 -0.00054 0.00009 0.00090
Tl3 0.00196 -0.00071 0.00010
Tl4 0.00048 0.00042 0.00007
V1 0.00001 -0.00036 -0.00018
V2 0.00003 0.00013 0.00001
V3 -0.00031 -0.00036 -0.00022
V4 -0.00040 0.00008 -0.00070
V5 0.00000 -0.00032 -0.00004
V6 -0.00246 -0.00117 -0.00237
V7 0.00051 -0.00017 0.00003
V8 0.04730 0.01569 -0.00885
V9 0.00021 -0.00047 0.00035
V10 0.01038 0.00188 -0.00599
V11 -0.00040 0.00019 0.00049
V12 0.00020 0.00010 -0.00010
K1 0.00099 0.00024 0.00066
K2 -0.00002 -0.00005 -0.00079
K3 -0.00267 -0.00018 -0.00032
K4 0.00023 0.00002 0.00026

Cl35 moved by -0.01500 0.00002 0.00004; energy -139168.404924
Cl1 0.00015 -0.00010 0.00023
Cl2 -0.00010 0.00024 0.00037
Cl3 0.00013 -0.00003 0.00002
Cl4 0.00032 0.00007 0.00012
Cl5 0.00013 -0.00019 0.00016
Cl6 -0.00030 -0.00073 -0.00035
Cl7 0.00020 0.00004 0.00035
Cl8 0.00011 -0.00019 0.00023
Cl9 -0.00027 -0.00024 -0.00015
Cl10 -0.00034 0.00014 0.00052
Cl11 -0.00059 -0.00046 -0.00024
Cl12 -0.00001 -0.00001 0.00055
Cl13 0.00022 -0.00055 -0.00015
Cl14 -0.00029 -0.00017 -0.00033
Cl15 -0.00101 -0.00214 -0.00177
Cl16 -0.00016 -0.00051 0.00025
Cl17 -0.00020 0.00004 -0.00020
Cl18 -0.00001 0.00017 0.00025
Cl19 -0.00224 -0.00470 0.00241
Cl20 -0.00018 -0.00040 -0.00039
Cl21 -0.00446 0.00236 0.00429
Cl22 -0.00526 0.00095 -0.00274
Cl23 -0.00009 0.00063 0.00039
Cl24 -0.00374 -0.00169 0.00014
Cl25 -0.00029 0.00052 -0.00007
Cl26 0.00027 -0.00006 -0.00022
Cl27 -0.00100 0.00043 -0.00494
Cl28 -0.00012 0.00042 -0.00029
Cl29 0.00002 0.00065 0.00009
Cl30 0.00060 -0.00243 0.00285
Cl31 0.00007 0.00028 -0.00034
Cl32 0.00018 0.00041 0.00019
Cl33 -0.00549 0.00148 0.00712
Cl34 0.00013 -0.00126 -0.00272
Cl35 0.07389 0.01797 -0.02112
Cl36 0.00130 -0.00040 -0.00061
Rb1 -0.00050 -0.00004 -0.00014
Rb2 0.00008 0.00011 -0.00002
Rb3 -0.00001 0.00023 0.00012
Rb4 -0.00079 0.00002 -0.00018
Tl1 0.00090 -0.00020 -0.00002
Tl2 0.00033 0.00055 -0.00061
Tl3 -0.00158 0.00166 0.00084
Tl4 0.00006 -0.00019 0.00033
V1 -0.00024 -0.00041 -0.00038
V2 0.00020 0.00014 -0.00012
V3 -0.00024 -0.00025 -0.00021
V4 -0.00020 -0.00147 -0.00154
V5 0.00068 0.00139 0.00076
V6 0.00207 -0.00008 0.00087
V7 -0.00076 0.00071 -0.00099
V8 -0.04422 -0.01402 0.00809
V9 0.00010 -0.00065 0.00030
V10 -0.00980 0.00014 0.00801
V11 0.00002 0.00001 0.00062
V12 0.00043 0.00089 0.00149
K1 -0.00103 -0.00031 -0.00181
K2 -0.00007 0.00049 -0.00017
K3 0.00265 0.00053 0.00058
K4 0.00034 0.00018 0.00027

Cl35 moved by 0.00479 0.01422 -0.00001; energy -139168.405085
Cl1 0.00015 0.00000 -0.00004
Cl2 -0.00002 0.00007 -0.00001
Cl3 0.00013 -0.00016 0.00000
Cl4 0.00039 0.00039 -0.00055
Cl5 -0.00004 -0.00002 -0.00013
Cl6 -0.00005 -0.00082 -0.00013
Cl7 0.00019 -0.00001 0.00030
Cl8 -0.00033 -0.00023 -0.00053
Cl9 -0.00017 -0.00021 0.00037
Cl10 -0.00030 0.00002 0.00059
Cl11 0.00008 -0.00058 -0.00017
Cl12 -0.00033 -0.00001 0.00091
Cl13 0.00035 0.00045 -0.00042
Cl14 -0.00069 0.00000 -0.00046
Cl15 0.00400 0.00411 0.00300
Cl16 0.00020 -0.00001 -0.00037
Cl17 -0.00021 0.00101 -0.00018
Cl18 0.00078 0.00066 0.00072
Cl19 0.00377 0.00422 -0.00255
Cl20 0.00008 0.00006 -0.00013
Cl21 0.00028 -0.00047 0.00056
Cl22 0.00061 -0.00147 0.00179
Cl23 0.00064 0.00045 0.00108
Cl24 0.00335 0.00011 0.00020
Cl25 -0.00059 0.00095 -0.00001
Cl26 0.00021 0.00043 -0.00003
Cl27 -0.00013 -0.00128 -0.00087
Cl28 -0.00047 0.00180 -0.00002
Cl29 0.00028 0.00098 -0.00010
Cl30 0.00398 0.00484 -0.00852
Cl31 -0.00033 0.00039 0.00014
Cl32 0.00022 0.00049 0.00031
Cl33 -0.00197 -0.00290 -0.00012
Cl34 0.00014 0.00042 0.00408
Cl35 -0.04301 -0.04127 0.01255
Cl36 -0.00098 -0.00200 -0.00022
Rb1 -0.00013 0.00008 -0.00046
Rb2 0.00008 -0.00032 0.00012
Rb3 -0.00048 -0.00173 0.00034
Rb4 -0.00099 0.00253 -0.00044
Tl1 -0.00038 0.00063 -0.00028
Tl2 -0.00055 0.00068 0.00086
Tl3 0.00142 0.00012 0.00078
Tl4 0.00039 0.00008 0.00056
V1 -0.00007 -0.00031 0.00042
V2 0.00001 0.00019 -0.00046
V3 -0.00036 -0.00062 -0.00022
V4 -0.00035 -0.00049 -0.00140
V5 -0.00001 -0.00076 0.00008
V6 -0.00178 -0.00012 -0.00197
V7 0.00011 -0.00014 0.00050
V8 0.02899 0.01939 -0.00601
V9 0.00035 -0.00118 -0.00005
V10 0.00425 0.00985 -0.00311
V11 0.00013 -0.00070 0.00047
V12 0.00000 0.00136 0.00010
K1 0.00046 0.00089 0.00007
K2 -0.00007 -0.00037 -0.00084
K3 -0.00145 0.00061 -0.00015
K4 0.00022 -0.00007 0.00006

Cl35 moved by -0.00479 -0.01422 0.00001; energy -139168.405097
Cl1 0.00021 -0.00011 0.00030
Cl2 -0.00014 0.00032 0.00054
Cl3 0.00012 -0.00015 -0.00013
Cl4 0.00019 -0.00005 0.00042
Cl5 0.00008 -0.00030 0.00036
Cl6 -0.00030 -0.00067 -0.00023
Cl7 0.00018 0.00013 0.00036
Cl8 0.00003 -0.00030 0.00105
Cl9 -0.00031 -0.00010 -0.00030
Cl10 -0.00041 0.00022 0.00021
Cl11 -0.00023 -0.00025 -0.00063
Cl12 -0.00008 -0.00013 0.00024
Cl13 -0.00040 -0.00120 0.00052
Cl14 0.00059 -0.00054 -0.00015
Cl15 -0.00388 -0.00292 -0.00205
Cl16 -0.00026 -0.00057 0.00043
Cl17 -0.00035 -0.00078 -0.00018
Cl18 0.00015 -0.00006 0.00013
Cl19 -0.00362 -0.00522 0.00299
Cl20 -0.00027 -0.00055 -0.00042
Cl21 -0.00016 0.00142 0.00057
Cl22 -0.00071 0.00209 -0.00107
Cl23 0.00020 0.00070 0.00013
Cl24 -0.00283 0.00041 0.00019
Cl25 -0.00013 -0.00004 -0.00005
Cl26 0.00024 -0.00035 -0.00048
Cl27 0.00016 0.00057 -0.00022
Cl28 0.00070 -0.00163 -0.00051
Cl29 0.00004 0.00034 0.00014
Cl30 -0.00416 -0.00497 0.00733
Cl31 0.00057 -0.00024 -0.00087
Cl32 0.00022 0.00030 0.00015
Cl33 0.00173 0.00167 -0.00063
Cl34 -0.00077 -0.00094 -0.00524
Cl35 0.04128 0.04040 -0.01314
Cl36 0.00030 0.00100 -0.00031
Rb1 -0.00045 -0.00009 0.00037
Rb2 -0.00004 0.00057 -0.00022
Rb3 0.00035 0.00093 0.00017
Rb4 0.00079 -0.00309 0.00025
Tl1 0.00051 -0.00055 -0.00029
Tl2 0.00033 -0.00003 -0.00057
Tl3 -0.00100 0.00073 0.00013
Tl4 0.00016 0.00017 -0.00016
V1 -0.00016 -0.00046 -0.00098
V2 0.00023 0.00008 0.00035
V3 -0.00019 0.00001 -0.00020
V4 -0.00025 -0.00088 -0.00083
V5 0.00068 0.00184 0.00063
V6 0.00137 -0.00111 0.00048
V7 -0.00035 0.00067 -0.00147
V8 -0.02766 -0.01877 0.00561
V9 -0.00004 0.00007 0.00071
V10 -0.00362 -0.00789 0.00512
V11 -0.00052 0.00091 0.00064
V12 0.00064 -0.00040 0.00128
K1 -0.00048 -0.00098 -0.00121
K2 -0.00002 0.00082 -0.00012
K3 0.00142 -0.00028 0.00041
K4 0.00035 0.00027 0.00047

Cl35 moved by 0.00333 0.00548 0.01356; energy -139168.404978
Cl1 0.00018 -0.00034 0.00055
Cl2 -0.00008 -0.00026 0.00069
Cl3 0.00006 0.00028 0.00064
Cl4 0.00022 -0.00006 0.00029
Cl5 -0.00009 -0.00049 0.00053
Cl6 0.00016 -0.00076 0.00056
Cl7 0.00041 -0.00032 0.00105
Cl8 -0.00017 -0.00107 0.00050
Cl9 -0.00003 0.00029 0.00097
Cl10 -0.00030 0.00034 0.00109
Cl11 0.00024 -0.00018 0.00028
Cl12 -0.00027 0.00037 0.00134
Cl13 0.00017 -0.00012 -0.00028
Cl14 -0.00048 -0.00029 -0.00072
Cl15 0.00433 0.00439 0.00140
Cl16 -0.00003 -0.00044 0.00005
Cl17 -0.00035 0.00050 -0.00047
Cl18 0.00078 0.00086 0.00059
Cl19 0.00008 -0.00072 -0.00078
Cl20 0.00007 -0.00003 -0.00068
Cl21 -0.00336 0.00147 0.00251
Cl22 0.00405 -0.00022 0.00111
Cl23 0.00041 0.00078 0.00145
Cl24 0.00189 0.00039 -0.00199
Cl25 -0.00036 0.00044 -0.00019
Cl26 0.00017 0.00038 -0.00007
Cl27 0.00304 -0.00195 0.00241
Cl28 -0.00007 0.00071 -0.00041
Cl29 0.00022 0.00038 0.00003
Cl30 -0.00300 -0.00334 -0.00143
Cl31 -0.00003 0.00040 -0.00039
Cl32 0.00026 0.00031 0.00069
Cl33 -0.00707 -0.00050 0.00143
Cl34 0.00111 0.00331 0.00384
Cl35 -0.00531 -0.01207 -0.06725
Cl36 -0.00054 -0.00116 0.00365
Rb1 0.00008 -0.00058 -0.00090
Rb2 0.00000 -0.00001 -0.00015
Rb3 -0.00007 -0.00076 0.00093
Rb4 -0.00002 -0.00009 0.00142
Tl1 -0.00014 0.00086 -0.00126
Tl2 0.00031 0.00096 -0.00038
Tl3 0.00054 0.00107 0.00296
Tl4 0.00031 0.00117 -0.00048
V1 -0.00017 0.00004 -0.00097
V2 -0.00026 -0.00034 -0.00135
V3 -0.00034 -0.00014 -0.00091
V4 -0.00038 -0.00156 -0.00234
V5 0.00038 0.00060 0.00073
V6 -0.00094 -0.00117 -0.00067
V7 0.00014 0.00088 -0.00067
V8 0.00747 0.00571 0.00899
V9 0.00025 -0.00068 0.00023
V10 -0.00244 0.00225 0.03949
V11 -0.00007 -0.00016 0.00114
V12 -0.00106 0.00013 -0.00128
K1 0.00081 0.00091 0.00258
K2 -0.00008 -0.00033 -0.00134
K3 -0.00076 0.00015 0.00133
K4 0.00014 -0.00020 -0.00012

Cl35 moved by -0.00333 -0.00548 -0.01356; energy -139168.404980
Cl1 0.00017 0.00023 -0.00028
Cl2 -0.00008 0.00065 -0.00016
Cl3 0.00019 -0.00059 -0.00078
Cl4 0.00036 0.00039 -0.00041
Cl5 0.00012 0.00018 -0.00032
Cl6 -0.00051 -0.00073 -0.00092
Cl7 -0.00004 0.00043 -0.00038
Cl8 -0.00013 0.00053 0.00001
Cl9 -0.00045 -0.00060 -0.00090
Cl10 -0.00041 -0.00011 -0.00028
Cl11 -0.00039 -0.00065 -0.00109
Cl12 -0.00015 -0.00052 -0.00018
Cl13 -0.00021 -0.00062 0.00037
Cl14 0.00036 -0.00024 0.00011
Cl15 -0.00420 -0.00318 -0.00048
Cl16 -0.00002 -0.00014 0.00000
Cl17 -0.00021 -0.00027 0.00011
Cl18 0.00016 -0.00026 0.00026
Cl19 0.00023 -0.00011 0.00110
Cl20 -0.00026 -0.00047 0.00014
Cl21 0.00340 -0.00051 -0.00134
Cl22 -0.00405 0.00084 -0.00040
Cl23 0.00043 0.00038 -0.00023
Cl24 -0.00142 0.00013 0.00236
Cl25 -0.00036 0.00047 0.00014
Cl26 0.00028 -0.00029 -0.00043
Cl27 -0.00307 0.00126 -0.00356
Cl28 0.00029 -0.00051 -0.00010
Cl29 0.00010 0.00094 0.00001
Cl30 0.00268 0.00306 0.00050
Cl31 0.00025 -0.00024 -0.00032
Cl32 0.00018 0.00049 -0.00023
Cl33 0.00695 -0.00076 -0.00221
Cl34 -0.00176 -0.00389 -0.00503
Cl35 0.00465 0.01138 0.06923
Cl36 -0.00014 0.00018 -0.00427
Rb1 -0.00066 0.00058 0.00080
Rb2 0.00005 0.00025 0.00006
Rb3 -0.00007 -0.00004 -0.00043
Rb4 -0.00006 -0.00067 -0.00159
Tl1 0.00026 -0.00077 0.00068
Tl2 -0.00052 -0.00033 0.00066
Tl3 -0.00013 -0.00014 -0.00201
Tl4 0.00024 -0.00094 0.00088
V1 -0.00006 -0.00081 0.00041
V2 0.00049 0.00061 0.00123
V3 -0.00021 -0.00047 0.00048
V4 -0.00022 0.00018 0.00010
V5 0.00029 0.00047 -0.00002
V6 0.00053 -0.00007 -0.00080
V7 -0.00037 -0.00034 -0.00028
V8 -0.00783 -0.00558 -0.00908
V9 0.00006 -0.00043 0.00041
V10 0.00350 0.00001 -0.04080
V11 -0.00031 0.00037 -0.00003
V12 0.00172 0.00085 0.00267
K1 -0.00077 -0.00094 -0.00330
K2 -0.00002 0.00077 0.00038
K3 0.00073 0.00018 -0.00108
K4 0.00043 0.00040 0.00065

Cl36 moved by 0.01500 -0.00002 -0.00004; energy -139168.404941
Cl1 0.00045 0.00045 -0.00046
Cl2 -0.00033 0.00014 0.00054
Cl3 0.00440 -0.00220 -0.00369
Cl4 0.00012 0.00066 -0.00024
Cl5 -0.00054 0.00083 -0.00130
Cl6 0.00573 -0.00192 0.00192
Cl7 0.00014 0.00043 0.00026
Cl8 -0.00018 -0.00016 0.00006
Cl9 0.00103 0.00254 0.00228
Cl10 0.00012 0.00018 0.00065
Cl11 0.00409 0.00081 -0.00037
Cl12 0.00032 -0.00011 0.00079
Cl13 -0.00010 -0.00035 -0.00003
Cl14 -0.00006 -0.00028 -0.00034
Cl15 0.00002 0.00065 0.00066
Cl16 -0.00012 -0.00038 0.00015
Cl17 -0.00029 0.00015 -0.00019
Cl18 0.00047 0.00026 0.00033
Cl19 0.00006 -0.00039 0.00004
Cl20 0.00003 -0.00008 -0.00041
Cl21 0.00008 0.00041 0.00056
Cl22 0.00005 0.00029 0.00060
Cl23 0.00023 0.00054 0.00065
Cl24 0.00077 0.00027 0.00024
Cl25 -0.00034 0.00028 -0.00027
Cl26 0.00010 0.00030 -0.00019
Cl27 0.00614 -0.00283 -0.00870
Cl28 0.00020 0.00019 -0.00020
Cl29 0.00151 0.00263 0.00042
Cl30 -0.00055 0.00059 0.00156
Cl31 0.00030 0.00014 -0.00032
Cl32 0.00068 -0.00009 0.00014
Cl33 0.00085 -0.00140 0.00371
Cl34 -0.00108 0.00258 -0.00468
Cl35 -0.00174 -0.00037 -0.00018
Cl36 -0.07124 -0.01612 0.01932
Rb1 0.00084 -0.00071 -0.00018
Rb2 -0.00024 0.00009 0.00008
Rb3 -0.00008 -0.00067 0.00010
Rb4 0.00013 -0.00008 0.00019
Tl1 -0.00009 0.00005 -0.00033
Tl2 -0.00014 0.00013 0.00127
Tl3 0.00078 0.00051 0.00079
Tl4 0.00199 0.00030 0.00024
V1 -0.00004 -0.00094 0.00002
V2 -0.00224 -0.00010 -0.00153
V3 -0.00045 -0.00094 0.00000
V4 -0.00042 0.00013 -0.00074
V5 0.00036 0.00048 0.00043
V6 -0.00025 -0.00062 -0.00082
V7 0.00030 -0.00006 -0.00026
V8 -0.00008 -0.00021 -0.00083
V9 -0.00015 -0.00102 0.00038
V10 0.01132 0.00216 -0.00545
V11 -0.00039 0.00011 0.00059
V12 0.03768 0.01292 -0.00663
K1 0.00000 -0.00015 -0.00076
K2 0.00047 0.00037 -0.00087
K3 -0.00076 0.00006 0.00066
K4 0.00019 -0.00046 0.00036

Cl36 moved by -0.01500 0.00002 0.00004; energy -139168.404937
Cl1 -0.00010 -0.00054 0.00071
Cl2 0.00017 0.00026 -0.00001
Cl3 -0.00406 0.00183 0.00343
Cl4 0.00046 -0.00032 0.00011
Cl5 0.00056 -0.00116 0.00153
Cl6 -0.00614 0.00042 -0.00233
Cl7 0.00022 -0.00030 0.00040
Cl8 -0.00013 -0.00036 0.00045
Cl9 -0.00147 -0.00285 -0.00221
Cl10 -0.00082 0.00005 0.00016
Cl11 -0.00429 -0.00170 -0.00043
Cl12 -0.00073 -0.00004 0.00036
Cl13 0.00006 -0.00039 0.00012
Cl14 -0.00005 -0.00026 -0.00027
Cl15 0.00001 0.00048 0.00026
Cl16 0.00007 -0.00020 -0.00010
Cl17 -0.00028 0.00009 -0.00017
Cl18 0.00046 0.00034 0.00052
Cl19 0.00022 -0.00046 0.00028
Cl20 -0.00022 -0.00042 -0.00013
Cl21 0.00001 0.00055 0.00061
Cl22 -0.00010 0.00034 0.00013
Cl23 0.00061 0.00062 0.00057
Cl24 -0.00029 0.00026 0.00016
Cl25 -0.00039 0.00063 0.00022
Cl26 0.00035 -0.00021 -0.00031
Cl27 -0.00623 0.00215 0.00773
Cl28 0.00003 0.00001 -0.00032
Cl29 -0.00116 -0.00124 -0.00037
Cl30 0.00024 -0.00084 -0.00260
Cl31 -0.00007 0.00002 -0.00039
Cl32 -0.00023 0.00088 0.00032
Cl33 -0.00101 0.00012 -0.00444
Cl34 0.00052 -0.00305 0.00357
Cl35 0.00154 -0.00013 -0.00062
Cl36 0.07350 0.01639 -0.02030
Rb1 -0.00140 0.00068 0.00007
Rb2 0.00028 0.00016 -0.00017
Rb3 -0.00006 -0.00013 0.00039
Rb4 -0.00021 -0.00066 -0.00037
Tl1 0.00021 0.00004 -0.00024
Tl2 0.00015 0.00056 -0.00093
Tl3 -0.00037 0.00047 0.00015
Tl4 -0.00148 0.00002 0.00015
V1 -0.00017 0.00016 -0.00057
V2 0.00245 0.00039 0.00144
V3 -0.00010 0.00031 -0.00042
V4 -0.00018 -0.00149 -0.00149
V5 0.00031 0.00059 0.00029
V6 -0.00016 -0.00062 -0.00067
V7 -0.00053 0.00059 -0.00069
V8 -0.00022 0.00037 0.00073
V9 0.00045 -0.00012 0.00027
V10 -0.01051 -0.00009 0.00706
V11 0.00000 0.00009 0.00052
V12 -0.04027 -0.01334 0.00857
K1 -0.00001 0.00007 -0.00037
K2 -0.00057 0.00008 -0.00010
K3 0.00072 0.00028 -0.00041
K4 0.00039 0.00066 0.00018

Cl36 moved by 0.00479 0.01422 -0.00001; energy -139168.405108
Cl1 0.00022 0.00028 -0.00033
Cl2 0.00006 0.00067 -0.00032
Cl3 0.00028 -0.00118 -0.00020
Cl4 0.00070 0.00071 -0.00023
Cl5 0.00023 0.00182 -0.00364
Cl6 0.00111 -0.00311 0.00068
Cl7 0.00015 0.00073 0.00018
Cl8 -0.00005 -0.00010 -0.00029
Cl9 0.00356 0.00301 0.00236
Cl10 -0.00008 0.00036 0.00072
Cl11 0.00341 -0.00106 -0.00039
Cl12 0.00001 -0.00016 0.00097
Cl13 -0.00006 -0.00036 -0.00022
Cl14 -0.00020 -0.00015 -0.00044
Cl15 0.00005 0.00054 0.00080
Cl16 -0.00016 -0.00039 -0.00019
Cl17 -0.00028 0.00022 -0.00016
Cl18 0.00050 0.00021 0.00057
Cl19 0.00004 -0.00032 -0.00021
Cl20 0.00020 0.00018 -0.00055
Cl21 0.00009 0.00057 0.00069
Cl22 0.00000 0.00029 0.00037
Cl23 0.00029 0.00070 0.00109
Cl24 0.00035 0.00014 0.00053
Cl25 -0.00037 0.00110 0.00053
Cl26 0.00005 0.00082 -0.00013
Cl27 -0.00114 -0.00294 -0.00068
Cl28 0.00015 0.00036 -0.00010
Cl29 0.00035 0.00220 0.00067
Cl30 0.00040 0.00065 0.00424
Cl31 0.00005 0.00070 -0.00063
Cl32 -0.00035 0.00189 0.00020
Cl33 -0.00051 -0.00152 -0.00090
Cl34 0.00307 0.00489 -0.00915
Cl35 -0.00072 -0.00176 -0.00041
Cl36 -0.03814 -0.03889 0.01321
Rb1 -0.00048 0.00337 0.00005
Rb2 -0.00015 0.00037 0.00009
Rb3 -0.00014 -0.00080 -0.00002
Rb4 0.00010 -0.00026 -0.00035
Tl1 0.00016 -0.00038 0.00008
Tl2 0.00019 0.00152 0.00095
Tl3 0.00082 0.00004 0.00153
Tl4 0.00089 0.00044 0.00008
V1 -0.00044 -0.00113 0.00026
V2 -0.00146 0.00085 -0.00108
V3 -0.00023 -0.00128 -0.00006
V4 -0.00035 -0.00046 -0.00140
V5 0.00039 0.00041 0.00076
V6 -0.00026 -0.00061 -0.00124
V7 0.00034 -0.00001 0.00027
V8 -0.00029 0.00104 -0.00053
V9 0.00023 -0.00178 -0.00007
V10 0.00465 0.01067 -0.00330
V11 -0.00030 -0.00048 0.00050
V12 0.02335 0.01738 -0.00443
K1 -0.00004 -0.00040 -0.00073
K2 0.00018 0.00084 -0.00102
K3 -0.00047 0.00045 0.00066
K4 0.00005 -0.00092 0.00036

Cl36 moved by -0.00479 -0.01422 0.00001; energy -139168.405121
Cl1 0.00014 -0.00039 0.00058
Cl2 -0.00021 -0.00027 0.00084
Cl3 -0.00006 0.00087 0.00009
Cl4 -0.00011 -0.00036 0.00010
Cl5 -0.00020 -0.00211 0.00377
Cl6 -0.00141 0.00161 -0.00104
Cl7 0.00021 -0.00061 0.00048
Cl8 -0.00026 -0.00042 0.00080
Cl9 -0.00412 -0.00339 -0.00233
Cl10 -0.00062 -0.00013 0.00008
Cl11 -0.00358 0.00023 -0.00041
Cl12 -0.00042 0.00001 0.00018
Cl13 0.00001 -0.00038 0.00030
Cl14 0.00009 -0.00038 -0.00017
Cl15 -0.00002 0.00059 0.00012
Cl16 0.00010 -0.00019 0.00023
Cl17 -0.00028 0.00002 -0.00020
Cl18 0.00043 0.00039 0.00029
Cl19 0.00024 -0.00053 0.00053
Cl20 -0.00039 -0.00067 0.00001
Cl21 0.00000 0.00039 0.00047
Cl22 -0.00005 0.00034 0.00036
Cl23 0.00055 0.00046 0.00012
Cl24 0.00014 0.00038 -0.00014
Cl25 -0.00036 -0.00018 -0.00057
Cl26 0.00040 -0.00072 -0.00036
Cl27 0.00124 0.00220 -0.00051
Cl28 0.00007 -0.00016 -0.00041
Cl29 -0.00002 -0.00086 -0.00061
Cl30 -0.00068 -0.00087 -0.00517
Cl31 0.00018 -0.00054 -0.00008
Cl32 0.00078 -0.00108 0.00025
Cl33 0.00032 0.00026 0.00006
Cl34 -0.00379 -0.00550 0.00827
Cl35 0.00052 0.00126 -0.00039
Cl36 0.03891 0.03853 -0.01386
Rb1 0.00001 -0.00367 -0.00018
Rb2 0.00019 -0.00012 -0.00018
Rb3 0.00000 0.00000 0.00052
Rb4 -0.00018 -0.00048 0.00018
Tl1 -0.00004 0.00046 -0.00065
Tl2 -0.00032 -0.00085 -0.00065
Tl3 -0.00043 0.00093 -0.00059
Tl4 -0.00039 -0.00012 0.00030
V1 0.00021 0.00035 -0.00081
V2 0.00169 -0.00058 0.00098
V3 -0.00032 0.00066 -0.00037
V4 -0.00026 -0.00092 -0.00083
V5 0.00028 0.00066 -0.00005
V6 -0.00016 -0.00063 -0.00025
V7 -0.00057 0.00054 -0.00121
V8 -0.00002 -0.00085 0.00044
V9 0.00008 0.00065 0.00071
V10 -0.00390 -0.00855 0.00488
V11 -0.00008 0.00068 0.00061
V12 -0.02428 -0.01687 0.00606
K1 0.00003 0.00033 -0.00040
K2 -0.00027 -0.00039 0.00005
K3 0.00043 -0.00011 -0.00041
K4 0.00052 0.00112 0.00017

Cl36 moved by 0.00333 0.00548 0.01356; energy -139168.404969
Cl1 0.00017 -0.00003 -0.00027
Cl2 0.00007 0.00012 0.00026
Cl3 -0.00287 0.00064 0.00155
Cl4 0.00027 0.00032 -0.00052
Cl5 -0.00082 -0.00353 0.00309
Cl6 0.00397 -0.00158 0.00009
Cl7 0.00008 0.00035 0.00023
Cl8 -0.00029 -0.00060 0.00074
Cl9 0.00372 0.00319 0.00087
Cl10 -0.00012 0.00050 0.00060
Cl11 0.00172 -0.00050 -0.00245
Cl12 -0.00020 0.00013 0.00128
Cl13 -0.00002 -0.00044 0.00048
Cl14 0.00005 -0.00041 -0.00015
Cl15 0.00021 0.00102 0.00137
Cl16 0.00003 -0.00048 0.00035
Cl17 -0.00028 0.00024 0.00004
Cl18 0.00059 0.00049 0.00095
Cl19 0.00015 -0.00073 0.00056
Cl20 -0.00016 -0.00030 -0.00023
Cl21 -0.00002 0.00075 0.00115
Cl22 0.00040 0.00016 0.00115
Cl23 0.00038 0.00089 0.00136
Cl24 0.00054 0.00049 0.00081
Cl25 -0.00049 0.00057 -0.00028
Cl26 0.00019 0.00022 -0.00053
Cl27 -0.00628 -0.00042 0.00093
Cl28 0.00017 0.00013 -0.00025
Cl29 0.00040 0.00139 -0.00015
Cl30 0.00186 0.00335 0.00430
Cl31 0.00008 0.00019 -0.00072
Cl32 0.00024 0.00071 0.00005
Cl33 0.00298 -0.00207 0.00222
Cl34 -0.00254 -0.00278 -0.00190
Cl35 -0.00019 -0.00091 0.00357
Cl36 -0.00446 -0.01004 -0.07046
Rb1 -0.00013 0.00069 0.00114
Rb2 0.00013 0.00037 -0.00056
Rb3 -0.00032 -0.00102 0.00007
Rb4 0.00034 -0.00101 -0.00070
Tl1 0.00000 0.00004 -0.00067
Tl2 0.00132 0.00142 0.00245
Tl3 0.00024 0.00147 0.00002
Tl4 -0.00007 0.00168 0.00168
V1 0.00015 0.00018 0.00016
V2 -0.00066 -0.00018 -0.00004
V3 -0.00024 -0.00064 0.00035
V4 -0.00048 -0.00132 -0.00219
V5 0.00020 0.00064 -0.00003
V6 -0.00055 -0.00095 -0.00189
V7 -0.00058 0.00081 -0.00134
V8 -0.00152 -0.00011 -0.00184
V9 0.00020 -0.00094 0.00059
V10 -0.00318 0.00222 0.04718
V11 -0.00019 0.00001 0.00057
V12 0.00624 0.00550 0.00843
K1 -0.00001 -0.00028 -0.00149
K2 -0.00046 0.00010 -0.00287
K3 -0.00015 0.00065 0.00012
K4 0.00020 -0.00037 0.00080

Cl36 moved by -0.00333 -0.00548 -0.01356; energy -139168.404999
Cl1 0.00019 -0.00007 0.00053
Cl2 -0.00023 0.00028 0.00028
Cl3 0.00318 -0.00095 -0.00169
Cl4 0.00031 0.00002 0.00040
Cl5 0.00088 0.00327 -0.00289
Cl6 -0.00438 0.00010 -0.00044
Cl7 0.00029 -0.00023 0.00043
Cl8 -0.00002 0.00008 -0.00023
Cl9 -0.00429 -0.00359 -0.00080
Cl10 -0.00059 -0.00027 0.00020
Cl11 -0.00186 -0.00033 0.00166
Cl12 -0.00022 -0.00027 -0.00013
Cl13 -0.00003 -0.00030 -0.00039
Cl14 -0.00016 -0.00012 -0.00046
Cl15 -0.00018 0.00010 -0.00046
Cl16 -0.00009 -0.00010 -0.00030
Cl17 -0.00029 0.00000 -0.00040
Cl18 0.00034 0.00011 -0.00010
Cl19 0.00013 -0.00012 -0.00023
Cl20 -0.00002 -0.00020 -0.00032
Cl21 0.00011 0.00021 0.00001
Cl22 -0.00044 0.00047 -0.00042
Cl23 0.00046 0.00027 -0.00014
Cl24 -0.00005 0.00004 -0.00043
Cl25 -0.00024 0.00034 0.00023
Cl26 0.00026 -0.00013 0.00003
Cl27 0.00627 -0.00030 -0.00208
Cl28 0.00005 0.00007 -0.00027
Cl29 -0.00008 -0.00006 0.00019
Cl30 -0.00212 -0.00351 -0.00519
Cl31 0.00015 -0.00004 0.00001
Cl32 0.00020 0.00008 0.00041
Cl33 -0.00311 0.00078 -0.00300
Cl34 0.00196 0.00232 0.00075
Cl35 -0.00002 0.00039 -0.00428
Cl36 0.00408 0.00925 0.06659
Rb1 -0.00043 -0.00073 -0.00125
Rb2 -0.00008 -0.00012 0.00048
Rb3 0.00018 0.00021 0.00043
Rb4 -0.00042 0.00026 0.00053
Tl1 0.00013 0.00005 0.00009
Tl2 -0.00148 -0.00077 -0.00218
Tl3 0.00016 -0.00048 0.00093
Tl4 0.00062 -0.00144 -0.00130
V1 -0.00038 -0.00096 -0.00073
V2 0.00090 0.00045 -0.00008
V3 -0.00031 0.00002 -0.00078
V4 -0.00013 -0.00005 -0.00004
V5 0.00047 0.00043 0.00074
V6 0.00014 -0.00030 0.00041
V7 0.00035 -0.00028 0.00038
V8 0.00119 0.00028 0.00174
V9 0.00011 -0.00017 0.00006
V10 0.00345 -0.00045 -0.04214
V11 -0.00019 0.00019 0.00054
V12 -0.00555 -0.00451 -0.00706
K1 -0.00001 0.00021 0.00035
K2 0.00038 0.00034 0.00193
K3 0.00010 -0.00032 0.00014
K4 0.00038 0.00058 -0.00027

Rb1 moved by 0.01500 -0.00002 -0.00004; energy -139168.405308
Cl1 0.00030 -0.00028 0.00007
Cl2 -0.00029 0.00045 0.00030
Cl3 0.00119 0.00136 -0.00133
Cl4 0.00019 -0.00007 -0.00005
Cl5 0.00006 -0.00022 0.00003
Cl6 -0.00098 -0.00051 -0.00036
Cl7 -0.00016 -0.00101 -0.00003
Cl8 -0.00020 -0.00034 0.00019
Cl9 0.00477 -0.00061 0.00240
Cl10 0.00086 -0.00129 -0.00001
Cl11 -0.00279 -0.00136 -0.00032
Cl12 -0.00095 -0.00032 0.00075
Cl13 -0.00003 -0.00037 0.00003
Cl14 -0.00006 -0.00036 -0.00052
Cl15 0.00002 0.00054 0.00043
Cl16 -0.00007 -0.00027 -0.00002
Cl17 -0.00045 0.00017 -0.00028
Cl18 0.00076 0.00033 0.00069
Cl19 0.00012 -0.00045 0.00021
Cl20 -0.00061 -0.00036 -0.00020
Cl21 0.00031 0.00064 0.00092
Cl22 0.00003 0.00026 0.00033
Cl23 0.00142 0.00080 0.00176
Cl24 0.00023 0.00025 0.00020
Cl25 -0.00046 0.00087 -0.00001
Cl26 0.00229 0.00031 -0.00104
Cl27 -0.00032 0.00013 -0.00035
Cl28 0.00046 0.00030 -0.00042
Cl29 0.00044 0.00056 0.00001
Cl30 0.00011 0.00005 -0.00039
Cl31 0.00434 -0.00244 0.00547
Cl32 0.00151 0.00026 0.00013
Cl33 0.00061 -0.00114 -0.00072
Cl34 0.00133 0.00001 -0.00109
Cl35 0.00012 -0.00015 -0.00007
Cl36 0.00077 -0.00114 -0.00013
Rb1 -0.02279 0.00650 -0.00320
Rb2 0.00008 0.00037 -0.00016
Rb3 -0.00002 -0.00027 0.00001
Rb4 0.00000 -0.00053 -0.00022
Tl1 -0.00038 0.00002 -0.00047
Tl2 -0.00032 0.00136 0.00040
Tl3 -0.00075 0.00086 0.00011
Tl4 0.00049 -0.00054 0.00028
V1 0.00030 0.00020 -0.00017
V2 0.00493 0.00116 -0.00064
V3 -0.00128 0.00101 0.00019
V4 -0.00093 -0.00036 -0.00394
V5 0.00048 0.00060 0.00035
V6 -0.00036 -0.00071 -0.00045
V7 -0.00003 0.00021 -0.00056
V8 -0.00036 0.00037 0.00013
V9 -0.00186 -0.00180 0.00061
V10 -0.00071 -0.00014 -0.00007
V11 0.00060 -0.00052 0.00144
V12 0.00422 -0.00227 -0.00050
K1 0.00055 -0.00011 -0.00058
K2 -0.00010 -0.00031 0.00031
K3 0.00055 0.00026 0.00025
K4 0.00281 0.00001 0.00031

Rb1 moved by -0.01500 0.00002 0.00004; energy -139168.405315
Cl1 0.00006 0.00017 0.00019
Cl2 0.00013 -0.00006 0.00023
Cl3 -0.00090 -0.00162 0.00114
Cl4 0.00040 0.00041 -0.00008
Cl5 -0.00002 -0.00009 0.00018
Cl6 0.00063 -0.00100 0.00000
Cl7 0.00052 0.00114 0.00070
Cl8 -0.00010 -0.00019 0.00033
Cl9 -0.00575 0.00041 -0.00251
Cl10 -0.00139 0.00147 0.00071
Cl11 0.00264 0.00051 -0.00049
Cl12 0.00054 0.00017 0.00041
Cl13 -0.00002 -0.00037 0.00006
Cl14 -0.00005 -0.00017 -0.00009
Cl15 0.00001 0.00059 0.00049
Cl16 0.00002 -0.00031 0.00007
Cl17 -0.00012 0.00006 -0.00008
Cl18 0.00017 0.00027 0.00017
Cl19 0.00016 -0.00040 0.00012
Cl20 0.00042 -0.00014 -0.00034
Cl21 -0.00021 0.00033 0.00025
Cl22 -0.00008 0.00037 0.00040
Cl23 -0.00056 0.00036 -0.00053
Cl24 0.00025 0.00028 0.00019
Cl25 -0.00027 0.00004 -0.00004
Cl26 -0.00188 -0.00028 0.00057
Cl27 0.00032 -0.00085 -0.00078
Cl28 -0.00024 -0.00010 -0.00010
Cl29 -0.00012 0.00076 0.00003
Cl30 -0.00040 -0.00028 -0.00064
Cl31 -0.00404 0.00248 -0.00597
Cl32 -0.00107 0.00052 0.00033
Cl33 -0.00076 -0.00013 -0.00008
Cl34 -0.00204 -0.00048 0.00011
Cl35 -0.00031 -0.00035 -0.00070
Cl36 -0.00147 0.00015 -0.00042
Rb1 0.02256 -0.00657 0.00310
Rb2 -0.00003 -0.00012 0.00007
Rb3 -0.00012 -0.00054 0.00049
Rb4 -0.00008 -0.00022 0.00004
Tl1 0.00050 0.00008 -0.00010
Tl2 0.00009 -0.00071 -0.00010
Tl3 0.00114 0.00011 0.00083
Tl4 0.00006 0.00078 0.00012
V1 -0.00053 -0.00098 -0.00039
V2 -0.00469 -0.00087 0.00050
V3 0.00073 -0.00162 -0.00061
V4 0.00030 -0.00101 0.00170
V5 0.00019 0.00047 0.00036
V6 -0.00006 -0.00053 -0.00103
V7 -0.00020 0.00032 -0.00040
V8 0.00005 -0.00021 -0.00024
V9 0.00216 0.00070 0.00002
V10 0.00141 0.00218 0.00186
V11 -0.00099 0.00072 -0.00034
V12 -0.00359 0.00330 0.00190
K1 -0.00056 0.00004 -0.00056
K2 0.00001 0.00075 -0.00128
K3 -0.00059 0.00008 0.00001
K4 -0.00223 0.00017 0.00023

Rb1 moved by 0.00479 0.01422 -0.00001; energy -139168.405353
Cl1 0.00003 -0.00111 -0.00016
Cl2 -0.00006 -0.00012 0.00007
Cl3 0.00128 0.00385 -0.00201
Cl4 -0.00024 -0.00077 -0.00009
Cl5 0.00001 -0.00109 0.00028
Cl6 -0.00042 -0.00118 0.00001
Cl7 -0.00077 -0.00104 -0.00056
Cl8 -0.00024 -0.00048 0.00003
Cl9 0.00075 0.00052 0.00073
Cl10 -0.00037 0.00154 0.00030
Cl11 -0.00118 -0.00040 -0.00054
Cl12 -0.00059 0.00020 0.00105
Cl13 0.00003 -0.00040 0.00018
Cl14 -0.00007 -0.00014 -0.00010
Cl15 -0.00006 0.00046 0.00032
Cl16 0.00001 -0.00055 0.00013
Cl17 -0.00023 -0.00006 0.00009
Cl18 0.00067 0.00042 0.00081
Cl19 0.00022 -0.00036 0.00004
Cl20 -0.00013 -0.00003 0.00010
Cl21 0.00017 0.00084 0.00065
Cl22 -0.00024 0.00057 -0.00018
Cl23 0.00106 0.00133 0.00214
Cl24 0.00013 0.00004 0.00003
Cl25 0.00013 0.00005 0.00026
Cl26 0.00159 0.00118 -0.00139
Cl27 0.00037 -0.00079 -0.00093
Cl28 0.00025 0.00006 0.00050
Cl29 -0.00007 -0.00107 0.00020
Cl30 -0.00021 -0.00078 -0.00086
Cl31 -0.00106 0.00118 -0.00200
Cl32 -0.00018 0.00146 0.00040
Cl33 -0.00016 -0.00111 -0.00172
Cl34 -0.00014 0.00099 -0.00107
Cl35 0.00001 -0.00015 -0.00093
Cl36 -0.00069 0.00318 -0.00082
Rb1 -0.00135 -0.01768 0.00629
Rb2 0.00017 0.00071 -0.00057
Rb3 0.00017 0.00024 -0.00031
Rb4 -0.00010 0.00002 -0.00019
Tl1 -0.00016 0.00027 0.00120
Tl2 0.00108 0.00319 0.00062
Tl3 0.00025 -0.00046 0.00042
Tl4 -0.00038 0.00245 0.00017
V1 0.00040 0.00101 0.00004
V2 0.00272 -0.00078 -0.00086
V3 0.00100 0.00301 0.00030
V4 -0.00033 -0.00257 -0.00301
V5 0.00027 0.00056 0.00005
V6 -0.00028 -0.00069 -0.00033
V7 -0.00016 0.00067 -0.00057
V8 -0.00007 0.00067 0.00080
V9 -0.00155 0.00209 -0.00253
V10 -0.00071 0.00155 0.00321
V11 -0.00048 0.00029 -0.00008
V12 -0.00105 -0.00003 0.00081
K1 0.00025 -0.00040 -0.00016
K2 -0.00044 0.00035 -0.00125
K3 0.00013 -0.00019 0.00063
K4 0.00102 -0.00054 0.00036

Rb1 moved by -0.00479 -0.01422 0.00001; energy -139168.405356
Cl1 0.00033 0.00101 0.00043
Cl2 -0.00010 0.00051 0.00047
Cl3 -0.00089 -0.00395 0.00169
Cl4 0.00083 0.00111 -0.00004
Cl5 0.00003 0.00078 -0.00006
Cl6 0.00007 -0.00031 -0.00037
Cl7 0.00114 0.00117 0.00123
Cl8 -0.00007 -0.00005 0.00049
Cl9 -0.00122 -0.00082 -0.00065
Cl10 -0.00034 -0.00130 0.00051
Cl11 0.00103 -0.00043 -0.00027
Cl12 0.00017 -0.00034 0.00010
Cl13 -0.00008 -0.00034 -0.00009
Cl14 -0.00004 -0.00040 -0.00051
Cl15 0.00009 0.00066 0.00059
Cl16 -0.00006 -0.00003 -0.00008
Cl17 -0.00033 0.00030 -0.00045
Cl18 0.00026 0.00019 0.00005
Cl19 0.00006 -0.00049 0.00029
Cl20 -0.00006 -0.00047 -0.00064
Cl21 -0.00008 0.00012 0.00051
Cl22 0.00019 0.00005 0.00091
Cl23 -0.00020 -0.00016 -0.00092
Cl24 0.00036 0.00049 0.00035
Cl25 -0.00086 0.00086 -0.00031
Cl26 -0.00125 -0.00126 0.00101
Cl27 -0.00036 0.00008 -0.00020
Cl28 -0.00003 0.00014 -0.00102
Cl29 0.00039 0.00240 -0.00017
Cl30 -0.00007 0.00055 -0.00017
Cl31 0.00127 -0.00102 0.00127
Cl32 0.00067 -0.00087 0.00004
Cl33 0.00001 -0.00015 0.00092
Cl34 -0.00047 -0.00149 0.00000
Cl35 -0.00020 -0.00036 0.00016
Cl36 -0.00009 -0.00390 0.00029
Rb1 0.00075 0.01756 -0.00638
Rb2 -0.00012 -0.00047 0.00047
Rb3 -0.00032 -0.00104 0.00082
Rb4 0.00002 -0.00078 0.00001
Tl1 0.00028 -0.00017 -0.00178
Tl2 -0.00128 -0.00253 -0.00032
Tl3 0.00014 0.00144 0.00051
Tl4 0.00093 -0.00221 0.00023
V1 -0.00064 -0.00179 -0.00060
V2 -0.00247 0.00103 0.00074
V3 -0.00157 -0.00366 -0.00073
V4 -0.00029 0.00117 0.00078
V5 0.00040 0.00051 0.00065
V6 -0.00014 -0.00055 -0.00114
V7 -0.00008 -0.00014 -0.00039
V8 -0.00025 -0.00051 -0.00090
V9 0.00189 -0.00323 0.00322
V10 0.00139 0.00048 -0.00140
V11 0.00010 -0.00008 0.00118
V12 0.00170 0.00099 0.00058
K1 -0.00027 0.00033 -0.00097
K2 0.00035 0.00009 0.00029
K3 -0.00017 0.00052 -0.00038
K4 -0.00045 0.00075 0.00017

Rb1 moved by 0.00333 0.00548 0.01356; energy -139168.405306
Cl1 0.00011 -0.00052 0.00042
Cl2 -0.00005 -0.00023 0.00016
Cl3 0.00020 0.00033 0.00140
Cl4 0.00015 -0.00016 0.00040
Cl5 -0.00008 -0.00026 0.00018
Cl6 -0.00001 -0.00040 0.00058
Cl7 -0.00040 -0.00148 0.00043
Cl8 -0.00021 -0.00045 -0.00048
Cl9 0.00274 0.00015 0.00251
Cl10 -0.00042 0.00081 0.00173
Cl11 -0.00114 -0.00070 0.00105
Cl12 0.00015 0.00034 0.00044
Cl13 0.00002 -0.00016 -0.00040
Cl14 -0.00033 -0.00027 -0.00091
Cl15 -0.00038 0.00035 -0.00052
Cl16 0.00006 -0.00048 -0.00029
Cl17 -0.00042 0.00044 -0.00065
Cl18 0.00063 0.00095 -0.00036
Cl19 0.00031 -0.00054 -0.00043
Cl20 -0.00027 -0.00002 -0.00068
Cl21 0.00051 0.00015 -0.00022
Cl22 -0.00048 -0.00001 -0.00073
Cl23 0.00216 0.00144 0.00710
Cl24 0.00000 -0.00004 -0.00070
Cl25 -0.00045 0.00104 0.00026
Cl26 0.00048 0.00050 0.00098
Cl27 0.00037 -0.00088 -0.00042
Cl28 0.00034 0.00063 -0.00056
Cl29 0.00024 0.00055 0.00048
Cl30 -0.00031 -0.00071 -0.00075
Cl31 0.00570 -0.00312 0.00713
Cl32 -0.00004 0.00116 0.00190
Cl33 -0.00020 -0.00233 -0.00211
Cl34 -0.00100 -0.00029 0.00116
Cl35 0.00004 -0.00062 -0.00126
Cl36 -0.00047 0.00097 0.00068
Rb1 -0.00586 0.00095 -0.02473
Rb2 -0.00005 -0.00021 0.00028
Rb3 -0.00001 -0.00058 0.00047
Rb4 -0.00021 -0.00039 0.00047
Tl1 -0.00034 0.00166 0.00065
Tl2 0.00052 0.00152 -0.00079
Tl3 -0.00018 0.00002 0.00274
Tl4 0.00001 0.00093 -0.00037
V1 0.00012 0.00066 -0.00020
V2 0.00056 -0.00109 -0.00164
V3 0.00019 0.00082 -0.00182
V4 -0.00301 -0.00222 0.00119
V5 0.00057 0.00047 0.00108
V6 -0.00003 -0.00039 0.00225
V7 -0.00015 0.00044 0.00007
V8 0.00012 0.00138 0.00183
V9 -0.00050 -0.00282 -0.00110
V10 -0.00070 0.00342 0.00206
V11 0.00041 -0.00091 0.00197
V12 -0.00056 0.00044 -0.00193
K1 0.00020 0.00031 0.00022
K2 0.00040 -0.00095 0.00001
K3 0.00013 0.00047 0.00091
K4 0.00084 -0.00007 -0.00110

Rb1 moved by -0.00333 -0.00548 -0.01356; energy -139168.405308
Cl1 0.00025 0.00041 -0.00016
Cl2 -0.00011 0.00062 0.00036
Cl3 0.00005 -0.00065 -0.00153
Cl4 0.00043 0.00049 -0.00053
Cl5 0.00012 -0.00005 0.00003
Cl6 -0.00035 -0.00109 -0.00094
Cl7 0.00077 0.00161 0.00023
Cl8 -0.00009 -0.00008 0.00099
Cl9 -0.00332 -0.00044 -0.00245
Cl10 -0.00026 -0.00058 -0.00095
Cl11 0.00099 -0.00014 -0.00185
Cl12 -0.00057 -0.00048 0.00070
Cl13 -0.00007 -0.00058 0.00049
Cl14 0.00022 -0.00027 0.00030
Cl15 0.00042 0.00077 0.00144
Cl16 -0.00011 -0.00009 0.00034
Cl17 -0.00014 -0.00020 0.00029
Cl18 0.00030 -0.00035 0.00122
Cl19 -0.00002 -0.00031 0.00076
Cl20 0.00008 -0.00048 0.00014
Cl21 -0.00042 0.00081 0.00139
Cl22 0.00043 0.00064 0.00146
Cl23 -0.00139 -0.00032 -0.00649
Cl24 0.00048 0.00056 0.00109
Cl25 -0.00027 -0.00013 -0.00031
Cl26 -0.00003 -0.00041 -0.00149
Cl27 -0.00036 0.00017 -0.00070
Cl28 -0.00012 -0.00043 0.00005
Cl29 0.00008 0.00078 -0.00044
Cl30 0.00003 0.00047 -0.00027
Cl31 -0.00525 0.00305 -0.00755
Cl32 0.00049 -0.00042 -0.00144
Cl33 0.00005 0.00105 0.00131
Cl34 0.00031 -0.00019 -0.00214
Cl35 -0.00023 0.00012 0.00049
Cl36 -0.00024 -0.00193 -0.00124
Rb1 0.00526 -0.00077 0.02491
Rb2 0.00010 0.00045 -0.00037
Rb3 -0.00013 -0.00022 0.00003
Rb4 0.00013 -0.00036 -0.00065
Tl1 0.00047 -0.00158 -0.00123
Tl2 -0.00073 -0.00087 0.00107
Tl3 0.00057 0.00095 -0.00179
Tl4 0.00055 -0.00069 0.00077
V1 -0.00035 -0.00144 -0.00035
V2 -0.00034 0.00136 0.00153
V3 -0.00073 -0.00143 0.00141
V4 0.00244 0.00086 -0.00343
V5 0.00010 0.00060 -0.00037
V6 -0.00038 -0.00085 -0.00374
V7 -0.00009 0.00009 -0.00102
V8 -0.00044 -0.00120 -0.00192
V9 0.00080 0.00172 0.00173
V10 0.00136 -0.00136 -0.00027
V11 -0.00080 0.00112 -0.00087
V12 0.00123 0.00053 0.00331
K1 -0.00022 -0.00038 -0.00135
K2 -0.00050 0.00140 -0.00096
K3 -0.00017 -0.00014 -0.00066
K4 -0.00026 0.00027 0.00163

Rb2 moved by 0.01500 -0.00002 -0.00004; energy -139168.405337
Cl1 0.00108 0.00041 0.00095
Cl2 -0.00079 0.00051 0.00027
Cl3 0.00156 0.00003 -0.00048
Cl4 0.00045 0.00027 0.00027
Cl5 0.00099 0.00063 -0.00087
Cl6 -0.00055 -0.00031 -0.00127
Cl7 0.00046 0.00025 0.00051
Cl8 0.00066 -0.00177 0.00037
Cl9 -0.00040 0.00000 -0.00007
Cl10 0.00002 0.00016 0.00039
Cl11 0.00009 -0.00038 -0.00050
Cl12 0.00171 -0.00057 0.00016
Cl13 -0.00275 0.00042 -0.00055
Cl14 0.00110 0.00034 -0.00071
Cl15 -0.00049 0.00070 0.00044
Cl16 0.00382 0.00086 0.00119
Cl17 0.00121 -0.00081 -0.00050
Cl18 0.00339 0.00372 0.00215
Cl19 -0.00065 -0.00071 0.00011
Cl20 -0.00045 -0.00042 0.00018
Cl21 0.00034 0.00010 0.00067
Cl22 0.00001 0.00010 0.00034
Cl23 0.00037 0.00015 0.00080
Cl24 0.00014 0.00011 -0.00002
Cl25 -0.00014 0.00061 0.00033
Cl26 0.00019 0.00006 -0.00026
Cl27 -0.00007 -0.00041 -0.00066
Cl28 0.00083 0.00028 -0.00081
Cl29 0.00016 0.00072 0.00000
Cl30 -0.00019 -0.00005 -0.00048
Cl31 0.00042 0.00004 -0.00014
Cl32 0.00022 0.00044 0.00013
Cl33 0.00000 -0.00062 -0.00043
Cl34 -0.00050 -0.00020 -0.00069
Cl35 -0.00016 -0.00017 -0.00043
Cl36 -0.00061 -0.00059 -0.00006
Rb1 -0.00023 0.00013 -0.00020
Rb2 -0.01940 -0.00431 0.00340
Rb3 0.00052 -0.00040 0.00039
Rb4 -0.00066 -0.00073 -0.00018
Tl1 -0.00010 0.00135 -0.00011
Tl2 -0.00057 0.00023 -0.00005
Tl3 -0.00005 -0.00007 0.00141
Tl4 0.00108 0.00016 -0.00002
V1 -0.00071 -0.00244 -0.00196
V2 -0.00096 -0.00053 0.00104
V3 -0.00037 -0.00009 -0.00008
V4 -0.00222 0.00048 -0.00163
V5 0.00432 0.00176 -0.00208
V6 0.00058 0.00052 -0.00058
V7 0.00448 -0.00091 -0.00031
V8 -0.00005 0.00004 -0.00005
V9 -0.00006 -0.00066 0.00064
V10 0.00040 0.00099 0.00084
V11 -0.00125 0.00030 -0.00105
V12 0.00080 0.00015 0.00119
K1 0.00014 -0.00060 -0.00061
K2 0.00247 0.00028 -0.00051
K3 0.00004 0.00045 0.00006
K4 0.00033 0.00002 0.00012

Rb2 moved by -0.01500 0.00002 0.00004; energy -139168.405338
Cl1 -0.00074 -0.00051 -0.00070
Cl2 0.00063 -0.00012 0.00026
Cl3 -0.00131 -0.00035 0.00035
Cl4 0.00013 0.00007 -0.00040
Cl5 -0.00112 -0.00092 0.00120
Cl6 0.00020 -0.00117 0.00090
Cl7 -0.00010 -0.00013 0.00015
Cl8 -0.00101 0.00131 0.00014
Cl9 -0.00007 -0.00031 0.00014
Cl10 -0.00072 0.00006 0.00041
Cl11 -0.00024 -0.00045 -0.00031
Cl12 -0.00209 0.00037 0.00100
Cl13 0.00270 -0.00117 0.00065
Cl14 -0.00119 -0.00087 0.00008
Cl15 0.00052 0.00043 0.00048
Cl16 -0.00345 -0.00127 -0.00109
Cl17 -0.00167 0.00102 0.00005
Cl18 -0.00252 -0.00328 -0.00135
Cl19 0.00093 -0.00016 0.00022
Cl20 0.00027 -0.00008 -0.00072
Cl21 -0.00025 0.00086 0.00049
Cl22 -0.00006 0.00052 0.00039
Cl23 0.00047 0.00101 0.00041
Cl24 0.00034 0.00042 0.00041
Cl25 -0.00059 0.00030 -0.00038
Cl26 0.00026 0.00003 -0.00024
Cl27 0.00008 -0.00030 -0.00047
Cl28 -0.00061 -0.00008 0.00028
Cl29 0.00017 0.00061 0.00005
Cl30 -0.00010 -0.00018 -0.00054
Cl31 -0.00020 0.00011 -0.00057
Cl32 0.00022 0.00036 0.00033
Cl33 -0.00016 -0.00065 -0.00037
Cl34 -0.00012 -0.00031 -0.00038
Cl35 -0.00004 -0.00033 -0.00034
Cl36 -0.00009 -0.00040 -0.00050
Rb1 -0.00034 -0.00014 0.00010
Rb2 0.01917 0.00449 -0.00347
Rb3 -0.00066 -0.00041 0.00011
Rb4 0.00058 -0.00002 0.00000
Tl1 0.00021 -0.00125 -0.00046
Tl2 0.00035 0.00042 0.00033
Tl3 0.00045 0.00105 -0.00047
Tl4 -0.00053 0.00008 0.00043
V1 0.00050 0.00168 0.00140
V2 0.00118 0.00080 -0.00116
V3 -0.00018 -0.00053 -0.00036
V4 0.00162 -0.00183 -0.00060
V5 -0.00363 -0.00067 0.00274
V6 -0.00099 -0.00176 -0.00091
V7 -0.00472 0.00148 -0.00064
V8 -0.00027 0.00013 -0.00005
V9 0.00037 -0.00046 0.00001
V10 0.00029 0.00105 0.00095
V11 0.00085 -0.00009 0.00216
V12 -0.00015 0.00083 0.00020
K1 -0.00015 0.00053 -0.00053
K2 -0.00257 0.00014 -0.00044
K3 -0.00008 -0.00011 0.00019
K4 0.00024 0.00018 0.00041

Rb2 moved by 0.00479 0.01422 -0.00001; energy -139168.405263
Cl1 0.00097 0.00186 0.00228
Cl2 0.00022 -0.00007 -0.00022
Cl3 0.00129 0.00140 -0.00051
Cl4 0.00059 0.00023 -0.00068
Cl5 0.00046 0.00152 -0.00034
Cl6 0.00026 0.00026 0.00008
Cl7 0.00025 -0.00076 0.00013
Cl8 -0.00057 0.00304 -0.00014
Cl9 0.00015 -0.00025 0.00055
Cl10 -0.00005 -0.00094 0.00117
Cl11 0.00010 -0.00034 0.00032
Cl12 -0.00027 0.00117 0.00123
Cl13 -0.00093 0.00096 0.00031
Cl14 0.00076 0.00283 -0.00150
Cl15 -0.00027 0.00006 -0.00007
Cl16 0.00285 0.00106 0.00085
Cl17 -0.00011 0.00194 -0.00005
Cl18 0.00473 0.00632 0.00303
Cl19 0.00004 -0.00077 0.00054
Cl20 -0.00034 0.00009 0.00024
Cl21 0.00007 -0.00102 0.00039
Cl22 -0.00022 -0.00095 0.00056
Cl23 -0.00019 -0.00068 0.00094
Cl24 -0.00002 -0.00019 -0.00036
Cl25 -0.00028 0.00067 -0.00007
Cl26 0.00014 -0.00016 -0.00049
Cl27 0.00005 -0.00032 -0.00060
Cl28 0.00046 0.00085 -0.00097
Cl29 0.00010 0.00088 -0.00044
Cl30 -0.00017 -0.00014 -0.00066
Cl31 0.00022 0.00012 0.00004
Cl32 -0.00003 0.00012 -0.00018
Cl33 -0.00006 -0.00091 -0.00034
Cl34 -0.00012 -0.00060 -0.00003
Cl35 -0.00011 -0.00067 -0.00036
Cl36 -0.00046 -0.00028 -0.00005
Rb1 -0.00004 0.00055 -0.00070
Rb2 -0.01027 -0.02746 -0.00119
Rb3 0.00019 -0.00078 0.00078
Rb4 -0.00056 0.00014 0.00123
Tl1 0.00074 0.00274 -0.00028
Tl2 -0.00035 -0.00106 0.00004
Tl3 -0.00063 0.00077 -0.00101
Tl4 0.00038 -0.00041 0.00068
V1 -0.00218 0.00049 0.00189
V2 -0.00141 0.00052 -0.00232
V3 -0.00016 0.00076 0.00097
V4 0.00014 0.00421 -0.00261
V5 0.00297 -0.00063 -0.00162
V6 0.00096 0.00216 -0.00011
V7 -0.00023 -0.00047 -0.00041
V8 0.00004 0.00083 0.00015
V9 0.00012 -0.00059 0.00093
V10 0.00030 0.00122 0.00072
V11 -0.00041 -0.00173 -0.00039
V12 0.00018 0.00035 0.00032
K1 -0.00035 0.00146 -0.00056
K2 0.00080 -0.00078 -0.00081
K3 0.00011 0.00084 -0.00031
K4 0.00015 0.00052 0.00002

Rb2 moved by -0.00479 -0.01422 0.00001; energy -139168.405257
Cl1 -0.00060 -0.00186 -0.00187
Cl2 -0.00038 0.00048 0.00074
Cl3 -0.00108 -0.00182 0.00047
Cl4 -0.00001 0.00011 0.00055
Cl5 -0.00042 -0.00182 0.00056
Cl6 -0.00061 -0.00176 -0.00043
Cl7 0.00012 0.00088 0.00053
Cl8 0.00017 -0.00339 0.00064
Cl9 -0.00063 -0.00007 -0.00048
Cl10 -0.00066 0.00117 -0.00037
Cl11 -0.00025 -0.00050 -0.00113
Cl12 -0.00010 -0.00143 -0.00007
Cl13 0.00088 -0.00170 -0.00022
Cl14 -0.00081 -0.00325 0.00074
Cl15 0.00031 0.00106 0.00099
Cl16 -0.00272 -0.00159 -0.00079
Cl17 -0.00046 -0.00170 -0.00031
Cl18 -0.00413 -0.00621 -0.00236
Cl19 0.00024 -0.00007 -0.00021
Cl20 0.00015 -0.00058 -0.00078
Cl21 0.00002 0.00199 0.00078
Cl22 0.00017 0.00158 0.00018
Cl23 0.00103 0.00184 0.00027
Cl24 0.00050 0.00072 0.00075
Cl25 -0.00045 0.00025 0.00002
Cl26 0.00031 0.00025 -0.00002
Cl27 -0.00004 -0.00039 -0.00053
Cl28 -0.00024 -0.00065 0.00044
Cl29 0.00021 0.00045 0.00048
Cl30 -0.00012 -0.00010 -0.00036
Cl31 0.00000 0.00003 -0.00075
Cl32 0.00047 0.00067 0.00064
Cl33 -0.00010 -0.00036 -0.00046
Cl34 -0.00050 0.00009 -0.00103
Cl35 -0.00009 0.00017 -0.00041
Cl36 -0.00023 -0.00072 -0.00051
Rb1 -0.00054 -0.00056 0.00061
Rb2 0.01048 0.02806 0.00113
Rb3 -0.00033 -0.00002 -0.00028
Rb4 0.00049 -0.00090 -0.00142
Tl1 -0.00061 -0.00263 -0.00029
Tl2 0.00013 0.00171 0.00025
Tl3 0.00102 0.00021 0.00195
Tl4 0.00017 0.00064 -0.00028
V1 0.00194 -0.00127 -0.00243
V2 0.00165 -0.00024 0.00222
V3 -0.00039 -0.00138 -0.00140
V4 -0.00075 -0.00566 0.00040
V5 -0.00228 0.00168 0.00232
V6 -0.00138 -0.00340 -0.00139
V7 0.00000 0.00099 -0.00054
V8 -0.00037 -0.00067 -0.00026
V9 0.00019 -0.00053 -0.00028
V10 0.00040 0.00081 0.00107
V11 0.00002 0.00192 0.00151
V12 0.00047 0.00063 0.00107
K1 0.00034 -0.00153 -0.00058
K2 -0.00090 0.00123 -0.00015
K3 -0.00015 -0.00050 0.00057
K4 0.00043 -0.00032 0.00051

Rb2 moved by 0.00333 0.00548 0.01356; energy -139168.405339
Cl1 0.00149 0.00265 0.00435
Cl2 0.00029 -0.00008 0.00052
Cl3 -0.00032 -0.00001 0.00200
Cl4 0.00067 -0.00015 -0.00081
Cl5 -0.00002 0.00014 0.00152
Cl6 -0.00089 0.00020 -0.00128
Cl7 0.00030 -0.00076 0.00033
Cl8 -0.00013 0.00038 0.00168
Cl9 -0.00037 0.00009 0.00011
Cl10 -0.00023 0.00018 0.00082
Cl11 -0.00006 -0.00005 -0.00076
Cl12 -0.00004 0.00036 0.00195
Cl13 -0.00105 0.00080 0.00089
Cl14 -0.00020 -0.00068 0.00118
Cl15 -0.00014 0.00013 0.00039
Cl16 0.00237 0.00072 0.00193
Cl17 -0.00067 0.00146 0.00090
Cl18 0.00398 0.00474 0.00318
Cl19 0.00029 -0.00021 0.00101
Cl20 0.00029 0.00012 -0.00067
Cl21 0.00020 -0.00020 0.00100
Cl22 -0.00005 -0.00010 0.00067
Cl23 0.00030 0.00007 0.00136
Cl24 0.00007 -0.00007 -0.00020
Cl25 -0.00022 -0.00005 -0.00108
Cl26 -0.00004 -0.00027 -0.00113
Cl27 -0.00006 -0.00043 -0.00113
Cl28 -0.00001 0.00034 -0.00282
Cl29 -0.00023 0.00015 -0.00101
Cl30 -0.00006 -0.00033 -0.00101
Cl31 -0.00002 0.00043 -0.00111
Cl32 -0.00011 -0.00003 -0.00053
Cl33 -0.00003 -0.00039 -0.00088
Cl34 -0.00051 0.00009 -0.00108
Cl35 -0.00013 -0.00024 -0.00054
Cl36 -0.00030 -0.00033 -0.00075
Rb1 -0.00029 -0.00024 0.00022
Rb2 -0.00282 -0.01319 -0.01518
Rb3 0.00009 -0.00004 0.00110
Rb4 -0.00035 0.00105 0.00095
Tl1 0.00057 0.00169 -0.00133
Tl2 -0.00056 -0.00017 0.00203
Tl3 0.00088 -0.00098 0.00083
Tl4 0.00045 0.00064 0.00120
V1 -0.00258 0.00215 0.00019
V2 0.00057 -0.00153 -0.00041
V3 -0.00010 0.00147 0.00189
V4 -0.00082 0.00020 -0.00388
V5 -0.00047 -0.00115 -0.00143
V6 0.00029 0.00115 -0.00069
V7 0.00020 0.00007 -0.00257
V8 -0.00001 0.00041 0.00031
V9 0.00039 -0.00022 0.00269
V10 0.00048 0.00096 0.00154
V11 -0.00128 -0.00078 0.00323
V12 0.00063 -0.00026 0.00177
K1 -0.00006 0.00041 -0.00098
K2 0.00047 -0.00040 -0.00169
K3 -0.00016 -0.00010 0.00044
K4 0.00014 0.00018 0.00078

Rb2 moved by -0.00333 -0.00548 -0.01356; energy -139168.405340
Cl1 -0.00107 -0.00245 -0.00372
Cl2 -0.00045 0.00048 0.00002
Cl3 0.00056 -0.00034 -0.00211
Cl4 -0.00008 0.00048 0.00069
Cl5 0.00003 -0.00044 -0.00128
Cl6 0.00054 -0.00168 0.00091
Cl7 0.00007 0.00087 0.00034
Cl8 -0.00018 -0.00092 -0.00116
Cl9 -0.00011 -0.00040 -0.00003
Cl10 -0.00047 0.00005 -0.00001
Cl11 -0.00009 -0.00078 -0.00005
Cl12 -0.00039 -0.00050 -0.00080
Cl13 0.00100 -0.00155 -0.00081
Cl14 0.00011 0.00017 -0.00182
Cl15 0.00017 0.00100 0.00052
Cl16 -0.00233 -0.00127 -0.00189
Cl17 0.00017 -0.00125 -0.00134
Cl18 -0.00322 -0.00441 -0.00239
Cl19 0.00000 -0.00064 -0.00068
Cl20 -0.00048 -0.00062 0.00012
Cl21 -0.00011 0.00116 0.00016
Cl22 0.00000 0.00073 0.00006
Cl23 0.00054 0.00109 -0.00014
Cl24 0.00042 0.00060 0.00058
Cl25 -0.00051 0.00097 0.00104
Cl26 0.00049 0.00036 0.00062
Cl27 0.00007 -0.00028 0.00001
Cl28 0.00023 -0.00015 0.00230
Cl29 0.00055 0.00118 0.00105
Cl30 -0.00022 0.00010 -0.00002
Cl31 0.00024 -0.00028 0.00040
Cl32 0.00055 0.00082 0.00100
Cl33 -0.00012 -0.00087 0.00007
Cl34 -0.00011 -0.00060 0.00002
Cl35 -0.00007 -0.00027 -0.00023
Cl36 -0.00039 -0.00067 0.00019
Rb1 -0.00029 0.00023 -0.00032
Rb2 0.00287 0.01338 0.01484
Rb3 -0.00024 -0.00077 -0.00060
Rb4 0.00028 -0.00182 -0.00113
Tl1 -0.00044 -0.00159 0.00074
Tl2 0.00033 0.00080 -0.00173
Tl3 -0.00049 0.00197 0.00012
Tl4 0.00011 -0.00040 -0.00080
V1 0.00232 -0.00290 -0.00076
V2 -0.00035 0.00179 0.00029
V3 -0.00046 -0.00208 -0.00231
V4 0.00023 -0.00156 0.00165
V5 0.00112 0.00222 0.00215
V6 -0.00071 -0.00239 -0.00080
V7 -0.00043 0.00046 0.00162
V8 -0.00031 -0.00024 -0.00041
V9 -0.00008 -0.00090 -0.00205
V10 0.00021 0.00107 0.00025
V11 0.00092 0.00100 -0.00213
V12 0.00002 0.00123 -0.00037
K1 0.00005 -0.00048 -0.00016
K2 -0.00056 0.00085 0.00073
K3 0.00012 0.00043 -0.00018
K4 0.00044 0.00002 -0.00025

Rb3 moved by 0.01500 -0.00002 -0.00004; energy -139168.405328
Cl1 0.00037 0.00009 0.00041
Cl2 -0.00011 0.00022 0.00027
Cl3 0.00002 -0.00017 -0.00017
Cl4 0.00088 0.00022 -0.00067
Cl5 0.00003 -0.00018 0.00007
Cl6 -0.00021 -0.00077 -0.00017
Cl7 0.00043 0.00006 0.00057
Cl8 -0.00013 -0.00026 0.00017
Cl9 -0.00020 -0.00021 0.00004
Cl10 -0.00049 0.00012 0.00033
Cl11 -0.00013 -0.00038 -0.00046
Cl12 -0.00055 -0.00022 0.00082
Cl13 0.00096 0.00007 0.00089
Cl14 -0.00081 0.00006 -0.00031
Cl15 0.00146 0.00052 0.00014
Cl16 0.00019 -0.00008 0.00039
Cl17 0.00129 0.00075 -0.00171
Cl18 0.00009 0.00094 -0.00062
Cl19 0.00042 -0.00020 0.00037
Cl20 0.00057 -0.00134 0.00002
Cl21 -0.00013 0.00065 0.00051
Cl22 0.00037 0.00034 0.00038
Cl23 0.00059 0.00068 0.00052
Cl24 0.00213 -0.00033 -0.00017
Cl25 -0.00317 0.00100 -0.00067
Cl26 0.00132 0.00067 -0.00065
Cl27 -0.00046 -0.00024 -0.00060
Cl28 0.00423 0.00145 0.00088
Cl29 0.00183 -0.00001 -0.00036
Cl30 0.00296 0.00353 0.00127
Cl31 -0.00071 -0.00019 -0.00040
Cl32 -0.00015 0.00028 0.00072
Cl33 0.00021 -0.00101 -0.00036
Cl34 -0.00028 -0.00044 -0.00058
Cl35 -0.00015 -0.00067 -0.00021
Cl36 -0.00036 -0.00057 -0.00052
Rb1 -0.00024 0.00024 -0.00009
Rb2 0.00062 0.00020 -0.00004
Rb3 -0.02052 -0.00530 0.00396
Rb4 0.00260 -0.00026 -0.00016
Tl1 0.00013 -0.00009 -0.00050
Tl2 -0.00099 -0.00012 0.00017
Tl3 0.00002 0.00174 0.00062
Tl4 0.00106 0.00017 0.00034
V1 -0.00029 -0.00047 0.00005
V2 0.00021 0.00016 -0.00014
V3 -0.00127 -0.00015 -0.00169
V4 0.00025 -0.00107 -0.00063
V5 -0.00030 -0.00162 -0.00133
V6 -0.00135 -0.00133 0.00026
V7 -0.00028 0.00048 -0.00038
V8 -0.00201 0.00134 -0.00052
V9 0.00412 0.00061 -0.00228
V10 0.00112 0.00211 0.00111
V11 0.00448 -0.00106 0.00082
V12 0.00039 0.00047 0.00071
K1 0.00006 0.00011 -0.00074
K2 -0.00045 0.00019 -0.00073
K3 0.00013 -0.00041 0.00009
K4 0.00017 -0.00032 0.00097

Rb3 moved by -0.01500 0.00002 0.00004; energy -139168.405331
Cl1 -0.00001 -0.00020 -0.00015
Cl2 -0.00005 0.00018 0.00026
Cl3 0.00023 -0.00014 0.00003
Cl4 -0.00031 0.00011 0.00053
Cl5 0.00000 -0.00013 0.00015
Cl6 -0.00014 -0.00072 -0.00019
Cl7 -0.00006 0.00006 0.00010
Cl8 -0.00018 -0.00027 0.00034
Cl9 -0.00028 -0.00010 0.00003
Cl10 -0.00021 0.00011 0.00048
Cl11 -0.00002 -0.00045 -0.00035
Cl12 0.00014 0.00008 0.00033
Cl13 -0.00101 -0.00081 -0.00081
Cl14 0.00069 -0.00061 -0.00030
Cl15 -0.00143 0.00059 0.00078
Cl16 -0.00025 -0.00050 -0.00034
Cl17 -0.00205 -0.00046 0.00148
Cl18 0.00085 -0.00034 0.00147
Cl19 -0.00014 -0.00065 -0.00004
Cl20 -0.00080 0.00090 -0.00056
Cl21 0.00022 0.00032 0.00066
Cl22 -0.00042 0.00029 0.00036
Cl23 0.00025 0.00048 0.00070
Cl24 -0.00162 0.00080 0.00057
Cl25 0.00244 -0.00008 0.00063
Cl26 -0.00086 -0.00057 0.00013
Cl27 0.00047 -0.00047 -0.00053
Cl28 -0.00358 -0.00108 -0.00135
Cl29 -0.00141 0.00130 0.00031
Cl30 -0.00331 -0.00393 -0.00236
Cl31 0.00094 0.00033 -0.00030
Cl32 0.00059 0.00051 -0.00025
Cl33 -0.00036 -0.00026 -0.00045
Cl34 -0.00034 -0.00007 -0.00049
Cl35 -0.00005 0.00016 -0.00056
Cl36 -0.00033 -0.00043 -0.00004
Rb1 -0.00034 -0.00024 -0.00001
Rb2 -0.00057 0.00005 -0.00004
Rb3 0.02011 0.00443 -0.00345
Rb4 -0.00268 -0.00051 0.00000
Tl1 -0.00001 0.00019 -0.00008
Tl2 0.00077 0.00077 0.00012
Tl3 0.00036 -0.00075 0.00033
Tl4 -0.00051 0.00006 0.00006
V1 0.00006 -0.00031 -0.00060
V2 0.00003 0.00011 0.00003
V3 0.00071 -0.00045 0.00127
V4 -0.00085 -0.00031 -0.00160
V5 0.00099 0.00270 0.00204
V6 0.00093 0.00009 -0.00176
V7 0.00005 0.00005 -0.00058
V8 0.00169 -0.00115 0.00042
V9 -0.00380 -0.00170 0.00288
V10 -0.00042 -0.00006 0.00069
V11 -0.00487 0.00130 0.00029
V12 0.00025 0.00051 0.00068
K1 -0.00008 -0.00018 -0.00040
K2 0.00036 0.00025 -0.00024
K3 -0.00017 0.00074 0.00016
K4 0.00041 0.00052 -0.00044

Rb3 moved by 0.00479 0.01422 -0.00001; energy -139168.405255
Cl1 0.00023 0.00025 0.00004
Cl2 -0.00006 -0.00003 -0.00005
Cl3 0.00012 -0.00024 -0.00014
Cl4 0.00061 0.00082 -0.00068
Cl5 -0.00011 -0.00009 -0.00046
Cl6 -0.00007 -0.00075 -0.00036
Cl7 0.00033 0.00007 0.00070
Cl8 -0.00039 -0.00062 -0.00018
Cl9 -0.00019 -0.00039 0.00015
Cl10 -0.00028 -0.00010 0.00070
Cl11 -0.00004 -0.00083 -0.00031
Cl12 -0.00037 0.00010 0.00083
Cl13 0.00076 0.00149 0.00239
Cl14 0.00024 -0.00062 -0.00074
Cl15 0.00104 0.00159 0.00017
Cl16 0.00035 -0.00041 -0.00065
Cl17 0.00020 0.00177 -0.00070
Cl18 0.00086 0.00128 0.00065
Cl19 0.00022 -0.00128 -0.00007
Cl20 -0.00021 0.00245 -0.00096
Cl21 0.00041 0.00029 0.00105
Cl22 0.00032 -0.00086 0.00121
Cl23 0.00066 0.00051 0.00130
Cl24 0.00007 0.00157 0.00078
Cl25 -0.00125 0.00173 0.00030
Cl26 0.00076 0.00325 -0.00145
Cl27 -0.00024 -0.00072 -0.00109
Cl28 0.00321 0.00158 0.00058
Cl29 0.00030 0.00249 0.00025
Cl30 0.00458 0.00614 0.00211
Cl31 0.00003 -0.00028 0.00009
Cl32 -0.00009 0.00079 0.00086
Cl33 -0.00006 -0.00209 -0.00066
Cl34 -0.00050 -0.00150 -0.00031
Cl35 -0.00071 -0.00151 -0.00010
Cl36 -0.00060 -0.00084 -0.00081
Rb1 -0.00014 0.00067 -0.00052
Rb2 0.00022 -0.00023 0.00049
Rb3 -0.01113 -0.02766 -0.00137
Rb4 0.00085 -0.00134 -0.00040
Tl1 -0.00020 0.00072 -0.00065
Tl2 -0.00085 0.00078 0.00168
Tl3 0.00084 0.00325 0.00042
Tl4 0.00048 -0.00040 0.00076
V1 -0.00012 -0.00036 0.00034
V2 0.00004 0.00029 -0.00027
V3 -0.00044 -0.00219 -0.00128
V4 -0.00040 -0.00077 -0.00139
V5 -0.00180 0.00149 0.00259
V6 -0.00173 -0.00009 -0.00298
V7 -0.00006 0.00148 0.00082
V8 0.00040 0.00509 -0.00138
V9 0.00286 -0.00175 -0.00186
V10 0.00151 0.00366 0.00152
V11 -0.00031 -0.00064 0.00060
V12 0.00046 0.00116 0.00080
K1 0.00024 0.00058 -0.00115
K2 -0.00021 -0.00071 -0.00053
K3 -0.00037 0.00168 0.00013
K4 -0.00029 0.00029 -0.00082

Rb3 moved by -0.00479 -0.01422 0.00001; energy -139168.405265
Cl1 0.00012 -0.00035 0.00022
Cl2 -0.00010 0.00043 0.00057
Cl3 0.00013 -0.00007 0.00000
Cl4 -0.00003 -0.00049 0.00055
Cl5 0.00014 -0.00023 0.00067
Cl6 -0.00029 -0.00075 0.00000
Cl7 0.00003 0.00005 -0.00003
Cl8 0.00009 0.00009 0.00069
Cl9 -0.00029 0.00008 -0.00008
Cl10 -0.00042 0.00033 0.00010
Cl11 -0.00011 0.00000 -0.00049
Cl12 -0.00005 -0.00025 0.00033
Cl13 -0.00079 -0.00212 -0.00213
Cl14 -0.00035 0.00009 0.00013
Cl15 -0.00104 -0.00056 0.00083
Cl16 -0.00040 -0.00017 0.00070
Cl17 -0.00076 -0.00153 0.00033
Cl18 0.00007 -0.00069 0.00021
Cl19 0.00007 0.00044 0.00040
Cl20 -0.00007 -0.00279 0.00041
Cl21 -0.00032 0.00067 0.00011
Cl22 -0.00038 0.00149 -0.00049
Cl23 0.00018 0.00065 -0.00009
Cl24 0.00046 -0.00116 -0.00038
Cl25 0.00051 -0.00082 -0.00035
Cl26 -0.00025 -0.00304 0.00080
Cl27 0.00025 0.00001 -0.00003
Cl28 -0.00280 -0.00133 -0.00108
Cl29 0.00001 -0.00116 -0.00021
Cl30 -0.00520 -0.00687 -0.00334
Cl31 0.00020 0.00044 -0.00080
Cl32 0.00053 0.00001 -0.00040
Cl33 -0.00009 0.00083 -0.00015
Cl34 -0.00012 0.00098 -0.00076
Cl35 0.00052 0.00101 -0.00067
Cl36 -0.00009 -0.00016 0.00025
Rb1 -0.00043 -0.00068 0.00042
Rb2 -0.00017 0.00048 -0.00058
Rb3 0.01114 0.02722 0.00193
Rb4 -0.00094 0.00060 0.00023
Tl1 0.00032 -0.00062 0.00008
Tl2 0.00064 -0.00014 -0.00140
Tl3 -0.00044 -0.00226 0.00053
Tl4 0.00007 0.00065 -0.00036
V1 -0.00011 -0.00041 -0.00089
V2 0.00019 -0.00002 0.00016
V3 -0.00012 0.00156 0.00087
V4 -0.00021 -0.00060 -0.00085
V5 0.00246 -0.00043 -0.00187
V6 0.00132 -0.00115 0.00150
V7 -0.00018 -0.00095 -0.00178
V8 -0.00073 -0.00500 0.00130
V9 -0.00254 0.00062 0.00250
V10 -0.00083 -0.00162 0.00027
V11 -0.00007 0.00082 0.00051
V12 0.00019 -0.00018 0.00059
K1 -0.00025 -0.00066 0.00001
K2 0.00011 0.00116 -0.00043
K3 0.00034 -0.00135 0.00013
K4 0.00087 -0.00010 0.00135

Rb3 moved by 0.00333 0.00548 0.01356; energy -139168.405335
Cl1 0.00034 -0.00030 -0.00080
Cl2 -0.00031 -0.00004 -0.00064
Cl3 0.00005 -0.00049 -0.00082
Cl4 0.00012 -0.00002 -0.00252
Cl5 -0.00029 -0.00059 -0.00103
Cl6 -0.00017 -0.00110 -0.00062
Cl7 0.00010 0.00040 -0.00045
Cl8 -0.00049 -0.00068 -0.00054
Cl9 -0.00029 -0.00014 -0.00027
Cl10 -0.00049 0.00033 -0.00003
Cl11 -0.00002 -0.00068 -0.00052
Cl12 -0.00021 0.00005 0.00003
Cl13 0.00123 0.00211 0.00444
Cl14 0.00030 -0.00061 -0.00006
Cl15 -0.00030 0.00110 0.00237
Cl16 0.00043 -0.00070 -0.00081
Cl17 -0.00061 0.00044 0.00148
Cl18 -0.00037 0.00157 -0.00069
Cl19 0.00031 -0.00129 0.00010
Cl20 0.00000 0.00023 0.00117
Cl21 -0.00007 0.00076 0.00061
Cl22 0.00005 0.00043 0.00074
Cl23 0.00048 0.00088 0.00020
Cl24 0.00039 0.00073 0.00152
Cl25 -0.00150 0.00144 0.00079
Cl26 0.00030 -0.00044 0.00135
Cl27 -0.00013 -0.00071 -0.00057
Cl28 0.00263 0.00118 0.00168
Cl29 -0.00045 0.00183 0.00121
Cl30 0.00377 0.00467 0.00231
Cl31 0.00032 0.00026 0.00045
Cl32 0.00061 0.00076 -0.00027
Cl33 0.00005 -0.00134 0.00007
Cl34 -0.00032 -0.00070 -0.00020
Cl35 -0.00022 -0.00074 0.00038
Cl36 -0.00058 -0.00085 -0.00057
Rb1 -0.00044 -0.00019 0.00023
Rb2 0.00029 0.00046 0.00079
Rb3 -0.00306 -0.01419 -0.01524
Rb4 0.00049 -0.00105 -0.00130
Tl1 -0.00017 0.00011 0.00047
Tl2 -0.00046 0.00212 0.00138
Tl3 0.00068 0.00219 -0.00059
Tl4 0.00036 0.00060 0.00123
V1 0.00013 -0.00016 0.00197
V2 0.00027 0.00030 0.00061
V3 -0.00129 -0.00117 0.00238
V4 0.00006 -0.00138 0.00010
V5 -0.00215 0.00317 0.00082
V6 0.00020 -0.00241 -0.00110
V7 0.00000 0.00209 0.00175
V8 -0.00060 0.00099 -0.00281
V9 -0.00080 -0.00218 -0.00148
V10 0.00087 0.00273 0.00086
V11 0.00016 -0.00003 -0.00156
V12 0.00048 0.00089 0.00091
K1 -0.00001 -0.00027 -0.00029
K2 -0.00035 -0.00008 0.00115
K3 -0.00007 0.00062 -0.00029
K4 0.00078 -0.00089 0.00055

Rb3 moved by -0.00333 -0.00548 -0.01356; energy -139168.405335
Cl1 0.00001 0.00019 0.00106
Cl2 0.00015 0.00044 0.00117
Cl3 0.00020 0.00018 0.00068
Cl4 0.00046 0.00035 0.00239
Cl5 0.00032 0.00027 0.00125
Cl6 -0.00018 -0.00039 0.00026
Cl7 0.00026 -0.00029 0.00112
Cl8 0.00018 0.00015 0.00106
Cl9 -0.00019 -0.00018 0.00034
Cl10 -0.00021 -0.00010 0.00083
Cl11 -0.00013 -0.00015 -0.00029
Cl12 -0.00021 -0.00020 0.00112
Cl13 -0.00121 -0.00254 -0.00398
Cl14 -0.00041 0.00008 -0.00055
Cl15 0.00032 -0.00001 -0.00143
Cl16 -0.00047 0.00011 0.00086
Cl17 0.00001 -0.00019 -0.00181
Cl18 0.00130 -0.00096 0.00154
Cl19 -0.00001 0.00044 0.00023
Cl20 -0.00019 -0.00073 -0.00170
Cl21 0.00017 0.00020 0.00056
Cl22 -0.00010 0.00020 0.00000
Cl23 0.00036 0.00028 0.00101
Cl24 0.00009 -0.00020 -0.00113
Cl25 0.00076 -0.00053 -0.00085
Cl26 0.00016 0.00056 -0.00188
Cl27 0.00014 0.00000 -0.00056
Cl28 -0.00232 -0.00095 -0.00221
Cl29 0.00085 -0.00054 -0.00125
Cl30 -0.00425 -0.00519 -0.00339
Cl31 -0.00009 -0.00011 -0.00116
Cl32 -0.00018 0.00003 0.00072
Cl33 -0.00021 0.00007 -0.00087
Cl34 -0.00030 0.00019 -0.00086
Cl35 0.00003 0.00023 -0.00115
Cl36 -0.00011 -0.00015 0.00001
Rb1 -0.00013 0.00018 -0.00032
Rb2 -0.00024 -0.00021 -0.00088
Rb3 0.00293 0.01333 0.01551
Rb4 -0.00057 0.00030 0.00112
Tl1 0.00029 -0.00001 -0.00105
Tl2 0.00025 -0.00149 -0.00109
Tl3 -0.00028 -0.00120 0.00152
Tl4 0.00018 -0.00036 -0.00082
V1 -0.00035 -0.00061 -0.00255
V2 -0.00004 -0.00002 -0.00071
V3 0.00076 0.00057 -0.00281
V4 -0.00066 0.00000 -0.00233
V5 0.00279 -0.00208 -0.00012
V6 -0.00062 0.00116 -0.00040
V7 -0.00023 -0.00155 -0.00270
V8 0.00029 -0.00081 0.00271
V9 0.00109 0.00107 0.00215
V10 -0.00018 -0.00068 0.00094
V11 -0.00054 0.00023 0.00267
V12 0.00017 0.00009 0.00048
K1 0.00000 0.00020 -0.00085
K2 0.00025 0.00052 -0.00209
K3 0.00004 -0.00028 0.00054
K4 -0.00020 0.00110 -0.00002

Rb4 moved by 0.01500 -0.00002 -0.00004; energy -139168.405335
Cl1 0.00008 -0.00013 0.00007
Cl2 -0.00003 0.00014 0.00026
Cl3 0.00036 0.00000 0.00028
Cl4 0.00003 0.00008 0.00017
Cl5 -0.00003 -0.00010 0.00013
Cl6 -0.00018 -0.00070 -0.00022
Cl7 0.00005 0.00007 0.00028
Cl8 -0.00021 -0.00024 0.00021
Cl9 -0.00028 -0.00014 0.00002
Cl10 -0.00008 0.00011 0.00064
Cl11 -0.00007 -0.00040 -0.00043
Cl12 0.00055 0.00007 -0.00003
Cl13 -0.00050 -0.00023 -0.00005
Cl14 0.00025 -0.00060 -0.00029
Cl15 -0.00284 0.00126 -0.00007
Cl16 -0.00011 -0.00050 -0.00023
Cl17 0.00274 0.00377 0.00167
Cl18 0.00190 -0.00056 0.00019
Cl19 0.00012 -0.00063 0.00007
Cl20 -0.00017 -0.00053 -0.00008
Cl21 0.00107 0.00096 0.00035
Cl22 -0.00085 0.00004 0.00037
Cl23 0.00006 0.00037 0.00106
Cl24 0.00343 0.00158 0.00131
Cl25 0.00106 0.00058 -0.00029
Cl26 0.00006 0.00021 -0.00030
Cl27 0.00100 0.00020 0.00027
Cl28 0.00207 -0.00058 -0.00059
Cl29 -0.00022 0.00113 -0.00104
Cl30 0.00123 0.00055 -0.00180
Cl31 0.00048 0.00012 -0.00032
Cl32 0.00039 0.00045 0.00016
Cl33 -0.00076 -0.00032 -0.00042
Cl34 -0.00009 -0.00007 -0.00036
Cl35 0.00066 -0.00147 -0.00007
Cl36 -0.00018 -0.00041 0.00006
Rb1 -0.00024 -0.00008 -0.00022
Rb2 -0.00060 -0.00023 -0.00011
Rb3 0.00257 -0.00033 0.00017
Rb4 -0.01950 -0.00458 0.00311
Tl1 0.00012 0.00047 -0.00040
Tl2 0.00069 0.00038 -0.00006
Tl3 0.00044 -0.00038 0.00045
Tl4 -0.00018 0.00003 0.00000
V1 -0.00006 -0.00038 -0.00035
V2 -0.00010 0.00002 0.00027
V3 0.00019 -0.00066 0.00022
V4 -0.00139 -0.00051 -0.00268
V5 0.00113 0.00166 0.00059
V6 0.00376 0.00060 -0.00328
V7 0.00001 0.00026 -0.00043
V8 0.00451 -0.00114 0.00011
V9 -0.00092 -0.00126 0.00134
V10 -0.00031 -0.00105 -0.00078
V11 -0.00207 0.00127 0.00002
V12 0.00023 0.00074 0.00085
K1 -0.00012 -0.00049 0.00013
K2 0.00056 0.00023 -0.00031
K3 -0.00007 0.00113 0.00030
K4 0.00035 0.00022 0.00008

Rb4 moved by -0.01500 0.00002 0.00004; energy -139168.405335
Cl1 0.00027 0.00003 0.00020
Cl2 -0.00013 0.00026 0.00026
Cl3 -0.00011 -0.00031 -0.00042
Cl4 0.00055 0.00025 -0.00029
Cl5 0.00006 -0.00022 0.00008
Cl6 -0.00018 -0.00079 -0.00014
Cl7 0.00032 0.00006 0.00039
Cl8 -0.00010 -0.00029 0.00031
Cl9 -0.00020 -0.00018 0.00004
Cl10 -0.00062 0.00012 0.00016
Cl11 -0.00008 -0.00044 -0.00037
Cl12 -0.00096 -0.00021 0.00119
Cl13 0.00046 -0.00052 0.00014
Cl14 -0.00036 0.00007 -0.00032
Cl15 0.00288 -0.00012 0.00098
Cl16 0.00006 -0.00008 0.00028
Cl17 -0.00323 -0.00336 -0.00197
Cl18 -0.00106 0.00120 0.00075
Cl19 0.00017 -0.00022 0.00026
Cl20 -0.00002 0.00004 -0.00046
Cl21 -0.00100 0.00000 0.00082
Cl22 0.00080 0.00060 0.00036
Cl23 0.00077 0.00079 0.00014
Cl24 -0.00336 -0.00122 -0.00096
Cl25 -0.00179 0.00034 0.00023
Cl26 0.00039 -0.00012 -0.00020
Cl27 -0.00098 -0.00090 -0.00139
Cl28 -0.00188 0.00085 0.00007
Cl29 0.00054 0.00019 0.00108
Cl30 -0.00133 -0.00083 0.00066
Cl31 -0.00026 0.00003 -0.00039
Cl32 0.00004 0.00034 0.00030
Cl33 0.00060 -0.00094 -0.00038
Cl34 -0.00053 -0.00044 -0.00071
Cl35 -0.00081 0.00090 -0.00070
Cl36 -0.00051 -0.00059 -0.00062
Rb1 -0.00033 0.00007 0.00012
Rb2 0.00064 0.00047 0.00001
Rb3 -0.00271 -0.00045 0.00032
Rb4 0.01968 0.00389 -0.00330
Tl1 0.00000 -0.00037 -0.00017
Tl2 -0.00091 0.00026 0.00035
Tl3 -0.00005 0.00136 0.00049
Tl4 0.00074 0.00021 0.00041
V1 -0.00017 -0.00039 -0.00021
V2 0.00034 0.00025 -0.00038
V3 -0.00075 0.00005 -0.00065
V4 0.00080 -0.00087 0.00044
V5 -0.00046 -0.00060 0.00012
V6 -0.00419 -0.00187 0.00183
V7 -0.00024 0.00028 -0.00053
V8 -0.00482 0.00126 -0.00022
V9 0.00124 0.00014 -0.00069
V10 0.00098 0.00308 0.00257
V11 0.00168 -0.00109 0.00109
V12 0.00041 0.00024 0.00054
K1 0.00010 0.00042 -0.00127
K2 -0.00066 0.00021 -0.00064
K3 0.00004 -0.00080 -0.00005
K4 0.00022 -0.00003 0.00046

Rb4 moved by 0.00479 0.01422 -0.00001; energy -139168.405251
Cl1 0.00014 -0.00006 0.00016
Cl2 0.00002 -0.00002 0.00030
Cl3 0.00021 0.00004 -0.00011
Cl4 0.00016 0.00042 0.00018
Cl5 -0.00001 -0.00016 -0.00005
Cl6 -0.00023 -0.00055 -0.00065
Cl7 0.00022 -0.00011 0.00062
Cl8 -0.00017 -0.00061 0.00025
Cl9 -0.00032 -0.00039 -0.00023
Cl10 -0.00019 0.00013 0.00076
Cl11 -0.00034 -0.00075 -0.00068
Cl12 0.00017 0.00064 -0.00011
Cl13 -0.00041 -0.00089 -0.00037
Cl14 0.00021 -0.00157 -0.00062
Cl15 -0.00088 0.00186 0.00079
Cl16 -0.00023 -0.00084 -0.00058
Cl17 0.00436 0.00661 0.00267
Cl18 0.00067 0.00211 0.00058
Cl19 -0.00006 -0.00164 0.00023
Cl20 -0.00078 -0.00120 0.00004
Cl21 0.00036 0.00317 -0.00012
Cl22 -0.00008 -0.00017 0.00090
Cl23 0.00017 0.00084 0.00113
Cl24 0.00270 0.00194 0.00107
Cl25 0.00075 0.00185 -0.00020
Cl26 0.00059 -0.00006 0.00022
Cl27 0.00103 0.00180 0.00141
Cl28 -0.00017 0.00169 0.00026
Cl29 0.00056 0.00168 0.00027
Cl30 0.00032 0.00148 -0.00098
Cl31 0.00049 -0.00098 0.00035
Cl32 0.00039 0.00050 0.00103
Cl33 0.00023 -0.00112 -0.00079
Cl34 -0.00019 -0.00119 -0.00057
Cl35 -0.00017 0.00221 -0.00107
Cl36 -0.00002 -0.00045 -0.00091
Rb1 -0.00042 0.00042 -0.00027
Rb2 -0.00051 0.00064 0.00127
Rb3 0.00090 -0.00140 -0.00010
Rb4 -0.01042 -0.02869 -0.00203
Tl1 0.00021 0.00106 -0.00103
Tl2 0.00002 -0.00017 0.00065
Tl3 -0.00048 0.00275 0.00037
Tl4 0.00001 -0.00127 0.00012
V1 -0.00015 -0.00025 -0.00043
V2 0.00009 0.00014 0.00052
V3 -0.00035 -0.00049 -0.00055
V4 -0.00053 -0.00249 -0.00210
V5 0.00155 0.00319 0.00110
V6 0.00247 -0.00169 -0.00293
V7 0.00007 0.00092 -0.00027
V8 -0.00014 -0.00049 -0.00001
V9 -0.00137 -0.00017 -0.00194
V10 -0.00187 0.00207 0.00306
V11 0.00019 0.00503 -0.00097
V12 0.00042 0.00170 0.00196
K1 -0.00058 0.00015 -0.00159
K2 0.00022 -0.00013 0.00003
K3 0.00066 0.00228 0.00030
K4 0.00053 0.00064 -0.00036

Rb4 moved by -0.00479 -0.01422 0.00001; energy -139168.405264
Cl1 0.00022 -0.00004 0.00009
Cl2 -0.00018 0.00042 0.00023
Cl3 0.00004 -0.00035 -0.00003
Cl4 0.00042 -0.00008 -0.00031
Cl5 0.00004 -0.00016 0.00027
Cl6 -0.00012 -0.00094 0.00029
Cl7 0.00015 0.00023 0.00004
Cl8 -0.00014 0.00008 0.00026
Cl9 -0.00016 0.00007 0.00029
Cl10 -0.00051 0.00009 0.00005
Cl11 0.00019 -0.00009 -0.00012
Cl12 -0.00058 -0.00078 0.00127
Cl13 0.00036 0.00015 0.00045
Cl14 -0.00032 0.00103 0.00000
Cl15 0.00092 -0.00074 0.00013
Cl16 0.00018 0.00025 0.00062
Cl17 -0.00460 -0.00589 -0.00283
Cl18 0.00027 -0.00151 0.00027
Cl19 0.00034 0.00079 0.00010
Cl20 0.00059 0.00070 -0.00058
Cl21 -0.00033 -0.00233 0.00143
Cl22 0.00003 0.00079 -0.00017
Cl23 0.00067 0.00032 0.00008
Cl24 -0.00240 -0.00146 -0.00070
Cl25 -0.00144 -0.00084 0.00007
Cl26 -0.00014 0.00015 -0.00072
Cl27 -0.00105 -0.00262 -0.00270
Cl28 0.00034 -0.00135 -0.00080
Cl29 -0.00024 -0.00035 -0.00024
Cl30 -0.00061 -0.00172 -0.00004
Cl31 -0.00026 0.00112 -0.00105
Cl32 0.00005 0.00029 -0.00057
Cl33 -0.00038 -0.00015 -0.00001
Cl34 -0.00043 0.00068 -0.00049
Cl35 0.00007 -0.00289 0.00031
Cl36 -0.00067 -0.00055 0.00035
Rb1 -0.00016 -0.00043 0.00017
Rb2 0.00055 -0.00040 -0.00135
Rb3 -0.00103 0.00058 0.00060
Rb4 0.01020 0.02759 0.00183
Tl1 -0.00009 -0.00096 0.00045
Tl2 -0.00023 0.00081 -0.00035
Tl3 0.00088 -0.00177 0.00057
Tl4 0.00054 0.00151 0.00029
V1 -0.00008 -0.00052 -0.00012
V2 0.00014 0.00013 -0.00064
V3 -0.00020 -0.00013 0.00012
V4 -0.00008 0.00113 -0.00014
V5 -0.00088 -0.00212 -0.00038
V6 -0.00290 0.00047 0.00145
V7 -0.00030 -0.00039 -0.00068
V8 -0.00018 0.00067 -0.00010
V9 0.00167 -0.00095 0.00258
V10 0.00258 -0.00002 -0.00127
V11 -0.00057 -0.00474 0.00205
V12 0.00023 -0.00072 -0.00057
K1 0.00057 -0.00021 0.00045
K2 -0.00031 0.00057 -0.00099
K3 -0.00071 -0.00196 -0.00005
K4 0.00005 -0.00044 0.00089

Rb4 moved by 0.00333 0.00548 0.01356; energy -139168.405332
Cl1 0.00017 -0.00008 -0.00048
Cl2 -0.00009 0.00037 -0.00018
Cl3 0.00028 -0.00068 -0.00114
Cl4 0.00033 0.00033 -0.00052
Cl5 0.00010 -0.00037 -0.00040
Cl6 -0.00057 -0.00127 -0.00122
Cl7 0.00009 0.00033 -0.00009
Cl8 -0.00016 -0.00038 0.00016
Cl9 -0.00051 -0.00049 -0.00087
Cl10 -0.00047 0.00048 -0.00040
Cl11 -0.00041 -0.00089 -0.00122
Cl12 -0.00028 -0.00006 -0.00208
Cl13 -0.00025 -0.00085 0.00004
Cl14 0.00025 -0.00081 0.00002
Cl15 -0.00113 0.00169 0.00141
Cl16 -0.00022 -0.00062 -0.00038
Cl17 0.00347 0.00485 0.00269
Cl18 0.00001 0.00168 0.00162
Cl19 0.00000 -0.00077 0.00029
Cl20 -0.00027 -0.00060 0.00049
Cl21 0.00020 0.00022 0.00202
Cl22 0.00020 0.00049 0.00111
Cl23 0.00081 0.00101 0.00021
Cl24 0.00238 0.00146 0.00218
Cl25 -0.00069 0.00085 0.00182
Cl26 0.00010 0.00029 -0.00017
Cl27 0.00153 0.00255 0.00338
Cl28 0.00029 0.00052 0.00107
Cl29 -0.00057 0.00165 -0.00108
Cl30 -0.00025 0.00020 0.00096
Cl31 0.00022 0.00016 0.00009
Cl32 0.00024 0.00076 -0.00019
Cl33 0.00027 -0.00103 -0.00011
Cl34 -0.00010 -0.00121 -0.00044
Cl35 0.00001 0.00026 0.00100
Cl36 0.00005 -0.00081 -0.00103
Rb1 -0.00045 0.00010 0.00046
Rb2 -0.00032 0.00159 0.00099
Rb3 0.00049 -0.00105 -0.00097
Rb4 -0.00310 -0.01442 -0.01517
Tl1 -0.00017 -0.00035 0.00022
Tl2 0.00008 0.00083 0.00118
Tl3 0.00006 0.00120 -0.00015
Tl4 -0.00017 -0.00038 0.00209
V1 0.00000 -0.00039 0.00031
V2 0.00033 0.00050 0.00237
V3 0.00001 -0.00104 0.00083
V4 -0.00143 -0.00159 0.00159
V5 0.00090 0.00227 0.00045
V6 -0.00100 -0.00235 -0.00261
V7 0.00011 0.00059 -0.00009
V8 0.00022 -0.00009 -0.00217
V9 0.00057 -0.00226 -0.00003
V10 -0.00221 0.00365 0.00136
V11 -0.00072 0.00098 -0.00223
V12 0.00047 0.00235 0.00289
K1 0.00047 -0.00114 -0.00024
K2 0.00014 0.00061 0.00036
K3 0.00042 0.00136 -0.00050
K4 0.00030 -0.00013 0.00051

Rb4 moved by -0.00333 -0.00548 -0.01356; energy -139168.405338
Cl1 0.00018 -0.00003 0.00074
Cl2 -0.00007 0.00002 0.00071
Cl3 -0.00003 0.00037 0.00100
Cl4 0.00025 0.00001 0.00039
Cl5 -0.00007 0.00006 0.00062
Cl6 0.00022 -0.00022 0.00086
Cl7 0.00027 -0.00021 0.00076
Cl8 -0.00015 -0.00014 0.00036
Cl9 0.00003 0.00018 0.00093
Cl10 -0.00023 -0.00024 0.00120
Cl11 0.00027 0.00005 0.00041
Cl12 -0.00014 -0.00008 0.00323
Cl13 0.00021 0.00011 0.00005
Cl14 -0.00036 0.00028 -0.00063
Cl15 0.00117 -0.00056 -0.00048
Cl16 0.00017 0.00004 0.00043
Cl17 -0.00385 -0.00433 -0.00300
Cl18 0.00085 -0.00105 -0.00069
Cl19 0.00029 -0.00008 0.00003
Cl20 0.00008 0.00011 -0.00103
Cl21 -0.00012 0.00072 -0.00082
Cl22 -0.00025 0.00013 -0.00038
Cl23 0.00004 0.00016 0.00101
Cl24 -0.00198 -0.00096 -0.00178
Cl25 -0.00003 0.00010 -0.00190
Cl26 0.00034 -0.00020 -0.00034
Cl27 -0.00160 -0.00359 -0.00490
Cl28 -0.00006 -0.00033 -0.00159
Cl29 0.00090 -0.00033 0.00112
Cl30 -0.00001 -0.00045 -0.00201
Cl31 0.00000 -0.00001 -0.00080
Cl32 0.00020 0.00003 0.00065
Cl33 -0.00042 -0.00024 -0.00070
Cl34 -0.00053 0.00070 -0.00063
Cl35 -0.00021 -0.00076 -0.00178
Cl36 -0.00074 -0.00019 0.00047
Rb1 -0.00013 -0.00010 -0.00056
Rb2 0.00036 -0.00133 -0.00108
Rb3 -0.00063 0.00025 0.00147
Rb4 0.00302 0.01375 0.01526
Tl1 0.00029 0.00045 -0.00080
Tl2 -0.00030 -0.00018 -0.00088
Tl3 0.00033 -0.00022 0.00109
Tl4 0.00073 0.00063 -0.00170
V1 -0.00023 -0.00038 -0.00087
V2 -0.00010 -0.00023 -0.00246
V3 -0.00057 0.00043 -0.00126
V4 0.00080 0.00020 -0.00382
V5 -0.00023 -0.00120 0.00026
V6 0.00060 0.00111 0.00111
V7 -0.00034 -0.00006 -0.00087
V8 -0.00055 0.00026 0.00207
V9 -0.00025 0.00115 0.00069
V10 0.00294 -0.00163 0.00044
V11 0.00032 -0.00080 0.00333
V12 0.00018 -0.00137 -0.00150
K1 -0.00049 0.00107 -0.00091
K2 -0.00023 -0.00016 -0.00132
K3 -0.00046 -0.00103 0.00076
K4 0.00028 0.00033 0.00003

Tl1 moved by 0.01500 -0.00002 -0.00004; energy -139168.405372
Cl1 0.00016 0.00027 0.00031
Cl2 0.00165 0.00142 0.00164
Cl3 0.00032 -0.00036 -0.00018
Cl4 -0.00079 -0.00018 0.00004
Cl5 -0.00106 0.00030 -0.00024
Cl6 -0.00003 -0.00070 -0.00030
Cl7 -0.00117 -0.00138 0.00155
Cl8 -0.00354 -0.00118 0.00035
Cl9 -0.00062 0.00022 0.00015
Cl10 -0.00071 -0.00114 0.00004
Cl11 -0.00009 -0.00055 -0.00054
Cl12 -0.00033 -0.00023 0.00052
Cl13 -0.00053 0.00027 0.00049
Cl14 0.00067 -0.00090 -0.00067
Cl15 -0.00020 0.00122 0.00043
Cl16 0.00096 -0.00004 0.00047
Cl17 0.00001 0.00044 0.00007
Cl18 0.00102 0.00042 0.00036
Cl19 0.00056 0.00071 0.00089
Cl20 0.00014 -0.00007 0.00025
Cl21 0.00232 -0.00034 0.00024
Cl22 0.00232 0.00042 0.00257
Cl23 0.00215 0.00145 0.00032
Cl24 0.00081 0.00072 -0.00011
Cl25 -0.00035 0.00037 -0.00009
Cl26 0.00058 0.00019 0.00022
Cl27 0.00003 -0.00020 -0.00069
Cl28 0.00013 0.00012 -0.00022
Cl29 0.00062 0.00067 0.00030
Cl30 -0.00045 0.00005 -0.00074
Cl31 0.00016 0.00001 -0.00036
Cl32 0.00148 0.00063 0.00089
Cl33 -0.00037 -0.00086 -0.00077
Cl34 -0.00041 -0.00028 -0.00044
Cl35 -0.00094 -0.00044 -0.00032
Cl36 -0.00050 -0.00034 -0.00038
Rb1 -0.00072 -0.00009 -0.00036
Rb2 -0.00013 0.00088 0.00024
Rb3 0.00000 -0.00070 0.00009
Rb4 0.00002 -0.00024 -0.00041
Tl1 -0.01484 0.00380 -0.00363
Tl2 0.00006 0.00082 -0.00013
Tl3 0.00130 0.00070 0.00042
Tl4 -0.00008 -0.00094 0.00162
V1 0.00697 0.00042 -0.00033
V2 0.00063 0.00073 0.00015
V3 -0.00112 0.00016 -0.00372
V4 -0.00197 0.00079 -0.00040
V5 -0.00095 -0.00096 -0.00103
V6 -0.00312 -0.00257 -0.00017
V7 0.00463 -0.00339 -0.00218
V8 0.00137 -0.00130 0.00176
V9 -0.00007 -0.00068 0.00074
V10 0.00068 0.00108 0.00095
V11 -0.00050 0.00042 0.00068
V12 0.00041 0.00029 0.00053
K1 0.00307 0.00004 -0.00056
K2 0.00022 -0.00058 -0.00037
K3 -0.00094 0.00056 -0.00012
K4 0.00108 0.00007 0.00013

Tl1 moved by -0.01500 0.00002 0.00004; energy -139168.405371
Cl1 0.00013 -0.00043 0.00000
Cl2 -0.00144 -0.00107 -0.00097
Cl3 -0.00007 0.00004 0.00004
Cl4 0.00136 0.00053 -0.00018
Cl5 0.00109 -0.00059 0.00046
Cl6 -0.00033 -0.00079 -0.00006
Cl7 0.00142 0.00154 -0.00085
Cl8 0.00323 0.00068 0.00018
Cl9 0.00014 -0.00054 -0.00008
Cl10 0.00002 0.00135 0.00076
Cl11 -0.00005 -0.00029 -0.00027
Cl12 -0.00008 0.00008 0.00063
Cl13 0.00049 -0.00100 -0.00039
Cl14 -0.00079 0.00036 0.00004
Cl15 0.00023 -0.00009 0.00049
Cl16 -0.00097 -0.00056 -0.00043
Cl17 -0.00057 -0.00020 -0.00043
Cl18 -0.00009 0.00019 0.00049
Cl19 -0.00019 -0.00158 -0.00061
Cl20 -0.00033 -0.00043 -0.00079
Cl21 -0.00218 0.00136 0.00089
Cl22 -0.00245 0.00030 -0.00201
Cl23 -0.00132 -0.00026 0.00089
Cl24 -0.00033 -0.00019 0.00049
Cl25 -0.00037 0.00054 0.00004
Cl26 -0.00015 -0.00010 -0.00073
Cl27 -0.00003 -0.00051 -0.00044
Cl28 0.00009 0.00008 -0.00029
Cl29 -0.00030 0.00065 -0.00026
Cl30 0.00017 -0.00028 -0.00029
Cl31 0.00007 0.00015 -0.00035
Cl32 -0.00106 0.00016 -0.00039
Cl33 0.00021 -0.00041 -0.00004
Cl34 -0.00021 -0.00024 -0.00062
Cl35 0.00074 -0.00007 -0.00045
Cl36 -0.00019 -0.00065 -0.00018
Rb1 0.00015 0.00008 0.00025
Rb2 0.00018 -0.00064 -0.00034
Rb3 -0.00014 -0.00011 0.00041
Rb4 -0.00010 -0.00051 0.00024
Tl1 0.01466 -0.00365 0.00303
Tl2 -0.00028 -0.00018 0.00042
Tl3 -0.00090 0.00028 0.00051
Tl4 0.00061 0.00118 -0.00120
V1 -0.00717 -0.00124 -0.00019
V2 -0.00039 -0.00045 -0.00026
V3 0.00061 -0.00079 0.00331
V4 0.00135 -0.00218 -0.00184
V5 0.00160 0.00202 0.00175
V6 0.00271 0.00131 -0.00130
V7 -0.00487 0.00383 0.00118
V8 -0.00168 0.00146 -0.00185
V9 0.00039 -0.00044 -0.00011
V10 0.00001 0.00096 0.00085
V11 0.00011 -0.00021 0.00043
V12 0.00023 0.00070 0.00086
K1 -0.00308 -0.00007 -0.00060
K2 -0.00031 0.00102 -0.00059
K3 0.00090 -0.00022 0.00037
K4 -0.00051 0.00014 0.00041

Tl1 moved by 0.00479 0.01422 -0.00001; energy -139168.405397
Cl1 -0.00082 0.00208 0.00100
Cl2 0.00094 0.00128 0.00100
Cl3 -0.00014 -0.00157 -0.00087
Cl4 -0.00018 0.00049 0.00057
Cl5 -0.00009 -0.00049 0.00041
Cl6 -0.00029 -0.00197 0.00015
Cl7 0.00008 0.00199 0.00017
Cl8 -0.00130 0.00004 -0.00020
Cl9 -0.00007 -0.00056 -0.00050
Cl10 -0.00166 -0.00096 -0.00081
Cl11 -0.00012 -0.00082 -0.00078
Cl12 -0.00108 -0.00118 0.00036
Cl13 0.00070 -0.00084 -0.00067
Cl14 -0.00040 -0.00073 -0.00184
Cl15 0.00077 0.00015 0.00113
Cl16 0.00123 0.00142 -0.00149
Cl17 -0.00049 -0.00082 -0.00061
Cl18 0.00032 -0.00160 0.00093
Cl19 0.00049 0.00121 -0.00062
Cl20 0.00000 -0.00025 -0.00094
Cl21 0.00075 0.00016 0.00032
Cl22 -0.00013 0.00108 0.00007
Cl23 0.00006 0.00034 0.00124
Cl24 0.00052 0.00013 0.00137
Cl25 -0.00046 0.00041 -0.00002
Cl26 0.00033 0.00044 -0.00009
Cl27 0.00000 -0.00049 -0.00022
Cl28 -0.00005 -0.00021 -0.00030
Cl29 0.00038 0.00072 0.00055
Cl30 -0.00010 -0.00034 0.00002
Cl31 -0.00001 0.00027 -0.00082
Cl32 0.00093 0.00144 0.00163
Cl33 -0.00006 -0.00042 0.00009
Cl34 -0.00034 -0.00003 -0.00076
Cl35 -0.00013 0.00020 0.00023
Cl36 -0.00039 -0.00087 -0.00015
Rb1 -0.00045 0.00020 0.00147
Rb2 0.00120 0.00263 0.00054
Rb3 -0.00018 0.00022 0.00001
Rb4 0.00038 0.00055 -0.00107
Tl1 -0.00112 -0.01158 0.00270
Tl2 0.00033 0.00173 -0.00094
Tl3 0.00040 -0.00024 0.00131
Tl4 -0.00016 0.00025 -0.00092
V1 0.00319 -0.00177 -0.00087
V2 0.00079 0.00195 0.00062
V3 -0.00022 -0.00274 -0.00270
V4 0.00182 0.00356 -0.00003
V5 -0.00071 0.00100 0.00366
V6 -0.00249 0.00239 -0.00484
V7 -0.00251 -0.00073 -0.00011
V8 -0.00071 0.00033 -0.00127
V9 0.00008 -0.00053 0.00068
V10 0.00027 0.00096 0.00036
V11 0.00000 0.00079 0.00134
V12 0.00030 0.00109 0.00068
K1 0.00079 -0.00107 -0.00030
K2 -0.00082 0.00251 -0.00054
K3 0.00004 -0.00075 -0.00013
K4 0.00060 -0.00041 0.00081

Tl1 moved by -0.00479 -0.01422 0.00001; energy -139168.405395
Cl1 0.00111 -0.00234 -0.00065
Cl2 -0.00107 -0.00092 -0.00047
Cl3 0.00039 0.00125 0.00072
Cl4 0.00077 -0.00017 -0.00069
Cl5 0.00012 0.00016 -0.00020
Cl6 -0.00007 0.00048 -0.00052
Cl7 0.00027 -0.00188 0.00052
Cl8 0.00099 -0.00058 0.00071
Cl9 -0.00041 0.00025 0.00056
Cl10 0.00094 0.00119 0.00159
Cl11 -0.00003 -0.00002 -0.00004
Cl12 0.00065 0.00104 0.00079
Cl13 -0.00075 0.00009 0.00076
Cl14 0.00030 0.00018 0.00124
Cl15 -0.00074 0.00098 -0.00020
Cl16 -0.00124 -0.00221 0.00154
Cl17 -0.00007 0.00106 0.00025
Cl18 0.00061 0.00220 -0.00007
Cl19 -0.00018 -0.00209 0.00094
Cl20 -0.00020 -0.00025 0.00040
Cl21 -0.00057 0.00093 0.00076
Cl22 0.00007 -0.00043 0.00065
Cl23 0.00075 0.00098 -0.00001
Cl24 -0.00003 0.00040 -0.00098
Cl25 -0.00027 0.00051 -0.00002
Cl26 0.00012 -0.00035 -0.00041
Cl27 0.00001 -0.00023 -0.00091
Cl28 0.00028 0.00041 -0.00021
Cl29 -0.00006 0.00060 -0.00051
Cl30 -0.00019 0.00011 -0.00105
Cl31 0.00024 -0.00012 0.00012
Cl32 -0.00051 -0.00066 -0.00113
Cl33 -0.00010 -0.00085 -0.00090
Cl34 -0.00028 -0.00048 -0.00031
Cl35 -0.00007 -0.00070 -0.00100
Cl36 -0.00030 -0.00013 -0.00042
Rb1 -0.00012 -0.00021 -0.00156
Rb2 -0.00117 -0.00240 -0.00064
Rb3 0.00004 -0.00102 0.00049
Rb4 -0.00046 -0.00129 0.00088
Tl1 0.00124 0.01169 -0.00325
Tl2 -0.00055 -0.00109 0.00124
Tl3 -0.00001 0.00122 -0.00037
Tl4 0.00072 0.00001 0.00132
V1 -0.00347 0.00105 0.00031
V2 -0.00055 -0.00167 -0.00072
V3 -0.00032 0.00218 0.00227
V4 -0.00240 -0.00488 -0.00220
V5 0.00140 0.00009 -0.00299
V6 0.00203 -0.00363 0.00330
V7 0.00228 0.00131 -0.00084
V8 0.00040 -0.00019 0.00119
V9 0.00024 -0.00058 -0.00007
V10 0.00043 0.00107 0.00144
V11 -0.00038 -0.00059 -0.00024
V12 0.00035 -0.00011 0.00072
K1 -0.00078 0.00098 -0.00084
K2 0.00073 -0.00207 -0.00042
K3 -0.00008 0.00109 0.00040
K4 -0.00002 0.00060 -0.00028

Tl1 moved by 0.00333 0.00548 0.01356; energy -139168.405352
Cl1 0.00070 0.00107 0.00144
Cl2 0.00150 0.00143 0.00272
Cl3 0.00011 -0.00050 0.00018
Cl4 0.00070 0.00075 -0.00028
Cl5 0.00035 0.00032 0.00122
Cl6 -0.00019 -0.00072 0.00000
Cl7 0.00083 0.00073 0.00157
Cl8 -0.00142 -0.00048 0.00203
Cl9 -0.00019 -0.00062 -0.00017
Cl10 -0.00107 -0.00169 0.00077
Cl11 -0.00015 -0.00059 -0.00096
Cl12 -0.00043 -0.00033 0.00127
Cl13 0.00054 -0.00095 0.00014
Cl14 -0.00037 -0.00225 -0.00236
Cl15 -0.00016 0.00149 0.00084
Cl16 0.00051 0.00047 0.00111
Cl17 -0.00053 -0.00058 -0.00061
Cl18 0.00064 0.00040 0.00113
Cl19 0.00140 -0.00170 0.00079
Cl20 -0.00002 -0.00071 -0.00148
Cl21 0.00060 0.00166 0.00206
Cl22 0.00267 0.00078 0.00401
Cl23 0.00018 0.00090 0.00316
Cl24 0.00067 0.00109 -0.00040
Cl25 -0.00097 0.00021 -0.00138
Cl26 0.00095 -0.00041 -0.00142
Cl27 -0.00007 -0.00007 -0.00121
Cl28 -0.00010 -0.00036 -0.00154
Cl29 0.00050 0.00170 -0.00100
Cl30 -0.00037 0.00037 -0.00135
Cl31 -0.00034 -0.00057 -0.00188
Cl32 0.00211 0.00213 0.00288
Cl33 -0.00031 -0.00062 -0.00148
Cl34 -0.00047 -0.00019 -0.00134
Cl35 -0.00044 -0.00001 -0.00109
Cl36 -0.00042 -0.00027 -0.00076
Rb1 -0.00056 0.00156 0.00089
Rb2 0.00062 0.00112 -0.00084
Rb3 -0.00029 -0.00048 0.00106
Rb4 0.00002 -0.00068 0.00031
Tl1 -0.00490 -0.00027 -0.01772
Tl2 -0.00037 -0.00039 0.00075
Tl3 0.00018 0.00105 0.00192
Tl4 0.00100 -0.00227 0.00076
V1 0.00074 -0.00210 -0.00213
V2 0.00037 0.00132 -0.00013
V3 -0.00393 -0.00233 0.00238
V4 0.00038 0.00037 -0.00339
V5 -0.00051 0.00343 0.00196
V6 -0.00112 -0.00424 -0.00276
V7 -0.00173 0.00011 -0.00411
V8 0.00110 -0.00200 0.00288
V9 0.00022 -0.00035 0.00535
V10 0.00077 0.00084 0.00204
V11 0.00020 0.00164 0.00290
V12 0.00040 0.00058 0.00141
K1 0.00066 -0.00021 -0.00249
K2 -0.00036 0.00092 -0.00114
K3 -0.00037 -0.00007 0.00223
K4 0.00055 0.00057 0.00128

Tl1 moved by -0.00333 -0.00548 -0.01356; energy -139168.405360
Cl1 -0.00036 -0.00118 -0.00115
Cl2 -0.00156 -0.00107 -0.00217
Cl3 0.00014 0.00018 -0.00032
Cl4 -0.00012 -0.00041 0.00017
Cl5 -0.00032 -0.00064 -0.00100
Cl6 -0.00016 -0.00077 -0.00035
Cl7 -0.00049 -0.00060 -0.00086
Cl8 0.00111 -0.00005 -0.00153
Cl9 -0.00029 0.00031 0.00024
Cl10 0.00035 0.00190 0.00005
Cl11 0.00000 -0.00025 0.00015
Cl12 0.00001 0.00019 -0.00012
Cl13 -0.00058 0.00022 -0.00006
Cl14 0.00026 0.00173 0.00175
Cl15 0.00019 -0.00037 0.00007
Cl16 -0.00053 -0.00113 -0.00109
Cl17 -0.00004 0.00082 0.00024
Cl18 0.00029 0.00021 -0.00028
Cl19 -0.00107 0.00083 -0.00054
Cl20 -0.00018 0.00021 0.00094
Cl21 -0.00051 -0.00067 -0.00090
Cl22 -0.00289 0.00000 -0.00352
Cl23 0.00065 0.00032 -0.00194
Cl24 -0.00019 -0.00056 0.00078
Cl25 0.00023 0.00071 0.00133
Cl26 -0.00049 0.00050 0.00092
Cl27 0.00008 -0.00064 0.00008
Cl28 0.00033 0.00057 0.00101
Cl29 -0.00017 -0.00035 0.00104
Cl30 0.00008 -0.00061 0.00033
Cl31 0.00057 0.00071 0.00117
Cl32 -0.00160 -0.00129 -0.00200
Cl33 0.00015 -0.00065 0.00068
Cl34 -0.00015 -0.00032 0.00028
Cl35 0.00025 -0.00049 0.00031
Cl36 -0.00027 -0.00073 0.00020
Rb1 -0.00002 -0.00154 -0.00099
Rb2 -0.00057 -0.00087 0.00076
Rb3 0.00015 -0.00033 -0.00056
Rb4 -0.00010 -0.00008 -0.00048
Tl1 0.00504 0.00025 0.01691
Tl2 0.00015 0.00104 -0.00047
Tl3 0.00020 -0.00007 -0.00098
Tl4 -0.00044 0.00249 -0.00037
V1 -0.00096 0.00134 0.00157
V2 -0.00014 -0.00104 0.00002
V3 0.00330 0.00168 -0.00282
V4 -0.00099 -0.00176 0.00114
V5 0.00121 -0.00238 -0.00124
V6 0.00073 0.00298 0.00131
V7 0.00146 0.00043 0.00318
V8 -0.00142 0.00216 -0.00299
V9 0.00009 -0.00077 -0.00464
V10 -0.00008 0.00120 -0.00024
V11 -0.00057 -0.00145 -0.00179
V12 0.00025 0.00040 -0.00002
K1 -0.00068 0.00014 0.00136
K2 0.00026 -0.00048 0.00018
K3 0.00034 0.00041 -0.00198
K4 0.00004 -0.00037 -0.00075

Tl2 moved by 0.01500 -0.00002 -0.00004; energy -139168.405390
Cl1 0.00182 -0.00087 0.00036
Cl2 -0.00029 0.00036 0.00021
Cl3 0.00148 0.00003 0.00039
Cl4 0.00189 0.00051 -0.00090
Cl5 -0.00051 0.00063 -0.00091
Cl6 -0.00141 0.00058 -0.00055
Cl7 0.00072 0.00005 0.00032
Cl8 0.00007 -0.00021 0.00026
Cl9 -0.00124 0.00018 -0.00008
Cl10 -0.00003 0.00035 0.00071
Cl11 -0.00002 -0.00053 -0.00012
Cl12 0.00011 0.00016 0.00105
Cl13 -0.00016 -0.00043 -0.00002
Cl14 0.00002 -0.00037 -0.00028
Cl15 0.00029 0.00077 0.00098
Cl16 -0.00042 -0.00052 0.00038
Cl17 -0.00034 0.00023 -0.00012
Cl18 0.00053 0.00031 0.00039
Cl19 -0.00005 -0.00045 0.00018
Cl20 -0.00018 -0.00022 -0.00036
Cl21 0.00000 0.00045 0.00067
Cl22 0.00039 0.00021 0.00084
Cl23 0.00047 0.00053 0.00062
Cl24 0.00111 0.00048 -0.00044
Cl25 -0.00112 0.00058 -0.00017
Cl26 0.00071 -0.00050 -0.00023
Cl27 -0.00341 0.00033 -0.00107
Cl28 -0.00002 -0.00019 -0.00067
Cl29 0.00174 0.00145 0.00150
Cl30 0.00031 -0.00076 0.00068
Cl31 0.00010 -0.00024 -0.00051
Cl32 0.00000 0.00012 0.00059
Cl33 0.00073 -0.00097 0.00041
Cl34 -0.00138 -0.00077 -0.00053
Cl35 -0.00054 -0.00057 0.00030
Cl36 -0.00063 -0.00024 0.00114
Rb1 -0.00048 0.00130 0.00016
Rb2 -0.00044 0.00002 -0.00039
Rb3 -0.00095 -0.00090 0.00026
Rb4 0.00076 -0.00051 -0.00002
Tl1 0.00023 0.00046 -0.00078
Tl2 -0.01211 -0.00291 0.00094
Tl3 0.00029 0.00116 0.00023
Tl4 0.00429 0.00010 0.00016
V1 -0.00166 -0.00106 0.00109
V2 -0.00075 -0.00247 -0.00216
V3 -0.00283 0.00146 -0.00084
V4 -0.00051 -0.00028 -0.00097
V5 0.00041 0.00054 0.00020
V6 -0.00053 -0.00071 -0.00052
V7 0.00047 -0.00013 -0.00003
V8 -0.00154 0.00041 -0.00216
V9 0.00155 0.00148 0.00062
V10 0.00490 0.00265 -0.00228
V11 -0.00001 0.00007 0.00064
V12 0.00713 -0.00034 0.00122
K1 0.00006 -0.00012 -0.00085
K2 0.00073 0.00018 -0.00065
K3 -0.00021 -0.00014 0.00087
K4 0.00050 -0.00071 0.00023

Tl2 moved by -0.01500 0.00002 0.00004; energy -139168.405392
Cl1 -0.00145 0.00081 -0.00013
Cl2 0.00013 0.00003 0.00032
Cl3 -0.00121 -0.00038 -0.00056
Cl4 -0.00135 -0.00011 0.00076
Cl5 0.00053 -0.00096 0.00113
Cl6 0.00117 -0.00208 0.00013
Cl7 -0.00036 0.00008 0.00034
Cl8 -0.00038 -0.00031 0.00025
Cl9 0.00077 -0.00048 0.00016
Cl10 -0.00067 -0.00012 0.00010
Cl11 -0.00006 -0.00037 -0.00070
Cl12 -0.00052 -0.00030 0.00011
Cl13 0.00011 -0.00031 0.00011
Cl14 -0.00013 -0.00017 -0.00033
Cl15 -0.00026 0.00036 -0.00007
Cl16 0.00038 -0.00006 -0.00033
Cl17 -0.00022 0.00001 -0.00024
Cl18 0.00040 0.00029 0.00046
Cl19 0.00034 -0.00040 0.00014
Cl20 -0.00001 -0.00028 -0.00019
Cl21 0.00009 0.00051 0.00049
Cl22 -0.00044 0.00042 -0.00011
Cl23 0.00037 0.00063 0.00060
Cl24 -0.00063 0.00005 0.00084
Cl25 0.00040 0.00033 0.00012
Cl26 -0.00026 0.00059 -0.00027
Cl27 0.00342 -0.00103 -0.00008
Cl28 0.00024 0.00039 0.00016
Cl29 -0.00134 0.00004 -0.00141
Cl30 -0.00068 0.00055 -0.00166
Cl31 0.00013 0.00039 -0.00019
Cl32 0.00045 0.00067 -0.00013
Cl33 -0.00093 -0.00031 -0.00120
Cl34 0.00076 0.00028 -0.00055
Cl35 0.00033 0.00007 -0.00109
Cl36 -0.00035 -0.00087 -0.00176
Rb1 -0.00008 -0.00131 -0.00027
Rb2 0.00048 0.00022 0.00030
Rb3 0.00081 0.00009 0.00023
Rb4 -0.00084 -0.00024 -0.00015
Tl1 -0.00011 -0.00037 0.00021
Tl2 0.01211 0.00360 -0.00066
Tl3 0.00011 -0.00018 0.00071
Tl4 -0.00374 0.00019 0.00023
V1 0.00146 0.00029 -0.00164
V2 0.00094 0.00272 0.00205
V3 0.00227 -0.00210 0.00041
V4 -0.00010 -0.00107 -0.00125
V5 0.00026 0.00053 0.00051
V6 0.00012 -0.00053 -0.00098
V7 -0.00071 0.00067 -0.00092
V8 0.00124 -0.00026 0.00206
V9 -0.00124 -0.00261 0.00003
V10 -0.00421 -0.00065 0.00416
V11 -0.00038 0.00013 0.00047
V12 -0.00651 0.00126 0.00018
K1 -0.00008 0.00005 -0.00029
K2 -0.00081 0.00026 -0.00032
K3 0.00016 0.00047 -0.00061
K4 0.00008 0.00091 0.00030

Tl2 moved by 0.00479 0.01422 -0.00001; energy -139168.405341
Cl1 0.00105 -0.00003 0.00107
Cl2 0.00053 0.00006 0.00092
Cl3 0.00133 -0.00031 -0.00051
Cl4 0.00107 0.00027 0.00116
Cl5 0.00047 0.00138 0.00050
Cl6 0.00016 0.00191 -0.00058
Cl7 0.00057 -0.00151 0.00146
Cl8 0.00017 -0.00024 0.00149
Cl9 0.00025 -0.00072 -0.00060
Cl10 -0.00025 -0.00121 0.00015
Cl11 0.00146 0.00047 -0.00120
Cl12 0.00034 -0.00015 -0.00035
Cl13 -0.00012 -0.00043 0.00021
Cl14 0.00008 -0.00062 -0.00018
Cl15 0.00011 0.00083 0.00041
Cl16 -0.00022 -0.00008 0.00038
Cl17 -0.00029 0.00017 -0.00042
Cl18 0.00023 0.00039 -0.00039
Cl19 0.00012 -0.00064 0.00069
Cl20 -0.00013 -0.00078 -0.00021
Cl21 -0.00013 -0.00015 0.00028
Cl22 0.00032 0.00011 0.00112
Cl23 0.00005 -0.00020 0.00017
Cl24 0.00070 0.00114 -0.00055
Cl25 -0.00083 -0.00011 -0.00070
Cl26 0.00041 -0.00186 -0.00074
Cl27 -0.00112 0.00145 -0.00008
Cl28 -0.00020 -0.00068 -0.00122
Cl29 0.00186 0.00221 0.00208
Cl30 0.00040 0.00231 -0.00056
Cl31 -0.00032 -0.00173 -0.00019
Cl32 -0.00089 -0.00077 0.00092
Cl33 -0.00090 0.00085 0.00140
Cl34 -0.00028 -0.00091 0.00030
Cl35 -0.00046 0.00007 0.00039
Cl36 -0.00067 0.00083 0.00086
Rb1 0.00062 0.00294 0.00000
Rb2 -0.00021 -0.00127 -0.00009
Rb3 -0.00077 0.00004 0.00201
Rb4 0.00028 -0.00093 0.00065
Tl1 0.00059 0.00143 -0.00182
Tl2 -0.00713 -0.01779 -0.00169
Tl3 0.00045 0.00201 -0.00072
Tl4 0.00157 -0.00258 -0.00048
V1 -0.00240 0.00021 -0.00359
V2 -0.00294 0.00121 0.00281
V3 0.00036 0.00633 -0.00216
V4 -0.00021 0.00165 0.00108
V5 0.00029 0.00068 0.00005
V6 -0.00021 -0.00041 -0.00006
V7 -0.00024 0.00000 -0.00098
V8 -0.00038 -0.00227 -0.00152
V9 0.00227 0.00405 0.00132
V10 0.00361 -0.00057 -0.00199
V11 0.00010 0.00106 0.00088
V12 0.00060 -0.00033 0.00066
K1 -0.00022 0.00067 -0.00089
K2 0.00019 -0.00032 0.00015
K3 -0.00075 0.00040 -0.00134
K4 -0.00029 0.00244 0.00026

Tl2 moved by -0.00479 -0.01422 0.00001; energy -139168.405334
Cl1 -0.00065 0.00002 -0.00088
Cl2 -0.00068 0.00034 -0.00039
Cl3 -0.00110 -0.00011 0.00024
Cl4 -0.00052 0.00018 -0.00129
Cl5 -0.00044 -0.00168 -0.00029
Cl6 -0.00048 -0.00342 0.00021
Cl7 -0.00019 0.00163 -0.00079
Cl8 -0.00047 -0.00029 -0.00097
Cl9 -0.00072 0.00039 0.00067
Cl10 -0.00046 0.00143 0.00065
Cl11 -0.00156 -0.00145 0.00041
Cl12 -0.00076 0.00000 0.00150
Cl13 0.00008 -0.00031 -0.00012
Cl14 -0.00019 0.00008 -0.00043
Cl15 -0.00008 0.00030 0.00051
Cl16 0.00017 -0.00049 -0.00033
Cl17 -0.00027 0.00007 0.00006
Cl18 0.00070 0.00021 0.00124
Cl19 0.00017 -0.00021 -0.00036
Cl20 -0.00007 0.00028 -0.00034
Cl21 0.00022 0.00110 0.00089
Cl22 -0.00036 0.00051 -0.00038
Cl23 0.00079 0.00136 0.00105
Cl24 -0.00021 -0.00061 0.00096
Cl25 0.00009 0.00103 0.00065
Cl26 0.00004 0.00194 0.00024
Cl27 0.00114 -0.00216 -0.00105
Cl28 0.00041 0.00088 0.00069
Cl29 -0.00132 -0.00058 -0.00189
Cl30 -0.00070 -0.00254 -0.00043
Cl31 0.00054 0.00187 -0.00052
Cl32 0.00131 0.00156 -0.00045
Cl33 0.00071 -0.00222 -0.00213
Cl34 -0.00034 0.00039 -0.00136
Cl35 0.00026 -0.00058 -0.00116
Cl36 -0.00018 -0.00188 -0.00144
Rb1 -0.00121 -0.00296 -0.00011
Rb2 0.00026 0.00151 0.00001
Rb3 0.00062 -0.00085 -0.00150
Rb4 -0.00035 0.00017 -0.00083
Tl1 -0.00046 -0.00133 0.00124
Tl2 0.00683 0.01817 0.00201
Tl3 -0.00006 -0.00102 0.00166
Tl4 -0.00100 0.00279 0.00087
V1 0.00216 -0.00099 0.00302
V2 0.00319 -0.00092 -0.00293
V3 -0.00091 -0.00684 0.00169
V4 -0.00039 -0.00303 -0.00331
V5 0.00038 0.00039 0.00066
V6 -0.00020 -0.00082 -0.00144
V7 0.00001 0.00053 0.00003
V8 0.00006 0.00246 0.00139
V9 -0.00194 -0.00513 -0.00066
V10 -0.00292 0.00265 0.00379
V11 -0.00048 -0.00086 0.00023
V12 0.00004 0.00134 0.00072
K1 0.00021 -0.00074 -0.00025
K2 -0.00028 0.00077 -0.00110
K3 0.00071 -0.00006 0.00159
K4 0.00087 -0.00224 0.00027

Tl2 moved by 0.00333 0.00548 0.01356; energy -139168.405384
Cl1 -0.00007 0.00127 0.00220
Cl2 -0.00025 0.00039 0.00044
Cl3 0.00185 -0.00056 0.00114
Cl4 0.00078 0.00016 0.00190
Cl5 -0.00099 0.00143 -0.00084
Cl6 0.00076 -0.00023 0.00123
Cl7 0.00032 0.00003 0.00097
Cl8 -0.00011 0.00010 -0.00024
Cl9 0.00025 -0.00065 0.00036
Cl10 -0.00009 -0.00112 0.00045
Cl11 0.00045 -0.00034 0.00140
Cl12 0.00049 -0.00049 -0.00051
Cl13 -0.00004 -0.00047 -0.00067
Cl14 -0.00015 -0.00022 -0.00070
Cl15 0.00010 0.00015 -0.00074
Cl16 0.00000 -0.00005 -0.00057
Cl17 -0.00029 -0.00012 -0.00070
Cl18 -0.00008 -0.00018 -0.00103
Cl19 0.00009 -0.00020 -0.00036
Cl20 -0.00012 -0.00046 -0.00046
Cl21 -0.00023 0.00004 -0.00058
Cl22 -0.00030 0.00076 -0.00069
Cl23 -0.00014 -0.00009 -0.00044
Cl24 0.00010 0.00038 -0.00284
Cl25 -0.00065 0.00008 0.00007
Cl26 0.00057 -0.00079 0.00018
Cl27 -0.00123 0.00092 0.00074
Cl28 -0.00015 -0.00035 -0.00086
Cl29 0.00179 0.00177 0.00282
Cl30 0.00073 0.00144 -0.00061
Cl31 -0.00009 -0.00052 -0.00016
Cl32 -0.00011 -0.00006 0.00136
Cl33 0.00055 -0.00005 0.00043
Cl34 0.00008 -0.00011 0.00050
Cl35 0.00040 0.00030 -0.00089
Cl36 0.00050 0.00047 0.00220
Rb1 0.00027 0.00163 -0.00113
Rb2 -0.00028 -0.00046 0.00184
Rb3 -0.00040 0.00119 0.00156
Rb4 -0.00002 -0.00006 0.00106
Tl1 0.00003 -0.00034 0.00013
Tl2 -0.00330 -0.00892 -0.01026
Tl3 -0.00016 0.00009 0.00104
Tl4 0.00115 -0.00155 -0.00195
V1 0.00056 -0.00240 -0.00097
V2 -0.00329 0.00318 0.00033
V3 -0.00089 0.00102 -0.00413
V4 -0.00027 0.00239 0.00230
V5 0.00053 0.00061 0.00110
V6 0.00021 -0.00024 0.00208
V7 0.00017 -0.00058 0.00077
V8 -0.00100 -0.00115 0.00318
V9 0.00127 0.00251 0.00049
V10 -0.00097 -0.00124 -0.00156
V11 0.00012 0.00055 0.00099
V12 0.00090 0.00048 -0.00197
K1 -0.00024 0.00017 0.00006
K2 0.00021 0.00049 0.00057
K3 0.00052 -0.00087 0.00027
K4 0.00015 0.00087 -0.00030

Tl2 moved by -0.00333 -0.00548 -0.01356; energy -139168.405376
Cl1 0.00044 -0.00133 -0.00198
Cl2 0.00009 0.00001 0.00008
Cl3 -0.00167 0.00005 -0.00154
Cl4 -0.00020 0.00020 -0.00203
Cl5 0.00103 -0.00176 0.00106
Cl6 -0.00108 -0.00128 -0.00162
Cl7 0.00005 0.00009 -0.00032
Cl8 -0.00020 -0.00063 0.00076
Cl9 -0.00073 0.00033 -0.00031
Cl10 -0.00062 0.00136 0.00034
Cl11 -0.00059 -0.00052 -0.00223
Cl12 -0.00091 0.00035 0.00166
Cl13 0.00000 -0.00028 0.00076
Cl14 0.00004 -0.00032 0.00010
Cl15 -0.00006 0.00098 0.00165
Cl16 -0.00005 -0.00053 0.00062
Cl17 -0.00027 0.00035 0.00035
Cl18 0.00101 0.00078 0.00188
Cl19 0.00020 -0.00065 0.00069
Cl20 -0.00007 -0.00004 -0.00008
Cl21 0.00032 0.00093 0.00175
Cl22 0.00025 -0.00012 0.00143
Cl23 0.00098 0.00126 0.00165
Cl24 0.00039 0.00016 0.00321
Cl25 -0.00008 0.00084 -0.00012
Cl26 -0.00012 0.00088 -0.00068
Cl27 0.00124 -0.00162 -0.00185
Cl28 0.00037 0.00055 0.00035
Cl29 -0.00133 -0.00023 -0.00272
Cl30 -0.00106 -0.00164 -0.00035
Cl31 0.00032 0.00066 -0.00055
Cl32 0.00055 0.00086 -0.00090
Cl33 -0.00072 -0.00124 -0.00118
Cl34 -0.00070 -0.00040 -0.00156
Cl35 -0.00060 -0.00080 0.00013
Cl36 -0.00128 -0.00150 -0.00276
Rb1 -0.00085 -0.00164 0.00105
Rb2 0.00033 0.00072 -0.00194
Rb3 0.00025 -0.00198 -0.00106
Rb4 -0.00005 -0.00069 -0.00124
Tl1 0.00009 0.00042 -0.00070
Tl2 0.00308 0.00960 0.01073
Tl3 0.00055 0.00090 -0.00011
Tl4 -0.00059 0.00178 0.00235
V1 -0.00078 0.00163 0.00044
V2 0.00359 -0.00292 -0.00040
V3 0.00031 -0.00166 0.00370
V4 -0.00033 -0.00380 -0.00457
V5 0.00013 0.00046 -0.00040
V6 -0.00063 -0.00101 -0.00355
V7 -0.00041 0.00112 -0.00173
V8 0.00065 0.00129 -0.00328
V9 -0.00095 -0.00362 0.00016
V10 0.00169 0.00327 0.00333
V11 -0.00050 -0.00035 0.00011
V12 -0.00027 0.00050 0.00335
K1 0.00022 -0.00024 -0.00119
K2 -0.00031 -0.00004 -0.00153
K3 -0.00056 0.00120 -0.00003
K4 0.00042 -0.00067 0.00084

Tl3 moved by 0.01500 -0.00002 -0.00004; energy -139168.405380
Cl1 0.00015 -0.00017 0.00021
Cl2 0.00013 0.00038 0.00070
Cl3 0.00012 -0.00009 -0.00006
Cl4 0.00030 0.00015 -0.00001
Cl5 0.00036 -0.00009 0.00050
Cl6 -0.00046 -0.00054 -0.00037
Cl7 0.00017 -0.00001 0.00034
Cl8 0.00113 -0.00012 0.00077
Cl9 -0.00045 -0.00026 -0.00041
Cl10 -0.00042 0.00006 0.00054
Cl11 -0.00091 -0.00060 -0.00032
Cl12 -0.00027 0.00000 0.00050
Cl13 0.00006 0.00003 0.00009
Cl14 0.00099 0.00081 0.00119
Cl15 0.00024 0.00038 0.00038
Cl16 -0.00110 -0.00056 0.00011
Cl17 -0.00141 0.00056 -0.00052
Cl18 0.00057 0.00025 0.00029
Cl19 -0.00121 -0.00188 0.00147
Cl20 -0.00352 -0.00119 -0.00010
Cl21 -0.00036 0.00083 0.00073
Cl22 -0.00047 -0.00092 -0.00016
Cl23 0.00036 0.00054 0.00048
Cl24 0.00012 0.00010 0.00015
Cl25 -0.00081 0.00124 0.00042
Cl26 0.00108 -0.00061 -0.00054
Cl27 -0.00018 0.00029 -0.00062
Cl28 0.00103 0.00056 0.00021
Cl29 0.00044 0.00098 0.00028
Cl30 0.00039 -0.00003 -0.00057
Cl31 0.00048 0.00129 0.00036
Cl32 0.00047 0.00062 0.00080
Cl33 0.00218 -0.00155 -0.00067
Cl34 0.00197 -0.00001 0.00136
Cl35 0.00167 0.00045 -0.00074
Cl36 0.00023 -0.00004 -0.00056
Rb1 -0.00124 0.00038 -0.00039
Rb2 -0.00024 -0.00066 0.00109
Rb3 -0.00024 0.00033 0.00053
Rb4 0.00021 -0.00118 0.00002
Tl1 0.00115 -0.00011 -0.00050
Tl2 -0.00003 0.00056 -0.00036
Tl3 -0.01383 0.00397 -0.00237
Tl4 0.00037 -0.00033 -0.00003
V1 -0.00028 -0.00053 0.00008
V2 0.00042 0.00019 -0.00003
V3 -0.00057 0.00002 -0.00012
V4 -0.00022 -0.00084 -0.00129
V5 0.00753 0.00142 0.00027
V6 0.00035 0.00003 -0.00054
V7 -0.00086 0.00069 -0.00396
V8 -0.00183 0.00160 0.00068
V9 -0.00121 -0.00211 -0.00111
V10 -0.00257 -0.00089 0.00157
V11 0.00441 -0.00348 -0.00105
V12 0.00177 -0.00092 0.00246
K1 -0.00043 -0.00014 -0.00090
K2 0.00007 0.00053 -0.00065
K3 0.00309 0.00030 0.00012
K4 0.00110 0.00029 0.00025

Tl3 moved by -0.01500 0.00002 0.00004; energy -139168.405375
Cl1 0.00021 0.00007 0.00005
Cl2 -0.00029 0.00002 -0.00018
Cl3 0.00013 -0.00023 -0.00008
Cl4 0.00028 0.00019 -0.00011
Cl5 -0.00034 -0.00022 -0.00028
Cl6 0.00010 -0.00095 0.00000
Cl7 0.00020 0.00013 0.00032
Cl8 -0.00146 -0.00042 -0.00021
Cl9 -0.00003 -0.00005 0.00047
Cl10 -0.00028 0.00018 0.00026
Cl11 0.00076 -0.00024 -0.00049
Cl12 -0.00014 -0.00014 0.00065
Cl13 -0.00017 -0.00082 0.00005
Cl14 -0.00075 -0.00139 -0.00167
Cl15 -0.00020 0.00074 0.00054
Cl16 0.00105 -0.00002 -0.00008
Cl17 0.00084 -0.00030 0.00015
Cl18 0.00036 0.00034 0.00056
Cl19 0.00138 0.00107 -0.00110
Cl20 0.00333 0.00072 -0.00043
Cl21 0.00045 0.00013 0.00044
Cl22 0.00043 0.00154 0.00089
Cl23 0.00048 0.00062 0.00073
Cl24 0.00036 0.00043 0.00024
Cl25 0.00009 -0.00031 -0.00046
Cl26 -0.00063 0.00068 0.00003
Cl27 0.00019 -0.00100 -0.00050
Cl28 -0.00077 -0.00038 -0.00074
Cl29 -0.00012 0.00035 -0.00024
Cl30 -0.00067 -0.00021 -0.00045
Cl31 -0.00018 -0.00116 -0.00111
Cl32 -0.00003 0.00018 -0.00034
Cl33 -0.00228 0.00034 -0.00018
Cl34 -0.00267 -0.00042 -0.00259
Cl35 -0.00187 -0.00091 -0.00004
Cl36 -0.00092 -0.00096 0.00000
Rb1 0.00065 -0.00038 0.00030
Rb2 0.00027 0.00090 -0.00117
Rb3 0.00011 -0.00113 -0.00003
Rb4 -0.00029 0.00042 -0.00020
Tl1 -0.00104 0.00020 -0.00006
Tl2 -0.00020 0.00008 0.00066
Tl3 0.01397 -0.00295 0.00328
Tl4 0.00018 0.00056 0.00044
V1 0.00006 -0.00024 -0.00067
V2 -0.00019 0.00008 -0.00007
V3 0.00001 -0.00063 -0.00031
V4 -0.00039 -0.00053 -0.00094
V5 -0.00682 -0.00041 0.00047
V6 -0.00076 -0.00126 -0.00095
V7 0.00067 -0.00018 0.00302
V8 0.00149 -0.00145 -0.00079
V9 0.00150 0.00099 0.00177
V10 0.00326 0.00290 0.00025
V11 -0.00479 0.00359 0.00212
V12 -0.00112 0.00189 -0.00106
K1 0.00042 0.00006 -0.00025
K2 -0.00017 -0.00009 -0.00031
K3 -0.00312 0.00007 0.00011
K4 -0.00052 -0.00009 0.00028

Tl3 moved by 0.00479 0.01422 -0.00001; energy -139168.405401
Cl1 0.00012 -0.00031 0.00018
Cl2 -0.00013 0.00063 0.00051
Cl3 0.00017 -0.00018 0.00024
Cl4 0.00019 -0.00030 -0.00011
Cl5 0.00030 -0.00001 0.00080
Cl6 -0.00021 -0.00104 0.00027
Cl7 0.00005 0.00025 -0.00008
Cl8 0.00054 0.00092 0.00168
Cl9 -0.00020 0.00006 0.00040
Cl10 -0.00032 0.00028 0.00031
Cl11 -0.00008 -0.00015 0.00014
Cl12 -0.00019 -0.00036 0.00073
Cl13 -0.00107 0.00195 0.00080
Cl14 0.00099 0.00084 0.00036
Cl15 -0.00029 -0.00081 -0.00026
Cl16 -0.00066 0.00023 0.00078
Cl17 -0.00043 -0.00032 0.00006
Cl18 0.00041 -0.00104 0.00075
Cl19 -0.00002 0.00157 0.00010
Cl20 -0.00132 0.00001 -0.00061
Cl21 0.00024 0.00019 0.00011
Cl22 -0.00153 -0.00060 -0.00110
Cl23 0.00029 0.00037 0.00030
Cl24 -0.00061 -0.00078 0.00001
Cl25 0.00024 -0.00017 -0.00079
Cl26 0.00001 -0.00058 -0.00188
Cl27 0.00071 -0.00087 0.00013
Cl28 0.00147 0.00121 -0.00186
Cl29 -0.00013 -0.00047 -0.00049
Cl30 -0.00035 -0.00198 0.00003
Cl31 0.00048 0.00159 -0.00121
Cl32 0.00036 0.00029 -0.00061
Cl33 0.00058 -0.00093 -0.00049
Cl34 -0.00035 0.00057 -0.00079
Cl35 -0.00068 0.00014 0.00039
Cl36 -0.00014 -0.00080 0.00083
Rb1 -0.00023 -0.00095 -0.00030
Rb2 -0.00059 0.00034 -0.00128
Rb3 0.00105 0.00218 0.00087
Rb4 -0.00078 0.00191 -0.00013
Tl1 0.00062 -0.00081 0.00050
Tl2 0.00056 0.00170 -0.00113
Tl3 -0.00096 -0.01160 0.00377
Tl4 0.00023 0.00103 -0.00003
V1 -0.00026 -0.00039 -0.00004
V2 0.00000 0.00011 -0.00054
V3 -0.00015 0.00055 0.00070
V4 -0.00036 -0.00012 -0.00126
V5 0.00376 -0.00081 -0.00037
V6 0.00053 0.00113 -0.00011
V7 0.00003 -0.00231 -0.00317
V8 0.00212 0.00429 0.00094
V9 -0.00087 0.00015 0.00369
V10 -0.00186 0.00409 -0.00324
V11 -0.00238 -0.00069 0.00096
V12 -0.00012 0.00082 -0.00035
K1 -0.00017 0.00009 0.00092
K2 0.00022 0.00119 -0.00132
K3 0.00078 -0.00090 0.00042
K4 0.00038 -0.00036 0.00089

Tl3 moved by -0.00479 -0.01422 0.00001; energy -139168.405386
Cl1 0.00024 0.00020 0.00009
Cl2 -0.00004 -0.00023 0.00002
Cl3 0.00008 -0.00014 -0.00038
Cl4 0.00039 0.00063 -0.00001
Cl5 -0.00027 -0.00032 -0.00059
Cl6 -0.00015 -0.00045 -0.00063
Cl7 0.00032 -0.00013 0.00075
Cl8 -0.00086 -0.00147 -0.00112
Cl9 -0.00028 -0.00037 -0.00034
Cl10 -0.00038 -0.00004 0.00048
Cl11 -0.00008 -0.00068 -0.00095
Cl12 -0.00023 0.00022 0.00042
Cl13 0.00096 -0.00284 -0.00062
Cl14 -0.00106 -0.00141 -0.00097
Cl15 0.00032 0.00193 0.00117
Cl16 0.00062 -0.00082 -0.00073
Cl17 -0.00013 0.00054 -0.00042
Cl18 0.00052 0.00164 0.00009
Cl19 0.00029 -0.00243 0.00025
Cl20 0.00113 -0.00052 0.00007
Cl21 -0.00015 0.00078 0.00105
Cl22 0.00147 0.00123 0.00181
Cl23 0.00055 0.00079 0.00090
Cl24 0.00109 0.00131 0.00038
Cl25 -0.00098 0.00108 0.00075
Cl26 0.00044 0.00066 0.00138
Cl27 -0.00070 0.00016 -0.00125
Cl28 -0.00122 -0.00119 0.00135
Cl29 0.00045 0.00180 0.00054
Cl30 0.00007 0.00174 -0.00104
Cl31 -0.00024 -0.00147 0.00049
Cl32 0.00007 0.00050 0.00108
Cl33 -0.00065 -0.00020 -0.00041
Cl34 -0.00028 -0.00105 -0.00030
Cl35 0.00043 -0.00044 -0.00114
Cl36 -0.00055 -0.00019 -0.00138
Rb1 -0.00034 0.00095 0.00021
Rb2 0.00064 -0.00008 0.00119
Rb3 -0.00121 -0.00300 -0.00038
Rb4 0.00071 -0.00266 -0.00005
Tl1 -0.00049 0.00089 -0.00108
Tl2 -0.00077 -0.00106 0.00141
Tl3 0.00137 0.01252 -0.00282
Tl4 0.00032 -0.00080 0.00043
V1 0.00004 -0.00038 -0.00055
V2 0.00024 0.00017 0.00044
V3 -0.00040 -0.00116 -0.00113
V4 -0.00024 -0.00125 -0.00097
V5 -0.00314 0.00193 0.00108
V6 -0.00094 -0.00237 -0.00137
V7 -0.00025 0.00289 0.00221
V8 -0.00242 -0.00407 -0.00103
V9 0.00119 -0.00124 -0.00308
V10 0.00251 -0.00204 0.00498
V11 0.00200 0.00094 0.00015
V12 0.00078 0.00014 0.00175
K1 0.00016 -0.00017 -0.00205
K2 -0.00032 -0.00075 0.00037
K3 -0.00080 0.00122 -0.00016
K4 0.00019 0.00057 -0.00035

Tl3 moved by 0.00333 0.00548 0.01356; energy -139168.405373
Cl1 -0.00038 -0.00010 -0.00125
Cl2 0.00067 -0.00008 -0.00096
Cl3 0.00003 -0.00005 -0.00062
Cl4 0.00003 -0.00009 -0.00130
Cl5 0.00041 0.00079 -0.00102
Cl6 -0.00040 -0.00026 -0.00091
Cl7 -0.00032 -0.00051 -0.00114
Cl8 0.00185 0.00107 0.00226
Cl9 -0.00052 -0.00024 -0.00090
Cl10 -0.00041 -0.00001 -0.00025
Cl11 -0.00048 -0.00005 -0.00107
Cl12 -0.00026 -0.00009 0.00015
Cl13 0.00047 0.00061 0.00146
Cl14 0.00137 0.00080 0.00221
Cl15 0.00001 0.00018 0.00067
Cl16 0.00048 0.00020 -0.00018
Cl17 0.00009 0.00054 0.00080
Cl18 0.00032 0.00016 0.00053
Cl19 0.00082 0.00026 0.00140
Cl20 -0.00137 -0.00049 0.00166
Cl21 0.00009 -0.00003 0.00038
Cl22 -0.00094 -0.00140 0.00052
Cl23 0.00038 0.00023 0.00002
Cl24 0.00003 0.00000 0.00086
Cl25 0.00014 -0.00026 -0.00005
Cl26 0.00004 -0.00204 -0.00232
Cl27 -0.00012 0.00063 -0.00024
Cl28 0.00068 0.00059 0.00081
Cl29 -0.00002 -0.00005 -0.00043
Cl30 0.00001 -0.00002 0.00017
Cl31 0.00124 -0.00116 0.00027
Cl32 0.00032 -0.00006 -0.00123
Cl33 0.00047 0.00067 0.00104
Cl34 0.00216 0.00045 0.00265
Cl35 -0.00047 0.00038 0.00228
Cl36 0.00008 0.00034 -0.00078
Rb1 -0.00068 -0.00026 0.00213
Rb2 0.00062 -0.00158 0.00042
Rb3 0.00048 0.00057 -0.00053
Rb4 -0.00032 0.00033 -0.00067
Tl1 0.00035 0.00052 0.00112
Tl2 -0.00007 -0.00019 0.00067
Tl3 -0.00422 0.00014 -0.01583
Tl4 -0.00011 -0.00007 0.00126
V1 -0.00010 -0.00036 0.00466
V2 0.00053 0.00007 0.00097
V3 0.00008 0.00114 0.00214
V4 -0.00017 -0.00041 -0.00042
V5 0.00110 -0.00113 -0.00154
V6 0.00009 0.00066 -0.00077
V7 -0.00375 -0.00176 0.00203
V8 0.00060 0.00121 -0.00235
V9 -0.00071 0.00233 0.00196
V10 -0.00051 -0.00251 -0.00114
V11 -0.00163 0.00003 -0.00292
V12 0.00148 -0.00159 0.00345
K1 -0.00032 0.00161 0.00036
K2 -0.00021 -0.00021 -0.00003
K3 0.00062 -0.00005 -0.00177
K4 0.00034 0.00062 0.00133

Tl3 moved by -0.00333 -0.00548 -0.01356; energy -139168.405355
Cl1 0.00073 0.00000 0.00151
Cl2 -0.00081 0.00048 0.00148
Cl3 0.00022 -0.00027 0.00048
Cl4 0.00055 0.00043 0.00117
Cl5 -0.00037 -0.00109 0.00124
Cl6 0.00005 -0.00123 0.00055
Cl7 0.00068 0.00063 0.00180
Cl8 -0.00209 -0.00155 -0.00135
Cl9 0.00004 -0.00008 0.00097
Cl10 -0.00029 0.00024 0.00105
Cl11 0.00033 -0.00079 0.00026
Cl12 -0.00016 -0.00006 0.00101
Cl13 -0.00053 -0.00134 -0.00134
Cl14 -0.00137 -0.00137 -0.00280
Cl15 0.00003 0.00094 0.00025
Cl16 -0.00053 -0.00077 0.00024
Cl17 -0.00066 -0.00030 -0.00117
Cl18 0.00061 0.00043 0.00033
Cl19 -0.00056 -0.00111 -0.00103
Cl20 0.00118 -0.00001 -0.00221
Cl21 0.00000 0.00099 0.00080
Cl22 0.00088 0.00201 0.00022
Cl23 0.00046 0.00093 0.00119
Cl24 0.00046 0.00053 -0.00046
Cl25 -0.00087 0.00118 -0.00001
Cl26 0.00040 0.00215 0.00182
Cl27 0.00013 -0.00135 -0.00089
Cl28 -0.00043 -0.00045 -0.00135
Cl29 0.00034 0.00139 0.00047
Cl30 -0.00030 -0.00021 -0.00120
Cl31 -0.00098 0.00129 -0.00104
Cl32 0.00011 0.00085 0.00169
Cl33 -0.00063 -0.00191 -0.00186
Cl34 -0.00295 -0.00083 -0.00394
Cl35 0.00026 -0.00082 -0.00304
Cl36 -0.00077 -0.00134 0.00022
Rb1 0.00011 0.00026 -0.00224
Rb2 -0.00056 0.00182 -0.00052
Rb3 -0.00062 -0.00137 0.00104
Rb4 0.00024 -0.00108 0.00049
Tl1 -0.00022 -0.00043 -0.00171
Tl2 -0.00016 0.00082 -0.00037
Tl3 0.00463 0.00073 0.01655
Tl4 0.00065 0.00030 -0.00085
V1 -0.00013 -0.00041 -0.00517
V2 -0.00029 0.00021 -0.00108
V3 -0.00063 -0.00177 -0.00257
V4 -0.00044 -0.00096 -0.00182
V5 -0.00042 0.00221 0.00225
V6 -0.00050 -0.00189 -0.00072
V7 0.00345 0.00225 -0.00300
V8 -0.00093 -0.00105 0.00223
V9 0.00104 -0.00347 -0.00129
V10 0.00122 0.00454 0.00296
V11 0.00121 0.00018 0.00405
V12 -0.00083 0.00258 -0.00207
K1 0.00030 -0.00165 -0.00150
K2 0.00011 0.00066 -0.00094
K3 -0.00067 0.00038 0.00203
K4 0.00023 -0.00042 -0.00079

Tl4 moved by 0.01500 -0.00002 -0.00004; energy -139168.405390
Cl1 -0.00309 0.00069 -0.00040
Cl2 0.00098 0.00001 0.00095
Cl3 -0.00063 -0.00001 -0.00022
Cl4 0.00016 0.00055 0.00131
Cl5 0.00064 -0.00083 0.00119
Cl6 0.00141 0.00005 0.00130
Cl7 -0.00090 -0.00049 0.00035
Cl8 -0.00062 -0.00052 0.00106
Cl9 0.00024 -0.00070 0.00008
Cl10 -0.00039 -0.00022 0.00027
Cl11 -0.00030 -0.00069 -0.00012
Cl12 -0.00039 -0.00030 0.00019
Cl13 0.00025 -0.00018 0.00061
Cl14 -0.00007 -0.00026 -0.00026
Cl15 -0.00007 0.00053 0.00035
Cl16 0.00085 -0.00004 -0.00059
Cl17 -0.00023 0.00016 -0.00022
Cl18 0.00039 0.00044 0.00049
Cl19 0.00054 -0.00053 0.00054
Cl20 -0.00006 -0.00026 -0.00025
Cl21 0.00013 0.00043 0.00058
Cl22 -0.00024 0.00031 0.00028
Cl23 0.00034 0.00062 0.00054
Cl24 -0.00017 0.00008 0.00054
Cl25 0.00102 0.00077 0.00051
Cl26 -0.00081 0.00037 -0.00037
Cl27 0.00165 -0.00120 -0.00028
Cl28 0.00041 0.00036 0.00021
Cl29 -0.00093 0.00197 -0.00049
Cl30 -0.00063 0.00066 -0.00152
Cl31 0.00040 0.00031 -0.00004
Cl32 0.00022 0.00023 0.00028
Cl33 -0.00028 -0.00050 -0.00047
Cl34 0.00026 -0.00032 -0.00049
Cl35 0.00012 -0.00020 -0.00042
Cl36 0.00141 -0.00044 -0.00113
Rb1 -0.00007 -0.00077 -0.00009
Rb2 0.00083 -0.00004 0.00000
Rb3 0.00071 -0.00044 0.00018
Rb4 -0.00050 -0.00050 -0.00043
Tl1 -0.00028 -0.00030 0.00073
Tl2 0.00391 0.00031 0.00013
Tl3 0.00029 0.00041 0.00006
Tl4 -0.01251 -0.00301 0.00129
V1 0.00454 0.00132 -0.00360
V2 0.00150 0.00216 0.00022
V3 0.00652 -0.00116 0.00031
V4 -0.00009 -0.00073 -0.00105
V5 0.00001 0.00042 0.00059
V6 -0.00014 -0.00064 -0.00090
V7 -0.00151 0.00061 -0.00262
V8 0.00043 -0.00029 0.00044
V9 -0.00074 -0.00322 -0.00178
V10 -0.00124 0.00039 0.00228
V11 -0.00037 0.00047 0.00072
V12 -0.00226 0.00225 0.00005
K1 0.00007 0.00044 -0.00071
K2 -0.00093 -0.00028 -0.00046
K3 0.00010 0.00044 -0.00017
K4 0.00013 0.00133 0.00047

Tl4 moved by -0.01500 0.00002 0.00004; energy -139168.405383
Cl1 0.00345 -0.00080 0.00068
Cl2 -0.00110 0.00040 -0.00044
Cl3 0.00088 -0.00030 0.00008
Cl4 0.00070 -0.00011 -0.00138
Cl5 -0.00052 0.00049 -0.00103
Cl6 -0.00184 -0.00170 -0.00172
Cl7 0.00126 0.00059 0.00033
Cl8 0.00032 -0.00001 -0.00053
Cl9 -0.00071 0.00038 -0.00001
Cl10 -0.00032 0.00045 0.00053
Cl11 0.00014 -0.00015 -0.00069
Cl12 -0.00003 0.00016 0.00096
Cl13 -0.00030 -0.00056 -0.00051
Cl14 -0.00004 -0.00028 -0.00035
Cl15 0.00011 0.00060 0.00057
Cl16 -0.00090 -0.00054 0.00062
Cl17 -0.00033 0.00008 -0.00013
Cl18 0.00054 0.00017 0.00037
Cl19 -0.00025 -0.00032 -0.00022
Cl20 -0.00013 -0.00024 -0.00029
Cl21 -0.00004 0.00054 0.00059
Cl22 0.00019 0.00032 0.00045
Cl23 0.00050 0.00053 0.00067
Cl24 0.00065 0.00045 -0.00016
Cl25 -0.00176 0.00018 -0.00052
Cl26 0.00125 -0.00030 -0.00014
Cl27 -0.00165 0.00046 -0.00082
Cl28 -0.00019 -0.00016 -0.00072
Cl29 0.00112 -0.00064 0.00059
Cl30 0.00036 -0.00088 0.00049
Cl31 -0.00018 -0.00016 -0.00067
Cl32 0.00015 0.00063 0.00018
Cl33 0.00013 -0.00076 -0.00034
Cl34 -0.00088 -0.00020 -0.00058
Cl35 -0.00031 -0.00030 -0.00035
Cl36 -0.00205 -0.00063 0.00058
Rb1 -0.00050 0.00076 -0.00001
Rb2 -0.00078 0.00028 -0.00010
Rb3 -0.00086 -0.00035 0.00034
Rb4 0.00042 -0.00026 0.00024
Tl1 0.00042 0.00039 -0.00131
Tl2 -0.00413 0.00029 0.00017
Tl3 0.00010 0.00057 0.00088
Tl4 0.01285 0.00321 -0.00087
V1 -0.00477 -0.00205 0.00297
V2 -0.00126 -0.00188 -0.00033
V3 -0.00705 0.00061 -0.00075
V4 -0.00051 -0.00065 -0.00119
V5 0.00065 0.00065 0.00013
V6 -0.00027 -0.00060 -0.00059
V7 0.00125 -0.00007 0.00168
V8 -0.00075 0.00045 -0.00053
V9 0.00110 0.00212 0.00243
V10 0.00191 0.00165 -0.00049
V11 0.00000 -0.00029 0.00036
V12 0.00291 -0.00123 0.00134
K1 -0.00008 -0.00051 -0.00043
K2 0.00083 0.00072 -0.00050
K3 -0.00014 -0.00010 0.00042
K4 0.00044 -0.00112 0.00007

Tl4 moved by 0.00479 0.01422 -0.00001; energy -139168.405338
Cl1 -0.00098 0.00179 0.00056
Cl2 -0.00027 0.00218 0.00167
Cl3 -0.00040 -0.00075 -0.00072
Cl4 0.00007 0.00164 0.00107
Cl5 0.00065 0.00241 -0.00009
Cl6 0.00139 0.00065 0.00183
Cl7 0.00006 -0.00051 0.00095
Cl8 -0.00053 0.00023 0.00111
Cl9 -0.00003 -0.00205 -0.00043
Cl10 -0.00073 -0.00174 0.00052
Cl11 -0.00118 -0.00161 0.00012
Cl12 -0.00061 -0.00073 -0.00036
Cl13 -0.00001 -0.00011 0.00004
Cl14 -0.00003 -0.00067 -0.00066
Cl15 0.00005 0.00059 0.00051
Cl16 0.00042 0.00070 -0.00084
Cl17 -0.00050 0.00026 -0.00100
Cl18 0.00042 0.00034 0.00020
Cl19 0.00027 -0.00042 0.00074
Cl20 -0.00051 -0.00086 -0.00067
Cl21 0.00007 0.00003 0.00072
Cl22 0.00026 -0.00023 0.00112
Cl23 0.00040 -0.00001 0.00063
Cl24 -0.00002 0.00050 0.00063
Cl25 0.00092 0.00054 -0.00032
Cl26 0.00070 -0.00056 -0.00088
Cl27 0.00088 -0.00045 0.00059
Cl28 0.00071 -0.00006 -0.00118
Cl29 0.00051 0.00332 -0.00041
Cl30 0.00034 0.00131 -0.00006
Cl31 0.00025 -0.00125 -0.00057
Cl32 0.00162 0.00167 -0.00015
Cl33 0.00048 -0.00091 0.00035
Cl34 0.00024 -0.00197 0.00075
Cl35 0.00026 -0.00038 0.00069
Cl36 0.00036 -0.00029 0.00096
Rb1 -0.00085 0.00229 -0.00008
Rb2 0.00031 -0.00046 0.00072
Rb3 0.00023 -0.00096 0.00093
Rb4 -0.00027 -0.00177 -0.00016
Tl1 -0.00106 0.00039 -0.00239
Tl2 0.00112 -0.00233 -0.00051
Tl3 -0.00019 0.00152 -0.00018
Tl4 -0.00672 -0.01816 -0.00174
V1 0.00324 -0.00219 -0.00317
V2 0.00223 0.00473 0.00094
V3 0.00009 -0.00119 -0.00021
V4 0.00006 0.00031 -0.00076
V5 0.00036 0.00057 0.00111
V6 -0.00026 -0.00035 -0.00108
V7 -0.00029 -0.00234 -0.00178
V8 -0.00035 -0.00001 -0.00064
V9 -0.00296 0.00056 0.00317
V10 -0.00191 0.00171 -0.00242
V11 -0.00020 0.00234 0.00273
V12 0.00092 0.00712 -0.00130
K1 0.00020 0.00103 -0.00123
K2 -0.00073 0.00059 0.00120
K3 0.00040 0.00112 -0.00086
K4 0.00111 0.00288 0.00031

Tl4 moved by -0.00479 -0.01422 0.00001; energy -139168.405331
Cl1 0.00132 -0.00189 -0.00030
Cl2 0.00016 -0.00168 -0.00123
Cl3 0.00066 0.00043 0.00058
Cl4 0.00066 -0.00125 -0.00118
Cl5 -0.00059 -0.00273 0.00027
Cl6 -0.00197 -0.00245 -0.00235
Cl7 0.00030 0.00064 -0.00029
Cl8 0.00022 -0.00075 -0.00060
Cl9 -0.00046 0.00175 0.00050
Cl10 0.00003 0.00198 0.00029
Cl11 0.00105 0.00078 -0.00093
Cl12 0.00020 0.00059 0.00152
Cl13 -0.00004 -0.00063 0.00005
Cl14 -0.00008 0.00014 0.00005
Cl15 -0.00002 0.00053 0.00041
Cl16 -0.00047 -0.00128 0.00087
Cl17 -0.00007 -0.00003 0.00063
Cl18 0.00051 0.00026 0.00066
Cl19 0.00002 -0.00043 -0.00041
Cl20 0.00032 0.00037 0.00012
Cl21 0.00003 0.00094 0.00045
Cl22 -0.00031 0.00086 -0.00038
Cl23 0.00044 0.00117 0.00059
Cl24 0.00051 0.00003 -0.00024
Cl25 -0.00163 0.00048 0.00040
Cl26 -0.00025 0.00066 0.00038
Cl27 -0.00091 -0.00035 -0.00165
Cl28 -0.00049 0.00026 0.00066
Cl29 -0.00023 -0.00198 0.00046
Cl30 -0.00061 -0.00156 -0.00096
Cl31 -0.00002 0.00140 -0.00015
Cl32 -0.00123 -0.00073 0.00059
Cl33 -0.00064 -0.00036 -0.00116
Cl34 -0.00087 0.00147 -0.00183
Cl35 -0.00046 -0.00012 -0.00147
Cl36 -0.00101 -0.00083 -0.00152
Rb1 0.00027 -0.00230 -0.00001
Rb2 -0.00028 0.00072 -0.00081
Rb3 -0.00037 0.00015 -0.00044
Rb4 0.00020 0.00102 -0.00002
Tl1 0.00118 -0.00031 0.00182
Tl2 -0.00136 0.00301 0.00081
Tl3 0.00059 -0.00054 0.00113
Tl4 0.00734 0.01865 0.00214
V1 -0.00346 0.00138 0.00261
V2 -0.00202 -0.00450 -0.00106
V3 -0.00063 0.00055 -0.00020
V4 -0.00067 -0.00169 -0.00148
V5 0.00031 0.00050 -0.00039
V6 -0.00016 -0.00090 -0.00041
V7 0.00005 0.00285 0.00085
V8 0.00003 0.00018 0.00053
V9 0.00325 -0.00170 -0.00251
V10 0.00261 0.00034 0.00423
V11 -0.00018 -0.00214 -0.00163
V12 -0.00027 -0.00624 0.00273
K1 -0.00022 -0.00110 0.00009
K2 0.00065 -0.00014 -0.00218
K3 -0.00044 -0.00079 0.00112
K4 -0.00052 -0.00267 0.00023

Tl4 moved by 0.00333 0.00548 0.01356; energy -139168.405382
Cl1 -0.00092 0.00124 0.00136
Cl2 0.00024 0.00059 0.00116
Cl3 -0.00017 -0.00053 0.00003
Cl4 0.00112 0.00121 0.00246
Cl5 0.00090 0.00144 0.00001
Cl6 0.00140 0.00035 0.00265
Cl7 0.00053 0.00015 0.00143
Cl8 0.00037 0.00023 -0.00042
Cl9 0.00011 -0.00097 0.00046
Cl10 -0.00058 -0.00044 0.00060
Cl11 -0.00040 -0.00086 0.00072
Cl12 -0.00044 -0.00052 -0.00005
Cl13 0.00008 -0.00074 -0.00118
Cl14 -0.00031 -0.00075 -0.00142
Cl15 -0.00006 0.00044 -0.00019
Cl16 -0.00026 0.00005 -0.00287
Cl17 -0.00080 -0.00035 -0.00162
Cl18 0.00043 0.00009 -0.00011
Cl19 -0.00003 -0.00007 -0.00081
Cl20 -0.00065 -0.00094 -0.00133
Cl21 -0.00003 0.00059 0.00013
Cl22 -0.00023 0.00064 -0.00025
Cl23 0.00035 0.00052 0.00041
Cl24 0.00029 0.00048 -0.00041
Cl25 0.00146 0.00040 0.00142
Cl26 0.00071 -0.00049 0.00006
Cl27 -0.00023 0.00102 0.00139
Cl28 0.00082 -0.00041 -0.00134
Cl29 0.00098 0.00118 0.00151
Cl30 -0.00114 0.00147 -0.00144
Cl31 0.00046 -0.00125 -0.00037
Cl32 0.00076 0.00043 0.00216
Cl33 -0.00020 -0.00040 -0.00023
Cl34 -0.00022 -0.00023 0.00009
Cl35 -0.00005 0.00009 -0.00078
Cl36 0.00014 -0.00052 0.00164
Rb1 -0.00041 0.00075 -0.00063
Rb2 0.00001 0.00040 0.00110
Rb3 0.00026 -0.00013 0.00130
Rb4 -0.00036 -0.00096 0.00180
Tl1 0.00087 -0.00134 -0.00014
Tl2 0.00073 -0.00134 -0.00200
Tl3 -0.00016 0.00074 0.00134
Tl4 -0.00274 -0.00948 -0.01059
V1 -0.00156 -0.00268 -0.00275
V2 0.00121 0.00318 0.00012
V3 0.00032 -0.00023 -0.00287
V4 0.00001 -0.00029 -0.00065
V5 0.00074 0.00090 0.00309
V6 0.00004 -0.00061 0.00004
V7 -0.00090 -0.00093 0.00285
V8 0.00018 -0.00081 0.00118
V9 -0.00334 0.00262 0.00074
V10 0.00100 -0.00095 0.00015
V11 -0.00024 0.00318 0.00404
V12 -0.00026 0.00184 -0.00326
K1 -0.00026 -0.00030 -0.00017
K2 -0.00032 0.00167 0.00082
K3 -0.00005 -0.00005 0.00038
K4 0.00082 0.00168 -0.00076

Tl4 moved by -0.00333 -0.00548 -0.01356; energy -139168.405374
Cl1 0.00127 -0.00136 -0.00111
Cl2 -0.00038 -0.00017 -0.00069
Cl3 0.00042 0.00022 -0.00017
Cl4 -0.00045 -0.00084 -0.00259
Cl5 -0.00081 -0.00180 0.00014
Cl6 -0.00190 -0.00207 -0.00308
Cl7 -0.00016 -0.00003 -0.00077
Cl8 -0.00068 -0.00077 0.00092
Cl9 -0.00060 0.00066 -0.00039
Cl10 -0.00013 0.00067 0.00020
Cl11 0.00026 0.00002 -0.00153
Cl12 0.00003 0.00038 0.00120
Cl13 -0.00013 0.00000 0.00127
Cl14 0.00021 0.00021 0.00081
Cl15 0.00009 0.00069 0.00110
Cl16 0.00020 -0.00064 0.00294
Cl17 0.00023 0.00059 0.00125
Cl18 0.00050 0.00052 0.00096
Cl19 0.00032 -0.00079 0.00113
Cl20 0.00045 0.00044 0.00078
Cl21 0.00012 0.00037 0.00103
Cl22 0.00018 -0.00001 0.00098
Cl23 0.00049 0.00064 0.00080
Cl24 0.00019 0.00006 0.00080
Cl25 -0.00212 0.00072 -0.00121
Cl26 -0.00026 0.00058 -0.00056
Cl27 0.00023 -0.00177 -0.00247
Cl28 -0.00058 0.00061 0.00082
Cl29 -0.00069 0.00017 -0.00143
Cl30 0.00085 -0.00168 0.00041
Cl31 -0.00022 0.00139 -0.00033
Cl32 -0.00034 0.00038 -0.00168
Cl33 0.00005 -0.00086 -0.00057
Cl34 -0.00040 -0.00029 -0.00115
Cl35 -0.00014 -0.00059 0.00001
Cl36 -0.00083 -0.00051 -0.00219
Rb1 -0.00016 -0.00076 0.00053
Rb2 0.00003 -0.00016 -0.00119
Rb3 -0.00039 -0.00067 -0.00080
Rb4 0.00027 0.00019 -0.00197
Tl1 -0.00075 0.00145 -0.00042
Tl2 -0.00095 0.00199 0.00229
Tl3 0.00055 0.00025 -0.00041
Tl4 0.00330 0.00967 0.01082
V1 0.00131 0.00192 0.00222
V2 -0.00099 -0.00291 -0.00023
V3 -0.00086 -0.00039 0.00245
V4 -0.00061 -0.00109 -0.00157
V5 -0.00006 0.00018 -0.00240
V6 -0.00045 -0.00064 -0.00153
V7 0.00069 0.00149 -0.00381
V8 -0.00050 0.00096 -0.00127
V9 0.00359 -0.00372 -0.00012
V10 -0.00032 0.00298 0.00162
V11 -0.00015 -0.00295 -0.00290
V12 0.00093 -0.00083 0.00466
K1 0.00024 0.00022 -0.00096
K2 0.00023 -0.00125 -0.00178
K3 0.00002 0.00039 -0.00013
K4 -0.00024 -0.00147 0.00127

V1 moved by 0.01500 -0.00002 -0.00004; energy -139168.404381
Cl1 0.04620 -0.01744 0.00464
Cl2 0.03748 -0.01500 0.00349
Cl3 0.00068 -0.00003 0.00024
Cl4 0.01094 0.00083 -0.00689
Cl5 0.01364 0.01351 0.00172
Cl6 -0.00095 -0.00023 -0.00054
Cl7 0.01568 0.01594 0.00300
Cl8 0.00963 0.00043 -0.00593
Cl9 0.00003 -0.00088 -0.00013
Cl10 -0.00031 0.00112 0.00058
Cl11 -0.00008 -0.00020 -0.00037
Cl12 -0.00018 0.00007 0.00064
Cl13 -0.00007 -0.00104 -0.00132
Cl14 -0.00017 -0.00037 -0.00045
Cl15 0.00003 0.00047 0.00038
Cl16 -0.00232 -0.00102 0.00014
Cl17 -0.00052 -0.00002 -0.00029
Cl18 0.00057 0.00019 0.00036
Cl19 -0.00052 -0.00009 -0.00122
Cl20 -0.00014 -0.00031 -0.00064
Cl21 -0.00046 0.00051 0.00062
Cl22 -0.00016 0.00052 0.00020
Cl23 0.00006 0.00034 0.00084
Cl24 0.00024 0.00030 0.00000
Cl25 -0.00037 0.00056 -0.00001
Cl26 0.00011 -0.00064 -0.00151
Cl27 -0.00023 -0.00072 -0.00037
Cl28 0.00004 0.00005 -0.00056
Cl29 -0.00067 0.00101 -0.00128
Cl30 0.00000 -0.00017 -0.00069
Cl31 -0.00010 0.00001 -0.00049
Cl32 -0.00206 -0.00022 0.00045
Cl33 0.00011 -0.00049 -0.00070
Cl34 -0.00034 -0.00041 -0.00064
Cl35 0.00002 -0.00024 -0.00047
Cl36 -0.00028 -0.00086 0.00014
Rb1 0.00012 0.00040 -0.00006
Rb2 -0.00058 -0.00186 -0.00182
Rb3 -0.00025 -0.00035 0.00053
Rb4 0.00001 -0.00043 0.00005
Tl1 0.00715 0.00118 -0.00153
Tl2 -0.00167 -0.00155 0.00203
Tl3 0.00003 0.00039 0.00056
Tl4 0.00491 0.00208 -0.00330
V1 -0.14672 -0.00701 -0.01791
V2 -0.00082 -0.00048 -0.00037
V3 0.00551 0.00550 0.01341
V4 0.00006 -0.00089 -0.00103
V5 0.00118 0.00092 0.00087
V6 0.00003 -0.00052 -0.00085
V7 0.00536 0.00568 0.01321
V8 -0.00026 0.00014 0.00017
V9 0.00109 -0.00029 0.00071
V10 0.00023 0.00110 0.00078
V11 0.00009 0.00007 0.00076
V12 0.00068 0.00076 0.00132
K1 -0.00188 -0.00109 -0.00038
K2 0.00079 0.00123 -0.00041
K3 0.00017 0.00007 0.00041
K4 -0.00075 -0.00053 -0.00007

V1 moved by -0.01500 0.00002 0.00004; energy -139168.404385
Cl1 -0.04234 0.01584 -0.00369
Cl2 -0.04098 0.01686 -0.00368
Cl3 -0.00043 -0.00028 -0.00038
Cl4 -0.01026 -0.00049 0.00649
Cl5 -0.01373 -0.01433 -0.00161
Cl6 0.00060 -0.00126 0.00018
Cl7 -0.01523 -0.01532 -0.00223
Cl8 -0.01002 -0.00096 0.00669
Cl9 -0.00051 0.00056 0.00020
Cl10 -0.00039 -0.00089 0.00022
Cl11 -0.00007 -0.00064 -0.00044
Cl12 -0.00024 -0.00021 0.00051
Cl13 0.00003 0.00031 0.00141
Cl14 0.00006 -0.00016 -0.00016
Cl15 0.00000 0.00065 0.00053
Cl16 0.00228 0.00045 -0.00010
Cl17 -0.00005 0.00026 -0.00007
Cl18 0.00036 0.00041 0.00049
Cl19 0.00082 -0.00076 0.00155
Cl20 -0.00005 -0.00018 0.00010
Cl21 0.00055 0.00045 0.00055
Cl22 0.00011 0.00011 0.00053
Cl23 0.00078 0.00082 0.00037
Cl24 0.00025 0.00023 0.00039
Cl25 -0.00036 0.00035 -0.00005
Cl26 0.00033 0.00072 0.00101
Cl27 0.00024 0.00001 -0.00076
Cl28 0.00019 0.00015 0.00005
Cl29 0.00098 0.00032 0.00132
Cl30 -0.00028 -0.00007 -0.00033
Cl31 0.00032 0.00014 -0.00022
Cl32 0.00249 0.00101 0.00001
Cl33 -0.00027 -0.00078 -0.00010
Cl34 -0.00028 -0.00010 -0.00043
Cl35 -0.00022 -0.00026 -0.00029
Cl36 -0.00041 -0.00014 -0.00070
Rb1 -0.00071 -0.00041 -0.00004
Rb2 0.00063 0.00209 0.00172
Rb3 0.00011 -0.00046 -0.00003
Rb4 -0.00009 -0.00032 -0.00022
Tl1 -0.00699 -0.00109 0.00096
Tl2 0.00145 0.00219 -0.00174
Tl3 0.00037 0.00060 0.00039
Tl4 -0.00440 -0.00186 0.00373
V1 0.14637 0.00630 0.01739
V2 0.00106 0.00075 0.00026
V3 -0.00595 -0.00604 -0.01369
V4 -0.00066 -0.00049 -0.00121
V5 -0.00052 0.00015 -0.00017
V6 -0.00045 -0.00072 -0.00063
V7 -0.00572 -0.00522 -0.01433
V8 -0.00006 0.00003 -0.00027
V9 -0.00078 -0.00082 -0.00006
V10 0.00046 0.00094 0.00102
V11 -0.00047 0.00013 0.00035
V12 -0.00003 0.00022 0.00007
K1 0.00188 0.00102 -0.00076
K2 -0.00088 -0.00079 -0.00054
K3 -0.00021 0.00027 -0.00015
K4 0.00133 0.00073 0.00061

V1 moved by 0.00479 0.01422 -0.00001; energy -139168.404420
Cl1 -0.00096 0.01142 0.00056
Cl2 -0.00160 0.01078 0.00034
Cl3 0.00095 -0.00157 -0.00003
Cl4 0.00466 0.00957 -0.00432
Cl5 0.01599 0.04288 0.00293
Cl6 -0.00061 -0.00120 -0.00007
Cl7 0.02050 0.05334 0.00430
Cl8 0.00373 0.00853 -0.00391
Cl9 0.00019 -0.00187 -0.00031
Cl10 0.00020 -0.00072 0.00067
Cl11 0.00006 -0.00090 -0.00041
Cl12 -0.00021 -0.00073 0.00060
Cl13 -0.00026 -0.00028 -0.00162
Cl14 -0.00035 -0.00004 -0.00054
Cl15 0.00000 0.00014 0.00057
Cl16 -0.00142 0.00059 -0.00059
Cl17 -0.00038 -0.00001 -0.00052
Cl18 0.00044 -0.00068 0.00035
Cl19 -0.00051 0.00058 -0.00045
Cl20 -0.00012 -0.00022 -0.00085
Cl21 0.00005 0.00013 0.00081
Cl22 0.00006 0.00020 0.00112
Cl23 -0.00051 -0.00049 0.00134
Cl24 0.00019 0.00018 0.00039
Cl25 -0.00061 0.00091 0.00003
Cl26 -0.00018 0.00012 -0.00186
Cl27 -0.00012 -0.00060 -0.00029
Cl28 0.00006 0.00013 -0.00072
Cl29 -0.00053 0.00192 -0.00054
Cl30 -0.00008 0.00013 -0.00052
Cl31 -0.00004 0.00004 -0.00071
Cl32 -0.00122 0.00117 -0.00041
Cl33 -0.00004 -0.00075 -0.00011
Cl34 -0.00034 -0.00068 -0.00044
Cl35 -0.00004 -0.00018 0.00000
Cl36 -0.00084 -0.00118 0.00081
Rb1 0.00040 0.00134 0.00042
Rb2 -0.00210 0.00103 0.00189
Rb3 -0.00020 -0.00033 0.00057
Rb4 -0.00002 -0.00026 -0.00011
Tl1 0.00311 -0.00127 -0.00201
Tl2 -0.00125 0.00054 -0.00153
Tl3 0.00001 0.00050 0.00055
Tl4 0.00334 -0.00157 -0.00278
V1 -0.05350 -0.13111 -0.01232
V2 -0.00092 0.00146 -0.00014
V3 0.00694 -0.00528 0.00991
V4 0.00008 0.00074 -0.00113
V5 0.00104 0.00026 0.00141
V6 0.00002 0.00010 -0.00147
V7 0.00661 -0.00490 0.00944
V8 -0.00030 0.00027 -0.00051
V9 0.00099 -0.00093 0.00131
V10 0.00036 0.00113 0.00000
V11 0.00002 -0.00012 0.00096
V12 0.00075 0.00165 0.00096
K1 -0.00181 0.00228 -0.00383
K2 0.00135 0.00284 0.00023
K3 0.00008 0.00012 0.00008
K4 -0.00111 0.00083 0.00252

V1 moved by -0.00479 -0.01422 0.00001; energy -139168.404434
Cl1 0.00107 -0.01137 -0.00034
Cl2 0.00167 -0.01054 0.00023
Cl3 -0.00070 0.00126 -0.00011
Cl4 -0.00403 -0.00917 0.00391
Cl5 -0.01785 -0.04698 -0.00343
Cl6 0.00026 -0.00030 -0.00029
Cl7 -0.01816 -0.04905 -0.00293
Cl8 -0.00408 -0.00911 0.00469
Cl9 -0.00068 0.00156 0.00038
Cl10 -0.00090 0.00094 0.00014
Cl11 -0.00021 0.00006 -0.00040
Cl12 -0.00021 0.00058 0.00055
Cl13 0.00022 -0.00045 0.00172
Cl14 0.00025 -0.00050 -0.00007
Cl15 0.00003 0.00098 0.00035
Cl16 0.00138 -0.00116 0.00064
Cl17 -0.00018 0.00025 0.00016
Cl18 0.00049 0.00128 0.00050
Cl19 0.00079 -0.00143 0.00078
Cl20 -0.00007 -0.00028 0.00030
Cl21 0.00004 0.00083 0.00035
Cl22 -0.00012 0.00042 -0.00039
Cl23 0.00135 0.00165 -0.00013
Cl24 0.00029 0.00035 0.00000
Cl25 -0.00012 0.00001 -0.00008
Cl26 0.00062 -0.00003 0.00136
Cl27 0.00013 -0.00011 -0.00084
Cl28 0.00016 0.00007 0.00020
Cl29 0.00085 -0.00060 0.00058
Cl30 -0.00020 -0.00037 -0.00050
Cl31 0.00027 0.00011 0.00000
Cl32 0.00166 -0.00038 0.00087
Cl33 -0.00011 -0.00051 -0.00070
Cl34 -0.00029 0.00017 -0.00063
Cl35 -0.00016 -0.00032 -0.00076
Cl36 0.00016 0.00019 -0.00137
Rb1 -0.00098 -0.00135 -0.00052
Rb2 0.00217 -0.00079 -0.00200
Rb3 0.00006 -0.00047 -0.00007
Rb4 -0.00006 -0.00049 -0.00007
Tl1 -0.00296 0.00136 0.00143
Tl2 0.00104 0.00010 0.00183
Tl3 0.00039 0.00048 0.00041
Tl4 -0.00281 0.00182 0.00319
V1 0.05317 0.12990 0.01181
V2 0.00116 -0.00119 0.00003
V3 -0.00744 0.00466 -0.01027
V4 -0.00069 -0.00212 -0.00111
V5 -0.00037 0.00081 -0.00070
V6 -0.00043 -0.00134 -0.00002
V7 -0.00690 0.00545 -0.01047
V8 -0.00003 -0.00011 0.00040
V9 -0.00068 -0.00018 -0.00066
V10 0.00034 0.00090 0.00180
V11 -0.00040 0.00032 0.00015
V12 -0.00011 -0.00067 0.00043
K1 0.00179 -0.00232 0.00267
K2 -0.00144 -0.00240 -0.00119
K3 -0.00012 0.00021 0.00017
K4 0.00168 -0.00062 -0.00197

V1 moved by 0.00333 0.00548 0.01356; energy -139168.404283
Cl1 0.00763 0.00175 0.01027
Cl2 0.00627 0.00152 0.00918
Cl3 0.00068 -0.00055 0.00062
Cl4 -0.00258 0.00258 0.04576
Cl5 0.00879 0.02030 0.00992
Cl6 -0.00043 -0.00015 0.00025
Cl7 0.01141 0.02443 0.01191
Cl8 -0.00385 0.00051 0.03781
Cl9 -0.00005 -0.00099 0.00001
Cl10 0.00000 -0.00007 0.00103
Cl11 -0.00024 -0.00021 -0.00042
Cl12 -0.00021 -0.00036 0.00094
Cl13 -0.00085 -0.00175 -0.00167
Cl14 0.00050 -0.00089 -0.00146
Cl15 0.00000 0.00055 0.00020
Cl16 -0.00232 -0.00051 0.00045
Cl17 -0.00050 -0.00043 -0.00088
Cl18 0.00048 -0.00035 0.00046
Cl19 -0.00147 0.00034 -0.00108
Cl20 -0.00010 -0.00064 -0.00161
Cl21 -0.00013 0.00066 0.00079
Cl22 0.00049 0.00140 0.00014
Cl23 -0.00033 0.00000 0.00142
Cl24 0.00029 0.00055 -0.00035
Cl25 0.00036 -0.00009 -0.00114
Cl26 -0.00079 -0.00138 -0.00195
Cl27 -0.00021 -0.00007 -0.00076
Cl28 0.00021 -0.00051 -0.00143
Cl29 -0.00131 0.00139 -0.00116
Cl30 0.00002 0.00121 -0.00172
Cl31 0.00015 -0.00050 -0.00126
Cl32 -0.00203 0.00000 0.00098
Cl33 0.00012 -0.00003 -0.00107
Cl34 -0.00080 0.00014 -0.00150
Cl35 0.00003 0.00042 -0.00122
Cl36 -0.00026 -0.00038 0.00039
Rb1 0.00012 0.00083 0.00007
Rb2 -0.00237 0.00283 0.00033
Rb3 0.00016 0.00012 0.00239
Rb4 -0.00009 -0.00047 0.00058
Tl1 0.00187 -0.00089 -0.00268
Tl2 0.00053 -0.00335 0.00012
Tl3 0.00046 0.00061 0.00529
Tl4 -0.00106 -0.00210 -0.00235
V1 -0.05144 -0.05746 -0.14060
V2 -0.00067 0.00032 -0.00069
V3 0.01572 0.00377 0.00972
V4 -0.00001 -0.00023 -0.00170
V5 0.00115 0.00130 0.00167
V6 -0.00016 -0.00093 -0.00110
V7 0.01563 0.00408 0.00950
V8 0.00004 -0.00083 0.00121
V9 0.00104 0.00037 0.00170
V10 0.00023 0.00009 0.00125
V11 0.00000 0.00128 0.00241
V12 0.00069 0.00057 0.00117
K1 -0.00060 -0.00224 -0.00217
K2 0.00079 0.00189 -0.00043
K3 0.00007 -0.00019 0.00093
K4 -0.00110 0.00274 0.00155

V1 moved by -0.00333 -0.00548 -0.01356; energy -139168.404296
Cl1 -0.00744 -0.00180 -0.01008
Cl2 -0.00629 -0.00116 -0.00860
Cl3 -0.00043 0.00024 -0.00076
Cl4 0.00285 -0.00242 -0.04253
Cl5 -0.00922 -0.02156 -0.00973
Cl6 0.00008 -0.00135 -0.00061
Cl7 -0.01058 -0.02333 -0.01125
Cl8 0.00385 -0.00082 -0.04046
Cl9 -0.00043 0.00068 0.00006
Cl10 -0.00070 0.00030 -0.00022
Cl11 0.00009 -0.00063 -0.00039
Cl12 -0.00020 0.00021 0.00021
Cl13 0.00081 0.00102 0.00178
Cl14 -0.00061 0.00035 0.00085
Cl15 0.00003 0.00058 0.00072
Cl16 0.00228 -0.00006 -0.00040
Cl17 -0.00006 0.00067 0.00052
Cl18 0.00045 0.00096 0.00039
Cl19 0.00176 -0.00120 0.00143
Cl20 -0.00009 0.00015 0.00107
Cl21 0.00022 0.00030 0.00038
Cl22 -0.00054 -0.00077 0.00059
Cl23 0.00117 0.00116 -0.00021
Cl24 0.00019 -0.00002 0.00074
Cl25 -0.00109 0.00101 0.00109
Cl26 0.00124 0.00146 0.00144
Cl27 0.00022 -0.00064 -0.00037
Cl28 0.00002 0.00071 0.00091
Cl29 0.00162 -0.00006 0.00119
Cl30 -0.00031 -0.00144 0.00069
Cl31 0.00007 0.00065 0.00055
Cl32 0.00246 0.00079 -0.00052
Cl33 -0.00028 -0.00124 0.00026
Cl34 0.00018 -0.00065 0.00043
Cl35 -0.00023 -0.00092 0.00045
Cl36 -0.00043 -0.00062 -0.00096
Rb1 -0.00070 -0.00084 -0.00017
Rb2 0.00243 -0.00262 -0.00043
Rb3 -0.00030 -0.00093 -0.00189
Rb4 0.00001 -0.00029 -0.00075
Tl1 -0.00174 0.00098 0.00212
Tl2 -0.00074 0.00399 0.00017
Tl3 -0.00007 0.00037 -0.00433
Tl4 0.00160 0.00233 0.00275
V1 0.05125 0.05660 0.13992
V2 0.00090 -0.00004 0.00059
V3 -0.01600 -0.00428 -0.00990
V4 -0.00060 -0.00115 -0.00053
V5 -0.00049 -0.00023 -0.00096
V6 -0.00026 -0.00032 -0.00038
V7 -0.01615 -0.00365 -0.01072
V8 -0.00037 0.00099 -0.00131
V9 -0.00072 -0.00149 -0.00104
V10 0.00046 0.00195 0.00055
V11 -0.00038 -0.00108 -0.00130
V12 -0.00005 0.00041 0.00021
K1 0.00059 0.00218 0.00104
K2 -0.00088 -0.00144 -0.00052
K3 -0.00011 0.00052 -0.00068
K4 0.00168 -0.00253 -0.00101

V2 moved by 0.01500 -0.00002 -0.00004; energy -139168.404350
Cl1 0.00071 0.00007 0.00040
Cl2 0.00009 -0.00056 0.00018
Cl3 0.04343 -0.01538 0.00462
Cl4 0.00001 0.00035 -0.00002
Cl5 -0.00069 0.00084 0.00001
Cl6 0.01352 0.01250 0.00070
Cl7 0.00018 0.00116 0.00055
Cl8 -0.00009 -0.00011 0.00020
Cl9 0.04589 -0.01742 0.00389
Cl10 0.01560 0.01551 0.00256
Cl11 0.01016 0.00034 -0.00702
Cl12 0.01118 0.00073 -0.00580
Cl13 -0.00022 -0.00037 -0.00004
Cl14 -0.00003 -0.00023 -0.00043
Cl15 -0.00007 0.00055 0.00041
Cl16 -0.00020 -0.00072 0.00040
Cl17 -0.00026 0.00010 -0.00024
Cl18 -0.00005 0.00030 -0.00115
Cl19 0.00008 -0.00054 0.00004
Cl20 0.00002 -0.00023 -0.00039
Cl21 -0.00003 -0.00030 -0.00060
Cl22 -0.00023 0.00020 0.00023
Cl23 -0.00191 -0.00024 0.00080
Cl24 0.00018 0.00018 -0.00008
Cl25 -0.00031 0.00024 -0.00024
Cl26 -0.00020 0.00040 -0.00041
Cl27 -0.00005 -0.00120 -0.00187
Cl28 0.00013 0.00018 -0.00043
Cl29 0.00043 0.00102 0.00004
Cl30 -0.00052 -0.00025 -0.00054
Cl31 0.00010 0.00002 -0.00016
Cl32 -0.00011 0.00009 0.00043
Cl33 -0.00020 -0.00076 -0.00053
Cl34 -0.00096 -0.00001 -0.00231
Cl35 -0.00018 -0.00034 -0.00074
Cl36 -0.00269 -0.00138 -0.00021
Rb1 0.00450 0.00111 -0.00118
Rb2 -0.00104 -0.00112 0.00123
Rb3 0.00002 -0.00051 0.00044
Rb4 -0.00026 -0.00033 0.00018
Tl1 0.00057 0.00058 -0.00035
Tl2 -0.00096 -0.00263 -0.00226
Tl3 0.00050 0.00027 0.00094
Tl4 0.00165 0.00188 0.00036
V1 -0.00105 -0.00117 -0.00060
V2 -0.15119 -0.00641 -0.01768
V3 0.00018 -0.00069 -0.00010
V4 0.00519 0.00546 0.01259
V5 0.00042 0.00056 0.00027
V6 0.00071 -0.00013 -0.00037
V7 0.00026 0.00032 0.00012
V8 0.00014 0.00010 0.00012
V9 0.00043 -0.00052 0.00026
V10 0.00128 0.00152 0.00146
V11 -0.00039 0.00022 0.00065
V12 0.00571 0.00667 0.01499
K1 -0.00103 -0.00072 -0.00100
K2 0.00352 0.00170 -0.00309
K3 -0.00016 0.00016 0.00026
K4 -0.00173 -0.00105 0.00053

V2 moved by -0.01500 0.00002 0.00004; energy -139168.404347
Cl1 -0.00035 -0.00018 -0.00014
Cl2 -0.00025 0.00097 0.00034
Cl3 -0.04671 0.01656 -0.00546
Cl4 0.00057 -0.00002 -0.00010
Cl5 0.00072 -0.00115 0.00021
Cl6 -0.01376 -0.01352 -0.00097
Cl7 0.00019 -0.00103 0.00011
Cl8 -0.00022 -0.00042 0.00032
Cl9 -0.04281 0.01563 -0.00312
Cl10 -0.01637 -0.01575 -0.00185
Cl11 -0.01022 -0.00118 0.00595
Cl12 -0.01167 -0.00087 0.00723
Cl13 0.00017 -0.00037 0.00013
Cl14 -0.00008 -0.00030 -0.00018
Cl15 0.00010 0.00058 0.00051
Cl16 0.00015 0.00014 -0.00035
Cl17 -0.00030 0.00014 -0.00012
Cl18 0.00099 0.00030 0.00201
Cl19 0.00020 -0.00031 0.00029
Cl20 -0.00021 -0.00027 -0.00015
Cl21 0.00012 0.00127 0.00177
Cl22 0.00018 0.00043 0.00050
Cl23 0.00276 0.00140 0.00041
Cl24 0.00031 0.00035 0.00047
Cl25 -0.00041 0.00068 0.00020
Cl26 0.00064 -0.00031 -0.00009
Cl27 0.00006 0.00048 0.00074
Cl28 0.00009 0.00003 -0.00008
Cl29 -0.00012 0.00030 0.00000
Cl30 0.00024 0.00002 -0.00049
Cl31 0.00012 0.00013 -0.00055
Cl32 0.00054 0.00070 0.00003
Cl33 0.00004 -0.00051 -0.00029
Cl34 0.00033 -0.00050 0.00124
Cl35 -0.00001 -0.00017 -0.00003
Cl36 0.00199 0.00037 -0.00035
Rb1 -0.00511 -0.00113 0.00108
Rb2 0.00109 0.00137 -0.00132
Rb3 -0.00016 -0.00030 0.00006
Rb4 0.00018 -0.00042 -0.00035
Tl1 -0.00045 -0.00048 -0.00023
Tl2 0.00074 0.00329 0.00255
Tl3 -0.00011 0.00071 0.00001
Tl4 -0.00111 -0.00165 0.00004
V1 0.00082 0.00039 0.00004
V2 0.15132 0.00667 0.01756
V3 -0.00073 0.00008 -0.00032
V4 -0.00591 -0.00691 -0.01497
V5 0.00025 0.00050 0.00044
V6 -0.00113 -0.00111 -0.00112
V7 -0.00050 0.00022 -0.00108
V8 -0.00047 0.00007 -0.00022
V9 -0.00011 -0.00059 0.00038
V10 -0.00059 0.00052 0.00034
V11 0.00001 -0.00002 0.00045
V12 -0.00494 -0.00562 -0.01345
K1 0.00101 0.00064 -0.00014
K2 -0.00357 -0.00124 0.00211
K3 0.00012 0.00017 0.00000
K4 0.00230 0.00124 0.00000

V2 moved by 0.00479 0.01422 -0.00001; energy -139168.404413
Cl1 0.00083 -0.00151 0.00022
Cl2 0.00020 -0.00163 0.00022
Cl3 -0.00081 0.01119 0.00031
Cl4 -0.00024 -0.00080 0.00010
Cl5 -0.00042 -0.00055 0.00032
Cl6 0.01803 0.04545 0.00177
Cl7 0.00074 -0.00084 0.00068
Cl8 -0.00010 -0.00065 0.00030
Cl9 -0.00137 0.01063 0.00016
Cl10 0.01850 0.05012 0.00316
Cl11 0.00394 0.00841 -0.00425
Cl12 0.00430 0.00939 -0.00295
Cl13 -0.00015 -0.00041 0.00019
Cl14 -0.00001 -0.00035 -0.00015
Cl15 -0.00027 0.00072 0.00014
Cl16 -0.00049 -0.00134 0.00108
Cl17 -0.00020 0.00039 -0.00032
Cl18 -0.00005 0.00127 -0.00039
Cl19 0.00012 -0.00080 0.00020
Cl20 -0.00005 -0.00020 0.00003
Cl21 -0.00035 0.00033 -0.00099
Cl22 -0.00022 0.00025 -0.00006
Cl23 -0.00091 0.00082 -0.00012
Cl24 0.00018 0.00028 -0.00039
Cl25 -0.00035 -0.00040 -0.00047
Cl26 0.00028 -0.00024 -0.00011
Cl27 -0.00018 -0.00038 -0.00199
Cl28 0.00010 0.00004 -0.00021
Cl29 0.00008 -0.00027 -0.00007
Cl30 -0.00011 -0.00022 -0.00113
Cl31 0.00011 -0.00010 0.00041
Cl32 -0.00046 -0.00106 0.00092
Cl33 -0.00034 -0.00034 -0.00080
Cl34 -0.00080 0.00068 -0.00130
Cl35 -0.00013 -0.00023 -0.00102
Cl36 -0.00133 0.00001 -0.00085
Rb1 0.00220 -0.00087 -0.00144
Rb2 -0.00096 0.00031 -0.00147
Rb3 -0.00002 -0.00029 0.00041
Rb4 -0.00021 -0.00032 0.00039
Tl1 0.00079 0.00184 0.00014
Tl2 -0.00284 0.00127 0.00242
Tl3 0.00035 0.00037 0.00055
Tl4 0.00263 0.00465 0.00137
V1 -0.00100 0.00088 -0.00066
V2 -0.05455 -0.13219 -0.01268
V3 0.00024 0.00111 -0.00038
V4 0.00707 -0.00533 0.00930
V5 0.00040 0.00059 -0.00045
V6 0.00057 -0.00071 0.00041
V7 0.00033 0.00128 -0.00032
V8 0.00010 -0.00005 0.00064
V9 0.00026 0.00028 -0.00023
V10 0.00092 0.00071 0.00201
V11 -0.00035 0.00045 0.00038
V12 0.00701 -0.00424 0.01061
K1 -0.00136 0.00079 0.00161
K2 0.00207 -0.00086 -0.00258
K3 -0.00013 0.00020 0.00030
K4 -0.00158 0.00248 -0.00299

V2 moved by -0.00479 -0.01422 0.00001; energy -139168.404406
Cl1 -0.00047 0.00139 0.00004
Cl2 -0.00035 0.00202 0.00031
Cl3 0.00131 -0.01166 -0.00041
Cl4 0.00083 0.00114 -0.00023
Cl5 0.00046 0.00023 -0.00010
Cl6 -0.01649 -0.04307 -0.00145
Cl7 -0.00038 0.00097 -0.00002
Cl8 -0.00021 0.00012 0.00021
Cl9 0.00061 -0.01079 -0.00014
Cl10 -0.02118 -0.05415 -0.00303
Cl11 -0.00405 -0.00920 0.00316
Cl12 -0.00476 -0.00959 0.00439
Cl13 0.00010 -0.00033 -0.00010
Cl14 -0.00010 -0.00018 -0.00047
Cl15 0.00031 0.00041 0.00078
Cl16 0.00044 0.00075 -0.00103
Cl17 -0.00036 -0.00015 -0.00004
Cl18 0.00098 -0.00067 0.00125
Cl19 0.00016 -0.00005 0.00013
Cl20 -0.00014 -0.00030 -0.00058
Cl21 0.00045 0.00063 0.00216
Cl22 0.00017 0.00038 0.00079
Cl23 0.00176 0.00035 0.00133
Cl24 0.00030 0.00025 0.00078
Cl25 -0.00037 0.00131 0.00042
Cl26 0.00016 0.00033 -0.00040
Cl27 0.00018 -0.00034 0.00086
Cl28 0.00012 0.00017 -0.00031
Cl29 0.00024 0.00160 0.00011
Cl30 -0.00018 -0.00001 0.00011
Cl31 0.00012 0.00025 -0.00113
Cl32 0.00089 0.00186 -0.00046
Cl33 0.00018 -0.00093 0.00000
Cl34 0.00018 -0.00119 0.00023
Cl35 -0.00006 -0.00028 0.00025
Cl36 0.00063 -0.00101 0.00029
Rb1 -0.00279 0.00087 0.00134
Rb2 0.00099 -0.00007 0.00136
Rb3 -0.00012 -0.00052 0.00009
Rb4 0.00014 -0.00043 -0.00057
Tl1 -0.00066 -0.00174 -0.00071
Tl2 0.00260 -0.00062 -0.00211
Tl3 0.00005 0.00061 0.00039
Tl4 -0.00209 -0.00442 -0.00097
V1 0.00076 -0.00166 0.00011
V2 0.05490 0.13292 0.01254
V3 -0.00079 -0.00172 -0.00004
V4 -0.00773 0.00396 -0.01160
V5 0.00027 0.00048 0.00116
V6 -0.00098 -0.00053 -0.00190
V7 -0.00056 -0.00075 -0.00063
V8 -0.00042 0.00022 -0.00074
V9 0.00005 -0.00140 0.00087
V10 -0.00023 0.00133 -0.00021
V11 -0.00003 -0.00025 0.00073
V12 -0.00631 0.00522 -0.00915
K1 0.00136 -0.00086 -0.00276
K2 -0.00214 0.00130 0.00161
K3 0.00009 0.00013 -0.00005
K4 0.00217 -0.00231 0.00354

V2 moved by 0.00333 0.00548 0.01356; energy -139168.404279
Cl1 0.00050 -0.00083 0.00087
Cl2 0.00009 -0.00078 0.00047
Cl3 0.00788 0.00185 0.01044
Cl4 0.00013 -0.00060 0.00036
Cl5 -0.00030 0.00004 0.00053
Cl6 0.00927 0.02006 0.00877
Cl7 0.00048 -0.00029 0.00104
Cl8 -0.00015 -0.00037 0.00017
Cl9 0.00717 0.00115 0.00938
Cl10 0.01066 0.02360 0.01189
Cl11 -0.00352 0.00001 0.04254
Cl12 -0.00339 0.00206 0.04308
Cl13 -0.00007 0.00007 -0.00018
Cl14 -0.00016 0.00005 -0.00079
Cl15 0.00074 -0.00029 -0.00105
Cl16 0.00004 -0.00034 0.00074
Cl17 -0.00010 0.00155 -0.00154
Cl18 -0.00112 0.00088 -0.00089
Cl19 0.00010 -0.00050 -0.00026
Cl20 0.00000 0.00044 -0.00118
Cl21 -0.00104 -0.00113 -0.00094
Cl22 -0.00025 -0.00022 -0.00037
Cl23 -0.00182 -0.00007 0.00108
Cl24 0.00026 -0.00019 -0.00110
Cl25 -0.00038 0.00021 -0.00059
Cl26 0.00009 0.00025 -0.00014
Cl27 -0.00086 -0.00194 -0.00218
Cl28 0.00015 0.00044 -0.00087
Cl29 0.00004 -0.00005 -0.00003
Cl30 -0.00025 -0.00065 -0.00152
Cl31 0.00056 0.00117 -0.00072
Cl32 -0.00038 -0.00049 0.00107
Cl33 0.00064 -0.00128 -0.00170
Cl34 -0.00202 0.00056 -0.00211
Cl35 -0.00006 -0.00066 -0.00180
Cl36 -0.00230 -0.00092 0.00007
Rb1 0.00063 -0.00082 -0.00192
Rb2 0.00053 -0.00242 -0.00005
Rb3 -0.00012 -0.00055 0.00108
Rb4 0.00017 0.00011 0.00229
Tl1 0.00058 0.00137 -0.00049
Tl2 -0.00315 0.00378 0.00026
Tl3 0.00031 -0.00005 0.00176
Tl4 0.00157 0.00291 0.00043
V1 -0.00083 0.00004 -0.00103
V2 -0.05223 -0.05816 -0.14107
V3 0.00017 0.00035 -0.00083
V4 0.01598 0.00376 0.00855
V5 0.00026 -0.00033 0.00070
V6 0.00059 0.00040 0.00069
V7 -0.00001 0.00050 -0.00032
V8 0.00015 0.00131 0.00215
V9 0.00017 -0.00074 0.00006
V10 0.00109 0.00177 0.00237
V11 0.00006 -0.00076 0.00200
V12 0.01634 0.00477 0.01081
K1 -0.00141 0.00284 0.00058
K2 -0.00127 -0.00137 -0.00232
K3 0.00015 0.00047 0.00312
K4 -0.00035 -0.00194 -0.00136

V2 moved by -0.00333 -0.00548 -0.01356; energy -139168.404278
Cl1 -0.00014 0.00073 -0.00061
Cl2 -0.00025 0.00118 0.00005
Cl3 -0.00747 -0.00220 -0.01051
Cl4 0.00046 0.00093 -0.00049
Cl5 0.00033 -0.00036 -0.00031
Cl6 -0.00917 -0.02063 -0.00911
Cl7 -0.00011 0.00041 -0.00038
Cl8 -0.00016 -0.00015 0.00035
Cl9 -0.00780 -0.00143 -0.00938
Cl10 -0.01180 -0.02432 -0.01107
Cl11 0.00306 -0.00102 -0.04012
Cl12 0.00331 -0.00208 -0.04531
Cl13 0.00003 -0.00081 0.00027
Cl14 0.00005 -0.00059 0.00018
Cl15 -0.00070 0.00141 0.00197
Cl16 -0.00010 -0.00024 -0.00068
Cl17 -0.00046 -0.00131 0.00118
Cl18 0.00206 -0.00028 0.00176
Cl19 0.00019 -0.00035 0.00059
Cl20 -0.00019 -0.00093 0.00064
Cl21 0.00113 0.00209 0.00211
Cl22 0.00020 0.00085 0.00110
Cl23 0.00267 0.00123 0.00013
Cl24 0.00023 0.00072 0.00148
Cl25 -0.00035 0.00071 0.00054
Cl26 0.00035 -0.00016 -0.00036
Cl27 0.00086 0.00122 0.00104
Cl28 0.00007 -0.00024 0.00035
Cl29 0.00028 0.00138 0.00007
Cl30 -0.00003 0.00041 0.00049
Cl31 -0.00033 -0.00102 0.00001
Cl32 0.00082 0.00129 -0.00062
Cl33 -0.00080 0.00001 0.00090
Cl34 0.00140 -0.00107 0.00103
Cl35 -0.00014 0.00015 0.00104
Cl36 0.00160 -0.00008 -0.00064
Rb1 -0.00121 0.00081 0.00182
Rb2 -0.00049 0.00268 -0.00004
Rb3 -0.00003 -0.00026 -0.00058
Rb4 -0.00025 -0.00086 -0.00246
Tl1 -0.00045 -0.00127 -0.00009
Tl2 0.00292 -0.00312 0.00005
Tl3 0.00009 0.00103 -0.00082
Tl4 -0.00103 -0.00268 -0.00003
V1 0.00060 -0.00081 0.00048
V2 0.05241 0.05853 0.14107
V3 -0.00073 -0.00096 0.00040
V4 -0.01686 -0.00525 -0.01104
V5 0.00041 0.00140 0.00000
V6 -0.00101 -0.00165 -0.00218
V7 -0.00022 0.00003 -0.00063
V8 -0.00047 -0.00115 -0.00226
V9 0.00014 -0.00037 0.00059
V10 -0.00039 0.00027 -0.00057
V11 -0.00044 0.00096 -0.00089
V12 -0.01541 -0.00368 -0.00916
K1 0.00140 -0.00292 -0.00173
K2 0.00119 0.00181 0.00136
K3 -0.00020 -0.00013 -0.00287
K4 0.00093 0.00213 0.00189

V3 moved by 0.01500 -0.00002 -0.00004; energy -139168.404380
Cl1 0.01001 -0.00500 -0.00392
Cl2 -0.00240 0.00078 -0.00017
Cl3 0.00015 -0.00031 -0.00005
Cl4 0.03753 0.01093 -0.00824
Cl5 -0.00076 -0.00135 -0.00060
Cl6 -0.00020 -0.00097 -0.00021
Cl7 0.01422 -0.00922 0.01054
Cl8 -0.00025 -0.00064 -0.00135
Cl9 -0.00038 0.00037 0.00016
Cl10 -0.00117 -0.00073 0.00082
Cl11 -0.00012 -0.00065 -0.00036
Cl12 -0.00037 -0.00013 0.00062
Cl13 -0.00008 -0.00050 -0.00025
Cl14 -0.00009 -0.00038 -0.00052
Cl15 0.00017 0.00058 0.00042
Cl16 -0.00015 -0.00020 -0.00019
Cl17 -0.00048 0.00013 -0.00036
Cl18 0.00053 0.00030 0.00030
Cl19 -0.00020 -0.00030 0.00006
Cl20 -0.00016 -0.00027 -0.00029
Cl21 -0.00012 0.00040 0.00060
Cl22 0.00053 0.00012 0.00057
Cl23 0.00107 0.00064 0.00069
Cl24 0.00067 0.00068 -0.00046
Cl25 -0.00263 0.00115 -0.00033
Cl26 0.01155 -0.00513 -0.00427
Cl27 -0.00031 -0.00004 -0.00048
Cl28 0.00010 -0.00031 -0.00159
Cl29 0.01566 -0.00847 0.01263
Cl30 -0.00016 -0.00081 0.00019
Cl31 -0.00033 -0.00104 -0.00143
Cl32 0.04668 0.01673 -0.00749
Cl33 0.00000 -0.00086 -0.00035
Cl34 -0.00036 -0.00025 -0.00053
Cl35 -0.00013 -0.00033 -0.00041
Cl36 -0.00052 -0.00039 -0.00025
Rb1 -0.00129 0.00169 0.00003
Rb2 -0.00007 0.00027 0.00011
Rb3 -0.00106 -0.00023 -0.00071
Rb4 0.00043 -0.00061 0.00021
Tl1 -0.00080 0.00040 -0.00423
Tl2 -0.00265 0.00184 -0.00050
Tl3 -0.00009 0.00072 0.00083
Tl4 0.00708 -0.00178 -0.00003
V1 0.00555 0.00524 0.01346
V2 0.00057 0.00052 0.00018
V3 -0.14677 -0.00616 -0.01728
V4 -0.00055 -0.00041 -0.00133
V5 0.00060 0.00058 0.00050
V6 -0.00038 -0.00059 -0.00039
V7 0.00074 0.00028 0.00020
V8 -0.00082 0.00027 -0.00030
V9 0.00559 0.00463 0.01404
V10 0.00069 0.00135 0.00098
V11 0.00067 0.00004 0.00110
V12 0.00039 0.00017 0.00029
K1 0.00086 -0.00061 0.00029
K2 0.00004 0.00035 -0.00033
K3 0.00005 0.00014 0.00012
K4 0.00372 -0.00263 -0.00069

V3 moved by -0.01500 0.00002 0.00004; energy -139168.404389
Cl1 -0.00974 0.00508 0.00438
Cl2 0.00225 -0.00039 0.00070
Cl3 0.00010 0.00000 -0.00008
Cl4 -0.04027 -0.01206 0.00862
Cl5 0.00080 0.00104 0.00082
Cl6 -0.00016 -0.00052 -0.00015
Cl7 -0.01398 0.00964 -0.01031
Cl8 -0.00006 0.00011 0.00187
Cl9 -0.00010 -0.00068 -0.00009
Cl10 0.00046 0.00096 -0.00001
Cl11 -0.00003 -0.00019 -0.00045
Cl12 -0.00005 -0.00001 0.00053
Cl13 0.00004 -0.00024 0.00034
Cl14 -0.00002 -0.00016 -0.00009
Cl15 -0.00014 0.00055 0.00049
Cl16 0.00010 -0.00038 0.00025
Cl17 -0.00008 0.00011 0.00000
Cl18 0.00040 0.00030 0.00056
Cl19 0.00048 -0.00056 0.00027
Cl20 -0.00003 -0.00023 -0.00025
Cl21 0.00021 0.00056 0.00056
Cl22 -0.00058 0.00051 0.00017
Cl23 -0.00023 0.00051 0.00053
Cl24 -0.00018 -0.00015 0.00084
Cl25 0.00189 -0.00023 0.00028
Cl26 -0.01103 0.00502 0.00356
Cl27 0.00032 -0.00067 -0.00065
Cl28 0.00012 0.00051 0.00107
Cl29 -0.01524 0.00950 -0.01216
Cl30 -0.00012 0.00058 -0.00122
Cl31 0.00054 0.00119 0.00072
Cl32 -0.04270 -0.01440 0.00741
Cl33 -0.00015 -0.00041 -0.00045
Cl34 -0.00026 -0.00026 -0.00053
Cl35 -0.00006 -0.00018 -0.00036
Cl36 -0.00017 -0.00061 -0.00032
Rb1 0.00072 -0.00169 -0.00013
Rb2 0.00012 -0.00003 -0.00020
Rb3 0.00092 -0.00057 0.00121
Rb4 -0.00051 -0.00014 -0.00039
Tl1 0.00093 -0.00030 0.00364
Tl2 0.00244 -0.00120 0.00079
Tl3 0.00048 0.00026 0.00010
Tl4 -0.00648 0.00202 0.00044
V1 -0.00590 -0.00607 -0.01418
V2 -0.00034 -0.00025 -0.00029
V3 0.14599 0.00544 0.01691
V4 -0.00005 -0.00096 -0.00091
V5 0.00007 0.00049 0.00021
V6 -0.00004 -0.00065 -0.00110
V7 -0.00097 0.00025 -0.00116
V8 0.00050 -0.00011 0.00020
V9 -0.00517 -0.00570 -0.01323
V10 -0.00001 0.00069 0.00082
V11 -0.00106 0.00016 0.00001
V12 0.00025 0.00081 0.00110
K1 -0.00088 0.00054 -0.00142
K2 -0.00013 0.00009 -0.00063
K3 -0.00009 0.00020 0.00013
K4 -0.00318 0.00286 0.00123

V3 moved by 0.00479 0.01422 -0.00001; energy -139168.404425
Cl1 -0.00136 0.02715 0.01750
Cl2 -0.00147 0.00178 0.00003
Cl3 0.00009 -0.00133 -0.00051
Cl4 0.02408 0.01639 -0.00587
Cl5 -0.00087 -0.00055 -0.00074
Cl6 0.00013 -0.00221 -0.00020
Cl7 -0.00445 0.02063 -0.01243
Cl8 -0.00052 0.00062 -0.00108
Cl9 0.00036 -0.00131 0.00011
Cl10 -0.00046 -0.00082 0.00085
Cl11 0.00024 -0.00154 -0.00037
Cl12 -0.00024 -0.00051 0.00061
Cl13 -0.00001 -0.00041 -0.00050
Cl14 -0.00008 -0.00027 -0.00083
Cl15 0.00005 0.00055 0.00074
Cl16 0.00055 0.00010 -0.00091
Cl17 -0.00035 0.00030 -0.00054
Cl18 0.00038 0.00000 0.00049
Cl19 -0.00009 -0.00024 -0.00011
Cl20 0.00060 -0.00026 -0.00132
Cl21 0.00010 0.00044 0.00077
Cl22 0.00014 0.00006 0.00091
Cl23 0.00017 0.00028 0.00145
Cl24 0.00013 0.00009 0.00075
Cl25 -0.00181 0.00218 0.00007
Cl26 -0.00141 0.02992 0.01924
Cl27 0.00023 -0.00095 -0.00049
Cl28 -0.00027 0.00087 -0.00137
Cl29 -0.00403 0.02282 -0.01356
Cl30 -0.00047 -0.00064 0.00024
Cl31 -0.00073 -0.00031 -0.00137
Cl32 0.02860 0.02012 -0.00508
Cl33 -0.00030 -0.00139 0.00014
Cl34 -0.00026 -0.00140 -0.00053
Cl35 -0.00016 -0.00057 -0.00009
Cl36 -0.00099 -0.00123 -0.00016
Rb1 0.00065 0.00346 -0.00033
Rb2 0.00021 0.00117 0.00141
Rb3 -0.00025 -0.00227 -0.00022
Rb4 -0.00023 -0.00052 -0.00065
Tl1 0.00023 -0.00246 -0.00270
Tl2 0.00077 0.00679 -0.00149
Tl3 0.00042 0.00131 0.00173
Tl4 0.00161 -0.00107 0.00065
V1 0.00716 -0.00540 0.00973
V2 -0.00010 0.00180 0.00017
V3 -0.05270 -0.13059 -0.01340
V4 -0.00014 0.00021 -0.00140
V5 0.00045 0.00037 0.00166
V6 -0.00013 -0.00047 -0.00164
V7 0.00018 -0.00045 0.00034
V8 -0.00023 0.00050 -0.00081
V9 0.00771 -0.00559 0.01016
V10 0.00066 0.00216 0.00062
V11 0.00005 -0.00064 0.00125
V12 0.00005 0.00198 0.00042
K1 -0.00044 0.00020 -0.00150
K2 -0.00003 0.00085 -0.00031
K3 -0.00010 0.00066 0.00005
K4 -0.00131 -0.00035 0.00046

V3 moved by -0.00479 -0.01422 0.00001; energy -139168.404436
Cl1 0.00190 -0.02837 -0.01859
Cl2 0.00132 -0.00138 0.00050
Cl3 0.00016 0.00102 0.00038
Cl4 -0.02508 -0.01649 0.00596
Cl5 0.00090 0.00024 0.00096
Cl6 -0.00049 0.00071 -0.00016
Cl7 0.00454 -0.02037 0.01272
Cl8 0.00022 -0.00114 0.00160
Cl9 -0.00083 0.00099 -0.00004
Cl10 -0.00024 0.00106 -0.00005
Cl11 -0.00039 0.00070 -0.00044
Cl12 -0.00018 0.00036 0.00054
Cl13 -0.00004 -0.00033 0.00059
Cl14 -0.00003 -0.00027 0.00022
Cl15 -0.00001 0.00058 0.00018
Cl16 -0.00060 -0.00067 0.00096
Cl17 -0.00022 -0.00006 0.00018
Cl18 0.00055 0.00060 0.00037
Cl19 0.00038 -0.00061 0.00044
Cl20 -0.00079 -0.00024 0.00077
Cl21 -0.00001 0.00052 0.00040
Cl22 -0.00019 0.00057 -0.00018
Cl23 0.00066 0.00088 -0.00023
Cl24 0.00036 0.00044 -0.00036
Cl25 0.00108 -0.00127 -0.00012
Cl26 0.00165 -0.02871 -0.01838
Cl27 -0.00022 0.00024 -0.00064
Cl28 0.00049 -0.00068 0.00085
Cl29 0.00464 -0.02165 0.01402
Cl30 0.00020 0.00041 -0.00127
Cl31 0.00096 0.00046 0.00067
Cl32 -0.02651 -0.01888 0.00531
Cl33 0.00015 0.00013 -0.00095
Cl34 -0.00036 0.00089 -0.00054
Cl35 -0.00003 0.00007 -0.00068
Cl36 0.00031 0.00023 -0.00041
Rb1 -0.00121 -0.00344 0.00023
Rb2 -0.00016 -0.00093 -0.00149
Rb3 0.00011 0.00147 0.00073
Rb4 0.00014 -0.00023 0.00047
Tl1 -0.00010 0.00255 0.00212
Tl2 -0.00099 -0.00622 0.00180
Tl3 -0.00003 -0.00034 -0.00079
Tl4 -0.00104 0.00132 -0.00025
V1 -0.00744 0.00462 -0.01034
V2 0.00033 -0.00152 -0.00028
V3 0.05205 0.13001 0.01290
V4 -0.00046 -0.00158 -0.00084
V5 0.00022 0.00070 -0.00095
V6 -0.00029 -0.00077 0.00015
V7 -0.00041 0.00098 -0.00129
V8 -0.00009 -0.00034 0.00071
V9 -0.00735 0.00448 -0.00945
V10 0.00003 -0.00012 0.00117
V11 -0.00043 0.00084 -0.00014
V12 0.00059 -0.00100 0.00097
K1 0.00042 -0.00026 0.00036
K2 -0.00006 -0.00041 -0.00065
K3 0.00006 -0.00032 0.00020
K4 0.00187 0.00055 0.00008

V3 moved by 0.00333 0.00548 0.01356; energy -139168.404269
Cl1 -0.00296 0.02753 0.03064
Cl2 -0.00215 0.00043 0.00042
Cl3 0.00008 -0.00053 0.00034
Cl4 0.00654 0.00492 0.00760
Cl5 -0.00169 -0.00153 -0.00010
Cl6 0.00038 -0.00155 0.00073
Cl7 0.00981 -0.00859 0.02133
Cl8 -0.00095 -0.00036 -0.00245
Cl9 0.00000 0.00010 0.00098
Cl10 -0.00073 -0.00004 0.00089
Cl11 -0.00003 -0.00088 0.00022
Cl12 -0.00020 -0.00014 0.00054
Cl13 0.00001 -0.00092 -0.00120
Cl14 -0.00014 -0.00068 -0.00145
Cl15 0.00004 0.00081 -0.00009
Cl16 0.00058 -0.00057 -0.00130
Cl17 -0.00043 0.00005 -0.00113
Cl18 0.00039 0.00036 -0.00012
Cl19 0.00015 -0.00062 -0.00101
Cl20 0.00055 -0.00062 -0.00182
Cl21 0.00010 0.00105 0.00003
Cl22 -0.00017 0.00083 -0.00061
Cl23 0.00083 0.00122 0.00043
Cl24 0.00052 0.00080 -0.00073
Cl25 -0.00253 0.00132 0.00023
Cl26 -0.00309 0.03176 0.03456
Cl27 -0.00056 0.00023 -0.00022
Cl28 -0.00074 -0.00017 -0.00244
Cl29 0.01127 -0.00784 0.02456
Cl30 -0.00023 0.00012 -0.00020
Cl31 -0.00128 -0.00126 -0.00093
Cl32 0.00744 0.00617 0.00918
Cl33 -0.00032 -0.00107 -0.00035
Cl34 -0.00028 -0.00161 -0.00050
Cl35 -0.00013 -0.00039 -0.00096
Cl36 -0.00042 -0.00069 0.00025
Rb1 0.00033 0.00187 -0.00200
Rb2 0.00022 0.00163 0.00216
Rb3 -0.00157 -0.00168 0.00314
Rb4 0.00033 -0.00091 0.00086
Tl1 -0.00312 -0.00218 0.00229
Tl2 -0.00060 0.00133 -0.00366
Tl3 0.00034 0.00167 0.00298
Tl4 0.00194 -0.00069 -0.00236
V1 0.01541 0.00369 0.00942
V2 0.00017 0.00062 -0.00051
V3 -0.05074 -0.05847 -0.14246
V4 -0.00052 -0.00080 -0.00103
V5 0.00063 0.00098 0.00268
V6 -0.00005 -0.00104 0.00038
V7 0.00051 0.00067 0.00111
V8 -0.00030 -0.00027 0.00071
V9 0.01628 0.00301 0.01014
V10 0.00110 0.00152 0.00094
V11 0.00054 0.00028 0.00212
V12 -0.00009 0.00083 -0.00122
K1 0.00072 -0.00084 0.00087
K2 0.00001 0.00058 -0.00017
K3 -0.00014 0.00041 0.00063
K4 -0.00107 0.00010 -0.00231

V3 moved by -0.00333 -0.00548 -0.01356; energy -139168.404280
Cl1 0.00360 -0.03008 -0.03261
Cl2 0.00200 -0.00004 0.00011
Cl3 0.00017 0.00021 -0.00048
Cl4 -0.00581 -0.00451 -0.00772
Cl5 0.00173 0.00122 0.00033
Cl6 -0.00073 0.00006 -0.00109
Cl7 -0.00990 0.00936 -0.02131
Cl8 0.00064 -0.00016 0.00298
Cl9 -0.00048 -0.00042 -0.00092
Cl10 0.00003 0.00027 -0.00009
Cl11 -0.00012 0.00005 -0.00102
Cl12 -0.00022 0.00000 0.00061
Cl13 -0.00006 0.00018 0.00129
Cl14 0.00003 0.00014 0.00084
Cl15 0.00000 0.00032 0.00100
Cl16 -0.00062 -0.00001 0.00135
Cl17 -0.00013 0.00019 0.00077
Cl18 0.00054 0.00024 0.00097
Cl19 0.00014 -0.00023 0.00134
Cl20 -0.00074 0.00012 0.00128
Cl21 -0.00001 -0.00009 0.00114
Cl22 0.00012 -0.00020 0.00134
Cl23 0.00001 -0.00007 0.00078
Cl24 -0.00003 -0.00027 0.00112
Cl25 0.00180 -0.00040 -0.00028
Cl26 0.00321 -0.02917 -0.03274
Cl27 0.00057 -0.00094 -0.00091
Cl28 0.00096 0.00037 0.00191
Cl29 -0.01050 0.00848 -0.02385
Cl30 -0.00005 -0.00035 -0.00083
Cl31 0.00150 0.00139 0.00021
Cl32 -0.00716 -0.00546 -0.00873
Cl33 0.00016 -0.00020 -0.00046
Cl34 -0.00034 0.00110 -0.00057
Cl35 -0.00007 -0.00011 0.00019
Cl36 -0.00027 -0.00031 -0.00081
Rb1 -0.00091 -0.00187 0.00190
Rb2 -0.00017 -0.00138 -0.00224
Rb3 0.00142 0.00087 -0.00262
Rb4 -0.00041 0.00015 -0.00104
Tl1 0.00326 0.00229 -0.00289
Tl2 0.00038 -0.00069 0.00396
Tl3 0.00005 -0.00070 -0.00205
Tl4 -0.00138 0.00094 0.00277
V1 -0.01591 -0.00456 -0.01022
V2 0.00006 -0.00035 0.00040
V3 0.05025 0.05782 0.14196
V4 -0.00008 -0.00057 -0.00120
V5 0.00004 0.00009 -0.00197
V6 -0.00037 -0.00020 -0.00187
V7 -0.00075 -0.00014 -0.00207
V8 -0.00002 0.00043 -0.00081
V9 -0.01570 -0.00403 -0.00925
V10 -0.00041 0.00051 0.00086
V11 -0.00092 -0.00008 -0.00101
V12 0.00073 0.00016 0.00262
K1 -0.00073 0.00077 -0.00200
K2 -0.00010 -0.00014 -0.00079
K3 0.00010 -0.00007 -0.00038
K4 0.00164 0.00010 0.00284

V4 moved by 0.01500 -0.00002 -0.00004; energy -139168.404374
Cl1 0.00018 -0.00032 0.00025
Cl2 -0.00002 0.00072 0.00048
Cl3 0.01042 -0.00511 -0.00405
Cl4 0.00009 0.00009 0.00005
Cl5 -0.00004 0.00002 0.00026
Cl6 -0.00076 -0.00221 -0.00133
Cl7 -0.00059 -0.00079 0.00076
Cl8 -0.00032 -0.00028 0.00028
Cl9 -0.00281 0.00049 -0.00055
Cl10 0.01401 -0.00934 0.01134
Cl11 -0.00014 -0.00090 -0.00199
Cl12 0.04154 0.01333 -0.00825
Cl13 -0.00048 0.00001 0.00006
Cl14 0.00007 -0.00052 -0.00037
Cl15 -0.00246 0.00128 0.00006
Cl16 -0.00016 -0.00105 0.00010
Cl17 -0.00036 -0.00065 0.00066
Cl18 0.01651 -0.00913 0.01243
Cl19 0.00014 -0.00049 0.00006
Cl20 -0.00017 -0.00031 -0.00034
Cl21 0.01170 -0.00481 -0.00348
Cl22 -0.00044 -0.00091 -0.00058
Cl23 0.04344 0.01373 -0.00749
Cl24 0.00021 -0.00014 -0.00125
Cl25 -0.00021 0.00047 -0.00008
Cl26 0.00010 0.00007 -0.00024
Cl27 -0.00007 -0.00053 -0.00089
Cl28 0.00060 0.00059 -0.00100
Cl29 0.00026 0.00070 -0.00011
Cl30 -0.00037 -0.00012 -0.00071
Cl31 0.00047 0.00017 -0.00057
Cl32 0.00087 0.00049 0.00043
Cl33 -0.00015 -0.00079 -0.00070
Cl34 -0.00062 -0.00017 -0.00079
Cl35 -0.00020 -0.00027 -0.00044
Cl36 -0.00047 -0.00051 -0.00044
Rb1 -0.00091 0.00019 -0.00298
Rb2 -0.00190 0.00124 -0.00060
Rb3 0.00048 -0.00069 0.00062
Rb4 -0.00114 -0.00024 -0.00112
Tl1 -0.00160 0.00282 -0.00024
Tl2 -0.00032 0.00047 0.00015
Tl3 0.00028 0.00039 0.00064
Tl4 0.00049 0.00043 0.00037
V1 0.00025 -0.00011 -0.00015
V2 0.00573 0.00610 0.01439
V3 -0.00053 -0.00005 -0.00049
V4 -0.14750 -0.00652 -0.01860
V5 0.00077 0.00103 0.00042
V6 0.00494 0.00502 0.01321
V7 0.00014 -0.00001 -0.00085
V8 0.00078 0.00008 0.00058
V9 -0.00006 -0.00065 0.00068
V10 0.00064 0.00114 0.00108
V11 -0.00089 0.00028 0.00041
V12 0.00128 0.00055 0.00146
K1 0.00359 -0.00297 -0.00156
K2 0.00470 -0.00112 -0.00050
K3 -0.00023 0.00035 0.00044
K4 0.00122 -0.00054 0.00111

V4 moved by -0.01500 0.00002 0.00004; energy -139168.404382
Cl1 0.00017 0.00021 0.00001
Cl2 -0.00014 -0.00032 0.00005
Cl3 -0.01009 0.00462 0.00374
Cl4 0.00049 0.00024 -0.00017
Cl5 0.00007 -0.00034 -0.00004
Cl6 0.00040 0.00071 0.00096
Cl7 0.00096 0.00091 -0.00010
Cl8 0.00002 -0.00024 0.00023
Cl9 0.00233 -0.00080 0.00061
Cl10 -0.01460 0.00927 -0.01010
Cl11 -0.00001 0.00007 0.00118
Cl12 -0.03865 -0.01202 0.00888
Cl13 0.00043 -0.00074 0.00003
Cl14 -0.00018 -0.00001 -0.00024
Cl15 0.00250 -0.00016 0.00086
Cl16 0.00011 0.00047 -0.00005
Cl17 -0.00021 0.00088 -0.00102
Cl18 -0.01570 0.01004 -0.01201
Cl19 0.00014 -0.00036 0.00027
Cl20 -0.00003 -0.00019 -0.00020
Cl21 -0.01169 0.00597 0.00485
Cl22 0.00040 0.00154 0.00132
Cl23 -0.04611 -0.01412 0.00922
Cl24 0.00028 0.00067 0.00165
Cl25 -0.00052 0.00045 0.00004
Cl26 0.00034 0.00002 -0.00027
Cl27 0.00008 -0.00018 -0.00024
Cl28 -0.00038 -0.00039 0.00049
Cl29 0.00006 0.00063 0.00015
Cl30 0.00009 -0.00011 -0.00031
Cl31 -0.00025 -0.00002 -0.00014
Cl32 -0.00043 0.00031 0.00002
Cl33 -0.00001 -0.00048 -0.00011
Cl34 0.00000 -0.00034 -0.00028
Cl35 0.00000 -0.00023 -0.00033
Cl36 -0.00023 -0.00049 -0.00013
Rb1 0.00033 -0.00020 0.00290
Rb2 0.00194 -0.00099 0.00051
Rb3 -0.00062 -0.00012 -0.00012
Rb4 0.00106 -0.00051 0.00094
Tl1 0.00172 -0.00273 -0.00034
Tl2 0.00010 0.00016 0.00013
Tl3 0.00011 0.00059 0.00030
Tl4 0.00006 -0.00019 0.00004
V1 -0.00048 -0.00066 -0.00041
V2 -0.00537 -0.00577 -0.01434
V3 -0.00003 -0.00056 0.00007
V4 0.14709 0.00522 0.01635
V5 -0.00010 0.00004 0.00029
V6 -0.00547 -0.00632 -0.01485
V7 -0.00037 0.00055 -0.00011
V8 -0.00110 0.00008 -0.00069
V9 0.00038 -0.00047 -0.00003
V10 0.00005 0.00090 0.00072
V11 0.00051 -0.00008 0.00069
V12 -0.00064 0.00044 -0.00006
K1 -0.00357 0.00286 0.00042
K2 -0.00482 0.00157 -0.00046
K3 0.00019 -0.00001 -0.00018
K4 -0.00064 0.00074 -0.00058

V4 moved by 0.00479 0.01422 -0.00001; energy -139168.404421
Cl1 -0.00007 -0.00127 0.00031
Cl2 0.00052 -0.00093 0.00050
Cl3 -0.00178 0.02664 0.01629
Cl4 0.00023 -0.00042 0.00015
Cl5 0.00034 -0.00165 0.00015
Cl6 -0.00113 -0.00146 -0.00115
Cl7 0.00002 -0.00084 0.00088
Cl8 -0.00014 -0.00099 0.00027
Cl9 -0.00179 0.00143 -0.00018
Cl10 -0.00438 0.02024 -0.01222
Cl11 -0.00048 0.00042 -0.00157
Cl12 0.02541 0.01754 -0.00558
Cl13 0.00017 -0.00111 0.00011
Cl14 -0.00009 -0.00084 -0.00021
Cl15 -0.00146 0.00230 0.00040
Cl16 -0.00016 -0.00154 0.00006
Cl17 -0.00059 -0.00056 0.00051
Cl18 -0.00349 0.02254 -0.01294
Cl19 0.00035 -0.00163 0.00013
Cl20 -0.00018 -0.00048 -0.00009
Cl21 -0.00169 0.02968 0.01936
Cl22 -0.00089 0.00003 -0.00062
Cl23 0.02733 0.01902 -0.00517
Cl24 -0.00017 0.00116 -0.00103
Cl25 -0.00034 0.00035 0.00017
Cl26 0.00027 -0.00003 0.00002
Cl27 0.00000 -0.00044 -0.00110
Cl28 0.00003 -0.00018 0.00023
Cl29 -0.00012 -0.00007 0.00006
Cl30 -0.00007 0.00002 -0.00105
Cl31 0.00019 -0.00005 0.00002
Cl32 0.00013 -0.00016 0.00121
Cl33 -0.00002 -0.00063 -0.00102
Cl34 -0.00049 -0.00008 -0.00089
Cl35 0.00060 -0.00031 -0.00147
Cl36 0.00039 -0.00053 -0.00117
Rb1 -0.00018 -0.00192 -0.00188
Rb2 0.00051 0.00508 -0.00142
Rb3 -0.00025 -0.00046 -0.00028
Rb4 -0.00022 -0.00220 -0.00064
Tl1 0.00094 0.00466 -0.00101
Tl2 0.00021 0.00258 0.00240
Tl3 0.00008 0.00108 0.00060
Tl4 0.00031 0.00123 0.00028
V1 -0.00019 0.00120 -0.00031
V2 0.00779 -0.00458 0.01052
V3 -0.00009 0.00058 -0.00081
V4 -0.05299 -0.13068 -0.01375
V5 0.00055 0.00181 0.00034
V6 0.00714 -0.00561 0.00949
V7 -0.00041 0.00177 -0.00074
V8 0.00016 -0.00063 0.00085
V9 0.00021 -0.00028 -0.00060
V10 0.00040 0.00086 0.00221
V11 -0.00030 0.00063 0.00001
V12 0.00064 -0.00014 0.00141
K1 -0.00141 -0.00074 -0.00035
K2 0.00057 -0.00041 -0.00022
K3 0.00019 0.00074 0.00121
K4 -0.00011 0.00027 -0.00068

V4 moved by -0.00479 -0.01422 0.00001; energy -139168.404443
Cl1 0.00044 0.00117 -0.00005
Cl2 -0.00069 0.00133 0.00003
Cl3 0.00184 -0.02583 -0.01513
Cl4 0.00035 0.00075 -0.00028
Cl5 -0.00031 0.00133 0.00007
Cl6 0.00078 -0.00004 0.00079
Cl7 0.00035 0.00095 -0.00021
Cl8 -0.00016 0.00047 0.00025
Cl9 0.00130 -0.00175 0.00024
Cl10 0.00393 -0.02012 0.01338
Cl11 0.00033 -0.00126 0.00075
Cl12 -0.02426 -0.01723 0.00651
Cl13 -0.00022 0.00038 -0.00002
Cl14 -0.00002 0.00031 -0.00040
Cl15 0.00150 -0.00117 0.00052
Cl16 0.00010 0.00097 -0.00001
Cl17 0.00002 0.00080 -0.00086
Cl18 0.00416 -0.02179 0.01342
Cl19 -0.00006 0.00077 0.00020
Cl20 -0.00002 -0.00002 -0.00045
Cl21 0.00201 -0.02989 -0.01958
Cl22 0.00084 0.00060 0.00135
Cl23 -0.02817 -0.01832 0.00661
Cl24 0.00066 -0.00063 0.00143
Cl25 -0.00039 0.00056 -0.00021
Cl26 0.00018 0.00012 -0.00053
Cl27 0.00001 -0.00027 -0.00003
Cl28 0.00019 0.00038 -0.00075
Cl29 0.00044 0.00140 -0.00002
Cl30 -0.00021 -0.00026 0.00002
Cl31 0.00003 0.00020 -0.00073
Cl32 0.00031 0.00096 -0.00076
Cl33 -0.00014 -0.00064 0.00022
Cl34 -0.00013 -0.00043 -0.00017
Cl35 -0.00080 -0.00020 0.00070
Cl36 -0.00108 -0.00047 0.00061
Rb1 -0.00039 0.00191 0.00178
Rb2 -0.00046 -0.00477 0.00131
Rb3 0.00011 -0.00035 0.00078
Rb4 0.00014 0.00145 0.00046
Tl1 -0.00083 -0.00460 0.00043
Tl2 -0.00042 -0.00195 -0.00212
Tl3 0.00031 -0.00010 0.00034
Tl4 0.00025 -0.00100 0.00013
V1 -0.00004 -0.00197 -0.00024
V2 -0.00750 0.00487 -0.01056
V3 -0.00046 -0.00119 0.00039
V4 0.05247 0.12929 0.01166
V5 0.00012 -0.00074 0.00037
V6 -0.00761 0.00436 -0.01104
V7 0.00017 -0.00124 -0.00022
V8 -0.00048 0.00080 -0.00095
V9 0.00010 -0.00084 0.00125
V10 0.00029 0.00118 -0.00041
V11 -0.00008 -0.00043 0.00109
V12 0.00001 0.00112 -0.00002
K1 0.00141 0.00066 -0.00079
K2 -0.00067 0.00085 -0.00075
K3 -0.00023 -0.00040 -0.00096
K4 0.00068 -0.00008 0.00121

V4 moved by 0.00333 0.00548 0.01356; energy -139168.404256
Cl1 -0.00008 -0.00090 0.00064
Cl2 0.00032 0.00042 0.00135
Cl3 -0.00357 0.02736 0.02945
Cl4 0.00029 -0.00011 0.00002
Cl5 0.00056 -0.00120 0.00100
Cl6 -0.00175 -0.00242 -0.00072
Cl7 -0.00037 -0.00010 0.00094
Cl8 -0.00023 -0.00059 0.00086
Cl9 -0.00250 0.00028 -0.00001
Cl10 0.00960 -0.00920 0.02269
Cl11 -0.00090 -0.00065 -0.00272
Cl12 0.00602 0.00497 0.00853
Cl13 -0.00054 0.00043 0.00027
Cl14 -0.00018 -0.00054 -0.00050
Cl15 -0.00224 0.00111 0.00039
Cl16 -0.00006 -0.00083 0.00060
Cl17 -0.00026 0.00028 -0.00001
Cl18 0.01149 -0.00831 0.02437
Cl19 0.00032 -0.00195 0.00038
Cl20 -0.00015 -0.00022 -0.00094
Cl21 -0.00332 0.02985 0.03363
Cl22 -0.00136 -0.00113 0.00009
Cl23 0.00814 0.00629 0.00961
Cl24 -0.00070 0.00010 -0.00216
Cl25 -0.00032 0.00053 -0.00071
Cl26 0.00014 0.00028 -0.00066
Cl27 -0.00004 -0.00091 -0.00188
Cl28 0.00042 0.00061 -0.00133
Cl29 -0.00017 0.00010 -0.00061
Cl30 -0.00009 -0.00024 -0.00176
Cl31 0.00018 0.00054 -0.00131
Cl32 0.00071 0.00085 0.00044
Cl33 0.00004 -0.00093 -0.00173
Cl34 -0.00065 -0.00019 -0.00166
Cl35 0.00054 -0.00068 -0.00196
Cl36 0.00026 -0.00090 -0.00164
Rb1 -0.00286 -0.00168 0.00229
Rb2 -0.00045 0.00085 -0.00276
Rb3 0.00036 -0.00086 0.00135
Rb4 -0.00162 -0.00153 0.00282
Tl1 0.00088 0.00292 -0.00331
Tl2 0.00013 0.00325 0.00358
Tl3 0.00000 0.00062 0.00131
Tl4 0.00038 0.00090 0.00056
V1 -0.00003 0.00021 -0.00087
V2 0.01624 0.00473 0.00996
V3 -0.00042 -0.00014 -0.00026
V4 -0.05141 -0.05808 -0.14318
V5 0.00106 0.00102 0.00046
V6 0.01544 0.00360 0.00910
V7 -0.00052 0.00064 -0.00251
V8 0.00068 0.00039 0.00181
V9 0.00028 -0.00069 0.00143
V10 0.00058 0.00132 0.00323
V11 -0.00044 -0.00019 0.00147
V12 0.00116 0.00086 0.00237
K1 -0.00122 -0.00014 -0.00311
K2 0.00096 -0.00027 -0.00250
K3 0.00019 0.00105 0.00204
K4 0.00110 -0.00079 0.00176

V4 moved by -0.00333 -0.00548 -0.01356; energy -139168.404295
Cl1 0.00044 0.00079 -0.00038
Cl2 -0.00048 -0.00002 -0.00082
Cl3 0.00353 -0.02533 -0.02749
Cl4 0.00029 0.00045 -0.00015
Cl5 -0.00052 0.00087 -0.00079
Cl6 0.00139 0.00091 0.00035
Cl7 0.00073 0.00022 -0.00028
Cl8 -0.00008 0.00006 -0.00034
Cl9 0.00201 -0.00059 0.00007
Cl10 -0.00983 0.00876 -0.02120
Cl11 0.00075 -0.00019 0.00189
Cl12 -0.00660 -0.00518 -0.00739
Cl13 0.00050 -0.00117 -0.00017
Cl14 0.00007 0.00000 -0.00012
Cl15 0.00228 0.00002 0.00054
Cl16 0.00001 0.00025 -0.00055
Cl17 -0.00031 -0.00004 -0.00035
Cl18 -0.01104 0.00961 -0.02420
Cl19 -0.00003 0.00109 -0.00005
Cl20 -0.00004 -0.00028 0.00040
Cl21 0.00376 -0.03141 -0.03474
Cl22 0.00132 0.00177 0.00065
Cl23 -0.00714 -0.00506 -0.00838
Cl24 0.00119 0.00043 0.00256
Cl25 -0.00041 0.00038 0.00066
Cl26 0.00031 -0.00019 0.00015
Cl27 0.00005 0.00020 0.00075
Cl28 -0.00020 -0.00041 0.00081
Cl29 0.00050 0.00123 0.00065
Cl30 -0.00020 0.00001 0.00074
Cl31 0.00005 -0.00039 0.00060
Cl32 -0.00027 -0.00005 0.00001
Cl33 -0.00019 -0.00034 0.00093
Cl34 0.00003 -0.00032 0.00059
Cl35 -0.00073 0.00017 0.00119
Cl36 -0.00096 -0.00010 0.00108
Rb1 0.00227 0.00166 -0.00235
Rb2 0.00050 -0.00060 0.00266
Rb3 -0.00049 0.00005 -0.00085
Rb4 0.00155 0.00078 -0.00302
Tl1 -0.00076 -0.00283 0.00274
Tl2 -0.00035 -0.00262 -0.00331
Tl3 0.00039 0.00036 -0.00037
Tl4 0.00018 -0.00066 -0.00016
V1 -0.00020 -0.00098 0.00031
V2 -0.01572 -0.00436 -0.00981
V3 -0.00013 -0.00047 -0.00017
V4 0.05073 0.05688 0.14108
V5 -0.00039 0.00005 0.00025
V6 -0.01612 -0.00494 -0.01083
V7 0.00028 -0.00010 0.00155
V8 -0.00101 -0.00023 -0.00191
V9 0.00003 -0.00043 -0.00078
V10 0.00011 0.00072 -0.00144
V11 0.00005 0.00039 -0.00036
V12 -0.00050 0.00012 -0.00098
K1 0.00122 0.00007 0.00198
K2 -0.00106 0.00071 0.00154
K3 -0.00022 -0.00071 -0.00178
K4 -0.00053 0.00099 -0.00123

V5 moved by 0.01500 -0.00002 -0.00004; energy -139168.404389
Cl1 0.00015 0.00000 -0.00003
Cl2 0.00011 -0.00055 -0.00098
Cl3 -0.00009 -0.00023 -0.00014
Cl4 0.00025 0.00011 -0.00039
Cl5 -0.00040 -0.00015 -0.00160
Cl6 -0.00019 -0.00077 -0.00022
Cl7 0.00002 -0.00006 0.00015
Cl8 -0.00228 -0.00104 0.00044
Cl9 -0.00018 -0.00016 -0.00005
Cl10 -0.00042 0.00000 0.00027
Cl11 0.00001 -0.00039 -0.00049
Cl12 -0.00046 -0.00045 0.00097
Cl13 0.04444 -0.01760 0.00525
Cl14 0.03758 -0.01456 0.00241
Cl15 0.00060 0.00063 0.00070
Cl16 0.01125 0.00076 -0.00703
Cl17 0.01408 0.01478 0.00113
Cl18 -0.00022 0.00129 0.00021
Cl19 0.01602 0.01646 0.00295
Cl20 0.00980 0.00045 -0.00667
Cl21 0.00035 -0.00018 0.00031
Cl22 0.00007 0.00125 0.00069
Cl23 0.00050 0.00077 0.00058
Cl24 0.00026 0.00042 0.00027
Cl25 -0.00046 -0.00035 -0.00140
Cl26 0.00013 -0.00008 -0.00040
Cl27 0.00003 -0.00041 -0.00065
Cl28 -0.00226 -0.00067 -0.00014
Cl29 -0.00006 0.00048 -0.00011
Cl30 -0.00003 -0.00021 -0.00059
Cl31 -0.00059 0.00036 -0.00177
Cl32 0.00015 0.00029 -0.00007
Cl33 -0.00059 -0.00062 -0.00036
Cl34 -0.00042 -0.00008 -0.00065
Cl35 -0.00043 -0.00050 -0.00015
Cl36 -0.00032 -0.00045 -0.00045
Rb1 -0.00014 -0.00012 0.00022
Rb2 0.00398 0.00155 -0.00246
Rb3 -0.00072 -0.00245 -0.00151
Rb4 0.00076 0.00063 -0.00007
Tl1 -0.00121 -0.00065 -0.00065
Tl2 -0.00003 0.00025 0.00037
Tl3 0.00739 0.00172 -0.00094
Tl4 -0.00004 0.00025 0.00066
V1 0.00074 0.00007 0.00024
V2 0.00020 0.00018 -0.00017
V3 -0.00001 -0.00028 0.00003
V4 0.00014 -0.00061 -0.00046
V5 -0.14616 -0.00986 -0.01752
V6 -0.00123 -0.00136 -0.00102
V7 0.00519 0.00639 0.01347
V8 0.00018 -0.00009 0.00007
V9 0.00103 -0.00011 0.00081
V10 0.00056 0.00112 0.00078
V11 0.00534 0.00584 0.01439
V12 0.00021 0.00052 0.00081
K1 0.00039 0.00041 -0.00055
K2 -0.00123 -0.00100 0.00073
K3 -0.00190 -0.00099 0.00041
K4 0.00019 0.00007 0.00041

V5 moved by -0.01500 0.00002 0.00004; energy -139168.404379
Cl1 0.00021 -0.00011 0.00029
Cl2 -0.00027 0.00094 0.00151
Cl3 0.00034 -0.00008 0.00000
Cl4 0.00033 0.00022 0.00027
Cl5 0.00042 -0.00016 0.00181
Cl6 -0.00017 -0.00072 -0.00013
Cl7 0.00035 0.00018 0.00051
Cl8 0.00197 0.00052 0.00007
Cl9 -0.00030 -0.00016 0.00012
Cl10 -0.00029 0.00023 0.00053
Cl11 -0.00016 -0.00045 -0.00032
Cl12 0.00004 0.00030 0.00018
Cl13 -0.04106 0.01541 -0.00444
Cl14 -0.04106 0.01544 -0.00373
Cl15 -0.00057 0.00050 0.00022
Cl16 -0.01121 -0.00133 0.00681
Cl17 -0.01473 -0.01501 -0.00158
Cl18 0.00115 -0.00068 0.00064
Cl19 -0.01566 -0.01681 -0.00251
Cl20 -0.01009 -0.00094 0.00638
Cl21 -0.00026 0.00114 0.00085
Cl22 -0.00011 -0.00063 0.00004
Cl23 0.00034 0.00039 0.00063
Cl24 0.00022 0.00011 0.00012
Cl25 -0.00026 0.00128 0.00136
Cl26 0.00031 0.00017 -0.00010
Cl27 -0.00003 -0.00030 -0.00048
Cl28 0.00249 0.00087 -0.00037
Cl29 0.00038 0.00085 0.00015
Cl30 -0.00025 -0.00003 -0.00044
Cl31 0.00083 -0.00022 0.00107
Cl32 0.00029 0.00050 0.00053
Cl33 0.00044 -0.00065 -0.00044
Cl34 -0.00020 -0.00043 -0.00041
Cl35 0.00024 0.00000 -0.00062
Cl36 -0.00037 -0.00055 -0.00011
Rb1 -0.00044 0.00012 -0.00032
Rb2 -0.00397 -0.00132 0.00240
Rb3 0.00058 0.00163 0.00200
Rb4 -0.00084 -0.00138 -0.00010
Tl1 0.00134 0.00074 0.00008
Tl2 -0.00019 0.00039 -0.00008
Tl3 -0.00695 -0.00074 0.00188
Tl4 0.00059 -0.00001 -0.00026
V1 -0.00096 -0.00084 -0.00079
V2 0.00003 0.00009 0.00007
V3 -0.00054 -0.00033 -0.00046
V4 -0.00074 -0.00077 -0.00178
V5 0.14682 0.01096 0.01821
V6 0.00082 0.00012 -0.00047
V7 -0.00531 -0.00579 -0.01427
V8 -0.00051 0.00025 -0.00018
V9 -0.00071 -0.00101 -0.00016
V10 0.00013 0.00092 0.00102
V11 -0.00584 -0.00571 -0.01345
V12 0.00044 0.00046 0.00058
K1 -0.00041 -0.00048 -0.00059
K2 0.00113 0.00144 -0.00168
K3 0.00187 0.00133 -0.00016
K4 0.00039 0.00013 0.00013

V5 moved by 0.00479 0.01422 -0.00001; energy -139168.404372
Cl1 0.00002 0.00034 -0.00016
Cl2 -0.00023 0.00028 -0.00126
Cl3 -0.00003 -0.00023 0.00012
Cl4 0.00030 0.00020 -0.00056
Cl5 -0.00037 0.00083 -0.00062
Cl6 -0.00009 -0.00052 -0.00023
Cl7 0.00024 -0.00003 -0.00014
Cl8 -0.00141 0.00028 -0.00029
Cl9 -0.00014 -0.00023 0.00028
Cl10 -0.00043 -0.00029 0.00049
Cl11 -0.00001 -0.00035 -0.00005
Cl12 -0.00087 -0.00096 0.00179
Cl13 -0.00079 0.01115 0.00049
Cl14 -0.00147 0.01035 -0.00043
Cl15 0.00086 -0.00102 0.00039
Cl16 0.00467 0.00951 -0.00422
Cl17 0.01726 0.04688 0.00221
Cl18 0.00006 -0.00015 0.00061
Cl19 0.02213 0.05574 0.00420
Cl20 0.00385 0.00879 -0.00437
Cl21 0.00052 -0.00115 0.00022
Cl22 0.00043 -0.00040 0.00060
Cl23 0.00052 0.00002 0.00069
Cl24 0.00021 -0.00041 0.00022
Cl25 -0.00068 0.00032 -0.00179
Cl26 -0.00006 0.00023 -0.00057
Cl27 0.00000 -0.00079 -0.00055
Cl28 -0.00130 0.00088 -0.00097
Cl29 0.00007 0.00050 -0.00042
Cl30 -0.00017 -0.00109 -0.00066
Cl31 -0.00061 0.00109 -0.00107
Cl32 0.00015 0.00040 -0.00078
Cl33 -0.00010 -0.00100 -0.00018
Cl34 -0.00023 -0.00037 0.00018
Cl35 -0.00102 -0.00136 0.00037
Cl36 -0.00039 -0.00059 -0.00017
Rb1 -0.00018 -0.00004 -0.00005
Rb2 0.00243 -0.00096 -0.00224
Rb3 -0.00231 0.00060 0.00227
Rb4 0.00130 0.00224 0.00054
Tl1 -0.00175 0.00076 0.00262
Tl2 -0.00008 0.00044 0.00024
Tl3 0.00336 -0.00078 -0.00127
Tl4 0.00007 0.00023 0.00072
V1 0.00053 -0.00064 0.00076
V2 0.00017 0.00019 -0.00102
V3 -0.00015 -0.00048 0.00039
V4 0.00031 0.00045 -0.00097
V5 -0.05660 -0.13788 -0.01258
V6 -0.00129 0.00068 -0.00095
V7 0.00677 -0.00447 0.00979
V8 0.00023 0.00152 0.00003
V9 0.00087 -0.00076 0.00159
V10 0.00056 0.00176 0.00025
V11 0.00694 -0.00489 0.01100
V12 0.00017 0.00069 0.00033
K1 0.00065 0.00135 -0.00014
K2 -0.00116 0.00056 -0.00212
K3 -0.00185 0.00243 -0.00304
K4 0.00016 0.00014 0.00048

V5 moved by -0.00479 -0.01422 0.00001; energy -139168.404355
Cl1 0.00033 -0.00044 0.00042
Cl2 0.00007 0.00011 0.00179
Cl3 0.00028 -0.00008 -0.00026
Cl4 0.00028 0.00013 0.00044
Cl5 0.00040 -0.00114 0.00083
Cl6 -0.00026 -0.00098 -0.00013
Cl7 0.00013 0.00015 0.00080
Cl8 0.00109 -0.00081 0.00081
Cl9 -0.00034 -0.00009 -0.00021
Cl10 -0.00027 0.00052 0.00031
Cl11 -0.00014 -0.00049 -0.00076
Cl12 0.00045 0.00083 -0.00064
Cl13 0.00050 -0.01174 -0.00044
Cl14 0.00160 -0.01104 -0.00014
Cl15 -0.00083 0.00216 0.00053
Cl16 -0.00467 -0.01003 0.00398
Cl17 -0.01977 -0.05070 -0.00328
Cl18 0.00087 0.00075 0.00025
Cl19 -0.01980 -0.05225 -0.00314
Cl20 -0.00408 -0.00934 0.00411
Cl21 -0.00043 0.00212 0.00095
Cl22 -0.00047 0.00102 0.00013
Cl23 0.00032 0.00113 0.00053
Cl24 0.00028 0.00094 0.00017
Cl25 -0.00004 0.00060 0.00175
Cl26 0.00051 -0.00014 0.00006
Cl27 0.00000 0.00008 -0.00057
Cl28 0.00153 -0.00067 0.00046
Cl29 0.00025 0.00083 0.00046
Cl30 -0.00011 0.00086 -0.00037
Cl31 0.00084 -0.00095 0.00037
Cl32 0.00029 0.00040 0.00123
Cl33 -0.00005 -0.00027 -0.00062
Cl34 -0.00040 -0.00015 -0.00124
Cl35 0.00082 0.00086 -0.00115
Cl36 -0.00030 -0.00041 -0.00039
Rb1 -0.00039 0.00003 -0.00005
Rb2 -0.00241 0.00121 0.00216
Rb3 0.00219 -0.00141 -0.00179
Rb4 -0.00137 -0.00299 -0.00072
Tl1 0.00187 -0.00066 -0.00318
Tl2 -0.00014 0.00020 0.00005
Tl3 -0.00294 0.00176 0.00221
Tl4 0.00048 0.00001 -0.00032
V1 -0.00075 -0.00013 -0.00131
V2 0.00006 0.00008 0.00091
V3 -0.00041 -0.00013 -0.00082
V4 -0.00091 -0.00183 -0.00127
V5 0.05718 0.13862 0.01329
V6 0.00088 -0.00192 -0.00054
V7 -0.00695 0.00500 -0.01068
V8 -0.00056 -0.00136 -0.00013
V9 -0.00056 -0.00036 -0.00094
V10 0.00013 0.00028 0.00155
V11 -0.00738 0.00509 -0.00996
V12 0.00048 0.00029 0.00106
K1 -0.00067 -0.00142 -0.00100
K2 0.00107 -0.00012 0.00118
K3 0.00180 -0.00207 0.00326
K4 0.00042 0.00006 0.00006

V5 moved by 0.00333 0.00548 0.01356; energy -139168.404271
Cl1 0.00075 -0.00057 -0.00120
Cl2 -0.00073 -0.00102 -0.00137
Cl3 -0.00004 0.00006 -0.00030
Cl4 0.00023 -0.00027 -0.00124
Cl5 -0.00137 0.00035 -0.00134
Cl6 -0.00003 0.00035 -0.00153
Cl7 0.00022 -0.00039 -0.00056
Cl8 -0.00231 -0.00073 0.00107
Cl9 -0.00024 0.00012 -0.00040
Cl10 -0.00051 0.00002 -0.00003
Cl11 -0.00001 0.00033 -0.00128
Cl12 -0.00029 -0.00011 0.00135
Cl13 0.00753 0.00133 0.01042
Cl14 0.00639 0.00116 0.00858
Cl15 0.00057 -0.00010 0.00090
Cl16 -0.00341 0.00036 0.04607
Cl17 0.00934 0.02233 0.00960
Cl18 0.00017 0.00045 0.00077
Cl19 0.01228 0.02535 0.01185
Cl20 -0.00373 0.00105 0.03904
Cl21 0.00019 -0.00050 0.00068
Cl22 0.00041 0.00004 0.00126
Cl23 0.00054 0.00000 0.00066
Cl24 0.00021 -0.00006 0.00052
Cl25 -0.00134 -0.00142 -0.00214
Cl26 0.00101 -0.00074 -0.00155
Cl27 0.00001 -0.00024 -0.00095
Cl28 -0.00223 -0.00019 0.00007
Cl29 0.00000 0.00000 -0.00081
Cl30 -0.00010 -0.00076 -0.00059
Cl31 -0.00174 0.00082 -0.00168
Cl32 0.00026 0.00002 -0.00155
Cl33 -0.00022 -0.00039 -0.00027
Cl34 0.00022 0.00092 -0.00082
Cl35 -0.00085 -0.00084 0.00045
Cl36 -0.00030 -0.00016 -0.00080
Rb1 -0.00024 -0.00031 0.00082
Rb2 -0.00084 -0.00130 -0.00193
Rb3 -0.00251 0.00241 0.00063
Rb4 0.00077 0.00137 -0.00006
Tl1 -0.00202 0.00385 0.00126
Tl2 -0.00023 0.00012 0.00109
Tl3 0.00203 -0.00054 -0.00193
Tl4 0.00038 0.00082 0.00288
V1 0.00069 0.00041 0.00103
V2 0.00007 -0.00058 0.00023
V3 -0.00007 0.00083 0.00186
V4 0.00004 -0.00028 -0.00089
V5 -0.05254 -0.06063 -0.14182
V6 -0.00106 -0.00016 -0.00144
V7 0.01600 0.00482 0.00988
V8 0.00011 0.00066 -0.00055
V9 0.00091 0.00043 0.00192
V10 0.00038 0.00063 0.00057
V11 0.01606 0.00446 0.01077
V12 0.00055 -0.00045 0.00198
K1 0.00039 0.00086 -0.00058
K2 0.00030 -0.00213 -0.00062
K3 -0.00054 -0.00223 -0.00138
K4 0.00049 0.00041 0.00341

V5 moved by -0.00333 -0.00548 -0.01356; energy -139168.404254
Cl1 -0.00040 0.00047 0.00146
Cl2 0.00057 0.00141 0.00188
Cl3 0.00029 -0.00037 0.00016
Cl4 0.00035 0.00060 0.00112
Cl5 0.00140 -0.00066 0.00155
Cl6 -0.00033 -0.00185 0.00117
Cl7 0.00015 0.00051 0.00122
Cl8 0.00199 0.00019 -0.00055
Cl9 -0.00024 -0.00044 0.00046
Cl10 -0.00020 0.00020 0.00083
Cl11 -0.00014 -0.00117 0.00048
Cl12 -0.00012 -0.00003 -0.00020
Cl13 -0.00772 -0.00203 -0.01039
Cl14 -0.00637 -0.00173 -0.00913
Cl15 -0.00054 0.00123 0.00002
Cl16 0.00300 -0.00113 -0.04269
Cl17 -0.01035 -0.02305 -0.00997
Cl18 0.00076 0.00015 0.00009
Cl19 -0.01152 -0.02519 -0.01153
Cl20 0.00385 -0.00137 -0.04280
Cl21 -0.00011 0.00147 0.00049
Cl22 -0.00046 0.00059 -0.00053
Cl23 0.00030 0.00115 0.00055
Cl24 0.00027 0.00059 -0.00013
Cl25 0.00062 0.00235 0.00210
Cl26 -0.00056 0.00083 0.00105
Cl27 -0.00001 -0.00047 -0.00017
Cl28 0.00246 0.00040 -0.00059
Cl29 0.00032 0.00133 0.00085
Cl30 -0.00018 0.00053 -0.00044
Cl31 0.00197 -0.00067 0.00098
Cl32 0.00018 0.00077 0.00200
Cl33 0.00007 -0.00087 -0.00054
Cl34 -0.00085 -0.00144 -0.00025
Cl35 0.00065 0.00034 -0.00122
Cl36 -0.00039 -0.00084 0.00024
Rb1 -0.00034 0.00031 -0.00092
Rb2 0.00088 0.00154 0.00183
Rb3 0.00239 -0.00324 -0.00014
Rb4 -0.00084 -0.00212 -0.00012
Tl1 0.00213 -0.00374 -0.00182
Tl2 0.00001 0.00052 -0.00079
Tl3 -0.00163 0.00152 0.00289
Tl4 0.00017 -0.00058 -0.00248
V1 -0.00092 -0.00118 -0.00158
V2 0.00016 0.00086 -0.00034
V3 -0.00049 -0.00144 -0.00228
V4 -0.00064 -0.00110 -0.00135
V5 0.05327 0.06169 0.14243
V6 0.00064 -0.00108 -0.00005
V7 -0.01595 -0.00417 -0.01058
V8 -0.00044 -0.00050 0.00045
V9 -0.00060 -0.00154 -0.00127
V10 0.00032 0.00140 0.00122
V11 -0.01673 -0.00437 -0.00993
V12 0.00009 0.00143 -0.00059
K1 -0.00041 -0.00093 -0.00057
K2 -0.00039 0.00257 -0.00034
K3 0.00050 0.00258 0.00163
K4 0.00009 -0.00021 -0.00286

V6 moved by 0.01500 -0.00002 -0.00004; energy -139168.404383
Cl1 0.00033 0.00001 -0.00015
Cl2 -0.00017 0.00053 0.00012
Cl3 0.00000 -0.00100 -0.00142
Cl4 0.00030 0.00018 -0.00026
Cl5 0.00009 -0.00028 0.00003
Cl6 -0.00039 -0.00091 -0.00032
Cl7 0.00029 -0.00007 0.00046
Cl8 -0.00053 -0.00053 0.00051
Cl9 -0.00036 -0.00025 -0.00006
Cl10 -0.00093 0.00024 -0.00123
Cl11 -0.00014 -0.00052 -0.00077
Cl12 -0.00281 -0.00096 0.00077
Cl13 0.00053 -0.00033 0.00038
Cl14 0.00019 -0.00099 -0.00049
Cl15 0.04210 -0.01473 0.00386
Cl16 -0.00005 -0.00006 0.00014
Cl17 -0.00093 0.00110 -0.00041
Cl18 0.01475 0.01501 0.00180
Cl19 0.00019 0.00063 0.00035
Cl20 -0.00001 -0.00009 -0.00026
Cl21 0.04199 -0.01467 0.00395
Cl22 0.01637 0.01572 0.00308
Cl23 0.01086 0.00125 -0.00637
Cl24 0.01155 0.00111 -0.00633
Cl25 -0.00057 0.00037 -0.00012
Cl26 0.00031 0.00005 -0.00037
Cl27 -0.00006 -0.00034 -0.00067
Cl28 -0.00008 -0.00031 0.00011
Cl29 0.00018 0.00060 -0.00005
Cl30 -0.00059 -0.00008 -0.00221
Cl31 0.00005 -0.00003 -0.00050
Cl32 0.00031 0.00040 0.00020
Cl33 -0.00013 -0.00136 -0.00167
Cl34 -0.00052 -0.00035 -0.00070
Cl35 -0.00236 -0.00115 -0.00028
Cl36 -0.00039 -0.00053 -0.00063
Rb1 -0.00044 -0.00002 0.00018
Rb2 0.00081 0.00109 -0.00008
Rb3 -0.00121 -0.00162 0.00148
Rb4 0.00396 0.00114 -0.00256
Tl1 -0.00286 -0.00135 -0.00002
Tl2 -0.00043 0.00043 0.00064
Tl3 0.00076 0.00107 0.00042
Tl4 0.00034 0.00004 0.00049
V1 0.00012 -0.00023 -0.00035
V2 0.00104 0.00064 0.00040
V3 -0.00045 -0.00016 -0.00005
V4 0.00496 0.00537 0.01267
V5 -0.00069 -0.00027 -0.00001
V6 -0.14635 -0.01032 -0.01738
V7 0.00025 0.00000 -0.00041
V8 0.00500 0.00615 0.01391
V9 0.00021 -0.00050 0.00024
V10 0.00126 0.00145 0.00140
V11 0.00023 0.00018 0.00122
V12 0.00059 0.00046 0.00093
K1 0.00483 0.00116 -0.00166
K2 -0.00074 -0.00185 -0.00226
K3 -0.00102 -0.00049 -0.00027
K4 0.00048 -0.00002 0.00059

V6 moved by -0.01500 0.00002 0.00004; energy -139168.404389
Cl1 0.00002 -0.00011 0.00041
Cl2 0.00001 -0.00013 0.00041
Cl3 0.00025 0.00068 0.00127
Cl4 0.00028 0.00016 0.00013
Cl5 -0.00006 -0.00004 0.00019
Cl6 0.00004 -0.00059 -0.00004
Cl7 0.00007 0.00019 0.00020
Cl8 0.00021 0.00000 0.00001
Cl9 -0.00012 -0.00007 0.00012
Cl10 0.00022 -0.00001 0.00203
Cl11 0.00000 -0.00032 -0.00004
Cl12 0.00238 0.00081 0.00038
Cl13 -0.00057 -0.00041 -0.00029
Cl14 -0.00030 0.00045 -0.00012
Cl15 -0.04555 0.01732 -0.00361
Cl16 0.00000 -0.00052 -0.00009
Cl17 0.00037 -0.00086 0.00005
Cl18 -0.01375 -0.01395 -0.00086
Cl19 0.00010 -0.00147 -0.00003
Cl20 -0.00018 -0.00041 -0.00028
Cl21 -0.03859 0.01425 -0.00208
Cl22 -0.01652 -0.01560 -0.00245
Cl23 -0.00993 -0.00010 0.00730
Cl24 -0.01115 -0.00058 0.00699
Cl25 -0.00016 0.00055 0.00007
Cl26 0.00014 0.00004 -0.00013
Cl27 0.00007 -0.00037 -0.00046
Cl28 0.00030 0.00051 -0.00063
Cl29 0.00014 0.00073 0.00009
Cl30 0.00032 -0.00015 0.00119
Cl31 0.00018 0.00018 -0.00021
Cl32 0.00013 0.00039 0.00026
Cl33 -0.00003 0.00010 0.00087
Cl34 -0.00010 -0.00016 -0.00036
Cl35 0.00217 0.00065 -0.00049
Cl36 -0.00030 -0.00046 0.00007
Rb1 -0.00014 0.00002 -0.00028
Rb2 -0.00076 -0.00085 -0.00001
Rb3 0.00107 0.00082 -0.00098
Rb4 -0.00399 -0.00187 0.00236
Tl1 0.00298 0.00145 -0.00056
Tl2 0.00022 0.00022 -0.00035
Tl3 -0.00036 -0.00009 0.00052
Tl4 0.00021 0.00020 -0.00008
V1 -0.00035 -0.00055 -0.00021
V2 -0.00081 -0.00037 -0.00050
V3 -0.00010 -0.00045 -0.00037
V4 -0.00545 -0.00667 -0.01476
V5 0.00136 0.00134 0.00072
V6 0.14611 0.00902 0.01588
V7 -0.00048 0.00053 -0.00054
V8 -0.00544 -0.00606 -0.01417
V9 0.00010 -0.00062 0.00041
V10 -0.00057 0.00059 0.00039
V11 -0.00062 0.00003 -0.00011
V12 0.00005 0.00052 0.00046
K1 -0.00487 -0.00124 0.00052
K2 0.00064 0.00231 0.00131
K3 0.00097 0.00083 0.00052
K4 0.00010 0.00022 -0.00005

V6 moved by 0.00479 0.01422 -0.00001; energy -139168.404378
Cl1 -0.00003 -0.00066 0.00030
Cl2 0.00051 -0.00015 0.00053
Cl3 -0.00020 -0.00040 -0.00184
Cl4 0.00024 0.00007 0.00010
Cl5 -0.00001 -0.00119 -0.00004
Cl6 -0.00033 -0.00101 -0.00056
Cl7 0.00020 0.00005 0.00101
Cl8 -0.00100 -0.00148 0.00086
Cl9 -0.00055 -0.00001 -0.00029
Cl10 -0.00092 0.00107 -0.00050
Cl11 -0.00013 -0.00043 -0.00102
Cl12 -0.00157 0.00035 -0.00014
Cl13 0.00074 -0.00209 0.00012
Cl14 0.00031 -0.00193 -0.00064
Cl15 -0.00047 0.01194 0.00108
Cl16 0.00003 -0.00124 -0.00008
Cl17 -0.00068 -0.00038 -0.00002
Cl18 0.01946 0.05063 0.00358
Cl19 0.00064 -0.00114 0.00039
Cl20 -0.00003 -0.00064 -0.00025
Cl21 -0.00128 0.01108 0.00066
Cl22 0.02022 0.04953 0.00481
Cl23 0.00448 0.00948 -0.00373
Cl24 0.00476 0.00991 -0.00341
Cl25 -0.00047 0.00037 0.00018
Cl26 0.00027 0.00000 -0.00001
Cl27 -0.00027 -0.00016 -0.00073
Cl28 -0.00041 -0.00095 0.00092
Cl29 0.00022 0.00083 0.00003
Cl30 -0.00057 0.00082 -0.00122
Cl31 0.00009 -0.00026 -0.00030
Cl32 0.00029 0.00051 0.00120
Cl33 -0.00038 -0.00065 -0.00188
Cl34 -0.00049 -0.00026 -0.00094
Cl35 -0.00134 0.00014 -0.00107
Cl36 -0.00036 -0.00050 -0.00074
Rb1 -0.00042 -0.00005 0.00030
Rb2 0.00136 0.00285 0.00055
Rb3 -0.00112 -0.00004 -0.00138
Rb4 0.00241 -0.00137 -0.00239
Tl1 -0.00271 0.00321 -0.00499
Tl2 -0.00030 0.00059 0.00064
Tl3 0.00099 0.00222 0.00102
Tl4 0.00028 0.00038 0.00020
V1 0.00006 0.00035 -0.00092
V2 0.00088 0.00005 0.00115
V3 -0.00030 -0.00012 -0.00066
V4 0.00677 -0.00557 0.00919
V5 -0.00070 0.00181 0.00028
V6 -0.05625 -0.13563 -0.01406
V7 0.00018 0.00170 -0.00035
V8 0.00666 -0.00458 0.00988
V9 0.00021 -0.00048 -0.00075
V10 0.00103 0.00082 0.00189
V11 0.00030 0.00119 0.00072
V12 0.00054 0.00042 0.00120
K1 0.00228 -0.00099 -0.00173
K2 -0.00222 0.00123 0.00130
K3 -0.00128 0.00079 0.00224
K4 0.00040 -0.00003 0.00030

V6 moved by -0.00479 -0.01422 0.00001; energy -139168.404397
Cl1 0.00039 0.00056 -0.00005
Cl2 -0.00067 0.00055 0.00000
Cl3 0.00045 0.00008 0.00170
Cl4 0.00034 0.00027 -0.00023
Cl5 0.00004 0.00087 0.00025
Cl6 -0.00003 -0.00048 0.00019
Cl7 0.00017 0.00007 -0.00035
Cl8 0.00068 0.00095 -0.00034
Cl9 0.00006 -0.00030 0.00036
Cl10 0.00022 -0.00084 0.00130
Cl11 -0.00002 -0.00040 0.00021
Cl12 0.00114 -0.00050 0.00130
Cl13 -0.00078 0.00134 -0.00003
Cl14 -0.00041 0.00139 0.00003
Cl15 0.00076 -0.01096 -0.00013
Cl16 -0.00008 0.00066 0.00013
Cl17 0.00012 0.00062 -0.00034
Cl18 -0.01662 -0.04599 -0.00201
Cl19 -0.00036 0.00029 -0.00006
Cl20 -0.00016 0.00014 -0.00029
Cl21 0.00114 -0.00997 0.00046
Cl22 -0.02230 -0.05310 -0.00483
Cl23 -0.00360 -0.00827 0.00464
Cl24 -0.00432 -0.00943 0.00409
Cl25 -0.00026 0.00055 -0.00023
Cl26 0.00017 0.00009 -0.00049
Cl27 0.00028 -0.00055 -0.00040
Cl28 0.00062 0.00114 -0.00143
Cl29 0.00010 0.00050 0.00001
Cl30 0.00028 -0.00106 0.00020
Cl31 0.00013 0.00041 -0.00041
Cl32 0.00015 0.00028 -0.00075
Cl33 0.00023 -0.00062 0.00107
Cl34 -0.00013 -0.00025 -0.00013
Cl35 0.00115 -0.00063 0.00030
Cl36 -0.00033 -0.00050 0.00017
Rb1 -0.00016 0.00004 -0.00040
Rb2 -0.00131 -0.00261 -0.00065
Rb3 0.00097 -0.00077 0.00186
Rb4 -0.00246 0.00062 0.00220
Tl1 0.00284 -0.00315 0.00443
Tl2 0.00008 0.00005 -0.00034
Tl3 -0.00059 -0.00123 -0.00007
Tl4 0.00027 -0.00014 0.00020
V1 -0.00029 -0.00112 0.00036
V2 -0.00064 0.00022 -0.00126
V3 -0.00025 -0.00049 0.00024
V4 -0.00732 0.00418 -0.01136
V5 0.00136 -0.00074 0.00043
V6 0.05595 0.13455 0.01260
V7 -0.00041 -0.00117 -0.00060
V8 -0.00703 0.00475 -0.01004
V9 0.00010 -0.00063 0.00140
V10 -0.00034 0.00122 -0.00010
V11 -0.00068 -0.00098 0.00039
V12 0.00011 0.00056 0.00019
K1 -0.00231 0.00093 0.00060
K2 0.00211 -0.00078 -0.00225
K3 0.00125 -0.00046 -0.00200
K4 0.00018 0.00023 0.00023

V6 moved by 0.00333 0.00548 0.01356; energy -139168.404240
Cl1 0.00027 0.00013 -0.00040
Cl2 0.00000 0.00045 0.00036
Cl3 -0.00077 -0.00203 -0.00211
Cl4 0.00034 0.00049 -0.00059
Cl5 0.00005 -0.00079 0.00001
Cl6 -0.00037 -0.00144 -0.00097
Cl7 0.00050 0.00130 -0.00002
Cl8 -0.00085 -0.00101 0.00109
Cl9 0.00047 -0.00094 -0.00131
Cl10 -0.00191 0.00081 -0.00102
Cl11 -0.00002 -0.00086 -0.00178
Cl12 -0.00252 -0.00055 0.00096
Cl13 0.00041 -0.00108 0.00059
Cl14 0.00017 -0.00112 -0.00026
Cl15 0.00761 0.00262 0.01089
Cl16 -0.00023 -0.00030 0.00034
Cl17 -0.00055 0.00032 0.00016
Cl18 0.01030 0.02331 0.01031
Cl19 0.00030 -0.00058 0.00092
Cl20 -0.00008 -0.00035 -0.00022
Cl21 0.00682 0.00218 0.00962
Cl22 0.01168 0.02364 0.01261
Cl23 -0.00393 0.00286 0.04589
Cl24 -0.00309 0.00215 0.04282
Cl25 -0.00051 0.00070 -0.00022
Cl26 0.00021 0.00035 -0.00069
Cl27 0.00068 -0.00096 -0.00203
Cl28 0.00012 -0.00001 0.00049
Cl29 0.00028 0.00174 -0.00127
Cl30 -0.00153 0.00041 -0.00197
Cl31 -0.00002 0.00007 -0.00080
Cl32 0.00029 0.00108 -0.00024
Cl33 -0.00103 -0.00205 -0.00207
Cl34 -0.00050 -0.00074 -0.00128
Cl35 -0.00226 -0.00086 0.00005
Cl36 -0.00042 -0.00096 -0.00144
Rb1 -0.00009 0.00028 0.00292
Rb2 0.00077 0.00183 -0.00003
Rb3 0.00032 -0.00282 0.00016
Rb4 -0.00102 -0.00192 -0.00198
Tl1 -0.00079 -0.00292 -0.00261
Tl2 0.00000 0.00103 0.00291
Tl3 0.00074 0.00175 0.00039
Tl4 0.00015 -0.00006 0.00116
V1 -0.00012 -0.00075 -0.00060
V2 0.00084 0.00115 0.00141
V3 0.00002 -0.00119 0.00106
V4 0.01578 0.00361 0.00894
V5 -0.00042 0.00083 -0.00030
V6 -0.05168 -0.06123 -0.14474
V7 0.00032 0.00077 -0.00092
V8 0.01585 0.00436 0.00973
V9 0.00010 -0.00131 0.00053
V10 0.00113 0.00192 0.00226
V11 0.00002 0.00035 0.00077
V12 0.00059 0.00179 0.00275
K1 0.00100 -0.00086 -0.00233
K2 -0.00234 0.00271 -0.00038
K3 -0.00140 0.00297 0.00136
K4 0.00035 -0.00025 0.00112

V6 moved by -0.00333 -0.00548 -0.01356; energy -139168.404268
Cl1 0.00009 -0.00023 0.00066
Cl2 -0.00016 -0.00005 0.00017
Cl3 0.00102 0.00171 0.00197
Cl4 0.00024 -0.00016 0.00047
Cl5 -0.00002 0.00047 0.00020
Cl6 0.00002 -0.00006 0.00061
Cl7 -0.00013 -0.00117 0.00068
Cl8 0.00055 0.00049 -0.00058
Cl9 -0.00095 0.00063 0.00137
Cl10 0.00120 -0.00057 0.00181
Cl11 -0.00013 0.00002 0.00097
Cl12 0.00210 0.00040 0.00019
Cl13 -0.00045 0.00034 -0.00050
Cl14 -0.00027 0.00058 -0.00035
Cl15 -0.00742 -0.00153 -0.00990
Cl16 0.00018 -0.00028 -0.00029
Cl17 -0.00001 -0.00008 -0.00052
Cl18 -0.00893 -0.02175 -0.00945
Cl19 -0.00001 -0.00026 -0.00060
Cl20 -0.00011 -0.00015 -0.00033
Cl21 -0.00685 -0.00119 -0.00851
Cl22 -0.01221 -0.02401 -0.01188
Cl23 0.00445 -0.00185 -0.04131
Cl24 0.00393 -0.00147 -0.04579
Cl25 -0.00022 0.00021 0.00018
Cl26 0.00023 -0.00026 0.00019
Cl27 -0.00067 0.00025 0.00091
Cl28 0.00010 0.00020 -0.00100
Cl29 0.00004 -0.00041 0.00131
Cl30 0.00125 -0.00065 0.00095
Cl31 0.00024 0.00008 0.00009
Cl32 0.00015 -0.00029 0.00070
Cl33 0.00088 0.00079 0.00127
Cl34 -0.00012 0.00023 0.00022
Cl35 0.00207 0.00037 -0.00082
Cl36 -0.00027 -0.00004 0.00088
Rb1 -0.00049 -0.00028 -0.00302
Rb2 -0.00072 -0.00158 -0.00006
Rb3 -0.00047 0.00202 0.00034
Rb4 0.00095 0.00117 0.00181
Tl1 0.00092 0.00301 0.00202
Tl2 -0.00022 -0.00038 -0.00261
Tl3 -0.00035 -0.00077 0.00055
Tl4 0.00040 0.00030 -0.00076
V1 -0.00010 -0.00002 0.00004
V2 -0.00061 -0.00087 -0.00151
V3 -0.00058 0.00057 -0.00149
V4 -0.01611 -0.00488 -0.01093
V5 0.00108 0.00023 0.00101
V6 0.05124 0.06002 0.14322
V7 -0.00055 -0.00024 -0.00003
V8 -0.01644 -0.00430 -0.01008
V9 0.00021 0.00020 0.00012
V10 -0.00044 0.00011 -0.00047
V11 -0.00041 -0.00015 0.00034
V12 0.00006 -0.00081 -0.00136
K1 -0.00102 0.00078 0.00119
K2 0.00223 -0.00225 -0.00057
K3 0.00136 -0.00265 -0.00112
K4 0.00023 0.00045 -0.00058

V7 moved by 0.01500 -0.00002 -0.00004; energy -139168.404362
Cl1 -0.00204 0.00048 -0.00027
Cl2 0.01075 -0.00529 -0.00430
Cl3 -0.00029 0.00018 -0.00001
Cl4 0.00034 -0.00005 -0.00145
Cl5 0.01576 -0.00995 0.01226
Cl6 -0.00021 -0.00126 0.00074
Cl7 -0.00064 -0.00105 -0.00054
Cl8 0.04654 0.01550 -0.00723
Cl9 -0.00011 -0.00034 0.00007
Cl10 -0.00041 0.00010 0.00044
Cl11 -0.00015 -0.00041 -0.00040
Cl12 -0.00050 -0.00041 0.00073
Cl13 0.01036 -0.00568 -0.00425
Cl14 -0.00237 0.00038 -0.00082
Cl15 0.00009 0.00036 0.00043
Cl16 0.04091 0.01413 -0.00800
Cl17 -0.00081 -0.00110 -0.00123
Cl18 0.00040 0.00050 0.00050
Cl19 0.01367 -0.00910 0.01067
Cl20 -0.00014 -0.00059 -0.00177
Cl21 -0.00008 0.00102 0.00065
Cl22 -0.00108 -0.00038 0.00044
Cl23 0.00020 0.00102 0.00063
Cl24 0.00010 0.00022 0.00023
Cl25 -0.00045 0.00032 -0.00031
Cl26 0.00017 -0.00006 -0.00047
Cl27 0.00014 -0.00036 -0.00059
Cl28 -0.00006 0.00017 -0.00042
Cl29 -0.00001 0.00060 -0.00018
Cl30 -0.00008 -0.00013 -0.00064
Cl31 -0.00028 0.00021 -0.00045
Cl32 0.00024 0.00026 0.00042
Cl33 -0.00025 -0.00073 -0.00040
Cl34 0.00024 -0.00043 -0.00033
Cl35 0.00053 -0.00022 -0.00027
Cl36 0.00007 -0.00016 -0.00104
Rb1 -0.00020 -0.00007 -0.00007
Rb2 0.00464 -0.00155 -0.00015
Rb3 -0.00023 -0.00029 0.00037
Rb4 0.00009 -0.00023 0.00007
Tl1 0.00479 -0.00407 -0.00155
Tl2 0.00048 -0.00001 0.00045
Tl3 -0.00057 0.00091 -0.00350
Tl4 -0.00110 0.00041 -0.00046
V1 0.00548 0.00490 0.01386
V2 0.00049 0.00047 -0.00017
V3 0.00058 -0.00028 0.00027
V4 -0.00005 -0.00108 -0.00146
V5 0.00553 0.00597 0.01441
V6 0.00016 -0.00044 -0.00043
V7 -0.14930 -0.00710 -0.01759
V8 -0.00036 0.00034 -0.00020
V9 0.00048 -0.00048 0.00040
V10 0.00019 0.00106 0.00124
V11 0.00076 0.00008 0.00131
V12 -0.00036 0.00068 0.00042
K1 -0.00102 0.00192 -0.00044
K2 -0.00191 0.00127 -0.00101
K3 0.00079 -0.00038 0.00090
K4 0.00009 0.00024 0.00048

V7 moved by -0.01500 0.00002 0.00004; energy -139168.404366
Cl1 0.00239 -0.00058 0.00054
Cl2 -0.01081 0.00550 0.00463
Cl3 0.00055 -0.00050 -0.00013
Cl4 0.00024 0.00039 0.00132
Cl5 -0.01565 0.00936 -0.01166
Cl6 -0.00014 -0.00023 -0.00110
Cl7 0.00100 0.00117 0.00120
Cl8 -0.04333 -0.01446 0.00723
Cl9 -0.00037 0.00002 -0.00001
Cl10 -0.00029 0.00013 0.00036
Cl11 0.00000 -0.00042 -0.00041
Cl12 0.00008 0.00027 0.00042
Cl13 -0.01050 0.00512 0.00453
Cl14 0.00226 -0.00092 0.00021
Cl15 -0.00006 0.00076 0.00048
Cl16 -0.04439 -0.01628 0.00853
Cl17 0.00026 0.00134 0.00087
Cl18 0.00054 0.00010 0.00035
Cl19 -0.01348 0.00851 -0.01075
Cl20 -0.00005 0.00009 0.00124
Cl21 0.00017 -0.00006 0.00051
Cl22 0.00103 0.00101 0.00030
Cl23 0.00064 0.00014 0.00059
Cl24 0.00039 0.00031 0.00016
Cl25 -0.00028 0.00059 0.00026
Cl26 0.00028 0.00015 -0.00003
Cl27 -0.00013 -0.00035 -0.00054
Cl28 0.00028 0.00004 -0.00010
Cl29 0.00033 0.00073 0.00022
Cl30 -0.00020 -0.00010 -0.00039
Cl31 0.00050 -0.00006 -0.00025
Cl32 0.00020 0.00054 0.00003
Cl33 0.00009 -0.00054 -0.00040
Cl34 -0.00086 -0.00008 -0.00073
Cl35 -0.00073 -0.00028 -0.00050
Cl36 -0.00076 -0.00084 0.00047
Rb1 -0.00037 0.00007 -0.00003
Rb2 -0.00456 0.00179 0.00006
Rb3 0.00009 -0.00052 0.00013
Rb4 -0.00017 -0.00053 -0.00024
Tl1 -0.00471 0.00419 0.00097
Tl2 -0.00070 0.00065 -0.00016
Tl3 0.00096 0.00008 0.00443
Tl4 0.00166 -0.00017 0.00087
V1 -0.00560 -0.00562 -0.01426
V2 -0.00026 -0.00020 0.00006
V3 -0.00113 -0.00033 -0.00069
V4 -0.00055 -0.00030 -0.00077
V5 -0.00498 -0.00496 -0.01387
V6 -0.00057 -0.00080 -0.00106
V7 0.14899 0.00764 0.01670
V8 0.00004 -0.00018 0.00009
V9 -0.00017 -0.00064 0.00025
V10 0.00050 0.00098 0.00055
V11 -0.00115 0.00012 -0.00021
V12 0.00100 0.00030 0.00097
K1 0.00101 -0.00198 -0.00069
K2 0.00182 -0.00083 0.00005
K3 -0.00083 0.00072 -0.00065
K4 0.00048 -0.00004 0.00005

V7 moved by 0.00479 0.01422 -0.00001; energy -139168.404415
Cl1 -0.00102 0.00166 -0.00008
Cl2 -0.00098 0.03005 0.01955
Cl3 0.00035 -0.00077 0.00006
Cl4 0.00003 0.00112 -0.00115
Cl5 -0.00396 0.02333 -0.01356
Cl6 -0.00037 -0.00110 0.00063
Cl7 -0.00067 -0.00020 -0.00076
Cl8 0.02880 0.01944 -0.00494
Cl9 -0.00025 -0.00064 0.00018
Cl10 -0.00022 -0.00104 0.00048
Cl11 -0.00013 -0.00063 -0.00019
Cl12 -0.00055 -0.00084 0.00076
Cl13 -0.00167 0.02691 0.01632
Cl14 -0.00155 0.00128 -0.00054
Cl15 0.00003 -0.00041 0.00029
Cl16 0.02582 0.01849 -0.00575
Cl17 -0.00121 -0.00035 -0.00113
Cl18 0.00078 -0.00117 0.00051
Cl19 -0.00413 0.02004 -0.01311
Cl20 -0.00047 0.00063 -0.00146
Cl21 0.00069 -0.00054 0.00064
Cl22 -0.00014 -0.00064 0.00092
Cl23 0.00040 -0.00003 0.00066
Cl24 0.00019 -0.00019 0.00030
Cl25 -0.00036 0.00046 -0.00048
Cl26 0.00024 0.00002 -0.00081
Cl27 0.00005 -0.00034 -0.00039
Cl28 0.00071 0.00041 -0.00121
Cl29 0.00009 0.00086 -0.00033
Cl30 -0.00024 -0.00044 -0.00041
Cl31 -0.00018 0.00029 -0.00064
Cl32 0.00079 0.00055 -0.00082
Cl33 -0.00005 -0.00065 -0.00019
Cl34 -0.00016 -0.00046 -0.00006
Cl35 -0.00031 -0.00051 0.00051
Cl36 -0.00052 -0.00056 0.00020
Rb1 -0.00032 0.00040 -0.00003
Rb2 0.00036 -0.00076 0.00014
Rb3 0.00009 0.00078 0.00169
Rb4 -0.00001 0.00033 0.00003
Tl1 -0.00185 -0.00114 -0.00007
Tl2 -0.00030 0.00008 -0.00050
Tl3 0.00036 -0.00212 -0.00189
Tl4 0.00015 -0.00249 -0.00026
V1 0.00685 -0.00562 0.00981
V2 0.00028 0.00124 -0.00026
V3 0.00001 -0.00102 0.00065
V4 -0.00048 0.00078 -0.00141
V5 0.00776 -0.00441 0.01083
V6 -0.00034 0.00096 -0.00067
V7 -0.05490 -0.13189 -0.01269
V8 -0.00003 0.00090 -0.00046
V9 0.00030 -0.00072 0.00161
V10 0.00043 0.00116 0.00006
V11 0.00021 -0.00063 0.00138
V12 0.00020 0.00090 0.00011
K1 0.00086 0.00344 -0.00082
K2 0.00048 0.00481 -0.00174
K3 -0.00043 0.00031 -0.00077
K4 0.00047 0.00067 0.00130

V7 moved by -0.00479 -0.01422 0.00001; energy -139168.404408
Cl1 0.00138 -0.00177 0.00034
Cl2 0.00061 -0.02856 -0.01767
Cl3 -0.00010 0.00046 -0.00020
Cl4 0.00055 -0.00078 0.00102
Cl5 0.00430 -0.02384 0.01423
Cl6 0.00002 -0.00039 -0.00100
Cl7 0.00103 0.00032 0.00143
Cl8 -0.02741 -0.01949 0.00523
Cl9 -0.00022 0.00033 -0.00011
Cl10 -0.00049 0.00127 0.00032
Cl11 -0.00002 -0.00021 -0.00062
Cl12 0.00014 0.00070 0.00039
Cl13 0.00184 -0.02874 -0.01753
Cl14 0.00145 -0.00182 -0.00007
Cl15 0.00001 0.00154 0.00063
Cl16 -0.02754 -0.01955 0.00602
Cl17 0.00065 0.00059 0.00078
Cl18 0.00015 0.00177 0.00035
Cl19 0.00416 -0.02076 0.01306
Cl20 0.00028 -0.00112 0.00093
Cl21 -0.00059 0.00149 0.00053
Cl22 0.00009 0.00127 -0.00019
Cl23 0.00044 0.00119 0.00055
Cl24 0.00030 0.00072 0.00009
Cl25 -0.00037 0.00045 0.00044
Cl26 0.00020 0.00007 0.00030
Cl27 -0.00005 -0.00037 -0.00074
Cl28 -0.00049 -0.00021 0.00069
Cl29 0.00023 0.00046 0.00037
Cl30 -0.00004 0.00021 -0.00061
Cl31 0.00040 -0.00014 -0.00006
Cl32 -0.00036 0.00024 0.00128
Cl33 -0.00011 -0.00062 -0.00061
Cl34 -0.00046 -0.00006 -0.00100
Cl35 0.00011 0.00000 -0.00127
Cl36 -0.00017 -0.00044 -0.00076
Rb1 -0.00026 -0.00040 -0.00007
Rb2 -0.00031 0.00100 -0.00023
Rb3 -0.00023 -0.00158 -0.00118
Rb4 -0.00007 -0.00108 -0.00021
Tl1 0.00196 0.00123 -0.00051
Tl2 0.00008 0.00056 0.00080
Tl3 0.00004 0.00310 0.00283
Tl4 0.00040 0.00273 0.00067
V1 -0.00703 0.00486 -0.01031
V2 -0.00006 -0.00097 0.00015
V3 -0.00056 0.00041 -0.00108
V4 -0.00012 -0.00215 -0.00081
V5 -0.00715 0.00546 -0.01018
V6 -0.00008 -0.00220 -0.00082
V7 0.05459 0.13252 0.01159
V8 -0.00028 -0.00074 0.00036
V9 0.00001 -0.00039 -0.00097
V10 0.00026 0.00087 0.00173
V11 -0.00059 0.00083 -0.00028
V12 0.00045 0.00008 0.00128
K1 -0.00086 -0.00349 -0.00031
K2 -0.00058 -0.00443 0.00079
K3 0.00039 0.00003 0.00102
K4 0.00011 -0.00047 -0.00077

V7 moved by 0.00333 0.00548 0.01356; energy -139168.404260
Cl1 -0.00199 0.00059 0.00002
Cl2 -0.00231 0.03192 0.03494
Cl3 -0.00044 0.00048 0.00021
Cl4 -0.00051 0.00025 -0.00216
Cl5 0.01150 -0.01001 0.02484
Cl6 0.00000 -0.00037 0.00013
Cl7 -0.00140 -0.00114 -0.00017
Cl8 0.00768 0.00568 0.00922
Cl9 -0.00033 -0.00037 -0.00012
Cl10 -0.00013 -0.00140 0.00065
Cl11 -0.00015 -0.00026 -0.00103
Cl12 -0.00039 -0.00039 0.00129
Cl13 -0.00338 0.02732 0.02955
Cl14 -0.00209 0.00017 -0.00031
Cl15 0.00003 -0.00009 0.00061
Cl16 0.00714 0.00545 0.00770
Cl17 -0.00187 -0.00133 -0.00068
Cl18 0.00103 -0.00080 0.00133
Cl19 0.00931 -0.00882 0.02154
Cl20 -0.00089 -0.00035 -0.00262
Cl21 0.00024 0.00066 0.00160
Cl22 -0.00011 -0.00023 0.00131
Cl23 0.00034 0.00031 0.00124
Cl24 0.00025 0.00014 0.00012
Cl25 -0.00038 -0.00047 -0.00156
Cl26 0.00023 -0.00044 -0.00144
Cl27 0.00008 0.00019 -0.00141
Cl28 0.00071 -0.00021 -0.00169
Cl29 0.00021 0.00036 -0.00105
Cl30 -0.00019 -0.00012 -0.00115
Cl31 -0.00003 -0.00008 -0.00150
Cl32 0.00083 0.00006 -0.00081
Cl33 0.00004 0.00007 -0.00111
Cl34 -0.00046 0.00039 -0.00157
Cl35 0.00035 0.00044 -0.00065
Cl36 -0.00018 0.00015 -0.00133
Rb1 -0.00036 0.00009 0.00054
Rb2 0.00075 -0.00037 -0.00212
Rb3 0.00007 0.00127 0.00253
Rb4 0.00003 0.00009 0.00028
Tl1 -0.00173 0.00004 -0.00395
Tl2 0.00028 -0.00042 0.00132
Tl3 -0.00296 -0.00197 0.00305
Tl4 -0.00185 -0.00146 0.00401
V1 0.01572 0.00347 0.01003
V2 0.00076 0.00056 -0.00011
V3 0.00054 -0.00001 0.00138
V4 -0.00069 -0.00030 -0.00316
V5 0.01616 0.00467 0.01058
V6 -0.00017 0.00011 -0.00119
V7 -0.05183 -0.05781 -0.14382
V8 -0.00049 0.00013 0.00007
V9 0.00045 0.00010 0.00263
V10 0.00057 0.00048 0.00219
V11 0.00058 0.00057 0.00235
V12 0.00011 -0.00005 0.00155
K1 0.00057 0.00182 -0.00252
K2 -0.00047 0.00104 -0.00330
K3 0.00073 -0.00077 0.00158
K4 0.00047 0.00099 0.00216

V7 moved by -0.00333 -0.00548 -0.01356; energy -139168.404271
Cl1 0.00234 -0.00068 0.00023
Cl2 0.00181 -0.02904 -0.03208
Cl3 0.00069 -0.00080 -0.00035
Cl4 0.00109 0.00008 0.00203
Cl5 -0.01103 0.00900 -0.02397
Cl6 -0.00035 -0.00112 -0.00049
Cl7 0.00176 0.00125 0.00083
Cl8 -0.00813 -0.00628 -0.00872
Cl9 -0.00014 0.00005 0.00018
Cl10 -0.00058 0.00163 0.00015
Cl11 0.00000 -0.00057 0.00022
Cl12 -0.00003 0.00025 -0.00013
Cl13 0.00368 -0.03045 -0.03164
Cl14 0.00199 -0.00071 -0.00029
Cl15 0.00000 0.00121 0.00030
Cl16 -0.00706 -0.00597 -0.00763
Cl17 0.00132 0.00158 0.00032
Cl18 -0.00010 0.00141 -0.00048
Cl19 -0.00948 0.00864 -0.02190
Cl20 0.00070 -0.00014 0.00209
Cl21 -0.00015 0.00030 -0.00044
Cl22 0.00007 0.00086 -0.00058
Cl23 0.00050 0.00085 -0.00003
Cl24 0.00024 0.00039 0.00027
Cl25 -0.00035 0.00138 0.00151
Cl26 0.00021 0.00053 0.00094
Cl27 -0.00007 -0.00090 0.00028
Cl28 -0.00049 0.00041 0.00118
Cl29 0.00011 0.00096 0.00109
Cl30 -0.00009 -0.00011 0.00012
Cl31 0.00025 0.00023 0.00079
Cl32 -0.00040 0.00074 0.00127
Cl33 -0.00019 -0.00134 0.00030
Cl34 -0.00016 -0.00091 0.00051
Cl35 -0.00054 -0.00094 -0.00011
Cl36 -0.00051 -0.00115 0.00078
Rb1 -0.00022 -0.00009 -0.00064
Rb2 -0.00070 0.00061 0.00203
Rb3 -0.00021 -0.00208 -0.00203
Rb4 -0.00011 -0.00085 -0.00046
Tl1 0.00185 0.00005 0.00337
Tl2 -0.00050 0.00106 -0.00103
Tl3 0.00337 0.00296 -0.00213
Tl4 0.00239 0.00169 -0.00359
V1 -0.01568 -0.00415 -0.01033
V2 -0.00053 -0.00029 0.00000
V3 -0.00108 -0.00060 -0.00180
V4 0.00008 -0.00108 0.00093
V5 -0.01577 -0.00370 -0.01014
V6 -0.00025 -0.00135 -0.00031
V7 0.05162 0.05829 0.14275
V8 0.00017 0.00003 -0.00017
V9 -0.00014 -0.00121 -0.00198
V10 0.00012 0.00155 -0.00040
V11 -0.00097 -0.00037 -0.00125
V12 0.00054 0.00103 -0.00016
K1 -0.00058 -0.00188 0.00138
K2 0.00037 -0.00060 0.00235
K3 -0.00076 0.00111 -0.00132
K4 0.00010 -0.00079 -0.00163

V8 moved by 0.01500 -0.00002 -0.00004; energy -139168.404342
Cl1 0.00035 0.00002 0.00007
Cl2 -0.00050 0.00035 0.00021
Cl3 0.00003 -0.00031 -0.00037
Cl4 0.00071 0.00052 -0.00083
Cl5 0.00010 -0.00013 0.00002
Cl6 -0.00035 -0.00080 -0.00041
Cl7 0.00044 0.00017 0.00016
Cl8 0.00048 -0.00016 0.00051
Cl9 -0.00030 -0.00032 -0.00027
Cl10 -0.00061 0.00014 0.00018
Cl11 -0.00010 -0.00051 -0.00048
Cl12 -0.00032 -0.00009 0.00043
Cl13 -0.00002 -0.00064 0.00019
Cl14 0.00001 0.00023 -0.00011
Cl15 0.01054 -0.00432 -0.00378
Cl16 -0.00021 -0.00019 0.00020
Cl17 -0.00034 0.00025 -0.00007
Cl18 -0.00007 -0.00100 -0.00063
Cl19 -0.00067 -0.00131 0.00070
Cl20 -0.00026 -0.00027 -0.00023
Cl21 -0.00246 0.00115 0.00004
Cl22 0.01387 -0.00912 0.01105
Cl23 0.00035 0.00024 -0.00089
Cl24 0.04584 0.01492 -0.00872
Cl25 -0.00078 0.00074 -0.00004
Cl26 0.00035 -0.00020 -0.00033
Cl27 -0.00230 0.00035 -0.00100
Cl28 -0.00003 -0.00055 -0.00021
Cl29 0.00010 0.00013 0.00083
Cl30 0.01580 -0.00972 0.01145
Cl31 0.00013 -0.00002 -0.00048
Cl32 0.00013 0.00038 -0.00010
Cl33 0.01124 -0.00562 -0.00431
Cl34 -0.00074 -0.00142 -0.00152
Cl35 0.04389 0.01343 -0.00877
Cl36 -0.00027 -0.00067 -0.00172
Rb1 -0.00049 0.00015 0.00024
Rb2 0.00014 0.00030 0.00002
Rb3 -0.00193 0.00081 -0.00027
Rb4 0.00461 -0.00192 -0.00019
Tl1 0.00158 -0.00105 0.00116
Tl2 -0.00150 0.00056 -0.00053
Tl3 -0.00146 0.00343 0.00054
Tl4 0.00087 -0.00028 0.00059
V1 -0.00021 -0.00049 0.00002
V2 0.00042 0.00030 0.00014
V3 -0.00094 -0.00016 -0.00027
V4 0.00064 -0.00067 -0.00042
V5 0.00068 0.00083 0.00046
V6 0.00507 0.00486 0.01368
V7 -0.00032 0.00047 -0.00087
V8 -0.15194 -0.00684 -0.01785
V9 0.00055 -0.00013 0.00048
V10 0.00588 0.00615 0.01508
V11 0.00003 -0.00016 0.00022
V12 0.00115 0.00045 0.00134
K1 -0.00054 0.00013 -0.00340
K2 -0.00018 0.00033 -0.00045
K3 0.00355 -0.00284 -0.00087
K4 0.00036 0.00008 0.00040

V8 moved by -0.01500 0.00002 0.00004; energy -139168.404347
Cl1 0.00000 -0.00013 0.00019
Cl2 0.00035 0.00005 0.00032
Cl3 0.00022 -0.00001 0.00024
Cl4 -0.00013 -0.00019 0.00070
Cl5 -0.00006 -0.00018 0.00020
Cl6 0.00000 -0.00070 0.00005
Cl7 -0.00007 -0.00005 0.00051
Cl8 -0.00078 -0.00036 0.00000
Cl9 -0.00018 0.00001 0.00034
Cl10 -0.00009 0.00009 0.00062
Cl11 -0.00005 -0.00033 -0.00033
Cl12 -0.00010 -0.00006 0.00072
Cl13 -0.00002 -0.00010 -0.00010
Cl14 -0.00012 -0.00077 -0.00050
Cl15 -0.01042 0.00528 0.00451
Cl16 0.00016 -0.00039 -0.00015
Cl17 -0.00023 -0.00001 -0.00029
Cl18 0.00100 0.00160 0.00148
Cl19 0.00096 0.00046 -0.00037
Cl20 0.00007 -0.00022 -0.00031
Cl21 0.00254 -0.00019 0.00112
Cl22 -0.01382 0.00947 -0.00992
Cl23 0.00049 0.00092 0.00210
Cl24 -0.04183 -0.01287 0.00860
Cl25 0.00005 0.00018 -0.00001
Cl26 0.00010 0.00029 -0.00017
Cl27 0.00231 -0.00107 -0.00012
Cl28 0.00025 0.00075 -0.00031
Cl29 0.00021 0.00119 -0.00078
Cl30 -0.01618 0.00977 -0.01288
Cl31 0.00010 0.00016 -0.00022
Cl32 0.00030 0.00041 0.00056
Cl33 -0.01147 0.00455 0.00371
Cl34 0.00013 0.00092 0.00046
Cl35 -0.04763 -0.01552 0.00855
Cl36 -0.00042 -0.00033 0.00117
Rb1 -0.00008 -0.00016 -0.00034
Rb2 -0.00009 -0.00005 -0.00011
Rb3 0.00178 -0.00161 0.00077
Rb4 -0.00472 0.00118 0.00000
Tl1 -0.00147 0.00114 -0.00176
Tl2 0.00128 0.00008 0.00082
Tl3 0.00186 -0.00246 0.00040
Tl4 -0.00032 0.00052 -0.00018
V1 -0.00001 -0.00028 -0.00057
V2 -0.00019 -0.00003 -0.00025
V3 0.00039 -0.00045 -0.00016
V4 -0.00124 -0.00071 -0.00181
V5 -0.00001 0.00024 0.00026
V6 -0.00537 -0.00605 -0.01500
V7 0.00008 0.00007 -0.00008
V8 0.15162 0.00705 0.01768
V9 -0.00023 -0.00098 0.00017
V10 -0.00530 -0.00416 -0.01345
V11 -0.00041 0.00036 0.00088
V12 -0.00051 0.00053 0.00005
K1 0.00053 -0.00020 0.00228
K2 0.00009 0.00011 -0.00051
K3 -0.00355 0.00314 0.00112
K4 0.00022 0.00012 0.00013

V8 moved by 0.00479 0.01422 -0.00001; energy -139168.404425
Cl1 0.00016 -0.00012 0.00038
Cl2 0.00016 0.00007 0.00061
Cl3 0.00016 -0.00020 -0.00055
Cl4 0.00014 0.00010 0.00045
Cl5 -0.00007 -0.00049 0.00024
Cl6 -0.00028 -0.00062 -0.00050
Cl7 0.00022 0.00006 0.00068
Cl8 -0.00028 -0.00071 0.00116
Cl9 -0.00023 -0.00020 -0.00059
Cl10 -0.00051 0.00034 -0.00004
Cl11 0.00053 -0.00023 -0.00147
Cl12 0.00065 -0.00008 -0.00047
Cl13 -0.00027 -0.00162 0.00015
Cl14 0.00057 -0.00131 -0.00017
Cl15 -0.00178 0.02727 0.01757
Cl16 -0.00009 -0.00082 0.00010
Cl17 0.00002 -0.00142 -0.00008
Cl18 -0.00049 -0.00026 -0.00052
Cl19 -0.00011 -0.00122 0.00067
Cl20 -0.00010 -0.00097 -0.00024
Cl21 -0.00152 0.00203 0.00034
Cl22 -0.00411 0.02102 -0.01283
Cl23 -0.00008 0.00148 -0.00071
Cl24 0.02816 0.01864 -0.00595
Cl25 -0.00010 -0.00019 0.00010
Cl26 0.00015 -0.00049 -0.00013
Cl27 -0.00138 0.00123 -0.00054
Cl28 -0.00004 -0.00107 -0.00016
Cl29 -0.00006 0.00024 0.00080
Cl30 -0.00455 0.02312 -0.01462
Cl31 0.00028 -0.00102 -0.00037
Cl32 0.00016 0.00020 0.00075
Cl33 -0.00135 0.02699 0.01706
Cl34 -0.00114 -0.00045 -0.00151
Cl35 0.02773 0.01848 -0.00636
Cl36 -0.00060 0.00049 -0.00129
Rb1 -0.00007 0.00055 0.00113
Rb2 0.00002 0.00094 0.00002
Rb3 0.00053 0.00467 -0.00115
Rb4 0.00031 -0.00107 0.00006
Tl1 -0.00077 0.00040 -0.00197
Tl2 -0.00024 -0.00207 -0.00043
Tl3 0.00111 0.00511 -0.00017
Tl4 0.00012 0.00002 -0.00053
V1 -0.00010 -0.00025 -0.00122
V2 0.00023 0.00005 0.00135
V3 -0.00031 0.00010 -0.00079
V4 0.00000 -0.00140 -0.00028
V5 0.00029 0.00212 0.00043
V6 0.00728 -0.00549 0.00965
V7 0.00006 0.00107 -0.00091
V8 -0.05528 -0.13010 -0.00936
V9 0.00034 0.00059 0.00017
V10 0.00737 -0.00424 0.01088
V11 -0.00049 0.00158 0.00026
V12 0.00059 -0.00021 0.00149
K1 0.00001 -0.00204 -0.00225
K2 0.00017 0.00165 0.00097
K3 -0.00135 -0.00068 0.00033
K4 0.00025 0.00044 0.00036

V8 moved by -0.00479 -0.01422 0.00001; energy -139168.404424
Cl1 0.00020 0.00002 -0.00012
Cl2 -0.00031 0.00033 -0.00008
Cl3 0.00009 -0.00012 0.00041
Cl4 0.00044 0.00024 -0.00058
Cl5 0.00010 0.00017 -0.00003
Cl6 -0.00007 -0.00087 0.00014
Cl7 0.00014 0.00007 -0.00001
Cl8 -0.00003 0.00019 -0.00066
Cl9 -0.00025 -0.00011 0.00066
Cl10 -0.00020 -0.00011 0.00085
Cl11 -0.00068 -0.00060 0.00066
Cl12 -0.00106 -0.00007 0.00162
Cl13 0.00023 0.00088 -0.00006
Cl14 -0.00069 0.00078 -0.00044
Cl15 0.00162 -0.02513 -0.01540
Cl16 0.00004 0.00024 -0.00005
Cl17 -0.00058 0.00166 -0.00028
Cl18 0.00142 0.00086 0.00137
Cl19 0.00039 0.00036 -0.00034
Cl20 -0.00009 0.00047 -0.00030
Cl21 0.00160 -0.00107 0.00082
Cl22 0.00435 -0.02054 0.01397
Cl23 0.00092 -0.00033 0.00192
Cl24 -0.02604 -0.01768 0.00613
Cl25 -0.00063 0.00111 -0.00015
Cl26 0.00030 0.00057 -0.00037
Cl27 0.00139 -0.00194 -0.00058
Cl28 0.00025 0.00128 -0.00035
Cl29 0.00038 0.00109 -0.00076
Cl30 0.00397 -0.02318 0.01317
Cl31 -0.00005 0.00116 -0.00034
Cl32 0.00028 0.00059 -0.00028
Cl33 0.00139 -0.02934 -0.01920
Cl34 0.00052 -0.00006 0.00044
Cl35 -0.02963 -0.01945 0.00583
Cl36 -0.00009 -0.00148 0.00074
Rb1 -0.00050 -0.00055 -0.00122
Rb2 0.00003 -0.00070 -0.00011
Rb3 -0.00066 -0.00541 0.00163
Rb4 -0.00039 0.00031 -0.00024
Tl1 0.00088 -0.00030 0.00138
Tl2 0.00002 0.00271 0.00072
Tl3 -0.00073 -0.00416 0.00111
Tl4 0.00044 0.00022 0.00093
V1 -0.00013 -0.00052 0.00066
V2 0.00000 0.00022 -0.00146
V3 -0.00025 -0.00071 0.00036
V4 -0.00060 0.00002 -0.00195
V5 0.00038 -0.00105 0.00028
V6 -0.00764 0.00426 -0.01108
V7 -0.00030 -0.00054 -0.00004
V8 0.05506 0.13030 0.00936
V9 -0.00003 -0.00170 0.00048
V10 -0.00673 0.00627 -0.00914
V11 0.00011 -0.00138 0.00084
V12 0.00005 0.00119 -0.00011
K1 -0.00002 0.00197 0.00112
K2 -0.00026 -0.00121 -0.00193
K3 0.00132 0.00101 -0.00008
K4 0.00033 -0.00024 0.00018

V8 moved by 0.00333 0.00548 0.01356; energy -139168.404281
Cl1 0.00044 0.00064 -0.00081
Cl2 -0.00051 0.00065 -0.00028
Cl3 0.00012 -0.00107 -0.00162
Cl4 0.00047 0.00080 -0.00105
Cl5 -0.00002 -0.00013 -0.00050
Cl6 -0.00016 -0.00102 -0.00123
Cl7 0.00021 0.00062 -0.00055
Cl8 0.00033 0.00028 0.00036
Cl9 -0.00021 -0.00064 -0.00119
Cl10 -0.00064 0.00007 -0.00066
Cl11 0.00056 -0.00075 -0.00191
Cl12 0.00061 -0.00045 -0.00101
Cl13 -0.00029 -0.00127 0.00049
Cl14 0.00032 -0.00001 0.00069
Cl15 -0.00390 0.02867 0.03191
Cl16 -0.00012 -0.00025 0.00002
Cl17 0.00025 -0.00101 0.00075
Cl18 -0.00121 -0.00119 -0.00010
Cl19 -0.00039 -0.00059 0.00073
Cl20 -0.00018 -0.00059 0.00040
Cl21 -0.00215 0.00107 0.00041
Cl22 0.00941 -0.00915 0.02219
Cl23 -0.00054 0.00055 -0.00182
Cl24 0.00739 0.00562 0.00793
Cl25 -0.00091 0.00108 0.00021
Cl26 0.00013 -0.00021 -0.00040
Cl27 -0.00216 0.00035 -0.00061
Cl28 0.00007 -0.00041 0.00033
Cl29 0.00030 0.00104 0.00030
Cl30 0.01113 -0.00937 0.02358
Cl31 0.00022 -0.00137 -0.00010
Cl32 0.00015 0.00051 -0.00085
Cl33 -0.00297 0.02726 0.03117
Cl34 -0.00162 -0.00163 -0.00075
Cl35 0.00794 0.00557 0.00853
Cl36 -0.00115 -0.00036 -0.00233
Rb1 -0.00005 0.00098 0.00196
Rb2 0.00004 0.00065 0.00027
Rb3 -0.00046 0.00052 -0.00254
Rb4 0.00070 -0.00081 -0.00219
Tl1 0.00153 -0.00165 0.00244
Tl2 -0.00219 -0.00132 0.00384
Tl3 0.00104 0.00328 -0.00251
Tl4 0.00072 -0.00066 0.00136
V1 0.00008 -0.00084 0.00080
V2 0.00035 0.00072 0.00243
V3 -0.00058 -0.00079 0.00064
V4 0.00049 -0.00029 0.00073
V5 0.00046 0.00121 -0.00015
V6 0.01604 0.00333 0.00947
V7 -0.00020 0.00025 -0.00039
V8 -0.05288 -0.05426 -0.14222
V9 0.00079 -0.00015 0.00047
V10 0.01609 0.00474 0.01076
V11 -0.00059 0.00051 -0.00147
V12 0.00102 0.00081 0.00228
K1 -0.00244 -0.00186 0.00142
K2 0.00015 0.00209 0.00190
K3 -0.00124 -0.00001 -0.00234
K4 0.00021 0.00024 0.00082

V8 moved by -0.00333 -0.00548 -0.01356; energy -139168.404282
Cl1 -0.00008 -0.00075 0.00107
Cl2 0.00036 -0.00025 0.00081
Cl3 0.00013 0.00076 0.00149
Cl4 0.00011 -0.00046 0.00092
Cl5 0.00005 -0.00018 0.00072
Cl6 -0.00020 -0.00047 0.00087
Cl7 0.00016 -0.00049 0.00121
Cl8 -0.00063 -0.00081 0.00015
Cl9 -0.00027 0.00033 0.00125
Cl10 -0.00007 0.00016 0.00146
Cl11 -0.00071 -0.00009 0.00110
Cl12 -0.00103 0.00030 0.00216
Cl13 0.00025 0.00053 -0.00040
Cl14 -0.00043 -0.00052 -0.00130
Cl15 0.00361 -0.02522 -0.02878
Cl16 0.00007 -0.00033 0.00003
Cl17 -0.00081 0.00125 -0.00110
Cl18 0.00214 0.00178 0.00094
Cl19 0.00068 -0.00026 -0.00040
Cl20 -0.00001 0.00010 -0.00094
Cl21 0.00224 -0.00010 0.00075
Cl22 -0.00900 0.00909 -0.02078
Cl23 0.00138 0.00061 0.00302
Cl24 -0.00706 -0.00517 -0.00756
Cl25 0.00018 -0.00016 -0.00026
Cl26 0.00031 0.00030 -0.00010
Cl27 0.00217 -0.00106 -0.00051
Cl28 0.00015 0.00062 -0.00085
Cl29 0.00001 0.00028 -0.00026
Cl30 -0.01187 0.00984 -0.02527
Cl31 0.00001 0.00151 -0.00061
Cl32 0.00029 0.00028 0.00131
Cl33 0.00312 -0.03097 -0.03426
Cl34 0.00100 0.00113 -0.00031
Cl35 -0.00797 -0.00599 -0.00928
Cl36 0.00046 -0.00064 0.00178
Rb1 -0.00052 -0.00098 -0.00205
Rb2 0.00001 -0.00041 -0.00036
Rb3 0.00032 -0.00133 0.00303
Rb4 -0.00079 0.00005 0.00201
Tl1 -0.00142 0.00175 -0.00303
Tl2 0.00198 0.00197 -0.00357
Tl3 -0.00065 -0.00230 0.00345
Tl4 -0.00016 0.00091 -0.00096
V1 -0.00031 0.00007 -0.00136
V2 -0.00012 -0.00045 -0.00254
V3 0.00002 0.00018 -0.00106
V4 -0.00109 -0.00108 -0.00296
V5 0.00021 -0.00014 0.00086
V6 -0.01618 -0.00446 -0.01070
V7 -0.00004 0.00029 -0.00056
V8 0.05255 0.05452 0.14217
V9 -0.00048 -0.00096 0.00018
V10 -0.01567 -0.00280 -0.00922
V11 0.00020 -0.00031 0.00257
V12 -0.00038 0.00017 -0.00089
K1 0.00241 0.00178 -0.00253
K2 -0.00025 -0.00166 -0.00286
K3 0.00121 0.00035 0.00260
K4 0.00037 -0.00004 -0.00029

V9 moved by 0.01500 -0.00002 -0.00004; energy -139168.404387
Cl1 0.00012 -0.00089 -0.00117
Cl2 -0.00019 0.00004 0.00014
Cl3 0.00020 -0.00036 -0.00033
Cl4 -0.00213 -0.00070 0.00006
Cl5 -0.00037 -0.00030 0.00008
Cl6 0.00010 -0.00037 -0.00017
Cl7 -0.00039 0.00015 -0.00139
Cl8 -0.00025 -0.00038 -0.00006
Cl9 -0.00060 0.00026 -0.00014
Cl10 -0.00035 0.00003 0.00063
Cl11 -0.00043 -0.00076 -0.00016
Cl12 -0.00018 -0.00002 0.00038
Cl13 -0.00007 -0.00033 -0.00008
Cl14 0.00010 -0.00105 -0.00152
Cl15 -0.00019 0.00052 0.00042
Cl16 -0.00009 -0.00038 -0.00027
Cl17 -0.00083 0.00021 -0.00175
Cl18 0.00049 0.00030 0.00035
Cl19 -0.00003 -0.00056 -0.00001
Cl20 -0.00241 -0.00106 -0.00004
Cl21 0.00014 0.00050 0.00047
Cl22 -0.00006 0.00018 0.00026
Cl23 0.00055 0.00059 0.00048
Cl24 0.00005 -0.00009 0.00057
Cl25 0.04550 -0.01569 0.00481
Cl26 0.03887 -0.01464 0.00246
Cl27 0.00057 -0.00022 -0.00033
Cl28 0.01124 0.00101 -0.00663
Cl29 0.01369 0.01348 0.00092
Cl30 -0.00084 0.00083 -0.00064
Cl31 0.01660 0.01624 0.00184
Cl32 0.01010 0.00117 -0.00596
Cl33 0.00022 -0.00135 -0.00052
Cl34 -0.00020 0.00069 -0.00020
Cl35 -0.00004 -0.00006 -0.00037
Cl36 -0.00065 -0.00032 -0.00023
Rb1 -0.00229 -0.00113 0.00019
Rb2 -0.00019 0.00016 0.00024
Rb3 0.00387 0.00111 -0.00237
Rb4 -0.00112 -0.00162 0.00114
Tl1 -0.00017 0.00004 -0.00016
Tl2 0.00129 0.00207 0.00032
Tl3 -0.00115 -0.00015 0.00009
Tl4 -0.00065 -0.00286 -0.00221
V1 0.00082 0.00018 0.00023
V2 0.00038 0.00016 -0.00011
V3 0.00504 0.00579 0.01357
V4 -0.00052 -0.00056 -0.00099
V5 0.00121 0.00100 0.00078
V6 -0.00015 -0.00058 -0.00083
V7 0.00021 0.00031 -0.00025
V8 0.00023 0.00014 0.00053
V9 -0.14632 -0.00895 -0.01676
V10 -0.00061 0.00027 0.00057
V11 0.00531 0.00607 0.01445
V12 0.00077 0.00014 0.00079
K1 0.00020 -0.00016 -0.00026
K2 0.00004 0.00011 -0.00026
K3 0.00041 0.00065 0.00013
K4 0.00515 0.00118 -0.00073

V9 moved by -0.01500 0.00002 0.00004; energy -139168.404383
Cl1 0.00024 0.00080 0.00144
Cl2 0.00003 0.00036 0.00040
Cl3 0.00005 0.00004 0.00018
Cl4 0.00271 0.00104 -0.00019
Cl5 0.00040 -0.00002 0.00014
Cl6 -0.00045 -0.00112 -0.00020
Cl7 0.00077 -0.00003 0.00206
Cl8 -0.00006 -0.00015 0.00058
Cl9 0.00012 -0.00057 0.00021
Cl10 -0.00036 0.00020 0.00018
Cl11 0.00029 -0.00007 -0.00066
Cl12 -0.00023 -0.00012 0.00077
Cl13 0.00002 -0.00041 0.00017
Cl14 -0.00021 0.00051 0.00090
Cl15 0.00022 0.00061 0.00050
Cl16 0.00004 -0.00021 0.00031
Cl17 0.00026 0.00003 0.00138
Cl18 0.00044 0.00030 0.00050
Cl19 0.00032 -0.00029 0.00033
Cl20 0.00221 0.00056 -0.00050
Cl21 -0.00005 0.00046 0.00069
Cl22 0.00001 0.00046 0.00046
Cl23 0.00029 0.00057 0.00073
Cl24 0.00043 0.00062 -0.00018
Cl25 -0.04273 0.01515 -0.00419
Cl26 -0.04174 0.01612 -0.00364
Cl27 -0.00057 -0.00048 -0.00080
Cl28 -0.01094 -0.00081 0.00584
Cl29 -0.01349 -0.01264 -0.00098
Cl30 0.00056 -0.00106 -0.00038
Cl31 -0.01626 -0.01557 -0.00245
Cl32 -0.00975 -0.00038 0.00668
Cl33 -0.00038 0.00008 -0.00029
Cl34 -0.00042 -0.00121 -0.00086
Cl35 -0.00016 -0.00044 -0.00040
Cl36 -0.00005 -0.00068 -0.00033
Rb1 0.00173 0.00113 -0.00029
Rb2 0.00024 0.00008 -0.00034
Rb3 -0.00405 -0.00194 0.00289
Rb4 0.00104 0.00086 -0.00131
Tl1 0.00030 0.00005 -0.00040
Tl2 -0.00150 -0.00142 -0.00002
Tl3 0.00155 0.00113 0.00086
Tl4 0.00120 0.00309 0.00261
V1 -0.00105 -0.00095 -0.00079
V2 -0.00015 0.00011 0.00001
V3 -0.00572 -0.00647 -0.01415
V4 -0.00008 -0.00082 -0.00125
V5 -0.00053 0.00008 -0.00007
V6 -0.00026 -0.00066 -0.00066
V7 -0.00044 0.00022 -0.00070
V8 -0.00055 0.00002 -0.00063
V9 0.14644 0.00788 0.01740
V10 0.00131 0.00177 0.00123
V11 -0.00558 -0.00579 -0.01320
V12 -0.00012 0.00084 0.00059
K1 -0.00021 0.00009 -0.00088
K2 -0.00014 0.00034 -0.00069
K3 -0.00045 -0.00032 0.00012
K4 -0.00454 -0.00097 0.00126

V9 moved by 0.00479 0.01422 -0.00001; energy -139168.404411
Cl1 -0.00001 -0.00006 -0.00137
Cl2 -0.00031 0.00047 -0.00021
Cl3 0.00012 -0.00104 -0.00050
Cl4 -0.00070 0.00067 -0.00067
Cl5 0.00007 -0.00027 -0.00056
Cl6 -0.00027 -0.00170 -0.00030
Cl7 -0.00029 0.00093 -0.00046
Cl8 -0.00019 -0.00025 -0.00080
Cl9 -0.00013 -0.00044 0.00016
Cl10 -0.00034 -0.00007 0.00116
Cl11 -0.00076 -0.00197 0.00043
Cl12 -0.00021 -0.00016 0.00062
Cl13 -0.00021 -0.00003 -0.00033
Cl14 -0.00025 -0.00028 -0.00188
Cl15 -0.00012 0.00050 0.00062
Cl16 -0.00006 -0.00028 -0.00058
Cl17 -0.00078 0.00114 -0.00097
Cl18 0.00054 0.00056 0.00032
Cl19 0.00019 -0.00055 -0.00039
Cl20 -0.00149 0.00024 -0.00104
Cl21 0.00012 0.00039 0.00076
Cl22 -0.00008 -0.00009 0.00046
Cl23 0.00046 0.00064 0.00096
Cl24 -0.00032 -0.00054 0.00126
Cl25 -0.00140 0.01188 0.00037
Cl26 -0.00079 0.01058 -0.00009
Cl27 0.00077 -0.00172 -0.00058
Cl28 0.00463 0.00946 -0.00415
Cl29 0.01642 0.04271 0.00148
Cl30 -0.00054 -0.00048 -0.00029
Cl31 0.02203 0.05299 0.00305
Cl32 0.00412 0.00890 -0.00332
Cl33 0.00033 -0.00239 -0.00046
Cl34 0.00010 -0.00104 -0.00021
Cl35 0.00000 -0.00084 -0.00027
Cl36 -0.00087 -0.00151 -0.00013
Rb1 -0.00212 0.00271 -0.00331
Rb2 -0.00014 0.00014 0.00042
Rb3 0.00227 -0.00147 -0.00193
Rb4 -0.00105 -0.00016 -0.00157
Tl1 -0.00013 0.00011 -0.00002
Tl2 0.00229 0.00482 0.00135
Tl3 -0.00170 0.00148 0.00328
Tl4 -0.00254 0.00115 0.00257
V1 0.00044 -0.00066 0.00098
V2 0.00023 0.00098 -0.00061
V3 0.00631 -0.00502 0.00936
V4 -0.00046 -0.00033 -0.00132
V5 0.00104 0.00034 0.00156
V6 -0.00013 -0.00055 -0.00160
V7 0.00006 0.00009 0.00034
V8 0.00036 0.00111 0.00005
V9 -0.05487 -0.13179 -0.01212
V10 -0.00060 0.00224 0.00045
V11 0.00672 -0.00467 0.01073
V12 0.00085 0.00196 0.00063
K1 0.00009 -0.00008 -0.00050
K2 0.00000 0.00032 -0.00031
K3 0.00065 0.00163 0.00053
K4 0.00262 -0.00070 -0.00107

V9 moved by -0.00479 -0.01422 0.00001; energy -139168.404428
Cl1 0.00038 -0.00003 0.00164
Cl2 0.00016 -0.00008 0.00074
Cl3 0.00013 0.00072 0.00036
Cl4 0.00128 -0.00033 0.00054
Cl5 -0.00004 -0.00005 0.00078
Cl6 -0.00008 0.00021 -0.00006
Cl7 0.00066 -0.00081 0.00113
Cl8 -0.00012 -0.00028 0.00131
Cl9 -0.00034 0.00013 -0.00010
Cl10 -0.00037 0.00030 -0.00035
Cl11 0.00061 0.00113 -0.00124
Cl12 -0.00020 0.00001 0.00053
Cl13 0.00016 -0.00071 0.00042
Cl14 0.00013 -0.00026 0.00127
Cl15 0.00015 0.00062 0.00029
Cl16 0.00001 -0.00030 0.00063
Cl17 0.00021 -0.00090 0.00061
Cl18 0.00039 0.00004 0.00053
Cl19 0.00010 -0.00030 0.00072
Cl20 0.00129 -0.00074 0.00050
Cl21 -0.00003 0.00057 0.00040
Cl22 0.00003 0.00072 0.00027
Cl23 0.00038 0.00052 0.00026
Cl24 0.00081 0.00108 -0.00087
Cl25 0.00043 -0.01081 -0.00046
Cl26 0.00148 -0.01064 -0.00037
Cl27 -0.00076 0.00101 -0.00054
Cl28 -0.00436 -0.00921 0.00335
Cl29 -0.01799 -0.04524 -0.00213
Cl30 0.00025 0.00025 -0.00073
Cl31 -0.01976 -0.04869 -0.00306
Cl32 -0.00373 -0.00816 0.00406
Cl33 -0.00049 0.00112 -0.00035
Cl34 -0.00072 0.00052 -0.00086
Cl35 -0.00020 0.00034 -0.00050
Cl36 0.00017 0.00051 -0.00043
Rb1 0.00154 -0.00268 0.00319
Rb2 0.00019 0.00010 -0.00052
Rb3 -0.00244 0.00067 0.00244
Rb4 0.00098 -0.00059 0.00140
Tl1 0.00025 -0.00002 -0.00054
Tl2 -0.00250 -0.00416 -0.00105
Tl3 0.00209 -0.00049 -0.00233
Tl4 0.00310 -0.00092 -0.00218
V1 -0.00067 -0.00011 -0.00154
V2 0.00000 -0.00070 0.00050
V3 -0.00692 0.00442 -0.00985
V4 -0.00014 -0.00104 -0.00092
V5 -0.00037 0.00073 -0.00085
V6 -0.00028 -0.00069 0.00011
V7 -0.00030 0.00044 -0.00130
V8 -0.00069 -0.00095 -0.00015
V9 0.05503 0.13029 0.01277
V10 0.00130 -0.00020 0.00134
V11 -0.00706 0.00486 -0.00956
V12 -0.00021 -0.00098 0.00076
K1 -0.00010 0.00001 -0.00064
K2 -0.00009 0.00012 -0.00065
K3 -0.00069 -0.00130 -0.00028
K4 -0.00203 0.00090 0.00160

V9 moved by 0.00333 0.00548 0.01356; energy -139168.404292
Cl1 -0.00059 -0.00152 -0.00142
Cl2 0.00049 -0.00050 -0.00098
Cl3 0.00013 -0.00041 -0.00064
Cl4 -0.00169 -0.00022 0.00036
Cl5 -0.00005 -0.00068 -0.00088
Cl6 -0.00031 -0.00147 -0.00022
Cl7 -0.00123 0.00070 -0.00102
Cl8 -0.00015 -0.00063 -0.00151
Cl9 -0.00034 0.00003 0.00017
Cl10 -0.00002 0.00119 0.00010
Cl11 -0.00068 -0.00140 0.00049
Cl12 -0.00014 0.00022 -0.00004
Cl13 0.00059 -0.00112 -0.00130
Cl14 -0.00081 -0.00179 -0.00192
Cl15 -0.00016 0.00093 0.00030
Cl16 0.00009 -0.00093 -0.00122
Cl17 -0.00185 0.00069 -0.00154
Cl18 0.00064 0.00169 -0.00089
Cl19 0.00043 -0.00108 -0.00098
Cl20 -0.00236 -0.00077 0.00014
Cl21 0.00015 0.00095 0.00007
Cl22 -0.00054 0.00065 -0.00061
Cl23 0.00053 0.00122 -0.00017
Cl24 0.00023 0.00033 0.00087
Cl25 0.00681 0.00268 0.01015
Cl26 0.00690 0.00154 0.00878
Cl27 0.00046 -0.00105 0.00008
Cl28 -0.00291 0.00100 0.04469
Cl29 0.00924 0.02067 0.00898
Cl30 -0.00044 0.00011 -0.00010
Cl31 0.01216 0.02420 0.01072
Cl32 -0.00298 0.00091 0.03880
Cl33 0.00003 -0.00176 -0.00010
Cl34 0.00008 -0.00067 0.00040
Cl35 -0.00003 -0.00083 -0.00028
Cl36 -0.00053 -0.00126 0.00019
Rb1 -0.00093 -0.00190 -0.00162
Rb2 0.00023 0.00061 0.00227
Rb3 -0.00112 -0.00196 -0.00157
Rb4 0.00038 -0.00289 -0.00013
Tl1 0.00036 0.00030 0.00464
Tl2 0.00123 0.00309 0.00038
Tl3 -0.00197 0.00448 0.00198
Tl4 -0.00280 0.00356 0.00042
V1 0.00054 0.00038 0.00121
V2 0.00013 -0.00004 -0.00032
V3 0.01502 0.00363 0.00931
V4 -0.00006 -0.00153 0.00025
V5 0.00114 0.00156 0.00192
V6 -0.00025 -0.00159 -0.00045
V7 0.00006 0.00141 0.00166
V8 0.00022 0.00029 0.00023
V9 -0.05126 -0.05854 -0.13938
V10 -0.00042 0.00150 -0.00004
V11 0.01583 0.00445 0.01047
V12 0.00077 0.00123 0.00007
K1 0.00006 -0.00033 0.00028
K2 -0.00008 0.00011 0.00033
K3 0.00039 0.00118 0.00017
K4 0.00140 -0.00063 -0.00153

V9 moved by -0.00333 -0.00548 -0.01356; energy -139168.404289
Cl1 0.00095 0.00142 0.00170
Cl2 -0.00064 0.00090 0.00151
Cl3 0.00012 0.00010 0.00050
Cl4 0.00227 0.00056 -0.00048
Cl5 0.00008 0.00036 0.00110
Cl6 -0.00004 -0.00002 -0.00014
Cl7 0.00161 -0.00058 0.00170
Cl8 -0.00015 0.00011 0.00202
Cl9 -0.00014 -0.00035 -0.00011
Cl10 -0.00068 -0.00097 0.00070
Cl11 0.00053 0.00056 -0.00130
Cl12 -0.00028 -0.00036 0.00119
Cl13 -0.00064 0.00038 0.00139
Cl14 0.00071 0.00124 0.00130
Cl15 0.00019 0.00020 0.00062
Cl16 -0.00014 0.00035 0.00126
Cl17 0.00129 -0.00045 0.00117
Cl18 0.00029 -0.00109 0.00174
Cl19 -0.00014 0.00022 0.00131
Cl20 0.00216 0.00027 -0.00068
Cl21 -0.00005 0.00002 0.00109
Cl22 0.00049 -0.00002 0.00133
Cl23 0.00031 -0.00006 0.00139
Cl24 0.00026 0.00021 -0.00048
Cl25 -0.00769 -0.00172 -0.01026
Cl26 -0.00632 -0.00149 -0.00923
Cl27 -0.00045 0.00034 -0.00121
Cl28 0.00282 -0.00096 -0.04188
Cl29 -0.00938 -0.02028 -0.00897
Cl30 0.00016 -0.00035 -0.00093
Cl31 -0.01146 -0.02309 -0.01143
Cl32 0.00370 0.00005 -0.04162
Cl33 -0.00019 0.00049 -0.00071
Cl34 -0.00070 0.00016 -0.00147
Cl35 -0.00017 0.00033 -0.00048
Cl36 -0.00016 0.00027 -0.00076
Rb1 0.00035 0.00191 0.00152
Rb2 -0.00019 -0.00037 -0.00236
Rb3 0.00096 0.00115 0.00207
Rb4 -0.00046 0.00213 -0.00005
Tl1 -0.00024 -0.00021 -0.00520
Tl2 -0.00143 -0.00244 -0.00008
Tl3 0.00236 -0.00348 -0.00103
Tl4 0.00336 -0.00335 -0.00002
V1 -0.00078 -0.00116 -0.00177
V2 0.00010 0.00032 0.00021
V3 -0.01585 -0.00435 -0.00998
V4 -0.00055 0.00015 -0.00248
V5 -0.00047 -0.00049 -0.00121
V6 -0.00016 0.00035 -0.00104
V7 -0.00029 -0.00088 -0.00262
V8 -0.00054 -0.00013 -0.00034
V9 0.05159 0.05737 0.14003
V10 0.00111 0.00053 0.00184
V11 -0.01595 -0.00414 -0.00912
V12 -0.00012 -0.00025 0.00131
K1 -0.00008 0.00026 -0.00142
K2 -0.00001 0.00033 -0.00129
K3 -0.00044 -0.00085 0.00008
K4 -0.00081 0.00083 0.00207

V10 moved by 0.01500 -0.00002 -0.00004; energy -139168.404384
Cl1 -0.00004 -0.00041 0.00033
Cl2 0.00002 0.00037 -0.00005
Cl3 0.00007 -0.00004 -0.00007
Cl4 0.00034 -0.00015 0.00033
Cl5 0.00015 -0.00022 -0.00009
Cl6 -0.00095 -0.00039 -0.00154
Cl7 0.00015 -0.00008 0.00020
Cl8 -0.00003 -0.00027 0.00024
Cl9 -0.00030 -0.00086 -0.00128
Cl10 -0.00056 0.00002 0.00024
Cl11 -0.00242 -0.00113 -0.00030
Cl12 -0.00027 -0.00013 0.00025
Cl13 0.00013 -0.00036 -0.00022
Cl14 -0.00016 0.00002 -0.00041
Cl15 -0.00006 -0.00015 -0.00086
Cl16 -0.00004 -0.00024 -0.00017
Cl17 -0.00019 0.00004 -0.00023
Cl18 0.00021 0.00018 0.00032
Cl19 0.00027 -0.00055 0.00030
Cl20 -0.00049 -0.00054 0.00000
Cl21 -0.00007 0.00041 0.00049
Cl22 -0.00061 0.00058 -0.00134
Cl23 0.00035 0.00051 0.00027
Cl24 -0.00223 -0.00053 0.00037
Cl25 0.00019 0.00060 0.00029
Cl26 0.00053 -0.00066 -0.00039
Cl27 0.04244 -0.01547 0.00246
Cl28 0.00007 0.00031 -0.00017
Cl29 -0.00059 0.00127 -0.00036
Cl30 0.01458 0.01597 0.00144
Cl31 0.00020 0.00105 -0.00021
Cl32 0.00022 0.00063 0.00017
Cl33 0.04180 -0.01659 0.00310
Cl34 0.01636 0.01554 0.00225
Cl35 0.01003 0.00050 -0.00668
Cl36 0.01052 0.00032 -0.00694
Rb1 -0.00135 -0.00076 -0.00063
Rb2 0.00008 0.00005 0.00012
Rb3 0.00070 0.00057 0.00025
Rb4 -0.00069 -0.00251 -0.00192
Tl1 0.00040 -0.00015 0.00017
Tl2 0.00446 0.00225 -0.00322
Tl3 -0.00272 -0.00082 0.00077
Tl4 -0.00130 -0.00173 0.00207
V1 -0.00023 -0.00033 -0.00039
V2 0.00105 0.00042 0.00041
V3 0.00007 -0.00009 0.00045
V4 0.00000 -0.00073 -0.00092
V5 0.00055 0.00069 0.00027
V6 0.00070 -0.00020 -0.00027
V7 -0.00027 0.00042 -0.00026
V8 0.00549 0.00566 0.01395
V9 -0.00081 -0.00123 -0.00001
V10 -0.14676 -0.00915 -0.01665
V11 0.00019 -0.00014 0.00063
V12 0.00574 0.00622 0.01463
K1 -0.00014 -0.00009 -0.00043
K2 -0.00023 0.00028 -0.00015
K3 0.00468 0.00129 -0.00087
K4 0.00074 0.00056 0.00028

V10 moved by -0.01500 0.00002 0.00004; energy -139168.404373
Cl1 0.00040 0.00030 -0.00006
Cl2 -0.00018 0.00003 0.00058
Cl3 0.00018 -0.00027 -0.00006
Cl4 0.00024 0.00049 -0.00046
Cl5 -0.00012 -0.00009 0.00030
Cl6 0.00060 -0.00111 0.00118
Cl7 0.00022 0.00020 0.00046
Cl8 -0.00027 -0.00026 0.00028
Cl9 -0.00018 0.00055 0.00135
Cl10 -0.00015 0.00021 0.00056
Cl11 0.00228 0.00029 -0.00052
Cl12 -0.00015 -0.00001 0.00090
Cl13 -0.00017 -0.00038 0.00031
Cl14 0.00005 -0.00055 -0.00020
Cl15 0.00009 0.00126 0.00177
Cl16 -0.00001 -0.00034 0.00022
Cl17 -0.00037 0.00020 -0.00013
Cl18 0.00072 0.00042 0.00054
Cl19 0.00001 -0.00030 0.00003
Cl20 0.00029 0.00004 -0.00054
Cl21 0.00016 0.00055 0.00067
Cl22 0.00055 0.00005 0.00206
Cl23 0.00049 0.00065 0.00094
Cl24 0.00271 0.00106 0.00003
Cl25 -0.00091 0.00031 -0.00034
Cl26 -0.00009 0.00075 -0.00011
Cl27 -0.04592 0.01624 -0.00427
Cl28 0.00016 -0.00011 -0.00034
Cl29 0.00092 0.00006 0.00040
Cl30 -0.01475 -0.01566 -0.00236
Cl31 0.00003 -0.00090 -0.00050
Cl32 0.00022 0.00016 0.00029
Cl33 -0.03867 0.01389 -0.00325
Cl34 -0.01710 -0.01659 -0.00342
Cl35 -0.01015 -0.00100 0.00566
Cl36 -0.01130 -0.00133 0.00665
Rb1 0.00077 0.00076 0.00053
Rb2 -0.00003 0.00019 -0.00021
Rb3 -0.00084 -0.00137 0.00025
Rb4 0.00061 0.00177 0.00175
Tl1 -0.00028 0.00024 -0.00075
Tl2 -0.00465 -0.00159 0.00350
Tl3 0.00311 0.00181 0.00017
Tl4 0.00185 0.00197 -0.00166
V1 0.00000 -0.00044 -0.00016
V2 -0.00082 -0.00015 -0.00053
V3 -0.00063 -0.00052 -0.00087
V4 -0.00060 -0.00064 -0.00132
V5 0.00012 0.00038 0.00044
V6 -0.00112 -0.00103 -0.00121
V7 0.00004 0.00012 -0.00070
V8 -0.00569 -0.00543 -0.01389
V9 0.00112 0.00012 0.00066
V10 0.14766 0.01112 0.01847
V11 -0.00057 0.00035 0.00048
V12 -0.00520 -0.00531 -0.01339
K1 0.00012 0.00002 -0.00071
K2 0.00014 0.00017 -0.00080
K3 -0.00474 -0.00096 0.00112
K4 -0.00016 -0.00036 0.00025

V10 moved by 0.00479 0.01422 -0.00001; energy -139168.404394
Cl1 0.00007 -0.00032 0.00046
Cl2 -0.00011 0.00011 0.00060
Cl3 -0.00013 0.00033 -0.00001
Cl4 -0.00019 -0.00050 0.00103
Cl5 0.00005 0.00005 0.00013
Cl6 -0.00079 0.00047 -0.00071
Cl7 0.00014 -0.00030 0.00042
Cl8 -0.00012 -0.00014 0.00124
Cl9 -0.00055 -0.00003 -0.00152
Cl10 -0.00048 0.00008 0.00002
Cl11 -0.00151 0.00042 -0.00122
Cl12 -0.00026 -0.00005 0.00012
Cl13 -0.00022 -0.00100 0.00026
Cl14 0.00053 -0.00063 -0.00005
Cl15 -0.00022 0.00055 -0.00115
Cl16 -0.00009 -0.00035 0.00026
Cl17 -0.00033 -0.00089 -0.00026
Cl18 0.00036 0.00013 0.00008
Cl19 0.00016 -0.00046 0.00093
Cl20 -0.00095 -0.00151 0.00049
Cl21 -0.00027 0.00068 0.00032
Cl22 -0.00053 0.00129 -0.00049
Cl23 0.00037 0.00061 -0.00001
Cl24 -0.00101 0.00079 -0.00046
Cl25 0.00045 -0.00095 -0.00002
Cl26 0.00068 -0.00161 -0.00057
Cl27 -0.00086 0.01109 -0.00011
Cl28 0.00014 -0.00083 -0.00036
Cl29 -0.00025 0.00022 0.00011
Cl30 0.02003 0.05137 0.00363
Cl31 0.00053 -0.00060 -0.00019
Cl32 0.00036 -0.00008 0.00021
Cl33 -0.00162 0.01010 -0.00018
Cl34 0.02035 0.04897 0.00395
Cl35 0.00397 0.00861 -0.00497
Cl36 0.00419 0.00898 -0.00490
Rb1 -0.00171 0.00066 0.00217
Rb2 0.00001 0.00032 -0.00013
Rb3 0.00121 0.00220 0.00085
Rb4 -0.00221 0.00065 0.00189
Tl1 0.00023 -0.00009 -0.00032
Tl2 0.00291 -0.00121 -0.00281
Tl3 -0.00253 0.00373 -0.00416
Tl4 -0.00083 0.00041 -0.00148
V1 -0.00008 -0.00028 -0.00134
V2 0.00089 -0.00024 0.00095
V3 0.00015 0.00080 0.00003
V4 -0.00009 -0.00090 -0.00069
V5 0.00050 0.00129 -0.00039
V6 0.00049 -0.00082 0.00039
V7 -0.00013 0.00044 -0.00103
V8 0.00654 -0.00505 0.00996
V9 -0.00086 0.00069 0.00031
V10 -0.05649 -0.13526 -0.01165
V11 0.00016 0.00155 0.00069
V12 0.00698 -0.00445 0.01063
K1 -0.00013 -0.00007 -0.00043
K2 -0.00018 0.00033 -0.00022
K3 0.00226 -0.00075 -0.00106
K4 0.00101 0.00146 0.00080

V10 moved by -0.00479 -0.01422 0.00001; energy -139168.404360
Cl1 0.00029 0.00022 -0.00020
Cl2 -0.00005 0.00028 -0.00007
Cl3 0.00038 -0.00064 -0.00012
Cl4 0.00077 0.00083 -0.00115
Cl5 -0.00002 -0.00036 0.00009
Cl6 0.00044 -0.00196 0.00035
Cl7 0.00023 0.00042 0.00024
Cl8 -0.00019 -0.00039 -0.00073
Cl9 0.00007 -0.00028 0.00159
Cl10 -0.00022 0.00015 0.00078
Cl11 0.00136 -0.00125 0.00041
Cl12 -0.00016 -0.00009 0.00103
Cl13 0.00018 0.00026 -0.00017
Cl14 -0.00065 0.00009 -0.00056
Cl15 0.00025 0.00058 0.00206
Cl16 0.00004 -0.00023 -0.00021
Cl17 -0.00024 0.00113 -0.00010
Cl18 0.00057 0.00047 0.00077
Cl19 0.00014 -0.00039 -0.00061
Cl20 0.00075 0.00101 -0.00103
Cl21 0.00036 0.00028 0.00085
Cl22 0.00048 -0.00066 0.00122
Cl23 0.00047 0.00055 0.00122
Cl24 0.00149 -0.00027 0.00085
Cl25 -0.00117 0.00186 -0.00003
Cl26 -0.00023 0.00170 0.00006
Cl27 0.00111 -0.01196 -0.00097
Cl28 0.00008 0.00103 -0.00016
Cl29 0.00057 0.00111 -0.00007
Cl30 -0.01828 -0.04755 -0.00391
Cl31 -0.00031 0.00076 -0.00052
Cl32 0.00008 0.00087 0.00025
Cl33 0.00125 -0.01122 -0.00067
Cl34 -0.02304 -0.05367 -0.00576
Cl35 -0.00413 -0.00905 0.00394
Cl36 -0.00493 -0.01005 0.00462
Rb1 0.00114 -0.00067 -0.00228
Rb2 0.00003 -0.00007 0.00004
Rb3 -0.00135 -0.00301 -0.00036
Rb4 0.00211 -0.00140 -0.00205
Tl1 -0.00011 0.00019 -0.00026
Tl2 -0.00311 0.00185 0.00310
Tl3 0.00293 -0.00278 0.00513
Tl4 0.00138 -0.00017 0.00187
V1 -0.00015 -0.00049 0.00079
V2 -0.00066 0.00051 -0.00106
V3 -0.00070 -0.00141 -0.00046
V4 -0.00051 -0.00047 -0.00154
V5 0.00017 -0.00022 0.00109
V6 -0.00091 -0.00042 -0.00188
V7 -0.00011 0.00009 0.00008
V8 -0.00681 0.00521 -0.01000
V9 0.00116 -0.00181 0.00034
V10 0.05723 0.13747 0.01343
V11 -0.00054 -0.00135 0.00042
V12 -0.00638 0.00544 -0.00930
K1 0.00011 0.00000 -0.00072
K2 0.00009 0.00011 -0.00074
K3 -0.00231 0.00108 0.00132
K4 -0.00043 -0.00126 -0.00026

V10 moved by 0.00333 0.00548 0.01356; energy -139168.404295
Cl1 0.00008 0.00027 -0.00012
Cl2 -0.00012 0.00062 -0.00038
Cl3 0.00071 -0.00065 -0.00113
Cl4 0.00035 0.00027 0.00065
Cl5 0.00017 0.00118 -0.00116
Cl6 -0.00159 0.00001 -0.00135
Cl7 0.00010 0.00002 -0.00011
Cl8 -0.00006 0.00040 -0.00032
Cl9 -0.00115 -0.00147 -0.00154
Cl10 -0.00056 -0.00031 -0.00038
Cl11 -0.00230 -0.00081 -0.00002
Cl12 -0.00019 -0.00050 -0.00067
Cl13 0.00003 -0.00038 -0.00039
Cl14 -0.00002 -0.00009 -0.00014
Cl15 -0.00091 -0.00092 -0.00126
Cl16 0.00000 0.00003 -0.00053
Cl17 -0.00029 -0.00053 -0.00016
Cl18 0.00021 -0.00023 -0.00033
Cl19 0.00054 0.00074 -0.00024
Cl20 -0.00078 -0.00102 0.00062
Cl21 0.00078 -0.00012 -0.00071
Cl22 -0.00174 0.00121 -0.00127
Cl23 0.00045 0.00021 -0.00079
Cl24 -0.00200 -0.00014 0.00065
Cl25 0.00016 0.00010 0.00069
Cl26 0.00046 -0.00074 -0.00013
Cl27 0.00761 0.00163 0.00967
Cl28 -0.00007 0.00005 0.00015
Cl29 -0.00005 0.00128 0.00049
Cl30 0.01031 0.02372 0.00968
Cl31 0.00027 -0.00003 0.00039
Cl32 0.00008 0.00056 0.00007
Cl33 0.00609 0.00118 0.00858
Cl34 0.01182 0.02345 0.01153
Cl35 -0.00391 0.00132 0.04129
Cl36 -0.00290 0.00137 0.04242
Rb1 -0.00181 0.00267 0.00112
Rb2 -0.00002 0.00004 0.00066
Rb3 0.00069 0.00123 0.00018
Rb4 -0.00246 0.00240 0.00029
Tl1 0.00021 -0.00055 0.00109
Tl2 -0.00141 -0.00185 -0.00234
Tl3 -0.00056 -0.00251 -0.00182
Tl4 0.00094 -0.00354 0.00015
V1 -0.00022 -0.00116 0.00001
V2 0.00101 0.00091 0.00136
V3 0.00000 -0.00015 0.00009
V4 -0.00002 0.00042 0.00088
V5 0.00031 0.00026 0.00000
V6 0.00061 0.00014 0.00068
V7 0.00018 -0.00056 0.00092
V8 0.01603 0.00392 0.01002
V9 -0.00063 -0.00047 -0.00045
V10 -0.05237 -0.05914 -0.13977
V11 0.00025 0.00058 0.00000
V12 0.01571 0.00440 0.01052
K1 0.00017 0.00020 0.00243
K2 0.00013 0.00068 0.00158
K3 0.00098 -0.00060 -0.00163
K4 0.00073 0.00099 0.00028

V10 moved by -0.00333 -0.00548 -0.01356; energy -139168.404256
Cl1 0.00028 -0.00037 0.00038
Cl2 -0.00004 -0.00023 0.00091
Cl3 -0.00046 0.00033 0.00099
Cl4 0.00023 0.00007 -0.00077
Cl5 -0.00014 -0.00150 0.00138
Cl6 0.00124 -0.00150 0.00100
Cl7 0.00026 0.00010 0.00077
Cl8 -0.00025 -0.00093 0.00083
Cl9 0.00068 0.00116 0.00162
Cl10 -0.00015 0.00054 0.00118
Cl11 0.00216 -0.00002 -0.00079
Cl12 -0.00022 0.00035 0.00182
Cl13 -0.00007 -0.00036 0.00048
Cl14 -0.00009 -0.00045 -0.00047
Cl15 0.00095 0.00204 0.00217
Cl16 -0.00005 -0.00061 0.00058
Cl17 -0.00028 0.00076 -0.00020
Cl18 0.00073 0.00083 0.00118
Cl19 -0.00025 -0.00159 0.00056
Cl20 0.00059 0.00053 -0.00116
Cl21 -0.00069 0.00108 0.00188
Cl22 0.00168 -0.00058 0.00199
Cl23 0.00039 0.00095 0.00200
Cl24 0.00248 0.00067 -0.00026
Cl25 -0.00089 0.00082 -0.00074
Cl26 -0.00001 0.00083 -0.00037
Cl27 -0.00744 -0.00239 -0.01073
Cl28 0.00029 0.00015 -0.00067
Cl29 0.00037 0.00005 -0.00046
Cl30 -0.01010 -0.02297 -0.01070
Cl31 -0.00004 0.00018 -0.00110
Cl32 0.00036 0.00023 0.00039
Cl33 -0.00640 -0.00240 -0.00943
Cl34 -0.01294 -0.02498 -0.01260
Cl35 0.00344 -0.00203 -0.03891
Cl36 0.00254 -0.00212 -0.04628
Rb1 0.00124 -0.00269 -0.00123
Rb2 0.00007 0.00021 -0.00075
Rb3 -0.00083 -0.00204 0.00032
Rb4 0.00236 -0.00312 -0.00045
Tl1 -0.00009 0.00065 -0.00167
Tl2 0.00120 0.00250 0.00264
Tl3 0.00095 0.00349 0.00275
Tl4 -0.00039 0.00379 0.00025
V1 -0.00001 0.00039 -0.00056
V2 -0.00078 -0.00064 -0.00148
V3 -0.00055 -0.00046 -0.00051
V4 -0.00058 -0.00180 -0.00311
V5 0.00036 0.00081 0.00071
V6 -0.00102 -0.00138 -0.00216
V7 -0.00041 0.00109 -0.00187
V8 -0.01607 -0.00365 -0.00987
V9 0.00094 -0.00065 0.00110
V10 0.05300 0.06113 0.14170
V11 -0.00063 -0.00038 0.00111
V12 -0.01533 -0.00352 -0.00938
K1 -0.00018 -0.00027 -0.00358
K2 -0.00022 -0.00024 -0.00253
K3 -0.00102 0.00093 0.00188
K4 -0.00015 -0.00078 0.00025

V11 moved by 0.01500 -0.00002 -0.00004; energy -139168.404352
Cl1 0.00013 -0.00018 -0.00015
Cl2 -0.00013 0.00002 0.00001
Cl3 0.00029 -0.00014 -0.00012
Cl4 0.00023 0.00020 -0.00018
Cl5 -0.00022 -0.00017 -0.00007
Cl6 -0.00007 -0.00068 -0.00032
Cl7 -0.00003 0.00011 0.00016
Cl8 -0.00024 -0.00034 0.00040
Cl9 -0.00038 -0.00014 0.00003
Cl10 -0.00006 0.00023 0.00020
Cl11 0.00056 -0.00036 -0.00025
Cl12 0.00030 0.00042 -0.00019
Cl13 -0.00241 0.00018 -0.00039
Cl14 0.01114 -0.00581 -0.00488
Cl15 -0.00043 0.00097 0.00052
Cl16 -0.00006 -0.00079 -0.00145
Cl17 0.01582 -0.00983 0.01264
Cl18 0.00040 -0.00037 0.00122
Cl19 -0.00068 -0.00165 -0.00080
Cl20 0.04668 0.01573 -0.00914
Cl21 0.00018 0.00029 0.00058
Cl22 -0.00012 0.00031 0.00038
Cl23 0.00037 0.00048 0.00057
Cl24 0.00000 -0.00004 0.00030
Cl25 0.00987 -0.00426 -0.00393
Cl26 -0.00230 0.00076 -0.00071
Cl27 0.00007 -0.00054 -0.00057
Cl28 0.04045 0.01379 -0.00848
Cl29 -0.00042 -0.00064 -0.00103
Cl30 -0.00019 0.00009 -0.00043
Cl31 0.01495 -0.01023 0.01239
Cl32 0.00014 -0.00001 -0.00131
Cl33 -0.00022 -0.00011 -0.00033
Cl34 -0.00135 -0.00105 -0.00040
Cl35 -0.00031 0.00016 -0.00037
Cl36 -0.00054 -0.00055 -0.00021
Rb1 0.00050 -0.00057 0.00065
Rb2 -0.00102 0.00025 -0.00105
Rb3 0.00462 -0.00210 0.00018
Rb4 -0.00191 0.00065 -0.00062
Tl1 -0.00024 0.00034 0.00008
Tl2 0.00008 0.00056 0.00034
Tl3 0.00478 -0.00336 -0.00066
Tl4 0.00009 0.00016 0.00018
V1 0.00016 -0.00026 -0.00020
V2 -0.00008 0.00004 0.00031
V3 0.00059 -0.00035 0.00039
V4 -0.00100 -0.00057 -0.00127
V5 0.00598 0.00623 0.01487
V6 0.00021 -0.00025 -0.00076
V7 0.00084 0.00036 0.00010
V8 0.00006 -0.00031 -0.00038
V9 0.00554 0.00485 0.01426
V10 0.00073 0.00126 0.00119
V11 -0.15063 -0.00575 -0.01873
V12 0.00012 0.00073 0.00046
K1 0.00006 -0.00010 -0.00053
K2 0.00049 -0.00006 -0.00011
K3 -0.00111 0.00212 0.00025
K4 -0.00031 0.00029 -0.00265

V11 moved by -0.01500 0.00002 0.00004; energy -139168.404358
Cl1 0.00022 0.00008 0.00041
Cl2 -0.00003 0.00038 0.00052
Cl3 -0.00004 -0.00017 -0.00002
Cl4 0.00035 0.00014 0.00006
Cl5 0.00025 -0.00015 0.00029
Cl6 -0.00028 -0.00081 -0.00004
Cl7 0.00039 0.00001 0.00050
Cl8 -0.00007 -0.00018 0.00011
Cl9 -0.00010 -0.00017 0.00003
Cl10 -0.00064 -0.00001 0.00060
Cl11 -0.00071 -0.00048 -0.00056
Cl12 -0.00072 -0.00057 0.00134
Cl13 0.00236 -0.00091 0.00048
Cl14 -0.01115 0.00507 0.00408
Cl15 0.00047 0.00016 0.00040
Cl16 0.00001 0.00021 0.00149
Cl17 -0.01628 0.00978 -0.01258
Cl18 0.00053 0.00097 -0.00037
Cl19 0.00096 0.00079 0.00112
Cl20 -0.04338 -0.01463 0.00805
Cl21 -0.00008 0.00067 0.00059
Cl22 0.00007 0.00033 0.00035
Cl23 0.00048 0.00068 0.00065
Cl24 0.00049 0.00057 0.00009
Cl25 -0.01069 0.00534 0.00407
Cl26 0.00275 -0.00067 0.00020
Cl27 -0.00007 -0.00017 -0.00056
Cl28 -0.04364 -0.01511 0.00848
Cl29 0.00075 0.00197 0.00107
Cl30 -0.00009 -0.00033 -0.00060
Cl31 -0.01481 0.01066 -0.01354
Cl32 0.00029 0.00080 0.00178
Cl33 0.00006 -0.00116 -0.00047
Cl34 0.00072 0.00054 -0.00066
Cl35 0.00011 -0.00067 -0.00040
Cl36 -0.00015 -0.00045 -0.00035
Rb1 -0.00108 0.00057 -0.00075
Rb2 0.00107 0.00000 0.00097
Rb3 -0.00473 0.00129 0.00032
Rb4 0.00184 -0.00141 0.00044
Tl1 0.00036 -0.00025 -0.00066
Tl2 -0.00030 0.00008 -0.00005
Tl3 -0.00442 0.00437 0.00160
Tl4 0.00046 0.00009 0.00024
V1 -0.00039 -0.00051 -0.00036
V2 0.00032 0.00024 -0.00042
V3 -0.00114 -0.00027 -0.00082
V4 0.00040 -0.00081 -0.00097
V5 -0.00519 -0.00510 -0.01400
V6 -0.00063 -0.00100 -0.00073
V7 -0.00107 0.00017 -0.00105
V8 -0.00038 0.00047 0.00028
V9 -0.00534 -0.00601 -0.01377
V10 -0.00004 0.00078 0.00060
V11 0.15012 0.00589 0.01988
V12 0.00053 0.00025 0.00092
K1 -0.00007 0.00003 -0.00060
K2 -0.00059 0.00051 -0.00085
K3 0.00106 -0.00178 0.00000
K4 0.00089 -0.00009 0.00316

V11 moved by 0.00479 0.01422 -0.00001; energy -139168.404413
Cl1 0.00020 -0.00009 -0.00039
Cl2 -0.00009 0.00025 -0.00041
Cl3 0.00013 -0.00026 0.00012
Cl4 0.00111 0.00011 -0.00101
Cl5 0.00008 -0.00003 -0.00044
Cl6 -0.00044 -0.00146 -0.00016
Cl7 0.00009 0.00022 -0.00005
Cl8 0.00046 -0.00025 -0.00081
Cl9 -0.00017 -0.00028 0.00032
Cl10 -0.00030 -0.00003 0.00082
Cl11 -0.00016 -0.00109 0.00055
Cl12 -0.00034 -0.00029 0.00110
Cl13 -0.00129 0.00142 -0.00023
Cl14 -0.00113 0.02967 0.01896
Cl15 0.00023 -0.00012 0.00051
Cl16 -0.00035 0.00055 -0.00119
Cl17 -0.00422 0.02279 -0.01393
Cl18 0.00017 -0.00031 0.00112
Cl19 -0.00064 -0.00080 -0.00108
Cl20 0.02907 0.01974 -0.00665
Cl21 -0.00001 -0.00007 0.00076
Cl22 0.00002 -0.00078 0.00031
Cl23 0.00036 0.00027 0.00088
Cl24 -0.00010 -0.00050 0.00033
Cl25 -0.00218 0.02590 0.01535
Cl26 -0.00132 0.00163 -0.00037
Cl27 0.00001 -0.00133 -0.00072
Cl28 0.02545 0.01830 -0.00625
Cl29 -0.00074 0.00007 -0.00094
Cl30 0.00017 -0.00154 -0.00050
Cl31 -0.00497 0.02196 -0.01574
Cl32 -0.00019 0.00119 -0.00112
Cl33 0.00052 -0.00170 -0.00028
Cl34 -0.00046 -0.00131 0.00006
Cl35 -0.00009 -0.00095 -0.00034
Cl36 -0.00040 -0.00110 -0.00012
Rb1 -0.00063 0.00020 -0.00090
Rb2 -0.00013 -0.00173 -0.00058
Rb3 0.00031 -0.00130 0.00051
Rb4 0.00048 0.00443 -0.00141
Tl1 0.00027 0.00073 0.00113
Tl2 -0.00008 0.00137 0.00029
Tl3 -0.00169 -0.00044 0.00073
Tl4 0.00059 0.00225 0.00247
V1 -0.00005 -0.00055 0.00107
V2 0.00017 0.00041 -0.00100
V3 -0.00006 -0.00104 0.00047
V4 -0.00035 -0.00017 -0.00170
V5 0.00763 -0.00448 0.01104
V6 0.00000 0.00056 -0.00094
V7 0.00017 -0.00043 0.00050
V8 -0.00034 0.00152 -0.00029
V9 0.00749 -0.00549 0.01058
V10 0.00023 0.00263 0.00093
V11 -0.05388 -0.13235 -0.00820
V12 0.00047 0.00150 0.00019
K1 -0.00005 0.00040 -0.00052
K2 -0.00027 0.00013 -0.00103
K3 0.00081 0.00378 -0.00014
K4 0.00039 -0.00171 -0.00166

V11 moved by -0.00479 -0.01422 0.00001; energy -139168.404412
Cl1 0.00016 -0.00001 0.00065
Cl2 -0.00006 0.00015 0.00093
Cl3 0.00012 -0.00005 -0.00026
Cl4 -0.00053 0.00023 0.00088
Cl5 -0.00005 -0.00029 0.00066
Cl6 0.00008 -0.00003 -0.00020
Cl7 0.00028 -0.00010 0.00071
Cl8 -0.00076 -0.00028 0.00132
Cl9 -0.00031 -0.00004 -0.00026
Cl10 -0.00041 0.00025 -0.00001
Cl11 0.00001 0.00025 -0.00135
Cl12 -0.00008 0.00014 0.00005
Cl13 0.00124 -0.00216 0.00031
Cl14 0.00079 -0.02906 -0.01822
Cl15 -0.00020 0.00124 0.00041
Cl16 0.00030 -0.00114 0.00123
Cl17 0.00394 -0.02270 0.01397
Cl18 0.00077 0.00091 -0.00027
Cl19 0.00092 -0.00006 0.00141
Cl20 -0.02754 -0.01974 0.00586
Cl21 0.00010 0.00104 0.00040
Cl22 -0.00007 0.00141 0.00042
Cl23 0.00048 0.00089 0.00034
Cl24 0.00058 0.00103 0.00006
Cl25 0.00164 -0.02603 -0.01667
Cl26 0.00177 -0.00154 -0.00013
Cl27 0.00000 0.00062 -0.00040
Cl28 -0.02686 -0.01856 0.00596
Cl29 0.00106 0.00126 0.00099
Cl30 -0.00046 0.00131 -0.00052
Cl31 0.00491 -0.02168 0.01463
Cl32 0.00063 -0.00039 0.00159
Cl33 -0.00067 0.00043 -0.00052
Cl34 -0.00016 0.00081 -0.00112
Cl35 -0.00011 0.00045 -0.00043
Cl36 -0.00029 0.00010 -0.00044
Rb1 0.00005 -0.00020 0.00080
Rb2 0.00017 0.00197 0.00050
Rb3 -0.00044 0.00049 -0.00001
Rb4 -0.00057 -0.00525 0.00125
Tl1 -0.00015 -0.00064 -0.00172
Tl2 -0.00014 -0.00073 0.00000
Tl3 0.00207 0.00141 0.00021
Tl4 -0.00003 -0.00200 -0.00205
V1 -0.00018 -0.00022 -0.00163
V2 0.00006 -0.00014 0.00089
V3 -0.00050 0.00042 -0.00090
V4 -0.00025 -0.00120 -0.00053
V5 -0.00690 0.00557 -0.01026
V6 -0.00042 -0.00180 -0.00055
V7 -0.00040 0.00096 -0.00146
V8 0.00002 -0.00136 0.00020
V9 -0.00724 0.00436 -0.00999
V10 0.00045 -0.00059 0.00086
V11 0.05343 0.13249 0.00921
V12 0.00018 -0.00051 0.00119
K1 0.00004 -0.00047 -0.00061
K2 0.00017 0.00031 0.00007
K3 -0.00084 -0.00342 0.00039
K4 0.00019 0.00191 0.00219

V11 moved by 0.00333 0.00548 0.01356; energy -139168.404269
Cl1 0.00021 -0.00051 -0.00112
Cl2 -0.00013 -0.00005 -0.00103
Cl3 0.00017 -0.00008 -0.00076
Cl4 0.00101 -0.00023 -0.00144
Cl5 0.00008 -0.00030 -0.00113
Cl6 -0.00050 -0.00133 -0.00082
Cl7 0.00005 0.00008 -0.00067
Cl8 0.00040 -0.00059 -0.00085
Cl9 -0.00034 0.00001 -0.00033
Cl10 -0.00037 0.00056 -0.00048
Cl11 0.00043 -0.00001 -0.00059
Cl12 0.00011 0.00044 -0.00052
Cl13 -0.00230 0.00009 -0.00009
Cl14 -0.00258 0.03093 0.03400
Cl15 -0.00054 0.00130 0.00075
Cl16 -0.00085 -0.00063 -0.00231
Cl17 0.01140 -0.00982 0.02503
Cl18 0.00049 0.00048 0.00061
Cl19 -0.00133 -0.00178 -0.00052
Cl20 0.00764 0.00559 0.00872
Cl21 -0.00005 0.00023 0.00043
Cl22 0.00002 -0.00105 0.00033
Cl23 0.00040 0.00045 -0.00002
Cl24 0.00010 -0.00002 0.00083
Cl25 -0.00404 0.02566 0.02825
Cl26 -0.00199 0.00061 -0.00024
Cl27 0.00002 -0.00095 -0.00033
Cl28 0.00704 0.00554 0.00766
Cl29 -0.00138 -0.00087 -0.00049
Cl30 0.00039 -0.00111 0.00037
Cl31 0.01051 -0.01038 0.02401
Cl32 -0.00060 0.00021 -0.00249
Cl33 0.00009 -0.00048 0.00065
Cl34 -0.00039 -0.00090 0.00042
Cl35 -0.00017 -0.00054 0.00026
Cl36 -0.00035 -0.00080 -0.00018
Rb1 0.00047 -0.00086 0.00127
Rb2 -0.00159 -0.00099 0.00286
Rb3 0.00077 -0.00095 -0.00181
Rb4 -0.00051 0.00031 -0.00279
Tl1 0.00023 0.00106 0.00232
Tl2 0.00000 0.00103 0.00053
Tl3 -0.00151 0.00062 -0.00303
Tl4 0.00055 0.00298 0.00369
V1 0.00013 -0.00011 0.00193
V2 0.00021 0.00004 0.00112
V3 0.00039 -0.00010 0.00135
V4 -0.00051 -0.00095 -0.00022
V5 0.01644 0.00498 0.01096
V6 0.00052 -0.00017 -0.00074
V7 0.00078 0.00057 0.00136
V8 -0.00051 0.00042 -0.00205
V9 0.01592 0.00351 0.01006
V10 0.00041 0.00176 0.00033
V11 -0.05355 -0.05403 -0.14445
V12 0.00005 0.00081 0.00064
K1 -0.00011 0.00007 -0.00003
K2 0.00038 -0.00021 0.00061
K3 0.00053 0.00207 -0.00184
K4 -0.00210 -0.00156 0.00208

V11 moved by -0.00333 -0.00548 -0.01356; energy -139168.404255
Cl1 0.00015 0.00041 0.00138
Cl2 -0.00003 0.00044 0.00156
Cl3 0.00008 -0.00023 0.00063
Cl4 -0.00042 0.00057 0.00132
Cl5 -0.00004 -0.00002 0.00135
Cl6 0.00015 -0.00017 0.00045
Cl7 0.00032 0.00005 0.00134
Cl8 -0.00071 0.00006 0.00136
Cl9 -0.00014 -0.00032 0.00040
Cl10 -0.00033 -0.00033 0.00129
Cl11 -0.00057 -0.00082 -0.00022
Cl12 -0.00053 -0.00059 0.00168
Cl13 0.00225 -0.00082 0.00018
Cl14 0.00212 -0.02899 -0.03237
Cl15 0.00058 -0.00017 0.00017
Cl16 0.00080 0.00005 0.00235
Cl17 -0.01148 0.00935 -0.02470
Cl18 0.00044 0.00013 0.00025
Cl19 0.00161 0.00092 0.00084
Cl20 -0.00800 -0.00617 -0.00928
Cl21 0.00014 0.00073 0.00073
Cl22 -0.00007 0.00168 0.00040
Cl23 0.00044 0.00071 0.00124
Cl24 0.00038 0.00055 -0.00044
Cl25 0.00362 -0.02709 -0.03049
Cl26 0.00244 -0.00052 -0.00025
Cl27 -0.00001 0.00024 -0.00080
Cl28 -0.00666 -0.00526 -0.00817
Cl29 0.00171 0.00221 0.00054
Cl30 -0.00068 0.00088 -0.00139
Cl31 -0.01078 0.01127 -0.02544
Cl32 0.00104 0.00058 0.00296
Cl33 -0.00024 -0.00079 -0.00146
Cl34 -0.00023 0.00039 -0.00148
Cl35 -0.00002 0.00004 -0.00103
Cl36 -0.00034 -0.00020 -0.00038
Rb1 -0.00105 0.00085 -0.00137
Rb2 0.00163 0.00123 -0.00293
Rb3 -0.00091 0.00015 0.00232
Rb4 0.00043 -0.00106 0.00262
Tl1 -0.00011 -0.00097 -0.00291
Tl2 -0.00022 -0.00039 -0.00024
Tl3 0.00191 0.00036 0.00396
Tl4 0.00001 -0.00272 -0.00327
V1 -0.00036 -0.00066 -0.00249
V2 0.00002 0.00024 -0.00123
V3 -0.00095 -0.00052 -0.00178
V4 -0.00009 -0.00042 -0.00202
V5 -0.01549 -0.00380 -0.00998
V6 -0.00093 -0.00107 -0.00075
V7 -0.00101 -0.00004 -0.00231
V8 0.00019 -0.00025 0.00195
V9 -0.01589 -0.00472 -0.00967
V10 0.00028 0.00027 0.00147
V11 0.05323 0.05406 0.14555
V12 0.00060 0.00017 0.00075
K1 0.00010 -0.00014 -0.00111
K2 -0.00048 0.00065 -0.00157
K3 -0.00057 -0.00173 0.00209
K4 0.00270 0.00177 -0.00158

V12 moved by 0.01500 -0.00002 -0.00004; energy -139168.404392
Cl1 -0.00012 0.00027 0.00017
Cl2 -0.00001 -0.00006 0.00027
Cl3 -0.00209 0.00055 -0.00049
Cl4 0.00010 0.00030 -0.00005
Cl5 -0.00001 -0.00084 0.00078
Cl6 0.01532 -0.00976 0.01249
Cl7 0.00013 0.00004 0.00032
Cl8 -0.00019 -0.00032 0.00000
Cl9 0.01101 -0.00535 -0.00421
Cl10 -0.00085 -0.00105 -0.00072
Cl11 0.04237 0.01452 -0.00858
Cl12 -0.00023 -0.00044 -0.00081
Cl13 0.00017 -0.00028 -0.00001
Cl14 -0.00046 -0.00016 -0.00033
Cl15 -0.00003 0.00039 0.00016
Cl16 0.00042 0.00023 -0.00071
Cl17 -0.00021 0.00017 -0.00030
Cl18 0.00024 0.00031 0.00022
Cl19 0.00040 -0.00033 0.00000
Cl20 0.00053 -0.00016 -0.00009
Cl21 -0.00003 0.00030 0.00029
Cl22 -0.00028 0.00034 0.00017
Cl23 0.00034 0.00054 0.00055
Cl24 0.00017 0.00029 0.00002
Cl25 -0.00033 0.00031 0.00001
Cl26 0.00008 0.00051 -0.00014
Cl27 0.01013 -0.00551 -0.00514
Cl28 -0.00007 0.00015 -0.00014
Cl29 0.00014 0.00048 -0.00003
Cl30 -0.00089 -0.00127 -0.00124
Cl31 -0.00078 -0.00083 0.00016
Cl32 0.00018 0.00019 0.00025
Cl33 -0.00248 0.00001 -0.00078
Cl34 0.01305 -0.00950 0.00985
Cl35 -0.00022 -0.00055 -0.00177
Cl36 0.04029 0.01225 -0.00844
Rb1 0.00364 -0.00279 -0.00088
Rb2 0.00050 -0.00019 0.00030
Rb3 0.00000 -0.00029 0.00036
Rb4 -0.00013 -0.00025 0.00003
Tl1 0.00015 -0.00001 -0.00021
Tl2 0.00669 -0.00168 -0.00007
Tl3 0.00164 -0.00047 0.00177
Tl4 -0.00231 0.00161 -0.00042
V1 0.00024 -0.00005 -0.00009
V2 0.00538 0.00534 0.01397
V3 -0.00021 -0.00062 -0.00056
V4 0.00066 -0.00068 -0.00045
V5 0.00022 0.00041 0.00069
V6 0.00006 -0.00048 -0.00058
V7 -0.00080 0.00036 -0.00059
V8 0.00067 0.00009 0.00051
V9 0.00060 -0.00015 0.00054
V10 0.00588 0.00625 0.01467
V11 -0.00040 0.00033 0.00021
V12 -0.14569 -0.00527 -0.01703
K1 -0.00022 0.00017 -0.00032
K2 -0.00103 0.00036 -0.00120
K3 -0.00056 0.00037 -0.00271
K4 -0.00078 0.00190 0.00034

V12 moved by -0.01500 0.00002 0.00004; energy -139168.404382
Cl1 0.00048 -0.00037 0.00009
Cl2 -0.00015 0.00046 0.00026
Cl3 0.00234 -0.00086 0.00035
Cl4 0.00048 0.00003 -0.00007
Cl5 0.00004 0.00052 -0.00056
Cl6 -0.01576 0.00855 -0.01327
Cl7 0.00023 0.00007 0.00034
Cl8 -0.00011 -0.00021 0.00052
Cl9 -0.01157 0.00523 0.00448
Cl10 0.00015 0.00128 0.00152
Cl11 -0.04602 -0.01692 0.00831
Cl12 -0.00019 0.00030 0.00197
Cl13 -0.00022 -0.00047 0.00010
Cl14 0.00035 -0.00037 -0.00028
Cl15 0.00007 0.00073 0.00076
Cl16 -0.00047 -0.00081 0.00077
Cl17 -0.00035 0.00007 -0.00006
Cl18 0.00069 0.00029 0.00063
Cl19 -0.00011 -0.00052 0.00033
Cl20 -0.00072 -0.00033 -0.00046
Cl21 0.00013 0.00066 0.00088
Cl22 0.00023 0.00028 0.00056
Cl23 0.00050 0.00062 0.00066
Cl24 0.00032 0.00024 0.00036
Cl25 -0.00040 0.00060 -0.00006
Cl26 0.00037 -0.00042 -0.00036
Cl27 -0.01004 0.00461 0.00382
Cl28 0.00030 0.00005 -0.00037
Cl29 0.00018 0.00085 0.00007
Cl30 0.00059 0.00103 0.00022
Cl31 0.00100 0.00098 -0.00087
Cl32 0.00026 0.00060 0.00021
Cl33 0.00232 -0.00127 -0.00002
Cl34 -0.01358 0.00872 -0.01053
Cl35 0.00002 0.00005 0.00099
Cl36 -0.03766 -0.01176 0.00742
Rb1 -0.00417 0.00275 0.00078
Rb2 -0.00045 0.00044 -0.00039
Rb3 -0.00014 -0.00052 0.00014
Rb4 0.00005 -0.00050 -0.00021
Tl1 -0.00003 0.00010 -0.00037
Tl2 -0.00695 0.00232 0.00036
Tl3 -0.00125 0.00145 -0.00084
Tl4 0.00286 -0.00137 0.00082
V1 -0.00047 -0.00072 -0.00047
V2 -0.00526 -0.00512 -0.01424
V3 -0.00035 0.00000 0.00013
V4 -0.00126 -0.00070 -0.00179
V5 0.00045 0.00066 0.00003
V6 -0.00048 -0.00076 -0.00091
V7 0.00056 0.00017 -0.00037
V8 -0.00099 0.00008 -0.00061
V9 -0.00029 -0.00097 0.00011
V10 -0.00506 -0.00416 -0.01270
V11 0.00002 -0.00013 0.00090
V12 0.14650 0.00636 0.01835
K1 0.00021 -0.00024 -0.00082
K2 0.00093 0.00008 0.00023
K3 0.00052 -0.00004 0.00298
K4 0.00136 -0.00171 0.00019

V12 moved by 0.00479 0.01422 -0.00001; energy -139168.404432
Cl1 0.00036 -0.00068 0.00027
Cl2 -0.00028 -0.00054 0.00084
Cl3 -0.00129 0.00162 -0.00007
Cl4 -0.00038 -0.00055 0.00009
Cl5 -0.00037 -0.00073 0.00091
Cl6 -0.00493 0.02203 -0.01486
Cl7 0.00035 -0.00118 0.00042
Cl8 -0.00027 -0.00044 0.00088
Cl9 -0.00176 0.02833 0.01797
Cl10 -0.00131 -0.00029 -0.00068
Cl11 0.02664 0.01915 -0.00625
Cl12 -0.00069 0.00077 -0.00062
Cl13 -0.00007 -0.00046 0.00040
Cl14 0.00023 -0.00043 -0.00002
Cl15 0.00006 0.00043 -0.00018
Cl16 -0.00009 -0.00054 0.00058
Cl17 -0.00036 -0.00021 -0.00013
Cl18 0.00038 0.00043 0.00001
Cl19 0.00021 -0.00049 0.00060
Cl20 -0.00025 -0.00080 0.00060
Cl21 0.00006 0.00035 -0.00001
Cl22 -0.00016 0.00046 0.00002
Cl23 0.00117 0.00040 -0.00046
Cl24 0.00104 0.00032 -0.00083
Cl25 -0.00037 -0.00072 -0.00054
Cl26 0.00084 -0.00110 -0.00019
Cl27 -0.00217 0.02759 0.01886
Cl28 0.00008 -0.00045 -0.00028
Cl29 0.00047 -0.00084 0.00000
Cl30 -0.00104 -0.00052 -0.00136
Cl31 -0.00011 -0.00089 0.00010
Cl32 0.00055 -0.00072 0.00026
Cl33 -0.00155 0.00100 -0.00058
Cl34 -0.00402 0.02022 -0.01309
Cl35 -0.00051 0.00066 -0.00152
Cl36 0.02535 0.01649 -0.00594
Rb1 -0.00167 -0.00051 0.00013
Rb2 -0.00015 -0.00001 -0.00062
Rb3 -0.00007 0.00031 0.00044
Rb4 0.00017 0.00079 0.00138
Tl1 -0.00011 0.00069 -0.00039
Tl2 0.00130 -0.00090 0.00048
Tl3 -0.00068 0.00097 -0.00129
Tl4 0.00111 0.00676 -0.00149
V1 0.00026 0.00079 -0.00063
V2 0.00762 -0.00489 0.01012
V3 -0.00056 0.00119 -0.00054
V4 0.00006 -0.00133 -0.00026
V5 0.00032 0.00069 -0.00061
V6 -0.00015 -0.00064 0.00071
V7 -0.00016 0.00065 -0.00127
V8 0.00007 -0.00060 0.00075
V9 -0.00003 0.00115 0.00061
V10 0.00759 -0.00410 0.01085
V11 -0.00003 0.00110 0.00035
V12 -0.05193 -0.13082 -0.01177
K1 0.00021 0.00066 0.00045
K2 -0.00023 -0.00160 -0.00081
K3 0.00009 -0.00168 -0.00172
K4 0.00116 0.00364 -0.00002

V12 moved by -0.00479 -0.01422 0.00001; energy -139168.404415
Cl1 -0.00001 0.00058 -0.00001
Cl2 0.00012 0.00093 -0.00030
Cl3 0.00155 -0.00193 -0.00006
Cl4 0.00096 0.00088 -0.00021
Cl5 0.00039 0.00042 -0.00069
Cl6 0.00427 -0.02338 0.01407
Cl7 0.00001 0.00130 0.00024
Cl8 -0.00004 -0.00008 -0.00036
Cl9 0.00150 -0.02973 -0.01924
Cl10 0.00061 0.00052 0.00148
Cl11 -0.02848 -0.02047 0.00568
Cl12 0.00027 -0.00091 0.00178
Cl13 0.00002 -0.00028 -0.00031
Cl14 -0.00033 -0.00011 -0.00060
Cl15 -0.00002 0.00070 0.00110
Cl16 0.00004 -0.00004 -0.00054
Cl17 -0.00020 0.00045 -0.00023
Cl18 0.00055 0.00017 0.00084
Cl19 0.00007 -0.00036 -0.00027
Cl20 0.00006 0.00031 -0.00115
Cl21 0.00003 0.00061 0.00118
Cl22 0.00011 0.00017 0.00072
Cl23 -0.00033 0.00076 0.00168
Cl24 -0.00055 0.00020 0.00122
Cl25 -0.00035 0.00163 0.00048
Cl26 -0.00040 0.00120 -0.00032
Cl27 0.00198 -0.02727 -0.01866
Cl28 0.00014 0.00065 -0.00023
Cl29 -0.00015 0.00217 0.00003
Cl30 0.00075 0.00028 0.00034
Cl31 0.00034 0.00103 -0.00081
Cl32 -0.00011 0.00151 0.00019
Cl33 0.00139 -0.00227 -0.00023
Cl34 0.00369 -0.02090 0.01244
Cl35 0.00031 -0.00117 0.00074
Cl36 -0.02442 -0.01704 0.00518
Rb1 0.00111 0.00050 -0.00023
Rb2 0.00020 0.00025 0.00053
Rb3 -0.00007 -0.00111 0.00006
Rb4 -0.00025 -0.00155 -0.00156
Tl1 0.00023 -0.00060 -0.00019
Tl2 -0.00154 0.00154 -0.00019
Tl3 0.00107 0.00001 0.00222
Tl4 -0.00055 -0.00645 0.00188
V1 -0.00048 -0.00156 0.00008
V2 -0.00744 0.00516 -0.01028
V3 0.00000 -0.00180 0.00011
V4 -0.00066 -0.00004 -0.00197
V5 0.00035 0.00038 0.00133
V6 -0.00027 -0.00060 -0.00220
V7 -0.00008 -0.00012 0.00031
V8 -0.00039 0.00077 -0.00085
V9 0.00035 -0.00227 0.00004
V10 -0.00684 0.00615 -0.00899
V11 -0.00036 -0.00090 0.00076
V12 0.05266 0.13184 0.01317
K1 -0.00022 -0.00073 -0.00158
K2 0.00013 0.00204 -0.00016
K3 -0.00013 0.00202 0.00198
K4 -0.00059 -0.00347 0.00055

V12 moved by 0.00333 0.00548 0.01356; energy -139168.404268
Cl1 -0.00038 0.00055 0.00045
Cl2 -0.00030 -0.00026 0.00030
Cl3 -0.00208 0.00075 0.00013
Cl4 0.00020 -0.00002 0.00047
Cl5 -0.00004 0.00010 0.00042
Cl6 0.01078 -0.00898 0.02465
Cl7 0.00044 -0.00157 0.00051
Cl8 -0.00020 -0.00026 -0.00077
Cl9 -0.00354 0.02879 0.03260
Cl10 -0.00197 -0.00117 -0.00011
Cl11 0.00759 0.00568 0.00853
Cl12 -0.00121 -0.00018 -0.00169
Cl13 0.00015 -0.00006 -0.00056
Cl14 -0.00048 0.00005 -0.00072
Cl15 0.00003 -0.00004 -0.00085
Cl16 0.00031 0.00023 -0.00095
Cl17 -0.00035 0.00015 -0.00072
Cl18 0.00025 0.00026 -0.00057
Cl19 0.00025 -0.00002 -0.00071
Cl20 0.00038 0.00024 -0.00046
Cl21 0.00007 0.00003 -0.00062
Cl22 -0.00037 0.00032 -0.00069
Cl23 0.00112 0.00009 -0.00090
Cl24 0.00099 -0.00004 -0.00124
Cl25 -0.00039 0.00009 0.00037
Cl26 0.00048 0.00026 0.00070
Cl27 -0.00433 0.02944 0.03375
Cl28 0.00005 0.00011 -0.00022
Cl29 0.00072 -0.00020 0.00095
Cl30 -0.00191 -0.00149 -0.00071
Cl31 -0.00020 -0.00025 0.00022
Cl32 0.00027 -0.00008 0.00077
Cl33 -0.00238 -0.00016 -0.00032
Cl34 0.00869 -0.00938 0.02096
Cl35 -0.00100 -0.00025 -0.00263
Cl36 0.00620 0.00443 0.00730
Rb1 -0.00152 0.00000 -0.00261
Rb2 0.00046 -0.00047 0.00093
Rb3 -0.00005 -0.00002 0.00051
Rb4 0.00018 0.00125 0.00218
Tl1 -0.00014 0.00032 0.00042
Tl2 0.00158 -0.00054 -0.00245
Tl3 0.00159 -0.00096 0.00291
Tl4 -0.00026 0.00109 -0.00363
V1 0.00063 0.00017 -0.00008
V2 0.01629 0.00377 0.00991
V3 -0.00075 0.00010 -0.00215
V4 0.00062 -0.00048 0.00059
V5 0.00042 0.00020 0.00143
V6 0.00006 -0.00020 0.00166
V7 -0.00045 -0.00005 0.00032
V8 0.00060 0.00039 0.00153
V9 0.00022 0.00005 -0.00015
V10 0.01650 0.00485 0.01093
V11 -0.00036 0.00010 0.00060
V12 -0.05067 -0.05723 -0.14440
K1 0.00020 0.00103 0.00134
K2 -0.00147 -0.00104 0.00242
K3 -0.00240 -0.00151 0.00192
K4 0.00088 0.00201 -0.00175

V12 moved by -0.00333 -0.00548 -0.01356; energy -139168.404242
Cl1 0.00074 -0.00065 -0.00019
Cl2 0.00014 0.00066 0.00023
Cl3 0.00233 -0.00107 -0.00026
Cl4 0.00038 0.00036 -0.00060
Cl5 0.00007 -0.00042 -0.00020
Cl6 -0.01160 0.00819 -0.02570
Cl7 -0.00007 0.00169 0.00016
Cl8 -0.00011 -0.00026 0.00129
Cl9 0.00341 -0.03157 -0.03485
Cl10 0.00127 0.00142 0.00092
Cl11 -0.00757 -0.00644 -0.00932
Cl12 0.00080 0.00004 0.00285
Cl13 -0.00020 -0.00068 0.00065
Cl14 0.00038 -0.00059 0.00011
Cl15 0.00000 0.00116 0.00176
Cl16 -0.00036 -0.00081 0.00099
Cl17 -0.00022 0.00009 0.00036
Cl18 0.00068 0.00034 0.00142
Cl19 0.00004 -0.00083 0.00104
Cl20 -0.00057 -0.00073 -0.00009
Cl21 0.00003 0.00094 0.00179
Cl22 0.00032 0.00031 0.00142
Cl23 -0.00028 0.00107 0.00212
Cl24 -0.00050 0.00057 0.00163
Cl25 -0.00034 0.00083 -0.00042
Cl26 -0.00004 -0.00017 -0.00120
Cl27 0.00402 -0.02771 -0.03255
Cl28 0.00017 0.00008 -0.00030
Cl29 -0.00040 0.00153 -0.00091
Cl30 0.00162 0.00124 -0.00032
Cl31 0.00042 0.00039 -0.00092
Cl32 0.00017 0.00087 -0.00031
Cl33 0.00222 -0.00110 -0.00049
Cl34 -0.00888 0.00820 -0.02137
Cl35 0.00080 -0.00026 0.00185
Cl36 -0.00701 -0.00549 -0.00788
Rb1 0.00096 -0.00001 0.00251
Rb2 -0.00041 0.00072 -0.00102
Rb3 -0.00010 -0.00078 -0.00001
Rb4 -0.00026 -0.00200 -0.00236
Tl1 0.00026 -0.00023 -0.00100
Tl2 -0.00180 0.00117 0.00274
Tl3 -0.00121 0.00194 -0.00198
Tl4 0.00081 -0.00085 0.00403
V1 -0.00086 -0.00094 -0.00047
V2 -0.01633 -0.00360 -0.01028
V3 0.00020 -0.00072 0.00172
V4 -0.00123 -0.00090 -0.00284
V5 0.00025 0.00087 -0.00072
V6 -0.00047 -0.00104 -0.00315
V7 0.00021 0.00059 -0.00127
V8 -0.00092 -0.00022 -0.00162
V9 0.00010 -0.00116 0.00080
V10 -0.01553 -0.00271 -0.00888
V11 -0.00003 0.00010 0.00051
V12 0.05129 0.05818 0.14582
K1 -0.00021 -0.00110 -0.00247
K2 0.00138 0.00149 -0.00340
K3 0.00235 0.00183 -0.00164
K4 -0.00030 -0.00182 0.00229

K1 moved by 0.01500 -0.00002 -0.00004; energy -139168.405380
Cl1 0.00002 0.00027 0.00020
Cl2 0.00113 -0.00021 -0.00002
Cl3 -0.00017 0.00033 0.00020
Cl4 0.00065 0.00048 -0.00023
Cl5 0.00036 -0.00016 0.00010
Cl6 0.00001 -0.00058 -0.00001
Cl7 0.00251 -0.00066 0.00349
Cl8 0.00119 -0.00033 0.00017
Cl9 0.00037 -0.00068 -0.00033
Cl10 0.00010 0.00096 0.00079
Cl11 0.00011 -0.00026 -0.00008
Cl12 0.00074 0.00014 0.00087
Cl13 0.00012 -0.00054 -0.00004
Cl14 -0.00028 -0.00003 -0.00025
Cl15 0.00033 0.00107 0.00043
Cl16 -0.00014 -0.00035 0.00003
Cl17 -0.00022 0.00004 -0.00025
Cl18 -0.00035 0.00053 0.00022
Cl19 -0.00026 -0.00140 -0.00008
Cl20 -0.00013 -0.00032 -0.00038
Cl21 0.00230 0.00043 0.00215
Cl22 -0.00069 -0.00039 0.00073
Cl23 -0.00236 -0.00008 0.00069
Cl24 -0.00049 0.00005 0.00033
Cl25 -0.00037 0.00050 -0.00001
Cl26 0.00008 -0.00002 -0.00050
Cl27 0.00000 -0.00042 -0.00056
Cl28 0.00006 0.00013 -0.00030
Cl29 -0.00002 0.00078 -0.00007
Cl30 0.00012 -0.00008 -0.00023
Cl31 0.00005 0.00005 -0.00027
Cl32 -0.00028 0.00030 0.00022
Cl33 0.00016 -0.00050 -0.00008
Cl34 -0.00026 -0.00032 -0.00054
Cl35 0.00091 -0.00010 0.00018
Cl36 -0.00034 -0.00054 -0.00026
Rb1 0.00027 0.00009 0.00001
Rb2 0.00017 -0.00029 0.00003
Rb3 0.00000 -0.00017 0.00013
Rb4 -0.00015 -0.00094 0.00070
Tl1 0.00314 -0.00017 -0.00021
Tl2 -0.00004 0.00007 -0.00003
Tl3 -0.00023 0.00046 0.00025
Tl4 0.00035 0.00032 -0.00017
V1 -0.00199 -0.00164 0.00004
V2 -0.00090 -0.00096 -0.00093
V3 0.00059 -0.00105 0.00067
V4 0.00327 -0.00336 -0.00224
V5 0.00073 0.00109 0.00048
V6 0.00465 0.00018 -0.00115
V7 -0.00113 0.00152 -0.00009
V8 -0.00071 0.00029 -0.00269
V9 0.00036 -0.00053 0.00034
V10 0.00021 0.00094 0.00116
V11 -0.00013 0.00003 0.00045
V12 0.00011 0.00079 0.00085
K1 -0.01355 0.00390 -0.00370
K2 -0.00015 0.00093 -0.00029
K3 0.00051 0.00011 0.00009
K4 -0.00034 0.00032 0.00004

K1 moved by -0.01500 0.00002 0.00004; energy -139168.405379
Cl1 0.00034 -0.00037 0.00006
Cl2 -0.00132 0.00056 0.00058
Cl3 0.00042 -0.00065 -0.00034
Cl4 -0.00007 -0.00014 0.00010
Cl5 -0.00033 -0.00016 0.00012
Cl6 -0.00037 -0.00092 -0.00035
Cl7 -0.00209 0.00070 -0.00268
Cl8 -0.00149 -0.00022 0.00035
Cl9 -0.00084 0.00037 0.00040
Cl10 -0.00086 -0.00071 0.00005
Cl11 -0.00026 -0.00058 -0.00073
Cl12 -0.00117 -0.00027 0.00028
Cl13 -0.00017 -0.00020 0.00013
Cl14 0.00017 -0.00050 -0.00036
Cl15 -0.00025 0.00010 0.00045
Cl16 0.00009 -0.00022 0.00002
Cl17 -0.00034 0.00020 -0.00010
Cl18 0.00128 0.00006 0.00063
Cl19 0.00055 0.00056 0.00041
Cl20 -0.00006 -0.00017 -0.00016
Cl21 -0.00261 0.00062 -0.00113
Cl22 0.00075 0.00099 -0.00005
Cl23 0.00318 0.00123 0.00052
Cl24 0.00098 0.00048 0.00006
Cl25 -0.00036 0.00042 -0.00003
Cl26 0.00037 0.00011 0.00000
Cl27 0.00000 -0.00029 -0.00057
Cl28 0.00016 0.00007 -0.00021
Cl29 0.00034 0.00054 0.00012
Cl30 -0.00040 -0.00015 -0.00080
Cl31 0.00018 0.00010 -0.00044
Cl32 0.00072 0.00050 0.00023
Cl33 -0.00032 -0.00077 -0.00072
Cl34 -0.00037 -0.00019 -0.00052
Cl35 -0.00110 -0.00040 -0.00094
Cl36 -0.00035 -0.00046 -0.00030
Rb1 -0.00084 -0.00009 -0.00010
Rb2 -0.00012 0.00054 -0.00012
Rb3 -0.00014 -0.00064 0.00037
Rb4 0.00008 0.00019 -0.00088
Tl1 -0.00301 0.00024 -0.00035
Tl2 -0.00018 0.00057 0.00032
Tl3 0.00062 0.00052 0.00070
Tl4 0.00020 -0.00008 0.00057
V1 0.00176 0.00089 -0.00061
V2 0.00115 0.00123 0.00081
V3 -0.00115 0.00044 -0.00110
V4 -0.00388 0.00203 0.00002
V5 -0.00006 -0.00002 0.00023
V6 -0.00505 -0.00140 -0.00037
V7 0.00090 -0.00098 -0.00086
V8 0.00036 -0.00012 0.00258
V9 -0.00005 -0.00059 0.00031
V10 0.00047 0.00110 0.00065
V11 -0.00026 0.00017 0.00066
V12 0.00054 0.00019 0.00054
K1 0.01385 -0.00403 0.00258
K2 0.00005 -0.00048 -0.00067
K3 -0.00055 0.00022 0.00016
K4 0.00093 -0.00012 0.00049

K1 moved by 0.00479 0.01422 -0.00001; energy -139168.405401
Cl1 0.00069 -0.00038 0.00059
Cl2 0.00013 0.00020 0.00018
Cl3 0.00059 -0.00064 -0.00061
Cl4 0.00046 -0.00001 0.00068
Cl5 -0.00010 -0.00144 0.00050
Cl6 -0.00038 -0.00161 -0.00055
Cl7 -0.00007 0.00098 -0.00017
Cl8 -0.00056 0.00038 0.00047
Cl9 -0.00036 -0.00084 -0.00145
Cl10 -0.00004 0.00131 -0.00019
Cl11 0.00006 -0.00050 -0.00098
Cl12 0.00078 0.00115 -0.00047
Cl13 -0.00017 -0.00132 -0.00042
Cl14 0.00000 -0.00053 -0.00059
Cl15 -0.00031 0.00295 0.00070
Cl16 -0.00066 -0.00097 -0.00001
Cl17 -0.00035 -0.00085 0.00007
Cl18 0.00037 0.00001 0.00065
Cl19 -0.00086 -0.00142 -0.00068
Cl20 -0.00019 -0.00047 -0.00053
Cl21 0.00062 0.00151 0.00110
Cl22 -0.00017 0.00191 0.00019
Cl23 -0.00085 0.00090 0.00045
Cl24 -0.00015 0.00058 0.00069
Cl25 -0.00034 0.00043 0.00017
Cl26 0.00024 0.00018 -0.00005
Cl27 -0.00011 -0.00055 -0.00059
Cl28 0.00014 -0.00017 -0.00016
Cl29 0.00012 0.00046 0.00030
Cl30 0.00007 0.00002 -0.00008
Cl31 0.00020 0.00015 -0.00052
Cl32 0.00021 0.00058 0.00058
Cl33 0.00005 -0.00028 -0.00030
Cl34 -0.00053 -0.00002 -0.00108
Cl35 0.00049 0.00065 0.00035
Cl36 -0.00045 -0.00084 -0.00037
Rb1 -0.00018 -0.00032 0.00049
Rb2 -0.00047 0.00166 -0.00010
Rb3 0.00009 0.00024 -0.00030
Rb4 -0.00051 -0.00023 -0.00102
Tl1 0.00109 -0.00105 -0.00004
Tl2 -0.00017 0.00097 0.00003
Tl3 -0.00003 0.00065 0.00206
Tl4 0.00075 0.00109 -0.00067
V1 -0.00170 0.00184 -0.00330
V2 -0.00085 0.00082 0.00243
V3 -0.00055 -0.00013 -0.00081
V4 -0.00192 -0.00133 -0.00101
V5 0.00089 0.00195 0.00073
V6 0.00248 -0.00172 -0.00147
V7 0.00141 0.00349 -0.00002
V8 -0.00018 -0.00192 -0.00200
V9 0.00010 -0.00055 0.00005
V10 0.00026 0.00097 0.00125
V11 -0.00023 0.00053 0.00046
V12 0.00045 0.00122 0.00156
K1 -0.00065 -0.01117 0.00317
K2 0.00082 0.00227 -0.00012
K3 0.00024 -0.00021 0.00053
K4 0.00030 -0.00058 0.00023

K1 moved by -0.00479 -0.01422 0.00001; energy -139168.405402
Cl1 -0.00034 0.00027 -0.00033
Cl2 -0.00037 0.00008 0.00043
Cl3 -0.00034 0.00033 0.00047
Cl4 0.00012 0.00034 -0.00081
Cl5 0.00014 0.00112 -0.00029
Cl6 0.00003 0.00012 0.00019
Cl7 0.00043 -0.00086 0.00082
Cl8 0.00030 -0.00109 0.00003
Cl9 -0.00012 0.00052 0.00151
Cl10 -0.00067 -0.00107 0.00099
Cl11 -0.00021 -0.00033 0.00017
Cl12 -0.00124 -0.00112 0.00163
Cl13 0.00013 0.00059 0.00052
Cl14 -0.00010 0.00000 -0.00002
Cl15 0.00044 -0.00167 0.00011
Cl16 0.00062 0.00039 0.00006
Cl17 -0.00022 0.00109 -0.00043
Cl18 0.00056 0.00060 0.00021
Cl19 0.00116 0.00057 0.00102
Cl20 0.00000 -0.00002 -0.00001
Cl21 -0.00053 -0.00053 0.00007
Cl22 0.00013 -0.00128 0.00054
Cl23 0.00168 0.00027 0.00076
Cl24 0.00063 -0.00005 -0.00030
Cl25 -0.00038 0.00049 -0.00022
Cl26 0.00021 -0.00009 -0.00045
Cl27 0.00011 -0.00016 -0.00054
Cl28 0.00008 0.00037 -0.00035
Cl29 0.00020 0.00086 -0.00026
Cl30 -0.00035 -0.00025 -0.00094
Cl31 0.00002 0.00000 -0.00019
Cl32 0.00023 0.00022 -0.00012
Cl33 -0.00021 -0.00099 -0.00051
Cl34 -0.00009 -0.00050 0.00001
Cl35 -0.00068 -0.00114 -0.00112
Cl36 -0.00024 -0.00016 -0.00019
Rb1 -0.00040 0.00031 -0.00059
Rb2 0.00051 -0.00142 0.00001
Rb3 -0.00023 -0.00105 0.00080
Rb4 0.00043 -0.00053 0.00084
Tl1 -0.00098 0.00116 -0.00054
Tl2 -0.00005 -0.00033 0.00026
Tl3 0.00043 0.00034 -0.00113
Tl4 -0.00020 -0.00085 0.00108
V1 0.00150 -0.00262 0.00278
V2 0.00107 -0.00056 -0.00253
V3 -0.00001 -0.00047 0.00037
V4 0.00132 -0.00007 -0.00123
V5 -0.00022 -0.00089 -0.00002
V6 -0.00288 0.00046 -0.00003
V7 -0.00165 -0.00299 -0.00094
V8 -0.00015 0.00206 0.00191
V9 0.00021 -0.00056 0.00060
V10 0.00043 0.00107 0.00056
V11 -0.00015 -0.00033 0.00064
V12 0.00020 -0.00024 -0.00017
K1 0.00060 0.01111 -0.00431
K2 -0.00091 -0.00181 -0.00084
K3 -0.00028 0.00055 -0.00028
K4 0.00028 0.00078 0.00029

K1 moved by 0.00333 0.00548 0.01356; energy -139168.405362
Cl1 0.00005 0.00048 0.00042
Cl2 0.00024 0.00078 0.00155
Cl3 0.00053 -0.00072 -0.00009
Cl4 0.00056 0.00072 -0.00038
Cl5 0.00013 -0.00019 0.00062
Cl6 -0.00031 -0.00140 -0.00050
Cl7 0.00301 -0.00055 0.00492
Cl8 -0.00037 0.00023 0.00202
Cl9 -0.00037 -0.00190 -0.00178
Cl10 0.00036 -0.00062 0.00120
Cl11 0.00004 -0.00076 -0.00130
Cl12 0.00031 0.00025 0.00149
Cl13 -0.00007 -0.00071 0.00023
Cl14 0.00000 -0.00061 -0.00044
Cl15 0.00033 0.00130 0.00179
Cl16 -0.00025 -0.00047 0.00049
Cl17 -0.00038 -0.00004 -0.00009
Cl18 0.00074 0.00054 0.00117
Cl19 -0.00057 -0.00180 0.00037
Cl20 -0.00016 -0.00042 -0.00071
Cl21 0.00164 0.00100 0.00271
Cl22 0.00073 0.00072 0.00147
Cl23 -0.00075 0.00052 0.00192
Cl24 0.00056 0.00064 0.00009
Cl25 -0.00041 0.00050 -0.00040
Cl26 0.00000 0.00001 -0.00089
Cl27 -0.00040 -0.00048 -0.00155
Cl28 0.00016 -0.00007 -0.00056
Cl29 -0.00001 0.00093 -0.00045
Cl30 0.00011 0.00049 -0.00129
Cl31 0.00016 0.00001 -0.00090
Cl32 0.00000 0.00065 0.00006
Cl33 0.00044 -0.00087 -0.00124
Cl34 -0.00075 -0.00055 -0.00165
Cl35 0.00132 0.00033 0.00231
Cl36 -0.00056 -0.00074 -0.00115
Rb1 -0.00019 0.00027 0.00079
Rb2 -0.00019 0.00069 -0.00047
Rb3 -0.00015 -0.00063 0.00055
Rb4 0.00040 -0.00156 0.00029
Tl1 0.00078 -0.00015 -0.00222
Tl2 -0.00037 0.00033 0.00086
Tl3 -0.00022 0.00205 0.00145
Tl4 0.00034 -0.00007 0.00049
V1 -0.00076 -0.00281 -0.00179
V2 -0.00076 0.00252 0.00117
V3 0.00048 -0.00145 0.00135
V4 -0.00146 -0.00069 -0.00373
V5 0.00061 0.00154 0.00034
V6 0.00031 -0.00175 -0.00226
V7 0.00048 0.00136 -0.00212
V8 -0.00277 -0.00140 0.00184
V9 0.00044 -0.00058 0.00101
V10 0.00043 0.00109 0.00399
V11 -0.00017 0.00029 0.00103
V12 0.00058 0.00170 0.00254
K1 -0.00449 0.00066 -0.01627
K2 0.00041 0.00114 -0.00112
K3 0.00020 0.00042 0.00087
K4 0.00003 -0.00017 0.00195

K1 moved by -0.00333 -0.00548 -0.01356; energy -139168.405377
Cl1 0.00031 -0.00059 -0.00016
Cl2 -0.00040 -0.00039 -0.00102
Cl3 -0.00028 0.00041 -0.00004
Cl4 0.00002 -0.00039 0.00025
Cl5 -0.00010 -0.00013 -0.00040
Cl6 -0.00004 -0.00009 0.00014
Cl7 -0.00247 0.00052 -0.00402
Cl8 0.00008 -0.00080 -0.00151
Cl9 -0.00010 0.00157 0.00183
Cl10 -0.00110 0.00087 -0.00034
Cl11 -0.00019 -0.00007 0.00050
Cl12 -0.00074 -0.00036 -0.00033
Cl13 0.00002 -0.00002 -0.00014
Cl14 -0.00011 0.00007 -0.00018
Cl15 -0.00029 -0.00018 -0.00088
Cl16 0.00020 -0.00011 -0.00045
Cl17 -0.00019 0.00028 -0.00027
Cl18 0.00020 0.00007 -0.00032
Cl19 0.00087 0.00097 -0.00005
Cl20 -0.00004 -0.00007 0.00017
Cl21 -0.00162 -0.00002 -0.00155
Cl22 -0.00077 -0.00010 -0.00076
Cl23 0.00159 0.00064 -0.00070
Cl24 -0.00007 -0.00011 0.00030
Cl25 -0.00032 0.00041 0.00035
Cl26 0.00045 0.00009 0.00039
Cl27 0.00040 -0.00023 0.00042
Cl28 0.00006 0.00028 0.00005
Cl29 0.00033 0.00040 0.00050
Cl30 -0.00040 -0.00073 0.00026
Cl31 0.00006 0.00014 0.00019
Cl32 0.00044 0.00014 0.00041
Cl33 -0.00060 -0.00040 0.00044
Cl34 0.00013 0.00003 0.00058
Cl35 -0.00157 -0.00086 -0.00351
Cl36 -0.00013 -0.00027 0.00059
Rb1 -0.00038 -0.00028 -0.00089
Rb2 0.00023 -0.00045 0.00038
Rb3 0.00001 -0.00018 -0.00004
Rb4 -0.00048 0.00081 -0.00046
Tl1 -0.00066 0.00025 0.00164
Tl2 0.00016 0.00032 -0.00057
Tl3 0.00062 -0.00109 -0.00051
Tl4 0.00022 0.00031 -0.00009
V1 0.00052 0.00204 0.00122
V2 0.00097 -0.00223 -0.00128
V3 -0.00103 0.00085 -0.00178
V4 0.00087 -0.00069 0.00148
V5 0.00006 -0.00048 0.00037
V6 -0.00074 0.00050 0.00077
V7 -0.00071 -0.00082 0.00118
V8 0.00248 0.00158 -0.00194
V9 -0.00013 -0.00054 -0.00036
V10 0.00026 0.00095 -0.00220
V11 -0.00022 -0.00009 0.00008
V12 0.00006 -0.00070 -0.00114
K1 0.00445 -0.00059 0.01532
K2 -0.00051 -0.00070 0.00015
K3 -0.00024 -0.00009 -0.00062
K4 0.00055 0.00037 -0.00140

K2 moved by 0.01500 -0.00002 -0.00004; energy -139168.405394
Cl1 -0.00026 0.00008 0.00005
Cl2 0.00023 -0.00013 0.00026
Cl3 -0.00265 0.00043 -0.00065
Cl4 0.00027 0.00010 -0.00033
Cl5 0.00181 0.00087 0.00104
Cl6 0.00030 -0.00084 0.00082
Cl7 0.00015 -0.00015 0.00025
Cl8 -0.00023 -0.00053 0.00048
Cl9 0.00063 -0.00010 0.00040
Cl10 -0.00113 -0.00020 0.00044
Cl11 -0.00041 -0.00052 0.00005
Cl12 0.00078 0.00030 0.00154
Cl13 0.00139 -0.00066 0.00001
Cl14 -0.00024 -0.00008 -0.00037
Cl15 0.00112 0.00075 0.00083
Cl16 0.00153 0.00013 -0.00041
Cl17 -0.00067 0.00081 -0.00125
Cl18 0.00024 0.00155 0.00009
Cl19 0.00051 -0.00038 0.00019
Cl20 0.00008 -0.00017 -0.00035
Cl21 -0.00068 0.00077 0.00049
Cl22 0.00019 0.00051 0.00053
Cl23 0.00038 0.00103 0.00084
Cl24 0.00047 0.00043 0.00053
Cl25 -0.00046 0.00044 -0.00014
Cl26 0.00027 -0.00001 -0.00025
Cl27 0.00019 -0.00020 -0.00028
Cl28 -0.00021 -0.00005 -0.00003
Cl29 0.00013 0.00065 0.00002
Cl30 -0.00013 -0.00013 -0.00055
Cl31 -0.00005 0.00010 -0.00042
Cl32 0.00016 0.00041 0.00019
Cl33 -0.00012 -0.00066 -0.00037
Cl34 -0.00003 -0.00030 -0.00026
Cl35 -0.00007 -0.00029 -0.00041
Cl36 0.00017 -0.00043 -0.00089
Rb1 -0.00034 -0.00040 0.00062
Rb2 0.00254 0.00019 -0.00011
Rb3 -0.00048 -0.00043 0.00003
Rb4 0.00057 -0.00030 -0.00007
Tl1 0.00033 -0.00086 -0.00033
Tl2 0.00066 0.00031 0.00025
Tl3 0.00032 0.00073 0.00016
Tl4 -0.00060 -0.00032 0.00028
V1 0.00072 0.00079 -0.00004
V2 0.00366 0.00115 -0.00267
V3 -0.00019 -0.00032 -0.00017
V4 0.00446 -0.00165 -0.00079
V5 -0.00084 -0.00024 0.00135
V6 -0.00091 -0.00269 -0.00228
V7 -0.00198 0.00144 -0.00096
V8 -0.00030 0.00035 0.00009
V9 0.00025 -0.00054 0.00025
V10 0.00016 0.00094 0.00116
V11 0.00034 -0.00031 0.00106
V12 -0.00065 0.00063 -0.00070
K1 -0.00010 0.00091 -0.00042
K2 -0.01161 -0.00334 0.00102
K3 0.00002 0.00008 -0.00003
K4 0.00033 0.00036 0.00021

K2 moved by -0.01500 0.00002 0.00004; energy -139168.405395
Cl1 0.00062 -0.00019 0.00021
Cl2 -0.00039 0.00053 0.00027
Cl3 0.00289 -0.00074 0.00050
Cl4 0.00031 0.00024 0.00020
Cl5 -0.00173 -0.00107 -0.00078
Cl6 -0.00071 -0.00063 -0.00113
Cl7 0.00022 0.00027 0.00041
Cl8 -0.00007 0.00001 0.00003
Cl9 -0.00113 -0.00022 -0.00033
Cl10 0.00043 0.00044 0.00036
Cl11 0.00026 -0.00032 -0.00087
Cl12 -0.00152 -0.00057 -0.00042
Cl13 -0.00143 -0.00006 0.00006
Cl14 0.00013 -0.00046 -0.00024
Cl15 -0.00107 0.00038 0.00009
Cl16 -0.00161 -0.00066 0.00045
Cl17 0.00010 -0.00058 0.00090
Cl18 0.00082 -0.00097 0.00070
Cl19 -0.00022 -0.00047 0.00013
Cl20 -0.00027 -0.00033 -0.00019
Cl21 0.00078 0.00020 0.00068
Cl22 -0.00024 0.00012 0.00020
Cl23 0.00049 0.00009 0.00037
Cl24 0.00001 0.00010 -0.00014
Cl25 -0.00027 0.00048 0.00009
Cl26 0.00018 0.00010 -0.00025
Cl27 -0.00019 -0.00051 -0.00085
Cl28 0.00044 0.00025 -0.00048
Cl29 0.00019 0.00067 0.00002
Cl30 -0.00015 -0.00010 -0.00048
Cl31 0.00028 0.00005 -0.00029
Cl32 0.00027 0.00038 0.00027
Cl33 -0.00003 -0.00061 -0.00043
Cl34 -0.00059 -0.00022 -0.00081
Cl35 -0.00013 -0.00022 -0.00036
Cl36 -0.00086 -0.00056 0.00034
Rb1 -0.00024 0.00039 -0.00072
Rb2 -0.00249 0.00008 0.00001
Rb3 0.00033 -0.00037 0.00047
Rb4 -0.00065 -0.00045 -0.00011
Tl1 -0.00020 0.00096 -0.00025
Tl2 -0.00088 0.00034 0.00005
Tl3 0.00008 0.00024 0.00078
Tl4 0.00115 0.00056 0.00012
V1 -0.00095 -0.00157 -0.00052
V2 -0.00343 -0.00090 0.00261
V3 -0.00036 -0.00029 -0.00026
V4 -0.00506 0.00024 -0.00145
V5 0.00152 0.00131 -0.00063
V6 0.00047 0.00143 0.00079
V7 0.00174 -0.00093 0.00000
V8 -0.00003 -0.00018 -0.00019
V9 0.00007 -0.00057 0.00040
V10 0.00053 0.00110 0.00063
V11 -0.00073 0.00052 0.00005
V12 0.00131 0.00035 0.00208
K1 0.00009 -0.00098 -0.00072
K2 0.01175 0.00384 -0.00198
K3 -0.00006 0.00026 0.00028
K4 0.00025 -0.00016 0.00033

K2 moved by 0.00479 0.01422 -0.00001; energy -139168.405351
Cl1 -0.00020 -0.00045 -0.00030
Cl2 0.00021 -0.00101 -0.00009
Cl3 -0.00079 0.00106 0.00029
Cl4 0.00004 -0.00015 -0.00061
Cl5 0.00219 0.00206 0.00137
Cl6 0.00021 0.00105 -0.00012
Cl7 0.00002 -0.00114 0.00041
Cl8 -0.00082 -0.00116 0.00065
Cl9 -0.00044 0.00159 0.00077
Cl10 -0.00048 -0.00032 0.00086
Cl11 -0.00037 -0.00003 0.00018
Cl12 0.00073 0.00111 0.00135
Cl13 0.00072 0.00001 0.00042
Cl14 0.00034 -0.00039 0.00011
Cl15 0.00090 0.00133 0.00087
Cl16 0.00037 -0.00009 0.00065
Cl17 0.00010 0.00113 -0.00001
Cl18 0.00072 0.00201 0.00008
Cl19 0.00046 -0.00147 0.00084
Cl20 0.00011 -0.00024 0.00040
Cl21 0.00030 -0.00007 0.00024
Cl22 0.00013 -0.00067 0.00036
Cl23 0.00159 0.00077 0.00015
Cl24 0.00060 0.00019 -0.00045
Cl25 -0.00036 0.00039 -0.00011
Cl26 0.00028 -0.00018 -0.00016
Cl27 0.00010 -0.00006 -0.00066
Cl28 -0.00001 0.00024 -0.00005
Cl29 0.00026 0.00068 -0.00016
Cl30 -0.00027 -0.00006 -0.00108
Cl31 0.00014 -0.00011 -0.00002
Cl32 0.00024 0.00003 0.00026
Cl33 -0.00019 -0.00100 -0.00064
Cl34 -0.00009 -0.00035 -0.00001
Cl35 -0.00034 -0.00077 -0.00070
Cl36 -0.00004 0.00009 -0.00086
Rb1 -0.00081 0.00017 -0.00106
Rb2 0.00090 -0.00089 -0.00032
Rb3 -0.00023 -0.00134 0.00025
Rb4 0.00016 -0.00071 0.00046
Tl1 -0.00061 0.00231 -0.00041
Tl2 0.00010 -0.00022 0.00068
Tl3 0.00053 0.00143 -0.00051
Tl4 -0.00048 0.00050 0.00167
V1 0.00112 0.00229 0.00038
V2 0.00263 -0.00108 -0.00228
V3 -0.00012 0.00028 -0.00009
V4 -0.00006 -0.00118 -0.00113
V5 -0.00121 0.00101 -0.00181
V6 -0.00239 0.00040 0.00117
V7 0.00029 0.00496 -0.00175
V8 -0.00010 0.00156 0.00137
V9 0.00008 -0.00042 0.00016
V10 0.00034 0.00109 0.00141
V11 -0.00029 -0.00003 0.00033
V12 0.00014 -0.00132 -0.00037
K1 0.00063 0.00207 -0.00046
K2 -0.00723 -0.01627 -0.00161
K3 -0.00015 0.00062 -0.00008
K4 0.00043 0.00078 -0.00022

K2 moved by -0.00479 -0.01422 0.00001; energy -139168.405346
Cl1 0.00055 0.00034 0.00056
Cl2 -0.00036 0.00140 0.00061
Cl3 0.00105 -0.00137 -0.00043
Cl4 0.00055 0.00049 0.00048
Cl5 -0.00194 -0.00206 -0.00102
Cl6 -0.00056 -0.00255 -0.00023
Cl7 0.00035 0.00127 0.00026
Cl8 0.00050 0.00063 -0.00013
Cl9 -0.00008 -0.00198 -0.00062
Cl10 -0.00022 0.00055 -0.00006
Cl11 0.00023 -0.00081 -0.00099
Cl12 -0.00129 -0.00130 -0.00021
Cl13 -0.00073 -0.00066 -0.00040
Cl14 -0.00044 -0.00014 -0.00072
Cl15 -0.00088 -0.00030 -0.00007
Cl16 -0.00045 -0.00039 -0.00061
Cl17 -0.00067 -0.00088 -0.00036
Cl18 0.00022 -0.00141 0.00077
Cl19 -0.00017 0.00061 -0.00050
Cl20 -0.00030 -0.00025 -0.00094
Cl21 -0.00020 0.00102 0.00093
Cl22 -0.00018 0.00130 0.00037
Cl23 -0.00072 0.00030 0.00107
Cl24 -0.00012 0.00034 0.00084
Cl25 -0.00037 0.00052 0.00006
Cl26 0.00017 0.00027 -0.00034
Cl27 -0.00009 -0.00065 -0.00047
Cl28 0.00023 -0.00004 -0.00046
Cl29 0.00006 0.00066 0.00020
Cl30 -0.00001 -0.00018 0.00006
Cl31 0.00008 0.00026 -0.00069
Cl32 0.00019 0.00076 0.00020
Cl33 0.00003 -0.00027 -0.00016
Cl34 -0.00053 -0.00016 -0.00105
Cl35 0.00015 0.00027 -0.00007
Cl36 -0.00065 -0.00108 0.00031
Rb1 0.00023 -0.00017 0.00096
Rb2 -0.00084 0.00113 0.00023
Rb3 0.00008 0.00053 0.00026
Rb4 -0.00024 -0.00004 -0.00064
Tl1 0.00073 -0.00221 -0.00017
Tl2 -0.00031 0.00086 -0.00039
Tl3 -0.00014 -0.00045 0.00144
Tl4 0.00102 -0.00027 -0.00126
V1 -0.00134 -0.00306 -0.00093
V2 -0.00241 0.00137 0.00217
V3 -0.00043 -0.00089 -0.00034
V4 -0.00054 -0.00017 -0.00111
V5 0.00187 0.00005 0.00251
V6 0.00199 -0.00163 -0.00267
V7 -0.00052 -0.00436 0.00078
V8 -0.00023 -0.00140 -0.00147
V9 0.00024 -0.00070 0.00049
V10 0.00035 0.00095 0.00038
V11 -0.00009 0.00023 0.00078
V12 0.00051 0.00232 0.00174
K1 -0.00065 -0.00216 -0.00069
K2 0.00709 0.01647 0.00067
K3 0.00011 -0.00028 0.00033
K4 0.00015 -0.00058 0.00076

K2 moved by 0.00333 0.00548 0.01356; energy -139168.405388
Cl1 -0.00006 -0.00045 0.00015
Cl2 0.00024 -0.00035 0.00065
Cl3 -0.00103 0.00081 0.00069
Cl4 0.00007 -0.00017 -0.00042
Cl5 0.00197 0.00140 0.00214
Cl6 0.00039 0.00001 -0.00014
Cl7 0.00003 -0.00029 0.00050
Cl8 -0.00032 -0.00060 0.00106
Cl9 0.00033 0.00014 0.00081
Cl10 -0.00008 0.00021 0.00120
Cl11 0.00032 -0.00007 -0.00078
Cl12 0.00079 0.00067 0.00259
Cl13 -0.00005 0.00072 0.00152
Cl14 -0.00022 -0.00002 -0.00025
Cl15 0.00121 0.00103 0.00198
Cl16 0.00023 0.00006 0.00142
Cl17 -0.00111 0.00142 -0.00134
Cl18 0.00104 0.00041 0.00160
Cl19 0.00026 -0.00034 0.00062
Cl20 -0.00003 0.00007 -0.00068
Cl21 0.00033 0.00006 0.00090
Cl22 0.00024 -0.00065 0.00051
Cl23 0.00076 0.00070 0.00214
Cl24 0.00070 -0.00007 -0.00060
Cl25 -0.00045 0.00014 -0.00077
Cl26 0.00016 0.00008 -0.00059
Cl27 0.00010 -0.00063 -0.00147
Cl28 0.00008 0.00026 -0.00078
Cl29 0.00017 0.00033 -0.00044
Cl30 -0.00045 -0.00051 -0.00166
Cl31 -0.00001 0.00028 -0.00081
Cl32 0.00026 0.00016 0.00017
Cl33 -0.00026 -0.00086 -0.00134
Cl34 -0.00051 0.00011 -0.00134
Cl35 -0.00047 -0.00070 -0.00120
Cl36 -0.00053 -0.00066 -0.00273
Rb1 0.00023 -0.00095 0.00033
Rb2 0.00057 -0.00057 -0.00124
Rb3 -0.00039 -0.00074 0.00189
Rb4 0.00025 -0.00006 0.00075
Tl1 -0.00007 0.00073 -0.00099
Tl2 -0.00010 0.00076 0.00118
Tl3 0.00018 0.00012 0.00086
Tl4 -0.00008 0.00184 0.00142
V1 0.00050 0.00142 -0.00023
V2 -0.00091 -0.00144 -0.00196
V3 -0.00008 0.00003 0.00007
V4 0.00024 -0.00072 -0.00321
V5 0.00072 -0.00129 0.00001
V6 -0.00271 0.00180 -0.00056
V7 -0.00064 0.00112 -0.00330
V8 -0.00012 0.00205 0.00233
V9 0.00033 -0.00040 0.00098
V10 0.00062 0.00118 0.00305
V11 0.00016 -0.00062 0.00178
V12 -0.00050 -0.00030 0.00326
K1 0.00040 0.00116 -0.00130
K2 -0.00263 -0.00795 -0.00960
K3 -0.00018 0.00024 0.00063
K4 0.00011 -0.00011 0.00059

K2 moved by -0.00333 -0.00548 -0.01356; energy -139168.405398
Cl1 0.00041 0.00034 0.00012
Cl2 -0.00040 0.00075 -0.00012
Cl3 0.00128 -0.00112 -0.00082
Cl4 0.00051 0.00051 0.00030
Cl5 -0.00181 -0.00152 -0.00187
Cl6 -0.00078 -0.00147 -0.00016
Cl7 0.00034 0.00040 0.00016
Cl8 0.00001 0.00007 -0.00054
Cl9 -0.00082 -0.00047 -0.00071
Cl10 -0.00062 0.00002 -0.00039
Cl11 -0.00047 -0.00077 -0.00002
Cl12 -0.00128 -0.00084 -0.00143
Cl13 0.00002 -0.00143 -0.00146
Cl14 0.00011 -0.00052 -0.00036
Cl15 -0.00122 -0.00012 -0.00133
Cl16 -0.00028 -0.00064 -0.00137
Cl17 0.00055 -0.00120 0.00099
Cl18 -0.00009 0.00018 -0.00076
Cl19 0.00003 -0.00051 -0.00029
Cl20 -0.00016 -0.00057 0.00013
Cl21 -0.00024 0.00090 0.00026
Cl22 -0.00029 0.00128 0.00022
Cl23 0.00008 0.00046 -0.00093
Cl24 -0.00022 0.00060 0.00099
Cl25 -0.00028 0.00078 0.00072
Cl26 0.00028 0.00001 0.00009
Cl27 -0.00009 -0.00008 0.00034
Cl28 0.00015 -0.00006 0.00026
Cl29 0.00015 0.00100 0.00048
Cl30 0.00017 0.00028 0.00064
Cl31 0.00024 -0.00014 0.00010
Cl32 0.00018 0.00063 0.00029
Cl33 0.00010 -0.00041 0.00053
Cl34 -0.00011 -0.00062 0.00028
Cl35 0.00028 0.00020 0.00043
Cl36 -0.00016 -0.00034 0.00215
Rb1 -0.00080 0.00094 -0.00043
Rb2 -0.00052 0.00081 0.00115
Rb3 0.00025 -0.00006 -0.00140
Rb4 -0.00033 -0.00069 -0.00093
Tl1 0.00019 -0.00064 0.00041
Tl2 -0.00011 -0.00011 -0.00089
Tl3 0.00021 0.00085 0.00008
Tl4 0.00063 -0.00158 -0.00101
V1 -0.00073 -0.00219 -0.00032
V2 0.00116 0.00171 0.00183
V3 -0.00048 -0.00064 -0.00050
V4 -0.00085 -0.00066 0.00097
V5 -0.00004 0.00237 0.00072
V6 0.00233 -0.00305 -0.00091
V7 0.00039 -0.00061 0.00234
V8 -0.00021 -0.00189 -0.00243
V9 -0.00002 -0.00071 -0.00033
V10 0.00006 0.00085 -0.00124
V11 -0.00055 0.00083 -0.00067
V12 0.00112 0.00126 -0.00186
K1 -0.00041 -0.00123 0.00017
K2 0.00253 0.00848 0.00883
K3 0.00014 0.00009 -0.00037
K4 0.00047 0.00032 -0.00006

K3 moved by 0.01500 -0.00002 -0.00004; energy -139168.405379
Cl1 0.00019 0.00005 0.00004
Cl2 -0.00010 0.00008 0.00007
Cl3 0.00013 -0.00023 -0.00011
Cl4 0.00019 0.00025 -0.00011
Cl5 -0.00017 -0.00007 0.00000
Cl6 0.00013 -0.00075 0.00004
Cl7 0.00016 0.00004 0.00039
Cl8 -0.00064 -0.00036 0.00025
Cl9 -0.00001 -0.00004 0.00037
Cl10 -0.00032 0.00008 0.00035
Cl11 0.00090 -0.00020 0.00026
Cl12 -0.00022 -0.00009 0.00059
Cl13 -0.00019 -0.00006 0.00011
Cl14 0.00130 -0.00047 -0.00078
Cl15 -0.00029 0.00100 0.00068
Cl16 0.00034 -0.00008 -0.00015
Cl17 0.00007 0.00013 -0.00020
Cl18 0.00067 0.00047 0.00059
Cl19 0.00249 -0.00112 0.00310
Cl20 0.00126 -0.00021 -0.00047
Cl21 0.00064 -0.00001 0.00021
Cl22 0.00050 0.00099 0.00104
Cl23 0.00062 0.00067 0.00091
Cl24 0.00119 0.00025 0.00046
Cl25 -0.00022 0.00026 -0.00010
Cl26 -0.00006 0.00029 -0.00020
Cl27 0.00012 -0.00020 -0.00031
Cl28 0.00000 0.00002 -0.00025
Cl29 0.00024 0.00063 -0.00004
Cl30 -0.00089 0.00011 -0.00073
Cl31 -0.00033 -0.00093 -0.00056
Cl32 0.00019 0.00030 0.00017
Cl33 0.00223 -0.00060 0.00095
Cl34 -0.00076 -0.00111 -0.00032
Cl35 -0.00276 -0.00088 -0.00031
Cl36 -0.00108 -0.00073 -0.00014
Rb1 0.00028 -0.00004 -0.00002
Rb2 0.00008 0.00024 -0.00027
Rb3 0.00008 -0.00083 0.00033
Rb4 -0.00010 0.00037 0.00011
Tl1 -0.00086 0.00042 -0.00061
Tl2 -0.00029 -0.00038 0.00107
Tl3 0.00330 0.00027 0.00052
Tl4 0.00039 0.00052 -0.00003
V1 0.00007 -0.00035 -0.00024
V2 -0.00002 0.00006 0.00020
V3 -0.00021 -0.00041 -0.00032
V4 -0.00051 -0.00040 -0.00097
V5 -0.00155 -0.00074 0.00076
V6 -0.00120 -0.00163 -0.00163
V7 0.00069 -0.00044 0.00042
V8 0.00338 -0.00250 -0.00121
V9 0.00058 0.00000 0.00045
V10 0.00506 0.00186 0.00051
V11 -0.00127 0.00134 0.00094
V12 -0.00023 0.00079 -0.00193
K1 0.00052 0.00006 -0.00049
K2 -0.00001 0.00007 -0.00060
K3 -0.01368 0.00426 -0.00282
K4 -0.00005 0.00001 0.00008

K3 moved by -0.01500 0.00002 0.00004; energy -139168.405378
Cl1 0.00016 -0.00016 0.00022
Cl2 -0.00006 0.00032 0.00046
Cl3 0.00012 -0.00008 -0.00002
Cl4 0.00039 0.00008 -0.00001
Cl5 0.00020 -0.00024 0.00022
Cl6 -0.00049 -0.00074 -0.00040
Cl7 0.00021 0.00008 0.00028
Cl8 0.00034 -0.00016 0.00026
Cl9 -0.00046 -0.00028 -0.00030
Cl10 -0.00038 0.00015 0.00046
Cl11 -0.00103 -0.00063 -0.00106
Cl12 -0.00020 -0.00006 0.00056
Cl13 0.00015 -0.00068 -0.00002
Cl14 -0.00145 -0.00011 0.00021
Cl15 0.00032 0.00012 0.00023
Cl16 -0.00039 -0.00050 0.00020
Cl17 -0.00063 0.00011 -0.00016
Cl18 0.00026 0.00014 0.00027
Cl19 -0.00214 0.00019 -0.00262
Cl20 -0.00145 -0.00031 -0.00007
Cl21 -0.00055 0.00098 0.00096
Cl22 -0.00060 -0.00034 -0.00027
Cl23 0.00022 0.00049 0.00030
Cl24 -0.00073 0.00029 -0.00006
Cl25 -0.00051 0.00066 0.00005
Cl26 0.00051 -0.00020 -0.00030
Cl27 -0.00007 -0.00048 -0.00085
Cl28 0.00022 0.00019 -0.00027
Cl29 0.00008 0.00070 0.00007
Cl30 0.00061 -0.00035 -0.00030
Cl31 0.00055 0.00109 -0.00015
Cl32 0.00025 0.00050 0.00029
Cl33 -0.00278 -0.00058 -0.00189
Cl34 0.00026 0.00056 -0.00081
Cl35 0.00255 0.00036 -0.00046
Cl36 0.00040 -0.00027 -0.00041
Rb1 -0.00085 0.00003 -0.00009
Rb2 -0.00003 0.00001 0.00017
Rb3 -0.00022 0.00002 0.00018
Rb4 0.00001 -0.00112 -0.00029
Tl1 0.00098 -0.00033 0.00003
Tl2 0.00008 0.00103 -0.00078
Tl3 -0.00291 0.00069 0.00044
Tl4 0.00016 -0.00028 0.00043
V1 -0.00030 -0.00043 -0.00031
V2 0.00025 0.00021 -0.00030
V3 -0.00035 -0.00020 -0.00011
V4 -0.00009 -0.00098 -0.00127
V5 0.00221 0.00182 -0.00006
V6 0.00080 0.00039 0.00013
V7 -0.00093 0.00098 -0.00139
V8 -0.00371 0.00271 0.00113
V9 -0.00027 -0.00112 0.00020
V10 -0.00436 0.00020 0.00126
V11 0.00090 -0.00113 0.00017
V12 0.00085 0.00019 0.00331
K1 -0.00054 -0.00013 -0.00064
K2 -0.00009 0.00038 -0.00036
K3 0.01394 -0.00397 0.00309
K4 0.00062 0.00020 0.00045

K3 moved by 0.00479 0.01422 -0.00001; energy -139168.405403
Cl1 0.00021 -0.00014 0.00031
Cl2 -0.00013 0.00029 0.00058
Cl3 0.00006 -0.00020 -0.00013
Cl4 0.00026 -0.00010 0.00000
Cl5 0.00004 -0.00031 0.00045
Cl6 -0.00003 -0.00069 0.00018
Cl7 0.00019 0.00015 0.00024
Cl8 -0.00017 -0.00003 0.00065
Cl9 -0.00016 0.00013 0.00012
Cl10 -0.00048 0.00026 0.00000
Cl11 0.00047 0.00044 0.00026
Cl12 -0.00033 -0.00033 0.00047
Cl13 0.00052 -0.00063 0.00050
Cl14 0.00037 0.00008 -0.00072
Cl15 0.00047 0.00017 0.00000
Cl16 0.00013 -0.00026 0.00085
Cl17 -0.00036 -0.00122 0.00021
Cl18 0.00033 -0.00040 0.00012
Cl19 -0.00006 0.00048 -0.00014
Cl20 -0.00041 0.00010 0.00028
Cl21 -0.00007 0.00001 -0.00082
Cl22 0.00027 0.00157 -0.00025
Cl23 0.00051 0.00065 0.00006
Cl24 0.00104 0.00217 -0.00070
Cl25 -0.00054 -0.00060 -0.00056
Cl26 0.00030 -0.00026 -0.00060
Cl27 -0.00058 0.00133 0.00014
Cl28 -0.00054 -0.00061 -0.00030
Cl29 0.00007 -0.00024 0.00023
Cl30 -0.00024 -0.00036 -0.00026
Cl31 -0.00105 -0.00102 -0.00117
Cl32 0.00018 0.00009 -0.00008
Cl33 0.00045 0.00037 0.00014
Cl34 -0.00043 0.00131 -0.00074
Cl35 -0.00129 0.00011 -0.00052
Cl36 -0.00069 -0.00026 0.00017
Rb1 -0.00002 -0.00039 0.00041
Rb2 0.00031 0.00074 -0.00069
Rb3 -0.00057 0.00116 0.00019
Rb4 0.00087 0.00168 0.00028
Tl1 0.00014 -0.00088 -0.00032
Tl2 -0.00046 0.00042 -0.00070
Tl3 0.00129 -0.00067 0.00068
Tl4 0.00057 0.00111 -0.00051
V1 -0.00015 -0.00039 -0.00061
V2 0.00007 0.00015 0.00033
V3 -0.00029 0.00016 -0.00019
V4 -0.00020 -0.00008 -0.00040
V5 -0.00136 0.00274 -0.00281
V6 -0.00115 -0.00011 0.00174
V7 -0.00038 0.00037 -0.00118
V8 -0.00186 -0.00065 0.00004
V9 0.00075 0.00093 0.00078
V10 0.00293 0.00000 0.00023
V11 0.00131 0.00345 0.00101
V12 0.00033 -0.00134 -0.00116
K1 0.00011 -0.00036 -0.00012
K2 -0.00012 0.00065 -0.00061
K3 -0.00053 -0.01104 0.00323
K4 0.00011 0.00034 0.00146

K3 moved by -0.00479 -0.01422 0.00001; energy -139168.405399
Cl1 0.00015 0.00004 -0.00005
Cl2 -0.00003 0.00011 -0.00005
Cl3 0.00019 -0.00011 -0.00001
Cl4 0.00032 0.00044 -0.00012
Cl5 -0.00001 -0.00001 -0.00023
Cl6 -0.00032 -0.00080 -0.00054
Cl7 0.00018 -0.00003 0.00042
Cl8 -0.00013 -0.00049 -0.00014
Cl9 -0.00032 -0.00044 -0.00005
Cl10 -0.00023 -0.00003 0.00080
Cl11 -0.00061 -0.00126 -0.00106
Cl12 -0.00008 0.00019 0.00067
Cl13 -0.00057 -0.00012 -0.00041
Cl14 -0.00056 -0.00075 0.00020
Cl15 -0.00044 0.00096 0.00092
Cl16 -0.00018 -0.00032 -0.00080
Cl17 -0.00021 0.00146 -0.00057
Cl18 0.00060 0.00101 0.00073
Cl19 0.00033 -0.00133 0.00045
Cl20 0.00026 -0.00077 -0.00084
Cl21 0.00016 0.00096 0.00197
Cl22 -0.00032 -0.00093 0.00098
Cl23 0.00034 0.00051 0.00115
Cl24 -0.00061 -0.00144 0.00111
Cl25 -0.00019 0.00152 0.00052
Cl26 0.00015 0.00035 0.00010
Cl27 0.00066 -0.00191 -0.00135
Cl28 0.00077 0.00081 -0.00021
Cl29 0.00025 0.00156 -0.00018
Cl30 -0.00004 0.00014 -0.00077
Cl31 0.00129 0.00118 0.00047
Cl32 0.00026 0.00070 0.00054
Cl33 -0.00060 -0.00163 -0.00094
Cl34 -0.00018 -0.00181 -0.00033
Cl35 0.00108 -0.00061 -0.00025
Cl36 -0.00001 -0.00074 -0.00073
Rb1 -0.00056 0.00039 -0.00051
Rb2 -0.00026 -0.00050 0.00060
Rb3 0.00042 -0.00196 0.00031
Rb4 -0.00094 -0.00242 -0.00045
Tl1 -0.00002 0.00097 -0.00027
Tl2 0.00024 0.00021 0.00099
Tl3 -0.00091 0.00166 0.00026
Tl4 -0.00002 -0.00088 0.00091
V1 -0.00008 -0.00039 0.00005
V2 0.00016 0.00012 -0.00042
V3 -0.00027 -0.00077 -0.00024
V4 -0.00040 -0.00129 -0.00183
V5 0.00205 -0.00168 0.00355
V6 0.00073 -0.00114 -0.00321
V7 0.00015 0.00018 0.00021
V8 0.00154 0.00079 -0.00014
V9 -0.00045 -0.00205 -0.00014
V10 -0.00221 0.00202 0.00157
V11 -0.00170 -0.00329 0.00010
V12 0.00030 0.00230 0.00256
K1 -0.00012 0.00029 -0.00102
K2 0.00003 -0.00020 -0.00035
K3 0.00050 0.01137 -0.00302
K4 0.00048 -0.00014 -0.00093

K3 moved by 0.00333 0.00548 0.01356; energy -139168.405370
Cl1 0.00025 0.00026 -0.00038
Cl2 -0.00033 0.00025 -0.00038
Cl3 -0.00028 -0.00034 -0.00100
Cl4 0.00024 0.00031 -0.00037
Cl5 -0.00011 0.00016 -0.00040
Cl6 0.00004 -0.00005 -0.00085
Cl7 0.00025 0.00002 -0.00017
Cl8 -0.00034 -0.00002 0.00007
Cl9 0.00024 -0.00041 -0.00075
Cl10 -0.00076 -0.00027 -0.00066
Cl11 0.00115 0.00079 0.00282
Cl12 -0.00043 -0.00036 -0.00032
Cl13 -0.00017 0.00009 0.00037
Cl14 0.00021 0.00025 0.00098
Cl15 0.00042 0.00007 0.00049
Cl16 0.00022 0.00026 -0.00026
Cl17 -0.00017 0.00007 0.00033
Cl18 0.00029 -0.00028 0.00013
Cl19 0.00305 -0.00107 0.00439
Cl20 -0.00027 0.00007 0.00167
Cl21 -0.00007 -0.00103 -0.00125
Cl22 0.00051 -0.00018 0.00079
Cl23 0.00052 0.00021 -0.00028
Cl24 0.00071 0.00089 0.00107
Cl25 -0.00038 0.00012 0.00009
Cl26 0.00025 -0.00030 -0.00041
Cl27 0.00032 0.00046 0.00067
Cl28 -0.00011 -0.00010 0.00021
Cl29 0.00014 0.00062 0.00012
Cl30 0.00008 0.00015 0.00028
Cl31 -0.00075 -0.00138 -0.00011
Cl32 0.00015 0.00024 -0.00050
Cl33 0.00155 -0.00005 0.00162
Cl34 0.00037 0.00021 0.00063
Cl35 -0.00122 -0.00031 0.00094
Cl36 -0.00007 -0.00008 -0.00036
Rb1 -0.00002 0.00029 0.00071
Rb2 0.00008 -0.00002 0.00016
Rb3 -0.00028 0.00017 -0.00017
Rb4 0.00046 0.00060 -0.00065
Tl1 -0.00022 -0.00045 0.00191
Tl2 0.00041 -0.00132 0.00056
Tl3 0.00093 0.00029 -0.00146
Tl4 0.00014 -0.00032 0.00058
V1 0.00015 -0.00051 0.00039
V2 0.00021 0.00026 0.00303
V3 -0.00027 -0.00021 0.00032
V4 0.00000 0.00052 0.00064
V5 -0.00026 -0.00183 -0.00116
V6 -0.00104 0.00163 0.00058
V7 0.00056 -0.00085 0.00106
V8 -0.00136 0.00004 -0.00259
V9 0.00043 0.00046 0.00040
V10 0.00089 -0.00012 -0.00059
V11 0.00039 0.00123 -0.00110
V12 -0.00228 -0.00107 0.00249
K1 0.00006 0.00024 0.00020
K2 -0.00021 0.00022 0.00005
K3 -0.00431 0.00020 -0.01565
K4 0.00004 0.00128 0.00108

K3 moved by -0.00333 -0.00548 -0.01356; energy -139168.405364
Cl1 0.00011 -0.00036 0.00064
Cl2 0.00017 0.00015 0.00091
Cl3 0.00053 0.00003 0.00086
Cl4 0.00034 0.00002 0.00024
Cl5 0.00015 -0.00047 0.00062
Cl6 -0.00040 -0.00145 0.00049
Cl7 0.00012 0.00010 0.00083
Cl8 0.00003 -0.00051 0.00045
Cl9 -0.00072 0.00010 0.00082
Cl10 0.00005 0.00050 0.00146
Cl11 -0.00135 -0.00166 -0.00409
Cl12 0.00001 0.00022 0.00147
Cl13 0.00012 -0.00083 -0.00027
Cl14 -0.00032 -0.00079 -0.00160
Cl15 -0.00039 0.00105 0.00043
Cl16 -0.00027 -0.00084 0.00031
Cl17 -0.00039 0.00017 -0.00068
Cl18 0.00065 0.00088 0.00073
Cl19 -0.00259 0.00008 -0.00384
Cl20 0.00009 -0.00061 -0.00222
Cl21 0.00017 0.00197 0.00239
Cl22 -0.00060 0.00083 0.00000
Cl23 0.00032 0.00095 0.00149
Cl24 -0.00024 -0.00032 -0.00067
Cl25 -0.00035 0.00080 -0.00014
Cl26 0.00020 0.00039 -0.00009
Cl27 -0.00032 -0.00118 -0.00181
Cl28 0.00033 0.00030 -0.00073
Cl29 0.00018 0.00071 -0.00008
Cl30 -0.00036 -0.00038 -0.00130
Cl31 0.00098 0.00155 -0.00060
Cl32 0.00029 0.00055 0.00096
Cl33 -0.00179 -0.00119 -0.00244
Cl34 -0.00097 -0.00073 -0.00171
Cl35 0.00102 -0.00020 -0.00170
Cl36 -0.00062 -0.00092 -0.00021
Rb1 -0.00056 -0.00029 -0.00081
Rb2 -0.00003 0.00027 -0.00026
Rb3 0.00014 -0.00097 0.00067
Rb4 -0.00054 -0.00135 0.00046
Tl1 0.00034 0.00054 -0.00247
Tl2 -0.00063 0.00198 -0.00026
Tl3 -0.00053 0.00069 0.00239
Tl4 0.00042 0.00055 -0.00017
V1 -0.00037 -0.00026 -0.00095
V2 0.00002 0.00001 -0.00314
V3 -0.00028 -0.00040 -0.00074
V4 -0.00061 -0.00188 -0.00287
V5 0.00092 0.00291 0.00185
V6 0.00060 -0.00285 -0.00208
V7 -0.00080 0.00139 -0.00202
V8 0.00106 0.00012 0.00248
V9 -0.00013 -0.00158 0.00025
V10 -0.00021 0.00215 0.00239
V11 -0.00077 -0.00103 0.00222
V12 0.00296 0.00207 -0.00110
K1 -0.00007 -0.00032 -0.00134
K2 0.00012 0.00022 -0.00101
K3 0.00425 0.00025 0.01613
K4 0.00054 -0.00110 -0.00055

K4 moved by 0.01500 -0.00002 -0.00004; energy -139168.405382
Cl1 -0.00011 0.00043 0.00038
Cl2 0.00039 -0.00031 -0.00009
Cl3 0.00000 0.00026 -0.00003
Cl4 0.00124 0.00056 0.00021
Cl5 0.00026 0.00001 0.00023
Cl6 0.00014 -0.00082 -0.00020
Cl7 0.00083 0.00089 0.00058
Cl8 0.00004 -0.00012 0.00060
Cl9 0.00132 -0.00082 -0.00009
Cl10 0.00220 -0.00056 0.00326
Cl11 0.00122 -0.00011 -0.00057
Cl12 0.00017 0.00021 0.00042
Cl13 -0.00003 -0.00042 0.00004
Cl14 0.00010 -0.00012 0.00000
Cl15 0.00002 0.00057 0.00044
Cl16 -0.00004 -0.00029 0.00004
Cl17 0.00000 0.00015 0.00006
Cl18 0.00028 0.00038 0.00030
Cl19 0.00011 -0.00044 0.00015
Cl20 0.00091 -0.00007 0.00032
Cl21 -0.00012 0.00037 0.00034
Cl22 -0.00010 0.00031 0.00041
Cl23 -0.00012 0.00047 0.00068
Cl24 0.00020 0.00030 0.00014
Cl25 -0.00027 0.00056 -0.00001
Cl26 0.00267 0.00020 0.00118
Cl27 0.00013 -0.00057 -0.00061
Cl28 -0.00062 -0.00009 -0.00015
Cl29 -0.00058 0.00099 -0.00017
Cl30 -0.00010 -0.00019 -0.00058
Cl31 -0.00038 -0.00092 0.00040
Cl32 -0.00236 -0.00041 0.00022
Cl33 -0.00036 -0.00040 -0.00036
Cl34 -0.00075 -0.00129 -0.00096
Cl35 -0.00015 -0.00030 -0.00051
Cl36 -0.00044 -0.00071 -0.00027
Rb1 0.00223 -0.00006 -0.00004
Rb2 0.00007 -0.00004 -0.00016
Rb3 -0.00020 -0.00097 0.00105
Rb4 0.00003 -0.00014 -0.00019
Tl1 0.00085 0.00011 -0.00024
Tl2 0.00010 -0.00037 0.00022
Tl3 0.00100 0.00031 0.00041
Tl4 0.00012 0.00103 0.00046
V1 -0.00116 -0.00151 -0.00111
V2 -0.00189 -0.00117 0.00027
V3 0.00317 -0.00317 -0.00142
V4 0.00063 -0.00142 -0.00015
V5 0.00024 0.00043 0.00063
V6 -0.00002 -0.00057 -0.00075
V7 -0.00032 0.00052 -0.00033
V8 -0.00009 0.00002 -0.00013
V9 0.00500 0.00026 0.00004
V10 0.00080 0.00162 0.00103
V11 -0.00078 0.00041 -0.00208
V12 -0.00075 0.00177 0.00109
K1 -0.00064 0.00019 -0.00079
K2 -0.00001 0.00036 -0.00075
K3 -0.00035 0.00008 -0.00004
K4 -0.01368 0.00461 -0.00288

K4 moved by -0.01500 0.00002 0.00004; energy -139168.405375
Cl1 0.00047 -0.00053 -0.00012
Cl2 -0.00055 0.00070 0.00061
Cl3 0.00024 -0.00057 -0.00011
Cl4 -0.00064 -0.00023 -0.00034
Cl5 -0.00022 -0.00033 -0.00001
Cl6 -0.00049 -0.00067 -0.00016
Cl7 -0.00039 -0.00079 0.00003
Cl8 -0.00035 -0.00040 -0.00009
Cl9 -0.00176 0.00054 0.00013
Cl10 -0.00297 0.00086 -0.00261
Cl11 -0.00137 -0.00071 -0.00024
Cl12 -0.00059 -0.00036 0.00073
Cl13 -0.00001 -0.00032 0.00005
Cl14 -0.00021 -0.00041 -0.00061
Cl15 0.00002 0.00055 0.00047
Cl16 -0.00001 -0.00029 0.00001
Cl17 -0.00057 0.00009 -0.00042
Cl18 0.00065 0.00023 0.00055
Cl19 0.00018 -0.00041 0.00018
Cl20 -0.00112 -0.00043 -0.00087
Cl21 0.00021 0.00060 0.00082
Cl22 0.00006 0.00031 0.00033
Cl23 0.00096 0.00069 0.00053
Cl24 0.00029 0.00023 0.00025
Cl25 -0.00050 0.00032 -0.00001
Cl26 -0.00183 -0.00020 -0.00155
Cl27 -0.00012 -0.00014 -0.00051
Cl28 0.00084 0.00029 -0.00038
Cl29 0.00090 0.00035 0.00020
Cl30 -0.00018 -0.00004 -0.00044
Cl31 0.00048 0.00110 -0.00105
Cl32 0.00282 0.00122 0.00024
Cl33 0.00020 -0.00087 -0.00045
Cl34 0.00014 0.00077 -0.00011
Cl35 -0.00004 -0.00020 -0.00026
Cl36 -0.00025 -0.00029 -0.00029
Rb1 -0.00281 0.00008 -0.00007
Rb2 -0.00002 0.00029 0.00007
Rb3 0.00005 0.00016 -0.00055
Rb4 -0.00011 -0.00061 0.00001
Tl1 -0.00073 -0.00002 -0.00035
Tl2 -0.00032 0.00101 0.00007
Tl3 -0.00061 0.00067 0.00054
Tl4 0.00044 -0.00079 -0.00005
V1 0.00093 0.00074 0.00056
V2 0.00213 0.00142 -0.00037
V3 -0.00372 0.00251 0.00098
V4 -0.00123 0.00004 -0.00208
V5 0.00044 0.00064 0.00007
V6 -0.00040 -0.00068 -0.00074
V7 0.00008 0.00001 -0.00062
V8 -0.00023 0.00015 0.00003
V9 -0.00469 -0.00139 0.00063
V10 -0.00010 0.00042 0.00076
V11 0.00042 -0.00022 0.00320
V12 0.00139 -0.00079 0.00029
K1 0.00063 -0.00026 -0.00034
K2 -0.00009 0.00008 -0.00021
K3 0.00032 0.00025 0.00029
K4 0.01398 -0.00437 0.00340

K4 moved by 0.00479 0.01422 -0.00001; energy -139168.405418
Cl1 0.00059 -0.00048 -0.00024
Cl2 -0.00036 -0.00042 -0.00098
Cl3 0.00063 -0.00053 0.00024
Cl4 0.00108 0.00067 -0.00095
Cl5 -0.00006 -0.00082 -0.00020
Cl6 -0.00037 -0.00245 0.00001
Cl7 0.00049 0.00124 -0.00017
Cl8 -0.00004 -0.00028 -0.00035
Cl9 0.00027 -0.00044 -0.00003
Cl10 -0.00057 0.00098 -0.00010
Cl11 -0.00008 -0.00067 0.00009
Cl12 0.00002 -0.00016 0.00133
Cl13 -0.00005 -0.00044 -0.00010
Cl14 -0.00006 0.00002 -0.00023
Cl15 0.00002 0.00053 0.00064
Cl16 -0.00015 -0.00051 -0.00009
Cl17 -0.00009 0.00022 0.00020
Cl18 0.00053 0.00014 0.00070
Cl19 0.00006 -0.00031 -0.00022
Cl20 0.00046 0.00063 0.00045
Cl21 0.00009 0.00069 0.00079
Cl22 -0.00007 0.00051 0.00017
Cl23 0.00036 0.00089 0.00098
Cl24 0.00025 0.00009 0.00027
Cl25 -0.00100 0.00199 0.00023
Cl26 0.00067 0.00100 0.00021
Cl27 -0.00018 -0.00143 -0.00091
Cl28 -0.00029 0.00043 0.00021
Cl29 -0.00006 0.00025 0.00019
Cl30 -0.00017 -0.00101 -0.00038
Cl31 0.00007 0.00150 -0.00037
Cl32 -0.00085 0.00035 -0.00004
Cl33 -0.00004 -0.00090 -0.00067
Cl34 -0.00152 -0.00129 -0.00161
Cl35 -0.00020 -0.00041 -0.00066
Cl36 -0.00091 -0.00141 -0.00030
Rb1 0.00045 -0.00065 0.00005
Rb2 -0.00004 0.00052 -0.00016
Rb3 -0.00051 -0.00025 -0.00057
Rb4 0.00010 0.00020 -0.00060
Tl1 0.00028 -0.00043 0.00043
Tl2 -0.00081 0.00270 0.00011
Tl3 0.00064 -0.00010 0.00116
Tl4 0.00139 0.00279 0.00068
V1 -0.00103 0.00019 0.00198
V2 -0.00163 0.00249 -0.00295
V3 -0.00177 -0.00078 -0.00013
V4 -0.00061 -0.00054 -0.00174
V5 0.00028 0.00055 0.00075
V6 -0.00026 -0.00069 -0.00105
V7 -0.00005 0.00087 0.00025
V8 -0.00015 0.00041 -0.00006
V9 0.00270 -0.00143 -0.00032
V10 0.00093 0.00243 0.00127
V11 -0.00020 -0.00166 -0.00132
V12 0.00170 0.00389 0.00121
K1 0.00000 -0.00071 -0.00067
K2 0.00021 0.00086 -0.00110
K3 -0.00022 0.00041 0.00124
K4 0.00014 -0.00924 0.00343

K4 moved by -0.00479 -0.01422 0.00001; energy -139168.405412
Cl1 -0.00023 0.00037 0.00050
Cl2 0.00020 0.00082 0.00151
Cl3 -0.00038 0.00022 -0.00037
Cl4 -0.00046 -0.00051 0.00082
Cl5 0.00009 0.00051 0.00042
Cl6 0.00002 0.00096 -0.00037
Cl7 -0.00013 -0.00113 0.00083
Cl8 -0.00026 -0.00025 0.00087
Cl9 -0.00068 0.00023 0.00002
Cl10 -0.00013 -0.00075 0.00091
Cl11 -0.00010 -0.00002 -0.00088
Cl12 -0.00043 0.00002 -0.00017
Cl13 0.00001 -0.00030 0.00020
Cl14 -0.00006 -0.00056 -0.00038
Cl15 0.00002 0.00059 0.00028
Cl16 0.00010 -0.00007 0.00014
Cl17 -0.00048 0.00001 -0.00055
Cl18 0.00040 0.00046 0.00015
Cl19 0.00023 -0.00054 0.00055
Cl20 -0.00066 -0.00114 -0.00100
Cl21 0.00000 0.00027 0.00037
Cl22 0.00003 0.00012 0.00056
Cl23 0.00048 0.00027 0.00023
Cl24 0.00023 0.00044 0.00012
Cl25 0.00020 -0.00121 -0.00018
Cl26 -0.00023 -0.00093 -0.00072
Cl27 0.00018 0.00071 -0.00022
Cl28 0.00051 -0.00024 -0.00073
Cl29 0.00038 0.00107 -0.00015
Cl30 -0.00012 0.00078 -0.00065
Cl31 0.00016 -0.00135 -0.00034
Cl32 0.00129 0.00044 0.00050
Cl33 -0.00012 -0.00037 -0.00014
Cl34 0.00089 0.00077 0.00053
Cl35 0.00000 -0.00009 -0.00011
Cl36 0.00021 0.00041 -0.00026
Rb1 -0.00101 0.00064 -0.00015
Rb2 0.00008 -0.00027 0.00007
Rb3 0.00037 -0.00055 0.00107
Rb4 -0.00018 -0.00095 0.00042
Tl1 -0.00016 0.00052 -0.00101
Tl2 0.00059 -0.00206 0.00018
Tl3 -0.00024 0.00107 -0.00022
Tl4 -0.00084 -0.00256 -0.00028
V1 0.00081 -0.00095 -0.00255
V2 0.00183 -0.00221 0.00280
V3 0.00122 0.00019 -0.00030
V4 0.00001 -0.00084 -0.00048
V5 0.00039 0.00052 -0.00006
V6 -0.00015 -0.00055 -0.00044
V7 -0.00019 -0.00034 -0.00122
V8 -0.00017 -0.00024 -0.00004
V9 -0.00242 0.00033 0.00098
V10 -0.00024 -0.00038 0.00053
V11 -0.00017 0.00189 0.00242
V12 -0.00105 -0.00288 0.00018
K1 -0.00001 0.00064 -0.00046
K2 -0.00031 -0.00042 0.00013
K3 0.00017 -0.00007 -0.00098
K4 0.00046 0.00946 -0.00289

K4 moved by 0.00333 0.00548 0.01356; energy -139168.405370
Cl1 0.00054 -0.00059 0.00025
Cl2 -0.00044 -0.00153 -0.00136
Cl3 0.00002 0.00046 0.00023
Cl4 0.00073 0.00021 0.00083
Cl5 -0.00017 -0.00070 -0.00016
Cl6 -0.00010 -0.00082 0.00028
Cl7 0.00085 -0.00071 0.00124
Cl8 -0.00007 -0.00060 -0.00084
Cl9 0.00008 0.00047 0.00134
Cl10 0.00252 -0.00041 0.00459
Cl11 -0.00009 -0.00042 0.00152
Cl12 0.00008 0.00048 0.00021
Cl13 -0.00042 -0.00051 -0.00090
Cl14 0.00043 -0.00055 -0.00113
Cl15 -0.00006 0.00067 0.00010
Cl16 -0.00018 -0.00065 -0.00089
Cl17 -0.00008 0.00080 -0.00093
Cl18 0.00029 0.00065 -0.00008
Cl19 -0.00014 -0.00086 -0.00098
Cl20 0.00134 0.00072 0.00325
Cl21 -0.00014 0.00046 -0.00004
Cl22 -0.00015 0.00033 -0.00020
Cl23 0.00023 0.00076 0.00022
Cl24 0.00021 0.00026 -0.00009
Cl25 0.00000 0.00135 0.00131
Cl26 0.00179 0.00071 0.00179
Cl27 0.00000 -0.00078 -0.00033
Cl28 0.00047 0.00047 -0.00037
Cl29 0.00035 0.00100 0.00076
Cl30 -0.00025 -0.00025 -0.00042
Cl31 0.00071 0.00064 0.00061
Cl32 -0.00081 0.00012 0.00141
Cl33 -0.00012 -0.00106 -0.00049
Cl34 -0.00113 -0.00174 -0.00049
Cl35 -0.00015 -0.00051 -0.00081
Cl36 -0.00049 -0.00081 0.00020
Rb1 0.00027 -0.00018 -0.00142
Rb2 -0.00013 0.00007 0.00052
Rb3 0.00039 -0.00165 0.00064
Rb4 -0.00015 -0.00067 0.00020
Tl1 0.00010 0.00043 0.00081
Tl2 -0.00039 0.00118 -0.00042
Tl3 0.00044 0.00084 0.00155
Tl4 0.00087 0.00121 -0.00063
V1 -0.00087 0.00196 0.00097
V2 -0.00051 -0.00229 -0.00151
V3 -0.00139 -0.00030 -0.00284
V4 0.00043 -0.00186 0.00052
V5 0.00044 0.00069 0.00358
V6 0.00008 -0.00071 -0.00006
V7 0.00009 0.00144 0.00129
V8 -0.00003 0.00025 0.00044
V9 0.00072 -0.00178 -0.00114
V10 0.00063 0.00212 0.00086
V11 -0.00289 -0.00151 0.00243
V12 0.00081 0.00163 -0.00100
K1 -0.00026 -0.00023 0.00107
K2 0.00000 0.00003 -0.00022
K3 -0.00029 0.00146 0.00091
K4 -0.00401 0.00085 -0.01623

K4 moved by -0.00333 -0.00548 -0.01356; energy -139168.405361
Cl1 -0.00018 0.00049 0.00001
Cl2 0.00028 0.00195 0.00190
Cl3 0.00023 -0.00077 -0.00037
Cl4 -0.00014 0.00009 -0.00097
Cl5 0.00020 0.00039 0.00037
Cl6 -0.00026 -0.00067 -0.00064
Cl7 -0.00043 0.00080 -0.00065
Cl8 -0.00024 0.00007 0.00136
Cl9 -0.00056 -0.00077 -0.00127
Cl10 -0.00340 0.00080 -0.00402
Cl11 -0.00007 -0.00037 -0.00233
Cl12 -0.00050 -0.00063 0.00094
Cl13 0.00037 -0.00022 0.00099
Cl14 -0.00053 0.00002 0.00052
Cl15 0.00009 0.00045 0.00082
Cl16 0.00014 0.00007 0.00093
Cl17 -0.00048 -0.00055 0.00057
Cl18 0.00064 -0.00004 0.00093
Cl19 0.00043 0.00001 0.00131
Cl20 -0.00148 -0.00118 -0.00334
Cl21 0.00024 0.00050 0.00120
Cl22 0.00010 0.00030 0.00094
Cl23 0.00061 0.00040 0.00099
Cl24 0.00027 0.00027 0.00048
Cl25 -0.00073 -0.00043 -0.00135
Cl26 -0.00127 -0.00064 -0.00229
Cl27 0.00000 0.00007 -0.00080
Cl28 -0.00024 -0.00027 -0.00014
Cl29 -0.00003 0.00033 -0.00073
Cl30 -0.00003 0.00001 -0.00060
Cl31 -0.00050 -0.00049 -0.00129
Cl32 0.00125 0.00067 -0.00097
Cl33 -0.00004 -0.00021 -0.00031
Cl34 0.00050 0.00122 -0.00057
Cl35 -0.00005 0.00001 0.00004
Cl36 -0.00020 -0.00019 -0.00076
Rb1 -0.00085 0.00017 0.00132
Rb2 0.00017 0.00018 -0.00061
Rb3 -0.00053 0.00084 -0.00015
Rb4 0.00007 -0.00008 -0.00038
Tl1 0.00002 -0.00034 -0.00139
Tl2 0.00017 -0.00053 0.00072
Tl3 -0.00004 0.00013 -0.00061
Tl4 -0.00032 -0.00097 0.00104
V1 0.00066 -0.00275 -0.00152
V2 0.00076 0.00255 0.00142
V3 0.00082 -0.00031 0.00243
V4 -0.00104 0.00048 -0.00275
V5 0.00024 0.00038 -0.00286
V6 -0.00050 -0.00053 -0.00143
V7 -0.00032 -0.00092 -0.00225
V8 -0.00030 -0.00008 -0.00054
V9 -0.00040 0.00067 0.00179
V10 0.00006 -0.00008 0.00093
V11 0.00248 0.00170 -0.00132
V12 -0.00017 -0.00065 0.00237
K1 0.00025 0.00017 -0.00222
K2 -0.00010 0.00041 -0.00074
K3 0.00025 -0.00111 -0.00066
K4 0.00461 -0.00078 0.01654
```

The force constants are Φ(iα, jβ) = −ΔF(jβ)/Δu(iα), with the forces at rest taken off. In the first cell the force on Cl1 changes by -0.07152 eV/Å along its shift, so its spring that way is 0.07152/0.015 = 4.768 eV/Å² from this one sense. The two senses are averaged, and symmetry supplies the other atoms.

An exact Φ is symmetric, and each row sums to zero over the atoms, since moving the whole crystal costs nothing. The raw one is asymmetric by 0.0002 eV/Å² in root mean square and 0.0045 at most, and its sums miss zero by up to 0.00084. Both faults were taken out. That repair, weighted by the masses and applied to a mode's eigenvector, measures the mode's noise, which is taken as no less than the root-mean-square asymmetry divided by the mode's mean mass, weighted by the squared displacements. For the lowest mode its size is 3.71e-06 eV/Å²/amu, which is worth 521.47 × √3.71e-06 = 1.0 cm⁻¹. A mode whose frequency is under its own noise can't be told from zero.

Each site's own block of Φ gives the springs that hold it when all other atoms stand still, and the frequencies at which it would rattle alone:

| Site | Atoms | Principal springs (eV/Å²) | Lone frequencies (cm⁻¹) |
| --- | --- | --- | --- |
| Cl1 | 1 | 1.76 4.17 7.06 | 116 179 233 |
| Cl2 | 1 | 1.70 4.09 6.99 | 114 177 231 |
| Cl3 | 1 | 2.07 3.99 6.80 | 126 175 228 |
| Cl4 | 1 | 1.68 3.91 6.90 | 114 173 230 |
| Cl5 | 1 | 1.74 4.23 6.95 | 116 180 231 |
| Cl6 | 1 | 1.52 4.25 7.02 | 108 180 232 |
| Cl7 | 1 | 1.55 4.45 7.04 | 109 185 232 |
| Cl8 | 1 | 1.92 4.10 6.87 | 121 177 230 |
| Cl9 | 1 | 1.63 4.36 7.25 | 112 183 236 |
| Cl10 | 1 | 1.67 4.48 7.11 | 113 185 233 |
| Cl11 | 1 | 1.68 4.16 6.99 | 114 179 231 |
| Cl12 | 1 | 1.80 3.97 6.93 | 118 175 231 |
| Cl13 | 1 | 1.76 4.14 6.99 | 116 178 232 |
| Cl14 | 1 | 1.92 4.12 6.91 | 121 178 230 |
| Cl15 | 1 | 1.83 4.01 6.88 | 118 175 230 |
| Cl16 | 1 | 1.77 4.21 7.09 | 117 180 233 |
| Cl17 | 1 | 1.86 4.54 7.25 | 119 187 236 |
| Cl18 | 1 | 1.70 4.47 7.20 | 114 185 235 |
| Cl19 | 1 | 1.55 4.48 7.22 | 109 185 235 |
| Cl20 | 1 | 1.89 4.13 7.08 | 120 178 233 |
| Cl21 | 1 | 1.87 4.14 7.01 | 120 178 232 |
| Cl22 | 1 | 1.49 4.49 7.24 | 107 186 236 |
| Cl23 | 1 | 1.62 4.28 7.25 | 111 181 236 |
| Cl24 | 1 | 1.83 4.19 7.13 | 118 179 234 |
| Cl25 | 1 | 1.78 3.95 6.90 | 117 174 230 |
| Cl26 | 1 | 2.03 4.08 6.96 | 125 177 231 |
| Cl27 | 1 | 1.69 4.17 7.20 | 114 179 235 |
| Cl28 | 1 | 1.86 4.13 6.97 | 119 178 231 |
| Cl29 | 1 | 1.74 4.20 6.86 | 116 180 229 |
| Cl30 | 1 | 1.71 4.58 7.30 | 114 188 237 |
| Cl31 | 1 | 1.50 4.80 7.63 | 107 192 242 |
| Cl32 | 1 | 1.80 4.09 6.93 | 118 177 231 |
| Cl33 | 1 | 1.71 4.03 6.94 | 115 176 231 |
| Cl34 | 1 | 1.67 4.48 7.07 | 113 185 233 |
| Cl35 | 1 | 1.93 4.11 7.00 | 122 178 232 |
| Cl36 | 1 | 1.95 3.99 6.82 | 122 175 229 |
| Rb1 | 1 | 0.93 1.49 2.46 | 54 69 89 |
| Rb2 | 1 | 0.85 1.40 1.98 | 52 67 79 |
| Rb3 | 1 | 0.84 1.46 1.99 | 52 68 80 |
| Rb4 | 1 | 0.85 1.41 2.02 | 52 67 80 |
| Tl1 | 1 | 0.68 0.91 1.63 | 30 35 47 |
| Tl2 | 1 | 0.60 0.81 1.31 | 28 33 42 |
| Tl3 | 1 | 0.68 0.88 1.56 | 30 34 46 |
| Tl4 | 1 | 0.61 0.86 1.34 | 28 34 42 |
| V1 | 1 | 8.62 8.84 11.21 | 214 217 245 |
| V2 | 1 | 8.79 8.99 11.40 | 217 219 247 |
| V3 | 1 | 8.67 8.86 11.24 | 215 217 245 |
| V4 | 1 | 8.70 8.84 11.28 | 215 217 245 |
| V5 | 1 | 8.60 9.17 11.46 | 214 221 247 |
| V6 | 1 | 8.71 9.01 11.42 | 216 219 247 |
| V7 | 1 | 8.83 8.94 11.40 | 217 218 247 |
| V8 | 1 | 8.75 9.04 11.42 | 216 220 247 |
| V9 | 1 | 8.60 8.79 11.21 | 214 217 245 |
| V10 | 1 | 8.61 9.07 11.39 | 214 220 247 |
| V11 | 1 | 8.76 9.20 11.55 | 216 222 248 |
| V12 | 1 | 8.75 8.93 11.38 | 216 218 246 |
| K1 | 1 | 0.60 0.84 1.59 | 65 76 105 |
| K2 | 1 | 0.51 0.79 1.21 | 59 74 92 |
| K3 | 1 | 0.61 0.87 1.55 | 65 78 104 |
| K4 | 1 | 0.51 0.87 1.57 | 60 78 104 |

#### The modes

Dividing Φ by the square roots of the two masses gives the dynamical matrix, whose eigenvalues are the squared frequencies. Three are the crystal's rigid translations, which leaves 177 optical modes. The matrix was first split by the point group's representations, so that each mode has a label however close two frequencies lie. By symmetry the optical modes are 177A, allowed in both Raman and infrared spectra.

For the highest mode the eigenvalue is 0.3872 eV/Å²/amu, and 521.47 × √0.3872 = 324.5 cm⁻¹. These are transverse frequencies, without the field of a long polar wave. The number of atoms that take part is the inverse of the sum of the squares of their shares of the kinetic energy.

| Mode | cm⁻¹ | THz | Symmetry | Allowed in | Atoms taking part | Kinetic energy and motion |
| --- | --- | --- | --- | --- | --- | --- |
| 1 | 23.1 | 0.69 | A | Raman and infrared | 2.6 | Tl 88% |
| 2 | 23.8 | 0.71 | A | Raman and infrared | 3.2 | Tl 82%, Cl 16% |
| 3 | 24.6 | 0.74 | A | Raman and infrared | 11.2 | Tl 56%, Cl 42% |
| 4 | 25.5 | 0.76 | A | Raman and infrared | 6.0 | Tl 57%, Cl 41% |
| 5 | 27.2 | 0.82 | A | Raman and infrared | 4.0 | Tl 83% |
| 6 | 29.5 | 0.88 | A | Raman and infrared | 4.5 | Tl 82% |
| 7 | 30.3 | 0.91 | A | Raman and infrared | 4.1 | Tl 87% |
| 8 | 32.0 | 0.96 | A | Raman and infrared | 4.1 | Tl 84% |
| 9 | 32.5 | 0.97 | A | Raman and infrared | 6.0 | Tl 71%, Cl 16% |
| 10 | 36.1 | 1.08 | A | Raman and infrared | 12.2 | Tl 34%, Rb 33%, Cl 21% |
| 11 | 36.7 | 1.10 | A | Raman and infrared | 3.3 | Tl 72% |
| 12 | 38.5 | 1.15 | A | Raman and infrared | 5.5 | Tl 51%, Cl 20% |
| 13 | 39.8 | 1.19 | A | Raman and infrared | 18.5 | Cl 35%, Rb 34%, V 17% |
| 14 | 40.7 | 1.22 | A | Raman and infrared | 7.0 | Tl 56%, Cl 19% |
| 15 | 41.5 | 1.24 | A | Raman and infrared | 17.1 | Cl 31%, Tl 28%, Rb 21% |
| 16 | 43.0 | 1.29 | A | Raman and infrared | 12.9 | Rb 39%, Cl 31% |
| 17 | 44.7 | 1.34 | A | Raman and infrared | 9.4 | Tl 49%, Cl 27% |
| 18 | 45.7 | 1.37 | A | Raman and infrared | 8.8 | Rb 46%, Cl 20% |
| 19 | 47.1 | 1.41 | A | Raman and infrared | 18.7 | Rb 29%, Cl 28%, Tl 26% |
| 20 | 49.0 | 1.47 | A | Raman and infrared | 21.0 | Cl 29%, Rb 22%, Tl 21% |
| 21 | 50.7 | 1.52 | A | Raman and infrared | 29.0 | Cl 67%, Rb 20% |
| 22 | 51.5 | 1.54 | A | Raman and infrared | 13.1 | K 32%, Rb 28%, Cl 26% |
| 23 | 52.3 | 1.57 | A | Raman and infrared | 14.5 | Cl 36%, K 29%, Rb 26% |
| 24 | 55.6 | 1.67 | A | Raman and infrared | 12.3 | K 44%, Rb 21%, Cl 21% |
| 25 | 56.3 | 1.69 | A | Raman and infrared | 19.2 | Cl 38%, Rb 29%, K 19% |
| 26 | 57.1 | 1.71 | A | Raman and infrared | 25.6 | Cl 48%, Rb 21%, K 18% |
| 27 | 59.0 | 1.77 | A | Raman and infrared | 15.4 | K 38%, Cl 33%, Rb 19% |
| 28 | 60.2 | 1.80 | A | Raman and infrared | 21.3 | Cl 36%, Rb 32%, K 16% |
| 29 | 61.8 | 1.85 | A | Raman and infrared | 11.8 | Cl 41%, K 35% |
| 30 | 62.5 | 1.87 | A | Raman and infrared | 14.8 | Cl 36%, K 32%, Rb 19% |
| 31 | 64.3 | 1.93 | A | Raman and infrared | 20.3 | Cl 66%, Rb 18% |
| 32 | 65.3 | 1.96 | A | Raman and infrared | 16.0 | Cl 45%, Rb 28%, V 15% |
| 33 | 66.2 | 1.99 | A | Raman and infrared | 18.5 | Cl 42%, Rb 27%, K 24% |
| 34 | 67.0 | 2.01 | A | Raman and infrared | 17.8 | Cl 61%, Rb 22% |
| 35 | 67.9 | 2.04 | A | Raman and infrared | 16.2 | Cl 45%, Rb 35% |
| 36 | 68.6 | 2.06 | A | Raman and infrared | 10.5 | Rb 38%, Cl 36%, K 19% |
| 37 | 69.3 | 2.08 | A | Raman and infrared | 14.2 | Cl 34%, Rb 34%, K 26% |
| 38 | 70.8 | 2.12 | A | Raman and infrared | 17.2 | Cl 40%, K 36% |
| 39 | 72.2 | 2.16 | A | Raman and infrared | 10.4 | Cl 43%, Rb 41% |
| 40 | 73.8 | 2.21 | A | Raman and infrared | 15.6 | Cl 36%, K 34%, Rb 23% |
| 41 | 74.5 | 2.23 | A | Raman and infrared | 9.8 | K 48%, Rb 24%, Cl 21% |
| 42 | 76.6 | 2.30 | A | Raman and infrared | 16.1 | Cl 35%, K 32%, Rb 23% |
| 43 | 77.1 | 2.31 | A | Raman and infrared | 25.6 | Cl 43%, V 20%, K 19% |
| 44 | 78.9 | 2.36 | A | Raman and infrared | 15.2 | Cl 36%, Rb 28%, K 25% |
| 45 | 79.2 | 2.37 | A | Raman and infrared | 13.4 | K 38%, Cl 30%, Rb 23% |
| 46 | 79.7 | 2.39 | A | Raman and infrared | 7.9 | K 46%, Cl 24%, Rb 22% |
| 47 | 82.2 | 2.46 | A | Raman and infrared | 15.5 | Cl 36%, Rb 32%, K 22% |
| 48 | 82.9 | 2.49 | A | Raman and infrared | 14.8 | Cl 42%, Rb 30%, K 16% |
| 49 | 83.3 | 2.50 | A | Raman and infrared | 14.8 | Cl 41%, Rb 40% |
| 50 | 86.3 | 2.59 | A | Raman and infrared | 30.1 | Cl 63%, V 18% |
| 51 | 87.8 | 2.63 | A | Raman and infrared | 35.6 | Cl 69%, V 19% |
| 52 | 88.5 | 2.65 | A | Raman and infrared | 31.6 | Cl 63%, V 20% |
| 53 | 88.9 | 2.67 | A | Raman and infrared | 28.8 | Cl 74%, V 18% |
| 54 | 91.2 | 2.73 | A | Raman and infrared | 31.2 | Cl 54%, V 18%, K 15% |
| 55 | 91.9 | 2.75 | A | Raman and infrared | 24.6 | Cl 52%, V 19%, K 17% |
| 56 | 92.8 | 2.78 | A | Raman and infrared | 18.2 | Cl 52%, K 24%, V 16% |
| 57 | 93.6 | 2.81 | A | Raman and infrared | 36.4 | Cl 71%, V 20% |
| 58 | 94.5 | 2.83 | A | Raman and infrared | 33.8 | Cl 69%, V 19% |
| 59 | 95.0 | 2.85 | A | Raman and infrared | 36.5 | Cl 64%, V 19% |
| 60 | 95.3 | 2.86 | A | Raman and infrared | 36.7 | Cl 58%, V 21% |
| 61 | 96.2 | 2.88 | A | Raman and infrared | 30.3 | Cl 67%, V 18% |
| 62 | 97.6 | 2.93 | A | Raman and infrared | 31.0 | Cl 56%, V 19%, K 17% |
| 63 | 99.0 | 2.97 | A | Raman and infrared | 26.2 | Cl 95% |
| 64 | 100.1 | 3.00 | A | Raman and infrared | 21.2 | Cl 85% |
| 65 | 101.1 | 3.03 | A | Raman and infrared | 18.5 | Cl 91% |
| 66 | 102.4 | 3.07 | A | Raman and infrared | 13.2 | Cl 65%, K 29% |
| 67 | 102.7 | 3.08 | A | Raman and infrared | 17.2 | Cl 89% |
| 68 | 105.3 | 3.16 | A | Raman and infrared | 3.4 | K 57%, Cl 33% |
| 69 | 106.4 | 3.19 | A | Raman and infrared | 2.9 | K 66%, Cl 24% |
| 70 | 107.9 | 3.23 | A | Raman and infrared | 5.2 | K 50%, Cl 38% |
| 71 | 110.5 | 3.31 | A | Raman and infrared | 24.3 | Cl 98% |
| 72 | 116.5 | 3.49 | A | Raman and infrared | 15.4 | Cl 92% |
| 73 | 117.4 | 3.52 | A | Raman and infrared | 15.2 | Cl 95% |
| 74 | 122.6 | 3.67 | A | Raman and infrared | 35.1 | Cl 89% |
| 75 | 126.4 | 3.79 | A | Raman and infrared | 36.1 | Cl 61%, V 39% |
| 76 | 129.0 | 3.87 | A | Raman and infrared | 47.2 | Cl 73%, V 26% |
| 77 | 129.3 | 3.88 | A | Raman and infrared | 43.8 | Cl 68%, V 32% |
| 78 | 132.3 | 3.97 | A | Raman and infrared | 41.6 | Cl 64%, V 35% |
| 79 | 138.0 | 4.14 | A | Raman and infrared | 41.1 | Cl 83%, V 17% |
| 80 | 143.3 | 4.30 | A | Raman and infrared | 30.3 | Cl 83%, V 16% |
| 81 | 145.3 | 4.35 | A | Raman and infrared | 29.3 | Cl 79%, V 20% |
| 82 | 145.7 | 4.37 | A | Raman and infrared | 29.7 | Cl 80%, V 19% |
| 83 | 146.4 | 4.39 | A | Raman and infrared | 33.6 | Cl 80%, V 19% |
| 84 | 147.5 | 4.42 | A | Raman and infrared | 31.8 | Cl 81%, V 19% |
| 85 | 148.3 | 4.44 | A | Raman and infrared | 26.9 | Cl 81%, V 19% |
| 86 | 148.5 | 4.45 | A | Raman and infrared | 28.4 | Cl 80%, V 19% |
| 87 | 150.1 | 4.50 | A | Raman and infrared | 27.2 | Cl 81%, V 18% |
| 88 | 150.3 | 4.51 | A | Raman and infrared | 32.9 | Cl 80%, V 19% |
| 89 | 150.7 | 4.52 | A | Raman and infrared | 27.0 | Cl 79%, V 20% |
| 90 | 151.0 | 4.53 | A | Raman and infrared | 29.0 | Cl 81%, V 18% |
| 91 | 152.4 | 4.57 | A | Raman and infrared | 35.1 | Cl 78%, V 21% |
| 92 | 153.0 | 4.59 | A | Raman and infrared | 31.0 | Cl 77%, V 22% |
| 93 | 153.6 | 4.60 | A | Raman and infrared | 32.0 | Cl 79%, V 20% |
| 94 | 153.9 | 4.61 | A | Raman and infrared | 25.5 | Cl 83%, V 16% |
| 95 | 154.2 | 4.62 | A | Raman and infrared | 33.5 | Cl 80%, V 20% |
| 96 | 154.6 | 4.64 | A | Raman and infrared | 25.2 | Cl 81%, V 19% |
| 97 | 155.0 | 4.65 | A | Raman and infrared | 29.6 | Cl 79%, V 20% |
| 98 | 156.2 | 4.68 | A | Raman and infrared | 29.3 | Cl 87% |
| 99 | 158.3 | 4.75 | A | Raman and infrared | 32.8 | Cl 80%, V 19% |
| 100 | 158.9 | 4.76 | A | Raman and infrared | 32.3 | Cl 83%, V 16% |
| 101 | 159.8 | 4.79 | A | Raman and infrared | 29.7 | Cl 78%, V 21% |
| 102 | 159.9 | 4.79 | A | Raman and infrared | 31.2 | Cl 82%, V 17% |
| 103 | 160.5 | 4.81 | A | Raman and infrared | 28.0 | Cl 96% |
| 104 | 160.7 | 4.82 | A | Raman and infrared | 40.7 | Cl 87% |
| 105 | 161.9 | 4.85 | A | Raman and infrared | 26.9 | Cl 97% |
| 106 | 167.4 | 5.02 | A | Raman and infrared | 21.8 | Cl 96% |
| 107 | 168.6 | 5.05 | A | Raman and infrared | 21.3 | Cl 99% |
| 108 | 176.4 | 5.29 | A | Raman and infrared | 21.1 | Cl 96% |
| 109 | 176.6 | 5.30 | A | Raman and infrared | 17.8 | Cl 95%; stretches V–Cl |
| 110 | 177.7 | 5.33 | A | Raman and infrared | 25.1 | Cl 95% |
| 111 | 178.2 | 5.34 | A | Raman and infrared | 18.6 | Cl 95% |
| 112 | 182.0 | 5.46 | A | Raman and infrared | 20.2 | Cl 94%; stretches V–Cl |
| 113 | 182.2 | 5.46 | A | Raman and infrared | 26.3 | Cl 93%; stretches V–Cl |
| 114 | 182.9 | 5.48 | A | Raman and infrared | 25.9 | Cl 93%; stretches V–Cl |
| 115 | 183.4 | 5.50 | A | Raman and infrared | 22.5 | Cl 93%; stretches V–Cl |
| 116 | 187.5 | 5.62 | A | Raman and infrared | 45.2 | Cl 65%, V 34% |
| 117 | 195.0 | 5.85 | A | Raman and infrared | 42.3 | Cl 60%, V 40% |
| 118 | 200.0 | 6.00 | A | Raman and infrared | 29.5 | Cl 88%; stretches V–Cl |
| 119 | 201.1 | 6.03 | A | Raman and infrared | 27.6 | Cl 90%; stretches V–Cl |
| 120 | 201.6 | 6.04 | A | Raman and infrared | 28.3 | Cl 91%; stretches V–Cl |
| 121 | 202.3 | 6.07 | A | Raman and infrared | 29.2 | Cl 88%; stretches V–Cl |
| 122 | 205.9 | 6.17 | A | Raman and infrared | 26.7 | Cl 89%; stretches V–Cl |
| 123 | 206.1 | 6.18 | A | Raman and infrared | 29.3 | Cl 89%; stretches V–Cl |
| 124 | 207.4 | 6.22 | A | Raman and infrared | 29.3 | Cl 88%; stretches V–Cl |
| 125 | 207.7 | 6.23 | A | Raman and infrared | 28.2 | Cl 88%; stretches V–Cl |
| 126 | 213.3 | 6.40 | A | Raman and infrared | 22.4 | Cl 99%; stretches V–Cl |
| 127 | 215.6 | 6.46 | A | Raman and infrared | 30.7 | Cl 99%; stretches V–Cl |
| 128 | 215.8 | 6.47 | A | Raman and infrared | 30.8 | Cl 98%; stretches V–Cl |
| 129 | 216.7 | 6.50 | A | Raman and infrared | 24.2 | Cl 99% |
| 130 | 219.5 | 6.58 | A | Raman and infrared | 26.1 | Cl 99%; stretches V–Cl |
| 131 | 232.6 | 6.97 | A | Raman and infrared | 37.8 | Cl 92% |
| 132 | 233.3 | 6.99 | A | Raman and infrared | 37.0 | Cl 92% |
| 133 | 234.1 | 7.02 | A | Raman and infrared | 38.9 | Cl 91% |
| 134 | 234.9 | 7.04 | A | Raman and infrared | 36.5 | Cl 90%; stretches V–Cl |
| 135 | 236.2 | 7.08 | A | Raman and infrared | 25.3 | Cl 90%; stretches V–Cl |
| 136 | 238.2 | 7.14 | A | Raman and infrared | 17.5 | V 59%, Cl 41%; stretches V–Cl |
| 137 | 238.5 | 7.15 | A | Raman and infrared | 17.5 | V 59%, Cl 41%; stretches V–Cl |
| 138 | 242.3 | 7.26 | A | Raman and infrared | 29.4 | V 57%, Cl 43%; stretches V–Cl |
| 139 | 244.6 | 7.33 | A | Raman and infrared | 34.6 | Cl 53%, V 47%; stretches V–Cl |
| 140 | 251.2 | 7.53 | A | Raman and infrared | 33.7 | Cl 91%; stretches V–Cl |
| 141 | 252.0 | 7.56 | A | Raman and infrared | 31.1 | Cl 78%, V 22%; stretches V–Cl |
| 142 | 253.5 | 7.60 | A | Raman and infrared | 32.5 | Cl 76%, V 24%; stretches V–Cl |
| 143 | 253.6 | 7.60 | A | Raman and infrared | 25.0 | Cl 57%, V 43%; stretches V–Cl |
| 144 | 254.0 | 7.61 | A | Raman and infrared | 23.4 | Cl 64%, V 36%; stretches V–Cl |
| 145 | 255.1 | 7.65 | A | Raman and infrared | 34.3 | Cl 76%, V 23%; stretches V–Cl |
| 146 | 260.2 | 7.80 | A | Raman and infrared | 27.4 | Cl 66%, V 34%; stretches V–Cl |
| 147 | 260.8 | 7.82 | A | Raman and infrared | 25.9 | Cl 51%, V 49%; stretches V–Cl |
| 148 | 261.1 | 7.83 | A | Raman and infrared | 25.1 | Cl 64%, V 36%; stretches V–Cl |
| 149 | 261.5 | 7.84 | A | Raman and infrared | 23.3 | Cl 53%, V 47%; stretches V–Cl |
| 150 | 263.6 | 7.90 | A | Raman and infrared | 26.6 | Cl 62%, V 38%; stretches V–Cl |
| 151 | 265.3 | 7.95 | A | Raman and infrared | 23.2 | Cl 52%, V 48%; stretches V–Cl |
| 152 | 265.7 | 7.97 | A | Raman and infrared | 24.0 | Cl 52%, V 48%; stretches V–Cl |
| 153 | 266.4 | 7.99 | A | Raman and infrared | 22.4 | Cl 53%, V 47%; stretches V–Cl |
| 154 | 267.1 | 8.01 | A | Raman and infrared | 23.8 | Cl 53%, V 47%; stretches V–Cl |
| 155 | 270.1 | 8.10 | A | Raman and infrared | 35.2 | Cl 96%; stretches V–Cl |
| 156 | 277.4 | 8.32 | A | Raman and infrared | 19.7 | V 58%, Cl 41%; stretches V–Cl |
| 157 | 278.6 | 8.35 | A | Raman and infrared | 20.6 | V 57%, Cl 43%; stretches V–Cl |
| 158 | 280.6 | 8.41 | A | Raman and infrared | 20.7 | V 57%, Cl 43%; stretches V–Cl |
| 159 | 281.3 | 8.43 | A | Raman and infrared | 21.3 | V 57%, Cl 43%; stretches V–Cl |
| 160 | 287.9 | 8.63 | A | Raman and infrared | 20.6 | V 53%, Cl 47%; stretches V–Cl |
| 161 | 288.4 | 8.65 | A | Raman and infrared | 21.2 | V 53%, Cl 46%; stretches V–Cl |
| 162 | 291.1 | 8.73 | A | Raman and infrared | 23.1 | V 50%, Cl 49%; stretches V–Cl |
| 163 | 291.6 | 8.74 | A | Raman and infrared | 21.1 | V 51%, Cl 49%; stretches V–Cl |
| 164 | 295.4 | 8.86 | A | Raman and infrared | 16.6 | V 55%, Cl 45%; stretches V–Cl |
| 165 | 296.2 | 8.88 | A | Raman and infrared | 17.9 | V 55%, Cl 45%; stretches V–Cl |
| 166 | 298.1 | 8.94 | A | Raman and infrared | 23.0 | V 53%, Cl 47%; stretches V–Cl |
| 167 | 299.2 | 8.97 | A | Raman and infrared | 19.9 | V 55%, Cl 45%; stretches V–Cl |
| 168 | 300.1 | 9.00 | A | Raman and infrared | 19.5 | V 54%, Cl 46%; stretches V–Cl |
| 169 | 300.5 | 9.01 | A | Raman and infrared | 18.9 | V 53%, Cl 47%; stretches V–Cl |
| 170 | 301.6 | 9.04 | A | Raman and infrared | 18.1 | V 53%, Cl 46%; stretches V–Cl |
| 171 | 304.8 | 9.14 | A | Raman and infrared | 19.6 | V 57%, Cl 43%; stretches V–Cl |
| 172 | 305.1 | 9.15 | A | Raman and infrared | 17.6 | V 57%, Cl 43%; stretches V–Cl |
| 173 | 308.0 | 9.23 | A | Raman and infrared | 17.9 | V 56%, Cl 43%; stretches V–Cl |
| 174 | 308.6 | 9.25 | A | Raman and infrared | 18.4 | V 58%, Cl 42%; stretches V–Cl |
| 175 | 311.8 | 9.35 | A | Raman and infrared | 14.9 | V 60%, Cl 39%; stretches V–Cl |
| 176 | 321.3 | 9.63 | A | Raman and infrared | 28.6 | V 59%, Cl 41%; stretches V–Cl |
| 177 | 324.5 | 9.73 | A | Raman and infrared | 34.6 | V 50%, Cl 50%; stretches V–Cl |

The eigenvectors of the lowest and highest modes follow, weighted by mass and of unit length, with one partner of any degenerate set:

| Atom | 23 cm⁻¹ (A) | 24 cm⁻¹ (A) | 25 cm⁻¹ (A) | 321 cm⁻¹ (A) | 324 cm⁻¹ (A) |
| --- | --- | --- | --- | --- | --- |
| Cl1 | -0.024 -0.013 -0.010 | 0.026 0.034 -0.016 | 0.008 0.053 -0.056 | -0.070 0.074 0.034 | 0.055 -0.084 -0.022 |
| Cl2 | -0.017 0.007 0.000 | -0.028 -0.049 0.022 | -0.069 -0.083 0.075 | -0.060 0.075 0.042 | 0.056 -0.082 -0.019 |
| Cl3 | 0.006 0.029 0.003 | -0.003 -0.044 0.054 | -0.045 -0.064 0.046 | -0.057 0.050 0.022 | -0.068 0.088 0.022 |
| Cl4 | 0.002 -0.001 -0.005 | 0.006 -0.066 0.002 | 0.032 -0.094 0.021 | 0.059 0.023 -0.078 | -0.056 -0.038 0.074 |
| Cl5 | -0.042 0.004 -0.025 | 0.041 -0.024 -0.039 | 0.051 -0.032 -0.042 | 0.009 -0.070 0.038 | 0.006 -0.114 0.054 |
| Cl6 | 0.011 0.016 0.000 | -0.042 0.016 0.045 | -0.097 0.042 0.084 | 0.009 -0.108 0.057 | -0.006 0.102 -0.048 |
| Cl7 | -0.005 -0.007 -0.024 | -0.063 0.008 0.039 | -0.105 0.020 0.073 | -0.006 -0.077 0.023 | -0.003 -0.113 0.042 |
| Cl8 | -0.032 0.009 -0.014 | 0.002 0.038 0.010 | -0.043 0.086 0.024 | 0.077 0.032 -0.069 | -0.060 -0.045 0.075 |
| Cl9 | -0.002 0.010 -0.036 | 0.050 0.057 -0.031 | 0.043 0.096 -0.098 | -0.065 0.068 0.042 | -0.079 0.097 0.030 |
| Cl10 | -0.006 0.024 -0.032 | 0.071 -0.022 -0.015 | 0.083 -0.022 -0.072 | -0.007 -0.107 0.033 | 0.000 0.106 -0.042 |
| Cl11 | 0.018 -0.006 -0.014 | 0.050 -0.061 0.018 | 0.042 -0.108 -0.010 | 0.060 0.021 -0.056 | 0.059 0.049 -0.078 |
| Cl12 | -0.017 0.039 -0.022 | -0.008 0.046 0.013 | -0.057 0.104 -0.016 | 0.054 0.018 -0.071 | 0.060 0.043 -0.083 |
| Cl13 | -0.043 0.025 -0.027 | 0.038 0.025 -0.039 | 0.040 0.070 -0.059 | -0.072 0.071 0.030 | 0.047 -0.083 -0.020 |
| Cl14 | -0.040 0.037 -0.022 | 0.000 -0.045 0.043 | -0.025 -0.044 0.070 | -0.062 0.076 0.043 | 0.055 -0.083 -0.023 |
| Cl15 | -0.027 0.030 -0.019 | -0.001 -0.043 0.066 | -0.049 -0.073 0.070 | -0.060 0.056 0.028 | -0.061 0.081 0.019 |
| Cl16 | -0.038 0.020 -0.022 | 0.040 -0.068 0.004 | 0.022 -0.111 -0.007 | 0.070 0.030 -0.090 | -0.061 -0.051 0.070 |
| Cl17 | -0.037 0.034 -0.026 | 0.047 -0.022 -0.037 | 0.056 -0.014 -0.063 | 0.006 -0.119 0.055 | 0.000 -0.159 0.065 |
| Cl18 | -0.028 0.038 -0.015 | -0.029 0.002 0.059 | -0.099 0.012 0.063 | 0.001 -0.116 0.045 | 0.002 0.108 -0.041 |
| Cl19 | -0.032 0.028 -0.006 | -0.025 0.001 0.032 | -0.075 0.025 0.074 | -0.016 -0.111 0.025 | -0.013 -0.151 0.046 |
| Cl20 | -0.031 0.046 -0.020 | -0.011 0.044 -0.001 | -0.045 0.096 -0.004 | 0.082 0.032 -0.080 | -0.061 -0.047 0.073 |
| Cl21 | -0.021 0.045 -0.027 | 0.035 0.023 -0.020 | 0.027 0.053 -0.071 | -0.051 0.058 0.034 | -0.061 0.091 0.031 |
| Cl22 | -0.021 0.033 -0.004 | 0.060 -0.025 -0.045 | 0.067 -0.038 -0.096 | -0.008 -0.136 0.045 | 0.002 0.122 -0.047 |
| Cl23 | -0.016 0.033 -0.021 | 0.045 -0.089 0.019 | 0.038 -0.134 -0.003 | 0.067 0.020 -0.077 | 0.070 0.042 -0.089 |
| Cl24 | -0.032 0.028 -0.025 | -0.010 0.060 0.013 | -0.046 0.106 -0.001 | 0.069 0.022 -0.076 | 0.068 0.046 -0.084 |
| Cl25 | -0.007 0.039 -0.013 | 0.010 0.045 -0.057 | 0.024 0.090 -0.057 | -0.070 0.074 0.038 | 0.057 -0.076 -0.018 |
| Cl26 | -0.020 0.007 -0.032 | -0.023 -0.018 0.031 | -0.048 -0.047 0.043 | -0.064 0.074 0.043 | 0.054 -0.084 -0.027 |
| Cl27 | -0.020 -0.017 -0.013 | -0.020 -0.027 0.043 | -0.048 -0.077 0.069 | -0.070 0.067 0.039 | -0.065 0.092 0.036 |
| Cl28 | -0.031 0.030 -0.027 | 0.027 -0.043 0.001 | 0.024 -0.056 0.003 | 0.070 0.029 -0.073 | -0.047 -0.044 0.064 |
| Cl29 | 0.007 0.017 -0.003 | 0.031 0.003 -0.024 | 0.060 -0.011 -0.045 | 0.003 -0.079 0.038 | 0.002 -0.111 0.046 |
| Cl30 | -0.034 0.012 -0.010 | -0.023 0.034 0.062 | -0.095 0.039 0.057 | 0.003 -0.132 0.057 | 0.004 0.129 -0.047 |
| Cl31 | -0.029 0.030 -0.029 | -0.045 0.027 0.048 | -0.094 0.049 0.068 | 0.006 -0.121 0.058 | 0.010 -0.152 0.074 |
| Cl32 | -0.008 0.005 -0.021 | -0.042 0.064 -0.011 | -0.046 0.080 -0.004 | 0.063 0.025 -0.066 | -0.052 -0.044 0.066 |
| Cl33 | 0.002 0.020 -0.002 | 0.037 0.060 -0.031 | 0.041 0.088 -0.072 | -0.054 0.061 0.039 | -0.054 0.085 0.025 |
| Cl34 | 0.015 -0.003 -0.029 | 0.066 0.003 -0.022 | 0.082 -0.025 -0.065 | -0.013 -0.130 0.040 | 0.009 0.123 -0.040 |
| Cl35 | -0.022 0.006 -0.014 | 0.030 -0.038 0.009 | 0.025 -0.075 -0.006 | 0.068 0.024 -0.058 | 0.071 0.049 -0.077 |
| Cl36 | 0.020 0.013 -0.002 | -0.006 0.081 0.013 | -0.038 0.081 -0.002 | 0.045 0.015 -0.060 | 0.061 0.043 -0.074 |
| Rb1 | -0.022 0.000 -0.068 | 0.016 0.043 0.022 | -0.033 -0.038 -0.035 | -0.001 0.002 -0.003 | -0.002 -0.010 0.003 |
| Rb2 | -0.048 0.042 -0.021 | 0.030 -0.037 0.062 | -0.076 -0.003 -0.036 | -0.001 0.000 0.002 | -0.001 0.012 -0.004 |
| Rb3 | -0.080 0.052 -0.081 | 0.025 0.012 0.021 | -0.005 0.018 0.006 | 0.001 -0.001 0.000 | 0.001 0.011 -0.005 |
| Rb4 | -0.051 0.045 -0.050 | 0.006 0.006 -0.015 | -0.020 0.017 0.016 | 0.001 0.001 -0.001 | 0.000 -0.010 0.004 |
| Tl1 | -0.193 -0.016 0.054 | -0.155 -0.217 -0.099 | -0.111 -0.346 -0.122 | 0.000 -0.001 0.000 | 0.000 0.010 -0.005 |
| Tl2 | 0.563 -0.299 0.434 | 0.038 -0.133 0.424 | 0.100 0.009 -0.262 | 0.000 0.001 0.000 | 0.000 -0.009 0.003 |
| Tl3 | -0.228 -0.082 -0.008 | 0.155 0.023 -0.024 | 0.243 0.324 0.027 | -0.001 -0.001 -0.001 | -0.001 0.010 -0.004 |
| Tl4 | 0.405 -0.106 0.080 | -0.331 0.318 -0.549 | 0.095 -0.058 0.395 | 0.001 -0.001 0.000 | 0.000 0.010 -0.004 |
| V1 | -0.021 -0.008 -0.011 | -0.001 -0.017 0.010 | -0.037 -0.005 0.023 | 0.131 0.034 0.141 | -0.031 0.155 -0.105 |
| V2 | 0.001 0.023 -0.028 | 0.022 -0.003 0.018 | -0.005 0.010 -0.015 | 0.142 0.078 0.130 | 0.065 -0.154 0.120 |
| V3 | -0.003 -0.010 -0.022 | -0.026 0.004 0.010 | -0.011 0.004 0.002 | -0.125 -0.072 -0.134 | 0.028 0.181 -0.030 |
| V4 | -0.020 0.046 -0.022 | 0.020 -0.019 0.026 | -0.014 -0.017 -0.009 | -0.139 -0.035 -0.137 | -0.047 -0.191 0.020 |
| V5 | -0.050 0.040 -0.022 | 0.021 -0.017 -0.004 | 0.007 0.000 -0.005 | 0.158 0.087 0.170 | 0.001 0.207 -0.090 |
| V6 | -0.027 0.041 -0.022 | 0.023 -0.015 0.022 | -0.013 -0.020 -0.001 | 0.140 0.103 0.152 | 0.034 -0.160 0.123 |
| V7 | -0.044 0.022 -0.014 | 0.023 -0.016 -0.012 | -0.014 -0.012 0.014 | -0.148 -0.074 -0.140 | 0.033 0.194 -0.049 |
| V8 | -0.033 0.025 -0.007 | 0.011 0.015 0.021 | -0.012 0.021 -0.012 | -0.164 -0.025 -0.168 | -0.049 -0.195 0.044 |
| V9 | -0.016 0.028 -0.031 | -0.006 0.017 -0.002 | -0.019 0.025 0.000 | 0.144 0.060 0.137 | -0.025 0.169 -0.088 |
| V10 | -0.006 0.003 -0.013 | 0.007 0.032 0.009 | -0.001 0.007 -0.008 | 0.157 0.103 0.130 | 0.024 -0.178 0.101 |
| V11 | -0.039 0.050 -0.026 | 0.012 -0.007 -0.005 | -0.013 0.026 0.003 | -0.176 -0.049 -0.183 | 0.003 0.212 -0.083 |
| V12 | 0.025 -0.003 -0.029 | 0.026 0.022 0.012 | -0.003 -0.005 -0.004 | -0.131 -0.037 -0.173 | -0.035 -0.200 0.015 |
| K1 | -0.040 0.008 -0.014 | -0.009 0.009 0.017 | -0.047 0.003 0.030 | -0.001 0.001 -0.001 | 0.000 -0.017 0.006 |
| K2 | -0.032 0.024 -0.046 | 0.037 -0.026 0.024 | -0.006 0.004 -0.035 | 0.002 0.001 0.002 | 0.001 -0.015 0.009 |
| K3 | -0.019 0.017 0.010 | 0.044 0.024 0.016 | 0.001 0.029 0.014 | -0.001 0.000 -0.002 | 0.001 -0.018 0.007 |
| K4 | -0.028 -0.026 -0.041 | 0.017 -0.003 0.014 | -0.004 0.015 -0.003 | -0.003 -0.001 -0.001 | 0.001 0.017 -0.005 |

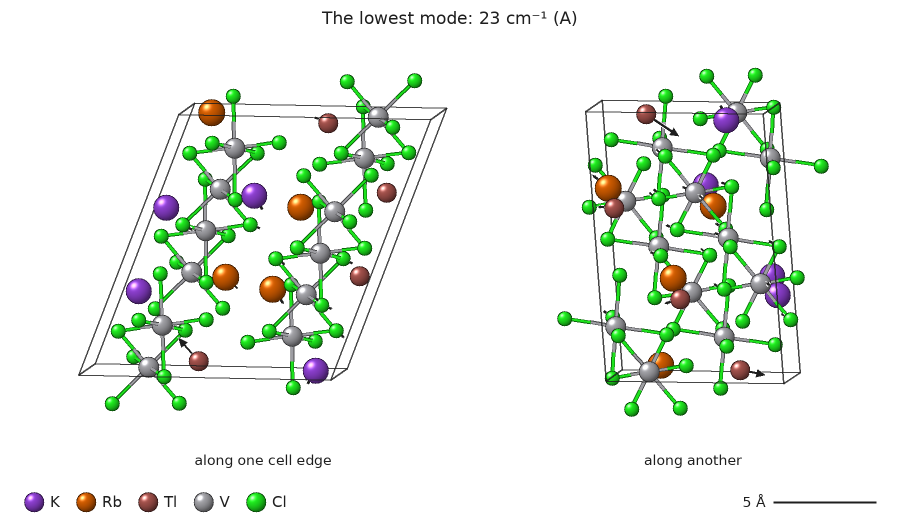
The lowest mode of ordering F1-975 (P1), at 23 cm⁻¹ (A). Its kinetic energy and motion: Tl 88%. The arrows give the atoms' displacements, much enlarged and seen along two edges of the cell. Those under 15% of the largest are left out.

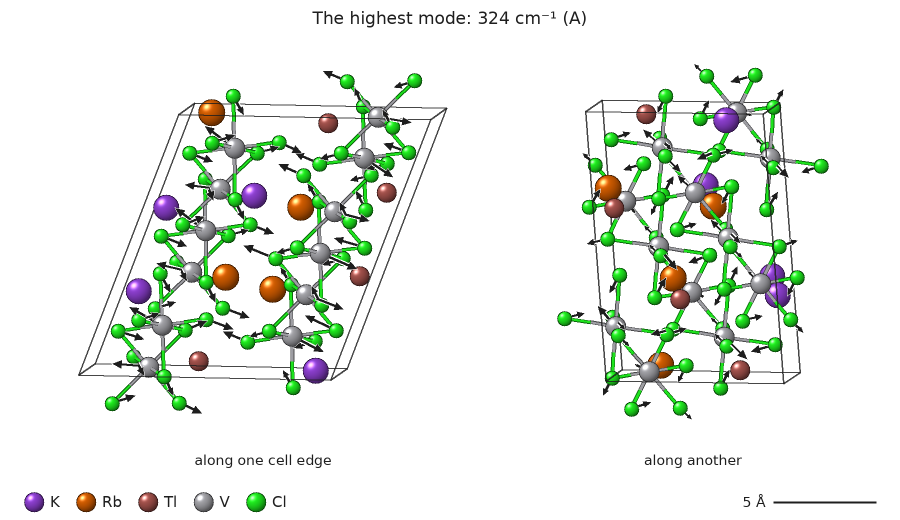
The highest mode of ordering F1-975 (P1), at 324 cm⁻¹ (A). Its kinetic energy and motion: V 50%, Cl 50%; stretches V–Cl. The arrows give the atoms' displacements, much enlarged and seen along two edges of the cell. Those under 15% of the largest are left out.

#### Convergence and error bars

To test the settings, a mode was frozen in, by 0.03 Å for the atom that moves most, in both senses. The table has its normal coordinate Q in Å √amu, and the returned forces projected on it, in eV/(Å √amu). The frequency is 521.47 times the root of (F₋ − F₊)/2Q.

| Mode | k-mesh | Cutoff (eV) | Q | F₊ | F₋ | cm⁻¹ |
| --- | --- | --- | --- | --- | --- | --- |
| 32 cm⁻¹ (A) | 3×2×2 | 500 | 0.77795 | -0.003059 | 0.002977 | 32.48 |
| 32 cm⁻¹ (A) | 4×3×3 | 500 | 0.77795 | -0.003059 | 0.002977 | 32.48 |
| 32 cm⁻¹ (A) | 3×2×2 | 650 | 0.77795 | -0.003055 | 0.002966 | 32.44 |
| 324 cm⁻¹ (A) | 3×2×2 | 500 | 0.93835 | -0.364158 | 0.362863 | 324.57 |
| 324 cm⁻¹ (A) | 4×3×3 | 500 | 0.93835 | -0.364158 | 0.362863 | 324.57 |
| 324 cm⁻¹ (A) | 3×2×2 | 650 | 0.93835 | -0.364275 | 0.362986 | 324.62 |

So the mode at 32 cm⁻¹ (A) moves by 0.00 for the finer mesh, 0.04 for the higher cutoff, 0.02 for freezing the mode in place of single atoms and 0.03 for the noise in the force constants, which add in quadrature to ±0.1 cm⁻¹.

So the mode at 324 cm⁻¹ (A) moves by 0.00 for the finer mesh, 0.05 for the higher cutoff, 0.07 for freezing the mode in place of single atoms and 0.03 for the noise in the force constants, which add in quadrature to ±0.1 cm⁻¹.

The error bars are numerical, and rounded up. They leave out the functional's own error, which is usually the larger, and all effects of temperature.

#### Against the learned potential

The search kept no frequencies for this cell, so they can't be compared.
